# Simulated properties of Au5I4Cl, polymorph F1 (part 1 of 3)

The nominal charges in Au5I4Cl are Au +1, I -1 and Cl -1. A structure search gave the polymorphs and their orderings their names. “The learned potential” is the interatomic potential of that search. PET-MAD and PET-OMat are open learned potentials, and are named wherever they're used. Our DFT code, like VASP, is a plane-wave DFT code. These logs supplement a report on the compound, whose other calculations supply the inputs that aren't derived here.

F1-219, an ordering of polymorph F1, as relaxed in r²SCAN+rVV10 with no U, in fractional coordinates:
P1; a 9.499, b 9.500, c 14.406, α 82.7, β 74.5, γ 89.8
Au 0.056 0.400 0.246
Au 0.955 0.097 0.253
Au 0.952 0.103 0.753
Au 0.651 0.202 0.754
Au 0.651 0.200 0.249
Au 0.553 0.901 0.246
Au 0.550 0.903 0.755
Au 0.253 0.005 0.754
Au 0.245 0.002 0.252
Au 0.150 0.703 0.246
Au 0.147 0.697 0.754
Au 0.849 0.802 0.758
Au 0.858 0.798 0.246
Au 0.757 0.498 0.247
Au 0.746 0.497 0.755
Au 0.447 0.599 0.756
Au 0.453 0.602 0.246
Au 0.351 0.303 0.246
Au 0.349 0.299 0.754
Au 0.048 0.397 0.750
I 0.846 0.926 0.911
I 0.061 0.278 0.593
I 0.268 0.385 0.088
I 0.648 0.822 0.400
I 0.430 0.725 0.910
I 0.667 0.081 0.599
I 0.870 0.171 0.097
I 0.238 0.630 0.401
I 0.035 0.512 0.907
I 0.260 0.882 0.601
I 0.452 0.985 0.095
I 0.842 0.412 0.404
I 0.859 0.679 0.603
I 0.433 0.218 0.403
I 0.459 0.478 0.600
I 0.669 0.580 0.092
Cl 0.045 0.023 0.391
Cl 0.640 0.323 0.891
Cl 0.059 0.774 0.108
Cl 0.250 0.125 0.891
Au has 2 I/Cl at 2.39–2.64 Å.
By those neighbours, the Au polyhedra share corners with one another and form chains. All the bonds between cations and anions together form chains.

F1-58, an ordering of polymorph F1, as relaxed in r²SCAN+rVV10 with no U, in fractional coordinates:
P1; a 9.460, b 9.555, c 14.395, α 105.5, β 97.7, γ 90.3
Au 0.403 0.046 0.748
Au 0.102 0.952 0.754
Au 0.096 0.949 0.245
Au 0.199 0.650 0.247
Au 0.201 0.653 0.754
Au 0.905 0.544 0.757
Au 0.901 0.550 0.247
Au 0.002 0.251 0.246
Au 0.003 0.251 0.753
Au 0.703 0.153 0.756
Au 0.696 0.148 0.246
Au 0.793 0.849 0.250
Au 0.799 0.865 0.758
Au 0.499 0.759 0.749
Au 0.499 0.749 0.248
Au 0.600 0.448 0.245
Au 0.603 0.450 0.753
Au 0.300 0.357 0.751
Au 0.303 0.350 0.246
Au 0.402 0.050 0.245
I 0.031 0.043 0.598
I 0.906 0.843 0.092
I 0.284 0.060 0.399
I 0.384 0.257 0.902
I 0.816 0.645 0.610
I 0.723 0.429 0.089
I 0.082 0.666 0.405
I 0.172 0.861 0.909
I 0.617 0.232 0.599
I 0.878 0.261 0.400
I 0.316 0.641 0.090
I 0.678 0.859 0.408
I 0.225 0.447 0.595
I 0.121 0.237 0.089
I 0.483 0.467 0.404
I 0.586 0.675 0.902
Cl 0.521 0.045 0.107
Cl 0.979 0.448 0.892
Cl 0.421 0.846 0.610
Cl 0.783 0.069 0.895
Au has 2 I/Cl at 2.39–2.64 Å.
By those neighbours, the Au polyhedra share corners with one another and form chains. All the bonds between cations and anions together form chains.

F1-128, an ordering of polymorph F1, as relaxed in r²SCAN+rVV10 with no U, in fractional coordinates:
P1; a 9.497, b 9.514, c 14.440, α 105.7, β 97.7, γ 90.1
Au 0.398 0.054 0.750
Au 0.100 0.946 0.747
Au 0.099 0.953 0.253
Au 0.205 0.655 0.255
Au 0.200 0.647 0.746
Au 0.901 0.544 0.750
Au 0.902 0.553 0.254
Au 0.992 0.252 0.259
Au 0.998 0.258 0.752
Au 0.697 0.154 0.745
Au 0.700 0.153 0.254
Au 0.803 0.854 0.252
Au 0.801 0.845 0.745
Au 0.499 0.753 0.747
Au 0.500 0.752 0.252
Au 0.605 0.454 0.252
Au 0.600 0.444 0.746
Au 0.299 0.350 0.748
Au 0.313 0.359 0.257
Au 0.402 0.054 0.252
I 0.010 0.045 0.597
I 0.921 0.835 0.095
I 0.280 0.076 0.408
I 0.368 0.264 0.906
I 0.812 0.620 0.593
I 0.720 0.442 0.096
I 0.087 0.658 0.409
I 0.177 0.857 0.904
I 0.523 0.039 0.097
I 0.424 0.845 0.593
I 0.316 0.640 0.095
I 0.682 0.869 0.407
I 0.784 0.068 0.897
I 0.230 0.437 0.591
I 0.120 0.247 0.110
I 0.586 0.658 0.899
Cl 0.618 0.242 0.607
Cl 0.869 0.259 0.394
Cl 0.980 0.460 0.890
Cl 0.492 0.459 0.391
Au has 2 I/Cl at 2.39–2.63 Å.
By those neighbours, the Au polyhedra share corners with one another and form chains. All the bonds between cations and anions together form chains.

A calculation below may use another cell or other axes, or relax the structure again.

## Charges and bonding of Au5I4Cl in polymorph F1

Values are weighted means over 3 orderings of this polymorph, ordering F1-219 (P1) (35%), ordering F1-58 (P1) (33%) and ordering F1-128 (P1) (19%), which together stand for 87% of its weight at 300 K. Each one's share includes the orderings that it stands for, which have no DFT of their own.

Bader's analysis divides space at the surfaces across which the electron density has no gradient, so that each nucleus has a basin. The basins were found in the density of all electrons, rebuilt from the projector-augmented waves, with the weights of Yu and Trinkle in critic2. The smooth valence density was then added up in them, since a grid can't resolve the cusps at the nuclei.

### Ordering F1-219 (P1)

The cell has 40 atoms, and these vectors in Å, which fix the axes x, y and z and all fractional coordinates: a₁ = (9.4993, 0.0138, 0.0099); a₂ = (0.0202, 9.5001, -0.0279); a₃ = (3.8206, 1.8571, 13.7649). The density is that of r²SCAN+rVV10 in VASP at 600 eV, on a 2×2×2 mesh of k-points, and is tabulated on a grid of 144×144×216 points.

```
       N       E                     dE             d eps       ncg     rms          rms(c)
DAV:   1    -0.140459071535E+04   -0.14046E+04   -0.13655E+01  6584   0.183E+01    0.176E+01
DAV:   2    -0.140451914833E+04    0.71567E-01   -0.77583E-01  8912   0.516E+00    0.120E+01
DAV:   3    -0.140452086727E+04   -0.17189E-02   -0.45424E-01  8200   0.277E+00    0.191E+00
DAV:   4    -0.140450140646E+04    0.19461E-01   -0.99098E-02  8544   0.212E+00    0.565E-01
DAV:   5    -0.140450238020E+04   -0.97374E-03   -0.16284E-02  7712   0.515E-01    0.298E-01
DAV:   6    -0.140450255480E+04   -0.17460E-03   -0.15473E-03  8176   0.278E-01    0.174E-01
DAV:   7    -0.140450257770E+04   -0.22900E-04   -0.26744E-04  6936   0.829E-02    0.754E-02
DAV:   8    -0.140450258046E+04   -0.27595E-05   -0.24942E-05  3256   0.408E-02
   1 F= -.14045026E+04 E0= -.14045026E+04  d E =-.105548E-22
```

This is critic2's table, with the atoms in order of atomic number. Volumes are in bohr³, each of 0.14818 Å³. The last column has the valence electrons in each basin, and the columns cp, ncp and mult, which label the sites, aren't used. Nor are Pop and Lap, the sums of the whole density and its Laplacian, which the cusps spoil.

```
* Integrated atomic properties
# Integrable properties 1 to 4
# Id   cp   ncp   Name  Z   mult     Volume            Pop             Lap          electrons
  1    1    1      Cl   17  --   2.01595062E+02  1.68737517E+01  7.33979540E-01  7.40109586E+00
  2    2    2      Cl   17  --   2.01339729E+02  1.69385396E+01  9.04086246E-01  7.39003218E+00
  3    3    3      Cl   17  --   2.01629400E+02  1.68703261E+01  1.08136436E-01  7.39126725E+00
  4    4    4      Cl   17  --   2.03376248E+02  1.74109541E+01  1.10328456E+00  7.38966681E+00
  5    5    5      I    53  --   2.71006908E+02  5.14265767E+01  1.68313239E-01  7.00398592E+00
  6    6    6      I    53  --   2.67824939E+02  7.47524708E+01 -5.13132627E+00  7.03565542E+00
  7    7    7      I    53  --   2.71426410E+02  5.11521594E+01  9.99475446E-01  7.01117150E+00
  8    8    8      I    53  --   2.69103487E+02  5.08669941E+01 -1.62875609E-01  7.00864930E+00
  9    9    9      I    53  --   2.67561573E+02  5.11875439E+01 -1.17253284E+00  6.99967343E+00
  10   10   10     I    53  --   2.68262755E+02  5.14027965E+01 -3.81837385E-01  7.00712129E+00
  11   11   11     I    53  --   2.71901295E+02  5.16180336E+01  2.25182804E-01  6.98580282E+00
  12   12   12     I    53  --   2.67951956E+02  5.10914598E+01  5.20348130E-02  7.00700154E+00
  13   13   13     I    53  --   2.67152117E+02  5.32175719E+01 -4.45419331E+00  7.00872170E+00
  14   14   14     I    53  --   2.69897607E+02  5.20078549E+01  2.98225158E-01  7.00397025E+00
  15   15   15     I    53  --   2.73094261E+02  5.13861682E+01 -4.09265820E-01  6.98228965E+00
  16   16   16     I    53  --   2.66225268E+02  5.14985733E+01  1.18610168E+00  7.02891630E+00
  17   17   17     I    53  --   2.70424761E+02  5.16149205E+01  3.41859919E-01  7.00677191E+00
  18   18   18     I    53  --   2.67042097E+02  5.11624696E+01  7.20588790E-01  7.02763809E+00
  19   19   19     I    53  --   2.66034877E+02  5.15704856E+01  5.23997105E-01  7.01528591E+00
  20   20   20     I    53  --   2.67212337E+02  5.11889048E+01  1.04545537E+00  7.00862510E+00
  21   21   21     Au   79  --   1.63597183E+02  7.97580370E+01 -3.99602614E-01  1.89564210E+01
  22   22   22     Au   79  --   1.62345235E+02  7.46121402E+01  2.16363153E-01  1.88378660E+01
  23   23   23     Au   79  --   1.63028535E+02  8.38411976E+01 -8.85659591E+00  1.89547313E+01
  24   24   24     Au   79  --   1.62843619E+02  7.85012718E+01  3.77202985E+00  1.88390987E+01
  25   25   25     Au   79  --   1.64450239E+02  7.52275400E+01 -5.29938352E-01  1.89629852E+01
  26   26   26     Au   79  --   1.65430623E+02  7.78831483E+01 -3.41124633E-01  1.89676483E+01
  27   27   27     Au   79  --   1.63981023E+02  8.06801410E+01 -1.81391056E+00  1.89635594E+01
  28   28   28     Au   79  --   1.63126516E+02  7.43911774E+01  2.99854057E+00  1.88439951E+01
  29   29   29     Au   79  --   1.61207557E+02  7.31106287E+01 -2.29051850E-01  1.88348676E+01
  30   30   30     Au   79  --   1.62252372E+02  7.59313979E+01 -2.15083210E+00  1.88387176E+01
  31   31   31     Au   79  --   1.63988574E+02  7.66328328E+01  2.31240136E+00  1.89628885E+01
  32   32   32     Au   79  --   1.66154714E+02  7.43486592E+01  1.63916108E+00  1.89770574E+01
  33   33   33     Au   79  --   1.61353447E+02  7.96871343E+01  2.40511238E+00  1.88341818E+01
  34   34   34     Au   79  --   1.66144385E+02  7.68817565E+01 -1.53095218E+00  1.89744430E+01
  35   35   35     Au   79  --   1.61536295E+02  7.34701216E+01  1.29796795E+01  1.88317483E+01
  36   36   36     Au   79  --   1.66100815E+02  7.34872950E+01  1.61188153E+00  1.89743869E+01
  37   37   37     Au   79  --   1.64941416E+02  7.76448174E+01  4.98144011E-01  1.89658309E+01
  38   38   38     Au   79  --   1.65018821E+02  7.30544976E+01  9.88202773E-01  1.89707555E+01
  39   39   39     Au   79  --   1.60814115E+02  8.13884728E+01  1.56301533E+01  1.88272841E+01
  40   40   40     Au   79  --   1.65300516E+02  1.52010890E+02 -2.58983513E+01  1.89681919E+01
------------------------------------------------------------------------------------------------
  Sum                            8.38367909E+03  2.52778171E+03  5.38946665E-12  5.20000001E+02
```

critic2 took 16.0 s, reading the grids included, with 16 threads (AMD EPYC).

The basins hold 520.000 of the cell's 520 valence electrons, and fill 1242.33 of its 1242.33 Å³. An atom's charge is the valence count that the calculation gives it, less the electrons N in its basin. Its radius is that of a sphere of the basin's volume.

| Site | Atoms | Fractional position | Valence | N | Charge (e) | Volume (Å³) | Radius (Å) |
| --- | --- | --- | --- | --- | --- | --- | --- |
| Au1 | 1 | 0.056 0.400 0.246 | 19 | 18.956 | +0.044 | 24.24 | 1.80 |
| Au2 | 1 | 0.955 0.097 0.253 | 19 | 18.838 | +0.162 | 24.06 | 1.79 |
| Au3 | 1 | 0.952 0.103 0.753 | 19 | 18.955 | +0.045 | 24.16 | 1.79 |
| Au4 | 1 | 0.651 0.202 0.754 | 19 | 18.839 | +0.161 | 24.13 | 1.79 |
| Au5 | 1 | 0.651 0.200 0.249 | 19 | 18.963 | +0.037 | 24.37 | 1.80 |
| Au6 | 1 | 0.553 0.901 0.246 | 19 | 18.968 | +0.032 | 24.51 | 1.80 |
| Au7 | 1 | 0.550 0.903 0.755 | 19 | 18.964 | +0.036 | 24.30 | 1.80 |
| Au8 | 1 | 0.253 0.005 0.754 | 19 | 18.844 | +0.156 | 24.17 | 1.79 |
| Au9 | 1 | 0.245 0.002 0.252 | 19 | 18.835 | +0.165 | 23.89 | 1.79 |
| Au10 | 1 | 0.150 0.703 0.246 | 19 | 18.839 | +0.161 | 24.04 | 1.79 |
| Au11 | 1 | 0.147 0.697 0.754 | 19 | 18.963 | +0.037 | 24.30 | 1.80 |
| Au12 | 1 | 0.849 0.802 0.758 | 19 | 18.977 | +0.023 | 24.62 | 1.80 |
| Au13 | 1 | 0.858 0.798 0.246 | 19 | 18.834 | +0.166 | 23.91 | 1.79 |
| Au14 | 1 | 0.757 0.498 0.247 | 19 | 18.974 | +0.026 | 24.62 | 1.80 |
| Au15 | 1 | 0.746 0.497 0.755 | 19 | 18.832 | +0.168 | 23.94 | 1.79 |
| Au16 | 1 | 0.447 0.599 0.756 | 19 | 18.974 | +0.026 | 24.61 | 1.80 |
| Au17 | 1 | 0.453 0.602 0.246 | 19 | 18.966 | +0.034 | 24.44 | 1.80 |
| Au18 | 1 | 0.351 0.303 0.246 | 19 | 18.971 | +0.029 | 24.45 | 1.80 |
| Au19 | 1 | 0.349 0.299 0.754 | 19 | 18.827 | +0.173 | 23.83 | 1.79 |
| Au20 | 1 | 0.048 0.397 0.750 | 19 | 18.968 | +0.032 | 24.50 | 1.80 |
| I1 | 1 | 0.846 0.926 0.911 | 7 | 7.004 | -0.004 | 40.16 | 2.12 |
| I2 | 1 | 0.061 0.278 0.593 | 7 | 7.036 | -0.036 | 39.69 | 2.12 |
| I3 | 1 | 0.268 0.385 0.088 | 7 | 7.011 | -0.011 | 40.22 | 2.13 |
| I4 | 1 | 0.648 0.822 0.400 | 7 | 7.009 | -0.009 | 39.88 | 2.12 |
| I5 | 1 | 0.430 0.725 0.910 | 7 | 7.000 | 0.000 | 39.65 | 2.12 |
| I6 | 1 | 0.667 0.081 0.599 | 7 | 7.007 | -0.007 | 39.75 | 2.12 |
| I7 | 1 | 0.870 0.171 0.097 | 7 | 6.986 | +0.014 | 40.29 | 2.13 |
| I8 | 1 | 0.238 0.630 0.401 | 7 | 7.007 | -0.007 | 39.71 | 2.12 |
| I9 | 1 | 0.035 0.512 0.907 | 7 | 7.009 | -0.009 | 39.59 | 2.11 |
| I10 | 1 | 0.260 0.882 0.601 | 7 | 7.004 | -0.004 | 39.99 | 2.12 |
| I11 | 1 | 0.452 0.985 0.095 | 7 | 6.982 | +0.018 | 40.47 | 2.13 |
| I12 | 1 | 0.842 0.412 0.404 | 7 | 7.029 | -0.029 | 39.45 | 2.11 |
| I13 | 1 | 0.859 0.679 0.603 | 7 | 7.007 | -0.007 | 40.07 | 2.12 |
| I14 | 1 | 0.433 0.218 0.403 | 7 | 7.028 | -0.028 | 39.57 | 2.11 |
| I15 | 1 | 0.459 0.478 0.600 | 7 | 7.015 | -0.015 | 39.42 | 2.11 |
| I16 | 1 | 0.669 0.580 0.092 | 7 | 7.009 | -0.009 | 39.60 | 2.11 |
| Cl1 | 1 | 0.045 0.023 0.391 | 7 | 7.401 | -0.401 | 29.87 | 1.92 |
| Cl2 | 1 | 0.640 0.323 0.891 | 7 | 7.390 | -0.390 | 29.84 | 1.92 |
| Cl3 | 1 | 0.059 0.774 0.108 | 7 | 7.391 | -0.391 | 29.88 | 1.92 |
| Cl4 | 1 | 0.250 0.125 0.891 | 7 | 7.390 | -0.390 | 30.14 | 1.93 |

For an error bar the charges were found again in r²SCAN with lighter settings: 500 eV, a 2×1×1 mesh, a grid of 120×120×180 points and no rVV10.

```
* Integrated atomic properties
# Integrable properties 1 to 4
# Id   cp   ncp   Name  Z   mult     Volume            Pop             Lap          electrons
  1    1    1      Cl   17  --   2.01649028E+02  1.68038079E+01 -2.88000371E-01  7.40098661E+00
  2    2    2      Cl   17  --   2.01412628E+02  1.72224971E+01 -2.30987489E+00  7.39048774E+00
  3    3    3      Cl   17  --   2.01622022E+02  1.74650915E+01  1.23817842E+00  7.39106436E+00
  4    4    4      Cl   17  --   2.03413096E+02  1.76802404E+01  2.75684722E-01  7.39035483E+00
  5    5    5      I    53  --   2.70992586E+02  5.19537672E+01 -1.12912296E+00  7.00555593E+00
  6    6    6      I    53  --   2.67860264E+02  5.02772531E+01  5.12414876E-01  7.03761584E+00
  7    7    7      I    53  --   2.71449958E+02  5.61450631E+01 -9.14404729E-01  7.01296308E+00
  8    8    8      I    53  --   2.69148811E+02  5.17464317E+01 -4.93678099E-01  7.01095534E+00
  9    9    9      I    53  --   2.67560205E+02  5.18858071E+01 -1.31574014E-01  7.00128448E+00
  10   10   10     I    53  --   2.68283871E+02  5.19203575E+01  2.45220710E+00  7.00916087E+00
  11   11   11     I    53  --   2.71926974E+02  4.93118607E+01  2.20866270E+00  6.98820325E+00
  12   12   12     I    53  --   2.67987170E+02  5.02534152E+01 -5.73690245E-01  7.00829257E+00
  13   13   13     I    53  --   2.67099445E+02  5.02784665E+01 -5.61165473E-01  7.00928641E+00
  14   14   14     I    53  --   2.69884526E+02  5.58159090E+01 -2.51158938E-01  7.00520551E+00
  15   15   15     I    53  --   2.73057437E+02  5.25548059E+01 -1.40702902E+00  6.98419062E+00
  16   16   16     I    53  --   2.66288652E+02  5.08652556E+01 -8.89798614E-01  7.03176545E+00
  17   17   17     I    53  --   2.70361446E+02  5.01974984E+01 -3.88039600E-01  7.00773074E+00
  18   18   18     I    53  --   2.67056761E+02  5.22335064E+01 -1.21983678E+00  7.02985819E+00
  19   19   19     I    53  --   2.66032877E+02  5.20580501E+01  7.60065376E-01  7.01653353E+00
  20   20   20     I    53  --   2.67213599E+02  4.99622653E+01  1.56664004E-02  7.01045048E+00
  21   21   21     Au   79  --   1.63697912E+02  8.18455948E+01 -1.75153762E+00  1.89580407E+01
  22   22   22     Au   79  --   1.62321599E+02  7.17278664E+01  3.88552706E+00  1.88363732E+01
  23   23   23     Au   79  --   1.63029232E+02  7.28666233E+01  1.73383395E+00  1.89539712E+01
  24   24   24     Au   79  --   1.62786419E+02  8.00459078E+01 -2.41534863E+00  1.88362111E+01
  25   25   25     Au   79  --   1.64452557E+02  9.33867648E+01 -7.21389286E+00  1.89618262E+01
  26   26   26     Au   79  --   1.65401757E+02  7.35394085E+01  2.83682493E+00  1.89658246E+01
  27   27   27     Au   79  --   1.64013768E+02  8.07020539E+01 -3.33890959E+00  1.89630970E+01
  28   28   28     Au   79  --   1.63042433E+02  7.20351119E+01  2.65902043E+00  1.88411211E+01
  29   29   29     Au   79  --   1.61204979E+02  7.18006297E+01  7.36797936E-01  1.88335647E+01
  30   30   30     Au   79  --   1.62247897E+02  7.41168865E+01 -4.05892625E-03  1.88374357E+01
  31   31   31     Au   79  --   1.63992509E+02  7.28256398E+01  1.95149705E+00  1.89621735E+01
  32   32   32     Au   79  --   1.66088369E+02  7.47377782E+01  9.58147501E-02  1.89740032E+01
  33   33   33     Au   79  --   1.61339406E+02  8.61473497E+01 -1.18358933E+00  1.88323618E+01
  34   34   34     Au   79  --   1.66117649E+02  7.44962265E+01  3.36741149E+00  1.89725405E+01
  35   35   35     Au   79  --   1.61520024E+02  7.21834181E+01  2.07089880E+00  1.88304679E+01
  36   36   36     Au   79  --   1.66074791E+02  8.07723428E+01 -3.77297537E+00  1.89721951E+01
  37   37   37     Au   79  --   1.64958771E+02  7.20214830E+01  4.36064127E-01  1.89650745E+01
  38   38   38     Au   79  --   1.64992909E+02  7.39559394E+01  2.58590301E+00  1.89690735E+01
  39   39   39     Au   79  --   1.60795503E+02  7.75031514E+01  1.19525934E-01  1.88256848E+01
  40   40   40     Au   79  --   1.65299247E+02  7.51478426E+01  2.95686997E-01  1.89670184E+01
------------------------------------------------------------------------------------------------
  Sum                            8.38367909E+03  2.42848937E+03 -1.31556432E-11  5.20000004E+02
```

critic2 took 8.0 s, reading the grids included, with 16 threads (AMD EPYC).

Then they were found with those settings in the hybrid HSE06.

```
       N       E                     dE             d eps       ncg     rms          rms(c)
DAV:   1    -0.699621253102E+02   -0.69962E+02   -0.84529E+00  1864   0.236E+01    0.186E+01
DAV:   2    -0.701051285536E+02   -0.14300E+00   -0.81059E-01  1992   0.276E+00    0.153E+01
DAV:   3    -0.701068999654E+02   -0.17714E-02   -0.60802E-02  2112   0.106E+00    0.112E+01
DAV:   4    -0.701045100252E+02    0.23899E-02   -0.72943E-03  1136   0.505E-01    0.807E+00
DAV:   5    -0.701052991557E+02   -0.78913E-03   -0.14123E-02  1192   0.363E-01    0.613E+00
DAV:   6    -0.701064983577E+02   -0.11992E-02   -0.25857E-03   784   0.298E-01    0.474E+00
DAV:   7    -0.701072577005E+02   -0.75934E-03   -0.16703E-03   664   0.267E-01    0.355E+00
DAV:   8    -0.701077718415E+02   -0.51414E-03   -0.12959E-03   640   0.281E-01    0.274E+00
DAV:   9    -0.701081314934E+02   -0.35965E-03   -0.11460E-03   640   0.238E-01    0.210E+00
DAV:  10    -0.701083823598E+02   -0.25087E-03   -0.90202E-04   640   0.234E-01    0.160E+00
DAV:  11    -0.701085559145E+02   -0.17355E-03   -0.72943E-04   640   0.194E-01    0.126E+00
DAV:  12    -0.701086750619E+02   -0.11915E-03   -0.52802E-04   640   0.175E-01    0.954E-01
DAV:  13    -0.701087549442E+02   -0.79882E-04   -0.38886E-04   640   0.148E-01    0.777E-01
DAV:  14    -0.701088082191E+02   -0.53275E-04   -0.26398E-04   624   0.123E-01
   1 F= -.70108808E+02 E0= -.70108808E+02  d E =-.772855E-43
```

```
* Integrated atomic properties
# Integrable properties 1 to 4
# Id   cp   ncp   Name  Z   mult     Volume            Pop             Lap          electrons
  1    1    1      Cl   17  --   2.02133667E+02  1.68085919E+01 -2.81890657E-01  7.40625238E+00
  2    2    2      Cl   17  --   2.02011948E+02  1.72287039E+01 -2.57283845E+00  7.39731696E+00
  3    3    3      Cl   17  --   2.02131822E+02  1.74702590E+01  1.08350090E+00  7.39676089E+00
  4    4    4      Cl   17  --   2.04006702E+02  1.76863518E+01  2.29560984E-01  7.39706830E+00
  5    5    5      I    53  --   2.71534253E+02  5.19663321E+01 -8.80256888E-01  7.01842350E+00
  6    6    6      I    53  --   2.68270655E+02  5.02870714E+01  5.78552999E-01  7.04768838E+00
  7    7    7      I    53  --   2.71859069E+02  5.61554543E+01 -9.00982731E-01  7.02353635E+00
  8    8    8      I    53  --   2.69660893E+02  5.17581440E+01 -4.51251714E-01  7.02282647E+00
  9    9    9      I    53  --   2.68106717E+02  5.18985262E+01 -5.45426403E-02  7.01431044E+00
  10   10   10     I    53  --   2.68748382E+02  5.19315919E+01  2.45832350E+00  7.02067426E+00
  11   11   11     I    53  --   2.72410439E+02  4.93237039E+01  2.50966261E+00  7.00023979E+00
  12   12   12     I    53  --   2.68485923E+02  5.02648775E+01 -5.85538830E-01  7.01991091E+00
  13   13   13     I    53  --   2.67632513E+02  5.02906011E+01 -6.96374969E-01  7.02174332E+00
  14   14   14     I    53  --   2.70398770E+02  5.58283571E+01 -1.73047512E-01  7.01786251E+00
  15   15   15     I    53  --   2.73550350E+02  5.25669668E+01 -1.48360621E+00  6.99647066E+00
  16   16   16     I    53  --   2.66760746E+02  5.08758596E+01 -8.03349424E-01  7.04249423E+00
  17   17   17     I    53  --   2.70883768E+02  5.02093428E+01 -3.94157253E-01  7.01986986E+00
  18   18   18     I    53  --   2.67550185E+02  5.22444303E+01 -1.29231075E+00  7.04091802E+00
  19   19   19     I    53  --   2.66541410E+02  5.20696431E+01  8.16206837E-01  7.02837387E+00
  20   20   20     I    53  --   2.67714035E+02  4.99738263E+01  4.88888752E-02  7.02221651E+00
  21   21   21     Au   79  --   1.63249941E+02  8.18350182E+01 -1.61521892E+00  1.89474963E+01
  22   22   22     Au   79  --   1.61806382E+02  7.17190519E+01  3.77379895E+00  1.88271855E+01
  23   23   23     Au   79  --   1.62536559E+02  7.28560409E+01  1.68850566E+00  1.89430422E+01
  24   24   24     Au   79  --   1.62262287E+02  8.00360395E+01 -2.35648440E+00  1.88263269E+01
  25   25   25     Au   79  --   1.63929421E+02  9.33748428E+01 -6.88057411E+00  1.89502822E+01
  26   26   26     Au   79  --   1.64924294E+02  7.35282521E+01  2.67263386E+00  1.89542367E+01
  27   27   27     Au   79  --   1.63494407E+02  8.06902326E+01 -3.32291343E+00  1.89512710E+01
  28   28   28     Au   79  --   1.62488787E+02  7.20252384E+01  2.63565453E+00  1.88308290E+01
  29   29   29     Au   79  --   1.60644390E+02  7.17912945E+01  6.98428033E-01  1.88238328E+01
  30   30   30     Au   79  --   1.61738954E+02  7.41075059E+01 -4.97250956E-02  1.88277248E+01
  31   31   31     Au   79  --   1.63444077E+02  7.28139758E+01  1.89028157E+00  1.89499906E+01
  32   32   32     Au   79  --   1.65607368E+02  7.47266340E+01  9.80641210E-02  1.89624822E+01
  33   33   33     Au   79  --   1.60804989E+02  8.61373814E+01 -1.03005455E+00  1.88226924E+01
  34   34   34     Au   79  --   1.65653022E+02  7.44855612E+01  3.23225542E+00  1.89615350E+01
  35   35   35     Au   79  --   1.60946831E+02  7.21736377E+01  2.06208564E+00  1.88202260E+01
  36   36   36     Au   79  --   1.65611594E+02  8.07609507E+01 -3.70889548E+00  1.89607351E+01
  37   37   37     Au   79  --   1.64428308E+02  7.20098668E+01  3.64534805E-01  1.89530110E+01
  38   38   38     Au   79  --   1.64556251E+02  7.39461900E+01  2.32992179E+00  1.89589385E+01
  39   39   39     Au   79  --   1.60240467E+02  7.74933380E+01  1.01462742E-01  1.88156302E+01
  40   40   40     Au   79  --   1.64918507E+02  7.51386880E+01  2.61690206E-01  1.89575783E+01
------------------------------------------------------------------------------------------------
  Sum                            8.38367909E+03  2.42848838E+03  7.07328640E-12  5.20000004E+02
```

The error bar is the root of the sum of the squares of the two changes in each element's mean. It covers the settings and the choice between these two functionals, and not the choice of how to divide space.

| Element | First run (e) | Lighter settings (e) | HSE06 (e) | ± |
| --- | --- | --- | --- | --- |
| Au | +0.086 | +0.087 | +0.098 | 0.011 |
| I | -0.009 | -0.011 | -0.022 | 0.012 |
| Cl | -0.393 | -0.393 | -0.399 | 0.006 |

Hirshfeld's rule divides space otherwise. It shares the density at each point among the atoms in proportion to their free, neutral densities, and usually gives smaller charges. Here it was applied to the smooth valence density of the first run.

```
* Integrated atomic properties
# Integrable properties 1 to 4
# Id   cp   ncp   Name  Z   mult     Volume            Pop             Lap          electrons
  1    1    1      Cl   17  --   1.81226159E+02  1.66291420E+01 -2.10167744E-01  7.15683395E+00
  2    2    2      Cl   17  --   1.81515706E+02  1.66955481E+01 -1.95680070E-01  7.14742559E+00
  3    3    3      Cl   17  --   1.82273348E+02  1.66289596E+01 -1.95425231E-01  7.15024836E+00
  4    4    4      Cl   17  --   1.83561672E+02  1.71678008E+01 -2.02862149E-01  7.14689362E+00
  5    5    5      I    53  --   2.71583713E+02  5.14502876E+01  5.86917895E-01  7.04673890E+00
  6    6    6      I    53  --   2.67195361E+02  7.47581483E+01  5.30872860E-01  7.05960363E+00
  7    7    7      I    53  --   2.72730632E+02  5.11710439E+01  5.79337782E-01  7.04870318E+00
  8    8    8      I    53  --   2.68382511E+02  5.08858008E+01  5.73127676E-01  7.04688132E+00
  9    9    9      I    53  --   2.68497848E+02  5.12132236E+01  5.95658637E-01  7.04456616E+00
  10   10   10     I    53  --   2.68426260E+02  5.14272391E+01  5.78690321E-01  7.05078198E+00
  11   11   11     I    53  --   2.74268358E+02  5.16419883E+01  6.08240089E-01  7.02943730E+00
  12   12   12     I    53  --   2.67524503E+02  5.11113551E+01  5.74099363E-01  7.04631649E+00
  13   13   13     I    53  --   2.67762940E+02  5.32325566E+01  5.74726178E-01  7.04275041E+00
  14   14   14     I    53  --   2.70115587E+02  5.20330195E+01  5.85615567E-01  7.04858563E+00
  15   15   15     I    53  --   2.75599545E+02  5.14173190E+01  6.19478795E-01  7.03304772E+00
  16   16   16     I    53  --   2.64907721E+02  5.15081081E+01  5.45223902E-01  7.05713865E+00
  17   17   17     I    53  --   2.70671556E+02  5.16335514E+01  5.76353358E-01  7.04480900E+00
  18   18   18     I    53  --   2.65689178E+02  5.11725059E+01  5.46504800E-01  7.05645940E+00
  19   19   19     I    53  --   2.65214408E+02  5.15883619E+01  5.61549476E-01  7.05242754E+00
  20   20   20     I    53  --   2.67815550E+02  5.12102725E+01  5.79955143E-01  7.04908035E+00
  21   21   21     Au   79  --   1.66173009E+02  7.97571765E+01 -5.10092345E-01  1.89371436E+01
  22   22   22     Au   79  --   1.68821508E+02  7.47034781E+01 -2.62690304E-01  1.89185247E+01
  23   23   23     Au   79  --   1.66481203E+02  8.38417028E+01 -5.09465792E-01  1.89368388E+01
  24   24   24     Au   79  --   1.68883938E+02  7.85922646E+01 -2.51040971E-01  1.89197962E+01
  25   25   25     Au   79  --   1.66804282E+02  7.52241465E+01 -5.34675798E-01  1.89409439E+01
  26   26   26     Au   79  --   1.66507122E+02  7.78755166E+01 -5.24900099E-01  1.89416207E+01
  27   27   27     Au   79  --   1.66668617E+02  8.06764559E+01 -5.29303307E-01  1.89411223E+01
  28   28   28     Au   79  --   1.69146151E+02  7.44789841E+01 -2.65129723E-01  1.89211573E+01
  29   29   29     Au   79  --   1.68798184E+02  7.32066358E+01 -2.65424165E-01  1.89201576E+01
  30   30   30     Au   79  --   1.68319271E+02  7.60227740E+01 -2.60503734E-01  1.89195314E+01
  31   31   31     Au   79  --   1.66625084E+02  7.66298160E+01 -5.39893487E-01  1.89411147E+01
  32   32   32     Au   79  --   1.66729175E+02  7.43319722E+01 -5.37144996E-01  1.89416965E+01
  33   33   33     Au   79  --   1.68464327E+02  7.97842291E+01 -2.67648934E-01  1.89205690E+01
  34   34   34     Au   79  --   1.66993193E+02  7.68674301E+01 -5.30519447E-01  1.89414266E+01
  35   35   35     Au   79  --   1.68666457E+02  7.35703262E+01 -2.70622385E-01  1.89213716E+01
  36   36   36     Au   79  --   1.66789150E+02  7.34724816E+01 -5.24424882E-01  1.89409806E+01
  37   37   37     Au   79  --   1.66779220E+02  7.76399460E+01 -5.36465090E-01  1.89423014E+01
  38   38   38     Au   79  --   1.66294874E+02  7.30412886E+01 -5.25365288E-01  1.89389732E+01
  39   39   39     Au   79  --   1.68420235E+02  8.14906152E+01 -2.55568620E-01  1.89189913E+01
  40   40   40     Au   79  --   1.66351531E+02  1.51998241E+02 -5.11337282E-01  1.89370100E+01
------------------------------------------------------------------------------------------------
  Sum                            8.38367909E+03  2.52778171E+03 -9.23418009E-11  5.20000001E+02
```

critic2 took 18.7 s, reading the grids included, with 16 threads (AMD EPYC).

| Element | Valence | Mean N | Hirshfeld charge (e) | Bader charge (e) |
| --- | --- | --- | --- | --- |
| Au | 19 | 18.932 | +0.068 | +0.086 |
| I | 7 | 7.047 | -0.047 | -0.009 |
| Cl | 7 | 7.150 | -0.150 | -0.393 |

The nominal charges are oxidation states that were assumed with the composition, and not calculated, so they need not be this structure's. Against them the mean Bader charges are Au +0.09 for +1 (9%), I -0.01 for -1 (1%) and Cl -0.39 for -1 (39%).

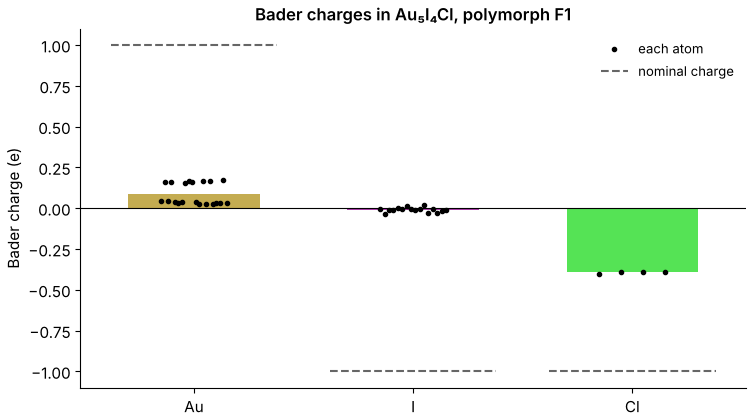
Ordering F1-219 (P1). The Bader charge of each atom (dots) and each element's mean (bars), with the assumed nominal charges (dashed).

Neighbours are pairs with no third atom in the sphere that they span, and within 1.2 times either atom's nearest distance, with each distance scaled by the two covalent radii. A contact with under a fifth of the density of the densest one between the same elements is left out, as is one whose line dips twice. Along each pair's straight line the density of all electrons was interpolated, and its least value found. That lies close to the bond critical point of an unbent bond. It is low where closed shells touch, and higher where electrons are shared. Its place divides the distance into two radii.

| Pair | Distance (Å) | In the cell | Least density (e/Å³) | First radius (Å) | Second radius (Å) |
| --- | --- | --- | --- | --- | --- |
| Au19–Cl4 | 2.388 | 1 | 0.580 | 1.19 | 1.19 |
| Au15–Cl2 | 2.390 | 1 | 0.576 | 1.20 | 1.20 |
| Au4–Cl2 | 2.392 | 1 | 0.575 | 1.20 | 1.20 |
| Au13–Cl3 | 2.393 | 1 | 0.574 | 1.20 | 1.20 |
| Au10–Cl3 | 2.396 | 1 | 0.571 | 1.20 | 1.20 |
| Au2–Cl1 | 2.399 | 1 | 0.566 | 1.20 | 1.20 |
| Au9–Cl1 | 2.399 | 1 | 0.566 | 1.20 | 1.20 |
| Au8–Cl4 | 2.403 | 1 | 0.561 | 1.20 | 1.20 |
| Au9–I11 | 2.592 | 1 | 0.555 | 1.27 | 1.32 |
| Au13–I4 | 2.592 | 1 | 0.554 | 1.27 | 1.32 |
| Au2–I7 | 2.594 | 1 | 0.552 | 1.27 | 1.32 |
| Au10–I8 | 2.596 | 1 | 0.550 | 1.27 | 1.32 |
| Au8–I10 | 2.599 | 1 | 0.547 | 1.27 | 1.33 |
| Au15–I13 | 2.600 | 1 | 0.546 | 1.27 | 1.33 |
| Au19–I15 | 2.600 | 1 | 0.546 | 1.27 | 1.33 |
| Au4–I6 | 2.605 | 1 | 0.542 | 1.28 | 1.33 |
| Au3–I1 | 2.615 | 1 | 0.528 | 1.28 | 1.33 |
| Au7–I5 | 2.615 | 1 | 0.529 | 1.28 | 1.33 |
| Au14–I16 | 2.616 | 1 | 0.527 | 1.28 | 1.33 |
| Au20–I9 | 2.617 | 1 | 0.526 | 1.28 | 1.33 |
| Au16–I5 | 2.619 | 1 | 0.525 | 1.28 | 1.34 |
| Au18–I14 | 2.621 | 1 | 0.521 | 1.28 | 1.34 |
| Au17–I16 | 2.622 | 1 | 0.523 | 1.28 | 1.34 |
| Au11–I10 | 2.624 | 1 | 0.519 | 1.29 | 1.34 |
| Au12–I1 | 2.624 | 1 | 0.521 | 1.29 | 1.34 |
| Au1–I12 | 2.625 | 1 | 0.518 | 1.29 | 1.34 |
| Au1–I3 | 2.625 | 1 | 0.518 | 1.29 | 1.34 |
| Au11–I9 | 2.625 | 1 | 0.518 | 1.29 | 1.34 |
| Au5–I7 | 2.626 | 1 | 0.517 | 1.29 | 1.34 |
| Au7–I6 | 2.626 | 1 | 0.517 | 1.29 | 1.34 |
| Au5–I14 | 2.627 | 1 | 0.517 | 1.29 | 1.34 |
| Au12–I13 | 2.627 | 1 | 0.516 | 1.29 | 1.34 |
| Au14–I12 | 2.627 | 1 | 0.516 | 1.29 | 1.34 |
| Au17–I8 | 2.629 | 1 | 0.514 | 1.29 | 1.34 |
| Au18–I3 | 2.629 | 1 | 0.516 | 1.29 | 1.34 |
| Au6–I11 | 2.630 | 1 | 0.514 | 1.29 | 1.34 |
| Au16–I15 | 2.630 | 1 | 0.513 | 1.29 | 1.34 |
| Au20–I2 | 2.630 | 1 | 0.513 | 1.29 | 1.34 |
| Au6–I4 | 2.635 | 1 | 0.509 | 1.29 | 1.34 |
| Au3–I2 | 2.636 | 1 | 0.508 | 1.29 | 1.34 |
| Au2–Au9 | 2.894 | 1 | 0.261 | 1.45 | 1.45 |
| Au10–Au13 | 2.912 | 1 | 0.253 | 1.46 | 1.46 |
| Au20–Au3 | 2.922 | 1 | 0.260 | 1.46 | 1.46 |
| Au19–Au8 | 2.943 | 1 | 0.239 | 1.47 | 1.47 |
| Au1–Au18 | 2.950 | 1 | 0.248 | 1.48 | 1.48 |
| Au15–Au4 | 2.955 | 1 | 0.234 | 1.48 | 1.48 |
| Au1–Au14 | 2.978 | 1 | 0.236 | 1.49 | 1.49 |
| Au4–Au7 | 2.990 | 1 | 0.232 | 1.50 | 1.50 |
| Au7–Au8 | 2.992 | 1 | 0.223 | 1.50 | 1.50 |
| Au11–Au12 | 2.992 | 1 | 0.224 | 1.50 | 1.50 |
| Au15–Au16 | 2.994 | 1 | 0.223 | 1.50 | 1.50 |
| Au11–Au16 | 2.995 | 1 | 0.222 | 1.50 | 1.50 |
| Au5–Au6 | 2.997 | 1 | 0.222 | 1.50 | 1.50 |
| Au12–Au7 | 2.997 | 1 | 0.221 | 1.50 | 1.50 |
| Au17–Au6 | 2.997 | 1 | 0.222 | 1.50 | 1.50 |
| Au3–Au8 | 2.999 | 1 | 0.220 | 1.50 | 1.50 |
| Au10–Au9 | 3.001 | 1 | 0.220 | 1.50 | 1.50 |
| Au19–Au4 | 3.004 | 1 | 0.218 | 1.50 | 1.50 |
| Au13–Au2 | 3.005 | 1 | 0.218 | 1.50 | 1.50 |
| Au14–Au5 | 3.007 | 1 | 0.217 | 1.50 | 1.50 |
| Au3–Au4 | 3.009 | 1 | 0.216 | 1.50 | 1.50 |
| Au13–Au14 | 3.009 | 1 | 0.216 | 1.50 | 1.50 |
| Au15–Au20 | 3.011 | 1 | 0.215 | 1.51 | 1.51 |
| Au17–Au18 | 3.012 | 1 | 0.215 | 1.51 | 1.51 |
| Au18–Au9 | 3.012 | 1 | 0.215 | 1.51 | 1.51 |
| Au16–Au19 | 3.013 | 1 | 0.223 | 1.51 | 1.51 |
| Au19–Au20 | 3.017 | 1 | 0.212 | 1.51 | 1.51 |
| Au18–Au5 | 3.018 | 1 | 0.220 | 1.51 | 1.51 |
| Au1–Au10 | 3.020 | 1 | 0.211 | 1.51 | 1.51 |
| Au12–Au3 | 3.021 | 1 | 0.220 | 1.51 | 1.51 |
| Au1–Au2 | 3.022 | 1 | 0.211 | 1.51 | 1.51 |
| Au11–Au20 | 3.026 | 1 | 0.217 | 1.51 | 1.51 |
| Au10–Au17 | 3.031 | 1 | 0.216 | 1.52 | 1.52 |
| Au16–Au7 | 3.051 | 1 | 0.209 | 1.53 | 1.53 |
| Au14–Au17 | 3.054 | 1 | 0.207 | 1.53 | 1.53 |
| Au2–Au5 | 3.056 | 1 | 0.208 | 1.53 | 1.53 |
| Au13–Au6 | 3.058 | 1 | 0.207 | 1.53 | 1.53 |
| Au6–Au9 | 3.060 | 1 | 0.206 | 1.53 | 1.53 |
| Au12–Au15 | 3.070 | 1 | 0.203 | 1.53 | 1.53 |
| Au11–Au8 | 3.087 | 1 | 0.197 | 1.54 | 1.54 |

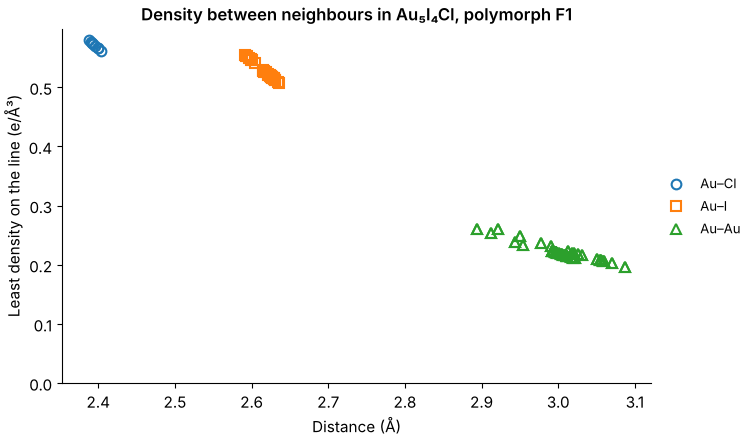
Ordering F1-219 (P1). The least electron density on the straight line between each pair of neighbours, against their distance.

This is the density in e/Å³ along the densest contact of each pair of elements, against the share of the way from the first atom to the second.

| Share | Au–Cl, 2.39 Å | Au–I, 2.59 Å | Au–Au, 2.89 Å |
| --- | --- | --- | --- |
| 0.15 | 37.4 | 27.3 | 19 |
| 0.20 | 14.4 | 11.2 | 8.07 |
| 0.25 | 7.02 | 5.12 | 3.47 |
| 0.30 | 3.36 | 2.37 | 1.55 |
| 0.35 | 1.67 | 1.22 | 0.761 |
| 0.40 | 0.938 | 0.753 | 0.431 |
| 0.45 | 0.65 | 0.586 | 0.297 |
| 0.50 | 0.58 | 0.557 | 0.261 |
| 0.55 | 0.642 | 0.61 | 0.297 |
| 0.60 | 0.808 | 0.736 | 0.431 |
| 0.65 | 1.07 | 0.976 | 0.762 |
| 0.70 | 1.44 | 1.56 | 1.55 |
| 0.75 | 1.82 | 3.47 | 3.47 |
| 0.80 | 2.39 | 10.3 | 8.07 |
| 0.85 | 6.54 | 27.9 | 19 |

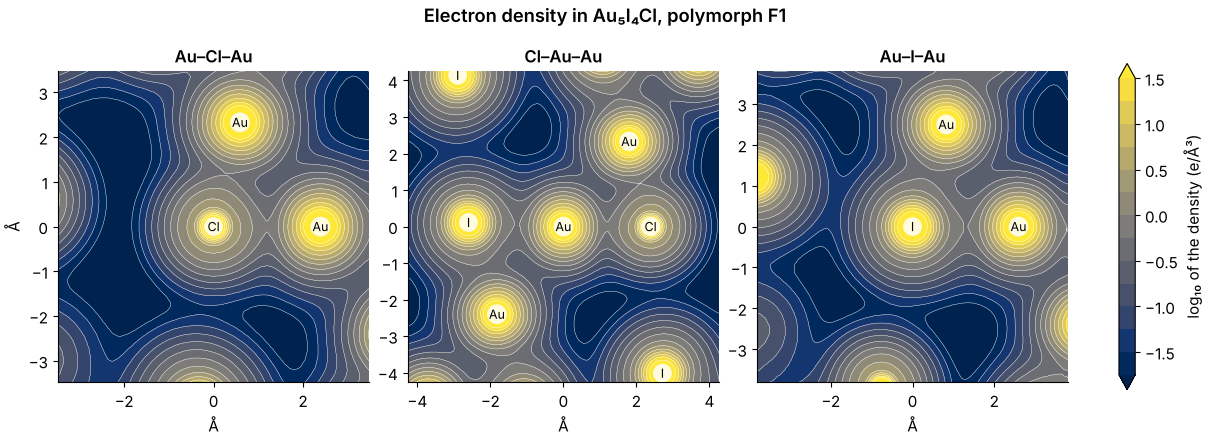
Ordering F1-219 (P1). The density of all electrons in planes through Au–Cl–Au, Cl–Au–Au and Au–I–Au, with contours a quarter of a decade apart. Atoms within 0.35 Å of a plane are labelled.

The electron localisation function, ELF, is near 1 where electrons pair, 0.5 in a uniform gas, and near 0 between closed shells. It was found from the smooth valence orbitals on a grid of 60×60×90 points, so it is only qualitative near a nucleus, and means nothing inside the cores. These are its values along the same lines.

| Share | Au–Cl | Au–I | Au–Au |
| --- | --- | --- | --- |
| 0.25 | 0.58 | 0.53 | 0.55 |
| 0.30 | 0.47 | 0.41 | 0.45 |
| 0.35 | 0.34 | 0.30 | 0.34 |
| 0.40 | 0.22 | 0.25 | 0.24 |
| 0.45 | 0.19 | 0.32 | 0.18 |
| 0.50 | 0.29 | 0.51 | 0.16 |
| 0.55 | 0.52 | 0.68 | 0.18 |
| 0.60 | 0.73 | 0.78 | 0.24 |
| 0.65 | 0.82 | 0.81 | 0.34 |
| 0.70 | 0.83 | 0.79 | 0.45 |
| 0.75 | 0.80 | 0.74 | 0.55 |

| Pair | Mean ELF where the density is least |
| --- | --- |
| Au–Cl | 0.29 |
| Au–I | 0.45 |
| Au–Au | 0.15 |

Its maxima above 0.6 that lie over 0.45 Å from every nucleus mark bonding pairs, lone pairs, or the closed outer shell of an anion or a cation. One this close to a heavy atom can lie inside its core. In a void with almost no density the function is unreliable. Those over 0.5 Å beyond the nearest atom's covalent radius aren't listed. This is the highest beside each site.

| Nearest site | ELF | Fractional position | Distance (Å) | Next nearest | Its distance (Å) |
| --- | --- | --- | --- | --- | --- |
| I11 | 0.94 | 0.483 0.083 0.078 | 0.97 | Au9 | 2.92 |
| I6 | 0.94 | 0.767 0.050 0.578 | 0.97 | Au7 | 3.01 |
| I10 | 0.94 | 0.167 0.917 0.589 | 0.99 | Au8 | 2.92 |
| I8 | 0.93 | 0.200 0.533 0.422 | 0.97 | Au10 | 2.98 |
| I16 | 0.93 | 0.650 0.483 0.078 | 0.99 | Au14 | 2.90 |
| I15 | 0.93 | 0.567 0.450 0.578 | 1.03 | Au19 | 3.01 |
| I1 | 0.93 | 0.933 0.883 0.933 | 1.03 | Au12 | 3.04 |
| I13 | 0.93 | 0.767 0.717 0.589 | 1.00 | Au15 | 2.94 |
| I3 | 0.93 | 0.233 0.300 0.067 | 0.99 | Au1 | 2.95 |
| I7 | 0.93 | 0.917 0.267 0.078 | 0.98 | Au2 | 2.92 |
| I5 | 0.93 | 0.333 0.750 0.922 | 0.93 | Au16 | 2.90 |
| I4 | 0.93 | 0.617 0.717 0.422 | 1.03 | Au13 | 2.96 |
| I12 | 0.93 | 0.867 0.500 0.422 | 0.96 | Au1 | 2.96 |
| I14 | 0.93 | 0.400 0.117 0.422 | 0.99 | Au5 | 2.98 |
| I2 | 0.93 | 0.167 0.250 0.578 | 1.01 | Au20 | 2.95 |
| I9 | 0.93 | 0.117 0.467 0.922 | 0.95 | Au20 | 2.88 |
| Cl3 | 0.92 | 0.083 0.850 0.089 | 0.75 | Au13 | 2.66 |
| Cl4 | 0.92 | 0.317 0.100 0.911 | 0.79 | Au19 | 2.71 |
| Cl2 | 0.92 | 0.700 0.283 0.911 | 0.78 | Au4 | 2.64 |
| Cl1 | 0.92 | 0.017 0.950 0.411 | 0.74 | Au9 | 2.70 |
| Au15 | 0.64 | 0.700 0.467 0.767 | 0.50 | Cl2 | 2.06 |
| Au8 | 0.64 | 0.233 0.050 0.767 | 0.51 | Cl4 | 2.05 |
| Au19 | 0.64 | 0.367 0.250 0.767 | 0.52 | Cl4 | 2.06 |
| Au10 | 0.64 | 0.133 0.750 0.233 | 0.50 | Cl3 | 2.10 |
| Au4 | 0.64 | 0.683 0.233 0.767 | 0.52 | Cl2 | 2.02 |
| Au13 | 0.64 | 0.900 0.767 0.233 | 0.50 | Cl3 | 2.02 |
| Au2 | 0.64 | 0.967 0.050 0.267 | 0.49 | Cl1 | 2.10 |
| Au9 | 0.64 | 0.233 0.033 0.278 | 0.49 | Cl1 | 2.07 |
| Au14 | 0.64 | 0.717 0.483 0.233 | 0.51 | I16 | 2.28 |
| Au1 | 0.64 | 0.017 0.433 0.256 | 0.49 | I12 | 2.31 |
| Au12 | 0.64 | 0.833 0.850 0.767 | 0.50 | I1 | 2.32 |
| Au17 | 0.64 | 0.400 0.583 0.256 | 0.51 | I8 | 2.33 |
| Au18 | 0.64 | 0.333 0.350 0.233 | 0.51 | I3 | 2.32 |
| Au3 | 0.64 | 0.000 0.133 0.744 | 0.51 | I2 | 2.36 |
| Au7 | 0.64 | 0.533 0.950 0.744 | 0.50 | I6 | 2.35 |
| Au11 | 0.64 | 0.100 0.667 0.767 | 0.51 | I9 | 2.29 |
| Au5 | 0.64 | 0.600 0.183 0.256 | 0.49 | I14 | 2.35 |
| Au16 | 0.64 | 0.417 0.567 0.744 | 0.49 | I15 | 2.28 |
| Au20 | 0.64 | 0.017 0.433 0.767 | 0.50 | I9 | 2.29 |
| Au6 | 0.63 | 0.600 0.917 0.256 | 0.53 | I4 | 2.32 |

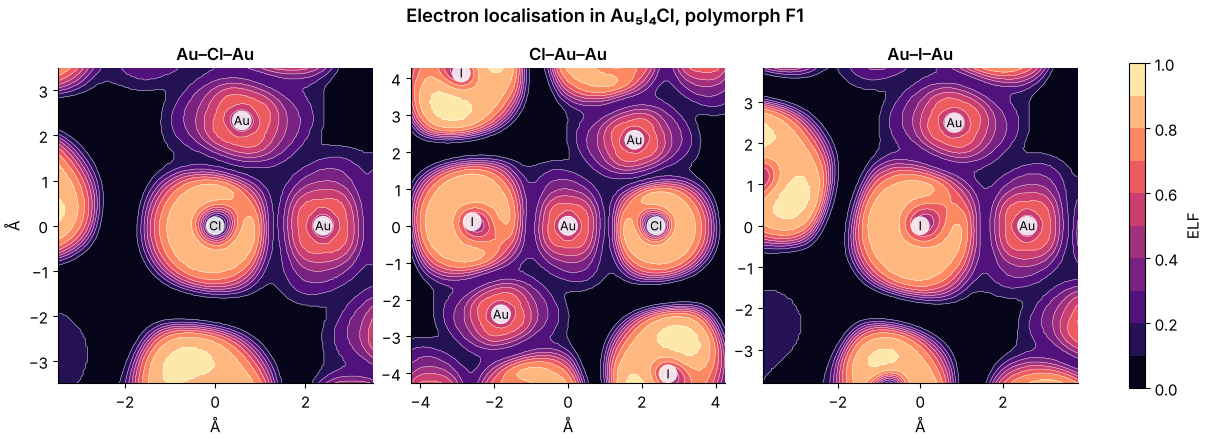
Ordering F1-219 (P1). The electron localisation function of the valence electrons in planes through Au–Cl–Au, Cl–Au–Au and Au–I–Au. Atoms within 0.35 Å of a plane are labelled, and values inside their cores mean nothing. Any specks or ragged edges where the density is low are numerical noise.

VASP averages an electron's electrostatic energy in the smooth density over a small sphere round each nucleus. Between atoms of one element, a lower energy tends to bind the core electrons more tightly. It isn't a core level, which also feels exchange and correlation, and the true shape of the atom's own shells inside its sphere. So calculated core levels can split by more or less. These are VASP's values in eV, with the atoms in order of atomic number.

```
 average (electrostatic) potential at core
       1-150.7288       2-150.8020       3-150.7350       4-150.7545       5 -97.6296
       6 -97.5424       7 -97.5493       8 -97.7138       9 -97.6337      10 -97.6226
      11 -97.6845      12 -97.7036      13 -97.6391      14 -97.6560      15 -97.6581
      16 -97.6221      17 -97.6698      18 -97.6309      19 -97.6694      20 -97.6256
      21 -95.6319      22 -95.5972      23 -95.6182      24 -95.6025      25 -95.5996
      26 -95.5840      27 -95.6105      28 -95.5658      29 -95.5897      30 -95.6129
      31 -95.5871      32 -95.5940      33 -95.6187      34 -95.6250      35 -95.6078
      36 -95.6080      37 -95.6086      38 -95.6171      39 -95.6121      40 -95.6354
```

| Site | Energy at the core (eV) | Below the element's mean (eV) | Madelung potential of the Bader charges (V) | Of the nominal charges (V) |
| --- | --- | --- | --- | --- |
| Au1 | -95.632 | +0.03 | -0.11 | -3.90 |
| Au2 | -95.597 | -0.01 | -1.25 | -4.38 |
| Au3 | -95.618 | +0.01 | -0.16 | -3.88 |
| Au4 | -95.603 | 0.00 | -1.22 | -4.32 |
| Au5 | -95.600 | -0.01 | +0.16 | -3.92 |
| Au6 | -95.584 | -0.02 | +0.39 | -4.02 |
| Au7 | -95.611 | 0.00 | +0.14 | -3.98 |
| Au8 | -95.566 | -0.04 | -1.21 | -4.33 |
| Au9 | -95.590 | -0.02 | -1.27 | -4.34 |
| Au10 | -95.613 | +0.01 | -1.20 | -4.31 |
| Au11 | -95.587 | -0.02 | +0.11 | -3.99 |
| Au12 | -95.594 | -0.01 | +0.22 | -3.91 |
| Au13 | -95.619 | +0.01 | -1.20 | -4.37 |
| Au14 | -95.625 | +0.02 | +0.14 | -3.89 |
| Au15 | -95.608 | 0.00 | -1.20 | -4.32 |
| Au16 | -95.608 | 0.00 | +0.25 | -4.03 |
| Au17 | -95.609 | 0.00 | +0.24 | -3.88 |
| Au18 | -95.617 | +0.01 | +0.01 | -3.82 |
| Au19 | -95.612 | +0.01 | -1.31 | -4.39 |
| Au20 | -95.635 | +0.03 | +0.04 | -3.92 |
| I1 | -97.630 | -0.01 | -0.30 | +7.05 |
| I2 | -97.542 | -0.10 | +0.51 | +6.43 |
| I3 | -97.549 | -0.09 | -0.36 | +6.88 |
| I4 | -97.714 | +0.07 | +0.67 | +6.79 |
| I5 | -97.634 | -0.01 | – | +7.00 |
| I6 | -97.623 | -0.02 | +0.56 | +6.64 |
| I7 | -97.684 | +0.04 | -0.26 | +7.18 |
| I8 | -97.704 | +0.06 | +0.59 | +6.80 |
| I9 | -97.639 | 0.00 | -0.30 | +7.04 |
| I10 | -97.656 | +0.02 | +0.51 | +6.77 |
| I11 | -97.658 | +0.02 | -0.26 | +7.16 |
| I12 | -97.622 | -0.02 | +0.55 | +6.62 |
| I13 | -97.670 | +0.03 | +0.57 | +6.83 |
| I14 | -97.631 | -0.01 | +0.52 | +6.67 |
| I15 | -97.669 | +0.03 | +0.83 | +6.75 |
| I16 | -97.626 | -0.02 | -0.12 | +7.15 |
| Cl1 | -150.729 | -0.03 | +2.68 | +7.60 |
| Cl2 | -150.802 | +0.05 | +2.16 | +8.27 |
| Cl3 | -150.735 | -0.02 | +2.17 | +8.08 |
| Cl4 | -150.755 | 0.00 | +1.99 | +8.12 |

The Madelung potentials are Ewald sums over point charges at the other nuclei. A higher one binds electrons more tightly, but it leaves out the atom's own charge and the shapes of its neighbours, so it need not follow small shifts. Their energy, E = ½ Σ qV, is -0.06 eV per atom with the Bader charges and -2.80 with the nominal ones.

### Ordering F1-58 (P1)

The cell has 40 atoms, and these vectors in Å, which fix the axes x, y and z and all fractional coordinates: a₁ = (9.5548, -0.0245, 0.0117); a₂ = (-0.0182, 9.4603, 0.0201); a₃ = (3.8378, 1.9013, 13.7432). The density is that of r²SCAN+rVV10 in VASP at 600 eV, on a 2×2×2 mesh of k-points, and is tabulated on a grid of 144×144×216 points.

```
       N       E                     dE             d eps       ncg     rms          rms(c)
DAV:   1    -0.140460367300E+04   -0.14046E+04   -0.13311E+01  6656   0.190E+01    0.180E+01
DAV:   2    -0.140454524527E+04    0.58428E-01   -0.74431E-01  9064   0.474E+00    0.120E+01
DAV:   3    -0.140453872099E+04    0.65243E-02   -0.37609E-01  8320   0.245E+00    0.156E+00
DAV:   4    -0.140452630681E+04    0.12414E-01   -0.75295E-02  8472   0.184E+00    0.482E-01
DAV:   5    -0.140452689360E+04   -0.58679E-03   -0.11186E-02  7648   0.466E-01    0.303E-01
DAV:   6    -0.140452702543E+04   -0.13184E-03   -0.12677E-03  8200   0.267E-01    0.171E-01
DAV:   7    -0.140452703067E+04   -0.52394E-05   -0.26576E-04  7032   0.846E-02    0.858E-02
DAV:   8    -0.140452703160E+04   -0.92233E-06   -0.32498E-05  3520   0.480E-02
   1 F= -.14045270E+04 E0= -.14045270E+04  d E =-.610596E-11
```

This is critic2's table, with the atoms in order of atomic number. Volumes are in bohr³, each of 0.14818 Å³. The last column has the valence electrons in each basin, and the columns cp, ncp and mult, which label the sites, aren't used. Nor are Pop and Lap, the sums of the whole density and its Laplacian, which the cusps spoil.

```
* Integrated atomic properties
# Integrable properties 1 to 4
# Id   cp   ncp   Name  Z   mult     Volume            Pop             Lap          electrons
  1    1    1      Cl   17  --   2.03599715E+02  1.73768846E+01 -6.84352922E-01  7.39340607E+00
  2    2    2      Cl   17  --   1.98789082E+02  1.71325091E+01  1.82298627E-01  7.39023823E+00
  3    3    3      Cl   17  --   1.99758747E+02  1.71084785E+01  4.97390337E-01  7.39903922E+00
  4    4    4      Cl   17  --   2.00673632E+02  1.73072974E+01  1.37625274E+00  7.38608763E+00
  5    5    5      I    53  --   2.65625906E+02  5.16160392E+01 -9.95014204E-01  7.00289700E+00
  6    6    6      I    53  --   2.71782961E+02  5.11649456E+01 -2.37822603E-01  7.00421447E+00
  7    7    7      I    53  --   2.67005424E+02  5.14272800E+01 -5.34305642E-01  7.00530894E+00
  8    8    8      I    53  --   2.66748268E+02  5.19648763E+01  8.70647254E-01  6.97687827E+00
  9    9    9      I    53  --   2.63497317E+02  5.14058545E+01 -6.01453195E-01  6.96883879E+00
  10   10   10     I    53  --   2.75208087E+02  5.15428311E+01  6.43003932E-01  7.00967930E+00
  11   11   11     I    53  --   2.72216535E+02  5.15801833E+01  5.52712897E-01  7.03803691E+00
  12   12   12     I    53  --   2.66409642E+02  5.13340407E+01  1.03612154E+00  7.00084724E+00
  13   13   13     I    53  --   2.64692202E+02  5.13085819E+01  5.28423220E-01  7.00106177E+00
  14   14   14     I    53  --   2.67702202E+02  5.06698880E+01 -2.80750170E-02  7.01641448E+00
  15   15   15     I    53  --   2.70429670E+02  5.08074531E+01 -1.31510605E+00  7.02038160E+00
  16   16   16     I    53  --   2.71948515E+02  5.12443095E+01 -4.66317597E-01  7.04131174E+00
  17   17   17     I    53  --   2.66898895E+02  5.07562711E+01 -6.87292176E-01  7.02941084E+00
  18   18   18     I    53  --   2.70093578E+02  5.12485625E+01 -2.32557700E-01  7.01006596E+00
  19   19   19     I    53  --   2.70789035E+02  5.11447424E+01 -1.36370439E-01  7.03655970E+00
  20   20   20     I    53  --   2.67625576E+02  5.15126959E+01  1.41202653E-01  6.97696550E+00
  21   21   21     Au   79  --   1.61938334E+02  7.77692768E+01  1.30016702E+00  1.88365508E+01
  22   22   22     Au   79  --   1.65466201E+02  8.21279728E+01  1.78945097E-01  1.89711115E+01
  23   23   23     Au   79  --   1.64349088E+02  7.80385158E+01  1.56459695E+00  1.89672061E+01
  24   24   24     Au   79  --   1.65337872E+02  7.23511707E+01  3.12533917E-01  1.89691445E+01
  25   25   25     Au   79  --   1.64235655E+02  8.73817794E+01 -3.05766710E+00  1.89656962E+01
  26   26   26     Au   79  --   1.64480683E+02  7.39905957E+01  1.53395986E+00  1.88447784E+01
  27   27   27     Au   79  --   1.63345237E+02  7.52711459E+01  2.49635917E+00  1.89575542E+01
  28   28   28     Au   79  --   1.65852581E+02  7.97284652E+01 -3.50108459E+00  1.89720930E+01
  29   29   29     Au   79  --   1.61041432E+02  7.34331801E+01  1.64407391E+00  1.88330629E+01
  30   30   30     Au   79  --   1.61698774E+02  8.26995463E+01 -5.64336736E-01  1.88375836E+01
  31   31   31     Au   79  --   1.61156111E+02  7.81917440E+01  5.39175493E-01  1.88301964E+01
  32   32   32     Au   79  --   1.65685308E+02  8.06255264E+01 -1.83418103E+00  1.89723483E+01
  33   33   33     Au   79  --   1.62958553E+02  7.76306617E+01 -7.94163901E-01  1.88359949E+01
  34   34   34     Au   79  --   1.63572627E+02  7.61688124E+01 -1.49911618E+00  1.88439440E+01
  35   35   35     Au   79  --   1.62805533E+02  7.66516867E+01 -7.40756563E-02  1.89520769E+01
  36   36   36     Au   79  --   1.65561565E+02  7.37421800E+01  2.62709266E+00  1.89702916E+01
  37   37   37     Au   79  --   1.64823272E+02  8.16589345E+01  8.41289174E-02  1.89620123E+01
  38   38   38     Au   79  --   1.65747059E+02  7.76509466E+01  1.11865266E-01  1.89691974E+01
  39   39   39     Au   79  --   1.63322856E+02  7.36112345E+01  3.38786386E+00  1.89575554E+01
  40   40   40     Au   79  --   1.63031450E+02  8.61071464E+01 -4.36552259E+00  1.88439590E+01
------------------------------------------------------------------------------------------------
  Sum                            8.37790518E+03  2.45448425E+03 -8.42614867E-12  5.20000001E+02
```

critic2 took 18.4 s, reading the grids included, with 16 threads (AMD EPYC).

The basins hold 520.000 of the cell's 520 valence electrons, and fill 1241.48 of its 1241.48 Å³. An atom's charge is the valence count that the calculation gives it, less the electrons N in its basin. Its radius is that of a sphere of the basin's volume.

| Site | Atoms | Fractional position | Valence | N | Charge (e) | Volume (Å³) | Radius (Å) |
| --- | --- | --- | --- | --- | --- | --- | --- |
| Au1 | 1 | 0.046 0.403 0.252 | 19 | 18.837 | +0.163 | 24.00 | 1.79 |
| Au2 | 1 | 0.952 0.102 0.246 | 19 | 18.971 | +0.029 | 24.52 | 1.80 |
| Au3 | 1 | 0.949 0.096 0.755 | 19 | 18.967 | +0.033 | 24.35 | 1.80 |
| Au4 | 1 | 0.650 0.199 0.753 | 19 | 18.969 | +0.031 | 24.50 | 1.80 |
| Au5 | 1 | 0.653 0.201 0.246 | 19 | 18.966 | +0.034 | 24.34 | 1.80 |
| Au6 | 1 | 0.544 0.905 0.243 | 19 | 18.845 | +0.155 | 24.37 | 1.80 |
| Au7 | 1 | 0.550 0.901 0.753 | 19 | 18.958 | +0.042 | 24.21 | 1.79 |
| Au8 | 1 | 0.251 0.002 0.754 | 19 | 18.972 | +0.028 | 24.58 | 1.80 |
| Au9 | 1 | 0.251 0.003 0.247 | 19 | 18.833 | +0.167 | 23.86 | 1.79 |
| Au10 | 1 | 0.153 0.703 0.244 | 19 | 18.838 | +0.162 | 23.96 | 1.79 |
| Au11 | 1 | 0.148 0.696 0.754 | 19 | 18.830 | +0.170 | 23.88 | 1.79 |
| Au12 | 1 | 0.849 0.793 0.750 | 19 | 18.972 | +0.028 | 24.55 | 1.80 |
| Au13 | 1 | 0.865 0.799 0.242 | 19 | 18.836 | +0.164 | 24.15 | 1.79 |
| Au14 | 1 | 0.759 0.499 0.251 | 19 | 18.844 | +0.156 | 24.24 | 1.80 |
| Au15 | 1 | 0.749 0.499 0.752 | 19 | 18.952 | +0.048 | 24.13 | 1.79 |
| Au16 | 1 | 0.448 0.600 0.755 | 19 | 18.970 | +0.030 | 24.53 | 1.80 |
| Au17 | 1 | 0.450 0.603 0.247 | 19 | 18.962 | +0.038 | 24.42 | 1.80 |
| Au18 | 1 | 0.357 0.300 0.249 | 19 | 18.969 | +0.031 | 24.56 | 1.80 |
| Au19 | 1 | 0.350 0.303 0.754 | 19 | 18.958 | +0.042 | 24.20 | 1.79 |
| Au20 | 1 | 0.050 0.402 0.755 | 19 | 18.844 | +0.156 | 24.16 | 1.79 |
| I1 | 1 | 0.043 0.031 0.402 | 7 | 7.003 | -0.003 | 39.36 | 2.11 |
| I2 | 1 | 0.843 0.906 0.908 | 7 | 7.004 | -0.004 | 40.27 | 2.13 |
| I3 | 1 | 0.060 0.284 0.601 | 7 | 7.005 | -0.005 | 39.57 | 2.11 |
| I4 | 1 | 0.257 0.384 0.098 | 7 | 6.977 | +0.023 | 39.53 | 2.11 |
| I5 | 1 | 0.645 0.816 0.390 | 7 | 6.969 | +0.031 | 39.05 | 2.10 |
| I6 | 1 | 0.429 0.723 0.911 | 7 | 7.010 | -0.010 | 40.78 | 2.14 |
| I7 | 1 | 0.666 0.082 0.595 | 7 | 7.038 | -0.038 | 40.34 | 2.13 |
| I8 | 1 | 0.861 0.172 0.091 | 7 | 7.001 | -0.001 | 39.48 | 2.11 |
| I9 | 1 | 0.232 0.617 0.401 | 7 | 7.001 | -0.001 | 39.22 | 2.11 |
| I10 | 1 | 0.261 0.878 0.600 | 7 | 7.016 | -0.016 | 39.67 | 2.12 |
| I11 | 1 | 0.641 0.316 0.910 | 7 | 7.020 | -0.020 | 40.07 | 2.12 |
| I12 | 1 | 0.859 0.678 0.592 | 7 | 7.041 | -0.041 | 40.30 | 2.13 |
| I13 | 1 | 0.447 0.225 0.405 | 7 | 7.029 | -0.029 | 39.55 | 2.11 |
| I14 | 1 | 0.237 0.121 0.911 | 7 | 7.010 | -0.010 | 40.02 | 2.12 |
| I15 | 1 | 0.467 0.483 0.596 | 7 | 7.037 | -0.037 | 40.13 | 2.12 |
| I16 | 1 | 0.675 0.586 0.098 | 7 | 6.977 | +0.023 | 39.66 | 2.12 |
| Cl1 | 1 | 0.045 0.521 0.893 | 7 | 7.393 | -0.393 | 30.17 | 1.93 |
| Cl2 | 1 | 0.448 0.979 0.108 | 7 | 7.390 | -0.390 | 29.46 | 1.92 |
| Cl3 | 1 | 0.846 0.421 0.390 | 7 | 7.399 | -0.399 | 29.60 | 1.92 |
| Cl4 | 1 | 0.069 0.783 0.105 | 7 | 7.386 | -0.386 | 29.74 | 1.92 |

For an error bar the charges were found again in r²SCAN with lighter settings: 500 eV, a 2×1×1 mesh, a grid of 120×120×180 points and no rVV10.

```
* Integrated atomic properties
# Integrable properties 1 to 4
# Id   cp   ncp   Name  Z   mult     Volume            Pop             Lap          electrons
  1    1    1      Cl   17  --   2.03678410E+02  1.66715333E+01 -1.26263187E+00  7.39406473E+00
  2    2    2      Cl   17  --   1.98832330E+02  1.66668926E+01 -3.44163273E-01  7.39065239E+00
  3    3    3      Cl   17  --   1.99781717E+02  1.66117224E+01 -2.18079294E+00  7.39892383E+00
  4    4    4      Cl   17  --   2.00637236E+02  1.84232290E+01  3.58324026E-01  7.38605958E+00
  5    5    5      I    53  --   2.65646489E+02  5.09499544E+01  3.76680468E-01  7.00419974E+00
  6    6    6      I    53  --   2.71791789E+02  5.09277101E+01  3.60964372E-01  7.00560862E+00
  7    7    7      I    53  --   2.66979951E+02  5.50568690E+01  3.60285814E-01  7.00587944E+00
  8    8    8      I    53  --   2.66763097E+02  5.23181745E+01  2.49217246E+00  6.97863396E+00
  9    9    9      I    53  --   2.63518644E+02  5.15075140E+01 -5.36071405E-02  6.97010879E+00
  10   10   10     I    53  --   2.75193029E+02  5.09691057E+01  1.72739799E+00  7.01121488E+00
  11   11   11     I    53  --   2.72221854E+02  6.63604714E+01  1.17877200E+00  7.04000035E+00
  12   12   12     I    53  --   2.66404097E+02  5.02572777E+01 -2.33687682E-01  7.00291046E+00
  13   13   13     I    53  --   2.64708769E+02  5.68435148E+01  1.36304583E-01  7.00349968E+00
  14   14   14     I    53  --   2.67688872E+02  5.10993771E+01 -3.26469862E-02  7.01713534E+00
  15   15   15     I    53  --   2.70386781E+02  5.38786389E+01 -6.46902584E-01  7.02110511E+00
  16   16   16     I    53  --   2.71978037E+02  5.06787753E+01 -1.29969383E+00  7.04331071E+00
  17   17   17     I    53  --   2.66934678E+02  5.25619964E+01 -1.77927382E+00  7.03182650E+00
  18   18   18     I    53  --   2.70121633E+02  5.01766933E+01 -9.15530936E-01  7.01163504E+00
  19   19   19     I    53  --   2.70835524E+02  5.65850935E+01  3.81753820E-01  7.03828761E+00
  20   20   20     I    53  --   2.67647736E+02  5.04955265E+01 -3.26728023E+00  6.97968603E+00
  21   21   21     Au   79  --   1.61946732E+02  7.21654980E+01 -4.32337567E+00  1.88357871E+01
  22   22   22     Au   79  --   1.65534691E+02  7.36956497E+01 -1.83532488E-02  1.89719401E+01
  23   23   23     Au   79  --   1.64361799E+02  7.35156266E+01  3.98396200E+00  1.89666758E+01
  24   24   24     Au   79  --   1.65261152E+02  7.48092649E+01 -8.42474013E-01  1.89663860E+01
  25   25   25     Au   79  --   1.64261925E+02  7.25807227E+01  9.28712307E-01  1.89650151E+01
  26   26   26     Au   79  --   1.64400587E+02  7.35343335E+01  9.10595619E-01  1.88415315E+01
  27   27   27     Au   79  --   1.63334755E+02  7.57132590E+01  1.96209837E+00  1.89568559E+01
  28   28   28     Au   79  --   1.65786432E+02  7.84119163E+01 -3.54332057E+00  1.89692938E+01
  29   29   29     Au   79  --   1.61042321E+02  7.21221265E+01  4.99280749E-01  1.88314503E+01
  30   30   30     Au   79  --   1.61684339E+02  7.42454682E+01  1.00297952E-01  1.88355903E+01
  31   31   31     Au   79  --   1.61125686E+02  7.21353775E+01  8.99558531E+00  1.88288116E+01
  32   32   32     Au   79  --   1.65674189E+02  9.35029297E+01 -3.47143640E+00  1.89708944E+01
  33   33   33     Au   79  --   1.62959222E+02  7.45626200E+01  9.73818319E-01  1.88346399E+01
  34   34   34     Au   79  --   1.63499614E+02  8.78494796E+01  3.68882999E+00  1.88409411E+01
  35   35   35     Au   79  --   1.62804668E+02  7.79590976E+01  3.60418311E+00  1.89514500E+01
  36   36   36     Au   79  --   1.65529345E+02  8.63328978E+01 -7.26432175E+00  1.89685559E+01
  37   37   37     Au   79  --   1.64868214E+02  7.27730601E+01  1.61959814E-01  1.89617707E+01
  38   38   38     Au   79  --   1.65762140E+02  8.20638520E+01  1.40250423E+00  1.89686067E+01
  39   39   39     Au   79  --   1.63334276E+02  7.60392954E+01  3.93240076E+00  1.89571491E+01
  40   40   40     Au   79  --   1.62982421E+02  9.33074808E+01 -7.03739112E+00  1.88419128E+01
------------------------------------------------------------------------------------------------
  Sum                            8.37790518E+03  2.47636003E+03  2.34896547E-11  5.20000001E+02
```

critic2 took 8.3 s, reading the grids included, with 16 threads (AMD EPYC).

Then they were found with those settings in the hybrid HSE06.

```
       N       E                     dE             d eps       ncg     rms          rms(c)
DAV:   1    -0.699723325699E+02   -0.69972E+02   -0.84557E+00  1864   0.236E+01    0.186E+01
DAV:   2    -0.701150255575E+02   -0.14269E+00   -0.80964E-01  1976   0.276E+00    0.153E+01
DAV:   3    -0.701170987986E+02   -0.20732E-02   -0.62859E-02  2104   0.105E+00    0.112E+01
DAV:   4    -0.701148183702E+02    0.22804E-02   -0.76382E-03  1160   0.501E-01    0.808E+00
DAV:   5    -0.701155790770E+02   -0.76071E-03   -0.13418E-02  1136   0.361E-01    0.613E+00
DAV:   6    -0.701167784747E+02   -0.11994E-02   -0.29114E-03   824   0.305E-01    0.474E+00
DAV:   7    -0.701175402583E+02   -0.76178E-03   -0.16408E-03   672   0.262E-01    0.357E+00
DAV:   8    -0.701180535854E+02   -0.51333E-03   -0.12757E-03   640   0.280E-01    0.273E+00
DAV:   9    -0.701184095016E+02   -0.35592E-03   -0.11271E-03   640   0.236E-01    0.212E+00
DAV:  10    -0.701186586196E+02   -0.24912E-03   -0.89250E-04   640   0.231E-01    0.159E+00
DAV:  11    -0.701188294155E+02   -0.17080E-03   -0.71502E-04   640   0.195E-01    0.127E+00
DAV:  12    -0.701189469176E+02   -0.11750E-03   -0.52263E-04   640   0.173E-01    0.952E-01
DAV:  13    -0.701190259337E+02   -0.79016E-04   -0.38968E-04   640   0.150E-01    0.775E-01
DAV:  14    -0.701190789454E+02   -0.53012E-04   -0.27004E-04   624   0.123E-01
   1 F= -.70119079E+02 E0= -.70119079E+02  d E =-.385444E-20
```

```
* Integrated atomic properties
# Integrable properties 1 to 4
# Id   cp   ncp   Name  Z   mult     Volume            Pop             Lap          electrons
  1    1    1      Cl   17  --   2.04237292E+02  1.66775164E+01 -1.38036786E+00  7.40024526E+00
  2    2    2      Cl   17  --   1.99374257E+02  1.66722814E+01 -3.46292226E-01  7.39661362E+00
  3    3    3      Cl   17  --   2.00255325E+02  1.66163662E+01 -2.14799725E+00  7.40404090E+00
  4    4    4      Cl   17  --   2.01145973E+02  1.84285155E+01  4.56083658E-01  7.39187496E+00
  5    5    5      I    53  --   2.66134010E+02  5.09612826E+01  4.09522409E-01  7.01591309E+00
  6    6    6      I    53  --   2.72281129E+02  5.09401667E+01  2.82355465E-01  7.01798639E+00
  7    7    7      I    53  --   2.67492652E+02  5.50695397E+01  4.45412512E-01  7.01828969E+00
  8    8    8      I    53  --   2.67315175E+02  5.23311244E+01  2.45675771E+00  6.99200461E+00
  9    9    9      I    53  --   2.64135916E+02  5.15217926E+01 -8.72963579E-02  6.98475092E+00
  10   10   10     I    53  --   2.75672407E+02  5.09809228E+01  1.72283729E+00  7.02292166E+00
  11   11   11     I    53  --   2.72683316E+02  6.63711405E+01  1.34350188E+00  7.05045835E+00
  12   12   12     I    53  --   2.66911978E+02  5.02691103E+01 -3.07794007E-01  7.01510747E+00
  13   13   13     I    53  --   2.65195938E+02  5.68547859E+01 -3.22891575E-02  7.01509019E+00
  14   14   14     I    53  --   2.68234608E+02  5.11122170E+01  1.29215016E-01  7.02977798E+00
  15   15   15     I    53  --   2.70920661E+02  5.38906079E+01 -5.15173819E-01  7.03296815E+00
  16   16   16     I    53  --   2.72390800E+02  5.06889663E+01 -1.16546104E+00  7.05341026E+00
  17   17   17     I    53  --   2.67388287E+02  5.25720489E+01 -1.82588238E+00  7.04214385E+00
  18   18   18     I    53  --   2.70592032E+02  5.01884963E+01 -8.49192136E-01  7.02331994E+00
  19   19   19     I    53  --   2.71277268E+02  5.65958711E+01  4.86337151E-01  7.04891923E+00
  20   20   20     I    53  --   2.68202580E+02  5.05085800E+01 -3.30372364E+00  6.99313155E+00
  21   21   21     Au   79  --   1.61366245E+02  7.21553687E+01 -4.03259414E+00  1.88255044E+01
  22   22   22     Au   79  --   1.65087390E+02  7.36846174E+01  3.91957664E-03  1.89606885E+01
  23   23   23     Au   79  --   1.63819442E+02  7.35035028E+01  3.82350215E+00  1.89541775E+01
  24   24   24     Au   79  --   1.64808847E+02  7.47990986E+01 -8.60926604E-01  1.89559051E+01
  25   25   25     Au   79  --   1.63806339E+02  7.25705387E+01  9.28610072E-01  1.89545403E+01
  26   26   26     Au   79  --   1.63810145E+02  7.35233921E+01  9.25646965E-01  1.88304250E+01
  27   27   27     Au   79  --   1.62822490E+02  7.57023309E+01  1.88166496E+00  1.89456586E+01
  28   28   28     Au   79  --   1.65322415E+02  7.84007393E+01 -3.56809141E+00  1.89580067E+01
  29   29   29     Au   79  --   1.60499408E+02  7.21123748E+01  5.48900749E-01  1.88215258E+01
  30   30   30     Au   79  --   1.61214855E+02  7.42367621E+01  2.23256496E-01  1.88267566E+01
  31   31   31     Au   79  --   1.60522433E+02  7.21250391E+01  8.78609511E+00  1.88180626E+01
  32   32   32     Au   79  --   1.65259830E+02  9.34920098E+01 -3.62360474E+00  1.89605709E+01
  33   33   33     Au   79  --   1.62363855E+02  7.45517293E+01  9.00142850E-01  1.88235955E+01
  34   34   34     Au   79  --   1.62962431E+02  8.78393857E+01  3.68282125E+00  1.88313735E+01
  35   35   35     Au   79  --   1.62323578E+02  7.79485934E+01  3.62979715E+00  1.89407906E+01
  36   36   36     Au   79  --   1.65098745E+02  8.63221100E+01 -7.29385363E+00  1.89580809E+01
  37   37   37     Au   79  --   1.64346760E+02  7.27611523E+01  1.20979517E-01  1.89496482E+01
  38   38   38     Au   79  --   1.65294203E+02  8.20523470E+01  1.20316773E+00  1.89573057E+01
  39   39   39     Au   79  --   1.62865893E+02  7.60289339E+01  3.87693086E+00  1.89465547E+01
  40   40   40     Au   79  --   1.62468274E+02  9.32968153E+01 -6.92691814E+00  1.88318620E+01
------------------------------------------------------------------------------------------------
  Sum                            8.37790518E+03  2.47635817E+03 -2.03437267E-11  5.20000001E+02
```

The error bar is the root of the sum of the squares of the two changes in each element's mean. It covers the settings and the choice between these two functionals, and not the choice of how to divide space.

| Element | First run (e) | Lighter settings (e) | HSE06 (e) | ± |
| --- | --- | --- | --- | --- |
| Au | +0.085 | +0.087 | +0.097 | 0.011 |
| I | -0.009 | -0.010 | -0.022 | 0.012 |
| Cl | -0.392 | -0.392 | -0.398 | 0.006 |

Hirshfeld's rule divides space otherwise. It shares the density at each point among the atoms in proportion to their free, neutral densities, and usually gives smaller charges. Here it was applied to the smooth valence density of the first run.

```
* Integrated atomic properties
# Integrable properties 1 to 4
# Id   cp   ncp   Name  Z   mult     Volume            Pop             Lap          electrons
  1    1    1      Cl   17  --   1.83958522E+02  1.71341750E+01 -2.02028422E-01  7.15106830E+00
  2    2    2      Cl   17  --   1.79272951E+02  1.68882096E+01 -2.02356441E-01  7.14630684E+00
  3    3    3      Cl   17  --   1.79799880E+02  1.68634466E+01 -2.12746473E-01  7.15434817E+00
  4    4    4      Cl   17  --   1.81593174E+02  1.70665458E+01 -1.94464362E-01  7.14567857E+00
  5    5    5      I    53  --   2.65358056E+02  5.16377648E+01  5.77691327E-01  7.04403267E+00
  6    6    6      I    53  --   2.72918724E+02  5.11926370E+01  5.98150575E-01  7.05100596E+00
  7    7    7      I    53  --   2.67347272E+02  5.14527880E+01  5.85642575E-01  7.05032714E+00
  8    8    8      I    53  --   2.69052720E+02  5.19939337E+01  6.19467240E-01  7.02590243E+00
  9    9    9      I    53  --   2.64884143E+02  5.14426614E+01  6.33980255E-01  7.02643688E+00
  10   10   10     I    53  --   2.76565624E+02  5.15636764E+01  5.87314150E-01  7.04924745E+00
  11   11   11     I    53  --   2.71163515E+02  5.15844730E+01  5.32195976E-01  7.06066302E+00
  12   12   12     I    53  --   2.67016292E+02  5.13578408E+01  5.87754880E-01  7.04381231E+00
  13   13   13     I    53  --   2.64444123E+02  5.13316416E+01  5.79861667E-01  7.04362678E+00
  14   14   14     I    53  --   2.66613361E+02  5.06881529E+01  5.64272914E-01  7.05405122E+00
  15   15   15     I    53  --   2.70225162E+02  5.08187591E+01  5.57174004E-01  7.05043111E+00
  16   16   16     I    53  --   2.70762314E+02  5.12484326E+01  5.26877598E-01  7.06360941E+00
  17   17   17     I    53  --   2.65489080E+02  5.07645263E+01  5.39618205E-01  7.05627172E+00
  18   18   18     I    53  --   2.71343037E+02  5.12685636E+01  5.86461957E-01  7.04891629E+00
  19   19   19     I    53  --   2.69643526E+02  5.11548301E+01  5.39424465E-01  7.06501537E+00
  20   20   20     I    53  --   2.69731777E+02  5.15414484E+01  6.19925791E-01  7.02578147E+00
  21   21   21     Au   79  --   1.69198389E+02  7.78642239E+01 -2.70626675E-01  1.89206574E+01
  22   22   22     Au   79  --   1.66623383E+02  8.21150280E+01 -5.20360574E-01  1.89395205E+01
  23   23   23     Au   79  --   1.66412805E+02  7.80329604E+01 -5.45727002E-01  1.89427574E+01
  24   24   24     Au   79  --   1.66421171E+02  7.23376585E+01 -5.24354457E-01  1.89371763E+01
  25   25   25     Au   79  --   1.66665635E+02  8.73752454E+01 -5.25879326E-01  1.89403879E+01
  26   26   26     Au   79  --   1.70234294E+02  7.40810193E+01 -2.78633044E-01  1.89243909E+01
  27   27   27     Au   79  --   1.66383773E+02  7.52713597E+01 -5.25708964E-01  1.89393922E+01
  28   28   28     Au   79  --   1.66601826E+02  7.97147077E+01 -5.31723241E-01  1.89397102E+01
  29   29   29     Au   79  --   1.68215838E+02  7.35316652E+01 -2.55444965E-01  1.89211499E+01
  30   30   30     Au   79  --   1.68087153E+02  8.27909161E+01 -2.49528691E-01  1.89184393E+01
  31   31   31     Au   79  --   1.68980054E+02  7.82922208E+01 -2.65593852E-01  1.89200399E+01
  32   32   32     Au   79  --   1.66378841E+02  8.06110460E+01 -5.20084616E-01  1.89394190E+01
  33   33   33     Au   79  --   1.69766731E+02  7.77272110E+01 -2.73349154E-01  1.89216245E+01
  34   34   34     Au   79  --   1.69760604E+02  7.62568895E+01 -2.70092115E-01  1.89211620E+01
  35   35   35     Au   79  --   1.66124871E+02  7.66542532E+01 -5.14017947E-01  1.89363174E+01
  36   36   36     Au   79  --   1.66364831E+02  7.37293798E+01 -5.13299831E-01  1.89392426E+01
  37   37   37     Au   79  --   1.67063639E+02  8.16565905E+01 -5.28706229E-01  1.89409555E+01
  38   38   38     Au   79  --   1.66831906E+02  7.76410227E+01 -5.21162961E-01  1.89408256E+01
  39   39   39     Au   79  --   1.66137785E+02  7.36108726E+01 -5.21981828E-01  1.89386330E+01
  40   40   40     Au   79  --   1.68468397E+02  8.61954699E+01 -2.67942410E-01  1.89216667E+01
------------------------------------------------------------------------------------------------
  Sum                            8.37790518E+03  2.45448425E+03 -6.65362210E-12  5.20000001E+02
```

critic2 took 13.5 s, reading the grids included, with 16 threads (AMD EPYC).

| Element | Valence | Mean N | Hirshfeld charge (e) | Bader charge (e) |
| --- | --- | --- | --- | --- |
| Au | 19 | 18.932 | +0.068 | +0.085 |
| I | 7 | 7.047 | -0.047 | -0.009 |
| Cl | 7 | 7.149 | -0.149 | -0.392 |

The nominal charges are oxidation states that were assumed with the composition, and not calculated, so they need not be this structure's. Against them the mean Bader charges are Au +0.09 for +1 (9%), I -0.01 for -1 (1%) and Cl -0.39 for -1 (39%).

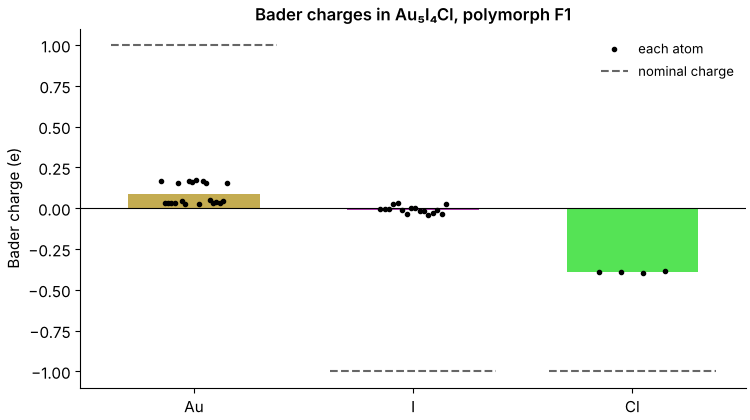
Ordering F1-58 (P1). The Bader charge of each atom (dots) and each element's mean (bars), with the assumed nominal charges (dashed).

Neighbours are pairs with no third atom in the sphere that they span, and within 1.2 times either atom's nearest distance, with each distance scaled by the two covalent radii. A contact with under a fifth of the density of the densest one between the same elements is left out, as is one whose line dips twice. Along each pair's straight line the density of all electrons was interpolated, and its least value found. That lies close to the bond critical point of an unbent bond. It is low where closed shells touch, and higher where electrons are shared. Its place divides the distance into two radii.

| Pair | Distance (Å) | In the cell | Least density (e/Å³) | First radius (Å) | Second radius (Å) |
| --- | --- | --- | --- | --- | --- |
| Au10–Cl4 | 2.389 | 1 | 0.579 | 1.19 | 1.19 |
| Au9–Cl2 | 2.392 | 1 | 0.574 | 1.20 | 1.20 |
| Au6–Cl2 | 2.393 | 1 | 0.574 | 1.20 | 1.20 |
| Au13–Cl4 | 2.393 | 1 | 0.574 | 1.20 | 1.20 |
| Au20–Cl1 | 2.394 | 1 | 0.572 | 1.20 | 1.20 |
| Au11–Cl1 | 2.396 | 1 | 0.569 | 1.20 | 1.20 |
| Au1–Cl3 | 2.397 | 1 | 0.569 | 1.20 | 1.20 |
| Au14–Cl3 | 2.398 | 1 | 0.567 | 1.20 | 1.20 |
| Au13–I5 | 2.587 | 1 | 0.560 | 1.27 | 1.32 |
| Au1–I4 | 2.589 | 1 | 0.559 | 1.27 | 1.32 |
| Au14–I16 | 2.589 | 1 | 0.559 | 1.27 | 1.32 |
| Au10–I9 | 2.593 | 1 | 0.553 | 1.27 | 1.32 |
| Au6–I5 | 2.594 | 1 | 0.554 | 1.27 | 1.32 |
| Au20–I3 | 2.598 | 1 | 0.548 | 1.27 | 1.32 |
| Au11–I10 | 2.599 | 1 | 0.547 | 1.27 | 1.33 |
| Au9–I1 | 2.601 | 1 | 0.546 | 1.27 | 1.33 |
| Au5–I8 | 2.616 | 1 | 0.527 | 1.28 | 1.33 |
| Au17–I16 | 2.618 | 1 | 0.525 | 1.28 | 1.34 |
| Au2–I8 | 2.619 | 1 | 0.525 | 1.28 | 1.34 |
| Au3–I2 | 2.619 | 1 | 0.525 | 1.28 | 1.34 |
| Au12–I2 | 2.619 | 1 | 0.524 | 1.28 | 1.34 |
| Au19–I14 | 2.620 | 1 | 0.522 | 1.28 | 1.34 |
| Au5–I13 | 2.621 | 1 | 0.521 | 1.28 | 1.34 |
| Au3–I3 | 2.623 | 1 | 0.520 | 1.29 | 1.34 |
| Au15–I11 | 2.623 | 1 | 0.519 | 1.29 | 1.34 |
| Au18–I4 | 2.623 | 1 | 0.521 | 1.29 | 1.34 |
| Au2–I1 | 2.624 | 1 | 0.518 | 1.29 | 1.34 |
| Au16–I6 | 2.626 | 1 | 0.517 | 1.29 | 1.34 |
| Au7–I6 | 2.627 | 1 | 0.517 | 1.29 | 1.34 |
| Au8–I10 | 2.627 | 1 | 0.516 | 1.29 | 1.34 |
| Au8–I14 | 2.627 | 1 | 0.517 | 1.29 | 1.34 |
| Au19–I15 | 2.627 | 1 | 0.515 | 1.29 | 1.34 |
| Au4–I11 | 2.628 | 1 | 0.516 | 1.29 | 1.34 |
| Au17–I9 | 2.630 | 1 | 0.514 | 1.29 | 1.34 |
| Au4–I7 | 2.631 | 1 | 0.512 | 1.29 | 1.34 |
| Au7–I7 | 2.633 | 1 | 0.510 | 1.29 | 1.34 |
| Au18–I13 | 2.633 | 1 | 0.511 | 1.29 | 1.34 |
| Au12–I12 | 2.634 | 1 | 0.509 | 1.29 | 1.34 |
| Au15–I12 | 2.635 | 1 | 0.508 | 1.29 | 1.34 |
| Au16–I15 | 2.636 | 1 | 0.508 | 1.29 | 1.34 |
| Au1–Au14 | 2.896 | 1 | 0.260 | 1.45 | 1.45 |
| Au10–Au13 | 2.904 | 1 | 0.257 | 1.45 | 1.45 |
| Au11–Au20 | 2.931 | 1 | 0.244 | 1.47 | 1.47 |
| Au12–Au15 | 2.932 | 1 | 0.255 | 1.47 | 1.47 |
| Au6–Au9 | 2.946 | 1 | 0.238 | 1.47 | 1.47 |
| Au16–Au19 | 2.960 | 1 | 0.243 | 1.48 | 1.48 |
| Au4–Au7 | 2.968 | 1 | 0.240 | 1.48 | 1.48 |
| Au18–Au5 | 2.979 | 1 | 0.235 | 1.49 | 1.49 |
| Au17–Au6 | 2.981 | 1 | 0.229 | 1.49 | 1.49 |
| Au18–Au9 | 2.986 | 1 | 0.226 | 1.49 | 1.49 |
| Au15–Au4 | 2.989 | 1 | 0.232 | 1.49 | 1.49 |
| Au13–Au14 | 2.990 | 1 | 0.225 | 1.50 | 1.50 |
| Au17–Au18 | 2.990 | 1 | 0.225 | 1.50 | 1.50 |
| Au1–Au10 | 2.993 | 1 | 0.223 | 1.50 | 1.50 |
| Au13–Au2 | 2.993 | 1 | 0.224 | 1.50 | 1.50 |
| Au10–Au9 | 2.995 | 1 | 0.222 | 1.50 | 1.50 |
| Au19–Au8 | 2.995 | 1 | 0.229 | 1.50 | 1.50 |
| Au1–Au2 | 2.996 | 1 | 0.222 | 1.50 | 1.50 |
| Au5–Au6 | 2.996 | 1 | 0.222 | 1.50 | 1.50 |
| Au14–Au5 | 3.001 | 1 | 0.219 | 1.50 | 1.50 |
| Au16–Au7 | 3.002 | 1 | 0.226 | 1.50 | 1.50 |
| Au2–Au9 | 3.010 | 1 | 0.224 | 1.50 | 1.50 |
| Au10–Au17 | 3.010 | 1 | 0.224 | 1.50 | 1.50 |
| Au2–Au5 | 3.011 | 1 | 0.224 | 1.51 | 1.51 |
| Au11–Au16 | 3.013 | 1 | 0.214 | 1.51 | 1.51 |
| Au3–Au8 | 3.020 | 1 | 0.212 | 1.51 | 1.51 |
| Au11–Au12 | 3.021 | 1 | 0.211 | 1.51 | 1.51 |
| Au19–Au20 | 3.021 | 1 | 0.211 | 1.51 | 1.51 |
| Au7–Au8 | 3.022 | 1 | 0.211 | 1.51 | 1.51 |
| Au3–Au4 | 3.024 | 1 | 0.210 | 1.51 | 1.51 |
| Au12–Au7 | 3.025 | 1 | 0.209 | 1.51 | 1.51 |
| Au15–Au20 | 3.027 | 1 | 0.209 | 1.51 | 1.51 |
| Au15–Au16 | 3.027 | 1 | 0.208 | 1.51 | 1.51 |
| Au12–Au3 | 3.029 | 1 | 0.217 | 1.51 | 1.51 |
| Au19–Au4 | 3.031 | 1 | 0.207 | 1.52 | 1.52 |
| Au20–Au3 | 3.048 | 1 | 0.210 | 1.52 | 1.52 |
| Au11–Au8 | 3.054 | 1 | 0.208 | 1.53 | 1.53 |

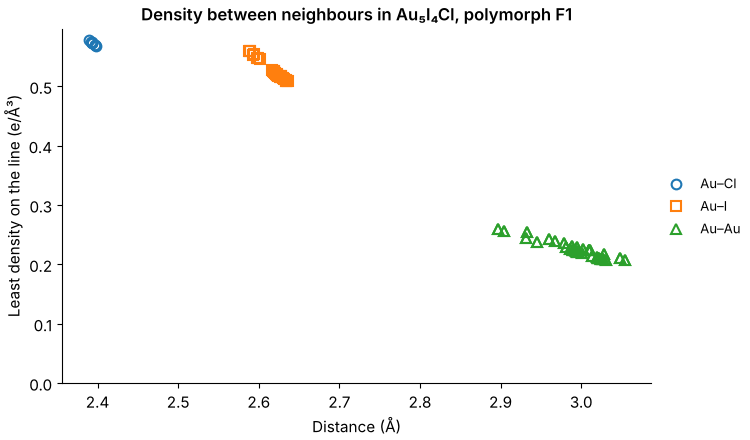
Ordering F1-58 (P1). The least electron density on the straight line between each pair of neighbours, against their distance.

This is the density in e/Å³ along the densest contact of each pair of elements, against the share of the way from the first atom to the second.

| Share | Au–Cl, 2.39 Å | Au–I, 2.59 Å | Au–Au, 2.90 Å |
| --- | --- | --- | --- |
| 0.15 | 37.4 | 27.4 | 19 |
| 0.20 | 14.4 | 11.3 | 8.06 |
| 0.25 | 7 | 5.16 | 3.46 |
| 0.30 | 3.35 | 2.38 | 1.54 |
| 0.35 | 1.67 | 1.22 | 0.759 |
| 0.40 | 0.936 | 0.758 | 0.429 |
| 0.45 | 0.648 | 0.589 | 0.296 |
| 0.50 | 0.579 | 0.562 | 0.26 |
| 0.55 | 0.64 | 0.617 | 0.296 |
| 0.60 | 0.805 | 0.746 | 0.429 |
| 0.65 | 1.07 | 0.989 | 0.759 |
| 0.70 | 1.43 | 1.57 | 1.54 |
| 0.75 | 1.81 | 3.51 | 3.46 |
| 0.80 | 2.38 | 10.3 | 8.06 |
| 0.85 | 6.52 | 28.1 | 19 |

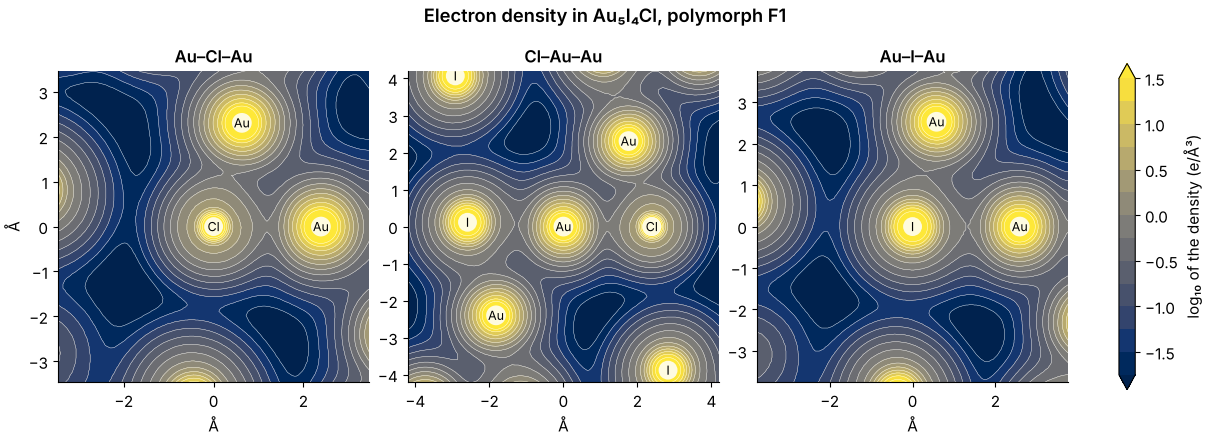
Ordering F1-58 (P1). The density of all electrons in planes through Au–Cl–Au, Cl–Au–Au and Au–I–Au, with contours a quarter of a decade apart. Atoms within 0.35 Å of a plane are labelled.

The electron localisation function, ELF, is near 1 where electrons pair, 0.5 in a uniform gas, and near 0 between closed shells. It was found from the smooth valence orbitals on a grid of 60×60×90 points, so it is only qualitative near a nucleus, and means nothing inside the cores. These are its values along the same lines.

| Share | Au–Cl | Au–I | Au–Au |
| --- | --- | --- | --- |
| 0.25 | 0.58 | 0.53 | 0.55 |
| 0.30 | 0.47 | 0.41 | 0.45 |
| 0.35 | 0.34 | 0.29 | 0.34 |
| 0.40 | 0.22 | 0.25 | 0.24 |
| 0.45 | 0.19 | 0.32 | 0.18 |
| 0.50 | 0.29 | 0.51 | 0.15 |
| 0.55 | 0.52 | 0.69 | 0.18 |
| 0.60 | 0.72 | 0.79 | 0.24 |
| 0.65 | 0.81 | 0.82 | 0.34 |
| 0.70 | 0.83 | 0.80 | 0.45 |
| 0.75 | 0.79 | 0.75 | 0.55 |

| Pair | Mean ELF where the density is least |
| --- | --- |
| Au–Cl | 0.29 |
| Au–I | 0.45 |
| Au–Au | 0.16 |

Its maxima above 0.6 that lie over 0.45 Å from every nucleus mark bonding pairs, lone pairs, or the closed outer shell of an anion or a cation. One this close to a heavy atom can lie inside its core. In a void with almost no density the function is unreliable. Those over 0.5 Å beyond the nearest atom's covalent radius aren't listed. This is the highest beside each site.

| Nearest site | ELF | Fractional position | Distance (Å) | Next nearest | Its distance (Å) |
| --- | --- | --- | --- | --- | --- |
| I5 | 0.94 | 0.600 0.717 0.411 | 1.01 | Au6 | 2.97 |
| I3 | 0.94 | 0.967 0.317 0.589 | 0.99 | Au3 | 2.92 |
| I2 | 0.94 | 0.933 0.867 0.922 | 1.01 | Au12 | 2.97 |
| I8 | 0.94 | 0.900 0.267 0.067 | 0.95 | Au2 | 2.99 |
| I1 | 0.93 | 0.000 0.933 0.422 | 0.98 | Au2 | 2.96 |
| I10 | 0.93 | 0.367 0.850 0.578 | 1.02 | Au11 | 3.01 |
| I15 | 0.93 | 0.567 0.450 0.578 | 0.98 | Au19 | 2.98 |
| I16 | 0.93 | 0.650 0.500 0.078 | 0.95 | Au17 | 2.94 |
| I4 | 0.93 | 0.300 0.483 0.078 | 1.00 | Au18 | 2.99 |
| I14 | 0.93 | 0.317 0.083 0.933 | 0.96 | Au8 | 3.01 |
| I9 | 0.93 | 0.200 0.517 0.422 | 0.98 | Au17 | 3.00 |
| I6 | 0.93 | 0.333 0.750 0.922 | 0.92 | Au16 | 2.92 |
| I13 | 0.93 | 0.467 0.317 0.422 | 0.96 | Au18 | 2.98 |
| I7 | 0.93 | 0.767 0.050 0.578 | 0.99 | Au7 | 2.97 |
| I12 | 0.93 | 0.767 0.717 0.578 | 1.02 | Au12 | 2.97 |
| I11 | 0.93 | 0.533 0.333 0.933 | 1.01 | Au4 | 2.99 |
| Cl4 | 0.92 | 0.067 0.717 0.078 | 0.79 | Au10 | 2.72 |
| Cl1 | 0.92 | 0.967 0.550 0.911 | 0.79 | Au11 | 2.66 |
| Cl3 | 0.92 | 0.867 0.483 0.411 | 0.75 | Au1 | 2.68 |
| Cl2 | 0.92 | 0.483 0.050 0.089 | 0.73 | Au6 | 2.65 |
| Au10 | 0.64 | 0.133 0.750 0.233 | 0.50 | Cl4 | 2.09 |
| Au11 | 0.64 | 0.100 0.667 0.767 | 0.51 | Cl1 | 2.07 |
| Au20 | 0.64 | 0.083 0.433 0.767 | 0.51 | Cl1 | 2.04 |
| Au9 | 0.64 | 0.283 0.967 0.233 | 0.49 | Cl2 | 2.04 |
| Au13 | 0.64 | 0.917 0.817 0.233 | 0.49 | Cl4 | 2.09 |
| Au6 | 0.64 | 0.550 0.883 0.211 | 0.52 | Cl2 | 2.10 |
| Au14 | 0.64 | 0.767 0.450 0.267 | 0.50 | Cl3 | 2.10 |
| Au1 | 0.64 | 0.017 0.367 0.278 | 0.50 | Cl3 | 2.09 |
| Au5 | 0.64 | 0.600 0.183 0.256 | 0.51 | I13 | 2.34 |
| Au16 | 0.64 | 0.417 0.567 0.744 | 0.50 | I15 | 2.31 |
| Au4 | 0.64 | 0.667 0.150 0.744 | 0.51 | I7 | 2.33 |
| Au2 | 0.64 | 0.933 0.150 0.233 | 0.52 | I8 | 2.32 |
| Au17 | 0.64 | 0.433 0.567 0.278 | 0.51 | I9 | 2.34 |
| Au3 | 0.64 | 0.900 0.067 0.767 | 0.52 | I2 | 2.30 |
| Au15 | 0.64 | 0.733 0.550 0.744 | 0.51 | I12 | 2.37 |
| Au7 | 0.64 | 0.533 0.950 0.744 | 0.50 | I7 | 2.37 |
| Au19 | 0.64 | 0.333 0.350 0.744 | 0.49 | I15 | 2.36 |
| Au8 | 0.64 | 0.283 0.033 0.767 | 0.51 | I14 | 2.27 |
| Au12 | 0.64 | 0.867 0.750 0.733 | 0.51 | I12 | 2.25 |
| Au18 | 0.63 | 0.400 0.317 0.256 | 0.48 | I13 | 2.37 |

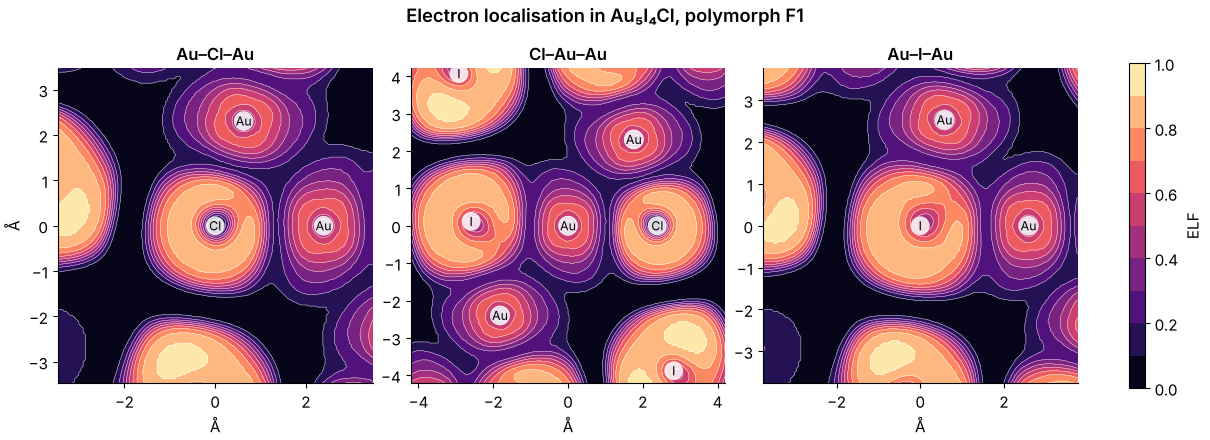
Ordering F1-58 (P1). The electron localisation function of the valence electrons in planes through Au–Cl–Au, Cl–Au–Au and Au–I–Au. Atoms within 0.35 Å of a plane are labelled, and values inside their cores mean nothing. Any specks or ragged edges where the density is low are numerical noise.

VASP averages an electron's electrostatic energy in the smooth density over a small sphere round each nucleus. Between atoms of one element, a lower energy tends to bind the core electrons more tightly. It isn't a core level, which also feels exchange and correlation, and the true shape of the atom's own shells inside its sphere. So calculated core levels can split by more or less. These are VASP's values in eV, with the atoms in order of atomic number.

```
 average (electrostatic) potential at core
       1-150.7025       2-150.8165       3-150.7546       4-150.7744       5 -97.7228
       6 -97.5510       7 -97.6153       8 -97.7548       9 -97.8471      10 -97.5365
      11 -97.5386      12 -97.6543      13 -97.7215      14 -97.6428      15 -97.5897
      16 -97.5155      17 -97.6421      18 -97.5338      19 -97.5177      20 -97.7634
      21 -95.6300      22 -95.6524      23 -95.5473      24 -95.5659      25 -95.6693
      26 -95.6150      27 -95.5591      28 -95.5351      29 -95.6524      30 -95.6650
      31 -95.5341      32 -95.5732      33 -95.6220      34 -95.6248      35 -95.5829
      36 -95.5667      37 -95.6351      38 -95.6424      39 -95.5782      40 -95.5486
```

| Site | Energy at the core (eV) | Below the element's mean (eV) | Madelung potential of the Bader charges (V) | Of the nominal charges (V) |
| --- | --- | --- | --- | --- |
| Au1 | -95.630 | +0.03 | -1.12 | -4.61 |
| Au2 | -95.652 | +0.05 | +0.29 | -4.32 |
| Au3 | -95.547 | -0.05 | +0.02 | -3.79 |
| Au4 | -95.566 | -0.03 | -0.19 | -3.52 |
| Au5 | -95.669 | +0.07 | +0.18 | -4.19 |
| Au6 | -95.615 | +0.02 | -0.80 | -4.77 |
| Au7 | -95.559 | -0.04 | -0.22 | -3.50 |
| Au8 | -95.535 | -0.06 | +0.02 | -3.76 |
| Au9 | -95.652 | +0.05 | -1.06 | -4.53 |
| Au10 | -95.665 | +0.07 | -1.08 | -4.63 |
| Au11 | -95.534 | -0.07 | -1.41 | -4.12 |
| Au12 | -95.573 | -0.03 | -0.05 | -3.62 |
| Au13 | -95.622 | +0.02 | -0.97 | -4.88 |
| Au14 | -95.625 | +0.02 | -1.03 | -4.69 |
| Au15 | -95.583 | -0.02 | -0.26 | -3.56 |
| Au16 | -95.567 | -0.03 | -0.10 | -3.58 |
| Au17 | -95.635 | +0.04 | +0.47 | -4.42 |
| Au18 | -95.642 | +0.04 | +0.38 | -4.21 |
| Au19 | -95.578 | -0.02 | -0.21 | -3.64 |
| Au20 | -95.549 | -0.05 | -1.27 | -4.12 |
| I1 | -97.723 | +0.09 | +0.67 | +6.59 |
| I2 | -97.551 | -0.08 | -0.41 | +7.17 |
| I3 | -97.615 | -0.02 | +0.43 | +6.88 |
| I4 | -97.755 | +0.12 | -0.19 | +7.15 |
| I5 | -97.847 | +0.21 | +0.68 | +6.88 |
| I6 | -97.537 | -0.10 | -0.46 | +7.17 |
| I7 | -97.539 | -0.10 | +0.36 | +6.78 |
| I8 | -97.654 | +0.02 | – | +6.84 |
| I9 | -97.722 | +0.09 | +0.75 | +6.55 |
| I10 | -97.643 | +0.01 | +0.75 | +6.95 |
| I11 | -97.590 | -0.04 | -0.17 | +7.27 |
| I12 | -97.516 | -0.12 | +0.51 | +6.63 |
| I13 | -97.642 | +0.01 | +0.63 | +6.48 |
| I14 | -97.534 | -0.10 | -0.46 | +7.05 |
| I15 | -97.518 | -0.12 | +0.45 | +6.73 |
| I16 | -97.763 | +0.13 | -0.12 | +7.08 |
| Cl1 | -150.702 | -0.06 | +2.08 | +8.29 |
| Cl2 | -150.816 | +0.05 | +2.25 | +8.03 |
| Cl3 | -150.755 | -0.01 | +2.72 | +7.46 |
| Cl4 | -150.774 | +0.01 | +2.08 | +7.78 |

The Madelung potentials are Ewald sums over point charges at the other nuclei. A higher one binds electrons more tightly, but it leaves out the atom's own charge and the shapes of its neighbours, so it need not follow small shifts. Their energy, E = ½ Σ qV, is -0.06 eV per atom with the Bader charges and -2.80 with the nominal ones.

### Ordering F1-128 (P1)

The cell has 40 atoms, and these vectors in Å, which fix the axes x, y and z and all fractional coordinates: a₁ = (9.5143, -0.0122, 0.0334); a₂ = (-0.0058, 9.4971, 0.0144); a₃ = (3.8545, 1.9055, 13.7852). The density is that of r²SCAN+rVV10 in VASP at 600 eV, on a 2×2×2 mesh of k-points, and is tabulated on a grid of 144×144×216 points.

```
       N       E                     dE             d eps       ncg     rms          rms(c)
DAV:   1    -0.140459718055E+04   -0.14046E+04   -0.13615E+01  6648   0.185E+01    0.177E+01
DAV:   2    -0.140452826717E+04    0.68913E-01   -0.79222E-01  8760   0.531E+00    0.121E+01
DAV:   3    -0.140452553582E+04    0.27313E-02   -0.43463E-01  8264   0.279E+00    0.175E+00
DAV:   4    -0.140450936279E+04    0.16173E-01   -0.94287E-02  8496   0.211E+00    0.505E-01
DAV:   5    -0.140451019838E+04   -0.83559E-03   -0.15395E-02  7592   0.516E-01    0.310E-01
DAV:   6    -0.140451037550E+04   -0.17711E-03   -0.18009E-03  8096   0.351E-01    0.184E-01
DAV:   7    -0.140451038377E+04   -0.82782E-05   -0.33115E-04  7272   0.102E-01    0.942E-02
DAV:   8    -0.140451037510E+04    0.86699E-05   -0.42756E-05  3960   0.532E-02
   1 F= -.14045104E+04 E0= -.14045104E+04  d E =-.697632E-13
```

This is critic2's table, with the atoms in order of atomic number. Volumes are in bohr³, each of 0.14818 Å³. The last column has the valence electrons in each basin, and the columns cp, ncp and mult, which label the sites, aren't used. Nor are Pop and Lap, the sums of the whole density and its Laplacian, which the cusps spoil.

```
* Integrated atomic properties
# Integrable properties 1 to 4
# Id   cp   ncp   Name  Z   mult     Volume            Pop             Lap          electrons
  1    1    1      Cl   17  --   2.05171954E+02  1.86824816E+01  6.19756521E-01  7.38840726E+00
  2    2    2      Cl   17  --   2.04682480E+02  1.78494515E+01 -1.61590132E-01  7.38690469E+00
  3    3    3      Cl   17  --   2.02178142E+02  1.76815219E+01 -1.08818853E-01  7.40186882E+00
  4    4    4      Cl   17  --   2.03164163E+02  1.72496196E+01 -8.79403343E-01  7.38385672E+00
  5    5    5      I    53  --   2.68796290E+02  5.10165689E+01 -4.34241938E-01  6.98784127E+00
  6    6    6      I    53  --   2.70539822E+02  5.09492697E+01  9.30734979E-02  7.03298945E+00
  7    7    7      I    53  --   2.69424231E+02  5.36603916E+01  1.14292793E-01  7.00595440E+00
  8    8    8      I    53  --   2.68966479E+02  5.57681784E+01 -1.15408646E+00  7.03208298E+00
  9    9    9      I    53  --   2.74725991E+02  5.82745391E+01 -1.44081035E-01  6.98029018E+00
  10   10   10     I    53  --   2.70632735E+02  5.15293630E+01 -4.44502176E-01  7.01058944E+00
  11   11   11     I    53  --   2.66377481E+02  5.07811272E+01 -1.25086333E+00  7.01283985E+00
  12   12   12     I    53  --   2.67401092E+02  5.10793911E+01 -1.52509504E-01  7.03314139E+00
  13   13   13     I    53  --   2.66435837E+02  5.11622950E+01  4.82313362E-01  7.01607744E+00
  14   14   14     I    53  --   2.67478847E+02  5.23647631E+01  7.06638931E-01  7.01765340E+00
  15   15   15     I    53  --   2.69342633E+02  5.09740393E+01 -4.88292049E-01  7.03340425E+00
  16   16   16     I    53  --   2.70049617E+02  5.52148589E+01  3.50051625E-01  7.00361558E+00
  17   17   17     I    53  --   2.68936082E+02  5.46399173E+01  2.96163768E-01  7.00543980E+00
  18   18   18     I    53  --   2.72340537E+02  5.23734580E+01  1.01170159E+00  7.00268092E+00
  19   19   19     I    53  --   2.67519933E+02  5.10916266E+01  6.58678061E-01  6.97204616E+00
  20   20   20     I    53  --   2.64594582E+02  5.11455357E+01  9.17842460E-01  7.00090316E+00
  21   21   21     Au   79  --   1.64196172E+02  7.85596634E+01 -7.30801519E-01  1.89612482E+01
  22   22   22     Au   79  --   1.65946898E+02  7.38699482E+01  1.65461004E+00  1.89694507E+01
  23   23   23     Au   79  --   1.63996261E+02  7.35072782E+01  8.87992447E-01  1.89601092E+01
  24   24   24     Au   79  --   1.66056913E+02  7.42304305E+01  1.14008136E+00  1.89726335E+01
  25   25   25     Au   79  --   1.64229806E+02  8.01715630E+01 -2.04300684E+00  1.89661902E+01
  26   26   26     Au   79  --   1.61870487E+02  7.65589545E+01 -3.80967022E-01  1.88406350E+01
  27   27   27     Au   79  --   1.63572493E+02  8.03830653E+01 -2.52605304E+00  1.89585507E+01
  28   28   28     Au   79  --   1.64407427E+02  7.93375697E+01 -3.98284765E-01  1.88461310E+01
  29   29   29     Au   79  --   1.61728743E+02  7.53581093E+01  4.72362599E-01  1.88348453E+01
  30   30   30     Au   79  --   1.62686789E+02  7.50306624E+01  2.28816792E-01  1.88419955E+01
  31   31   31     Au   79  --   1.60517761E+02  8.22326942E+01 -4.85834496E+00  1.88254720E+01
  32   32   32     Au   79  --   1.66107066E+02  7.42826509E+01  3.25758327E+00  1.89757757E+01
  33   33   33     Au   79  --   1.64372526E+02  7.56999056E+01 -8.42521553E-01  1.89607661E+01
  34   34   34     Au   79  --   1.65986498E+02  7.51491772E+01  8.33513413E-01  1.89713945E+01
  35   35   35     Au   79  --   1.63834930E+02  7.77294455E+01 -1.07609453E+00  1.89598141E+01
  36   36   36     Au   79  --   1.62076572E+02  7.45339294E+01  3.55074967E+00  1.88374110E+01
  37   37   37     Au   79  --   1.61398678E+02  7.79163768E+01  6.69117315E-01  1.88330955E+01
  38   38   38     Au   79  --   1.64979172E+02  7.42826985E+01  2.80301412E-01  1.89686527E+01
  39   39   39     Au   79  --   1.62899306E+02  7.49184842E+01 -4.35532997E-01  1.88370971E+01
  40   40   40     Au   79  --   1.66152862E+02  7.67214535E+01  2.84355126E-01  1.89701461E+01
------------------------------------------------------------------------------------------------
  Sum                            8.39577629E+03  2.44396246E+03 -8.87157015E-12  5.20000001E+02
```

critic2 took 21.3 s, reading the grids included, with 16 threads (AMD EPYC).

The basins hold 520.000 of the cell's 520 valence electrons, and fill 1244.13 of its 1244.13 Å³. An atom's charge is the valence count that the calculation gives it, less the electrons N in its basin. Its radius is that of a sphere of the basin's volume.

| Site | Atoms | Fractional position | Valence | N | Charge (e) | Volume (Å³) | Radius (Å) |
| --- | --- | --- | --- | --- | --- | --- | --- |
| Au1 | 1 | 0.054 0.398 0.250 | 19 | 18.961 | +0.039 | 24.33 | 1.80 |
| Au2 | 1 | 0.946 0.100 0.253 | 19 | 18.970 | +0.030 | 24.59 | 1.80 |
| Au3 | 1 | 0.953 0.099 0.747 | 19 | 18.960 | +0.040 | 24.30 | 1.80 |
| Au4 | 1 | 0.655 0.205 0.745 | 19 | 18.973 | +0.027 | 24.61 | 1.80 |
| Au5 | 1 | 0.647 0.200 0.254 | 19 | 18.966 | +0.034 | 24.34 | 1.80 |
| Au6 | 1 | 0.544 0.901 0.250 | 19 | 18.841 | +0.159 | 23.99 | 1.79 |
| Au7 | 1 | 0.553 0.902 0.746 | 19 | 18.959 | +0.041 | 24.24 | 1.80 |
| Au8 | 1 | 0.252 0.992 0.741 | 19 | 18.846 | +0.154 | 24.36 | 1.80 |
| Au9 | 1 | 0.258 0.998 0.248 | 19 | 18.835 | +0.165 | 23.97 | 1.79 |
| Au10 | 1 | 0.154 0.697 0.255 | 19 | 18.842 | +0.158 | 24.11 | 1.79 |
| Au11 | 1 | 0.153 0.700 0.746 | 19 | 18.826 | +0.174 | 23.79 | 1.78 |
| Au12 | 1 | 0.854 0.803 0.748 | 19 | 18.976 | +0.024 | 24.61 | 1.80 |
| Au13 | 1 | 0.845 0.801 0.255 | 19 | 18.961 | +0.039 | 24.36 | 1.80 |
| Au14 | 1 | 0.753 0.499 0.253 | 19 | 18.971 | +0.029 | 24.60 | 1.80 |
| Au15 | 1 | 0.752 0.500 0.748 | 19 | 18.960 | +0.040 | 24.28 | 1.80 |
| Au16 | 1 | 0.454 0.605 0.748 | 19 | 18.837 | +0.163 | 24.02 | 1.79 |
| Au17 | 1 | 0.444 0.600 0.254 | 19 | 18.833 | +0.167 | 23.92 | 1.79 |
| Au18 | 1 | 0.350 0.299 0.252 | 19 | 18.969 | +0.031 | 24.45 | 1.80 |
| Au19 | 1 | 0.359 0.313 0.743 | 19 | 18.837 | +0.163 | 24.14 | 1.79 |
| Au20 | 1 | 0.054 0.402 0.748 | 19 | 18.970 | +0.030 | 24.62 | 1.80 |
| I1 | 1 | 0.045 0.010 0.403 | 7 | 6.988 | +0.012 | 39.83 | 2.12 |
| I2 | 1 | 0.835 0.921 0.905 | 7 | 7.033 | -0.033 | 40.09 | 2.12 |
| I3 | 1 | 0.076 0.280 0.592 | 7 | 7.006 | -0.006 | 39.92 | 2.12 |
| I4 | 1 | 0.264 0.368 0.094 | 7 | 7.032 | -0.032 | 39.86 | 2.12 |
| I5 | 1 | 0.620 0.812 0.407 | 7 | 6.980 | +0.020 | 40.71 | 2.13 |
| I6 | 1 | 0.442 0.720 0.904 | 7 | 7.011 | -0.011 | 40.10 | 2.12 |
| I7 | 1 | 0.658 0.087 0.591 | 7 | 7.013 | -0.013 | 39.47 | 2.11 |
| I8 | 1 | 0.857 0.177 0.097 | 7 | 7.033 | -0.033 | 39.62 | 2.11 |
| I9 | 1 | 0.039 0.523 0.903 | 7 | 7.016 | -0.016 | 39.48 | 2.11 |
| I10 | 1 | 0.845 0.424 0.407 | 7 | 7.018 | -0.018 | 39.64 | 2.12 |
| I11 | 1 | 0.640 0.316 0.905 | 7 | 7.033 | -0.033 | 39.91 | 2.12 |
| I12 | 1 | 0.869 0.682 0.593 | 7 | 7.004 | -0.004 | 40.02 | 2.12 |
| I13 | 1 | 0.068 0.784 0.103 | 7 | 7.005 | -0.005 | 39.85 | 2.12 |
| I14 | 1 | 0.437 0.230 0.409 | 7 | 7.003 | -0.003 | 40.36 | 2.13 |
| I15 | 1 | 0.247 0.120 0.890 | 7 | 6.972 | +0.028 | 39.64 | 2.12 |
| I16 | 1 | 0.658 0.586 0.101 | 7 | 7.001 | -0.001 | 39.21 | 2.11 |
| Cl1 | 1 | 0.242 0.618 0.393 | 7 | 7.388 | -0.388 | 30.40 | 1.94 |
| Cl2 | 1 | 0.259 0.869 0.606 | 7 | 7.387 | -0.387 | 30.33 | 1.93 |
| Cl3 | 1 | 0.460 0.980 0.110 | 7 | 7.402 | -0.402 | 29.96 | 1.93 |
| Cl4 | 1 | 0.459 0.492 0.609 | 7 | 7.384 | -0.384 | 30.11 | 1.93 |

For an error bar the charges were found again in r²SCAN with lighter settings: 500 eV, a 2×1×1 mesh, a grid of 120×120×180 points and no rVV10.

```
* Integrated atomic properties
# Integrable properties 1 to 4
# Id   cp   ncp   Name  Z   mult     Volume            Pop             Lap          electrons
  1    1    1      Cl   17  --   2.05173983E+02  1.84182243E+01 -2.94815945E+00  7.38834154E+00
  2    2    2      Cl   17  --   2.04779451E+02  1.82972236E+01  9.48811213E-02  7.38788937E+00
  3    3    3      Cl   17  --   2.02252700E+02  1.69506794E+01 -6.19059499E-01  7.40194906E+00
  4    4    4      Cl   17  --   2.03263607E+02  1.73004988E+01  1.18990142E+00  7.38458344E+00
  5    5    5      I    53  --   2.68822242E+02  5.00200264E+01  5.71729012E-01  6.98994619E+00
  6    6    6      I    53  --   2.70589065E+02  5.11916249E+01 -1.49031297E-01  7.03572523E+00
  7    7    7      I    53  --   2.69355620E+02  5.05277674E+01  4.02523918E-02  7.00685109E+00
  8    8    8      I    53  --   2.69013931E+02  5.18026360E+01 -2.17515368E+00  7.03399536E+00
  9    9    9      I    53  --   2.74711936E+02  5.00340557E+01 -7.00064162E-01  6.98253360E+00
  10   10   10     I    53  --   2.70628221E+02  5.07839981E+01  1.06905403E+00  7.01221030E+00
  11   11   11     I    53  --   2.66323422E+02  5.09297490E+01 -1.44786507E-01  7.01377639E+00
  12   12   12     I    53  --   2.67453201E+02  5.14042898E+01  3.13752259E-01  7.03603133E+00
  13   13   13     I    53  --   2.66447283E+02  5.06672542E+01 -1.51370654E-01  7.01769050E+00
  14   14   14     I    53  --   2.67538867E+02  5.09896914E+01 -7.76957060E-01  7.02086898E+00
  15   15   15     I    53  --   2.69335612E+02  5.44620299E+01  4.30057872E-01  7.03552985E+00
  16   16   16     I    53  --   2.69997066E+02  5.14194908E+01  1.30109766E+00  7.00442405E+00
  17   17   17     I    53  --   2.68960650E+02  5.17332169E+01  9.62701529E-02  7.00765085E+00
  18   18   18     I    53  --   2.72324752E+02  4.96539675E+01 -1.10717315E+00  7.00391497E+00
  19   19   19     I    53  --   2.67465861E+02  5.03741916E+01  1.87067280E-01  6.97195801E+00
  20   20   20     I    53  --   2.64609119E+02  5.27183854E+01 -1.46768560E+00  7.00248291E+00
  21   21   21     Au   79  --   1.64209060E+02  7.45002910E+01  2.05551045E+00  1.89602030E+01
  22   22   22     Au   79  --   1.65898863E+02  7.27423602E+01 -2.03445108E-01  1.89672465E+01
  23   23   23     Au   79  --   1.64010792E+02  7.31143161E+01  2.83876973E-01  1.89595211E+01
  24   24   24     Au   79  --   1.66023037E+02  7.34405586E+01  9.70705296E-01  1.89703394E+01
  25   25   25     Au   79  --   1.64266063E+02  7.33943715E+01  3.14261318E+00  1.89658370E+01
  26   26   26     Au   79  --   1.61831577E+02  8.19846505E+01  3.80944457E+00  1.88384412E+01
  27   27   27     Au   79  --   1.63570330E+02  7.24247260E+01  8.82608851E-01  1.89576826E+01
  28   28   28     Au   79  --   1.64359338E+02  7.33398498E+01 -1.24065593E+00  1.88439988E+01
  29   29   29     Au   79  --   1.61739697E+02  7.51987813E+01 -1.20593094E-01  1.88340943E+01
  30   30   30     Au   79  --   1.62642440E+02  7.26479914E+01 -4.89232876E+00  1.88393918E+01
  31   31   31     Au   79  --   1.60507166E+02  7.31395835E+01 -7.49827872E-01  1.88241835E+01
  32   32   32     Au   79  --   1.66049644E+02  7.22627717E+01  5.75414865E-01  1.89729376E+01
  33   33   33     Au   79  --   1.64378000E+02  8.21765875E+01  5.18203751E-01  1.89594963E+01
  34   34   34     Au   79  --   1.65939354E+02  7.31017862E+01 -2.43005696E+00  1.89692077E+01
  35   35   35     Au   79  --   1.63835043E+02  8.16934259E+01 -5.54549286E+00  1.89588161E+01
  36   36   36     Au   79  --   1.62053722E+02  7.16795129E+01  2.48264341E+00  1.88354790E+01
  37   37   37     Au   79  --   1.61402129E+02  8.63690881E+01  6.70661586E+00  1.88322486E+01
  38   38   38     Au   79  --   1.65051669E+02  8.68987905E+01 -3.57622318E+00  1.89694758E+01
  39   39   39     Au   79  --   1.62881364E+02  7.33835882E+01 -5.16157884E-01  1.88357031E+01
  40   40   40     Au   79  --   1.66080411E+02  7.21367562E+01  2.79252230E+00  1.89673321E+01
------------------------------------------------------------------------------------------------
  Sum                            8.39577629E+03  2.40530879E+03  4.02256006E-12  5.19999989E+02
```

critic2 took 9.0 s, reading the grids included, with 16 threads (Intel(R) Xeon(R) Processor @ 2.80GHz).

Then they were found with those settings in the hybrid HSE06.

```
       N       E                     dE             d eps       ncg     rms          rms(c)
DAV:   1    -0.699850163103E+02   -0.69985E+02   -0.84456E+00  1864   0.236E+01    0.186E+01
DAV:   2    -0.701278800192E+02   -0.14286E+00   -0.81082E-01  1952   0.275E+00    0.153E+01
DAV:   3    -0.701299717924E+02   -0.20918E-02   -0.66046E-02  2120   0.105E+00    0.112E+01
DAV:   4    -0.701274834502E+02    0.24883E-02   -0.64653E-03  1080   0.512E-01    0.803E+00
DAV:   5    -0.701282999587E+02   -0.81651E-03   -0.16016E-02  1224   0.367E-01    0.614E+00
DAV:   6    -0.701295161559E+02   -0.12162E-02   -0.20161E-03   736   0.292E-01    0.472E+00
DAV:   7    -0.701302651409E+02   -0.74898E-03   -0.17395E-03   664   0.270E-01    0.355E+00
DAV:   8    -0.701307814253E+02   -0.51628E-03   -0.13449E-03   640   0.289E-01    0.272E+00
DAV:   9    -0.701311428523E+02   -0.36143E-03   -0.11951E-03   640   0.241E-01    0.211E+00
DAV:  10    -0.701313979110E+02   -0.25506E-03   -0.94223E-04   640   0.237E-01    0.159E+00
DAV:  11    -0.701315727987E+02   -0.17489E-03   -0.75792E-04   640   0.201E-01    0.128E+00
DAV:  12    -0.701316947163E+02   -0.12192E-03   -0.55325E-04   640   0.175E-01    0.947E-01
DAV:  13    -0.701317757785E+02   -0.81062E-04   -0.40735E-04   640   0.156E-01    0.780E-01
DAV:  14    -0.701318301203E+02   -0.54342E-04   -0.27630E-04   640   0.122E-01
   1 F= -.70131830E+02 E0= -.70131830E+02  d E =-.655617E-38
```

```
* Integrated atomic properties
# Integrable properties 1 to 4
# Id   cp   ncp   Name  Z   mult     Volume            Pop             Lap          electrons
  1    1    1      Cl   17  --   2.05679861E+02  1.84229850E+01 -3.10891089E+00  7.39374527E+00
  2    2    2      Cl   17  --   2.05355726E+02  1.83029643E+01  1.87619637E-01  7.39423025E+00
  3    3    3      Cl   17  --   2.02743747E+02  1.69552107E+01 -7.30140299E-01  7.40704010E+00
  4    4    4      Cl   17  --   2.03848173E+02  1.73066304E+01  1.17585846E+00  7.39129623E+00
  5    5    5      I    53  --   2.69358309E+02  5.00325664E+01  5.61122176E-01  7.00275003E+00
  6    6    6      I    53  --   2.71006934E+02  5.12018798E+01 -7.43921040E-02  7.04614696E+00
  7    7    7      I    53  --   2.69899534E+02  5.05399511E+01  1.69151030E-02  7.01935685E+00
  8    8    8      I    53  --   2.69467702E+02  5.18130023E+01 -2.39673216E+00  7.04464504E+00
  9    9    9      I    53  --   2.75147305E+02  5.00454458E+01 -7.30460546E-01  6.99422214E+00
  10   10   10     I    53  --   2.71086575E+02  5.07949806E+01  1.09743431E+00  7.02337234E+00
  11   11   11     I    53  --   2.66920397E+02  5.09425957E+01 -1.50451598E-01  7.02683346E+00
  12   12   12     I    53  --   2.67910653E+02  5.14142344E+01  2.70543893E-01  7.04621367E+00
  13   13   13     I    53  --   2.66949972E+02  5.06787190E+01 -1.52120393E-01  7.02934642E+00
  14   14   14     I    53  --   2.68004524E+02  5.10001435E+01 -7.53369858E-01  7.03165814E+00
  15   15   15     I    53  --   2.69773359E+02  5.44719858E+01  4.43528073E-01  7.04566943E+00
  16   16   16     I    53  --   2.70521643E+02  5.14319544E+01  1.16085142E+00  7.01720341E+00
  17   17   17     I    53  --   2.69496919E+02  5.17454313E+01  1.03850868E-01  7.02017704E+00
  18   18   18     I    53  --   2.72768657E+02  4.96651440E+01 -9.45752060E-01  7.01540027E+00
  19   19   19     I    53  --   2.68074287E+02  5.03887979E+01  1.14326087E-01  6.98677494E+00
  20   20   20     I    53  --   2.65155507E+02  5.27308939E+01 -1.30065348E+00  7.01517104E+00
  21   21   21     Au   79  --   1.63746508E+02  7.44902320E+01  1.98744938E+00  1.89497355E+01
  22   22   22     Au   79  --   1.65416886E+02  7.27316052E+01 -2.48316770E-01  1.89559202E+01
  23   23   23     Au   79  --   1.63527699E+02  7.31038145E+01  3.13556992E-01  1.89486197E+01
  24   24   24     Au   79  --   1.65582318E+02  7.34304088E+01  9.40907282E-01  1.89597629E+01
  25   25   25     Au   79  --   1.63796239E+02  7.33842402E+01  2.94131896E+00  1.89551653E+01
  26   26   26     Au   79  --   1.61329825E+02  8.19756918E+01  3.73238576E+00  1.88295118E+01
  27   27   27     Au   79  --   1.63050125E+02  7.24135397E+01  9.06533556E-01  1.89459827E+01
  28   28   28     Au   79  --   1.63797627E+02  7.33295068E+01 -1.18741111E+00  1.88332406E+01
  29   29   29     Au   79  --   1.61158197E+02  7.51889012E+01 -1.21121513E-01  1.88239186E+01
  30   30   30     Au   79  --   1.62145817E+02  7.26392503E+01 -4.58096216E+00  1.88301827E+01
  31   31   31     Au   79  --   1.59920047E+02  7.31299786E+01 -7.61059292E-01  1.88141425E+01
  32   32   32     Au   79  --   1.65598863E+02  7.22521919E+01  6.14216573E-01  1.89619673E+01
  33   33   33     Au   79  --   1.63852555E+02  8.21643826E+01  5.54123698E-01  1.89473257E+01
  34   34   34     Au   79  --   1.65438555E+02  7.30907154E+01 -2.38502397E+00  1.89575737E+01
  35   35   35     Au   79  --   1.63341913E+02  8.16822877E+01 -5.45891361E+00  1.89477203E+01
  36   36   36     Au   79  --   1.61579169E+02  7.16708984E+01  2.46306247E+00  1.88264426E+01
  37   37   37     Au   79  --   1.60833264E+02  8.63588084E+01  6.47651224E+00  1.88221206E+01
  38   38   38     Au   79  --   1.64615086E+02  8.68877862E+01 -3.29324708E+00  1.89586476E+01
  39   39   39     Au   79  --   1.62254534E+02  7.33726154E+01 -4.74929983E-01  1.88242742E+01
  40   40   40     Au   79  --   1.65621274E+02  7.21263496E+01  2.79185195E+00  1.89564807E+01
------------------------------------------------------------------------------------------------
  Sum                            8.39577629E+03  2.40530872E+03 -1.11741727E-11  5.19999988E+02
```

The error bar is the root of the sum of the squares of the two changes in each element's mean. It covers the settings and the choice between these two functionals, and not the choice of how to divide space.

| Element | First run (e) | Lighter settings (e) | HSE06 (e) | ± |
| --- | --- | --- | --- | --- |
| Au | +0.085 | +0.087 | +0.098 | 0.011 |
| I | -0.009 | -0.011 | -0.023 | 0.012 |
| Cl | -0.390 | -0.391 | -0.397 | 0.006 |

Hirshfeld's rule divides space otherwise. It shares the density at each point among the atoms in proportion to their free, neutral densities, and usually gives smaller charges. Here it was applied to the smooth valence density of the first run.

```
* Integrated atomic properties
# Integrable properties 1 to 4
# Id   cp   ncp   Name  Z   mult     Volume            Pop             Lap          electrons
  1    1    1      Cl   17  --   1.86420471E+02  1.84430721E+01 -2.02193518E-01  7.14935384E+00
  2    2    2      Cl   17  --   1.85146407E+02  1.76081487E+01 -1.98524530E-01  7.14597798E+00
  3    3    3      Cl   17  --   1.81826672E+02  1.74374586E+01 -2.19838877E-01  7.15815770E+00
  4    4    4      Cl   17  --   1.84062345E+02  1.70102730E+01 -1.84138069E-01  7.14488422E+00
  5    5    5      I    53  --   2.70442707E+02  5.10423746E+01  6.04409472E-01  7.03343058E+00
  6    6    6      I    53  --   2.69565209E+02  5.09609571E+01  5.41736923E-01  7.06305969E+00
  7    7    7      I    53  --   2.70190109E+02  5.36761459E+01  5.80169104E-01  7.04081118E+00
  8    8    8      I    53  --   2.67388521E+02  5.57763682E+01  5.38084482E-01  7.05883747E+00
  9    9    9      I    53  --   2.77758475E+02  5.83084211E+01  6.29940698E-01  7.03366905E+00
  10   10   10     I    53  --   2.70795584E+02  5.15477488E+01  5.65952413E-01  7.04804088E+00
  11   11   11     I    53  --   2.65841277E+02  5.07967934E+01  5.63748951E-01  7.04760375E+00
  12   12   12     I    53  --   2.65908506E+02  5.10859411E+01  5.37960906E-01  7.05830418E+00
  13   13   13     I    53  --   2.65499191E+02  5.11803939E+01  5.57653811E-01  7.05332120E+00
  14   14   14     I    53  --   2.67589497E+02  5.23759244E+01  5.63354087E-01  7.04773068E+00
  15   15   15     I    53  --   2.68713861E+02  5.09801260E+01  5.35237612E-01  7.05786612E+00
  16   16   16     I    53  --   2.70818887E+02  5.52382072E+01  5.89665924E-01  7.04601629E+00
  17   17   17     I    53  --   2.68352643E+02  5.46603832E+01  5.81252971E-01  7.04550950E+00
  18   18   18     I    53  --   2.73585389E+02  5.24011700E+01  5.94985686E-01  7.04939358E+00
  19   19   19     I    53  --   2.69370061E+02  5.11310828E+01  6.35055737E-01  7.03219260E+00
  20   20   20     I    53  --   2.64507039E+02  5.11685216E+01  5.86135890E-01  7.04359000E+00
  21   21   21     Au   79  --   1.66465616E+02  7.85564674E+01 -5.23946849E-01  1.89394738E+01
  22   22   22     Au   79  --   1.66916493E+02  7.38605014E+01 -5.27317641E-01  1.89415650E+01
  23   23   23     Au   79  --   1.66728436E+02  7.35059392E+01 -5.25099785E-01  1.89402261E+01
  24   24   24     Au   79  --   1.66918785E+02  7.42154602E+01 -5.22630679E-01  1.89391386E+01
  25   25   25     Au   79  --   1.66279601E+02  8.01644174E+01 -5.32658410E-01  1.89402858E+01
  26   26   26     Au   79  --   1.68280302E+02  7.66483998E+01 -2.54983696E-01  1.89194493E+01
  27   27   27     Au   79  --   1.66634150E+02  8.03817533E+01 -5.25604338E-01  1.89386063E+01
  28   28   28     Au   79  --   1.69902334E+02  7.94255453E+01 -2.75974979E-01  1.89232474E+01
  29   29   29     Au   79  --   1.69271135E+02  7.54540306E+01 -2.64351661E-01  1.89199515E+01
  30   30   30     Au   79  --   1.68572076E+02  7.51205813E+01 -2.65741088E-01  1.89210913E+01
  31   31   31     Au   79  --   1.69223762E+02  8.23351313E+01 -2.44013241E-01  1.89175541E+01
  32   32   32     Au   79  --   1.66575528E+02  7.42660037E+01 -5.23577533E-01  1.89406566E+01
  33   33   33     Au   79  --   1.66533411E+02  7.57001860E+01 -5.26230539E-01  1.89426592E+01
  34   34   34     Au   79  --   1.67062820E+02  7.51374402E+01 -5.37437174E-01  1.89409366E+01
  35   35   35     Au   79  --   1.66479919E+02  7.77277195E+01 -5.24156701E-01  1.89395708E+01
  36   36   36     Au   79  --   1.68086429E+02  7.46257696E+01 -2.47759497E-01  1.89189709E+01
  37   37   37     Au   79  --   1.68903034E+02  7.80131458E+01 -2.58316520E-01  1.89190943E+01
  38   38   38     Au   79  --   1.66217639E+02  7.42710820E+01 -5.12891532E-01  1.89386023E+01
  39   39   39     Au   79  --   1.69723906E+02  7.50157389E+01 -2.85129777E-01  1.89234439E+01
  40   40   40     Au   79  --   1.67218056E+02  7.67076331E+01 -5.22828034E-01  1.89377268E+01
------------------------------------------------------------------------------------------------
  Sum                            8.39577629E+03  2.44396246E+03 -2.24699592E-10  5.20000001E+02
```

critic2 took 18.8 s, reading the grids included, with 16 threads (AMD EPYC).

| Element | Valence | Mean N | Hirshfeld charge (e) | Bader charge (e) |
| --- | --- | --- | --- | --- |
| Au | 19 | 18.932 | +0.068 | +0.085 |
| I | 7 | 7.047 | -0.047 | -0.009 |
| Cl | 7 | 7.150 | -0.150 | -0.390 |

The nominal charges are oxidation states that were assumed with the composition, and not calculated, so they need not be this structure's. Against them the mean Bader charges are Au +0.09 for +1 (9%), I -0.01 for -1 (1%) and Cl -0.39 for -1 (39%).

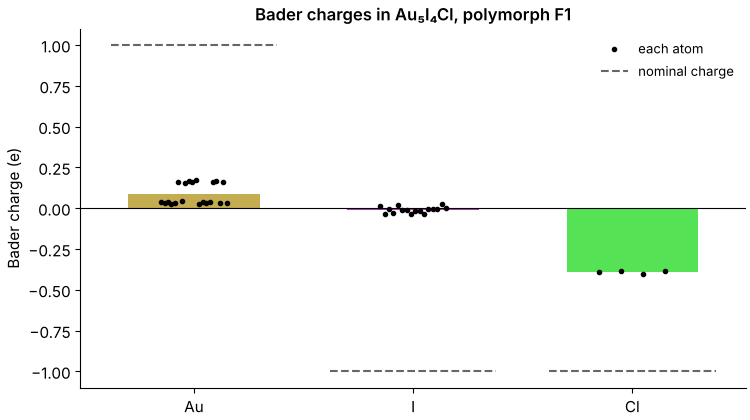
Ordering F1-128 (P1). The Bader charge of each atom (dots) and each element's mean (bars), with the assumed nominal charges (dashed).

Neighbours are pairs with no third atom in the sphere that they span, and within 1.2 times either atom's nearest distance, with each distance scaled by the two covalent radii. A contact with under a fifth of the density of the densest one between the same elements is left out, as is one whose line dips twice. Along each pair's straight line the density of all electrons was interpolated, and its least value found. That lies close to the bond critical point of an unbent bond. It is low where closed shells touch, and higher where electrons are shared. Its place divides the distance into two radii.

| Pair | Distance (Å) | In the cell | Least density (e/Å³) | First radius (Å) | Second radius (Å) |
| --- | --- | --- | --- | --- | --- |
| Au19–Cl4 | 2.386 | 1 | 0.583 | 1.19 | 1.19 |
| Au16–Cl4 | 2.391 | 1 | 0.576 | 1.20 | 1.20 |
| Au10–Cl1 | 2.392 | 1 | 0.575 | 1.20 | 1.20 |
| Au8–Cl2 | 2.393 | 1 | 0.574 | 1.20 | 1.20 |
| Au11–Cl2 | 2.394 | 1 | 0.573 | 1.20 | 1.20 |
| Au9–Cl3 | 2.398 | 1 | 0.567 | 1.20 | 1.20 |
| Au17–Cl1 | 2.399 | 1 | 0.567 | 1.20 | 1.20 |
| Au6–Cl3 | 2.404 | 1 | 0.560 | 1.20 | 1.20 |
| Au10–I13 | 2.589 | 1 | 0.557 | 1.27 | 1.32 |
| Au9–I1 | 2.590 | 1 | 0.557 | 1.27 | 1.32 |
| Au17–I16 | 2.591 | 1 | 0.555 | 1.27 | 1.32 |
| Au19–I15 | 2.591 | 1 | 0.556 | 1.27 | 1.32 |
| Au8–I15 | 2.592 | 1 | 0.555 | 1.27 | 1.32 |
| Au6–I5 | 2.594 | 1 | 0.552 | 1.27 | 1.32 |
| Au11–I9 | 2.602 | 1 | 0.544 | 1.27 | 1.33 |
| Au16–I6 | 2.605 | 1 | 0.541 | 1.28 | 1.33 |
| Au7–I7 | 2.618 | 1 | 0.526 | 1.28 | 1.34 |
| Au4–I7 | 2.619 | 1 | 0.524 | 1.28 | 1.34 |
| Au5–I14 | 2.619 | 1 | 0.525 | 1.28 | 1.34 |
| Au20–I3 | 2.619 | 1 | 0.524 | 1.28 | 1.34 |
| Au1–I10 | 2.620 | 1 | 0.522 | 1.28 | 1.34 |
| Au3–I3 | 2.620 | 1 | 0.523 | 1.28 | 1.34 |
| Au15–I12 | 2.620 | 1 | 0.524 | 1.28 | 1.34 |
| Au5–I8 | 2.621 | 1 | 0.521 | 1.28 | 1.34 |
| Au12–I12 | 2.621 | 1 | 0.523 | 1.28 | 1.34 |
| Au18–I14 | 2.622 | 1 | 0.522 | 1.28 | 1.34 |
| Au14–I16 | 2.625 | 1 | 0.519 | 1.29 | 1.34 |
| Au2–I1 | 2.626 | 1 | 0.517 | 1.29 | 1.34 |
| Au14–I10 | 2.626 | 1 | 0.518 | 1.29 | 1.34 |
| Au1–I4 | 2.628 | 1 | 0.516 | 1.29 | 1.34 |
| Au18–I4 | 2.628 | 1 | 0.515 | 1.29 | 1.34 |
| Au3–I2 | 2.630 | 1 | 0.513 | 1.29 | 1.34 |
| Au15–I11 | 2.630 | 1 | 0.513 | 1.29 | 1.34 |
| Au20–I9 | 2.630 | 1 | 0.512 | 1.29 | 1.34 |
| Au7–I6 | 2.631 | 1 | 0.512 | 1.29 | 1.34 |
| Au12–I2 | 2.631 | 1 | 0.513 | 1.29 | 1.34 |
| Au4–I11 | 2.633 | 1 | 0.511 | 1.29 | 1.34 |
| Au13–I5 | 2.633 | 1 | 0.512 | 1.29 | 1.34 |
| Au13–I13 | 2.633 | 1 | 0.511 | 1.29 | 1.34 |
| Au2–I8 | 2.634 | 1 | 0.510 | 1.29 | 1.34 |
| Au6–Au9 | 2.886 | 1 | 0.265 | 1.44 | 1.44 |
| Au10–Au17 | 2.905 | 1 | 0.256 | 1.45 | 1.45 |
| Au11–Au8 | 2.917 | 1 | 0.251 | 1.46 | 1.46 |
| Au16–Au19 | 2.935 | 1 | 0.243 | 1.47 | 1.47 |
| Au15–Au4 | 2.955 | 1 | 0.245 | 1.48 | 1.48 |
| Au16–Au7 | 2.963 | 1 | 0.243 | 1.48 | 1.48 |
| Au12–Au3 | 2.964 | 1 | 0.241 | 1.48 | 1.48 |
| Au11–Au20 | 2.970 | 1 | 0.240 | 1.49 | 1.49 |
| Au1–Au18 | 2.972 | 1 | 0.238 | 1.49 | 1.49 |
| Au18–Au5 | 2.990 | 1 | 0.231 | 1.50 | 1.50 |
| Au13–Au2 | 2.993 | 1 | 0.223 | 1.50 | 1.50 |
| Au2–Au5 | 2.997 | 1 | 0.228 | 1.50 | 1.50 |
| Au17–Au6 | 2.997 | 1 | 0.221 | 1.50 | 1.50 |
| Au10–Au9 | 2.998 | 1 | 0.221 | 1.50 | 1.50 |
| Au13–Au14 | 2.998 | 1 | 0.221 | 1.50 | 1.50 |
| Au17–Au18 | 3.001 | 1 | 0.219 | 1.50 | 1.50 |
| Au18–Au9 | 3.004 | 1 | 0.218 | 1.50 | 1.50 |
| Au19–Au20 | 3.005 | 1 | 0.218 | 1.50 | 1.50 |
| Au1–Au2 | 3.006 | 1 | 0.218 | 1.50 | 1.50 |
| Au7–Au8 | 3.006 | 1 | 0.218 | 1.50 | 1.50 |
| Au11–Au16 | 3.008 | 1 | 0.216 | 1.50 | 1.50 |
| Au11–Au12 | 3.008 | 1 | 0.216 | 1.50 | 1.50 |
| Au19–Au4 | 3.008 | 1 | 0.217 | 1.50 | 1.50 |
| Au3–Au8 | 3.009 | 1 | 0.216 | 1.50 | 1.50 |
| Au1–Au10 | 3.010 | 1 | 0.216 | 1.50 | 1.50 |
| Au5–Au6 | 3.011 | 1 | 0.215 | 1.51 | 1.51 |
| Au14–Au5 | 3.012 | 1 | 0.215 | 1.51 | 1.51 |
| Au15–Au16 | 3.012 | 1 | 0.215 | 1.51 | 1.51 |
| Au3–Au4 | 3.015 | 1 | 0.213 | 1.51 | 1.51 |
| Au12–Au7 | 3.015 | 1 | 0.213 | 1.51 | 1.51 |
| Au15–Au20 | 3.021 | 1 | 0.211 | 1.51 | 1.51 |
| Au1–Au14 | 3.022 | 1 | 0.219 | 1.51 | 1.51 |
| Au13–Au6 | 3.029 | 1 | 0.217 | 1.51 | 1.51 |
| Au20–Au3 | 3.033 | 1 | 0.215 | 1.52 | 1.52 |
| Au4–Au7 | 3.034 | 1 | 0.215 | 1.52 | 1.52 |
| Au12–Au15 | 3.038 | 1 | 0.214 | 1.52 | 1.52 |
| Au14–Au17 | 3.086 | 1 | 0.198 | 1.54 | 1.54 |
| Au2–Au9 | 3.104 | 1 | 0.192 | 1.55 | 1.55 |
| Au10–Au13 | 3.109 | 1 | 0.191 | 1.55 | 1.55 |

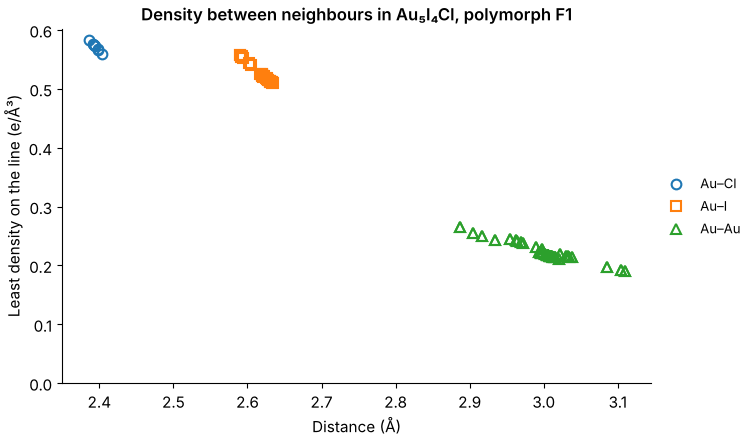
Ordering F1-128 (P1). The least electron density on the straight line between each pair of neighbours, against their distance.

This is the density in e/Å³ along the densest contact of each pair of elements, against the share of the way from the first atom to the second.

| Share | Au–Cl, 2.39 Å | Au–I, 2.59 Å | Au–Au, 2.89 Å |
| --- | --- | --- | --- |
| 0.15 | 37.5 | 27.4 | 19.2 |
| 0.20 | 14.4 | 11.2 | 8.14 |
| 0.25 | 7.04 | 5.14 | 3.51 |
| 0.30 | 3.37 | 2.38 | 1.57 |
| 0.35 | 1.68 | 1.22 | 0.771 |
| 0.40 | 0.942 | 0.756 | 0.436 |
| 0.45 | 0.653 | 0.588 | 0.301 |
| 0.50 | 0.583 | 0.559 | 0.265 |
| 0.55 | 0.645 | 0.613 | 0.301 |
| 0.60 | 0.811 | 0.741 | 0.437 |
| 0.65 | 1.08 | 0.982 | 0.773 |
| 0.70 | 1.44 | 1.56 | 1.57 |
| 0.75 | 1.82 | 3.49 | 3.51 |
| 0.80 | 2.39 | 10.3 | 8.15 |
| 0.85 | 6.56 | 28 | 19.1 |

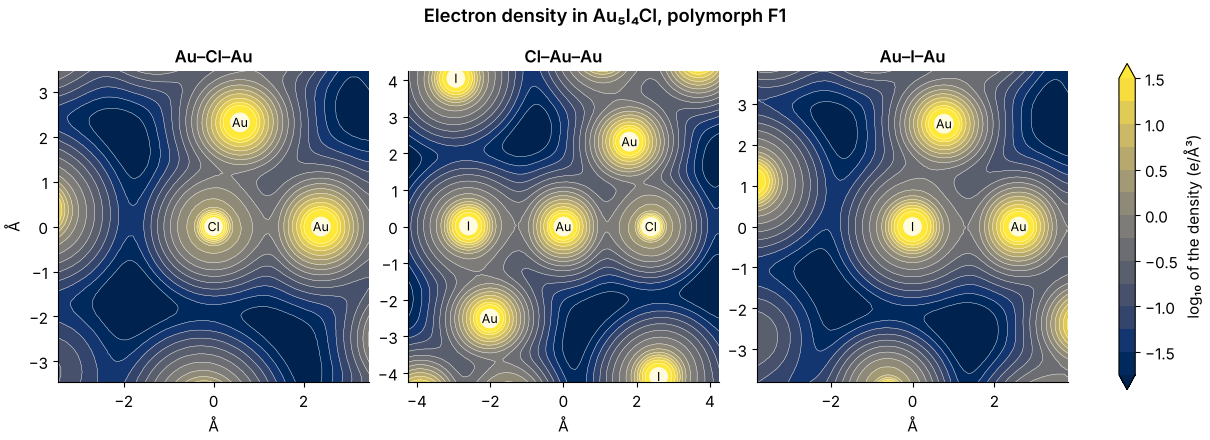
Ordering F1-128 (P1). The density of all electrons in planes through Au–Cl–Au, Cl–Au–Au and Au–I–Au, with contours a quarter of a decade apart. Atoms within 0.35 Å of a plane are labelled.

The electron localisation function, ELF, is near 1 where electrons pair, 0.5 in a uniform gas, and near 0 between closed shells. It was found from the smooth valence orbitals on a grid of 60×60×90 points, so it is only qualitative near a nucleus, and means nothing inside the cores. These are its values along the same lines.

| Share | Au–Cl | Au–I | Au–Au |
| --- | --- | --- | --- |
| 0.25 | 0.58 | 0.53 | 0.55 |
| 0.30 | 0.47 | 0.41 | 0.45 |
| 0.35 | 0.34 | 0.30 | 0.34 |
| 0.40 | 0.22 | 0.25 | 0.24 |
| 0.45 | 0.19 | 0.32 | 0.18 |
| 0.50 | 0.29 | 0.51 | 0.16 |
| 0.55 | 0.52 | 0.69 | 0.18 |
| 0.60 | 0.73 | 0.78 | 0.25 |
| 0.65 | 0.82 | 0.81 | 0.34 |
| 0.70 | 0.83 | 0.80 | 0.45 |
| 0.75 | 0.80 | 0.74 | 0.55 |

| Pair | Mean ELF where the density is least |
| --- | --- |
| Au–Cl | 0.29 |
| Au–I | 0.45 |
| Au–Au | 0.15 |

Its maxima above 0.6 that lie over 0.45 Å from every nucleus mark bonding pairs, lone pairs, or the closed outer shell of an anion or a cation. One this close to a heavy atom can lie inside its core. In a void with almost no density the function is unreliable. Those over 0.5 Å beyond the nearest atom's covalent radius aren't listed. This is the highest beside each site.

| Nearest site | ELF | Fractional position | Distance (Å) | Next nearest | Its distance (Å) |
| --- | --- | --- | --- | --- | --- |
| I15 | 0.94 | 0.333 0.083 0.911 | 1.00 | Au8 | 2.99 |
| I5 | 0.94 | 0.583 0.717 0.422 | 0.95 | Au6 | 2.96 |
| I14 | 0.94 | 0.400 0.133 0.433 | 0.97 | Au5 | 2.99 |
| I2 | 0.94 | 0.733 0.950 0.922 | 0.98 | Au3 | 2.99 |
| I16 | 0.94 | 0.633 0.500 0.078 | 0.97 | Au17 | 2.97 |
| I12 | 0.93 | 0.967 0.650 0.578 | 0.95 | Au15 | 2.93 |
| I1 | 0.93 | 0.067 0.100 0.422 | 0.97 | Au9 | 2.96 |
| I9 | 0.93 | 0.933 0.550 0.922 | 1.01 | Au11 | 3.00 |
| I13 | 0.93 | 0.100 0.883 0.089 | 0.97 | Au13 | 2.93 |
| I6 | 0.93 | 0.533 0.683 0.922 | 1.02 | Au16 | 3.00 |
| I7 | 0.93 | 0.767 0.067 0.567 | 1.03 | Au4 | 2.98 |
| I4 | 0.93 | 0.300 0.467 0.067 | 0.99 | Au1 | 3.02 |
| I8 | 0.93 | 0.833 0.083 0.078 | 1.00 | Au2 | 3.02 |
| I10 | 0.93 | 0.867 0.517 0.422 | 0.97 | Au14 | 2.96 |
| I3 | 0.93 | 0.000 0.317 0.567 | 0.95 | Au20 | 3.01 |
| I11 | 0.93 | 0.733 0.283 0.922 | 1.02 | Au15 | 2.99 |
| Cl1 | 0.92 | 0.267 0.683 0.411 | 0.76 | Au17 | 2.65 |
| Cl4 | 0.92 | 0.400 0.533 0.589 | 0.78 | Au16 | 2.65 |
| Cl2 | 0.92 | 0.200 0.900 0.578 | 0.81 | Au8 | 2.79 |
| Cl3 | 0.92 | 0.500 0.050 0.089 | 0.75 | Au6 | 2.69 |
| Au11 | 0.64 | 0.150 0.750 0.733 | 0.49 | Cl2 | 2.04 |
| Au16 | 0.64 | 0.417 0.583 0.733 | 0.51 | Cl4 | 2.04 |
| Au19 | 0.64 | 0.400 0.350 0.733 | 0.50 | Cl4 | 2.05 |
| Au10 | 0.64 | 0.200 0.700 0.267 | 0.51 | Cl1 | 2.03 |
| Au6 | 0.64 | 0.533 0.950 0.233 | 0.52 | Cl3 | 2.08 |
| Au8 | 0.64 | 0.217 0.983 0.722 | 0.50 | Cl2 | 2.07 |
| Au9 | 0.64 | 0.267 0.967 0.222 | 0.50 | Cl3 | 2.09 |
| Au5 | 0.64 | 0.700 0.217 0.244 | 0.50 | I8 | 2.33 |
| Au4 | 0.64 | 0.633 0.250 0.756 | 0.50 | I11 | 2.34 |
| Au7 | 0.64 | 0.600 0.933 0.733 | 0.51 | I7 | 2.29 |
| Au17 | 0.64 | 0.400 0.633 0.267 | 0.53 | Cl1 | 2.02 |
| Au12 | 0.64 | 0.817 0.783 0.733 | 0.50 | I12 | 2.29 |
| Au3 | 0.64 | 0.967 0.050 0.756 | 0.50 | I2 | 2.36 |
| Au20 | 0.64 | 0.017 0.383 0.733 | 0.50 | I3 | 2.31 |
| Au15 | 0.64 | 0.767 0.450 0.756 | 0.50 | I11 | 2.36 |
| Au2 | 0.64 | 0.900 0.083 0.244 | 0.51 | I8 | 2.34 |
| Au13 | 0.64 | 0.883 0.767 0.244 | 0.50 | I13 | 2.29 |
| Au14 | 0.64 | 0.717 0.533 0.244 | 0.50 | I16 | 2.28 |
| Au1 | 0.63 | 0.000 0.383 0.267 | 0.52 | I10 | 2.24 |
| Au18 | 0.63 | 0.367 0.250 0.267 | 0.53 | I14 | 2.31 |

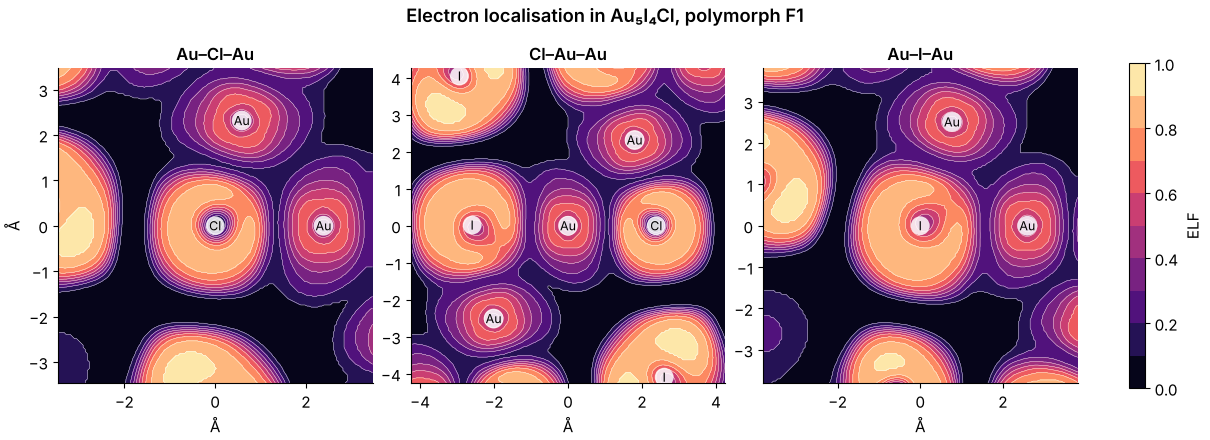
Ordering F1-128 (P1). The electron localisation function of the valence electrons in planes through Au–Cl–Au, Cl–Au–Au and Au–I–Au. Atoms within 0.35 Å of a plane are labelled, and values inside their cores mean nothing. Any specks or ragged edges where the density is low are numerical noise.

VASP averages an electron's electrostatic energy in the smooth density over a small sphere round each nucleus. Between atoms of one element, a lower energy tends to bind the core electrons more tightly. It isn't a core level, which also feels exchange and correlation, and the true shape of the atom's own shells inside its sphere. So calculated core levels can split by more or less. These are VASP's values in eV, with the atoms in order of atomic number.

```
 average (electrostatic) potential at core
       1-150.6950       2-150.7674       3-150.7252       4-150.7911       5 -97.7253
       6 -97.5668       7 -97.6688       8 -97.6325       9 -97.6462      10 -97.6479
      11 -97.6910      12 -97.6356      13 -97.6744      14 -97.6377      15 -97.5809
      16 -97.6463      17 -97.7295      18 -97.5883      19 -97.7838      20 -97.7209
      21 -95.6474      22 -95.6136      23 -95.6380      24 -95.6368      25 -95.6425
      26 -95.5980      27 -95.6306      28 -95.5900      29 -95.6037      30 -95.6116
      31 -95.6222      32 -95.6320      33 -95.5794      34 -95.5977      35 -95.6422
      36 -95.6305      37 -95.5902      38 -95.6330      39 -95.5980      40 -95.6265
```

| Site | Energy at the core (eV) | Below the element's mean (eV) | Madelung potential of the Bader charges (V) | Of the nominal charges (V) |
| --- | --- | --- | --- | --- |
| Au1 | -95.647 | +0.03 | +0.06 | -3.86 |
| Au2 | -95.614 | 0.00 | +0.29 | -3.90 |
| Au3 | -95.638 | +0.02 | +0.02 | -3.88 |
| Au4 | -95.637 | +0.02 | +0.06 | -3.88 |
| Au5 | -95.642 | +0.02 | +0.01 | -3.82 |
| Au6 | -95.598 | -0.02 | -1.26 | -4.30 |
| Au7 | -95.631 | +0.01 | +0.10 | -3.95 |
| Au8 | -95.590 | -0.03 | -0.97 | -4.54 |
| Au9 | -95.604 | -0.01 | -1.27 | -4.40 |
| Au10 | -95.612 | -0.01 | -1.17 | -4.46 |
| Au11 | -95.622 | 0.00 | -1.34 | -4.24 |
| Au12 | -95.632 | +0.01 | +0.10 | -3.79 |
| Au13 | -95.579 | -0.04 | +0.32 | -4.09 |
| Au14 | -95.598 | -0.02 | +0.21 | -3.98 |
| Au15 | -95.642 | +0.02 | -0.03 | -3.81 |
| Au16 | -95.630 | +0.01 | -1.19 | -4.26 |
| Au17 | -95.590 | -0.03 | -1.35 | -4.40 |
| Au18 | -95.633 | +0.01 | -0.03 | -3.92 |
| Au19 | -95.598 | -0.02 | -1.09 | -4.60 |
| Au20 | -95.626 | +0.01 | +0.14 | -4.00 |
| I1 | -97.725 | +0.06 | -0.05 | +7.26 |
| I2 | -97.567 | -0.09 | +0.49 | +6.56 |
| I3 | -97.669 | +0.01 | -0.31 | +7.04 |
| I4 | -97.632 | -0.03 | +0.59 | +6.61 |
| I5 | -97.646 | -0.01 | -0.35 | +7.07 |
| I6 | -97.648 | -0.01 | +0.64 | +6.66 |
| I7 | -97.691 | +0.03 | -0.02 | +7.14 |
| I8 | -97.636 | -0.03 | +0.52 | +6.67 |
| I9 | -97.674 | +0.01 | +0.83 | +6.73 |
| I10 | -97.638 | -0.02 | -0.09 | +7.10 |
| I11 | -97.581 | -0.08 | +0.45 | +6.59 |
| I12 | -97.646 | -0.01 | -0.34 | +7.11 |
| I13 | -97.730 | +0.07 | +0.68 | +6.86 |
| I14 | -97.588 | -0.07 | -0.35 | +7.01 |
| I15 | -97.784 | +0.12 | +0.59 | +7.01 |
| I16 | -97.721 | +0.06 | – | +6.82 |
| Cl1 | -150.695 | -0.05 | +1.92 | +7.94 |
| Cl2 | -150.767 | +0.02 | +1.99 | +8.05 |
| Cl3 | -150.725 | -0.02 | +2.66 | +7.63 |
| Cl4 | -150.791 | +0.05 | +1.95 | +8.11 |

The Madelung potentials are Ewald sums over point charges at the other nuclei. A higher one binds electrons more tightly, but it leaves out the atom's own charge and the shapes of its neighbours, so it need not follow small shifts. Their energy, E = ½ Σ qV, is -0.06 eV per atom with the Bader charges and -2.80 with the nominal ones.

### Means over the orderings

The weights are scaled to add to one: 0.402, 0.382 and 0.216. The spread is the weighted standard deviation.

| Element | Bader charge (e) | Spread between orderings (e) | Volume (Å³) |
| --- | --- | --- | --- |
| Au | +0.086 | 0.000 | 24.27 |
| I | -0.009 | 0.000 | 39.83 |
| Cl | -0.392 | 0.001 | 29.92 |

| Pair | Distance (Å) | Least density (e/Å³) | Orderings that have it |
| --- | --- | --- | --- |
| Au–Cl | 2.395 | 0.572 | F1-219 (P1), F1-58 (P1) and F1-128 (P1) |
| Au–I | 2.618 | 0.526 | F1-219 (P1), F1-58 (P1) and F1-128 (P1) |
| Au–Au | 3.000 | 0.223 | F1-219 (P1), F1-58 (P1) and F1-128 (P1) |

## Elastic constants of Au5I4Cl, polymorph F1

The elastic tensor says how hard the crystal is to deform in each way, and so whether it is mechanically stable, how stiff a polycrystal or a film of it would be, and how fast sound travels in it. It is found here by straining the cell a little, relaxing the atoms and reading the stress.

This polymorph has several orderings, and the values are for one of them: F1-219, 40 atoms in P1, standing for 35% of the weight at 300 K.

### The set-up

The calculations are in VASP, with the projector augmented-wave method, plane waves up to 600 eV and r²SCAN+rVV10. The cell has 40 atoms, and its k-mesh is 2×2×2, centred on Γ. There is no spin polarisation or spin–orbit coupling. Every distorted cell keeps that mesh and the same Fourier grids, of which the finer is 144×144×216, so that the errors of the grids cancel between cells. VASP calculates one fixed geometry at a time, which is called a point, and a quasi-Newton optimiser outside it moves the atoms between points, with a first guess at the curvatures that it corrects as it goes. The first point of a run starts from rough orbitals in PBE.

These settings move the minimum a little, so the cell was relaxed again, from where an earlier relaxation had ended, and then the atoms alone. The points' volumes were 1242.33, 1217.65, 1240.01, 1240.01, 1240.01, 1240.01, 1240.01, 1240.01, 1240.01, 1240.01 and 1240.01 Å³. The second is a deliberate change, which tests the stress against the energy. A soft crystal's stress depends strongly on where its atoms sit, so the limit on forces is 3 meV/Å, or 6 after eight points. VASP's input for the last of these points was:

```
ENCUT = 600
PREC = Normal
LASPH = True
GGA_COMPAT = False
LMAXMIX = 6
LREAL = False
ISIF = 2
ALGO = Normal
EDIFF = 2e-06
NELM = 100
NELMIN = 14
NBANDS = 296
ISMEAR = 0
SIGMA = 0.03
NGXF = 144
NGYF = 144
NGZF = 216
NGX = 60
NGY = 60
NGZ = 90
AMIX = 0.4
AMIX_MAG = 0.6
BMIX_MAG = 0.3
AMIN = 0.1
METAGGA = R2SCAN
LUSE_VDW = True
IVDW_NL = 2
BPARAM = 11.95
CPARAM = 0.0093
```

At the first point the electrons settled in these cycles, whose columns are the step, the energy in eV, its change, the change of the band energy, the number of evaluations, and the residuals of the orbitals and of the density:

```
DAV:   1    -0.140459071534E+04   -0.14046E+04   -0.13655E+01  6584   0.183E+01    0.176E+01
DAV:   2    -0.140451914832E+04    0.71567E-01   -0.77583E-01  8912   0.516E+00    0.120E+01
DAV:   3    -0.140452086727E+04   -0.17189E-02   -0.45424E-01  8200   0.277E+00    0.191E+00
DAV:   4    -0.140450140646E+04    0.19461E-01   -0.99098E-02  8544   0.212E+00    0.565E-01
DAV:   5    -0.140450238020E+04   -0.97374E-03   -0.16284E-02  7712   0.515E-01    0.298E-01
DAV:   6    -0.140450255480E+04   -0.17460E-03   -0.15473E-03  8176   0.278E-01    0.174E-01
DAV:   7    -0.140450257866E+04   -0.23861E-04   -0.27706E-04  8032   0.829E-02    0.764E-02
DAV:   8    -0.140450258703E+04   -0.83721E-05   -0.75471E-05  8800   0.382E-02    0.474E-02
DAV:   9    -0.140450258778E+04   -0.74442E-06   -0.41454E-06  3184   0.213E-02
```

For each point the next listing has VASP's last cycle, its energy in eV and its stress, and then the largest force. The stress is in kbar, in the order xx, yy, zz, xy, yz, zx, and is positive in compression. Below, stresses are multiplied by −0.1, to be in GPa and positive in tension, and are put in the order xx, yy, zz, yz, xz, xy.

```
point 1
DAV:   9    -0.140450258778E+04   -0.74442E-06   -0.41454E-06  3184   0.213E-02
   1 F= -.14045026E+04 E0= -.14045026E+04  d E =-.518679E-21
  in kB      -1.18335    -1.08662    -0.99472    -0.09840    -0.12580    -0.29385
  largest force 28.9 meV/Å
point 2
DAV:  11    -0.140448033276E+04   -0.14871E-05   -0.12660E-05  4840   0.231E-02
   1 F= -.14044803E+04 E0= -.14044803E+04  d E =-.157677E-12
  in kB       2.24530     2.34223     2.11665    -0.09392    -0.10605    -0.27956
  largest force 30.1 meV/Å
point 3
DAV:  13    -0.140450388684E+04    0.86291E-06   -0.13841E-06  2600   0.111E-02
   1 F= -.14045039E+04 E0= -.14045039E+04  d E =-.145306E-78
  in kB      -0.53462    -0.52703    -0.52031    -0.00189     0.01179     0.01694
  largest force 4.9 meV/Å
point 4
DAV:   5    -0.140450388516E+04    0.15782E-06   -0.19516E-06  2960   0.638E-03
   1 F= -.14045039E+04 E0= -.14045039E+04  d E =-.297951E-78
  in kB      -0.47969    -0.47306    -0.46204    -0.00157     0.01168     0.01721
  largest force 7.5 meV/Å
point 5
DAV:   9    -0.140450384378E+04    0.35288E-07   -0.16543E-05  5448   0.115E-02
   1 F= -.14045038E+04 E0= -.14045038E+04  d E =-.236091E-78
  in kB      -0.50549    -0.48782    -0.47985     0.00508    -0.01433     0.03051
  largest force 13.6 meV/Å
point 6
DAV:   8    -0.140450395581E+04    0.12817E-05   -0.36179E-06  3120   0.187E-02
   1 F= -.14045040E+04 E0= -.14045040E+04  d E =-.404967E-78
  in kB      -0.50492    -0.49250    -0.47237     0.00180    -0.01833     0.03434
  largest force 6.0 meV/Å
point 7
DAV:   8    -0.140450395979E+04    0.63360E-06   -0.17973E-06  2624   0.128E-02
   1 F= -.14045040E+04 E0= -.14045040E+04  d E =-.248794E-78
  in kB      -0.50156    -0.48756    -0.47325     0.00234    -0.00700     0.02352
  largest force 5.8 meV/Å
point 8
DAV:  14    -0.140450395733E+04   -0.29308E-07   -0.23264E-07  2464   0.307E-03
   1 F= -.14045040E+04 E0= -.14045040E+04  d E =-.333356E-78
  in kB      -0.50292    -0.48904    -0.47518     0.00260    -0.01327     0.02645
  largest force 4.1 meV/Å
point 9
DAV:  14    -0.140450397264E+04   -0.47614E-07   -0.49381E-07  2464   0.478E-03
   1 F= -.14045040E+04 E0= -.14045040E+04  d E =-.358077E-78
  in kB      -0.49847    -0.48480    -0.46846     0.00167    -0.01224     0.02820
  largest force 5.3 meV/Å
point 10
DAV:  14    -0.140450396711E+04    0.38280E-06   -0.22592E-07  2464   0.607E-03
   1 F= -.14045040E+04 E0= -.14045040E+04  d E =-.338706E-78
  in kB      -0.51360    -0.50003    -0.48458     0.00124    -0.01171     0.02577
  largest force 1.3 meV/Å
point 11
DAV:  14    -0.140450396707E+04    0.88767E-09   -0.47063E-09  2464   0.701E-04
   1 F= -.14045040E+04 E0= -.14045040E+04  d E =-.339908E-78
  in kB      -0.50400    -0.48977    -0.47494     0.00141    -0.01161     0.02571
  largest force 1.8 meV/Å
```

The last point's cell, and its atoms' positions in Å and forces in eV/Å, follow. The atoms are in the order 4 Cl, 16 I and 20 Au.

```
  volume of cell :     1240.01
      direct lattice vectors                 reciprocal lattice vectors
     9.487269049 -0.007186194 -0.012034298     0.105367205 -0.000284663 -0.029161156
     0.026709225  9.493652371  0.003833347     0.000062171  0.105338972 -0.013889628
     3.813986610  1.812526925 13.763279839     0.000092113 -0.000029588  0.072635471

 POSITION                                       TOTAL-FORCE (eV/Angst)
 -----------------------------------------------------------------------------------
      1.91982      0.92138      5.38059        -0.001004     -0.000270      0.000763
      9.47827      4.67154     12.25813         0.000311      0.001027     -0.000632
      0.98378      7.54966      1.47993         0.000560     -0.000731      0.001494
      5.77649      2.80120     12.25763        -0.000312     -0.000081      0.000285
     11.52893     10.43771     12.53036         0.000266      0.000100     -0.000017
      2.85799      3.71579      8.15260         0.000043      0.000124     -0.000021
      2.88903      3.81462      1.21286        -0.000164      0.000294     -0.000187
      7.70196      8.52346      5.49652         0.000003     -0.000028     -0.000008
      7.58005      8.52045     12.52595        -0.000261     -0.000289     -0.000077
      8.61538      1.84613      8.23141         0.000269     -0.000003      0.000008
      8.61490      1.80944      1.33085         0.000047      0.000130      0.000082
      3.80058      6.70536      5.51077         0.000028      0.000023      0.000199
      3.80130      6.50507     12.49408        -0.000001      0.000075     -0.000041
      4.77886      9.46718      8.27035         0.000158     -0.000086     -0.000080
      4.67995      9.51942      1.30378         0.000074      0.000061      0.000062
      9.54642      4.62694      5.54882        -0.000152      0.000016     -0.000048
     10.46589      7.53645      8.28589         0.000050      0.000196      0.000097
      5.65247      2.79364      5.55664        -0.000095      0.000011      0.000150
      6.65931      5.63086      8.24427         0.000092     -0.000054     -0.000130
      6.71313      5.67558      1.26372        -0.000154     -0.000090      0.000079
      1.47187      4.24092      3.38202         0.000427     -0.000183      0.000983
     10.02359      1.36780      3.46238        -0.000309      0.000203     -0.000338
     11.91332      2.34086     10.35237        -0.000315     -0.000431     -0.000607
      9.05822      3.27537     10.36299        -0.000097      0.000167     -0.000228
      7.12722      2.34691      3.42829         0.000651      0.000010     -0.000257
      6.19939      9.00030      3.38673         0.000419      0.000452     -0.000266
      8.12221      9.93968     10.39694        -0.000470      0.000037      0.000434
      5.26882      1.40943     10.37065        -0.000219     -0.000809      0.000272
      3.28175      0.47124      3.45503        -0.000498      0.000528     -0.000647
      2.37751      7.11765      3.37780        -0.000416      0.000243     -0.000262
      4.29592      7.98252     10.37961        -0.000379     -0.000454     -0.000795
     10.96257      8.98073     10.42334        -0.000767     -0.000054     -0.001348
      9.09777      8.01909      3.36986         0.000398      0.000232      0.000067
      8.13425      5.17645      3.40358         0.000700     -0.000339      0.000355
      9.97412      6.08070     10.38482        -0.000030      0.000090     -0.000778
      7.14427      7.05426     10.40130        -0.000165      0.000009      0.000691
      5.24961      6.15537      3.38612         0.000757      0.000540      0.000159
      4.27167      3.30794      3.38956         0.000668      0.000186      0.000466
      6.20180      4.19999     10.36809         0.000190     -0.000251      0.000522
      3.33198      5.11761     10.32783        -0.000302     -0.000597     -0.000402
 -----------------------------------------------------------------------------------
    total drift:                                0.003432      0.000339      0.002576
```

This is the unstrained structure of polymorph F1. Reduced by its symmetry, with the conventional cell in Å and degrees and one atom of each site, it is:

```
P1; a 9.487, b 9.494, c 14.397, α 82.7, β 74.7, γ 89.9
Au 0.055 0.400 0.246
Au 0.955 0.097 0.252
Au 0.953 0.104 0.753
Au 0.651 0.202 0.753
Au 0.650 0.200 0.250
Au 0.552 0.901 0.246
Au 0.550 0.903 0.756
Au 0.252 0.005 0.754
Au 0.245 0.002 0.251
Au 0.150 0.703 0.245
Au 0.148 0.697 0.754
Au 0.849 0.802 0.758
Au 0.858 0.798 0.245
Au 0.756 0.499 0.248
Au 0.746 0.497 0.755
Au 0.447 0.599 0.756
Au 0.453 0.602 0.246
Au 0.350 0.302 0.246
Au 0.350 0.299 0.754
Au 0.048 0.396 0.750
I 0.846 0.926 0.911
I 0.062 0.278 0.592
I 0.268 0.385 0.088
I 0.649 0.822 0.400
I 0.431 0.724 0.910
I 0.667 0.081 0.599
I 0.868 0.173 0.097
I 0.238 0.630 0.400
I 0.034 0.512 0.908
I 0.260 0.883 0.601
I 0.452 0.985 0.095
I 0.843 0.411 0.404
I 0.859 0.679 0.603
I 0.433 0.217 0.404
I 0.460 0.479 0.599
I 0.669 0.581 0.092
Cl 0.045 0.022 0.391
Cl 0.640 0.322 0.891
Cl 0.058 0.775 0.107
Cl 0.250 0.125 0.891
Au has 2 I/Cl at 2.39–2.64 Å.
```

Tensors and directions refer to the frame that has x along a and y along b. In it the conventional cell's vectors, in Å, are:

```
a = 9.4873 -0.0072 -0.0120
b = 0.0267 9.4937 0.0038
c = 3.8140 1.8125 13.7633
```

### The strained cells

Hooke's law in Voigt's notation is σ = C ε, where the indices 1 to 6 stand for xx, yy, zz, yz, xz and xy, and a shear is the engineering strain, twice the tensor's entry. The symmetry of this cell leaves 21 independent constants. Each strain gives six stresses, and 6 strains fix them all. Each is taken with both signs, and half the difference of the two stresses is used, which cancels the stress at rest and the term of second order. In each run the first point has the atoms carried along by the strain, and the later ones relax them at a fixed cell. The last geometry is calculated again, from its own orbitals, since the stress settles later than the energy. The forces' change between such repeats is their noise, and can take them a little over the limit.

Strain 1 is ε₁ = 1%.

```
point 1
DAV:  10    -0.140448606305E+04   -0.79554E-06   -0.12427E-05  3616   0.148E-02
   1 F= -.14044861E+04 E0= -.14044861E+04  d E =-.132469E-13
  in kB      -5.13820    -2.92723    -5.53449     0.24963    -0.00826     0.02350
  largest force 133.3 meV/Å
point 2
DAV:  10    -0.140449505553E+04   -0.31677E-06   -0.21889E-06  2720   0.106E-02
   1 F= -.14044951E+04 E0= -.14044951E+04  d E =-.111373E-86
  in kB      -2.81491    -1.70071    -1.45952    -0.12157    -0.02751     0.04341
  largest force 9.6 meV/Å
point 3
DAV:   8    -0.140449509024E+04    0.84282E-06   -0.16032E-06  2688   0.113E-02
   1 F= -.14044951E+04 E0= -.14044951E+04  d E =-.115356E-83
  in kB      -2.85578    -1.71171    -1.58417    -0.11797    -0.03041     0.04133
  largest force 4.0 meV/Å
point 4
DAV:   8    -0.140449509383E+04    0.36281E-06   -0.95619E-07  2688   0.610E-03
   1 F= -.14044951E+04 E0= -.14044951E+04  d E =-.145216E-82
  in kB      -2.86782    -1.72431    -1.61180    -0.11680    -0.02569     0.03830
  largest force 2.9 meV/Å
point 5
DAV:  14    -0.140449091407E+04   -0.31145E-06   -0.41977E-06  2952   0.142E-02
   1 F= -.14044909E+04 E0= -.14044909E+04  d E =-.109027E-81
  in kB      -3.30769    -2.00577    -2.27143    -0.04903     0.01195    -0.01455
  largest force 39.2 meV/Å
point 6
DAV:  14    -0.140449504505E+04   -0.41025E-06   -0.53020E-06  3192   0.170E-02
   1 F= -.14044950E+04 E0= -.14044950E+04  d E =-.978751E-82
  in kB      -2.89375    -1.74086    -1.62800    -0.11209    -0.02307     0.03461
  largest force 3.0 meV/Å
point 7
DAV:  14    -0.140449504518E+04   -0.58208E-09   -0.20470E-08  2464   0.124E-03
   1 F= -.14044950E+04 E0= -.14044950E+04  d E =-.110185E-81
  in kB      -2.88503    -1.73175    -1.61982    -0.11195    -0.02336     0.03499
  largest force 2.8 meV/Å
```

The last point's cell, positions and forces are:

```
  volume of cell :     1252.41
      direct lattice vectors                 reciprocal lattice vectors
     9.582141700 -0.007186200 -0.012034300     0.104323966 -0.000284663 -0.029161156
     0.026976300  9.493652400  0.003833300     0.000061556  0.105338972 -0.013889628
     3.852126500  1.812526900 13.763279800     0.000091201 -0.000029588  0.072635471

 POSITION                                       TOTAL-FORCE (eV/Angst)
 -----------------------------------------------------------------------------------
      1.94397      0.92081      5.37079        -0.000246     -0.000130      0.001236
      9.57750      4.67642     12.24992        -0.000605     -0.000183     -0.000411
      0.99460      7.54732      1.48884         0.001014     -0.000369      0.000699
      5.82919      2.79858     12.25479         0.000358      0.000854     -0.001202
     11.63720     10.43752     12.52632         0.000016     -0.000080     -0.000278
      2.88669      3.71682      8.15600        -0.000002      0.000222     -0.000124
      2.91410      3.81819      1.22154         0.000013      0.000009      0.000363
      7.77721      8.52090      5.48087        -0.000016      0.000108     -0.000009
      7.65888      8.51874     12.52430         0.000091     -0.000166     -0.000212
      8.69858      1.84598      8.23635        -0.000124      0.000036     -0.000265
      8.70107      1.80602      1.34939         0.000127      0.000086      0.000296
      3.83796      6.70856      5.49790         0.000045     -0.000208      0.000171
      3.84125      6.50408     12.49455        -0.000129     -0.000019     -0.000315
      4.82724      9.46416      8.27660         0.000005     -0.000240     -0.000045
      4.73079      9.52272      1.31315        -0.000210     -0.000445      0.000547
      9.64330      4.62346      5.54040         0.000122     -0.000050      0.000167
     10.57147      7.53943      8.28476        -0.000011     -0.000095     -0.000037
      5.70650      2.79871      5.54530         0.000055     -0.000172     -0.000107
      6.72668      5.62927      8.25008         0.000016     -0.000042     -0.000263
      6.78027      5.67229      1.27722         0.000084      0.000082      0.000411
      1.48790      4.23986      3.38415         0.000725      0.000037      0.001221
     10.13492      1.36196      3.46007         0.000905     -0.000441     -0.000835
     12.03103      2.34041     10.35131        -0.000168      0.000276     -0.000936
      9.14945      3.27780     10.36152        -0.000424      0.000855     -0.000894
      7.19382      2.34796      3.42896        -0.000382      0.000061     -0.000057
      6.25980      9.00253      3.38610        -0.000032      0.000186      0.000996
      8.20096      9.94001     10.39868        -0.000181      0.000027     -0.000204
      5.31991      1.40762     10.37209         0.000164      0.001009     -0.001112
      3.31152      0.47648      3.44893        -0.000938     -0.000079      0.000277
      2.39669      7.12143      3.37970        -0.000993     -0.000431      0.000953
      4.33766      7.97931     10.38176        -0.000334     -0.000059     -0.000861
     11.07129      8.98213     10.42017        -0.000160      0.000260     -0.001039
      9.19725      8.01336      3.37326         0.001860     -0.000622      0.001975
      8.22183      5.17166      3.40185         0.000852     -0.000093      0.000850
     10.07501      6.08313     10.37902        -0.000876     -0.000582     -0.000679
      7.21587      7.05256     10.40350        -0.000199      0.000152     -0.000628
      5.30060      6.15948      3.38432         0.000560      0.000038      0.001046
      4.30837      3.31468      3.39066        -0.000345      0.000049      0.000932
      6.26335      4.19717     10.36968        -0.000288      0.000267     -0.001164
      3.36622      5.11720     10.32963        -0.000345     -0.000109     -0.000462
 -----------------------------------------------------------------------------------
    total drift:                                0.001883      0.002744      0.002407
```

Strain 1 reversed is ε₁ = −1%.

```
point 1
DAV:   9    -0.140448430650E+04    0.16967E-05   -0.16054E-05  5080   0.331E-02
   1 F= -.14044843E+04 E0= -.14044843E+04  d E =-.380521E-27
  in kB       4.43740     1.94636     4.71009    -0.32489    -0.01414     0.02525
  largest force 138.7 meV/Å
point 2
DAV:  10    -0.140449307074E+04   -0.65513E-06   -0.75454E-06  3448   0.137E-02
   1 F= -.14044931E+04 E0= -.14044931E+04  d E =-.388470E-14
  in kB       2.27110     0.81630     0.67600     0.03487     0.00206     0.02117
  largest force 4.8 meV/Å
point 3
DAV:   8    -0.140449310275E+04    0.90325E-06   -0.16457E-06  2688   0.122E-02
   1 F= -.14044931E+04 E0= -.14044931E+04  d E =-.270933E-91
  in kB       2.25624     0.82477     0.69445     0.04866     0.00740     0.02205
  largest force 4.6 meV/Å
point 4
DAV:   7    -0.140449311199E+04   -0.87218E-06   -0.13242E-05  4616   0.144E-02
   1 F= -.14044931E+04 E0= -.14044931E+04  d E =-.143906E-84
  in kB       2.28191     0.85175     0.75308     0.05198     0.00432     0.02136
  largest force 2.1 meV/Å
point 5
DAV:  14    -0.140449311223E+04    0.43656E-09   -0.35599E-08  2536   0.161E-03
   1 F= -.14044931E+04 E0= -.14044931E+04  d E =-.329658E-82
  in kB       2.28544     0.85654     0.76087     0.05164     0.00424     0.02187
  largest force 2.4 meV/Å
```

The last point's cell, positions and forces are:

```
  volume of cell :     1227.61
      direct lattice vectors                 reciprocal lattice vectors
     9.392396300 -0.007186200 -0.012034300     0.106431521 -0.000284663 -0.029161156
     0.026442100  9.493652400  0.003833300     0.000062799  0.105338972 -0.013889628
     3.775846700  1.812526900 13.763279800     0.000093044 -0.000029588  0.072635471

 POSITION                                       TOTAL-FORCE (eV/Angst)
 -----------------------------------------------------------------------------------
      1.89673      0.92272      5.38934         0.000347     -0.000193      0.000162
      9.38098      4.66940     12.26603        -0.000487     -0.000804      0.001485
      0.97388      7.55063      1.46895        -0.000641      0.001976     -0.001125
      5.72084      2.79995     12.26474         0.000503     -0.000945      0.000913
     11.41964     10.43580     12.53441         0.000134      0.000070      0.000565
      2.82946      3.71228      8.14872         0.000058      0.000521     -0.000238
      2.86369      3.81232      1.20344         0.000184      0.000128      0.000458
      7.62671      8.52684      5.50855         0.000115     -0.000086     -0.000700
      7.49980      8.52165     12.53020         0.000267      0.000039      0.000357
      8.53156      1.84540      8.22917        -0.000114      0.000008     -0.000238
      8.52944      1.81219      1.31192         0.000346      0.000187      0.000199
      3.76308      6.70540      5.52281        -0.000251      0.000351     -0.000680
      3.76006      6.50346     12.49334        -0.000142      0.000062      0.000617
      4.73110      9.46870      8.26477         0.000164      0.000018     -0.000276
      4.62873      9.51970      1.29149        -0.000208     -0.000021      0.000871
      9.45078      4.63062      5.55748         0.000039      0.000370     -0.000208
     10.35959      7.53428      8.28429         0.000102     -0.000399     -0.000421
      5.59888      2.79103      5.56680         0.000269     -0.000075     -0.000231
      6.59192      5.62912      8.24318        -0.000052      0.000065     -0.000148
      6.64689      5.67931      1.25115        -0.000053      0.000032      0.000235
      1.45725      4.24300      3.38019         0.000443     -0.000106      0.000293
      9.91324      1.37402      3.46403         0.001791      0.000255     -0.001350
     11.79465      2.33854     10.35285        -0.000092      0.000375      0.000005
      8.96792      3.27307     10.36638        -0.000123      0.000122      0.000113
      7.06190      2.34825      3.42678        -0.000617     -0.000010     -0.000053
      6.13945      9.00167      3.38372        -0.000462     -0.000221      0.000209
      8.04157      9.93925     10.39826         0.000228      0.000039      0.000396
      5.21573      1.40668     10.37312        -0.000250      0.000610     -0.000405
      3.25249      0.46981      3.45855        -0.001022     -0.001143      0.000391
      2.35907      7.11652      3.37440        -0.000754     -0.000562     -0.000439
      4.25227      7.98292     10.37684        -0.000500     -0.000367     -0.000172
     10.85140      8.97784     10.42608         0.000109      0.000004      0.000188
      8.99912      8.02525      3.36362         0.000915      0.000130      0.000005
      8.04868      5.18183      3.40524         0.000170     -0.000214     -0.000834
      9.87426      6.07975     10.38895        -0.000207      0.000129      0.000397
      7.07180      7.05300     10.40369         0.000160      0.000447     -0.000236
      5.19856      6.15565      3.38690         0.000625     -0.000381     -0.000032
      4.23648      3.30486      3.38710        -0.000485     -0.000307      0.000102
      6.13979      4.19892     10.37135        -0.000369     -0.000183     -0.000111
      3.29746      5.11509     10.32565        -0.000140      0.000081     -0.000065
 -----------------------------------------------------------------------------------
    total drift:                                0.005067     -0.001501      0.001358
```

Strain 2 is ε₂ = 1%.

```
point 1
DAV:   9    -0.140448636944E+04    0.51077E-08   -0.85561E-06  4112   0.285E-02
   1 F= -.14044864E+04 E0= -.14044864E+04  d E =-.552727E-14
  in kB      -3.15651    -5.29703    -5.78335    -0.23887    -0.00202     0.01896
  largest force 127.5 meV/Å
point 2
DAV:  10    -0.140449518540E+04   -0.65791E-06   -0.29788E-06  2752   0.105E-02
   1 F= -.14044952E+04 E0= -.14044952E+04  d E =-.796334E-79
  in kB      -1.72065    -2.82340    -1.52777     0.11801    -0.00617     0.01723
  largest force 9.3 meV/Å
point 3
DAV:   8    -0.140449520871E+04    0.96514E-06   -0.58323E-06  3728   0.202E-02
   1 F= -.14044952E+04 E0= -.14044952E+04  d E =-.336517E-78
  in kB      -1.70363    -2.79370    -1.57083     0.12621    -0.00672     0.02007
  largest force 6.6 meV/Å
point 4
DAV:   8    -0.140449524318E+04    0.99708E-06   -0.20502E-06  2784   0.143E-02
   1 F= -.14044952E+04 E0= -.14044952E+04  d E =-.443954E-78
  in kB      -1.72337    -2.84543    -1.63934     0.11907    -0.00935     0.01780
  largest force 5.0 meV/Å
point 5
DAV:  14    -0.140449525108E+04   -0.30195E-07   -0.12595E-07  2488   0.233E-03
   1 F= -.14044953E+04 E0= -.14044953E+04  d E =-.527228E-78
  in kB      -1.72752    -2.84554    -1.62255     0.11681    -0.00874     0.02037
  largest force 2.1 meV/Å
point 6
DAV:  14    -0.140449525108E+04   -0.10914E-08   -0.40012E-09  2464   0.639E-04
   1 F= -.14044953E+04 E0= -.14044953E+04  d E =-.549015E-78
  in kB      -1.72505    -2.84329    -1.62008     0.11675    -0.00880     0.02042
  largest force 1.1 meV/Å
```

The last point's cell, positions and forces are:

```
  volume of cell :     1252.41
      direct lattice vectors                 reciprocal lattice vectors
     9.487269000 -0.007258100 -0.012034300     0.105367205 -0.000281844 -0.029161156
     0.026709200  9.588588900  0.003833300     0.000062172  0.104296012 -0.013889629
     3.813986600  1.830652200 13.763279800     0.000092113 -0.000029295  0.072635471

 POSITION                                       TOTAL-FORCE (eV/Angst)
 -----------------------------------------------------------------------------------
      1.91596      0.93439      5.36939         0.000532     -0.000647      0.000702
      9.47289      4.70832     12.24734         0.000261      0.000071      0.000278
      0.98636      7.62387      1.49157        -0.000616     -0.000094     -0.000788
      5.78291      2.83539     12.24600        -0.000483      0.000180      0.000675
     11.53764     10.54233     12.52181        -0.000278      0.000364     -0.000398
      2.85848      3.74968      8.15885        -0.000038      0.000289      0.000044
      2.89115      3.85317      1.21684        -0.000028      0.000078      0.000234
      7.69961      8.61370      5.49380        -0.000089     -0.000240     -0.000017
      7.57871      8.60427     12.51167         0.000393      0.000060     -0.000362
      8.61922      1.86111      8.23752        -0.000139      0.000215      0.000418
      8.60915      1.83477      1.32870        -0.000108     -0.000167      0.000194
      3.80391      6.76956      5.51391        -0.000060      0.000271     -0.000238
      3.79418      6.56563     12.48183         0.000140     -0.000135     -0.000333
      4.78019      9.56240      8.28956         0.000250     -0.000242      0.000337
      4.67974      9.61119      1.30561         0.000247      0.000108      0.000057
      9.54676      4.67772      5.54667        -0.000085     -0.000011     -0.000103
     10.46259      7.60811      8.30779         0.000146      0.000135      0.000278
      5.65385      2.82094      5.55435        -0.000094     -0.000028     -0.000099
      6.65788      5.68719      8.25105        -0.000077      0.000033      0.000515
      6.71314      5.73820      1.26931        -0.000030     -0.000035      0.000025
      1.47356      4.28542      3.38336         0.000058      0.000028     -0.000047
     10.02023      1.38524      3.45476         0.000003     -0.000010      0.000306
     11.91848      2.36733     10.35462         0.000202      0.000375      0.000095
      9.05898      3.30386     10.35829         0.000100      0.000156      0.000294
      7.12624      2.37145      3.42717         0.000171     -0.000210      0.000292
      6.19840      9.09309      3.38657         0.000091      0.000124     -0.000146
      8.12633     10.04178     10.39773         0.000091     -0.000075      0.000166
      5.27695      1.43614     10.36661        -0.000130      0.000153     -0.000438
      3.27796      0.47718      3.44981        -0.000121      0.000026     -0.000073
      2.37963      7.19011      3.38613        -0.000242     -0.000044     -0.000581
      4.29097      8.05171     10.37605         0.000069     -0.000109      0.000145
     10.96641      9.07739     10.42342         0.000529      0.000462     -0.000231
      9.09995      8.10199      3.37489         0.000082     -0.000278     -0.000080
      8.13485      5.23017      3.40481        -0.000108      0.000039     -0.000310
      9.96583      6.12504     10.38217         0.000106     -0.000410     -0.000643
      7.13966      7.12056     10.40153        -0.000306      0.000223      0.000134
      5.25170      6.22032      3.39054         0.000234     -0.000115     -0.000462
      4.27295      3.34186      3.39062        -0.000216      0.000274      0.000122
      6.20243      4.24170     10.36272        -0.000418     -0.000330     -0.000156
      3.32653      5.15902     10.32911        -0.000040     -0.000482      0.000194
 -----------------------------------------------------------------------------------
    total drift:                                0.004921     -0.001506      0.003734
```

Strain 2 reversed is ε₂ = −1%.

```
point 1
DAV:  10    -0.140448439792E+04   -0.13738E-05   -0.48504E-06  2976   0.158E-02
   1 F= -.14044844E+04 E0= -.14044844E+04  d E =-.241506E-14
  in kB       2.01415     4.48559     4.82954     0.31143    -0.02057     0.03296
  largest force 133.9 meV/Å
point 2
DAV:  10    -0.140449309186E+04   -0.18476E-05   -0.15596E-05  4184   0.144E-02
   1 F= -.14044931E+04 E0= -.14044931E+04  d E =-.411101E-96
  in kB       0.85865     2.29215     0.78611    -0.05183    -0.01475     0.05029
  largest force 4.7 meV/Å
point 3
DAV:   8    -0.140449312582E+04    0.81927E-06   -0.24988E-06  2752   0.143E-02
   1 F= -.14044931E+04 E0= -.14044931E+04  d E =-.217383E-91
  in kB       0.83741     2.24738     0.73981    -0.06374    -0.01167     0.05150
  largest force 6.6 meV/Å
point 4
DAV:   8    -0.140449314199E+04    0.56520E-07   -0.13795E-06  2712   0.803E-03
   1 F= -.14044931E+04 E0= -.14044931E+04  d E =-.101629E-89
  in kB       0.84885     2.27307     0.78878    -0.06334    -0.01052     0.05024
  largest force 6.4 meV/Å
point 5
DAV:  14    -0.140449313497E+04   -0.12587E-07   -0.18475E-07  2536   0.227E-03
   1 F= -.14044931E+04 E0= -.14044931E+04  d E =-.127475E-88
  in kB       0.84849     2.28048     0.79841    -0.05822    -0.00934     0.04853
  largest force 2.2 meV/Å
point 6
DAV:  14    -0.140449313496E+04   -0.24738E-09   -0.46988E-09  2464   0.565E-04
   1 F= -.14044931E+04 E0= -.14044931E+04  d E =-.224008E-88
  in kB       0.85112     2.28270     0.80087    -0.05843    -0.00948     0.04831
  largest force 2.4 meV/Å
```

The last point's cell, positions and forces are:

```
  volume of cell :     1227.61
      direct lattice vectors                 reciprocal lattice vectors
     9.487269000 -0.007114300 -0.012034300     0.105367205 -0.000287538 -0.029161156
     0.026709200  9.398715900  0.003833300     0.000062171  0.106403002 -0.013889628
     3.813986600  1.794401600 13.763279800     0.000092113 -0.000029886  0.072635471

 POSITION                                       TOTAL-FORCE (eV/Angst)
 -----------------------------------------------------------------------------------
      1.92174      0.91057      5.39129         0.000090      0.000567     -0.000155
      9.48281      4.63415     12.26748        -0.000065     -0.001090     -0.000695
      0.98261      7.47402      1.47118         0.000309      0.000327     -0.000032
      5.76803      2.76640     12.27121         0.001515      0.000505     -0.000523
     11.52015     10.33373     12.53728         0.000757     -0.000618      0.000431
      2.85850      3.67931      8.14246        -0.000313     -0.000232      0.000178
      2.88590      3.77790      1.21027         0.000116     -0.000163      0.000029
      7.70425      8.43558      5.50001         0.000214      0.000088     -0.000001
      7.58004      8.43584     12.53945        -0.000229      0.000006      0.000165
      8.61211      1.82965      8.22447         0.000470     -0.000606     -0.000507
      8.62033      1.78437      1.33097         0.000112      0.000046     -0.000092
      3.79951      6.64384      5.51028         0.000007     -0.000342     -0.000016
      3.80475      6.44101     12.50408         0.000161      0.000370      0.000381
      4.77989      9.37107      8.25275        -0.000360      0.000326     -0.000218
      4.67996      9.42842      1.30232        -0.000301     -0.000125     -0.000061
      9.54675      4.57788      5.55339        -0.000054      0.000120     -0.000224
     10.46887      7.46432      8.26360        -0.000204      0.000059     -0.000182
      5.65269      2.76750      5.55865         0.000189     -0.000010     -0.000158
      6.66058      5.57192      8.23819         0.000084      0.000194     -0.000495
      6.71392      5.61334      1.25994        -0.000008      0.000055     -0.000208
      1.47162      4.19784      3.38390         0.000012     -0.000180     -0.000068
     10.02525      1.35274      3.46935         0.000192     -0.000581     -0.000821
     11.90874      2.31231     10.34647        -0.000679      0.000344      0.001339
      9.05744      3.24472     10.36723        -0.000378      0.000727     -0.000752
      7.12968      2.32328      3.42884         0.000053     -0.000094      0.000104
      6.20108      8.90960      3.38684         0.000314     -0.000198     -0.000277
      8.11790      9.83771     10.39663        -0.000406      0.000681      0.000483
      5.26170      1.38300     10.37523        -0.001011     -0.000724      0.001346
      3.28386      0.46859      3.45920         0.000176     -0.000188      0.000376
      2.37677      7.04733      3.37292         0.000182     -0.000303     -0.000164
      4.29811      7.90849     10.38035        -0.000370      0.000053     -0.000155
     10.95868      8.88643     10.42015        -0.000341      0.000320     -0.000089
      9.09672      7.93764      3.36666        -0.000025     -0.000294      0.000040
      8.13457      5.12377      3.40456         0.000269     -0.000195     -0.000912
      9.98050      6.03134     10.38253         0.000253      0.001462      0.001919
      7.14742      6.98533     10.40207        -0.000207     -0.000384      0.000251
      5.25020      6.09302      3.38451        -0.000087      0.000051      0.000035
      4.27151      3.27664      3.38901         0.000218     -0.000123     -0.000179
      6.20114      4.15676     10.37517        -0.000633     -0.000054     -0.000438
      3.33612      5.07280     10.32356        -0.000021      0.000201      0.000344
 -----------------------------------------------------------------------------------
    total drift:                                0.002713      0.000397     -0.000680
```

Strain 3 is ε₃ = 1%.

```
point 1
DAV:   9    -0.140445846845E+04    0.53052E-06   -0.13907E-05  4816   0.316E-02
   1 F= -.14044585E+04 E0= -.14044585E+04  d E =-.566516E-95
  in kB      -5.70105    -5.70882   -12.34151    -0.00562    -0.01092     0.02494
  largest force 208.8 meV/Å
point 2
DAV:  10    -0.140449650924E+04   -0.19907E-07   -0.28749E-06  2880   0.115E-02
   1 F= -.14044965E+04 E0= -.14044965E+04  d E =-.372781E-73
  in kB      -1.36743    -1.39596    -1.92908    -0.01456    -0.01580     0.01731
  largest force 13.5 meV/Å
point 3
DAV:   8    -0.140449665374E+04    0.11283E-05   -0.41516E-06  3208   0.943E-03
   1 F= -.14044967E+04 E0= -.14044967E+04  d E =-.742616E-72
  in kB      -1.57035    -1.58910    -2.40419    -0.00964    -0.01893     0.02152
  largest force 4.0 meV/Å
point 4
DAV:   8    -0.140449666931E+04    0.41584E-06   -0.13856E-06  2688   0.772E-03
   1 F= -.14044967E+04 E0= -.14044967E+04  d E =-.156469E-71
  in kB      -1.59730    -1.62095    -2.48387    -0.01089    -0.01323     0.01734
  largest force 5.2 meV/Å
point 5
DAV:  14    -0.140449667350E+04   -0.35478E-07   -0.37283E-07  2488   0.285E-03
   1 F= -.14044967E+04 E0= -.14044967E+04  d E =-.220216E-71
  in kB      -1.57857    -1.59952    -2.43814    -0.01079    -0.01783     0.01832
  largest force 6.6 meV/Å
point 6
DAV:  14    -0.140449666940E+04   -0.54060E-07   -0.54030E-07  2464   0.523E-03
   1 F= -.14044967E+04 E0= -.14044967E+04  d E =-.248097E-71
  in kB      -1.55809    -1.57810    -2.38013    -0.01047    -0.01664     0.01982
  largest force 6.1 meV/Å
point 7
DAV:  14    -0.140449666676E+04    0.11819E-06   -0.68556E-07  2464   0.591E-03
   1 F= -.14044967E+04 E0= -.14044967E+04  d E =-.245959E-71
  in kB      -1.58289    -1.60576    -2.44084    -0.01045    -0.01374     0.01706
  largest force 5.8 meV/Å
point 8
DAV:  14    -0.140449666718E+04   -0.60143E-07   -0.27577E-07  2464   0.321E-03
   1 F= -.14044967E+04 E0= -.14044967E+04  d E =-.232588E-71
  in kB      -1.59448    -1.61736    -2.48757    -0.01091    -0.01636     0.02129
  largest force 3.4 meV/Å
point 9
DAV:  14    -0.140449667459E+04    0.22657E-07   -0.57494E-07  2464   0.482E-03
   1 F= -.14044967E+04 E0= -.14044967E+04  d E =-.224508E-71
  in kB      -1.56244    -1.58645    -2.41124    -0.01206    -0.01676     0.01811
  largest force 5.0 meV/Å
point 10
DAV:  14    -0.140449667484E+04   -0.11496E-08   -0.60595E-09  2440   0.575E-04
   1 F= -.14044967E+04 E0= -.14044967E+04  d E =-.225164E-71
  in kB      -1.56454    -1.58840    -2.41313    -0.01197    -0.01659     0.01792
  largest force 1.2 meV/Å
```

The last point's cell, positions and forces are:

```
  volume of cell :     1252.41
      direct lattice vectors                 reciprocal lattice vectors
     9.487269000 -0.007186200 -0.012154600     0.105367205 -0.000284663 -0.028872432
     0.026709200  9.493652400  0.003871600     0.000062171  0.105338972 -0.013752107
     3.813986600  1.812526900 13.900912600     0.000092113 -0.000029587  0.071916308

 POSITION                                       TOTAL-FORCE (eV/Angst)
 -----------------------------------------------------------------------------------
      1.91946      0.92505      5.40560        -0.000139      0.000174      0.001166
      9.47459      4.67305     12.35067         0.000306     -0.000311      0.000710
      0.98500      7.54474      1.52598        -0.000100      0.000257     -0.001018
      5.78109      2.80547     12.35201        -0.000997      0.000306      0.000397
     11.52922     10.44226     12.63563        -0.000251     -0.000000      0.000396
      2.85942      3.71724      8.25043         0.000039      0.000137     -0.000338
      2.88369      3.82497      1.24934         0.000039     -0.000030     -0.000360
      7.70153      8.52931      5.53950        -0.000134      0.000047      0.000287
      7.58657      8.51513     12.63268         0.000050     -0.000119      0.000196
      8.60926      1.84171      8.32839        -0.000051     -0.000167     -0.000330
      8.60317      1.80761      1.36196        -0.000006      0.000043     -0.000403
      3.80747      6.70491      5.55455         0.000087     -0.000033      0.000270
      3.79690      6.49891     12.60349        -0.000030     -0.000064      0.000351
      4.77884      9.46089      8.37406        -0.000026     -0.000230     -0.000174
      4.68261      9.50857      1.33378         0.000029     -0.000117     -0.000222
      9.54604      4.62178      5.59657        -0.000056      0.000005      0.000159
     10.47004      7.54123      8.38288         0.000083     -0.000047     -0.000105
      5.64542      2.79302      5.59733         0.000146     -0.000016      0.000184
      6.66197      5.63589      8.33763        -0.000066      0.000050     -0.000329
      6.72223      5.67984      1.30098        -0.000048     -0.000031     -0.000523
      1.46940      4.24133      3.42505         0.000116     -0.000444     -0.000739
     10.01997      1.36921      3.48907         0.000092      0.000160     -0.000186
     11.91212      2.34091     10.45122         0.000225     -0.000371     -0.000093
      9.05581      3.27319     10.45786         0.000440     -0.000080     -0.000093
      7.12015      2.34821      3.46507        -0.000124      0.000029     -0.000376
      6.20017      9.00068      3.42427        -0.000005      0.000010      0.000363
      8.12172      9.93414     10.49789         0.000308      0.000142      0.000404
      5.26922      1.40870     10.47070        -0.000082      0.000021     -0.000096
      3.28243      0.47101      3.48196         0.000037     -0.000092     -0.000199
      2.38086      7.11578      3.42347         0.000119      0.000013      0.000121
      4.29493      7.97627     10.48642         0.000222      0.000318      0.000348
     10.96566      8.98618     10.52325        -0.000245      0.000140      0.000472
      9.09843      8.01879      3.41432         0.000229      0.000178      0.000203
      8.13455      5.17518      3.44901        -0.000227      0.000185     -0.000825
      9.97491      6.08202     10.47847         0.000051     -0.000075      0.000539
      7.14552      7.05661     10.50024        -0.000422      0.000363      0.000138
      5.25800      6.15486      3.42781         0.000143      0.000010     -0.000437
      4.26918      3.31041      3.42486         0.000172     -0.000058     -0.000197
      6.20276      4.20468     10.46180        -0.000042     -0.000037      0.000114
      3.33207      5.11694     10.42973         0.000118     -0.000268      0.000226
 -----------------------------------------------------------------------------------
    total drift:                                0.003504     -0.000225     -0.002811
```

Strain 3 reversed is ε₃ = −1%.

```
point 1
DAV:   9    -0.140445605092E+04    0.18673E-05   -0.16881E-05  5384   0.332E-02
   1 F= -.14044561E+04 E0= -.14044561E+04  d E =-.907506E-14
  in kB       4.71898     4.75633    11.82046     0.01032    -0.01248     0.02395
  largest force 225.6 meV/Å
point 2
DAV:  11    -0.140449498224E+04   -0.31959E-06   -0.20137E-06  2736   0.875E-03
   1 F= -.14044950E+04 E0= -.14044950E+04  d E =-.159034E-95
  in kB       0.77301     0.81449     1.76316     0.01348     0.00345     0.04511
  largest force 8.9 meV/Å
point 3
DAV:   8    -0.140449503727E+04    0.12594E-05   -0.35870E-06  3224   0.172E-02
   1 F= -.14044950E+04 E0= -.14044950E+04  d E =-.991909E-90
  in kB       0.75060     0.79422     1.78679     0.01009     0.00720     0.04552
  largest force 5.6 meV/Å
point 4
DAV:   8    -0.140449506215E+04    0.80622E-06   -0.20550E-06  2784   0.132E-02
   1 F= -.14044951E+04 E0= -.14044951E+04  d E =-.127386E-87
  in kB       0.76893     0.81117     1.79894     0.01105     0.00148     0.04515
  largest force 4.9 meV/Å
point 5
DAV:  14    -0.140449505576E+04   -0.11249E-07   -0.13644E-07  2464   0.227E-03
   1 F= -.14044951E+04 E0= -.14044951E+04  d E =-.950354E-87
  in kB       0.76488     0.81172     1.78591     0.01342     0.00708     0.04411
  largest force 2.5 meV/Å
point 6
DAV:  14    -0.140449506614E+04   -0.53595E-07   -0.17853E-07  2464   0.248E-03
   1 F= -.14044951E+04 E0= -.14044951E+04  d E =-.186837E-86
  in kB       0.76557     0.80947     1.78353     0.01248     0.00619     0.04637
  largest force 1.4 meV/Å
point 7
DAV:  14    -0.140449506620E+04    0.62573E-09   -0.77246E-09  2464   0.538E-04
   1 F= -.14044951E+04 E0= -.14044951E+04  d E =-.200051E-86
  in kB       0.76681     0.81061     1.78444     0.01243     0.00627     0.04632
  largest force 0.8 meV/Å
```

The last point's cell, positions and forces are:

```
  volume of cell :     1227.61
      direct lattice vectors                 reciprocal lattice vectors
     9.487269000 -0.007186200 -0.011914000     0.105367205 -0.000284663 -0.029455713
     0.026709200  9.493652400  0.003795000     0.000062171  0.105338972 -0.014029928
     3.813986600  1.812526900 13.625647000     0.000092114 -0.000029588  0.073369162

 POSITION                                       TOTAL-FORCE (eV/Angst)
 -----------------------------------------------------------------------------------
      1.91859      0.91770      5.35265         0.000385      0.000657     -0.000325
      9.48273      4.67239     12.16250        -0.000052     -0.000162      0.000474
      0.98317      7.55395      1.43432        -0.000231     -0.000553     -0.000533
      5.76978      2.79473     12.16407         0.000465      0.000118      0.000435
     11.52717     10.43160     12.42465        -0.000054     -0.000052     -0.000193
      2.85698      3.71264      8.05488         0.000038     -0.000049     -0.000200
      2.89427      3.80492      1.17878         0.000122     -0.000025      0.000144
      7.70211      8.51850      5.45225         0.000109      0.000055     -0.000099
      7.57210      8.52462     12.42004        -0.000129      0.000159     -0.000048
      8.62127      1.84903      8.13577        -0.000025      0.000064     -0.000109
      8.62586      1.81225      1.29760         0.000149     -0.000147      0.000180
      3.79432      6.70813      5.46717         0.000088      0.000139     -0.000021
      3.80462      6.51027     12.38406         0.000079      0.000092     -0.000203
      4.77942      9.47226      8.16706        -0.000165      0.000118     -0.000094
      4.67804      9.53146      1.27281        -0.000315      0.000053      0.000165
      9.54825      4.63314      5.50365        -0.000144      0.000244      0.000183
     10.46200      7.53334      8.18631        -0.000038     -0.000073     -0.000211
      5.66171      2.79504      5.51593         0.000221      0.000040      0.000243
      6.65677      5.62414      8.15283        -0.000010     -0.000091     -0.000118
      6.70542      5.67008      1.22933        -0.000002     -0.000086     -0.000091
      1.47674      4.24115      3.34280        -0.000578      0.000154     -0.000315
     10.02600      1.36758      3.43331        -0.000126     -0.000131      0.000608
     11.91344      2.33932     10.25331         0.000132      0.000176     -0.000246
      9.06023      3.27765     10.26781         0.000002     -0.000038     -0.000143
      7.13737      2.34648      3.39222        -0.000263      0.000060     -0.000262
      6.20018      9.00176      3.34698        -0.000018     -0.000101      0.000105
      8.12058      9.94450     10.29720         0.000283     -0.000018      0.000130
      5.26672      1.40752     10.27221         0.000105     -0.000265     -0.000111
      3.28007      0.47366      3.42518        -0.000228     -0.000134      0.000745
      2.37485      7.12109      3.33236         0.000029     -0.000205     -0.000140
      4.29460      7.98631     10.27128         0.000355      0.000348      0.000017
     10.95728      8.97525     10.32225         0.000068     -0.000324      0.000061
      9.09719      8.02011      3.32452         0.000241     -0.000262      0.000246
      8.13639      5.17812      3.36051        -0.000271     -0.000239      0.000151
      9.97364      6.08049     10.28761        -0.000040      0.000188     -0.000253
      7.14212      7.05041     10.30380         0.000022      0.000042      0.000056
      5.24272      6.15818      3.34583         0.000085      0.000082      0.000087
      4.27614      3.30696      3.35526         0.000227      0.000173     -0.000080
      6.20020      4.19341     10.27611        -0.000238     -0.000035      0.000028
      3.33134      5.11661     10.22575        -0.000278      0.000030     -0.000262
 -----------------------------------------------------------------------------------
    total drift:                                0.003334      0.001883     -0.003562
```

Strain 4 is ε₄ = 1.5%.

```
point 1
DAV:  10    -0.140447821042E+04   -0.19503E-05   -0.94188E-06  3368   0.155E-02
   1 F= -.14044782E+04 E0= -.14044782E+04  d E =-.309404E-15
  in kB      -0.48251    -0.37322    -0.17244     0.04804    -4.42336     0.00726
  largest force 137.6 meV/Å
point 2
DAV:  10    -0.140449642934E+04   -0.64480E-07   -0.11515E-05  4728   0.119E-02
   1 F= -.14044964E+04 E0= -.14044964E+04  d E =-.173601E-87
  in kB      -0.43578    -0.29094    -0.18749     0.04843    -1.10453     0.01255
  largest force 14.5 meV/Å
point 3
DAV:   8    -0.140449654184E+04    0.58721E-06   -0.14235E-06  2768   0.695E-03
   1 F= -.14044965E+04 E0= -.14044965E+04  d E =-.105678E-79
  in kB      -0.50328    -0.43901    -0.43039     0.01713    -1.28878     0.00878
  largest force 4.9 meV/Å
point 4
DAV:   7    -0.140449653389E+04   -0.12813E-05   -0.16681E-05  4576   0.171E-02
   1 F= -.14044965E+04 E0= -.14044965E+04  d E =-.332709E-77
  in kB      -0.49672    -0.43555    -0.43493     0.01631    -1.26869     0.00826
  largest force 2.6 meV/Å
point 5
DAV:  14    -0.140448312688E+04   -0.31384E-06   -0.26255E-06  2688   0.134E-02
   1 F= -.14044831E+04 E0= -.14044831E+04  d E =-.483394E-80
  in kB      -0.47793    -0.52470    -0.62248    -0.01754    -1.04203     0.05029
  largest force 83.2 meV/Å
point 6
DAV:  14    -0.140449649942E+04   -0.43615E-06   -0.45394E-06  3240   0.151E-02
   1 F= -.14044965E+04 E0= -.14044965E+04  d E =-.178743E-76
  in kB      -0.47840    -0.41161    -0.40104     0.01832    -1.24718     0.00925
  largest force 5.0 meV/Å
point 7
DAV:  14    -0.140449652172E+04   -0.61977E-07   -0.74086E-07  2512   0.596E-03
   1 F= -.14044965E+04 E0= -.14044965E+04  d E =-.209986E-76
  in kB      -0.49492    -0.42571    -0.41513     0.02003    -1.24947     0.00997
  largest force 6.0 meV/Å
point 8
DAV:  14    -0.140449653320E+04   -0.43350E-07   -0.16159E-07  2464   0.276E-03
   1 F= -.14044965E+04 E0= -.14044965E+04  d E =-.237448E-76
  in kB      -0.49971    -0.42687    -0.42451     0.01955    -1.26376     0.00897
  largest force 3.5 meV/Å
point 9
DAV:  14    -0.140449653472E+04   -0.22250E-07   -0.20618E-07  2464   0.339E-03
   1 F= -.14044965E+04 E0= -.14044965E+04  d E =-.236594E-76
  in kB      -0.49416    -0.42528    -0.41654     0.01883    -1.25656     0.00702
  largest force 4.3 meV/Å
point 10
DAV:  14    -0.140449653476E+04   -0.16444E-08   -0.88882E-09  2464   0.869E-04
   1 F= -.14044965E+04 E0= -.14044965E+04  d E =-.236411E-76
  in kB      -0.49451    -0.42558    -0.41699     0.01885    -1.25648     0.00720
  largest force 2.3 meV/Å
```

The last point's cell, positions and forces are:

```
  volume of cell :     1239.94
      direct lattice vectors                 reciprocal lattice vectors
     9.487269000 -0.007276500 -0.012088200     0.105367205 -0.000065958 -0.029160661
     0.026709200  9.493681100  0.075035700     0.000062172  0.105449076 -0.014680497
     3.813986600  1.915751500 13.776873800     0.000092113 -0.000574386  0.072639779

 POSITION                                       TOTAL-FORCE (eV/Angst)
 -----------------------------------------------------------------------------------
      1.92777      0.95899      5.38380        -0.001451     -0.000200      0.000250
      9.47160      4.73992     12.28820         0.000266      0.001133      0.000086
      0.97500      7.56317      1.53642         0.000969     -0.000899     -0.000319
      5.76544      2.86178     12.28064         0.001276      0.001904      0.000382
     11.52304     10.51198     12.61136        -0.000100     -0.000014     -0.000242
      2.87335      3.80549      8.18089        -0.000075     -0.000056     -0.000037
      2.87458      3.81614      1.24618         0.000039      0.000133     -0.000019
      7.70618      8.56546      5.55673        -0.000082      0.000139      0.000064
      7.57314      8.59425     12.59113        -0.000034     -0.000065     -0.000130
      8.62596      1.93129      8.24255        -0.000211     -0.000060      0.000021
      8.59792      1.81020      1.34351         0.000061     -0.000022     -0.000075
      3.80922      6.74917      5.56014        -0.000066      0.000079     -0.000196
      3.78910      6.57593     12.54286        -0.000096     -0.000173     -0.000245
      4.78932      9.55105      8.33778        -0.000196     -0.000059     -0.000170
      4.66745      9.52696      1.36813         0.000064     -0.000081     -0.000117
      9.55614      4.67586      5.58708         0.000025     -0.000117     -0.000061
     10.47866      7.63057      8.34299        -0.000013     -0.000076      0.000105
      5.66565      2.84245      5.58031        -0.000023     -0.000155     -0.000062
      6.67202      5.71601      8.29416        -0.000274     -0.000177      0.000246
      6.70194      5.67952      1.30815         0.000039      0.000170     -0.000037
      1.46929      4.26520      3.41761         0.000446      0.000004      0.000808
     10.02061      1.39241      3.47103         0.000980      0.000046     -0.000168
     11.91711      2.42037     10.36955        -0.000180     -0.000242     -0.000848
      9.06118      3.35299     10.38271        -0.000387     -0.000866      0.000521
      7.12667      2.37154      3.44696         0.000576      0.000441      0.000850
      6.19467      9.02613      3.44993         0.000105      0.000822     -0.000273
      8.12433     10.01945     10.47113        -0.000284     -0.000594     -0.000093
      5.26928      1.48208     10.37934        -0.000857     -0.001749     -0.000404
      3.28069      0.49604      3.45362         0.000967      0.000576     -0.001019
      2.37649      7.14232      3.43001        -0.000342      0.000699      0.000094
      4.29723      8.06203     10.44005        -0.000383     -0.000248     -0.000935
     10.96520      9.06379     10.49275        -0.000003      0.000327     -0.000002
      9.09516      8.04293      3.42895        -0.000512      0.000546      0.000714
      8.13409      5.20069      3.44341         0.000250      0.000289      0.000436
      9.97637      6.16077     10.42784        -0.000294     -0.000369     -0.000011
      7.14597      7.13365     10.45883        -0.000297     -0.000706      0.001398
      5.24698      6.18011      3.43209         0.000096      0.000679     -0.000355
      4.27027      3.33102      3.41818         0.000750      0.000383      0.000097
      6.20278      4.27344     10.40556        -0.000704     -0.001476     -0.000000
      3.33453      5.19716     10.36680        -0.000046      0.000035     -0.000254
 -----------------------------------------------------------------------------------
    total drift:                                0.004627      0.001799      0.002698
```

Strain 4 reversed is ε₄ = −1.5%.

```
point 1
DAV:   9    -0.140447823016E+04    0.43013E-06   -0.10508E-05  4360   0.289E-02
   1 F= -.14044782E+04 E0= -.14044782E+04  d E =-.851773E-27
  in kB      -0.68135    -0.58826    -0.37659     0.06448     4.40394     0.04792
  largest force 134.3 meV/Å
point 2
DAV:  10    -0.140449643259E+04   -0.13961E-06   -0.74970E-06  4032   0.123E-02
   1 F= -.14044964E+04 E0= -.14044964E+04  d E =-.102192E-17
  in kB      -0.42570    -0.33586    -0.19012     0.04717     1.09800     0.05758
  largest force 15.5 meV/Å
point 3
DAV:   7    -0.140449652694E+04   -0.99816E-06   -0.15086E-05  5072   0.194E-02
   1 F= -.14044965E+04 E0= -.14044965E+04  d E =-.438371E-12
  in kB      -0.45620    -0.45518    -0.38886     0.01710     1.28272     0.05856
  largest force 4.0 meV/Å
point 4
DAV:   9    -0.140449642972E+04    0.81411E-06   -0.10530E-05  4584   0.867E-03
   1 F= -.14044964E+04 E0= -.14044964E+04  d E =-.164940E-86
  in kB      -0.47942    -0.49740    -0.45904     0.01402     1.30996     0.06712
  largest force 9.0 meV/Å
point 5
DAV:  14    -0.140449651720E+04    0.16124E-07   -0.19255E-07  2528   0.321E-03
   1 F= -.14044965E+04 E0= -.14044965E+04  d E =-.264570E-80
  in kB      -0.45186    -0.44276    -0.37942     0.02082     1.25970     0.06235
  largest force 2.1 meV/Å
point 6
DAV:  14    -0.140449651721E+04    0.11933E-08   -0.65710E-09  2464   0.720E-04
   1 F= -.14044965E+04 E0= -.14044965E+04  d E =-.973521E-80
  in kB      -0.44787    -0.43896    -0.37518     0.02080     1.25948     0.06264
  largest force 1.9 meV/Å
```

The last point's cell, positions and forces are:

```
  volume of cell :     1239.94
      direct lattice vectors                 reciprocal lattice vectors
     9.487269000 -0.007095900 -0.011980400     0.105367205 -0.000503400 -0.029164932
     0.026709200  9.493623700 -0.067369100     0.000062171  0.105240719 -0.013100323
     3.813986600  1.709302300 13.749685800     0.000092113  0.000515208  0.072639335

 POSITION                                       TOTAL-FORCE (eV/Angst)
 -----------------------------------------------------------------------------------
      1.91028      0.88289      5.37721         0.000915     -0.000469      0.000224
      9.48690      4.60887     12.22622        -0.000749      0.000322     -0.000188
      0.99217      7.53401      1.42568        -0.000031     -0.000048      0.000528
      5.78503      2.74011     12.23581        -0.000606      0.000338     -0.000819
     11.53333     10.36300     12.44792        -0.000029      0.000048     -0.000526
      2.84319      3.62589      8.12330        -0.000072     -0.000192      0.000425
      2.90335      3.81163      1.17998         0.000070     -0.000146     -0.000030
      7.69749      8.48185      5.43743        -0.000205     -0.000159      0.000088
      7.58533      8.44692     12.46164        -0.000160     -0.000067     -0.000577
      8.60484      1.76274      8.22300        -0.000016     -0.000403      0.000370
      8.63236      1.80683      1.31684         0.000152     -0.000164     -0.000026
      3.79425      6.66214      5.46145        -0.000204     -0.000059     -0.000012
      3.81272      6.43371     12.44419        -0.000176      0.000282     -0.000421
      4.76950      9.38383      8.20354        -0.000162     -0.000558      0.000327
      4.69250      9.51086      1.24050         0.000204     -0.000093      0.000087
      9.53809      4.57877      5.51070         0.000075      0.000014     -0.000123
     10.45352      7.44550      8.22471        -0.000225     -0.000318      0.000267
      5.64121      2.74527      5.53181         0.000030      0.000164     -0.000207
      6.64734      5.54555      8.19605        -0.000134     -0.000467      0.000322
      6.72490      5.66915      1.21971         0.000142     -0.000235      0.000042
      1.47608      4.21518      3.34760        -0.000392      0.000147      0.000006
     10.02543      1.34222      3.45331        -0.001142      0.001063     -0.000054
     11.90848      2.26097     10.33361         0.000180     -0.000643      0.001774
      9.05563      3.20113     10.34440         0.000332      0.000271     -0.001780
      7.12919      2.32110      3.40844        -0.000164     -0.000039      0.000143
      6.20515      8.97369      3.32353        -0.000296      0.000384     -0.000383
      8.11835      9.86190     10.32490         0.000429     -0.000822      0.001402
      5.26706      1.33656     10.36333         0.000427      0.000878      0.000017
      3.28151      0.44605      3.45626        -0.000868      0.000047      0.000477
      2.37855      7.09209      3.32741         0.001098     -0.000167     -0.001055
      4.29250      7.90167     10.31743         0.000382      0.000262      0.001182
     10.95771      8.89847     10.35195         0.000371     -0.000189     -0.001238
      9.09995      7.99425      3.31233         0.000897      0.000059     -0.000946
      8.13614      5.15091      3.36358        -0.000489     -0.000115     -0.000635
      9.97244      6.00408     10.33771         0.000361      0.000856      0.000577
      7.14176      6.97538     10.34485         0.000455      0.000207     -0.000795
      5.25468      6.13018      3.34099        -0.000528      0.000100      0.000021
      4.27464      3.28422      3.36032        -0.000774      0.000054      0.000120
      6.20025      4.12615     10.33195         0.000474      0.000089      0.001841
      3.32859      5.03742     10.28796         0.000429     -0.000233     -0.000424
 -----------------------------------------------------------------------------------
    total drift:                                0.003737      0.001843      0.002437
```

Strain 5 is ε₅ = 1.5%.

```
point 1
DAV:   9    -0.140447868430E+04    0.45588E-06   -0.17612E-05  5544   0.336E-02
   1 F= -.14044787E+04 E0= -.14044787E+04  d E =-.244046E-13
  in kB      -0.49931    -0.58129    -0.28538    -0.05141    -0.02698    -4.35494
  largest force 140.8 meV/Å
point 2
DAV:  10    -0.140449726816E+04    0.15272E-06   -0.13427E-05  4376   0.145E-02
   1 F= -.14044973E+04 E0= -.14044973E+04  d E =-.536617E-83
  in kB      -0.31542    -0.46260    -0.23189    -0.03538    -0.02854    -1.00101
  largest force 14.9 meV/Å
point 3
DAV:   8    -0.140449735021E+04    0.87378E-06   -0.13709E-06  2648   0.106E-02
   1 F= -.14044974E+04 E0= -.14044974E+04  d E =-.328450E-78
  in kB      -0.43889    -0.49209    -0.42820    -0.00638    -0.03695    -1.15520
  largest force 4.9 meV/Å
point 4
DAV:   8    -0.140449735832E+04    0.28538E-06   -0.10217E-06  2560   0.777E-03
   1 F= -.14044974E+04 E0= -.14044974E+04  d E =-.949696E-77
  in kB      -0.43322    -0.49351    -0.43011    -0.00726    -0.03429    -1.15939
  largest force 4.3 meV/Å
point 5
DAV:  14    -0.140449721106E+04    0.10997E-06   -0.33918E-07  2560   0.343E-03
   1 F= -.14044972E+04 E0= -.14044972E+04  d E =-.376407E-76
  in kB      -0.41927    -0.49016    -0.41028    -0.00792    -0.03792    -1.15336
  largest force 5.1 meV/Å
point 6
DAV:  14    -0.140449736249E+04    0.18082E-06   -0.24524E-07  2512   0.363E-03
   1 F= -.14044974E+04 E0= -.14044974E+04  d E =-.410340E-76
  in kB      -0.41301    -0.48586    -0.39924    -0.01070    -0.03642    -1.13806
  largest force 2.7 meV/Å
point 7
DAV:  14    -0.140449736254E+04   -0.30559E-09   -0.58325E-09  2464   0.676E-04
   1 F= -.14044974E+04 E0= -.14044974E+04  d E =-.420742E-76
  in kB      -0.41390    -0.48689    -0.40032    -0.01077    -0.03657    -1.13767
  largest force 1.5 meV/Å
```

The last point's cell, positions and forces are:

```
  volume of cell :     1239.94
      direct lattice vectors                 reciprocal lattice vectors
     9.487178700 -0.007186200  0.059120200     0.105591854 -0.000284662 -0.029953095
     0.026737900  9.493652400  0.004033600     0.000166353  0.105338972 -0.013890876
     3.917211200  1.812526900 13.791884700    -0.000452678 -0.000029587  0.072638866

 POSITION                                       TOTAL-FORCE (eV/Angst)
 -----------------------------------------------------------------------------------
      1.93442      0.93162      5.39949         0.000594     -0.000253      0.001332
      9.55883      4.66587     12.32343        -0.000142      0.000258      0.000319
      1.02438      7.53778      1.49178        -0.000831      0.000082     -0.001013
      5.85509      2.78964     12.30420        -0.000139      0.000412     -0.000250
     11.61939     10.43037     12.61461         0.000102     -0.000126      0.000021
      2.90798      3.72922      8.17211         0.000039      0.000027     -0.000048
      2.92620      3.80156      1.22884         0.000012     -0.000081     -0.000216
      7.72419      8.52953      5.55882         0.000293      0.000083     -0.000163
      7.67417      8.51699     12.58571        -0.000088      0.000202      0.000079
      8.67328      1.85396      8.29114        -0.000094      0.000179     -0.000117
      8.66189      1.79066      1.38871         0.000043     -0.000082      0.000086
      3.82162      6.71645      5.54497         0.000033     -0.000123     -0.000034
      3.90179      6.49319     12.51952         0.000160     -0.000059     -0.000049
      4.84075      9.47841      8.30456        -0.000245      0.000252     -0.000100
      4.71898      9.50935      1.34747        -0.000108      0.000044      0.000385
      9.57085      4.63711      5.61879         0.000104     -0.000098      0.000188
     10.52493      7.55093      8.36249        -0.000127     -0.000068      0.000049
      5.67866      2.80513      5.58938        -0.000226     -0.000067      0.000104
      6.71705      5.63905      8.30096        -0.000129      0.000177     -0.000023
      6.74670      5.66355      1.31822         0.000081     -0.000073     -0.000115
      1.50413      4.23871      3.39053        -0.000220      0.000064     -0.000224
     10.05113      1.36677      3.53833        -0.000075      0.000259     -0.000199
     11.98233      2.34264     10.43845         0.000218     -0.000041      0.000175
      9.12714      3.27648     10.42585         0.000309     -0.000255     -0.000085
      7.16465      2.34308      3.47453        -0.000242      0.000014     -0.000599
      6.23203      8.99833      3.43813        -0.000379      0.000340     -0.000049
      8.19483      9.94284     10.45690        -0.000118     -0.000441      0.000136
      5.33955      1.40811     10.41142         0.000418      0.000125     -0.000292
      3.30796      0.47244      3.48605         0.000264     -0.000234     -0.000732
      2.40902      7.11619      3.40048         0.000624      0.000001      0.001065
      4.37097      7.98521     10.41057        -0.000117     -0.000270      0.000315
     11.03644      8.98379     10.50412        -0.000121      0.000160     -0.000022
      9.12924      8.01636      3.44186        -0.000356      0.000435     -0.000208
      8.16643      5.17408      3.46298        -0.000289     -0.000048      0.000430
     10.04690      6.08384     10.45601         0.000206     -0.000164     -0.000047
      7.21907      7.05812     10.45812         0.000102     -0.000450      0.000055
      5.27760      6.15543      3.43058        -0.000322      0.000189     -0.000151
      4.30130      3.30730      3.41617         0.000223     -0.000147      0.000017
      6.27134      4.19742     10.41893         0.000436     -0.000211     -0.000043
      3.40276      5.11922     10.35088         0.000109     -0.000011      0.000023
 -----------------------------------------------------------------------------------
    total drift:                               -0.000383      0.001383     -0.000005
```

Strain 5 reversed is ε₅ = −1.5%.

```
point 1
DAV:   9    -0.140447812723E+04   -0.15550E-06   -0.12811E-05  5128   0.284E-02
   1 F= -.14044781E+04 E0= -.14044781E+04  d E =-.166517E-12
  in kB      -0.54168    -0.59990    -0.32565    -0.05572     0.00493     4.40557
  largest force 142.3 meV/Å
point 2
DAV:  10    -0.140449657029E+04    0.10146E-05   -0.18451E-05  4928   0.145E-02
   1 F= -.14044966E+04 E0= -.14044966E+04  d E =-.120920E-88
  in kB      -0.34955    -0.42217    -0.19065    -0.07158     0.01387     1.04018
  largest force 15.4 meV/Å
point 3
DAV:   8    -0.140449666405E+04    0.46872E-06   -0.15914E-06  2848   0.840E-03
   1 F= -.14044967E+04 E0= -.14044967E+04  d E =-.175209E-84
  in kB      -0.45469    -0.43898    -0.37349    -0.03434     0.01565     1.21092
  largest force 4.9 meV/Å
point 4
DAV:   7    -0.140449667167E+04   -0.10065E-05   -0.13290E-05  4656   0.150E-02
   1 F= -.14044967E+04 E0= -.14044967E+04  d E =-.274833E-83
  in kB      -0.46695    -0.44851    -0.39040    -0.03377     0.01486     1.21550
  largest force 3.5 meV/Å
point 5
DAV:  14    -0.140449668088E+04   -0.46755E-07   -0.30356E-07  2512   0.540E-03
   1 F= -.14044967E+04 E0= -.14044967E+04  d E =-.164186E-82
  in kB      -0.44509    -0.42826    -0.35547    -0.03530     0.01947     1.20197
  largest force 3.7 meV/Å
point 6
DAV:  14    -0.140449667587E+04   -0.66197E-07   -0.22689E-07  2464   0.340E-03
   1 F= -.14044967E+04 E0= -.14044967E+04  d E =-.249909E-82
  in kB      -0.44059    -0.44078    -0.34989    -0.04114     0.01840     1.18527
  largest force 4.1 meV/Å
point 7
DAV:  14    -0.140449668439E+04   -0.51004E-07   -0.34908E-07  2464   0.394E-03
   1 F= -.14044967E+04 E0= -.14044967E+04  d E =-.251812E-82
  in kB      -0.45292    -0.44433    -0.37025    -0.03679     0.01605     1.19793
  largest force 5.5 meV/Å
point 8
DAV:  14    -0.140449668468E+04   -0.25291E-07   -0.27327E-07  2464   0.312E-03
   1 F= -.14044967E+04 E0= -.14044967E+04  d E =-.240192E-82
  in kB      -0.45468    -0.44346    -0.37169    -0.03538     0.01540     1.20361
  largest force 5.7 meV/Å
point 9
DAV:  14    -0.140449668448E+04    0.11358E-06   -0.44672E-07  2464   0.721E-03
   1 F= -.14044967E+04 E0= -.14044967E+04  d E =-.235220E-82
  in kB      -0.44575    -0.43703    -0.36362    -0.03759     0.01533     1.19924
  largest force 5.3 meV/Å
point 10
DAV:  14    -0.140449668464E+04   -0.14697E-08   -0.14154E-08  2464   0.788E-04
   1 F= -.14044967E+04 E0= -.14044967E+04  d E =-.237651E-82
  in kB      -0.45306    -0.44328    -0.37037    -0.03726     0.01513     1.19989
  largest force 1.4 meV/Å
```

The last point's cell, positions and forces are:

```
  volume of cell :     1239.94
      direct lattice vectors                 reciprocal lattice vectors
     9.487359300 -0.007186200 -0.083188800     0.105154411 -0.000284663 -0.028372498
     0.026680500  9.493652400  0.003633000    -0.000042003  0.105338972 -0.013889943
     3.710762000  1.812526900 13.734674900     0.000636915 -0.000029588  0.072640248

 POSITION                                       TOTAL-FORCE (eV/Angst)
 -----------------------------------------------------------------------------------
      1.90322      0.91204      5.36244        -0.000895      0.000222      0.000366
      9.39600      4.68110     12.18988         0.000683     -0.000315      0.000274
      0.94443      7.55939      1.47043        -0.001331      0.000364     -0.000241
      5.69318      2.81103     12.21194         0.000594     -0.000472     -0.000085
     11.43564     10.44444     12.44432        -0.000149      0.000291      0.000134
      2.80810      3.70110      8.13164        -0.000080      0.000224     -0.000048
      2.85390      3.82752      1.19836        -0.000044      0.000097     -0.000230
      7.68109      8.51765      5.43504        -0.000275     -0.000097     -0.000127
      7.48265      8.52482     12.46734         0.000143      0.000065      0.000023
      8.55677      1.83752      8.17269        -0.000074     -0.000041      0.000045
      8.56933      1.82699      1.27119        -0.000140      0.000002     -0.000302
      3.78322      6.69498      5.47628         0.000047      0.000198      0.000014
      3.69899      6.51616     12.46637         0.000012     -0.000070      0.000042
      4.71624      9.45557      8.23490         0.000179     -0.000162     -0.000188
      4.64071      9.52989      1.26309         0.000167     -0.000055     -0.000182
      9.52430      4.61708      5.47976         0.000034      0.000142      0.000146
     10.40643      7.52350      8.20542         0.000040     -0.000013      0.000011
      5.63020      2.78219      5.52360         0.000094     -0.000229     -0.000018
      6.60198      5.62133      8.19016         0.000058      0.000052     -0.000011
      6.68261      5.68694      1.20993         0.000044     -0.000001     -0.000116
      1.44383      4.24207      3.37629        -0.000631      0.000134      0.000193
      9.99497      1.36942      3.38646         0.000557     -0.000155     -0.000524
     11.84124      2.33812     10.26419         0.000281     -0.000384      0.000116
      8.98771      3.27587     10.29934        -0.000073      0.000062      0.000344
      7.09474      2.35035      3.38255        -0.000222      0.000548      0.000062
      6.16920      9.00308      3.33579        -0.000046     -0.000073     -0.000326
      8.04576      9.93726     10.33810         0.000235     -0.000125      0.000456
      5.19435      1.40871     10.33059         0.000125      0.000011      0.000061
      3.25421      0.47200      3.42553         0.000169     -0.000242     -0.001128
      2.34807      7.11921      3.35642         0.000198     -0.000079      0.000583
      4.21729      7.97907     10.34633         0.000497     -0.000414     -0.000327
     10.88483      8.97849     10.33983         0.000662     -0.000205     -0.000125
      9.06820      8.02165      3.29954         0.000411     -0.000122      0.000318
      8.10676      5.17792      3.34359        -0.000467      0.000080      0.000582
      9.90018      6.08004     10.30992         0.000198      0.000031     -0.000118
      7.06735      7.05111     10.34584        -0.000053     -0.000015     -0.000076
      5.22613      6.15609      3.34240        -0.000201      0.000264      0.000687
      4.24590      3.30920      3.36344        -0.000452      0.000510      0.000173
      6.13003      4.20081     10.31891        -0.000036      0.000012     -0.000252
      3.25906      5.11504     10.30301        -0.000257     -0.000040     -0.000205
 -----------------------------------------------------------------------------------
    total drift:                                0.005468     -0.000526      0.000889
```

Strain 6 is ε₆ = 1.5%.

```
point 1
DAV:   9    -0.140449534720E+04   -0.83778E-06   -0.48302E-06  3336   0.229E-02
   1 F= -.14044953E+04 E0= -.14044953E+04  d E =-.783243E-27
  in kB      -0.25145    -1.07535    -0.69671    -1.47234    -0.01822     0.02905
  largest force 55.5 meV/Å
point 2
DAV:   8    -0.140449790159E+04    0.14313E-05   -0.71683E-06  3376   0.186E-02
   1 F= -.14044979E+04 E0= -.14044979E+04  d E =-.247685E-19
  in kB      -0.68488    -0.39665    -0.60404    -1.00934    -0.00303     0.04624
  largest force 17.7 meV/Å
point 3
DAV:  12    -0.140449321216E+04    0.17256E-05   -0.12375E-05  5088   0.162E-02
   1 F= -.14044932E+04 E0= -.14044932E+04  d E =-.254241E-11
  in kB      -1.03649     0.20772    -0.56819    -0.58952     0.00116     0.07021
  largest force 51.0 meV/Å
point 4
DAV:  10    -0.140449758784E+04   -0.52403E-06   -0.70549E-06  3344   0.164E-02
   1 F= -.14044976E+04 E0= -.14044976E+04  d E =-.106280E-87
  in kB      -0.70068    -0.26422    -0.56804    -0.94663    -0.01118     0.05446
  largest force 15.7 meV/Å
point 5
DAV:  14    -0.140449786277E+04   -0.32436E-07   -0.48612E-07  2560   0.376E-03
   1 F= -.14044979E+04 E0= -.14044979E+04  d E =-.874226E-78
  in kB      -0.58528    -0.26969    -0.49044    -0.99921    -0.00690     0.04996
  largest force 7.6 meV/Å
point 6
DAV:  14    -0.140449787671E+04   -0.13286E-07   -0.16609E-07  2488   0.257E-03
   1 F= -.14044979E+04 E0= -.14044979E+04  d E =-.965551E-77
  in kB      -0.58218    -0.26788    -0.49008    -1.00496    -0.00163     0.04748
  largest force 5.3 meV/Å
point 7
DAV:  14    -0.140449788662E+04   -0.61700E-07   -0.22391E-07  2464   0.359E-03
   1 F= -.14044979E+04 E0= -.14044979E+04  d E =-.125685E-76
  in kB      -0.57763    -0.27198    -0.48892    -1.01114    -0.01600     0.04744
  largest force 4.6 meV/Å
point 8
DAV:  14    -0.140449790255E+04   -0.86642E-07   -0.70885E-07  2464   0.507E-03
   1 F= -.14044979E+04 E0= -.14044979E+04  d E =-.111100E-76
  in kB      -0.54828    -0.25773    -0.46717    -1.01478    -0.01674     0.04648
  largest force 8.7 meV/Å
point 9
DAV:  14    -0.140449789159E+04   -0.48909E-07   -0.15457E-07  2464   0.227E-03
   1 F= -.14044979E+04 E0= -.14044979E+04  d E =-.122352E-76
  in kB      -0.56283    -0.28489    -0.48593    -1.01875    -0.01646     0.04539
  largest force 3.8 meV/Å
point 10
DAV:  14    -0.140449789164E+04   -0.94587E-09   -0.63286E-09  2464   0.658E-04
   1 F= -.14044979E+04 E0= -.14044979E+04  d E =-.122712E-76
  in kB      -0.56202    -0.28372    -0.48471    -1.01860    -0.01629     0.04534
  largest force 3.8 meV/Å
```

The last point's cell, positions and forces are:

```
  volume of cell :     1239.94
      direct lattice vectors                 reciprocal lattice vectors
     9.487215100  0.063968300 -0.012034300     0.105375268 -0.001074977 -0.029161156
     0.097911600  9.493852700  0.003833300    -0.000727912  0.105344431 -0.013889628
     3.827580600  1.841131800 13.763279800     0.000092340 -0.000030280  0.072635471

 POSITION                                       TOTAL-FORCE (eV/Angst)
 -----------------------------------------------------------------------------------
      1.92877      0.94266      5.37855        -0.001217     -0.003071      0.000107
      9.51132      4.73758     12.26028        -0.000848     -0.002294      0.001423
      1.03918      7.56153      1.48061         0.000176     -0.001785      0.000301
      5.79276      2.84273     12.25631         0.001640      0.000213      0.000794
     11.60581     10.52446     12.52708         0.000388      0.000004     -0.001042
      2.88389      3.73355      8.15253         0.000221      0.000007     -0.000100
      2.92021      3.84309      1.21053        -0.000120      0.000053     -0.000397
      7.76237      8.58046      5.50621         0.000429      0.000905      0.000453
      7.63805      8.57723     12.51896         0.000176      0.000123     -0.000712
      8.63333      1.90958      8.23549        -0.000461      0.000135      0.000323
      8.63187      1.87287      1.31829         0.000451      0.001109     -0.000776
      3.85047      6.73782      5.51729         0.000090      0.000437      0.000073
      3.85150      6.52722     12.48620        -0.000689     -0.000083     -0.000500
      4.84939      9.50239      8.27646         0.000013      0.000277      0.000768
      4.75586      9.55523      1.29698         0.000260      0.001008     -0.000321
      9.58130      4.70001      5.55141         0.000420      0.000636      0.000349
     10.51962      7.60848      8.29873        -0.000256      0.000319      0.000468
      5.68261      2.83947      5.55842         0.000055      0.000203      0.000479
      6.70052      5.67553      8.24895        -0.000077      0.000226      0.000397
      6.75260      5.72685      1.25817         0.000477      0.000739     -0.000669
      1.50485      4.25506      3.38227        -0.000422      0.000795     -0.000327
     10.03127      1.44554      3.45878         0.000463      0.000313      0.001292
     11.92945      2.43082     10.35262         0.000157     -0.000090      0.000407
      9.08211      3.33946     10.36654        -0.000124      0.000752     -0.000964
      7.15261      2.40314      3.42403        -0.001482     -0.001511      0.001340
      6.27114      9.05127      3.38653        -0.001134     -0.001622     -0.000322
      8.19602     10.00272     10.39818        -0.000123     -0.000385     -0.000056
      5.27875      1.45234     10.36881         0.000023     -0.001496     -0.000638
      3.29199      0.50013      3.45284        -0.000302     -0.000145      0.000654
      2.43320      7.14072      3.37942        -0.000459      0.000337     -0.000426
      4.35151      8.00715     10.37466         0.000689      0.001244      0.000818
     11.02868      9.06400     10.42529         0.000281     -0.000026     -0.000480
      9.15156      8.09156      3.37138         0.001030     -0.000572     -0.000434
      8.17066      5.24170      3.40325         0.000276     -0.000981      0.000255
     10.01564      6.14410     10.38800         0.001185      0.003032     -0.001999
      7.19316      7.10136     10.40323         0.000534      0.000799     -0.000549
      5.29774      6.20037      3.38818        -0.000706     -0.001656     -0.000182
      4.30481      3.34369      3.38730        -0.001293     -0.000189      0.000143
      6.23186      4.24137     10.36866         0.000257      0.000508     -0.000583
      3.36888      5.13311     10.32706         0.000020      0.001732      0.000633
 -----------------------------------------------------------------------------------
    total drift:                                0.004479      0.000580      0.003181
```

Strain 6 reversed is ε₆ = −1.5%.

```
point 1
DAV:   9    -0.140449542311E+04   -0.80123E-07   -0.60692E-06  3512   0.263E-02
   1 F= -.14044954E+04 E0= -.14044954E+04  d E =-.682401E-14
  in kB      -1.13570    -0.28280    -0.69865     1.47604    -0.00347     0.02255
  largest force 54.4 meV/Å
point 2
DAV:  11    -0.140449804578E+04   -0.89740E-06   -0.84721E-06  3416   0.123E-02
   1 F= -.14044980E+04 E0= -.14044980E+04  d E =-.291828E-88
  in kB      -0.29633    -0.54387    -0.43100     1.02289    -0.01138     0.01522
  largest force 6.2 meV/Å
point 3
DAV:   8    -0.140449796708E+04    0.18595E-05   -0.11388E-05  4624   0.278E-02
   1 F= -.14044980E+04 E0= -.14044980E+04  d E =-.600883E-80
  in kB      -0.26450    -0.60287    -0.44903     0.98452    -0.01067     0.01762
  largest force 14.3 meV/Å
point 4
DAV:   8    -0.140449806258E+04    0.49503E-06   -0.49269E-06  3224   0.187E-02
   1 F= -.14044981E+04 E0= -.14044981E+04  d E =-.154979E-79
  in kB      -0.28366    -0.56930    -0.44147     1.00870    -0.00806     0.01309
  largest force 10.0 meV/Å
point 5
DAV:  14    -0.140449805293E+04   -0.20693E-07   -0.18662E-07  2552   0.264E-03
   1 F= -.14044981E+04 E0= -.14044981E+04  d E =-.312050E-79
  in kB      -0.31470    -0.56372    -0.45188     1.02881    -0.01505     0.02401
  largest force 5.1 meV/Å
point 6
DAV:  14    -0.140449806545E+04   -0.25015E-07   -0.14100E-07  2488   0.261E-03
   1 F= -.14044981E+04 E0= -.14044981E+04  d E =-.324308E-79
  in kB      -0.31110    -0.57371    -0.45516     1.02169    -0.01107     0.02268
  largest force 3.0 meV/Å
point 7
DAV:  14    -0.140449806307E+04   -0.29540E-07   -0.17246E-07  2488   0.251E-03
   1 F= -.14044981E+04 E0= -.14044981E+04  d E =-.320073E-79
  in kB      -0.30174    -0.57550    -0.44897     1.01591    -0.01328     0.01782
  largest force 2.0 meV/Å
point 8
DAV:  14    -0.140449806312E+04    0.55297E-09   -0.58450E-09  2464   0.642E-04
   1 F= -.14044981E+04 E0= -.14044981E+04  d E =-.321915E-79
  in kB      -0.30058    -0.57448    -0.44791     1.01587    -0.01329     0.01788
  largest force 1.7 meV/Å
```

The last point's cell, positions and forces are:

```
  volume of cell :     1239.94
      direct lattice vectors                 reciprocal lattice vectors
     9.487322900 -0.078340700 -0.012034300     0.105370997  0.000505620 -0.029161156
    -0.044493200  9.493452100  0.003833300     0.000852261  0.105345364 -0.013889628
     3.800392600  1.783922000 13.763279800     0.000091897 -0.000028898  0.072635471

 POSITION                                       TOTAL-FORCE (eV/Angst)
 -----------------------------------------------------------------------------------
      1.91181      0.90480      5.38313        -0.000642      0.001033      0.000528
      9.44311      4.60755     12.25423         0.000666     -0.000232     -0.000195
      0.93151      7.53854      1.48169         0.000096      0.000648      0.000382
      5.75404      2.75655     12.25929         0.000764     -0.000508     -0.000137
     11.45017     10.34883     12.53220         0.000036     -0.000071     -0.000290
      2.83132      3.69394      8.14942         0.000033      0.000002      0.000293
      2.85863      3.78822      1.21661        -0.000150      0.000035      0.000024
      7.64206      8.46870      5.48641         0.000124     -0.000260      0.000450
      7.51893      8.46211     12.53376         0.000155      0.000250     -0.000474
      8.59722      1.78028      8.22823        -0.000063      0.000037      0.000137
      8.59865      1.74489      1.34226        -0.000017     -0.000008     -0.000354
      3.75342      6.67490      5.50670        -0.000085     -0.000086      0.000247
      3.74827      6.47922     12.49919        -0.000285     -0.000002     -0.000115
      4.70896      9.42894      8.26262        -0.000028      0.000123      0.000653
      4.60354      9.48489      1.31094         0.000125      0.000090     -0.000476
      9.51324      4.55449      5.54866        -0.000028      0.000260     -0.000058
     10.41116      7.46349      8.27001        -0.000107      0.000012      0.000390
      5.62560      2.75074      5.55475         0.000158     -0.000089      0.000238
      6.61814      5.58301      8.24090        -0.000251     -0.000051      0.000613
      6.67605      5.62543      1.27175        -0.000002      0.000023     -0.000592
      1.44279      4.22781      3.38568        -0.000487     -0.000034     -0.000777
     10.01688      1.29285      3.46549        -0.000125     -0.000728     -0.000811
     11.89497      2.24700     10.34897        -0.000129      0.000580      0.000560
      9.03252      3.21014     10.35985         0.000108     -0.000140      0.000356
      7.10514      2.29547      3.43175         0.000521     -0.000712     -0.000396
      6.12842      8.95569      3.38754         0.000438     -0.000394     -0.000571
      8.04563      9.87591     10.39739         0.000043      0.000583      0.000128
      5.25636      1.36312     10.37176        -0.000257      0.000463      0.000630
      3.27129      0.44627      3.45717         0.001106     -0.000088     -0.000797
      2.32482      7.09614      3.37873         0.000253      0.000739      0.000420
      4.23621      7.95167     10.37952        -0.000083      0.000181      0.000752
     10.89353      8.89665     10.41868         0.000257      0.000481      0.000419
      9.04840      7.94901      3.37102        -0.001551     -0.000211     -0.000545
      8.10233      5.11431      3.40545        -0.001196     -0.000320     -0.000824
      9.93087      6.01555     10.37764        -0.000360     -0.001282      0.000411
      7.09273      7.00356     10.40163        -0.000448     -0.000189      0.000192
      5.20593      6.11585      3.38679        -0.000322      0.000212     -0.000470
      4.24151      3.27672      3.39266         0.001154     -0.000230     -0.001061
      6.16921      4.15457     10.36796         0.000190      0.000463      0.000948
      3.29206      5.09729     10.32606         0.000388     -0.000584      0.000173
 -----------------------------------------------------------------------------------
    total drift:                                0.005664      0.000070      0.001207
```

### From the stresses to their changes

With a finite basis, VASP's normal stresses carry an offset, which its energies don't, and which falls as one over the volume. It can be read from any strain that changes the volume, provided that both its cells settled and stayed in the same state. Between the two signs, Simpson's rule gives the work per volume as (σ₊ + 4σ₀ + σ₋)·ε/3, and the excess of that over the rise in energy per volume, divided by the change in relative volume, is the offset.

| strain | work (MPa) | rise in energy (MPa) | change in relative volume | offset (GPa) |
| --- | --- | --- | --- | --- |
| 1 | 0.87 | -0.25 | 0.020 | 0.056 |
| 2 | 0.84 | -0.27 | 0.020 | 0.056 |
| 3 | 0.84 | -0.21 | 0.020 | 0.053 |

Their median, 0.056 GPa, times the unstrained volume over the cell's own, is taken off every normal stress from here on. The values span 0.004 GPa. That leaves the unstrained cell with a stress of -0.005 -0.007 -0.008 0.001 -0.003 0.000 GPa.

Strain 1. Less the offset, the relaxed stress is 0.233 0.118 0.107 0.002 -0.003 0.011 GPa, and the opposite strain's -0.285 -0.142 -0.132 0.000 -0.002 -0.005. Half their difference is 0.259 0.130 0.120 0.001 -0.001 0.008 GPa. From the first points, with the atoms clamped, it is 0.479 0.244 0.513 0.000 0.000 -0.029 GPa. The atoms relaxed away from where the strain put them. Taking half the difference between the two signs, the root mean square and the largest shift of each element are, in mÅ: Au 5.5 and 12.4; Cl 9.2 and 10.3; I 9.9 and 19.0.

Strain 2. Less the offset, the relaxed stress is 0.117 0.229 0.107 0.001 -0.002 -0.012 GPa, and the opposite strain's -0.141 -0.284 -0.136 0.001 -0.005 0.006. Half their difference is 0.129 0.257 0.122 0.000 0.001 -0.009 GPa. From the first points, with the atoms clamped, it is 0.259 0.490 0.531 -0.001 0.001 0.028 GPa. The atoms relaxed away from where the strain put them. Taking half the difference between the two signs, the root mean square and the largest shift of each element are, in mÅ: Au 7.4 and 15.8; Cl 13.4 and 16.0; I 10.5 and 22.6.

Strain 3. Less the offset, the relaxed stress is 0.101 0.104 0.186 0.002 -0.002 0.001 GPa, and the opposite strain's -0.133 -0.137 -0.235 -0.001 -0.005 -0.001. Half their difference is 0.117 0.121 0.210 0.001 0.001 0.001 GPa. From the first points, with the atoms clamped, it is 0.522 0.524 1.209 0.000 0.000 0.001 GPa. The atoms relaxed away from where the strain put them. Taking half the difference between the two signs, the root mean square and the largest shift of each element are, in mÅ: Au 8.1 and 12.4; Cl 29.4 and 31.4; I 18.5 and 25.8.

Strain 4. Less the offset, the relaxed stress is -0.006 -0.013 -0.014 0.126 -0.001 -0.002 GPa, and the opposite strain's -0.011 -0.012 -0.018 -0.126 -0.006 -0.002. Half their difference is 0.002 -0.001 0.002 0.126 0.003 0.000 GPa. From the first points, with the atoms clamped, it is -0.010 -0.011 -0.010 0.441 0.002 0.001 GPa. The atoms relaxed away from where the strain put them. Taking half the difference between the two signs, the root mean square and the largest shift of each element are, in mÅ: Au 4.6 and 6.8; Cl 22.5 and 32.6; I 21.0 and 33.0.

Strain 5. Less the offset, the relaxed stress is -0.014 -0.007 -0.016 0.004 0.114 0.001 GPa, and the opposite strain's -0.010 -0.011 -0.019 -0.002 -0.120 0.004. Half their difference is -0.002 0.002 0.001 0.003 0.117 -0.001 GPa. From the first points, with the atoms clamped, it is -0.002 -0.001 -0.002 0.002 0.438 0.000 GPa. The atoms relaxed away from where the strain put them. Taking half the difference between the two signs, the root mean square and the largest shift of each element are, in mÅ: Au 6.5 and 12.4; Cl 23.0 and 31.0; I 21.7 and 41.0.

Strain 6. Less the offset, the relaxed stress is 0.001 -0.027 -0.007 0.002 -0.005 0.102 GPa, and the opposite strain's -0.026 0.002 -0.011 0.001 -0.002 -0.102. Half their difference is 0.013 -0.015 0.002 0.000 -0.001 0.102 GPa. From the first points, with the atoms clamped, it is -0.044 0.040 0.000 0.001 0.000 0.147 GPa. The atoms relaxed away from where the strain put them. Taking half the difference between the two signs, the root mean square and the largest shift of each element are, in mÅ: Au 5.9 and 12.2; Cl 5.1 and 6.9; I 8.2 and 15.7.

### Checks

The energies give a second estimate of each strain's stiffness, ε·Cε/|ε|², which owes nothing to the stresses. It can be much noisier, since the number of plane waves changes in steps with the cell, and so is only a check against gross errors. The sag is the work done on a cell, by the trapezoid rule, less its rise in energy, as a mean over the two signs. It is near zero if the response is linear, and large if the atoms or electrons fell into another state.

| strain | stiffness from the stresses (GPa) | from the energies (GPa) | mean sag (meV/atom) | largest shift of an atom (mÅ) | largest stress that the fit misses (GPa) |
| --- | --- | --- | --- | --- | --- |
| 1 | 25.9 | 25.6 | 0.003 | 19.1 | 0.001 |
| 2 | 25.7 | 25.3 | 0.004 | 22.7 | 0.001 |
| 3 | 21.0 | 20.9 | 0.001 | 31.7 | 0.001 |
| 4 | 8.4 | 8.5 | -0.003 | 34.4 | 0.000 |
| 5 | 7.8 | 8.0 | -0.004 | 42.0 | 0.000 |
| 6 | 6.8 | 6.9 | -0.002 | 16.9 | 0.000 |

To test the k-mesh, strain 1's relaxed cells were calculated again on a 3×3×2 mesh, without relaxing further. Less the offset, the stress came out, in GPa, as:

```
strain 1          0.2791 0.1639 0.1106 0.0022 -0.0038 0.0109
strain 1 reversed -0.2308 -0.0893 -0.1283 -0.0004 -0.0024 -0.0047
```

Divided by the strain's smallest component, 1%, the change in half their difference moves a constant by at most 0.42 GPa.

To test the strain's size, strain 6 was repeated at half of it.

For ε₆ = 0.75%, the points were:

```
point 1
DAV:   9    -0.140450184825E+04    0.36664E-06   -0.69734E-06  3848   0.271E-02
   1 F= -.14045018E+04 E0= -.14045018E+04  d E =-.159741E-91
  in kB      -0.49600    -0.90217    -0.70972    -0.73738    -0.01491     0.02624
  largest force 28.0 meV/Å
point 2
DAV:   8    -0.140450247567E+04   -0.50530E-06   -0.16751E-06  2768   0.854E-03
   1 F= -.14045025E+04 E0= -.14045025E+04  d E =-.159687E-86
  in kB      -0.62750    -0.48258    -0.57643    -0.50690    -0.00787     0.04101
  largest force 13.8 meV/Å
point 3
DAV:  13    -0.140449298919E+04   -0.30060E-06   -0.45130E-06  3096   0.134E-02
   1 F= -.14044930E+04 E0= -.14044930E+04  d E =-.115897E-77
  in kB      -1.30873     0.40047    -0.58945     0.16868     0.00694     0.09601
  largest force 86.9 meV/Å
point 4
DAV:  11    -0.140450216744E+04    0.99831E-06   -0.38676E-06  3072   0.144E-02
   1 F= -.14045022E+04 E0= -.14045022E+04  d E =-.285533E-79
  in kB      -0.74591    -0.41132    -0.61330    -0.42636    -0.01125     0.05211
  largest force 10.0 meV/Å
point 5
DAV:  14    -0.140450244347E+04    0.21746E-06   -0.24913E-07  2560   0.502E-03
   1 F= -.14045024E+04 E0= -.14045024E+04  d E =-.287150E-77
  in kB      -0.56939    -0.39770    -0.49597    -0.49617    -0.00916     0.04425
  largest force 5.0 meV/Å
point 6
DAV:  14    -0.140450245070E+04   -0.14086E-07   -0.18323E-07  2464   0.286E-03
   1 F= -.14045025E+04 E0= -.14045025E+04  d E =-.232471E-77
  in kB      -0.56945    -0.39256    -0.49094    -0.49682    -0.00814     0.04436
  largest force 3.3 meV/Å
point 7
DAV:  14    -0.140450246254E+04   -0.38912E-07   -0.39960E-07  2464   0.355E-03
   1 F= -.14045025E+04 E0= -.14045025E+04  d E =-.252821E-77
  in kB      -0.55885    -0.39583    -0.48625    -0.50296    -0.01472     0.04289
  largest force 5.9 meV/Å
point 8
DAV:  14    -0.140450246533E+04   -0.62370E-07   -0.21605E-07  2464   0.286E-03
   1 F= -.14045025E+04 E0= -.14045025E+04  d E =-.270054E-77
  in kB      -0.55505    -0.40539    -0.49082    -0.50792    -0.01453     0.04348
  largest force 2.3 meV/Å
point 9
DAV:  14    -0.140450246536E+04   -0.11642E-08   -0.64775E-09  2464   0.715E-04
   1 F= -.14045025E+04 E0= -.14045025E+04  d E =-.270679E-77
  in kB      -0.55360    -0.40366    -0.48929    -0.50780    -0.01459     0.04341
  largest force 1.7 meV/Å
```

For ε₆ = −0.75%, the points were:

```
point 1
DAV:   9    -0.140450187823E+04    0.52633E-06   -0.10900E-05  4472   0.299E-02
   1 F= -.14045019E+04 E0= -.14045019E+04  d E =-.562986E-12
  in kB      -0.91301    -0.47982    -0.68391     0.73812    -0.00682     0.02549
  largest force 27.7 meV/Å
point 2
DAV:   8    -0.140450254867E+04   -0.54369E-06   -0.23813E-06  3024   0.957E-03
   1 F= -.14045025E+04 E0= -.14045025E+04  d E =-.914597E-84
  in kB      -0.47003    -0.61514    -0.53504     0.50071    -0.00987     0.02636
  largest force 12.2 meV/Å
point 3
DAV:  12    -0.140449765314E+04    0.76450E-06   -0.69380E-06  4464   0.102E-02
   1 F= -.14044977E+04 E0= -.14044977E+04  d E =-.793209E-80
  in kB       0.08540    -1.11974    -0.54731     0.05417    -0.01755     0.03712
  largest force 52.9 meV/Å
point 4
DAV:  11    -0.140450234606E+04    0.13308E-05   -0.42708E-06  2960   0.182E-02
   1 F= -.14045023E+04 E0= -.14045023E+04  d E =-.512747E-79
  in kB      -0.39418    -0.66861    -0.52214     0.44556    -0.00841     0.02759
  largest force 13.5 meV/Å
point 5
DAV:  14    -0.140450252836E+04    0.12128E-06   -0.24371E-07  2536   0.398E-03
   1 F= -.14045025E+04 E0= -.14045025E+04  d E =-.571185E-79
  in kB      -0.41312    -0.57359    -0.48006     0.49399    -0.01315     0.02693
  largest force 4.2 meV/Å
point 6
DAV:  14    -0.140450252483E+04    0.96334E-08   -0.13303E-07  2464   0.219E-03
   1 F= -.14045025E+04 E0= -.14045025E+04  d E =-.732880E-79
  in kB      -0.41102    -0.56903    -0.47391     0.49717    -0.01002     0.02898
  largest force 2.9 meV/Å
point 7
DAV:  14    -0.140450252481E+04   -0.25029E-08   -0.69315E-09  2464   0.548E-04
   1 F= -.14045025E+04 E0= -.14045025E+04  d E =-.740996E-79
  in kB      -0.40881    -0.56642    -0.47144     0.49734    -0.00994     0.02899
  largest force 2.5 meV/Å
```

Less the offset, the relaxed stress is 0.000 -0.015 -0.007 0.001 -0.004 0.051 GPa, and the opposite strain's -0.015 0.001 -0.009 0.001 -0.003 -0.050. Half their difference is 0.007 -0.008 0.001 0.000 -0.001 0.050 GPa. Doubled, that is 0.014 -0.016 0.002 0.000 -0.001 0.101 GPa, against the whole strain's 0.013 -0.015 0.002 0.000 -0.001 0.102. The difference has a part of 0.0001 GPa that is common to the three normal stresses, and at most 0.0016 GPa besides. The first is read as noise in the pressure, which any strain would have, and over a normal strain of 1% it is 0.01 GPa in a constant. The second holds noise as well as any curvature, and over the whole strain's smallest component, 1.5%, it is 0.11 GPa.

### The tensor

A least-squares fit of a tensor with the crystal's symmetry to all these stresses has 15 to spare. It leaves at most 0.12 GPa unexplained in a constant, and a standard deviation of 0.06 GPa. With the atoms relaxed it is, in GPa:

```
    25.9     13.0     11.8      0.2     -0.1      0.9
    13.0     25.7     12.1      0.0      0.1     -0.9
    11.8     12.1     21.0      0.1      0.1      0.1
     0.2      0.0      0.1      8.4      0.2      0.0
    -0.1      0.1      0.1      0.2      7.8     -0.1
     0.9     -0.9      0.1      0.0     -0.1      6.8
```

With the atoms clamped it is:

```
    47.9     25.2     51.7     -0.5     -0.1     -2.9
    25.2     49.0     52.8     -0.5      0.0      2.7
    51.7     52.8    120.9     -0.5     -0.1      0.0
    -0.5     -0.5     -0.5     29.4      0.1      0.1
    -0.1      0.0     -0.1      0.1     29.2      0.0
    -2.9      2.7      0.0      0.1      0.0      9.8
```

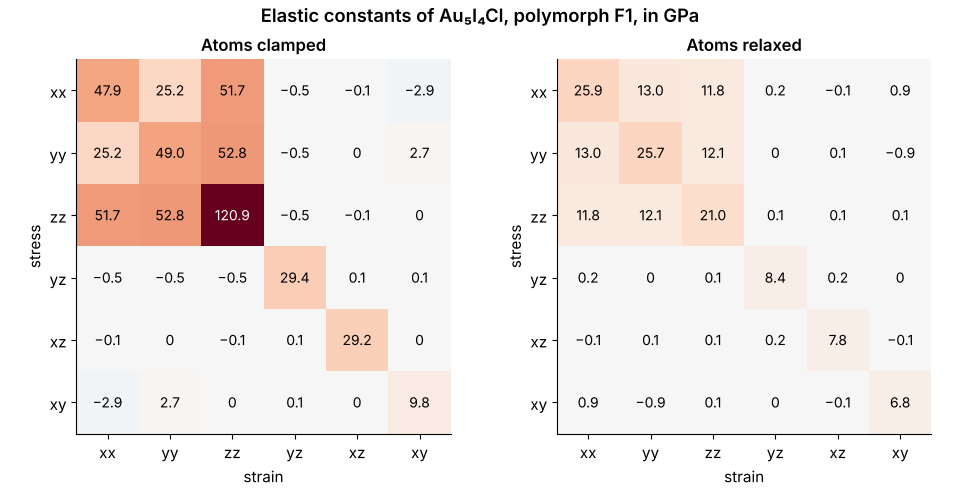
The elastic constants of polymorph F1 in GPa, with the atoms carried along by the strain (left) and after they relax (right). The atoms' own relaxation lowers the six diagonal constants by 31 to 83%.

The error bar of a constant is taken as the root of the summed squares of the fit's scatter, the change with the mesh and the change with the size of the strain, which is √(0.06² + 0.42² + 0.11²) = 0.43 GPa. A constant with an index of 1, 2 or 3 also has the noise in the pressure, which makes √(0.43² + 0.01²) = 0.43 GPa. It covers those alone, as far as the runs here test them. It leaves out the cutoff, the Fourier grids, the limit on forces, the stress left in the unstrained cell, the functional's error and the effect of temperature.

A crystal is mechanically stable if every strain costs energy, which needs all six eigenvalues to be positive in Kelvin's form, where each shear's row and column is multiplied by √2. They are 10.7, 11.5, 14.9, 15.7, 16.9 and 49.0 GPa. It is mechanically stable, since the tensor's least eigenvalue is 10.7 GPa, for a strain in the proportions ε₁ = −0.16, ε₂ = −0.7, ε₃ = 1, ε₆ = −0.45. This tests uniform strains only. The atoms relax within each strained cell's own size and symmetry, so an unstable vibration need not show.

### A polycrystal's moduli

The compliance is the tensor's inverse. In 1/TPa it is:

```
   58.71   -19.85   -21.55    -0.81     1.42    -9.75
  -19.85    60.56   -23.74     0.97    -0.95    11.32
  -21.55   -23.74    73.32    -0.83    -0.93    -1.91
   -0.81     0.97    -0.83   119.33    -2.75     0.07
    1.42    -0.95    -0.93    -2.75   128.47     1.41
   -9.75    11.32    -1.91     0.07     1.41   150.31
```

Voigt's bound gives every grain the same strain. With A = C₁₁ + C₂₂ + C₃₃ = 72.6, B = C₁₂ + C₁₃ + C₂₃ = 36.9 and D = C₄₄ + C₅₅ + C₆₆ = 23.0 GPa, the bulk modulus is (A + 2B)/9 = 16.3 GPa and the shear modulus (A − B + 3D)/15 = 7.0 GPa. Reuss's bound gives every grain the same stress. The same sums of the compliance are A′ = 192.59, B′ = -65.14 and D′ = 398.11 per TPa, so the bulk modulus is 1/(A′ + 2B′) = 16.0 GPa and the shear modulus 15/(4A′ − 4B′ + 3D′) = 6.7 GPa.

Hill's means of the two bounds are K = 16.2 GPa and G = 6.9 GPa. Young's modulus is then 9KG/(3K + G) = 18.0 GPa, and Poisson's ratio (3K − 2G)/(6K + 2G) = 0.314. The universal index of anisotropy comes from the ratios of the bounds, as 5 × 6.974/6.741 + 16.273/16.048 − 6 = 0.19, where an isotropic solid has 0.

Pugh's ratio K/G is 2.36. The larger it is, the more easily the crystal shears for its resistance to compression.

### How it depends on direction

Written with four indices, C_ijkl is the entry of Voigt's matrix, and S_ijkl is that of the compliance above, halved for each of its two pairs of indices that is a shear. Along a unit vector n, Young's modulus is 1/(S_ijkl n_i n_j n_k n_l), and the linear compressibility, by which a pressure shortens that direction, is S_ijkk n_i n_j. The shear modulus and Poisson's ratio also depend on a second direction at right angles, so the table has their ranges. The squares of the three sound speeds are the eigenvalues of C_ijkl n_j n_l over the density. The directions are those of the conventional cell.

| direction | Young's modulus (GPa) | linear compressibility (1/TPa) | shear modulus (GPa) | Poisson's ratio | sound speeds (km/s) |
| --- | --- | --- | --- | --- | --- |
| [1 0 0] | 17.0 | 17.31 | 6.7 to 7.8 | 0.34 to 0.37 | 0.91, 0.98, 1.78 |
| [0 1 0] | 16.5 | 16.97 | 6.7 to 8.4 | 0.33 to 0.39 | 0.91, 1.01, 1.77 |
| [0 0 1] | 14.9 | 26.89 | 7.0 to 7.8 | 0.27 to 0.33 | 0.92, 0.99, 1.66 |
| [1 1 0] | 17.2 | 16.97 | 6.3 to 8.3 | 0.30 to 0.41 | 0.88, 1.01, 1.79 |
| [1 −1 0] | 17.7 | 17.31 | 6.3 to 7.9 | 0.31 to 0.38 | 0.88, 0.98, 1.79 |
| [1 0 1] | 18.6 | 22.50 | 5.7 to 7.1 | 0.19 to 0.39 | 0.84, 0.95, 1.77 |
| [1 0 −1] | 15.3 | 26.44 | 6.5 to 8.3 | 0.23 to 0.37 | 0.89, 1.01, 1.67 |
| [0 1 1] | 18.9 | 22.86 | 5.4 to 7.5 | 0.14 to 0.43 | 0.81, 0.96, 1.78 |
| [0 1 −1] | 17.3 | 25.18 | 6.2 to 7.2 | 0.22 to 0.34 | 0.87, 0.95, 1.73 |
| [1 1 1] | 20.0 | 20.84 | 5.7 to 6.7 | 0.20 to 0.39 | 0.84, 0.92, 1.81 |
| [1 1 −1] | 17.8 | 24.80 | 5.7 to 7.7 | 0.18 to 0.38 | 0.84, 0.97, 1.74 |
| [1 −1 1] | 18.3 | 22.09 | 5.7 to 7.7 | 0.17 to 0.43 | 0.83, 0.97, 1.77 |
| [1 −1 −1] | 19.1 | 22.87 | 5.8 to 6.8 | 0.20 to 0.36 | 0.85, 0.92, 1.78 |

Over all directions, given as Cartesian unit vectors, Young's modulus runs from 13.6 GPa along (-0.01, -0.01, 1.00) to 20.7 GPa along (-0.32, 0.78, -0.54), and the linear compressibility runs from 16.89 per TPa along (0.39, 0.92, 0.04) to 28.04 per TPa along (-0.02, -0.03, 1.00). The shear modulus runs from 5.4 to 8.4 GPa, and Poisson's ratio from 0.14 to 0.44.

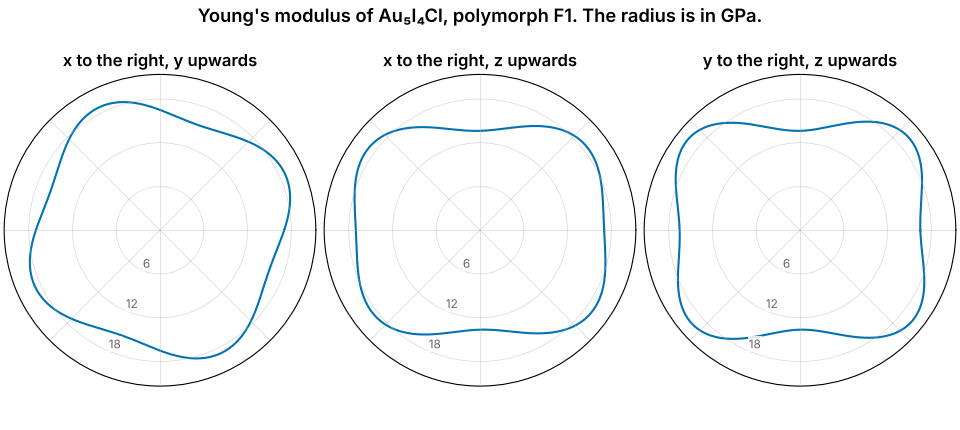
Young's modulus of polymorph F1 along each direction in the three Cartesian planes. An isotropic solid would give three equal circles. Over all directions, in these planes or not, it runs from 13.6 to 20.7 GPa.

### Sound and the Debye temperature

With the standard atomic masses, the cell's 6111.60 u in 1240.01 Å³ make a density ρ of 8.184 g/cm³. In a polycrystal the longitudinal speed is √((K + 4G/3)/ρ) = 1.758 km/s and the transverse √(G/ρ) = 0.915 km/s. With these as v_l and v_t, Debye's mean speed is v = [(2/v_t³ + 1/v_l³)/3]^(−1/3) = 1.024 km/s. Averaging the single crystal's own 1/v³ over directions gives 1.022 km/s instead. With 40 atoms in the cell, Debye's wave number is k_D = (6π² N/V)^(1/3) = 1.2408 per Å, and the Debye temperature is ħ k_D v/k_B = 97 K. It governs the lattice's heat capacity at low temperatures, and ignores the optical branches.

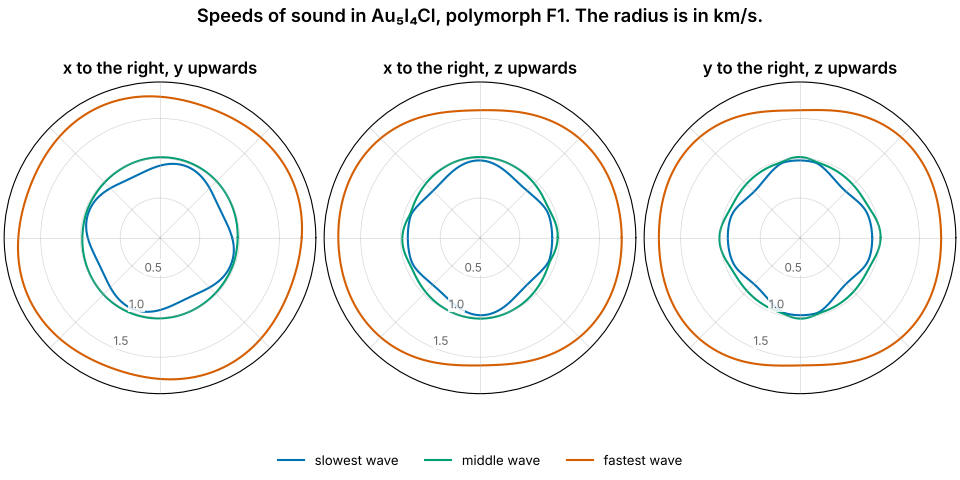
The phase speeds of the three sound waves of polymorph F1 along each direction in the three Cartesian planes. In these planes the slowest falls to 0.82 km/s, and the fastest reaches 1.81 km/s.

For error bars, the working above was repeated on 1,000 tensors. In each, every independent constant was shifted by a Gaussian draw with a standard deviation of 0.43 GPa. The noise in the pressure, 0.01 GPa, was drawn once for all the constants whose indices are both at most 3, and separately for each that has one such index. Half the range that holds the middle 68% of the results gives K = 16.2 ± 0.2 GPa, G = 6.9 ± 0.2 GPa, a Young's modulus of 18.0 ± 0.4 GPa, a Poisson's ratio of 0.314 ± 0.005, a longitudinal speed of 1.76 ± 0.01 km/s, a transverse speed of 0.92 ± 0.01 km/s and a Debye temperature of 97 ± 1 K. These leave out the uncertainty of Hill's mean itself, which the bounds put within ±0.1 GPa for K and ±0.1 GPa for G.

### Films

A film that is held to a substrate has an equal strain e in its plane and no stress on its faces. Its energy per volume is M e², where M is the plane's biaxial modulus, and its strain along the normal is proportional to e. The tensor gives these for the low-index planes:

| plane | biaxial modulus (GPa) | normal strain over e | energy at a misfit of 2% (meV/atom) |
| --- | --- | --- | --- |
| (1 0 0) | 24.5 | -0.93 | 1.9 |
| (0 1 0) | 23.2 | -0.97 | 1.8 |
| (0 0 1) | 25.1 | -1.14 | 1.9 |
| (1 1 0) | 24.9 | -0.91 | 1.9 |
| (1 0 1) | 24.8 | -0.92 | 1.9 |
| (1 0 −1) | 28.4 | -0.87 | 2.2 |
| (1 −1 0) | 24.2 | -0.94 | 1.9 |
| (0 1 1) | 26.2 | -0.87 | 2.0 |
| (0 1 −1) | 29.0 | -0.82 | 2.2 |
| (1 1 1) | 24.0 | -0.94 | 1.9 |
| (1 1 −1) | 28.8 | -0.82 | 2.2 |
| (1 −1 1) | 25.7 | -0.89 | 2.0 |
| (1 −1 −1) | 26.8 | -0.87 | 2.1 |

### How far to trust it

These are the constants of a perfect crystal at 0 K without vibrations. Warming usually softens a crystal, and pores soften a polycrystal much more. No error bar here covers the functional's own error. The cell has no centre of inversion, so a strain may polarise it. These constants are at zero electric field, and the sound speeds leave out the stiffening that such a polarisation would bring.

## Ideal strength of Au5I4Cl, polymorph F1

The ideal strength is the highest stress that a perfect crystal bears before it gives way. A real one fails at its flaws far sooner, but the ideal strength sets the limit, and shows which bonds go first and whether shear or tension is the easier way to fail.

This polymorph has several orderings, and the values are for one of them: F1-219, 40 atoms in P1, standing for 35% of the weight at 300 K.

The settings and the unstrained structure are those of the elastic constants: VASP with plane waves up to 600 eV and r²SCAN+rVV10, in a cell of 40 atoms with a 2×2×2 k-mesh. There is no spin polarisation or spin–orbit coupling. A load is applied in steps, each to the last one's relaxed cell. One strain is imposed, and the other five and the atoms relax until those stresses match the unstrained cell's, to forces under 10 meV/Å, or 20 after eight points. A relaxation starts from a guess in the open learned potential PET-OMat, where that stays near the start. That guess could break a bond too soon, so where the stress falls by over 3% straight after its highest, the step is done again without it. A load ends once its stress has fallen by about 2% from its highest, or after twelve steps, or at a step that doesn't settle. So only the first peak is found, which may be a slip or a change of structure rather than a fracture. The first pull is across the most widely spaced planes. The shear slides the most widely spaced planes along their shortest repeat, in one sense only. The cell keeps whatever symmetry the load leaves it, so a weaker way of failing that breaks that symmetry, or needs a larger cell, would be missed. The numbers of k-points and of points in the Fourier grids stay as they were, so along a stretch the k-mesh gets finer and the grids coarser.

For each point the listings have VASP's last cycle, its energy in eV and its stress, and then the largest force. The stress is in kbar, in the order xx, yy, zz, xy, yz, zx, and is positive in compression. In the tables it is multiplied by −0.1 and resolved on the load. It is the true stress, and the strain is the engineering one. Normal stresses first have the finite basis's offset taken off, which is 0.056 GPa, with tension positive, times the unstrained volume over the cell's own. The unstrained cell keeps a stress of -0.005 -0.007 -0.008 0.001 -0.003 0.000 GPa, with tension positive and in the order xx, yy, zz, yz, xz, xy. Indices are the conventional cell's, and Cartesian directions refer to the frame that has x along a and y along b. The unstrained cell's last point was:

```
DAV:  14    -0.140450396707E+04    0.88767E-09   -0.47063E-09  2464   0.701E-04
   1 F= -.14045040E+04 E0= -.14045040E+04  d E =-.339908E-78
  in kB      -0.50400    -0.48977    -0.47494     0.00141    -0.01161     0.02571
```

Gaps are followed on the k-mesh alone, whose points are in the calculated cell's reciprocal vectors, so the true one may be smaller.

The levels, in eV, are:

```
on the mesh  k = 0.0000 0.0000 0.0000  highest filled 3.4912  lowest empty 5.4126
on the mesh  k = 0.5000 0.0000 0.0000  highest filled 3.1036  lowest empty 5.2021
```

The gap is 5.2021 − 3.4912 = 1.7109 eV.

### The pull across (0 0 1)

In Cartesian axes the pull is along (0.00, 0.00, 1.00). Each step adds a strain of 4% to the last cell. Step 4, where the stress falls, started without a guess.

Step 1:

```
point 1
DAV:  11    -0.140442177250E+04   -0.53931E-06   -0.23443E-06  2832   0.793E-03
   1 F= -.14044218E+04 E0= -.14044218E+04  d E =-.125625E-10
  in kB       0.00694    -0.02888    -5.21017    -0.02330    -0.03989     0.02639
  largest force 24.6 meV/Å
point 2
DAV:  10    -0.140442271313E+04   -0.17652E-05   -0.15046E-05  5200   0.184E-02
   1 F= -.14044227E+04 E0= -.14044227E+04  d E =-.271279E-92
  in kB      -0.59712    -0.59844    -5.84338     0.00135    -0.01395     0.01129
  largest force 3.6 meV/Å
```

The last point's cell, positions and forces are:

```
  volume of cell :     1264.89
      direct lattice vectors                 reciprocal lattice vectors
     9.400603033 -0.010966554 -0.013897241     0.106334438 -0.000246135 -0.028024043
     0.022607958  9.397507469  0.003245290     0.000104411  0.106415553 -0.013346946
     3.776315373  1.791487349 14.313117837     0.000103221 -0.000024367  0.069841796

 POSITION                                       TOTAL-FORCE (eV/Angst)
 -----------------------------------------------------------------------------------
      1.89921      0.92295      5.50356         0.000582     -0.000089     -0.002392
      9.37934      4.62100     12.65313         0.000160      0.000287     -0.001624
      0.97095      7.46561      1.64359         0.000168      0.000126      0.002588
      5.73167      2.77780     12.65112         0.000211      0.000487     -0.001380
     11.41631     10.34866     12.96073         0.001210     -0.001293     -0.000115
      2.83713      3.68526      8.53287        -0.000968     -0.002173      0.001279
      2.84234      3.81140      1.34113        -0.000322      0.000887     -0.000794
      7.62844      8.45268      5.68458         0.000411     -0.000812     -0.000039
      7.52970      8.41496     12.96478        -0.000633     -0.001260      0.000703
      8.51130      1.80955      8.60515         0.002034      0.000570      0.001238
      8.49910      1.77698      1.43817        -0.000209      0.000030      0.001015
      3.78474      6.63466      5.69309        -0.000815     -0.000338     -0.000733
      3.74983      6.42053     12.94193         0.000541      0.000551     -0.001331
      4.72891      9.34324      8.65498         0.000149      0.002866      0.002171
      4.63866      9.38158      1.41385         0.000365      0.000521      0.002402
      9.45342      4.55611      5.73950         0.000514     -0.000624     -0.000043
     10.38089      7.46833      8.65943        -0.001013      0.000007      0.000241
      5.57306      2.75737      5.72552         0.000991      0.000355     -0.001439
      6.60765      5.58616      8.60795        -0.000746      0.000804      0.001425
      6.67988      5.62993      1.39063        -0.000626      0.000684      0.001941
      1.44437      4.20042      3.54272        -0.000886     -0.000319      0.001386
      9.91171      1.35856      3.57900        -0.000416     -0.000584      0.000271
     11.79723      2.30875     10.74271        -0.000194     -0.000524     -0.001755
      8.96603      3.22856     10.74784        -0.001308     -0.001184     -0.001404
      7.04034      2.32286      3.57111        -0.002255      0.000217      0.001862
      6.14162      8.90346      3.53809         0.000335     -0.000215     -0.000736
      8.04170      9.81650     10.79919        -0.001297     -0.001508     -0.001265
      5.21421      1.37608     10.76979        -0.001250     -0.001948     -0.001383
      3.25964      0.46080      3.57517         0.001061     -0.000835      0.000480
      2.36614      7.03605      3.54880         0.000807      0.000747      0.000091
      4.25528      7.89202     10.80795        -0.000699     -0.002371      0.000269
     10.86536      8.89469     10.82867         0.000949      0.002810     -0.001097
      9.00329      7.93727      3.53958        -0.001413      0.001209     -0.000060
      8.05284      5.11915      3.57491        -0.000599     -0.000032      0.000062
      9.88925      6.02714     10.77532        -0.000078     -0.000051     -0.001031
      7.08257      6.98775     10.79884         0.000705      0.002596     -0.000302
      5.22179      6.08394      3.54275         0.002974     -0.001025     -0.000674
      4.22364      3.27714      3.52529         0.000476     -0.001108      0.002142
      6.14572      4.16958     10.74888         0.000704      0.001183     -0.001721
      3.30441      5.06999     10.73362         0.000379      0.001357     -0.000250
 -----------------------------------------------------------------------------------
    total drift:                                0.003222      0.002591      0.000079
```

The levels, in eV, are:

```
on the mesh  k = 0.0000 0.0000 0.0000  highest filled 3.2985  lowest empty 5.1880
on the mesh  k = 0.5000 0.0000 0.0000  highest filled 2.9291  lowest empty 4.9560
```

The gap is 4.9560 − 3.2985 = 1.6575 eV.

Step 2:

```
point 1
DAV:  11    -0.140418881476E+04    0.18092E-06   -0.31844E-06  3096   0.106E-02
   1 F= -.14041888E+04 E0= -.14041888E+04  d E =-.697830E-77
  in kB       0.03203     0.07668    -9.11450    -0.00482    -0.02703     0.02988
  largest force 32.7 meV/Å
point 2
DAV:  12    -0.140419130158E+04    0.12039E-05   -0.34888E-06  3192   0.180E-02
   1 F= -.14041913E+04 E0= -.14041913E+04  d E =-.497449E-60
  in kB      -0.59238    -0.58005    -9.83001    -0.01924    -0.01874     0.03182
  largest force 9.8 meV/Å
point 3
DAV:   9    -0.140419164747E+04   -0.12575E-05   -0.17994E-05  6120   0.264E-02
   1 F= -.14041916E+04 E0= -.14041916E+04  d E =-.659295E-53
  in kB      -0.47723    -0.46250    -9.76965    -0.00585    -0.02612     0.03978
  largest force 4.5 meV/Å
point 4
DAV:  11    -0.140419106027E+04   -0.13835E-06   -0.84573E-06  3352   0.141E-02
   1 F= -.14041911E+04 E0= -.14041911E+04  d E =-.272549E-48
  in kB      -0.49280    -0.48559    -9.67624     0.04208     0.04510    -0.06026
  largest force 9.2 meV/Å
point 5
DAV:  11    -0.140419168552E+04   -0.10355E-06   -0.28714E-06  2728   0.110E-02
   1 F= -.14041917E+04 E0= -.14041917E+04  d E =-.114944E-47
  in kB      -0.46453    -0.45292    -9.66549     0.01152     0.00365    -0.00406
  largest force 1.7 meV/Å
```

The last point's cell, positions and forces are:

```
  volume of cell :     1301.15
      direct lattice vectors                 reciprocal lattice vectors
     9.352374208 -0.013926359 -0.015795304     0.106878929 -0.000206809 -0.026930936
     0.019474614  9.343027335  0.005540331     0.000137672  0.107039027 -0.012858278
     3.754246098  1.783324283 14.885520332     0.000113360 -0.000040059  0.067155587

 POSITION                                       TOTAL-FORCE (eV/Angst)
 -----------------------------------------------------------------------------------
      1.88636      0.92575      5.63462        -0.000332      0.000021      0.001038
      9.31997      4.58662     13.04373        -0.000189      0.000078     -0.000203
      0.96179      7.42418      1.84325         0.000101      0.000294      0.000180
      5.71220      2.77041     13.03858        -0.000048     -0.000249      0.000191
     11.35310     10.30750     13.39426        -0.000138      0.000146      0.000597
      2.82615      3.67208      8.93011         0.000164      0.000007      0.000369
      2.80824      3.82604      1.49175        -0.000281      0.000146     -0.001127
      7.58070      8.41727      5.88957         0.000090      0.000044      0.000416
      7.50670      8.35392     13.40005        -0.000261     -0.000206      0.000329
      8.44761      1.78322      8.98769         0.000071     -0.000264      0.000415
      8.42663      1.75668      1.56582         0.000126     -0.000109     -0.001088
      3.78184      6.59257      5.89226        -0.000116     -0.000191      0.000357
      3.71653      6.37118     13.38590        -0.000132     -0.000085      0.000694
      4.69551      9.26947      9.05666         0.000403     -0.000211      0.000671
      4.62198      9.29280      1.55485         0.001170     -0.001206      0.000040
      9.40307      4.50903      5.93731        -0.000029      0.000226     -0.000838
     10.33459      7.43836      9.05594         0.000209     -0.000179      0.000014
      5.52544      2.73741      5.89444        -0.000020      0.000397     -0.001473
      6.58195      5.57347      8.98561         0.000368      0.000075      0.000005
      6.66705      5.60662      1.55048        -0.000728      0.000889      0.000123
      1.42691      4.17929      3.71924         0.000988     -0.000150     -0.000595
      9.84490      1.35468      3.70964         0.000180      0.000561     -0.000159
     11.73312      2.29479     11.14635         0.000092     -0.000158     -0.000088
      8.91203      3.19680     11.13391         0.000422      0.000265     -0.000213
      6.98733      2.30694      3.72308         0.000378      0.000244      0.000243
      6.10833      8.84706      3.71327        -0.000543      0.000270      0.001395
      7.99549      9.74541     11.20823         0.000097     -0.000375     -0.000345
      5.18343      1.35804     11.17036         0.000330      0.000264     -0.000544
      3.25035      0.45543      3.71220        -0.000868      0.000603      0.000413
      2.36153      6.99057      3.74655        -0.000688      0.000323      0.001094
      4.23003      7.84090     11.23983         0.000213     -0.000384     -0.000740
     10.81164      8.85245     11.24668         0.000089     -0.000134     -0.000891
      8.94494      7.89232      3.73748         0.000347     -0.000174      0.001256
      8.00823      5.08355      3.76217        -0.000410      0.000051      0.000302
      9.84026      5.99682     11.17192         0.000112     -0.000264     -0.000725
      7.04718      6.95520     11.20485         0.000129      0.000075     -0.000750
      5.20853      6.04423      3.72119         0.000015     -0.000092      0.001095
      4.19360      3.26346      3.67520        -0.001342      0.000454     -0.000119
      6.11572      4.15976     11.13068        -0.000129     -0.000723     -0.001020
      3.28881      5.04752     11.14721         0.000161     -0.000278     -0.000319
 -----------------------------------------------------------------------------------
    total drift:                                0.003902      0.001119     -0.000116
```

The levels, in eV, are:

```
on the mesh  k = 0.0000 0.0000 0.0000  highest filled 3.0393  lowest empty 4.9162
on the mesh  k = 0.5000 0.0000 0.0000  highest filled 2.6741  lowest empty 4.6910
```

The gap is 4.6910 − 3.0393 = 1.6517 eV.

Step 3:

```
point 1
DAV:  10    -0.140385927387E+04    0.62141E-06   -0.22581E-06  2704   0.146E-02
   1 F= -.14038593E+04 E0= -.14038593E+04  d E =-.117720E-21
  in kB       0.13711     0.15256   -11.21313     0.03753     0.01406    -0.01395
  largest force 22.2 meV/Å
point 2
DAV:  11    -0.140386150760E+04    0.23023E-06   -0.19948E-06  2624   0.117E-02
   1 F= -.14038615E+04 E0= -.14038615E+04  d E =-.127453E-16
  in kB      -0.15415    -0.14870   -11.46138    -0.00406     0.00017     0.00225
  largest force 8.1 meV/Å
point 3
DAV:  14    -0.140384695613E+04   -0.12344E-05   -0.23250E-06  2736   0.132E-02
   1 F= -.14038470E+04 E0= -.14038470E+04  d E =-.294033E-15
  in kB      -3.03204    -2.98876   -12.95485    -0.11613    -0.04698     0.08660
  largest force 87.5 meV/Å
point 4
DAV:  23    -0.140386273339E+04   -0.12235E-06   -0.17100E-06  2560   0.138E-02
   1 F= -.14038627E+04 E0= -.14038627E+04  d E =-.950146E-15
  in kB      -0.69929    -0.69400   -11.57160    -0.02788    -0.01560     0.01809
  largest force 19.9 meV/Å
point 5
DAV:   8    -0.140386300057E+04    0.83662E-06   -0.21637E-06  2864   0.182E-02
   1 F= -.14038630E+04 E0= -.14038630E+04  d E =-.133373E-14
  in kB      -0.63673    -0.69107   -11.40234    -0.05571     0.03725    -0.06367
  largest force 12.3 meV/Å
point 6
DAV:  12    -0.140385618222E+04    0.45086E-06   -0.18035E-06  2656   0.121E-02
   1 F= -.14038562E+04 E0= -.14038562E+04  d E =-.236716E-13
  in kB      -0.42303    -0.20047    -9.32376     0.18305    -0.09836     0.13147
  largest force 66.9 meV/Å
point 7
DAV:  11    -0.140386317802E+04   -0.19437E-05   -0.96577E-06  3552   0.239E-02
   1 F= -.14038632E+04 E0= -.14038632E+04  d E =-.427576E-14
  in kB      -0.43233    -0.44925   -10.79239    -0.00111    -0.00810     0.00735
  largest force 11.9 meV/Å
point 8
DAV:  11    -0.140386314333E+04   -0.17079E-05   -0.12310E-05  4856   0.161E-02
   1 F= -.14038631E+04 E0= -.14038631E+04  d E =-.211643E-14
  in kB      -0.45077    -0.36197   -10.90372     0.04362    -0.05199     0.06620
  largest force 5.7 meV/Å
```

The last point's cell, positions and forces are:

```
  volume of cell :     1349.49
      direct lattice vectors                 reciprocal lattice vectors
     9.344642102 -0.018422377 -0.037540110     0.106909939 -0.000101680 -0.025652721
     0.014951062  9.325204412  0.025347462     0.000160901  0.107270218 -0.012589507
     3.715218258  1.810767451 15.476317033     0.000259062 -0.000175936  0.064573251

 POSITION                                       TOTAL-FORCE (eV/Angst)
 -----------------------------------------------------------------------------------
      1.86701      0.94245      5.82329        -0.000511     -0.000018      0.005462
      9.28865      4.58459     13.39019         0.001705     -0.001096     -0.003223
      0.93558      7.42839      2.11387        -0.000020     -0.000101     -0.000678
      5.69372      2.78425     13.38899         0.001547     -0.000949     -0.001656
     11.31620     10.31480     13.78262         0.001535     -0.000094      0.004474
      2.80766      3.69006      9.30910        -0.001159      0.000353     -0.002748
      2.76924      3.86100      1.69878        -0.002415      0.001818     -0.001657
      7.55222      8.42033      6.13711         0.001693     -0.000880      0.003309
      7.49020      8.34132     13.78885         0.001456     -0.000256      0.003114
      8.40769      1.78486      9.33694        -0.000366      0.001628     -0.003344
      8.38345      1.75604      1.74083        -0.000708      0.000877     -0.002648
      3.78176      6.58292      6.13777        -0.002296      0.001406      0.004400
      3.68548      6.36511     13.79015         0.000793     -0.001736      0.003983
      4.66296      9.25383      9.44520         0.000046      0.001310     -0.002548
      4.60259      9.26269      1.77759        -0.001176      0.000142     -0.002619
      9.38387      4.49522      6.15446         0.000089      0.000065      0.004735
     10.31191      7.45461      9.42510        -0.001092     -0.001159     -0.002382
      5.50010      2.73918      6.08897        -0.000387     -0.000608      0.005677
      6.56469      5.59401      9.34272        -0.001300     -0.000839     -0.003048
      6.65006      5.61498      1.76799        -0.000537      0.000923     -0.004101
      1.40289      4.18618      3.94375         0.000593     -0.000222     -0.002484
      9.81141      1.36481      3.88062        -0.002349     -0.000061     -0.001475
     11.70268      2.30642     11.50371        -0.000010     -0.000403      0.001276
      8.88190      3.19875     11.47947        -0.000294      0.000038      0.002399
      6.95675      2.31009      3.90998         0.000750     -0.000123     -0.002214
      6.08371      8.83761      3.94962        -0.000116     -0.000253     -0.001907
      7.96525      9.73535     11.58965        -0.000190     -0.000795      0.001430
      5.15784      1.36638     11.53243        -0.000520     -0.000922      0.001611
      3.23170      0.46739      3.90573         0.002456     -0.001384     -0.002352
      2.34597      6.98702      4.00558         0.001817     -0.000613     -0.002499
      4.20394      7.83792     11.64296         0.000152      0.000341      0.001341
     10.78324      8.85632     11.62964         0.000262      0.000412      0.000291
      8.91332      7.88806      3.98597        -0.001067      0.001063     -0.001820
      7.98395      5.07947      3.98331         0.000637      0.000280     -0.002430
      9.81423      6.00302     11.53065         0.000110     -0.000173      0.001885
      7.02164      6.95914     11.57950         0.000605      0.000541      0.001241
      5.19474      6.04228      3.95048        -0.000479      0.000323     -0.000947
      4.16510      3.27506      3.87189        -0.000524     -0.000291     -0.002056
      6.09238      4.17433     11.48216         0.000941      0.000766      0.002401
      3.26812      5.05790     11.53513         0.000329      0.000690      0.001807
 -----------------------------------------------------------------------------------
    total drift:                                0.003565     -0.001323     -0.006159
```

The levels, in eV, are:

```
on the mesh  k = 0.0000 0.0000 0.0000  highest filled 2.7275  lowest empty 4.6035
on the mesh  k = 0.0000 0.5000 0.5000  highest filled 2.3780  lowest empty 4.4159
```

The gap is 4.4159 − 2.7275 = 1.6884 eV.

Step 4:

```
point 1
DAV:  12    -0.140285623807E+04    0.10192E-06   -0.14223E-05  5096   0.122E-02
   1 F= -.14028562E+04 E0= -.14028562E+04  d E =-.195591E-25
  in kB     -15.24282   -15.19758   -47.80644     0.02738     0.01493     0.01952
  largest force 753.1 meV/Å
point 2
DAV:  12    -0.140348694667E+04    0.13102E-05   -0.36697E-06  3344   0.129E-02
   1 F= -.14034869E+04 E0= -.14034869E+04  d E =-.395016E-14
  in kB       2.53867     2.57991    -4.52419    -0.00351     0.05227    -0.00078
  largest force 148.8 meV/Å
point 3
DAV:  12    -0.140351301461E+04    0.11373E-05   -0.14105E-05  5272   0.174E-02
   1 F= -.14035130E+04 E0= -.14035130E+04  d E =-.135196E-15
  in kB      -0.74959    -0.71849   -11.63273     0.01663    -0.04559     0.03075
  largest force 28.9 meV/Å
point 4
DAV:  14    -0.140352526496E+04   -0.80503E-06   -0.68103E-06  3272   0.173E-02
   1 F= -.14035253E+04 E0= -.14035253E+04  d E =-.134463E-15
  in kB      -0.84616    -0.85391   -11.61208     0.00081     0.02672     0.00297
  largest force 34.6 meV/Å
point 5
DAV:  16    -0.140355684420E+04   -0.15862E-06   -0.80895E-06  3984   0.100E-02
   1 F= -.14035568E+04 E0= -.14035568E+04  d E =-.127426E-93
  in kB      -0.59839    -0.56261    -9.71200     0.02443    -0.03597     0.02288
  largest force 26.6 meV/Å
point 6
DAV:  16    -0.140357333952E+04    0.16962E-05   -0.15913E-05  5208   0.145E-02
   1 F= -.14035733E+04 E0= -.14035733E+04  d E =-.169204E-79
  in kB      -0.04418    -0.07335    -6.43633    -0.00911    -0.04575     0.02505
  largest force 31.7 meV/Å
point 7
DAV:  11    -0.140357465979E+04    0.19843E-05   -0.35663E-06  3544   0.131E-02
   1 F= -.14035747E+04 E0= -.14035747E+04  d E =-.116984E-76
  in kB      -0.51355    -0.50802    -6.64410     0.00004     0.01735    -0.00640
  largest force 23.1 meV/Å
point 8
DAV:  12    -0.140357491326E+04    0.10630E-05   -0.30820E-06  2680   0.133E-02
   1 F= -.14035749E+04 E0= -.14035749E+04  d E =-.185311E-72
  in kB      -0.54054    -0.52515    -6.26278    -0.00081     0.00458    -0.00065
  largest force 16.0 meV/Å
point 9
DAV:  11    -0.140357510816E+04    0.74011E-06   -0.19327E-06  2736   0.116E-02
   1 F= -.14035751E+04 E0= -.14035751E+04  d E =-.560162E-74
  in kB      -0.30490    -0.28652    -6.57488     0.00048    -0.01866     0.02898
  largest force 13.7 meV/Å
```

The last point's cell, positions and forces are:

```
  volume of cell :     1417.35
      direct lattice vectors                 reciprocal lattice vectors
     9.393226861 -0.018784722 -0.042911937     0.106347079 -0.000062795 -0.024622013
     0.014798759  9.368804337  0.040024890     0.000157542  0.106789342 -0.012261802
     3.727838628  1.842741975 16.096532379     0.000283120 -0.000265705  0.062090031

 POSITION                                       TOTAL-FORCE (eV/Angst)
 -----------------------------------------------------------------------------------
      1.86050      0.96544      6.34141         0.001455     -0.000065      0.004480
      9.35191      4.61955     13.50942         0.000572      0.000595      0.001732
      0.92174      7.49044      2.60382        -0.000544      0.000285     -0.001745
      5.73115      2.79228     13.52349         0.000346     -0.000467      0.002612
     11.37905     10.35739     13.92687         0.001850      0.004460     -0.002289
      2.82137      3.70866      9.47150        -0.000493     -0.002129      0.013566
      2.77339      3.90916      2.17958        -0.004597      0.001676      0.002149
      7.57692      8.46501      6.60720        -0.003410      0.001445     -0.004847
      7.54314      8.37949     13.93383         0.000416     -0.000179     -0.000646
      8.45856      1.79642      9.49356        -0.000883     -0.004162      0.004265
      8.43526      1.77310      2.24747        -0.005290      0.002008      0.000497
      3.79249      6.61440      6.58809         0.000555      0.000727     -0.003696
      3.71884      6.39569     13.92832        -0.001368     -0.006299     -0.002293
      4.68591      9.30706      9.61174        -0.001002     -0.001857      0.001285
      4.59020      9.33436      2.30803         0.001213     -0.000135      0.000536
      9.41432      4.54279      6.60077         0.002340      0.001599     -0.012269
     10.37615      7.51010      9.57338         0.001351      0.003850      0.001020
      5.51757      2.76710      6.54509         0.004254     -0.001323     -0.006549
      6.60035      5.62941      9.51145         0.000040      0.001269      0.004297
      6.66990      5.66697      2.23754         0.002754     -0.000183      0.000914
      1.39898      4.22318      4.41450        -0.002585      0.000912      0.000872
      9.85952      1.38599      4.38814         0.001380     -0.000355      0.001526
     11.77058      2.32072     11.65059         0.000877      0.001092      0.000552
      8.93602      3.22388     11.61737         0.000176     -0.001116     -0.000202
      6.98537      2.33779      4.38626        -0.001094      0.000277      0.000526
      6.09638      8.89566      4.44548         0.001721     -0.000090      0.001939
      8.01383      9.78469     11.74724         0.001022      0.001478     -0.001824
      5.19284      1.37733     11.67323         0.000137     -0.001294     -0.000521
      3.23586      9.86199      4.46058        -0.001628      0.000282      0.001946
      2.33588      7.04132      4.48359         0.001505     -0.000412      0.001110
      4.23133      7.87690     11.79389         0.001199      0.003235     -0.005233
     10.84716      8.90400     11.77700        -0.000841     -0.004553     -0.005927
      8.94945      7.94365      4.46746        -0.001995      0.000810      0.000072
      8.01230      5.12413      4.44007        -0.000484      0.001173     -0.001973
      9.87417      6.04288     11.66053         0.000418     -0.000717      0.001329
      7.06486      6.99724     11.73441        -0.000455     -0.002499     -0.001935
      5.21305      6.08398      4.41361        -0.002382      0.001033      0.001613
      4.17078      3.30801      4.34284         0.002333     -0.000588      0.000955
      6.12843      4.19336     11.63163         0.000772      0.000895     -0.000654
      3.29024      5.08320     11.68447         0.000369     -0.000678      0.002810
 -----------------------------------------------------------------------------------
    total drift:                                0.001261     -0.001996     -0.000745
```

The levels, in eV, are:

```
on the mesh  k = 0.0000 0.0000 0.0000  highest filled 2.3574  lowest empty 4.3015
on the mesh  k = 0.0000 0.5000 0.5000  highest filled 1.9780  lowest empty 4.1274
```

The gap is 4.1274 − 2.3574 = 1.7700 eV.

The table follows the longest of each kind of bond that the unstrained crystal has, which are the contacts within 1.2 times an atom's nearest distance and under 1 Å longer than the sum of the covalent radii, or else under 1.1 times that sum, counting only a cation's distances to anions. Together, the steps are:

| strain (%) | stress (GPa) | energy (meV/atom) | volume (Å³/atom) | space group | gap on the mesh (eV) | longest Au–Cl (Å) | longest Au–I (Å) |
| --- | --- | --- | --- | --- | --- | --- | --- |
| 0.00 | -0.008 | 0.00 | 31.000 | P1 | 1.711 | 2.401 | 2.636 |
| 4.00 | 0.530 | 2.03 | 31.622 | P1 | 1.657 | 2.405 | 2.650 |
| 8.16 | 0.913 | 7.81 | 32.529 | P1 | 1.652 | 2.405 | 2.662 |
| 12.49 | 1.039 | 16.02 | 33.737 | P1 | 1.688 | 2.405 | 2.668 |
| 16.99 | 0.609 | 23.22 | 35.434 | P1 | 1.770 | 2.405 | 2.655 |

In the relaxed steps the other five stresses stay within 0.013 GPa of the unstrained cell's. The first step's rise in stress over its strain is 13.4 GPa, where the elastic tensor, calculated separately, gives 13.6 for a very small one. The work of a step is the mean of stress times volume at its two ends, times its logarithmic strain, summed over the components. Up to step 3 that comes to 15.7 meV per atom, against a rise in energy of 16.0.

The highest stress is 1.04 GPa, at step 3, so the peak lies at a strain between 8.2 and 17.0%. If the curve bends downwards, no step rises by more than the one before it, so the peak is at most 2 × 0.913 − 0.530 = 1.30 GPa. The strength is then 1.04 to 1.30 GPa. At step 4 the bond that has stretched most in proportion, which need not be the longest, is Au–I, from 2.62 Å at rest to 2.65.

### The shear on (0 0 −1) along [1 0 0]

In Cartesian axes the plane's normal is (0.00, 0.00, -1.00), and the side that it faces slides along (1.00, 0.00, 0.00). Each step adds a strain of 5.3% to the last cell. Step 3, where the stress falls, started without a guess.

Step 1:

```
point 1
DAV:   9    -0.140441866897E+04    0.67367E-06   -0.11444E-05  4520   0.303E-02
   1 F= -.14044187E+04 E0= -.14044187E+04  d E =-.664959E-14
  in kB      -0.66080    -0.52805    -0.48764     0.03374     0.01352     3.59175
  largest force 27.5 meV/Å
point 2
DAV:  11    -0.140441976789E+04   -0.11086E-05   -0.24347E-06  2712   0.968E-03
   1 F= -.14044198E+04 E0= -.14044198E+04  d E =-.169080E-78
  in kB      -0.12607    -0.20700    -0.17359    -0.02511    -0.01681     3.98768
  largest force 9.2 meV/Å
point 3
DAV:  11    -0.140441997438E+04   -0.63403E-07   -0.16077E-06  2560   0.128E-02
   1 F= -.14044200E+04 E0= -.14044200E+04  d E =-.728993E-74
  in kB      -0.48633    -0.49393    -0.45190    -0.00280    -0.02264     4.02738
  largest force 5.1 meV/Å
```

The last point's cell, positions and forces are:

```
  volume of cell :     1245.34
      direct lattice vectors                 reciprocal lattice vectors
     9.485646247 -0.030338421 -0.012039558     0.105392672 -0.000024484 -0.023393927
     0.003555151  9.476713677  0.006097971     0.000319973  0.105530590 -0.013827887
     3.074876371  1.805578724 13.850826822     0.000091470 -0.000046482  0.072183609

 POSITION                                       TOTAL-FORCE (eV/Angst)
 -----------------------------------------------------------------------------------
      1.71643      0.89197      5.38746         0.002273     -0.000213     -0.001307
      8.84567      4.66909     12.33428         0.000915      0.000778     -0.000508
      0.78878      7.56195      1.50211        -0.002368      0.000042      0.000014
      5.15648      2.82051     12.30778         0.000571      0.000104     -0.000782
     10.85008     10.42150     12.60418        -0.001546      0.000890     -0.001473
      2.44343      3.66165      8.22010         0.000744     -0.001014      0.001093
      2.71633      3.84542      1.25646        -0.003317      0.001769     -0.001549
      7.46501      8.47966      5.51048         0.003439     -0.001624     -0.000446
      6.89544      8.50293     12.58950        -0.001984      0.001776      0.000264
      8.16512      1.79803      8.30939         0.001725     -0.001211     -0.000335
      8.40193      1.83820      1.37129        -0.000635      0.000246      0.000712
      3.58250      6.65369      5.51917         0.003853     -0.001646      0.000025
      3.09646      6.52453     12.56650        -0.000876      0.000839     -0.001518
      4.29899      9.40315      8.33236         0.001358     -0.000890      0.000875
      4.47875      9.51335      1.30958        -0.001778      0.001887      0.001756
      9.31077      4.56346      5.58516         0.002222     -0.001984      0.000246
     10.00323      7.46115      8.34836         0.000031     -0.000718      0.000214
      5.40914      2.74104      5.61165         0.002173     -0.001548      0.000072
      6.21398      5.58456      8.28876         0.000925     -0.000864     -0.000454
      6.56067      5.68692      1.27779        -0.003530      0.003526      0.001076
      1.26854      4.23471      3.42149        -0.000734      0.000418      0.000746
      9.82469      1.34798      3.47806         0.000588      0.000008      0.000274
     11.37074      2.30215     10.41984        -0.000616      0.000083     -0.000043
      8.51524      3.24884     10.44044        -0.000258      0.000940      0.000344
      6.90435      2.33857      3.47656        -0.002760      0.001113      0.001368
      5.97739      8.97776      3.40045        -0.001774      0.000388     -0.000490
      7.54825      9.89521     10.46719        -0.000650     -0.001349     -0.000190
      4.72271      1.39283     10.42995        -0.000493      0.000151     -0.001111
      3.08997      0.46458      3.45993         0.002836     -0.001284     -0.001875
      2.17028      7.10184      3.39514        -0.001567      0.000024     -0.000659
      3.72318      7.95441     10.44727        -0.000655     -0.001181      0.000138
     10.38779      8.93769     10.48904         0.000308      0.001278      0.000680
      8.88880      7.98993      3.39424        -0.002345      0.001088      0.001953
      7.93297      5.15248      3.43574        -0.000154     -0.000304      0.000503
      9.41541      6.04757     10.45417         0.000218      0.000605     -0.000183
      6.57810      7.02482     10.45601        -0.000327     -0.000733     -0.000817
      5.06396      6.13169      3.39892         0.002256     -0.001539     -0.000155
      4.07403      3.29730      3.42963         0.001966     -0.000727      0.001630
      5.65864      4.19018     10.41781        -0.000404      0.000389     -0.001176
      2.78280      5.10123     10.39435         0.000371      0.000488      0.001086
 -----------------------------------------------------------------------------------
    total drift:                               -0.007181      0.001548     -0.001656
```

The levels, in eV, are:

```
on the mesh  k = 0.0000 0.0000 0.0000  highest filled 3.4424  lowest empty 5.3504
on the mesh  k = 0.0000 0.5000 0.5000  highest filled 3.0698  lowest empty 5.1153
```

The gap is 5.1153 − 3.4424 = 1.6729 eV.

Step 2:

```
point 1
DAV:  10    -0.140419373905E+04    0.70310E-06   -0.22839E-06  2720   0.171E-02
   1 F= -.14041937E+04 E0= -.14041937E+04  d E =-.198016E-92
  in kB      -0.35935    -0.07537     0.25839     0.03995     0.04397     6.76867
  largest force 19.1 meV/Å
point 2
DAV:  10    -0.140419841964E+04    0.12926E-05   -0.52662E-06  2816   0.172E-02
   1 F= -.14041984E+04 E0= -.14041984E+04  d E =-.138182E-73
  in kB      -0.28750    -0.39238    -0.12917    -0.02281     0.00126     6.62994
  largest force 8.8 meV/Å
point 3
DAV:  10    -0.140419881281E+04    0.17746E-06   -0.10623E-06  2608   0.785E-03
   1 F= -.14041988E+04 E0= -.14041988E+04  d E =-.222882E-65
  in kB      -0.51462    -0.61726    -0.52136    -0.00718    -0.01469     6.43584
  largest force 4.2 meV/Å
```

The last point's cell, positions and forces are:

```
  volume of cell :     1265.41
      direct lattice vectors                 reciprocal lattice vectors
     9.484285135 -0.071291355 -0.012026271     0.105418492  0.000400675 -0.017422899
    -0.037518435  9.441521865 -0.009881015     0.000779109  0.105904235 -0.013367484
     2.328112029  1.766018886 14.127021135     0.000090287  0.000074415  0.070762150

 POSITION                                       TOTAL-FORCE (eV/Angst)
 -----------------------------------------------------------------------------------
      1.50814      0.87055      5.43665        -0.000140     -0.001011      0.002659
      8.23925      4.61219     12.53907        -0.000119      0.000917      0.003122
      0.55299      7.53827      1.57046        -0.000747     -0.000155     -0.003901
      4.58236      2.79444     12.47654        -0.000267      0.000490      0.003775
     10.20368     10.35020     12.80994         0.000346      0.000854      0.000719
      1.98459      3.58973      8.42258         0.000276     -0.000989     -0.002182
      2.51127      3.85918      1.34859        -0.003150      0.000655     -0.002240
      7.20803      8.42110      5.56973         0.000877      0.000737      0.002043
      6.24270      8.42658     12.78129         0.000921      0.001764      0.001770
      7.68018      1.71585      8.51676         0.001027     -0.001171     -0.003930
      8.16090      1.82084      1.45813        -0.000768      0.000731     -0.001658
      3.35337      6.59098      5.56457         0.002512     -0.000825      0.003057
      2.42986      6.50043     12.76515         0.001694     -0.000190      0.001243
      3.77293      9.29557      8.49968        -0.000548     -0.000564     -0.001636
      4.23924      9.44606      1.34672        -0.001546     -0.000502     -0.000260
      9.05893      4.47507      5.67941         0.001528     -0.000922      0.001987
      9.49212      7.35216      8.54403         0.000482      0.000440     -0.003407
      5.14895      2.67711      5.71512         0.003045     -0.001177      0.001049
      5.73433      5.51027      8.45041        -0.000288     -0.001784     -0.002649
      6.39268      5.66096      1.33628        -0.003398      0.001290     -0.000630
      1.03943      4.21497      3.51411        -0.001829      0.000202      0.000179
      9.61286      1.30347      3.53543        -0.001175      0.000159      0.000906
     10.83295      2.21945     10.62493         0.000085     -0.000461     -0.000246
      7.97222      3.17617     10.64816         0.001647      0.000696      0.000133
      6.65139      2.30993      3.56482        -0.000694      0.000080      0.002687
      5.72657      8.91936      3.45165        -0.000452      0.000065     -0.000629
      6.96636      9.79246     10.65624         0.001308     -0.000382     -0.001009
      4.18336      1.33765     10.61337         0.001140     -0.000141      0.000840
      2.88755      0.44380      3.51107        -0.000183     -0.001247     -0.001097
      1.93012      7.06321      3.45917        -0.002401      0.000215     -0.000001
      3.14841      7.89097     10.63854         0.000836      0.000094     -0.000968
      9.81199      8.84818     10.68747         0.002032      0.001112     -0.000915
      8.64472      7.92566      3.46159        -0.001423      0.000837      0.000608
      7.71053      5.09578      3.52181        -0.001936      0.000006      0.000972
      8.85421      5.97088     10.65698        -0.000225     -0.000976     -0.000277
      6.01112      6.95506     10.62991         0.000404      0.000915     -0.001364
      4.86746      6.07499      3.45774         0.000096     -0.000914     -0.000495
      3.84687      3.26814      3.52090        -0.001099      0.000829      0.001897
      5.12159      4.14114     10.58298         0.001388     -0.000454     -0.000440
      2.23659      5.05494     10.59158         0.000743      0.000776      0.000291
 -----------------------------------------------------------------------------------
    total drift:                                0.003739     -0.004763      0.002226
```

The levels, in eV, are:

```
on the mesh  k = 0.0000 0.0000 0.0000  highest filled 3.2980  lowest empty 5.1740
on the mesh  k = 0.0000 0.5000 0.5000  highest filled 2.9617  lowest empty 4.9272
```

The gap is 4.9272 − 3.2980 = 1.6292 eV.

Step 3:

```
point 1
DAV:  11    -0.140361786874E+04    0.17784E-06   -0.18381E-06  2656   0.115E-02
   1 F= -.14036179E+04 E0= -.14036179E+04  d E =-.815164E-48
  in kB      -0.69117    -1.56320     3.30818    -1.96901    -1.02958    21.11289
  largest force 540.8 meV/Å
point 2
DAV:  13    -0.140388057902E+04   -0.24206E-06   -0.30596E-06  2728   0.128E-02
   1 F= -.14038806E+04 E0= -.14038806E+04  d E =-.141840E-31
  in kB       0.07857    -0.54802     3.93682    -0.51455    -0.38120     7.50396
  largest force 117.5 meV/Å
point 3
DAV:  10    -0.140390759173E+04    0.20297E-06   -0.47125E-06  3312   0.191E-02
   1 F= -.14039076E+04 E0= -.14039076E+04  d E =-.288220E-29
  in kB      -0.92554    -0.52547     0.06072     0.06730    -0.49066     8.01000
  largest force 44.9 meV/Å
point 4
DAV:  11    -0.140391601115E+04    0.16623E-05   -0.38250E-06  3112   0.133E-02
   1 F= -.14039160E+04 E0= -.14039160E+04  d E =-.597183E-17
  in kB      -0.46977    -0.39956    -0.59846    -0.04350    -0.23639     6.75449
  largest force 25.4 meV/Å
point 5
DAV:  11    -0.140391723260E+04    0.17451E-05   -0.34032E-06  2848   0.123E-02
   1 F= -.14039172E+04 E0= -.14039172E+04  d E =-.597541E-16
  in kB      -0.31184    -0.60873    -0.88453    -0.04469     0.12620     6.12942
  largest force 14.5 meV/Å
point 6
DAV:  11    -0.140391926452E+04   -0.12177E-05   -0.66088E-06  3456   0.128E-02
   1 F= -.14039193E+04 E0= -.14039193E+04  d E =-.249673E-15
  in kB      -0.53785    -0.43818    -0.59250    -0.01259     0.07213     6.12652
  largest force 13.5 meV/Å
point 7
DAV:  11    -0.140392179590E+04   -0.89321E-06   -0.47283E-06  2904   0.134E-02
   1 F= -.14039218E+04 E0= -.14039218E+04  d E =-.822837E-16
  in kB      -0.54326    -0.51498    -0.48552    -0.02770     0.04412     6.39741
  largest force 15.5 meV/Å
point 8
DAV:  14    -0.140392506089E+04    0.40105E-06   -0.18477E-06  2720   0.107E-02
   1 F= -.14039251E+04 E0= -.14039251E+04  d E =-.325745E-20
  in kB      -0.13449    -0.32997     0.81375    -0.02213    -0.33052     7.51953
  largest force 103.4 meV/Å
point 9
DAV:  10    -0.140393242529E+04    0.10006E-06   -0.48900E-06  3032   0.189E-02
   1 F= -.14039324E+04 E0= -.14039324E+04  d E =-.415600E-15
  in kB      -0.22133    -0.41121     0.46815    -0.07162    -0.34101     7.02293
  largest force 73.6 meV/Å
point 10
DAV:  11    -0.140394659118E+04    0.11463E-05   -0.71408E-06  3808   0.247E-02
   1 F= -.14039466E+04 E0= -.14039466E+04  d E =-.525305E-25
  in kB      -1.25249    -1.63605    -1.51277    -0.11085    -0.08347     5.46644
  largest force 44.1 meV/Å
point 11
DAV:  15    -0.140397192896E+04   -0.14751E-06   -0.65244E-06  3272   0.136E-02
   1 F= -.14039719E+04 E0= -.14039719E+04  d E =-.302439E-20
  in kB      -0.59706    -1.18546    -1.64735    -0.16850    -0.14898     4.52568
  largest force 46.2 meV/Å
point 12
DAV:  15    -0.140400755402E+04   -0.24142E-06   -0.15068E-06  2624   0.126E-02
   1 F= -.14040076E+04 E0= -.14040076E+04  d E =-.112647E-16
  in kB      -0.52258    -1.02513    -1.38276    -0.12842    -0.15897     3.32190
  largest force 41.2 meV/Å
point 13
DAV:  16    -0.140404047576E+04    0.90426E-07   -0.19946E-06  2584   0.111E-02
   1 F= -.14040405E+04 E0= -.14040405E+04  d E =-.223481E-11
  in kB      -0.11216    -0.20497    -0.19459    -0.15129    -0.10910     1.73164
  largest force 66.2 meV/Å
point 14
DAV:  14    -0.140406635869E+04    0.26806E-06   -0.28352E-06  2816   0.147E-02
   1 F= -.14040664E+04 E0= -.14040664E+04  d E =-.327826E-11
  in kB       0.04692     0.15690     0.21940    -0.22322    -0.16257     0.30536
  largest force 67.8 meV/Å
point 15
DAV:  12    -0.140409584428E+04   -0.43398E-06   -0.74157E-06  3488   0.275E-02
   1 F= -.14040958E+04 E0= -.14040958E+04  d E =-.624631E-20
  in kB      -0.53732    -0.31092    -0.14633    -0.11082    -0.16547    -1.09147
  largest force 46.8 meV/Å
point 16
DAV:  12    -0.140412294100E+04   -0.14769E-05   -0.93031E-06  3640   0.207E-02
   1 F= -.14041229E+04 E0= -.14041229E+04  d E =-.459902E-29
  in kB      -0.51009    -0.64932    -0.67833    -0.01845    -0.20758    -2.31555
  largest force 49.9 meV/Å
point 17
DAV:  12    -0.140414434507E+04   -0.14522E-05   -0.51103E-06  3352   0.228E-02
   1 F= -.14041443E+04 E0= -.14041443E+04  d E =-.199844E-17
  in kB      -0.38455    -0.74194    -0.58610     0.04617     0.06159    -3.58638
  largest force 36.6 meV/Å
point 18
DAV:  12    -0.140415966146E+04   -0.11623E-05   -0.97086E-06  3376   0.224E-02
   1 F= -.14041597E+04 E0= -.14041597E+04  d E =-.692101E-28
  in kB      -0.44253    -0.70936    -0.83974     0.12141     0.13869    -4.72553
  largest force 25.3 meV/Å
```

The last point's cell, positions and forces are:

```
  volume of cell :     1273.75
      direct lattice vectors                 reciprocal lattice vectors
     9.462392365 -0.089188028 -0.008146767     0.105670638 -0.000092343 -0.011627485
    -0.055408241  9.419101206 -0.578354940     0.000990860  0.105751825 -0.006860419
     1.567050758  0.908726559 14.234148093     0.000100740  0.004296804  0.069968186

 POSITION                                       TOTAL-FORCE (eV/Angst)
 -----------------------------------------------------------------------------------
     10.03877      0.35913      5.59835         0.000107      0.004532     -0.009813
      8.53342      4.40252     12.21919         0.008811      0.004402     -0.003186
      9.08737      6.64497      1.32195        -0.003437     -0.014407     -0.011258
      4.91493      2.58634     12.38290         0.005066      0.010018     -0.005420
     10.67739     10.13123     12.21618        -0.011670     -0.004040      0.000555
      1.74445      3.37628      8.25529        -0.000981     -0.005183      0.003472
      1.53509      2.98434      1.24586         0.001457      0.003502     -0.014688
      6.32981      7.92324      5.25399         0.002372     -0.001321      0.000263
      6.81683      8.23685     12.32502        -0.009271     -0.004891     -0.004318
      7.51224      1.40395      8.37239        -0.004586     -0.000370      0.014046
      7.18385      0.91542      1.50310        -0.008949      0.012363      0.004791
      2.53423      6.10124      5.34309        -0.008210     -0.003410     -0.017676
      2.88121      6.31387     12.47467         0.003591     -0.008221     -0.007062
      3.65380      8.99272      8.00328         0.006191      0.011630      0.014106
      3.20197      8.55066      1.04265        -0.005841      0.012131     -0.014634
      8.22555      4.03997      5.54366        -0.012155      0.001955      0.009373
      9.35237      7.10862      8.09782        -0.004295      0.001730      0.010944
      4.30710      2.24612      5.67798        -0.002926      0.000905     -0.009430
      5.53976      5.22022      8.19722        -0.000062      0.001419      0.003924
      5.43011      4.78029      1.14253        -0.020711      0.007037     -0.012255
      9.61689      3.47519      3.39248        -0.009208     -0.007269     -0.008072
      8.63566      0.67168      3.65689         0.014959     -0.006719     -0.014318
      1.46540      2.08379     10.52755         0.003372      0.009990      0.004949
      8.04666      2.92751     10.41206         0.000633     -0.008244     -0.000474
      5.77189      1.64427      3.58797        -0.015001     -0.008113     -0.006984
      4.77778      8.24381      3.13772         0.013383      0.001081      0.004982
      7.09127      9.53735     10.06073         0.010970     -0.002770      0.016146
      4.31935      1.09884     10.59797         0.008189     -0.002538     -0.011562
      1.87732      9.25447      3.15617        -0.016810     -0.013675     -0.013109
      1.03827      6.40609      3.24334         0.001591     -0.008079      0.005838
      3.28683      7.64487     10.23714         0.015118      0.009169      0.006502
      9.95531      8.61717     10.17241         0.002429      0.006792      0.003855
      7.72896      7.25196      3.18622        -0.007868      0.001048      0.004193
      6.79529      4.43369      3.36427         0.017506     -0.004459      0.006220
      8.95530      5.73740     10.27250         0.013738     -0.002349      0.005742
      6.13556      6.73204     10.27151         0.009204      0.015785      0.015620
      3.98258      5.39492      3.25794        -0.010044     -0.004588     -0.006856
      2.93769      2.61628      3.45617        -0.004768     -0.005855      0.003225
      5.19316      3.89406     10.40312         0.009112     -0.003804      0.017845
      2.33029      4.85570     10.35982         0.008996      0.004816      0.014524
 -----------------------------------------------------------------------------------
    total drift:                               -0.007467      0.009272     -0.000380
```

The levels, in eV, are:

```
on the mesh  k = 0.0000 0.0000 0.0000  highest filled 3.2368  lowest empty 5.0879
on the mesh  k = 0.5000 0.0000 0.0000  highest filled 2.8599  lowest empty 4.8872
```

The gap is 4.8872 − 3.2368 = 1.6504 eV.

The table follows the longest of each kind of bond that the unstrained crystal has, which are the contacts within 1.2 times an atom's nearest distance and under 1 Å longer than the sum of the covalent radii, or else under 1.1 times that sum, counting only a cation's distances to anions. Together, the steps are:

| strain (%) | stress (GPa) | energy (meV/atom) | volume (Å³/atom) | space group | gap on the mesh (eV) | longest Au–Cl (Å) | longest Au–I (Å) |
| --- | --- | --- | --- | --- | --- | --- | --- |
| 0.00 | 0.003 | 0.00 | 31.000 | P1 | 1.711 | 2.401 | 2.636 |
| 5.33 | 0.403 | 2.10 | 31.133 | P1 | 1.673 | 2.405 | 2.640 |
| 10.70 | 0.644 | 7.63 | 31.635 | P1 | 1.629 | 2.407 | 2.649 |
| 16.13 | -0.473 | 8.61 | 31.844 | P1 | 1.650 | 2.416 | 2.644 |

In the relaxed steps the other five stresses stay within 0.039 GPa of the unstrained cell's. The first step's rise in stress over its strain is 7.5 GPa, where the elastic tensor, calculated separately, gives 7.8 for a very small one. The work of a step is the mean of stress times volume at its two ends, times its logarithmic strain, summed over the components. Up to step 2 that comes to 7.5 meV per atom, against a rise in energy of 7.6.

The highest stress is 0.64 GPa, at step 2, so the peak lies at a strain between 5.3 and 16.1%. If the curve bends downwards, no step rises by more than the one before it, so the peak is at most 2 × 0.644 − 0.403 = 0.88 GPa. The strength is then 0.64 to 0.88 GPa. At step 3 the bond that has stretched most in proportion, which need not be the longest, is Au–I, from 2.62 Å at rest to 2.64.

### All the loads

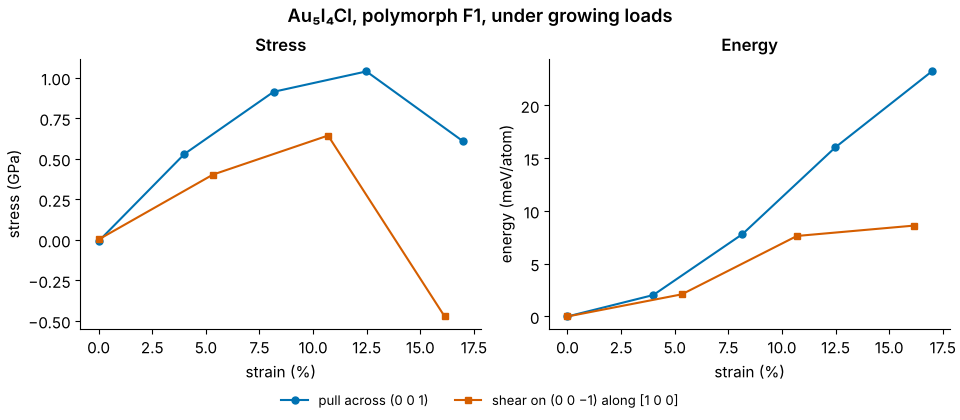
The stress (left) and the energy (right) of polymorph F1 along each load, with the other strains and the atoms relaxed at every step. A curve's peak, which lies near its highest point, is its ideal strength.

In the shear on (0 0 −1) along [1 0 0], step 3 stopped short of the limits, with a force of 25 meV/Å. These strengths are for a perfect crystal at 0 K, with its symmetry kept, and along these loads alone. The weakest direction may be another, and vibrations and flaws would lower them all. Their ranges come from the steps' size alone, and leave out the k-mesh and the functional's error.

## Vibrations at the zone centre, in DFT: polymorph F1 of Au5I4Cl

Polymorph F1 of Au5I4Cl has several orderings, and each that is calculated stands for those nearest to it. At 300 K, ordering F1-219 (P1) stands for 35%, ordering F1-58 (P1) stands for 33% and ordering F1-128 (P1) stands for 19% of the polymorph. Orderings that stand for the other 13% weren't taken further.

### Ordering F1-219 (P1)

#### The relaxed cell

Frequencies are curvatures of the energy at its minimum, and a low one moves a lot with a small error in the structure. So the cell and the atoms were relaxed again with the settings that give the forces: r²SCAN+rVV10 in our DFT code, with projector-augmented waves up to 500 eV and a mesh of 3×3×2 k-points through Γ. All the runs here are without spin polarisation or spin–orbit coupling. Our DFT code's steps follow, between which the energy can also shift slightly as the basis follows the cell. The aim was forces under 0.004 eV/Å and stresses under 0.01 GPa.

| Step | Energy above the lowest (meV/atom) | Largest force component (eV/Å) | Pressure (GPa) |
| --- | --- | --- | --- |
| 1 | 0.392 | 0.0313 | -0.175 |
| 2 | 0.136 | 0.0570 | -0.054 |
| 3 | 0.006 | 0.0057 | 0.000 |
| 4 | 0.000 | 0.0017 | 0.001 |

The volume went from 31.058 to 30.721 Å³ per atom. The total energy at rest is -9698.9703 eV per atom, which compares only with runs of the same build and settings. The space group is P1 and the point group 1. The gap on this mesh is 1.68 eV. The primitive cell that it returned, averaged over that symmetry, has these vectors, as rows in Å. They fix the Cartesian axes x, y and z of every tensor below:

```
 9.4214  -0.0079  -0.0100
 0.0258   9.4261   0.0034
 3.7902   1.7987  13.8336
```

| Atom | Fractional coordinates in the primitive cell |
| --- | --- |
| Au1 | 0.05513 0.39980 0.24595 |
| Au2 | 0.95393 0.09693 0.25255 |
| Au3 | 0.95240 0.10322 0.75264 |
| Au4 | 0.65111 0.20164 0.75354 |
| Au5 | 0.65057 0.19997 0.24966 |
| Au6 | 0.55219 0.90118 0.24643 |
| Au7 | 0.54949 0.90270 0.75551 |
| Au8 | 0.25165 0.00362 0.75389 |
| Au9 | 0.24532 0.00175 0.25148 |
| Au10 | 0.15064 0.70278 0.24528 |
| Au11 | 0.14767 0.69739 0.75413 |
| Au12 | 0.84834 0.80172 0.75766 |
| Au13 | 0.85747 0.79866 0.24535 |
| Au14 | 0.75603 0.49848 0.24817 |
| Au15 | 0.74678 0.49795 0.75500 |
| Au16 | 0.44763 0.59949 0.75573 |
| Au17 | 0.45310 0.60134 0.24640 |
| Au18 | 0.35090 0.30151 0.24645 |
| Au19 | 0.34979 0.29899 0.75356 |
| Au20 | 0.04875 0.39649 0.75008 |
| Cl1 | 0.04496 0.02272 0.39090 |
| Cl2 | 0.63995 0.32300 0.89098 |
| Cl3 | 0.05829 0.77466 0.10755 |
| Cl4 | 0.25021 0.12496 0.89067 |
| I1 | 0.84604 0.92632 0.91082 |
| I2 | 0.06243 0.27847 0.59232 |
| I3 | 0.26793 0.38533 0.08848 |
| I4 | 0.64881 0.82210 0.40023 |
| I5 | 0.43105 0.72375 0.91051 |
| I6 | 0.66668 0.08073 0.59860 |
| I7 | 0.86851 0.17243 0.09703 |
| I8 | 0.23803 0.63004 0.40063 |
| I9 | 0.03430 0.51191 0.90776 |
| I10 | 0.25980 0.88253 0.60031 |
| I11 | 0.45239 0.98438 0.09484 |
| I12 | 0.84257 0.41075 0.40412 |
| I13 | 0.85948 0.67986 0.60187 |
| I14 | 0.43263 0.21725 0.40425 |
| I15 | 0.45987 0.47917 0.59909 |
| I16 | 0.66958 0.58079 0.09215 |

#### Displaced cells and force constants

Each atom that symmetry doesn't relate to an earlier one was moved by 0.015 Å, in as many directions as its site's symmetry needs, and in both senses unless symmetry turns one into the other. That takes 240 cells, where there would be 240 without symmetry. Our DFT code returned these energies in eV (at zero smearing) and forces along x, y and z in eV/Å, with the shifts in Å:

```
at rest; energy -387958.810464
Au1 0.00024 -0.00008 -0.00002
Au2 -0.00026 0.00002 0.00028
Au3 -0.00009 -0.00053 -0.00045
Au4 0.00006 -0.00012 0.00024
Au5 -0.00025 -0.00016 0.00041
Au6 -0.00014 0.00028 0.00037
Au7 0.00002 -0.00027 -0.00059
Au8 -0.00031 -0.00027 0.00097
Au9 0.00042 0.00006 0.00044
Au10 0.00035 -0.00007 -0.00016
Au11 0.00017 -0.00016 -0.00044
Au12 0.00005 -0.00005 -0.00057
Au13 -0.00023 0.00040 -0.00062
Au14 -0.00034 0.00024 0.00040
Au15 0.00053 0.00076 -0.00017
Au16 -0.00002 0.00053 -0.00051
Au17 0.00045 -0.00017 0.00034
Au18 -0.00012 -0.00016 0.00006
Au19 -0.00023 0.00005 0.00076
Au20 0.00024 0.00035 0.00051
Cl1 -0.00025 -0.00043 -0.00120
Cl2 -0.00036 -0.00079 -0.00125
Cl3 0.00016 0.00033 0.00122
Cl4 -0.00042 -0.00023 -0.00166
I1 0.00042 0.00013 0.00051
I2 -0.00028 0.00008 -0.00010
I3 -0.00026 -0.00003 0.00050
I4 0.00040 -0.00006 -0.00033
I5 -0.00015 0.00016 -0.00043
I6 0.00036 0.00014 0.00098
I7 -0.00010 -0.00007 0.00017
I8 -0.00038 -0.00004 -0.00085
I9 -0.00011 -0.00005 -0.00026
I10 -0.00016 -0.00019 0.00056
I11 0.00026 0.00012 0.00022
I12 -0.00016 0.00019 -0.00092
I13 0.00028 0.00007 0.00118
I14 -0.00027 0.00018 -0.00096
I15 0.00023 0.00048 0.00085
I16 0.00024 -0.00064 0.00052

Au1 moved by 0.01500 -0.00001 -0.00002; energy -387958.809766
Au1 -0.09318 0.01754 0.08214
Au2 0.00093 0.00384 0.00012
Au3 -0.00015 -0.00052 -0.00047
Au4 0.00006 -0.00016 0.00008
Au5 0.00002 0.00127 0.00018
Au6 0.00006 0.00038 0.00060
Au7 0.00005 -0.00024 -0.00086
Au8 -0.00035 -0.00034 0.00082
Au9 0.00033 -0.00111 0.00030
Au10 0.00152 0.00372 -0.00030
Au11 0.00009 -0.00016 -0.00046
Au12 0.00004 -0.00007 -0.00074
Au13 -0.00032 -0.00083 -0.00078
Au14 0.01563 -0.00560 0.00676
Au15 0.00055 0.00077 -0.00034
Au16 -0.00002 0.00050 -0.00062
Au17 0.00078 0.00122 0.00009
Au18 0.02006 -0.00733 0.00694
Au19 -0.00024 0.00007 0.00059
Au20 0.00011 0.00044 0.00046
Cl1 -0.00080 -0.00024 -0.00124
Cl2 -0.00051 -0.00077 -0.00102
Cl3 -0.00039 0.00043 0.00134
Cl4 -0.00036 -0.00010 -0.00134
I1 0.00044 0.00012 0.00051
I2 -0.00018 0.00001 -0.00031
I3 0.02579 -0.00767 -0.05227
I4 0.00010 0.00004 -0.00022
I5 -0.00017 0.00017 -0.00021
I6 0.00035 0.00018 0.00121
I7 0.00098 0.00122 0.00245
I8 0.00052 0.00111 0.00125
I9 -0.00003 -0.00011 -0.00050
I10 -0.00013 -0.00018 0.00055
I11 -0.00006 0.00019 0.00032
I12 0.02512 -0.00638 -0.05115
I13 0.00025 0.00011 0.00146
I14 0.00132 -0.00064 0.00121
I15 0.00010 0.00051 0.00092
I16 0.00169 -0.00138 0.00252

Au1 moved by -0.01500 0.00001 0.00002; energy -387958.809760
Au1 0.09347 -0.01757 -0.08219
Au2 -0.00145 -0.00394 0.00046
Au3 -0.00003 -0.00053 -0.00044
Au4 0.00006 -0.00008 0.00041
Au5 -0.00057 -0.00160 0.00065
Au6 -0.00034 0.00019 0.00013
Au7 -0.00002 -0.00030 -0.00032
Au8 -0.00027 -0.00021 0.00111
Au9 0.00050 0.00122 0.00058
Au10 -0.00082 -0.00373 -0.00004
Au11 0.00024 -0.00016 -0.00042
Au12 0.00005 -0.00003 -0.00042
Au13 -0.00015 0.00162 -0.00045
Au14 -0.01777 0.00661 -0.00605
Au15 0.00052 0.00075 0.00001
Au16 -0.00002 0.00056 -0.00041
Au17 0.00016 -0.00155 0.00058
Au18 -0.01865 0.00640 -0.00671
Au19 -0.00022 0.00004 0.00092
Au20 0.00038 0.00027 0.00056
Cl1 0.00029 -0.00061 -0.00119
Cl2 -0.00021 -0.00080 -0.00149
Cl3 0.00072 0.00022 0.00113
Cl4 -0.00047 -0.00037 -0.00198
I1 0.00041 0.00014 0.00052
I2 -0.00038 0.00015 0.00011
I3 -0.02584 0.00729 0.05134
I4 0.00071 -0.00015 -0.00045
I5 -0.00013 0.00014 -0.00066
I6 0.00038 0.00011 0.00076
I7 -0.00114 -0.00135 -0.00212
I8 -0.00131 -0.00118 -0.00293
I9 -0.00019 0.00001 -0.00003
I10 -0.00020 -0.00021 0.00056
I11 0.00057 0.00005 0.00013
I12 -0.02588 0.00705 0.05123
I13 0.00030 0.00002 0.00090
I14 -0.00178 0.00099 -0.00308
I15 0.00037 0.00044 0.00079
I16 -0.00128 0.00011 -0.00154

Au1 moved by 0.00004 0.01500 0.00001; energy -387958.810157
Au1 0.01748 -0.04081 -0.02413
Au2 0.00359 0.01165 -0.00010
Au3 -0.00006 -0.00052 -0.00040
Au4 0.00006 -0.00015 0.00033
Au5 0.00122 -0.00035 0.00034
Au6 0.00004 0.00045 0.00046
Au7 -0.00008 -0.00024 -0.00012
Au8 -0.00031 -0.00031 0.00092
Au9 -0.00083 0.00040 0.00057
Au10 0.00452 0.01281 -0.00030
Au11 0.00019 -0.00017 -0.00039
Au12 0.00005 -0.00005 -0.00064
Au13 -0.00155 0.00081 -0.00048
Au14 -0.00568 0.00137 -0.00165
Au15 0.00051 0.00073 -0.00020
Au16 -0.00004 0.00048 -0.00043
Au17 0.00184 -0.00036 0.00028
Au18 -0.00641 0.00122 -0.00215
Au19 -0.00027 0.00004 0.00071
Au20 0.00025 0.00031 0.00049
Cl1 -0.00138 0.00182 -0.00445
Cl2 -0.00037 -0.00085 -0.00126
Cl3 -0.00109 0.00282 -0.00222
Cl4 -0.00039 -0.00007 -0.00148
I1 0.00043 0.00008 0.00049
I2 -0.00034 0.00007 -0.00005
I3 -0.00818 0.00319 0.01644
I4 0.00033 -0.00044 -0.00051
I5 0.00004 0.00036 -0.00104
I6 0.00053 0.00033 0.00042
I7 0.00262 0.00114 0.00346
I8 0.00223 0.00105 0.00229
I9 -0.00014 -0.00005 -0.00017
I10 -0.00015 -0.00022 0.00052
I11 0.00011 -0.00022 0.00000
I12 -0.00742 0.00292 0.01376
I13 0.00021 0.00023 0.00139
I14 -0.00118 0.00046 -0.00156
I15 0.00023 0.00044 0.00091
I16 -0.00063 -0.00038 0.00000

Au1 moved by -0.00004 -0.01500 -0.00001; energy -387958.810160
Au1 -0.01700 0.04063 0.02408
Au2 -0.00457 -0.01287 0.00072
Au3 -0.00012 -0.00053 -0.00051
Au4 0.00006 -0.00009 0.00016
Au5 -0.00173 0.00004 0.00048
Au6 -0.00032 0.00012 0.00027
Au7 0.00011 -0.00030 -0.00105
Au8 -0.00031 -0.00024 0.00102
Au9 0.00168 -0.00031 0.00031
Au10 -0.00338 -0.01168 -0.00004
Au11 0.00014 -0.00015 -0.00049
Au12 0.00005 -0.00005 -0.00051
Au13 0.00106 0.00001 -0.00075
Au14 0.00491 -0.00093 0.00250
Au15 0.00056 0.00080 -0.00013
Au16 0.00001 0.00058 -0.00060
Au17 -0.00095 0.00001 0.00039
Au18 0.00627 -0.00150 0.00222
Au19 -0.00018 0.00007 0.00081
Au20 0.00023 0.00039 0.00053
Cl1 0.00091 -0.00274 0.00213
Cl2 -0.00035 -0.00072 -0.00125
Cl3 0.00138 -0.00211 0.00459
Cl4 -0.00045 -0.00040 -0.00184
I1 0.00042 0.00018 0.00054
I2 -0.00022 0.00009 -0.00015
I3 0.00770 -0.00306 -0.01536
I4 0.00048 0.00032 -0.00015
I5 -0.00035 -0.00006 0.00018
I6 0.00020 -0.00004 0.00154
I7 -0.00285 -0.00127 -0.00315
I8 -0.00296 -0.00113 -0.00395
I9 -0.00009 -0.00005 -0.00035
I10 -0.00018 -0.00017 0.00059
I11 0.00040 0.00045 0.00045
I12 0.00710 -0.00272 -0.01570
I13 0.00034 -0.00009 0.00097
I14 0.00064 -0.00009 -0.00037
I15 0.00023 0.00052 0.00081
I16 0.00111 -0.00091 0.00105

Au1 moved by 0.00393 0.00187 0.01435; energy -387958.809818
Au1 0.05648 -0.02380 -0.10243
Au2 0.00049 0.00240 -0.00033
Au3 -0.00017 -0.00061 -0.00029
Au4 0.00020 0.00005 0.00056
Au5 -0.00020 0.00008 -0.00004
Au6 -0.00028 0.00025 0.00005
Au7 -0.00010 -0.00034 -0.00020
Au8 -0.00028 -0.00020 0.00114
Au9 0.00014 -0.00004 0.00003
Au10 0.00114 0.00264 -0.00065
Au11 0.00008 -0.00024 -0.00028
Au12 0.00005 0.00001 -0.00040
Au13 -0.00050 0.00033 -0.00103
Au14 -0.00325 0.00111 -0.00099
Au15 0.00053 0.00055 0.00014
Au16 0.00016 0.00063 -0.00024
Au17 0.00047 0.00009 -0.00006
Au18 -0.00238 0.00051 -0.00182
Au19 -0.00013 -0.00015 0.00103
Au20 0.00017 0.00055 0.00073
Cl1 0.00001 -0.00152 -0.00035
Cl2 -0.00028 -0.00086 -0.00208
Cl3 0.00044 -0.00082 0.00203
Cl4 -0.00045 -0.00018 -0.00191
I1 0.00042 0.00010 0.00039
I2 0.00010 -0.00005 -0.00038
I3 -0.02890 0.00876 0.05029
I4 0.00047 -0.00026 -0.00010
I5 -0.00011 -0.00004 -0.00058
I6 0.00042 0.00000 0.00085
I7 0.00185 0.00157 0.00227
I8 0.00153 0.00149 0.00120
I9 0.00028 -0.00022 -0.00058
I10 -0.00017 -0.00023 0.00050
I11 0.00034 -0.00013 0.00051
I12 -0.03073 0.00860 0.05087
I13 0.00033 0.00025 0.00117
I14 0.00064 -0.00001 -0.00029
I15 0.00007 0.00051 0.00009
I16 0.00112 -0.00080 0.00116

Au1 moved by -0.00393 -0.00187 -0.01435; energy -387958.809817
Au1 -0.05600 0.02368 0.10238
Au2 -0.00101 -0.00239 0.00093
Au3 -0.00001 -0.00044 -0.00062
Au4 -0.00008 -0.00029 -0.00008
Au5 -0.00028 -0.00041 0.00087
Au6 0.00000 0.00032 0.00068
Au7 0.00013 -0.00020 -0.00097
Au8 -0.00034 -0.00035 0.00080
Au9 0.00069 0.00017 0.00085
Au10 -0.00044 -0.00273 0.00029
Au11 0.00026 -0.00009 -0.00059
Au12 0.00004 -0.00011 -0.00076
Au13 0.00003 0.00045 -0.00021
Au14 0.00269 -0.00069 0.00192
Au15 0.00054 0.00098 -0.00047
Au16 -0.00020 0.00042 -0.00079
Au17 0.00040 -0.00042 0.00073
Au18 0.00202 -0.00077 0.00180
Au19 -0.00033 0.00026 0.00048
Au20 0.00032 0.00015 0.00029
Cl1 -0.00051 0.00065 -0.00207
Cl2 -0.00044 -0.00072 -0.00042
Cl3 -0.00011 0.00149 0.00043
Cl4 -0.00039 -0.00028 -0.00141
I1 0.00043 0.00016 0.00064
I2 -0.00066 0.00021 0.00017
I3 0.03047 -0.00929 -0.05136
I4 0.00033 0.00015 -0.00056
I5 -0.00020 0.00035 -0.00029
I6 0.00031 0.00028 0.00111
I7 -0.00208 -0.00173 -0.00193
I8 -0.00225 -0.00154 -0.00289
I9 -0.00050 0.00011 0.00006
I10 -0.00016 -0.00016 0.00061
I11 0.00018 0.00036 -0.00006
I12 0.02834 -0.00777 -0.05062
I13 0.00022 -0.00012 0.00120
I14 -0.00118 0.00038 -0.00163
I15 0.00039 0.00044 0.00162
I16 -0.00063 -0.00049 -0.00013

Au2 moved by 0.01500 -0.00001 -0.00002; energy -387958.809679
Au1 0.00144 0.00406 -0.00010
Au2 -0.10468 0.02088 -0.08501
Au3 -0.00007 -0.00054 -0.00026
Au4 0.00007 -0.00009 0.00030
Au5 0.01018 -0.00403 -0.00564
Au6 0.00039 0.00172 0.00077
Au7 0.00000 -0.00028 -0.00055
Au8 -0.00036 -0.00021 0.00105
Au9 0.03026 -0.01030 -0.00825
Au10 0.00020 -0.00128 -0.00009
Au11 0.00011 -0.00023 -0.00015
Au12 0.00006 -0.00005 -0.00036
Au13 0.00101 0.00465 -0.00045
Au14 -0.00026 -0.00116 0.00065
Au15 0.00054 0.00071 0.00001
Au16 -0.00002 0.00055 -0.00049
Au17 0.00068 -0.00008 0.00006
Au18 0.00013 0.00111 0.00022
Au19 -0.00027 0.00007 0.00077
Au20 0.00026 0.00034 0.00077
Cl1 0.02685 -0.00824 0.05001
Cl2 -0.00043 -0.00077 -0.00137
Cl3 -0.00036 0.00050 0.00117
Cl4 -0.00038 -0.00025 -0.00161
I1 0.00042 0.00016 0.00027
I2 -0.00028 0.00019 -0.00028
I3 0.00065 0.00100 -0.00144
I4 0.00112 0.00092 -0.00267
I5 -0.00014 0.00015 -0.00044
I6 0.00032 0.00015 0.00100
I7 0.03100 -0.00911 0.05720
I8 -0.00073 0.00015 -0.00088
I9 -0.00011 0.00006 -0.00071
I10 -0.00006 -0.00022 0.00040
I11 0.00225 -0.00078 -0.00274
I12 -0.00105 0.00081 -0.00090
I13 0.00019 -0.00002 0.00105
I14 0.00096 -0.00048 -0.00254
I15 0.00026 0.00047 0.00086
I16 -0.00014 -0.00055 0.00035

Au2 moved by -0.01500 0.00001 0.00002; energy -387958.809694
Au1 -0.00095 -0.00406 0.00005
Au2 0.10271 -0.02035 0.08573
Au3 -0.00011 -0.00051 -0.00065
Au4 0.00004 -0.00015 0.00019
Au5 -0.01166 0.00406 0.00654
Au6 -0.00074 -0.00116 -0.00006
Au7 0.00004 -0.00026 -0.00062
Au8 -0.00026 -0.00034 0.00088
Au9 -0.02733 0.00963 0.00902
Au10 0.00050 0.00114 -0.00023
Au11 0.00023 -0.00010 -0.00072
Au12 0.00004 -0.00005 -0.00078
Au13 -0.00148 -0.00401 -0.00082
Au14 -0.00043 0.00163 0.00014
Au15 0.00053 0.00082 -0.00034
Au16 -0.00001 0.00051 -0.00054
Au17 0.00021 -0.00025 0.00062
Au18 -0.00031 -0.00143 -0.00008
Au19 -0.00019 0.00004 0.00075
Au20 0.00023 0.00036 0.00024
Cl1 -0.02653 0.00690 -0.05021
Cl2 -0.00030 -0.00080 -0.00113
Cl3 0.00067 0.00018 0.00130
Cl4 -0.00046 -0.00022 -0.00171
I1 0.00043 0.00010 0.00075
I2 -0.00027 -0.00004 0.00009
I3 -0.00118 -0.00105 0.00244
I4 -0.00027 -0.00103 0.00203
I5 -0.00016 0.00016 -0.00042
I6 0.00041 0.00014 0.00097
I7 -0.03170 0.00938 -0.05913
I8 -0.00003 -0.00023 -0.00082
I9 -0.00012 -0.00017 0.00019
I10 -0.00027 -0.00017 0.00071
I11 -0.00164 0.00100 0.00309
I12 0.00074 -0.00046 -0.00096
I13 0.00037 0.00017 0.00131
I14 -0.00156 0.00087 0.00066
I15 0.00020 0.00048 0.00083
I16 0.00062 -0.00074 0.00070

Au2 moved by 0.00004 0.01500 0.00001; energy -387958.810120
Au1 0.00438 0.01281 -0.00020
Au2 0.01992 -0.04592 0.02739
Au3 -0.00014 -0.00063 -0.00056
Au4 0.00003 -0.00012 0.00022
Au5 -0.00398 0.00034 0.00238
Au6 0.00132 0.00013 0.00040
Au7 0.00000 -0.00028 -0.00059
Au8 -0.00029 -0.00029 0.00093
Au9 -0.00932 0.00189 0.00335
Au10 -0.00083 0.00020 -0.00031
Au11 0.00022 -0.00016 -0.00033
Au12 -0.00003 -0.00007 -0.00086
Au13 0.00424 0.01350 -0.00034
Au14 -0.00176 0.00094 0.00016
Au15 0.00056 0.00080 -0.00018
Au16 0.00000 0.00052 -0.00053
Au17 0.00051 -0.00004 0.00030
Au18 0.00108 -0.00035 0.00010
Au19 -0.00023 0.00004 0.00074
Au20 0.00022 0.00028 0.00043
Cl1 -0.00737 0.00556 -0.01713
Cl2 -0.00038 -0.00083 -0.00125
Cl3 -0.00113 0.00271 0.00458
Cl4 -0.00043 -0.00021 -0.00168
I1 0.00067 0.00046 0.00123
I2 -0.00018 0.00008 0.00009
I3 0.00217 0.00088 -0.00229
I4 0.00325 0.00095 -0.00381
I5 -0.00010 0.00014 -0.00040
I6 0.00038 0.00011 0.00097
I7 -0.00988 0.00388 -0.01844
I8 -0.00042 -0.00036 -0.00068
I9 -0.00018 0.00021 -0.00057
I10 -0.00022 -0.00017 0.00061
I11 -0.00079 0.00038 0.00100
I12 -0.00122 0.00258 0.00292
I13 0.00024 0.00015 0.00119
I14 -0.00089 0.00047 -0.00052
I15 0.00024 0.00046 0.00082
I16 0.00034 -0.00106 0.00085

Au2 moved by -0.00004 -0.01500 -0.00001; energy -387958.810118
Au1 -0.00344 -0.01171 0.00012
Au2 -0.02058 0.04617 -0.02685
Au3 -0.00004 -0.00043 -0.00035
Au4 0.00008 -0.00013 0.00026
Au5 0.00343 -0.00069 -0.00162
Au6 -0.00161 0.00046 0.00033
Au7 0.00004 -0.00026 -0.00058
Au8 -0.00032 -0.00026 0.00099
Au9 0.01022 -0.00171 -0.00238
Au10 0.00154 -0.00037 -0.00001
Au11 0.00012 -0.00016 -0.00055
Au12 0.00012 -0.00003 -0.00029
Au13 -0.00522 -0.01406 -0.00097
Au14 0.00105 -0.00044 0.00062
Au15 0.00051 0.00072 -0.00015
Au16 -0.00003 0.00054 -0.00050
Au17 0.00038 -0.00029 0.00038
Au18 -0.00131 0.00002 0.00003
Au19 -0.00023 0.00006 0.00078
Au20 0.00027 0.00042 0.00059
Cl1 0.00712 -0.00632 0.01483
Cl2 -0.00035 -0.00075 -0.00125
Cl3 0.00147 -0.00210 -0.00221
Cl4 -0.00041 -0.00025 -0.00164
I1 0.00017 -0.00019 -0.00020
I2 -0.00037 0.00008 -0.00028
I3 -0.00264 -0.00095 0.00325
I4 -0.00247 -0.00106 0.00319
I5 -0.00021 0.00017 -0.00046
I6 0.00035 0.00017 0.00099
I7 0.00962 -0.00426 0.01878
I8 -0.00034 0.00028 -0.00101
I9 -0.00005 -0.00032 0.00004
I10 -0.00011 -0.00022 0.00051
I11 0.00130 -0.00014 -0.00054
I12 0.00090 -0.00218 -0.00469
I13 0.00031 -0.00001 0.00117
I14 0.00037 -0.00010 -0.00141
I15 0.00022 0.00049 0.00087
I16 0.00015 -0.00023 0.00019

Au2 moved by 0.00393 0.00187 0.01435; energy -387958.809246
Au1 0.00089 0.00216 -0.00061
Au2 -0.10651 0.02589 -0.14384
Au3 -0.00013 -0.00058 -0.00016
Au4 0.00016 0.00011 0.00057
Au5 0.00848 -0.00340 -0.00295
Au6 0.00028 0.00078 0.00010
Au7 0.00002 -0.00039 -0.00041
Au8 -0.00034 -0.00005 0.00125
Au9 0.01464 -0.00499 -0.00865
Au10 0.00025 -0.00039 -0.00050
Au11 0.00007 -0.00032 -0.00002
Au12 0.00013 0.00001 -0.00024
Au13 0.00068 0.00345 -0.00112
Au14 -0.00033 -0.00024 -0.00009
Au15 0.00046 0.00057 0.00027
Au16 -0.00001 0.00056 -0.00043
Au17 0.00075 -0.00007 -0.00013
Au18 0.00030 0.00012 -0.00015
Au19 -0.00027 -0.00005 0.00093
Au20 0.00027 0.00042 0.00091
Cl1 0.03880 -0.01247 0.07212
Cl2 -0.00048 -0.00076 -0.00196
Cl3 -0.00060 0.00197 0.00272
Cl4 -0.00043 -0.00025 -0.00208
I1 0.00044 0.00046 0.00048
I2 -0.00026 0.00028 -0.00023
I3 -0.00105 -0.00057 0.00087
I4 -0.00065 -0.00090 0.00000
I5 -0.00013 0.00023 -0.00053
I6 0.00007 0.00019 0.00072
I7 0.04642 -0.01404 0.08225
I8 -0.00067 0.00021 -0.00061
I9 -0.00021 -0.00018 -0.00055
I10 0.00012 -0.00027 0.00019
I11 0.00028 -0.00015 -0.00040
I12 -0.00124 0.00268 0.00107
I13 0.00017 -0.00011 0.00097
I14 -0.00055 0.00007 -0.00129
I15 0.00026 0.00050 0.00079
I16 -0.00007 -0.00048 0.00070

Au2 moved by -0.00393 -0.00187 -0.01435; energy -387958.809234
Au1 -0.00038 -0.00223 0.00054
Au2 0.10649 -0.02596 0.14561
Au3 -0.00005 -0.00048 -0.00075
Au4 -0.00004 -0.00035 -0.00009
Au5 -0.00897 0.00308 0.00374
Au6 -0.00055 -0.00021 0.00061
Au7 0.00001 -0.00014 -0.00076
Au8 -0.00028 -0.00050 0.00068
Au9 -0.01385 0.00509 0.00949
Au10 0.00045 0.00027 0.00018
Au11 0.00027 0.00000 -0.00086
Au12 -0.00003 -0.00011 -0.00091
Au13 -0.00117 -0.00276 -0.00011
Au14 -0.00036 0.00068 0.00087
Au15 0.00060 0.00096 -0.00060
Au16 -0.00002 0.00051 -0.00059
Au17 0.00014 -0.00027 0.00081
Au18 -0.00054 -0.00044 0.00028
Au19 -0.00019 0.00015 0.00059
Au20 0.00022 0.00029 0.00011
Cl1 -0.03589 0.01029 -0.07039
Cl2 -0.00024 -0.00081 -0.00054
Cl3 0.00093 -0.00133 -0.00027
Cl4 -0.00041 -0.00021 -0.00124
I1 0.00041 -0.00019 0.00055
I2 -0.00029 -0.00012 0.00003
I3 0.00054 0.00051 0.00015
I4 0.00145 0.00077 -0.00068
I5 -0.00017 0.00008 -0.00033
I6 0.00066 0.00009 0.00124
I7 -0.05046 0.01534 -0.08716
I8 -0.00010 -0.00029 -0.00108
I9 -0.00002 0.00007 0.00002
I10 -0.00045 -0.00012 0.00092
I11 0.00024 0.00039 0.00082
I12 0.00091 -0.00224 -0.00290
I13 0.00039 0.00025 0.00139
I14 0.00001 0.00030 -0.00062
I15 0.00020 0.00045 0.00090
I16 0.00055 -0.00080 0.00034

Au3 moved by 0.01500 -0.00001 -0.00002; energy -387958.810134
Au1 0.00018 -0.00004 -0.00009
Au2 -0.00024 -0.00003 0.00024
Au3 -0.04393 -0.01697 0.02465
Au4 0.01283 -0.00401 0.00017
Au5 -0.00028 -0.00020 0.00054
Au6 -0.00019 0.00028 0.00039
Au7 0.00054 0.00099 -0.00080
Au8 0.01458 -0.00540 0.00116
Au9 0.00043 0.00003 0.00055
Au10 0.00028 -0.00002 -0.00029
Au11 -0.00006 -0.00156 -0.00038
Au12 0.00091 0.00461 0.00149
Au13 -0.00024 0.00040 -0.00073
Au14 -0.00032 0.00031 0.00019
Au15 0.00036 -0.00059 -0.00017
Au16 0.00010 0.00047 -0.00059
Au17 0.00046 -0.00019 0.00026
Au18 -0.00019 -0.00015 0.00008
Au19 0.00019 0.00144 0.00058
Au20 0.00193 0.00821 0.00265
Cl1 -0.00023 -0.00041 -0.00126
Cl2 0.00046 -0.00308 -0.00400
Cl3 0.00033 0.00026 0.00157
Cl4 0.00197 0.00093 0.00181
I1 0.00373 0.00738 -0.01541
I2 0.00232 0.00719 -0.01593
I3 -0.00025 -0.00006 0.00051
I4 0.00040 -0.00012 -0.00036
I5 -0.00059 0.00009 -0.00021
I6 0.00323 0.00156 0.00489
I7 -0.00010 0.00003 0.00008
I8 -0.00043 -0.00004 -0.00081
I9 0.00014 0.00087 0.00039
I10 0.00078 -0.00323 -0.00277
I11 0.00037 0.00019 -0.00002
I12 0.00003 0.00000 -0.00042
I13 0.00053 0.00079 0.00170
I14 -0.00004 0.00025 -0.00130
I15 -0.00014 0.00050 0.00108
I16 0.00011 -0.00068 0.00055

Au3 moved by -0.01500 0.00001 0.00002; energy -387958.810137
Au1 0.00031 -0.00011 0.00006
Au2 -0.00028 0.00007 0.00032
Au3 0.04368 0.01586 -0.02553
Au4 -0.01405 0.00425 0.00032
Au5 -0.00022 -0.00013 0.00028
Au6 -0.00009 0.00028 0.00034
Au7 -0.00053 -0.00156 -0.00037
Au8 -0.01381 0.00433 0.00078
Au9 0.00040 0.00008 0.00034
Au10 0.00042 -0.00011 -0.00004
Au11 0.00039 0.00124 -0.00048
Au12 -0.00080 -0.00479 -0.00259
Au13 -0.00023 0.00039 -0.00052
Au14 -0.00037 0.00016 0.00060
Au15 0.00072 0.00212 -0.00017
Au16 -0.00013 0.00059 -0.00043
Au17 0.00043 -0.00015 0.00042
Au18 -0.00005 -0.00016 0.00004
Au19 -0.00063 -0.00131 0.00093
Au20 -0.00149 -0.00741 -0.00169
Cl1 -0.00027 -0.00045 -0.00113
Cl2 -0.00118 0.00153 0.00155
Cl3 -0.00002 0.00040 0.00087
Cl4 -0.00276 -0.00138 -0.00506
I1 -0.00268 -0.00711 0.01633
I2 -0.00302 -0.00696 0.01578
I3 -0.00026 0.00000 0.00049
I4 0.00040 0.00000 -0.00029
I5 0.00028 0.00023 -0.00065
I6 -0.00254 -0.00130 -0.00299
I7 -0.00010 -0.00016 0.00026
I8 -0.00033 -0.00003 -0.00090
I9 -0.00037 -0.00098 -0.00092
I10 -0.00113 0.00280 0.00385
I11 0.00015 0.00004 0.00046
I12 -0.00033 0.00038 -0.00142
I13 0.00002 -0.00064 0.00067
I14 -0.00050 0.00012 -0.00062
I15 0.00061 0.00045 0.00062
I16 0.00036 -0.00061 0.00050

Au3 moved by 0.00004 0.01500 0.00001; energy -387958.809761
Au1 0.00025 -0.00007 -0.00010
Au2 -0.00027 -0.00008 0.00025
Au3 -0.01677 -0.09332 0.08068
Au4 -0.00438 0.00118 0.00018
Au5 -0.00026 -0.00022 0.00014
Au6 -0.00012 0.00027 0.00027
Au7 0.00141 -0.00030 -0.00073
Au8 -0.00472 0.00120 0.00080
Au9 0.00039 0.00004 0.00025
Au10 0.00030 -0.00004 -0.00031
Au11 -0.00127 -0.00005 -0.00067
Au12 0.00487 0.01307 0.00535
Au13 -0.00021 0.00038 -0.00074
Au14 -0.00037 0.00027 0.00021
Au15 -0.00066 0.00105 -0.00048
Au16 -0.00003 0.00072 -0.00028
Au17 0.00047 -0.00013 0.00028
Au18 -0.00008 -0.00018 -0.00005
Au19 0.00090 -0.00003 0.00061
Au20 0.00843 0.02454 0.00711
Cl1 -0.00026 -0.00038 -0.00126
Cl2 -0.00133 0.00016 0.00072
Cl3 0.00016 0.00032 0.00145
Cl4 -0.00064 -0.00081 -0.00173
I1 0.00734 0.02618 -0.05094
I2 0.00695 0.02309 -0.05015
I3 -0.00028 -0.00001 0.00054
I4 0.00040 -0.00003 -0.00035
I5 -0.00033 -0.00013 -0.00031
I6 0.00013 -0.00069 0.00109
I7 -0.00009 0.00008 0.00004
I8 -0.00039 -0.00016 -0.00087
I9 0.00084 0.00185 0.00220
I10 -0.00148 0.00106 0.00302
I11 0.00027 0.00009 0.00052
I12 -0.00020 0.00016 -0.00072
I13 0.00102 0.00141 0.00297
I14 -0.00035 0.00019 -0.00053
I15 0.00012 0.00013 0.00100
I16 0.00024 -0.00083 0.00056

Au3 moved by -0.00004 -0.01500 -0.00001; energy -387958.809780
Au1 0.00024 -0.00008 0.00008
Au2 -0.00024 0.00012 0.00032
Au3 0.01634 0.09156 -0.08179
Au4 0.00434 -0.00141 0.00031
Au5 -0.00024 -0.00010 0.00068
Au6 -0.00016 0.00030 0.00046
Au7 -0.00137 -0.00025 -0.00043
Au8 0.00425 -0.00175 0.00114
Au9 0.00044 0.00007 0.00064
Au10 0.00040 -0.00010 -0.00002
Au11 0.00161 -0.00032 -0.00019
Au12 -0.00523 -0.01436 -0.00658
Au13 -0.00026 0.00042 -0.00052
Au14 -0.00032 0.00020 0.00058
Au15 0.00172 0.00053 0.00013
Au16 0.00000 0.00034 -0.00074
Au17 0.00042 -0.00021 0.00040
Au18 -0.00016 -0.00013 0.00018
Au19 -0.00137 0.00014 0.00090
Au20 -0.00723 -0.02189 -0.00604
Cl1 -0.00024 -0.00049 -0.00114
Cl2 0.00060 -0.00176 -0.00321
Cl3 0.00015 0.00034 0.00100
Cl4 -0.00022 0.00033 -0.00162
I1 -0.00679 -0.02633 0.05390
I2 -0.00720 -0.02257 0.04821
I3 -0.00024 -0.00005 0.00046
I4 0.00041 -0.00009 -0.00031
I5 0.00003 0.00045 -0.00056
I6 0.00063 0.00098 0.00090
I7 -0.00011 -0.00023 0.00030
I8 -0.00038 0.00008 -0.00084
I9 -0.00105 -0.00188 -0.00267
I10 0.00116 -0.00142 -0.00191
I11 0.00024 0.00015 -0.00008
I12 -0.00010 0.00023 -0.00112
I13 -0.00048 -0.00134 -0.00066
I14 -0.00019 0.00018 -0.00138
I15 0.00035 0.00081 0.00070
I16 0.00024 -0.00046 0.00050

Au3 moved by 0.00393 0.00187 0.01435; energy -387958.809768
Au1 0.00021 -0.00002 0.00012
Au2 -0.00007 -0.00011 0.00052
Au3 0.01037 0.06151 -0.10719
Au4 0.00302 -0.00112 -0.00022
Au5 -0.00042 -0.00022 0.00075
Au6 -0.00014 0.00029 0.00051
Au7 0.00019 -0.00010 -0.00110
Au8 0.00279 -0.00138 0.00046
Au9 0.00030 0.00004 0.00078
Au10 0.00058 0.00000 0.00014
Au11 0.00003 -0.00067 -0.00080
Au12 -0.00139 -0.00350 -0.00161
Au13 -0.00025 0.00043 -0.00048
Au14 -0.00011 0.00029 0.00072
Au15 0.00037 0.00030 -0.00048
Au16 0.00009 0.00033 -0.00085
Au17 0.00024 0.00014 0.00067
Au18 -0.00010 -0.00016 0.00021
Au19 -0.00013 0.00031 0.00031
Au20 -0.00075 -0.00189 -0.00218
Cl1 -0.00029 -0.00033 -0.00165
Cl2 -0.00100 -0.00016 -0.00057
Cl3 0.00008 0.00036 0.00100
Cl4 0.00153 0.00045 0.00031
I1 -0.00897 -0.03290 0.05656
I2 -0.00860 -0.02690 0.05043
I3 -0.00019 -0.00008 0.00047
I4 0.00046 -0.00009 -0.00039
I5 -0.00015 0.00034 -0.00022
I6 0.00311 0.00106 0.00335
I7 0.00002 0.00041 -0.00004
I8 -0.00041 -0.00010 -0.00164
I9 0.00012 0.00093 0.00039
I10 -0.00137 0.00085 0.00136
I11 0.00015 0.00026 0.00002
I12 0.00007 0.00014 -0.00086
I13 0.00050 0.00097 0.00165
I14 -0.00040 0.00035 -0.00114
I15 0.00033 0.00064 0.00111
I16 0.00019 -0.00070 -0.00042

Au3 moved by -0.00393 -0.00187 -0.01435; energy -387958.809784
Au1 0.00027 -0.00013 -0.00015
Au2 -0.00045 0.00015 0.00004
Au3 -0.01053 -0.06236 0.10622
Au4 -0.00295 0.00091 0.00074
Au5 -0.00008 -0.00011 0.00007
Au6 -0.00015 0.00028 0.00022
Au7 -0.00014 -0.00044 -0.00006
Au8 -0.00335 0.00080 0.00144
Au9 0.00053 0.00007 0.00011
Au10 0.00012 -0.00014 -0.00047
Au11 0.00031 0.00037 -0.00007
Au12 0.00152 0.00352 0.00056
Au13 -0.00021 0.00036 -0.00077
Au14 -0.00057 0.00018 0.00007
Au15 0.00069 0.00122 0.00014
Au16 -0.00012 0.00073 -0.00018
Au17 0.00065 -0.00048 0.00002
Au18 -0.00013 -0.00016 -0.00009
Au19 -0.00034 -0.00021 0.00121
Au20 0.00119 0.00243 0.00304
Cl1 -0.00021 -0.00053 -0.00074
Cl2 0.00028 -0.00142 -0.00194
Cl3 0.00024 0.00030 0.00144
Cl4 -0.00233 -0.00091 -0.00362
I1 0.00902 0.03103 -0.05320
I2 0.00884 0.02906 -0.05284
I3 -0.00032 0.00002 0.00053
I4 0.00034 -0.00003 -0.00026
I5 -0.00015 -0.00003 -0.00065
I6 -0.00244 -0.00079 -0.00139
I7 -0.00021 -0.00055 0.00037
I8 -0.00035 0.00003 -0.00006
I9 -0.00036 -0.00105 -0.00092
I10 0.00105 -0.00125 -0.00023
I11 0.00037 -0.00003 0.00043
I12 -0.00038 0.00025 -0.00098
I13 0.00006 -0.00083 0.00071
I14 -0.00013 0.00002 -0.00077
I15 0.00013 0.00031 0.00059
I16 0.00028 -0.00059 0.00147

Au4 moved by 0.01500 -0.00001 -0.00002; energy -387958.810108
Au1 0.00025 -0.00008 0.00013
Au2 -0.00024 0.00000 0.00039
Au3 0.01402 -0.00518 -0.00045
Au4 -0.04758 -0.01935 -0.02605
Au5 -0.00031 -0.00017 0.00039
Au6 -0.00015 0.00027 0.00042
Au7 0.00099 0.00481 -0.00303
Au8 0.00015 0.00120 0.00123
Au9 0.00036 0.00008 0.00061
Au10 0.00035 -0.00006 -0.00013
Au11 0.00030 -0.00025 -0.00040
Au12 -0.00015 -0.00142 -0.00063
Au13 -0.00023 0.00043 -0.00062
Au14 -0.00034 0.00024 0.00043
Au15 0.00173 0.00794 -0.00263
Au16 -0.00019 -0.00072 -0.00058
Au17 0.00043 -0.00016 0.00036
Au18 -0.00013 -0.00016 0.00001
Au19 0.01264 -0.00412 0.00053
Au20 0.00066 0.00150 0.00062
Cl1 -0.00009 -0.00049 -0.00155
Cl2 0.00575 0.00729 0.01495
Cl3 0.00014 0.00032 0.00120
Cl4 0.00176 0.00083 -0.00509
I1 0.00130 -0.00208 0.00347
I2 0.00253 0.00128 -0.00393
I3 -0.00026 -0.00010 0.00033
I4 0.00029 -0.00010 -0.00041
I5 0.00015 0.00093 -0.00099
I6 0.00540 0.00912 0.01850
I7 -0.00003 0.00000 0.00018
I8 -0.00042 -0.00009 -0.00086
I9 -0.00047 -0.00003 -0.00040
I10 -0.00052 -0.00023 0.00026
I11 0.00024 0.00015 0.00023
I12 -0.00019 0.00024 -0.00092
I13 0.00052 0.00093 0.00062
I14 -0.00015 0.00026 -0.00071
I15 0.00125 -0.00241 0.00400
I16 0.00024 -0.00062 0.00049

Au4 moved by -0.01500 0.00001 0.00002; energy -387958.810106
Au1 0.00024 -0.00007 -0.00016
Au2 -0.00027 0.00004 0.00018
Au3 -0.01286 0.00363 -0.00047
Au4 0.04769 0.01903 0.02645
Au5 -0.00019 -0.00016 0.00042
Au6 -0.00013 0.00030 0.00031
Au7 -0.00094 -0.00542 0.00180
Au8 -0.00080 -0.00178 0.00068
Au9 0.00047 0.00003 0.00028
Au10 0.00034 -0.00009 -0.00020
Au11 0.00004 -0.00007 -0.00047
Au12 0.00023 0.00132 -0.00053
Au13 -0.00024 0.00036 -0.00063
Au14 -0.00034 0.00024 0.00037
Au15 -0.00071 -0.00636 0.00238
Au16 0.00017 0.00178 -0.00044
Au17 0.00046 -0.00018 0.00032
Au18 -0.00011 -0.00015 0.00012
Au19 -0.01445 0.00471 0.00099
Au20 -0.00015 -0.00078 0.00041
Cl1 -0.00041 -0.00038 -0.00084
Cl2 -0.00662 -0.00866 -0.01737
Cl3 0.00017 0.00035 0.00123
Cl4 -0.00264 -0.00130 0.00185
I1 -0.00046 0.00232 -0.00241
I2 -0.00303 -0.00109 0.00367
I3 -0.00024 0.00004 0.00067
I4 0.00052 -0.00002 -0.00027
I5 -0.00046 -0.00061 0.00012
I6 -0.00449 -0.00894 -0.01656
I7 -0.00016 -0.00013 0.00016
I8 -0.00034 0.00001 -0.00083
I9 0.00025 -0.00008 -0.00013
I10 0.00019 -0.00016 0.00085
I11 0.00027 0.00009 0.00021
I12 -0.00012 0.00014 -0.00091
I13 0.00003 -0.00080 0.00175
I14 -0.00038 0.00011 -0.00121
I15 -0.00077 0.00340 -0.00233
I16 0.00024 -0.00068 0.00055

Au4 moved by 0.00004 0.01500 0.00001; energy -387958.809690
Au1 0.00020 -0.00010 0.00018
Au2 -0.00022 0.00002 0.00052
Au3 -0.00410 0.00076 -0.00056
Au4 -0.01953 -0.10308 -0.08560
Au5 -0.00021 -0.00019 0.00058
Au6 -0.00013 0.00027 0.00043
Au7 0.00517 0.01404 -0.00756
Au8 0.00092 -0.00026 0.00120
Au9 0.00036 0.00006 0.00054
Au10 0.00035 -0.00008 -0.00014
Au11 0.00009 0.00009 -0.00071
Au12 -0.00129 0.00053 -0.00028
Au13 -0.00025 0.00040 -0.00056
Au14 -0.00034 0.00014 0.00051
Au15 0.00840 0.02313 -0.00829
Au16 -0.00140 0.00075 -0.00032
Au17 0.00038 -0.00019 0.00043
Au18 -0.00010 -0.00017 0.00036
Au19 -0.00469 0.00136 0.00086
Au20 0.00161 0.00027 0.00060
Cl1 -0.00023 -0.00044 -0.00143
Cl2 0.00720 0.02827 0.05171
Cl3 0.00015 0.00031 0.00124
Cl4 -0.00075 -0.00091 -0.00159
I1 -0.00028 0.00054 -0.00132
I2 -0.00051 -0.00067 -0.00021
I3 -0.00038 -0.00002 0.00029
I4 0.00037 -0.00025 -0.00046
I5 0.00069 0.00159 -0.00217
I6 0.00945 0.03150 0.05683
I7 0.00000 -0.00015 0.00006
I8 -0.00038 -0.00003 -0.00090
I9 -0.00034 -0.00037 -0.00032
I10 -0.00022 -0.00059 0.00039
I11 0.00028 0.00010 0.00030
I12 -0.00012 0.00026 -0.00084
I13 0.00110 0.00171 -0.00128
I14 -0.00034 0.00019 -0.00131
I15 -0.00119 0.00175 -0.00160
I16 0.00026 -0.00058 0.00042

Au4 moved by -0.00004 -0.01500 -0.00001; energy -387958.809696
Au1 0.00028 -0.00005 -0.00021
Au2 -0.00029 0.00002 0.00005
Au3 0.00407 -0.00183 -0.00035
Au4 0.01955 0.10224 0.08602
Au5 -0.00029 -0.00014 0.00024
Au6 -0.00015 0.00029 0.00031
Au7 -0.00563 -0.01591 0.00650
Au8 -0.00153 -0.00030 0.00072
Au9 0.00047 0.00005 0.00035
Au10 0.00034 -0.00007 -0.00018
Au11 0.00024 -0.00041 -0.00017
Au12 0.00138 -0.00069 -0.00089
Au13 -0.00022 0.00039 -0.00068
Au14 -0.00034 0.00033 0.00029
Au15 -0.00675 -0.02004 0.00786
Au16 0.00137 0.00037 -0.00070
Au17 0.00052 -0.00015 0.00024
Au18 -0.00014 -0.00015 -0.00024
Au19 0.00408 -0.00125 0.00066
Au20 -0.00113 0.00044 0.00043
Cl1 -0.00026 -0.00043 -0.00098
Cl2 -0.00747 -0.02896 -0.05186
Cl3 0.00017 0.00035 0.00120
Cl4 -0.00006 0.00046 -0.00176
I1 0.00111 -0.00024 0.00235
I2 -0.00007 0.00083 0.00005
I3 -0.00013 -0.00005 0.00071
I4 0.00043 0.00013 -0.00021
I5 -0.00102 -0.00135 0.00136
I6 -0.00914 -0.03177 -0.05712
I7 -0.00019 0.00002 0.00028
I8 -0.00039 -0.00005 -0.00079
I9 0.00011 0.00026 -0.00022
I10 -0.00011 0.00021 0.00073
I11 0.00023 0.00014 0.00015
I12 -0.00020 0.00011 -0.00100
I13 -0.00052 -0.00147 0.00357
I14 -0.00019 0.00017 -0.00061
I15 0.00165 -0.00082 0.00329
I16 0.00021 -0.00071 0.00062

Au4 moved by 0.00393 0.00187 0.01435; energy -387958.809285
Au1 0.00008 0.00000 0.00040
Au2 -0.00019 -0.00001 0.00066
Au3 0.00289 -0.00160 -0.00094
Au4 -0.04017 -0.09995 -0.14032
Au5 -0.00028 -0.00018 0.00064
Au6 0.00007 0.00013 0.00068
Au7 0.00320 0.00958 -0.00459
Au8 0.00006 0.00020 0.00062
Au9 0.00025 0.00019 0.00077
Au10 0.00037 -0.00008 -0.00007
Au11 0.00014 0.00008 -0.00084
Au12 -0.00025 -0.00025 -0.00082
Au13 -0.00044 0.00031 -0.00039
Au14 -0.00016 0.00012 0.00068
Au15 0.00457 0.01333 -0.00782
Au16 -0.00028 0.00056 -0.00080
Au17 0.00030 -0.00020 0.00054
Au18 -0.00006 -0.00017 0.00039
Au19 0.00292 -0.00100 0.00022
Au20 0.00072 0.00079 0.00014
Cl1 -0.00013 -0.00050 -0.00162
Cl2 0.01229 0.03961 0.07252
Cl3 0.00020 0.00034 0.00114
Cl4 -0.00137 -0.00062 -0.00118
I1 0.00156 -0.00179 0.00236
I2 -0.00150 -0.00028 0.00021
I3 -0.00043 -0.00007 0.00026
I4 0.00043 0.00010 -0.00117
I5 0.00001 -0.00003 -0.00073
I6 0.01449 0.04425 0.07836
I7 0.00007 -0.00012 0.00003
I8 -0.00042 -0.00001 -0.00094
I9 -0.00045 -0.00026 -0.00016
I10 -0.00045 -0.00050 0.00067
I11 0.00016 -0.00014 -0.00009
I12 -0.00022 -0.00011 -0.00114
I13 0.00046 0.00011 0.00082
I14 -0.00011 0.00012 -0.00106
I15 0.00144 -0.00153 0.00248
I16 0.00024 -0.00042 0.00006

Au4 moved by -0.00393 -0.00187 -0.01435; energy -387958.809274
Au1 0.00040 -0.00015 -0.00043
Au2 -0.00032 0.00004 -0.00009
Au3 -0.00298 0.00051 -0.00001
Au4 0.04032 0.09986 0.14160
Au5 -0.00022 -0.00015 0.00018
Au6 -0.00035 0.00044 0.00005
Au7 -0.00313 -0.01007 0.00340
Au8 -0.00066 -0.00076 0.00130
Au9 0.00058 -0.00008 0.00012
Au10 0.00033 -0.00006 -0.00025
Au11 0.00020 -0.00041 -0.00004
Au12 0.00034 0.00017 -0.00034
Au13 -0.00003 0.00049 -0.00085
Au14 -0.00052 0.00035 0.00011
Au15 -0.00353 -0.01181 0.00747
Au16 0.00025 0.00049 -0.00021
Au17 0.00059 -0.00013 0.00014
Au18 -0.00018 -0.00015 -0.00027
Au19 -0.00346 0.00114 0.00134
Au20 -0.00025 -0.00007 0.00088
Cl1 -0.00036 -0.00037 -0.00079
Cl2 -0.01214 -0.03757 -0.07091
Cl3 0.00012 0.00033 0.00129
Cl4 0.00054 0.00016 -0.00217
I1 -0.00069 0.00201 -0.00133
I2 0.00096 0.00044 -0.00038
I3 -0.00008 0.00001 0.00074
I4 0.00037 -0.00022 0.00049
I5 -0.00031 0.00035 -0.00013
I6 -0.01470 -0.04777 -0.08124
I7 -0.00027 0.00000 0.00030
I8 -0.00034 -0.00007 -0.00075
I9 0.00023 0.00015 -0.00038
I10 0.00011 0.00011 0.00044
I11 0.00035 0.00038 0.00053
I12 -0.00010 0.00049 -0.00069
I13 0.00009 0.00004 0.00153
I14 -0.00041 0.00024 -0.00086
I15 -0.00099 0.00252 -0.00078
I16 0.00023 -0.00087 0.00098

Au5 moved by 0.01500 -0.00001 -0.00002; energy -387958.809806
Au1 0.00057 0.00140 -0.00026
Au2 0.01118 -0.00390 0.00697
Au3 -0.00012 -0.00053 -0.00062
Au4 0.00000 -0.00008 0.00022
Au5 -0.08724 0.01588 0.08175
Au6 0.00143 0.00478 0.00031
Au7 -0.00002 -0.00027 -0.00059
Au8 -0.00031 -0.00031 0.00082
Au9 0.00086 0.00145 0.00040
Au10 0.00058 0.00001 0.00007
Au11 0.00022 -0.00012 -0.00067
Au12 0.00004 -0.00009 -0.00084
Au13 -0.00014 -0.00112 -0.00081
Au14 0.00133 0.00494 0.00032
Au15 0.00051 0.00078 -0.00017
Au16 -0.00003 0.00050 -0.00070
Au17 0.00042 -0.00153 0.00019
Au18 0.01290 -0.00490 0.00671
Au19 -0.00023 0.00007 0.00059
Au20 0.00024 0.00032 0.00039
Cl1 0.00117 -0.00115 0.00029
Cl2 -0.00034 -0.00080 -0.00134
Cl3 -0.00030 0.00057 0.00129
Cl4 -0.00053 -0.00023 -0.00145
I1 0.00041 0.00026 0.00098
I2 -0.00053 0.00014 0.00007
I3 0.00104 -0.00068 0.00221
I4 -0.00041 0.00013 -0.00027
I5 -0.00009 0.00017 -0.00045
I6 0.00035 0.00011 0.00082
I7 0.02808 -0.01089 -0.05183
I8 -0.00070 0.00006 -0.00069
I9 -0.00015 0.00000 -0.00009
I10 -0.00018 -0.00016 0.00072
I11 0.00130 0.00117 0.00237
I12 0.00095 0.00145 0.00147
I13 0.00032 0.00010 0.00124
I14 0.02779 -0.00778 -0.05109
I15 0.00020 0.00052 0.00116
I16 -0.00057 -0.00028 0.00051

Au5 moved by -0.01500 0.00001 0.00002; energy -387958.809813
Au1 -0.00002 -0.00155 0.00020
Au2 -0.01069 0.00358 -0.00627
Au3 -0.00006 -0.00052 -0.00029
Au4 0.00012 -0.00017 0.00027
Au5 0.08695 -0.01621 -0.08093
Au6 -0.00172 -0.00437 0.00042
Au7 0.00005 -0.00027 -0.00059
Au8 -0.00031 -0.00024 0.00111
Au9 -0.00008 -0.00135 0.00051
Au10 0.00011 -0.00016 -0.00040
Au11 0.00011 -0.00021 -0.00021
Au12 0.00005 0.00000 -0.00031
Au13 -0.00032 0.00192 -0.00046
Au14 -0.00200 -0.00429 0.00048
Au15 0.00056 0.00075 -0.00016
Au16 -0.00001 0.00056 -0.00033
Au17 0.00046 0.00119 0.00049
Au18 -0.01437 0.00504 -0.00671
Au19 -0.00022 0.00004 0.00093
Au20 0.00024 0.00038 0.00063
Cl1 -0.00158 0.00026 -0.00266
Cl2 -0.00038 -0.00077 -0.00115
Cl3 0.00061 0.00009 0.00117
Cl4 -0.00030 -0.00023 -0.00188
I1 0.00044 0.00000 0.00006
I2 -0.00002 0.00002 -0.00024
I3 -0.00162 0.00063 -0.00125
I4 0.00120 -0.00022 -0.00042
I5 -0.00021 0.00014 -0.00041
I6 0.00037 0.00017 0.00114
I7 -0.02765 0.01027 0.05010
I8 -0.00005 -0.00014 -0.00101
I9 -0.00008 -0.00011 -0.00044
I10 -0.00015 -0.00023 0.00039
I11 -0.00076 -0.00094 -0.00194
I12 -0.00129 -0.00106 -0.00329
I13 0.00023 0.00005 0.00112
I14 -0.02892 0.00852 0.05121
I15 0.00026 0.00043 0.00054
I16 0.00105 -0.00103 0.00055

Au5 moved by 0.00004 0.01500 0.00001; energy -387958.810137
Au1 0.00168 -0.00028 -0.00013
Au2 -0.00424 0.00055 -0.00207
Au3 -0.00013 -0.00058 -0.00049
Au4 0.00005 -0.00015 0.00023
Au5 0.01546 -0.04335 -0.02616
Au6 0.00421 0.01370 0.00063
Au7 0.00004 -0.00027 -0.00054
Au8 -0.00031 -0.00027 0.00108
Au9 0.00181 -0.00012 0.00035
Au10 0.00044 0.00005 -0.00010
Au11 0.00012 -0.00018 -0.00010
Au12 0.00008 -0.00005 -0.00067
Au13 -0.00160 0.00106 -0.00053
Au14 0.00430 0.01417 0.00034
Au15 0.00056 0.00075 -0.00015
Au16 0.00000 0.00053 -0.00058
Au17 -0.00090 0.00024 0.00050
Au18 -0.00455 0.00065 -0.00210
Au19 -0.00024 -0.00002 0.00077
Au20 0.00023 0.00030 0.00062
Cl1 -0.00100 -0.00008 -0.00149
Cl2 -0.00035 -0.00075 -0.00120
Cl3 0.00025 0.00003 0.00088
Cl4 -0.00038 -0.00027 -0.00183
I1 0.00040 0.00039 0.00085
I2 -0.00027 -0.00002 -0.00013
I3 -0.00097 0.00029 0.00015
I4 -0.00112 0.00292 -0.00423
I5 -0.00010 0.00013 -0.00040
I6 0.00035 0.00011 0.00101
I7 -0.00993 0.00359 0.01792
I8 -0.00030 -0.00046 -0.00108
I9 0.00004 0.00005 -0.00069
I10 -0.00002 -0.00006 0.00015
I11 0.00305 0.00089 0.00312
I12 0.00254 0.00093 0.00206
I13 0.00031 0.00006 0.00120
I14 -0.00878 0.00311 0.01480
I15 0.00015 0.00061 0.00106
I16 -0.00091 0.00180 -0.00305

Au5 moved by -0.00004 -0.01500 -0.00001; energy -387958.810142
Au1 -0.00119 0.00011 0.00009
Au2 0.00379 -0.00049 0.00259
Au3 -0.00005 -0.00047 -0.00042
Au4 0.00006 -0.00010 0.00025
Au5 -0.01602 0.04315 0.02710
Au6 -0.00500 -0.01451 0.00007
Au7 -0.00001 -0.00026 -0.00063
Au8 -0.00031 -0.00028 0.00086
Au9 -0.00098 0.00025 0.00054
Au10 0.00025 -0.00019 -0.00023
Au11 0.00022 -0.00014 -0.00078
Au12 0.00001 -0.00004 -0.00047
Au13 0.00116 -0.00030 -0.00073
Au14 -0.00447 -0.01240 0.00044
Au15 0.00051 0.00077 -0.00019
Au16 -0.00003 0.00052 -0.00045
Au17 0.00178 -0.00055 0.00018
Au18 0.00424 -0.00098 0.00227
Au19 -0.00021 0.00012 0.00075
Au20 0.00025 0.00040 0.00040
Cl1 0.00050 -0.00078 -0.00092
Cl2 -0.00037 -0.00082 -0.00129
Cl3 0.00006 0.00063 0.00157
Cl4 -0.00046 -0.00019 -0.00151
I1 0.00045 -0.00012 0.00018
I2 -0.00029 0.00018 -0.00004
I3 0.00046 -0.00035 0.00085
I4 0.00195 -0.00308 0.00365
I5 -0.00020 0.00019 -0.00046
I6 0.00037 0.00017 0.00095
I7 0.00986 -0.00356 -0.01765
I8 -0.00045 0.00038 -0.00061
I9 -0.00027 -0.00017 0.00017
I10 -0.00031 -0.00032 0.00096
I11 -0.00258 -0.00064 -0.00272
I12 -0.00282 -0.00055 -0.00386
I13 0.00025 0.00008 0.00115
I14 0.00820 -0.00294 -0.01676
I15 0.00031 0.00034 0.00064
I16 0.00137 -0.00305 0.00402

Au5 moved by 0.00393 0.00187 0.01435; energy -387958.809867
Au1 0.00026 0.00022 -0.00048
Au2 -0.00378 0.00106 -0.00033
Au3 0.00002 -0.00079 -0.00016
Au4 0.00003 0.00005 0.00044
Au5 0.05666 -0.02697 -0.09545
Au6 0.00098 0.00334 0.00008
Au7 -0.00005 -0.00035 -0.00045
Au8 -0.00021 -0.00012 0.00125
Au9 0.00040 0.00037 0.00012
Au10 0.00015 -0.00007 -0.00047
Au11 0.00006 -0.00024 -0.00011
Au12 0.00005 0.00004 -0.00039
Au13 -0.00059 0.00036 -0.00120
Au14 0.00071 0.00306 0.00008
Au15 0.00048 0.00067 -0.00002
Au16 -0.00002 0.00060 -0.00036
Au17 0.00013 -0.00040 -0.00009
Au18 -0.00320 0.00074 -0.00084
Au19 -0.00023 -0.00015 0.00104
Au20 0.00049 0.00047 0.00080
Cl1 0.00070 -0.00060 -0.00080
Cl2 -0.00032 -0.00080 -0.00174
Cl3 0.00039 0.00008 0.00144
Cl4 -0.00034 -0.00023 -0.00239
I1 0.00054 0.00048 0.00054
I2 -0.00050 0.00010 -0.00110
I3 0.00059 -0.00010 0.00102
I4 0.00060 -0.00167 0.00042
I5 -0.00016 0.00011 -0.00053
I6 0.00060 0.00009 0.00067
I7 -0.02875 0.01007 0.04495
I8 -0.00026 -0.00023 -0.00068
I9 -0.00010 -0.00024 -0.00041
I10 -0.00012 -0.00032 0.00047
I11 0.00240 0.00151 0.00238
I12 0.00211 0.00181 0.00146
I13 0.00025 -0.00001 0.00111
I14 -0.03075 0.00946 0.04762
I15 0.00030 0.00067 0.00087
I16 0.00046 -0.00206 0.00125

Au5 moved by -0.00393 -0.00187 -0.01435; energy -387958.809858
Au1 0.00020 -0.00037 0.00044
Au2 0.00316 -0.00098 0.00079
Au3 -0.00020 -0.00025 -0.00075
Au4 0.00009 -0.00030 0.00004
Au5 -0.05713 0.02676 0.09616
Au6 -0.00128 -0.00283 0.00068
Au7 0.00008 -0.00019 -0.00072
Au8 -0.00041 -0.00042 0.00068
Au9 0.00045 -0.00027 0.00078
Au10 0.00054 -0.00007 0.00014
Au11 0.00027 -0.00009 -0.00077
Au12 0.00004 -0.00014 -0.00075
Au13 0.00013 0.00046 -0.00006
Au14 -0.00138 -0.00254 0.00069
Au15 0.00059 0.00086 -0.00032
Au16 -0.00001 0.00046 -0.00067
Au17 0.00076 0.00005 0.00078
Au18 0.00308 -0.00110 0.00109
Au19 -0.00023 0.00026 0.00048
Au20 0.00000 0.00023 0.00022
Cl1 -0.00120 -0.00027 -0.00160
Cl2 -0.00040 -0.00077 -0.00075
Cl3 -0.00008 0.00058 0.00101
Cl4 -0.00050 -0.00023 -0.00094
I1 0.00031 -0.00022 0.00050
I2 -0.00005 0.00006 0.00093
I3 -0.00110 0.00004 -0.00002
I4 0.00020 0.00154 -0.00109
I5 -0.00014 0.00021 -0.00033
I6 0.00012 0.00019 0.00129
I7 0.03052 -0.01078 -0.04636
I8 -0.00050 0.00016 -0.00101
I9 -0.00013 0.00013 -0.00011
I10 -0.00021 -0.00007 0.00064
I11 -0.00193 -0.00130 -0.00194
I12 -0.00238 -0.00140 -0.00329
I13 0.00030 0.00015 0.00125
I14 0.02822 -0.00862 -0.04771
I15 0.00016 0.00028 0.00082
I16 0.00002 0.00078 -0.00019

Au6 moved by 0.01500 -0.00001 -0.00002; energy -387958.809825
Au1 0.00045 0.00010 -0.00024
Au2 0.00034 0.00149 0.00039
Au3 -0.00013 -0.00051 -0.00044
Au4 0.00005 -0.00011 0.00046
Au5 0.00133 0.00450 0.00056
Au6 -0.08505 0.01493 -0.07932
Au7 0.00001 -0.00026 -0.00044
Au8 -0.00031 -0.00020 0.00107
Au9 0.01082 -0.00366 -0.00628
Au10 0.00091 0.00140 -0.00011
Au11 0.00014 -0.00013 -0.00043
Au12 -0.00001 -0.00001 -0.00051
Au13 0.01059 -0.00362 -0.00724
Au14 -0.00036 -0.00114 0.00056
Au15 0.00048 0.00068 0.00001
Au16 -0.00003 0.00052 -0.00028
Au17 0.00202 0.00422 0.00048
Au18 -0.00014 -0.00156 0.00020
Au19 -0.00025 -0.00002 0.00101
Au20 0.00025 0.00036 0.00053
Cl1 0.00099 -0.00108 -0.00264
Cl2 -0.00032 -0.00069 -0.00153
Cl3 0.00154 -0.00038 -0.00024
Cl4 -0.00057 -0.00019 -0.00202
I1 0.00038 0.00012 0.00070
I2 -0.00025 0.00006 -0.00010
I3 -0.00062 0.00005 0.00041
I4 0.02862 -0.00868 0.05029
I5 -0.00014 0.00018 -0.00063
I6 0.00038 0.00020 0.00084
I7 0.00097 0.00113 -0.00211
I8 0.00070 0.00118 -0.00311
I9 -0.00011 -0.00010 -0.00028
I10 -0.00019 -0.00020 0.00071
I11 0.02935 -0.00943 0.04990
I12 -0.00051 0.00029 -0.00105
I13 0.00014 0.00011 0.00096
I14 -0.00106 0.00035 -0.00109
I15 0.00017 0.00047 0.00058
I16 -0.00056 -0.00040 0.00043

Au6 moved by -0.01500 0.00001 0.00002; energy -387958.809829
Au1 0.00004 -0.00025 0.00021
Au2 -0.00079 -0.00144 0.00021
Au3 -0.00004 -0.00055 -0.00047
Au4 0.00007 -0.00013 0.00002
Au5 -0.00182 -0.00466 0.00026
Au6 0.08485 -0.01444 0.08010
Au7 0.00002 -0.00027 -0.00074
Au8 -0.00031 -0.00034 0.00086
Au9 -0.01098 0.00413 0.00733
Au10 -0.00027 -0.00155 -0.00024
Au11 0.00020 -0.00019 -0.00045
Au12 0.00011 -0.00009 -0.00065
Au13 -0.01008 0.00405 0.00586
Au14 -0.00031 0.00162 0.00024
Au15 0.00059 0.00085 -0.00034
Au16 0.00000 0.00054 -0.00074
Au17 -0.00114 -0.00472 0.00021
Au18 -0.00010 0.00124 -0.00008
Au19 -0.00021 0.00013 0.00051
Au20 0.00024 0.00034 0.00049
Cl1 -0.00157 0.00024 0.00027
Cl2 -0.00040 -0.00088 -0.00095
Cl3 -0.00114 0.00102 0.00266
Cl4 -0.00027 -0.00027 -0.00132
I1 0.00046 0.00014 0.00031
I2 -0.00030 0.00009 -0.00010
I3 0.00011 -0.00011 0.00060
I4 -0.02718 0.00816 -0.04890
I5 -0.00017 0.00014 -0.00024
I6 0.00035 0.00008 0.00113
I7 -0.00119 -0.00127 0.00244
I8 -0.00143 -0.00126 0.00144
I9 -0.00012 -0.00001 -0.00025
I10 -0.00014 -0.00019 0.00040
I11 -0.02954 0.01013 -0.05158
I12 0.00019 0.00009 -0.00080
I13 0.00041 0.00003 0.00142
I14 0.00054 -0.00001 -0.00086
I15 0.00029 0.00049 0.00111
I16 0.00104 -0.00086 0.00063

Au6 moved by 0.00004 0.01500 0.00001; energy -387958.810147
Au1 0.00034 0.00009 -0.00010
Au2 0.00119 -0.00015 0.00043
Au3 -0.00009 -0.00054 -0.00045
Au4 0.00004 -0.00013 0.00009
Au5 0.00461 0.01463 0.00056
Au6 0.01425 -0.04252 0.02614
Au7 -0.00002 -0.00037 -0.00068
Au8 -0.00032 -0.00028 0.00092
Au9 -0.00341 0.00049 0.00268
Au10 0.00179 -0.00024 -0.00003
Au11 0.00015 -0.00018 -0.00045
Au12 0.00003 -0.00006 -0.00060
Au13 -0.00362 0.00085 0.00157
Au14 -0.00175 0.00072 0.00029
Au15 0.00058 0.00076 -0.00017
Au16 -0.00005 0.00052 -0.00071
Au17 0.00460 0.01299 0.00041
Au18 -0.00153 0.00041 -0.00009
Au19 -0.00017 0.00010 0.00078
Au20 0.00028 0.00034 0.00050
Cl1 -0.00100 -0.00007 -0.00092
Cl2 -0.00036 -0.00067 -0.00131
Cl3 -0.00065 0.00071 0.00150
Cl4 -0.00043 -0.00031 -0.00157
I1 0.00044 0.00011 0.00045
I2 -0.00023 0.00006 -0.00013
I3 -0.00025 -0.00037 0.00084
I4 -0.00807 0.00302 -0.01616
I5 0.00000 0.00030 0.00001
I6 0.00049 0.00022 0.00133
I7 0.00275 0.00073 -0.00289
I8 0.00237 0.00075 -0.00386
I9 -0.00006 -0.00008 -0.00031
I10 -0.00017 -0.00022 0.00051
I11 -0.00934 0.00326 -0.01697
I12 -0.00010 -0.00022 -0.00063
I13 0.00026 0.00000 0.00129
I14 -0.00162 0.00287 0.00289
I15 0.00015 0.00058 0.00073
I16 -0.00110 0.00191 0.00411

Au6 moved by -0.00004 -0.01500 -0.00001; energy -387958.810139
Au1 0.00015 -0.00024 0.00007
Au2 -0.00170 0.00018 0.00014
Au3 -0.00009 -0.00051 -0.00046
Au4 0.00007 -0.00011 0.00039
Au5 -0.00459 -0.01358 0.00028
Au6 -0.01452 0.04306 -0.02541
Au7 0.00006 -0.00017 -0.00049
Au8 -0.00030 -0.00026 0.00101
Au9 0.00418 -0.00039 -0.00184
Au10 -0.00110 0.00011 -0.00030
Au11 0.00019 -0.00014 -0.00043
Au12 0.00007 -0.00004 -0.00056
Au13 0.00322 -0.00004 -0.00277
Au14 0.00109 -0.00028 0.00052
Au15 0.00050 0.00077 -0.00017
Au16 0.00002 0.00054 -0.00031
Au17 -0.00421 -0.01468 0.00027
Au18 0.00127 -0.00070 0.00020
Au19 -0.00029 0.00000 0.00075
Au20 0.00020 0.00036 0.00052
Cl1 0.00051 -0.00079 -0.00148
Cl2 -0.00036 -0.00090 -0.00118
Cl3 0.00095 -0.00004 0.00095
Cl4 -0.00041 -0.00016 -0.00177
I1 0.00040 0.00015 0.00057
I2 -0.00033 0.00010 -0.00007
I3 -0.00026 0.00031 0.00016
I4 0.00895 -0.00296 0.01551
I5 -0.00030 0.00003 -0.00087
I6 0.00024 0.00006 0.00063
I7 -0.00291 -0.00088 0.00320
I8 -0.00316 -0.00081 0.00221
I9 -0.00017 -0.00003 -0.00021
I10 -0.00016 -0.00017 0.00060
I11 0.00974 -0.00320 0.01737
I12 -0.00022 0.00061 -0.00121
I13 0.00029 0.00014 0.00110
I14 0.00106 -0.00246 -0.00474
I15 0.00032 0.00037 0.00096
I16 0.00161 -0.00323 -0.00314

Au6 moved by 0.00393 0.00187 0.01435; energy -387958.809393
Au1 0.00053 0.00008 -0.00047
Au2 0.00047 0.00041 -0.00004
Au3 -0.00008 -0.00061 -0.00030
Au4 0.00011 -0.00007 0.00057
Au5 0.00070 0.00311 0.00013
Au6 -0.09701 0.02369 -0.12609
Au7 -0.00004 -0.00031 -0.00034
Au8 -0.00024 -0.00002 0.00131
Au9 0.00857 -0.00288 -0.00303
Au10 0.00104 0.00033 -0.00047
Au11 0.00017 -0.00024 -0.00030
Au12 0.00001 0.00019 -0.00028
Au13 0.00827 -0.00270 -0.00394
Au14 -0.00041 -0.00022 -0.00002
Au15 0.00029 0.00056 0.00020
Au16 0.00003 0.00060 -0.00018
Au17 0.00125 0.00268 0.00016
Au18 -0.00018 -0.00065 -0.00044
Au19 -0.00032 -0.00018 0.00123
Au20 0.00027 0.00036 0.00059
Cl1 -0.00078 -0.00051 -0.00147
Cl2 -0.00030 -0.00068 -0.00166
Cl3 -0.00033 0.00023 0.00090
Cl4 -0.00054 -0.00016 -0.00260
I1 0.00023 0.00016 0.00023
I2 -0.00024 0.00014 -0.00018
I3 -0.00060 0.00024 0.00077
I4 0.04273 -0.01345 0.06780
I5 -0.00012 0.00037 -0.00053
I6 0.00037 0.00034 0.00092
I7 -0.00100 -0.00078 0.00049
I8 -0.00137 -0.00084 -0.00042
I9 -0.00011 -0.00004 -0.00042
I10 -0.00038 -0.00019 0.00032
I11 0.04084 -0.01385 0.06448
I12 -0.00046 0.00038 -0.00074
I13 0.00046 0.00004 0.00033
I14 -0.00123 0.00254 0.00078
I15 0.00011 0.00034 0.00064
I16 -0.00071 0.00157 0.00208

Au6 moved by -0.00393 -0.00187 -0.01435; energy -387958.809383
Au1 -0.00004 -0.00023 0.00044
Au2 -0.00099 -0.00038 0.00062
Au3 -0.00010 -0.00044 -0.00061
Au4 0.00001 -0.00018 -0.00009
Au5 -0.00117 -0.00334 0.00066
Au6 0.09675 -0.02324 0.12672
Au7 0.00008 -0.00023 -0.00083
Au8 -0.00038 -0.00053 0.00062
Au9 -0.00774 0.00301 0.00391
Au10 -0.00034 -0.00047 0.00013
Au11 0.00017 -0.00009 -0.00058
Au12 0.00009 -0.00029 -0.00087
Au13 -0.00873 0.00347 0.00270
Au14 -0.00026 0.00072 0.00083
Au15 0.00078 0.00097 -0.00053
Au16 -0.00006 0.00046 -0.00085
Au17 -0.00038 -0.00310 0.00056
Au18 -0.00006 0.00031 0.00056
Au19 -0.00014 0.00029 0.00029
Au20 0.00022 0.00034 0.00043
Cl1 0.00028 -0.00035 -0.00092
Cl2 -0.00042 -0.00089 -0.00083
Cl3 0.00064 0.00043 0.00154
Cl4 -0.00030 -0.00031 -0.00073
I1 0.00061 0.00010 0.00080
I2 -0.00031 0.00002 -0.00002
I3 0.00009 -0.00029 0.00024
I4 -0.03870 0.01213 -0.06445
I5 -0.00018 -0.00005 -0.00034
I6 0.00035 -0.00006 0.00104
I7 0.00080 0.00064 -0.00013
I8 0.00061 0.00076 -0.00129
I9 -0.00012 -0.00007 -0.00010
I10 0.00005 -0.00020 0.00079
I11 -0.04359 0.01539 -0.06795
I12 0.00014 0.00000 -0.00111
I13 0.00009 0.00010 0.00205
I14 0.00068 -0.00214 -0.00271
I15 0.00036 0.00062 0.00105
I16 0.00121 -0.00289 -0.00104

Au7 moved by 0.01500 -0.00001 -0.00002; energy -387958.810116
Au1 0.00028 -0.00017 -0.00014
Au2 -0.00028 0.00000 0.00030
Au3 0.00046 0.00087 -0.00062
Au4 0.00102 0.00530 0.00255
Au5 -0.00028 -0.00014 0.00035
Au6 -0.00015 0.00025 0.00031
Au7 -0.04639 -0.01763 0.03022
Au8 0.01405 -0.00474 0.00109
Au9 0.00038 0.00004 0.00050
Au10 0.00033 -0.00009 -0.00015
Au11 0.00065 0.00123 -0.00052
Au12 0.01454 -0.00491 -0.00031
Au13 -0.00028 0.00039 -0.00054
Au14 -0.00033 0.00028 0.00024
Au15 0.00031 -0.00055 -0.00008
Au16 0.00066 0.00490 0.00170
Au17 0.00041 -0.00015 0.00025
Au18 -0.00013 -0.00012 -0.00007
Au19 -0.00041 -0.00133 0.00077
Au20 0.00039 0.00032 0.00042
Cl1 -0.00013 -0.00044 -0.00134
Cl2 0.00000 0.00012 -0.00083
Cl3 0.00031 0.00032 0.00103
Cl4 0.00035 -0.00289 -0.00471
I1 0.00284 0.00137 0.00400
I2 -0.00062 0.00001 0.00033
I3 -0.00043 -0.00007 0.00070
I4 0.00038 -0.00001 -0.00037
I5 0.00462 0.00979 -0.01971
I6 0.00418 0.00927 -0.01797
I7 -0.00011 -0.00013 0.00009
I8 -0.00041 -0.00007 -0.00087
I9 -0.00052 -0.00017 0.00002
I10 0.00261 0.00117 0.00437
I11 0.00023 0.00013 0.00013
I12 -0.00026 0.00017 -0.00077
I13 0.00116 -0.00274 -0.00188
I14 -0.00020 0.00006 -0.00065
I15 0.00050 0.00109 0.00132
I16 0.00028 -0.00076 0.00085

Au7 moved by -0.01500 0.00001 0.00002; energy -387958.810115
Au1 0.00020 0.00002 0.00011
Au2 -0.00023 0.00004 0.00027
Au3 -0.00061 -0.00190 -0.00030
Au4 -0.00092 -0.00546 -0.00212
Au5 -0.00022 -0.00019 0.00047
Au6 -0.00013 0.00032 0.00042
Au7 0.04651 0.01702 -0.03139
Au8 -0.01611 0.00472 0.00083
Au9 0.00045 0.00007 0.00038
Au10 0.00037 -0.00005 -0.00018
Au11 -0.00034 -0.00157 -0.00034
Au12 -0.01308 0.00430 -0.00082
Au13 -0.00019 0.00041 -0.00070
Au14 -0.00034 0.00020 0.00056
Au15 0.00075 0.00208 -0.00025
Au16 -0.00068 -0.00392 -0.00268
Au17 0.00049 -0.00019 0.00042
Au18 -0.00012 -0.00020 0.00020
Au19 -0.00003 0.00145 0.00074
Au20 0.00010 0.00038 0.00060
Cl1 -0.00037 -0.00043 -0.00106
Cl2 -0.00071 -0.00170 -0.00167
Cl3 0.00001 0.00034 0.00141
Cl4 -0.00118 0.00247 0.00144
I1 -0.00195 -0.00109 -0.00291
I2 0.00007 0.00014 -0.00053
I3 -0.00008 0.00000 0.00033
I4 0.00042 -0.00011 -0.00028
I5 -0.00472 -0.00955 0.01887
I6 -0.00366 -0.00889 0.01990
I7 -0.00008 -0.00001 0.00025
I8 -0.00035 0.00000 -0.00082
I9 0.00029 0.00007 -0.00055
I10 -0.00297 -0.00158 -0.00332
I11 0.00028 0.00010 0.00031
I12 -0.00006 0.00021 -0.00109
I13 -0.00062 0.00284 0.00421
I14 -0.00032 0.00031 -0.00127
I15 -0.00004 -0.00013 0.00038
I16 0.00019 -0.00053 0.00018

Au7 moved by 0.00004 0.01500 0.00001; energy -387958.809807
Au1 0.00028 -0.00004 -0.00010
Au2 -0.00027 0.00001 0.00015
Au3 0.00118 -0.00055 -0.00062
Au4 0.00545 0.01551 0.00722
Au5 -0.00025 -0.00017 0.00033
Au6 -0.00014 0.00019 0.00033
Au7 -0.01746 -0.08733 0.08184
Au8 -0.00543 0.00126 0.00079
Au9 0.00044 -0.00001 0.00028
Au10 0.00034 -0.00008 -0.00031
Au11 0.00153 -0.00018 -0.00057
Au12 -0.00423 0.00160 -0.00075
Au13 -0.00019 0.00033 -0.00081
Au14 -0.00039 0.00025 0.00022
Au15 -0.00081 0.00118 -0.00017
Au16 0.00391 0.01208 0.00571
Au17 0.00045 -0.00017 0.00026
Au18 -0.00014 -0.00014 -0.00012
Au19 -0.00146 0.00032 0.00040
Au20 0.00019 0.00055 0.00076
Cl1 -0.00033 -0.00039 -0.00091
Cl2 0.00055 0.00111 0.00042
Cl3 0.00004 0.00039 0.00156
Cl4 -0.00161 0.00096 0.00072
I1 0.00013 -0.00064 0.00050
I2 -0.00040 -0.00028 0.00006
I3 -0.00027 -0.00030 0.00057
I4 0.00044 0.00001 -0.00046
I5 0.00995 0.02788 -0.05158
I6 0.00970 0.02557 -0.05062
I7 -0.00008 -0.00004 0.00020
I8 -0.00037 -0.00002 -0.00083
I9 -0.00025 -0.00035 -0.00016
I10 -0.00043 -0.00102 0.00059
I11 0.00027 0.00014 0.00002
I12 -0.00018 -0.00003 -0.00079
I13 -0.00094 0.00113 0.00344
I14 -0.00030 0.00017 -0.00080
I15 0.00089 0.00171 0.00255
I16 0.00020 -0.00064 0.00067

Au7 moved by -0.00004 -0.01500 -0.00001; energy -387958.809816
Au1 0.00021 -0.00011 0.00007
Au2 -0.00025 0.00003 0.00041
Au3 -0.00137 -0.00050 -0.00029
Au4 -0.00484 -0.01443 -0.00663
Au5 -0.00025 -0.00016 0.00049
Au6 -0.00015 0.00038 0.00040
Au7 0.01746 0.08654 -0.08313
Au8 0.00463 -0.00180 0.00115
Au9 0.00039 0.00012 0.00061
Au10 0.00036 -0.00006 -0.00002
Au11 -0.00118 -0.00015 -0.00029
Au12 0.00448 -0.00171 -0.00040
Au13 -0.00027 0.00046 -0.00044
Au14 -0.00029 0.00023 0.00057
Au15 0.00189 0.00030 -0.00014
Au16 -0.00433 -0.01208 -0.00684
Au17 0.00044 -0.00017 0.00041
Au18 -0.00011 -0.00018 0.00025
Au19 0.00100 -0.00016 0.00110
Au20 0.00030 0.00015 0.00027
Cl1 -0.00017 -0.00048 -0.00149
Cl2 -0.00124 -0.00260 -0.00288
Cl3 0.00027 0.00028 0.00088
Cl4 0.00076 -0.00145 -0.00403
I1 0.00069 0.00089 0.00050
I2 -0.00015 0.00043 -0.00024
I3 -0.00024 0.00024 0.00045
I4 0.00036 -0.00013 -0.00019
I5 -0.01069 -0.02804 0.05269
I6 -0.00859 -0.02486 0.05071
I7 -0.00011 -0.00009 0.00014
I8 -0.00038 -0.00006 -0.00085
I9 0.00003 0.00026 -0.00039
I10 0.00013 0.00064 0.00055
I11 0.00024 0.00009 0.00042
I12 -0.00014 0.00041 -0.00107
I13 0.00149 -0.00097 -0.00109
I14 -0.00023 0.00020 -0.00112
I15 -0.00044 -0.00082 -0.00091
I16 0.00028 -0.00065 0.00037

Au7 moved by 0.00393 0.00187 0.01435; energy -387958.809803
Au1 0.00000 0.00035 0.00034
Au2 -0.00023 0.00001 0.00044
Au3 0.00000 -0.00031 -0.00096
Au4 -0.00138 -0.00364 -0.00084
Au5 -0.00026 -0.00012 0.00052
Au6 0.00000 0.00017 0.00056
Au7 0.01516 0.06333 -0.10384
Au8 0.00314 -0.00141 0.00054
Au9 0.00025 0.00003 0.00072
Au10 0.00038 -0.00008 0.00000
Au11 0.00031 0.00008 -0.00093
Au12 0.00317 -0.00100 -0.00080
Au13 -0.00043 0.00040 -0.00035
Au14 -0.00009 0.00030 0.00071
Au15 0.00034 0.00017 -0.00039
Au16 -0.00137 -0.00274 -0.00122
Au17 0.00042 -0.00012 0.00044
Au18 0.00014 -0.00007 0.00039
Au19 -0.00036 -0.00048 0.00040
Au20 0.00036 0.00015 0.00012
Cl1 -0.00014 -0.00042 -0.00154
Cl2 -0.00006 0.00032 -0.00097
Cl3 0.00029 0.00033 0.00086
Cl4 -0.00130 0.00055 -0.00081
I1 0.00268 0.00089 0.00242
I2 -0.00012 0.00028 0.00022
I3 -0.00029 -0.00021 -0.00058
I4 0.00047 0.00026 -0.00057
I5 -0.01262 -0.03201 0.05245
I6 -0.01012 -0.02798 0.04973
I7 -0.00006 -0.00010 0.00010
I8 -0.00033 -0.00006 -0.00092
I9 -0.00007 0.00017 0.00003
I10 0.00234 0.00062 0.00270
I11 0.00032 0.00048 -0.00007
I12 -0.00020 -0.00007 -0.00178
I13 -0.00086 0.00109 0.00208
I14 -0.00020 0.00016 -0.00098
I15 0.00042 0.00137 0.00129
I16 0.00032 -0.00069 0.00047

Au7 moved by -0.00393 -0.00187 -0.01435; energy -387958.809820
Au1 0.00049 -0.00050 -0.00037
Au2 -0.00028 0.00003 0.00013
Au3 -0.00019 -0.00074 0.00005
Au4 0.00146 0.00326 0.00119
Au5 -0.00024 -0.00021 0.00030
Au6 -0.00028 0.00040 0.00017
Au7 -0.01507 -0.06379 0.10271
Au8 -0.00382 0.00089 0.00143
Au9 0.00059 0.00008 0.00017
Au10 0.00031 -0.00006 -0.00033
Au11 0.00004 -0.00040 0.00007
Au12 -0.00301 0.00088 -0.00038
Au13 -0.00004 0.00040 -0.00090
Au14 -0.00059 0.00018 0.00008
Au15 0.00073 0.00138 0.00006
Au16 0.00137 0.00392 0.00029
Au17 0.00047 -0.00021 0.00024
Au18 -0.00038 -0.00025 -0.00027
Au19 -0.00010 0.00057 0.00111
Au20 0.00013 0.00056 0.00090
Cl1 -0.00036 -0.00045 -0.00086
Cl2 -0.00066 -0.00191 -0.00153
Cl3 0.00003 0.00033 0.00158
Cl4 0.00046 -0.00102 -0.00253
I1 -0.00179 -0.00062 -0.00139
I2 -0.00043 -0.00012 -0.00041
I3 -0.00023 0.00014 0.00160
I4 0.00034 -0.00037 -0.00008
I5 0.01141 0.03034 -0.05131
I6 0.01171 0.03020 -0.04979
I7 -0.00014 -0.00003 0.00024
I8 -0.00043 -0.00001 -0.00077
I9 -0.00016 -0.00028 -0.00056
I10 -0.00271 -0.00101 -0.00160
I11 0.00019 -0.00025 0.00051
I12 -0.00012 0.00045 -0.00008
I13 0.00142 -0.00096 0.00030
I14 -0.00033 0.00021 -0.00094
I15 0.00005 -0.00042 0.00040
I16 0.00016 -0.00060 0.00056

Au8 moved by 0.01500 -0.00001 -0.00002; energy -387958.810080
Au1 0.00021 -0.00008 0.00002
Au2 -0.00031 0.00003 0.00026
Au3 0.01341 -0.00481 -0.00054
Au4 0.00054 0.00111 0.00033
Au5 -0.00025 -0.00016 0.00051
Au6 -0.00015 0.00028 0.00044
Au7 0.01582 -0.00562 -0.00041
Au8 -0.05096 -0.01972 -0.02920
Au9 0.00038 0.00004 0.00043
Au10 0.00035 -0.00010 -0.00011
Au11 0.00050 0.00317 -0.00257
Au12 0.00061 0.00140 -0.00039
Au13 -0.00023 0.00043 -0.00044
Au14 -0.00034 0.00024 0.00043
Au15 0.00067 0.00073 -0.00014
Au16 -0.00024 -0.00086 -0.00056
Au17 0.00045 -0.00016 0.00032
Au18 -0.00010 -0.00017 0.00010
Au19 0.00107 0.00801 -0.00213
Au20 0.00007 -0.00084 0.00048
Cl1 -0.00012 -0.00044 -0.00106
Cl2 -0.00068 -0.00091 -0.00148
Cl3 0.00021 0.00032 0.00118
Cl4 0.00622 0.00857 0.01613
I1 0.00249 0.00115 -0.00316
I2 0.00067 -0.00252 0.00290
I3 -0.00025 -0.00001 0.00037
I4 0.00043 -0.00017 -0.00067
I5 0.00056 -0.00242 0.00272
I6 0.00326 0.00151 -0.00275
I7 -0.00013 -0.00015 0.00003
I8 -0.00049 -0.00004 -0.00092
I9 0.00018 0.00055 -0.00067
I10 0.00571 0.01053 0.02046
I11 0.00034 0.00017 0.00029
I12 -0.00020 0.00014 -0.00092
I13 -0.00012 -0.00005 0.00078
I14 -0.00030 0.00021 -0.00092
I15 0.00050 0.00128 0.00029
I16 0.00021 -0.00067 0.00057

Au8 moved by -0.01500 0.00001 0.00002; energy -387958.810090
Au1 0.00028 -0.00007 -0.00006
Au2 -0.00020 0.00001 0.00030
Au3 -0.01498 0.00426 -0.00037
Au4 -0.00040 -0.00134 0.00016
Au5 -0.00025 -0.00017 0.00030
Au6 -0.00014 0.00029 0.00029
Au7 -0.01434 0.00454 -0.00075
Au8 0.05018 0.01903 0.03104
Au9 0.00045 0.00007 0.00046
Au10 0.00035 -0.00005 -0.00021
Au11 -0.00015 -0.00354 0.00165
Au12 -0.00055 -0.00153 -0.00077
Au13 -0.00024 0.00037 -0.00081
Au14 -0.00034 0.00023 0.00036
Au15 0.00040 0.00080 -0.00020
Au16 0.00019 0.00192 -0.00047
Au17 0.00044 -0.00018 0.00036
Au18 -0.00013 -0.00014 0.00002
Au19 -0.00158 -0.00785 0.00374
Au20 0.00043 0.00155 0.00054
Cl1 -0.00038 -0.00043 -0.00134
Cl2 -0.00004 -0.00068 -0.00101
Cl3 0.00010 0.00035 0.00126
Cl4 -0.00717 -0.00874 -0.01926
I1 -0.00165 -0.00089 0.00424
I2 -0.00121 0.00272 -0.00314
I3 -0.00027 -0.00006 0.00064
I4 0.00037 0.00005 0.00001
I5 -0.00088 0.00270 -0.00355
I6 -0.00249 -0.00121 0.00465
I7 -0.00006 0.00002 0.00031
I8 -0.00027 -0.00003 -0.00079
I9 -0.00041 -0.00065 0.00014
I10 -0.00580 -0.01105 -0.01945
I11 0.00017 0.00007 0.00015
I12 -0.00011 0.00024 -0.00091
I13 0.00068 0.00020 0.00159
I14 -0.00023 0.00015 -0.00100
I15 -0.00004 -0.00033 0.00141
I16 0.00027 -0.00062 0.00046

Au8 moved by 0.00004 0.01500 0.00001; energy -387958.809733
Au1 0.00018 -0.00011 0.00009
Au2 -0.00019 0.00001 0.00050
Au3 -0.00499 0.00095 -0.00046
Au4 0.00155 -0.00010 0.00034
Au5 -0.00028 -0.00016 0.00057
Au6 -0.00007 0.00027 0.00062
Au7 -0.00458 0.00125 -0.00069
Au8 -0.02021 -0.09720 -0.08254
Au9 0.00042 0.00004 0.00064
Au10 0.00036 -0.00009 -0.00011
Au11 0.00329 0.00864 -0.00662
Au12 0.00140 0.00004 -0.00038
Au13 -0.00025 0.00040 -0.00051
Au14 -0.00035 0.00022 0.00040
Au15 0.00049 0.00109 -0.00048
Au16 -0.00133 0.00096 -0.00018
Au17 0.00042 -0.00016 0.00042
Au18 -0.00011 -0.00025 0.00016
Au19 0.00759 0.02309 -0.00758
Au20 -0.00105 0.00070 0.00066
Cl1 -0.00034 -0.00040 -0.00151
Cl2 -0.00068 -0.00128 -0.00122
Cl3 0.00016 0.00034 0.00124
Cl4 0.00893 0.02737 0.04871
I1 -0.00022 -0.00076 0.00062
I2 -0.00153 0.00108 -0.00234
I3 -0.00021 0.00003 0.00044
I4 0.00036 -0.00004 -0.00051
I5 -0.00090 0.00068 -0.00262
I6 0.00013 -0.00063 0.00094
I7 -0.00022 -0.00008 0.00006
I8 -0.00040 -0.00025 -0.00104
I9 0.00057 0.00107 -0.00163
I10 0.01064 0.03161 0.05584
I11 0.00032 0.00003 0.00006
I12 -0.00013 0.00020 -0.00096
I13 0.00021 -0.00032 0.00099
I14 -0.00022 0.00023 -0.00087
I15 0.00104 0.00212 -0.00160
I16 0.00021 -0.00063 0.00057

Au8 moved by -0.00004 -0.01500 -0.00001; energy -387958.809747
Au1 0.00031 -0.00004 -0.00012
Au2 -0.00032 0.00003 0.00006
Au3 0.00464 -0.00200 -0.00046
Au4 -0.00144 -0.00014 0.00015
Au5 -0.00022 -0.00017 0.00024
Au6 -0.00021 0.00030 0.00012
Au7 0.00478 -0.00180 -0.00048
Au8 0.01926 0.09557 0.08457
Au9 0.00041 0.00007 0.00025
Au10 0.00033 -0.00006 -0.00022
Au11 -0.00326 -0.00981 0.00586
Au12 -0.00130 -0.00015 -0.00078
Au13 -0.00021 0.00040 -0.00074
Au14 -0.00034 0.00025 0.00040
Au15 0.00058 0.00044 0.00014
Au16 0.00130 0.00003 -0.00086
Au17 0.00047 -0.00017 0.00027
Au18 -0.00012 -0.00007 -0.00004
Au19 -0.00744 -0.02137 0.00899
Au20 0.00154 0.00005 0.00037
Cl1 -0.00015 -0.00047 -0.00088
Cl2 -0.00003 -0.00030 -0.00128
Cl3 0.00015 0.00033 0.00120
Cl4 -0.00923 -0.02698 -0.04981
I1 0.00110 0.00102 0.00038
I2 0.00097 -0.00095 0.00214
I3 -0.00031 -0.00009 0.00057
I4 0.00044 -0.00008 -0.00015
I5 0.00058 -0.00032 0.00177
I6 0.00057 0.00090 0.00105
I7 0.00003 -0.00005 0.00029
I8 -0.00036 0.00018 -0.00067
I9 -0.00082 -0.00124 0.00114
I10 -0.01146 -0.03257 -0.05700
I11 0.00019 0.00022 0.00038
I12 -0.00019 0.00018 -0.00087
I13 0.00035 0.00047 0.00138
I14 -0.00031 0.00013 -0.00105
I15 -0.00056 -0.00107 0.00323
I16 0.00027 -0.00066 0.00046

Au8 moved by 0.00393 0.00187 0.01435; energy -387958.809296
Au1 0.00009 -0.00013 0.00022
Au2 -0.00017 -0.00001 0.00057
Au3 0.00316 -0.00168 -0.00098
Au4 0.00062 0.00043 -0.00017
Au5 -0.00039 -0.00006 0.00076
Au6 -0.00003 0.00024 0.00074
Au7 0.00355 -0.00160 -0.00103
Au8 -0.04501 -0.09708 -0.13839
Au9 0.00036 0.00005 0.00072
Au10 0.00054 -0.00030 0.00015
Au11 0.00275 0.00796 -0.00342
Au12 0.00043 0.00050 -0.00102
Au13 -0.00036 0.00049 -0.00028
Au14 -0.00031 0.00022 0.00048
Au15 0.00054 0.00109 -0.00063
Au16 -0.00033 0.00022 -0.00076
Au17 0.00025 -0.00023 0.00057
Au18 0.00006 -0.00026 0.00035
Au19 0.00353 0.01273 -0.00725
Au20 0.00003 0.00038 0.00024
Cl1 -0.00027 -0.00041 -0.00148
Cl2 -0.00074 -0.00122 -0.00107
Cl3 0.00017 0.00033 0.00074
Cl4 0.01436 0.03817 0.06957
I1 -0.00097 -0.00038 0.00107
I2 0.00093 -0.00191 0.00176
I3 -0.00017 0.00017 -0.00004
I4 0.00026 -0.00010 -0.00051
I5 0.00107 -0.00212 0.00167
I6 -0.00072 -0.00015 0.00111
I7 -0.00025 -0.00010 0.00002
I8 -0.00036 0.00018 -0.00167
I9 0.00005 -0.00034 -0.00054
I10 0.01682 0.04514 0.07840
I11 0.00044 0.00004 0.00007
I12 -0.00019 0.00020 -0.00101
I13 0.00000 -0.00028 0.00127
I14 -0.00037 -0.00008 -0.00119
I15 0.00046 0.00050 0.00048
I16 0.00021 -0.00063 0.00048

Au8 moved by -0.00393 -0.00187 -0.01435; energy -387958.809267
Au1 0.00040 -0.00002 -0.00026
Au2 -0.00034 0.00005 0.00000
Au3 -0.00343 0.00066 0.00010
Au4 -0.00052 -0.00067 0.00065
Au5 -0.00011 -0.00027 0.00005
Au6 -0.00025 0.00033 -0.00001
Au7 -0.00342 0.00102 -0.00018
Au8 0.04447 0.09693 0.14131
Au9 0.00048 0.00006 0.00017
Au10 0.00015 0.00015 -0.00047
Au11 -0.00238 -0.00826 0.00252
Au12 -0.00032 -0.00061 -0.00014
Au13 -0.00011 0.00031 -0.00096
Au14 -0.00037 0.00025 0.00032
Au15 0.00052 0.00044 0.00029
Au16 0.00029 0.00086 -0.00028
Au17 0.00064 -0.00011 0.00012
Au18 -0.00029 -0.00005 -0.00023
Au19 -0.00401 -0.01264 0.00875
Au20 0.00046 0.00031 0.00079
Cl1 -0.00023 -0.00045 -0.00092
Cl2 0.00002 -0.00036 -0.00143
Cl3 0.00014 0.00033 0.00170
Cl4 -0.01412 -0.03515 -0.06894
I1 0.00181 0.00064 -0.00006
I2 -0.00150 0.00211 -0.00197
I3 -0.00034 -0.00023 0.00105
I4 0.00054 -0.00002 -0.00014
I5 -0.00135 0.00238 -0.00252
I6 0.00145 0.00043 0.00087
I7 0.00006 -0.00003 0.00032
I8 -0.00040 -0.00026 -0.00005
I9 -0.00028 0.00022 0.00002
I10 -0.01828 -0.04940 -0.08216
I11 0.00006 0.00020 0.00037
I12 -0.00013 0.00019 -0.00083
I13 0.00055 0.00042 0.00110
I14 -0.00016 0.00045 -0.00072
I15 0.00001 0.00046 0.00119
I16 0.00027 -0.00066 0.00056

Au9 moved by 0.01500 -0.00001 -0.00002; energy -387958.809709
Au1 0.00015 -0.00134 -0.00011
Au2 0.02751 -0.00945 0.00854
Au3 -0.00007 -0.00056 -0.00057
Au4 0.00000 -0.00018 0.00009
Au5 0.00026 0.00124 0.00006
Au6 0.01126 -0.00373 0.00645
Au7 -0.00002 -0.00024 -0.00076
Au8 -0.00034 -0.00027 0.00091
Au9 -0.10062 0.01954 0.08547
Au10 0.00156 0.00459 -0.00019
Au11 0.00016 -0.00014 -0.00046
Au12 0.00010 -0.00007 -0.00069
Au13 -0.00013 0.00157 -0.00080
Au14 -0.00010 0.00026 0.00069
Au15 0.00059 0.00082 -0.00037
Au16 -0.00001 0.00052 -0.00074
Au17 0.00054 -0.00157 0.00010
Au18 0.00133 0.00420 0.00006
Au19 -0.00025 0.00008 0.00072
Au20 0.00022 0.00031 0.00031
Cl1 0.02480 -0.00741 -0.04940
Cl2 -0.00037 -0.00079 -0.00104
Cl3 0.00133 0.00131 0.00330
Cl4 -0.00037 -0.00024 -0.00166
I1 0.00028 0.00013 0.00041
I2 -0.00037 0.00001 0.00007
I3 -0.00101 0.00031 0.00048
I4 0.00178 -0.00078 0.00126
I5 -0.00017 0.00031 0.00004
I6 0.00047 0.00012 0.00109
I7 0.00188 -0.00105 0.00302
I8 -0.00138 0.00066 -0.00096
I9 -0.00005 -0.00002 -0.00019
I10 -0.00019 -0.00021 0.00053
I11 0.03102 -0.00957 -0.05880
I12 -0.00050 0.00043 -0.00087
I13 0.00025 0.00018 0.00131
I14 0.00032 0.00101 0.00120
I15 0.00026 0.00050 0.00085
I16 -0.00011 -0.00048 0.00067

Au9 moved by -0.01500 0.00001 0.00002; energy -387958.809690
Au1 0.00033 0.00117 0.00008
Au2 -0.03011 0.01028 -0.00805
Au3 -0.00011 -0.00050 -0.00033
Au4 0.00011 -0.00007 0.00039
Au5 -0.00069 -0.00156 0.00074
Au6 -0.01056 0.00394 -0.00564
Au7 0.00005 -0.00029 -0.00042
Au8 -0.00027 -0.00028 0.00102
Au9 0.10295 -0.01990 -0.08445
Au10 -0.00088 -0.00490 -0.00016
Au11 0.00018 -0.00018 -0.00041
Au12 0.00000 -0.00003 -0.00045
Au13 -0.00038 -0.00078 -0.00043
Au14 -0.00058 0.00021 0.00011
Au15 0.00048 0.00070 0.00004
Au16 -0.00002 0.00054 -0.00028
Au17 0.00035 0.00124 0.00057
Au18 -0.00155 -0.00435 0.00005
Au19 -0.00021 0.00002 0.00080
Au20 0.00027 0.00039 0.00071
Cl1 -0.02606 0.00699 0.04913
Cl2 -0.00035 -0.00079 -0.00145
Cl3 -0.00099 -0.00066 -0.00086
Cl4 -0.00047 -0.00022 -0.00166
I1 0.00057 0.00013 0.00059
I2 -0.00019 0.00015 -0.00027
I3 0.00050 -0.00040 0.00055
I4 -0.00091 0.00064 -0.00187
I5 -0.00013 0.00002 -0.00091
I6 0.00026 0.00016 0.00088
I7 -0.00218 0.00094 -0.00277
I8 0.00061 -0.00069 -0.00076
I9 -0.00017 -0.00009 -0.00033
I10 -0.00014 -0.00018 0.00059
I11 -0.03010 0.00940 0.05706
I12 0.00020 -0.00004 -0.00098
I13 0.00030 -0.00003 0.00106
I14 -0.00090 -0.00065 -0.00311
I15 0.00020 0.00045 0.00084
I16 0.00059 -0.00080 0.00038

Au9 moved by 0.00004 0.01500 0.00001; energy -387958.810109
Au1 -0.00093 0.00028 0.00015
Au2 -0.01017 0.00178 -0.00243
Au3 -0.00012 -0.00055 -0.00045
Au4 0.00008 -0.00012 0.00038
Au5 0.00115 -0.00035 0.00038
Au6 -0.00398 0.00073 -0.00171
Au7 0.00000 -0.00033 -0.00060
Au8 -0.00032 -0.00029 0.00096
Au9 0.01988 -0.04744 -0.02688
Au10 0.00440 0.01328 0.00010
Au11 0.00017 -0.00018 -0.00041
Au12 0.00006 -0.00005 -0.00049
Au13 0.00094 0.00023 -0.00061
Au14 -0.00036 0.00034 0.00043
Au15 0.00050 0.00070 0.00004
Au16 0.00003 0.00052 -0.00064
Au17 -0.00100 0.00048 0.00056
Au18 0.00475 0.01377 -0.00011
Au19 -0.00020 0.00005 0.00078
Au20 0.00026 0.00037 0.00051
Cl1 -0.00742 0.00547 0.01522
Cl2 -0.00030 -0.00062 -0.00160
Cl3 0.00260 0.00104 0.00398
Cl4 -0.00044 -0.00022 -0.00166
I1 0.00050 0.00000 0.00045
I2 -0.00032 0.00014 -0.00001
I3 -0.00138 0.00254 -0.00320
I4 -0.00016 0.00022 -0.00080
I5 -0.00022 0.00038 -0.00003
I6 0.00034 0.00016 0.00091
I7 -0.00109 0.00018 -0.00058
I8 -0.00163 0.00255 -0.00496
I9 -0.00005 -0.00007 -0.00026
I10 -0.00016 -0.00021 0.00057
I11 -0.00858 0.00494 0.01884
I12 -0.00013 -0.00016 -0.00113
I13 0.00034 0.00003 0.00105
I14 0.00227 0.00101 0.00215
I15 0.00023 0.00047 0.00090
I16 0.00046 -0.00106 0.00017

Au9 moved by -0.00004 -0.01500 -0.00001; energy -387958.810107
Au1 0.00140 -0.00042 -0.00018
Au2 0.00959 -0.00182 0.00308
Au3 -0.00006 -0.00051 -0.00045
Au4 0.00003 -0.00013 0.00010
Au5 -0.00164 0.00002 0.00043
Au6 0.00375 -0.00015 0.00239
Au7 0.00003 -0.00020 -0.00057
Au8 -0.00030 -0.00026 0.00097
Au9 -0.01886 0.04755 0.02774
Au10 -0.00419 -0.01479 -0.00049
Au11 0.00017 -0.00014 -0.00047
Au12 0.00004 -0.00004 -0.00066
Au13 -0.00140 0.00058 -0.00063
Au14 -0.00032 0.00014 0.00037
Au15 0.00056 0.00083 -0.00037
Au16 -0.00006 0.00055 -0.00039
Au17 0.00192 -0.00085 0.00010
Au18 -0.00447 -0.01278 0.00019
Au19 -0.00026 0.00005 0.00074
Au20 0.00023 0.00033 0.00050
Cl1 0.00667 -0.00645 -0.01751
Cl2 -0.00042 -0.00095 -0.00089
Cl3 -0.00233 -0.00037 -0.00158
Cl4 -0.00040 -0.00025 -0.00166
I1 0.00035 0.00026 0.00055
I2 -0.00023 0.00002 -0.00019
I3 0.00084 -0.00256 0.00414
I4 0.00096 -0.00034 0.00013
I5 -0.00008 -0.00006 -0.00084
I6 0.00039 0.00012 0.00107
I7 0.00090 -0.00031 0.00093
I8 0.00088 -0.00264 0.00333
I9 -0.00018 -0.00004 -0.00026
I10 -0.00017 -0.00017 0.00054
I11 0.00915 -0.00448 -0.01840
I12 -0.00018 0.00055 -0.00071
I13 0.00021 0.00011 0.00131
I14 -0.00277 -0.00065 -0.00403
I15 0.00024 0.00049 0.00079
I16 0.00001 -0.00023 0.00087

Au9 moved by 0.00393 0.00187 0.01435; energy -387958.809775
Au1 -0.00006 -0.00025 -0.00041
Au2 -0.00214 0.00041 -0.00495
Au3 0.00001 -0.00072 -0.00015
Au4 0.00020 -0.00005 0.00049
Au5 -0.00002 0.00009 0.00001
Au6 -0.00438 0.00155 -0.00033
Au7 0.00006 -0.00043 -0.00035
Au8 -0.00034 -0.00009 0.00120
Au9 0.05718 -0.02698 -0.10852
Au10 0.00129 0.00311 -0.00073
Au11 0.00008 -0.00025 -0.00028
Au12 0.00021 0.00005 -0.00031
Au13 -0.00017 0.00069 -0.00092
Au14 -0.00053 0.00020 0.00008
Au15 0.00046 0.00066 0.00014
Au16 -0.00001 0.00062 -0.00035
Au17 0.00012 -0.00030 -0.00020
Au18 0.00076 0.00223 -0.00052
Au19 -0.00027 -0.00007 0.00093
Au20 0.00026 0.00043 0.00074
Cl1 -0.02591 0.00883 0.04943
Cl2 -0.00034 -0.00073 -0.00155
Cl3 0.00184 0.00140 0.00334
Cl4 -0.00032 -0.00022 -0.00209
I1 0.00044 0.00017 -0.00036
I2 -0.00023 0.00027 -0.00022
I3 -0.00009 -0.00134 0.00122
I4 0.00122 -0.00022 0.00007
I5 -0.00003 0.00047 -0.00035
I6 0.00010 0.00022 0.00068
I7 0.00061 -0.00035 0.00086
I8 -0.00014 -0.00151 0.00002
I9 -0.00012 -0.00011 -0.00034
I10 0.00011 -0.00028 0.00023
I11 -0.03269 0.01134 0.06025
I12 -0.00002 -0.00004 -0.00077
I13 0.00027 -0.00008 0.00109
I14 0.00187 0.00163 0.00149
I15 0.00021 0.00043 0.00077
I16 0.00049 -0.00078 0.00068

Au9 moved by -0.00393 -0.00187 -0.01435; energy -387958.809756
Au1 0.00054 0.00008 0.00038
Au2 0.00179 -0.00042 0.00572
Au3 -0.00019 -0.00033 -0.00075
Au4 -0.00009 -0.00020 -0.00001
Au5 -0.00050 -0.00041 0.00080
Au6 0.00391 -0.00092 0.00096
Au7 -0.00003 -0.00011 -0.00082
Au8 -0.00028 -0.00046 0.00073
Au9 -0.05673 0.02719 0.11020
Au10 -0.00061 -0.00332 0.00043
Au11 0.00025 -0.00008 -0.00059
Au12 -0.00012 -0.00014 -0.00083
Au13 -0.00028 0.00011 -0.00032
Au14 -0.00015 0.00027 0.00071
Au15 0.00060 0.00087 -0.00047
Au16 -0.00002 0.00045 -0.00068
Au17 0.00077 -0.00002 0.00088
Au18 -0.00099 -0.00250 0.00060
Au19 -0.00018 0.00018 0.00059
Au20 0.00023 0.00028 0.00028
Cl1 0.02330 -0.00914 -0.05006
Cl2 -0.00038 -0.00084 -0.00095
Cl3 -0.00155 -0.00076 -0.00091
Cl4 -0.00052 -0.00025 -0.00122
I1 0.00042 0.00009 0.00136
I2 -0.00032 -0.00012 0.00002
I3 -0.00042 0.00129 -0.00020
I4 -0.00041 0.00010 -0.00072
I5 -0.00027 -0.00015 -0.00051
I6 0.00063 0.00006 0.00129
I7 -0.00079 0.00021 -0.00052
I8 -0.00063 0.00143 -0.00173
I9 -0.00011 0.00000 -0.00019
I10 -0.00044 -0.00011 0.00087
I11 0.03568 -0.01176 -0.06245
I12 -0.00029 0.00043 -0.00107
I13 0.00029 0.00022 0.00127
I14 -0.00235 -0.00124 -0.00339
I15 0.00025 0.00053 0.00093
I16 -0.00001 -0.00052 0.00036

Au10 moved by 0.01500 -0.00001 -0.00002; energy -387958.809694
Au1 0.00141 0.00378 -0.00002
Au2 -0.00041 -0.00117 0.00037
Au3 -0.00016 -0.00058 -0.00019
Au4 0.00006 -0.00012 0.00026
Au5 -0.00001 -0.00007 0.00013
Au6 0.00048 0.00173 0.00074
Au7 -0.00001 -0.00028 -0.00055
Au8 -0.00031 -0.00026 0.00117
Au9 0.00164 0.00440 0.00056
Au10 -0.10281 0.01925 -0.08663
Au11 0.00018 -0.00018 -0.00025
Au12 -0.00001 0.00002 -0.00047
Au13 0.02490 -0.00833 -0.00905
Au14 -0.00012 0.00152 0.00055
Au15 0.00049 0.00081 -0.00014
Au16 -0.00002 0.00054 -0.00045
Au17 0.01305 -0.00490 -0.00617
Au18 -0.00003 -0.00150 0.00031
Au19 -0.00023 -0.00001 0.00088
Au20 0.00026 0.00034 0.00077
Cl1 -0.00076 -0.00031 -0.00131
Cl2 -0.00037 -0.00081 -0.00121
Cl3 0.02764 -0.00694 0.05146
Cl4 -0.00041 -0.00020 -0.00181
I1 0.00050 0.00013 0.00037
I2 -0.00028 0.00015 -0.00046
I3 -0.00106 0.00059 0.00059
I4 0.00216 -0.00095 -0.00304
I5 -0.00020 0.00016 -0.00042
I6 0.00037 0.00014 0.00095
I7 -0.00040 0.00011 0.00014
I8 0.03178 -0.00876 0.05816
I9 -0.00011 0.00005 -0.00044
I10 -0.00015 -0.00016 0.00037
I11 0.00076 0.00097 -0.00203
I12 0.00081 0.00138 -0.00297
I13 0.00034 0.00001 0.00128
I14 -0.00066 0.00028 -0.00113
I15 0.00009 0.00052 0.00079
I16 0.00160 -0.00138 -0.00113

Au10 moved by -0.01500 0.00001 0.00002; energy -387958.809678
Au1 -0.00093 -0.00408 -0.00001
Au2 -0.00011 0.00120 0.00018
Au3 -0.00002 -0.00047 -0.00072
Au4 0.00005 -0.00013 0.00022
Au5 -0.00049 -0.00026 0.00069
Au6 -0.00069 -0.00116 0.00001
Au7 0.00004 -0.00026 -0.00063
Au8 -0.00031 -0.00029 0.00076
Au9 -0.00080 -0.00414 0.00035
Au10 0.10464 -0.01978 0.08623
Au11 0.00016 -0.00014 -0.00063
Au12 0.00010 -0.00012 -0.00068
Au13 -0.02726 0.00983 0.00791
Au14 -0.00061 -0.00105 0.00024
Au15 0.00058 0.00072 -0.00020
Au16 -0.00001 0.00051 -0.00058
Au17 -0.01106 0.00416 0.00675
Au18 -0.00020 0.00119 -0.00018
Au19 -0.00022 0.00011 0.00063
Au20 0.00023 0.00036 0.00025
Cl1 0.00028 -0.00058 -0.00112
Cl2 -0.00035 -0.00076 -0.00127
Cl3 -0.02819 0.00806 -0.05130
Cl4 -0.00043 -0.00026 -0.00151
I1 0.00035 0.00013 0.00065
I2 -0.00027 0.00002 0.00026
I3 0.00054 -0.00062 0.00044
I4 -0.00145 0.00086 0.00247
I5 -0.00011 0.00016 -0.00045
I6 0.00036 0.00014 0.00101
I7 0.00021 -0.00024 0.00020
I8 -0.03200 0.00831 -0.05757
I9 -0.00011 -0.00015 -0.00009
I10 -0.00017 -0.00024 0.00075
I11 -0.00030 -0.00075 0.00246
I12 -0.00110 -0.00100 0.00114
I13 0.00021 0.00012 0.00108
I14 0.00013 0.00009 -0.00080
I15 0.00037 0.00043 0.00092
I16 -0.00105 0.00007 0.00212

Au10 moved by 0.00004 0.01500 0.00001; energy -387958.810120
Au1 0.00376 0.01153 0.00018
Au2 -0.00148 0.00032 0.00022
Au3 -0.00005 -0.00050 -0.00039
Au4 0.00007 -0.00013 0.00022
Au5 -0.00016 -0.00004 0.00037
Au6 0.00134 0.00010 0.00041
Au7 0.00000 -0.00028 -0.00059
Au8 -0.00034 -0.00029 0.00074
Au9 0.00544 0.01478 0.00070
Au10 0.01956 -0.04588 0.02564
Au11 0.00014 -0.00022 -0.00055
Au12 0.00005 -0.00005 -0.00061
Au13 -0.00899 0.00195 0.00207
Au14 0.00088 0.00006 0.00044
Au15 0.00053 0.00075 -0.00017
Au16 -0.00006 0.00053 -0.00052
Au17 -0.00349 0.00045 0.00247
Au18 -0.00149 0.00043 -0.00011
Au19 -0.00022 0.00007 0.00072
Au20 0.00022 0.00030 0.00044
Cl1 -0.00152 0.00201 0.00226
Cl2 -0.00035 -0.00080 -0.00126
Cl3 -0.00720 0.00610 -0.01444
Cl4 -0.00043 -0.00021 -0.00160
I1 0.00035 0.00011 0.00055
I2 -0.00035 0.00024 -0.00033
I3 -0.00129 0.00204 0.00381
I4 -0.00059 0.00021 0.00038
I5 -0.00014 0.00010 -0.00046
I6 0.00040 0.00012 0.00100
I7 -0.00017 -0.00039 0.00029
I8 -0.00942 0.00448 -0.01812
I9 -0.00004 -0.00007 -0.00010
I10 -0.00002 -0.00006 0.00103
I11 0.00293 0.00110 -0.00324
I12 0.00227 0.00123 -0.00378
I13 0.00024 0.00006 0.00114
I14 -0.00019 -0.00024 -0.00065
I15 0.00023 0.00042 0.00082
I16 -0.00042 -0.00036 0.00098

Au10 moved by -0.00004 -0.01500 -0.00001; energy -387958.810123
Au1 -0.00372 -0.01296 -0.00021
Au2 0.00094 -0.00025 0.00033
Au3 -0.00014 -0.00056 -0.00051
Au4 0.00004 -0.00012 0.00026
Au5 -0.00034 -0.00029 0.00045
Au6 -0.00161 0.00045 0.00033
Au7 0.00003 -0.00026 -0.00058
Au8 -0.00028 -0.00026 0.00119
Au9 -0.00409 -0.01329 0.00024
Au10 -0.01875 0.04551 -0.02592
Au11 0.00020 -0.00010 -0.00033
Au12 0.00004 -0.00004 -0.00054
Au13 0.00847 -0.00122 -0.00341
Au14 -0.00156 0.00043 0.00035
Au15 0.00054 0.00079 -0.00017
Au16 0.00003 0.00052 -0.00051
Au17 0.00444 -0.00076 -0.00174
Au18 0.00128 -0.00077 0.00024
Au19 -0.00023 0.00004 0.00079
Au20 0.00027 0.00040 0.00058
Cl1 0.00100 -0.00282 -0.00459
Cl2 -0.00037 -0.00078 -0.00122
Cl3 0.00729 -0.00555 0.01681
Cl4 -0.00041 -0.00025 -0.00171
I1 0.00050 0.00014 0.00047
I2 -0.00020 -0.00007 0.00013
I3 0.00079 -0.00211 -0.00287
I4 0.00140 -0.00033 -0.00105
I5 -0.00016 0.00021 -0.00041
I6 0.00032 0.00016 0.00096
I7 -0.00003 0.00026 0.00005
I8 0.00871 -0.00431 0.01641
I9 -0.00019 -0.00003 -0.00043
I10 -0.00031 -0.00034 0.00008
I11 -0.00239 -0.00088 0.00364
I12 -0.00262 -0.00084 0.00197
I13 0.00032 0.00008 0.00122
I14 -0.00034 0.00061 -0.00127
I15 0.00023 0.00053 0.00090
I16 0.00090 -0.00094 0.00006

Au10 moved by 0.00393 0.00187 0.01435; energy -387958.809233
Au1 0.00088 0.00231 -0.00040
Au2 -0.00038 -0.00041 -0.00004
Au3 -0.00022 -0.00067 -0.00002
Au4 0.00009 -0.00010 0.00032
Au5 0.00005 -0.00006 -0.00005
Au6 0.00025 0.00077 0.00014
Au7 0.00002 -0.00041 -0.00040
Au8 -0.00027 -0.00022 0.00128
Au9 0.00133 0.00325 -0.00012
Au10 -0.10748 0.02435 -0.14529
Au11 0.00012 -0.00018 -0.00019
Au12 0.00004 0.00018 -0.00028
Au13 0.01353 -0.00452 -0.00914
Au14 0.00018 0.00055 0.00018
Au15 0.00053 0.00067 -0.00002
Au16 -0.00001 0.00080 -0.00018
Au17 0.00954 -0.00353 -0.00316
Au18 -0.00010 -0.00055 -0.00034
Au19 -0.00045 -0.00014 0.00110
Au20 0.00026 0.00041 0.00089
Cl1 -0.00101 0.00126 0.00034
Cl2 -0.00039 -0.00075 -0.00137
Cl3 0.03749 -0.01035 0.07179
Cl4 -0.00037 -0.00014 -0.00202
I1 0.00071 0.00006 0.00005
I2 -0.00035 -0.00001 -0.00036
I3 -0.00130 0.00216 0.00238
I4 0.00035 -0.00031 -0.00088
I5 -0.00048 0.00021 -0.00070
I6 0.00037 0.00024 0.00090
I7 -0.00033 0.00013 0.00039
I8 0.04956 -0.01408 0.08484
I9 -0.00011 0.00012 -0.00040
I10 -0.00017 0.00001 0.00052
I11 -0.00073 -0.00073 0.00056
I12 -0.00090 -0.00035 -0.00072
I13 0.00003 0.00008 0.00098
I14 -0.00059 0.00030 -0.00080
I15 0.00037 0.00044 0.00007
I16 -0.00004 -0.00076 0.00017

Au10 moved by -0.00393 -0.00187 -0.01435; energy -387958.809241
Au1 -0.00042 -0.00255 0.00040
Au2 -0.00014 0.00043 0.00060
Au3 0.00004 -0.00038 -0.00089
Au4 0.00003 -0.00014 0.00016
Au5 -0.00055 -0.00027 0.00087
Au6 -0.00054 -0.00020 0.00061
Au7 0.00001 -0.00013 -0.00078
Au8 -0.00035 -0.00033 0.00064
Au9 -0.00047 -0.00304 0.00099
Au10 0.10784 -0.02445 0.14393
Au11 0.00022 -0.00014 -0.00069
Au12 0.00005 -0.00028 -0.00087
Au13 -0.01397 0.00532 0.00792
Au14 -0.00085 -0.00008 0.00060
Au15 0.00054 0.00086 -0.00032
Au16 -0.00002 0.00026 -0.00085
Au17 -0.00868 0.00320 0.00386
Au18 -0.00013 0.00026 0.00047
Au19 0.00000 0.00025 0.00042
Au20 0.00023 0.00030 0.00013
Cl1 0.00050 -0.00210 -0.00274
Cl2 -0.00033 -0.00082 -0.00112
Cl3 -0.04071 0.01231 -0.07354
Cl4 -0.00047 -0.00033 -0.00129
I1 0.00014 0.00019 0.00098
I2 -0.00020 0.00017 0.00016
I3 0.00081 -0.00227 -0.00139
I4 0.00045 0.00020 0.00024
I5 0.00018 0.00011 -0.00017
I6 0.00036 0.00004 0.00106
I7 0.00015 -0.00026 -0.00004
I8 -0.04648 0.01268 -0.08137
I9 -0.00012 -0.00022 -0.00013
I10 -0.00016 -0.00041 0.00060
I11 0.00125 0.00097 -0.00010
I12 0.00058 0.00074 -0.00114
I13 0.00053 0.00006 0.00138
I14 0.00005 0.00007 -0.00113
I15 0.00009 0.00051 0.00164
I16 0.00053 -0.00053 0.00086

Au11 moved by 0.01500 -0.00001 -0.00002; energy -387958.810137
Au1 0.00017 -0.00005 -0.00010
Au2 -0.00032 0.00007 0.00018
Au3 -0.00031 -0.00196 -0.00035
Au4 0.00019 -0.00020 0.00019
Au5 -0.00020 -0.00021 0.00029
Au6 -0.00017 0.00026 0.00038
Au7 0.00053 0.00110 -0.00076
Au8 0.00002 0.00302 0.00311
Au9 0.00040 0.00005 0.00036
Au10 0.00035 -0.00010 -0.00021
Au11 -0.04369 -0.01514 0.02658
Au12 0.01348 -0.00459 -0.00085
Au13 -0.00023 0.00039 -0.00056
Au14 -0.00040 0.00023 0.00042
Au15 0.00112 0.00216 -0.00023
Au16 0.01478 -0.00410 -0.00049
Au17 0.00042 -0.00021 0.00045
Au18 -0.00009 -0.00011 -0.00011
Au19 -0.00039 -0.00131 0.00084
Au20 0.00102 0.00484 0.00285
Cl1 -0.00013 -0.00049 -0.00096
Cl2 -0.00070 -0.00092 -0.00096
Cl3 0.00019 0.00033 0.00117
Cl4 -0.00005 0.00054 -0.00139
I1 0.00106 -0.00256 -0.00242
I2 0.00000 0.00072 0.00024
I3 -0.00014 -0.00020 0.00089
I4 0.00048 0.00000 -0.00050
I5 0.00245 0.00153 0.00336
I6 -0.00001 0.00007 0.00132
I7 -0.00020 -0.00009 0.00034
I8 -0.00039 0.00002 -0.00090
I9 0.00324 0.00929 -0.01735
I10 0.00307 0.00885 -0.01626
I11 0.00025 0.00006 0.00017
I12 -0.00017 0.00016 -0.00092
I13 0.00313 0.00131 0.00499
I14 -0.00037 0.00014 -0.00082
I15 0.00115 -0.00235 -0.00223
I16 0.00045 -0.00058 0.00023

Au11 moved by -0.01500 0.00001 0.00002; energy -387958.810132
Au1 0.00032 -0.00010 0.00006
Au2 -0.00020 -0.00003 0.00038
Au3 0.00014 0.00091 -0.00056
Au4 -0.00007 -0.00005 0.00030
Au5 -0.00030 -0.00011 0.00053
Au6 -0.00011 0.00031 0.00036
Au7 -0.00047 -0.00161 -0.00042
Au8 -0.00065 -0.00351 -0.00122
Au9 0.00043 0.00006 0.00053
Au10 0.00034 -0.00004 -0.00012
Au11 0.04400 0.01482 -0.02748
Au12 -0.01475 0.00502 -0.00027
Au13 -0.00023 0.00041 -0.00069
Au14 -0.00028 0.00024 0.00037
Au15 -0.00008 -0.00065 -0.00009
Au16 -0.01342 0.00466 -0.00053
Au17 0.00047 -0.00012 0.00023
Au18 -0.00014 -0.00020 0.00024
Au19 -0.00008 0.00141 0.00069
Au20 -0.00051 -0.00420 -0.00178
Cl1 -0.00036 -0.00038 -0.00144
Cl2 -0.00003 -0.00065 -0.00154
Cl3 0.00013 0.00033 0.00127
Cl4 -0.00078 -0.00100 -0.00194
I1 -0.00019 0.00285 0.00348
I2 -0.00055 -0.00056 -0.00043
I3 -0.00038 0.00014 0.00010
I4 0.00032 -0.00012 -0.00015
I5 -0.00272 -0.00120 -0.00416
I6 0.00073 0.00020 0.00064
I7 0.00001 -0.00005 0.00002
I8 -0.00037 -0.00009 -0.00079
I9 -0.00328 -0.00949 0.01683
I10 -0.00358 -0.00917 0.01737
I11 0.00026 0.00017 0.00026
I12 -0.00014 0.00022 -0.00092
I13 -0.00262 -0.00119 -0.00270
I14 -0.00016 0.00023 -0.00112
I15 -0.00070 0.00327 0.00389
I16 0.00004 -0.00071 0.00080

Au11 moved by 0.00004 0.01500 0.00001; energy -387958.809823
Au1 0.00024 -0.00008 -0.00009
Au2 -0.00032 0.00002 0.00013
Au3 -0.00149 -0.00036 -0.00064
Au4 -0.00003 0.00013 0.00049
Au5 -0.00021 -0.00018 0.00032
Au6 -0.00012 0.00027 0.00028
Au7 0.00141 -0.00028 -0.00072
Au8 0.00323 0.00937 0.00739
Au9 0.00043 0.00004 0.00035
Au10 0.00033 -0.00013 -0.00017
Au11 -0.01486 -0.08516 0.08160
Au12 -0.00474 0.00164 -0.00058
Au13 -0.00025 0.00038 -0.00080
Au14 -0.00031 0.00021 0.00028
Au15 0.00201 0.00086 -0.00035
Au16 -0.00450 0.00208 -0.00064
Au17 0.00046 -0.00018 0.00009
Au18 -0.00018 -0.00015 -0.00013
Au19 -0.00162 0.00073 0.00068
Au20 0.00460 0.01282 0.00718
Cl1 -0.00024 -0.00044 -0.00100
Cl2 -0.00059 -0.00127 -0.00119
Cl3 0.00015 0.00034 0.00113
Cl4 0.00031 0.00103 -0.00030
I1 -0.00070 0.00122 0.00288
I2 0.00034 0.00134 0.00165
I3 -0.00032 -0.00004 0.00067
I4 0.00040 -0.00009 -0.00004
I5 -0.00038 -0.00066 -0.00032
I6 0.00026 -0.00018 0.00114
I7 -0.00011 -0.00024 0.00024
I8 -0.00038 0.00003 -0.00092
I9 0.00907 0.02802 -0.05028
I10 0.00911 0.02852 -0.05196
I11 0.00026 0.00016 0.00018
I12 -0.00017 0.00022 -0.00090
I13 -0.00005 -0.00075 0.00115
I14 -0.00028 -0.00001 -0.00077
I15 -0.00097 0.00146 0.00305
I16 0.00019 -0.00067 0.00090

Au11 moved by -0.00004 -0.01500 -0.00001; energy -387958.809826
Au1 0.00024 -0.00007 0.00006
Au2 -0.00019 0.00001 0.00043
Au3 0.00131 -0.00063 -0.00029
Au4 0.00015 -0.00037 -0.00001
Au5 -0.00029 -0.00015 0.00050
Au6 -0.00017 0.00030 0.00045
Au7 -0.00139 -0.00026 -0.00046
Au8 -0.00353 -0.00907 -0.00533
Au9 0.00040 0.00007 0.00054
Au10 0.00036 -0.00001 -0.00016
Au11 0.01535 0.08516 -0.08244
Au12 0.00465 -0.00173 -0.00057
Au13 -0.00022 0.00042 -0.00045
Au14 -0.00037 0.00026 0.00051
Au15 -0.00093 0.00066 0.00003
Au16 0.00462 -0.00103 -0.00039
Au17 0.00043 -0.00015 0.00059
Au18 -0.00006 -0.00016 0.00025
Au19 0.00117 -0.00068 0.00087
Au20 -0.00454 -0.01330 -0.00629
Cl1 -0.00026 -0.00042 -0.00140
Cl2 -0.00013 -0.00029 -0.00132
Cl3 0.00017 0.00032 0.00131
Cl4 -0.00112 -0.00141 -0.00300
I1 0.00155 -0.00099 -0.00184
I2 -0.00091 -0.00125 -0.00189
I3 -0.00020 -0.00002 0.00033
I4 0.00040 -0.00003 -0.00061
I5 0.00005 0.00096 -0.00057
I6 0.00047 0.00045 0.00083
I7 -0.00008 0.00011 0.00012
I8 -0.00038 -0.00010 -0.00077
I9 -0.00973 -0.02876 0.05180
I10 -0.00903 -0.02831 0.05099
I11 0.00025 0.00008 0.00026
I12 -0.00014 0.00017 -0.00094
I13 0.00063 0.00089 0.00125
I14 -0.00026 0.00038 -0.00117
I15 0.00143 -0.00048 -0.00136
I16 0.00030 -0.00062 0.00012

Au11 moved by 0.00393 0.00187 0.01435; energy -387958.809837
Au1 0.00020 -0.00002 0.00011
Au2 -0.00001 0.00013 0.00057
Au3 -0.00028 -0.00112 -0.00080
Au4 0.00012 -0.00037 -0.00012
Au5 -0.00045 0.00015 0.00071
Au6 -0.00013 0.00027 0.00050
Au7 0.00023 -0.00005 -0.00111
Au8 -0.00185 -0.00430 0.00064
Au9 0.00039 0.00008 0.00057
Au10 0.00053 -0.00019 0.00004
Au11 0.01264 0.06378 -0.09865
Au12 0.00303 -0.00096 -0.00097
Au13 -0.00035 0.00037 -0.00033
Au14 -0.00031 0.00023 0.00055
Au15 0.00064 0.00094 -0.00072
Au16 0.00313 -0.00036 -0.00087
Au17 0.00027 -0.00022 0.00064
Au18 0.00011 -0.00010 0.00038
Au19 -0.00039 -0.00055 0.00047
Au20 -0.00096 -0.00263 -0.00043
Cl1 -0.00033 -0.00042 -0.00139
Cl2 -0.00023 -0.00054 -0.00091
Cl3 0.00011 0.00040 0.00077
Cl4 -0.00023 0.00078 -0.00144
I1 -0.00063 0.00119 0.00139
I2 -0.00011 0.00102 0.00036
I3 -0.00008 -0.00010 0.00049
I4 0.00031 0.00009 -0.00050
I5 0.00247 0.00108 0.00186
I6 0.00045 0.00029 0.00125
I7 -0.00018 -0.00022 -0.00073
I8 -0.00032 0.00027 -0.00113
I9 -0.01034 -0.03093 0.04847
I10 -0.00949 -0.03000 0.04742
I11 0.00031 0.00009 0.00015
I12 -0.00010 0.00014 -0.00098
I13 0.00296 0.00084 0.00344
I14 -0.00036 -0.00002 -0.00173
I15 -0.00091 0.00146 0.00170
I16 0.00012 -0.00049 0.00034

Au11 moved by -0.00393 -0.00187 -0.01435; energy -387958.809849
Au1 0.00028 -0.00013 -0.00014
Au2 -0.00051 -0.00010 -0.00001
Au3 0.00010 0.00005 -0.00011
Au4 0.00000 0.00012 0.00060
Au5 -0.00005 -0.00047 0.00010
Au6 -0.00015 0.00030 0.00024
Au7 -0.00021 -0.00049 -0.00007
Au8 0.00120 0.00363 0.00120
Au9 0.00044 0.00003 0.00032
Au10 0.00017 0.00005 -0.00037
Au11 -0.01231 -0.06412 0.09782
Au12 -0.00298 0.00087 -0.00014
Au13 -0.00011 0.00042 -0.00091
Au14 -0.00037 0.00024 0.00025
Au15 0.00044 0.00059 0.00039
Au16 -0.00310 0.00140 -0.00019
Au17 0.00062 -0.00011 0.00004
Au18 -0.00034 -0.00021 -0.00025
Au19 -0.00007 0.00067 0.00106
Au20 0.00148 0.00344 0.00157
Cl1 -0.00017 -0.00045 -0.00101
Cl2 -0.00050 -0.00103 -0.00158
Cl3 0.00021 0.00026 0.00166
Cl4 -0.00061 -0.00124 -0.00188
I1 0.00148 -0.00092 -0.00038
I2 -0.00044 -0.00086 -0.00056
I3 -0.00044 0.00004 0.00050
I4 0.00049 -0.00020 -0.00015
I5 -0.00273 -0.00075 -0.00271
I6 0.00027 -0.00001 0.00072
I7 -0.00002 0.00009 0.00108
I8 -0.00045 -0.00034 -0.00055
I9 0.00931 0.02890 -0.04718
I10 0.00995 0.03156 -0.04820
I11 0.00020 0.00015 0.00029
I12 -0.00022 0.00025 -0.00086
I13 -0.00245 -0.00071 -0.00108
I14 -0.00017 0.00039 -0.00021
I15 0.00137 -0.00051 0.00002
I16 0.00037 -0.00080 0.00069

Au12 moved by 0.01500 -0.00001 -0.00002; energy -387958.810126
Au1 0.00023 -0.00008 -0.00001
Au2 -0.00025 -0.00005 0.00037
Au3 0.00075 0.00453 -0.00284
Au4 -0.00013 -0.00146 0.00016
Au5 -0.00025 -0.00013 0.00041
Au6 -0.00020 0.00027 0.00034
Au7 0.01314 -0.00442 -0.00057
Au8 0.00028 0.00108 0.00102
Au9 0.00046 0.00007 0.00060
Au10 0.00029 -0.00007 -0.00015
Au11 0.01496 -0.00517 -0.00056
Au12 -0.04506 -0.01680 -0.02982
Au13 -0.00028 0.00038 -0.00065
Au14 -0.00034 0.00022 0.00043
Au15 0.00101 0.00429 -0.00235
Au16 0.00042 0.00189 -0.00039
Au17 0.00043 -0.00014 0.00053
Au18 -0.00012 -0.00015 0.00009
Au19 -0.00009 -0.00004 0.00082
Au20 0.00003 -0.00111 0.00044
Cl1 -0.00023 -0.00042 -0.00124
Cl2 0.00002 0.00005 -0.00157
Cl3 0.00027 0.00034 0.00135
Cl4 -0.00075 -0.00032 -0.00196
I1 0.00544 0.01070 0.01973
I2 0.00000 0.00074 -0.00049
I3 -0.00031 -0.00009 0.00054
I4 0.00058 0.00000 -0.00011
I5 0.00228 0.00132 -0.00388
I6 0.00119 -0.00259 0.00399
I7 -0.00031 -0.00008 0.00000
I8 -0.00028 -0.00017 -0.00122
I9 0.00070 -0.00283 0.00270
I10 0.00260 0.00118 -0.00324
I11 0.00026 0.00002 -0.00003
I12 -0.00021 0.00015 -0.00100
I13 0.00367 0.00898 0.01844
I14 -0.00030 0.00014 -0.00093
I15 -0.00014 0.00040 0.00049
I16 0.00023 -0.00066 0.00054

Au12 moved by -0.01500 0.00001 0.00002; energy -387958.810125
Au1 0.00025 -0.00008 -0.00002
Au2 -0.00027 0.00010 0.00019
Au3 -0.00095 -0.00551 0.00197
Au4 0.00026 0.00122 0.00033
Au5 -0.00024 -0.00019 0.00040
Au6 -0.00008 0.00030 0.00039
Au7 -0.01447 0.00438 -0.00062
Au8 -0.00087 -0.00161 0.00091
Au9 0.00037 0.00004 0.00029
Au10 0.00040 -0.00007 -0.00017
Au11 -0.01327 0.00431 -0.00034
Au12 0.04514 0.01666 0.02867
Au13 -0.00019 0.00041 -0.00060
Au14 -0.00035 0.00024 0.00037
Au15 0.00006 -0.00283 0.00197
Au16 -0.00048 -0.00085 -0.00064
Au17 0.00046 -0.00019 0.00015
Au18 -0.00011 -0.00017 0.00003
Au19 -0.00036 0.00015 0.00070
Au20 0.00045 0.00181 0.00057
Cl1 -0.00027 -0.00045 -0.00116
Cl2 -0.00074 -0.00162 -0.00093
Cl3 0.00005 0.00033 0.00109
Cl4 -0.00008 -0.00015 -0.00136
I1 -0.00478 -0.01032 -0.01863
I2 -0.00055 -0.00058 0.00030
I3 -0.00020 0.00003 0.00045
I4 0.00023 -0.00013 -0.00054
I5 -0.00261 -0.00103 0.00307
I6 -0.00045 0.00291 -0.00206
I7 0.00011 -0.00005 0.00037
I8 -0.00049 0.00009 -0.00047
I9 -0.00094 0.00269 -0.00320
I10 -0.00289 -0.00154 0.00429
I11 0.00026 0.00022 0.00047
I12 -0.00010 0.00024 -0.00086
I13 -0.00292 -0.00893 -0.01609
I14 -0.00024 0.00023 -0.00099
I15 0.00060 0.00056 0.00121
I16 0.00025 -0.00062 0.00050

Au12 moved by 0.00004 0.01500 0.00001; energy -387958.809824
Au1 0.00022 -0.00007 0.00005
Au2 -0.00026 0.00000 0.00035
Au3 0.00485 0.01379 -0.00727
Au4 -0.00131 0.00051 0.00033
Au5 -0.00029 -0.00017 0.00051
Au6 -0.00010 0.00027 0.00061
Au7 -0.00463 0.00139 -0.00053
Au8 0.00115 -0.00017 0.00114
Au9 0.00040 0.00005 0.00055
Au10 0.00041 -0.00008 0.00006
Au11 -0.00449 0.00151 -0.00030
Au12 -0.01711 -0.08521 -0.08170
Au13 -0.00021 0.00036 -0.00042
Au14 -0.00035 0.00019 0.00045
Au15 0.00403 0.01062 -0.00658
Au16 0.00136 0.00051 -0.00036
Au17 0.00043 -0.00018 0.00046
Au18 -0.00012 -0.00017 0.00007
Au19 -0.00031 0.00030 0.00051
Au20 -0.00114 0.00049 0.00074
Cl1 -0.00024 -0.00042 -0.00114
Cl2 0.00041 0.00061 -0.00265
Cl3 0.00004 0.00037 0.00090
Cl4 -0.00064 -0.00074 -0.00173
I1 0.01176 0.02890 0.05252
I2 0.00035 0.00135 -0.00191
I3 -0.00025 -0.00002 0.00049
I4 0.00033 -0.00009 -0.00065
I5 -0.00042 -0.00062 -0.00050
I6 -0.00078 0.00107 -0.00124
I7 -0.00011 -0.00037 -0.00002
I8 -0.00043 -0.00005 -0.00101
I9 -0.00131 0.00111 -0.00260
I10 -0.00048 -0.00100 0.00062
I11 0.00020 0.00015 0.00005
I12 -0.00016 0.00004 -0.00102
I13 0.00911 0.02608 0.05078
I14 -0.00029 0.00020 -0.00095
I15 0.00011 0.00017 0.00068
I16 0.00025 -0.00070 0.00072

Au12 moved by -0.00004 -0.01500 -0.00001; energy -387958.809827
Au1 0.00026 -0.00008 -0.00008
Au2 -0.00026 0.00005 0.00021
Au3 -0.00458 -0.01365 0.00622
Au4 0.00143 -0.00071 0.00018
Au5 -0.00020 -0.00016 0.00030
Au6 -0.00018 0.00030 0.00012
Au7 0.00450 -0.00192 -0.00065
Au8 -0.00178 -0.00037 0.00080
Au9 0.00043 0.00006 0.00033
Au10 0.00028 -0.00007 -0.00038
Au11 0.00501 -0.00185 -0.00058
Au12 0.01700 0.08483 0.08055
Au13 -0.00026 0.00044 -0.00083
Au14 -0.00034 0.00027 0.00035
Au15 -0.00332 -0.01006 0.00636
Au16 -0.00139 0.00055 -0.00067
Au17 0.00046 -0.00015 0.00023
Au18 -0.00012 -0.00015 0.00006
Au19 -0.00015 -0.00020 0.00101
Au20 0.00163 0.00015 0.00026
Cl1 -0.00026 -0.00044 -0.00126
Cl2 -0.00115 -0.00227 0.00019
Cl3 0.00028 0.00029 0.00154
Cl4 -0.00020 0.00026 -0.00161
I1 -0.01042 -0.02806 -0.04950
I2 -0.00088 -0.00112 0.00168
I3 -0.00026 -0.00004 0.00050
I4 0.00048 -0.00004 0.00000
I5 0.00014 0.00094 -0.00039
I6 0.00150 -0.00081 0.00320
I7 -0.00008 0.00024 0.00039
I8 -0.00033 -0.00003 -0.00068
I9 0.00108 -0.00119 0.00208
I10 0.00013 0.00061 0.00052
I11 0.00032 0.00009 0.00039
I12 -0.00015 0.00035 -0.00084
I13 -0.00895 -0.02645 -0.05039
I14 -0.00025 0.00016 -0.00097
I15 0.00035 0.00079 0.00103
I16 0.00023 -0.00058 0.00032

Au12 moved by 0.00393 0.00187 0.01435; energy -387958.809321
Au1 0.00008 -0.00014 0.00022
Au2 -0.00005 -0.00028 0.00063
Au3 0.00266 0.00820 -0.00428
Au4 -0.00021 -0.00011 -0.00003
Au5 -0.00051 -0.00025 0.00068
Au6 -0.00008 0.00026 0.00067
Au7 0.00325 -0.00136 -0.00081
Au8 0.00019 0.00029 0.00049
Au9 0.00031 0.00014 0.00078
Au10 0.00044 -0.00011 0.00013
Au11 0.00303 -0.00121 -0.00081
Au12 -0.04216 -0.09266 -0.13507
Au13 -0.00029 0.00037 -0.00036
Au14 -0.00018 0.00012 0.00068
Au15 0.00327 0.00934 -0.00344
Au16 0.00049 0.00102 -0.00089
Au17 0.00034 -0.00005 0.00067
Au18 -0.00010 -0.00017 0.00014
Au19 -0.00024 0.00033 0.00035
Au20 -0.00003 0.00029 0.00016
Cl1 -0.00025 -0.00044 -0.00164
Cl2 -0.00018 -0.00104 -0.00151
Cl3 0.00012 0.00036 0.00093
Cl4 -0.00077 -0.00068 -0.00146
I1 0.01781 0.04410 0.07360
I2 -0.00016 -0.00023 -0.00033
I3 -0.00029 -0.00003 0.00044
I4 0.00059 -0.00014 -0.00041
I5 -0.00124 -0.00015 -0.00035
I6 0.00168 -0.00210 0.00300
I7 -0.00010 0.00016 -0.00103
I8 -0.00052 -0.00011 -0.00104
I9 0.00101 -0.00213 0.00141
I10 -0.00147 -0.00056 0.00094
I11 0.00011 0.00011 0.00000
I12 -0.00015 0.00016 -0.00178
I13 0.01382 0.03921 0.06922
I14 -0.00029 0.00021 -0.00104
I15 -0.00010 0.00021 0.00088
I16 0.00016 -0.00092 0.00025

Au12 moved by -0.00393 -0.00187 -0.01435; energy -387958.809337
Au1 0.00040 -0.00001 -0.00025
Au2 -0.00046 0.00032 -0.00007
Au3 -0.00286 -0.00925 0.00338
Au4 0.00033 -0.00015 0.00052
Au5 0.00001 -0.00008 0.00013
Au6 -0.00020 0.00031 0.00006
Au7 -0.00332 0.00086 -0.00033
Au8 -0.00084 -0.00083 0.00145
Au9 0.00052 -0.00003 0.00011
Au10 0.00025 -0.00003 -0.00046
Au11 -0.00262 0.00086 -0.00010
Au12 0.04209 0.09248 0.13399
Au13 -0.00017 0.00043 -0.00088
Au14 -0.00050 0.00035 0.00011
Au15 -0.00219 -0.00784 0.00310
Au16 -0.00050 0.00003 -0.00014
Au17 0.00055 -0.00028 0.00001
Au18 -0.00014 -0.00015 -0.00001
Au19 -0.00021 -0.00022 0.00117
Au20 0.00052 0.00043 0.00085
Cl1 -0.00024 -0.00043 -0.00076
Cl2 -0.00055 -0.00054 -0.00097
Cl3 0.00020 0.00030 0.00151
Cl4 -0.00006 0.00021 -0.00187
I1 -0.01584 -0.04042 -0.06840
I2 -0.00039 0.00039 0.00012
I3 -0.00022 -0.00003 0.00055
I4 0.00022 0.00002 -0.00025
I5 0.00094 0.00046 -0.00054
I6 -0.00098 0.00243 -0.00103
I7 -0.00010 -0.00029 0.00140
I8 -0.00025 0.00003 -0.00065
I9 -0.00122 0.00200 -0.00195
I10 0.00115 0.00017 0.00019
I11 0.00041 0.00013 0.00044
I12 -0.00016 0.00023 -0.00007
I13 -0.01419 -0.04241 -0.07110
I14 -0.00025 0.00016 -0.00088
I15 0.00056 0.00074 0.00082
I16 0.00032 -0.00037 0.00078

Au13 moved by 0.01500 -0.00001 -0.00002; energy -387958.809701
Au1 0.00016 -0.00138 -0.00010
Au2 0.00100 0.00481 0.00030
Au3 -0.00009 -0.00050 -0.00048
Au4 0.00006 -0.00014 0.00003
Au5 -0.00016 -0.00154 0.00020
Au6 0.00973 -0.00300 0.00682
Au7 -0.00003 -0.00023 -0.00078
Au8 -0.00031 -0.00030 0.00083
Au9 0.00057 0.00123 0.00031
Au10 0.02739 -0.00924 0.00827
Au11 0.00017 -0.00017 -0.00056
Au12 0.00000 -0.00002 -0.00063
Au13 -0.10154 0.02174 0.08539
Au14 0.00110 0.00434 0.00040
Au15 0.00048 0.00076 -0.00019
Au16 -0.00006 0.00048 -0.00067
Au17 0.00084 0.00120 -0.00002
Au18 0.00012 -0.00014 0.00035
Au19 -0.00019 0.00013 0.00056
Au20 0.00024 0.00032 0.00032
Cl1 0.00089 0.00055 0.00089
Cl2 -0.00034 -0.00075 -0.00122
Cl3 0.02780 -0.00820 -0.05071
Cl4 -0.00044 -0.00026 -0.00145
I1 0.00039 0.00010 0.00048
I2 -0.00023 0.00009 -0.00003
I3 -0.00062 0.00019 0.00058
I4 0.03135 -0.01064 -0.05699
I5 -0.00009 0.00015 -0.00033
I6 0.00033 0.00019 0.00138
I7 -0.00105 0.00059 0.00003
I8 0.00154 -0.00091 0.00194
I9 -0.00022 -0.00011 -0.00010
I10 -0.00031 -0.00018 0.00062
I11 0.00159 -0.00061 0.00158
I12 -0.00087 0.00043 -0.00090
I13 0.00036 0.00004 0.00109
I14 -0.00063 0.00032 -0.00080
I15 0.00024 0.00052 0.00101
I16 0.00084 0.00016 0.00260

Au13 moved by -0.01500 0.00001 0.00002; energy -387958.809715
Au1 0.00033 0.00124 0.00006
Au2 -0.00150 -0.00460 0.00028
Au3 -0.00009 -0.00055 -0.00043
Au4 0.00006 -0.00011 0.00045
Au5 -0.00034 0.00121 0.00063
Au6 -0.01097 0.00392 -0.00619
Au7 0.00006 -0.00031 -0.00039
Au8 -0.00032 -0.00025 0.00109
Au9 0.00032 -0.00112 0.00057
Au10 -0.02481 0.00839 -0.00850
Au11 0.00017 -0.00014 -0.00032
Au12 0.00009 -0.00008 -0.00052
Au13 0.09976 -0.02059 -0.08670
Au14 -0.00179 -0.00403 0.00040
Au15 0.00059 0.00077 -0.00014
Au16 0.00003 0.00058 -0.00035
Au17 -0.00002 -0.00153 0.00072
Au18 -0.00036 -0.00018 -0.00022
Au19 -0.00027 -0.00002 0.00095
Au20 0.00025 0.00039 0.00070
Cl1 -0.00142 -0.00141 -0.00328
Cl2 -0.00037 -0.00082 -0.00126
Cl3 -0.02667 0.00837 0.05093
Cl4 -0.00040 -0.00021 -0.00187
I1 0.00046 0.00016 0.00055
I2 -0.00032 0.00007 -0.00017
I3 0.00010 -0.00025 0.00043
I4 -0.03100 0.01099 0.05855
I5 -0.00022 0.00017 -0.00054
I6 0.00039 0.00009 0.00058
I7 0.00086 -0.00076 0.00035
I8 -0.00220 0.00082 -0.00354
I9 -0.00001 0.00001 -0.00042
I10 -0.00002 -0.00021 0.00051
I11 -0.00114 0.00087 -0.00118
I12 0.00055 -0.00002 -0.00097
I13 0.00019 0.00010 0.00127
I14 0.00011 0.00005 -0.00113
I15 0.00022 0.00043 0.00070
I16 -0.00032 -0.00143 -0.00158

Au13 moved by 0.00004 0.01500 0.00001; energy -387958.810108
Au1 -0.00098 0.00032 0.00020
Au2 0.00434 0.01448 0.00058
Au3 -0.00009 -0.00055 -0.00042
Au4 0.00009 -0.00012 0.00013
Au5 -0.00178 0.00054 0.00069
Au6 -0.00397 0.00072 -0.00182
Au7 0.00001 -0.00034 -0.00058
Au8 -0.00028 -0.00028 0.00105
Au9 0.00159 -0.00012 0.00044
Au10 -0.00863 0.00155 -0.00305
Au11 0.00016 -0.00018 -0.00046
Au12 0.00003 -0.00009 -0.00060
Au13 0.02050 -0.04791 -0.03086
Au14 0.00402 0.01309 0.00027
Au15 0.00056 0.00078 -0.00014
Au16 -0.00001 0.00051 -0.00039
Au17 0.00180 -0.00036 0.00031
Au18 -0.00015 -0.00005 0.00011
Au19 -0.00025 0.00004 0.00098
Au20 0.00026 0.00038 0.00053
Cl1 0.00219 0.00023 0.00157
Cl2 -0.00037 -0.00081 -0.00122
Cl3 -0.00795 0.00679 0.01894
Cl4 -0.00040 -0.00019 -0.00178
I1 0.00042 0.00010 0.00051
I2 -0.00021 0.00006 -0.00009
I3 -0.00021 -0.00038 0.00026
I4 -0.00969 0.00528 0.02004
I5 -0.00018 0.00015 -0.00055
I6 0.00028 0.00030 0.00129
I7 -0.00122 0.00249 -0.00400
I8 -0.00125 0.00021 -0.00151
I9 -0.00016 -0.00003 -0.00018
I10 -0.00013 -0.00027 0.00049
I11 -0.00031 0.00041 -0.00022
I12 -0.00132 0.00266 -0.00440
I13 0.00024 0.00006 0.00125
I14 -0.00006 -0.00017 -0.00137
I15 0.00033 0.00054 0.00045
I16 0.00277 0.00015 0.00354

Au13 moved by -0.00004 -0.01500 -0.00001; energy -387958.810096
Au1 0.00148 -0.00049 -0.00023
Au2 -0.00437 -0.01309 0.00005
Au3 -0.00009 -0.00051 -0.00049
Au4 0.00003 -0.00013 0.00034
Au5 0.00126 -0.00083 0.00014
Au6 0.00364 -0.00017 0.00261
Au7 0.00003 -0.00021 -0.00059
Au8 -0.00034 -0.00028 0.00088
Au9 -0.00076 0.00022 0.00044
Au10 0.00938 -0.00162 0.00264
Au11 0.00018 -0.00014 -0.00042
Au12 0.00006 -0.00001 -0.00055
Au13 -0.02112 0.04875 0.02962
Au14 -0.00522 -0.01397 0.00055
Au15 0.00051 0.00075 -0.00020
Au16 -0.00002 0.00055 -0.00064
Au17 -0.00091 0.00004 0.00038
Au18 -0.00009 -0.00026 0.00002
Au19 -0.00021 0.00007 0.00054
Au20 0.00023 0.00033 0.00049
Cl1 -0.00264 -0.00110 -0.00392
Cl2 -0.00035 -0.00077 -0.00126
Cl3 0.00852 -0.00600 -0.01663
Cl4 -0.00044 -0.00027 -0.00154
I1 0.00043 0.00016 0.00052
I2 -0.00034 0.00010 -0.00012
I3 -0.00030 0.00031 0.00074
I4 0.01040 -0.00562 -0.02062
I5 -0.00012 0.00017 -0.00032
I6 0.00044 -0.00003 0.00067
I7 0.00102 -0.00261 0.00428
I8 0.00048 -0.00029 -0.00019
I9 -0.00006 -0.00008 -0.00035
I10 -0.00020 -0.00012 0.00065
I11 0.00083 -0.00017 0.00067
I12 0.00104 -0.00232 0.00261
I13 0.00031 0.00008 0.00111
I14 -0.00046 0.00054 -0.00055
I15 0.00013 0.00042 0.00124
I16 -0.00232 -0.00143 -0.00254

Au13 moved by 0.00393 0.00187 0.01435; energy -387958.809765
Au1 -0.00009 -0.00023 -0.00039
Au2 0.00079 0.00330 -0.00029
Au3 -0.00019 -0.00063 -0.00027
Au4 0.00007 -0.00007 0.00039
Au5 -0.00059 -0.00035 -0.00015
Au6 -0.00409 0.00150 -0.00002
Au7 0.00008 -0.00044 -0.00036
Au8 -0.00013 -0.00017 0.00122
Au9 0.00041 0.00036 0.00015
Au10 -0.00215 0.00049 -0.00507
Au11 0.00023 -0.00033 -0.00018
Au12 0.00001 0.00015 -0.00035
Au13 0.05838 -0.02929 -0.10896
Au14 0.00065 0.00285 0.00000
Au15 0.00046 0.00069 -0.00004
Au16 0.00012 0.00061 -0.00029
Au17 0.00070 0.00008 -0.00001
Au18 -0.00031 -0.00019 -0.00026
Au19 -0.00029 -0.00003 0.00104
Au20 0.00025 0.00042 0.00073
Cl1 0.00145 0.00063 0.00094
Cl2 -0.00037 -0.00080 -0.00136
Cl3 -0.02491 0.00985 0.05081
Cl4 -0.00040 -0.00020 -0.00192
I1 0.00076 0.00003 0.00019
I2 -0.00028 0.00005 -0.00018
I3 -0.00012 -0.00024 0.00062
I4 -0.03471 0.01314 0.05948
I5 -0.00043 0.00023 -0.00081
I6 0.00044 0.00037 0.00100
I7 0.00008 -0.00147 0.00099
I8 0.00032 -0.00022 -0.00015
I9 -0.00006 0.00011 -0.00038
I10 -0.00032 -0.00016 -0.00009
I11 0.00106 -0.00008 0.00056
I12 0.00002 -0.00103 -0.00038
I13 0.00058 -0.00003 0.00091
I14 0.00002 0.00000 -0.00077
I15 0.00025 0.00034 0.00075
I16 0.00233 0.00078 0.00290

Au13 moved by -0.00393 -0.00187 -0.01435; energy -387958.809787
Au1 0.00058 0.00009 0.00036
Au2 -0.00129 -0.00320 0.00083
Au3 0.00001 -0.00043 -0.00064
Au4 0.00005 -0.00018 0.00009
Au5 0.00008 0.00001 0.00097
Au6 0.00399 -0.00099 0.00087
Au7 -0.00005 -0.00010 -0.00082
Au8 -0.00049 -0.00038 0.00071
Au9 0.00041 -0.00024 0.00073
Au10 0.00268 -0.00059 0.00455
Au11 0.00011 0.00001 -0.00070
Au12 0.00008 -0.00025 -0.00080
Au13 -0.05855 0.02995 0.10701
Au14 -0.00133 -0.00242 0.00084
Au15 0.00061 0.00085 -0.00029
Au16 -0.00015 0.00046 -0.00074
Au17 0.00021 -0.00042 0.00070
Au18 0.00008 -0.00012 0.00039
Au19 -0.00016 0.00014 0.00047
Au20 0.00024 0.00029 0.00029
Cl1 -0.00191 -0.00147 -0.00333
Cl2 -0.00035 -0.00077 -0.00113
Cl3 0.02737 -0.00978 -0.05011
Cl4 -0.00044 -0.00027 -0.00140
I1 0.00009 0.00023 0.00084
I2 -0.00027 0.00011 -0.00002
I3 -0.00039 0.00018 0.00038
I4 0.03308 -0.01254 -0.05763
I5 0.00012 0.00008 -0.00006
I6 0.00029 -0.00009 0.00097
I7 -0.00027 0.00134 -0.00063
I8 -0.00110 0.00016 -0.00154
I9 -0.00017 -0.00021 -0.00014
I10 -0.00001 -0.00023 0.00123
I11 -0.00055 0.00032 -0.00013
I12 -0.00034 0.00141 -0.00148
I13 -0.00004 0.00017 0.00144
I14 -0.00055 0.00037 -0.00116
I15 0.00021 0.00062 0.00094
I16 -0.00189 -0.00209 -0.00188

Au14 moved by 0.01500 -0.00001 -0.00002; energy -387958.809802
Au1 0.01765 -0.00568 -0.00705
Au2 -0.00017 -0.00138 0.00046
Au3 -0.00006 -0.00055 -0.00022
Au4 0.00006 -0.00012 0.00043
Au5 0.00141 0.00411 0.00048
Au6 -0.00017 -0.00114 0.00047
Au7 0.00002 -0.00032 -0.00032
Au8 -0.00031 -0.00028 0.00100
Au9 0.00066 0.00004 0.00018
Au10 0.00062 0.00115 0.00016
Au11 0.00011 -0.00014 -0.00040
Au12 0.00005 -0.00006 -0.00041
Au13 0.00122 0.00508 -0.00060
Au14 -0.08804 0.01871 -0.08175
Au15 0.00054 0.00074 0.00000
Au16 -0.00004 0.00055 -0.00045
Au17 0.01160 -0.00388 -0.00589
Au18 -0.00015 0.00117 0.00022
Au19 -0.00028 0.00008 0.00080
Au20 0.00019 0.00039 0.00059
Cl1 -0.00073 -0.00019 -0.00128
Cl2 -0.00037 -0.00081 -0.00146
Cl3 0.00117 0.00139 -0.00095
Cl4 -0.00040 -0.00024 -0.00169
I1 0.00038 0.00019 0.00017
I2 -0.00048 0.00014 -0.00015
I3 0.00132 -0.00082 -0.00149
I4 -0.00041 0.00024 -0.00032
I5 -0.00031 0.00020 -0.00051
I6 0.00036 0.00022 0.00059
I7 -0.00088 0.00027 0.00029
I8 0.00090 -0.00077 -0.00242
I9 -0.00004 -0.00006 -0.00006
I10 -0.00013 -0.00021 0.00056
I11 -0.00001 0.00029 0.00006
I12 0.02608 -0.01027 0.05030
I13 0.00027 0.00012 0.00106
I14 0.00081 0.00126 -0.00310
I15 0.00024 0.00045 0.00102
I16 0.02732 -0.00989 0.05168

Au14 moved by -0.01500 0.00001 0.00002; energy -387958.809814
Au1 -0.01571 0.00500 0.00690
Au2 -0.00034 0.00143 0.00012
Au3 -0.00011 -0.00050 -0.00069
Au4 0.00006 -0.00012 0.00006
Au5 -0.00192 -0.00462 0.00034
Au6 -0.00012 0.00170 0.00025
Au7 0.00001 -0.00022 -0.00085
Au8 -0.00031 -0.00027 0.00093
Au9 0.00017 0.00007 0.00070
Au10 0.00013 -0.00129 -0.00047
Au11 0.00023 -0.00019 -0.00048
Au12 0.00004 -0.00004 -0.00075
Au13 -0.00167 -0.00412 -0.00067
Au14 0.08695 -0.01806 0.08267
Au15 0.00053 0.00079 -0.00033
Au16 0.00001 0.00051 -0.00057
Au17 -0.01175 0.00393 0.00668
Au18 -0.00013 -0.00149 -0.00011
Au19 -0.00018 0.00003 0.00072
Au20 0.00031 0.00031 0.00043
Cl1 0.00022 -0.00068 -0.00114
Cl2 -0.00035 -0.00077 -0.00104
Cl3 -0.00088 -0.00071 0.00338
Cl4 -0.00044 -0.00023 -0.00162
I1 0.00047 0.00007 0.00087
I2 -0.00007 0.00002 -0.00003
I3 -0.00176 0.00075 0.00244
I4 0.00122 -0.00039 -0.00037
I5 0.00001 0.00011 -0.00038
I6 0.00037 0.00006 0.00137
I7 0.00068 -0.00038 0.00008
I8 -0.00173 0.00071 0.00078
I9 -0.00020 -0.00004 -0.00047
I10 -0.00020 -0.00018 0.00055
I11 0.00053 -0.00005 0.00039
I12 -0.02594 0.01023 -0.05027
I13 0.00028 0.00001 0.00131
I14 -0.00132 -0.00089 0.00119
I15 0.00023 0.00050 0.00067
I16 -0.02729 0.00901 -0.05262

Au14 moved by 0.00004 0.01500 0.00001; energy -387958.810131
Au1 -0.00576 0.00109 0.00245
Au2 -0.00164 0.00070 0.00010
Au3 -0.00001 -0.00049 -0.00042
Au4 0.00006 -0.00022 0.00014
Au5 0.00413 0.01246 0.00036
Au6 -0.00153 0.00080 0.00019
Au7 0.00005 -0.00026 -0.00054
Au8 -0.00031 -0.00029 0.00095
Au9 0.00044 0.00015 0.00038
Au10 0.00164 -0.00026 -0.00016
Au11 0.00016 -0.00019 -0.00044
Au12 0.00003 -0.00009 -0.00069
Au13 0.00422 0.01460 -0.00079
Au14 0.01770 -0.04467 0.03021
Au15 0.00052 0.00071 -0.00032
Au16 -0.00004 0.00054 -0.00054
Au17 -0.00374 0.00043 0.00247
Au18 0.00122 -0.00039 0.00010
Au19 -0.00024 0.00004 0.00077
Au20 0.00025 0.00034 0.00049
Cl1 -0.00013 -0.00073 -0.00085
Cl2 -0.00031 -0.00062 -0.00095
Cl3 0.00268 0.00104 -0.00164
Cl4 -0.00038 -0.00024 -0.00166
I1 0.00034 0.00025 0.00024
I2 -0.00021 -0.00006 0.00005
I3 -0.00091 0.00023 0.00093
I4 -0.00085 0.00267 0.00352
I5 -0.00011 0.00002 -0.00043
I6 0.00031 0.00032 0.00071
I7 -0.00132 0.00262 0.00390
I8 -0.00099 0.00025 -0.00042
I9 -0.00018 -0.00007 -0.00036
I10 -0.00012 -0.00023 0.00053
I11 0.00042 -0.00026 0.00051
I12 -0.00976 0.00499 -0.02001
I13 0.00039 0.00016 0.00148
I14 0.00231 0.00095 -0.00372
I15 0.00023 0.00046 0.00078
I16 -0.00860 0.00326 -0.01733

Au14 moved by -0.00004 -0.01500 -0.00001; energy -387958.810124
Au1 0.00633 -0.00121 -0.00243
Au2 0.00115 -0.00068 0.00047
Au3 -0.00016 -0.00056 -0.00049
Au4 0.00006 -0.00003 0.00034
Au5 -0.00514 -0.01410 0.00048
Au6 0.00122 -0.00020 0.00054
Au7 -0.00003 -0.00028 -0.00064
Au8 -0.00031 -0.00026 0.00098
Au9 0.00039 -0.00004 0.00050
Au10 -0.00094 0.00011 -0.00016
Au11 0.00017 -0.00014 -0.00044
Au12 0.00006 -0.00001 -0.00046
Au13 -0.00419 -0.01246 -0.00049
Au14 -0.01845 0.04513 -0.02946
Au15 0.00054 0.00082 -0.00002
Au16 0.00000 0.00052 -0.00048
Au17 0.00456 -0.00078 -0.00184
Au18 -0.00146 0.00009 0.00002
Au19 -0.00022 0.00007 0.00075
Au20 0.00025 0.00036 0.00053
Cl1 -0.00038 -0.00014 -0.00155
Cl2 -0.00041 -0.00095 -0.00154
Cl3 -0.00232 -0.00038 0.00404
Cl4 -0.00046 -0.00023 -0.00166
I1 0.00050 0.00000 0.00079
I2 -0.00034 0.00021 -0.00022
I3 0.00040 -0.00029 0.00007
I4 0.00163 -0.00275 -0.00412
I5 -0.00020 0.00030 -0.00046
I6 0.00042 -0.00003 0.00125
I7 0.00115 -0.00280 -0.00363
I8 0.00023 -0.00032 -0.00127
I9 -0.00006 -0.00003 -0.00017
I10 -0.00021 -0.00016 0.00058
I11 0.00010 0.00050 -0.00006
I12 0.00955 -0.00441 0.01822
I13 0.00016 -0.00002 0.00089
I14 -0.00288 -0.00057 0.00184
I15 0.00024 0.00050 0.00091
I16 0.00903 -0.00475 0.01838

Au14 moved by 0.00393 0.00187 0.01435; energy -387958.809300
Au1 0.00998 -0.00334 -0.00441
Au2 -0.00016 -0.00047 -0.00021
Au3 -0.00026 -0.00070 0.00001
Au4 0.00009 -0.00003 0.00054
Au5 0.00067 0.00254 0.00016
Au6 -0.00017 -0.00015 -0.00008
Au7 -0.00013 -0.00045 -0.00013
Au8 -0.00027 -0.00028 0.00104
Au9 0.00076 0.00009 -0.00003
Au10 0.00072 0.00027 -0.00033
Au11 0.00018 -0.00027 -0.00027
Au12 0.00007 0.00000 -0.00027
Au13 0.00068 0.00319 -0.00106
Au14 -0.09972 0.02834 -0.13877
Au15 0.00048 0.00074 0.00007
Au16 -0.00006 0.00078 -0.00021
Au17 0.00914 -0.00315 -0.00314
Au18 0.00028 0.00019 -0.00016
Au19 -0.00023 -0.00005 0.00091
Au20 0.00017 0.00068 0.00086
Cl1 -0.00075 -0.00013 -0.00093
Cl2 -0.00040 -0.00084 -0.00155
Cl3 -0.00056 -0.00016 0.00164
Cl4 -0.00041 -0.00014 -0.00179
I1 0.00031 0.00003 0.00019
I2 -0.00019 0.00001 -0.00119
I3 -0.00047 -0.00012 0.00020
I4 -0.00047 0.00212 0.00122
I5 -0.00021 0.00017 -0.00136
I6 0.00026 0.00004 0.00071
I7 -0.00099 0.00211 0.00180
I8 -0.00062 -0.00020 -0.00111
I9 -0.00048 -0.00003 -0.00045
I10 -0.00016 -0.00010 0.00045
I11 -0.00006 0.00024 0.00034
I12 0.04189 -0.01619 0.07290
I13 0.00028 0.00022 0.00112
I14 -0.00109 -0.00043 -0.00070
I15 -0.00003 0.00047 0.00065
I16 0.04196 -0.01503 0.07333

Au14 moved by -0.00393 -0.00187 -0.01435; energy -387958.809289
Au1 -0.00950 0.00317 0.00438
Au2 -0.00034 0.00053 0.00078
Au3 0.00009 -0.00035 -0.00092
Au4 0.00003 -0.00022 -0.00006
Au5 -0.00120 -0.00295 0.00069
Au6 -0.00012 0.00069 0.00081
Au7 0.00016 -0.00009 -0.00104
Au8 -0.00034 -0.00027 0.00089
Au9 0.00007 0.00002 0.00091
Au10 -0.00003 -0.00041 0.00002
Au11 0.00016 -0.00006 -0.00060
Au12 0.00002 -0.00009 -0.00088
Au13 -0.00113 -0.00231 -0.00024
Au14 0.09927 -0.02781 0.13985
Au15 0.00059 0.00079 -0.00041
Au16 0.00002 0.00028 -0.00081
Au17 -0.00827 0.00283 0.00381
Au18 -0.00050 -0.00050 0.00028
Au19 -0.00022 0.00016 0.00060
Au20 0.00032 0.00002 0.00015
Cl1 0.00025 -0.00075 -0.00147
Cl2 -0.00032 -0.00073 -0.00095
Cl3 0.00086 0.00082 0.00083
Cl4 -0.00043 -0.00032 -0.00152
I1 0.00054 0.00022 0.00084
I2 -0.00036 0.00015 0.00101
I3 -0.00004 0.00006 0.00079
I4 0.00126 -0.00221 -0.00189
I5 -0.00010 0.00014 0.00048
I6 0.00047 0.00024 0.00125
I7 0.00081 -0.00228 -0.00145
I8 -0.00014 0.00013 -0.00057
I9 0.00024 -0.00007 -0.00007
I10 -0.00017 -0.00029 0.00066
I11 0.00058 0.00000 0.00011
I12 -0.03904 0.01512 -0.07047
I13 0.00027 -0.00008 0.00124
I14 0.00056 0.00080 -0.00124
I15 0.00049 0.00048 0.00105
I16 -0.04482 0.01515 -0.07683

Au15 moved by 0.01500 -0.00001 -0.00002; energy -387958.810112
Au1 0.00026 -0.00010 -0.00002
Au2 -0.00025 0.00004 0.00021
Au3 -0.00028 -0.00172 -0.00042
Au4 0.00131 0.00740 0.00319
Au5 -0.00027 -0.00014 0.00035
Au6 -0.00020 0.00032 0.00012
Au7 -0.00020 -0.00161 -0.00056
Au8 -0.00017 -0.00032 0.00094
Au9 0.00047 0.00002 0.00036
Au10 0.00030 -0.00008 -0.00016
Au11 0.00079 0.00132 -0.00069
Au12 0.00052 0.00364 0.00164
Au13 -0.00029 0.00042 -0.00069
Au14 -0.00034 0.00023 0.00034
Au15 -0.04731 -0.01900 0.02873
Au16 0.01359 -0.00401 -0.00079
Au17 0.00041 -0.00018 0.00048
Au18 -0.00016 -0.00018 0.00006
Au19 0.00024 0.00123 0.00063
Au20 0.01381 -0.00407 0.00034
Cl1 -0.00030 -0.00044 -0.00112
Cl2 0.00637 0.00774 -0.01856
Cl3 0.00014 0.00032 0.00122
Cl4 -0.00073 -0.00032 -0.00144
I1 0.00075 0.00073 0.00091
I2 0.00052 -0.00249 -0.00293
I3 -0.00020 0.00002 0.00041
I4 0.00059 -0.00021 0.00015
I5 0.00054 -0.00220 -0.00326
I6 0.00063 0.00087 0.00149
I7 -0.00016 -0.00014 0.00028
I8 -0.00017 0.00000 -0.00114
I9 0.00204 0.00082 0.00339
I10 -0.00053 -0.00032 0.00094
I11 0.00028 0.00016 0.00039
I12 -0.00018 0.00023 -0.00096
I13 0.00507 0.01063 -0.01808
I14 -0.00029 0.00013 -0.00094
I15 0.00319 0.00186 0.00470
I16 0.00022 -0.00063 0.00049

Au15 moved by -0.01500 0.00001 0.00002; energy -387958.810095
Au1 0.00023 -0.00005 -0.00001
Au2 -0.00026 0.00000 0.00036
Au3 0.00009 0.00066 -0.00049
Au4 -0.00114 -0.00770 -0.00263
Au5 -0.00023 -0.00019 0.00046
Au6 -0.00008 0.00024 0.00061
Au7 0.00024 0.00108 -0.00062
Au8 -0.00045 -0.00023 0.00099
Au9 0.00036 0.00009 0.00053
Au10 0.00039 -0.00006 -0.00017
Au11 -0.00042 -0.00162 -0.00019
Au12 -0.00044 -0.00369 -0.00284
Au13 -0.00018 0.00037 -0.00056
Au14 -0.00034 0.00024 0.00046
Au15 0.04858 0.02065 -0.02914
Au16 -0.01501 0.00560 -0.00023
Au17 0.00048 -0.00016 0.00020
Au18 -0.00008 -0.00014 0.00006
Au19 -0.00072 -0.00114 0.00089
Au20 -0.01203 0.00429 0.00065
Cl1 -0.00019 -0.00042 -0.00129
Cl2 -0.00697 -0.00959 0.01624
Cl3 0.00017 0.00034 0.00122
Cl4 -0.00011 -0.00014 -0.00188
I1 0.00010 -0.00047 0.00011
I2 -0.00109 0.00261 0.00270
I3 -0.00031 -0.00008 0.00059
I4 0.00022 0.00009 -0.00080
I5 -0.00083 0.00254 0.00243
I6 0.00010 -0.00059 0.00049
I7 -0.00004 0.00001 0.00006
I8 -0.00060 -0.00008 -0.00055
I9 -0.00226 -0.00092 -0.00386
I10 0.00021 -0.00008 0.00017
I11 0.00024 0.00008 0.00006
I12 -0.00013 0.00016 -0.00087
I13 -0.00474 -0.01037 0.02036
I14 -0.00024 0.00024 -0.00098
I15 -0.00277 -0.00094 -0.00307
I16 0.00026 -0.00067 0.00055

Au15 moved by 0.00004 0.01500 0.00001; energy -387958.809739
Au1 0.00025 -0.00011 -0.00024
Au2 -0.00031 0.00006 0.00009
Au3 -0.00144 -0.00029 -0.00059
Au4 0.00696 0.02067 0.00856
Au5 -0.00024 -0.00017 0.00031
Au6 -0.00022 0.00028 0.00018
Au7 -0.00130 0.00021 -0.00093
Au8 -0.00034 0.00005 0.00126
Au9 0.00047 -0.00001 0.00033
Au10 0.00039 -0.00009 -0.00027
Au11 0.00157 -0.00006 -0.00066
Au12 0.00380 0.01076 0.00615
Au13 -0.00023 0.00041 -0.00071
Au14 -0.00036 0.00018 0.00039
Au15 -0.01930 -0.09725 0.08437
Au16 -0.00458 0.00206 -0.00035
Au17 0.00048 -0.00021 0.00010
Au18 -0.00010 -0.00017 -0.00003
Au19 0.00131 0.00008 0.00067
Au20 -0.00414 0.00176 0.00059
Cl1 -0.00025 -0.00053 -0.00101
Cl2 0.00851 0.02713 -0.05027
Cl3 0.00015 0.00033 0.00120
Cl4 -0.00076 -0.00071 -0.00169
I1 0.00122 0.00141 0.00194
I2 -0.00144 0.00114 0.00204
I3 -0.00015 -0.00011 0.00069
I4 0.00039 -0.00007 -0.00015
I5 -0.00088 0.00061 0.00151
I6 0.00107 0.00165 0.00333
I7 -0.00023 -0.00007 0.00030
I8 -0.00049 -0.00002 -0.00041
I9 -0.00078 -0.00090 -0.00044
I10 -0.00023 -0.00060 0.00076
I11 0.00028 0.00022 0.00031
I12 -0.00015 0.00027 -0.00104
I13 0.01107 0.03286 -0.05679
I14 -0.00024 0.00021 -0.00093
I15 0.00004 -0.00032 0.00095
I16 0.00023 -0.00065 0.00050

Au15 moved by -0.00004 -0.01500 -0.00001; energy -387958.809711
Au1 0.00023 -0.00004 0.00021
Au2 -0.00020 -0.00002 0.00048
Au3 0.00126 -0.00081 -0.00030
Au4 -0.00742 -0.02249 -0.00819
Au5 -0.00026 -0.00015 0.00051
Au6 -0.00006 0.00029 0.00056
Au7 0.00134 -0.00068 -0.00026
Au8 -0.00028 -0.00060 0.00066
Au9 0.00036 0.00012 0.00056
Au10 0.00030 -0.00005 -0.00006
Au11 -0.00124 -0.00026 -0.00023
Au12 -0.00336 -0.00990 -0.00718
Au13 -0.00023 0.00038 -0.00054
Au14 -0.00032 0.00029 0.00041
Au15 0.02065 0.09969 -0.08463
Au16 0.00438 -0.00099 -0.00067
Au17 0.00041 -0.00012 0.00058
Au18 -0.00013 -0.00015 0.00016
Au19 -0.00175 0.00002 0.00086
Au20 0.00481 -0.00107 0.00041
Cl1 -0.00024 -0.00034 -0.00140
Cl2 -0.00978 -0.02961 0.05007
Cl3 0.00017 0.00033 0.00124
Cl4 -0.00008 0.00025 -0.00164
I1 -0.00035 -0.00108 -0.00087
I2 0.00089 -0.00096 -0.00224
I3 -0.00035 0.00005 0.00031
I4 0.00042 -0.00004 -0.00052
I5 0.00058 -0.00033 -0.00237
I6 -0.00036 -0.00146 -0.00144
I7 0.00003 -0.00006 0.00005
I8 -0.00028 -0.00006 -0.00128
I9 0.00053 0.00080 -0.00012
I10 -0.00010 0.00020 0.00036
I11 0.00023 0.00003 0.00014
I12 -0.00017 0.00012 -0.00080
I13 -0.01004 -0.03210 0.05684
I14 -0.00029 0.00016 -0.00098
I15 0.00046 0.00128 0.00077
I16 0.00025 -0.00064 0.00054

Au15 moved by 0.00393 0.00187 0.01435; energy -387958.809820
Au1 0.00008 -0.00012 0.00031
Au2 -0.00009 0.00002 0.00063
Au3 -0.00031 -0.00109 -0.00073
Au4 -0.00111 -0.00310 -0.00385
Au5 -0.00026 -0.00014 0.00053
Au6 0.00000 0.00029 0.00060
Au7 -0.00012 -0.00059 -0.00087
Au8 -0.00025 -0.00055 0.00057
Au9 0.00024 0.00024 0.00074
Au10 0.00037 -0.00008 -0.00004
Au11 0.00043 0.00006 -0.00105
Au12 -0.00148 -0.00409 -0.00112
Au13 -0.00027 0.00043 -0.00052
Au14 -0.00019 0.00008 0.00060
Au15 0.01311 0.06403 -0.10161
Au16 0.00318 -0.00039 -0.00088
Au17 0.00028 -0.00019 0.00065
Au18 -0.00010 -0.00017 0.00022
Au19 -0.00012 0.00013 0.00027
Au20 0.00277 -0.00035 0.00007
Cl1 -0.00021 -0.00039 -0.00184
Cl2 -0.00916 -0.02783 0.04693
Cl3 0.00018 0.00031 0.00117
Cl4 -0.00029 0.00002 -0.00136
I1 0.00058 0.00099 0.00083
I2 -0.00123 0.00096 0.00073
I3 -0.00036 0.00007 0.00027
I4 0.00060 -0.00009 -0.00025
I5 -0.00101 0.00098 0.00030
I6 0.00044 0.00095 0.00153
I7 0.00001 -0.00009 0.00015
I8 -0.00048 0.00007 -0.00102
I9 0.00213 0.00063 0.00201
I10 -0.00007 -0.00001 0.00089
I11 0.00018 -0.00012 -0.00010
I12 -0.00008 0.00044 -0.00127
I13 -0.01025 -0.03242 0.05436
I14 -0.00024 0.00014 -0.00104
I15 0.00287 0.00132 0.00302
I16 0.00027 -0.00036 0.00016

Au15 moved by -0.00393 -0.00187 -0.01435; energy -387958.809815
Au1 0.00041 -0.00003 -0.00035
Au2 -0.00042 0.00002 -0.00006
Au3 0.00013 0.00005 -0.00017
Au4 0.00128 0.00301 0.00450
Au5 -0.00024 -0.00019 0.00028
Au6 -0.00028 0.00028 0.00014
Au7 0.00016 0.00003 -0.00031
Au8 -0.00037 -0.00001 0.00136
Au9 0.00059 -0.00013 0.00014
Au10 0.00032 -0.00006 -0.00029
Au11 -0.00011 -0.00038 0.00016
Au12 0.00152 0.00380 -0.00015
Au13 -0.00019 0.00036 -0.00072
Au14 -0.00049 0.00039 0.00020
Au15 -0.01213 -0.06276 0.10191
Au16 -0.00325 0.00147 -0.00012
Au17 0.00061 -0.00015 0.00003
Au18 -0.00014 -0.00015 -0.00009
Au19 -0.00032 -0.00002 0.00126
Au20 -0.00225 0.00104 0.00091
Cl1 -0.00028 -0.00047 -0.00057
Cl2 0.00760 0.02429 -0.04783
Cl3 0.00014 0.00035 0.00127
Cl4 -0.00055 -0.00048 -0.00196
I1 0.00027 -0.00072 0.00021
I2 0.00068 -0.00081 -0.00091
I3 -0.00015 -0.00014 0.00073
I4 0.00021 -0.00003 -0.00041
I5 0.00071 -0.00066 -0.00117
I6 0.00029 -0.00066 0.00043
I7 -0.00021 -0.00004 0.00019
I8 -0.00029 -0.00014 -0.00067
I9 -0.00231 -0.00072 -0.00252
I10 -0.00025 -0.00039 0.00022
I11 0.00033 0.00036 0.00055
I12 -0.00023 -0.00005 -0.00057
I13 0.01174 0.03481 -0.05428
I14 -0.00029 0.00023 -0.00088
I15 -0.00245 -0.00038 -0.00133
I16 0.00021 -0.00093 0.00086

Au16 moved by 0.01500 -0.00001 -0.00002; energy -387958.810135
Au1 0.00025 -0.00010 0.00018
Au2 -0.00026 0.00004 0.00028
Au3 0.00002 -0.00054 -0.00038
Au4 -0.00013 -0.00151 0.00019
Au5 -0.00026 -0.00015 0.00040
Au6 -0.00015 0.00025 0.00041
Au7 0.00067 0.00386 -0.00270
Au8 -0.00052 -0.00159 0.00087
Au9 0.00043 0.00010 0.00044
Au10 0.00035 -0.00011 -0.00016
Au11 0.01357 -0.00452 -0.00044
Au12 0.00051 0.00133 -0.00036
Au13 -0.00028 0.00040 -0.00047
Au14 -0.00037 0.00021 0.00036
Au15 0.01553 -0.00403 -0.00013
Au16 -0.04388 -0.01380 -0.02648
Au17 0.00038 -0.00017 0.00028
Au18 -0.00012 -0.00018 0.00009
Au19 0.00061 0.00487 -0.00150
Au20 0.00084 0.00174 0.00070
Cl1 -0.00027 -0.00048 -0.00120
Cl2 0.00031 -0.00334 0.00162
Cl3 0.00034 0.00027 0.00092
Cl4 -0.00008 0.00059 -0.00202
I1 0.00001 0.00000 0.00028
I2 -0.00064 0.00002 -0.00045
I3 -0.00028 0.00000 0.00053
I4 0.00039 -0.00003 -0.00028
I5 0.00290 0.00797 0.01531
I6 0.00063 0.00073 0.00056
I7 -0.00011 -0.00012 0.00021
I8 -0.00026 0.00005 -0.00064
I9 0.00254 0.00125 -0.00403
I10 0.00069 -0.00295 0.00351
I11 0.00006 0.00008 0.00019
I12 -0.00007 0.00010 -0.00125
I13 0.00306 0.00144 -0.00270
I14 -0.00035 0.00017 -0.00101
I15 0.00356 0.00868 0.01807
I16 0.00037 -0.00056 0.00079

Au16 moved by -0.01500 0.00001 0.00002; energy -387958.810135
Au1 0.00024 -0.00005 -0.00021
Au2 -0.00025 0.00000 0.00028
Au3 -0.00020 -0.00051 -0.00053
Au4 0.00023 0.00126 0.00028
Au5 -0.00024 -0.00018 0.00041
Au6 -0.00013 0.00032 0.00031
Au7 -0.00066 -0.00433 0.00158
Au8 -0.00009 0.00104 0.00106
Au9 0.00041 0.00001 0.00044
Au10 0.00035 -0.00003 -0.00017
Au11 -0.01462 0.00470 -0.00044
Au12 -0.00039 -0.00141 -0.00078
Au13 -0.00019 0.00039 -0.00077
Au14 -0.00032 0.00026 0.00043
Au15 -0.01307 0.00503 -0.00021
Au16 0.04386 0.01495 0.02553
Au17 0.00051 -0.00017 0.00040
Au18 -0.00011 -0.00014 0.00003
Au19 -0.00104 -0.00483 0.00297
Au20 -0.00038 -0.00106 0.00031
Cl1 -0.00023 -0.00039 -0.00119
Cl2 -0.00103 0.00174 -0.00407
Cl3 -0.00002 0.00039 0.00152
Cl4 -0.00076 -0.00105 -0.00131
I1 0.00084 0.00025 0.00074
I2 0.00009 0.00014 0.00026
I3 -0.00024 -0.00005 0.00047
I4 0.00042 -0.00010 -0.00037
I5 -0.00339 -0.00765 -0.01625
I6 0.00009 -0.00046 0.00141
I7 -0.00008 -0.00001 0.00012
I8 -0.00049 -0.00013 -0.00105
I9 -0.00281 -0.00138 0.00357
I10 -0.00100 0.00260 -0.00244
I11 0.00045 0.00016 0.00027
I12 -0.00025 0.00029 -0.00058
I13 -0.00248 -0.00128 0.00501
I14 -0.00019 0.00020 -0.00093
I15 -0.00293 -0.00781 -0.01637
I16 0.00011 -0.00072 0.00025

Au16 moved by 0.00004 0.01500 0.00001; energy -387958.809816
Au1 0.00022 -0.00012 0.00011
Au2 -0.00024 0.00001 0.00031
Au3 -0.00015 -0.00033 -0.00068
Au4 -0.00119 0.00004 0.00058
Au5 -0.00028 -0.00016 0.00049
Au6 -0.00015 0.00028 0.00044
Au7 0.00464 0.01235 -0.00691
Au8 -0.00170 0.00022 0.00096
Au9 0.00041 0.00004 0.00053
Au10 0.00036 -0.00007 0.00011
Au11 -0.00424 0.00139 -0.00036
Au12 0.00142 -0.00007 -0.00042
Au13 -0.00028 0.00038 -0.00053
Au14 -0.00032 0.00024 0.00066
Au15 -0.00414 0.00228 -0.00002
Au16 -0.01470 -0.08684 -0.08368
Au17 0.00049 -0.00021 0.00051
Au18 -0.00013 -0.00021 0.00013
Au19 0.00409 0.01310 -0.00595
Au20 0.00156 0.00034 0.00066
Cl1 -0.00027 -0.00044 -0.00122
Cl2 -0.00148 0.00039 -0.00349
Cl3 0.00017 0.00033 0.00100
Cl4 0.00042 0.00149 -0.00329
I1 0.00027 -0.00017 0.00040
I2 -0.00042 -0.00027 -0.00025
I3 -0.00023 -0.00004 0.00072
I4 0.00043 -0.00004 -0.00016
I5 0.00809 0.03008 0.05341
I6 0.00103 0.00139 -0.00077
I7 -0.00011 -0.00005 0.00013
I8 -0.00040 -0.00008 -0.00114
I9 -0.00034 -0.00083 -0.00033
I10 -0.00133 0.00082 -0.00159
I11 0.00024 -0.00013 0.00007
I12 -0.00021 0.00021 -0.00111
I13 -0.00003 -0.00077 0.00115
I14 -0.00029 0.00001 -0.00107
I15 0.00857 0.02608 0.05038
I16 0.00021 -0.00068 0.00023

Au16 moved by -0.00004 -0.01500 -0.00001; energy -387958.809799
Au1 0.00027 -0.00003 -0.00014
Au2 -0.00027 0.00003 0.00026
Au3 -0.00003 -0.00072 -0.00023
Au4 0.00131 -0.00034 -0.00012
Au5 -0.00023 -0.00017 0.00033
Au6 -0.00013 0.00030 0.00029
Au7 -0.00420 -0.01182 0.00562
Au8 0.00108 -0.00071 0.00099
Au9 0.00043 0.00007 0.00035
Au10 0.00033 -0.00008 -0.00044
Au11 0.00443 -0.00171 -0.00051
Au12 -0.00133 -0.00003 -0.00072
Au13 -0.00018 0.00042 -0.00072
Au14 -0.00036 0.00023 0.00014
Au15 0.00538 -0.00077 -0.00031
Au16 0.01469 0.08800 0.08248
Au17 0.00040 -0.00012 0.00018
Au18 -0.00010 -0.00012 0.00000
Au19 -0.00500 -0.01424 0.00758
Au20 -0.00106 0.00035 0.00035
Cl1 -0.00023 -0.00043 -0.00118
Cl2 0.00077 -0.00193 0.00101
Cl3 0.00015 0.00034 0.00144
Cl4 -0.00128 -0.00204 0.00001
I1 0.00057 0.00042 0.00061
I2 -0.00014 0.00044 0.00006
I3 -0.00028 -0.00001 0.00029
I4 0.00037 -0.00009 -0.00049
I5 -0.00803 -0.02919 -0.05219
I6 -0.00029 -0.00105 0.00269
I7 -0.00009 -0.00008 0.00021
I8 -0.00035 0.00000 -0.00055
I9 0.00014 0.00073 -0.00022
I10 0.00100 -0.00123 0.00269
I11 0.00028 0.00036 0.00040
I12 -0.00011 0.00018 -0.00073
I13 0.00055 0.00090 0.00124
I14 -0.00024 0.00036 -0.00087
I15 -0.00847 -0.02560 -0.05060
I16 0.00027 -0.00061 0.00081

Au16 moved by 0.00393 0.00187 0.01435; energy -387958.809312
Au1 0.00014 -0.00001 0.00034
Au2 -0.00023 0.00001 0.00036
Au3 -0.00014 -0.00029 -0.00080
Au4 -0.00021 -0.00027 -0.00003
Au5 -0.00043 -0.00022 0.00063
Au6 0.00007 0.00009 0.00069
Au7 0.00283 0.00832 -0.00403
Au8 -0.00058 -0.00025 0.00067
Au9 0.00020 -0.00005 0.00069
Au10 0.00041 -0.00008 0.00019
Au11 0.00329 -0.00127 -0.00074
Au12 0.00044 0.00046 -0.00093
Au13 -0.00040 0.00052 -0.00032
Au14 -0.00029 0.00020 0.00071
Au15 0.00345 -0.00010 -0.00048
Au16 -0.03837 -0.09370 -0.13738
Au17 0.00040 -0.00019 0.00055
Au18 0.00005 -0.00031 0.00040
Au19 0.00283 0.00969 -0.00303
Au20 0.00077 0.00086 0.00010
Cl1 -0.00024 -0.00043 -0.00131
Cl2 0.00054 -0.00260 0.00045
Cl3 0.00028 0.00026 0.00079
Cl4 -0.00030 -0.00048 -0.00192
I1 0.00014 -0.00021 0.00059
I2 -0.00062 -0.00022 -0.00007
I3 -0.00033 -0.00035 0.00023
I4 0.00034 -0.00027 -0.00056
I5 0.01341 0.04538 0.07488
I6 0.00048 -0.00012 0.00079
I7 -0.00010 -0.00003 0.00011
I8 -0.00022 -0.00013 -0.00093
I9 -0.00127 -0.00035 -0.00017
I10 0.00105 -0.00234 0.00239
I11 0.00020 0.00022 -0.00088
I12 -0.00028 0.00016 -0.00114
I13 -0.00093 -0.00027 0.00136
I14 -0.00035 0.00020 -0.00189
I15 0.01356 0.03889 0.06928
I16 0.00041 -0.00072 0.00042

Au16 moved by -0.00393 -0.00187 -0.01435; energy -387958.809325
Au1 0.00035 -0.00014 -0.00037
Au2 -0.00028 0.00003 0.00020
Au3 -0.00004 -0.00077 -0.00010
Au4 0.00033 0.00004 0.00050
Au5 -0.00007 -0.00010 0.00019
Au6 -0.00035 0.00049 0.00004
Au7 -0.00281 -0.00884 0.00287
Au8 -0.00003 -0.00032 0.00127
Au9 0.00064 0.00016 0.00019
Au10 0.00029 -0.00006 -0.00052
Au11 -0.00305 0.00098 -0.00010
Au12 -0.00037 -0.00055 -0.00021
Au13 -0.00006 0.00028 -0.00093
Au14 -0.00040 0.00027 0.00009
Au15 -0.00230 0.00159 0.00012
Au16 0.03846 0.09456 0.13631
Au17 0.00049 -0.00014 0.00013
Au18 -0.00028 -0.00001 -0.00027
Au19 -0.00327 -0.00960 0.00455
Au20 -0.00026 -0.00017 0.00091
Cl1 -0.00026 -0.00044 -0.00109
Cl2 -0.00125 0.00101 -0.00295
Cl3 0.00003 0.00040 0.00166
Cl4 -0.00054 0.00002 -0.00139
I1 0.00071 0.00046 0.00043
I2 0.00007 0.00038 -0.00012
I3 -0.00018 0.00030 0.00077
I4 0.00047 0.00015 -0.00010
I5 -0.01289 -0.04160 -0.07143
I6 0.00025 0.00040 0.00116
I7 -0.00009 -0.00010 0.00023
I8 -0.00054 0.00005 -0.00076
I9 0.00104 0.00025 -0.00038
I10 -0.00139 0.00199 -0.00128
I11 0.00031 0.00002 0.00135
I12 -0.00004 0.00023 -0.00069
I13 0.00149 0.00040 0.00103
I14 -0.00018 0.00017 -0.00004
I15 -0.01402 -0.04124 -0.07187
I16 0.00007 -0.00056 0.00062

Au17 moved by 0.01500 -0.00001 -0.00002; energy -387958.809831
Au1 0.00053 0.00132 -0.00024
Au2 -0.00002 0.00008 0.00053
Au3 -0.00007 -0.00050 -0.00068
Au4 0.00004 -0.00019 0.00011
Au5 -0.00027 -0.00150 0.00026
Au6 0.00144 0.00475 0.00021
Au7 -0.00002 -0.00027 -0.00060
Au8 -0.00030 -0.00030 0.00076
Au9 0.00051 -0.00141 0.00027
Au10 0.01186 -0.00388 0.00651
Au11 0.00015 -0.00015 -0.00062
Au12 0.00003 -0.00007 -0.00068
Au13 0.00023 0.00175 -0.00067
Au14 0.01187 -0.00415 0.00691
Au15 0.00050 0.00080 -0.00033
Au16 -0.00008 0.00058 -0.00055
Au17 -0.08471 0.01682 0.08194
Au18 0.00143 0.00401 0.00003
Au19 -0.00027 0.00005 0.00075
Au20 0.00024 0.00033 0.00039
Cl1 -0.00072 -0.00019 -0.00113
Cl2 -0.00032 -0.00068 -0.00096
Cl3 0.00161 -0.00042 0.00270
Cl4 -0.00041 -0.00020 -0.00162
I1 0.00044 0.00014 0.00069
I2 -0.00029 0.00013 0.00007
I3 0.00069 0.00109 0.00274
I4 0.00142 0.00107 0.00185
I5 -0.00018 0.00013 -0.00063
I6 0.00040 0.00015 0.00096
I7 -0.00041 0.00006 0.00034
I8 0.02602 -0.01019 -0.04994
I9 -0.00042 -0.00001 -0.00014
I10 -0.00021 -0.00015 0.00089
I11 -0.00049 0.00031 0.00026
I12 0.00107 -0.00051 0.00072
I13 0.00015 0.00008 0.00133
I14 -0.00102 0.00054 -0.00100
I15 0.00026 0.00045 0.00070
I16 0.02934 -0.00987 -0.05212

Au17 moved by -0.01500 0.00001 0.00002; energy -387958.809818
Au1 -0.00009 -0.00147 0.00022
Au2 -0.00049 -0.00004 0.00003
Au3 -0.00011 -0.00055 -0.00023
Au4 0.00008 -0.00005 0.00038
Au5 -0.00023 0.00118 0.00055
Au6 -0.00171 -0.00402 0.00052
Au7 0.00006 -0.00028 -0.00057
Au8 -0.00031 -0.00025 0.00116
Au9 0.00032 0.00151 0.00063
Au10 -0.01227 0.00414 -0.00698
Au11 0.00019 -0.00018 -0.00025
Au12 0.00006 -0.00004 -0.00047
Au13 -0.00064 -0.00095 -0.00060
Au14 -0.01150 0.00423 -0.00599
Au15 0.00056 0.00073 0.00000
Au16 0.00005 0.00048 -0.00048
Au17 0.08560 -0.01721 -0.08115
Au18 -0.00168 -0.00449 0.00009
Au19 -0.00019 0.00006 0.00077
Au20 0.00025 0.00038 0.00063
Cl1 0.00023 -0.00067 -0.00128
Cl2 -0.00040 -0.00090 -0.00152
Cl3 -0.00138 0.00111 -0.00029
Cl4 -0.00043 -0.00027 -0.00169
I1 0.00041 0.00011 0.00034
I2 -0.00026 0.00004 -0.00026
I3 -0.00117 -0.00114 -0.00175
I4 -0.00064 -0.00119 -0.00250
I5 -0.00012 0.00018 -0.00024
I6 0.00033 0.00013 0.00100
I7 0.00021 -0.00019 0.00001
I8 -0.02731 0.01058 0.05021
I9 0.00019 -0.00010 -0.00041
I10 -0.00012 -0.00024 0.00022
I11 0.00101 -0.00010 0.00021
I12 -0.00131 0.00088 -0.00252
I13 0.00040 0.00005 0.00106
I14 0.00048 -0.00015 -0.00094
I15 0.00020 0.00050 0.00100
I16 -0.02826 0.00819 0.05110

Au17 moved by 0.00004 0.01500 0.00001; energy -387958.810137
Au1 0.00163 -0.00026 -0.00010
Au2 -0.00017 0.00014 0.00034
Au3 -0.00011 -0.00049 -0.00013
Au4 0.00007 -0.00014 0.00020
Au5 -0.00160 0.00022 0.00049
Au6 0.00461 0.01481 0.00036
Au7 0.00004 -0.00027 -0.00055
Au8 -0.00030 -0.00027 0.00089
Au9 -0.00100 0.00074 0.00060
Au10 -0.00418 0.00053 -0.00248
Au11 0.00013 -0.00018 -0.00048
Au12 0.00007 -0.00006 -0.00046
Au13 0.00114 0.00019 -0.00071
Au14 -0.00418 0.00085 -0.00174
Au15 0.00052 0.00072 -0.00018
Au16 -0.00002 0.00049 -0.00053
Au17 0.01718 -0.04351 -0.02825
Au18 0.00380 0.01197 -0.00001
Au19 -0.00021 0.00006 0.00080
Au20 0.00026 0.00032 0.00063
Cl1 -0.00014 -0.00071 -0.00159
Cl2 -0.00036 -0.00068 -0.00113
Cl3 -0.00062 0.00069 0.00091
Cl4 -0.00041 -0.00026 -0.00165
I1 0.00053 0.00022 0.00010
I2 -0.00017 0.00014 -0.00047
I3 0.00230 0.00074 0.00345
I4 0.00323 0.00078 0.00265
I5 -0.00015 0.00013 -0.00038
I6 0.00039 0.00010 0.00098
I7 -0.00002 -0.00049 -0.00007
I8 -0.01009 0.00422 0.01756
I9 -0.00016 -0.00020 -0.00030
I10 -0.00022 -0.00006 0.00080
I11 -0.00128 0.00291 -0.00346
I12 -0.00083 0.00049 -0.00130
I13 0.00032 0.00001 0.00102
I14 -0.00128 0.00252 -0.00432
I15 0.00022 0.00047 0.00092
I16 -0.00894 0.00312 0.01757

Au17 moved by -0.00004 -0.01500 -0.00001; energy -387958.810142
Au1 -0.00114 0.00012 0.00007
Au2 -0.00034 -0.00010 0.00022
Au3 -0.00007 -0.00057 -0.00078
Au4 0.00005 -0.00010 0.00028
Au5 0.00112 -0.00057 0.00032
Au6 -0.00438 -0.01286 0.00038
Au7 -0.00001 -0.00027 -0.00063
Au8 -0.00032 -0.00028 0.00103
Au9 0.00181 -0.00060 0.00030
Au10 0.00480 -0.00069 0.00220
Au11 0.00021 -0.00015 -0.00040
Au12 0.00002 -0.00004 -0.00069
Au13 -0.00160 0.00059 -0.00054
Au14 0.00356 -0.00036 0.00249
Au15 0.00054 0.00081 -0.00015
Au16 -0.00001 0.00057 -0.00049
Au17 -0.01624 0.04304 0.02884
Au18 -0.00452 -0.01357 0.00014
Au19 -0.00025 0.00005 0.00072
Au20 0.00023 0.00038 0.00039
Cl1 -0.00035 -0.00016 -0.00082
Cl2 -0.00036 -0.00090 -0.00136
Cl3 0.00094 -0.00002 0.00154
Cl4 -0.00043 -0.00021 -0.00166
I1 0.00032 0.00003 0.00093
I2 -0.00038 0.00002 0.00027
I3 -0.00285 -0.00079 -0.00249
I4 -0.00239 -0.00091 -0.00327
I5 -0.00015 0.00018 -0.00049
I6 0.00033 0.00018 0.00097
I7 -0.00018 0.00036 0.00041
I8 0.00921 -0.00446 -0.01918
I9 -0.00007 0.00009 -0.00025
I10 -0.00011 -0.00033 0.00031
I11 0.00176 -0.00263 0.00384
I12 0.00051 -0.00011 -0.00054
I13 0.00024 0.00013 0.00137
I14 0.00077 -0.00219 0.00246
I15 0.00024 0.00049 0.00077
I16 0.00949 -0.00419 -0.01651

Au17 moved by 0.00393 0.00187 0.01435; energy -387958.809852
Au1 0.00027 0.00021 -0.00041
Au2 -0.00045 0.00001 -0.00004
Au3 -0.00016 -0.00057 -0.00012
Au4 0.00007 -0.00005 0.00038
Au5 -0.00057 -0.00030 -0.00004
Au6 0.00096 0.00325 0.00007
Au7 -0.00007 -0.00034 -0.00045
Au8 -0.00032 -0.00021 0.00112
Au9 0.00003 -0.00003 -0.00008
Au10 -0.00318 0.00097 -0.00072
Au11 0.00026 -0.00040 -0.00018
Au12 0.00023 0.00006 -0.00033
Au13 -0.00031 0.00070 -0.00091
Au14 -0.00384 0.00132 -0.00033
Au15 0.00066 0.00054 0.00009
Au16 -0.00009 0.00069 -0.00032
Au17 0.05812 -0.02865 -0.09782
Au18 0.00091 0.00257 -0.00020
Au19 -0.00033 0.00000 0.00089
Au20 0.00052 0.00045 0.00081
Cl1 0.00001 -0.00070 -0.00098
Cl2 -0.00038 -0.00075 -0.00144
Cl3 0.00114 0.00013 0.00158
Cl4 -0.00039 -0.00027 -0.00174
I1 0.00043 -0.00002 0.00038
I2 -0.00028 -0.00005 -0.00025
I3 0.00183 0.00150 0.00289
I4 0.00252 0.00142 0.00181
I5 0.00013 0.00006 -0.00080
I6 0.00036 0.00010 0.00091
I7 0.00003 -0.00025 0.00034
I8 -0.02996 0.01105 0.04648
I9 -0.00035 -0.00008 -0.00132
I10 -0.00007 0.00002 0.00054
I11 0.00048 -0.00131 0.00091
I12 0.00063 0.00008 -0.00045
I13 0.00004 0.00017 0.00042
I14 -0.00009 -0.00114 -0.00032
I15 0.00053 0.00040 0.00050
I16 -0.02931 0.00944 0.04911

Au17 moved by -0.00393 -0.00187 -0.01435; energy -387958.809840
Au1 0.00023 -0.00037 0.00039
Au2 -0.00006 0.00003 0.00060
Au3 -0.00002 -0.00048 -0.00079
Au4 0.00005 -0.00019 0.00010
Au5 0.00007 0.00000 0.00085
Au6 -0.00124 -0.00262 0.00064
Au7 0.00011 -0.00020 -0.00072
Au8 -0.00029 -0.00034 0.00081
Au9 0.00079 0.00012 0.00098
Au10 0.00399 -0.00115 0.00050
Au11 0.00008 0.00007 -0.00069
Au12 -0.00014 -0.00016 -0.00082
Au13 -0.00017 0.00010 -0.00035
Au14 0.00305 -0.00080 0.00102
Au15 0.00041 0.00100 -0.00043
Au16 0.00006 0.00037 -0.00071
Au17 -0.05731 0.02824 0.09854
Au18 -0.00116 -0.00294 0.00035
Au19 -0.00012 0.00011 0.00063
Au20 -0.00003 0.00026 0.00022
Cl1 -0.00050 -0.00016 -0.00143
Cl2 -0.00034 -0.00083 -0.00105
Cl3 -0.00082 0.00053 0.00087
Cl4 -0.00045 -0.00019 -0.00157
I1 0.00042 0.00027 0.00065
I2 -0.00027 0.00022 0.00005
I3 -0.00238 -0.00159 -0.00190
I4 -0.00168 -0.00152 -0.00246
I5 -0.00043 0.00025 -0.00006
I6 0.00037 0.00018 0.00105
I7 -0.00022 0.00012 0.00000
I8 0.02723 -0.01052 -0.04633
I9 0.00013 -0.00002 0.00077
I10 -0.00026 -0.00042 0.00057
I11 0.00003 0.00155 -0.00044
I12 -0.00094 0.00031 -0.00138
I13 0.00051 -0.00004 0.00196
I14 -0.00044 0.00150 -0.00162
I15 -0.00007 0.00055 0.00118
I16 0.03183 -0.01123 -0.04996

Au18 moved by 0.01500 -0.00001 -0.00002; energy -387958.809798
Au1 0.01876 -0.00617 -0.00673
Au2 -0.00006 0.00121 0.00050
Au3 -0.00016 -0.00049 -0.00043
Au4 0.00005 -0.00010 0.00030
Au5 0.01398 -0.00482 -0.00607
Au6 -0.00016 -0.00111 0.00049
Au7 0.00002 -0.00028 -0.00032
Au8 -0.00029 -0.00027 0.00115
Au9 0.00185 0.00456 0.00037
Au10 0.00043 -0.00146 0.00001
Au11 0.00019 -0.00022 -0.00020
Au12 0.00004 -0.00005 -0.00055
Au13 0.00001 0.00037 -0.00089
Au14 -0.00033 0.00158 0.00064
Au15 0.00050 0.00078 -0.00014
Au16 -0.00002 0.00052 -0.00034
Au17 0.00201 0.00405 0.00045
Au18 -0.08858 0.01878 -0.08082
Au19 -0.00022 0.00003 0.00093
Au20 0.00018 0.00037 0.00058
Cl1 0.00071 0.00048 -0.00319
Cl2 -0.00035 -0.00078 -0.00116
Cl3 -0.00032 0.00060 0.00115
Cl4 -0.00045 -0.00024 -0.00186
I1 0.00047 0.00011 0.00054
I2 -0.00017 0.00005 0.00010
I3 0.02429 -0.00897 0.04977
I4 0.00013 0.00010 -0.00051
I5 -0.00015 0.00025 -0.00087
I6 0.00025 0.00017 0.00088
I7 0.00147 -0.00092 -0.00148
I8 -0.00110 0.00027 -0.00074
I9 -0.00028 -0.00001 -0.00020
I10 -0.00019 -0.00012 0.00021
I11 -0.00065 0.00053 0.00030
I12 0.00145 -0.00060 -0.00306
I13 0.00032 0.00006 0.00115
I14 0.02479 -0.00926 0.05105
I15 0.00023 0.00052 0.00070
I16 0.00133 0.00048 -0.00171

Au18 moved by -0.01500 0.00001 0.00002; energy -387958.809800
Au1 -0.01992 0.00663 0.00679
Au2 -0.00050 -0.00118 0.00005
Au3 -0.00002 -0.00056 -0.00048
Au4 0.00007 -0.00015 0.00018
Au5 -0.01326 0.00405 0.00680
Au6 -0.00012 0.00169 0.00025
Au7 0.00002 -0.00025 -0.00086
Au8 -0.00032 -0.00028 0.00079
Au9 -0.00103 -0.00462 0.00053
Au10 0.00026 0.00131 -0.00034
Au11 0.00014 -0.00010 -0.00067
Au12 0.00005 -0.00005 -0.00060
Au13 -0.00047 0.00043 -0.00036
Au14 -0.00031 -0.00110 0.00017
Au15 0.00057 0.00075 -0.00019
Au16 -0.00001 0.00054 -0.00069
Au17 -0.00111 -0.00422 0.00023
Au18 0.08881 -0.01923 0.08089
Au19 -0.00024 0.00007 0.00059
Au20 0.00030 0.00034 0.00045
Cl1 -0.00118 -0.00135 0.00079
Cl2 -0.00038 -0.00079 -0.00133
Cl3 0.00065 0.00007 0.00130
Cl4 -0.00039 -0.00023 -0.00146
I1 0.00038 0.00015 0.00049
I2 -0.00037 0.00011 -0.00030
I3 -0.02520 0.00929 -0.05058
I4 0.00066 -0.00022 -0.00016
I5 -0.00016 0.00006 0.00001
I6 0.00048 0.00011 0.00110
I7 -0.00159 0.00077 0.00177
I8 0.00035 -0.00037 -0.00098
I9 0.00005 -0.00010 -0.00035
I10 -0.00013 -0.00026 0.00090
I11 0.00116 -0.00026 0.00018
I12 -0.00184 0.00100 0.00128
I13 0.00023 0.00008 0.00121
I14 -0.02496 0.00925 -0.05112
I15 0.00023 0.00043 0.00100
I16 -0.00088 -0.00177 0.00274

Au18 moved by 0.00004 0.01500 0.00001; energy -387958.810133
Au1 -0.00660 0.00126 0.00231
Au2 0.00101 -0.00016 0.00025
Au3 -0.00009 -0.00055 -0.00045
Au4 0.00005 -0.00013 0.00023
Au5 -0.00513 0.00066 0.00262
Au6 -0.00153 0.00083 0.00018
Au7 0.00006 -0.00025 -0.00051
Au8 -0.00032 -0.00036 0.00087
Au9 0.00447 0.01268 0.00004
Au10 -0.00101 0.00054 -0.00030
Au11 0.00022 -0.00015 -0.00040
Au12 0.00006 -0.00006 -0.00059
Au13 -0.00021 0.00050 -0.00068
Au14 0.00099 -0.00001 0.00043
Au15 0.00051 0.00075 -0.00017
Au16 -0.00004 0.00048 -0.00066
Au17 0.00496 0.01325 0.00039
Au18 0.01860 -0.04404 0.02922
Au19 -0.00025 -0.00003 0.00060
Au20 0.00023 0.00036 0.00048
Cl1 0.00205 0.00022 -0.00385
Cl2 -0.00035 -0.00076 -0.00127
Cl3 0.00030 0.00001 0.00156
Cl4 -0.00036 -0.00004 -0.00137
I1 0.00048 0.00010 0.00049
I2 -0.00032 0.00006 -0.00021
I3 -0.00903 0.00387 -0.01765
I4 0.00054 -0.00043 -0.00001
I5 -0.00020 0.00033 -0.00073
I6 0.00040 0.00008 0.00103
I7 -0.00082 0.00021 0.00062
I8 -0.00159 0.00246 0.00266
I9 -0.00003 -0.00021 -0.00015
I10 -0.00022 -0.00001 0.00028
I11 -0.00091 0.00309 0.00447
I12 -0.00088 0.00044 -0.00040
I13 0.00034 0.00006 0.00115
I14 -0.00874 0.00419 -0.01933
I15 0.00036 0.00060 0.00124
I16 0.00298 0.00016 -0.00239

Au18 moved by -0.00004 -0.01500 -0.00001; energy -387958.810137
Au1 0.00700 -0.00145 -0.00239
Au2 -0.00153 0.00021 0.00031
Au3 -0.00009 -0.00050 -0.00046
Au4 0.00007 -0.00011 0.00025
Au5 0.00471 -0.00097 -0.00176
Au6 0.00127 -0.00029 0.00056
Au7 -0.00002 -0.00029 -0.00067
Au8 -0.00029 -0.00018 0.00106
Au9 -0.00413 -0.01387 0.00089
Au10 0.00168 -0.00066 -0.00003
Au11 0.00012 -0.00017 -0.00048
Au12 0.00004 -0.00004 -0.00056
Au13 -0.00025 0.00029 -0.00057
Au14 -0.00167 0.00047 0.00037
Au15 0.00055 0.00077 -0.00016
Au16 0.00000 0.00057 -0.00037
Au17 -0.00358 -0.01229 0.00029
Au18 -0.01879 0.04377 -0.02913
Au19 -0.00021 0.00013 0.00091
Au20 0.00025 0.00035 0.00055
Cl1 -0.00259 -0.00109 0.00149
Cl2 -0.00037 -0.00082 -0.00122
Cl3 0.00002 0.00065 0.00089
Cl4 -0.00048 -0.00042 -0.00195
I1 0.00036 0.00016 0.00054
I2 -0.00023 0.00010 0.00001
I3 0.00843 -0.00411 0.01864
I4 0.00026 0.00031 -0.00065
I5 -0.00011 -0.00002 -0.00013
I6 0.00032 0.00021 0.00095
I7 0.00062 -0.00034 -0.00028
I8 0.00080 -0.00250 -0.00429
I9 -0.00020 0.00011 -0.00039
I10 -0.00010 -0.00038 0.00083
I11 0.00144 -0.00289 -0.00410
I12 0.00057 -0.00006 -0.00144
I13 0.00022 0.00008 0.00121
I14 0.00827 -0.00363 0.01741
I15 0.00011 0.00035 0.00045
I16 -0.00246 -0.00147 0.00339

Au18 moved by 0.00393 0.00187 0.01435; energy -387958.809289
Au1 0.01098 -0.00368 -0.00481
Au2 0.00011 0.00034 0.00007
Au3 -0.00009 -0.00063 -0.00029
Au4 0.00000 0.00017 0.00056
Au5 0.00913 -0.00334 -0.00346
Au6 -0.00018 -0.00014 -0.00014
Au7 -0.00011 -0.00045 -0.00012
Au8 -0.00027 -0.00019 0.00126
Au9 0.00132 0.00273 -0.00015
Au10 0.00043 -0.00054 -0.00059
Au11 0.00001 -0.00036 0.00001
Au12 0.00008 -0.00004 -0.00050
Au13 0.00011 0.00044 -0.00110
Au14 -0.00002 0.00059 0.00020
Au15 0.00052 0.00068 0.00001
Au16 0.00001 0.00058 -0.00017
Au17 0.00136 0.00248 0.00010
Au18 -0.09861 0.02759 -0.14035
Au19 -0.00029 0.00002 0.00103
Au20 0.00014 0.00066 0.00086
Cl1 -0.00088 -0.00086 -0.00077
Cl2 -0.00044 -0.00087 -0.00164
Cl3 -0.00032 0.00062 0.00147
Cl4 -0.00045 -0.00025 -0.00197
I1 0.00045 0.00024 0.00042
I2 -0.00059 0.00010 -0.00029
I3 0.03813 -0.01368 0.07206
I4 0.00005 0.00011 -0.00016
I5 -0.00027 -0.00002 -0.00074
I6 0.00043 0.00011 0.00017
I7 -0.00031 -0.00023 -0.00009
I8 -0.00127 0.00203 0.00069
I9 -0.00014 -0.00014 -0.00133
I10 -0.00026 -0.00027 0.00028
I11 -0.00060 0.00259 0.00207
I12 -0.00033 0.00007 -0.00124
I13 0.00029 0.00013 0.00107
I14 0.04234 -0.01589 0.07591
I15 0.00023 0.00065 0.00078
I16 -0.00071 -0.00137 0.00086

Au18 moved by -0.00393 -0.00187 -0.01435; energy -387958.809289
Au1 -0.01049 0.00355 0.00479
Au2 -0.00061 -0.00030 0.00048
Au3 -0.00009 -0.00042 -0.00062
Au4 0.00012 -0.00041 -0.00008
Au5 -0.00960 0.00299 0.00427
Au6 -0.00009 0.00073 0.00088
Au7 0.00014 -0.00009 -0.00105
Au8 -0.00035 -0.00036 0.00067
Au9 -0.00051 -0.00270 0.00108
Au10 0.00025 0.00037 0.00026
Au11 0.00032 0.00003 -0.00089
Au12 0.00002 -0.00005 -0.00065
Au13 -0.00057 0.00035 -0.00014
Au14 -0.00067 -0.00012 0.00061
Au15 0.00054 0.00085 -0.00034
Au16 -0.00004 0.00048 -0.00086
Au17 -0.00045 -0.00272 0.00055
Au18 0.09827 -0.02785 0.14032
Au19 -0.00017 0.00008 0.00049
Au20 0.00035 0.00005 0.00016
Cl1 0.00040 0.00000 -0.00166
Cl2 -0.00029 -0.00070 -0.00085
Cl3 0.00064 0.00005 0.00098
Cl4 -0.00039 -0.00021 -0.00135
I1 0.00040 0.00002 0.00061
I2 0.00005 0.00005 0.00009
I3 -0.04180 0.01500 -0.07549
I4 0.00075 -0.00023 -0.00050
I5 -0.00004 0.00032 -0.00012
I6 0.00030 0.00017 0.00180
I7 0.00012 0.00010 0.00042
I8 0.00049 -0.00208 -0.00239
I9 -0.00009 0.00004 0.00079
I10 -0.00006 -0.00012 0.00083
I11 0.00112 -0.00240 -0.00162
I12 0.00001 0.00032 -0.00059
I13 0.00026 0.00001 0.00129
I14 -0.03965 0.01482 -0.07327
I15 0.00023 0.00030 0.00092
I16 0.00119 0.00008 0.00019

Au19 moved by 0.01500 -0.00001 -0.00002; energy -387958.810107
Au1 0.00023 -0.00012 0.00009
Au2 -0.00029 0.00002 0.00025
Au3 0.00031 0.00060 -0.00060
Au4 0.01428 -0.00480 0.00045
Au5 -0.00026 -0.00018 0.00041
Au6 -0.00016 0.00034 0.00027
Au7 -0.00018 -0.00150 -0.00050
Au8 0.00104 0.00719 0.00360
Au9 0.00040 0.00008 0.00039
Au10 0.00034 -0.00006 -0.00040
Au11 0.00002 -0.00155 -0.00038
Au12 0.00018 -0.00013 -0.00062
Au13 -0.00019 0.00038 -0.00070
Au14 -0.00039 0.00022 0.00041
Au15 0.00103 0.00231 -0.00040
Au16 0.00080 0.00509 0.00183
Au17 0.00041 -0.00014 0.00024
Au18 -0.00011 -0.00017 0.00000
Au19 -0.04727 -0.02000 0.02820
Au20 0.01227 -0.00351 0.00069
Cl1 -0.00025 -0.00047 -0.00117
Cl2 0.00190 0.00026 0.00231
Cl3 0.00016 0.00033 0.00134
Cl4 0.00586 0.00807 -0.01831
I1 0.00006 0.00015 0.00069
I2 0.00230 0.00130 0.00335
I3 -0.00026 0.00001 0.00045
I4 0.00034 -0.00007 -0.00028
I5 0.00011 0.00091 0.00006
I6 0.00132 -0.00275 -0.00219
I7 0.00000 -0.00002 0.00012
I8 -0.00028 -0.00014 -0.00041
I9 0.00088 -0.00238 -0.00336
I10 0.00011 0.00068 0.00118
I11 0.00025 0.00003 0.00040
I12 -0.00002 0.00028 -0.00118
I13 -0.00006 0.00004 0.00149
I14 -0.00029 0.00023 -0.00100
I15 0.00518 0.01012 -0.01728
I16 0.00023 -0.00064 0.00056

Au19 moved by -0.01500 0.00001 0.00002; energy -387958.810115
Au1 0.00025 -0.00003 -0.00012
Au2 -0.00022 0.00002 0.00031
Au3 -0.00051 -0.00167 -0.00030
Au4 -0.01281 0.00407 0.00004
Au5 -0.00024 -0.00015 0.00041
Au6 -0.00012 0.00023 0.00046
Au7 0.00020 0.00096 -0.00066
Au8 -0.00161 -0.00780 -0.00159
Au9 0.00044 0.00003 0.00049
Au10 0.00036 -0.00008 0.00007
Au11 0.00033 0.00124 -0.00050
Au12 -0.00009 0.00003 -0.00053
Au13 -0.00027 0.00042 -0.00055
Au14 -0.00029 0.00025 0.00039
Au15 0.00007 -0.00075 0.00005
Au16 -0.00086 -0.00397 -0.00290
Au17 0.00048 -0.00019 0.00044
Au18 -0.00013 -0.00014 0.00013
Au19 0.04676 0.02023 -0.02673
Au20 -0.01306 0.00468 0.00030
Cl1 -0.00024 -0.00039 -0.00123
Cl2 -0.00259 -0.00183 -0.00472
Cl3 0.00016 0.00033 0.00110
Cl4 -0.00653 -0.00874 0.01506
I1 0.00078 0.00011 0.00034
I2 -0.00290 -0.00116 -0.00360
I3 -0.00025 -0.00007 0.00054
I4 0.00047 -0.00005 -0.00039
I5 -0.00041 -0.00060 -0.00093
I6 -0.00061 0.00299 0.00412
I7 -0.00019 -0.00011 0.00022
I8 -0.00047 0.00007 -0.00128
I9 -0.00110 0.00230 0.00287
I10 -0.00044 -0.00107 -0.00006
I11 0.00026 0.00021 0.00004
I12 -0.00030 0.00011 -0.00065
I13 0.00062 0.00010 0.00088
I14 -0.00024 0.00014 -0.00092
I15 -0.00492 -0.00906 0.01894
I16 0.00025 -0.00065 0.00047

Au19 moved by 0.00004 0.01500 0.00001; energy -387958.809697
Au1 0.00026 -0.00009 -0.00023
Au2 -0.00024 0.00001 0.00017
Au3 0.00129 -0.00062 -0.00054
Au4 -0.00423 0.00118 0.00017
Au5 -0.00024 -0.00024 0.00020
Au6 -0.00022 0.00034 0.00013
Au7 -0.00137 -0.00006 -0.00078
Au8 0.00735 0.02115 0.00911
Au9 0.00044 0.00005 0.00030
Au10 0.00029 -0.00005 -0.00036
Au11 -0.00119 0.00057 -0.00081
Au12 -0.00005 0.00020 -0.00029
Au13 -0.00016 0.00039 -0.00073
Au14 -0.00032 0.00022 0.00029
Au15 0.00172 0.00080 -0.00042
Au16 0.00509 0.01481 0.00652
Au17 0.00044 -0.00016 0.00029
Au18 -0.00014 -0.00024 0.00005
Au19 -0.02041 -0.10215 0.08720
Au20 -0.00362 0.00153 0.00051
Cl1 -0.00027 -0.00042 -0.00113
Cl2 -0.00069 -0.00149 -0.00131
Cl3 0.00014 0.00030 0.00142
Cl4 0.00690 0.02834 -0.05285
I1 0.00022 -0.00019 0.00055
I2 -0.00044 -0.00059 0.00007
I3 -0.00026 0.00000 0.00045
I4 0.00037 -0.00022 -0.00025
I5 0.00057 0.00165 0.00132
I6 -0.00102 0.00136 0.00337
I7 -0.00001 -0.00012 0.00033
I8 -0.00040 -0.00004 -0.00067
I9 -0.00088 0.00032 0.00169
I10 0.00067 0.00135 0.00298
I11 0.00014 0.00009 0.00041
I12 -0.00023 0.00019 -0.00054
I13 0.00022 -0.00034 0.00137
I14 -0.00025 0.00027 -0.00109
I15 0.01026 0.03250 -0.05738
I16 0.00025 -0.00064 0.00048

Au19 moved by -0.00004 -0.01500 -0.00001; energy -387958.809692
Au1 0.00023 -0.00006 0.00020
Au2 -0.00027 0.00003 0.00039
Au3 -0.00146 -0.00044 -0.00036
Au4 0.00451 -0.00143 0.00032
Au5 -0.00027 -0.00009 0.00062
Au6 -0.00006 0.00023 0.00060
Au7 0.00141 -0.00054 -0.00038
Au8 -0.00858 -0.02330 -0.00728
Au9 0.00039 0.00006 0.00058
Au10 0.00041 -0.00009 0.00003
Au11 0.00153 -0.00083 -0.00009
Au12 0.00014 -0.00030 -0.00086
Au13 -0.00030 0.00041 -0.00052
Au14 -0.00037 0.00025 0.00051
Au15 -0.00066 0.00073 0.00008
Au16 -0.00467 -0.01251 -0.00743
Au17 0.00045 -0.00017 0.00040
Au18 -0.00010 -0.00008 0.00008
Au19 0.02011 0.10299 -0.08573
Au20 0.00397 -0.00082 0.00050
Cl1 -0.00022 -0.00045 -0.00127
Cl2 -0.00005 -0.00010 -0.00121
Cl3 0.00017 0.00037 0.00103
Cl4 -0.00820 -0.02971 0.05188
I1 0.00063 0.00046 0.00047
I2 -0.00009 0.00075 -0.00024
I3 -0.00026 -0.00007 0.00055
I4 0.00043 0.00010 -0.00043
I5 -0.00086 -0.00127 -0.00214
I6 0.00175 -0.00106 -0.00142
I7 -0.00018 -0.00002 0.00001
I8 -0.00035 -0.00004 -0.00102
I9 0.00066 -0.00047 -0.00221
I10 -0.00102 -0.00184 -0.00195
I11 0.00037 0.00015 0.00004
I12 -0.00009 0.00020 -0.00129
I13 0.00033 0.00047 0.00101
I14 -0.00028 0.00010 -0.00083
I15 -0.00936 -0.03099 0.05680
I16 0.00023 -0.00065 0.00055

Au19 moved by 0.00393 0.00187 0.01435; energy -387958.809797
Au1 0.00008 -0.00014 0.00031
Au2 -0.00025 0.00000 0.00043
Au3 0.00003 -0.00038 -0.00089
Au4 0.00286 -0.00103 -0.00024
Au5 -0.00041 -0.00016 0.00071
Au6 0.00009 0.00032 0.00072
Au7 -0.00019 -0.00089 -0.00091
Au8 -0.00177 -0.00339 -0.00345
Au9 0.00038 0.00008 0.00059
Au10 0.00045 -0.00010 0.00006
Au11 0.00003 -0.00054 -0.00077
Au12 0.00013 -0.00028 -0.00095
Au13 -0.00040 0.00061 -0.00035
Au14 -0.00032 0.00024 0.00053
Au15 0.00067 0.00108 -0.00071
Au16 -0.00137 -0.00315 -0.00146
Au17 0.00043 -0.00012 0.00043
Au18 0.00004 -0.00032 0.00029
Au19 0.01114 0.06467 -0.10499
Au20 0.00309 -0.00050 0.00015
Cl1 -0.00019 -0.00045 -0.00127
Cl2 0.00173 -0.00003 0.00106
Cl3 0.00020 0.00029 0.00085
Cl4 -0.00809 -0.02904 0.04987
I1 0.00054 0.00026 0.00075
I2 0.00211 0.00090 0.00198
I3 -0.00016 0.00028 0.00011
I4 0.00036 -0.00020 -0.00105
I5 0.00000 0.00115 0.00002
I6 -0.00063 0.00091 0.00155
I7 -0.00018 0.00002 -0.00001
I8 -0.00021 -0.00005 -0.00075
I9 -0.00105 0.00089 0.00056
I10 -0.00002 0.00059 0.00110
I11 0.00038 0.00011 0.00016
I12 -0.00025 0.00031 -0.00108
I13 0.00036 0.00026 0.00151
I14 -0.00023 0.00049 -0.00125
I15 -0.00961 -0.03203 0.05594
I16 0.00025 -0.00068 0.00045

Au19 moved by -0.00393 -0.00187 -0.01435; energy -387958.809774
Au1 0.00040 -0.00002 -0.00034
Au2 -0.00026 0.00004 0.00014
Au3 -0.00019 -0.00067 -0.00001
Au4 -0.00270 0.00077 0.00069
Au5 -0.00009 -0.00016 0.00011
Au6 -0.00036 0.00025 0.00001
Au7 0.00022 0.00037 -0.00026
Au8 0.00120 0.00300 0.00555
Au9 0.00045 0.00002 0.00030
Au10 0.00024 -0.00004 -0.00039
Au11 0.00031 0.00020 -0.00011
Au12 -0.00004 0.00018 -0.00020
Au13 -0.00006 0.00019 -0.00090
Au14 -0.00037 0.00023 0.00027
Au15 0.00038 0.00045 0.00037
Au16 0.00128 0.00402 0.00029
Au17 0.00047 -0.00021 0.00025
Au18 -0.00028 0.00000 -0.00016
Au19 -0.01171 -0.06472 0.10709
Au20 -0.00267 0.00123 0.00089
Cl1 -0.00030 -0.00042 -0.00112
Cl2 -0.00240 -0.00154 -0.00354
Cl3 0.00012 0.00037 0.00159
Cl4 0.00645 0.02645 -0.05140
I1 0.00031 0.00000 0.00028
I2 -0.00271 -0.00076 -0.00218
I3 -0.00035 -0.00034 0.00089
I4 0.00044 0.00008 0.00037
I5 -0.00030 -0.00083 -0.00088
I6 0.00136 -0.00063 0.00043
I7 -0.00001 -0.00016 0.00035
I8 -0.00054 -0.00002 -0.00094
I9 0.00083 -0.00099 -0.00110
I10 -0.00031 -0.00098 0.00000
I11 0.00013 0.00013 0.00028
I12 -0.00007 0.00008 -0.00076
I13 0.00020 -0.00012 0.00086
I14 -0.00030 -0.00011 -0.00066
I15 0.01099 0.03529 -0.05663
I16 0.00023 -0.00061 0.00059

Au20 moved by 0.01500 -0.00001 -0.00002; energy -387958.810149
Au1 0.00011 -0.00007 -0.00006
Au2 -0.00024 0.00000 0.00031
Au3 0.00164 0.00721 -0.00297
Au4 0.00046 0.00124 0.00045
Au5 -0.00025 -0.00017 0.00066
Au6 -0.00014 0.00032 0.00039
Au7 0.00016 -0.00033 -0.00050
Au8 -0.00049 -0.00157 0.00096
Au9 0.00039 0.00007 0.00046
Au10 0.00036 -0.00009 -0.00016
Au11 0.00093 0.00442 -0.00248
Au12 -0.00016 -0.00143 -0.00062
Au13 -0.00024 0.00041 -0.00062
Au14 -0.00040 0.00024 0.00034
Au15 0.01281 -0.00350 -0.00048
Au16 0.00061 0.00185 -0.00031
Au17 0.00044 -0.00015 0.00063
Au18 -0.00018 -0.00017 -0.00003
Au19 0.01308 -0.00401 0.00081
Au20 -0.04228 -0.01863 -0.02692
Cl1 -0.00030 -0.00046 -0.00128
Cl2 0.00191 0.00032 -0.00459
Cl3 0.00011 0.00031 0.00120
Cl4 0.00043 -0.00259 0.00116
I1 0.00067 0.00104 -0.00012
I2 0.00290 0.00818 0.01700
I3 0.00003 0.00002 0.00087
I4 0.00037 -0.00012 -0.00032
I5 -0.00053 0.00006 -0.00073
I6 0.00003 0.00019 0.00071
I7 -0.00009 -0.00003 0.00023
I8 -0.00038 -0.00003 -0.00084
I9 0.00303 0.00841 0.01739
I10 0.00010 0.00046 0.00008
I11 0.00025 0.00006 0.00023
I12 0.00010 0.00024 -0.00059
I13 0.00123 -0.00285 0.00430
I14 -0.00007 0.00004 -0.00146
I15 0.00314 0.00190 -0.00306
I16 0.00047 -0.00080 -0.00005

Au20 moved by -0.01500 0.00001 0.00002; energy -387958.810141
Au1 0.00037 -0.00009 0.00002
Au2 -0.00027 0.00004 0.00026
Au3 -0.00177 -0.00837 0.00200
Au4 -0.00036 -0.00150 0.00002
Au5 -0.00025 -0.00015 0.00015
Au6 -0.00015 0.00025 0.00035
Au7 -0.00013 -0.00021 -0.00068
Au8 -0.00014 0.00102 0.00097
Au9 0.00044 0.00004 0.00043
Au10 0.00033 -0.00005 -0.00018
Au11 -0.00060 -0.00467 0.00166
Au12 0.00026 0.00133 -0.00052
Au13 -0.00022 0.00038 -0.00064
Au14 -0.00028 0.00023 0.00046
Au15 -0.01303 0.00553 0.00018
Au16 -0.00062 -0.00077 -0.00071
Au17 0.00045 -0.00018 0.00005
Au18 -0.00006 -0.00015 0.00015
Au19 -0.01225 0.00366 0.00073
Au20 0.04278 0.01938 0.02788
Cl1 -0.00020 -0.00041 -0.00114
Cl2 -0.00267 -0.00192 0.00217
Cl3 0.00021 0.00036 0.00126
Cl4 -0.00126 0.00209 -0.00444
I1 0.00018 -0.00077 0.00114
I2 -0.00328 -0.00810 -0.01717
I3 -0.00055 -0.00008 0.00013
I4 0.00044 0.00000 -0.00034
I5 0.00023 0.00024 -0.00014
I6 0.00069 0.00009 0.00125
I7 -0.00010 -0.00010 0.00011
I8 -0.00039 -0.00004 -0.00084
I9 -0.00348 -0.00849 -0.01797
I10 -0.00043 -0.00085 0.00104
I11 0.00026 0.00018 0.00022
I12 -0.00041 0.00014 -0.00125
I13 -0.00066 0.00302 -0.00196
I14 -0.00047 0.00033 -0.00046
I15 -0.00264 -0.00092 0.00469
I16 0.00002 -0.00049 0.00108

Au20 moved by 0.00004 0.01500 0.00001; energy -387958.809773
Au1 0.00033 -0.00011 0.00017
Au2 -0.00026 -0.00005 0.00036
Au3 0.00739 0.02172 -0.00781
Au4 0.00120 -0.00021 0.00038
Au5 -0.00028 -0.00021 0.00055
Au6 -0.00013 0.00028 0.00038
Au7 -0.00001 -0.00007 -0.00082
Au8 -0.00150 0.00003 0.00127
Au9 0.00037 0.00007 0.00053
Au10 0.00034 -0.00012 -0.00010
Au11 0.00492 0.01348 -0.00659
Au12 -0.00141 0.00015 -0.00026
Au13 -0.00027 0.00042 -0.00055
Au14 -0.00030 0.00023 0.00073
Au15 -0.00369 0.00218 0.00007
Au16 0.00138 0.00053 -0.00035
Au17 0.00042 -0.00020 0.00045
Au18 -0.00011 -0.00016 0.00038
Au19 -0.00421 0.00123 0.00083
Au20 -0.01894 -0.09224 -0.08171
Cl1 -0.00024 -0.00055 -0.00140
Cl2 -0.00056 -0.00136 -0.00119
Cl3 0.00018 0.00024 0.00107
Cl4 -0.00137 0.00067 -0.00357
I1 0.00126 0.00197 -0.00185
I2 0.00785 0.02446 0.04979
I3 -0.00036 -0.00003 0.00007
I4 0.00040 -0.00005 -0.00031
I5 -0.00033 -0.00013 -0.00059
I6 0.00026 -0.00021 0.00084
I7 -0.00004 0.00002 0.00037
I8 -0.00035 -0.00001 -0.00066
I9 0.00872 0.02584 0.05334
I10 0.00055 0.00126 -0.00125
I11 0.00024 0.00013 0.00020
I12 -0.00026 0.00020 -0.00137
I13 -0.00103 0.00132 -0.00119
I14 -0.00033 0.00021 -0.00122
I15 0.00002 -0.00032 0.00074
I16 0.00016 -0.00061 0.00026

Au20 moved by -0.00004 -0.01500 -0.00001; energy -387958.809758
Au1 0.00016 -0.00004 -0.00020
Au2 -0.00025 0.00009 0.00020
Au3 -0.00828 -0.02472 0.00703
Au4 -0.00107 -0.00004 0.00009
Au5 -0.00022 -0.00012 0.00027
Au6 -0.00015 0.00029 0.00035
Au7 0.00004 -0.00047 -0.00035
Au8 0.00088 -0.00063 0.00064
Au9 0.00046 0.00004 0.00036
Au10 0.00035 -0.00002 -0.00023
Au11 -0.00415 -0.01265 0.00563
Au12 0.00150 -0.00019 -0.00087
Au13 -0.00020 0.00037 -0.00070
Au14 -0.00038 0.00024 0.00006
Au15 0.00459 -0.00065 -0.00040
Au16 -0.00142 0.00054 -0.00066
Au17 0.00047 -0.00014 0.00022
Au18 -0.00013 -0.00016 -0.00025
Au19 0.00390 -0.00113 0.00070
Au20 0.01973 0.09378 0.08260
Cl1 -0.00026 -0.00032 -0.00101
Cl2 -0.00014 -0.00020 -0.00133
Cl3 0.00014 0.00043 0.00139
Cl4 0.00054 -0.00111 0.00025
I1 -0.00042 -0.00179 0.00293
I2 -0.00875 -0.02474 -0.05184
I3 -0.00016 -0.00003 0.00093
I4 0.00040 -0.00007 -0.00034
I5 0.00002 0.00043 -0.00028
I6 0.00046 0.00050 0.00114
I7 -0.00015 -0.00015 -0.00003
I8 -0.00041 -0.00007 -0.00102
I9 -0.00859 -0.02556 -0.05194
I10 -0.00086 -0.00158 0.00231
I11 0.00027 0.00011 0.00024
I12 -0.00004 0.00018 -0.00047
I13 0.00159 -0.00121 0.00355
I14 -0.00021 0.00016 -0.00071
I15 0.00042 0.00126 0.00099
I16 0.00032 -0.00068 0.00078

Au20 moved by 0.00393 0.00187 0.01435; energy -387958.809298
Au1 0.00017 -0.00010 0.00024
Au2 0.00000 -0.00008 0.00064
Au3 0.00343 0.01071 -0.00602
Au4 0.00042 0.00030 -0.00010
Au5 -0.00037 -0.00006 0.00080
Au6 -0.00012 0.00028 0.00045
Au7 -0.00004 -0.00003 -0.00099
Au8 -0.00053 -0.00043 0.00071
Au9 0.00021 0.00007 0.00074
Au10 0.00060 -0.00015 0.00016
Au11 0.00315 0.00911 -0.00419
Au12 -0.00025 -0.00017 -0.00090
Au13 -0.00042 0.00042 -0.00034
Au14 -0.00028 0.00021 0.00076
Au15 0.00321 -0.00014 -0.00060
Au16 0.00049 0.00103 -0.00091
Au17 0.00032 -0.00005 0.00074
Au18 -0.00007 -0.00019 0.00041
Au19 0.00281 -0.00082 0.00035
Au20 -0.03979 -0.09492 -0.13995
Cl1 -0.00035 -0.00058 -0.00210
Cl2 -0.00112 -0.00103 -0.00102
Cl3 0.00006 0.00020 0.00041
Cl4 0.00044 -0.00186 0.00002
I1 0.00058 0.00005 0.00029
I2 0.01274 0.03799 0.06994
I3 0.00000 -0.00011 0.00038
I4 0.00038 -0.00003 -0.00040
I5 -0.00046 -0.00017 -0.00032
I6 0.00002 -0.00012 0.00114
I7 -0.00017 -0.00034 -0.00003
I8 -0.00044 -0.00029 -0.00109
I9 0.01481 0.04391 0.07848
I10 -0.00001 -0.00037 0.00035
I11 0.00025 0.00015 0.00018
I12 0.00011 0.00010 -0.00101
I13 0.00153 -0.00206 0.00287
I14 -0.00043 0.00015 -0.00125
I15 -0.00094 0.00012 0.00097
I16 0.00006 -0.00071 0.00018

Au20 moved by -0.00393 -0.00187 -0.01435; energy -387958.809282
Au1 0.00032 -0.00005 -0.00027
Au2 -0.00051 0.00011 -0.00008
Au3 -0.00357 -0.01173 0.00513
Au4 -0.00028 -0.00056 0.00057
Au5 -0.00013 -0.00026 0.00001
Au6 -0.00016 0.00029 0.00028
Au7 0.00007 -0.00051 -0.00018
Au8 -0.00008 -0.00011 0.00121
Au9 0.00062 0.00004 0.00015
Au10 0.00009 0.00001 -0.00049
Au11 -0.00282 -0.00940 0.00331
Au12 0.00034 0.00005 -0.00023
Au13 -0.00004 0.00037 -0.00091
Au14 -0.00040 0.00026 0.00004
Au15 -0.00222 0.00170 0.00030
Au16 -0.00055 0.00004 -0.00011
Au17 0.00057 -0.00028 -0.00006
Au18 -0.00017 -0.00012 -0.00029
Au19 -0.00317 0.00089 0.00115
Au20 0.04017 0.09538 0.14062
Cl1 -0.00015 -0.00029 -0.00031
Cl2 0.00041 -0.00054 -0.00150
Cl3 0.00026 0.00047 0.00204
Cl4 -0.00127 0.00138 -0.00335
I1 0.00027 0.00021 0.00074
I2 -0.01419 -0.04113 -0.07450
I3 -0.00052 0.00006 0.00062
I4 0.00042 -0.00009 -0.00025
I5 0.00016 0.00048 -0.00055
I6 0.00070 0.00040 0.00083
I7 -0.00002 0.00022 0.00037
I8 -0.00033 0.00021 -0.00060
I9 -0.01408 -0.04055 -0.07433
I10 -0.00032 -0.00002 0.00075
I11 0.00026 0.00009 0.00026
I12 -0.00042 0.00028 -0.00083
I13 -0.00099 0.00224 -0.00049
I14 -0.00010 0.00022 -0.00067
I15 0.00141 0.00083 0.00075
I16 0.00043 -0.00058 0.00085

Cl1 moved by 0.01500 -0.00001 -0.00002; energy -387958.809992
Au1 -0.00030 -0.00122 0.00056
Au2 0.02607 -0.00713 0.03196
Au3 -0.00007 -0.00054 -0.00049
Au4 0.00022 -0.00011 0.00031
Au5 0.00112 -0.00092 0.00112
Au6 0.00115 -0.00047 -0.00045
Au7 0.00013 -0.00035 -0.00049
Au8 -0.00018 -0.00037 0.00092
Au9 0.02618 -0.00724 -0.03223
Au10 -0.00018 -0.00133 -0.00064
Au11 0.00029 -0.00015 -0.00056
Au12 0.00007 -0.00004 -0.00059
Au13 0.00092 0.00280 0.00049
Au14 -0.00082 0.00036 -0.00001
Au15 0.00048 0.00076 -0.00011
Au16 -0.00003 0.00051 -0.00049
Au17 -0.00003 -0.00006 0.00072
Au18 0.00083 0.00217 -0.00117
Au19 -0.00023 0.00003 0.00082
Au20 0.00019 0.00037 0.00042
Cl1 -0.06261 0.01437 -0.00002
Cl2 -0.00035 -0.00080 -0.00127
Cl3 -0.00001 0.00035 0.00139
Cl4 -0.00044 -0.00019 -0.00171
I1 0.00060 0.00016 0.00049
I2 0.00003 0.00021 0.00014
I3 -0.00014 -0.00008 0.00040
I4 0.00376 0.00198 -0.00107
I5 -0.00016 0.00010 -0.00053
I6 0.00057 0.00008 0.00026
I7 -0.00150 -0.00048 0.00113
I8 0.00050 -0.00241 -0.00030
I9 -0.00017 -0.00012 -0.00017
I10 0.00003 -0.00021 0.00119
I11 -0.00130 -0.00008 -0.00080
I12 0.00070 -0.00217 -0.00150
I13 0.00054 0.00012 0.00106
I14 0.00310 0.00218 -0.00021
I15 0.00018 0.00041 0.00085
I16 0.00085 -0.00046 0.00054

Cl1 moved by -0.01500 0.00001 0.00002; energy -387958.809999
Au1 0.00079 0.00106 -0.00057
Au2 -0.02727 0.00752 -0.03318
Au3 -0.00011 -0.00051 -0.00041
Au4 -0.00011 -0.00014 0.00017
Au5 -0.00163 0.00059 -0.00031
Au6 -0.00142 0.00104 0.00117
Au7 -0.00010 -0.00018 -0.00068
Au8 -0.00043 -0.00018 0.00101
Au9 -0.02472 0.00702 0.03140
Au10 0.00086 0.00120 0.00033
Au11 0.00006 -0.00017 -0.00032
Au12 0.00003 -0.00006 -0.00056
Au13 -0.00139 -0.00202 -0.00175
Au14 0.00014 0.00011 0.00080
Au15 0.00059 0.00077 -0.00022
Au16 0.00000 0.00055 -0.00053
Au17 0.00092 -0.00027 -0.00004
Au18 -0.00106 -0.00247 0.00129
Au19 -0.00022 0.00008 0.00070
Au20 0.00030 0.00034 0.00060
Cl1 0.06218 -0.01526 0.00150
Cl2 -0.00037 -0.00078 -0.00122
Cl3 0.00033 0.00032 0.00105
Cl4 -0.00040 -0.00027 -0.00161
I1 0.00025 0.00011 0.00054
I2 -0.00058 -0.00005 -0.00035
I3 -0.00038 0.00002 0.00061
I4 -0.00304 -0.00214 0.00041
I5 -0.00015 0.00021 -0.00034
I6 0.00014 0.00021 0.00173
I7 0.00123 0.00041 -0.00100
I8 -0.00127 0.00232 -0.00140
I9 -0.00006 0.00001 -0.00036
I10 -0.00035 -0.00018 -0.00005
I11 0.00187 0.00027 0.00104
I12 -0.00101 0.00257 -0.00035
I13 0.00002 0.00003 0.00130
I14 -0.00355 -0.00177 -0.00171
I15 0.00028 0.00054 0.00084
I16 -0.00037 -0.00083 0.00050

Cl1 moved by 0.00004 0.01500 0.00001; energy -387958.810288
Au1 0.00043 0.00221 -0.00151
Au2 -0.00763 0.00587 -0.01009
Au3 -0.00007 -0.00047 -0.00036
Au4 0.00000 -0.00012 0.00019
Au5 -0.00094 0.00018 0.00038
Au6 -0.00080 0.00064 0.00041
Au7 0.00001 -0.00022 -0.00058
Au8 -0.00031 -0.00024 0.00098
Au9 -0.00682 0.00611 0.01105
Au10 0.00049 0.00233 0.00122
Au11 0.00012 -0.00017 -0.00041
Au12 0.00006 -0.00004 -0.00058
Au13 0.00075 0.00107 0.00012
Au14 -0.00009 -0.00006 0.00069
Au15 0.00052 0.00067 -0.00011
Au16 -0.00006 0.00053 -0.00049
Au17 0.00068 -0.00044 0.00003
Au18 0.00080 0.00050 -0.00073
Au19 -0.00027 0.00007 0.00075
Au20 0.00022 0.00024 0.00038
Cl1 0.01436 -0.02300 -0.00197
Cl2 -0.00036 -0.00077 -0.00123
Cl3 0.00017 0.00073 0.00138
Cl4 -0.00041 -0.00025 -0.00164
I1 0.00032 0.00007 0.00043
I2 -0.00018 0.00066 0.00046
I3 -0.00023 0.00046 0.00042
I4 0.00157 0.00039 -0.00042
I5 -0.00013 0.00013 -0.00053
I6 0.00029 0.00025 0.00127
I7 -0.00031 -0.00247 -0.00006
I8 -0.00183 0.00318 -0.00118
I9 -0.00009 -0.00004 -0.00016
I10 -0.00021 -0.00010 0.00032
I11 -0.00010 -0.00241 0.00055
I12 -0.00167 0.00353 -0.00047
I13 0.00027 0.00035 0.00098
I14 0.00092 0.00063 -0.00085
I15 0.00030 0.00043 0.00084
I16 0.00023 -0.00044 0.00052

Cl1 moved by -0.00004 -0.01500 -0.00001; energy -387958.810301
Au1 0.00005 -0.00234 0.00145
Au2 0.00733 -0.00601 0.01084
Au3 -0.00011 -0.00058 -0.00054
Au4 0.00011 -0.00012 0.00029
Au5 0.00046 -0.00051 0.00043
Au6 0.00050 -0.00007 0.00032
Au7 0.00002 -0.00032 -0.00060
Au8 -0.00031 -0.00031 0.00095
Au9 0.00744 -0.00582 -0.00998
Au10 0.00021 -0.00250 -0.00158
Au11 0.00022 -0.00015 -0.00047
Au12 0.00003 -0.00006 -0.00057
Au13 -0.00122 -0.00027 -0.00138
Au14 -0.00059 0.00053 0.00011
Au15 0.00055 0.00086 -0.00023
Au16 0.00003 0.00053 -0.00053
Au17 0.00021 0.00011 0.00065
Au18 -0.00103 -0.00082 0.00084
Au19 -0.00019 0.00004 0.00077
Au20 0.00027 0.00046 0.00064
Cl1 -0.01487 0.02213 -0.00067
Cl2 -0.00036 -0.00080 -0.00126
Cl3 0.00015 -0.00006 0.00106
Cl4 -0.00043 -0.00022 -0.00168
I1 0.00053 0.00019 0.00060
I2 -0.00037 -0.00048 -0.00064
I3 -0.00028 -0.00053 0.00058
I4 -0.00078 -0.00050 -0.00024
I5 -0.00018 0.00018 -0.00033
I6 0.00043 0.00003 0.00071
I7 0.00008 0.00232 0.00036
I8 0.00112 -0.00333 -0.00051
I9 -0.00014 -0.00007 -0.00036
I10 -0.00012 -0.00029 0.00080
I11 0.00065 0.00266 -0.00015
I12 0.00131 -0.00306 -0.00137
I13 0.00028 -0.00022 0.00140
I14 -0.00143 -0.00027 -0.00108
I15 0.00016 0.00052 0.00086
I16 0.00025 -0.00085 0.00052

Cl1 moved by 0.00393 0.00187 0.01435; energy -387958.809516
Au1 0.00010 -0.00323 0.00123
Au2 0.05214 -0.01598 0.06561
Au3 -0.00014 -0.00058 -0.00088
Au4 -0.00025 -0.00033 -0.00004
Au5 0.00143 -0.00059 0.00064
Au6 -0.00128 0.00041 0.00023
Au7 -0.00009 -0.00001 -0.00091
Au8 -0.00014 -0.00060 0.00067
Au9 -0.03994 0.01445 0.05322
Au10 0.00015 0.00316 0.00102
Au11 0.00042 0.00003 -0.00074
Au12 0.00002 0.00001 -0.00102
Au13 0.00218 0.00371 0.00101
Au14 -0.00050 0.00057 0.00057
Au15 0.00060 0.00094 -0.00084
Au16 -0.00003 0.00051 -0.00061
Au17 0.00042 -0.00055 0.00066
Au18 -0.00166 -0.00202 0.00095
Au19 -0.00020 0.00012 0.00068
Au20 0.00015 0.00016 -0.00040
Cl1 -0.01485 -0.00034 -0.12560
Cl2 -0.00032 -0.00081 -0.00074
Cl3 0.00030 0.00056 0.00188
Cl4 -0.00048 -0.00020 -0.00128
I1 0.00026 0.00021 0.00105
I2 -0.00006 0.00039 0.00110
I3 -0.00043 -0.00042 0.00107
I4 0.00230 0.00129 -0.00178
I5 -0.00010 0.00005 -0.00017
I6 0.00064 0.00015 0.00182
I7 0.00223 -0.00149 0.00192
I8 -0.00074 0.00069 -0.00220
I9 -0.00011 0.00004 0.00016
I10 -0.00034 -0.00013 0.00156
I11 -0.00282 0.00049 0.00145
I12 0.00023 -0.00089 -0.00233
I13 0.00034 0.00025 0.00170
I14 -0.00004 0.00008 -0.00192
I15 0.00024 0.00048 0.00055
I16 0.00040 -0.00059 0.00071

Cl1 moved by -0.00393 -0.00187 -0.01435; energy -387958.809523
Au1 0.00039 0.00310 -0.00125
Au2 -0.05604 0.01729 -0.06909
Au3 -0.00003 -0.00047 -0.00003
Au4 0.00036 0.00008 0.00052
Au5 -0.00194 0.00027 0.00017
Au6 0.00099 0.00017 0.00050
Au7 0.00012 -0.00053 -0.00027
Au8 -0.00048 0.00004 0.00125
Au9 0.04267 -0.01485 -0.05394
Au10 0.00055 -0.00334 -0.00135
Au11 -0.00008 -0.00035 -0.00014
Au12 0.00008 -0.00011 -0.00014
Au13 -0.00267 -0.00297 -0.00226
Au14 -0.00018 -0.00009 0.00022
Au15 0.00047 0.00059 0.00049
Au16 0.00000 0.00056 -0.00042
Au17 0.00047 0.00021 0.00002
Au18 0.00142 0.00170 -0.00081
Au19 -0.00025 -0.00001 0.00084
Au20 0.00033 0.00054 0.00139
Cl1 0.01596 -0.00135 0.12925
Cl2 -0.00040 -0.00077 -0.00175
Cl3 0.00002 0.00011 0.00057
Cl4 -0.00036 -0.00026 -0.00203
I1 0.00059 0.00005 -0.00003
I2 -0.00048 -0.00021 -0.00124
I3 -0.00008 0.00036 -0.00007
I4 -0.00150 -0.00141 0.00114
I5 -0.00020 0.00026 -0.00069
I6 0.00009 0.00014 0.00017
I7 -0.00269 0.00147 -0.00189
I8 -0.00003 -0.00076 0.00051
I9 -0.00011 -0.00015 -0.00068
I10 0.00002 -0.00027 -0.00041
I11 0.00351 -0.00029 -0.00118
I12 -0.00053 0.00127 0.00049
I13 0.00021 -0.00010 0.00068
I14 -0.00049 0.00028 -0.00002
I15 0.00023 0.00047 0.00114
I16 0.00008 -0.00070 0.00033

Cl2 moved by 0.01500 -0.00001 -0.00002; energy -387958.810295
Au1 0.00009 -0.00009 0.00011
Au2 -0.00032 0.00001 0.00017
Au3 0.00073 -0.00150 -0.00123
Au4 0.00634 0.00723 0.01035
Au5 -0.00023 -0.00016 0.00044
Au6 -0.00010 0.00029 0.00041
Au7 0.00037 0.00063 -0.00049
Au8 -0.00063 -0.00060 0.00070
Au9 0.00040 0.00012 0.00046
Au10 0.00033 -0.00006 -0.00020
Au11 -0.00016 -0.00039 -0.00018
Au12 0.00042 0.00072 -0.00059
Au13 -0.00022 0.00039 -0.00063
Au14 -0.00035 0.00028 0.00035
Au15 0.00712 0.00983 -0.01191
Au16 0.00066 -0.00059 0.00038
Au17 0.00048 -0.00016 0.00031
Au18 -0.00010 -0.00015 -0.00002
Au19 0.00200 -0.00028 0.00232
Au20 0.00255 0.00014 -0.00091
Cl1 -0.00024 -0.00043 -0.00116
Cl2 -0.02216 -0.01654 0.00037
Cl3 0.00019 0.00032 0.00127
Cl4 0.00121 0.00080 -0.00199
I1 0.00082 -0.00095 0.00064
I2 0.00025 0.00004 -0.00025
I3 0.00046 -0.00015 -0.00019
I4 0.00037 0.00001 -0.00032
I5 0.00021 -0.00075 -0.00058
I6 -0.00225 0.00046 0.00146
I7 0.00020 -0.00007 0.00039
I8 -0.00041 -0.00004 -0.00079
I9 0.00272 0.00117 0.00014
I10 0.00005 -0.00024 0.00051
I11 0.00034 0.00018 -0.00013
I12 -0.00004 0.00016 -0.00097
I13 -0.00209 0.00039 0.00076
I14 -0.00029 0.00016 -0.00102
I15 0.00090 0.00033 0.00115
I16 0.00037 -0.00052 0.00085

Cl2 moved by -0.01500 0.00001 0.00002; energy -387958.810306
Au1 0.00040 -0.00006 -0.00014
Au2 -0.00019 0.00003 0.00039
Au3 -0.00092 0.00044 0.00031
Au4 -0.00602 -0.00723 -0.00965
Au5 -0.00027 -0.00017 0.00037
Au6 -0.00019 0.00028 0.00032
Au7 -0.00034 -0.00115 -0.00069
Au8 0.00001 0.00005 0.00124
Au9 0.00043 -0.00001 0.00042
Au10 0.00036 -0.00008 -0.00013
Au11 0.00050 0.00006 -0.00069
Au12 -0.00033 -0.00083 -0.00057
Au13 -0.00025 0.00041 -0.00061
Au14 -0.00034 0.00019 0.00044
Au15 -0.00624 -0.00848 0.01169
Au16 -0.00069 0.00166 -0.00142
Au17 0.00041 -0.00017 0.00037
Au18 -0.00013 -0.00016 0.00014
Au19 -0.00249 0.00038 -0.00084
Au20 -0.00203 0.00058 0.00190
Cl1 -0.00025 -0.00044 -0.00124
Cl2 0.02141 0.01487 -0.00306
Cl3 0.00012 0.00034 0.00117
Cl4 -0.00209 -0.00130 -0.00133
I1 0.00002 0.00120 0.00038
I2 -0.00080 0.00012 0.00005
I3 -0.00099 0.00010 0.00122
I4 0.00043 -0.00013 -0.00033
I5 -0.00051 0.00108 -0.00028
I6 0.00299 -0.00022 0.00046
I7 -0.00038 -0.00007 -0.00004
I8 -0.00035 -0.00003 -0.00090
I9 -0.00288 -0.00124 -0.00066
I10 -0.00038 -0.00015 0.00060
I11 0.00017 0.00005 0.00059
I12 -0.00027 0.00022 -0.00087
I13 0.00263 -0.00021 0.00156
I14 -0.00024 0.00020 -0.00090
I15 -0.00043 0.00062 0.00055
I16 0.00011 -0.00077 0.00019

Cl2 moved by 0.00004 0.01500 0.00001; energy -387958.809952
Au1 0.00026 -0.00014 -0.00008
Au2 -0.00024 -0.00002 0.00031
Au3 -0.00239 0.00044 0.00071
Au4 0.00795 0.02811 0.03371
Au5 -0.00026 -0.00013 0.00039
Au6 -0.00005 0.00040 0.00044
Au7 0.00092 0.00158 0.00009
Au8 -0.00043 -0.00077 0.00061
Au9 0.00042 0.00022 0.00048
Au10 0.00032 -0.00008 -0.00012
Au11 0.00003 -0.00065 -0.00008
Au12 0.00088 0.00140 -0.00126
Au13 -0.00020 0.00037 -0.00065
Au14 -0.00036 0.00041 0.00033
Au15 0.00941 0.02953 -0.03440
Au16 -0.00256 0.00170 -0.00186
Au17 0.00056 -0.00006 0.00034
Au18 -0.00011 -0.00013 -0.00003
Au19 0.00084 -0.00065 0.00137
Au20 0.00136 -0.00023 0.00003
Cl1 -0.00026 -0.00042 -0.00122
Cl2 -0.01623 -0.06739 -0.00114
Cl3 0.00016 0.00036 0.00124
Cl4 0.00064 0.00039 -0.00201
I1 -0.00127 0.00280 -0.00019
I2 -0.00027 0.00012 0.00007
I3 -0.00045 0.00029 0.00080
I4 0.00040 0.00009 -0.00013
I5 -0.00172 0.00295 0.00028
I6 0.00044 -0.00135 0.00215
I7 -0.00013 0.00017 0.00011
I8 -0.00034 -0.00006 -0.00096
I9 0.00184 0.00060 0.00031
I10 -0.00039 0.00047 0.00054
I11 0.00034 0.00033 -0.00052
I12 -0.00019 0.00015 -0.00088
I13 0.00065 -0.00117 -0.00004
I14 -0.00024 0.00015 -0.00090
I15 0.00027 0.00044 0.00076
I16 0.00041 -0.00024 0.00142

Cl2 moved by -0.00004 -0.01500 -0.00001; energy -387958.809976
Au1 0.00023 -0.00001 0.00005
Au2 -0.00027 0.00006 0.00025
Au3 0.00222 -0.00149 -0.00162
Au4 -0.00818 -0.02914 -0.03514
Au5 -0.00024 -0.00020 0.00043
Au6 -0.00024 0.00016 0.00030
Au7 -0.00089 -0.00213 -0.00127
Au8 -0.00019 0.00022 0.00132
Au9 0.00042 -0.00011 0.00041
Au10 0.00037 -0.00006 -0.00021
Au11 0.00031 0.00033 -0.00080
Au12 -0.00079 -0.00148 0.00010
Au13 -0.00027 0.00042 -0.00060
Au14 -0.00032 0.00007 0.00047
Au15 -0.00792 -0.02721 0.03220
Au16 0.00252 -0.00063 0.00082
Au17 0.00034 -0.00027 0.00034
Au18 -0.00012 -0.00019 0.00016
Au19 -0.00128 0.00076 0.00017
Au20 -0.00089 0.00094 0.00101
Cl1 -0.00024 -0.00044 -0.00118
Cl2 0.01543 0.06581 0.00281
Cl3 0.00015 0.00031 0.00120
Cl4 -0.00148 -0.00085 -0.00132
I1 0.00215 -0.00260 0.00121
I2 -0.00028 0.00004 -0.00027
I3 -0.00006 -0.00035 0.00019
I4 0.00041 -0.00021 -0.00052
I5 0.00139 -0.00257 -0.00114
I6 0.00024 0.00156 -0.00040
I7 -0.00007 -0.00030 0.00023
I8 -0.00042 -0.00002 -0.00073
I9 -0.00206 -0.00071 -0.00084
I10 0.00006 -0.00086 0.00057
I11 0.00017 -0.00011 0.00099
I12 -0.00012 0.00023 -0.00096
I13 -0.00003 0.00138 0.00219
I14 -0.00029 0.00021 -0.00102
I15 0.00019 0.00051 0.00094
I16 0.00008 -0.00104 -0.00035

Cl2 moved by 0.00393 0.00187 0.01435; energy -387958.809521
Au1 0.00043 -0.00009 -0.00089
Au2 -0.00039 0.00001 -0.00043
Au3 -0.00280 0.00122 0.00066
Au4 0.01782 0.05310 0.06617
Au5 -0.00034 -0.00012 -0.00006
Au6 -0.00040 0.00024 0.00005
Au7 0.00062 0.00177 -0.00051
Au8 -0.00063 -0.00039 0.00109
Au9 0.00061 -0.00025 0.00014
Au10 0.00037 -0.00009 -0.00029
Au11 0.00035 -0.00022 -0.00007
Au12 -0.00006 -0.00104 -0.00067
Au13 -0.00020 0.00041 -0.00075
Au14 -0.00055 0.00056 0.00009
Au15 -0.01291 -0.04044 0.05007
Au16 0.00255 -0.00177 0.00079
Au17 0.00074 -0.00004 0.00005
Au18 -0.00003 -0.00017 -0.00039
Au19 0.00382 -0.00018 0.00263
Au20 -0.00224 0.00030 0.00120
Cl1 -0.00027 -0.00041 -0.00068
Cl2 -0.00643 -0.01412 -0.12533
Cl3 0.00014 0.00034 0.00100
Cl4 0.00044 0.00044 -0.00304
I1 -0.00018 0.00079 -0.00050
I2 -0.00066 0.00028 0.00066
I3 -0.00045 0.00010 0.00158
I4 0.00047 0.00013 0.00027
I5 0.00028 -0.00038 -0.00123
I6 0.00035 0.00255 0.00273
I7 -0.00018 0.00000 0.00078
I8 -0.00037 -0.00007 -0.00051
I9 0.00021 0.00002 -0.00128
I10 -0.00015 -0.00011 0.00074
I11 0.00025 0.00034 0.00098
I12 -0.00021 0.00020 -0.00047
I13 -0.00121 -0.00261 0.00230
I14 -0.00030 0.00018 -0.00069
I15 0.00111 0.00004 0.00199
I16 0.00040 -0.00053 0.00183

Cl2 moved by -0.00393 -0.00187 -0.01435; energy -387958.809533
Au1 0.00006 -0.00006 0.00084
Au2 -0.00013 0.00002 0.00098
Au3 0.00264 -0.00228 -0.00155
Au4 -0.01859 -0.05688 -0.06972
Au5 -0.00017 -0.00021 0.00087
Au6 0.00011 0.00032 0.00068
Au7 -0.00060 -0.00232 -0.00067
Au8 0.00001 -0.00016 0.00084
Au9 0.00022 0.00035 0.00074
Au10 0.00033 -0.00006 -0.00003
Au11 0.00000 -0.00010 -0.00080
Au12 0.00015 0.00091 -0.00048
Au13 -0.00026 0.00038 -0.00050
Au14 -0.00014 -0.00008 0.00070
Au15 0.01471 0.04369 -0.05183
Au16 -0.00261 0.00286 -0.00182
Au17 0.00016 -0.00029 0.00062
Au18 -0.00020 -0.00014 0.00051
Au19 -0.00435 0.00029 -0.00112
Au20 0.00274 0.00041 -0.00016
Cl1 -0.00023 -0.00045 -0.00171
Cl2 0.00592 0.01446 0.12870
Cl3 0.00018 0.00032 0.00143
Cl4 -0.00129 -0.00091 -0.00028
I1 0.00102 -0.00053 0.00152
I2 0.00011 -0.00012 -0.00085
I3 -0.00007 -0.00015 -0.00055
I4 0.00034 -0.00025 -0.00093
I5 -0.00057 0.00069 0.00036
I6 0.00032 -0.00254 -0.00108
I7 -0.00001 -0.00013 -0.00041
I8 -0.00039 0.00000 -0.00118
I9 -0.00044 -0.00013 0.00073
I10 -0.00018 -0.00028 0.00038
I11 0.00026 -0.00010 -0.00051
I12 -0.00010 0.00018 -0.00136
I13 0.00184 0.00292 -0.00010
I14 -0.00023 0.00018 -0.00123
I15 -0.00065 0.00091 -0.00030
I16 0.00009 -0.00074 -0.00074

Cl3 moved by 0.01500 -0.00001 -0.00002; energy -387958.809970
Au1 -0.00031 -0.00130 0.00058
Au2 -0.00077 -0.00129 -0.00022
Au3 0.00008 -0.00052 -0.00059
Au4 0.00004 -0.00013 0.00029
Au5 -0.00071 -0.00007 0.00077
Au6 0.00119 -0.00052 -0.00040
Au7 0.00017 -0.00039 -0.00048
Au8 -0.00025 -0.00027 0.00096
Au9 0.00158 0.00252 0.00157
Au10 0.02862 -0.00757 0.03483
Au11 0.00020 -0.00017 -0.00050
Au12 0.00015 -0.00017 -0.00063
Au13 0.02668 -0.00774 -0.03348
Au14 0.00069 0.00273 -0.00095
Au15 0.00052 0.00075 -0.00014
Au16 0.00017 0.00054 -0.00044
Au17 0.00195 -0.00095 0.00106
Au18 -0.00060 -0.00002 -0.00032
Au19 -0.00023 0.00004 0.00080
Au20 0.00019 0.00037 0.00042
Cl1 -0.00042 -0.00042 -0.00101
Cl2 -0.00032 -0.00078 -0.00128
Cl3 -0.06601 0.01631 -0.00111
Cl4 -0.00038 -0.00027 -0.00173
I1 0.00094 -0.00009 0.00157
I2 -0.00031 0.00005 -0.00004
I3 0.00057 -0.00213 -0.00011
I4 -0.00111 -0.00029 -0.00127
I5 0.00048 -0.00003 -0.00166
I6 0.00037 0.00012 0.00091
I7 0.00062 -0.00224 0.00073
I8 -0.00176 -0.00044 0.00037
I9 0.00018 0.00006 -0.00005
I10 -0.00005 -0.00020 0.00049
I11 0.00352 0.00214 -0.00045
I12 -0.00009 0.00016 -0.00102
I13 0.00026 0.00012 0.00115
I14 0.00036 0.00037 -0.00094
I15 0.00030 0.00042 0.00097
I16 0.00350 0.00127 0.00133

Cl3 moved by -0.01500 0.00001 0.00002; energy -387958.809965
Au1 0.00080 0.00116 -0.00062
Au2 0.00026 0.00132 0.00076
Au3 -0.00027 -0.00053 -0.00032
Au4 0.00008 -0.00012 0.00019
Au5 0.00021 -0.00026 0.00005
Au6 -0.00149 0.00109 0.00114
Au7 -0.00013 -0.00016 -0.00069
Au8 -0.00037 -0.00028 0.00096
Au9 -0.00074 -0.00240 -0.00068
Au10 -0.02718 0.00707 -0.03330
Au11 0.00014 -0.00015 -0.00038
Au12 -0.00007 0.00007 -0.00052
Au13 -0.02783 0.00891 0.03404
Au14 -0.00137 -0.00227 0.00175
Au15 0.00055 0.00078 -0.00019
Au16 -0.00019 0.00052 -0.00059
Au17 -0.00104 0.00062 -0.00037
Au18 0.00037 -0.00030 0.00045
Au19 -0.00023 0.00007 0.00071
Au20 0.00030 0.00033 0.00060
Cl1 -0.00008 -0.00044 -0.00139
Cl2 -0.00040 -0.00079 -0.00121
Cl3 0.06627 -0.01569 -0.00049
Cl4 -0.00046 -0.00020 -0.00159
I1 -0.00011 0.00036 -0.00058
I2 -0.00024 0.00012 -0.00016
I3 -0.00109 0.00205 0.00112
I4 0.00185 0.00023 0.00082
I5 -0.00077 0.00034 0.00075
I6 0.00035 0.00016 0.00106
I7 -0.00081 0.00211 -0.00038
I8 0.00107 0.00031 -0.00185
I9 -0.00040 -0.00016 -0.00048
I10 -0.00027 -0.00019 0.00062
I11 -0.00293 -0.00187 0.00089
I12 -0.00022 0.00023 -0.00082
I13 0.00029 0.00001 0.00121
I14 -0.00089 -0.00001 -0.00098
I15 0.00016 0.00053 0.00073
I16 -0.00310 -0.00260 -0.00029

Cl3 moved by 0.00004 0.01500 0.00001; energy -387958.810300
Au1 0.00035 0.00237 -0.00155
Au2 -0.00010 0.00244 0.00166
Au3 -0.00016 -0.00054 -0.00040
Au4 0.00004 -0.00014 0.00025
Au5 -0.00001 -0.00046 0.00012
Au6 -0.00082 0.00066 0.00040
Au7 0.00001 -0.00022 -0.00059
Au8 -0.00033 -0.00027 0.00097
Au9 0.00141 0.00077 0.00122
Au10 -0.00718 0.00585 -0.01068
Au11 0.00017 -0.00015 -0.00037
Au12 0.00005 -0.00001 -0.00055
Au13 -0.00834 0.00670 0.01091
Au14 0.00071 0.00095 -0.00049
Au15 0.00053 0.00076 -0.00018
Au16 -0.00007 0.00053 -0.00057
Au17 -0.00032 0.00019 0.00030
Au18 0.00015 -0.00048 0.00032
Au19 -0.00023 0.00002 0.00072
Au20 0.00022 0.00026 0.00038
Cl1 -0.00023 -0.00004 -0.00102
Cl2 -0.00037 -0.00076 -0.00124
Cl3 0.01597 -0.02214 -0.00065
Cl4 -0.00043 -0.00021 -0.00158
I1 0.00024 0.00028 0.00010
I2 -0.00025 0.00010 -0.00001
I3 -0.00167 0.00288 0.00107
I4 -0.00013 -0.00255 0.00020
I5 -0.00033 0.00026 0.00001
I6 0.00038 0.00012 0.00091
I7 -0.00146 0.00304 -0.00018
I8 -0.00052 -0.00260 -0.00101
I9 -0.00002 0.00049 0.00017
I10 -0.00022 -0.00021 0.00053
I11 0.00144 0.00059 0.00009
I12 -0.00009 0.00074 -0.00105
I13 0.00029 0.00008 0.00120
I14 -0.00027 0.00040 -0.00096
I15 0.00019 0.00049 0.00088
I16 0.00140 -0.00021 0.00066

Cl3 moved by -0.00004 -0.01500 -0.00001; energy -387958.810290
Au1 0.00014 -0.00255 0.00156
Au2 -0.00042 -0.00237 -0.00106
Au3 -0.00002 -0.00052 -0.00050
Au4 0.00008 -0.00010 0.00023
Au5 -0.00049 0.00013 0.00070
Au6 0.00056 -0.00009 0.00033
Au7 0.00003 -0.00033 -0.00058
Au8 -0.00029 -0.00028 0.00096
Au9 -0.00057 -0.00066 -0.00032
Au10 0.00764 -0.00580 0.01014
Au11 0.00017 -0.00017 -0.00051
Au12 0.00004 -0.00009 -0.00060
Au13 0.00807 -0.00610 -0.01232
Au14 -0.00140 -0.00048 0.00130
Au15 0.00054 0.00076 -0.00015
Au16 0.00004 0.00053 -0.00045
Au17 0.00119 -0.00052 0.00039
Au18 -0.00038 0.00016 -0.00020
Au19 -0.00023 0.00009 0.00079
Au20 0.00027 0.00045 0.00064
Cl1 -0.00026 -0.00083 -0.00138
Cl2 -0.00035 -0.00081 -0.00125
Cl3 -0.01561 0.02282 0.00332
Cl4 -0.00041 -0.00026 -0.00174
I1 0.00061 -0.00002 0.00092
I2 -0.00031 0.00006 -0.00019
I3 0.00121 -0.00301 -0.00007
I4 0.00090 0.00241 -0.00081
I5 0.00003 0.00005 -0.00089
I6 0.00035 0.00016 0.00105
I7 0.00122 -0.00310 0.00052
I8 -0.00021 0.00254 -0.00063
I9 -0.00021 -0.00061 -0.00071
I10 -0.00011 -0.00018 0.00058
I11 -0.00091 -0.00036 0.00035
I12 -0.00023 -0.00035 -0.00080
I13 0.00027 0.00006 0.00116
I14 -0.00026 -0.00003 -0.00096
I15 0.00027 0.00046 0.00081
I16 -0.00094 -0.00106 0.00038

Cl3 moved by 0.00393 0.00187 0.01435; energy -387958.809501
Au1 0.00021 -0.00337 0.00114
Au2 -0.00043 0.00324 0.00142
Au3 0.00028 -0.00031 -0.00082
Au4 0.00004 -0.00011 0.00018
Au5 -0.00029 -0.00050 0.00071
Au6 -0.00126 0.00039 0.00020
Au7 -0.00012 0.00003 -0.00091
Au8 -0.00034 -0.00025 0.00050
Au9 0.00286 0.00347 0.00207
Au10 0.05773 -0.01701 0.07067
Au11 0.00013 -0.00025 -0.00086
Au12 0.00020 -0.00038 -0.00087
Au13 -0.04364 0.01642 0.05432
Au14 -0.00201 -0.00174 0.00124
Au15 0.00053 0.00074 -0.00021
Au16 -0.00026 0.00032 -0.00083
Au17 0.00218 -0.00064 0.00053
Au18 -0.00028 0.00016 0.00022
Au19 -0.00011 0.00023 0.00034
Au20 0.00020 0.00019 -0.00030
Cl1 -0.00013 -0.00023 -0.00054
Cl2 -0.00030 -0.00077 -0.00148
Cl3 -0.01650 0.00026 -0.13211
Cl4 -0.00048 -0.00035 -0.00126
I1 0.00064 -0.00003 0.00200
I2 -0.00030 0.00014 0.00028
I3 0.00011 -0.00089 -0.00084
I4 -0.00296 0.00041 0.00116
I5 -0.00021 0.00024 0.00072
I6 0.00042 0.00003 0.00124
I7 -0.00050 0.00069 -0.00110
I8 0.00219 -0.00146 0.00118
I9 0.00002 0.00019 0.00068
I10 -0.00024 -0.00015 0.00092
I11 0.00206 0.00147 -0.00113
I12 -0.00039 -0.00026 -0.00022
I13 0.00023 0.00011 0.00151
I14 -0.00011 0.00026 -0.00075
I15 0.00036 0.00045 0.00135
I16 0.00048 -0.00075 -0.00035

Cl3 moved by -0.00393 -0.00187 -0.01435; energy -387958.809494
Au1 0.00027 0.00319 -0.00118
Au2 -0.00009 -0.00317 -0.00085
Au3 -0.00047 -0.00075 -0.00008
Au4 0.00008 -0.00014 0.00030
Au5 -0.00021 0.00018 0.00011
Au6 0.00099 0.00018 0.00054
Au7 0.00016 -0.00058 -0.00026
Au8 -0.00029 -0.00030 0.00144
Au9 -0.00199 -0.00331 -0.00118
Au10 -0.05355 0.01562 -0.06688
Au11 0.00021 -0.00007 0.00000
Au12 -0.00011 0.00029 -0.00028
Au13 0.04126 -0.01510 -0.05399
Au14 0.00133 0.00221 -0.00047
Au15 0.00054 0.00079 -0.00012
Au16 0.00024 0.00074 -0.00020
Au17 -0.00127 0.00029 0.00015
Au18 0.00005 -0.00048 -0.00009
Au19 -0.00034 -0.00013 0.00118
Au20 0.00029 0.00051 0.00134
Cl1 -0.00037 -0.00064 -0.00186
Cl2 -0.00042 -0.00081 -0.00100
Cl3 0.01513 0.00115 0.12846
Cl4 -0.00036 -0.00011 -0.00207
I1 0.00019 0.00031 -0.00103
I2 -0.00025 0.00002 -0.00049
I3 -0.00063 0.00084 0.00185
I4 0.00358 -0.00048 -0.00164
I5 -0.00009 0.00007 -0.00161
I6 0.00030 0.00025 0.00072
I7 0.00031 -0.00083 0.00145
I8 -0.00269 0.00128 -0.00255
I9 -0.00025 -0.00031 -0.00125
I10 -0.00009 -0.00024 0.00019
I11 -0.00155 -0.00124 0.00156
I12 0.00008 0.00065 -0.00162
I13 0.00033 0.00003 0.00085
I14 -0.00042 0.00011 -0.00118
I15 0.00011 0.00050 0.00034
I16 0.00000 -0.00054 0.00141

Cl4 moved by 0.01500 -0.00001 -0.00002; energy -387958.810291
Au1 0.00030 -0.00004 -0.00006
Au2 -0.00022 0.00001 0.00026
Au3 0.00225 -0.00074 0.00092
Au4 0.00228 -0.00047 -0.00133
Au5 -0.00037 -0.00012 0.00052
Au6 -0.00029 0.00027 0.00028
Au7 0.00078 -0.00146 -0.00157
Au8 0.00648 0.00879 0.01278
Au9 0.00046 0.00003 0.00054
Au10 0.00036 -0.00008 -0.00012
Au11 0.00054 0.00056 -0.00044
Au12 -0.00029 -0.00027 -0.00083
Au13 -0.00025 0.00041 -0.00060
Au14 -0.00032 0.00028 0.00039
Au15 0.00022 0.00042 0.00010
Au16 0.00032 0.00137 -0.00059
Au17 0.00046 -0.00015 0.00036
Au18 -0.00015 -0.00009 0.00003
Au19 0.00587 0.00750 -0.00944
Au20 0.00109 -0.00060 0.00129
Cl1 -0.00027 -0.00042 -0.00125
Cl2 0.00131 0.00028 -0.00093
Cl3 0.00020 0.00032 0.00115
Cl4 -0.02262 -0.01551 -0.00299
I1 0.00338 0.00137 0.00003
I2 0.00027 0.00003 0.00004
I3 -0.00017 0.00012 0.00099
I4 0.00046 -0.00003 -0.00029
I5 0.00022 -0.00100 -0.00027
I6 0.00104 0.00001 0.00071
I7 0.00039 -0.00016 -0.00027
I8 -0.00037 0.00002 -0.00082
I9 0.00033 -0.00125 -0.00040
I10 -0.00259 0.00007 0.00088
I11 0.00091 0.00002 0.00085
I12 -0.00019 0.00016 -0.00084
I13 0.00049 0.00002 0.00124
I14 -0.00017 0.00015 -0.00101
I15 -0.00236 0.00087 0.00026
I16 0.00019 -0.00069 0.00044

Cl4 moved by -0.01500 0.00001 0.00002; energy -387958.810303
Au1 0.00019 -0.00011 0.00003
Au2 -0.00029 0.00003 0.00030
Au3 -0.00247 -0.00032 -0.00187
Au4 -0.00213 0.00023 0.00178
Au5 -0.00013 -0.00021 0.00030
Au6 0.00000 0.00029 0.00045
Au7 -0.00076 0.00091 0.00039
Au8 -0.00690 -0.00917 -0.01074
Au9 0.00037 0.00008 0.00035
Au10 0.00033 -0.00006 -0.00021
Au11 -0.00020 -0.00087 -0.00045
Au12 0.00038 0.00017 -0.00032
Au13 -0.00021 0.00038 -0.00065
Au14 -0.00036 0.00019 0.00040
Au15 0.00085 0.00110 -0.00043
Au16 -0.00036 -0.00033 -0.00044
Au17 0.00044 -0.00018 0.00032
Au18 -0.00009 -0.00022 0.00009
Au19 -0.00654 -0.00763 0.01117
Au20 -0.00060 0.00131 -0.00028
Cl1 -0.00023 -0.00044 -0.00115
Cl2 -0.00199 -0.00183 -0.00156
Cl3 0.00012 0.00035 0.00130
Cl4 0.02183 0.01514 -0.00051
I1 -0.00261 -0.00116 0.00100
I2 -0.00082 0.00013 -0.00023
I3 -0.00034 -0.00018 0.00002
I4 0.00034 -0.00009 -0.00037
I5 -0.00054 0.00130 -0.00059
I6 -0.00032 0.00027 0.00126
I7 -0.00059 0.00003 0.00063
I8 -0.00039 -0.00009 -0.00087
I9 -0.00055 0.00115 -0.00013
I10 0.00228 -0.00050 0.00018
I11 -0.00038 0.00021 -0.00038
I12 -0.00013 0.00022 -0.00100
I13 0.00006 0.00012 0.00113
I14 -0.00036 0.00022 -0.00091
I15 0.00280 0.00013 0.00140
I16 0.00029 -0.00060 0.00059

Cl4 moved by 0.00004 0.01500 0.00001; energy -387958.809962
Au1 0.00038 0.00009 -0.00002
Au2 -0.00027 0.00004 0.00026
Au3 0.00108 -0.00110 0.00003
Au4 0.00112 -0.00081 -0.00036
Au5 -0.00025 -0.00021 0.00041
Au6 -0.00010 0.00021 0.00045
Au7 -0.00265 0.00094 0.00080
Au8 0.00823 0.02654 0.03249
Au9 0.00041 0.00007 0.00046
Au10 0.00038 -0.00006 -0.00008
Au11 0.00094 0.00105 0.00025
Au12 -0.00004 -0.00055 -0.00095
Au13 -0.00026 0.00043 -0.00058
Au14 -0.00035 0.00023 0.00049
Au15 0.00044 0.00028 0.00018
Au16 0.00081 0.00230 -0.00123
Au17 0.00048 -0.00019 0.00029
Au18 -0.00012 0.00003 0.00002
Au19 0.00836 0.02947 -0.03527
Au20 -0.00210 0.00125 -0.00066
Cl1 -0.00021 -0.00045 -0.00117
Cl2 0.00070 -0.00017 -0.00092
Cl3 0.00012 0.00036 0.00110
Cl4 -0.01584 -0.06660 0.00294
I1 0.00251 0.00086 -0.00007
I2 -0.00023 0.00011 -0.00024
I3 -0.00013 0.00044 0.00156
I4 0.00042 0.00004 -0.00048
I5 -0.00211 0.00361 -0.00126
I6 0.00044 0.00014 0.00107
I7 -0.00018 0.00022 0.00026
I8 -0.00036 0.00013 -0.00063
I9 -0.00206 0.00297 0.00050
I10 0.00010 -0.00172 0.00140
I11 0.00006 0.00046 -0.00007
I12 -0.00017 0.00016 -0.00100
I13 0.00004 0.00073 0.00122
I14 -0.00030 0.00014 -0.00095
I15 0.00042 -0.00081 -0.00072
I16 0.00029 -0.00067 0.00048

Cl4 moved by -0.00004 -0.01500 -0.00001; energy -387958.809969
Au1 0.00011 -0.00024 -0.00001
Au2 -0.00024 0.00000 0.00030
Au3 -0.00124 0.00005 -0.00092
Au4 -0.00102 0.00057 0.00086
Au5 -0.00025 -0.00012 0.00040
Au6 -0.00018 0.00036 0.00029
Au7 0.00270 -0.00148 -0.00198
Au8 -0.00926 -0.02783 -0.03234
Au9 0.00043 0.00004 0.00043
Au10 0.00031 -0.00009 -0.00025
Au11 -0.00061 -0.00139 -0.00113
Au12 0.00013 0.00045 -0.00020
Au13 -0.00021 0.00036 -0.00066
Au14 -0.00034 0.00024 0.00030
Au15 0.00062 0.00125 -0.00052
Au16 -0.00084 -0.00123 0.00020
Au17 0.00041 -0.00014 0.00039
Au18 -0.00011 -0.00034 0.00011
Au19 -0.00846 -0.02857 0.03485
Au20 0.00257 -0.00054 0.00168
Cl1 -0.00029 -0.00042 -0.00123
Cl2 -0.00141 -0.00141 -0.00159
Cl3 0.00019 0.00031 0.00135
Cl4 0.01505 0.06607 -0.00213
I1 -0.00167 -0.00059 0.00108
I2 -0.00032 0.00004 0.00005
I3 -0.00038 -0.00049 -0.00052
I4 0.00038 -0.00016 -0.00018
I5 0.00184 -0.00338 0.00039
I6 0.00028 0.00015 0.00090
I7 0.00000 -0.00036 0.00008
I8 -0.00040 -0.00021 -0.00107
I9 0.00179 -0.00301 -0.00103
I10 -0.00049 0.00126 -0.00050
I11 0.00045 -0.00023 0.00051
I12 -0.00015 0.00023 -0.00085
I13 0.00051 -0.00059 0.00114
I14 -0.00023 0.00023 -0.00097
I15 0.00010 0.00183 0.00220
I16 0.00019 -0.00062 0.00055

Cl4 moved by 0.00393 0.00187 0.01435; energy -387958.809511
Au1 0.00058 0.00012 -0.00039
Au2 -0.00020 0.00000 -0.00016
Au3 0.00393 -0.00071 0.00104
Au4 -0.00255 -0.00021 0.00117
Au5 -0.00008 -0.00031 -0.00033
Au6 -0.00051 0.00037 -0.00052
Au7 -0.00304 0.00185 0.00071
Au8 0.01905 0.05087 0.06463
Au9 0.00042 0.00005 0.00003
Au10 0.00021 -0.00002 -0.00048
Au11 0.00062 0.00146 -0.00037
Au12 -0.00034 -0.00023 -0.00040
Au13 -0.00003 0.00029 -0.00092
Au14 -0.00037 0.00025 0.00029
Au15 0.00066 0.00059 0.00019
Au16 -0.00017 -0.00062 -0.00059
Au17 0.00049 -0.00016 0.00025
Au18 -0.00032 0.00016 -0.00025
Au19 -0.01314 -0.04350 0.05440
Au20 0.00284 -0.00161 0.00176
Cl1 -0.00030 -0.00042 -0.00082
Cl2 -0.00011 -0.00076 -0.00238
Cl3 0.00010 0.00041 0.00161
Cl4 -0.00930 -0.00927 -0.12617
I1 0.00212 0.00085 -0.00093
I2 0.00035 -0.00013 0.00066
I3 -0.00018 0.00023 0.00211
I4 0.00048 -0.00020 0.00022
I5 -0.00092 0.00101 -0.00161
I6 -0.00012 0.00047 0.00190
I7 -0.00013 0.00012 0.00093
I8 -0.00033 0.00012 -0.00027
I9 0.00034 -0.00071 -0.00125
I10 0.00007 0.00205 0.00180
I11 0.00077 -0.00002 0.00148
I12 -0.00016 0.00017 -0.00062
I13 0.00031 0.00012 0.00141
I14 -0.00023 0.00019 -0.00056
I15 -0.00113 -0.00224 0.00217
I16 0.00032 -0.00064 0.00027

Cl4 moved by -0.00393 -0.00187 -0.01435; energy -387958.809533
Au1 -0.00009 -0.00027 0.00035
Au2 -0.00031 0.00004 0.00071
Au3 -0.00417 -0.00034 -0.00195
Au4 0.00267 -0.00003 -0.00066
Au5 -0.00042 -0.00002 0.00113
Au6 0.00022 0.00020 0.00123
Au7 0.00310 -0.00239 -0.00186
Au8 -0.02073 -0.05482 -0.06657
Au9 0.00041 0.00006 0.00084
Au10 0.00048 -0.00013 0.00014
Au11 -0.00029 -0.00180 -0.00051
Au12 0.00043 0.00013 -0.00075
Au13 -0.00042 0.00051 -0.00034
Au14 -0.00031 0.00022 0.00051
Au15 0.00041 0.00094 -0.00052
Au16 0.00013 0.00165 -0.00044
Au17 0.00040 -0.00018 0.00043
Au18 0.00008 -0.00047 0.00037
Au19 0.01342 0.04551 -0.05452
Au20 -0.00238 0.00234 -0.00074
Cl1 -0.00020 -0.00045 -0.00157
Cl2 -0.00060 -0.00081 -0.00013
Cl3 0.00022 0.00025 0.00085
Cl4 0.00883 0.01038 0.12873
I1 -0.00127 -0.00059 0.00196
I2 -0.00091 0.00030 -0.00085
I3 -0.00033 -0.00026 -0.00105
I4 0.00033 0.00007 -0.00087
I5 0.00061 -0.00069 0.00074
I6 0.00085 -0.00019 0.00007
I7 -0.00006 -0.00025 -0.00056
I8 -0.00043 -0.00019 -0.00142
I9 -0.00056 0.00060 0.00071
I10 -0.00047 -0.00271 -0.00099
I11 -0.00023 0.00025 -0.00099
I12 -0.00016 0.00021 -0.00121
I13 0.00024 0.00002 0.00096
I14 -0.00030 0.00018 -0.00135
I15 0.00166 0.00337 -0.00064
I16 0.00016 -0.00065 0.00076

I1 moved by 0.01500 -0.00001 -0.00002; energy -387958.810289
Au1 0.00026 -0.00007 -0.00003
Au2 -0.00026 0.00027 0.00026
Au3 0.00301 0.00644 -0.01156
Au4 0.00094 -0.00082 0.00126
Au5 -0.00026 -0.00018 0.00053
Au6 -0.00018 0.00030 0.00018
Au7 0.00239 -0.00056 0.00111
Au8 0.00178 -0.00094 -0.00099
Au9 0.00028 0.00013 0.00049
Au10 0.00042 -0.00015 0.00012
Au11 0.00079 -0.00129 -0.00157
Au12 0.00528 0.01102 0.01409
Au13 -0.00026 0.00039 -0.00026
Au14 -0.00039 0.00015 0.00030
Au15 0.00086 0.00155 -0.00020
Au16 -0.00043 0.00038 -0.00068
Au17 0.00046 -0.00006 0.00032
Au18 -0.00007 -0.00010 0.00006
Au19 -0.00059 -0.00015 0.00101
Au20 0.00049 0.00118 0.00049
Cl1 -0.00008 -0.00054 -0.00140
Cl2 0.00004 -0.00249 -0.00176
Cl3 0.00069 0.00014 0.00134
Cl4 0.00262 0.00189 -0.00097
I1 -0.02365 -0.01845 -0.00216
I2 -0.00201 0.00052 -0.00101
I3 -0.00032 -0.00002 0.00047
I4 0.00037 -0.00006 -0.00038
I5 0.00387 0.00223 -0.00109
I6 0.00124 0.00009 0.00171
I7 0.00023 0.00111 0.00175
I8 -0.00038 0.00000 -0.00079
I9 0.00057 -0.00244 0.00020
I10 0.00083 -0.00042 -0.00046
I11 0.00233 -0.00054 -0.00138
I12 -0.00018 0.00030 -0.00093
I13 -0.00131 0.00054 0.00213
I14 -0.00034 0.00017 -0.00088
I15 0.00045 0.00031 0.00087
I16 0.00052 0.00016 -0.00020

I1 moved by -0.01500 0.00001 0.00002; energy -387958.810276
Au1 0.00023 -0.00008 0.00000
Au2 -0.00025 -0.00022 0.00029
Au3 -0.00342 -0.00774 0.01090
Au4 -0.00082 0.00058 -0.00079
Au5 -0.00023 -0.00014 0.00028
Au6 -0.00010 0.00027 0.00056
Au7 -0.00239 0.00002 -0.00232
Au8 -0.00237 0.00038 0.00287
Au9 0.00056 -0.00002 0.00041
Au10 0.00027 0.00001 -0.00044
Au11 -0.00046 0.00096 0.00068
Au12 -0.00493 -0.01096 -0.01516
Au13 -0.00020 0.00040 -0.00098
Au14 -0.00030 0.00032 0.00049
Au15 0.00021 -0.00001 -0.00014
Au16 0.00040 0.00068 -0.00035
Au17 0.00044 -0.00028 0.00035
Au18 -0.00017 -0.00022 0.00006
Au19 0.00013 0.00026 0.00052
Au20 0.00000 -0.00050 0.00052
Cl1 -0.00042 -0.00033 -0.00099
Cl2 -0.00076 0.00094 -0.00073
Cl3 -0.00036 0.00051 0.00111
Cl4 -0.00337 -0.00228 -0.00233
I1 0.02456 0.01883 0.00285
I2 0.00145 -0.00034 0.00081
I3 -0.00019 -0.00004 0.00053
I4 0.00044 -0.00006 -0.00028
I5 -0.00428 -0.00198 0.00023
I6 -0.00052 0.00020 0.00024
I7 -0.00043 -0.00124 -0.00137
I8 -0.00038 -0.00008 -0.00090
I9 -0.00081 0.00230 -0.00072
I10 -0.00116 0.00003 0.00156
I11 -0.00187 0.00080 0.00186
I12 -0.00014 0.00009 -0.00091
I13 0.00188 -0.00042 0.00023
I14 -0.00020 0.00020 -0.00104
I15 0.00002 0.00064 0.00083
I16 -0.00004 -0.00146 0.00126

I1 moved by 0.00004 0.01500 0.00001; energy -387958.809918
Au1 0.00023 -0.00012 -0.00003
Au2 -0.00023 0.00035 0.00057
Au3 0.00727 0.02589 -0.04005
Au4 -0.00215 0.00027 -0.00120
Au5 -0.00011 0.00010 0.00071
Au6 -0.00015 0.00027 0.00040
Au7 0.00126 -0.00103 -0.00002
Au8 0.00071 -0.00117 0.00028
Au9 0.00042 -0.00008 0.00051
Au10 0.00034 -0.00009 -0.00023
Au11 -0.00252 0.00095 0.00125
Au12 0.01044 0.02819 0.03617
Au13 -0.00026 0.00037 -0.00071
Au14 -0.00029 0.00036 0.00027
Au15 0.00113 0.00201 0.00040
Au16 -0.00015 0.00024 -0.00079
Au17 0.00046 -0.00008 0.00017
Au18 -0.00013 -0.00019 0.00019
Au19 -0.00021 -0.00027 0.00094
Au20 0.00115 0.00223 -0.00006
Cl1 -0.00022 -0.00049 -0.00111
Cl2 -0.00144 0.00195 -0.00062
Cl3 -0.00006 0.00048 0.00108
Cl4 0.00086 0.00049 -0.00136
I1 -0.01829 -0.07278 0.00200
I2 0.00017 -0.00022 -0.00324
I3 -0.00027 -0.00011 0.00042
I4 0.00048 -0.00001 -0.00032
I5 0.00204 0.00083 -0.00088
I6 0.00015 0.00029 0.00055
I7 0.00119 0.00312 0.00412
I8 -0.00037 0.00002 -0.00092
I9 -0.00243 0.00492 -0.00101
I10 -0.00020 -0.00009 0.00075
I11 -0.00034 0.00042 0.00063
I12 -0.00017 0.00030 -0.00080
I13 0.00081 -0.00020 0.00395
I14 -0.00029 0.00015 -0.00111
I15 0.00009 0.00093 0.00086
I16 0.00107 0.00181 -0.00179

I1 moved by -0.00004 -0.01500 -0.00001; energy -387958.809913
Au1 0.00025 -0.00003 0.00000
Au2 -0.00029 -0.00030 -0.00001
Au3 -0.00720 -0.02661 0.03754
Au4 0.00225 -0.00052 0.00167
Au5 -0.00038 -0.00041 0.00011
Au6 -0.00013 0.00030 0.00033
Au7 -0.00121 0.00050 -0.00114
Au8 -0.00134 0.00062 0.00167
Au9 0.00041 0.00019 0.00038
Au10 0.00035 -0.00006 -0.00010
Au11 0.00288 -0.00127 -0.00214
Au12 -0.01076 -0.02878 -0.03902
Au13 -0.00020 0.00043 -0.00054
Au14 -0.00040 0.00010 0.00053
Au15 -0.00007 -0.00049 -0.00074
Au16 0.00011 0.00082 -0.00024
Au17 0.00043 -0.00026 0.00051
Au18 -0.00010 -0.00012 -0.00007
Au19 -0.00025 0.00038 0.00058
Au20 -0.00066 -0.00153 0.00108
Cl1 -0.00027 -0.00038 -0.00128
Cl2 0.00069 -0.00345 -0.00188
Cl3 0.00037 0.00018 0.00135
Cl4 -0.00169 -0.00096 -0.00198
I1 0.01926 0.07327 0.00240
I2 -0.00069 0.00044 0.00291
I3 -0.00025 0.00005 0.00057
I4 0.00033 -0.00011 -0.00034
I5 -0.00236 -0.00052 0.00001
I6 0.00058 -0.00002 0.00141
I7 -0.00134 -0.00319 -0.00364
I8 -0.00039 -0.00009 -0.00077
I9 0.00226 -0.00515 0.00047
I10 -0.00013 -0.00030 0.00036
I11 0.00086 -0.00019 -0.00020
I12 -0.00014 0.00008 -0.00104
I13 -0.00029 0.00028 -0.00173
I14 -0.00024 0.00022 -0.00081
I15 0.00038 0.00002 0.00084
I16 -0.00062 -0.00317 0.00293

I1 moved by 0.00393 0.00187 0.01435; energy -387958.809399
Au1 0.00024 -0.00010 -0.00014
Au2 -0.00049 0.00083 0.00025
Au3 -0.01313 -0.04455 0.05625
Au4 0.00282 -0.00200 0.00164
Au5 0.00021 0.00019 0.00033
Au6 0.00004 0.00023 -0.00001
Au7 0.00407 -0.00045 0.00093
Au8 -0.00317 -0.00043 0.00191
Au9 0.00029 0.00001 -0.00038
Au10 0.00023 -0.00006 -0.00053
Au11 -0.00281 0.00194 0.00085
Au12 0.02063 0.05348 0.06555
Au13 -0.00028 0.00039 -0.00086
Au14 -0.00069 -0.00004 0.00016
Au15 0.00108 0.00246 -0.00008
Au16 -0.00036 0.00035 -0.00044
Au17 0.00062 -0.00053 0.00018
Au18 -0.00008 -0.00017 -0.00002
Au19 -0.00015 0.00000 0.00103
Au20 -0.00018 -0.00148 0.00067
Cl1 -0.00022 -0.00055 -0.00068
Cl2 -0.00026 -0.00157 -0.00226
Cl3 0.00133 -0.00010 0.00255
Cl4 0.00006 -0.00014 -0.00270
I1 -0.01061 -0.01335 -0.14329
I2 -0.00146 -0.00256 0.00329
I3 -0.00028 0.00003 0.00024
I4 0.00034 -0.00003 -0.00012
I5 0.00179 0.00113 -0.00165
I6 0.00128 -0.00004 0.00221
I7 0.00129 0.00358 0.00533
I8 -0.00038 -0.00013 -0.00043
I9 -0.00074 0.00090 -0.00140
I10 -0.00072 0.00019 0.00167
I11 -0.00090 0.00053 0.00204
I12 -0.00004 0.00048 -0.00042
I13 0.00100 0.00304 0.00529
I14 -0.00036 0.00011 -0.00067
I15 0.00028 0.00048 0.00106
I16 -0.00028 -0.00207 0.00266

I1 moved by -0.00393 -0.00187 -0.01435; energy -387958.809348
Au1 0.00024 -0.00005 0.00011
Au2 -0.00003 -0.00076 0.00031
Au3 0.01373 0.04553 -0.05935
Au4 -0.00273 0.00179 -0.00116
Au5 -0.00069 -0.00050 0.00048
Au6 -0.00031 0.00034 0.00074
Au7 -0.00410 -0.00009 -0.00212
Au8 0.00257 -0.00011 0.00005
Au9 0.00054 0.00010 0.00125
Au10 0.00046 -0.00008 0.00019
Au11 0.00317 -0.00227 -0.00171
Au12 -0.02164 -0.05694 -0.07073
Au13 -0.00019 0.00041 -0.00039
Au14 0.00000 0.00050 0.00063
Au15 -0.00002 -0.00095 -0.00026
Au16 0.00033 0.00071 -0.00059
Au17 0.00028 0.00018 0.00049
Au18 -0.00015 -0.00015 0.00015
Au19 -0.00030 0.00011 0.00049
Au20 0.00067 0.00218 0.00035
Cl1 -0.00027 -0.00032 -0.00170
Cl2 -0.00045 0.00000 -0.00024
Cl3 -0.00096 0.00075 -0.00005
Cl4 -0.00090 -0.00032 -0.00064
I1 0.01181 0.01491 0.15068
I2 0.00096 0.00285 -0.00363
I3 -0.00023 -0.00009 0.00075
I4 0.00047 -0.00009 -0.00054
I5 -0.00211 -0.00082 0.00080
I6 -0.00057 0.00033 -0.00026
I7 -0.00144 -0.00357 -0.00481
I8 -0.00038 0.00005 -0.00126
I9 0.00050 -0.00100 0.00087
I10 0.00039 -0.00058 -0.00057
I11 0.00140 -0.00029 -0.00157
I12 -0.00027 -0.00009 -0.00141
I13 -0.00050 -0.00312 -0.00320
I14 -0.00018 0.00026 -0.00124
I15 0.00019 0.00048 0.00064
I16 0.00073 0.00074 -0.00157

I2 moved by 0.01500 -0.00001 -0.00002; energy -387958.810241
Au1 0.00035 -0.00013 0.00036
Au2 -0.00026 0.00011 0.00029
Au3 0.00269 0.00669 -0.01135
Au4 0.00282 -0.00035 -0.00175
Au5 -0.00050 -0.00015 0.00023
Au6 -0.00012 0.00033 0.00039
Au7 -0.00033 -0.00040 -0.00032
Au8 0.00063 -0.00153 0.00215
Au9 0.00033 0.00001 0.00052
Au10 0.00035 -0.00014 -0.00023
Au11 0.00044 0.00045 -0.00042
Au12 0.00032 0.00057 -0.00060
Au13 -0.00019 0.00046 -0.00065
Au14 -0.00054 0.00030 0.00053
Au15 0.00134 -0.00040 -0.00123
Au16 -0.00038 0.00039 -0.00076
Au17 0.00043 -0.00006 0.00033
Au18 -0.00002 -0.00020 -0.00030
Au19 0.00239 -0.00013 0.00261
Au20 0.00321 0.00846 0.01245
Cl1 0.00006 -0.00034 -0.00109
Cl2 0.00016 -0.00078 -0.00179
Cl3 0.00012 0.00036 0.00120
Cl4 0.00012 -0.00019 -0.00115
I1 -0.00130 0.00056 -0.00033
I2 -0.02943 -0.01351 -0.00083
I3 -0.00034 -0.00003 0.00046
I4 0.00029 -0.00008 -0.00031
I5 0.00005 0.00004 -0.00042
I6 0.00644 0.00335 0.00168
I7 0.00010 -0.00016 -0.00004
I8 -0.00016 0.00048 -0.00142
I9 -0.00167 0.00055 0.00078
I10 0.00088 -0.00332 0.00011
I11 0.00023 0.00011 0.00025
I12 0.00222 -0.00071 0.00128
I13 0.00117 -0.00260 0.00159
I14 0.00224 -0.00062 -0.00324
I15 0.00546 0.00323 0.00025
I16 0.00040 -0.00064 0.00078

I2 moved by -0.01500 0.00001 0.00002; energy -387958.810249
Au1 0.00014 -0.00002 -0.00040
Au2 -0.00025 -0.00007 0.00028
Au3 -0.00266 -0.00752 0.01024
Au4 -0.00274 0.00010 0.00228
Au5 0.00000 -0.00017 0.00057
Au6 -0.00016 0.00023 0.00034
Au7 0.00036 -0.00014 -0.00086
Au8 -0.00125 0.00097 -0.00020
Au9 0.00050 0.00010 0.00037
Au10 0.00035 0.00000 -0.00009
Au11 -0.00011 -0.00079 -0.00045
Au12 -0.00022 -0.00066 -0.00054
Au13 -0.00027 0.00033 -0.00060
Au14 -0.00014 0.00017 0.00026
Au15 -0.00027 0.00193 0.00091
Au16 0.00035 0.00067 -0.00027
Au17 0.00046 -0.00027 0.00035
Au18 -0.00022 -0.00012 0.00042
Au19 -0.00281 0.00024 -0.00104
Au20 -0.00295 -0.00797 -0.01162
Cl1 -0.00056 -0.00053 -0.00133
Cl2 -0.00088 -0.00079 -0.00069
Cl3 0.00019 0.00030 0.00124
Cl4 -0.00096 -0.00028 -0.00216
I1 0.00215 -0.00032 0.00137
I2 0.02892 0.01369 0.00106
I3 -0.00017 -0.00003 0.00054
I4 0.00052 -0.00004 -0.00035
I5 -0.00035 0.00027 -0.00045
I6 -0.00588 -0.00318 0.00028
I7 -0.00029 0.00003 0.00038
I8 -0.00060 -0.00055 -0.00030
I9 0.00143 -0.00063 -0.00130
I10 -0.00122 0.00289 0.00101
I11 0.00028 0.00012 0.00019
I12 -0.00258 0.00111 -0.00317
I13 -0.00061 0.00277 0.00077
I14 -0.00273 0.00097 0.00126
I15 -0.00485 -0.00218 0.00144
I16 0.00008 -0.00065 0.00025

I2 moved by 0.00004 0.01500 0.00001; energy -387958.809971
Au1 0.00017 -0.00008 -0.00013
Au2 -0.00014 0.00002 0.00046
Au3 0.00686 0.02217 -0.03389
Au4 0.00126 -0.00087 -0.00037
Au5 -0.00019 -0.00026 0.00043
Au6 -0.00016 0.00026 0.00044
Au7 -0.00005 -0.00062 -0.00031
Au8 -0.00291 0.00074 -0.00054
Au9 0.00035 0.00011 0.00066
Au10 0.00041 0.00009 -0.00030
Au11 0.00082 0.00114 0.00020
Au12 0.00071 0.00118 -0.00124
Au13 -0.00022 0.00038 -0.00065
Au14 -0.00029 0.00010 0.00032
Au15 -0.00203 0.00181 0.00133
Au16 -0.00008 0.00018 -0.00077
Au17 0.00049 -0.00010 0.00018
Au18 -0.00015 -0.00018 0.00010
Au19 0.00100 -0.00062 0.00137
Au20 0.00860 0.02513 0.03720
Cl1 -0.00012 0.00012 -0.00101
Cl2 -0.00040 -0.00075 -0.00103
Cl3 0.00012 0.00035 0.00129
Cl4 -0.00047 -0.00019 -0.00188
I1 0.00083 -0.00023 -0.00232
I2 -0.01405 -0.06573 -0.00235
I3 -0.00016 -0.00001 0.00061
I4 0.00043 -0.00017 -0.00034
I5 -0.00027 0.00061 -0.00045
I6 0.00377 0.00132 0.00144
I7 -0.00019 -0.00011 0.00022
I8 0.00010 0.00159 -0.00253
I9 0.00046 0.00001 0.00296
I10 -0.00336 0.00547 0.00136
I11 0.00026 0.00012 0.00013
I12 -0.00101 0.00045 -0.00169
I13 -0.00257 0.00515 0.00049
I14 -0.00113 0.00041 -0.00019
I15 0.00311 0.00150 0.00039
I16 0.00021 -0.00047 0.00040

I2 moved by -0.00004 -0.01500 -0.00001; energy -387958.809969
Au1 0.00031 -0.00007 0.00010
Au2 -0.00037 0.00002 0.00011
Au3 -0.00726 -0.02349 0.03438
Au4 -0.00112 0.00064 0.00084
Au5 -0.00031 -0.00006 0.00039
Au6 -0.00013 0.00030 0.00029
Au7 0.00008 0.00008 -0.00086
Au8 0.00231 -0.00129 0.00248
Au9 0.00048 -0.00001 0.00023
Au10 0.00029 -0.00022 -0.00003
Au11 -0.00048 -0.00145 -0.00108
Au12 -0.00061 -0.00128 0.00009
Au13 -0.00024 0.00042 -0.00059
Au14 -0.00040 0.00037 0.00047
Au15 0.00307 -0.00029 -0.00165
Au16 0.00005 0.00089 -0.00026
Au17 0.00040 -0.00022 0.00050
Au18 -0.00009 -0.00014 0.00003
Au19 -0.00148 0.00072 0.00013
Au20 -0.00783 -0.02408 -0.03465
Cl1 -0.00038 -0.00101 -0.00142
Cl2 -0.00032 -0.00083 -0.00146
Cl3 0.00019 0.00031 0.00115
Cl4 -0.00037 -0.00027 -0.00145
I1 -0.00001 0.00044 0.00348
I2 0.01343 0.06580 -0.00100
I3 -0.00035 -0.00005 0.00039
I4 0.00037 0.00005 -0.00032
I5 -0.00003 -0.00029 -0.00041
I6 -0.00307 -0.00103 0.00054
I7 -0.00001 -0.00002 0.00012
I8 -0.00085 -0.00162 0.00076
I9 -0.00065 -0.00006 -0.00335
I10 0.00312 -0.00601 -0.00023
I11 0.00025 0.00011 0.00031
I12 0.00071 -0.00007 -0.00013
I13 0.00306 -0.00488 0.00188
I14 0.00059 -0.00003 -0.00172
I15 -0.00262 -0.00055 0.00132
I16 0.00027 -0.00082 0.00064

I2 moved by 0.00393 0.00187 0.01435; energy -387958.809395
Au1 0.00006 -0.00004 -0.00015
Au2 -0.00041 0.00022 0.00020
Au3 -0.01405 -0.04384 0.05541
Au4 -0.00270 -0.00039 0.00093
Au5 -0.00016 -0.00022 -0.00067
Au6 -0.00013 0.00027 0.00030
Au7 0.00032 -0.00020 -0.00030
Au8 0.00252 -0.00264 0.00244
Au9 0.00054 0.00013 0.00032
Au10 0.00001 -0.00028 -0.00034
Au11 0.00065 0.00187 -0.00020
Au12 -0.00018 -0.00145 -0.00056
Au13 -0.00015 0.00042 -0.00074
Au14 -0.00045 0.00036 -0.00066
Au15 -0.00228 0.00265 0.00102
Au16 -0.00046 0.00030 -0.00047
Au17 0.00060 -0.00048 0.00017
Au18 0.00009 -0.00027 -0.00025
Au19 0.00397 0.00006 0.00248
Au20 0.01901 0.05582 0.07166
Cl1 0.00008 0.00016 -0.00014
Cl2 -0.00037 -0.00062 -0.00059
Cl3 0.00020 0.00043 0.00158
Cl4 -0.00015 -0.00035 -0.00081
I1 -0.00087 -0.00281 0.00409
I2 -0.01077 -0.01304 -0.14520
I3 -0.00031 -0.00004 0.00080
I4 0.00033 -0.00007 -0.00067
I5 -0.00008 0.00018 -0.00023
I6 0.00135 0.00056 -0.00046
I7 -0.00028 -0.00005 0.00076
I8 -0.00058 -0.00093 0.00082
I9 0.00071 0.00365 0.00494
I10 0.00042 -0.00140 -0.00098
I11 0.00027 0.00005 0.00043
I12 0.00301 -0.00108 0.00274
I13 -0.00054 0.00115 -0.00011
I14 -0.00249 0.00089 0.00179
I15 0.00292 0.00191 -0.00080
I16 0.00036 -0.00087 0.00145

I2 moved by -0.00393 -0.00187 -0.01435; energy -387958.809432
Au1 0.00043 -0.00011 0.00012
Au2 -0.00009 -0.00019 0.00037
Au3 0.01311 0.04087 -0.05427
Au4 0.00281 0.00015 -0.00047
Au5 -0.00033 -0.00011 0.00151
Au6 -0.00015 0.00030 0.00043
Au7 -0.00030 -0.00033 -0.00088
Au8 -0.00310 0.00206 -0.00051
Au9 0.00028 -0.00003 0.00058
Au10 0.00069 0.00015 0.00001
Au11 -0.00030 -0.00217 -0.00067
Au12 0.00027 0.00135 -0.00058
Au13 -0.00031 0.00037 -0.00051
Au14 -0.00024 0.00010 0.00149
Au15 0.00331 -0.00111 -0.00136
Au16 0.00042 0.00076 -0.00056
Au17 0.00029 0.00016 0.00051
Au18 -0.00034 -0.00004 0.00038
Au19 -0.00435 0.00004 -0.00094
Au20 -0.01760 -0.05182 -0.06642
Cl1 -0.00059 -0.00107 -0.00233
Cl2 -0.00035 -0.00095 -0.00190
Cl3 0.00011 0.00024 0.00085
Cl4 -0.00068 -0.00011 -0.00250
I1 0.00167 0.00294 -0.00290
I2 0.01004 0.01171 0.13851
I3 -0.00020 -0.00002 0.00020
I4 0.00047 -0.00005 0.00002
I5 -0.00022 0.00013 -0.00064
I6 -0.00062 -0.00028 0.00245
I7 0.00008 -0.00009 -0.00043
I8 -0.00016 0.00088 -0.00256
I9 -0.00089 -0.00355 -0.00518
I10 -0.00077 0.00102 0.00209
I11 0.00024 0.00018 0.00001
I12 -0.00343 0.00152 -0.00470
I13 0.00111 -0.00103 0.00248
I14 0.00200 -0.00054 -0.00376
I15 -0.00245 -0.00094 0.00247
I16 0.00012 -0.00041 -0.00043

I3 moved by 0.01500 -0.00001 -0.00002; energy -387958.809940
Au1 0.02588 -0.00796 -0.03632
Au2 0.00066 0.00241 -0.00110
Au3 -0.00009 -0.00055 -0.00038
Au4 0.00005 -0.00024 0.00008
Au5 0.00108 -0.00089 0.00102
Au6 -0.00051 0.00029 0.00011
Au7 -0.00016 -0.00028 -0.00057
Au8 -0.00030 -0.00023 0.00104
Au9 -0.00034 -0.00105 0.00096
Au10 -0.00045 -0.00112 -0.00093
Au11 0.00029 -0.00022 -0.00028
Au12 -0.00001 -0.00004 -0.00060
Au13 -0.00059 0.00045 -0.00039
Au14 0.00120 -0.00042 -0.00016
Au15 0.00059 0.00086 -0.00031
Au16 -0.00004 0.00055 -0.00059
Au17 0.00138 0.00241 0.00196
Au18 0.02476 -0.00910 0.03684
Au19 -0.00024 0.00005 0.00086
Au20 0.00052 0.00026 0.00072
Cl1 -0.00012 -0.00041 -0.00142
Cl2 0.00038 -0.00099 -0.00164
Cl3 0.00100 -0.00111 0.00158
Cl4 -0.00033 -0.00011 -0.00162
I1 0.00035 0.00012 0.00051
I2 -0.00036 0.00018 -0.00015
I3 -0.06957 0.01499 -0.00114
I4 0.00085 0.00009 -0.00029
I5 0.00012 0.00120 -0.00126
I6 0.00050 0.00017 0.00093
I7 0.00455 0.00275 0.00076
I8 -0.00028 0.00001 -0.00069
I9 0.00267 -0.00092 0.00264
I10 -0.00019 -0.00023 0.00063
I11 0.00122 -0.00308 -0.00014
I12 -0.00018 -0.00021 -0.00415
I13 0.00028 0.00006 0.00121
I14 -0.00055 -0.00033 0.00188
I15 0.00037 0.00041 0.00070
I16 0.00562 0.00220 -0.00032

I3 moved by -0.01500 0.00001 0.00002; energy -387958.809947
Au1 -0.02578 0.00807 0.03790
Au2 -0.00117 -0.00239 0.00168
Au3 -0.00009 -0.00051 -0.00053
Au4 0.00007 0.00000 0.00040
Au5 -0.00158 0.00056 -0.00020
Au6 0.00023 0.00028 0.00062
Au7 0.00019 -0.00026 -0.00061
Au8 -0.00032 -0.00032 0.00089
Au9 0.00117 0.00118 -0.00009
Au10 0.00115 0.00096 0.00058
Au11 0.00004 -0.00010 -0.00060
Au12 0.00010 -0.00006 -0.00055
Au13 0.00013 0.00035 -0.00086
Au14 -0.00188 0.00090 0.00096
Au15 0.00048 0.00066 -0.00003
Au16 0.00001 0.00051 -0.00044
Au17 -0.00048 -0.00273 -0.00126
Au18 -0.02470 0.00849 -0.03523
Au19 -0.00022 0.00005 0.00066
Au20 -0.00005 0.00046 0.00030
Cl1 -0.00037 -0.00046 -0.00098
Cl2 -0.00107 -0.00060 -0.00089
Cl3 -0.00067 0.00178 0.00088
Cl4 -0.00050 -0.00035 -0.00170
I1 0.00049 0.00014 0.00052
I2 -0.00019 -0.00002 -0.00006
I3 0.06920 -0.01500 -0.00111
I4 -0.00005 -0.00021 -0.00037
I5 -0.00044 -0.00090 0.00041
I6 0.00022 0.00011 0.00103
I7 -0.00487 -0.00296 -0.00041
I8 -0.00049 -0.00009 -0.00100
I9 -0.00297 0.00084 -0.00328
I10 -0.00013 -0.00015 0.00048
I11 -0.00072 0.00329 0.00059
I12 -0.00019 0.00062 0.00245
I13 0.00027 0.00008 0.00115
I14 0.00007 0.00066 -0.00367
I15 0.00009 0.00054 0.00100
I16 -0.00500 -0.00342 0.00136

I3 moved by 0.00004 0.01500 0.00001; energy -387958.810265
Au1 -0.00705 0.00293 0.01085
Au2 0.00077 0.00094 -0.00068
Au3 -0.00012 -0.00051 -0.00050
Au4 -0.00001 -0.00010 0.00022
Au5 -0.00091 0.00015 0.00048
Au6 -0.00006 -0.00006 0.00066
Au7 -0.00002 -0.00054 -0.00073
Au8 -0.00028 -0.00021 0.00116
Au9 0.00077 0.00258 -0.00134
Au10 0.00096 0.00202 0.00173
Au11 0.00000 -0.00018 -0.00046
Au12 -0.00001 -0.00004 -0.00056
Au13 -0.00001 0.00005 -0.00086
Au14 -0.00111 0.00049 0.00049
Au15 0.00058 0.00068 -0.00006
Au16 0.00001 0.00051 -0.00086
Au17 0.00157 0.00060 0.00156
Au18 -0.00926 0.00395 -0.01287
Au19 -0.00019 0.00009 0.00107
Au20 0.00030 0.00035 0.00041
Cl1 -0.00030 0.00006 -0.00165
Cl2 -0.00048 -0.00047 -0.00113
Cl3 -0.00196 0.00332 0.00050
Cl4 -0.00027 0.00023 -0.00151
I1 0.00043 0.00005 0.00058
I2 -0.00027 0.00010 -0.00011
I3 0.01447 -0.02645 0.00596
I4 0.00056 0.00014 -0.00039
I5 0.00090 0.00346 -0.00318
I6 0.00038 0.00034 0.00074
I7 0.00262 0.00092 0.00047
I8 -0.00020 0.00083 0.00000
I9 -0.00112 0.00017 -0.00136
I10 -0.00011 -0.00018 0.00070
I11 -0.00260 0.00604 0.00075
I12 -0.00058 -0.00158 -0.00003
I13 0.00028 0.00004 0.00115
I14 -0.00084 -0.00144 -0.00206
I15 0.00017 0.00045 0.00086
I16 0.00299 0.00027 0.00001

I3 moved by -0.00004 -0.01500 -0.00001; energy -387958.810266
Au1 0.00778 -0.00332 -0.01112
Au2 -0.00129 -0.00090 0.00126
Au3 -0.00005 -0.00055 -0.00041
Au4 0.00013 -0.00014 0.00027
Au5 0.00039 -0.00048 0.00034
Au6 -0.00022 0.00063 0.00006
Au7 0.00005 0.00000 -0.00045
Au8 -0.00033 -0.00034 0.00076
Au9 0.00006 -0.00251 0.00227
Au10 -0.00026 -0.00213 -0.00202
Au11 0.00033 -0.00015 -0.00041
Au12 0.00011 -0.00006 -0.00059
Au13 -0.00045 0.00074 -0.00039
Au14 0.00045 -0.00003 0.00031
Au15 0.00048 0.00084 -0.00027
Au16 -0.00004 0.00055 -0.00018
Au17 -0.00067 -0.00094 -0.00087
Au18 0.00883 -0.00403 0.01286
Au19 -0.00027 0.00002 0.00044
Au20 0.00019 0.00036 0.00062
Cl1 -0.00020 -0.00093 -0.00074
Cl2 -0.00023 -0.00111 -0.00138
Cl3 0.00221 -0.00257 0.00193
Cl4 -0.00057 -0.00070 -0.00182
I1 0.00042 0.00021 0.00044
I2 -0.00028 0.00006 -0.00009
I3 -0.01510 0.02644 -0.00456
I4 0.00024 -0.00026 -0.00027
I5 -0.00118 -0.00308 0.00224
I6 0.00034 -0.00006 0.00122
I7 -0.00285 -0.00104 -0.00013
I8 -0.00056 -0.00091 -0.00168
I9 0.00088 -0.00028 0.00080
I10 -0.00022 -0.00021 0.00041
I11 0.00321 -0.00596 -0.00031
I12 0.00024 0.00195 -0.00180
I13 0.00027 0.00010 0.00121
I14 0.00033 0.00182 0.00015
I15 0.00030 0.00051 0.00084
I16 -0.00248 -0.00157 0.00102

I3 moved by 0.00393 0.00187 0.01435; energy -387958.809398
Au1 -0.04442 0.01378 0.05500
Au2 -0.00175 -0.00189 0.00100
Au3 -0.00008 -0.00049 -0.00048
Au4 -0.00011 -0.00035 0.00003
Au5 0.00168 -0.00066 0.00069
Au6 -0.00032 0.00057 0.00058
Au7 0.00014 -0.00024 -0.00173
Au8 -0.00043 -0.00032 0.00052
Au9 0.00022 -0.00344 0.00153
Au10 0.00028 0.00313 0.00132
Au11 0.00055 -0.00002 -0.00052
Au12 0.00007 -0.00005 -0.00064
Au13 -0.00023 0.00014 -0.00046
Au14 -0.00191 0.00051 0.00043
Au15 0.00047 0.00096 -0.00042
Au16 0.00001 0.00074 -0.00087
Au17 0.00300 0.00346 0.00236
Au18 0.05491 -0.02018 0.07292
Au19 -0.00027 0.00002 0.00045
Au20 0.00067 -0.00008 0.00039
Cl1 -0.00032 -0.00044 -0.00071
Cl2 -0.00085 -0.00051 -0.00014
Cl3 -0.00048 0.00087 -0.00003
Cl4 0.00008 0.00082 -0.00034
I1 0.00037 0.00005 0.00029
I2 -0.00034 0.00021 0.00018
I3 -0.01735 0.00612 -0.14601
I4 0.00053 -0.00001 -0.00014
I5 -0.00102 -0.00223 0.00238
I6 0.00044 -0.00008 0.00176
I7 0.00042 0.00013 -0.00086
I8 0.00004 0.00074 0.00045
I9 0.00286 -0.00092 0.00360
I10 -0.00018 -0.00019 0.00085
I11 0.00057 -0.00085 -0.00139
I12 -0.00343 0.00078 0.00262
I13 0.00034 -0.00001 0.00139
I14 0.00276 -0.00128 0.00382
I15 0.00015 0.00045 0.00125
I16 0.00294 0.00077 -0.00108

I3 moved by -0.00393 -0.00187 -0.01435; energy -387958.809418
Au1 0.04292 -0.01348 -0.05312
Au2 0.00123 0.00192 -0.00046
Au3 -0.00010 -0.00056 -0.00043
Au4 0.00024 0.00011 0.00046
Au5 -0.00216 0.00032 0.00013
Au6 0.00003 0.00000 0.00015
Au7 -0.00011 -0.00029 0.00058
Au8 -0.00019 -0.00023 0.00143
Au9 0.00060 0.00352 -0.00065
Au10 0.00040 -0.00324 -0.00165
Au11 -0.00023 -0.00031 -0.00035
Au12 0.00003 -0.00005 -0.00050
Au13 -0.00024 0.00066 -0.00079
Au14 0.00123 -0.00004 0.00037
Au15 0.00060 0.00056 0.00009
Au16 -0.00004 0.00032 -0.00015
Au17 -0.00207 -0.00374 -0.00166
Au18 -0.05200 0.01851 -0.06853
Au19 -0.00019 0.00009 0.00107
Au20 -0.00019 0.00080 0.00063
Cl1 -0.00017 -0.00042 -0.00170
Cl2 0.00015 -0.00107 -0.00240
Cl3 0.00079 -0.00021 0.00247
Cl4 -0.00094 -0.00134 -0.00304
I1 0.00047 0.00022 0.00074
I2 -0.00021 -0.00006 -0.00039
I3 0.01566 -0.00534 0.14062
I4 0.00027 -0.00011 -0.00052
I5 0.00073 0.00258 -0.00329
I6 0.00029 0.00036 0.00020
I7 -0.00060 -0.00025 0.00123
I8 -0.00080 -0.00080 -0.00212
I9 -0.00321 0.00085 -0.00428
I10 -0.00014 -0.00020 0.00026
I11 -0.00007 0.00111 0.00184
I12 0.00299 -0.00036 -0.00431
I13 0.00021 0.00015 0.00096
I14 -0.00308 0.00156 -0.00545
I15 0.00032 0.00050 0.00045
I16 -0.00244 -0.00206 0.00209

I4 moved by 0.01500 -0.00001 -0.00002; energy -387958.809911
Au1 -0.00006 -0.00015 0.00015
Au2 0.00044 0.00289 -0.00138
Au3 -0.00009 -0.00053 -0.00039
Au4 -0.00006 -0.00015 0.00031
Au5 -0.00105 -0.00171 0.00105
Au6 0.02747 -0.00814 0.03545
Au7 0.00000 -0.00023 -0.00052
Au8 -0.00028 -0.00032 0.00082
Au9 0.00176 -0.00051 0.00099
Au10 0.00215 -0.00107 -0.00059
Au11 0.00025 -0.00016 -0.00056
Au12 0.00023 -0.00013 -0.00042
Au13 0.03117 -0.00992 -0.04422
Au14 -0.00116 -0.00100 -0.00012
Au15 0.00073 0.00075 -0.00002
Au16 -0.00003 0.00056 -0.00058
Au17 0.00147 0.00263 0.00187
Au18 -0.00038 -0.00001 -0.00025
Au19 -0.00029 0.00003 0.00074
Au20 0.00021 0.00035 0.00050
Cl1 0.00320 0.00075 -0.00030
Cl2 -0.00039 -0.00079 -0.00117
Cl3 -0.00128 -0.00020 -0.00182
Cl4 -0.00036 -0.00021 -0.00160
I1 0.00039 0.00021 0.00045
I2 -0.00039 0.00011 -0.00014
I3 0.00019 0.00013 0.00049
I4 -0.07407 0.01922 0.00790
I5 -0.00007 0.00014 -0.00043
I6 0.00061 0.00066 0.00139
I7 -0.00015 0.00035 -0.00052
I8 0.00460 0.00243 -0.00180
I9 -0.00012 -0.00004 -0.00022
I10 0.00120 -0.00063 -0.00066
I11 0.00017 -0.00042 0.00322
I12 0.00062 -0.00205 -0.00047
I13 0.00183 -0.00054 0.00319
I14 0.00070 -0.00269 -0.00150
I15 0.00052 0.00099 0.00041
I16 0.00036 -0.00060 0.00075

I4 moved by -0.01500 0.00001 0.00002; energy -387958.809898
Au1 0.00055 0.00000 -0.00018
Au2 -0.00096 -0.00283 0.00193
Au3 -0.00009 -0.00052 -0.00052
Au4 0.00017 -0.00009 0.00018
Au5 0.00056 0.00136 -0.00022
Au6 -0.02830 0.00903 -0.03641
Au7 0.00003 -0.00031 -0.00065
Au8 -0.00034 -0.00023 0.00111
Au9 -0.00093 0.00062 -0.00011
Au10 -0.00147 0.00093 0.00025
Au11 0.00009 -0.00016 -0.00032
Au12 -0.00013 0.00002 -0.00073
Au13 -0.03122 0.01036 0.04122
Au14 0.00048 0.00149 0.00093
Au15 0.00035 0.00078 -0.00032
Au16 0.00000 0.00050 -0.00044
Au17 -0.00059 -0.00298 -0.00121
Au18 0.00015 -0.00030 0.00037
Au19 -0.00016 0.00008 0.00078
Au20 0.00028 0.00035 0.00052
Cl1 -0.00360 -0.00158 -0.00210
Cl2 -0.00033 -0.00079 -0.00132
Cl3 0.00168 0.00081 0.00408
Cl4 -0.00048 -0.00025 -0.00172
I1 0.00046 0.00006 0.00058
I2 -0.00016 0.00005 -0.00006
I3 -0.00071 -0.00019 0.00051
I4 0.07505 -0.01927 -0.00488
I5 -0.00023 0.00018 -0.00043
I6 0.00011 -0.00039 0.00056
I7 -0.00005 -0.00048 0.00087
I8 -0.00549 -0.00257 0.00011
I9 -0.00011 -0.00006 -0.00030
I10 -0.00156 0.00025 0.00184
I11 0.00028 0.00069 -0.00292
I12 -0.00094 0.00242 -0.00138
I13 -0.00125 0.00067 -0.00075
I14 -0.00123 0.00308 -0.00043
I15 -0.00005 -0.00003 0.00128
I16 0.00013 -0.00069 0.00029

I4 moved by 0.00004 0.01500 0.00001; energy -387958.810250
Au1 0.00034 -0.00046 -0.00020
Au2 0.00072 0.00103 -0.00100
Au3 -0.00015 -0.00049 -0.00048
Au4 0.00002 -0.00032 0.00045
Au5 -0.00008 0.00286 -0.00173
Au6 -0.00837 0.00316 -0.01087
Au7 0.00007 -0.00020 -0.00028
Au8 -0.00042 -0.00025 0.00095
Au9 -0.00028 0.00033 0.00043
Au10 -0.00057 0.00020 -0.00022
Au11 0.00023 -0.00019 -0.00030
Au12 0.00011 -0.00008 -0.00068
Au13 -0.01107 0.00598 0.01503
Au14 -0.00002 0.00292 0.00220
Au15 0.00039 0.00075 -0.00016
Au16 0.00002 0.00056 -0.00075
Au17 0.00157 0.00069 0.00145
Au18 0.00005 -0.00053 0.00024
Au19 -0.00024 -0.00011 0.00064
Au20 0.00018 0.00036 0.00056
Cl1 0.00184 0.00000 -0.00040
Cl2 -0.00029 -0.00064 -0.00108
Cl3 -0.00008 -0.00214 0.00206
Cl4 -0.00039 -0.00013 -0.00182
I1 0.00042 0.00018 0.00054
I2 -0.00029 -0.00003 -0.00009
I3 -0.00011 0.00017 0.00049
I4 0.01942 -0.02845 -0.00451
I5 -0.00020 0.00011 -0.00048
I6 0.00091 0.00179 0.00228
I7 -0.00003 0.00101 -0.00095
I8 0.00215 0.00075 -0.00137
I9 -0.00011 -0.00005 -0.00035
I10 -0.00059 0.00009 0.00104
I11 -0.00034 -0.00129 -0.00069
I12 -0.00251 0.00477 -0.00163
I13 -0.00022 0.00032 0.00049
I14 -0.00322 0.00522 -0.00006
I15 0.00066 0.00180 -0.00009
I16 0.00047 0.00030 0.00135

I4 moved by -0.00004 -0.01500 -0.00001; energy -387958.810252
Au1 0.00015 0.00030 0.00018
Au2 -0.00123 -0.00099 0.00155
Au3 -0.00003 -0.00056 -0.00043
Au4 0.00010 0.00007 0.00004
Au5 -0.00042 -0.00314 0.00249
Au6 0.00829 -0.00282 0.01176
Au7 -0.00003 -0.00034 -0.00089
Au8 -0.00021 -0.00030 0.00098
Au9 0.00112 -0.00022 0.00045
Au10 0.00124 -0.00033 -0.00011
Au11 0.00010 -0.00013 -0.00058
Au12 -0.00002 -0.00003 -0.00048
Au13 0.01038 -0.00493 -0.01610
Au14 -0.00066 -0.00249 -0.00145
Au15 0.00069 0.00078 -0.00018
Au16 -0.00005 0.00050 -0.00028
Au17 -0.00069 -0.00102 -0.00079
Au18 -0.00028 0.00021 -0.00011
Au19 -0.00022 0.00022 0.00089
Au20 0.00031 0.00034 0.00046
Cl1 -0.00230 -0.00087 -0.00199
Cl2 -0.00043 -0.00094 -0.00141
Cl3 0.00045 0.00282 0.00035
Cl4 -0.00045 -0.00033 -0.00150
I1 0.00042 0.00008 0.00049
I2 -0.00026 0.00019 -0.00011
I3 -0.00040 -0.00023 0.00051
I4 -0.01861 0.02827 0.00355
I5 -0.00010 0.00021 -0.00039
I6 -0.00018 -0.00148 -0.00029
I7 -0.00016 -0.00115 0.00128
I8 -0.00294 -0.00081 -0.00032
I9 -0.00011 -0.00005 -0.00017
I10 0.00025 -0.00048 0.00010
I11 0.00083 0.00152 0.00113
I12 0.00228 -0.00451 -0.00019
I13 0.00078 -0.00018 0.00190
I14 0.00259 -0.00472 -0.00185
I15 -0.00021 -0.00088 0.00181
I16 0.00001 -0.00159 -0.00032

I4 moved by 0.00393 0.00187 0.01435; energy -387958.809444
Au1 0.00028 -0.00032 0.00022
Au2 -0.00220 -0.00245 0.00109
Au3 -0.00013 -0.00054 -0.00049
Au4 -0.00004 -0.00027 -0.00053
Au5 -0.00037 -0.00395 0.00154
Au6 0.05209 -0.01633 0.06155
Au7 -0.00003 -0.00038 -0.00075
Au8 -0.00064 -0.00045 0.00085
Au9 0.00217 -0.00050 0.00064
Au10 -0.00193 0.00039 -0.00021
Au11 0.00003 0.00012 -0.00062
Au12 0.00031 -0.00039 -0.00064
Au13 -0.04752 0.01770 0.06016
Au14 -0.00048 0.00389 0.00156
Au15 0.00103 0.00094 -0.00019
Au16 0.00002 0.00070 -0.00083
Au17 0.00292 0.00347 0.00208
Au18 -0.00033 0.00014 0.00018
Au19 -0.00020 0.00011 -0.00001
Au20 0.00024 0.00037 0.00043
Cl1 0.00019 -0.00016 -0.00214
Cl2 -0.00036 -0.00058 -0.00062
Cl3 -0.00118 0.00036 0.00211
Cl4 -0.00036 -0.00036 -0.00111
I1 0.00037 0.00017 0.00072
I2 -0.00029 0.00007 -0.00046
I3 -0.00008 -0.00003 0.00068
I4 -0.01031 -0.00265 -0.13758
I5 -0.00021 0.00015 -0.00018
I6 0.00111 0.00224 0.00349
I7 -0.00030 -0.00102 0.00155
I8 0.00209 0.00126 -0.00255
I9 -0.00007 -0.00012 0.00005
I10 -0.00074 0.00005 0.00197
I11 0.00294 -0.00098 0.00430
I12 -0.00066 0.00077 -0.00215
I13 0.00189 -0.00058 0.00399
I14 0.00013 -0.00062 -0.00243
I15 -0.00013 -0.00054 0.00234
I16 0.00076 0.00034 0.00195

I4 moved by -0.00393 -0.00187 -0.01435; energy -387958.809420
Au1 0.00020 0.00016 -0.00025
Au2 0.00169 0.00248 -0.00050
Au3 -0.00005 -0.00051 -0.00042
Au4 0.00016 0.00003 0.00098
Au5 -0.00013 0.00365 -0.00071
Au6 -0.05553 0.01807 -0.06467
Au7 0.00006 -0.00016 -0.00043
Au8 0.00002 -0.00010 0.00108
Au9 -0.00136 0.00062 0.00025
Au10 0.00262 -0.00053 -0.00013
Au11 0.00030 -0.00043 -0.00026
Au12 -0.00021 0.00028 -0.00051
Au13 0.04924 -0.01753 -0.06364
Au14 -0.00019 -0.00345 -0.00076
Au15 0.00006 0.00060 -0.00015
Au16 -0.00005 0.00036 -0.00021
Au17 -0.00206 -0.00386 -0.00141
Au18 0.00010 -0.00045 -0.00005
Au19 -0.00026 -0.00001 0.00151
Au20 0.00025 0.00034 0.00059
Cl1 -0.00068 -0.00071 -0.00029
Cl2 -0.00036 -0.00099 -0.00185
Cl3 0.00166 0.00027 0.00022
Cl4 -0.00048 -0.00010 -0.00220
I1 0.00048 0.00009 0.00031
I2 -0.00026 0.00009 0.00026
I3 -0.00044 -0.00004 0.00032
I4 0.01211 0.00197 0.14314
I5 -0.00010 0.00016 -0.00069
I6 -0.00036 -0.00188 -0.00143
I7 0.00011 0.00089 -0.00122
I8 -0.00286 -0.00133 0.00087
I9 -0.00015 0.00002 -0.00057
I10 0.00038 -0.00043 -0.00081
I11 -0.00264 0.00130 -0.00412
I12 0.00034 -0.00037 0.00031
I13 -0.00126 0.00069 -0.00150
I14 -0.00066 0.00097 0.00050
I15 0.00058 0.00147 -0.00061
I16 -0.00029 -0.00165 -0.00094

I5 moved by 0.01500 -0.00001 -0.00002; energy -387958.810265
Au1 0.00023 0.00012 0.00001
Au2 -0.00025 0.00008 0.00030
Au3 -0.00052 -0.00071 -0.00031
Au4 0.00036 0.00072 0.00021
Au5 -0.00019 -0.00011 0.00037
Au6 -0.00013 0.00044 0.00037
Au7 0.00456 0.00999 -0.01573
Au8 0.00042 -0.00101 0.00212
Au9 0.00040 -0.00002 0.00058
Au10 0.00030 -0.00006 -0.00050
Au11 0.00273 -0.00039 0.00158
Au12 0.00251 -0.00033 -0.00237
Au13 -0.00017 0.00037 -0.00092
Au14 -0.00050 0.00028 0.00039
Au15 0.00122 0.00003 -0.00117
Au16 0.00324 0.00861 0.01131
Au17 0.00042 -0.00017 0.00064
Au18 -0.00012 -0.00021 -0.00006
Au19 0.00004 0.00077 0.00075
Au20 -0.00014 0.00018 0.00031
Cl1 -0.00025 -0.00041 -0.00115
Cl2 0.00000 -0.00236 -0.00070
Cl3 0.00078 0.00015 0.00101
Cl4 -0.00004 -0.00220 -0.00230
I1 0.00455 0.00235 0.00116
I2 -0.00008 -0.00004 -0.00007
I3 0.00002 0.00101 -0.00061
I4 0.00048 -0.00011 -0.00040
I5 -0.02630 -0.02111 0.00131
I6 -0.00124 0.00076 -0.00004
I7 -0.00018 -0.00009 0.00018
I8 -0.00039 -0.00004 -0.00094
I9 0.00468 0.00274 -0.00092
I10 0.00077 -0.00026 0.00144
I11 0.00051 0.00110 0.00119
I12 0.00001 0.00017 -0.00073
I13 0.00123 0.00001 0.00033
I14 -0.00030 0.00025 -0.00094
I15 -0.00141 0.00100 0.00172
I16 0.00274 -0.00152 0.00257

I5 moved by -0.01500 0.00001 0.00002; energy -387958.810270
Au1 0.00026 -0.00027 -0.00005
Au2 -0.00027 -0.00004 0.00027
Au3 0.00034 -0.00035 -0.00059
Au4 -0.00025 -0.00098 0.00026
Au5 -0.00031 -0.00021 0.00044
Au6 -0.00016 0.00014 0.00035
Au7 -0.00479 -0.01070 0.01467
Au8 -0.00103 0.00046 -0.00020
Au9 0.00044 0.00013 0.00030
Au10 0.00040 -0.00008 0.00017
Au11 -0.00244 0.00006 -0.00250
Au12 -0.00238 0.00023 0.00118
Au13 -0.00029 0.00043 -0.00032
Au14 -0.00018 0.00019 0.00042
Au15 -0.00015 0.00149 0.00082
Au16 -0.00304 -0.00731 -0.01212
Au17 0.00047 -0.00017 0.00004
Au18 -0.00013 -0.00011 0.00018
Au19 -0.00049 -0.00065 0.00077
Au20 0.00062 0.00052 0.00071
Cl1 -0.00025 -0.00046 -0.00125
Cl2 -0.00072 0.00076 -0.00179
Cl3 -0.00048 0.00052 0.00144
Cl4 -0.00079 0.00176 -0.00102
I1 -0.00360 -0.00202 -0.00012
I2 -0.00047 0.00020 -0.00013
I3 -0.00053 -0.00108 0.00165
I4 0.00032 -0.00001 -0.00025
I5 0.02600 0.02139 -0.00253
I6 0.00195 -0.00046 0.00200
I7 -0.00002 -0.00004 0.00016
I8 -0.00037 -0.00003 -0.00075
I9 -0.00504 -0.00294 0.00040
I10 -0.00110 -0.00013 -0.00034
I11 0.00000 -0.00086 -0.00071
I12 -0.00032 0.00022 -0.00111
I13 -0.00068 0.00012 0.00202
I14 -0.00022 0.00012 -0.00098
I15 0.00189 -0.00007 -0.00002
I16 -0.00221 0.00021 -0.00148

I5 moved by 0.00004 0.01500 0.00001; energy -387958.809907
Au1 0.00026 0.00013 -0.00025
Au2 -0.00026 0.00001 0.00037
Au3 -0.00016 -0.00081 -0.00020
Au4 0.00084 0.00135 -0.00036
Au5 -0.00024 -0.00019 0.00036
Au6 -0.00012 0.00043 0.00056
Au7 0.00986 0.02789 -0.04028
Au8 -0.00288 0.00023 -0.00075
Au9 0.00057 0.00028 0.00070
Au10 0.00034 -0.00012 -0.00011
Au11 0.00155 -0.00098 0.00026
Au12 0.00122 -0.00084 -0.00111
Au13 -0.00024 0.00039 -0.00054
Au14 -0.00029 0.00010 0.00042
Au15 -0.00182 0.00124 0.00127
Au16 0.00772 0.02993 0.03807
Au17 0.00042 -0.00019 0.00025
Au18 -0.00003 0.00001 -0.00017
Au19 0.00053 0.00151 0.00140
Au20 0.00015 0.00007 0.00023
Cl1 -0.00031 -0.00046 -0.00129
Cl2 -0.00126 0.00194 -0.00191
Cl3 -0.00003 0.00044 0.00134
Cl4 -0.00158 0.00331 -0.00092
I1 0.00255 0.00080 0.00087
I2 -0.00039 0.00053 -0.00009
I3 0.00078 0.00320 -0.00266
I4 0.00038 -0.00011 -0.00032
I5 -0.02155 -0.07433 0.00151
I6 0.00110 -0.00020 -0.00225
I7 -0.00013 -0.00019 0.00019
I8 -0.00033 0.00002 -0.00082
I9 0.00262 0.00091 -0.00069
I10 -0.00034 -0.00008 0.00009
I11 0.00123 0.00318 0.00350
I12 -0.00015 0.00033 -0.00116
I13 0.00012 0.00017 0.00159
I14 -0.00026 0.00030 -0.00077
I15 0.00078 0.00013 0.00394
I16 -0.00065 -0.00029 -0.00026

I5 moved by -0.00004 -0.01500 -0.00001; energy -387958.809902
Au1 0.00023 -0.00029 0.00022
Au2 -0.00025 0.00003 0.00020
Au3 -0.00002 -0.00024 -0.00071
Au4 -0.00072 -0.00159 0.00084
Au5 -0.00026 -0.00013 0.00046
Au6 -0.00016 0.00015 0.00017
Au7 -0.00946 -0.02804 0.03745
Au8 0.00224 -0.00078 0.00267
Au9 0.00028 -0.00016 0.00019
Au10 0.00035 -0.00002 -0.00022
Au11 -0.00120 0.00066 -0.00112
Au12 -0.00114 0.00073 -0.00002
Au13 -0.00022 0.00041 -0.00070
Au14 -0.00039 0.00037 0.00038
Au15 0.00291 0.00029 -0.00162
Au16 -0.00806 -0.02936 -0.04086
Au17 0.00047 -0.00014 0.00043
Au18 -0.00022 -0.00034 0.00029
Au19 -0.00099 -0.00141 0.00012
Au20 0.00033 0.00063 0.00079
Cl1 -0.00020 -0.00041 -0.00111
Cl2 0.00057 -0.00358 -0.00058
Cl3 0.00035 0.00022 0.00109
Cl4 0.00071 -0.00368 -0.00240
I1 -0.00168 -0.00054 0.00015
I2 -0.00016 -0.00037 -0.00010
I3 -0.00132 -0.00334 0.00379
I4 0.00042 -0.00001 -0.00033
I5 0.02122 0.07474 0.00111
I6 -0.00034 0.00054 0.00408
I7 -0.00006 0.00006 0.00014
I8 -0.00043 -0.00010 -0.00087
I9 -0.00287 -0.00101 0.00015
I10 0.00001 -0.00032 0.00102
I11 -0.00069 -0.00287 -0.00293
I12 -0.00017 0.00006 -0.00067
I13 0.00043 -0.00002 0.00077
I14 -0.00026 0.00007 -0.00115
I15 -0.00036 0.00076 -0.00239
I16 0.00112 -0.00099 0.00128

I5 moved by 0.00393 0.00187 0.01435; energy -387958.809388
Au1 0.00046 -0.00059 -0.00017
Au2 -0.00027 0.00006 0.00019
Au3 0.00000 -0.00049 -0.00024
Au4 -0.00029 -0.00141 0.00022
Au5 -0.00025 -0.00013 0.00029
Au6 -0.00032 0.00077 0.00029
Au7 -0.01557 -0.04302 0.05309
Au8 0.00255 -0.00250 0.00261
Au9 0.00089 0.00046 0.00041
Au10 0.00035 -0.00010 -0.00051
Au11 0.00458 -0.00021 0.00146
Au12 -0.00249 -0.00026 -0.00008
Au13 -0.00012 0.00028 -0.00109
Au14 -0.00044 0.00024 -0.00053
Au15 -0.00229 0.00249 0.00100
Au16 0.01660 0.05510 0.06782
Au17 0.00024 -0.00012 0.00008
Au18 -0.00053 -0.00044 -0.00016
Au19 0.00041 0.00206 0.00094
Au20 -0.00015 0.00013 0.00063
Cl1 -0.00035 -0.00052 -0.00089
Cl2 -0.00053 -0.00017 -0.00203
Cl3 -0.00087 0.00073 0.00262
Cl4 -0.00031 -0.00110 -0.00285
I1 0.00112 0.00036 -0.00028
I2 -0.00022 0.00008 0.00012
I3 -0.00086 -0.00197 0.00323
I4 0.00042 -0.00012 -0.00008
I5 -0.00800 -0.01368 -0.14443
I6 -0.00104 -0.00268 0.00424
I7 -0.00013 -0.00015 -0.00010
I8 -0.00039 -0.00001 -0.00063
I9 0.00233 0.00135 -0.00174
I10 0.00086 -0.00042 0.00198
I11 0.00124 0.00327 0.00431
I12 -0.00009 0.00007 -0.00011
I13 -0.00021 0.00029 0.00218
I14 -0.00011 0.00046 -0.00045
I15 0.00077 0.00346 0.00521
I16 0.00301 -0.00159 0.00346

I5 moved by -0.00393 -0.00187 -0.01435; energy -387958.809370
Au1 0.00003 0.00042 0.00013
Au2 -0.00025 -0.00002 0.00037
Au3 -0.00017 -0.00056 -0.00066
Au4 0.00042 0.00115 0.00026
Au5 -0.00025 -0.00020 0.00052
Au6 0.00003 -0.00019 0.00044
Au7 0.01647 0.04435 -0.05613
Au8 -0.00319 0.00198 -0.00067
Au9 -0.00004 -0.00033 0.00047
Au10 0.00035 -0.00004 0.00018
Au11 -0.00432 -0.00011 -0.00235
Au12 0.00259 0.00017 -0.00105
Au13 -0.00034 0.00051 -0.00017
Au14 -0.00024 0.00023 0.00129
Au15 0.00338 -0.00097 -0.00132
Au16 -0.01745 -0.05747 -0.07304
Au17 0.00064 -0.00022 0.00060
Au18 0.00028 0.00011 0.00027
Au19 -0.00088 -0.00198 0.00057
Au20 0.00064 0.00058 0.00039
Cl1 -0.00016 -0.00035 -0.00149
Cl2 -0.00020 -0.00140 -0.00047
Cl3 0.00115 -0.00006 -0.00015
Cl4 -0.00052 0.00065 -0.00048
I1 -0.00028 -0.00010 0.00129
I2 -0.00033 0.00008 -0.00031
I3 0.00033 0.00186 -0.00216
I4 0.00038 0.00000 -0.00056
I5 0.00766 0.01559 0.14977
I6 0.00182 0.00309 -0.00241
I7 -0.00006 0.00001 0.00044
I8 -0.00037 -0.00006 -0.00106
I9 -0.00256 -0.00147 0.00123
I10 -0.00120 0.00003 -0.00090
I11 -0.00069 -0.00291 -0.00371
I12 -0.00022 0.00031 -0.00171
I13 0.00077 -0.00015 0.00018
I14 -0.00042 -0.00009 -0.00147
I15 -0.00036 -0.00273 -0.00378
I16 -0.00245 0.00027 -0.00233

I6 moved by 0.01500 -0.00001 -0.00002; energy -387958.810251
Au1 0.00022 0.00009 0.00003
Au2 -0.00030 0.00004 -0.00002
Au3 0.00281 -0.00078 0.00171
Au4 0.00488 0.00894 0.01269
Au5 -0.00026 -0.00018 0.00067
Au6 -0.00013 0.00041 0.00036
Au7 0.00407 0.00899 -0.01435
Au8 0.00255 -0.00051 -0.00090
Au9 0.00052 0.00003 0.00014
Au10 0.00035 -0.00003 -0.00016
Au11 -0.00020 -0.00027 -0.00023
Au12 0.00087 -0.00119 0.00075
Au13 -0.00027 0.00031 -0.00053
Au14 -0.00035 0.00018 0.00030
Au15 0.00079 0.00146 -0.00025
Au16 0.00026 0.00119 -0.00055
Au17 0.00048 -0.00014 0.00032
Au18 -0.00023 -0.00012 0.00016
Au19 0.00074 -0.00133 -0.00036
Au20 -0.00009 0.00025 0.00025
Cl1 -0.00003 -0.00050 -0.00096
Cl2 -0.00299 -0.00066 -0.00051
Cl3 0.00017 0.00035 0.00128
Cl4 0.00026 -0.00015 -0.00236
I1 0.00130 -0.00009 0.00127
I2 0.00597 0.00355 -0.00121
I3 -0.00012 -0.00001 0.00054
I4 0.00065 0.00048 0.00028
I5 -0.00174 0.00087 -0.00158
I6 -0.02869 -0.01785 0.00188
I7 -0.00011 -0.00007 0.00015
I8 -0.00046 -0.00005 -0.00085
I9 0.00009 -0.00022 -0.00027
I10 0.00462 0.00229 0.00121
I11 0.00031 0.00008 0.00018
I12 0.00009 0.00090 -0.00186
I13 0.00121 -0.00298 0.00064
I14 0.00133 -0.00033 0.00024
I15 0.00121 -0.00235 0.00143
I16 0.00021 -0.00061 0.00049

I6 moved by -0.01500 0.00001 0.00002; energy -387958.810241
Au1 0.00026 -0.00024 -0.00005
Au2 -0.00021 0.00000 0.00057
Au3 -0.00295 -0.00027 -0.00256
Au4 -0.00499 -0.00944 -0.01244
Au5 -0.00024 -0.00015 0.00015
Au6 -0.00015 0.00015 0.00038
Au7 -0.00379 -0.00935 0.01304
Au8 -0.00321 -0.00005 0.00288
Au9 0.00032 0.00008 0.00074
Au10 0.00034 -0.00011 -0.00016
Au11 0.00054 -0.00005 -0.00065
Au12 -0.00078 0.00109 -0.00188
Au13 -0.00020 0.00048 -0.00072
Au14 -0.00033 0.00029 0.00050
Au15 0.00027 0.00004 -0.00008
Au16 -0.00029 -0.00012 -0.00047
Au17 0.00041 -0.00019 0.00036
Au18 0.00000 -0.00020 -0.00004
Au19 -0.00120 0.00146 0.00190
Au20 0.00058 0.00045 0.00076
Cl1 -0.00046 -0.00036 -0.00143
Cl2 0.00226 -0.00087 -0.00195
Cl3 0.00015 0.00032 0.00116
Cl4 -0.00110 -0.00031 -0.00095
I1 -0.00046 0.00035 -0.00023
I2 -0.00635 -0.00326 0.00099
I3 -0.00040 -0.00005 0.00046
I4 0.00015 -0.00060 -0.00097
I5 0.00145 -0.00058 0.00073
I6 0.02940 0.01815 0.00040
I7 -0.00009 -0.00006 0.00019
I8 -0.00030 -0.00002 -0.00084
I9 -0.00032 0.00012 -0.00026
I10 -0.00508 -0.00276 -0.00011
I11 0.00021 0.00016 0.00026
I12 -0.00041 -0.00051 -0.00002
I13 -0.00067 0.00308 0.00172
I14 -0.00189 0.00071 -0.00219
I15 -0.00073 0.00334 0.00027
I16 0.00027 -0.00069 0.00054

I6 moved by 0.00004 0.01500 0.00001; energy -387958.809898
Au1 0.00028 0.00011 -0.00019
Au2 -0.00025 -0.00001 0.00034
Au3 0.00134 -0.00137 0.00023
Au4 0.00934 0.03176 0.04264
Au5 -0.00028 -0.00019 0.00036
Au6 -0.00008 0.00036 0.00055
Au7 0.00894 0.02477 -0.03599
Au8 0.00107 -0.00104 0.00038
Au9 0.00040 0.00007 0.00052
Au10 0.00034 -0.00009 -0.00006
Au11 0.00010 -0.00048 -0.00022
Au12 -0.00269 0.00089 -0.00230
Au13 -0.00019 0.00056 -0.00042
Au14 -0.00026 0.00041 0.00025
Au15 0.00127 0.00231 0.00027
Au16 0.00058 0.00175 -0.00110
Au17 0.00046 -0.00020 0.00030
Au18 -0.00009 -0.00022 0.00003
Au19 -0.00310 0.00127 0.00220
Au20 0.00029 0.00000 0.00027
Cl1 -0.00032 -0.00032 -0.00119
Cl2 0.00000 -0.00220 0.00160
Cl3 0.00014 0.00032 0.00111
Cl4 -0.00055 -0.00024 -0.00128
I1 0.00037 0.00029 0.00032
I2 0.00302 0.00125 -0.00070
I3 -0.00022 0.00017 0.00024
I4 0.00093 0.00156 0.00143
I5 0.00043 -0.00024 -0.00350
I6 -0.01781 -0.07556 -0.00414
I7 -0.00006 -0.00002 0.00012
I8 -0.00040 -0.00013 -0.00084
I9 -0.00027 0.00042 -0.00023
I10 0.00242 0.00066 0.00098
I11 0.00021 0.00008 0.00025
I12 0.00059 0.00223 -0.00338
I13 -0.00272 0.00572 0.00202
I14 -0.00073 0.00043 -0.00132
I15 -0.00269 0.00556 -0.00010
I16 0.00021 -0.00064 0.00057

I6 moved by -0.00004 -0.01500 -0.00001; energy -387958.809894
Au1 0.00021 -0.00025 0.00016
Au2 -0.00026 0.00005 0.00022
Au3 -0.00154 0.00031 -0.00116
Au4 -0.00891 -0.03152 -0.04037
Au5 -0.00022 -0.00013 0.00045
Au6 -0.00020 0.00020 0.00018
Au7 -0.00921 -0.02565 0.03635
Au8 -0.00167 0.00050 0.00153
Au9 0.00043 0.00004 0.00036
Au10 0.00035 -0.00006 -0.00027
Au11 0.00023 0.00015 -0.00066
Au12 0.00280 -0.00099 0.00117
Au13 -0.00029 0.00023 -0.00083
Au14 -0.00042 0.00007 0.00055
Au15 -0.00020 -0.00079 -0.00060
Au16 -0.00061 -0.00069 0.00008
Au17 0.00044 -0.00013 0.00038
Au18 -0.00015 -0.00009 0.00009
Au19 0.00263 -0.00116 -0.00066
Au20 0.00020 0.00071 0.00075
Cl1 -0.00018 -0.00055 -0.00121
Cl2 -0.00067 0.00071 -0.00391
Cl3 0.00018 0.00035 0.00133
Cl4 -0.00029 -0.00023 -0.00204
I1 0.00048 -0.00002 0.00071
I2 -0.00354 -0.00110 0.00052
I3 -0.00029 -0.00023 0.00076
I4 -0.00014 -0.00172 -0.00217
I5 -0.00077 0.00050 0.00277
I6 0.01849 0.07569 0.00259
I7 -0.00013 -0.00012 0.00022
I8 -0.00036 0.00005 -0.00084
I9 0.00004 -0.00053 -0.00030
I10 -0.00277 -0.00104 0.00015
I11 0.00030 0.00016 0.00020
I12 -0.00088 -0.00180 0.00145
I13 0.00335 -0.00573 0.00035
I14 0.00021 -0.00007 -0.00059
I15 0.00309 -0.00447 0.00180
I16 0.00027 -0.00065 0.00046

I6 moved by 0.00393 0.00187 0.01435; energy -387958.809397
Au1 0.00045 -0.00054 -0.00014
Au2 -0.00026 0.00001 -0.00005
Au3 0.00465 -0.00062 0.00153
Au4 0.01986 0.06254 0.07913
Au5 -0.00041 -0.00014 0.00020
Au6 -0.00026 0.00066 0.00032
Au7 -0.01634 -0.04412 0.05327
Au8 -0.00293 -0.00048 0.00149
Au9 0.00054 -0.00002 0.00006
Au10 0.00032 -0.00004 -0.00023
Au11 0.00038 -0.00008 -0.00020
Au12 0.00282 -0.00238 0.00105
Au13 0.00014 0.00068 -0.00070
Au14 -0.00070 -0.00001 0.00022
Au15 0.00118 0.00344 -0.00001
Au16 -0.00028 -0.00080 -0.00046
Au17 0.00044 -0.00016 0.00027
Au18 -0.00025 -0.00012 -0.00069
Au19 -0.00336 0.00214 0.00172
Au20 -0.00010 0.00014 0.00066
Cl1 -0.00089 -0.00017 -0.00017
Cl2 -0.00050 0.00039 0.00102
Cl3 0.00009 0.00027 0.00150
Cl4 -0.00052 -0.00013 -0.00082
I1 0.00136 -0.00033 0.00179
I2 0.00241 0.00155 -0.00217
I3 -0.00026 -0.00023 0.00129
I4 0.00092 0.00148 0.00219
I5 -0.00150 -0.00279 0.00293
I6 -0.00901 -0.01815 -0.14610
I7 -0.00009 -0.00006 0.00031
I8 -0.00042 -0.00008 -0.00112
I9 -0.00009 -0.00007 -0.00006
I10 0.00067 0.00000 -0.00069
I11 0.00028 0.00005 0.00043
I12 -0.00062 -0.00109 0.00127
I13 0.00081 -0.00111 -0.00050
I14 0.00159 -0.00044 0.00121
I15 -0.00045 0.00129 -0.00051
I16 0.00032 -0.00052 0.00075

I6 moved by -0.00393 -0.00187 -0.01435; energy -387958.809398
Au1 0.00003 0.00040 0.00012
Au2 -0.00026 0.00003 0.00062
Au3 -0.00476 -0.00043 -0.00242
Au4 -0.01881 -0.05916 -0.07402
Au5 -0.00009 -0.00019 0.00062
Au6 -0.00001 -0.00011 0.00042
Au7 0.01555 0.04175 -0.05260
Au8 0.00231 -0.00008 0.00042
Au9 0.00029 0.00014 0.00085
Au10 0.00037 -0.00010 -0.00010
Au11 -0.00006 -0.00024 -0.00068
Au12 -0.00271 0.00225 -0.00220
Au13 -0.00062 0.00010 -0.00054
Au14 0.00003 0.00049 0.00058
Au15 -0.00010 -0.00188 -0.00032
Au16 0.00024 0.00186 -0.00057
Au17 0.00045 -0.00017 0.00041
Au18 0.00002 -0.00020 0.00084
Au19 0.00288 -0.00203 -0.00022
Au20 0.00059 0.00057 0.00036
Cl1 0.00042 -0.00070 -0.00226
Cl2 -0.00018 -0.00173 -0.00328
Cl3 0.00023 0.00040 0.00093
Cl4 -0.00031 -0.00033 -0.00250
I1 -0.00050 0.00058 -0.00074
I2 -0.00297 -0.00138 0.00195
I3 -0.00025 0.00017 -0.00031
I4 -0.00014 -0.00167 -0.00297
I5 0.00114 0.00298 -0.00365
I6 0.00961 0.01653 0.14146
I7 -0.00010 -0.00007 0.00003
I8 -0.00034 0.00000 -0.00056
I9 -0.00013 -0.00004 -0.00048
I10 -0.00100 -0.00039 0.00182
I11 0.00023 0.00019 0.00001
I12 0.00032 0.00151 -0.00318
I13 -0.00028 0.00126 0.00286
I14 -0.00219 0.00084 -0.00321
I15 0.00093 -0.00036 0.00222
I16 0.00016 -0.00077 0.00028

I7 moved by 0.01500 -0.00001 -0.00002; energy -387958.809908
Au1 0.00130 0.00266 0.00140
Au2 0.03131 -0.00997 0.04438
Au3 -0.00009 -0.00052 -0.00033
Au4 0.00012 -0.00003 0.00039
Au5 0.02736 -0.00995 -0.03610
Au6 0.00094 0.00310 -0.00123
Au7 0.00000 -0.00026 -0.00054
Au8 -0.00035 -0.00040 0.00083
Au9 0.00244 -0.00095 0.00075
Au10 0.00004 -0.00014 -0.00032
Au11 0.00007 -0.00018 -0.00049
Au12 -0.00016 -0.00006 -0.00051
Au13 -0.00119 -0.00071 -0.00005
Au14 -0.00112 -0.00101 -0.00018
Au15 0.00048 0.00063 -0.00002
Au16 -0.00003 0.00052 -0.00051
Au17 0.00013 -0.00009 0.00055
Au18 0.00141 -0.00088 -0.00049
Au19 -0.00013 0.00014 0.00063
Au20 0.00025 0.00041 0.00042
Cl1 -0.00157 -0.00065 0.00185
Cl2 -0.00008 -0.00081 -0.00143
Cl3 0.00087 -0.00102 0.00079
Cl4 0.00008 -0.00033 -0.00184
I1 0.00076 0.00140 0.00168
I2 -0.00009 -0.00001 -0.00033
I3 0.00452 0.00272 -0.00061
I4 0.00035 0.00000 -0.00054
I5 -0.00023 0.00012 -0.00044
I6 0.00035 0.00017 0.00098
I7 -0.07394 0.01557 -0.00770
I8 0.00011 0.00016 -0.00086
I9 0.00006 0.00057 -0.00069
I10 -0.00013 -0.00016 0.00053
I11 0.00500 0.00245 0.00122
I12 -0.00012 0.00045 -0.00047
I13 0.00032 0.00013 0.00126
I14 -0.00027 -0.00041 -0.00393
I15 0.00021 0.00048 0.00085
I16 0.00100 -0.00318 0.00110

I7 moved by -0.01500 0.00001 0.00002; energy -387958.809911
Au1 -0.00082 -0.00280 -0.00141
Au2 -0.03136 0.00970 -0.04202
Au3 -0.00009 -0.00054 -0.00057
Au4 -0.00001 -0.00022 0.00010
Au5 -0.02840 0.01002 0.03862
Au6 -0.00123 -0.00256 0.00198
Au7 0.00003 -0.00028 -0.00063
Au8 -0.00027 -0.00015 0.00110
Au9 -0.00161 0.00106 0.00014
Au10 0.00065 0.00000 -0.00001
Au11 0.00027 -0.00015 -0.00039
Au12 0.00026 -0.00004 -0.00064
Au13 0.00073 0.00152 -0.00122
Au14 0.00044 0.00146 0.00096
Au15 0.00059 0.00089 -0.00031
Au16 0.00000 0.00054 -0.00051
Au17 0.00076 -0.00025 0.00013
Au18 -0.00166 0.00057 0.00062
Au19 -0.00033 -0.00003 0.00089
Au20 0.00024 0.00030 0.00060
Cl1 0.00116 -0.00027 -0.00407
Cl2 -0.00066 -0.00075 -0.00109
Cl3 -0.00056 0.00167 0.00167
Cl4 -0.00090 -0.00014 -0.00152
I1 0.00010 -0.00112 -0.00064
I2 -0.00047 0.00017 0.00013
I3 -0.00490 -0.00271 0.00161
I4 0.00046 -0.00012 -0.00012
I5 -0.00007 0.00019 -0.00043
I6 0.00037 0.00011 0.00098
I7 0.07379 -0.01580 0.00422
I8 -0.00087 -0.00023 -0.00084
I9 -0.00030 -0.00070 0.00018
I10 -0.00019 -0.00023 0.00058
I11 -0.00460 -0.00227 -0.00078
I12 -0.00020 -0.00007 -0.00137
I13 0.00023 0.00001 0.00111
I14 -0.00031 0.00081 0.00216
I15 0.00025 0.00048 0.00085
I16 -0.00052 0.00191 -0.00005

I7 moved by 0.00004 0.01500 0.00001; energy -387958.810252
Au1 0.00154 0.00113 0.00121
Au2 -0.00954 0.00422 -0.01303
Au3 0.00001 -0.00037 0.00000
Au4 0.00012 -0.00021 0.00018
Au5 -0.01066 0.00330 0.01359
Au6 0.00106 0.00110 -0.00081
Au7 -0.00004 -0.00024 -0.00061
Au8 -0.00039 -0.00029 0.00096
Au9 -0.00059 0.00030 0.00040
Au10 0.00052 -0.00040 0.00003
Au11 0.00015 -0.00034 -0.00058
Au12 0.00003 -0.00035 -0.00031
Au13 0.00043 0.00292 -0.00258
Au14 -0.00002 0.00296 0.00228
Au15 0.00046 0.00075 -0.00017
Au16 -0.00007 0.00055 -0.00046
Au17 0.00057 -0.00059 0.00017
Au18 -0.00095 0.00012 0.00008
Au19 -0.00019 0.00000 0.00085
Au20 0.00028 0.00044 0.00019
Cl1 -0.00067 -0.00283 -0.00228
Cl2 -0.00036 -0.00055 -0.00122
Cl3 -0.00198 0.00336 0.00220
Cl4 -0.00051 0.00005 -0.00149
I1 0.00159 0.00326 0.00348
I2 -0.00037 0.00003 -0.00005
I3 0.00263 0.00095 -0.00022
I4 0.00082 0.00102 -0.00157
I5 -0.00018 0.00003 -0.00049
I6 0.00036 0.00019 0.00098
I7 0.01541 -0.02826 -0.00074
I8 -0.00021 0.00020 -0.00082
I9 0.00060 0.00216 -0.00213
I10 -0.00013 -0.00010 0.00039
I11 0.00257 0.00079 0.00088
I12 -0.00007 0.00113 -0.00013
I13 0.00037 0.00029 0.00147
I14 -0.00063 -0.00135 -0.00010
I15 0.00024 0.00045 0.00079
I16 -0.00221 0.00416 -0.00035

I7 moved by -0.00004 -0.01500 -0.00001; energy -387958.810254
Au1 -0.00104 -0.00129 -0.00122
Au2 0.00875 -0.00391 0.01333
Au3 -0.00019 -0.00068 -0.00091
Au4 0.00000 -0.00003 0.00031
Au5 0.01034 -0.00386 -0.01288
Au6 -0.00135 -0.00052 0.00155
Au7 0.00008 -0.00030 -0.00056
Au8 -0.00022 -0.00026 0.00098
Au9 0.00140 -0.00019 0.00050
Au10 0.00017 0.00025 -0.00036
Au11 0.00019 0.00001 -0.00031
Au12 0.00006 0.00026 -0.00086
Au13 -0.00091 -0.00216 0.00138
Au14 -0.00067 -0.00245 -0.00143
Au15 0.00061 0.00077 -0.00016
Au16 0.00004 0.00051 -0.00056
Au17 0.00032 0.00026 0.00051
Au18 0.00072 -0.00044 0.00005
Au19 -0.00027 0.00010 0.00067
Au20 0.00021 0.00027 0.00082
Cl1 0.00023 0.00196 -0.00008
Cl2 -0.00036 -0.00102 -0.00130
Cl3 0.00237 -0.00279 0.00022
Cl4 -0.00032 -0.00052 -0.00186
I1 -0.00077 -0.00305 -0.00253
I2 -0.00018 0.00013 -0.00015
I3 -0.00310 -0.00101 0.00121
I4 -0.00002 -0.00114 0.00093
I5 -0.00012 0.00028 -0.00037
I6 0.00037 0.00009 0.00099
I7 -0.01550 0.02806 0.00146
I8 -0.00056 -0.00028 -0.00087
I9 -0.00081 -0.00223 0.00156
I10 -0.00020 -0.00028 0.00072
I11 -0.00209 -0.00054 -0.00044
I12 -0.00024 -0.00074 -0.00171
I13 0.00018 -0.00015 0.00089
I14 0.00007 0.00171 -0.00181
I15 0.00022 0.00051 0.00091
I16 0.00261 -0.00532 0.00137

I7 moved by 0.00393 0.00187 0.01435; energy -387958.809353
Au1 0.00289 0.00397 0.00160
Au2 0.06443 -0.02073 0.08428
Au3 -0.00016 -0.00063 -0.00053
Au4 0.00010 -0.00021 0.00015
Au5 -0.04387 0.01507 0.04984
Au6 -0.00189 -0.00178 0.00107
Au7 -0.00007 -0.00024 -0.00063
Au8 -0.00046 -0.00041 0.00083
Au9 0.00361 -0.00092 0.00055
Au10 0.00026 -0.00002 0.00003
Au11 0.00029 -0.00012 -0.00141
Au12 -0.00018 -0.00028 -0.00165
Au13 -0.00056 -0.00355 0.00064
Au14 -0.00041 0.00387 0.00161
Au15 0.00061 0.00084 -0.00019
Au16 0.00002 0.00049 -0.00057
Au17 0.00054 -0.00042 0.00053
Au18 -0.00137 0.00012 0.00003
Au19 -0.00024 0.00022 0.00056
Au20 0.00030 0.00057 0.00021
Cl1 0.00048 -0.00103 0.00120
Cl2 -0.00009 -0.00082 -0.00076
Cl3 0.00060 0.00003 -0.00014
Cl4 -0.00072 -0.00014 -0.00085
I1 0.00214 0.00449 0.00530
I2 -0.00044 0.00010 0.00049
I3 0.00189 0.00108 -0.00112
I4 -0.00023 -0.00098 0.00117
I5 -0.00017 0.00016 -0.00071
I6 0.00034 0.00011 0.00113
I7 -0.02441 0.00004 -0.14940
I8 -0.00024 0.00007 -0.00063
I9 -0.00081 -0.00194 0.00210
I10 -0.00018 -0.00033 0.00099
I11 0.00094 0.00036 -0.00073
I12 0.00007 0.00138 0.00069
I13 0.00042 0.00045 0.00190
I14 -0.00331 0.00088 0.00209
I15 0.00022 0.00045 0.00103
I16 -0.00031 -0.00020 -0.00070

I7 moved by -0.00393 -0.00187 -0.01435; energy -387958.809384
Au1 -0.00237 -0.00407 -0.00162
Au2 -0.06124 0.01943 -0.07865
Au3 -0.00001 -0.00042 -0.00038
Au4 0.00002 -0.00002 0.00034
Au5 0.04157 -0.01488 -0.04746
Au6 0.00161 0.00235 -0.00036
Au7 0.00011 -0.00030 -0.00054
Au8 -0.00015 -0.00013 0.00111
Au9 -0.00274 0.00101 0.00035
Au10 0.00043 -0.00013 -0.00036
Au11 0.00004 -0.00019 0.00056
Au12 0.00028 0.00019 0.00053
Au13 0.00009 0.00432 -0.00190
Au14 -0.00029 -0.00337 -0.00082
Au15 0.00045 0.00068 -0.00014
Au16 -0.00005 0.00057 -0.00046
Au17 0.00035 0.00009 0.00015
Au18 0.00114 -0.00043 0.00010
Au19 -0.00021 -0.00012 0.00097
Au20 0.00018 0.00013 0.00082
Cl1 -0.00075 0.00007 -0.00337
Cl2 -0.00065 -0.00075 -0.00177
Cl3 -0.00029 0.00064 0.00259
Cl4 -0.00010 -0.00033 -0.00251
I1 -0.00134 -0.00437 -0.00442
I2 -0.00011 0.00006 -0.00069
I3 -0.00240 -0.00116 0.00211
I4 0.00103 0.00086 -0.00182
I5 -0.00013 0.00016 -0.00015
I6 0.00039 0.00017 0.00083
I7 0.02220 0.00079 0.14293
I8 -0.00052 -0.00015 -0.00107
I9 0.00060 0.00187 -0.00268
I10 -0.00014 -0.00005 0.00011
I11 -0.00043 -0.00012 0.00120
I12 -0.00037 -0.00097 -0.00250
I13 0.00013 -0.00032 0.00044
I14 0.00265 -0.00048 -0.00388
I15 0.00024 0.00050 0.00066
I16 0.00079 -0.00110 0.00173

I8 moved by 0.01500 -0.00001 -0.00002; energy -387958.809893
Au1 0.00116 0.00250 0.00136
Au2 -0.00061 -0.00002 0.00008
Au3 -0.00014 -0.00053 -0.00046
Au4 0.00002 -0.00012 0.00021
Au5 -0.00058 -0.00009 0.00061
Au6 0.00093 0.00306 -0.00133
Au7 -0.00001 -0.00027 -0.00053
Au8 -0.00042 -0.00030 0.00102
Au9 -0.00058 -0.00121 0.00115
Au10 0.03198 -0.00909 0.04145
Au11 0.00016 -0.00016 -0.00037
Au12 0.00014 -0.00010 -0.00073
Au13 0.00164 -0.00047 -0.00028
Au14 0.00098 -0.00038 -0.00014
Au15 0.00074 0.00067 -0.00031
Au16 0.00010 0.00050 -0.00037
Au17 0.02735 -0.01009 -0.03644
Au18 -0.00085 -0.00135 -0.00050
Au19 -0.00013 0.00003 0.00091
Au20 0.00025 0.00038 0.00045
Cl1 0.00064 -0.00191 -0.00163
Cl2 -0.00039 -0.00075 -0.00123
Cl3 -0.00130 0.00021 0.00408
Cl4 -0.00041 -0.00021 -0.00161
I1 0.00043 0.00014 0.00051
I2 -0.00005 0.00056 -0.00045
I3 -0.00015 0.00015 0.00089
I4 0.00551 0.00250 0.00054
I5 -0.00016 0.00021 -0.00045
I6 0.00028 0.00012 0.00096
I7 0.00039 0.00011 0.00016
I8 -0.07565 0.01649 -0.00483
I9 0.00014 -0.00015 -0.00050
I10 0.00012 0.00041 0.00107
I11 0.00024 0.00014 0.00005
I12 0.00427 0.00287 -0.00185
I13 0.00181 -0.00037 -0.00068
I14 0.00045 -0.00213 -0.00048
I15 0.00164 -0.00007 0.00234
I16 0.00006 -0.00131 -0.00266

I8 moved by -0.01500 0.00001 0.00002; energy -387958.809904
Au1 -0.00067 -0.00267 -0.00141
Au2 0.00009 0.00006 0.00048
Au3 -0.00004 -0.00052 -0.00044
Au4 0.00009 -0.00013 0.00027
Au5 0.00008 -0.00024 0.00021
Au6 -0.00121 -0.00247 0.00205
Au7 0.00004 -0.00027 -0.00064
Au8 -0.00020 -0.00025 0.00091
Au9 0.00141 0.00130 -0.00024
Au10 -0.03177 0.00923 -0.04360
Au11 0.00018 -0.00016 -0.00051
Au12 -0.00006 0.00000 -0.00042
Au13 -0.00210 0.00127 -0.00097
Au14 -0.00165 0.00085 0.00093
Au15 0.00032 0.00087 -0.00002
Au16 -0.00013 0.00055 -0.00066
Au17 -0.02601 0.00938 0.03551
Au18 0.00061 0.00105 0.00064
Au19 -0.00032 0.00008 0.00061
Au20 0.00024 0.00032 0.00057
Cl1 -0.00113 0.00105 -0.00079
Cl2 -0.00033 -0.00083 -0.00126
Cl3 0.00153 0.00051 -0.00182
Cl4 -0.00043 -0.00025 -0.00171
I1 0.00042 0.00012 0.00051
I2 -0.00049 -0.00039 0.00024
I3 -0.00036 -0.00021 0.00011
I4 -0.00458 -0.00256 -0.00120
I5 -0.00014 0.00011 -0.00041
I6 0.00044 0.00016 0.00100
I7 -0.00059 -0.00024 0.00018
I8 0.07494 -0.01648 0.00679
I9 -0.00037 0.00005 -0.00003
I10 -0.00045 -0.00081 0.00003
I11 0.00027 0.00009 0.00040
I12 -0.00470 -0.00255 0.00001
I13 -0.00129 0.00052 0.00312
I14 -0.00098 0.00248 -0.00145
I15 -0.00114 0.00100 -0.00057
I16 0.00048 -0.00002 0.00356

I8 moved by 0.00004 0.01500 0.00001; energy -387958.810263
Au1 0.00139 0.00102 0.00111
Au2 -0.00007 -0.00030 0.00053
Au3 -0.00010 -0.00064 -0.00050
Au4 0.00001 -0.00011 0.00028
Au5 -0.00015 -0.00058 0.00023
Au6 0.00108 0.00106 -0.00091
Au7 -0.00002 -0.00025 -0.00061
Au8 -0.00031 -0.00049 0.00123
Au9 0.00110 0.00266 -0.00163
Au10 -0.00794 0.00420 -0.01208
Au11 0.00022 -0.00010 -0.00014
Au12 -0.00009 -0.00006 -0.00061
Au13 -0.00108 0.00064 -0.00062
Au14 -0.00109 0.00052 0.00039
Au15 0.00057 0.00079 -0.00007
Au16 0.00007 0.00048 -0.00063
Au17 -0.00995 0.00429 0.01384
Au18 0.00020 0.00230 0.00178
Au19 -0.00033 0.00005 0.00077
Au20 0.00025 0.00038 0.00025
Cl1 -0.00265 0.00287 -0.00021
Cl2 -0.00037 -0.00081 -0.00128
Cl3 -0.00025 -0.00224 0.00022
Cl4 -0.00036 -0.00006 -0.00153
I1 0.00047 0.00019 0.00040
I2 0.00024 0.00167 -0.00138
I3 -0.00020 0.00084 0.00117
I4 0.00294 0.00072 0.00024
I5 -0.00016 0.00022 -0.00041
I6 0.00035 0.00005 0.00096
I7 0.00010 0.00017 0.00020
I8 0.01581 -0.02675 -0.00236
I9 -0.00019 -0.00004 -0.00019
I10 0.00041 0.00151 0.00188
I11 0.00062 0.00119 -0.00098
I12 0.00256 0.00126 -0.00145
I13 -0.00023 0.00025 0.00195
I14 -0.00243 0.00461 -0.00174
I15 -0.00023 0.00073 0.00040
I16 -0.00019 -0.00224 0.00149

I8 moved by -0.00004 -0.01500 -0.00001; energy -387958.810264
Au1 -0.00091 -0.00117 -0.00116
Au2 -0.00044 0.00034 0.00003
Au3 -0.00008 -0.00040 -0.00040
Au4 0.00011 -0.00013 0.00020
Au5 -0.00035 0.00026 0.00058
Au6 -0.00136 -0.00050 0.00163
Au7 0.00005 -0.00029 -0.00057
Au8 -0.00030 -0.00006 0.00071
Au9 -0.00025 -0.00252 0.00247
Au10 0.00893 -0.00460 0.01203
Au11 0.00012 -0.00022 -0.00073
Au12 0.00018 -0.00004 -0.00054
Au13 0.00064 0.00014 -0.00063
Au14 0.00039 -0.00005 0.00040
Au15 0.00049 0.00075 -0.00027
Au16 -0.00010 0.00057 -0.00040
Au17 0.01068 -0.00440 -0.01307
Au18 -0.00044 -0.00265 -0.00170
Au19 -0.00012 0.00006 0.00074
Au20 0.00024 0.00032 0.00078
Cl1 0.00207 -0.00364 -0.00217
Cl2 -0.00035 -0.00077 -0.00121
Cl3 0.00051 0.00290 0.00218
Cl4 -0.00048 -0.00040 -0.00179
I1 0.00038 0.00007 0.00063
I2 -0.00080 -0.00154 0.00121
I3 -0.00031 -0.00090 -0.00018
I4 -0.00210 -0.00085 -0.00089
I5 -0.00015 0.00010 -0.00045
I6 0.00038 0.00023 0.00101
I7 -0.00029 -0.00031 0.00014
I8 -0.01668 0.02674 0.00033
I9 -0.00004 -0.00006 -0.00034
I10 -0.00072 -0.00187 -0.00074
I11 -0.00010 -0.00095 0.00141
I12 -0.00292 -0.00087 -0.00039
I13 0.00078 -0.00012 0.00044
I14 0.00197 -0.00437 -0.00017
I15 0.00069 0.00022 0.00133
I16 0.00069 0.00096 -0.00047

I8 moved by 0.00393 0.00187 0.01435; energy -387958.809378
Au1 0.00261 0.00369 0.00159
Au2 -0.00035 0.00013 0.00048
Au3 -0.00006 -0.00056 -0.00128
Au4 0.00003 -0.00017 0.00015
Au5 -0.00017 -0.00043 0.00059
Au6 -0.00189 -0.00179 0.00119
Au7 -0.00002 -0.00026 -0.00065
Au8 -0.00041 -0.00048 0.00023
Au9 0.00014 -0.00391 0.00179
Au10 0.06127 -0.01801 0.07709
Au11 0.00012 -0.00023 -0.00065
Au12 -0.00031 -0.00022 -0.00070
Au13 0.00275 -0.00043 -0.00048
Au14 -0.00162 0.00052 0.00035
Au15 0.00031 0.00116 -0.00034
Au16 0.00022 0.00023 -0.00060
Au17 -0.04079 0.01525 0.04900
Au18 -0.00015 0.00314 0.00121
Au19 0.00021 0.00022 0.00076
Au20 0.00025 0.00054 0.00019
Cl1 0.00021 -0.00074 -0.00265
Cl2 -0.00032 -0.00089 -0.00091
Cl3 0.00069 -0.00017 0.00335
Cl4 -0.00039 0.00001 -0.00107
I1 0.00048 0.00007 0.00091
I2 -0.00069 -0.00118 0.00171
I3 -0.00007 0.00092 0.00182
I4 0.00112 0.00020 -0.00143
I5 -0.00024 0.00020 -0.00019
I6 0.00033 0.00012 0.00069
I7 0.00005 0.00003 0.00040
I8 -0.02283 -0.00064 -0.14273
I9 -0.00030 0.00001 0.00030
I10 0.00068 0.00204 0.00319
I11 -0.00030 -0.00074 0.00164
I12 0.00208 0.00143 -0.00237
I13 -0.00063 0.00029 0.00304
I14 -0.00079 0.00071 -0.00210
I15 0.00146 -0.00007 0.00306
I16 -0.00269 0.00001 0.00344

I8 moved by -0.00393 -0.00187 -0.01435; energy -387958.809371
Au1 -0.00216 -0.00390 -0.00163
Au2 -0.00016 -0.00009 0.00008
Au3 -0.00012 -0.00050 0.00035
Au4 0.00009 -0.00007 0.00033
Au5 -0.00033 0.00010 0.00023
Au6 0.00161 0.00236 -0.00043
Au7 0.00005 -0.00028 -0.00053
Au8 -0.00021 -0.00007 0.00168
Au9 0.00069 0.00404 -0.00089
Au10 -0.06428 0.01913 -0.08239
Au11 0.00022 -0.00010 -0.00023
Au12 0.00039 0.00012 -0.00045
Au13 -0.00325 0.00125 -0.00078
Au14 0.00093 -0.00005 0.00044
Au15 0.00075 0.00038 0.00000
Au16 -0.00025 0.00082 -0.00043
Au17 0.04352 -0.01613 -0.04998
Au18 -0.00008 -0.00349 -0.00108
Au19 -0.00065 -0.00010 0.00076
Au20 0.00024 0.00017 0.00083
Cl1 -0.00071 -0.00013 0.00024
Cl2 -0.00040 -0.00069 -0.00157
Cl3 -0.00060 0.00092 -0.00114
Cl4 -0.00045 -0.00046 -0.00222
I1 0.00037 0.00019 0.00012
I2 0.00013 0.00132 -0.00187
I3 -0.00044 -0.00099 -0.00083
I4 -0.00031 -0.00032 0.00075
I5 -0.00006 0.00011 -0.00066
I6 0.00039 0.00016 0.00127
I7 -0.00024 -0.00016 -0.00005
I8 0.02404 -0.00019 0.14783
I9 0.00007 -0.00012 -0.00082
I10 -0.00098 -0.00235 -0.00198
I11 0.00082 0.00098 -0.00121
I12 -0.00240 -0.00104 0.00054
I13 0.00116 -0.00014 -0.00061
I14 0.00026 -0.00033 0.00018
I15 -0.00094 0.00100 -0.00126
I16 0.00331 -0.00133 -0.00255

I9 moved by 0.01500 -0.00001 -0.00002; energy -387958.810261
Au1 0.00033 -0.00010 0.00038
Au2 -0.00025 -0.00004 0.00018
Au3 0.00016 0.00042 -0.00040
Au4 -0.00030 -0.00034 0.00002
Au5 -0.00028 -0.00001 0.00041
Au6 -0.00013 0.00034 0.00036
Au7 -0.00039 -0.00041 -0.00041
Au8 -0.00002 0.00041 0.00096
Au9 0.00048 0.00012 0.00041
Au10 0.00034 0.00001 -0.00017
Au11 0.00331 0.00916 -0.01278
Au12 0.00087 -0.00124 0.00051
Au13 -0.00033 0.00035 -0.00054
Au14 -0.00026 0.00018 0.00001
Au15 0.00267 0.00011 0.00163
Au16 0.00268 0.00029 -0.00245
Au17 0.00014 -0.00021 0.00019
Au18 -0.00029 -0.00008 0.00008
Au19 0.00076 -0.00072 -0.00040
Au20 0.00362 0.00903 0.01357
Cl1 -0.00030 -0.00040 -0.00119
Cl2 0.00240 0.00112 -0.00192
Cl3 0.00045 0.00043 0.00128
Cl4 0.00002 -0.00218 -0.00105
I1 0.00112 -0.00220 -0.00002
I2 -0.00182 0.00062 0.00107
I3 0.00259 -0.00105 0.00306
I4 0.00040 -0.00006 -0.00028
I5 0.00477 0.00293 0.00044
I6 0.00057 -0.00001 0.00097
I7 0.00009 0.00064 -0.00069
I8 -0.00012 -0.00012 -0.00110
I9 -0.02691 -0.01642 -0.00032
I10 -0.00172 0.00036 -0.00042
I11 0.00016 0.00012 0.00030
I12 -0.00023 0.00019 -0.00098
I13 0.00124 -0.00016 0.00214
I14 -0.00011 0.00016 -0.00068
I15 0.00111 0.00040 0.00004
I16 0.00320 -0.00165 -0.00222

I9 moved by -0.01500 0.00001 0.00002; energy -387958.810265
Au1 0.00016 -0.00005 -0.00040
Au2 -0.00026 0.00008 0.00038
Au3 -0.00034 -0.00146 -0.00052
Au4 0.00041 0.00010 0.00047
Au5 -0.00022 -0.00032 0.00040
Au6 -0.00015 0.00023 0.00037
Au7 0.00042 -0.00013 -0.00076
Au8 -0.00060 -0.00098 0.00096
Au9 0.00036 -0.00001 0.00048
Au10 0.00034 -0.00015 -0.00016
Au11 -0.00322 -0.00969 0.01204
Au12 -0.00077 0.00115 -0.00168
Au13 -0.00013 0.00045 -0.00072
Au14 -0.00042 0.00030 0.00079
Au15 -0.00163 0.00143 -0.00200
Au16 -0.00267 0.00077 0.00137
Au17 0.00075 -0.00012 0.00051
Au18 0.00005 -0.00024 0.00006
Au19 -0.00122 0.00083 0.00191
Au20 -0.00288 -0.00810 -0.01235
Cl1 -0.00020 -0.00046 -0.00121
Cl2 -0.00320 -0.00276 -0.00056
Cl3 -0.00013 0.00024 0.00118
Cl4 -0.00086 0.00168 -0.00226
I1 -0.00025 0.00249 0.00105
I2 0.00128 -0.00049 -0.00128
I3 -0.00305 0.00096 -0.00200
I4 0.00040 -0.00006 -0.00037
I5 -0.00495 -0.00253 -0.00129
I6 0.00016 0.00029 0.00100
I7 -0.00028 -0.00078 0.00107
I8 -0.00064 0.00004 -0.00059
I9 0.02660 0.01625 -0.00062
I10 0.00138 -0.00073 0.00152
I11 0.00035 0.00012 0.00014
I12 -0.00009 0.00019 -0.00086
I13 -0.00068 0.00031 0.00021
I14 -0.00042 0.00020 -0.00124
I15 -0.00065 0.00055 0.00165
I16 -0.00278 0.00039 0.00332

I9 moved by 0.00004 0.01500 0.00001; energy -387958.809937
Au1 0.00018 -0.00008 -0.00017
Au2 -0.00015 0.00028 0.00009
Au3 0.00084 0.00134 0.00008
Au4 0.00008 -0.00044 0.00006
Au5 -0.00019 -0.00006 0.00018
Au6 -0.00018 0.00026 0.00039
Au7 -0.00010 -0.00057 -0.00028
Au8 0.00029 0.00088 0.00035
Au9 0.00045 0.00004 0.00038
Au10 0.00044 -0.00009 -0.00002
Au11 0.00973 0.02849 -0.03882
Au12 -0.00272 0.00111 -0.00213
Au13 -0.00029 0.00043 -0.00044
Au14 -0.00035 0.00021 0.00043
Au15 0.00142 -0.00009 0.00042
Au16 0.00129 -0.00026 -0.00109
Au17 0.00049 -0.00031 0.00032
Au18 -0.00007 -0.00032 -0.00002
Au19 -0.00255 0.00046 0.00232
Au20 0.00863 0.02589 0.03821
Cl1 -0.00031 -0.00042 -0.00108
Cl2 0.00085 -0.00012 -0.00159
Cl3 0.00027 0.00089 0.00140
Cl4 -0.00160 0.00272 -0.00241
I1 -0.00197 0.00523 0.00150
I2 0.00030 0.00009 0.00343
I3 -0.00113 0.00020 -0.00022
I4 0.00041 -0.00006 -0.00040
I5 0.00272 0.00111 0.00013
I6 0.00020 0.00062 0.00095
I7 0.00053 0.00210 -0.00223
I8 -0.00048 -0.00003 -0.00075
I9 -0.01661 -0.07022 0.00130
I10 0.00034 -0.00017 -0.00252
I11 0.00029 0.00000 0.00027
I12 -0.00007 0.00021 -0.00075
I13 0.00023 0.00011 0.00097
I14 -0.00027 0.00033 -0.00112
I15 0.00000 0.00056 0.00130
I16 -0.00092 -0.00034 0.00155

I9 moved by -0.00004 -0.01500 -0.00001; energy -387958.809939
Au1 0.00031 -0.00007 0.00014
Au2 -0.00037 -0.00025 0.00048
Au3 -0.00102 -0.00239 -0.00099
Au4 0.00003 0.00019 0.00042
Au5 -0.00030 -0.00028 0.00063
Au6 -0.00010 0.00031 0.00034
Au7 0.00014 0.00004 -0.00090
Au8 -0.00091 -0.00142 0.00157
Au9 0.00038 0.00007 0.00051
Au10 0.00024 -0.00005 -0.00031
Au11 -0.00903 -0.02828 0.03623
Au12 0.00279 -0.00121 0.00097
Au13 -0.00017 0.00037 -0.00081
Au14 -0.00033 0.00026 0.00037
Au15 -0.00033 0.00162 -0.00074
Au16 -0.00134 0.00131 0.00007
Au17 0.00040 -0.00002 0.00037
Au18 -0.00016 0.00000 0.00015
Au19 0.00212 -0.00035 -0.00082
Au20 -0.00843 -0.02552 -0.03877
Cl1 -0.00018 -0.00045 -0.00132
Cl2 -0.00158 -0.00144 -0.00091
Cl3 0.00005 -0.00020 0.00108
Cl4 0.00080 -0.00326 -0.00092
I1 0.00276 -0.00484 -0.00047
I2 -0.00088 0.00002 -0.00376
I3 0.00060 -0.00025 0.00120
I4 0.00039 -0.00006 -0.00025
I5 -0.00300 -0.00080 -0.00101
I6 0.00053 -0.00034 0.00101
I7 -0.00074 -0.00229 0.00267
I8 -0.00028 -0.00005 -0.00094
I9 0.01634 0.06989 0.00168
I10 -0.00063 -0.00016 0.00349
I11 0.00022 0.00023 0.00017
I12 -0.00024 0.00017 -0.00109
I13 0.00032 0.00002 0.00140
I14 -0.00026 0.00004 -0.00080
I15 0.00046 0.00040 0.00039
I16 0.00141 -0.00096 -0.00053

I9 moved by 0.00393 0.00187 0.01435; energy -387958.809405
Au1 0.00003 0.00001 -0.00020
Au2 -0.00068 -0.00026 0.00010
Au3 0.00072 0.00226 -0.00020
Au4 -0.00016 -0.00027 0.00031
Au5 -0.00008 -0.00053 0.00024
Au6 -0.00016 0.00025 0.00022
Au7 0.00017 -0.00024 -0.00030
Au8 -0.00055 -0.00128 0.00089
Au9 0.00050 0.00007 0.00033
Au10 0.00018 0.00011 -0.00026
Au11 -0.01378 -0.04209 0.04947
Au12 0.00273 -0.00245 0.00072
Au13 -0.00011 0.00047 -0.00075
Au14 -0.00012 0.00013 0.00006
Au15 0.00464 0.00032 0.00171
Au16 -0.00279 0.00033 0.00003
Au17 0.00050 -0.00022 -0.00080
Au18 -0.00009 -0.00004 -0.00105
Au19 -0.00323 0.00177 0.00206
Au20 0.01873 0.05443 0.07162
Cl1 -0.00018 -0.00033 -0.00080
Cl2 0.00090 0.00034 -0.00264
Cl3 0.00046 0.00087 0.00214
Cl4 -0.00059 0.00037 -0.00264
I1 0.00076 -0.00057 -0.00067
I2 0.00037 0.00314 0.00492
I3 0.00327 -0.00133 0.00443
I4 0.00044 -0.00015 -0.00001
I5 0.00084 0.00059 -0.00140
I6 0.00039 0.00019 0.00118
I7 -0.00039 -0.00139 0.00240
I8 -0.00055 0.00002 -0.00028
I9 -0.00907 -0.01232 -0.14197
I10 -0.00145 -0.00301 0.00351
I11 0.00019 0.00009 -0.00003
I12 -0.00022 0.00017 -0.00059
I13 0.00129 -0.00041 0.00277
I14 -0.00015 0.00001 -0.00007
I15 -0.00036 0.00066 0.00195
I16 -0.00240 0.00029 0.00360

I9 moved by -0.00393 -0.00187 -0.01435; energy -387958.809382
Au1 0.00045 -0.00016 0.00017
Au2 0.00016 0.00029 0.00045
Au3 -0.00091 -0.00335 -0.00072
Au4 0.00027 0.00003 0.00017
Au5 -0.00041 0.00019 0.00057
Au6 -0.00012 0.00032 0.00051
Au7 -0.00013 -0.00031 -0.00087
Au8 -0.00007 0.00072 0.00104
Au9 0.00033 0.00004 0.00055
Au10 0.00050 -0.00024 -0.00008
Au11 0.01486 0.04357 -0.05200
Au12 -0.00266 0.00238 -0.00186
Au13 -0.00035 0.00032 -0.00050
Au14 -0.00055 0.00034 0.00073
Au15 -0.00364 0.00121 -0.00206
Au16 0.00276 0.00074 -0.00104
Au17 0.00039 -0.00012 0.00145
Au18 -0.00014 -0.00027 0.00114
Au19 0.00280 -0.00168 -0.00053
Au20 -0.01919 -0.05716 -0.07518
Cl1 -0.00032 -0.00054 -0.00159
Cl2 -0.00163 -0.00193 0.00016
Cl3 -0.00013 -0.00016 0.00037
Cl4 -0.00026 -0.00083 -0.00070
I1 0.00011 0.00082 0.00169
I2 -0.00097 -0.00320 -0.00539
I3 -0.00367 0.00123 -0.00331
I4 0.00036 0.00002 -0.00063
I5 -0.00115 -0.00027 0.00051
I6 0.00033 0.00009 0.00079
I7 0.00018 0.00122 -0.00200
I8 -0.00021 -0.00009 -0.00139
I9 0.00908 0.01401 0.14789
I10 0.00117 0.00275 -0.00253
I11 0.00032 0.00015 0.00047
I12 -0.00009 0.00021 -0.00125
I13 -0.00075 0.00056 -0.00043
I14 -0.00038 0.00035 -0.00183
I15 0.00082 0.00029 -0.00026
I16 0.00283 -0.00157 -0.00251

I10 moved by 0.01500 -0.00001 -0.00002; energy -387958.810249
Au1 0.00028 -0.00006 -0.00003
Au2 -0.00015 -0.00004 0.00056
Au3 0.00087 -0.00185 -0.00180
Au4 -0.00030 -0.00018 0.00005
Au5 -0.00027 -0.00001 0.00044
Au6 -0.00017 0.00028 0.00015
Au7 0.00282 -0.00056 0.00135
Au8 0.00531 0.01056 0.01608
Au9 0.00040 0.00006 0.00073
Au10 0.00036 0.00007 -0.00019
Au11 0.00361 0.00903 -0.01279
Au12 0.00277 -0.00036 -0.00263
Au13 -0.00038 0.00043 -0.00076
Au14 -0.00030 0.00028 0.00039
Au15 0.00016 0.00070 0.00003
Au16 0.00083 -0.00064 0.00069
Au17 0.00040 -0.00022 0.00046
Au18 -0.00014 -0.00021 -0.00002
Au19 0.00004 0.00088 0.00073
Au20 0.00051 0.00106 0.00051
Cl1 -0.00006 -0.00048 -0.00143
Cl2 -0.00015 -0.00101 -0.00126
Cl3 0.00027 0.00028 0.00112
Cl4 -0.00286 0.00010 -0.00073
I1 0.00142 0.00009 -0.00033
I2 0.00078 -0.00315 0.00066
I3 -0.00029 0.00002 0.00048
I4 0.00180 -0.00049 -0.00125
I5 0.00078 -0.00003 0.00041
I6 0.00528 0.00276 0.00019
I7 -0.00007 -0.00003 0.00013
I8 -0.00009 0.00052 -0.00015
I9 -0.00166 0.00043 -0.00127
I10 -0.02853 -0.01923 -0.00077
I11 0.00024 0.00012 0.00020
I12 -0.00024 0.00018 -0.00091
I13 0.00544 0.00284 0.00190
I14 -0.00006 0.00079 -0.00174
I15 0.00112 -0.00229 0.00025
I16 0.00021 -0.00065 0.00056

I10 moved by -0.01500 0.00001 0.00002; energy -387958.810253
Au1 0.00021 -0.00009 0.00000
Au2 -0.00037 0.00008 0.00000
Au3 -0.00104 0.00080 0.00091
Au4 0.00042 -0.00007 0.00043
Au5 -0.00024 -0.00031 0.00038
Au6 -0.00011 0.00029 0.00058
Au7 -0.00275 0.00002 -0.00247
Au8 -0.00619 -0.01132 -0.01432
Au9 0.00044 0.00004 0.00015
Au10 0.00034 -0.00022 -0.00014
Au11 -0.00305 -0.00916 0.01175
Au12 -0.00272 0.00026 0.00153
Au13 -0.00009 0.00036 -0.00050
Au14 -0.00038 0.00019 0.00041
Au15 0.00090 0.00083 -0.00037
Au16 -0.00086 0.00169 -0.00170
Au17 0.00049 -0.00011 0.00023
Au18 -0.00009 -0.00010 0.00015
Au19 -0.00051 -0.00079 0.00080
Au20 -0.00002 -0.00034 0.00052
Cl1 -0.00044 -0.00038 -0.00097
Cl2 -0.00057 -0.00056 -0.00123
Cl3 0.00005 0.00039 0.00132
Cl4 0.00201 -0.00051 -0.00255
I1 -0.00057 0.00017 0.00137
I2 -0.00132 0.00335 -0.00086
I3 -0.00023 -0.00008 0.00052
I4 -0.00097 0.00036 0.00057
I5 -0.00109 0.00033 -0.00127
I6 -0.00442 -0.00239 0.00176
I7 -0.00013 -0.00010 0.00021
I8 -0.00067 -0.00060 -0.00158
I9 0.00144 -0.00055 0.00075
I10 0.02822 0.01883 0.00216
I11 0.00027 0.00012 0.00024
I12 -0.00008 0.00021 -0.00093
I13 -0.00503 -0.00280 0.00045
I14 -0.00048 -0.00042 -0.00021
I15 -0.00067 0.00321 0.00145
I16 0.00027 -0.00064 0.00047

I10 moved by 0.00004 0.01500 0.00001; energy -387958.809861
Au1 0.00026 -0.00010 -0.00005
Au2 -0.00028 0.00004 0.00021
Au3 -0.00311 0.00072 0.00131
Au4 0.00002 -0.00052 -0.00002
Au5 -0.00022 -0.00003 0.00025
Au6 -0.00015 0.00026 0.00038
Au7 0.00139 -0.00111 -0.00001
Au8 0.01077 0.03208 0.04416
Au9 0.00040 0.00004 0.00036
Au10 0.00039 0.00006 0.00002
Au11 0.00900 0.02799 -0.03791
Au12 0.00142 -0.00085 -0.00124
Au13 -0.00022 0.00032 -0.00058
Au14 -0.00036 0.00020 0.00051
Au15 0.00041 0.00037 0.00012
Au16 -0.00278 0.00156 -0.00213
Au17 0.00049 -0.00003 0.00054
Au18 -0.00004 0.00003 -0.00006
Au19 0.00065 0.00165 0.00114
Au20 0.00090 0.00177 -0.00003
Cl1 -0.00026 -0.00034 -0.00113
Cl2 -0.00041 -0.00012 -0.00124
Cl3 0.00015 0.00032 0.00127
Cl4 -0.00011 -0.00168 0.00103
I1 0.00020 0.00023 0.00096
I2 -0.00342 0.00590 -0.00126
I3 -0.00030 -0.00002 0.00052
I4 -0.00004 0.00023 0.00001
I5 -0.00021 0.00028 -0.00066
I6 0.00291 0.00099 0.00039
I7 -0.00006 0.00002 0.00000
I8 0.00023 0.00163 0.00102
I9 0.00040 -0.00009 -0.00335
I10 -0.01936 -0.08006 -0.00449
I11 0.00030 0.00016 0.00024
I12 -0.00018 0.00011 -0.00096
I13 0.00314 0.00095 0.00173
I14 0.00036 0.00212 -0.00326
I15 -0.00253 0.00556 0.00182
I16 0.00025 -0.00066 0.00039

I10 moved by -0.00004 -0.01500 -0.00001; energy -387958.809867
Au1 0.00023 -0.00005 0.00002
Au2 -0.00023 0.00000 0.00036
Au3 0.00291 -0.00177 -0.00220
Au4 0.00010 0.00028 0.00050
Au5 -0.00029 -0.00029 0.00056
Au6 -0.00013 0.00031 0.00035
Au7 -0.00138 0.00057 -0.00118
Au8 -0.01101 -0.03211 -0.04041
Au9 0.00044 0.00008 0.00053
Au10 0.00031 -0.00022 -0.00035
Au11 -0.00900 -0.02884 0.03876
Au12 -0.00131 0.00076 0.00007
Au13 -0.00025 0.00047 -0.00067
Au14 -0.00033 0.00027 0.00029
Au15 0.00065 0.00116 -0.00045
Au16 0.00277 -0.00050 0.00112
Au17 0.00040 -0.00031 0.00014
Au18 -0.00018 -0.00034 0.00019
Au19 -0.00110 -0.00154 0.00039
Au20 -0.00042 -0.00107 0.00106
Cl1 -0.00023 -0.00053 -0.00126
Cl2 -0.00031 -0.00145 -0.00126
Cl3 0.00016 0.00034 0.00117
Cl4 -0.00067 0.00130 -0.00417
I1 0.00064 0.00002 0.00007
I2 0.00279 -0.00558 0.00107
I3 -0.00022 -0.00005 0.00048
I4 0.00083 -0.00035 -0.00066
I5 -0.00009 0.00004 -0.00020
I6 -0.00217 -0.00071 0.00159
I7 -0.00013 -0.00016 0.00034
I8 -0.00101 -0.00175 -0.00279
I9 -0.00067 -0.00008 0.00296
I10 0.01901 0.07963 0.00188
I11 0.00021 0.00008 0.00020
I12 -0.00013 0.00027 -0.00088
I13 -0.00261 -0.00081 0.00065
I14 -0.00088 -0.00171 0.00124
I15 0.00306 -0.00475 -0.00012
I16 0.00023 -0.00062 0.00065

I10 moved by 0.00393 0.00187 0.01435; energy -387958.809402
Au1 0.00025 -0.00011 -0.00008
Au2 -0.00038 0.00006 0.00002
Au3 -0.00339 0.00165 0.00075
Au4 -0.00032 -0.00035 0.00037
Au5 -0.00009 -0.00049 0.00032
Au6 0.00000 0.00024 0.00004
Au7 0.00464 -0.00044 0.00113
Au8 0.02234 0.06238 0.08058
Au9 0.00038 0.00007 0.00020
Au10 0.00018 0.00043 -0.00020
Au11 -0.01429 -0.04439 0.05106
Au12 -0.00267 -0.00018 0.00014
Au13 -0.00021 0.00032 -0.00131
Au14 -0.00033 0.00022 0.00031
Au15 0.00078 0.00089 0.00013
Au16 0.00272 -0.00172 0.00092
Au17 0.00075 0.00007 0.00026
Au18 -0.00044 -0.00041 -0.00012
Au19 0.00056 0.00284 0.00088
Au20 -0.00007 -0.00098 0.00059
Cl1 0.00038 -0.00066 -0.00042
Cl2 -0.00035 -0.00078 -0.00106
Cl3 0.00013 0.00029 0.00157
Cl4 -0.00065 0.00069 0.00019
I1 -0.00031 0.00032 0.00171
I2 -0.00081 0.00070 -0.00155
I3 -0.00020 0.00012 0.00075
I4 -0.00048 0.00032 0.00112
I5 0.00095 -0.00032 0.00104
I6 0.00258 0.00132 -0.00079
I7 -0.00011 -0.00021 0.00061
I8 0.00026 0.00153 0.00180
I9 -0.00141 -0.00286 0.00279
I10 -0.01176 -0.01912 -0.14390
I11 0.00021 0.00012 0.00040
I12 -0.00019 0.00022 -0.00119
I13 0.00116 0.00035 -0.00015
I14 -0.00063 -0.00100 0.00097
I15 0.00063 -0.00044 -0.00067
I16 0.00022 -0.00071 0.00075

I10 moved by -0.00393 -0.00187 -0.01435; energy -387958.809421
Au1 0.00024 -0.00004 0.00005
Au2 -0.00013 -0.00002 0.00056
Au3 0.00319 -0.00270 -0.00168
Au4 0.00044 0.00010 0.00011
Au5 -0.00041 0.00018 0.00050
Au6 -0.00028 0.00033 0.00070
Au7 -0.00454 -0.00010 -0.00229
Au8 -0.02185 -0.05926 -0.07397
Au9 0.00045 0.00004 0.00069
Au10 0.00052 -0.00060 -0.00013
Au11 0.01389 0.04227 -0.05023
Au12 0.00276 0.00007 -0.00131
Au13 -0.00024 0.00047 0.00008
Au14 -0.00035 0.00025 0.00049
Au15 0.00027 0.00064 -0.00047
Au16 -0.00273 0.00275 -0.00195
Au17 0.00012 -0.00041 0.00042
Au18 0.00022 0.00010 0.00025
Au19 -0.00100 -0.00270 0.00065
Au20 0.00055 0.00170 0.00043
Cl1 -0.00091 -0.00019 -0.00202
Cl2 -0.00036 -0.00080 -0.00144
Cl3 0.00019 0.00037 0.00085
Cl4 -0.00012 -0.00092 -0.00329
I1 0.00116 -0.00006 -0.00068
I2 0.00028 -0.00056 0.00137
I3 -0.00032 -0.00019 0.00024
I4 0.00130 -0.00044 -0.00181
I5 -0.00124 0.00063 -0.00187
I6 -0.00185 -0.00103 0.00273
I7 -0.00009 0.00007 -0.00027
I8 -0.00105 -0.00168 -0.00362
I9 0.00113 0.00262 -0.00319
I10 0.01100 0.01679 0.13846
I11 0.00030 0.00011 0.00004
I12 -0.00012 0.00016 -0.00065
I13 -0.00060 -0.00021 0.00254
I14 0.00012 0.00141 -0.00295
I15 -0.00018 0.00141 0.00236
I16 0.00027 -0.00058 0.00028

I11 moved by 0.01500 -0.00001 -0.00002; energy -387958.809908
Au1 -0.00008 -0.00021 0.00017
Au2 0.00170 -0.00103 -0.00009
Au3 0.00003 -0.00052 -0.00060
Au4 0.00005 -0.00010 0.00014
Au5 0.00078 0.00266 0.00203
Au6 0.02960 -0.00953 0.03847
Au7 0.00000 -0.00026 -0.00051
Au8 -0.00022 -0.00020 0.00113
Au9 0.03081 -0.00875 -0.04171
Au10 0.00088 0.00258 -0.00168
Au11 0.00016 -0.00016 -0.00038
Au12 0.00005 -0.00011 -0.00072
Au13 0.00114 -0.00018 -0.00008
Au14 -0.00061 0.00040 0.00012
Au15 0.00055 0.00079 -0.00026
Au16 -0.00021 0.00051 -0.00052
Au17 -0.00031 -0.00168 0.00097
Au18 -0.00102 -0.00135 -0.00045
Au19 -0.00024 -0.00006 0.00091
Au20 0.00024 0.00034 0.00051
Cl1 -0.00188 -0.00078 -0.00393
Cl2 -0.00027 -0.00070 -0.00128
Cl3 0.00334 0.00148 0.00208
Cl4 0.00021 -0.00043 -0.00131
I1 0.00256 -0.00049 -0.00123
I2 -0.00030 0.00009 -0.00008
I3 0.00072 -0.00293 0.00096
I4 0.00038 -0.00066 0.00274
I5 0.00011 0.00112 0.00039
I6 0.00041 0.00010 0.00100
I7 0.00475 0.00228 -0.00073
I8 -0.00040 0.00032 -0.00147
I9 -0.00021 -0.00002 -0.00031
I10 -0.00018 -0.00015 0.00050
I11 -0.07434 0.01969 0.00454
I12 0.00031 0.00036 -0.00093
I13 0.00036 0.00004 0.00141
I14 -0.00018 0.00023 -0.00074
I15 0.00028 0.00053 0.00097
I16 0.00103 -0.00322 -0.00003

I11 moved by -0.01500 0.00001 0.00002; energy -387958.809902
Au1 0.00056 0.00007 -0.00020
Au2 -0.00220 0.00107 0.00066
Au3 -0.00020 -0.00054 -0.00031
Au4 0.00007 -0.00015 0.00034
Au5 -0.00128 -0.00296 -0.00119
Au6 -0.02926 0.00971 -0.03596
Au7 0.00004 -0.00029 -0.00066
Au8 -0.00040 -0.00034 0.00080
Au9 -0.03034 0.00917 0.04430
Au10 -0.00018 -0.00274 0.00137
Au11 0.00018 -0.00016 -0.00050
Au12 0.00005 0.00001 -0.00043
Au13 -0.00159 0.00097 -0.00116
Au14 -0.00007 0.00007 0.00068
Au15 0.00051 0.00074 -0.00008
Au16 0.00018 0.00055 -0.00052
Au17 0.00120 0.00136 -0.00031
Au18 0.00079 0.00101 0.00055
Au19 -0.00022 0.00016 0.00061
Au20 0.00025 0.00037 0.00051
Cl1 0.00130 -0.00004 0.00171
Cl2 -0.00045 -0.00087 -0.00121
Cl3 -0.00311 -0.00085 0.00037
Cl4 -0.00107 -0.00003 -0.00205
I1 -0.00164 0.00073 0.00217
I2 -0.00025 0.00007 -0.00012
I3 -0.00123 0.00290 0.00006
I4 0.00049 0.00051 -0.00326
I5 -0.00040 -0.00079 -0.00123
I6 0.00031 0.00018 0.00097
I7 -0.00484 -0.00235 0.00107
I8 -0.00036 -0.00040 -0.00022
I9 -0.00002 -0.00009 -0.00021
I10 -0.00014 -0.00024 0.00061
I11 0.07450 -0.01940 -0.00782
I12 -0.00063 0.00003 -0.00092
I13 0.00019 0.00010 0.00096
I14 -0.00036 0.00013 -0.00118
I15 0.00019 0.00042 0.00073
I16 -0.00055 0.00191 0.00108

I11 moved by 0.00004 0.01500 0.00001; energy -387958.810249
Au1 0.00031 -0.00041 -0.00025
Au2 -0.00113 0.00028 0.00021
Au3 -0.00001 -0.00056 -0.00032
Au4 0.00008 -0.00014 -0.00004
Au5 0.00082 0.00060 0.00150
Au6 -0.00992 0.00363 -0.01258
Au7 0.00003 -0.00025 -0.00021
Au8 -0.00026 -0.00037 0.00089
Au9 -0.00885 0.00465 0.01427
Au10 0.00121 0.00092 -0.00142
Au11 0.00011 -0.00012 -0.00046
Au12 -0.00005 -0.00002 -0.00056
Au13 -0.00097 0.00069 -0.00066
Au14 -0.00017 -0.00014 0.00052
Au15 0.00057 0.00086 -0.00045
Au16 -0.00006 0.00029 -0.00037
Au17 0.00065 0.00258 -0.00155
Au18 0.00028 0.00285 0.00220
Au19 -0.00032 0.00002 0.00078
Au20 0.00018 0.00036 0.00056
Cl1 -0.00046 -0.00297 -0.00040
Cl2 -0.00029 -0.00056 -0.00106
Cl3 0.00216 0.00081 0.00202
Cl4 -0.00052 0.00012 -0.00183
I1 -0.00023 0.00043 0.00106
I2 -0.00028 0.00008 -0.00017
I3 -0.00349 0.00606 -0.00044
I4 -0.00014 -0.00146 -0.00117
I5 0.00082 0.00316 0.00210
I6 0.00032 0.00010 0.00093
I7 0.00229 0.00059 -0.00031
I8 -0.00036 0.00104 -0.00189
I9 -0.00011 -0.00017 -0.00028
I10 -0.00016 -0.00016 0.00056
I11 0.01956 -0.02873 -0.00370
I12 -0.00001 0.00042 -0.00091
I13 0.00025 0.00010 0.00107
I14 -0.00001 0.00109 -0.00007
I15 0.00033 0.00067 0.00114
I16 -0.00216 0.00367 0.00131

I11 moved by -0.00004 -0.01500 -0.00001; energy -387958.810246
Au1 0.00017 0.00027 0.00021
Au2 0.00064 -0.00024 0.00036
Au3 -0.00017 -0.00050 -0.00059
Au4 0.00003 -0.00011 0.00052
Au5 -0.00131 -0.00093 -0.00067
Au6 0.00945 -0.00283 0.01318
Au7 0.00000 -0.00029 -0.00097
Au8 -0.00036 -0.00018 0.00105
Au9 0.00995 -0.00478 -0.01363
Au10 -0.00052 -0.00106 0.00110
Au11 0.00022 -0.00020 -0.00042
Au12 0.00015 -0.00008 -0.00058
Au13 0.00050 0.00011 -0.00058
Au14 -0.00051 0.00061 0.00028
Au15 0.00050 0.00067 0.00011
Au16 0.00003 0.00078 -0.00067
Au17 0.00024 -0.00296 0.00227
Au18 -0.00052 -0.00312 -0.00202
Au19 -0.00014 0.00008 0.00074
Au20 0.00030 0.00034 0.00046
Cl1 -0.00009 0.00210 -0.00196
Cl2 -0.00043 -0.00101 -0.00142
Cl3 -0.00187 -0.00014 0.00041
Cl4 -0.00033 -0.00057 -0.00152
I1 0.00109 -0.00017 -0.00007
I2 -0.00027 0.00008 -0.00003
I3 0.00286 -0.00594 0.00142
I4 0.00097 0.00135 0.00053
I5 -0.00115 -0.00290 -0.00303
I6 0.00040 0.00018 0.00104
I7 -0.00245 -0.00074 0.00065
I8 -0.00041 -0.00111 0.00021
I9 -0.00011 0.00006 -0.00025
I10 -0.00016 -0.00023 0.00055
I11 -0.01905 0.02897 0.00450
I12 -0.00031 -0.00003 -0.00093
I13 0.00030 0.00004 0.00130
I14 -0.00051 -0.00073 -0.00184
I15 0.00014 0.00028 0.00056
I16 0.00272 -0.00507 -0.00029

I11 moved by 0.00393 0.00187 0.01435; energy -387958.809403
Au1 0.00026 -0.00037 0.00029
Au2 -0.00264 0.00052 0.00024
Au3 -0.00027 -0.00024 -0.00065
Au4 0.00007 -0.00005 -0.00014
Au5 0.00224 0.00348 0.00220
Au6 0.05659 -0.01907 0.06546
Au7 -0.00007 -0.00045 -0.00076
Au8 -0.00021 -0.00041 0.00085
Au9 -0.04922 0.01654 0.06631
Au10 -0.00156 -0.00254 0.00061
Au11 0.00012 -0.00019 -0.00047
Au12 -0.00020 -0.00022 -0.00074
Au13 0.00136 -0.00015 -0.00045
Au14 -0.00055 0.00050 0.00046
Au15 0.00070 0.00086 -0.00059
Au16 -0.00011 0.00033 -0.00156
Au17 0.00029 -0.00373 0.00139
Au18 -0.00025 0.00402 0.00149
Au19 -0.00007 0.00019 0.00068
Au20 0.00024 0.00033 0.00047
Cl1 -0.00165 -0.00049 -0.00028
Cl2 -0.00067 -0.00145 -0.00031
Cl3 0.00061 0.00057 0.00041
Cl4 0.00030 -0.00051 -0.00051
I1 -0.00064 0.00041 0.00228
I2 -0.00026 0.00000 0.00011
I3 -0.00075 0.00045 -0.00108
I4 0.00337 -0.00131 0.00400
I5 0.00094 0.00380 0.00340
I6 0.00033 0.00015 0.00119
I7 0.00242 0.00125 -0.00144
I8 -0.00055 -0.00096 0.00049
I9 -0.00007 -0.00001 -0.00055
I10 -0.00019 -0.00016 0.00073
I11 -0.01159 -0.00185 -0.14577
I12 0.00002 0.00025 -0.00073
I13 0.00041 0.00002 0.00166
I14 0.00027 0.00120 0.00057
I15 0.00034 0.00078 0.00153
I16 0.00066 -0.00150 -0.00078

I11 moved by -0.00393 -0.00187 -0.01435; energy -387958.809425
Au1 0.00022 0.00022 -0.00032
Au2 0.00213 -0.00048 0.00034
Au3 0.00010 -0.00082 -0.00025
Au4 0.00005 -0.00020 0.00063
Au5 -0.00270 -0.00376 -0.00137
Au6 -0.05368 0.01837 -0.06095
Au7 0.00010 -0.00008 -0.00041
Au8 -0.00041 -0.00013 0.00109
Au9 0.04783 -0.01585 -0.06305
Au10 0.00225 0.00240 -0.00097
Au11 0.00022 -0.00013 -0.00040
Au12 0.00030 0.00013 -0.00040
Au13 -0.00181 0.00093 -0.00080
Au14 -0.00014 -0.00004 0.00033
Au15 0.00037 0.00066 0.00027
Au16 0.00008 0.00073 0.00057
Au17 0.00059 0.00337 -0.00072
Au18 0.00000 -0.00430 -0.00137
Au19 -0.00040 -0.00010 0.00085
Au20 0.00025 0.00037 0.00055
Cl1 0.00098 -0.00034 -0.00201
Cl2 -0.00004 -0.00010 -0.00221
Cl3 -0.00030 0.00009 0.00207
Cl4 -0.00119 0.00006 -0.00289
I1 0.00153 -0.00016 -0.00132
I2 -0.00030 0.00016 -0.00031
I3 0.00024 -0.00053 0.00209
I4 -0.00235 0.00111 -0.00440
I5 -0.00127 -0.00361 -0.00439
I6 0.00040 0.00013 0.00077
I7 -0.00260 -0.00139 0.00177
I8 -0.00021 0.00088 -0.00217
I9 -0.00016 -0.00010 0.00003
I10 -0.00014 -0.00023 0.00038
I11 0.01108 0.00287 0.13990
I12 -0.00033 0.00014 -0.00111
I13 0.00015 0.00012 0.00071
I14 -0.00079 -0.00081 -0.00246
I15 0.00012 0.00017 0.00014
I16 -0.00019 0.00023 0.00182

I12 moved by 0.01500 -0.00001 -0.00002; energy -387958.809932
Au1 0.02594 -0.00752 -0.03777
Au2 -0.00116 -0.00104 -0.00045
Au3 0.00010 -0.00057 -0.00026
Au4 0.00002 -0.00008 0.00018
Au5 0.00087 0.00250 0.00208
Au6 -0.00049 0.00034 0.00014
Au7 -0.00008 -0.00029 -0.00059
Au8 -0.00035 -0.00025 0.00094
Au9 0.00007 0.00008 0.00068
Au10 0.00131 0.00239 -0.00153
Au11 0.00016 -0.00017 -0.00037
Au12 -0.00001 -0.00005 -0.00055
Au13 -0.00094 -0.00079 -0.00008
Au14 0.02548 -0.00932 0.03595
Au15 0.00051 0.00078 -0.00009
Au16 0.00007 0.00048 -0.00066
Au17 0.00163 -0.00084 0.00092
Au18 0.00153 -0.00088 -0.00047
Au19 -0.00009 -0.00001 0.00064
Au20 0.00050 0.00023 0.00073
Cl1 0.00061 -0.00194 -0.00085
Cl2 -0.00025 -0.00082 -0.00133
Cl3 0.00022 0.00040 0.00095
Cl4 -0.00045 -0.00025 -0.00165
I1 0.00040 0.00011 0.00064
I2 0.00215 -0.00080 0.00277
I3 -0.00022 -0.00045 -0.00287
I4 0.00118 -0.00245 -0.00076
I5 0.00001 0.00017 -0.00041
I6 0.00062 0.00088 0.00032
I7 -0.00005 0.00002 0.00038
I8 0.00417 0.00272 -0.00009
I9 -0.00018 0.00003 -0.00032
I10 -0.00024 -0.00022 0.00055
I11 0.00073 0.00027 0.00026
I12 -0.07067 0.01542 0.00065
I13 0.00049 0.00056 0.00155
I14 0.00460 0.00261 -0.00179
I15 0.00183 -0.00006 -0.00093
I16 0.00000 -0.00119 0.00348

I12 moved by -0.01500 0.00001 0.00002; energy -387958.809937
Au1 -0.02509 0.00714 0.03614
Au2 0.00064 0.00109 0.00104
Au3 -0.00026 -0.00048 -0.00064
Au4 0.00009 -0.00017 0.00030
Au5 -0.00137 -0.00285 -0.00129
Au6 0.00021 0.00023 0.00059
Au7 0.00012 -0.00025 -0.00058
Au8 -0.00027 -0.00030 0.00099
Au9 0.00077 0.00003 0.00021
Au10 -0.00062 -0.00251 0.00119
Au11 0.00018 -0.00015 -0.00051
Au12 0.00010 -0.00004 -0.00059
Au13 0.00048 0.00157 -0.00115
Au14 -0.02652 0.01013 -0.03671
Au15 0.00056 0.00075 -0.00025
Au16 -0.00011 0.00058 -0.00037
Au17 -0.00074 0.00051 -0.00025
Au18 -0.00176 0.00057 0.00060
Au19 -0.00037 0.00013 0.00088
Au20 0.00000 0.00046 0.00029
Cl1 -0.00111 0.00105 -0.00157
Cl2 -0.00047 -0.00075 -0.00116
Cl3 0.00009 0.00026 0.00149
Cl4 -0.00039 -0.00022 -0.00167
I1 0.00044 0.00014 0.00039
I2 -0.00265 0.00093 -0.00286
I3 -0.00023 0.00036 0.00374
I4 -0.00037 0.00235 0.00009
I5 -0.00032 0.00015 -0.00045
I6 0.00012 -0.00059 0.00163
I7 -0.00013 -0.00015 -0.00003
I8 -0.00481 -0.00273 -0.00161
I9 -0.00005 -0.00013 -0.00020
I10 -0.00008 -0.00017 0.00056
I11 -0.00021 -0.00003 0.00018
I12 0.07034 -0.01516 0.00079
I13 0.00005 -0.00043 0.00080
I14 -0.00526 -0.00230 -0.00013
I15 -0.00140 0.00103 0.00270
I16 0.00042 -0.00006 -0.00258

I12 moved by 0.00004 0.01500 0.00001; energy -387958.810272
Au1 -0.00653 0.00286 0.01005
Au2 0.00037 0.00238 0.00234
Au3 -0.00028 -0.00056 -0.00046
Au4 0.00011 -0.00005 -0.00010
Au5 0.00101 0.00058 0.00164
Au6 -0.00004 -0.00013 0.00059
Au7 -0.00001 -0.00049 -0.00082
Au8 -0.00036 -0.00027 0.00098
Au9 0.00064 -0.00030 0.00019
Au10 0.00155 0.00096 -0.00121
Au11 0.00014 -0.00014 -0.00049
Au12 0.00000 -0.00020 -0.00058
Au13 -0.00001 0.00291 -0.00231
Au14 -0.01043 0.00482 -0.01358
Au15 0.00057 0.00084 0.00007
Au16 -0.00012 0.00055 -0.00053
Au17 -0.00024 0.00013 0.00037
Au18 -0.00093 0.00010 0.00012
Au19 -0.00014 0.00005 0.00085
Au20 0.00030 0.00036 0.00040
Cl1 -0.00257 0.00282 -0.00210
Cl2 -0.00039 -0.00083 -0.00122
Cl3 0.00012 0.00088 0.00068
Cl4 -0.00045 -0.00027 -0.00167
I1 0.00053 0.00024 0.00077
I2 -0.00117 0.00034 -0.00122
I3 -0.00066 -0.00179 0.00143
I4 -0.00187 0.00464 0.00028
I5 -0.00018 0.00029 -0.00056
I6 0.00106 0.00214 -0.00081
I7 0.00016 0.00087 0.00120
I8 0.00236 0.00102 -0.00043
I9 -0.00011 -0.00003 -0.00029
I10 -0.00018 -0.00027 0.00060
I11 0.00042 0.00034 0.00020
I12 0.01497 -0.02585 0.00376
I13 0.00080 0.00168 0.00255
I14 0.00220 0.00102 -0.00149
I15 -0.00028 0.00070 0.00141
I16 -0.00040 -0.00233 -0.00065

I12 moved by -0.00004 -0.01500 -0.00001; energy -387958.810266
Au1 0.00676 -0.00278 -0.00983
Au2 -0.00090 -0.00237 -0.00183
Au3 0.00010 -0.00049 -0.00045
Au4 0.00001 -0.00020 0.00058
Au5 -0.00152 -0.00091 -0.00084
Au6 -0.00024 0.00070 0.00014
Au7 0.00004 -0.00005 -0.00034
Au8 -0.00026 -0.00028 0.00095
Au9 0.00018 0.00041 0.00070
Au10 -0.00084 -0.00111 0.00086
Au11 0.00020 -0.00019 -0.00039
Au12 0.00009 0.00010 -0.00056
Au13 -0.00046 -0.00207 0.00102
Au14 0.00991 -0.00459 0.01447
Au15 0.00050 0.00069 -0.00040
Au16 0.00008 0.00051 -0.00050
Au17 0.00114 -0.00047 0.00031
Au18 0.00067 -0.00041 0.00000
Au19 -0.00032 0.00006 0.00066
Au20 0.00020 0.00034 0.00062
Cl1 0.00216 -0.00378 -0.00028
Cl2 -0.00033 -0.00075 -0.00127
Cl3 0.00019 -0.00021 0.00175
Cl4 -0.00039 -0.00020 -0.00165
I1 0.00032 0.00002 0.00025
I2 0.00063 -0.00018 0.00105
I3 0.00017 0.00174 -0.00043
I4 0.00259 -0.00463 -0.00093
I5 -0.00013 0.00002 -0.00030
I6 -0.00035 -0.00189 0.00282
I7 -0.00036 -0.00100 -0.00088
I8 -0.00308 -0.00110 -0.00126
I9 -0.00012 -0.00007 -0.00024
I10 -0.00015 -0.00012 0.00051
I11 0.00009 -0.00011 0.00024
I12 -0.01518 0.02621 -0.00597
I13 -0.00023 -0.00152 -0.00015
I14 -0.00276 -0.00064 -0.00043
I15 0.00074 0.00026 0.00031
I16 0.00086 0.00103 0.00167

I12 moved by 0.00393 0.00187 0.01435; energy -387958.809411
Au1 -0.04184 0.01236 0.05289
Au2 -0.00037 0.00366 0.00185
Au3 0.00042 -0.00035 -0.00050
Au4 0.00005 -0.00003 -0.00005
Au5 0.00246 0.00343 0.00238
Au6 -0.00034 0.00053 0.00052
Au7 0.00014 -0.00017 -0.00154
Au8 -0.00033 -0.00031 0.00088
Au9 0.00041 -0.00018 0.00063
Au10 -0.00122 -0.00205 0.00047
Au11 0.00016 -0.00014 -0.00049
Au12 -0.00004 -0.00015 -0.00141
Au13 -0.00035 -0.00294 0.00029
Au14 0.05183 -0.01949 0.06701
Au15 0.00049 0.00066 -0.00044
Au16 -0.00033 0.00034 -0.00067
Au17 0.00221 -0.00067 0.00059
Au18 -0.00187 0.00019 0.00011
Au19 -0.00044 0.00040 0.00060
Au20 0.00063 -0.00012 0.00043
Cl1 -0.00087 0.00002 -0.00254
Cl2 -0.00038 -0.00076 -0.00081
Cl3 0.00007 0.00030 0.00182
Cl4 -0.00036 -0.00031 -0.00137
I1 0.00042 0.00026 0.00107
I2 0.00243 -0.00089 0.00381
I3 -0.00340 0.00049 0.00390
I4 0.00076 -0.00081 -0.00162
I5 0.00007 -0.00006 0.00034
I6 -0.00037 -0.00175 0.00337
I7 0.00038 0.00082 0.00172
I8 0.00024 0.00030 -0.00175
I9 -0.00019 0.00014 0.00005
I10 -0.00018 -0.00025 0.00029
I11 0.00039 0.00020 0.00042
I12 -0.01637 0.00518 -0.14091
I13 0.00099 0.00209 0.00350
I14 0.00220 0.00138 -0.00241
I15 -0.00068 0.00080 0.00260
I16 0.00315 -0.00210 0.00499

I12 moved by -0.00393 -0.00187 -0.01435; energy -387958.809407
Au1 0.04431 -0.01293 -0.05486
Au2 -0.00013 -0.00366 -0.00129
Au3 -0.00058 -0.00070 -0.00041
Au4 0.00007 -0.00021 0.00053
Au5 -0.00300 -0.00381 -0.00158
Au6 0.00006 0.00005 0.00022
Au7 -0.00011 -0.00037 0.00034
Au8 -0.00029 -0.00024 0.00105
Au9 0.00042 0.00029 0.00025
Au10 0.00191 0.00191 -0.00078
Au11 0.00018 -0.00018 -0.00039
Au12 0.00013 0.00005 0.00024
Au13 -0.00010 0.00377 -0.00153
Au14 -0.05565 0.02138 -0.07033
Au15 0.00058 0.00086 0.00010
Au16 0.00029 0.00072 -0.00036
Au17 -0.00134 0.00035 0.00009
Au18 0.00163 -0.00050 0.00001
Au19 -0.00003 -0.00028 0.00091
Au20 -0.00014 0.00080 0.00058
Cl1 0.00037 -0.00088 0.00014
Cl2 -0.00033 -0.00081 -0.00168
Cl3 0.00024 0.00036 0.00062
Cl4 -0.00048 -0.00015 -0.00194
I1 0.00042 0.00000 -0.00003
I2 -0.00287 0.00101 -0.00386
I3 0.00302 -0.00058 -0.00304
I4 0.00005 0.00067 0.00096
I5 -0.00038 0.00037 -0.00120
I6 0.00108 0.00199 -0.00136
I7 -0.00058 -0.00097 -0.00140
I8 -0.00100 -0.00038 0.00004
I9 -0.00004 -0.00024 -0.00057
I10 -0.00015 -0.00014 0.00082
I11 0.00012 0.00004 0.00003
I12 0.01726 -0.00578 0.14529
I13 -0.00042 -0.00187 -0.00105
I14 -0.00275 -0.00101 0.00051
I15 0.00111 0.00016 -0.00085
I16 -0.00287 0.00090 -0.00424

I13 moved by 0.01500 -0.00001 -0.00002; energy -387958.810247
Au1 0.00021 -0.00014 0.00006
Au2 -0.00034 -0.00002 0.00020
Au3 0.00017 0.00022 -0.00039
Au4 0.00031 0.00070 0.00027
Au5 -0.00021 -0.00013 0.00037
Au6 -0.00027 0.00027 0.00059
Au7 0.00091 -0.00149 -0.00186
Au8 -0.00071 -0.00034 0.00079
Au9 0.00039 0.00013 0.00043
Au10 0.00041 -0.00011 -0.00044
Au11 0.00307 -0.00051 0.00167
Au12 0.00322 0.00879 0.01179
Au13 -0.00014 0.00036 -0.00032
Au14 -0.00035 0.00035 0.00039
Au15 0.00557 0.01146 -0.01449
Au16 0.00273 0.00023 -0.00247
Au17 0.00032 -0.00013 0.00012
Au18 -0.00007 -0.00010 0.00006
Au19 -0.00057 0.00000 0.00094
Au20 0.00119 -0.00097 0.00174
Cl1 0.00002 -0.00043 -0.00122
Cl2 -0.00272 -0.00047 -0.00222
Cl3 0.00014 0.00034 0.00117
Cl4 -0.00021 -0.00047 -0.00166
I1 -0.00118 0.00069 0.00166
I2 0.00061 -0.00276 -0.00084
I3 -0.00025 -0.00002 0.00056
I4 0.00193 -0.00056 0.00094
I5 0.00080 0.00000 -0.00118
I6 0.00131 -0.00289 0.00169
I7 -0.00006 0.00003 0.00029
I8 0.00118 -0.00055 -0.00216
I9 0.00084 -0.00011 0.00055
I10 0.00514 0.00271 -0.00033
I11 0.00034 0.00009 0.00034
I12 0.00006 0.00070 -0.00033
I13 -0.02916 -0.01758 0.00215
I14 -0.00038 0.00019 -0.00097
I15 0.00536 0.00321 0.00173
I16 0.00039 -0.00070 0.00038

I13 moved by -0.01500 0.00001 0.00002; energy -387958.810239
Au1 0.00027 -0.00002 -0.00009
Au2 -0.00016 0.00006 0.00037
Au3 -0.00035 -0.00128 -0.00051
Au4 -0.00019 -0.00092 0.00022
Au5 -0.00029 -0.00019 0.00045
Au6 -0.00001 0.00030 0.00013
Au7 -0.00088 0.00095 0.00070
Au8 0.00009 -0.00021 0.00114
Au9 0.00044 -0.00001 0.00046
Au10 0.00028 -0.00003 0.00011
Au11 -0.00268 0.00018 -0.00249
Au12 -0.00336 -0.00908 -0.01310
Au13 -0.00032 0.00043 -0.00093
Au14 -0.00033 0.00012 0.00041
Au15 -0.00425 -0.00970 0.01397
Au16 -0.00281 0.00083 0.00150
Au17 0.00057 -0.00021 0.00055
Au18 -0.00016 -0.00022 0.00006
Au19 0.00011 0.00011 0.00057
Au20 -0.00071 0.00166 -0.00071
Cl1 -0.00051 -0.00043 -0.00121
Cl2 0.00200 -0.00117 -0.00023
Cl3 0.00017 0.00032 0.00127
Cl4 -0.00063 0.00001 -0.00166
I1 0.00201 -0.00041 -0.00062
I2 -0.00117 0.00288 0.00064
I3 -0.00026 -0.00004 0.00044
I4 -0.00115 0.00045 -0.00163
I5 -0.00110 0.00032 0.00033
I6 -0.00057 0.00321 0.00027
I7 -0.00014 -0.00016 0.00005
I8 -0.00191 0.00047 0.00043
I9 -0.00107 -0.00001 -0.00107
I10 -0.00533 -0.00300 0.00143
I11 0.00017 0.00014 0.00010
I12 -0.00038 -0.00032 -0.00154
I13 0.02969 0.01772 0.00052
I14 -0.00015 0.00017 -0.00096
I15 -0.00503 -0.00235 -0.00004
I16 0.00009 -0.00058 0.00066

I13 moved by 0.00004 0.01500 0.00001; energy -387958.809895
Au1 0.00028 0.00008 0.00015
Au2 -0.00035 0.00010 0.00011
Au3 0.00063 0.00085 0.00011
Au4 0.00093 0.00147 -0.00017
Au5 -0.00022 -0.00017 0.00032
Au6 -0.00010 0.00021 0.00033
Au7 -0.00278 0.00078 0.00112
Au8 -0.00044 -0.00066 0.00069
Au9 0.00052 0.00002 0.00027
Au10 0.00029 -0.00008 -0.00013
Au11 0.00142 -0.00099 0.00013
Au12 0.00924 0.02644 0.03702
Au13 -0.00026 0.00039 -0.00071
Au14 -0.00028 0.00032 0.00053
Au15 0.01085 0.03296 -0.04147
Au16 0.00136 -0.00031 -0.00114
Au17 0.00046 -0.00023 0.00045
Au18 -0.00013 -0.00017 0.00013
Au19 -0.00026 -0.00035 0.00102
Au20 -0.00268 0.00162 -0.00108
Cl1 -0.00020 -0.00014 -0.00108
Cl2 -0.00010 -0.00210 -0.00396
Cl3 0.00021 0.00034 0.00125
Cl4 -0.00047 0.00043 -0.00168
I1 0.00092 -0.00008 0.00370
I2 -0.00292 0.00502 0.00112
I3 -0.00026 -0.00006 0.00042
I4 -0.00019 0.00019 -0.00085
I5 -0.00020 0.00025 -0.00020
I6 -0.00270 0.00594 -0.00017
I7 -0.00004 0.00015 0.00053
I8 -0.00082 0.00015 -0.00052
I9 -0.00035 0.00000 -0.00071
I10 0.00268 0.00069 -0.00003
I11 0.00023 0.00015 0.00017
I12 0.00033 0.00177 0.00077
I13 -0.01748 -0.07579 0.00249
I14 -0.00026 0.00010 -0.00093
I15 0.00298 0.00137 0.00154
I16 0.00017 -0.00065 0.00049

I13 moved by -0.00004 -0.01500 -0.00001; energy -387958.809892
Au1 0.00020 -0.00024 -0.00018
Au2 -0.00016 -0.00006 0.00046
Au3 -0.00080 -0.00190 -0.00102
Au4 -0.00081 -0.00171 0.00065
Au5 -0.00027 -0.00015 0.00049
Au6 -0.00018 0.00036 0.00040
Au7 0.00279 -0.00132 -0.00227
Au8 -0.00018 0.00012 0.00124
Au9 0.00031 0.00010 0.00062
Au10 0.00040 -0.00006 -0.00019
Au11 -0.00110 0.00066 -0.00103
Au12 -0.00883 -0.02610 -0.03656
Au13 -0.00020 0.00041 -0.00053
Au14 -0.00040 0.00014 0.00027
Au15 -0.01014 -0.03200 0.04298
Au16 -0.00137 0.00137 0.00009
Au17 0.00043 -0.00011 0.00023
Au18 -0.00011 -0.00014 0.00000
Au19 -0.00020 0.00046 0.00050
Au20 0.00319 -0.00092 0.00212
Cl1 -0.00029 -0.00071 -0.00135
Cl2 -0.00068 0.00044 0.00165
Cl3 0.00010 0.00032 0.00120
Cl4 -0.00037 -0.00089 -0.00164
I1 -0.00003 0.00040 -0.00254
I2 0.00244 -0.00500 -0.00132
I3 -0.00025 0.00000 0.00058
I4 0.00101 -0.00031 0.00021
I5 -0.00010 0.00006 -0.00067
I6 0.00335 -0.00551 0.00213
I7 -0.00016 -0.00029 -0.00019
I8 0.00005 -0.00022 -0.00116
I9 0.00012 -0.00010 0.00018
I10 -0.00298 -0.00108 0.00116
I11 0.00028 0.00009 0.00027
I12 -0.00066 -0.00143 -0.00269
I13 0.01812 0.07610 -0.00385
I14 -0.00027 0.00027 -0.00099
I15 -0.00254 -0.00041 0.00017
I16 0.00031 -0.00064 0.00055

I13 moved by 0.00393 0.00187 0.01435; energy -387958.809442
Au1 0.00050 0.00013 -0.00009
Au2 -0.00042 0.00003 0.00007
Au3 0.00057 0.00159 -0.00025
Au4 -0.00031 -0.00203 0.00029
Au5 -0.00018 -0.00014 0.00030
Au6 -0.00039 0.00036 -0.00037
Au7 -0.00302 0.00172 0.00068
Au8 -0.00081 -0.00053 0.00110
Au9 0.00054 -0.00005 0.00031
Au10 0.00045 -0.00012 -0.00045
Au11 0.00480 -0.00041 0.00145
Au12 0.01913 0.05558 0.06865
Au13 -0.00030 0.00046 -0.00081
Au14 -0.00045 0.00055 0.00035
Au15 -0.01566 -0.04777 0.05828
Au16 -0.00281 0.00031 0.00006
Au17 0.00054 -0.00033 -0.00048
Au18 -0.00014 -0.00017 -0.00003
Au19 -0.00004 0.00016 0.00106
Au20 0.00313 -0.00213 0.00178
Cl1 -0.00028 -0.00059 -0.00064
Cl2 -0.00136 -0.00200 -0.00036
Cl3 0.00013 0.00035 0.00154
Cl4 -0.00032 -0.00017 -0.00146
I1 0.00101 0.00307 0.00498
I2 0.00000 -0.00070 -0.00145
I3 -0.00022 -0.00006 0.00071
I4 0.00258 -0.00083 0.00221
I5 -0.00071 0.00052 0.00058
I6 -0.00028 0.00085 -0.00062
I7 0.00000 0.00026 0.00092
I8 -0.00183 0.00057 0.00106
I9 0.00104 -0.00027 0.00128
I10 0.00225 0.00119 -0.00136
I11 0.00049 0.00001 0.00067
I12 0.00032 0.00178 0.00141
I13 -0.00908 -0.01162 -0.14066
I14 -0.00025 0.00016 -0.00125
I15 0.00121 0.00087 -0.00038
I16 0.00015 -0.00060 0.00088

I13 moved by -0.00393 -0.00187 -0.01435; energy -387958.809437
Au1 -0.00003 -0.00029 0.00006
Au2 -0.00009 0.00001 0.00050
Au3 -0.00074 -0.00262 -0.00065
Au4 0.00043 0.00179 0.00019
Au5 -0.00032 -0.00019 0.00051
Au6 0.00011 0.00021 0.00113
Au7 0.00303 -0.00225 -0.00187
Au8 0.00020 -0.00003 0.00083
Au9 0.00029 0.00017 0.00058
Au10 0.00023 -0.00002 0.00013
Au11 -0.00439 0.00009 -0.00231
Au12 -0.01812 -0.05241 -0.06570
Au13 -0.00016 0.00034 -0.00044
Au14 -0.00022 -0.00009 0.00045
Au15 0.01591 0.04732 -0.05661
Au16 0.00278 0.00074 -0.00111
Au17 0.00035 0.00000 0.00118
Au18 -0.00010 -0.00014 0.00015
Au19 -0.00043 -0.00005 0.00045
Au20 -0.00262 0.00280 -0.00077
Cl1 -0.00021 -0.00026 -0.00180
Cl2 0.00057 0.00027 -0.00203
Cl3 0.00019 0.00031 0.00089
Cl4 -0.00052 -0.00029 -0.00187
I1 -0.00010 -0.00259 -0.00369
I2 -0.00057 0.00087 0.00126
I3 -0.00029 0.00000 0.00028
I4 -0.00185 0.00074 -0.00297
I5 0.00041 -0.00020 -0.00143
I6 0.00102 -0.00059 0.00259
I7 -0.00019 -0.00039 -0.00058
I8 0.00110 -0.00066 -0.00280
I9 -0.00125 0.00016 -0.00179
I10 -0.00258 -0.00156 0.00245
I11 0.00002 0.00023 -0.00024
I12 -0.00065 -0.00147 -0.00336
I13 0.00951 0.01044 0.13676
I14 -0.00029 0.00021 -0.00066
I15 -0.00074 0.00009 0.00210
I16 0.00033 -0.00069 0.00014

I14 moved by 0.01500 -0.00001 -0.00002; energy -387958.809927
Au1 0.00179 -0.00099 0.00063
Au2 0.00101 -0.00062 -0.00027
Au3 0.00014 -0.00061 -0.00065
Au4 0.00018 -0.00020 0.00037
Au5 0.02837 -0.00889 -0.03798
Au6 -0.00094 -0.00105 -0.00023
Au7 0.00008 -0.00030 -0.00053
Au8 -0.00034 -0.00023 0.00086
Au9 0.00103 0.00256 0.00214
Au10 -0.00005 0.00001 -0.00040
Au11 0.00006 -0.00017 -0.00050
Au12 0.00002 -0.00007 -0.00059
Au13 -0.00060 0.00060 -0.00025
Au14 0.00073 0.00284 -0.00110
Au15 0.00051 0.00079 -0.00014
Au16 -0.00010 0.00051 -0.00057
Au17 -0.00030 -0.00120 0.00087
Au18 0.02460 -0.00858 0.03635
Au19 -0.00026 0.00007 0.00080
Au20 0.00044 0.00029 0.00029
Cl1 0.00303 0.00072 -0.00203
Cl2 -0.00038 -0.00076 -0.00128
Cl3 0.00078 0.00033 0.00122
Cl4 -0.00033 -0.00027 -0.00165
I1 0.00035 0.00010 0.00045
I2 0.00218 -0.00077 -0.00296
I3 -0.00059 -0.00060 0.00364
I4 0.00137 -0.00298 0.00019
I5 -0.00019 0.00016 -0.00026
I6 0.00199 -0.00035 0.00262
I7 -0.00004 -0.00044 -0.00298
I8 0.00033 -0.00223 -0.00131
I9 0.00004 -0.00006 -0.00019
I10 0.00005 0.00043 0.00002
I11 0.00035 0.00037 0.00071
I12 0.00484 0.00269 -0.00001
I13 0.00016 0.00007 0.00123
I14 -0.07125 0.01829 0.00169
I15 0.00053 0.00117 0.00149
I16 0.00041 -0.00062 0.00031

I14 moved by -0.01500 0.00001 0.00002; energy -387958.809937
Au1 -0.00131 0.00084 -0.00066
Au2 -0.00151 0.00065 0.00083
Au3 -0.00033 -0.00044 -0.00026
Au4 -0.00005 -0.00005 0.00011
Au5 -0.02836 0.00826 0.03707
Au6 0.00066 0.00164 0.00098
Au7 -0.00004 -0.00023 -0.00064
Au8 -0.00027 -0.00032 0.00107
Au9 -0.00019 -0.00247 -0.00127
Au10 0.00074 -0.00015 0.00007
Au11 0.00027 -0.00015 -0.00037
Au12 0.00007 -0.00003 -0.00056
Au13 0.00014 0.00019 -0.00099
Au14 -0.00141 -0.00235 0.00188
Au15 0.00055 0.00074 -0.00019
Au16 0.00006 0.00055 -0.00045
Au17 0.00120 0.00085 -0.00018
Au18 -0.02513 0.00857 -0.03774
Au19 -0.00020 0.00003 0.00072
Au20 0.00003 0.00041 0.00073
Cl1 -0.00362 -0.00162 -0.00037
Cl2 -0.00034 -0.00081 -0.00121
Cl3 -0.00047 0.00034 0.00123
Cl4 -0.00051 -0.00020 -0.00167
I1 0.00050 0.00015 0.00058
I2 -0.00279 0.00096 0.00288
I3 0.00003 0.00058 -0.00277
I4 -0.00056 0.00284 -0.00086
I5 -0.00011 0.00016 -0.00060
I6 -0.00122 0.00061 -0.00058
I7 -0.00008 0.00026 0.00318
I8 -0.00109 0.00217 -0.00039
I9 -0.00027 -0.00004 -0.00034
I10 -0.00037 -0.00081 0.00108
I11 0.00017 -0.00013 -0.00027
I12 -0.00503 -0.00224 -0.00183
I13 0.00039 0.00007 0.00113
I14 0.07046 -0.01794 -0.00025
I15 -0.00007 -0.00023 0.00020
I16 0.00007 -0.00067 0.00073

I14 moved by 0.00004 0.01500 0.00001; energy -387958.810264
Au1 -0.00056 0.00019 -0.00003
Au2 -0.00093 0.00031 0.00030
Au3 -0.00003 -0.00052 -0.00030
Au4 0.00013 -0.00012 0.00015
Au5 -0.00844 0.00298 0.01170
Au6 0.00004 0.00292 0.00239
Au7 -0.00010 -0.00028 -0.00058
Au8 -0.00028 -0.00022 0.00067
Au9 0.00125 0.00089 0.00161
Au10 0.00044 -0.00049 -0.00001
Au11 0.00012 -0.00036 -0.00061
Au12 0.00000 -0.00003 -0.00054
Au13 -0.00010 0.00004 -0.00080
Au14 0.00074 0.00100 -0.00065
Au15 0.00048 0.00079 -0.00021
Au16 -0.00003 0.00035 -0.00047
Au17 0.00078 0.00220 -0.00146
Au18 -0.00920 0.00363 -0.01374
Au19 -0.00018 0.00014 0.00105
Au20 0.00010 0.00037 0.00050
Cl1 0.00172 0.00002 -0.00190
Cl2 -0.00038 -0.00082 -0.00124
Cl3 0.00035 0.00054 0.00122
Cl4 -0.00045 -0.00028 -0.00164
I1 0.00041 0.00009 0.00045
I2 -0.00106 0.00030 0.00085
I3 -0.00077 -0.00167 -0.00063
I4 -0.00243 0.00485 -0.00101
I5 -0.00009 0.00027 -0.00018
I6 -0.00015 0.00039 0.00044
I7 -0.00070 -0.00159 0.00123
I8 -0.00272 0.00451 -0.00025
I9 -0.00013 0.00009 -0.00045
I10 0.00043 0.00170 -0.00110
I11 0.00031 0.00103 0.00114
I12 0.00232 0.00101 -0.00045
I13 0.00029 -0.00001 0.00117
I14 0.01764 -0.02678 0.00095
I15 0.00089 0.00234 0.00250
I16 0.00028 0.00020 -0.00009

I14 moved by -0.00004 -0.01500 -0.00001; energy -387958.810259
Au1 0.00106 -0.00035 0.00000
Au2 0.00041 -0.00026 0.00026
Au3 -0.00016 -0.00053 -0.00061
Au4 -0.00001 -0.00013 0.00032
Au5 0.00771 -0.00307 -0.01069
Au6 -0.00032 -0.00239 -0.00171
Au7 0.00014 -0.00025 -0.00060
Au8 -0.00034 -0.00033 0.00126
Au9 -0.00042 -0.00078 -0.00073
Au10 0.00026 0.00036 -0.00031
Au11 0.00021 0.00004 -0.00026
Au12 0.00009 -0.00007 -0.00061
Au13 -0.00036 0.00075 -0.00044
Au14 -0.00142 -0.00053 0.00143
Au15 0.00058 0.00074 -0.00013
Au16 0.00000 0.00070 -0.00055
Au17 0.00011 -0.00250 0.00210
Au18 0.00915 -0.00418 0.01401
Au19 -0.00027 -0.00003 0.00047
Au20 0.00038 0.00033 0.00051
Cl1 -0.00224 -0.00088 -0.00049
Cl2 -0.00034 -0.00076 -0.00125
Cl3 -0.00003 0.00012 0.00122
Cl4 -0.00039 -0.00018 -0.00168
I1 0.00044 0.00016 0.00058
I2 0.00050 -0.00014 -0.00101
I3 0.00023 0.00160 0.00162
I4 0.00333 -0.00509 0.00036
I5 -0.00022 0.00005 -0.00069
I6 0.00088 -0.00011 0.00155
I7 0.00052 0.00147 -0.00090
I8 0.00188 -0.00447 -0.00143
I9 -0.00009 -0.00020 -0.00007
I10 -0.00077 -0.00213 0.00225
I11 0.00020 -0.00079 -0.00071
I12 -0.00261 -0.00064 -0.00139
I13 0.00027 0.00016 0.00120
I14 -0.01815 0.02718 -0.00324
I15 -0.00041 -0.00136 -0.00077
I16 0.00020 -0.00149 0.00112

I14 moved by 0.00393 0.00187 0.01435; energy -387958.809418
Au1 0.00258 -0.00084 0.00033
Au2 -0.00155 0.00032 0.00017
Au3 -0.00035 -0.00014 -0.00064
Au4 0.00034 -0.00049 0.00015
Au5 -0.04178 0.01298 0.05024
Au6 -0.00043 0.00390 0.00176
Au7 0.00032 -0.00012 -0.00069
Au8 -0.00028 -0.00017 0.00064
Au9 0.00272 0.00374 0.00252
Au10 0.00010 0.00020 -0.00004
Au11 0.00028 0.00000 -0.00132
Au12 0.00006 -0.00004 -0.00066
Au13 -0.00015 0.00001 -0.00035
Au14 -0.00198 -0.00164 0.00106
Au15 0.00054 0.00080 -0.00026
Au16 -0.00008 0.00041 -0.00144
Au17 0.00027 -0.00337 0.00134
Au18 0.05262 -0.01897 0.06932
Au19 -0.00027 -0.00006 0.00053
Au20 -0.00021 0.00009 0.00032
Cl1 0.00158 0.00004 -0.00266
Cl2 -0.00043 -0.00073 -0.00097
Cl3 0.00036 0.00036 0.00143
Cl4 -0.00044 -0.00023 -0.00125
I1 0.00048 -0.00002 0.00077
I2 -0.00190 0.00063 0.00256
I3 0.00216 -0.00141 0.00511
I4 -0.00022 0.00066 -0.00171
I5 -0.00014 0.00035 0.00013
I6 0.00192 -0.00032 0.00332
I7 -0.00301 0.00046 0.00311
I8 -0.00002 -0.00082 -0.00207
I9 0.00019 -0.00019 0.00056
I10 -0.00078 -0.00196 0.00267
I11 0.00050 0.00114 0.00180
I12 0.00065 0.00043 -0.00181
I13 0.00024 0.00009 0.00089
I14 -0.01512 0.00314 -0.13991
I15 0.00115 0.00292 0.00364
I16 0.00004 -0.00113 0.00139

I14 moved by -0.00393 -0.00187 -0.01435; energy -387958.809415
Au1 -0.00213 0.00071 -0.00037
Au2 0.00102 -0.00028 0.00039
Au3 0.00016 -0.00091 -0.00028
Au4 -0.00021 0.00023 0.00033
Au5 0.04315 -0.01374 -0.05109
Au6 0.00016 -0.00336 -0.00103
Au7 -0.00027 -0.00041 -0.00048
Au8 -0.00034 -0.00038 0.00128
Au9 -0.00193 -0.00369 -0.00165
Au10 0.00060 -0.00033 -0.00029
Au11 0.00005 -0.00032 0.00042
Au12 0.00003 -0.00005 -0.00049
Au13 -0.00031 0.00078 -0.00090
Au14 0.00130 0.00212 -0.00025
Au15 0.00053 0.00073 -0.00008
Au16 0.00005 0.00065 0.00038
Au17 0.00063 0.00307 -0.00065
Au18 -0.05606 0.02006 -0.07363
Au19 -0.00019 0.00016 0.00098
Au20 0.00068 0.00061 0.00069
Cl1 -0.00209 -0.00090 0.00027
Cl2 -0.00029 -0.00084 -0.00151
Cl3 -0.00005 0.00030 0.00102
Cl4 -0.00039 -0.00023 -0.00207
I1 0.00037 0.00028 0.00026
I2 0.00130 -0.00045 -0.00269
I3 -0.00288 0.00144 -0.00438
I4 0.00102 -0.00077 0.00105
I5 -0.00017 -0.00004 -0.00098
I6 -0.00112 0.00058 -0.00125
I7 0.00295 -0.00063 -0.00290
I8 -0.00074 0.00072 0.00037
I9 -0.00042 0.00009 -0.00108
I10 0.00043 0.00154 -0.00151
I11 0.00001 -0.00092 -0.00138
I12 -0.00096 -0.00005 -0.00005
I13 0.00031 0.00006 0.00146
I14 0.01602 -0.00377 0.14427
I15 -0.00066 -0.00188 -0.00185
I16 0.00044 -0.00016 -0.00035

I15 moved by 0.01500 -0.00001 -0.00002; energy -387958.810248
Au1 0.00011 -0.00007 -0.00015
Au2 -0.00023 0.00003 0.00030
Au3 -0.00047 -0.00064 -0.00024
Au4 0.00107 -0.00155 0.00143
Au5 -0.00028 -0.00024 0.00050
Au6 -0.00020 0.00020 0.00027
Au7 0.00028 0.00038 -0.00055
Au8 -0.00004 0.00053 0.00103
Au9 0.00045 0.00005 0.00041
Au10 0.00021 -0.00007 0.00002
Au11 0.00110 -0.00136 -0.00172
Au12 -0.00032 -0.00017 -0.00080
Au13 -0.00023 0.00050 -0.00062
Au14 -0.00034 0.00023 0.00012
Au15 0.00353 0.00055 0.00185
Au16 0.00311 0.00886 0.01171
Au17 0.00047 -0.00018 0.00065
Au18 -0.00011 -0.00004 0.00005
Au19 0.00495 0.01001 -0.01280
Au20 0.00312 0.00014 -0.00145
Cl1 -0.00030 -0.00036 -0.00119
Cl2 0.00031 -0.00075 -0.00051
Cl3 0.00022 0.00029 0.00134
Cl4 -0.00299 -0.00009 -0.00242
I1 0.00064 -0.00001 0.00052
I2 0.00481 0.00288 0.00091
I3 -0.00012 -0.00009 0.00038
I4 0.00069 0.00038 -0.00085
I5 -0.00181 0.00074 0.00053
I6 0.00133 -0.00277 0.00037
I7 -0.00012 -0.00006 0.00016
I8 0.00100 -0.00049 0.00007
I9 0.00077 -0.00029 -0.00109
I10 0.00074 -0.00298 0.00110
I11 0.00030 0.00021 0.00031
I12 0.00147 -0.00033 -0.00225
I13 0.00554 0.00286 0.00042
I14 0.00003 0.00083 -0.00020
I15 -0.02893 -0.01647 0.00196
I16 0.00024 -0.00067 0.00042

I15 moved by -0.01500 0.00001 0.00002; energy -387958.810242
Au1 0.00038 -0.00008 0.00011
Au2 -0.00028 0.00001 0.00026
Au3 0.00029 -0.00041 -0.00068
Au4 -0.00095 0.00129 -0.00093
Au5 -0.00022 -0.00009 0.00032
Au6 -0.00008 0.00037 0.00047
Au7 -0.00025 -0.00094 -0.00062
Au8 -0.00058 -0.00106 0.00091
Au9 0.00038 0.00006 0.00047
Au10 0.00048 -0.00007 -0.00036
Au11 -0.00076 0.00105 0.00086
Au12 0.00042 0.00007 -0.00035
Au13 -0.00024 0.00030 -0.00063
Au14 -0.00034 0.00024 0.00067
Au15 -0.00242 0.00098 -0.00213
Au16 -0.00337 -0.00800 -0.01290
Au17 0.00042 -0.00015 0.00003
Au18 -0.00012 -0.00029 0.00008
Au19 -0.00516 -0.00965 0.01410
Au20 -0.00267 0.00056 0.00253
Cl1 -0.00020 -0.00050 -0.00121
Cl2 -0.00103 -0.00083 -0.00197
Cl3 0.00009 0.00037 0.00110
Cl4 0.00217 -0.00043 -0.00087
I1 0.00021 0.00027 0.00051
I2 -0.00550 -0.00282 -0.00113
I3 -0.00039 0.00003 0.00062
I4 0.00012 -0.00049 0.00016
I5 0.00149 -0.00041 -0.00139
I6 -0.00061 0.00302 0.00159
I7 -0.00007 -0.00007 0.00018
I8 -0.00178 0.00043 -0.00179
I9 -0.00099 0.00018 0.00057
I10 -0.00106 0.00263 0.00001
I11 0.00021 0.00002 0.00013
I12 -0.00176 0.00070 0.00038
I13 -0.00485 -0.00263 0.00193
I14 -0.00056 -0.00047 -0.00175
I15 0.02936 0.01741 0.00009
I16 0.00024 -0.00062 0.00061

I15 moved by 0.00004 0.01500 0.00001; energy -387958.809904
Au1 0.00028 -0.00012 0.00001
Au2 -0.00026 0.00000 0.00031
Au3 -0.00007 -0.00087 -0.00024
Au4 -0.00284 0.00116 -0.00124
Au5 -0.00021 -0.00003 0.00058
Au6 -0.00015 0.00039 0.00021
Au7 0.00063 0.00100 0.00002
Au8 0.00050 0.00132 0.00056
Au9 0.00044 0.00004 0.00039
Au10 0.00039 -0.00012 -0.00021
Au11 -0.00265 0.00082 0.00124
Au12 -0.00004 -0.00036 -0.00079
Au13 -0.00019 0.00046 -0.00079
Au14 -0.00037 0.00021 0.00040
Au15 0.00193 -0.00004 0.00044
Au16 0.00845 0.02657 0.03653
Au17 0.00042 -0.00018 0.00027
Au18 -0.00007 -0.00003 0.00022
Au19 0.00919 0.03155 -0.04026
Au20 0.00167 -0.00044 -0.00016
Cl1 -0.00031 -0.00048 -0.00117
Cl2 -0.00050 -0.00082 -0.00165
Cl3 0.00010 0.00035 0.00121
Cl4 -0.00009 -0.00160 -0.00443
I1 0.00026 0.00059 0.00050
I2 0.00243 0.00111 0.00053
I3 -0.00032 -0.00006 0.00049
I4 0.00092 0.00130 -0.00173
I5 0.00040 -0.00013 0.00277
I6 -0.00244 0.00508 0.00197
I7 -0.00010 -0.00010 0.00015
I8 -0.00091 0.00021 -0.00128
I9 -0.00019 0.00002 -0.00007
I10 -0.00294 0.00503 -0.00032
I11 0.00031 0.00031 0.00050
I12 -0.00070 0.00042 -0.00046
I13 0.00308 0.00096 0.00072
I14 0.00043 0.00201 0.00108
I15 -0.01683 -0.07497 0.00311
I16 0.00030 -0.00060 0.00058

I15 moved by -0.00004 -0.01500 -0.00001; energy -387958.809889
Au1 0.00021 -0.00003 -0.00005
Au2 -0.00025 0.00003 0.00025
Au3 -0.00011 -0.00019 -0.00067
Au4 0.00297 -0.00141 0.00173
Au5 -0.00030 -0.00030 0.00024
Au6 -0.00013 0.00018 0.00053
Au7 -0.00060 -0.00153 -0.00119
Au8 -0.00112 -0.00187 0.00138
Au9 0.00039 0.00007 0.00050
Au10 0.00030 -0.00002 -0.00012
Au11 0.00296 -0.00114 -0.00210
Au12 0.00013 0.00026 -0.00036
Au13 -0.00028 0.00034 -0.00046
Au14 -0.00032 0.00026 0.00039
Au15 -0.00088 0.00156 -0.00080
Au16 -0.00819 -0.02513 -0.03599
Au17 0.00047 -0.00016 0.00041
Au18 -0.00016 -0.00029 -0.00010
Au19 -0.00997 -0.03194 0.04359
Au20 -0.00116 0.00115 0.00116
Cl1 -0.00019 -0.00039 -0.00122
Cl2 -0.00022 -0.00075 -0.00084
Cl3 0.00021 0.00031 0.00123
Cl4 -0.00080 0.00104 0.00129
I1 0.00059 -0.00033 0.00053
I2 -0.00300 -0.00094 -0.00071
I3 -0.00019 0.00000 0.00050
I4 -0.00010 -0.00138 0.00100
I5 -0.00067 0.00050 -0.00350
I6 0.00323 -0.00494 0.00000
I7 -0.00010 -0.00004 0.00019
I8 0.00015 -0.00029 -0.00040
I9 -0.00004 -0.00013 -0.00046
I10 0.00254 -0.00528 0.00144
I11 0.00020 -0.00008 -0.00006
I12 0.00038 -0.00002 -0.00136
I13 -0.00250 -0.00082 0.00166
I14 -0.00098 -0.00168 -0.00308
I15 0.01734 0.07607 -0.00501
I16 0.00018 -0.00069 0.00046

I15 moved by 0.00393 0.00187 0.01435; energy -387958.809417
Au1 0.00028 -0.00004 -0.00082
Au2 -0.00023 -0.00001 0.00023
Au3 0.00003 -0.00046 -0.00019
Au4 0.00300 -0.00270 0.00147
Au5 0.00004 0.00003 0.00037
Au6 -0.00041 0.00017 0.00020
Au7 0.00062 0.00173 -0.00040
Au8 -0.00068 -0.00217 0.00103
Au9 0.00043 0.00011 0.00034
Au10 0.00025 -0.00011 -0.00087
Au11 -0.00288 0.00177 0.00079
Au12 -0.00040 -0.00029 -0.00052
Au13 -0.00008 0.00006 -0.00073
Au14 -0.00018 0.00017 0.00009
Au15 0.00524 0.00068 0.00159
Au16 0.01893 0.05588 0.06906
Au17 0.00031 -0.00010 0.00010
Au18 -0.00025 0.00026 0.00000
Au19 -0.01544 -0.04907 0.06121
Au20 -0.00253 0.00009 0.00104
Cl1 -0.00027 -0.00043 -0.00148
Cl2 0.00009 -0.00087 -0.00002
Cl3 0.00028 0.00036 0.00171
Cl4 -0.00163 -0.00182 -0.00042
I1 0.00048 0.00016 0.00072
I2 0.00084 0.00051 -0.00117
I3 -0.00037 -0.00004 0.00090
I4 0.00013 -0.00068 0.00105
I5 0.00035 0.00341 0.00422
I6 0.00081 -0.00090 -0.00046
I7 -0.00010 -0.00012 0.00035
I8 0.00128 -0.00057 0.00115
I9 -0.00066 0.00033 0.00080
I10 -0.00084 0.00064 -0.00089
I11 0.00039 0.00045 0.00090
I12 -0.00152 0.00061 0.00091
I13 0.00283 0.00156 -0.00065
I14 0.00051 0.00210 0.00182
I15 -0.00884 -0.01007 -0.14420
I16 0.00018 -0.00063 0.00076

I15 moved by -0.00393 -0.00187 -0.01435; energy -387958.809420
Au1 0.00022 -0.00012 0.00081
Au2 -0.00028 0.00005 0.00033
Au3 -0.00022 -0.00060 -0.00072
Au4 -0.00286 0.00242 -0.00099
Au5 -0.00055 -0.00036 0.00045
Au6 0.00014 0.00041 0.00054
Au7 -0.00057 -0.00224 -0.00077
Au8 0.00006 0.00163 0.00091
Au9 0.00040 0.00000 0.00055
Au10 0.00044 -0.00003 0.00057
Au11 0.00319 -0.00208 -0.00168
Au12 0.00049 0.00019 -0.00063
Au13 -0.00039 0.00075 -0.00052
Au14 -0.00051 0.00031 0.00071
Au15 -0.00410 0.00084 -0.00190
Au16 -0.01804 -0.05156 -0.06596
Au17 0.00058 -0.00023 0.00058
Au18 0.00002 -0.00059 0.00013
Au19 0.01417 0.04712 -0.05758
Au20 0.00302 0.00061 -0.00004
Cl1 -0.00023 -0.00044 -0.00091
Cl2 -0.00080 -0.00070 -0.00245
Cl3 0.00003 0.00031 0.00071
Cl4 0.00072 0.00120 -0.00278
I1 0.00037 0.00010 0.00031
I2 -0.00139 -0.00035 0.00099
I3 -0.00014 -0.00002 0.00009
I4 0.00068 0.00058 -0.00176
I5 -0.00060 -0.00288 -0.00481
I6 -0.00010 0.00119 0.00242
I7 -0.00009 -0.00001 -0.00002
I8 -0.00210 0.00051 -0.00292
I9 0.00043 -0.00044 -0.00133
I10 0.00052 -0.00105 0.00201
I11 0.00012 -0.00021 -0.00046
I12 0.00124 -0.00023 -0.00278
I13 -0.00228 -0.00141 0.00299
I14 -0.00107 -0.00182 -0.00386
I15 0.00919 0.00980 0.13950
I16 0.00030 -0.00066 0.00027

I16 moved by 0.01500 -0.00001 -0.00002; energy -387958.809902
Au1 0.00172 -0.00095 0.00061
Au2 -0.00063 0.00011 0.00005
Au3 -0.00021 -0.00053 -0.00047
Au4 0.00006 -0.00010 0.00024
Au5 -0.00106 -0.00129 0.00100
Au6 -0.00094 -0.00108 -0.00025
Au7 0.00006 -0.00031 -0.00051
Au8 -0.00034 -0.00031 0.00094
Au9 0.00007 0.00028 0.00077
Au10 0.00167 -0.00073 -0.00074
Au11 0.00038 -0.00022 -0.00062
Au12 0.00003 -0.00003 -0.00065
Au13 0.00034 0.00295 0.00110
Au14 0.02714 -0.00882 0.04014
Au15 0.00052 0.00075 -0.00013
Au16 0.00011 0.00050 -0.00037
Au17 0.02901 -0.00930 -0.03748
Au18 0.00099 0.00255 -0.00158
Au19 -0.00024 0.00007 0.00077
Au20 0.00048 0.00027 0.00027
Cl1 0.00036 -0.00044 -0.00120
Cl2 -0.00023 -0.00062 -0.00113
Cl3 0.00350 0.00151 0.00042
Cl4 -0.00047 -0.00018 -0.00157
I1 0.00070 0.00097 -0.00020
I2 -0.00012 0.00005 -0.00002
I3 0.00498 0.00265 0.00150
I4 0.00051 0.00017 0.00015
I5 0.00229 -0.00072 0.00181
I6 0.00033 0.00011 0.00108
I7 0.00066 -0.00249 -0.00029
I8 -0.00062 -0.00045 -0.00380
I9 0.00291 -0.00125 -0.00373
I10 -0.00020 -0.00018 0.00054
I11 0.00105 -0.00232 0.00077
I12 -0.00034 -0.00046 0.00243
I13 0.00042 0.00000 0.00106
I14 -0.00009 0.00022 -0.00122
I15 0.00023 0.00054 0.00078
I16 -0.07503 0.01906 -0.00049

I16 moved by -0.01500 0.00001 0.00002; energy -387958.809894
Au1 -0.00124 0.00080 -0.00064
Au2 0.00012 -0.00008 0.00052
Au3 0.00003 -0.00052 -0.00044
Au4 0.00006 -0.00015 0.00024
Au5 0.00056 0.00098 -0.00020
Au6 0.00066 0.00164 0.00097
Au7 -0.00003 -0.00023 -0.00066
Au8 -0.00028 -0.00025 0.00099
Au9 0.00076 -0.00017 0.00012
Au10 -0.00099 0.00060 0.00041
Au11 -0.00003 -0.00011 -0.00026
Au12 0.00006 -0.00006 -0.00050
Au13 -0.00081 -0.00213 -0.00233
Au14 -0.02744 0.00897 -0.03770
Au15 0.00055 0.00077 -0.00021
Au16 -0.00015 0.00056 -0.00066
Au17 -0.02862 0.00930 0.03989
Au18 -0.00122 -0.00288 0.00172
Au19 -0.00022 0.00004 0.00075
Au20 0.00003 0.00043 0.00075
Cl1 -0.00086 -0.00042 -0.00120
Cl2 -0.00048 -0.00095 -0.00135
Cl3 -0.00309 -0.00081 0.00202
Cl4 -0.00037 -0.00029 -0.00175
I1 0.00014 -0.00072 0.00124
I2 -0.00044 0.00011 -0.00018
I3 -0.00564 -0.00279 -0.00051
I4 0.00028 -0.00029 -0.00081
I5 -0.00266 0.00106 -0.00277
I6 0.00040 0.00017 0.00088
I7 -0.00086 0.00234 0.00064
I8 -0.00020 0.00042 0.00225
I9 -0.00307 0.00110 0.00307
I10 -0.00013 -0.00020 0.00057
I11 -0.00054 0.00257 -0.00032
I12 0.00008 0.00080 -0.00413
I13 0.00013 0.00014 0.00130
I14 -0.00043 0.00014 -0.00070
I15 0.00024 0.00041 0.00091
I16 0.07570 -0.02031 -0.00194

I16 moved by 0.00004 0.01500 0.00001; energy -387958.810254
Au1 -0.00051 0.00019 0.00000
Au2 -0.00017 -0.00040 0.00048
Au3 -0.00012 -0.00071 -0.00048
Au4 0.00009 -0.00006 0.00045
Au5 0.00012 0.00224 -0.00147
Au6 0.00009 0.00287 0.00232
Au7 -0.00010 -0.00026 -0.00060
Au8 -0.00033 -0.00026 0.00099
Au9 0.00057 -0.00036 0.00032
Au10 -0.00037 0.00022 -0.00012
Au11 0.00023 -0.00019 -0.00029
Au12 0.00002 -0.00011 -0.00085
Au13 0.00057 0.00119 0.00056
Au14 -0.00980 0.00436 -0.01323
Au15 0.00056 0.00076 0.00012
Au16 0.00006 0.00050 -0.00061
Au17 -0.00840 0.00336 0.01296
Au18 0.00101 0.00066 -0.00111
Au19 -0.00023 0.00006 0.00072
Au20 0.00009 0.00039 0.00049
Cl1 -0.00006 -0.00023 -0.00122
Cl2 -0.00024 -0.00039 -0.00122
Cl3 0.00211 0.00075 0.00052
Cl4 -0.00046 -0.00026 -0.00164
I1 0.00124 0.00264 -0.00153
I2 -0.00027 0.00025 -0.00036
I3 0.00255 0.00090 0.00109
I4 0.00045 0.00088 0.00058
I5 -0.00101 0.00051 -0.00123
I6 0.00040 0.00014 0.00110
I7 -0.00259 0.00461 0.00071
I8 -0.00104 -0.00164 0.00024
I9 -0.00112 0.00026 0.00092
I10 -0.00017 -0.00021 0.00049
I11 -0.00234 0.00454 -0.00055
I12 -0.00071 -0.00148 -0.00210
I13 0.00022 0.00007 0.00125
I14 -0.00024 0.00103 -0.00158
I15 0.00021 0.00052 0.00086
I16 0.01968 -0.02734 0.00302

I16 moved by -0.00004 -0.01500 -0.00001; energy -387958.810274
Au1 0.00098 -0.00034 -0.00002
Au2 -0.00035 0.00044 0.00008
Au3 -0.00005 -0.00035 -0.00044
Au4 0.00003 -0.00019 0.00002
Au5 -0.00062 -0.00260 0.00233
Au6 -0.00037 -0.00226 -0.00155
Au7 0.00013 -0.00028 -0.00057
Au8 -0.00028 -0.00029 0.00094
Au9 0.00026 0.00047 0.00056
Au10 0.00107 -0.00036 -0.00020
Au11 0.00011 -0.00014 -0.00058
Au12 0.00007 0.00001 -0.00030
Au13 -0.00103 -0.00040 -0.00180
Au14 0.00892 -0.00365 0.01387
Au15 0.00051 0.00077 -0.00046
Au16 -0.00010 0.00057 -0.00041
Au17 0.00950 -0.00395 -0.01245
Au18 -0.00125 -0.00098 0.00125
Au19 -0.00023 0.00005 0.00079
Au20 0.00040 0.00032 0.00054
Cl1 -0.00044 -0.00064 -0.00118
Cl2 -0.00049 -0.00119 -0.00127
Cl3 -0.00177 -0.00009 0.00191
Cl4 -0.00038 -0.00021 -0.00168
I1 -0.00037 -0.00233 0.00251
I2 -0.00028 -0.00009 0.00016
I3 -0.00310 -0.00094 -0.00010
I4 0.00035 -0.00101 -0.00123
I5 0.00070 -0.00019 0.00033
I6 0.00032 0.00014 0.00086
I7 0.00249 -0.00487 -0.00038
I8 0.00026 0.00156 -0.00192
I9 0.00090 -0.00036 -0.00148
I10 -0.00016 -0.00017 0.00062
I11 0.00277 -0.00419 0.00098
I12 0.00042 0.00188 0.00027
I13 0.00034 0.00007 0.00112
I14 -0.00029 -0.00066 -0.00034
I15 0.00026 0.00043 0.00083
I16 -0.01922 0.02603 -0.00164

I16 moved by 0.00393 0.00187 0.01435; energy -387958.809394
Au1 0.00249 -0.00079 0.00033
Au2 -0.00051 0.00030 0.00043
Au3 -0.00010 -0.00052 -0.00141
Au4 0.00004 -0.00020 -0.00016
Au5 -0.00044 -0.00356 0.00149
Au6 -0.00042 0.00373 0.00158
Au7 0.00032 -0.00014 -0.00072
Au8 -0.00027 -0.00023 0.00090
Au9 0.00048 -0.00027 0.00068
Au10 -0.00095 0.00023 -0.00029
Au11 -0.00004 0.00019 -0.00061
Au12 0.00006 0.00014 -0.00092
Au13 0.00204 0.00410 0.00144
Au14 0.05729 -0.01954 0.07475
Au15 0.00050 0.00074 -0.00046
Au16 0.00028 0.00024 -0.00062
Au17 -0.04341 0.01452 0.05358
Au18 -0.00182 -0.00211 0.00075
Au19 -0.00019 0.00002 0.00068
Au20 -0.00025 0.00009 0.00029
Cl1 -0.00004 -0.00041 -0.00102
Cl2 0.00000 0.00013 -0.00015
Cl3 0.00204 0.00082 -0.00019
Cl4 -0.00051 -0.00025 -0.00185
I1 -0.00010 -0.00158 0.00266
I2 0.00002 -0.00002 0.00077
I3 0.00068 0.00032 -0.00045
I4 0.00066 0.00092 0.00121
I5 0.00228 -0.00075 0.00247
I6 0.00034 0.00018 0.00125
I7 0.00033 -0.00093 -0.00114
I8 -0.00356 0.00061 0.00225
I9 -0.00208 0.00067 0.00261
I10 -0.00013 -0.00032 0.00077
I11 -0.00039 0.00078 -0.00098
I12 0.00273 -0.00135 0.00389
I13 0.00017 0.00002 0.00157
I14 -0.00042 -0.00028 -0.00010
I15 0.00014 0.00055 0.00109
I16 -0.01729 0.00392 -0.14637

I16 moved by -0.00393 -0.00187 -0.01435; energy -387958.809412
Au1 -0.00198 0.00062 -0.00036
Au2 0.00000 -0.00027 0.00013
Au3 -0.00007 -0.00053 0.00052
Au4 0.00008 -0.00004 0.00066
Au5 -0.00007 0.00320 -0.00068
Au6 0.00013 -0.00313 -0.00085
Au7 -0.00031 -0.00040 -0.00045
Au8 -0.00035 -0.00032 0.00103
Au9 0.00035 0.00038 0.00021
Au10 0.00165 -0.00038 -0.00004
Au11 0.00038 -0.00052 -0.00025
Au12 0.00003 -0.00024 -0.00022
Au13 -0.00247 -0.00324 -0.00267
Au14 -0.05466 0.01865 -0.06955
Au15 0.00056 0.00079 0.00013
Au16 -0.00032 0.00083 -0.00040
Au17 0.04239 -0.01438 -0.05118
Au18 0.00158 0.00179 -0.00065
Au19 -0.00027 0.00008 0.00084
Au20 0.00075 0.00062 0.00074
Cl1 -0.00045 -0.00046 -0.00138
Cl2 -0.00074 -0.00175 -0.00239
Cl3 -0.00171 -0.00016 0.00262
Cl4 -0.00033 -0.00021 -0.00146
I1 0.00095 0.00186 -0.00166
I2 -0.00057 0.00018 -0.00098
I3 -0.00119 -0.00037 0.00148
I4 0.00015 -0.00102 -0.00184
I5 -0.00269 0.00111 -0.00346
I6 0.00039 0.00010 0.00070
I7 -0.00053 0.00081 0.00149
I8 0.00266 -0.00065 -0.00381
I9 0.00190 -0.00080 -0.00321
I10 -0.00020 -0.00007 0.00033
I11 0.00090 -0.00056 0.00143
I12 -0.00284 0.00164 -0.00546
I13 0.00038 0.00012 0.00079
I14 -0.00011 0.00065 -0.00181
I15 0.00033 0.00040 0.00060
I16 0.01629 -0.00433 0.14108
```

The force constants are Φ(iα, jβ) = −ΔF(jβ)/Δu(iα), with the forces at rest taken off. In the first cell the force on Au1 changes by -0.09353 eV/Å along its shift, so its spring that way is 0.09353/0.015 = 6.235 eV/Å² from this one sense. The two senses are averaged, and symmetry supplies the other atoms.

An exact Φ is symmetric, and each row sums to zero over the atoms, since moving the whole crystal costs nothing. The raw one is asymmetric by 0.00029 eV/Å² in root mean square and 0.0041 at most, and its sums miss zero by up to 0.00017. Both faults were taken out. That repair, weighted by the masses and applied to a mode's eigenvector, measures the mode's noise, which is taken as no less than the root-mean-square asymmetry divided by the mode's mean mass, weighted by the squared displacements. For the lowest mode its size is 2.15e-06 eV/Å²/amu, which is worth 521.47 × √2.15e-06 = 0.8 cm⁻¹. A mode whose frequency is under its own noise can't be told from zero.

Each site's own block of Φ gives the springs that hold it when all other atoms stand still, and the frequencies at which it would rattle alone:

| Site | Atoms | Principal springs (eV/Å²) | Lone frequencies (cm⁻¹) |
| --- | --- | --- | --- |
| Au1 | 1 | 1.72 2.37 13.27 | 49 57 135 |
| Au2 | 1 | 2.03 2.63 14.09 | 53 60 139 |
| Au3 | 1 | 1.78 2.58 13.31 | 50 60 136 |
| Au4 | 1 | 1.90 2.77 13.94 | 51 62 139 |
| Au5 | 1 | 1.27 2.54 12.81 | 42 59 133 |
| Au6 | 1 | 1.12 2.55 12.43 | 39 59 131 |
| Au7 | 1 | 1.37 2.67 13.32 | 44 61 136 |
| Au8 | 1 | 1.71 2.89 13.66 | 49 63 137 |
| Au9 | 1 | 2.06 2.74 14.07 | 53 62 139 |
| Au10 | 1 | 1.95 2.65 14.09 | 52 61 139 |
| Au11 | 1 | 1.18 2.60 12.87 | 40 60 133 |
| Au12 | 1 | 1.27 2.60 12.94 | 42 60 134 |
| Au13 | 1 | 1.88 2.73 14.14 | 51 61 140 |
| Au14 | 1 | 1.43 2.54 13.32 | 44 59 136 |
| Au15 | 1 | 1.70 2.74 13.67 | 48 61 137 |
| Au16 | 1 | 1.32 2.63 13.13 | 43 60 135 |
| Au17 | 1 | 1.23 2.49 12.92 | 41 59 134 |
| Au18 | 1 | 1.62 2.47 13.31 | 47 58 136 |
| Au19 | 1 | 1.87 2.70 14.04 | 51 61 139 |
| Au20 | 1 | 1.74 2.41 13.44 | 49 58 136 |
| Cl1 | 1 | 1.18 4.48 8.86 | 95 185 261 |
| Cl2 | 1 | 1.12 4.77 8.86 | 93 191 261 |
| Cl3 | 1 | 1.15 4.76 9.05 | 94 191 264 |
| Cl4 | 1 | 1.16 4.74 8.88 | 94 191 261 |
| I1 | 1 | 1.18 5.29 10.19 | 50 106 148 |
| I2 | 1 | 1.64 4.68 9.86 | 59 100 145 |
| I3 | 1 | 1.44 4.94 10.04 | 56 103 147 |
| I4 | 1 | 1.43 5.38 9.91 | 55 107 146 |
| I5 | 1 | 1.21 5.50 10.28 | 51 109 148 |
| I6 | 1 | 1.52 5.44 10.01 | 57 108 146 |
| I7 | 1 | 1.55 5.22 10.09 | 58 106 147 |
| I8 | 1 | 1.44 5.33 10.03 | 56 107 147 |
| I9 | 1 | 1.42 5.03 10.10 | 55 104 147 |
| I10 | 1 | 1.47 5.73 9.79 | 56 111 145 |
| I11 | 1 | 1.44 5.39 10.07 | 56 108 147 |
| I12 | 1 | 1.41 5.01 10.02 | 55 104 147 |
| I13 | 1 | 1.56 5.45 9.71 | 58 108 144 |
| I14 | 1 | 1.37 5.16 9.94 | 54 105 146 |
| I15 | 1 | 1.57 5.39 9.95 | 58 107 146 |
| I16 | 1 | 1.32 5.49 10.05 | 53 108 147 |

#### The modes

Dividing Φ by the square roots of the two masses gives the dynamical matrix, whose eigenvalues are the squared frequencies. Three are the crystal's rigid translations, which leaves 117 optical modes. The matrix was first split by the point group's representations, so that each mode has a label however close two frequencies lie. By symmetry the optical modes are 117A, allowed in both Raman and infrared spectra.

For the highest mode the eigenvalue is 0.2981 eV/Å²/amu, and 521.47 × √0.2981 = 284.7 cm⁻¹. These are transverse frequencies, without the field of a long polar wave. The number of atoms that take part is the inverse of the sum of the squares of their shares of the kinetic energy.

| Mode | cm⁻¹ | THz | Symmetry | Allowed in | Atoms taking part | Kinetic energy and motion |
| --- | --- | --- | --- | --- | --- | --- |
| 1 | 16.9 | 0.51 | A | Raman and infrared | 30.6 | Au 76%, I 22% |
| 2 | 17.2 | 0.52 | A | Raman and infrared | 30.3 | Au 77%, I 20% |
| 3 | 23.6 | 0.71 | A | Raman and infrared | 26.9 | Au 72%, I 24% |
| 4 | 25.5 | 0.76 | A | Raman and infrared | 24.5 | Au 63%, I 34% |
| 5 | 25.8 | 0.77 | A | Raman and infrared | 19.4 | Au 60%, I 37% |
| 6 | 26.5 | 0.79 | A | Raman and infrared | 16.5 | Au 65%, I 31% |
| 7 | 26.8 | 0.80 | A | Raman and infrared | 22.2 | Au 62%, I 36% |
| 8 | 27.7 | 0.83 | A | Raman and infrared | 24.7 | Au 66%, I 32% |
| 9 | 27.8 | 0.83 | A | Raman and infrared | 24.4 | Au 65%, I 31% |
| 10 | 28.2 | 0.84 | A | Raman and infrared | 29.1 | Au 63%, I 35% |
| 11 | 29.0 | 0.87 | A | Raman and infrared | 27.4 | Au 64%, I 34% |
| 12 | 31.1 | 0.93 | A | Raman and infrared | 15.7 | Au 69%, I 29% |
| 13 | 31.8 | 0.95 | A | Raman and infrared | 26.8 | Au 53%, I 45% |
| 14 | 32.0 | 0.96 | A | Raman and infrared | 21.7 | Au 69%, I 30% |
| 15 | 32.4 | 0.97 | A | Raman and infrared | 20.1 | Au 59%, I 39% |
| 16 | 32.9 | 0.99 | A | Raman and infrared | 19.5 | Au 73%, I 26% |
| 17 | 33.6 | 1.01 | A | Raman and infrared | 25.1 | Au 60%, I 38% |
| 18 | 34.0 | 1.02 | A | Raman and infrared | 27.3 | Au 62%, I 37% |
| 19 | 34.2 | 1.03 | A | Raman and infrared | 26.5 | Au 67%, I 32% |
| 20 | 35.0 | 1.05 | A | Raman and infrared | 27.8 | Au 59%, I 39% |
| 21 | 35.5 | 1.07 | A | Raman and infrared | 23.3 | Au 71%, I 27% |
| 22 | 36.3 | 1.09 | A | Raman and infrared | 24.6 | Au 51%, I 47% |
| 23 | 37.1 | 1.11 | A | Raman and infrared | 25.6 | I 52%, Au 45% |
| 24 | 37.9 | 1.14 | A | Raman and infrared | 23.8 | I 64%, Au 32% |
| 25 | 38.0 | 1.14 | A | Raman and infrared | 18.1 | I 67%, Au 29% |
| 26 | 39.8 | 1.19 | A | Raman and infrared | 9.8 | Au 93% |
| 27 | 39.9 | 1.20 | A | Raman and infrared | 9.9 | Au 90% |
| 28 | 40.7 | 1.22 | A | Raman and infrared | 7.7 | Au 86% |
| 29 | 40.8 | 1.22 | A | Raman and infrared | 10.5 | Au 91% |
| 30 | 42.0 | 1.26 | A | Raman and infrared | 6.6 | Au 91% |
| 31 | 42.6 | 1.28 | A | Raman and infrared | 6.3 | Au 90% |
| 32 | 43.6 | 1.31 | A | Raman and infrared | 14.9 | Au 69%, I 30% |
| 33 | 43.7 | 1.31 | A | Raman and infrared | 12.7 | Au 72%, I 28% |
| 34 | 44.6 | 1.34 | A | Raman and infrared | 7.5 | Au 79%, I 20% |
| 35 | 45.8 | 1.37 | A | Raman and infrared | 6.5 | Au 84%, I 15% |
| 36 | 45.9 | 1.38 | A | Raman and infrared | 20.6 | Au 78%, I 21% |
| 37 | 46.4 | 1.39 | A | Raman and infrared | 26.0 | Au 74%, I 25% |
| 38 | 47.4 | 1.42 | A | Raman and infrared | 22.4 | Au 59%, I 40% |
| 39 | 47.4 | 1.42 | A | Raman and infrared | 14.9 | Au 76%, I 23% |
| 40 | 48.0 | 1.44 | A | Raman and infrared | 19.7 | Au 75%, I 24% |
| 41 | 48.4 | 1.45 | A | Raman and infrared | 17.3 | Au 84%, I 15% |
| 42 | 48.8 | 1.46 | A | Raman and infrared | 14.9 | Au 90% |
| 43 | 49.5 | 1.48 | A | Raman and infrared | 10.7 | Au 92% |
| 44 | 51.1 | 1.53 | A | Raman and infrared | 20.0 | I 55%, Au 44% |
| 45 | 52.2 | 1.57 | A | Raman and infrared | 24.7 | I 56%, Au 43% |
| 46 | 53.3 | 1.60 | A | Raman and infrared | 7.2 | I 61%, Au 39% |
| 47 | 54.6 | 1.64 | A | Raman and infrared | 9.3 | I 69%, Au 29% |
| 48 | 55.6 | 1.67 | A | Raman and infrared | 17.0 | I 73%, Au 26% |
| 49 | 56.0 | 1.68 | A | Raman and infrared | 18.4 | I 65%, Au 33% |
| 50 | 57.7 | 1.73 | A | Raman and infrared | 11.4 | I 74%, Au 25% |
| 51 | 58.7 | 1.76 | A | Raman and infrared | 13.5 | I 81%, Au 18% |
| 52 | 60.4 | 1.81 | A | Raman and infrared | 11.4 | I 70%, Au 29% |
| 53 | 61.2 | 1.84 | A | Raman and infrared | 15.5 | I 58%, Au 41% |
| 54 | 61.4 | 1.84 | A | Raman and infrared | 6.2 | I 92% |
| 55 | 62.2 | 1.86 | A | Raman and infrared | 7.7 | I 87% |
| 56 | 62.4 | 1.87 | A | Raman and infrared | 7.2 | I 86% |
| 57 | 62.7 | 1.88 | A | Raman and infrared | 9.8 | I 71%, Au 29% |
| 58 | 64.5 | 1.93 | A | Raman and infrared | 13.5 | Au 55%, I 44% |
| 59 | 65.2 | 1.96 | A | Raman and infrared | 7.9 | Au 89% |
| 60 | 65.3 | 1.96 | A | Raman and infrared | 17.9 | Au 76%, I 23% |
| 61 | 65.6 | 1.97 | A | Raman and infrared | 15.1 | Au 74%, I 25% |
| 62 | 65.8 | 1.97 | A | Raman and infrared | 17.0 | Au 72%, I 27% |
| 63 | 67.1 | 2.01 | A | Raman and infrared | 8.5 | Au 88% |
| 64 | 67.3 | 2.02 | A | Raman and infrared | 8.6 | Au 65%, I 33% |
| 65 | 68.4 | 2.05 | A | Raman and infrared | 7.3 | Au 83%, I 15% |
| 66 | 69.2 | 2.07 | A | Raman and infrared | 16.7 | Au 83%, I 15% |
| 67 | 73.3 | 2.20 | A | Raman and infrared | 5.8 | Au 85% |
| 68 | 76.8 | 2.30 | A | Raman and infrared | 7.1 | Au 95% |
| 69 | 77.4 | 2.32 | A | Raman and infrared | 5.0 | Au 98% |
| 70 | 77.6 | 2.32 | A | Raman and infrared | 5.7 | Au 97% |
| 71 | 78.1 | 2.34 | A | Raman and infrared | 6.4 | Au 99% |
| 72 | 78.6 | 2.36 | A | Raman and infrared | 6.1 | Au 96% |
| 73 | 80.0 | 2.40 | A | Raman and infrared | 5.2 | Au 99% |
| 74 | 93.9 | 2.82 | A | Raman and infrared | 2.2 | Cl 90% |
| 75 | 96.1 | 2.88 | A | Raman and infrared | 1.9 | Cl 89% |
| 76 | 97.9 | 2.93 | A | Raman and infrared | 3.8 | Cl 89% |
| 77 | 98.0 | 2.94 | A | Raman and infrared | 3.9 | Cl 90% |
| 78 | 102.3 | 3.07 | A | Raman and infrared | 9.3 | I 94% |
| 79 | 102.4 | 3.07 | A | Raman and infrared | 8.4 | I 95% |
| 80 | 113.8 | 3.41 | A | Raman and infrared | 4.8 | I 94% |
| 81 | 115.3 | 3.46 | A | Raman and infrared | 6.9 | I 92% |
| 82 | 115.7 | 3.47 | A | Raman and infrared | 4.6 | I 90% |
| 83 | 117.8 | 3.53 | A | Raman and infrared | 5.5 | I 92% |
| 84 | 121.2 | 3.63 | A | Raman and infrared | 9.8 | I 90% |
| 85 | 125.1 | 3.75 | A | Raman and infrared | 7.3 | I 87% |
| 86 | 128.3 | 3.85 | A | Raman and infrared | 6.4 | I 84% |
| 87 | 129.1 | 3.87 | A | Raman and infrared | 11.7 | I 85% |
| 88 | 138.5 | 4.15 | A | Raman and infrared | 8.2 | I 80%, Au 16% |
| 89 | 140.8 | 4.22 | A | Raman and infrared | 10.2 | I 77%, Au 19% |
| 90 | 146.2 | 4.38 | A | Raman and infrared | 11.0 | I 51%, Au 39% |
| 91 | 146.7 | 4.40 | A | Raman and infrared | 21.5 | I 52%, Au 39% |
| 92 | 152.0 | 4.56 | A | Raman and infrared | 22.9 | I 54%, Au 42% |
| 93 | 152.7 | 4.58 | A | Raman and infrared | 22.2 | I 51%, Au 46% |
| 94 | 157.2 | 4.71 | A | Raman and infrared | 21.8 | I 73% |
| 95 | 159.6 | 4.78 | A | Raman and infrared | 24.0 | I 74% |
| 96 | 164.6 | 4.94 | A | Raman and infrared | 12.1 | I 73%, Au 20% |
| 97 | 168.5 | 5.05 | A | Raman and infrared | 12.5 | I 60%, Au 30% |
| 98 | 169.1 | 5.07 | A | Raman and infrared | 12.3 | I 69%, Au 23% |
| 99 | 169.8 | 5.09 | A | Raman and infrared | 10.8 | I 56%, Au 34% |
| 100 | 179.2 | 5.37 | A | Raman and infrared | 10.9 | I 55%, Au 41% |
| 101 | 180.5 | 5.41 | A | Raman and infrared | 6.1 | I 53%, Au 40% |
| 102 | 181.6 | 5.44 | A | Raman and infrared | 8.7 | I 52%, Au 43% |
| 103 | 184.8 | 5.54 | A | Raman and infrared | 8.5 | I 49%, Au 39% |
| 104 | 186.7 | 5.60 | A | Raman and infrared | 13.5 | I 53%, Au 44% |
| 105 | 190.7 | 5.72 | A | Raman and infrared | 7.9 | I 52%, Au 46% |
| 106 | 193.1 | 5.79 | A | Raman and infrared | 9.1 | I 51%, Au 48% |
| 107 | 194.5 | 5.83 | A | Raman and infrared | 6.4 | I 49%, Au 48% |
| 108 | 196.8 | 5.90 | A | Raman and infrared | 13.1 | Au 51%, I 48% |
| 109 | 200.2 | 6.00 | A | Raman and infrared | 17.3 | I 51%, Au 48% |
| 110 | 210.0 | 6.30 | A | Raman and infrared | 2.7 | Cl 57%, Au 31%; stretches Au–Cl |
| 111 | 212.7 | 6.38 | A | Raman and infrared | 4.5 | Cl 63%, Au 29%; stretches Au–Cl |
| 112 | 214.5 | 6.43 | A | Raman and infrared | 2.4 | Cl 63%, Au 28%; stretches Au–Cl |
| 113 | 215.7 | 6.47 | A | Raman and infrared | 4.2 | Cl 66%, Au 28%; stretches Au–Cl |
| 114 | 280.7 | 8.41 | A | Raman and infrared | 3.0 | Cl 82%, Au 17%; stretches Au–Cl |
| 115 | 281.3 | 8.43 | A | Raman and infrared | 2.6 | Cl 82%, Au 17%; stretches Au–Cl |
| 116 | 283.3 | 8.49 | A | Raman and infrared | 4.4 | Cl 83%, Au 17%; stretches Au–Cl |
| 117 | 284.7 | 8.54 | A | Raman and infrared | 1.6 | Cl 83%, Au 17%; stretches Au–Cl |

The eigenvectors of the lowest and highest modes follow, weighted by mass and of unit length, with one partner of any degenerate set:

| Atom | 17 cm⁻¹ (A) | 17 cm⁻¹ (A) | 24 cm⁻¹ (A) | 283 cm⁻¹ (A) | 285 cm⁻¹ (A) |
| --- | --- | --- | --- | --- | --- |
| Au1 | -0.128 0.139 0.027 | -0.120 -0.146 -0.023 | -0.011 0.026 0.122 | -0.003 -0.002 0.006 | 0.001 0.008 -0.005 |
| Au2 | -0.159 0.149 -0.047 | -0.159 -0.128 0.016 | 0.015 0.018 0.255 | 0.088 -0.030 0.107 | 0.002 -0.009 -0.002 |
| Au3 | 0.146 -0.137 -0.003 | 0.141 0.127 0.043 | -0.027 -0.075 -0.146 | -0.001 -0.002 -0.006 | 0.000 -0.002 0.004 |
| Au4 | 0.135 -0.150 0.010 | 0.141 0.139 -0.027 | 0.000 0.002 -0.238 | -0.030 -0.113 -0.137 | 0.001 0.011 0.014 |
| Au5 | -0.132 0.141 -0.024 | -0.150 -0.130 0.010 | 0.045 -0.002 0.143 | -0.004 0.002 0.007 | 0.001 0.001 -0.002 |
| Au6 | -0.135 0.143 -0.019 | -0.148 -0.133 0.030 | -0.083 0.032 0.220 | 0.004 -0.002 0.006 | -0.005 0.003 -0.008 |
| Au7 | 0.152 -0.131 -0.016 | 0.142 0.099 0.021 | -0.004 -0.038 -0.188 | 0.007 0.000 -0.008 | -0.002 -0.001 0.004 |
| Au8 | 0.147 -0.136 0.019 | 0.148 0.133 -0.009 | 0.016 0.037 -0.135 | -0.037 -0.104 -0.126 | 0.015 0.040 0.049 |
| Au9 | -0.147 0.145 -0.066 | -0.161 -0.133 0.015 | 0.007 0.025 0.251 | -0.087 0.028 0.106 | -0.007 -0.006 -0.002 |
| Au10 | -0.118 0.137 -0.007 | -0.144 -0.141 0.011 | -0.002 0.024 0.205 | -0.032 0.014 -0.035 | -0.176 0.054 -0.210 |
| Au11 | 0.141 -0.126 -0.011 | 0.142 0.113 0.046 | -0.032 -0.131 -0.112 | 0.001 0.003 -0.006 | -0.001 -0.002 0.004 |
| Au12 | 0.148 -0.127 0.029 | 0.143 0.109 -0.050 | 0.020 0.021 -0.128 | -0.001 -0.003 -0.006 | 0.000 0.002 0.003 |
| Au13 | -0.119 0.138 -0.041 | -0.147 -0.130 0.007 | -0.003 0.025 0.233 | 0.033 -0.007 -0.035 | 0.174 -0.062 -0.213 |
| Au14 | -0.103 0.133 0.054 | -0.126 -0.136 0.006 | -0.043 0.038 0.094 | 0.002 0.001 0.002 | 0.004 0.007 -0.005 |
| Au15 | 0.119 -0.154 0.019 | 0.149 0.153 -0.045 | 0.018 0.003 -0.229 | 0.036 0.105 -0.125 | -0.003 -0.010 0.012 |
| Au16 | 0.131 -0.142 0.024 | 0.140 0.107 -0.063 | 0.035 0.077 -0.177 | -0.006 0.000 -0.007 | 0.002 0.003 0.005 |
| Au17 | -0.104 0.136 -0.019 | -0.122 -0.143 -0.016 | 0.073 -0.010 0.106 | -0.001 -0.001 0.001 | 0.005 -0.003 -0.007 |
| Au18 | -0.117 0.139 0.044 | -0.129 -0.142 0.015 | -0.029 0.035 0.105 | 0.000 -0.004 0.005 | -0.001 -0.001 -0.002 |
| Au19 | 0.128 -0.141 0.016 | 0.141 0.140 -0.025 | 0.026 0.034 -0.196 | 0.031 0.115 -0.139 | -0.014 -0.045 0.055 |
| Au20 | 0.123 -0.141 0.002 | 0.144 0.143 0.029 | -0.001 -0.081 -0.171 | 0.000 0.002 -0.007 | 0.002 0.001 0.005 |
| Cl1 | -0.058 0.055 -0.027 | -0.062 -0.049 0.007 | 0.006 0.011 0.109 | -0.005 -0.001 -0.436 | -0.001 0.000 -0.015 |
| Cl2 | 0.044 -0.062 0.008 | 0.059 0.063 -0.018 | -0.011 0.004 -0.100 | -0.003 0.016 0.550 | -0.001 -0.003 -0.051 |
| Cl3 | -0.040 0.053 -0.009 | -0.057 -0.052 0.005 | -0.008 0.009 0.093 | 0.002 0.002 0.163 | 0.002 0.014 0.882 |
| Cl4 | 0.049 -0.052 0.009 | 0.059 0.059 -0.009 | 0.021 0.023 -0.072 | 0.002 -0.023 0.555 | -0.001 0.010 -0.213 |
| I1 | 0.096 -0.074 0.014 | 0.061 0.051 -0.006 | -0.010 -0.001 -0.067 | -0.001 -0.002 0.008 | 0.000 0.001 -0.009 |
| I2 | 0.052 -0.087 -0.005 | 0.075 0.108 0.036 | -0.015 -0.068 -0.121 | 0.000 0.000 0.000 | 0.000 0.000 -0.002 |
| I3 | -0.090 0.088 0.035 | -0.059 -0.074 -0.006 | -0.016 0.059 0.081 | 0.000 0.000 -0.007 | -0.002 0.002 0.008 |
| I4 | -0.093 0.075 -0.027 | -0.088 -0.060 0.013 | -0.041 0.025 0.147 | -0.001 0.002 0.000 | -0.014 0.006 0.047 |
| I5 | 0.086 -0.076 -0.004 | 0.071 0.041 -0.014 | -0.007 0.028 -0.097 | 0.000 0.000 0.006 | 0.000 0.000 -0.009 |
| I6 | 0.084 -0.085 -0.012 | 0.080 0.075 0.012 | -0.015 -0.034 -0.151 | 0.004 0.009 0.029 | -0.001 0.000 -0.004 |
| I7 | -0.136 0.092 -0.038 | -0.098 -0.041 0.007 | 0.055 -0.068 0.147 | -0.006 0.000 -0.027 | 0.002 -0.003 0.007 |
| I8 | -0.087 0.082 -0.014 | -0.072 -0.067 -0.011 | 0.060 -0.046 0.094 | 0.002 0.001 0.001 | 0.014 -0.003 0.046 |
| I9 | 0.043 -0.074 -0.011 | 0.075 0.099 0.039 | -0.031 -0.109 -0.091 | 0.000 0.003 0.008 | 0.000 -0.001 -0.007 |
| I10 | 0.091 -0.077 0.001 | 0.082 0.073 0.023 | -0.018 -0.038 -0.036 | 0.003 0.009 0.029 | -0.001 -0.004 -0.013 |
| I11 | -0.095 0.077 -0.032 | -0.101 -0.077 0.023 | -0.055 -0.007 0.153 | 0.006 -0.003 -0.030 | -0.003 -0.002 0.007 |
| I12 | -0.080 0.080 0.040 | -0.063 -0.072 -0.008 | -0.029 0.046 0.070 | 0.001 -0.001 -0.007 | 0.001 0.001 -0.001 |
| I13 | 0.056 -0.086 0.031 | 0.090 0.108 -0.055 | 0.059 0.044 -0.133 | -0.003 -0.008 0.027 | 0.000 0.000 -0.005 |
| I14 | -0.068 0.065 0.011 | -0.091 -0.065 0.018 | -0.008 0.012 0.066 | -0.002 -0.001 -0.007 | 0.000 0.000 0.001 |
| I15 | 0.053 -0.090 0.018 | 0.082 0.082 -0.046 | 0.029 0.045 -0.128 | -0.004 -0.009 0.025 | 0.001 0.004 -0.014 |
| I16 | -0.045 0.074 0.014 | -0.072 -0.069 -0.006 | 0.014 0.014 0.034 | 0.000 0.000 -0.003 | 0.003 0.002 0.006 |

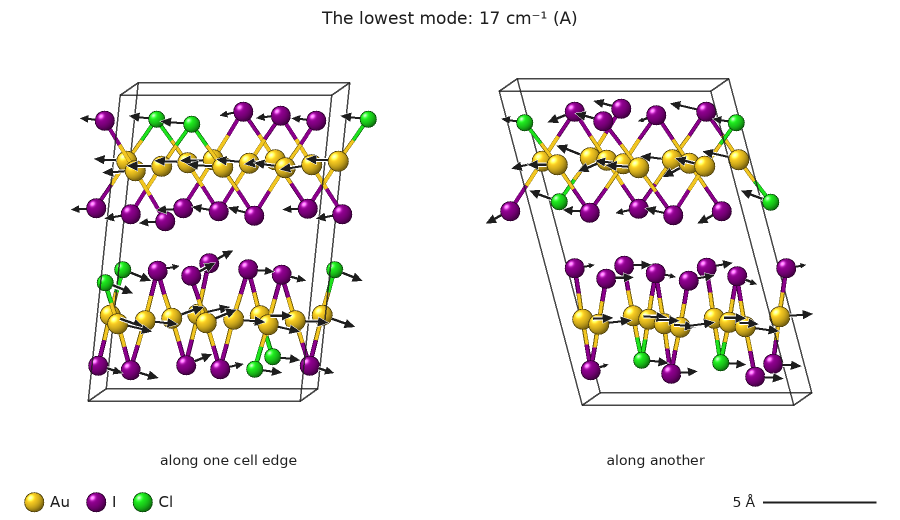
The lowest mode of ordering F1-219 (P1), at 17 cm⁻¹ (A). Its kinetic energy and motion: Au 76%, I 22%. The arrows give the atoms' displacements, much enlarged and seen along two edges of the cell. Those under 15% of the largest are left out.

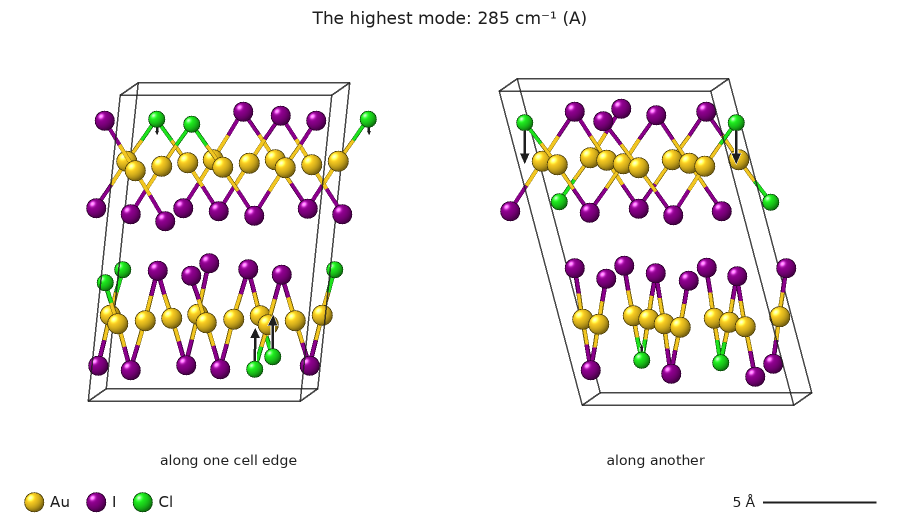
The highest mode of ordering F1-219 (P1), at 285 cm⁻¹ (A). Its kinetic energy and motion: Cl 83%, Au 17%; stretches Au–Cl. The arrows give the atoms' displacements, much enlarged and seen along two edges of the cell. Those under 15% of the largest are left out.

#### Convergence and error bars

To test the settings, a mode was frozen in, by 0.03 Å for the atom that moves most, in both senses. The table has its normal coordinate Q in Å √amu, and the returned forces projected on it, in eV/(Å √amu). The frequency is 521.47 times the root of (F₋ − F₊)/2Q.

| Mode | k-mesh | Cutoff (eV) | Q | F₊ | F₋ | cm⁻¹ |
| --- | --- | --- | --- | --- | --- | --- |
| 47 cm⁻¹ (A) | 3×3×2 | 500 | 1.38094 | -0.011384 | 0.011403 | 47.37 |
| 47 cm⁻¹ (A) | 5×5×3 | 500 | 1.38094 | -0.011380 | 0.011399 | 47.36 |
| 47 cm⁻¹ (A) | 3×3×2 | 650 | 1.38094 | -0.011382 | 0.011403 | 47.36 |
| 285 cm⁻¹ (A) | 3×3×2 | 500 | 0.20255 | -0.063347 | 0.057577 | 284.91 |
| 285 cm⁻¹ (A) | 5×5×3 | 500 | 0.20255 | -0.063340 | 0.057576 | 284.89 |
| 285 cm⁻¹ (A) | 3×3×2 | 650 | 0.20255 | -0.063344 | 0.057550 | 284.87 |

So the mode at 47 cm⁻¹ (A) moves by 0.01 for the finer mesh, 0.00 for the higher cutoff, 0.01 for freezing the mode in place of single atoms and 0.03 for the noise in the force constants, which add in quadrature to ±0.1 cm⁻¹.

So the mode at 285 cm⁻¹ (A) moves by 0.01 for the finer mesh, 0.04 for the higher cutoff, 0.18 for freezing the mode in place of single atoms and 0.01 for the noise in the force constants, which add in quadrature to ±0.2 cm⁻¹.

The error bars are numerical, and rounded up. They leave out the functional's own error, which is usually the larger, and all effects of temperature.

#### Against the learned potential

The search kept no frequencies for this cell, so they can't be compared.

### Ordering F1-58 (P1)

#### The relaxed cell

Frequencies are curvatures of the energy at its minimum, and a low one moves a lot with a small error in the structure. So the cell and the atoms were relaxed again with the settings that give the forces: r²SCAN+rVV10 in our DFT code, with projector-augmented waves up to 500 eV and a mesh of 3×3×2 k-points through Γ. All the runs here are without spin polarisation or spin–orbit coupling. Our DFT code's steps follow, between which the energy can also shift slightly as the basis follows the cell. The aim was forces under 0.004 eV/Å and stresses under 0.01 GPa.

| Step | Energy above the lowest (meV/atom) | Largest force component (eV/Å) | Pressure (GPa) |
| --- | --- | --- | --- |
| 1 | 0.455 | 0.0213 | -0.177 |
| 2 | 0.099 | 0.0203 | -0.003 |
| 3 | 0.002 | 0.0058 | -0.005 |
| 4 | 0.000 | 0.0026 | -0.001 |
| 5 | 0.074 | 0.0027 | -0.003 |

The volume went from 31.037 to 30.696 Å³ per atom. The total energy at rest is -9698.9708 eV per atom, which compares only with runs of the same build and settings. The space group is P1 and the point group 1. The gap on this mesh is 1.65 eV. The primitive cell that it returned, averaged over that symmetry, has these vectors, as rows in Å. They fix the Cartesian axes x, y and z of every tensor below:

```
 9.3961   0.0006   0.0011
-0.0419   9.4671   0.0081
-1.9088  -3.8114  13.7997
```

| Atom | Fractional coordinates in the primitive cell |
| --- | --- |
| Au1 | 0.40257 0.04689 0.74812 |
| Au2 | 0.10247 0.95208 0.75452 |
| Au3 | 0.09586 0.94935 0.24539 |
| Au4 | 0.19817 0.65023 0.24684 |
| Au5 | 0.20128 0.65263 0.75349 |
| Au6 | 0.90452 0.54549 0.75671 |
| Au7 | 0.90028 0.55100 0.24722 |
| Au8 | 0.00167 0.25119 0.24581 |
| Au9 | 0.00337 0.25076 0.75315 |
| Au10 | 0.70317 0.15267 0.75542 |
| Au11 | 0.69661 0.14846 0.24611 |
| Au12 | 0.79381 0.84952 0.25002 |
| Au13 | 0.79975 0.86370 0.75830 |
| Au14 | 0.49873 0.75768 0.74866 |
| Au15 | 0.49902 0.74926 0.24793 |
| Au16 | 0.60014 0.44846 0.24583 |
| Au17 | 0.60254 0.45086 0.75290 |
| Au18 | 0.30047 0.35553 0.75061 |
| Au19 | 0.30257 0.35053 0.24646 |
| Au20 | 0.40123 0.04953 0.24492 |
| I1 | 0.02982 0.04234 0.59821 |
| I2 | 0.90585 0.84228 0.09192 |
| I3 | 0.28381 0.05997 0.39991 |
| I4 | 0.38478 0.25754 0.90226 |
| I5 | 0.81580 0.64498 0.60850 |
| I6 | 0.72231 0.42767 0.08938 |
| I7 | 0.08194 0.66586 0.40533 |
| I8 | 0.17316 0.86016 0.90996 |
| I9 | 0.61705 0.23158 0.59871 |
| I10 | 0.87887 0.26122 0.40081 |
| I11 | 0.31658 0.64084 0.09026 |
| I12 | 0.67804 0.85986 0.40823 |
| I13 | 0.22407 0.44712 0.59451 |
| I14 | 0.12166 0.23664 0.08913 |
| I15 | 0.48265 0.46676 0.40452 |
| I16 | 0.58761 0.67463 0.90314 |
| Cl1 | 0.52108 0.04459 0.10771 |
| Cl2 | 0.97922 0.44848 0.89204 |
| Cl3 | 0.42057 0.84538 0.60949 |
| Cl4 | 0.78372 0.06846 0.89498 |

#### Displaced cells and force constants

Each atom that symmetry doesn't relate to an earlier one was moved by 0.015 Å, in as many directions as its site's symmetry needs, and in both senses unless symmetry turns one into the other. That takes 240 cells, where there would be 240 without symmetry. Our DFT code returned these energies in eV (at zero smearing) and forces along x, y and z in eV/Å, with the shifts in Å:

```
at rest; energy -387958.833735
Au1 0.00040 -0.00014 -0.00087
Au2 -0.00006 -0.00013 -0.00018
Au3 -0.00019 0.00002 -0.00005
Au4 -0.00001 0.00014 0.00008
Au5 0.00015 0.00010 -0.00030
Au6 0.00053 -0.00039 0.00126
Au7 -0.00019 0.00031 0.00028
Au8 0.00028 0.00012 0.00014
Au9 -0.00018 0.00018 0.00077
Au10 -0.00013 -0.00016 0.00078
Au11 -0.00050 -0.00005 -0.00060
Au12 0.00021 0.00000 -0.00003
Au13 -0.00019 -0.00014 0.00119
Au14 0.00005 0.00013 -0.00110
Au15 0.00000 0.00008 -0.00027
Au16 -0.00023 -0.00007 0.00009
Au17 0.00009 0.00009 -0.00040
Au18 -0.00015 0.00000 0.00002
Au19 -0.00015 -0.00040 0.00002
Au20 0.00053 0.00055 -0.00094
I1 -0.00012 0.00013 0.00012
I2 0.00019 -0.00018 0.00025
I3 0.00005 0.00018 0.00015
I4 0.00015 0.00008 -0.00008
I5 -0.00003 -0.00019 -0.00049
I6 -0.00033 0.00000 0.00029
I7 -0.00024 -0.00019 -0.00057
I8 -0.00035 0.00002 -0.00018
I9 -0.00025 0.00025 0.00049
I10 -0.00006 -0.00004 0.00037
I11 0.00011 0.00002 0.00057
I12 0.00007 0.00003 -0.00019
I13 0.00021 -0.00010 0.00002
I14 0.00034 -0.00005 0.00024
I15 0.00008 0.00002 -0.00028
I16 0.00026 -0.00015 -0.00004
Cl1 -0.00069 -0.00023 0.00266
Cl2 -0.00019 0.00107 -0.00266
Cl3 -0.00001 -0.00020 0.00205
Cl4 0.00057 -0.00067 -0.00258

Au1 moved by 0.01500 0.00000 0.00000; energy -387958.833372
Au1 -0.04890 0.01998 0.02743
Au2 0.01325 0.00408 -0.00043
Au3 -0.00021 0.00002 -0.00009
Au4 -0.00001 0.00014 0.00000
Au5 -0.00005 0.00129 -0.00029
Au6 0.00062 -0.00032 0.00124
Au7 -0.00017 0.00023 -0.00005
Au8 0.00027 0.00016 0.00025
Au9 0.00062 -0.00123 0.00063
Au10 0.01485 0.00512 0.00108
Au11 -0.00049 -0.00001 -0.00063
Au12 0.00024 0.00001 -0.00004
Au13 0.00002 -0.00132 0.00110
Au14 0.00172 -0.00950 0.00167
Au15 -0.00002 0.00004 -0.00025
Au16 -0.00028 -0.00008 -0.00003
Au17 -0.00004 0.00155 -0.00038
Au18 0.00008 -0.00312 0.00195
Au19 -0.00024 -0.00042 0.00003
Au20 0.00052 0.00055 -0.00094
I1 0.00246 -0.00118 0.00405
I2 0.00016 -0.00015 0.00027
I3 0.00003 0.00019 0.00015
I4 0.00556 -0.01077 -0.01955
I5 -0.00036 -0.00023 -0.00041
I6 -0.00015 0.00019 0.00086
I7 -0.00025 -0.00010 -0.00035
I8 0.00059 0.00251 -0.00294
I9 0.00067 0.00308 -0.00297
I10 -0.00008 -0.00005 0.00033
I11 0.00002 0.00003 0.00057
I12 0.00013 -0.00002 -0.00026
I13 0.00046 -0.00061 0.00043
I14 0.00059 -0.00010 -0.00008
I15 0.00011 0.00000 -0.00020
I16 0.00057 -0.00125 0.00076
Cl1 -0.00066 -0.00024 0.00264
Cl2 -0.00055 0.00124 -0.00230
Cl3 0.00594 -0.00784 -0.01406
Cl4 0.00296 -0.00185 0.00082

Au1 moved by -0.01500 0.00000 0.00000; energy -387958.833360
Au1 0.04961 -0.02013 -0.02921
Au2 -0.01475 -0.00483 0.00011
Au3 -0.00017 0.00001 -0.00001
Au4 -0.00001 0.00015 0.00016
Au5 0.00036 -0.00108 -0.00032
Au6 0.00043 -0.00046 0.00127
Au7 -0.00021 0.00038 0.00061
Au8 0.00029 0.00007 0.00002
Au9 -0.00102 0.00163 0.00092
Au10 -0.01375 -0.00489 0.00054
Au11 -0.00050 -0.00008 -0.00058
Au12 0.00019 -0.00002 0.00000
Au13 -0.00038 0.00101 0.00128
Au14 -0.00169 0.00969 -0.00396
Au15 0.00001 0.00013 -0.00030
Au16 -0.00019 -0.00006 0.00022
Au17 0.00021 -0.00136 -0.00041
Au18 -0.00036 0.00315 -0.00187
Au19 -0.00006 -0.00038 0.00001
Au20 0.00054 0.00056 -0.00095
I1 -0.00273 0.00145 -0.00389
I2 0.00021 -0.00021 0.00022
I3 0.00007 0.00017 0.00015
I4 -0.00500 0.01102 0.01945
I5 0.00032 -0.00015 -0.00058
I6 -0.00052 -0.00019 -0.00029
I7 -0.00023 -0.00029 -0.00078
I8 -0.00129 -0.00252 0.00262
I9 -0.00120 -0.00257 0.00392
I10 -0.00005 -0.00003 0.00042
I11 0.00019 0.00002 0.00059
I12 0.00001 0.00007 -0.00010
I13 -0.00005 0.00040 -0.00039
I14 0.00009 0.00001 0.00054
I15 0.00005 0.00005 -0.00035
I16 -0.00005 0.00095 -0.00085
Cl1 -0.00071 -0.00022 0.00268
Cl2 0.00016 0.00088 -0.00302
Cl3 -0.00608 0.00720 0.01806
Cl4 -0.00177 0.00048 -0.00592

Au1 moved by -0.00007 0.01500 0.00001; energy -387958.832964
Au1 0.02050 -0.10220 -0.08747
Au2 0.00439 0.00118 -0.00023
Au3 -0.00018 0.00001 -0.00004
Au4 -0.00003 0.00017 0.00020
Au5 0.00139 0.00031 -0.00013
Au6 0.00059 -0.00009 0.00096
Au7 -0.00013 0.00036 0.00056
Au8 0.00026 0.00011 0.00035
Au9 -0.00172 0.00038 0.00107
Au10 0.00463 0.00123 0.00094
Au11 -0.00048 -0.00007 -0.00057
Au12 0.00017 -0.00002 0.00017
Au13 -0.00143 -0.00030 0.00130
Au14 -0.00932 0.02703 -0.00962
Au15 -0.00002 0.00010 -0.00015
Au16 -0.00029 -0.00012 0.00024
Au17 0.00154 0.00088 0.00002
Au18 -0.00344 0.00905 -0.00575
Au19 -0.00013 -0.00044 0.00021
Au20 0.00054 0.00051 -0.00090
I1 0.00048 -0.00081 0.00012
I2 0.00022 -0.00014 0.00024
I3 0.00004 0.00016 0.00017
I4 -0.01087 0.03348 0.05922
I5 0.00013 -0.00049 -0.00061
I6 -0.00029 -0.00001 0.00006
I7 -0.00015 -0.00022 -0.00074
I8 0.00069 0.00098 -0.00214
I9 0.00073 0.00088 -0.00197
I10 -0.00004 -0.00001 0.00036
I11 0.00013 -0.00013 0.00065
I12 0.00001 -0.00005 -0.00037
I13 -0.00038 0.00090 -0.00154
I14 0.00043 -0.00003 -0.00021
I15 0.00006 0.00011 -0.00041
I16 -0.00079 0.00172 -0.00274
Cl1 -0.00070 -0.00021 0.00270
Cl2 0.00002 0.00053 -0.00276
Cl3 -0.00736 0.02649 0.05143
Cl4 0.00079 -0.00123 -0.00262

Au1 moved by 0.00007 -0.01500 -0.00001; energy -387958.832961
Au1 -0.02020 0.10348 0.08553
Au2 -0.00467 -0.00145 -0.00012
Au3 -0.00019 0.00002 -0.00006
Au4 0.00001 0.00012 -0.00005
Au5 -0.00109 -0.00016 -0.00048
Au6 0.00047 -0.00069 0.00155
Au7 -0.00025 0.00025 0.00000
Au8 0.00029 0.00012 -0.00008
Au9 0.00137 -0.00001 0.00048
Au10 -0.00473 -0.00154 0.00064
Au11 -0.00052 -0.00002 -0.00064
Au12 0.00026 0.00002 -0.00021
Au13 0.00104 0.00001 0.00108
Au14 0.01019 -0.02881 0.00752
Au15 0.00002 0.00007 -0.00041
Au16 -0.00018 -0.00003 -0.00006
Au17 -0.00134 -0.00063 -0.00080
Au18 0.00285 -0.00830 0.00568
Au19 -0.00017 -0.00036 -0.00017
Au20 0.00052 0.00059 -0.00099
I1 -0.00070 0.00106 0.00014
I2 0.00016 -0.00022 0.00025
I3 0.00006 0.00020 0.00013
I4 0.01071 -0.03274 -0.05702
I5 -0.00018 0.00011 -0.00037
I6 -0.00038 0.00001 0.00052
I7 -0.00033 -0.00017 -0.00040
I8 -0.00140 -0.00093 0.00179
I9 -0.00126 -0.00044 0.00293
I10 -0.00009 -0.00008 0.00038
I11 0.00008 0.00017 0.00051
I12 0.00014 0.00010 0.00001
I13 0.00078 -0.00104 0.00153
I14 0.00025 -0.00006 0.00068
I15 0.00010 -0.00006 -0.00015
I16 0.00134 -0.00213 0.00274
Cl1 -0.00068 -0.00025 0.00262
Cl2 -0.00041 0.00159 -0.00257
Cl3 0.00780 -0.02772 -0.04957
Cl4 0.00033 -0.00011 -0.00258

Au1 moved by -0.00198 -0.00396 0.01433; energy -387958.833039
Au1 0.02877 -0.05833 -0.10845
Au2 -0.00357 -0.00127 -0.00068
Au3 -0.00010 0.00010 0.00011
Au4 -0.00010 -0.00003 0.00034
Au5 -0.00018 0.00012 -0.00057
Au6 0.00054 -0.00021 0.00097
Au7 -0.00012 0.00039 0.00064
Au8 0.00019 0.00012 0.00030
Au9 -0.00013 0.00057 0.00018
Au10 -0.00299 -0.00117 0.00012
Au11 -0.00039 -0.00001 -0.00045
Au12 0.00014 -0.00001 0.00020
Au13 0.00006 0.00018 0.00090
Au14 -0.00033 0.00216 -0.00648
Au15 0.00020 0.00000 0.00001
Au16 -0.00031 -0.00020 0.00032
Au17 -0.00015 -0.00018 -0.00086
Au18 -0.00128 0.00381 -0.00015
Au19 0.00001 -0.00045 0.00023
Au20 0.00034 0.00059 -0.00072
I1 0.00145 -0.00027 0.00113
I2 0.00025 -0.00018 0.00017
I3 0.00015 -0.00010 -0.00015
I4 -0.01204 0.03657 0.06045
I5 0.00014 -0.00025 -0.00033
I6 -0.00016 -0.00003 0.00013
I7 -0.00010 -0.00020 -0.00071
I8 -0.00163 -0.00190 0.00178
I9 -0.00184 -0.00195 0.00298
I10 -0.00002 -0.00002 0.00030
I11 0.00008 0.00009 -0.00036
I12 -0.00012 -0.00001 -0.00033
I13 0.00034 -0.00081 0.00038
I14 0.00008 -0.00013 0.00025
I15 0.00000 0.00026 -0.00063
I16 0.00041 -0.00080 0.00061
Cl1 -0.00068 -0.00029 0.00221
Cl2 -0.00002 0.00083 -0.00248
Cl3 -0.00840 0.02384 0.05057
Cl4 0.00153 -0.00083 -0.00195

Au1 moved by 0.00198 0.00396 -0.01433; energy -387958.833067
Au1 -0.02782 0.05767 0.10610
Au2 0.00338 0.00099 0.00029
Au3 -0.00028 -0.00007 -0.00020
Au4 0.00008 0.00032 -0.00019
Au5 0.00049 0.00010 -0.00004
Au6 0.00052 -0.00058 0.00154
Au7 -0.00026 0.00022 -0.00008
Au8 0.00036 0.00012 -0.00003
Au9 -0.00021 -0.00021 0.00136
Au10 0.00275 0.00085 0.00149
Au11 -0.00061 -0.00008 -0.00076
Au12 0.00029 0.00001 -0.00025
Au13 -0.00045 -0.00046 0.00149
Au14 0.00038 -0.00173 0.00406
Au15 -0.00020 0.00017 -0.00056
Au16 -0.00016 0.00006 -0.00014
Au17 0.00034 0.00033 0.00007
Au18 0.00103 -0.00398 0.00028
Au19 -0.00031 -0.00035 -0.00020
Au20 0.00072 0.00052 -0.00117
I1 -0.00171 0.00052 -0.00088
I2 0.00012 -0.00017 0.00032
I3 -0.00005 0.00046 0.00046
I4 0.01171 -0.03395 -0.05818
I5 -0.00020 -0.00013 -0.00066
I6 -0.00051 0.00003 0.00044
I7 -0.00038 -0.00019 -0.00042
I8 0.00090 0.00189 -0.00213
I9 0.00136 0.00248 -0.00201
I10 -0.00011 -0.00006 0.00044
I11 0.00013 -0.00005 0.00151
I12 0.00026 0.00006 -0.00003
I13 0.00008 0.00062 -0.00035
I14 0.00060 0.00003 0.00022
I15 0.00016 -0.00021 0.00007
I16 0.00011 0.00051 -0.00069
Cl1 -0.00069 -0.00017 0.00311
Cl2 -0.00038 0.00130 -0.00284
Cl3 0.00891 -0.02636 -0.04820
Cl4 -0.00038 -0.00051 -0.00324

Au2 moved by 0.01500 0.00000 0.00000; energy -387958.833411
Au1 0.01509 0.00471 -0.00134
Au2 -0.04311 0.01375 -0.02304
Au3 -0.00028 -0.00002 0.00008
Au4 0.00004 0.00010 0.00006
Au5 0.00107 -0.00451 -0.00237
Au6 0.00037 0.00102 0.00112
Au7 -0.00020 0.00029 0.00030
Au8 0.00029 0.00010 0.00015
Au9 0.00064 -0.00424 -0.00144
Au10 0.00026 -0.00151 0.00084
Au11 -0.00052 -0.00003 -0.00062
Au12 0.00019 -0.00006 0.00017
Au13 0.01353 0.00408 0.00098
Au14 0.00038 -0.00123 -0.00103
Au15 0.00002 0.00013 -0.00032
Au16 -0.00025 -0.00005 0.00012
Au17 0.00026 0.00029 -0.00033
Au18 -0.00033 0.00153 -0.00008
Au19 -0.00016 -0.00041 0.00003
Au20 0.00051 0.00051 -0.00076
I1 0.00253 -0.00757 0.01488
I2 0.00037 -0.00001 -0.00026
I3 0.00016 0.00032 -0.00028
I4 0.00126 0.00290 0.00333
I5 0.00113 0.00284 0.00278
I6 -0.00036 0.00002 0.00025
I7 -0.00027 -0.00022 -0.00049
I8 0.00230 -0.00784 0.01427
I9 -0.00066 0.00015 0.00029
I10 -0.00012 -0.00006 0.00039
I11 -0.00003 -0.00010 0.00075
I12 0.00023 -0.00004 -0.00007
I13 0.00048 -0.00094 -0.00049
I14 0.00030 -0.00006 0.00029
I15 0.00006 0.00004 -0.00029
I16 -0.00018 -0.00027 -0.00013
Cl1 -0.00054 -0.00022 0.00270
Cl2 0.00018 0.00003 -0.00310
Cl3 0.00231 -0.00136 -0.00135
Cl4 0.00303 -0.00207 -0.00601

Au2 moved by -0.01500 0.00000 0.00000; energy -387958.833413
Au1 -0.01291 -0.00449 -0.00047
Au2 0.04309 -0.01406 0.02272
Au3 -0.00010 0.00005 -0.00017
Au4 -0.00006 0.00019 0.00009
Au5 -0.00079 0.00465 0.00182
Au6 0.00070 -0.00181 0.00140
Au7 -0.00018 0.00032 0.00026
Au8 0.00026 0.00014 0.00012
Au9 -0.00097 0.00467 0.00293
Au10 -0.00056 0.00122 0.00070
Au11 -0.00048 -0.00006 -0.00059
Au12 0.00024 0.00006 -0.00022
Au13 -0.01535 -0.00486 0.00145
Au14 -0.00026 0.00147 -0.00116
Au15 -0.00002 0.00004 -0.00023
Au16 -0.00022 -0.00009 0.00006
Au17 -0.00007 -0.00012 -0.00048
Au18 0.00001 -0.00153 0.00011
Au19 -0.00014 -0.00039 0.00000
Au20 0.00055 0.00059 -0.00112
I1 -0.00260 0.00784 -0.01454
I2 0.00001 -0.00035 0.00074
I3 -0.00007 0.00004 0.00058
I4 -0.00097 -0.00272 -0.00345
I5 -0.00117 -0.00326 -0.00380
I6 -0.00031 -0.00002 0.00032
I7 -0.00022 -0.00016 -0.00065
I8 -0.00321 0.00787 -0.01476
I9 0.00014 0.00033 0.00069
I10 -0.00001 -0.00002 0.00033
I11 0.00025 0.00013 0.00041
I12 -0.00008 0.00010 -0.00030
I13 -0.00007 0.00074 0.00053
I14 0.00037 -0.00004 0.00018
I15 0.00010 0.00000 -0.00025
I16 0.00071 -0.00003 0.00005
Cl1 -0.00083 -0.00024 0.00262
Cl2 -0.00057 0.00209 -0.00223
Cl3 -0.00229 0.00094 0.00538
Cl4 -0.00194 0.00075 0.00092

Au2 moved by -0.00007 0.01500 0.00001; energy -387958.833039
Au1 0.00486 0.00117 -0.00108
Au2 0.01403 -0.09268 0.08514
Au3 -0.00019 0.00001 -0.00021
Au4 0.00002 0.00009 -0.00001
Au5 -0.00519 0.01424 0.00614
Au6 0.00196 0.00013 0.00126
Au7 -0.00015 0.00026 0.00027
Au8 0.00030 0.00007 0.00007
Au9 -0.00575 0.01488 0.00754
Au10 -0.00135 -0.00023 0.00060
Au11 -0.00056 -0.00008 -0.00076
Au12 0.00019 0.00000 -0.00026
Au13 0.00390 0.00108 0.00101
Au14 -0.00111 0.00005 -0.00129
Au15 -0.00003 0.00009 -0.00049
Au16 -0.00023 -0.00006 0.00008
Au17 0.00025 0.00028 -0.00019
Au18 0.00134 0.00038 -0.00024
Au19 -0.00012 -0.00045 -0.00001
Au20 0.00054 0.00055 -0.00117
I1 -0.00741 0.02802 -0.05358
I2 0.00023 -0.00019 0.00045
I3 0.00010 0.00018 0.00034
I4 0.00151 0.00119 0.00238
I5 0.00128 0.00093 0.00164
I6 -0.00036 0.00000 0.00027
I7 -0.00027 -0.00014 -0.00077
I8 -0.00716 0.02955 -0.05258
I9 -0.00019 -0.00008 0.00062
I10 -0.00002 -0.00017 0.00049
I11 0.00017 -0.00026 0.00070
I12 0.00011 0.00000 0.00012
I13 -0.00046 0.00112 0.00198
I14 0.00032 -0.00009 -0.00001
I15 0.00007 0.00003 -0.00029
I16 0.00032 -0.00047 0.00007
Cl1 -0.00061 -0.00019 0.00292
Cl2 -0.00103 0.00274 -0.00090
Cl3 0.00011 -0.00077 0.00216
Cl4 0.00059 -0.00120 -0.00239

Au2 moved by 0.00007 -0.01500 -0.00001; energy -387958.833043
Au1 -0.00391 -0.00145 -0.00068
Au2 -0.01417 0.09247 -0.08557
Au3 -0.00019 0.00002 0.00012
Au4 -0.00003 0.00020 0.00017
Au5 0.00598 -0.01532 -0.00686
Au6 -0.00091 -0.00097 0.00128
Au7 -0.00023 0.00036 0.00030
Au8 0.00025 0.00017 0.00021
Au9 0.00492 -0.01327 -0.00588
Au10 0.00108 -0.00009 0.00095
Au11 -0.00043 0.00000 -0.00045
Au12 0.00024 0.00000 0.00020
Au13 -0.00440 -0.00137 0.00140
Au14 0.00121 0.00020 -0.00090
Au15 0.00003 0.00007 -0.00006
Au16 -0.00024 -0.00008 0.00011
Au17 -0.00006 -0.00011 -0.00061
Au18 -0.00164 -0.00033 0.00025
Au19 -0.00018 -0.00035 0.00005
Au20 0.00052 0.00056 -0.00071
I1 0.00685 -0.02721 0.05176
I2 0.00015 -0.00017 0.00004
I3 -0.00001 0.00018 -0.00004
I4 -0.00121 -0.00107 -0.00251
I5 -0.00134 -0.00129 -0.00264
I6 -0.00030 0.00000 0.00029
I7 -0.00022 -0.00024 -0.00037
I8 0.00676 -0.03013 0.05434
I9 -0.00032 0.00057 0.00037
I10 -0.00011 0.00007 0.00022
I11 0.00005 0.00030 0.00046
I12 0.00005 0.00006 -0.00048
I13 0.00089 -0.00139 -0.00200
I14 0.00036 -0.00002 0.00049
I15 0.00009 0.00001 -0.00026
I16 0.00020 0.00017 -0.00016
Cl1 -0.00076 -0.00027 0.00240
Cl2 0.00062 -0.00052 -0.00439
Cl3 -0.00015 0.00037 0.00197
Cl4 0.00057 -0.00016 -0.00280

Au2 moved by -0.00198 -0.00396 0.01433; energy -387958.832543
Au1 -0.00283 -0.00114 -0.00129
Au2 -0.01993 0.10413 -0.14022
Au3 -0.00016 0.00009 0.00019
Au4 -0.00031 0.00020 0.00043
Au5 0.00368 -0.00929 -0.00411
Au6 0.00009 -0.00104 0.00099
Au7 -0.00012 0.00032 0.00044
Au8 0.00003 0.00014 0.00046
Au9 0.00332 -0.00940 -0.00296
Au10 0.00037 -0.00003 0.00046
Au11 -0.00030 0.00018 -0.00025
Au12 0.00017 -0.00005 0.00029
Au13 -0.00329 -0.00109 0.00082
Au14 0.00049 0.00024 -0.00139
Au15 0.00019 0.00032 0.00021
Au16 -0.00023 -0.00011 0.00018
Au17 -0.00004 -0.00019 -0.00078
Au18 -0.00062 -0.00054 -0.00032
Au19 -0.00008 -0.00041 0.00019
Au20 0.00049 0.00053 -0.00061
I1 0.01041 -0.04083 0.07044
I2 -0.00001 -0.00019 0.00014
I3 -0.00016 0.00019 0.00008
I4 0.00087 0.00083 -0.00009
I5 0.00067 0.00058 -0.00048
I6 -0.00040 0.00002 0.00017
I7 -0.00024 0.00009 -0.00079
I8 0.01139 -0.04687 0.07731
I9 -0.00040 0.00049 0.00066
I10 -0.00004 -0.00015 -0.00048
I11 0.00008 -0.00002 -0.00067
I12 0.00016 0.00011 -0.00049
I13 0.00035 0.00033 -0.00028
I14 0.00031 0.00028 0.00002
I15 -0.00001 0.00003 -0.00038
I16 0.00016 0.00011 0.00014
Cl1 -0.00080 -0.00029 0.00227
Cl2 -0.00006 0.00148 -0.00307
Cl3 -0.00184 0.00068 0.00374
Cl4 -0.00135 0.00027 -0.00096

Au2 moved by 0.00198 0.00396 -0.01433; energy -387958.832548
Au1 0.00374 0.00089 -0.00044
Au2 0.01980 -0.10427 0.13976
Au3 -0.00021 -0.00006 -0.00028
Au4 0.00029 0.00009 -0.00028
Au5 -0.00336 0.00949 0.00351
Au6 0.00097 0.00026 0.00154
Au7 -0.00026 0.00030 0.00012
Au8 0.00052 0.00009 -0.00018
Au9 -0.00370 0.00978 0.00450
Au10 -0.00062 -0.00029 0.00109
Au11 -0.00069 -0.00027 -0.00096
Au12 0.00026 0.00004 -0.00035
Au13 0.00282 0.00077 0.00155
Au14 -0.00040 0.00001 -0.00081
Au15 -0.00019 -0.00015 -0.00076
Au16 -0.00024 -0.00003 0.00001
Au17 0.00023 0.00036 -0.00002
Au18 0.00031 0.00052 0.00033
Au19 -0.00023 -0.00039 -0.00015
Au20 0.00058 0.00058 -0.00127
I1 -0.01174 0.04447 -0.07464
I2 0.00039 -0.00017 0.00036
I3 0.00026 0.00018 0.00022
I4 -0.00057 -0.00068 -0.00009
I5 -0.00072 -0.00096 -0.00048
I6 -0.00027 -0.00002 0.00040
I7 -0.00025 -0.00047 -0.00034
I8 -0.01102 0.04339 -0.07314
I9 -0.00011 0.00000 0.00033
I10 -0.00009 0.00006 0.00121
I11 0.00014 0.00006 0.00182
I12 -0.00001 -0.00005 0.00013
I13 0.00007 -0.00054 0.00030
I14 0.00036 -0.00038 0.00046
I15 0.00018 0.00001 -0.00017
I16 0.00037 -0.00041 -0.00023
Cl1 -0.00058 -0.00017 0.00305
Cl2 -0.00033 0.00066 -0.00224
Cl3 0.00185 -0.00109 0.00037
Cl4 0.00246 -0.00160 -0.00422

Au3 moved by 0.01500 0.00000 0.00000; energy -387958.833069
Au1 0.00038 -0.00014 -0.00078
Au2 -0.00015 -0.00014 -0.00017
Au3 -0.08861 -0.01557 -0.08456
Au4 0.00139 -0.00378 0.00013
Au5 0.00011 0.00008 -0.00010
Au6 0.00050 -0.00040 0.00137
Au7 -0.00021 0.00162 0.00043
Au8 0.00160 -0.00367 0.00023
Au9 -0.00024 0.00019 0.00091
Au10 -0.00013 -0.00024 0.00094
Au11 0.00003 -0.00147 -0.00061
Au12 0.01253 0.00459 -0.00677
Au13 -0.00022 -0.00015 0.00130
Au14 0.00003 0.00004 -0.00092
Au15 0.00019 -0.00135 -0.00011
Au16 -0.00005 -0.00019 -0.00013
Au17 0.00006 0.00013 -0.00029
Au18 -0.00016 0.00002 0.00011
Au19 -0.00016 0.00092 0.00016
Au20 0.01215 0.00470 -0.00774
I1 -0.00006 0.00015 0.00026
I2 0.03056 0.00780 0.05243
I3 0.02873 0.00903 0.05330
I4 0.00016 0.00009 -0.00008
I5 0.00000 -0.00020 -0.00049
I6 -0.00066 -0.00011 0.00021
I7 -0.00101 -0.00053 -0.00054
I8 -0.00037 0.00002 0.00001
I9 -0.00043 0.00022 0.00029
I10 0.00094 -0.00123 -0.00179
I11 0.00112 -0.00112 -0.00167
I12 0.00130 0.00063 -0.00188
I13 0.00018 -0.00012 -0.00027
I14 -0.00042 -0.00031 0.00019
I15 -0.00026 -0.00009 -0.00039
I16 -0.00006 -0.00019 -0.00034
Cl1 0.00084 0.00054 0.00117
Cl2 -0.00016 0.00101 -0.00288
Cl3 -0.00002 -0.00018 0.00186
Cl4 0.00055 -0.00063 -0.00278

Au3 moved by -0.01500 0.00000 0.00000; energy -387958.833074
Au1 0.00042 -0.00015 -0.00097
Au2 0.00003 -0.00013 -0.00020
Au3 0.08842 0.01567 0.08454
Au4 -0.00139 0.00390 0.00003
Au5 0.00019 0.00013 -0.00050
Au6 0.00055 -0.00039 0.00115
Au7 -0.00018 -0.00100 0.00012
Au8 -0.00105 0.00404 0.00004
Au9 -0.00012 0.00016 0.00063
Au10 -0.00013 -0.00008 0.00062
Au11 -0.00109 0.00139 -0.00063
Au12 -0.01325 -0.00503 0.00686
Au13 -0.00016 -0.00014 0.00110
Au14 0.00007 0.00021 -0.00128
Au15 -0.00012 0.00151 -0.00042
Au16 -0.00042 0.00005 0.00032
Au17 0.00013 0.00004 -0.00052
Au18 -0.00014 -0.00003 -0.00007
Au19 -0.00014 -0.00173 -0.00011
Au20 -0.01006 -0.00322 0.00572
I1 -0.00018 0.00011 -0.00002
I2 -0.03087 -0.00854 -0.05409
I3 -0.02803 -0.00827 -0.05092
I4 0.00014 0.00007 -0.00007
I5 -0.00006 -0.00019 -0.00050
I6 0.00001 0.00011 0.00037
I7 0.00054 0.00016 -0.00062
I8 -0.00035 0.00001 -0.00037
I9 -0.00008 0.00027 0.00071
I10 -0.00105 0.00115 0.00253
I11 -0.00093 0.00116 0.00279
I12 -0.00123 -0.00059 0.00156
I13 0.00024 -0.00009 0.00030
I14 0.00108 0.00019 0.00031
I15 0.00041 0.00014 -0.00017
I16 0.00059 -0.00011 0.00023
Cl1 -0.00213 -0.00096 0.00412
Cl2 -0.00023 0.00112 -0.00244
Cl3 0.00000 -0.00022 0.00224
Cl4 0.00059 -0.00072 -0.00239

Au3 moved by -0.00007 0.01500 0.00001; energy -387958.833440
Au1 0.00040 -0.00015 -0.00079
Au2 -0.00009 -0.00014 -0.00011
Au3 -0.01546 -0.03940 -0.02528
Au4 -0.00366 0.01141 0.00010
Au5 0.00014 0.00010 -0.00040
Au6 0.00052 -0.00041 0.00124
Au7 0.00112 0.00074 0.00042
Au8 -0.00374 0.01327 0.00013
Au9 -0.00019 0.00016 0.00072
Au10 -0.00008 -0.00020 0.00088
Au11 -0.00188 -0.00022 -0.00073
Au12 0.00439 0.00079 -0.00232
Au13 -0.00019 -0.00015 0.00127
Au14 0.00012 0.00010 -0.00103
Au15 -0.00142 -0.00010 -0.00040
Au16 -0.00030 0.00008 0.00017
Au17 0.00002 0.00012 -0.00028
Au18 -0.00017 -0.00003 0.00000
Au19 0.00120 0.00012 0.00015
Au20 0.00435 0.00107 -0.00315
I1 -0.00007 0.00010 0.00015
I2 0.00861 0.00303 0.01600
I3 0.00857 0.00317 0.01630
I4 0.00012 0.00006 -0.00006
I5 -0.00005 -0.00021 -0.00049
I6 -0.00038 -0.00039 0.00003
I7 0.00082 0.00238 -0.00416
I8 -0.00033 -0.00001 -0.00011
I9 -0.00030 0.00014 0.00038
I10 -0.00289 0.00091 0.00346
I11 -0.00242 0.00083 0.00349
I12 0.00072 0.00030 -0.00050
I13 0.00028 -0.00001 0.00023
I14 0.00165 0.00260 -0.00341
I15 0.00001 -0.00030 -0.00063
I16 0.00027 -0.00038 -0.00013
Cl1 0.00009 0.00013 0.00241
Cl2 -0.00019 0.00113 -0.00256
Cl3 -0.00007 -0.00009 0.00181
Cl4 0.00050 -0.00055 -0.00281

Au3 moved by 0.00007 -0.01500 -0.00001; energy -387958.833440
Au1 0.00040 -0.00014 -0.00097
Au2 -0.00003 -0.00013 -0.00025
Au3 0.01506 0.03934 0.02512
Au4 0.00410 -0.01233 0.00007
Au5 0.00017 0.00011 -0.00020
Au6 0.00054 -0.00038 0.00127
Au7 -0.00152 -0.00015 0.00013
Au8 0.00385 -0.01176 0.00014
Au9 -0.00017 0.00020 0.00082
Au10 -0.00018 -0.00012 0.00068
Au11 0.00088 0.00012 -0.00048
Au12 -0.00403 -0.00078 0.00223
Au13 -0.00019 -0.00014 0.00112
Au14 -0.00002 0.00015 -0.00117
Au15 0.00143 0.00028 -0.00014
Au16 -0.00017 -0.00022 0.00002
Au17 0.00016 0.00006 -0.00052
Au18 -0.00013 0.00002 0.00004
Au19 -0.00148 -0.00089 -0.00010
Au20 -0.00323 0.00002 0.00131
I1 -0.00017 0.00016 0.00009
I2 -0.00827 -0.00320 -0.01542
I3 -0.00842 -0.00298 -0.01603
I4 0.00019 0.00011 -0.00009
I5 0.00000 -0.00017 -0.00050
I6 -0.00028 0.00038 0.00054
I7 -0.00133 -0.00280 0.00309
I8 -0.00039 0.00004 -0.00024
I9 -0.00021 0.00034 0.00062
I10 0.00272 -0.00101 -0.00269
I11 0.00267 -0.00077 -0.00240
I12 -0.00058 -0.00025 0.00013
I13 0.00014 -0.00020 -0.00021
I14 -0.00095 -0.00266 0.00381
I15 0.00014 0.00035 0.00008
I16 0.00026 0.00007 0.00002
Cl1 -0.00147 -0.00059 0.00292
Cl2 -0.00019 0.00100 -0.00275
Cl3 0.00005 -0.00031 0.00228
Cl4 0.00064 -0.00080 -0.00235

Au3 moved by -0.00198 -0.00396 0.01433; energy -387958.833108
Au1 0.00037 -0.00013 -0.00076
Au2 0.00008 -0.00029 0.00000
Au3 -0.06512 -0.01189 -0.09975
Au4 0.00083 -0.00266 -0.00023
Au5 0.00021 0.00024 0.00000
Au6 0.00053 -0.00041 0.00139
Au7 -0.00042 0.00019 -0.00023
Au8 0.00098 -0.00260 -0.00013
Au9 -0.00016 0.00036 0.00101
Au10 -0.00024 -0.00043 0.00106
Au11 0.00017 0.00013 -0.00089
Au12 0.00323 0.00122 -0.00086
Au13 -0.00024 -0.00013 0.00132
Au14 -0.00007 -0.00019 -0.00082
Au15 0.00062 0.00027 -0.00062
Au16 -0.00003 -0.00016 -0.00025
Au17 -0.00030 0.00035 -0.00009
Au18 -0.00013 -0.00001 0.00014
Au19 -0.00039 -0.00054 -0.00048
Au20 0.00422 0.00195 -0.00132
I1 -0.00046 0.00010 -0.00012
I2 0.03082 0.00849 0.04886
I3 0.03143 0.00974 0.04863
I4 0.00019 0.00005 -0.00013
I5 0.00002 -0.00024 -0.00053
I6 -0.00049 -0.00010 0.00058
I7 -0.00095 -0.00271 0.00170
I8 -0.00072 -0.00004 -0.00048
I9 0.00008 0.00035 -0.00021
I10 -0.00102 0.00107 0.00116
I11 -0.00083 0.00107 0.00140
I12 -0.00092 -0.00016 0.00030
I13 0.00005 -0.00004 -0.00019
I14 -0.00044 -0.00249 0.00238
I15 -0.00008 -0.00011 0.00002
I16 0.00068 -0.00004 -0.00098
Cl1 -0.00185 -0.00046 0.00298
Cl2 -0.00020 0.00095 -0.00294
Cl3 -0.00002 -0.00009 0.00186
Cl4 0.00057 -0.00056 -0.00279

Au3 moved by 0.00198 0.00396 -0.01433; energy -387958.833109
Au1 0.00044 -0.00015 -0.00099
Au2 -0.00020 0.00003 -0.00037
Au3 0.06482 0.01191 0.09966
Au4 -0.00083 0.00289 0.00035
Au5 0.00009 -0.00004 -0.00061
Au6 0.00053 -0.00038 0.00113
Au7 0.00004 0.00044 0.00078
Au8 -0.00045 0.00289 0.00043
Au9 -0.00020 0.00000 0.00053
Au10 -0.00003 0.00011 0.00050
Au11 -0.00115 -0.00022 -0.00033
Au12 -0.00270 -0.00119 0.00069
Au13 -0.00014 -0.00016 0.00107
Au14 0.00017 0.00045 -0.00138
Au15 -0.00064 -0.00010 0.00008
Au16 -0.00043 0.00003 0.00044
Au17 0.00049 -0.00018 -0.00071
Au18 -0.00017 0.00000 -0.00011
Au19 0.00008 -0.00028 0.00053
Au20 -0.00328 -0.00088 -0.00046
I1 0.00022 0.00016 0.00035
I2 -0.03244 -0.00958 -0.05022
I3 -0.02939 -0.00861 -0.04646
I4 0.00012 0.00012 -0.00002
I5 -0.00007 -0.00014 -0.00045
I6 -0.00017 0.00009 0.00000
I7 0.00045 0.00228 -0.00283
I8 0.00001 0.00008 0.00013
I9 -0.00058 0.00014 0.00121
I10 0.00089 -0.00115 -0.00044
I11 0.00104 -0.00102 -0.00025
I12 0.00107 0.00021 -0.00066
I13 0.00036 -0.00017 0.00022
I14 0.00113 0.00244 -0.00192
I15 0.00024 0.00016 -0.00057
I16 -0.00016 -0.00027 0.00088
Cl1 0.00048 0.00001 0.00235
Cl2 -0.00018 0.00118 -0.00238
Cl3 0.00000 -0.00031 0.00224
Cl4 0.00057 -0.00078 -0.00238

Au4 moved by 0.01500 0.00000 0.00000; energy -387958.833070
Au1 0.00040 -0.00017 -0.00097
Au2 -0.00001 -0.00011 -0.00049
Au3 0.00120 -0.00377 -0.00005
Au4 -0.08871 -0.01890 0.07999
Au5 0.00011 0.00019 -0.00048
Au6 0.00049 -0.00039 0.00122
Au7 0.01624 0.00592 0.00692
Au8 0.00027 0.00148 -0.00001
Au9 -0.00018 0.00016 0.00065
Au10 -0.00015 -0.00015 0.00076
Au11 -0.00026 -0.00007 -0.00037
Au12 0.00023 -0.00136 -0.00025
Au13 -0.00020 -0.00016 0.00114
Au14 0.00003 0.00013 -0.00115
Au15 0.01627 0.00551 0.00635
Au16 -0.00001 -0.00148 -0.00015
Au17 0.00011 0.00007 -0.00046
Au18 -0.00013 0.00004 -0.00025
Au19 0.00125 -0.00433 0.00000
Au20 0.00063 0.00199 -0.00112
I1 -0.00013 0.00004 0.00035
I2 0.00115 -0.00118 0.00223
I3 -0.00075 -0.00012 0.00011
I4 0.00018 -0.00001 0.00012
I5 -0.00010 -0.00019 -0.00039
I6 0.00121 0.00088 0.00217
I7 0.02404 0.00768 -0.04992
I8 -0.00039 -0.00009 0.00023
I9 -0.00022 0.00023 0.00049
I10 -0.00038 -0.00017 0.00053
I11 0.02605 0.00978 -0.05079
I12 0.00153 0.00073 0.00182
I13 0.00018 -0.00019 0.00041
I14 -0.00042 -0.00043 0.00018
I15 0.00106 -0.00109 0.00186
I16 0.00014 -0.00017 -0.00006
Cl1 -0.00113 -0.00047 0.00272
Cl2 -0.00018 0.00107 -0.00275
Cl3 0.00001 -0.00019 0.00197
Cl4 0.00059 -0.00070 -0.00258

Au4 moved by -0.01500 0.00000 0.00000; energy -387958.833070
Au1 0.00040 -0.00012 -0.00077
Au2 -0.00011 -0.00016 0.00012
Au3 -0.00159 0.00396 -0.00004
Au4 0.08879 0.01920 -0.07979
Au5 0.00020 0.00002 -0.00013
Au6 0.00056 -0.00039 0.00129
Au7 -0.01814 -0.00587 -0.00646
Au8 0.00027 -0.00123 0.00029
Au9 -0.00018 0.00020 0.00089
Au10 -0.00012 -0.00017 0.00080
Au11 -0.00074 -0.00003 -0.00084
Au12 0.00014 0.00136 0.00021
Au13 -0.00018 -0.00014 0.00125
Au14 0.00008 0.00012 -0.00105
Au15 -0.01489 -0.00485 -0.00679
Au16 -0.00040 0.00134 0.00032
Au17 0.00008 0.00011 -0.00034
Au18 -0.00017 -0.00005 0.00029
Au19 -0.00154 0.00337 0.00004
Au20 0.00044 -0.00089 -0.00077
I1 -0.00012 0.00021 -0.00011
I2 -0.00076 0.00082 -0.00175
I3 0.00084 0.00046 0.00016
I4 0.00013 0.00017 -0.00028
I5 0.00005 -0.00019 -0.00059
I6 -0.00194 -0.00090 -0.00165
I7 -0.02496 -0.00840 0.05064
I8 -0.00032 0.00011 -0.00058
I9 -0.00028 0.00026 0.00049
I10 0.00025 0.00008 0.00019
I11 -0.02535 -0.00933 0.05002
I12 -0.00131 -0.00066 -0.00214
I13 0.00023 -0.00001 -0.00038
I14 0.00110 0.00036 0.00032
I15 -0.00092 0.00114 -0.00240
I16 0.00039 -0.00014 -0.00004
Cl1 -0.00025 0.00002 0.00261
Cl2 -0.00020 0.00106 -0.00257
Cl3 -0.00003 -0.00022 0.00212
Cl4 0.00055 -0.00064 -0.00258

Au4 moved by -0.00007 0.01500 0.00001; energy -387958.833439
Au1 0.00039 -0.00012 -0.00105
Au2 -0.00010 -0.00019 -0.00014
Au3 -0.00427 0.01249 -0.00022
Au4 -0.01858 -0.03970 0.02660
Au5 0.00015 0.00000 -0.00025
Au6 0.00052 -0.00039 0.00122
Au7 0.00555 0.00151 0.00250
Au8 0.00154 0.00058 -0.00003
Au9 -0.00016 0.00022 0.00058
Au10 -0.00012 -0.00016 0.00077
Au11 -0.00057 0.00009 -0.00065
Au12 -0.00114 -0.00025 0.00002
Au13 -0.00016 -0.00015 0.00119
Au14 0.00004 0.00014 -0.00115
Au15 0.00543 0.00110 0.00195
Au16 -0.00158 -0.00026 0.00015
Au17 0.00013 0.00008 -0.00042
Au18 -0.00018 -0.00006 0.00006
Au19 -0.00363 0.01026 -0.00001
Au20 0.00185 0.00121 -0.00106
I1 -0.00027 0.00022 0.00051
I2 -0.00236 0.00059 -0.00248
I3 0.00144 0.00303 0.00392
I4 0.00004 0.00014 0.00027
I5 -0.00006 -0.00024 -0.00045
I6 0.00046 0.00033 0.00076
I7 0.00759 0.00275 -0.01677
I8 -0.00028 0.00022 -0.00049
I9 -0.00031 0.00022 0.00046
I10 -0.00013 -0.00042 0.00064
I11 0.00905 0.00369 -0.01682
I12 0.00074 0.00030 0.00021
I13 0.00028 0.00012 -0.00027
I14 0.00139 0.00238 0.00369
I15 -0.00244 0.00083 -0.00309
I16 0.00023 -0.00025 0.00004
Cl1 -0.00080 -0.00054 0.00297
Cl2 -0.00020 0.00110 -0.00265
Cl3 -0.00001 -0.00017 0.00207
Cl4 0.00052 -0.00069 -0.00260

Au4 moved by 0.00007 -0.01500 -0.00001; energy -387958.833435
Au1 0.00041 -0.00017 -0.00069
Au2 -0.00002 -0.00008 -0.00022
Au3 0.00344 -0.01125 0.00012
Au4 0.01854 0.03992 -0.02639
Au5 0.00015 0.00021 -0.00036
Au6 0.00053 -0.00040 0.00129
Au7 -0.00602 -0.00087 -0.00189
Au8 -0.00101 -0.00037 0.00031
Au9 -0.00020 0.00014 0.00096
Au10 -0.00015 -0.00016 0.00079
Au11 -0.00042 -0.00018 -0.00056
Au12 0.00157 0.00023 -0.00007
Au13 -0.00022 -0.00014 0.00119
Au14 0.00007 0.00011 -0.00105
Au15 -0.00535 -0.00096 -0.00255
Au16 0.00112 0.00013 0.00003
Au17 0.00006 0.00010 -0.00038
Au18 -0.00013 0.00006 -0.00003
Au19 0.00377 -0.01222 0.00004
Au20 -0.00076 -0.00006 -0.00083
I1 0.00002 0.00003 -0.00028
I2 0.00270 -0.00096 0.00293
I3 -0.00131 -0.00263 -0.00355
I4 0.00026 0.00004 -0.00042
I5 0.00001 -0.00015 -0.00053
I6 -0.00112 -0.00033 -0.00018
I7 -0.00813 -0.00295 0.01560
I8 -0.00042 -0.00020 0.00013
I9 -0.00020 0.00027 0.00052
I10 0.00001 0.00033 0.00009
I11 -0.00875 -0.00382 0.01794
I12 -0.00059 -0.00025 -0.00059
I13 0.00013 -0.00032 0.00030
I14 -0.00074 -0.00251 -0.00328
I15 0.00263 -0.00077 0.00257
I16 0.00029 -0.00005 -0.00014
Cl1 -0.00058 0.00008 0.00236
Cl2 -0.00019 0.00103 -0.00267
Cl3 -0.00002 -0.00023 0.00202
Cl4 0.00062 -0.00065 -0.00256

Au4 moved by -0.00198 -0.00396 0.01433; energy -387958.832591
Au1 0.00033 -0.00003 -0.00052
Au2 -0.00007 -0.00021 0.00018
Au3 0.00067 -0.00254 -0.00027
Au4 0.09310 0.03889 -0.13615
Au5 0.00018 0.00017 -0.00004
Au6 0.00069 -0.00057 0.00153
Au7 -0.01055 -0.00297 -0.00433
Au8 -0.00022 -0.00029 -0.00022
Au9 -0.00029 0.00029 0.00113
Au10 -0.00013 -0.00020 0.00086
Au11 -0.00077 -0.00004 -0.00101
Au12 0.00042 0.00030 -0.00031
Au13 -0.00014 0.00000 0.00140
Au14 0.00025 -0.00004 -0.00078
Au15 -0.00958 -0.00287 -0.00449
Au16 -0.00006 0.00025 -0.00023
Au17 0.00014 0.00027 -0.00015
Au18 -0.00014 -0.00006 0.00035
Au19 0.00067 -0.00288 -0.00031
Au20 -0.00002 -0.00003 -0.00139
I1 -0.00006 0.00035 -0.00011
I2 0.00204 -0.00120 0.00179
I3 0.00042 0.00144 0.00044
I4 0.00017 0.00030 -0.00028
I5 -0.00009 -0.00023 -0.00120
I6 -0.00026 -0.00025 0.00003
I7 -0.04127 -0.01353 0.07361
I8 -0.00022 -0.00024 -0.00026
I9 -0.00028 0.00029 0.00045
I10 0.00020 0.00027 0.00043
I11 -0.03906 -0.01429 0.07043
I12 0.00029 -0.00016 -0.00039
I13 0.00031 -0.00035 -0.00006
I14 0.00070 0.00113 0.00056
I15 0.00215 -0.00118 0.00156
I16 0.00031 -0.00012 -0.00099
Cl1 -0.00028 0.00012 0.00283
Cl2 -0.00014 0.00104 -0.00308
Cl3 0.00002 -0.00021 0.00162
Cl4 0.00056 -0.00063 -0.00263

Au4 moved by 0.00198 0.00396 -0.01433; energy -387958.832589
Au1 0.00047 -0.00026 -0.00122
Au2 -0.00005 -0.00006 -0.00054
Au3 -0.00108 0.00266 0.00020
Au4 -0.09320 -0.03875 0.13629
Au5 0.00012 0.00004 -0.00056
Au6 0.00037 -0.00022 0.00098
Au7 0.01015 0.00361 0.00488
Au8 0.00076 0.00055 0.00050
Au9 -0.00006 0.00007 0.00040
Au10 -0.00014 -0.00012 0.00070
Au11 -0.00023 -0.00005 -0.00020
Au12 0.00003 -0.00030 0.00027
Au13 -0.00024 -0.00030 0.00099
Au14 -0.00014 0.00030 -0.00142
Au15 0.00961 0.00302 0.00395
Au16 -0.00043 -0.00039 0.00040
Au17 0.00004 -0.00010 -0.00065
Au18 -0.00016 0.00006 -0.00032
Au19 -0.00094 0.00199 0.00032
Au20 0.00110 0.00112 -0.00050
I1 -0.00019 -0.00010 0.00034
I2 -0.00169 0.00085 -0.00130
I3 -0.00033 -0.00107 -0.00017
I4 0.00013 -0.00013 0.00013
I5 0.00003 -0.00016 0.00022
I6 -0.00041 0.00024 0.00053
I7 0.03748 0.01228 -0.07035
I8 -0.00048 0.00026 -0.00009
I9 -0.00023 0.00020 0.00053
I10 -0.00032 -0.00036 0.00030
I11 0.04264 0.01534 -0.07366
I12 -0.00014 0.00022 0.00004
I13 0.00010 0.00015 0.00009
I14 -0.00003 -0.00123 -0.00006
I15 -0.00195 0.00121 -0.00211
I16 0.00022 -0.00019 0.00089
Cl1 -0.00110 -0.00057 0.00250
Cl2 -0.00025 0.00110 -0.00223
Cl3 -0.00004 -0.00019 0.00247
Cl4 0.00057 -0.00071 -0.00254

Au5 moved by 0.01500 0.00000 0.00000; energy -387958.833388
Au1 0.00019 0.00110 -0.00091
Au2 0.00088 -0.00567 0.00211
Au3 -0.00022 0.00000 0.00001
Au4 -0.00005 0.00014 0.00011
Au5 -0.04645 0.01952 0.03207
Au6 0.01382 0.00410 0.00104
Au7 -0.00018 0.00034 0.00026
Au8 0.00025 0.00016 -0.00002
Au9 -0.00040 0.00144 0.00071
Au10 -0.00005 -0.00020 0.00070
Au11 -0.00053 -0.00007 -0.00088
Au12 0.00022 0.00001 0.00010
Au13 0.00043 -0.00151 0.00096
Au14 0.01417 0.00495 -0.00138
Au15 -0.00001 0.00012 -0.00031
Au16 -0.00024 -0.00004 0.00023
Au17 0.00064 -0.00129 -0.00061
Au18 0.00095 -0.00602 0.00231
Au19 -0.00021 -0.00042 0.00002
Au20 0.00052 0.00059 -0.00107
I1 0.00012 -0.00045 0.00059
I2 0.00034 -0.00021 -0.00017
I3 -0.00001 0.00024 0.00023
I4 0.00043 -0.00068 0.00045
I5 0.00304 -0.00170 0.00355
I6 -0.00035 0.00004 0.00021
I7 -0.00025 -0.00023 -0.00067
I8 0.00507 -0.00992 -0.02065
I9 -0.00066 0.00042 0.00084
I10 -0.00001 0.00006 0.00075
I11 0.00010 0.00001 0.00047
I12 0.00006 0.00008 -0.00026
I13 0.00425 -0.00883 -0.01942
I14 0.00014 0.00011 0.00049
I15 0.00029 -0.00002 -0.00065
I16 0.00300 -0.00121 0.00401
Cl1 -0.00054 -0.00018 0.00296
Cl2 0.00043 0.00355 -0.00528
Cl3 0.00059 0.00219 -0.00065
Cl4 0.00026 -0.00048 -0.00224

Au5 moved by -0.01500 0.00000 0.00000; energy -387958.833383
Au1 0.00060 -0.00138 -0.00083
Au2 -0.00097 0.00548 -0.00243
Au3 -0.00015 0.00003 -0.00010
Au4 0.00003 0.00015 0.00005
Au5 0.04680 -0.01931 -0.03270
Au6 -0.01411 -0.00542 0.00151
Au7 -0.00020 0.00028 0.00030
Au8 0.00031 0.00008 0.00029
Au9 0.00006 -0.00109 0.00082
Au10 -0.00022 -0.00012 0.00085
Au11 -0.00047 -0.00002 -0.00033
Au12 0.00020 -0.00002 -0.00016
Au13 -0.00084 0.00125 0.00144
Au14 -0.01274 -0.00417 -0.00087
Au15 0.00001 0.00005 -0.00024
Au16 -0.00023 -0.00010 -0.00004
Au17 -0.00042 0.00144 -0.00020
Au18 -0.00128 0.00592 -0.00233
Au19 -0.00010 -0.00038 0.00001
Au20 0.00054 0.00052 -0.00081
I1 -0.00037 0.00070 -0.00035
I2 0.00003 -0.00015 0.00066
I3 0.00011 0.00013 0.00005
I4 -0.00012 0.00085 -0.00061
I5 -0.00313 0.00133 -0.00461
I6 -0.00031 -0.00004 0.00036
I7 -0.00023 -0.00016 -0.00046
I8 -0.00558 0.01005 0.02036
I9 0.00015 0.00008 0.00014
I10 -0.00012 -0.00015 -0.00001
I11 0.00012 0.00004 0.00066
I12 0.00009 -0.00003 -0.00010
I13 -0.00404 0.00855 0.01943
I14 0.00053 -0.00020 0.00001
I15 -0.00013 0.00007 0.00010
I16 -0.00245 0.00089 -0.00403
Cl1 -0.00083 -0.00027 0.00236
Cl2 -0.00081 -0.00146 0.00000
Cl3 -0.00061 -0.00255 0.00470
Cl4 0.00088 -0.00087 -0.00294

Au5 moved by -0.00007 0.01500 0.00001; energy -387958.833075
Au1 0.00159 0.00012 -0.00063
Au2 -0.00488 0.01531 -0.00663
Au3 -0.00021 0.00001 0.00010
Au4 0.00007 0.00004 0.00013
Au5 0.01985 -0.08796 -0.08291
Au6 0.00536 0.00131 0.00138
Au7 -0.00018 0.00024 0.00030
Au8 0.00026 0.00017 0.00025
Au9 0.00100 0.00021 0.00106
Au10 -0.00022 0.00009 0.00050
Au11 -0.00045 0.00000 -0.00044
Au12 0.00020 -0.00003 0.00023
Au13 -0.00162 -0.00008 0.00137
Au14 0.00491 0.00178 -0.00113
Au15 0.00001 0.00001 -0.00024
Au16 -0.00027 -0.00007 0.00034
Au17 -0.00131 0.00005 -0.00028
Au18 -0.00521 0.01566 -0.00671
Au19 -0.00020 -0.00040 0.00017
Au20 0.00050 0.00057 -0.00083
I1 -0.00089 0.00165 -0.00179
I2 0.00029 -0.00017 -0.00019
I3 0.00006 0.00006 0.00011
I4 -0.00078 0.00182 -0.00179
I5 0.00026 -0.00110 -0.00041
I6 -0.00030 0.00006 0.00023
I7 -0.00029 -0.00009 -0.00036
I8 -0.01167 0.02647 0.05226
I9 -0.00006 -0.00003 0.00031
I10 -0.00001 -0.00005 0.00022
I11 0.00008 0.00008 0.00078
I12 0.00010 0.00009 -0.00025
I13 -0.00907 0.02369 0.05022
I14 0.00035 -0.00024 0.00030
I15 0.00021 0.00001 -0.00072
I16 0.00064 -0.00101 0.00005
Cl1 -0.00069 -0.00025 0.00249
Cl2 0.00075 0.00229 -0.00477
Cl3 0.00096 0.00083 -0.00004
Cl4 0.00085 -0.00112 -0.00267

Au5 moved by 0.00007 -0.01500 -0.00001; energy -387958.833071
Au1 -0.00078 -0.00035 -0.00111
Au2 0.00430 -0.01429 0.00617
Au3 -0.00016 0.00002 -0.00019
Au4 -0.00009 0.00025 0.00003
Au5 -0.01955 0.08827 0.08223
Au6 -0.00450 -0.00212 0.00115
Au7 -0.00019 0.00037 0.00026
Au8 0.00030 0.00007 0.00002
Au9 -0.00137 0.00009 0.00047
Au10 -0.00005 -0.00041 0.00106
Au11 -0.00055 -0.00009 -0.00077
Au12 0.00023 0.00002 -0.00028
Au13 0.00124 -0.00021 0.00103
Au14 -0.00462 -0.00151 -0.00110
Au15 -0.00001 0.00016 -0.00031
Au16 -0.00020 -0.00007 -0.00015
Au17 0.00149 0.00012 -0.00053
Au18 0.00544 -0.01712 0.00682
Au19 -0.00011 -0.00040 -0.00014
Au20 0.00056 0.00054 -0.00105
I1 0.00063 -0.00132 0.00198
I2 0.00009 -0.00018 0.00068
I3 0.00003 0.00030 0.00017
I4 0.00111 -0.00173 0.00169
I5 -0.00028 0.00070 -0.00055
I6 -0.00036 -0.00006 0.00034
I7 -0.00019 -0.00030 -0.00077
I8 0.01051 -0.02605 -0.05074
I9 -0.00045 0.00053 0.00069
I10 -0.00011 -0.00004 0.00051
I11 0.00014 -0.00003 0.00035
I12 0.00005 -0.00004 -0.00011
I13 0.00986 -0.02421 -0.05197
I14 0.00032 0.00015 0.00020
I15 -0.00005 0.00003 0.00017
I16 -0.00016 0.00071 -0.00016
Cl1 -0.00068 -0.00020 0.00284
Cl2 -0.00115 -0.00013 -0.00054
Cl3 -0.00097 -0.00126 0.00413
Cl4 0.00029 -0.00023 -0.00251

Au5 moved by -0.00198 -0.00396 0.01433; energy -387958.833042
Au1 0.00014 -0.00021 -0.00115
Au2 -0.00096 0.00286 -0.00112
Au3 0.00002 -0.00007 0.00022
Au4 -0.00019 0.00022 0.00031
Au5 0.03218 -0.05795 -0.10785
Au6 -0.00274 -0.00145 0.00089
Au7 -0.00011 0.00039 0.00042
Au8 0.00016 -0.00011 0.00042
Au9 -0.00046 0.00018 0.00050
Au10 -0.00007 0.00008 0.00046
Au11 -0.00042 0.00003 -0.00029
Au12 0.00014 0.00000 0.00016
Au13 -0.00004 0.00025 0.00067
Au14 -0.00316 -0.00093 -0.00150
Au15 0.00008 0.00017 -0.00012
Au16 -0.00029 -0.00007 0.00027
Au17 0.00029 0.00043 -0.00088
Au18 -0.00115 0.00327 -0.00156
Au19 0.00012 -0.00056 0.00033
Au20 0.00044 0.00034 -0.00068
I1 0.00012 -0.00073 0.00068
I2 -0.00007 -0.00028 0.00021
I3 0.00003 0.00030 -0.00062
I4 0.00042 -0.00075 0.00043
I5 0.00136 -0.00028 -0.00005
I6 -0.00027 0.00001 0.00021
I7 -0.00011 -0.00058 -0.00086
I8 -0.01366 0.03198 0.05443
I9 -0.00009 -0.00001 0.00065
I10 0.00011 -0.00005 0.00024
I11 0.00022 -0.00039 0.00026
I12 0.00012 0.00004 -0.00028
I13 -0.01139 0.02825 0.05237
I14 0.00027 0.00004 -0.00089
I15 -0.00022 -0.00007 -0.00031
I16 0.00151 -0.00018 0.00034
Cl1 -0.00075 -0.00025 0.00235
Cl2 -0.00125 -0.00087 -0.00060
Cl3 -0.00109 -0.00206 0.00430
Cl4 0.00076 -0.00101 -0.00239

Au5 moved by 0.00198 0.00396 -0.01433; energy -387958.833052
Au1 0.00067 -0.00009 -0.00060
Au2 0.00087 -0.00324 0.00087
Au3 -0.00039 0.00010 -0.00031
Au4 0.00017 0.00006 -0.00016
Au5 -0.03183 0.05813 0.10737
Au6 0.00372 0.00065 0.00160
Au7 -0.00027 0.00023 0.00014
Au8 0.00039 0.00034 -0.00014
Au9 0.00009 0.00020 0.00103
Au10 -0.00020 -0.00040 0.00110
Au11 -0.00058 -0.00012 -0.00092
Au12 0.00029 0.00000 -0.00021
Au13 -0.00032 -0.00054 0.00172
Au14 0.00335 0.00120 -0.00067
Au15 -0.00008 0.00000 -0.00043
Au16 -0.00017 -0.00007 -0.00008
Au17 -0.00012 -0.00026 0.00007
Au18 0.00080 -0.00315 0.00145
Au19 -0.00043 -0.00024 -0.00030
Au20 0.00062 0.00077 -0.00121
I1 -0.00036 0.00099 -0.00045
I2 0.00044 -0.00008 0.00028
I3 0.00007 0.00006 0.00090
I4 -0.00012 0.00091 -0.00057
I5 -0.00142 -0.00011 -0.00092
I6 -0.00040 -0.00001 0.00036
I7 -0.00037 0.00019 -0.00027
I8 0.01223 -0.02984 -0.05263
I9 -0.00042 0.00050 0.00034
I10 -0.00024 -0.00004 0.00050
I11 0.00000 0.00044 0.00087
I12 0.00003 0.00001 -0.00009
I13 0.01247 -0.03058 -0.05460
I14 0.00041 -0.00013 0.00138
I15 0.00038 0.00011 -0.00024
I16 -0.00099 -0.00012 -0.00045
Cl1 -0.00063 -0.00021 0.00297
Cl2 0.00084 0.00297 -0.00472
Cl3 0.00109 0.00169 -0.00021
Cl4 0.00037 -0.00033 -0.00279

Au6 moved by 0.01500 0.00000 0.00000; energy -387958.833364
Au1 0.00050 -0.00008 -0.00083
Au2 -0.00023 0.00131 -0.00027
Au3 -0.00021 0.00001 -0.00005
Au4 -0.00005 0.00014 0.00024
Au5 0.01478 0.00538 -0.00039
Au6 -0.04993 0.01939 -0.02837
Au7 -0.00025 0.00028 0.00037
Au8 0.00026 0.00010 0.00018
Au9 0.00108 -0.00731 -0.00206
Au10 -0.00029 0.00099 0.00074
Au11 -0.00050 -0.00005 -0.00060
Au12 0.00019 -0.00002 0.00000
Au13 -0.00042 -0.00228 -0.00056
Au14 0.00071 -0.00134 -0.00093
Au15 0.00006 0.00015 -0.00018
Au16 -0.00026 -0.00007 0.00017
Au17 0.01508 0.00467 -0.00037
Au18 0.00011 -0.00123 0.00011
Au19 -0.00013 -0.00037 -0.00001
Au20 0.00053 0.00057 -0.00092
I1 0.00020 -0.00075 -0.00046
I2 0.00017 -0.00018 0.00025
I3 0.00002 0.00023 0.00017
I4 -0.00023 0.00011 -0.00020
I5 0.00660 -0.01281 0.01935
I6 -0.00034 0.00006 0.00015
I7 -0.00017 -0.00009 -0.00090
I8 0.00018 0.00254 0.00286
I9 0.00070 0.00312 0.00356
I10 -0.00008 -0.00005 0.00041
I11 0.00015 -0.00005 0.00055
I12 -0.00002 0.00007 -0.00038
I13 0.00277 -0.00115 -0.00358
I14 0.00033 -0.00010 0.00014
I15 0.00022 -0.00003 -0.00004
I16 0.00282 -0.00169 -0.00385
Cl1 -0.00071 -0.00021 0.00266
Cl2 0.00580 -0.00812 0.01428
Cl3 -0.00027 -0.00004 0.00164
Cl4 0.00086 -0.00109 -0.00289

Au6 moved by -0.01500 0.00000 0.00000; energy -387958.833348
Au1 0.00031 -0.00021 -0.00092
Au2 0.00010 -0.00156 -0.00010
Au3 -0.00016 0.00002 -0.00004
Au4 0.00003 0.00014 -0.00008
Au5 -0.01314 -0.00462 -0.00024
Au6 0.05117 -0.02010 0.03098
Au7 -0.00013 0.00034 0.00019
Au8 0.00030 0.00013 0.00009
Au9 -0.00148 0.00762 0.00368
Au10 0.00004 -0.00131 0.00082
Au11 -0.00049 -0.00004 -0.00061
Au12 0.00024 0.00002 -0.00005
Au13 0.00006 0.00201 0.00292
Au14 -0.00064 0.00163 -0.00129
Au15 -0.00005 0.00003 -0.00036
Au16 -0.00021 -0.00007 0.00001
Au17 -0.01641 -0.00501 -0.00047
Au18 -0.00040 0.00121 -0.00007
Au19 -0.00018 -0.00043 0.00005
Au20 0.00054 0.00054 -0.00096
I1 -0.00045 0.00101 0.00070
I2 0.00021 -0.00018 0.00024
I3 0.00008 0.00013 0.00013
I4 0.00054 0.00006 0.00005
I5 -0.00645 0.01261 -0.02052
I6 -0.00032 -0.00006 0.00042
I7 -0.00032 -0.00030 -0.00023
I8 -0.00091 -0.00249 -0.00318
I9 -0.00119 -0.00268 -0.00262
I10 -0.00005 -0.00004 0.00033
I11 0.00006 0.00008 0.00058
I12 0.00017 -0.00001 -0.00001
I13 -0.00231 0.00092 0.00355
I14 0.00034 0.00001 0.00033
I15 -0.00005 0.00008 -0.00050
I16 -0.00233 0.00139 0.00384
Cl1 -0.00066 -0.00024 0.00266
Cl2 -0.00635 0.01000 -0.01949
Cl3 0.00025 -0.00037 0.00246
Cl4 0.00027 -0.00027 -0.00228

Au6 moved by -0.00007 0.01500 0.00001; energy -387958.832978
Au1 0.00048 0.00016 -0.00059
Au2 0.00136 0.00045 -0.00052
Au3 -0.00019 0.00000 -0.00007
Au4 -0.00001 0.00015 -0.00010
Au5 0.00494 0.00183 -0.00027
Au6 0.02031 -0.10028 0.08778
Au7 -0.00020 0.00031 0.00010
Au8 0.00035 0.00006 0.00003
Au9 -0.00791 0.02124 0.00952
Au10 0.00118 0.00052 0.00064
Au11 -0.00048 -0.00007 -0.00064
Au12 0.00026 -0.00002 -0.00008
Au13 -0.00209 0.00516 0.00637
Au14 -0.00141 0.00031 -0.00133
Au15 -0.00006 0.00007 -0.00048
Au16 -0.00021 -0.00007 -0.00019
Au17 0.00498 0.00153 -0.00048
Au18 -0.00154 -0.00010 -0.00011
Au19 -0.00022 -0.00048 -0.00028
Au20 0.00052 0.00056 -0.00095
I1 -0.00094 0.00167 0.00241
I2 0.00018 -0.00021 0.00019
I3 0.00005 0.00020 0.00017
I4 0.00033 -0.00026 0.00005
I5 -0.01383 0.03732 -0.05791
I6 -0.00023 0.00002 0.00045
I7 -0.00020 -0.00019 -0.00042
I8 0.00054 0.00061 0.00213
I9 0.00098 0.00134 0.00275
I10 -0.00009 -0.00005 0.00027
I11 0.00002 -0.00009 0.00074
I12 0.00012 -0.00012 -0.00002
I13 0.00057 -0.00088 0.00001
I14 0.00035 0.00003 0.00039
I15 0.00015 0.00001 0.00013
I16 0.00060 -0.00102 0.00007
Cl1 -0.00069 -0.00023 0.00264
Cl2 -0.00826 0.03134 -0.05323
Cl3 0.00019 -0.00073 0.00212
Cl4 0.00009 -0.00009 -0.00130

Au6 moved by 0.00007 -0.01500 -0.00001; energy -387958.832983
Au1 0.00033 -0.00045 -0.00116
Au2 -0.00147 -0.00064 0.00013
Au3 -0.00018 0.00003 -0.00003
Au4 -0.00001 0.00014 0.00026
Au5 -0.00444 -0.00160 -0.00034
Au6 -0.01964 0.10085 -0.08506
Au7 -0.00018 0.00031 0.00046
Au8 0.00020 0.00017 0.00024
Au9 0.00817 -0.02248 -0.00812
Au10 -0.00145 -0.00089 0.00094
Au11 -0.00052 -0.00002 -0.00057
Au12 0.00016 0.00002 0.00003
Au13 0.00157 -0.00505 -0.00385
Au14 0.00152 -0.00004 -0.00089
Au15 0.00006 0.00010 -0.00006
Au16 -0.00025 -0.00007 0.00037
Au17 -0.00495 -0.00134 -0.00033
Au18 0.00122 0.00008 0.00014
Au19 -0.00008 -0.00032 0.00031
Au20 0.00054 0.00055 -0.00093
I1 0.00071 -0.00151 -0.00224
I2 0.00020 -0.00015 0.00031
I3 0.00005 0.00016 0.00013
I4 -0.00002 0.00043 -0.00021
I5 0.01314 -0.03685 0.05437
I6 -0.00043 -0.00002 0.00012
I7 -0.00029 -0.00019 -0.00073
I8 -0.00125 -0.00062 -0.00247
I9 -0.00149 -0.00083 -0.00178
I10 -0.00004 -0.00003 0.00046
I11 0.00018 0.00012 0.00039
I12 0.00003 0.00017 -0.00038
I13 -0.00018 0.00067 0.00005
I14 0.00032 -0.00012 0.00008
I15 0.00002 0.00004 -0.00068
I16 -0.00004 0.00070 -0.00018
Cl1 -0.00069 -0.00022 0.00268
Cl2 0.00839 -0.03022 0.05034
Cl3 -0.00021 0.00031 0.00200
Cl4 0.00103 -0.00119 -0.00384

Au6 moved by -0.00198 -0.00396 0.01433; energy -387958.832589
Au1 0.00035 -0.00051 -0.00132
Au2 -0.00055 -0.00048 -0.00038
Au3 -0.00008 0.00001 0.00010
Au4 -0.00004 0.00011 0.00037
Au5 -0.00311 -0.00089 -0.00064
Au6 -0.02623 0.10596 -0.13556
Au7 -0.00016 0.00035 0.00052
Au8 0.00006 0.00013 0.00041
Au9 0.00442 -0.01204 -0.00739
Au10 -0.00044 -0.00097 0.00058
Au11 -0.00042 -0.00005 -0.00047
Au12 -0.00006 0.00001 0.00029
Au13 0.00190 -0.00602 -0.00051
Au14 0.00058 0.00004 -0.00159
Au15 0.00018 0.00024 0.00016
Au16 -0.00034 -0.00009 0.00048
Au17 -0.00301 -0.00066 -0.00077
Au18 0.00031 -0.00001 -0.00029
Au19 0.00001 -0.00026 0.00044
Au20 0.00052 0.00053 -0.00087
I1 0.00015 0.00014 -0.00041
I2 0.00021 0.00002 -0.00011
I3 -0.00003 0.00017 0.00005
I4 -0.00003 0.00034 0.00001
I5 0.01749 -0.04936 0.07339
I6 -0.00049 -0.00004 0.00010
I7 -0.00038 -0.00019 -0.00066
I8 0.00040 0.00113 0.00026
I9 0.00033 0.00105 0.00062
I10 -0.00005 0.00012 0.00004
I11 0.00023 0.00012 0.00032
I12 0.00016 -0.00012 -0.00104
I13 -0.00194 0.00070 0.00155
I14 0.00037 -0.00032 -0.00030
I15 0.00017 0.00012 -0.00058
I16 -0.00205 0.00105 0.00171
Cl1 -0.00073 -0.00022 0.00258
Cl2 0.01194 -0.04038 0.06948
Cl3 -0.00026 0.00029 0.00229
Cl4 0.00062 -0.00003 -0.00283

Au6 moved by 0.00198 0.00396 -0.01433; energy -387958.832549
Au1 0.00045 0.00022 -0.00043
Au2 0.00042 0.00020 0.00000
Au3 -0.00030 0.00002 -0.00019
Au4 0.00002 0.00018 -0.00021
Au5 0.00353 0.00112 0.00007
Au6 0.02762 -0.10707 0.13858
Au7 -0.00022 0.00027 0.00004
Au8 0.00049 0.00010 -0.00013
Au9 -0.00478 0.01245 0.00893
Au10 0.00017 0.00065 0.00098
Au11 -0.00058 -0.00004 -0.00074
Au12 0.00049 -0.00002 -0.00034
Au13 -0.00228 0.00572 0.00288
Au14 -0.00044 0.00023 -0.00062
Au15 -0.00017 -0.00006 -0.00070
Au16 -0.00013 -0.00005 -0.00030
Au17 0.00312 0.00082 -0.00008
Au18 -0.00063 -0.00001 0.00033
Au19 -0.00031 -0.00055 -0.00040
Au20 0.00054 0.00058 -0.00101
I1 -0.00039 0.00011 0.00063
I2 0.00016 -0.00038 0.00060
I3 0.00013 0.00020 0.00025
I4 0.00033 -0.00017 -0.00016
I5 -0.01921 0.05276 -0.07881
I6 -0.00017 0.00004 0.00047
I7 -0.00011 -0.00019 -0.00048
I8 -0.00110 -0.00109 -0.00063
I9 -0.00084 -0.00055 0.00037
I10 -0.00008 -0.00021 0.00069
I11 -0.00002 -0.00008 0.00081
I12 -0.00002 0.00018 0.00065
I13 0.00240 -0.00092 -0.00152
I14 0.00030 0.00023 0.00077
I15 0.00000 -0.00007 0.00003
I16 0.00254 -0.00133 -0.00180
Cl1 -0.00065 -0.00024 0.00274
Cl2 -0.01102 0.03897 -0.07081
Cl3 0.00023 -0.00070 0.00182
Cl4 0.00051 -0.00130 -0.00232

Au7 moved by 0.01500 0.00000 0.00000; energy -387958.833083
Au1 0.00042 -0.00009 -0.00078
Au2 -0.00007 -0.00009 -0.00010
Au3 -0.00020 0.00133 0.00008
Au4 0.01794 0.00630 -0.00681
Au5 0.00016 0.00011 -0.00022
Au6 0.00046 -0.00040 0.00128
Au7 -0.08676 -0.01923 -0.07722
Au8 0.00172 -0.00407 0.00019
Au9 -0.00021 0.00017 0.00101
Au10 -0.00015 -0.00017 0.00092
Au11 -0.00041 0.00141 -0.00045
Au12 0.00177 -0.00409 -0.00008
Au13 -0.00025 -0.00009 0.00138
Au14 0.00010 0.00008 -0.00094
Au15 0.00015 -0.00124 -0.00009
Au16 0.01426 0.00471 -0.00618
Au17 0.00009 0.00010 -0.00035
Au18 -0.00012 -0.00004 0.00021
Au19 -0.00005 -0.00170 0.00024
Au20 0.00078 0.00055 -0.00120
I1 -0.00013 0.00010 -0.00027
I2 -0.00062 -0.00060 0.00037
I3 -0.00026 0.00006 -0.00002
I4 -0.00008 0.00009 -0.00010
I5 0.00004 -0.00018 -0.00036
I6 0.02352 0.01009 0.04826
I7 0.02409 0.00827 0.04956
I8 -0.00033 0.00001 -0.00016
I9 -0.00022 0.00026 0.00052
I10 -0.00082 -0.00033 0.00043
I11 0.00175 0.00090 -0.00130
I12 0.00104 -0.00098 -0.00223
I13 0.00020 -0.00015 -0.00019
I14 0.00130 -0.00111 -0.00193
I15 0.00146 0.00071 -0.00214
I16 0.00025 -0.00022 -0.00019
Cl1 -0.00116 -0.00048 0.00261
Cl2 -0.00015 0.00106 -0.00263
Cl3 -0.00015 -0.00021 0.00186
Cl4 0.00064 -0.00083 -0.00299

Au7 moved by -0.01500 0.00000 0.00000; energy -387958.833090
Au1 0.00038 -0.00020 -0.00097
Au2 -0.00005 -0.00017 -0.00027
Au3 -0.00017 -0.00131 -0.00017
Au4 -0.01644 -0.00545 0.00687
Au5 0.00014 0.00010 -0.00039
Au6 0.00059 -0.00038 0.00124
Au7 0.08612 0.01982 0.07774
Au8 -0.00115 0.00415 0.00008
Au9 -0.00014 0.00019 0.00053
Au10 -0.00012 -0.00016 0.00064
Au11 -0.00059 -0.00149 -0.00077
Au12 -0.00136 0.00426 0.00004
Au13 -0.00013 -0.00020 0.00101
Au14 0.00001 0.00018 -0.00126
Au15 -0.00020 0.00142 -0.00047
Au16 -0.01605 -0.00534 0.00646
Au17 0.00009 0.00008 -0.00045
Au18 -0.00019 0.00003 -0.00018
Au19 -0.00019 0.00090 -0.00019
Au20 0.00029 0.00056 -0.00069
I1 -0.00011 0.00015 0.00050
I2 0.00099 0.00022 0.00015
I3 0.00035 0.00031 0.00031
I4 0.00039 0.00008 -0.00007
I5 -0.00009 -0.00020 -0.00063
I6 -0.02456 -0.01051 -0.04946
I7 -0.02413 -0.00830 -0.04886
I8 -0.00038 0.00002 -0.00019
I9 -0.00028 0.00023 0.00045
I10 0.00069 0.00026 0.00028
I11 -0.00147 -0.00084 0.00238
I12 -0.00087 0.00103 0.00186
I13 0.00022 -0.00005 0.00022
I14 -0.00065 0.00101 0.00240
I15 -0.00137 -0.00068 0.00164
I16 0.00027 -0.00010 0.00010
Cl1 -0.00021 0.00002 0.00273
Cl2 -0.00024 0.00108 -0.00269
Cl3 0.00013 -0.00019 0.00225
Cl4 0.00050 -0.00051 -0.00218

Au7 moved by -0.00007 0.01500 0.00001; energy -387958.833420
Au1 0.00033 -0.00009 -0.00078
Au2 -0.00007 -0.00019 -0.00019
Au3 0.00114 0.00048 0.00013
Au4 0.00585 0.00133 -0.00216
Au5 0.00018 0.00004 -0.00024
Au6 0.00050 -0.00040 0.00130
Au7 -0.01933 -0.04236 -0.02883
Au8 -0.00355 0.01186 0.00013
Au9 -0.00020 0.00019 0.00066
Au10 -0.00015 -0.00018 0.00077
Au11 0.00077 0.00057 -0.00048
Au12 -0.00407 0.01260 0.00016
Au13 -0.00020 -0.00019 0.00113
Au14 0.00010 0.00016 -0.00096
Au15 -0.00132 -0.00014 -0.00032
Au16 0.00532 0.00105 -0.00221
Au17 0.00011 0.00005 -0.00033
Au18 -0.00011 -0.00002 0.00024
Au19 -0.00151 -0.00063 -0.00002
Au20 0.00047 0.00069 -0.00088
I1 -0.00006 0.00029 0.00038
I2 0.00121 0.00231 -0.00328
I3 -0.00004 -0.00018 -0.00017
I4 0.00010 -0.00006 -0.00029
I5 0.00001 -0.00022 -0.00046
I6 0.00916 0.00514 0.01958
I7 0.00806 0.00306 0.01639
I8 -0.00041 -0.00001 -0.00013
I9 -0.00030 0.00023 0.00048
I10 0.00127 0.00269 -0.00323
I11 0.00092 0.00032 0.00010
I12 -0.00241 0.00076 0.00254
I13 0.00007 0.00006 -0.00046
I14 -0.00227 0.00085 0.00317
I15 0.00075 0.00029 -0.00070
I16 0.00014 -0.00017 -0.00031
Cl1 -0.00078 -0.00053 0.00231
Cl2 -0.00018 0.00111 -0.00260
Cl3 -0.00003 -0.00026 0.00194
Cl4 0.00055 -0.00052 -0.00238

Au7 moved by 0.00007 -0.01500 -0.00001; energy -387958.833411
Au1 0.00047 -0.00020 -0.00097
Au2 -0.00004 -0.00008 -0.00018
Au3 -0.00149 -0.00042 -0.00021
Au4 -0.00578 -0.00106 0.00237
Au5 0.00012 0.00017 -0.00037
Au6 0.00056 -0.00039 0.00122
Au7 0.01900 0.04304 0.02946
Au8 0.00457 -0.01288 0.00013
Au9 -0.00016 0.00017 0.00088
Au10 -0.00012 -0.00014 0.00079
Au11 -0.00179 -0.00069 -0.00074
Au12 0.00402 -0.01139 -0.00018
Au13 -0.00017 -0.00010 0.00126
Au14 0.00001 0.00011 -0.00124
Au15 0.00132 0.00030 -0.00023
Au16 -0.00588 -0.00117 0.00235
Au17 0.00007 0.00012 -0.00047
Au18 -0.00020 0.00001 -0.00021
Au19 0.00121 -0.00017 0.00006
Au20 0.00060 0.00042 -0.00101
I1 -0.00018 -0.00004 -0.00014
I2 -0.00081 -0.00263 0.00372
I3 0.00013 0.00055 0.00047
I4 0.00020 0.00022 0.00012
I5 -0.00006 -0.00017 -0.00053
I6 -0.00994 -0.00496 -0.01909
I7 -0.00846 -0.00364 -0.01753
I8 -0.00030 0.00004 -0.00022
I9 -0.00021 0.00026 0.00049
I10 -0.00142 -0.00282 0.00403
I11 -0.00071 -0.00027 0.00104
I12 0.00252 -0.00072 -0.00288
I13 0.00035 -0.00026 0.00049
I14 0.00298 -0.00094 -0.00274
I15 -0.00058 -0.00025 0.00015
I16 0.00038 -0.00015 0.00023
Cl1 -0.00058 0.00007 0.00302
Cl2 -0.00020 0.00103 -0.00271
Cl3 0.00001 -0.00014 0.00217
Cl4 0.00059 -0.00083 -0.00279

Au7 moved by -0.00198 -0.00396 0.01433; energy -387958.833111
Au1 0.00011 0.00010 -0.00052
Au2 -0.00003 -0.00014 -0.00004
Au3 -0.00038 -0.00015 -0.00055
Au4 0.00250 0.00116 -0.00148
Au5 0.00012 0.00014 -0.00019
Au6 0.00063 -0.00056 0.00144
Au7 -0.05768 -0.01387 -0.09908
Au8 0.00102 -0.00238 -0.00027
Au9 -0.00015 0.00030 0.00111
Au10 -0.00014 -0.00020 0.00097
Au11 -0.00063 -0.00020 -0.00117
Au12 0.00098 -0.00238 -0.00035
Au13 -0.00017 0.00006 0.00146
Au14 0.00009 -0.00005 -0.00077
Au15 0.00051 0.00028 -0.00059
Au16 0.00276 0.00114 -0.00131
Au17 0.00005 0.00009 -0.00028
Au18 -0.00023 -0.00026 0.00035
Au19 0.00033 -0.00023 -0.00032
Au20 0.00080 0.00048 -0.00135
I1 -0.00029 0.00028 -0.00007
I2 -0.00044 -0.00251 0.00231
I3 -0.00013 0.00007 0.00047
I4 0.00032 0.00023 -0.00101
I5 -0.00026 -0.00026 -0.00073
I6 0.02654 0.01084 0.04923
I7 0.02858 0.00970 0.04851
I8 -0.00034 -0.00006 -0.00023
I9 -0.00020 0.00022 0.00044
I10 -0.00092 -0.00259 0.00251
I11 -0.00086 -0.00016 0.00104
I12 -0.00090 0.00101 0.00074
I13 0.00024 -0.00030 0.00008
I14 -0.00055 0.00096 0.00110
I15 -0.00083 -0.00013 0.00028
I16 0.00030 -0.00029 -0.00003
Cl1 -0.00096 -0.00037 0.00304
Cl2 -0.00028 0.00108 -0.00310
Cl3 -0.00007 -0.00027 0.00128
Cl4 0.00058 -0.00077 -0.00293

Au7 moved by 0.00198 0.00396 -0.01433; energy -387958.833105
Au1 0.00070 -0.00039 -0.00123
Au2 -0.00008 -0.00013 -0.00033
Au3 0.00001 0.00016 0.00046
Au4 -0.00264 -0.00090 0.00178
Au5 0.00018 0.00006 -0.00041
Au6 0.00042 -0.00022 0.00107
Au7 0.05725 0.01461 0.09961
Au8 -0.00045 0.00257 0.00052
Au9 -0.00020 0.00005 0.00043
Au10 -0.00013 -0.00012 0.00059
Au11 -0.00036 0.00013 -0.00005
Au12 -0.00057 0.00242 0.00033
Au13 -0.00020 -0.00035 0.00093
Au14 0.00001 0.00031 -0.00144
Au15 -0.00048 -0.00011 0.00003
Au16 -0.00311 -0.00124 0.00137
Au17 0.00014 0.00008 -0.00052
Au18 -0.00007 0.00025 -0.00032
Au19 -0.00066 -0.00057 0.00036
Au20 0.00026 0.00063 -0.00053
I1 0.00004 -0.00002 0.00031
I2 0.00082 0.00220 -0.00182
I3 0.00023 0.00029 -0.00018
I4 -0.00002 -0.00007 0.00084
I5 0.00021 -0.00012 -0.00027
I6 -0.02906 -0.01175 -0.05062
I7 -0.02716 -0.00929 -0.04766
I8 -0.00037 0.00009 -0.00012
I9 -0.00031 0.00027 0.00054
I10 0.00078 0.00245 -0.00177
I11 0.00107 0.00020 0.00009
I12 0.00104 -0.00095 -0.00112
I13 0.00017 0.00010 -0.00005
I14 0.00123 -0.00106 -0.00061
I15 0.00099 0.00018 -0.00082
I16 0.00022 -0.00002 -0.00005
Cl1 -0.00041 -0.00009 0.00229
Cl2 -0.00011 0.00105 -0.00221
Cl3 0.00005 -0.00013 0.00283
Cl4 0.00056 -0.00058 -0.00223

Au8 moved by 0.01500 0.00000 0.00000; energy -387958.833097
Au1 0.00039 -0.00015 -0.00097
Au2 -0.00004 -0.00011 -0.00043
Au3 0.00114 -0.00383 -0.00016
Au4 -0.00001 0.00142 -0.00009
Au5 0.00012 0.00008 -0.00043
Au6 0.00051 -0.00031 0.00105
Au7 0.00124 -0.00366 0.00013
Au8 -0.08547 -0.01673 0.08127
Au9 -0.00021 0.00021 0.00057
Au10 -0.00017 -0.00016 0.00072
Au11 0.00986 0.00366 0.00581
Au12 0.00018 0.00132 -0.00014
Au13 -0.00020 -0.00016 0.00109
Au14 0.00004 0.00014 -0.00112
Au15 0.00019 -0.00002 -0.00006
Au16 -0.00009 -0.00149 -0.00012
Au17 0.00010 0.00005 -0.00047
Au18 -0.00018 -0.00001 -0.00004
Au19 0.01569 0.00515 0.00674
Au20 0.00109 -0.00082 -0.00103
I1 -0.00017 0.00007 0.00040
I2 -0.00057 -0.00030 0.00041
I3 0.00096 -0.00091 0.00218
I4 -0.00007 0.00008 -0.00001
I5 -0.00001 -0.00026 -0.00037
I6 0.00074 -0.00125 0.00276
I7 -0.00097 -0.00055 -0.00063
I8 -0.00035 -0.00003 0.00003
I9 -0.00040 0.00021 0.00064
I10 0.02668 0.00902 -0.04925
I11 -0.00024 -0.00010 0.00070
I12 -0.00024 -0.00008 -0.00008
I13 0.00024 -0.00007 -0.00016
I14 0.02732 0.00846 -0.05175
I15 0.00153 0.00073 0.00165
I16 0.00026 -0.00014 -0.00003
Cl1 0.00066 0.00050 0.00413
Cl2 -0.00015 0.00093 -0.00234
Cl3 -0.00001 -0.00023 0.00207
Cl4 0.00058 -0.00066 -0.00268

Au8 moved by -0.01500 0.00000 0.00000; energy -387958.833090
Au1 0.00042 -0.00013 -0.00078
Au2 -0.00008 -0.00015 0.00006
Au3 -0.00151 0.00373 0.00007
Au4 -0.00001 -0.00114 0.00024
Au5 0.00018 0.00012 -0.00017
Au6 0.00055 -0.00047 0.00146
Au7 -0.00163 0.00444 0.00043
Au8 0.08572 0.01685 -0.08104
Au9 -0.00014 0.00014 0.00097
Au10 -0.00011 -0.00016 0.00083
Au11 -0.01185 -0.00412 -0.00715
Au12 0.00024 -0.00132 0.00010
Au13 -0.00018 -0.00012 0.00129
Au14 0.00006 0.00012 -0.00109
Au15 -0.00019 0.00019 -0.00049
Au16 -0.00044 0.00136 0.00033
Au17 0.00008 0.00012 -0.00034
Au18 -0.00012 0.00000 0.00008
Au19 -0.01464 -0.00546 -0.00659
Au20 0.00003 0.00192 -0.00087
I1 -0.00009 0.00019 -0.00016
I2 0.00095 -0.00003 0.00011
I3 -0.00089 0.00128 -0.00187
I4 0.00037 0.00009 -0.00017
I5 -0.00004 -0.00013 -0.00062
I6 -0.00137 0.00124 -0.00220
I7 0.00048 0.00014 -0.00053
I8 -0.00036 0.00007 -0.00039
I9 -0.00011 0.00028 0.00036
I10 -0.02737 -0.00951 0.05200
I11 0.00045 0.00014 0.00044
I12 0.00040 0.00014 -0.00030
I13 0.00017 -0.00014 0.00019
I14 -0.02613 -0.00820 0.05027
I15 -0.00130 -0.00067 -0.00215
I16 0.00026 -0.00016 -0.00005
Cl1 -0.00211 -0.00098 0.00116
Cl2 -0.00024 0.00120 -0.00298
Cl3 -0.00001 -0.00018 0.00202
Cl4 0.00056 -0.00068 -0.00249

Au8 moved by -0.00007 0.01500 0.00001; energy -387958.833434
Au1 0.00045 -0.00015 -0.00087
Au2 -0.00008 -0.00019 -0.00017
Au3 -0.00383 0.01189 -0.00001
Au4 0.00135 0.00063 -0.00004
Au5 0.00019 0.00015 -0.00052
Au6 0.00051 -0.00045 0.00126
Au7 -0.00455 0.01330 0.00053
Au8 -0.01602 -0.04036 0.02679
Au9 -0.00018 0.00012 0.00081
Au10 -0.00015 -0.00015 0.00073
Au11 0.00327 0.00049 0.00160
Au12 0.00158 0.00053 -0.00021
Au13 -0.00019 -0.00017 0.00105
Au14 0.00007 0.00013 -0.00112
Au15 -0.00005 0.00024 -0.00035
Au16 -0.00167 -0.00028 0.00021
Au17 0.00010 0.00008 -0.00041
Au18 -0.00019 0.00000 -0.00001
Au19 0.00491 0.00053 0.00217
Au20 -0.00082 0.00039 -0.00086
I1 -0.00004 0.00026 -0.00009
I2 0.00166 0.00251 0.00389
I3 -0.00265 0.00111 -0.00275
I4 0.00017 -0.00003 -0.00004
I5 -0.00011 -0.00016 -0.00022
I6 -0.00306 0.00082 -0.00293
I7 0.00086 0.00226 0.00288
I8 -0.00051 0.00015 0.00024
I9 -0.00028 0.00017 0.00058
I10 0.00883 0.00353 -0.01659
I11 0.00004 -0.00037 0.00084
I12 0.00001 -0.00030 0.00017
I13 0.00023 -0.00012 0.00000
I14 0.00876 0.00283 -0.01625
I15 0.00077 0.00031 0.00013
I16 0.00020 -0.00018 -0.00010
Cl1 0.00010 0.00013 0.00298
Cl2 -0.00020 0.00123 -0.00280
Cl3 -0.00005 -0.00023 0.00205
Cl4 0.00057 -0.00064 -0.00257

Au8 moved by 0.00007 -0.01500 -0.00001; energy -387958.833430
Au1 0.00036 -0.00014 -0.00088
Au2 -0.00004 -0.00008 -0.00019
Au3 0.00390 -0.01314 -0.00009
Au4 -0.00135 -0.00032 0.00019
Au5 0.00011 0.00005 -0.00009
Au6 0.00054 -0.00033 0.00126
Au7 0.00370 -0.01144 0.00004
Au8 0.01660 0.04065 -0.02657
Au9 -0.00017 0.00024 0.00073
Au10 -0.00013 -0.00017 0.00083
Au11 -0.00433 -0.00056 -0.00277
Au12 -0.00117 -0.00057 0.00017
Au13 -0.00018 -0.00012 0.00134
Au14 0.00004 0.00013 -0.00109
Au15 0.00005 -0.00007 -0.00020
Au16 0.00120 0.00013 -0.00002
Au17 0.00008 0.00009 -0.00040
Au18 -0.00011 -0.00001 0.00005
Au19 -0.00514 -0.00135 -0.00218
Au20 0.00189 0.00072 -0.00103
I1 -0.00021 0.00000 0.00033
I2 -0.00131 -0.00291 -0.00347
I3 0.00279 -0.00073 0.00309
I4 0.00014 0.00019 -0.00013
I5 0.00005 -0.00023 -0.00077
I6 0.00236 -0.00083 0.00347
I7 -0.00132 -0.00261 -0.00396
I8 -0.00020 -0.00010 -0.00058
I9 -0.00023 0.00032 0.00042
I10 -0.00904 -0.00343 0.01734
I11 0.00017 0.00042 0.00029
I12 0.00014 0.00036 -0.00055
I13 0.00018 -0.00009 0.00003
I14 -0.00802 -0.00312 0.01676
I15 -0.00062 -0.00026 -0.00069
I16 0.00032 -0.00013 0.00003
Cl1 -0.00147 -0.00058 0.00235
Cl2 -0.00019 0.00091 -0.00251
Cl3 0.00003 -0.00018 0.00204
Cl4 0.00057 -0.00071 -0.00260

Au8 moved by -0.00198 -0.00396 0.01433; energy -387958.832600
Au1 0.00050 0.00006 -0.00063
Au2 -0.00004 -0.00018 0.00015
Au3 0.00076 -0.00283 -0.00032
Au4 -0.00050 -0.00033 -0.00029
Au5 0.00000 0.00020 0.00006
Au6 0.00058 -0.00049 0.00153
Au7 0.00074 -0.00236 -0.00013
Au8 0.09363 0.03904 -0.13472
Au9 -0.00015 0.00024 0.00103
Au10 0.00004 -0.00033 0.00110
Au11 -0.00895 -0.00276 -0.00395
Au12 -0.00027 -0.00048 -0.00044
Au13 -0.00025 0.00000 0.00152
Au14 0.00006 0.00010 -0.00102
Au15 -0.00021 0.00013 -0.00065
Au16 -0.00005 0.00026 -0.00029
Au17 0.00012 0.00024 -0.00018
Au18 0.00004 -0.00021 0.00033
Au19 -0.00985 -0.00355 -0.00426
Au20 0.00048 0.00082 -0.00124
I1 -0.00004 -0.00002 0.00003
I2 0.00056 0.00107 0.00052
I3 0.00211 -0.00104 0.00187
I4 0.00008 0.00011 -0.00111
I5 0.00001 -0.00007 -0.00061
I6 0.00190 -0.00134 0.00239
I7 0.00009 0.00096 -0.00028
I8 -0.00029 0.00019 -0.00042
I9 -0.00031 0.00031 -0.00033
I10 -0.04332 -0.01480 0.07175
I11 0.00039 0.00037 0.00068
I12 0.00035 0.00034 -0.00013
I13 0.00044 -0.00005 -0.00026
I14 -0.03916 -0.01314 0.07047
I15 0.00030 -0.00014 -0.00043
I16 0.00026 -0.00013 -0.00011
Cl1 -0.00042 -0.00037 0.00238
Cl2 -0.00022 0.00109 -0.00294
Cl3 -0.00002 -0.00021 0.00196
Cl4 0.00062 -0.00068 -0.00301

Au8 moved by 0.00198 0.00396 -0.01433; energy -387958.832598
Au1 0.00031 -0.00035 -0.00112
Au2 -0.00008 -0.00008 -0.00052
Au3 -0.00111 0.00277 0.00020
Au4 0.00049 0.00059 0.00044
Au5 0.00031 0.00000 -0.00066
Au6 0.00048 -0.00030 0.00098
Au7 -0.00115 0.00307 0.00072
Au8 -0.09306 -0.03872 0.13510
Au9 -0.00021 0.00012 0.00051
Au10 -0.00031 0.00001 0.00045
Au11 0.00792 0.00268 0.00274
Au12 0.00069 0.00050 0.00040
Au13 -0.00013 -0.00029 0.00087
Au14 0.00004 0.00015 -0.00118
Au15 0.00022 0.00004 0.00011
Au16 -0.00040 -0.00040 0.00049
Au17 0.00006 -0.00006 -0.00063
Au18 -0.00034 0.00020 -0.00029
Au19 0.00956 0.00274 0.00430
Au20 0.00057 0.00029 -0.00065
I1 -0.00022 0.00028 0.00021
I2 -0.00018 -0.00143 0.00000
I3 -0.00198 0.00139 -0.00157
I4 0.00023 0.00005 0.00094
I5 -0.00006 -0.00032 -0.00038
I6 -0.00260 0.00136 -0.00182
I7 -0.00058 -0.00134 -0.00088
I8 -0.00042 -0.00015 0.00007
I9 -0.00020 0.00018 0.00132
I10 0.03981 0.01376 -0.06680
I11 -0.00018 -0.00032 0.00046
I12 -0.00020 -0.00028 -0.00024
I13 -0.00003 -0.00016 0.00029
I14 0.04322 0.01391 -0.07433
I15 -0.00013 0.00019 -0.00010
I16 0.00026 -0.00017 0.00003
Cl1 -0.00096 -0.00009 0.00293
Cl2 -0.00016 0.00105 -0.00238
Cl3 0.00000 -0.00020 0.00213
Cl4 0.00052 -0.00066 -0.00215

Au9 moved by 0.01500 0.00000 0.00000; energy -387958.833341
Au1 0.00125 -0.00170 -0.00115
Au2 0.00073 -0.00549 0.00210
Au3 -0.00025 0.00001 -0.00004
Au4 -0.00001 0.00016 -0.00003
Au5 -0.00008 0.00129 -0.00029
Au6 0.00183 -0.00838 0.00407
Au7 -0.00022 0.00029 0.00030
Au8 0.00024 0.00011 0.00016
Au9 -0.05236 0.02176 0.03297
Au10 0.01364 0.00419 0.00062
Au11 -0.00048 -0.00002 -0.00064
Au12 0.00018 0.00000 -0.00013
Au13 -0.00034 0.00114 0.00118
Au14 0.00013 0.00013 -0.00113
Au15 0.00002 0.00007 -0.00055
Au16 -0.00022 -0.00006 0.00008
Au17 0.00047 -0.00111 -0.00058
Au18 0.01528 0.00542 0.00003
Au19 -0.00016 -0.00039 -0.00001
Au20 0.00053 0.00058 -0.00082
I1 0.00640 -0.01109 -0.02164
I2 0.00019 -0.00020 0.00029
I3 0.00022 0.00011 -0.00016
I4 0.00254 -0.00109 0.00376
I5 0.00028 -0.00108 0.00020
I6 -0.00026 -0.00005 0.00014
I7 -0.00036 -0.00013 -0.00042
I8 -0.00008 -0.00056 0.00031
I9 0.00252 -0.00101 0.00430
I10 -0.00008 -0.00006 0.00031
I11 0.00008 0.00008 0.00078
I12 0.00018 0.00014 0.00023
I13 0.00098 0.00257 -0.00276
I14 0.00031 -0.00005 0.00019
I15 0.00003 0.00007 -0.00027
I16 -0.00010 -0.00003 0.00015
Cl1 -0.00069 -0.00022 0.00261
Cl2 0.00677 -0.00707 -0.02107
Cl3 -0.00033 0.00000 0.00246
Cl4 0.00125 0.00168 -0.00554

Au9 moved by -0.01500 0.00000 0.00000; energy -387958.833346
Au1 -0.00040 0.00138 -0.00061
Au2 -0.00088 0.00516 -0.00252
Au3 -0.00013 0.00002 -0.00006
Au4 -0.00001 0.00012 0.00019
Au5 0.00038 -0.00108 -0.00031
Au6 -0.00073 0.00766 -0.00148
Au7 -0.00015 0.00033 0.00027
Au8 0.00031 0.00012 0.00012
Au9 0.05209 -0.02153 -0.03148
Au10 -0.01531 -0.00503 0.00096
Au11 -0.00051 -0.00007 -0.00057
Au12 0.00025 0.00000 0.00008
Au13 -0.00003 -0.00145 0.00120
Au14 -0.00003 0.00013 -0.00107
Au15 -0.00001 0.00010 0.00000
Au16 -0.00025 -0.00008 0.00010
Au17 -0.00031 0.00131 -0.00022
Au18 -0.01418 -0.00487 -0.00002
Au19 -0.00014 -0.00041 0.00004
Au20 0.00053 0.00053 -0.00106
I1 -0.00687 0.01119 0.02173
I2 0.00019 -0.00016 0.00022
I3 -0.00012 0.00025 0.00046
I4 -0.00222 0.00125 -0.00385
I5 -0.00033 0.00068 -0.00118
I6 -0.00040 0.00005 0.00042
I7 -0.00012 -0.00026 -0.00075
I8 -0.00063 0.00060 -0.00067
I9 -0.00307 0.00152 -0.00338
I10 -0.00005 -0.00003 0.00043
I11 0.00013 -0.00004 0.00035
I12 -0.00003 -0.00009 -0.00059
I13 -0.00058 -0.00273 0.00276
I14 0.00037 -0.00004 0.00028
I15 0.00013 -0.00002 -0.00028
I16 0.00062 -0.00028 -0.00024
Cl1 -0.00069 -0.00023 0.00271
Cl2 -0.00701 0.00945 0.01592
Cl3 0.00031 -0.00039 0.00164
Cl4 -0.00011 -0.00305 0.00042

Au9 moved by -0.00007 0.01500 0.00001; energy -387958.832984
Au1 -0.00103 0.00005 -0.00061
Au2 -0.00431 0.01333 -0.00692
Au3 -0.00017 -0.00001 0.00014
Au4 -0.00003 0.00018 0.00020
Au5 0.00142 0.00019 -0.00011
Au6 -0.00726 0.02228 -0.00663
Au7 -0.00020 0.00032 0.00041
Au8 0.00031 0.00006 0.00019
Au9 0.02185 -0.10023 -0.08353
Au10 0.00440 0.00121 0.00060
Au11 -0.00050 -0.00009 -0.00058
Au12 0.00017 -0.00003 0.00011
Au13 0.00095 0.00062 0.00166
Au14 0.00003 0.00042 -0.00142
Au15 0.00006 0.00012 -0.00002
Au16 -0.00029 -0.00007 0.00030
Au17 -0.00141 0.00001 -0.00034
Au18 0.00501 0.00171 0.00008
Au19 -0.00013 -0.00042 0.00004
Au20 0.00052 0.00055 -0.00070
I1 -0.01168 0.03045 0.05452
I2 0.00017 -0.00012 0.00014
I3 0.00011 0.00018 -0.00029
I4 0.00071 -0.00081 0.00008
I5 -0.00104 0.00166 -0.00266
I6 -0.00037 -0.00009 0.00008
I7 -0.00021 -0.00039 -0.00056
I8 -0.00111 0.00143 -0.00187
I9 -0.00004 -0.00053 0.00036
I10 -0.00009 -0.00002 0.00049
I11 0.00018 0.00002 0.00039
I12 0.00010 0.00003 -0.00037
I13 0.00139 0.00110 -0.00222
I14 0.00031 -0.00002 0.00030
I15 0.00008 0.00006 -0.00033
I16 0.00052 -0.00041 -0.00018
Cl1 -0.00065 -0.00021 0.00263
Cl2 -0.00947 0.02840 0.04932
Cl3 0.00023 -0.00078 0.00191
Cl4 0.00146 -0.00014 -0.00465

Au9 moved by 0.00007 -0.01500 -0.00001; energy -387958.832982
Au1 0.00183 -0.00034 -0.00115
Au2 0.00464 -0.01485 0.00666
Au3 -0.00020 0.00004 -0.00023
Au4 0.00001 0.00011 -0.00004
Au5 -0.00111 0.00007 -0.00048
Au6 0.00771 -0.02148 0.00906
Au7 -0.00017 0.00030 0.00015
Au8 0.00024 0.00018 0.00009
Au9 -0.02207 0.09995 0.08503
Au10 -0.00483 -0.00154 0.00097
Au11 -0.00049 0.00000 -0.00063
Au12 0.00026 0.00003 -0.00016
Au13 -0.00133 -0.00097 0.00071
Au14 0.00007 -0.00017 -0.00079
Au15 -0.00006 0.00005 -0.00053
Au16 -0.00018 -0.00007 -0.00012
Au17 0.00160 0.00018 -0.00046
Au18 -0.00512 -0.00170 -0.00006
Au19 -0.00017 -0.00038 0.00000
Au20 0.00054 0.00056 -0.00118
I1 0.01194 -0.03067 -0.05643
I2 0.00020 -0.00024 0.00036
I3 -0.00002 0.00018 0.00060
I4 -0.00043 0.00097 -0.00026
I5 0.00096 -0.00196 0.00160
I6 -0.00029 0.00010 0.00049
I7 -0.00028 0.00000 -0.00061
I8 0.00042 -0.00147 0.00156
I9 -0.00043 0.00101 0.00065
I10 -0.00004 -0.00008 0.00024
I11 0.00003 0.00003 0.00075
I12 0.00005 0.00002 -0.00001
I13 -0.00097 -0.00132 0.00224
I14 0.00036 -0.00007 0.00017
I15 0.00008 -0.00002 -0.00021
I16 0.00000 0.00010 0.00009
Cl1 -0.00072 -0.00025 0.00269
Cl2 0.00857 -0.02553 -0.05244
Cl3 -0.00026 0.00039 0.00220
Cl4 -0.00033 -0.00115 -0.00051

Au9 moved by -0.00198 -0.00396 0.01433; energy -387958.833067
Au1 0.00053 0.00029 -0.00144
Au2 -0.00111 0.00337 -0.00102
Au3 -0.00005 -0.00003 0.00015
Au4 -0.00012 -0.00005 0.00036
Au5 -0.00020 0.00020 -0.00054
Au6 -0.00039 0.00325 -0.00317
Au7 0.00005 0.00020 0.00059
Au8 0.00008 0.00017 0.00037
Au9 0.03177 -0.05653 -0.10506
Au10 -0.00345 -0.00119 0.00024
Au11 -0.00043 0.00003 -0.00048
Au12 0.00016 -0.00012 0.00018
Au13 -0.00043 -0.00041 0.00084
Au14 0.00007 0.00036 -0.00142
Au15 0.00007 0.00013 0.00010
Au16 -0.00031 -0.00007 0.00033
Au17 0.00033 0.00045 -0.00077
Au18 -0.00357 -0.00129 -0.00040
Au19 -0.00006 -0.00030 0.00020
Au20 0.00047 0.00057 -0.00080
I1 -0.01312 0.03135 0.05562
I2 0.00016 -0.00001 -0.00007
I3 -0.00017 0.00008 0.00018
I4 0.00154 -0.00018 0.00066
I5 0.00014 -0.00083 0.00004
I6 -0.00053 -0.00006 0.00012
I7 -0.00030 -0.00002 -0.00158
I8 -0.00013 -0.00080 0.00024
I9 0.00099 0.00015 0.00089
I10 0.00001 -0.00032 0.00006
I11 0.00026 0.00003 0.00041
I12 0.00019 0.00002 -0.00032
I13 -0.00111 -0.00214 0.00209
I14 0.00045 -0.00040 -0.00015
I15 0.00014 0.00002 -0.00038
I16 0.00036 -0.00035 0.00005
Cl1 -0.00068 -0.00023 0.00258
Cl2 -0.01119 0.02774 0.04906
Cl3 0.00022 -0.00052 0.00227
Cl4 -0.00064 -0.00258 -0.00003

Au9 moved by 0.00198 0.00396 -0.01433; energy -387958.833044
Au1 0.00026 -0.00058 -0.00031
Au2 0.00092 -0.00344 0.00051
Au3 -0.00032 0.00006 -0.00024
Au4 0.00010 0.00034 -0.00020
Au5 0.00051 -0.00001 -0.00005
Au6 0.00149 -0.00420 0.00586
Au7 -0.00042 0.00041 -0.00003
Au8 0.00047 0.00006 -0.00009
Au9 -0.03222 0.05708 0.10712
Au10 0.00312 0.00086 0.00129
Au11 -0.00057 -0.00012 -0.00073
Au12 0.00027 0.00012 -0.00023
Au13 0.00005 0.00014 0.00155
Au14 0.00003 -0.00010 -0.00078
Au15 -0.00007 0.00004 -0.00065
Au16 -0.00015 -0.00007 -0.00014
Au17 -0.00013 -0.00027 -0.00003
Au18 0.00333 0.00129 0.00046
Au19 -0.00025 -0.00050 -0.00016
Au20 0.00059 0.00054 -0.00108
I1 0.01363 -0.03345 -0.05777
I2 0.00021 -0.00035 0.00057
I3 0.00026 0.00028 0.00012
I4 -0.00123 0.00035 -0.00083
I5 -0.00019 0.00044 -0.00104
I6 -0.00013 0.00006 0.00045
I7 -0.00018 -0.00037 0.00041
I8 -0.00059 0.00083 -0.00059
I9 -0.00150 0.00033 0.00011
I10 -0.00014 0.00023 0.00068
I11 -0.00005 0.00001 0.00072
I12 -0.00003 0.00003 -0.00004
I13 0.00155 0.00198 -0.00206
I14 0.00022 0.00030 0.00062
I15 0.00002 0.00002 -0.00017
I16 0.00016 0.00004 -0.00014
Cl1 -0.00069 -0.00022 0.00274
Cl2 0.01016 -0.02346 -0.05255
Cl3 -0.00024 0.00011 0.00183
Cl4 0.00174 0.00119 -0.00512

Au10 moved by 0.01500 0.00000 0.00000; energy -387958.833350
Au1 0.01402 0.00435 -0.00062
Au2 0.00037 -0.00136 0.00006
Au3 -0.00019 0.00006 -0.00014
Au4 -0.00002 0.00016 0.00009
Au5 0.00024 0.00002 -0.00025
Au6 0.00036 0.00092 0.00127
Au7 -0.00021 0.00029 0.00027
Au8 0.00024 0.00011 0.00031
Au9 0.01499 0.00513 0.00062
Au10 -0.05125 0.02216 -0.03146
Au11 -0.00056 -0.00006 -0.00047
Au12 0.00020 0.00003 0.00003
Au13 0.00144 -0.01002 -0.00172
Au14 -0.00012 0.00128 -0.00106
Au15 -0.00003 0.00009 -0.00028
Au16 -0.00025 -0.00008 0.00011
Au17 0.00087 -0.00491 -0.00270
Au18 0.00053 -0.00154 0.00030
Au19 -0.00012 -0.00035 0.00006
Au20 0.00047 0.00055 -0.00091
I1 0.00254 -0.00117 -0.00367
I2 0.00018 -0.00020 0.00018
I3 0.00027 0.00013 0.00051
I4 0.00271 -0.00100 -0.00431
I5 0.00022 -0.00112 -0.00127
I6 -0.00037 0.00001 0.00031
I7 -0.00026 -0.00012 -0.00054
I8 -0.00071 0.00015 -0.00042
I9 0.00560 -0.00990 0.02214
I10 0.00008 0.00008 -0.00004
I11 0.00010 0.00005 0.00063
I12 0.00007 -0.00002 -0.00010
I13 -0.00018 0.00011 -0.00041
I14 0.00041 -0.00009 0.00034
I15 -0.00002 0.00008 -0.00038
I16 0.00053 -0.00080 -0.00054
Cl1 -0.00063 -0.00021 0.00256
Cl2 0.00057 0.00362 0.00051
Cl3 0.00064 0.00217 0.00471
Cl4 0.00728 -0.00859 0.01629

Au10 moved by -0.01500 0.00000 0.00000; energy -387958.833355
Au1 -0.01459 -0.00515 -0.00119
Au2 -0.00046 0.00107 -0.00043
Au3 -0.00019 -0.00004 0.00005
Au4 0.00000 0.00013 0.00007
Au5 0.00007 0.00018 -0.00036
Au6 0.00069 -0.00170 0.00123
Au7 -0.00018 0.00033 0.00029
Au8 0.00031 0.00013 -0.00004
Au9 -0.01395 -0.00425 0.00091
Au10 0.05087 -0.02234 0.03300
Au11 -0.00044 -0.00003 -0.00073
Au12 0.00023 -0.00003 -0.00008
Au13 -0.00188 0.00966 0.00419
Au14 0.00024 -0.00102 -0.00114
Au15 0.00003 0.00008 -0.00026
Au16 -0.00022 -0.00005 0.00008
Au17 -0.00065 0.00516 0.00185
Au18 -0.00087 0.00156 -0.00028
Au19 -0.00018 -0.00044 -0.00002
Au20 0.00060 0.00056 -0.00098
I1 -0.00274 0.00141 0.00386
I2 0.00020 -0.00015 0.00032
I3 -0.00017 0.00024 -0.00021
I4 -0.00242 0.00117 0.00422
I5 -0.00028 0.00074 0.00030
I6 -0.00030 -0.00002 0.00026
I7 -0.00023 -0.00027 -0.00059
I8 0.00001 -0.00012 0.00006
I9 -0.00587 0.01049 -0.02124
I10 -0.00021 -0.00017 0.00078
I11 0.00011 -0.00001 0.00049
I12 0.00008 0.00008 -0.00027
I13 0.00059 -0.00032 0.00044
I14 0.00026 -0.00001 0.00012
I15 0.00018 -0.00003 -0.00020
I16 -0.00001 0.00048 0.00045
Cl1 -0.00074 -0.00025 0.00277
Cl2 -0.00096 -0.00146 -0.00579
Cl3 -0.00066 -0.00262 -0.00065
Cl4 -0.00627 0.00700 -0.02131

Au10 moved by -0.00007 0.01500 0.00001; energy -387958.832954
Au1 0.00525 0.00124 -0.00087
Au2 -0.00143 -0.00021 -0.00026
Au3 -0.00027 -0.00002 -0.00035
Au4 0.00000 0.00014 0.00004
Au5 0.00011 0.00035 0.00001
Au6 0.00168 0.00034 0.00076
Au7 -0.00020 0.00029 0.00023
Au8 0.00028 0.00012 -0.00003
Au9 0.00444 0.00156 0.00072
Au10 0.02218 -0.10384 0.08742
Au11 -0.00053 -0.00005 -0.00080
Au12 0.00027 -0.00008 -0.00013
Au13 -0.00896 0.02603 0.00931
Au14 0.00122 0.00028 -0.00122
Au15 0.00005 0.00002 -0.00031
Au16 -0.00023 -0.00006 0.00003
Au17 -0.00453 0.01420 0.00648
Au18 -0.00147 0.00007 -0.00021
Au19 -0.00019 -0.00038 -0.00020
Au20 0.00055 0.00057 -0.00117
I1 0.00006 -0.00062 0.00021
I2 0.00017 -0.00009 0.00039
I3 0.00020 0.00019 0.00062
I4 0.00083 -0.00089 -0.00025
I5 -0.00106 0.00192 0.00204
I6 -0.00031 -0.00006 0.00025
I7 -0.00025 -0.00016 -0.00049
I8 -0.00006 -0.00028 -0.00011
I9 -0.01120 0.03027 -0.05811
I10 -0.00004 -0.00003 0.00051
I11 0.00009 0.00007 0.00058
I12 0.00002 0.00012 -0.00035
I13 0.00037 -0.00048 0.00022
I14 0.00027 -0.00014 0.00044
I15 0.00011 -0.00011 -0.00027
I16 -0.00059 0.00153 0.00153
Cl1 -0.00070 -0.00024 0.00290
Cl2 0.00081 0.00171 -0.00039
Cl3 0.00093 0.00100 0.00411
Cl4 -0.00789 0.02571 -0.05326

Au10 moved by 0.00007 -0.01500 -0.00001; energy -387958.832953
Au1 -0.00462 -0.00154 -0.00090
Au2 0.00130 -0.00007 -0.00010
Au3 -0.00011 0.00005 0.00026
Au4 -0.00002 0.00015 0.00012
Au5 0.00019 -0.00014 -0.00062
Au6 -0.00062 -0.00106 0.00174
Au7 -0.00019 0.00033 0.00033
Au8 0.00027 0.00011 0.00031
Au9 -0.00464 -0.00119 0.00082
Au10 -0.02279 0.10465 -0.08585
Au11 -0.00047 -0.00005 -0.00041
Au12 0.00015 0.00008 0.00008
Au13 0.00933 -0.02829 -0.00700
Au14 -0.00112 -0.00008 -0.00097
Au15 -0.00005 0.00015 -0.00024
Au16 -0.00024 -0.00008 0.00016
Au17 0.00427 -0.01282 -0.00719
Au18 0.00118 -0.00007 0.00023
Au19 -0.00011 -0.00042 0.00024
Au20 0.00052 0.00054 -0.00072
I1 -0.00034 0.00088 0.00006
I2 0.00020 -0.00026 0.00011
I3 -0.00010 0.00018 -0.00032
I4 -0.00049 0.00105 0.00007
I5 0.00103 -0.00241 -0.00311
I6 -0.00035 0.00005 0.00032
I7 -0.00023 -0.00022 -0.00064
I8 -0.00065 0.00032 -0.00026
I9 0.01025 -0.02941 0.05697
I10 -0.00009 -0.00006 0.00022
I11 0.00012 -0.00003 0.00055
I12 0.00013 -0.00006 -0.00002
I13 0.00005 0.00026 -0.00018
I14 0.00040 0.00004 0.00003
I15 0.00005 0.00016 -0.00030
I16 0.00109 -0.00177 -0.00157
Cl1 -0.00067 -0.00022 0.00243
Cl2 -0.00119 0.00037 -0.00492
Cl3 -0.00097 -0.00138 -0.00002
Cl4 0.00953 -0.02776 0.05026

Au10 moved by -0.00198 -0.00396 0.01433; energy -387958.832501
Au1 -0.00259 -0.00100 -0.00155
Au2 0.00030 -0.00012 -0.00054
Au3 -0.00002 0.00011 0.00038
Au4 -0.00003 0.00013 0.00016
Au5 0.00008 -0.00022 -0.00080
Au6 0.00021 -0.00090 0.00113
Au7 -0.00005 0.00031 0.00050
Au8 0.00023 0.00007 0.00047
Au9 -0.00342 -0.00098 0.00022
Au10 -0.03002 0.10708 -0.14751
Au11 -0.00045 0.00000 -0.00032
Au12 -0.00001 0.00002 0.00029
Au13 0.00472 -0.01447 -0.00759
Au14 -0.00018 -0.00025 -0.00128
Au15 0.00009 0.00010 -0.00010
Au16 -0.00050 -0.00007 0.00046
Au17 0.00339 -0.00944 -0.00417
Au18 0.00021 0.00004 -0.00051
Au19 0.00002 -0.00025 0.00049
Au20 0.00041 0.00052 -0.00061
I1 -0.00205 0.00097 0.00145
I2 0.00029 -0.00045 -0.00022
I3 0.00011 0.00029 -0.00014
I4 -0.00227 0.00099 0.00179
I5 0.00019 -0.00038 -0.00095
I6 -0.00039 0.00040 0.00001
I7 -0.00031 -0.00024 -0.00071
I8 -0.00057 0.00038 -0.00003
I9 0.01662 -0.04491 0.08326
I10 -0.00022 -0.00005 0.00030
I11 0.00006 -0.00002 0.00044
I12 0.00005 0.00033 -0.00039
I13 0.00005 0.00033 0.00021
I14 0.00050 0.00007 -0.00006
I15 0.00011 0.00000 -0.00112
I16 0.00035 0.00001 -0.00034
Cl1 -0.00063 -0.00018 0.00230
Cl2 0.00036 0.00206 -0.00209
Cl3 0.00036 0.00029 0.00240
Cl4 0.01502 -0.04056 0.07478

Au10 moved by 0.00198 0.00396 -0.01433; energy -387958.832472
Au1 0.00331 0.00070 -0.00025
Au2 -0.00044 -0.00015 0.00018
Au3 -0.00036 -0.00008 -0.00047
Au4 0.00001 0.00016 0.00000
Au5 0.00023 0.00042 0.00019
Au6 0.00085 0.00011 0.00137
Au7 -0.00033 0.00031 0.00006
Au8 0.00033 0.00017 -0.00019
Au9 0.00316 0.00136 0.00136
Au10 0.02991 -0.10764 0.15002
Au11 -0.00055 -0.00009 -0.00088
Au12 0.00044 -0.00003 -0.00034
Au13 -0.00508 0.01420 0.00994
Au14 0.00028 0.00051 -0.00092
Au15 -0.00008 0.00007 -0.00045
Au16 0.00003 -0.00007 -0.00027
Au17 -0.00321 0.00959 0.00336
Au18 -0.00049 -0.00004 0.00054
Au19 -0.00032 -0.00055 -0.00045
Au20 0.00065 0.00059 -0.00127
I1 0.00184 -0.00072 -0.00121
I2 0.00009 0.00009 0.00072
I3 -0.00001 0.00008 0.00044
I4 0.00253 -0.00081 -0.00194
I5 -0.00024 -0.00001 -0.00006
I6 -0.00027 -0.00040 0.00056
I7 -0.00018 -0.00015 -0.00042
I8 -0.00013 -0.00034 -0.00032
I9 -0.01882 0.04906 -0.08750
I10 0.00008 -0.00004 0.00043
I11 0.00016 0.00007 0.00069
I12 0.00010 -0.00027 0.00002
I13 0.00036 -0.00054 -0.00017
I14 0.00017 -0.00017 0.00053
I15 0.00005 0.00005 0.00055
I16 0.00017 -0.00031 0.00027
Cl1 -0.00074 -0.00027 0.00303
Cl2 -0.00075 0.00005 -0.00326
Cl3 -0.00038 -0.00068 0.00172
Cl4 -0.01237 0.03578 -0.07559

Au11 moved by 0.01500 0.00000 0.00000; energy -387958.832993
Au1 0.00041 -0.00012 -0.00075
Au2 -0.00008 -0.00020 0.00000
Au3 0.00041 -0.00137 0.00035
Au4 0.00023 0.00007 -0.00019
Au5 0.00012 0.00015 -0.00021
Au6 0.00052 -0.00037 0.00135
Au7 -0.00009 0.00159 0.00051
Au8 0.01163 0.00416 -0.00618
Au9 -0.00016 0.00017 0.00084
Au10 -0.00020 -0.00019 0.00081
Au11 -0.09832 -0.01992 -0.08476
Au12 0.00146 -0.00392 0.00002
Au13 -0.00020 -0.00011 0.00137
Au14 0.00005 0.00014 -0.00101
Au15 -0.00009 0.00140 -0.00018
Au16 0.00106 -0.00425 0.00015
Au17 0.00006 0.00012 -0.00021
Au18 -0.00010 -0.00006 0.00023
Au19 0.00003 -0.00172 0.00017
Au20 0.02320 0.00851 -0.00901
I1 -0.00013 0.00013 -0.00005
I2 0.00060 -0.00094 -0.00194
I3 0.00167 0.00103 -0.00234
I4 0.00012 -0.00003 -0.00021
I5 -0.00006 -0.00022 -0.00077
I6 -0.00118 -0.00060 0.00038
I7 -0.00064 -0.00029 -0.00073
I8 -0.00032 0.00004 -0.00022
I9 -0.00018 0.00028 0.00060
I10 0.03192 0.01027 0.05779
I11 -0.00021 -0.00018 0.00050
I12 -0.00058 -0.00020 -0.00027
I13 0.00001 -0.00014 -0.00003
I14 0.00161 0.00065 -0.00137
I15 0.00115 -0.00123 -0.00248
I16 0.00015 -0.00007 -0.00019
Cl1 0.02572 0.00726 0.05125
Cl2 -0.00020 0.00105 -0.00263
Cl3 -0.00001 -0.00022 0.00199
Cl4 0.00060 -0.00067 -0.00257

Au11 moved by -0.01500 0.00000 0.00000; energy -387958.833002
Au1 0.00040 -0.00016 -0.00099
Au2 -0.00004 -0.00007 -0.00037
Au3 -0.00071 0.00140 -0.00042
Au4 -0.00025 0.00022 0.00035
Au5 0.00019 0.00005 -0.00039
Au6 0.00054 -0.00041 0.00117
Au7 -0.00028 -0.00098 0.00006
Au8 -0.01009 -0.00356 0.00635
Au9 -0.00019 0.00018 0.00069
Au10 -0.00007 -0.00013 0.00075
Au11 0.09835 0.02012 0.08346
Au12 -0.00103 0.00377 -0.00007
Au13 -0.00018 -0.00018 0.00102
Au14 0.00006 0.00011 -0.00120
Au15 0.00008 -0.00122 -0.00038
Au16 -0.00153 0.00426 0.00004
Au17 0.00013 0.00005 -0.00059
Au18 -0.00020 0.00006 -0.00020
Au19 -0.00039 0.00092 -0.00015
Au20 -0.02386 -0.00805 0.00721
I1 -0.00012 0.00013 0.00030
I2 -0.00027 0.00060 0.00243
I3 -0.00167 -0.00069 0.00272
I4 0.00019 0.00019 0.00005
I5 0.00001 -0.00017 -0.00021
I6 0.00051 0.00057 0.00022
I7 0.00015 -0.00010 -0.00042
I8 -0.00039 -0.00001 -0.00014
I9 -0.00032 0.00022 0.00038
I10 -0.03150 -0.00990 -0.05480
I11 0.00043 0.00022 0.00064
I12 0.00073 0.00028 -0.00013
I13 0.00041 -0.00007 0.00008
I14 -0.00087 -0.00073 0.00180
I15 -0.00097 0.00127 0.00194
I16 0.00036 -0.00023 0.00011
Cl1 -0.02792 -0.00819 -0.04814
Cl2 -0.00018 0.00108 -0.00268
Cl3 -0.00002 -0.00018 0.00210
Cl4 0.00054 -0.00067 -0.00259

Au11 moved by -0.00007 0.01500 0.00001; energy -387958.833389
Au1 0.00043 -0.00017 -0.00083
Au2 -0.00005 -0.00017 0.00004
Au3 -0.00161 -0.00015 -0.00011
Au4 -0.00003 0.00028 0.00012
Au5 0.00013 0.00014 -0.00021
Au6 0.00052 -0.00042 0.00124
Au7 0.00127 0.00096 0.00049
Au8 0.00415 0.00064 -0.00197
Au9 -0.00015 0.00014 0.00084
Au10 -0.00015 -0.00016 0.00082
Au11 -0.02003 -0.04612 -0.02876
Au12 -0.00372 0.01213 -0.00026
Au13 -0.00021 -0.00018 0.00112
Au14 0.00005 0.00009 -0.00109
Au15 0.00120 0.00045 -0.00020
Au16 -0.00461 0.01370 -0.00011
Au17 0.00008 0.00009 -0.00039
Au18 -0.00010 -0.00001 0.00008
Au19 -0.00139 -0.00060 -0.00004
Au20 0.00860 0.00205 -0.00369
I1 -0.00024 0.00027 -0.00031
I2 -0.00239 0.00069 0.00352
I3 0.00093 0.00046 -0.00049
I4 0.00005 0.00005 -0.00021
I5 0.00006 -0.00007 -0.00032
I6 0.00079 0.00214 -0.00328
I7 -0.00038 -0.00055 -0.00096
I8 -0.00032 0.00002 -0.00030
I9 -0.00020 0.00021 0.00053
I10 0.00987 0.00498 0.01939
I11 0.00006 -0.00032 0.00035
I12 0.00127 0.00249 -0.00344
I13 0.00021 -0.00020 -0.00002
I14 0.00094 0.00024 -0.00020
I15 -0.00260 0.00096 0.00271
I16 0.00030 -0.00007 0.00004
Cl1 0.00695 0.00581 0.01908
Cl2 -0.00021 0.00106 -0.00265
Cl3 -0.00005 -0.00020 0.00202
Cl4 0.00057 -0.00061 -0.00256

Au11 moved by 0.00007 -0.01500 -0.00001; energy -387958.833390
Au1 0.00037 -0.00012 -0.00091
Au2 -0.00008 -0.00010 -0.00041
Au3 0.00125 0.00019 0.00002
Au4 0.00001 0.00001 0.00004
Au5 0.00018 0.00006 -0.00039
Au6 0.00054 -0.00037 0.00127
Au7 -0.00163 -0.00030 0.00009
Au8 -0.00354 -0.00042 0.00230
Au9 -0.00020 0.00022 0.00070
Au10 -0.00012 -0.00016 0.00074
Au11 0.01919 0.04608 0.02760
Au12 0.00462 -0.01342 0.00024
Au13 -0.00017 -0.00012 0.00127
Au14 0.00006 0.00016 -0.00112
Au15 -0.00121 -0.00031 -0.00036
Au16 0.00367 -0.01252 0.00030
Au17 0.00011 0.00009 -0.00041
Au18 -0.00020 0.00000 -0.00005
Au19 0.00108 -0.00021 0.00007
Au20 -0.00759 -0.00089 0.00172
I1 -0.00001 0.00000 0.00055
I2 0.00279 -0.00103 -0.00306
I3 -0.00083 -0.00010 0.00078
I4 0.00026 0.00011 0.00005
I5 -0.00011 -0.00032 -0.00067
I6 -0.00144 -0.00213 0.00379
I7 -0.00012 0.00016 -0.00018
I8 -0.00039 0.00002 -0.00006
I9 -0.00030 0.00028 0.00044
I10 -0.00989 -0.00529 -0.01859
I11 0.00016 0.00036 0.00078
I12 -0.00115 -0.00248 0.00313
I13 0.00021 0.00000 0.00008
I14 -0.00027 -0.00033 0.00068
I15 0.00272 -0.00093 -0.00322
I16 0.00021 -0.00023 -0.00012
Cl1 -0.00857 -0.00614 -0.01388
Cl2 -0.00018 0.00108 -0.00266
Cl3 0.00002 -0.00020 0.00207
Cl4 0.00056 -0.00073 -0.00261

Au11 moved by -0.00198 -0.00396 0.01433; energy -387958.833067
Au1 0.00037 -0.00011 -0.00074
Au2 -0.00008 -0.00026 0.00004
Au3 0.00011 0.00013 -0.00039
Au4 0.00019 0.00008 -0.00028
Au5 -0.00010 0.00024 -0.00002
Au6 0.00054 -0.00042 0.00138
Au7 -0.00043 0.00009 -0.00030
Au8 0.00392 0.00156 -0.00031
Au9 -0.00022 0.00022 0.00087
Au10 0.00000 -0.00034 0.00101
Au11 -0.06272 -0.01248 -0.10486
Au12 0.00110 -0.00297 -0.00046
Au13 -0.00017 0.00001 0.00148
Au14 0.00008 0.00012 -0.00095
Au15 -0.00018 -0.00001 -0.00067
Au16 0.00056 -0.00288 -0.00033
Au17 0.00013 0.00026 -0.00011
Au18 -0.00020 -0.00023 0.00036
Au19 0.00045 -0.00020 -0.00029
Au20 0.00353 0.00190 -0.00568
I1 -0.00011 -0.00002 0.00021
I2 -0.00086 0.00092 0.00130
I3 -0.00071 0.00002 0.00074
I4 0.00019 -0.00001 -0.00012
I5 -0.00015 -0.00013 -0.00059
I6 -0.00124 -0.00230 0.00273
I7 -0.00042 -0.00026 -0.00025
I8 -0.00018 0.00005 -0.00052
I9 -0.00054 0.00021 0.00022
I10 0.03447 0.01141 0.05721
I11 -0.00002 -0.00006 0.00078
I12 -0.00071 -0.00225 0.00175
I13 0.00031 -0.00009 -0.00080
I14 -0.00056 -0.00027 0.00061
I15 -0.00072 0.00100 0.00046
I16 0.00014 -0.00007 -0.00020
Cl1 0.02390 0.00700 0.05055
Cl2 -0.00018 0.00103 -0.00274
Cl3 0.00000 -0.00025 0.00199
Cl4 0.00052 -0.00063 -0.00308

Au11 moved by 0.00198 0.00396 -0.01433; energy -387958.833085
Au1 0.00044 -0.00018 -0.00101
Au2 -0.00004 0.00000 -0.00041
Au3 -0.00051 -0.00010 0.00031
Au4 -0.00021 0.00021 0.00044
Au5 0.00041 -0.00003 -0.00059
Au6 0.00052 -0.00036 0.00113
Au7 0.00006 0.00051 0.00087
Au8 -0.00355 -0.00137 0.00070
Au9 -0.00014 0.00014 0.00067
Au10 -0.00027 0.00002 0.00055
Au11 0.06147 0.01227 0.10307
Au12 -0.00065 0.00290 0.00038
Au13 -0.00021 -0.00030 0.00091
Au14 0.00002 0.00014 -0.00125
Au15 0.00018 0.00019 0.00012
Au16 -0.00105 0.00279 0.00055
Au17 0.00006 -0.00008 -0.00069
Au18 -0.00010 0.00022 -0.00033
Au19 -0.00074 -0.00061 0.00033
Au20 -0.00230 -0.00073 0.00362
I1 -0.00014 0.00029 0.00003
I2 0.00124 -0.00128 -0.00078
I3 0.00082 0.00034 -0.00044
I4 0.00012 0.00017 -0.00004
I5 0.00010 -0.00027 -0.00040
I6 0.00059 0.00235 -0.00218
I7 -0.00006 -0.00012 -0.00089
I8 -0.00052 -0.00002 0.00016
I9 0.00004 0.00029 0.00076
I10 -0.03235 -0.01056 -0.05415
I11 0.00023 0.00010 0.00035
I12 0.00085 0.00226 -0.00211
I13 0.00011 -0.00011 0.00085
I14 0.00124 0.00017 -0.00014
I15 0.00088 -0.00095 -0.00103
I16 0.00038 -0.00023 0.00012
Cl1 -0.02728 -0.00826 -0.04693
Cl2 -0.00021 0.00110 -0.00257
Cl3 -0.00003 -0.00015 0.00211
Cl4 0.00062 -0.00071 -0.00208

Au12 moved by 0.01500 0.00000 0.00000; energy -387958.833072
Au1 0.00043 -0.00019 -0.00097
Au2 -0.00008 -0.00016 -0.00024
Au3 0.01327 0.00449 0.00606
Au4 0.00006 -0.00122 -0.00010
Au5 0.00016 0.00009 -0.00038
Au6 0.00050 -0.00034 0.00098
Au7 0.00138 -0.00381 0.00019
Au8 0.00025 0.00149 0.00001
Au9 -0.00022 0.00014 0.00070
Au10 -0.00015 -0.00010 0.00055
Au11 0.00075 -0.00413 -0.00067
Au12 -0.08850 -0.01983 0.07990
Au13 -0.00021 -0.00012 0.00099
Au14 0.00001 0.00012 -0.00121
Au15 0.02011 0.00692 0.00698
Au16 -0.00026 0.00113 -0.00003
Au17 0.00005 0.00007 -0.00056
Au18 -0.00017 0.00000 0.00001
Au19 0.00005 -0.00040 0.00027
Au20 0.00068 -0.00061 -0.00124
I1 -0.00009 0.00015 -0.00010
I2 0.02544 0.00978 -0.05159
I3 0.00152 0.00087 0.00189
I4 0.00016 0.00008 -0.00004
I5 -0.00005 -0.00023 -0.00020
I6 -0.00107 -0.00042 0.00009
I7 0.00082 -0.00130 0.00158
I8 -0.00056 0.00003 -0.00015
I9 -0.00024 0.00019 0.00067
I10 -0.00087 -0.00029 0.00038
I11 0.00190 0.00091 0.00266
I12 0.02392 0.00833 -0.04875
I13 0.00021 -0.00009 -0.00001
I14 0.00005 -0.00021 0.00035
I15 -0.00027 -0.00011 -0.00015
I16 0.00038 -0.00007 -0.00014
Cl1 0.00030 -0.00122 0.00475
Cl2 -0.00016 0.00105 -0.00245
Cl3 -0.00014 -0.00018 0.00222
Cl4 0.00062 -0.00080 -0.00226

Au12 moved by -0.01500 0.00000 0.00000; energy -387958.833062
Au1 0.00038 -0.00010 -0.00079
Au2 -0.00004 -0.00011 -0.00012
Au3 -0.01251 -0.00404 -0.00607
Au4 -0.00003 0.00150 0.00024
Au5 0.00014 0.00012 -0.00022
Au6 0.00055 -0.00044 0.00153
Au7 -0.00175 0.00425 0.00037
Au8 0.00031 -0.00126 0.00026
Au9 -0.00014 0.00022 0.00085
Au10 -0.00012 -0.00022 0.00100
Au11 -0.00175 0.00418 -0.00055
Au12 0.08966 0.02008 -0.07985
Au13 -0.00017 -0.00017 0.00140
Au14 0.00009 0.00014 -0.00100
Au15 -0.02190 -0.00743 -0.00765
Au16 -0.00021 -0.00125 0.00022
Au17 0.00014 0.00010 -0.00025
Au18 -0.00014 -0.00001 0.00002
Au19 -0.00035 -0.00040 -0.00023
Au20 0.00033 0.00172 -0.00063
I1 -0.00016 0.00011 0.00034
I2 -0.02473 -0.00974 0.05025
I3 -0.00135 -0.00049 -0.00154
I4 0.00014 0.00009 -0.00011
I5 -0.00001 -0.00015 -0.00079
I6 0.00041 0.00044 0.00051
I7 -0.00133 0.00092 -0.00271
I8 -0.00015 0.00000 -0.00023
I9 -0.00027 0.00030 0.00032
I10 0.00073 0.00017 0.00032
I11 -0.00176 -0.00088 -0.00158
I12 -0.02419 -0.00863 0.05019
I13 0.00020 -0.00012 0.00004
I14 0.00061 0.00012 0.00013
I15 0.00044 0.00016 -0.00041
I16 0.00015 -0.00023 0.00005
Cl1 -0.00164 0.00077 0.00057
Cl2 -0.00022 0.00108 -0.00287
Cl3 0.00012 -0.00022 0.00189
Cl4 0.00052 -0.00055 -0.00291

Au12 moved by -0.00007 0.01500 0.00001; energy -387958.833415
Au1 0.00041 -0.00016 -0.00089
Au2 -0.00011 -0.00014 -0.00024
Au3 0.00459 0.00079 0.00204
Au4 -0.00137 -0.00009 0.00014
Au5 0.00017 0.00008 -0.00030
Au6 0.00051 -0.00041 0.00126
Au7 -0.00413 0.01170 0.00048
Au8 0.00161 0.00068 -0.00004
Au9 -0.00018 0.00015 0.00063
Au10 -0.00011 -0.00024 0.00079
Au11 -0.00458 0.01338 -0.00071
Au12 -0.01923 -0.04285 0.02950
Au13 -0.00020 -0.00018 0.00124
Au14 0.00004 0.00014 -0.00114
Au15 0.00726 0.00176 0.00226
Au16 0.00107 0.00037 -0.00006
Au17 0.00008 0.00008 -0.00064
Au18 -0.00013 -0.00001 0.00000
Au19 -0.00016 -0.00026 -0.00007
Au20 -0.00075 0.00036 -0.00095
I1 -0.00010 0.00011 0.00006
I2 0.00904 0.00440 -0.01880
I3 0.00064 0.00044 0.00059
I4 0.00009 0.00005 -0.00014
I5 0.00004 -0.00001 -0.00072
I6 0.00058 0.00224 0.00365
I7 -0.00279 0.00062 -0.00337
I8 -0.00043 -0.00016 -0.00004
I9 -0.00040 0.00040 0.00094
I10 0.00136 0.00284 0.00426
I11 0.00098 0.00028 0.00113
I12 0.00836 0.00374 -0.01817
I13 0.00015 -0.00014 0.00002
I14 0.00019 -0.00040 0.00059
I15 0.00005 -0.00032 0.00010
I16 0.00032 -0.00016 -0.00007
Cl1 -0.00316 0.00057 -0.00028
Cl2 -0.00023 0.00118 -0.00244
Cl3 -0.00005 -0.00026 0.00214
Cl4 0.00056 -0.00056 -0.00275

Au12 moved by 0.00007 -0.01500 -0.00001; energy -387958.833415
Au1 0.00039 -0.00013 -0.00086
Au2 0.00000 -0.00013 -0.00012
Au3 -0.00489 -0.00077 -0.00218
Au4 0.00135 0.00039 0.00002
Au5 0.00014 0.00013 -0.00029
Au6 0.00055 -0.00037 0.00125
Au7 0.00424 -0.01230 0.00006
Au8 -0.00103 -0.00042 0.00031
Au9 -0.00018 0.00021 0.00090
Au10 -0.00016 -0.00008 0.00077
Au11 0.00313 -0.01217 -0.00053
Au12 0.01968 0.04274 -0.02947
Au13 -0.00018 -0.00011 0.00115
Au14 0.00007 0.00012 -0.00107
Au15 -0.00737 -0.00155 -0.00275
Au16 -0.00155 -0.00054 0.00025
Au17 0.00010 0.00010 -0.00016
Au18 -0.00017 0.00000 0.00004
Au19 -0.00014 -0.00054 0.00011
Au20 0.00181 0.00074 -0.00093
I1 -0.00015 0.00015 0.00017
I2 -0.00860 -0.00494 0.01928
I3 -0.00054 -0.00007 -0.00030
I4 0.00021 0.00011 -0.00001
I5 -0.00010 -0.00038 -0.00026
I6 -0.00126 -0.00227 -0.00314
I7 0.00234 -0.00100 0.00227
I8 -0.00028 0.00019 -0.00033
I9 -0.00011 0.00008 0.00003
I10 -0.00147 -0.00290 -0.00346
I11 -0.00076 -0.00024 0.00001
I12 -0.00830 -0.00350 0.01781
I13 0.00026 -0.00007 0.00001
I14 0.00047 0.00030 -0.00012
I15 0.00012 0.00037 -0.00065
I16 0.00020 -0.00014 -0.00001
Cl1 0.00175 -0.00103 0.00556
Cl2 -0.00016 0.00095 -0.00287
Cl3 0.00002 -0.00014 0.00197
Cl4 0.00057 -0.00078 -0.00242

Au12 moved by -0.00198 -0.00396 0.01433; energy -387958.832560
Au1 0.00038 0.00005 -0.00059
Au2 0.00015 -0.00035 0.00013
Au3 -0.00965 -0.00296 -0.00369
Au4 0.00011 0.00043 -0.00023
Au5 0.00027 0.00036 -0.00002
Au6 0.00056 -0.00045 0.00159
Au7 0.00066 -0.00219 -0.00008
Au8 -0.00018 -0.00040 -0.00029
Au9 -0.00028 0.00032 0.00104
Au10 -0.00009 -0.00025 0.00110
Au11 0.00038 -0.00305 -0.00104
Au12 0.09353 0.04249 -0.13924
Au13 -0.00016 -0.00009 0.00146
Au14 0.00013 -0.00014 -0.00072
Au15 -0.01096 -0.00341 -0.00566
Au16 -0.00071 -0.00046 -0.00030
Au17 0.00000 0.00024 0.00000
Au18 -0.00013 -0.00002 0.00010
Au19 -0.00041 -0.00035 -0.00042
Au20 0.00072 0.00081 -0.00117
I1 0.00010 0.00025 -0.00008
I2 -0.03967 -0.01642 0.07428
I3 0.00026 0.00004 -0.00001
I4 0.00014 0.00012 -0.00011
I5 0.00006 -0.00040 -0.00054
I6 -0.00005 0.00104 0.00057
I7 0.00180 -0.00133 0.00121
I8 -0.00045 0.00000 -0.00120
I9 -0.00021 0.00039 0.00027
I10 0.00022 0.00101 0.00038
I11 0.00016 -0.00007 0.00029
I12 -0.04027 -0.01479 0.07320
I13 0.00016 -0.00014 -0.00011
I14 0.00071 0.00024 0.00036
I15 0.00042 0.00041 -0.00013
I16 0.00071 -0.00005 -0.00012
Cl1 0.00101 -0.00114 0.00452
Cl2 -0.00014 0.00096 -0.00303
Cl3 0.00017 -0.00009 0.00114
Cl4 0.00054 -0.00059 -0.00290

Au12 moved by 0.00198 0.00396 -0.01433; energy -387958.832559
Au1 0.00043 -0.00034 -0.00116
Au2 -0.00026 0.00008 -0.00049
Au3 0.00931 0.00299 0.00360
Au4 -0.00015 -0.00014 0.00037
Au5 0.00004 -0.00015 -0.00058
Au6 0.00050 -0.00034 0.00092
Au7 -0.00101 0.00273 0.00061
Au8 0.00074 0.00061 0.00056
Au9 -0.00008 0.00004 0.00050
Au10 -0.00018 -0.00007 0.00046
Au11 -0.00141 0.00306 -0.00015
Au12 -0.09331 -0.04270 0.13956
Au13 -0.00022 -0.00020 0.00093
Au14 -0.00003 0.00040 -0.00148
Au15 0.01097 0.00360 0.00509
Au16 0.00023 0.00034 0.00049
Au17 0.00019 -0.00006 -0.00080
Au18 -0.00017 0.00001 -0.00007
Au19 0.00011 -0.00045 0.00046
Au20 0.00035 0.00030 -0.00070
I1 -0.00036 0.00000 0.00031
I2 0.04345 0.01721 -0.07848
I3 -0.00015 0.00033 0.00033
I4 0.00017 0.00004 -0.00005
I5 -0.00012 0.00002 -0.00045
I6 -0.00061 -0.00104 0.00003
I7 -0.00225 0.00093 -0.00235
I8 -0.00026 0.00003 0.00082
I9 -0.00030 0.00010 0.00071
I10 -0.00035 -0.00110 0.00033
I11 0.00005 0.00011 0.00083
I12 0.03716 0.01387 -0.06921
I13 0.00025 -0.00007 0.00013
I14 -0.00004 -0.00033 0.00012
I15 -0.00026 -0.00037 -0.00042
I16 -0.00018 -0.00025 0.00004
Cl1 -0.00241 0.00070 0.00081
Cl2 -0.00025 0.00117 -0.00229
Cl3 -0.00019 -0.00032 0.00297
Cl4 0.00060 -0.00075 -0.00227

Au13 moved by 0.01500 0.00000 0.00000; energy -387958.833374
Au1 0.00060 -0.00137 -0.00091
Au2 0.01511 0.00432 -0.00024
Au3 -0.00022 0.00001 -0.00010
Au4 -0.00003 0.00018 0.00014
Au5 0.00081 -0.00134 -0.00047
Au6 0.00028 -0.00222 0.00289
Au7 -0.00026 0.00030 0.00028
Au8 0.00026 0.00011 0.00007
Au9 -0.00034 0.00132 0.00082
Au10 0.00156 -0.00926 0.00366
Au11 -0.00051 -0.00007 -0.00059
Au12 0.00019 -0.00001 0.00000
Au13 -0.04800 0.01841 0.02748
Au14 0.01383 0.00494 -0.00065
Au15 0.00002 0.00013 -0.00030
Au16 -0.00024 -0.00006 -0.00003
Au17 -0.00007 0.00160 -0.00030
Au18 -0.00002 0.00008 -0.00004
Au19 -0.00015 -0.00046 -0.00028
Au20 0.00056 0.00056 -0.00097
I1 0.00093 0.00276 -0.00290
I2 0.00016 -0.00016 0.00024
I3 0.00003 0.00021 0.00020
I4 -0.00022 0.00000 0.00002
I5 0.00450 -0.01117 -0.01825
I6 -0.00035 -0.00007 0.00037
I7 -0.00010 -0.00026 -0.00075
I8 0.00205 -0.00136 0.00371
I9 0.00004 -0.00074 0.00121
I10 -0.00010 -0.00004 0.00037
I11 0.00008 0.00003 0.00048
I12 0.00007 -0.00001 -0.00025
I13 -0.00016 -0.00002 0.00036
I14 0.00032 0.00005 0.00043
I15 0.00021 0.00017 0.00021
I16 0.00115 0.00276 -0.00362
Cl1 -0.00069 -0.00024 0.00268
Cl2 0.00012 0.00059 -0.00233
Cl3 0.00231 -0.00141 0.00535
Cl4 0.00627 -0.00827 -0.01799

Au13 moved by -0.01500 0.00000 0.00000; energy -387958.833379
Au1 0.00019 0.00109 -0.00083
Au2 -0.01378 -0.00411 -0.00015
Au3 -0.00016 0.00002 0.00001
Au4 0.00000 0.00011 0.00002
Au5 -0.00047 0.00151 -0.00015
Au6 0.00076 0.00143 -0.00041
Au7 -0.00013 0.00032 0.00028
Au8 0.00028 0.00012 0.00020
Au9 -0.00003 -0.00096 0.00073
Au10 -0.00176 0.00899 -0.00201
Au11 -0.00048 -0.00003 -0.00061
Au12 0.00024 0.00001 -0.00005
Au13 0.04765 -0.01884 -0.02504
Au14 -0.01511 -0.00524 -0.00164
Au15 -0.00002 0.00004 -0.00024
Au16 -0.00023 -0.00007 0.00021
Au17 0.00027 -0.00144 -0.00051
Au18 -0.00028 -0.00009 0.00008
Au19 -0.00015 -0.00034 0.00032
Au20 0.00051 0.00055 -0.00091
I1 -0.00118 -0.00246 0.00310
I2 0.00021 -0.00020 0.00025
I3 0.00007 0.00016 0.00011
I4 0.00051 0.00016 -0.00017
I5 -0.00480 0.01070 0.01721
I6 -0.00031 0.00006 0.00021
I7 -0.00039 -0.00013 -0.00039
I8 -0.00275 0.00138 -0.00400
I9 -0.00055 0.00122 -0.00021
I10 -0.00003 -0.00004 0.00034
I11 0.00013 0.00001 0.00064
I12 0.00008 0.00006 -0.00012
I13 0.00058 -0.00017 -0.00033
I14 0.00034 -0.00015 0.00003
I15 -0.00004 -0.00013 -0.00075
I16 -0.00061 -0.00308 0.00357
Cl1 -0.00068 -0.00021 0.00264
Cl2 -0.00051 0.00155 -0.00300
Cl3 -0.00238 0.00103 -0.00132
Cl4 -0.00500 0.00715 0.01289

Au13 moved by -0.00007 0.01500 0.00001; energy -387958.832938
Au1 -0.00076 -0.00030 -0.00074
Au2 0.00440 0.00109 -0.00020
Au3 -0.00019 0.00001 -0.00003
Au4 -0.00002 0.00014 0.00024
Au5 -0.00123 0.00016 -0.00007
Au6 -0.00154 0.00452 -0.00372
Au7 -0.00014 0.00027 0.00049
Au8 0.00025 0.00009 0.00028
Au9 0.00112 0.00100 0.00089
Au10 -0.01037 0.02800 -0.00818
Au11 -0.00046 -0.00008 -0.00044
Au12 0.00024 -0.00004 0.00003
Au13 0.01903 -0.10627 -0.08707
Au14 0.00461 0.00152 -0.00092
Au15 0.00002 0.00005 -0.00026
Au16 -0.00029 -0.00013 0.00029
Au17 0.00158 0.00051 -0.00006
Au18 -0.00001 0.00026 -0.00026
Au19 -0.00010 -0.00035 0.00033
Au20 0.00047 0.00052 -0.00083
I1 0.00100 0.00099 -0.00186
I2 0.00017 -0.00025 0.00028
I3 0.00007 0.00021 0.00015
I4 0.00028 -0.00027 -0.00011
I5 -0.01044 0.03681 0.05650
I6 -0.00035 0.00006 0.00007
I7 -0.00022 -0.00023 -0.00087
I8 0.00005 -0.00088 -0.00040
I9 -0.00111 0.00213 -0.00228
I10 -0.00004 -0.00014 0.00018
I11 0.00011 0.00004 0.00058
I12 0.00004 0.00005 -0.00005
I13 0.00027 -0.00048 -0.00011
I14 0.00044 -0.00005 0.00005
I15 0.00011 0.00001 -0.00051
I16 0.00137 0.00068 -0.00266
Cl1 -0.00065 -0.00020 0.00248
Cl2 -0.00067 0.00160 -0.00391
Cl3 0.00019 -0.00076 0.00205
Cl4 -0.00725 0.02969 0.05065

Au13 moved by 0.00007 -0.01500 -0.00001; energy -387958.832951
Au1 0.00157 0.00001 -0.00100
Au2 -0.00439 -0.00136 -0.00018
Au3 -0.00018 0.00002 -0.00006
Au4 0.00000 0.00015 -0.00007
Au5 0.00153 0.00003 -0.00055
Au6 0.00275 -0.00571 0.00637
Au7 -0.00025 0.00035 0.00007
Au8 0.00029 0.00014 -0.00001
Au9 -0.00147 -0.00059 0.00066
Au10 0.00935 -0.02634 0.00961
Au11 -0.00053 -0.00002 -0.00076
Au12 0.00019 0.00004 -0.00007
Au13 -0.01880 0.10431 0.08979
Au14 -0.00467 -0.00127 -0.00131
Au15 -0.00001 0.00013 -0.00029
Au16 -0.00018 0.00000 -0.00011
Au17 -0.00140 -0.00042 -0.00076
Au18 -0.00030 -0.00027 0.00029
Au19 -0.00021 -0.00045 -0.00029
Au20 0.00059 0.00059 -0.00105
I1 -0.00124 -0.00076 0.00210
I2 0.00021 -0.00011 0.00021
I3 0.00003 0.00016 0.00016
I4 0.00002 0.00043 -0.00006
I5 0.01088 -0.03806 -0.06012
I6 -0.00031 -0.00007 0.00050
I7 -0.00027 -0.00017 -0.00027
I8 -0.00079 0.00092 0.00002
I9 0.00057 -0.00155 0.00318
I10 -0.00009 0.00005 0.00053
I11 0.00010 0.00000 0.00055
I12 0.00011 0.00000 -0.00032
I13 0.00015 0.00028 0.00015
I14 0.00023 -0.00004 0.00041
I15 0.00005 0.00003 -0.00004
I16 -0.00084 -0.00093 0.00260
Cl1 -0.00073 -0.00026 0.00284
Cl2 0.00030 0.00047 -0.00139
Cl3 -0.00019 0.00035 0.00208
Cl4 0.00791 -0.03008 -0.05344

Au13 moved by -0.00198 -0.00396 0.01433; energy -387958.833114
Au1 0.00060 0.00017 -0.00118
Au2 -0.00334 -0.00120 -0.00061
Au3 -0.00009 0.00009 0.00012
Au4 -0.00006 0.00014 0.00023
Au5 0.00020 0.00043 -0.00086
Au6 -0.00057 0.00346 0.00177
Au7 -0.00002 0.00026 0.00049
Au8 0.00018 -0.00002 0.00038
Au9 -0.00051 0.00027 0.00051
Au10 -0.00055 0.00159 -0.00415
Au11 -0.00034 -0.00011 -0.00036
Au12 0.00002 0.00005 0.00021
Au13 0.02628 -0.05901 -0.10062
Au14 -0.00264 -0.00091 -0.00179
Au15 0.00007 0.00015 -0.00013
Au16 -0.00035 -0.00023 0.00034
Au17 -0.00009 -0.00024 -0.00086
Au18 -0.00014 0.00014 -0.00026
Au19 -0.00007 -0.00031 0.00037
Au20 0.00044 0.00052 -0.00077
I1 -0.00155 -0.00180 0.00217
I2 0.00031 -0.00047 -0.00011
I3 0.00007 0.00019 0.00007
I4 0.00036 0.00004 0.00012
I5 -0.01079 0.03475 0.05243
I6 -0.00038 0.00034 -0.00020
I7 -0.00041 -0.00024 -0.00061
I8 0.00120 -0.00038 0.00079
I9 -0.00014 -0.00047 0.00113
I10 -0.00011 0.00015 -0.00018
I11 0.00012 0.00002 0.00049
I12 0.00017 -0.00021 -0.00056
I13 0.00043 -0.00024 0.00015
I14 0.00046 -0.00005 0.00008
I15 0.00020 -0.00002 -0.00042
I16 -0.00140 -0.00233 0.00247
Cl1 -0.00068 -0.00020 0.00240
Cl2 -0.00006 0.00026 -0.00238
Cl3 0.00102 -0.00038 0.00269
Cl4 -0.00788 0.02579 0.04662

Au13 moved by 0.00198 0.00396 -0.01433; energy -387958.833076
Au1 0.00021 -0.00046 -0.00057
Au2 0.00327 0.00095 0.00027
Au3 -0.00029 -0.00006 -0.00021
Au4 0.00004 0.00015 -0.00007
Au5 0.00009 -0.00023 0.00025
Au6 0.00157 -0.00409 0.00070
Au7 -0.00036 0.00036 0.00007
Au8 0.00037 0.00025 -0.00010
Au9 0.00015 0.00008 0.00104
Au10 0.00034 -0.00210 0.00593
Au11 -0.00066 0.00001 -0.00085
Au12 0.00041 -0.00005 -0.00026
Au13 -0.02674 0.05903 0.10331
Au14 0.00272 0.00117 -0.00046
Au15 -0.00006 0.00002 -0.00042
Au16 -0.00011 0.00010 -0.00016
Au17 0.00027 0.00044 0.00004
Au18 -0.00016 -0.00015 0.00029
Au19 -0.00024 -0.00049 -0.00033
Au20 0.00062 0.00059 -0.00111
I1 0.00132 0.00209 -0.00194
I2 0.00006 0.00011 0.00060
I3 0.00003 0.00018 0.00023
I4 -0.00005 0.00012 -0.00028
I5 0.01126 -0.03747 -0.05548
I6 -0.00028 -0.00035 0.00078
I7 -0.00008 -0.00015 -0.00053
I8 -0.00191 0.00041 -0.00116
I9 -0.00037 0.00094 -0.00015
I10 -0.00002 -0.00024 0.00090
I11 0.00009 0.00003 0.00064
I12 -0.00002 0.00025 0.00020
I13 -0.00001 0.00004 -0.00012
I14 0.00020 -0.00005 0.00039
I15 -0.00003 0.00006 -0.00013
I16 0.00190 0.00199 -0.00255
Cl1 -0.00069 -0.00026 0.00292
Cl2 -0.00032 0.00186 -0.00294
Cl3 -0.00105 -0.00002 0.00143
Cl4 0.00853 -0.02505 -0.05018

Au14 moved by 0.01500 0.00000 0.00000; energy -387958.833361
Au1 0.00214 -0.00985 -0.00374
Au2 0.00025 -0.00128 0.00001
Au3 -0.00021 0.00008 -0.00016
Au4 -0.00003 0.00013 0.00028
Au5 0.01295 0.00466 -0.00050
Au6 0.00122 -0.00187 0.00149
Au7 -0.00015 0.00035 0.00034
Au8 0.00027 0.00013 0.00015
Au9 -0.00010 0.00016 0.00080
Au10 -0.00032 0.00101 0.00083
Au11 -0.00050 -0.00005 -0.00058
Au12 0.00017 -0.00002 0.00005
Au13 0.01498 0.00482 0.00173
Au14 -0.04999 0.02185 -0.03268
Au15 -0.00009 0.00005 -0.00016
Au16 -0.00024 -0.00010 0.00013
Au17 0.00024 -0.00314 -0.00232
Au18 -0.00033 0.00133 0.00002
Au19 -0.00017 -0.00041 0.00000
Au20 0.00051 0.00057 -0.00091
I1 -0.00049 0.00018 -0.00010
I2 0.00051 -0.00023 0.00071
I3 0.00008 0.00014 0.00011
I4 0.00043 -0.00093 -0.00086
I5 0.00307 -0.00180 -0.00493
I6 -0.00044 0.00008 0.00018
I7 -0.00017 -0.00023 -0.00054
I8 0.00201 -0.00106 -0.00364
I9 0.00001 -0.00019 0.00009
I10 -0.00009 -0.00003 0.00038
I11 0.00025 0.00015 0.00012
I12 0.00007 0.00012 -0.00032
I13 0.00093 0.00241 0.00306
I14 0.00033 0.00004 0.00028
I15 0.00007 0.00003 -0.00026
I16 0.00636 -0.01169 0.02145
Cl1 -0.00067 -0.00024 0.00268
Cl2 -0.00050 0.00132 -0.00303
Cl3 0.00645 -0.00831 0.01976
Cl4 0.00119 0.00180 0.00009

Au14 moved by -0.01500 0.00000 0.00000; energy -387958.833359
Au1 -0.00127 0.00963 0.00191
Au2 -0.00039 0.00103 -0.00038
Au3 -0.00017 -0.00005 0.00007
Au4 0.00001 0.00016 -0.00012
Au5 -0.01396 -0.00500 -0.00007
Au6 -0.00013 0.00105 0.00104
Au7 -0.00024 0.00026 0.00022
Au8 0.00028 0.00010 0.00012
Au9 -0.00026 0.00020 0.00074
Au10 0.00004 -0.00132 0.00072
Au11 -0.00049 -0.00004 -0.00064
Au12 0.00026 0.00001 -0.00010
Au13 -0.01396 -0.00460 0.00074
Au14 0.05004 -0.02175 0.03040
Au15 0.00009 0.00012 -0.00039
Au16 -0.00022 -0.00004 0.00005
Au17 -0.00007 0.00328 0.00156
Au18 0.00003 -0.00135 0.00002
Au19 -0.00013 -0.00039 0.00004
Au20 0.00055 0.00054 -0.00098
I1 0.00023 0.00008 0.00033
I2 -0.00014 -0.00013 -0.00022
I3 0.00002 0.00022 0.00019
I4 -0.00013 0.00109 0.00069
I5 -0.00310 0.00140 0.00387
I6 -0.00022 -0.00009 0.00041
I7 -0.00032 -0.00015 -0.00059
I8 -0.00276 0.00111 0.00334
I9 -0.00052 0.00069 0.00090
I10 -0.00004 -0.00006 0.00036
I11 -0.00002 -0.00011 0.00101
I12 0.00007 -0.00006 -0.00005
I13 -0.00050 -0.00264 -0.00306
I14 0.00034 -0.00013 0.00018
I15 0.00010 0.00002 -0.00029
I16 -0.00607 0.01125 -0.02139
Cl1 -0.00071 -0.00022 0.00265
Cl2 0.00012 0.00082 -0.00229
Cl3 -0.00632 0.00817 -0.01580
Cl4 -0.00006 -0.00311 -0.00522

Au14 moved by -0.00007 0.01500 0.00001; energy -387958.832979
Au1 -0.00960 0.02878 0.00757
Au2 -0.00141 -0.00021 -0.00027
Au3 -0.00027 -0.00001 -0.00040
Au4 -0.00001 0.00016 -0.00010
Au5 0.00455 0.00174 -0.00032
Au6 -0.00096 -0.00022 0.00101
Au7 -0.00024 0.00033 0.00009
Au8 0.00028 0.00012 0.00011
Au9 -0.00018 0.00047 0.00109
Au10 0.00102 0.00005 0.00059
Au11 -0.00048 -0.00008 -0.00062
Au12 0.00020 0.00001 -0.00031
Au13 0.00492 0.00126 0.00121
Au14 0.02231 -0.10119 0.08420
Au15 -0.00003 0.00010 -0.00045
Au16 -0.00023 -0.00005 0.00005
Au17 -0.00241 0.00785 0.00517
Au18 0.00119 0.00057 -0.00036
Au19 -0.00016 -0.00042 -0.00002
Au20 0.00061 0.00050 -0.00103
I1 0.00011 -0.00022 0.00023
I2 0.00039 -0.00018 0.00084
I3 0.00005 0.00029 0.00030
I4 -0.00090 0.00213 0.00270
I5 0.00055 -0.00124 -0.00054
I6 -0.00031 -0.00010 0.00021
I7 -0.00032 -0.00028 -0.00037
I8 0.00003 -0.00074 -0.00022
I9 -0.00086 0.00127 0.00190
I10 -0.00008 -0.00001 0.00036
I11 0.00016 0.00003 0.00074
I12 0.00019 0.00002 0.00000
I13 0.00108 0.00049 0.00221
I14 0.00034 0.00000 0.00026
I15 0.00009 -0.00001 -0.00031
I16 -0.01207 0.03142 -0.05606
Cl1 -0.00070 -0.00020 0.00263
Cl2 0.00004 0.00057 -0.00258
Cl3 -0.00836 0.02650 -0.04894
Cl4 0.00146 0.00049 -0.00057

Au14 moved by 0.00007 -0.01500 -0.00001; energy -387958.832984
Au1 0.00963 -0.02703 -0.00923
Au2 0.00130 -0.00005 -0.00010
Au3 -0.00010 0.00004 0.00031
Au4 -0.00001 0.00013 0.00025
Au5 -0.00443 -0.00155 -0.00028
Au6 0.00201 -0.00057 0.00152
Au7 -0.00014 0.00028 0.00047
Au8 0.00027 0.00012 0.00016
Au9 -0.00018 -0.00012 0.00045
Au10 -0.00129 -0.00032 0.00096
Au11 -0.00051 -0.00001 -0.00059
Au12 0.00023 -0.00002 0.00026
Au13 -0.00512 -0.00154 0.00120
Au14 -0.02174 0.09978 -0.08655
Au15 0.00003 0.00007 -0.00010
Au16 -0.00023 -0.00009 0.00013
Au17 0.00284 -0.00838 -0.00606
Au18 -0.00150 -0.00066 0.00041
Au19 -0.00014 -0.00038 0.00006
Au20 0.00046 0.00061 -0.00085
I1 -0.00036 0.00047 0.00001
I2 -0.00003 -0.00018 -0.00036
I3 0.00006 0.00007 -0.00001
I4 0.00118 -0.00187 -0.00277
I5 -0.00064 0.00086 -0.00041
I6 -0.00035 0.00009 0.00039
I7 -0.00016 -0.00011 -0.00076
I8 -0.00072 0.00077 -0.00016
I9 0.00037 -0.00084 -0.00096
I10 -0.00005 -0.00008 0.00038
I11 0.00006 0.00001 0.00040
I12 -0.00004 0.00004 -0.00037
I13 -0.00065 -0.00065 -0.00219
I14 0.00033 -0.00010 0.00021
I15 0.00007 0.00006 -0.00024
I16 0.01312 -0.03220 0.05821
Cl1 -0.00067 -0.00026 0.00269
Cl2 -0.00043 0.00158 -0.00276
Cl3 0.00787 -0.02612 0.05086
Cl4 -0.00031 -0.00186 -0.00460

Au14 moved by -0.00198 -0.00396 0.01433; energy -387958.832494
Au1 0.00539 -0.01439 -0.00985
Au2 0.00033 -0.00014 -0.00052
Au3 0.00001 0.00008 0.00038
Au4 -0.00005 0.00009 0.00040
Au5 -0.00313 -0.00100 -0.00074
Au6 0.00099 -0.00046 0.00078
Au7 -0.00003 0.00043 0.00071
Au8 0.00026 0.00010 0.00022
Au9 -0.00021 -0.00020 0.00028
Au10 -0.00037 -0.00048 0.00061
Au11 -0.00041 -0.00002 -0.00044
Au12 0.00012 -0.00004 0.00040
Au13 -0.00294 -0.00094 0.00060
Au14 -0.02944 0.10557 -0.14714
Au15 0.00003 0.00012 -0.00002
Au16 -0.00049 -0.00006 0.00041
Au17 0.00267 -0.00737 -0.00297
Au18 -0.00055 -0.00045 -0.00017
Au19 -0.00002 -0.00041 0.00020
Au20 0.00029 0.00059 -0.00066
I1 -0.00037 0.00043 0.00025
I2 0.00030 -0.00002 -0.00009
I3 0.00010 -0.00011 -0.00023
I4 0.00041 -0.00007 -0.00066
I5 -0.00262 0.00099 0.00137
I6 -0.00024 0.00005 -0.00055
I7 -0.00009 -0.00010 -0.00084
I8 -0.00239 0.00088 0.00127
I9 -0.00013 0.00051 0.00016
I10 -0.00010 -0.00006 0.00026
I11 -0.00007 -0.00001 0.00045
I12 -0.00011 0.00003 -0.00036
I13 0.00100 0.00113 0.00059
I14 0.00024 -0.00009 0.00013
I15 0.00004 0.00029 -0.00057
I16 0.02017 -0.05079 0.08711
Cl1 -0.00061 -0.00019 0.00224
Cl2 -0.00037 0.00160 -0.00244
Cl3 0.01151 -0.03524 0.07176
Cl4 0.00089 -0.00024 -0.00236

Au14 moved by 0.00198 0.00396 -0.01433; energy -387958.832532
Au1 -0.00460 0.01406 0.00814
Au2 -0.00043 -0.00012 0.00015
Au3 -0.00038 -0.00005 -0.00048
Au4 0.00003 0.00020 -0.00024
Au5 0.00331 0.00118 0.00010
Au6 0.00004 -0.00033 0.00174
Au7 -0.00035 0.00019 -0.00016
Au8 0.00029 0.00013 0.00006
Au9 -0.00014 0.00056 0.00126
Au10 0.00011 0.00016 0.00094
Au11 -0.00058 -0.00007 -0.00077
Au12 0.00030 0.00003 -0.00045
Au13 0.00263 0.00067 0.00184
Au14 0.02919 -0.10488 0.14393
Au15 -0.00003 0.00005 -0.00053
Au16 0.00002 -0.00008 -0.00023
Au17 -0.00247 0.00755 0.00219
Au18 0.00025 0.00045 0.00021
Au19 -0.00028 -0.00039 -0.00016
Au20 0.00077 0.00052 -0.00123
I1 0.00012 -0.00017 -0.00001
I2 0.00007 -0.00034 0.00058
I3 0.00000 0.00047 0.00053
I4 -0.00011 0.00024 0.00053
I5 0.00261 -0.00140 -0.00235
I6 -0.00042 -0.00006 0.00114
I7 -0.00039 -0.00028 -0.00030
I8 0.00165 -0.00083 -0.00163
I9 -0.00038 -0.00003 0.00081
I10 -0.00003 -0.00003 0.00047
I11 0.00030 0.00005 0.00068
I12 0.00025 0.00003 -0.00001
I13 -0.00059 -0.00134 -0.00054
I14 0.00044 -0.00001 0.00033
I15 0.00012 -0.00024 0.00002
I16 -0.01788 0.04677 -0.08212
Cl1 -0.00076 -0.00027 0.00309
Cl2 0.00000 0.00054 -0.00289
Cl3 -0.01291 0.03821 -0.07184
Cl4 0.00025 -0.00111 -0.00283

Au15 moved by 0.01500 0.00000 0.00000; energy -387958.833050
Au1 0.00039 -0.00016 -0.00067
Au2 -0.00004 -0.00016 0.00001
Au3 -0.00006 -0.00140 0.00024
Au4 0.01489 0.00536 -0.00626
Au5 0.00015 0.00012 -0.00021
Au6 0.00058 -0.00045 0.00143
Au7 0.00001 -0.00101 0.00047
Au8 0.00047 0.00007 -0.00008
Au9 -0.00016 0.00024 0.00086
Au10 -0.00016 -0.00011 0.00088
Au11 -0.00058 0.00116 -0.00047
Au12 0.02212 0.00776 -0.00659
Au13 -0.00017 -0.00013 0.00127
Au14 -0.00004 0.00010 -0.00109
Au15 -0.09144 -0.01835 -0.07992
Au16 0.00109 -0.00389 0.00004
Au17 0.00003 0.00009 -0.00017
Au18 -0.00017 0.00002 0.00010
Au19 -0.00017 0.00092 0.00016
Au20 0.00174 -0.00309 -0.00075
I1 -0.00027 0.00012 0.00012
I2 0.00191 0.00073 -0.00202
I3 0.00118 -0.00112 -0.00220
I4 0.00012 0.00009 -0.00038
I5 -0.00006 -0.00026 -0.00064
I6 0.00048 -0.00090 -0.00149
I7 0.00115 0.00053 -0.00248
I8 -0.00035 -0.00003 -0.00041
I9 -0.00025 0.00016 0.00009
I10 -0.00039 -0.00016 0.00023
I11 0.02566 0.00733 0.05087
I12 0.02340 0.00743 0.04974
I13 0.00024 -0.00012 0.00002
I14 0.00003 -0.00019 0.00012
I15 -0.00072 -0.00026 -0.00032
I16 0.00034 -0.00016 0.00016
Cl1 -0.00121 -0.00043 0.00270
Cl2 -0.00034 0.00105 -0.00285
Cl3 0.00005 -0.00021 0.00209
Cl4 0.00056 -0.00068 -0.00259

Au15 moved by -0.01500 0.00000 0.00000; energy -387958.833051
Au1 0.00042 -0.00013 -0.00107
Au2 -0.00008 -0.00010 -0.00038
Au3 -0.00037 0.00144 -0.00034
Au4 -0.01628 -0.00558 0.00651
Au5 0.00016 0.00009 -0.00039
Au6 0.00047 -0.00034 0.00108
Au7 -0.00034 0.00163 0.00011
Au8 0.00008 0.00017 0.00035
Au9 -0.00019 0.00012 0.00068
Au10 -0.00011 -0.00021 0.00068
Au11 -0.00041 -0.00125 -0.00074
Au12 -0.01989 -0.00709 0.00647
Au13 -0.00021 -0.00016 0.00112
Au14 0.00015 0.00016 -0.00112
Au15 0.09111 0.01837 0.07954
Au16 -0.00154 0.00360 0.00014
Au17 0.00015 0.00009 -0.00063
Au18 -0.00013 -0.00003 -0.00006
Au19 -0.00014 -0.00171 -0.00013
Au20 -0.00068 0.00434 -0.00114
I1 0.00003 0.00014 0.00014
I2 -0.00147 -0.00106 0.00246
I3 -0.00106 0.00148 0.00251
I4 0.00018 0.00008 0.00023
I5 0.00001 -0.00012 -0.00034
I6 -0.00116 0.00090 0.00205
I7 -0.00171 -0.00093 0.00140
I8 -0.00036 0.00006 0.00005
I9 -0.00025 0.00032 0.00088
I10 0.00025 0.00007 0.00050
I11 -0.02592 -0.00761 -0.05167
I12 -0.02288 -0.00707 -0.04835
I13 0.00017 -0.00008 0.00001
I14 0.00065 0.00009 0.00036
I15 0.00088 0.00033 -0.00026
I16 0.00018 -0.00015 -0.00024
Cl1 -0.00017 -0.00004 0.00265
Cl2 -0.00005 0.00108 -0.00248
Cl3 -0.00007 -0.00020 0.00200
Cl4 0.00057 -0.00066 -0.00257

Au15 moved by -0.00007 0.01500 0.00001; energy -387958.833439
Au1 0.00036 -0.00013 -0.00097
Au2 -0.00001 -0.00012 0.00007
Au3 -0.00162 -0.00018 -0.00011
Au4 0.00506 0.00119 -0.00200
Au5 0.00019 0.00003 -0.00022
Au6 0.00059 -0.00041 0.00142
Au7 -0.00152 0.00009 0.00024
Au8 0.00017 0.00027 0.00021
Au9 -0.00019 0.00022 0.00082
Au10 -0.00013 -0.00023 0.00078
Au11 0.00083 0.00035 -0.00042
Au12 0.00735 0.00164 -0.00218
Au13 -0.00015 -0.00019 0.00126
Au14 0.00002 0.00015 -0.00106
Au15 -0.01802 -0.03966 -0.02495
Au16 -0.00383 0.01099 0.00025
Au17 0.00006 0.00006 -0.00051
Au18 -0.00016 -0.00007 0.00001
Au19 0.00110 0.00016 0.00021
Au20 -0.00353 0.01291 -0.00124
I1 -0.00014 0.00007 0.00004
I2 0.00108 0.00011 -0.00037
I3 -0.00286 0.00120 0.00342
I4 0.00024 0.00023 0.00013
I5 -0.00019 -0.00010 -0.00085
I6 -0.00259 0.00087 0.00288
I7 0.00052 0.00007 -0.00104
I8 -0.00052 0.00022 -0.00077
I9 -0.00018 0.00045 0.00079
I10 -0.00005 -0.00041 0.00013
I11 0.00800 0.00295 0.01663
I12 0.00723 0.00293 0.01514
I13 0.00015 -0.00010 0.00004
I14 0.00035 -0.00041 -0.00003
I15 0.00127 0.00276 -0.00402
I16 0.00031 -0.00015 0.00006
Cl1 0.00047 0.00202 -0.00054
Cl2 -0.00019 0.00102 -0.00271
Cl3 0.00002 -0.00018 0.00208
Cl4 0.00053 -0.00066 -0.00261

Au15 moved by 0.00007 -0.01500 -0.00001; energy -387958.833437
Au1 0.00045 -0.00016 -0.00078
Au2 -0.00010 -0.00014 -0.00044
Au3 0.00124 0.00020 0.00001
Au4 -0.00516 -0.00088 0.00210
Au5 0.00012 0.00018 -0.00038
Au6 0.00046 -0.00038 0.00110
Au7 0.00114 0.00053 0.00033
Au8 0.00038 -0.00004 0.00006
Au9 -0.00016 0.00014 0.00072
Au10 -0.00014 -0.00010 0.00078
Au11 -0.00180 -0.00041 -0.00078
Au12 -0.00681 -0.00168 0.00219
Au13 -0.00023 -0.00010 0.00113
Au14 0.00009 0.00011 -0.00114
Au15 0.01795 0.03978 0.02441
Au16 0.00381 -0.01234 -0.00007
Au17 0.00013 0.00012 -0.00030
Au18 -0.00014 0.00006 0.00002
Au19 -0.00143 -0.00099 -0.00018
Au20 0.00415 -0.01058 -0.00067
I1 -0.00010 0.00019 0.00021
I2 -0.00071 -0.00047 0.00087
I3 0.00292 -0.00085 -0.00309
I4 0.00006 -0.00006 -0.00028
I5 0.00013 -0.00028 -0.00014
I6 0.00196 -0.00086 -0.00235
I7 -0.00100 -0.00046 -0.00011
I8 -0.00019 -0.00020 0.00042
I9 -0.00032 0.00004 0.00019
I10 -0.00008 0.00032 0.00060
I11 -0.00781 -0.00271 -0.01543
I12 -0.00702 -0.00303 -0.01555
I13 0.00026 -0.00010 -0.00001
I14 0.00033 0.00031 0.00050
I15 -0.00113 -0.00276 0.00354
I16 0.00020 -0.00015 -0.00014
Cl1 -0.00182 -0.00243 0.00579
Cl2 -0.00020 0.00111 -0.00262
Cl3 -0.00004 -0.00023 0.00201
Cl4 0.00061 -0.00069 -0.00255

Au15 moved by -0.00198 -0.00396 0.01433; energy -387958.833079
Au1 0.00044 -0.00002 -0.00055
Au2 -0.00011 -0.00034 0.00015
Au3 0.00033 0.00013 -0.00043
Au4 0.00290 0.00134 -0.00134
Au5 0.00011 0.00015 -0.00017
Au6 0.00059 -0.00058 0.00158
Au7 0.00031 0.00050 -0.00002
Au8 0.00048 0.00001 -0.00022
Au9 -0.00044 0.00041 0.00115
Au10 -0.00014 -0.00018 0.00093
Au11 -0.00074 -0.00024 -0.00103
Au12 0.00247 0.00098 -0.00224
Au13 -0.00023 -0.00012 0.00131
Au14 0.00019 -0.00004 -0.00089
Au15 -0.05923 -0.01084 -0.10250
Au16 0.00061 -0.00260 -0.00032
Au17 0.00014 0.00025 -0.00010
Au18 -0.00014 -0.00001 0.00016
Au19 -0.00034 -0.00051 -0.00054
Au20 0.00135 -0.00189 -0.00130
I1 -0.00010 0.00017 -0.00070
I2 -0.00076 -0.00035 0.00092
I3 -0.00088 0.00138 0.00089
I4 0.00000 0.00020 -0.00025
I5 0.00000 -0.00039 -0.00041
I6 -0.00109 0.00074 0.00094
I7 -0.00121 -0.00039 -0.00004
I8 -0.00033 -0.00024 -0.00009
I9 -0.00040 0.00039 0.00036
I10 -0.00022 -0.00011 0.00064
I11 0.02925 0.00861 0.05034
I12 0.02875 0.00888 0.05138
I13 0.00025 -0.00019 -0.00003
I14 0.00017 -0.00017 0.00054
I15 -0.00074 -0.00274 0.00217
I16 -0.00003 -0.00024 -0.00034
Cl1 -0.00141 -0.00207 0.00458
Cl2 -0.00030 0.00097 -0.00347
Cl3 -0.00011 -0.00016 0.00161
Cl4 0.00059 -0.00068 -0.00265

Au15 moved by 0.00198 0.00396 -0.01433; energy -387958.833088
Au1 0.00037 -0.00027 -0.00119
Au2 0.00000 0.00007 -0.00051
Au3 -0.00068 -0.00010 0.00033
Au4 -0.00281 -0.00102 0.00138
Au5 0.00019 0.00005 -0.00043
Au6 0.00046 -0.00020 0.00094
Au7 -0.00071 0.00012 0.00059
Au8 0.00007 0.00022 0.00050
Au9 0.00009 -0.00005 0.00039
Au10 -0.00013 -0.00014 0.00063
Au11 -0.00026 0.00013 -0.00018
Au12 -0.00219 -0.00103 0.00235
Au13 -0.00015 -0.00017 0.00107
Au14 -0.00008 0.00030 -0.00132
Au15 0.05934 0.01101 0.10189
Au16 -0.00105 0.00242 0.00047
Au17 0.00005 -0.00008 -0.00070
Au18 -0.00017 0.00000 -0.00013
Au19 0.00004 -0.00028 0.00058
Au20 -0.00031 0.00306 -0.00056
I1 -0.00015 0.00009 0.00096
I2 0.00112 -0.00001 -0.00043
I3 0.00097 -0.00101 -0.00061
I4 0.00030 -0.00003 0.00010
I5 -0.00006 0.00001 -0.00058
I6 0.00043 -0.00075 -0.00035
I7 0.00073 0.00001 -0.00110
I8 -0.00038 0.00027 -0.00027
I9 -0.00010 0.00010 0.00061
I10 0.00008 0.00002 0.00009
I11 -0.03106 -0.00933 -0.05131
I12 -0.02664 -0.00805 -0.04960
I13 0.00017 -0.00001 0.00006
I14 0.00050 0.00007 -0.00007
I15 0.00089 0.00273 -0.00271
I16 0.00054 -0.00006 0.00027
Cl1 0.00004 0.00165 0.00074
Cl2 -0.00009 0.00116 -0.00185
Cl3 0.00009 -0.00024 0.00247
Cl4 0.00055 -0.00067 -0.00252

Au16 moved by 0.01500 0.00000 0.00000; energy -387958.833049
Au1 0.00036 -0.00020 -0.00098
Au2 -0.00007 -0.00013 -0.00018
Au3 0.00000 -0.00005 0.00017
Au4 0.00016 -0.00121 -0.00007
Au5 0.00014 0.00007 -0.00038
Au6 0.00050 -0.00037 0.00115
Au7 0.01562 0.00623 0.00706
Au8 0.00048 -0.00132 -0.00006
Au9 -0.00016 0.00013 0.00068
Au10 -0.00015 -0.00016 0.00050
Au11 0.00080 -0.00425 -0.00073
Au12 0.00019 0.00130 -0.00016
Au13 -0.00019 -0.00020 0.00106
Au14 0.00004 0.00013 -0.00137
Au15 0.00131 -0.00365 -0.00027
Au16 -0.09126 -0.01634 0.08056
Au17 0.00007 0.00014 -0.00054
Au18 -0.00022 -0.00002 -0.00006
Au19 0.01709 0.00562 0.00671
Au20 0.00046 0.00176 -0.00109
I1 -0.00012 0.00012 0.00011
I2 -0.00013 -0.00030 0.00036
I3 -0.00026 0.00008 0.00025
I4 0.00022 0.00011 -0.00030
I5 0.00001 -0.00017 -0.00058
I6 0.02723 0.00707 -0.05248
I7 0.00119 0.00052 0.00131
I8 -0.00035 0.00003 -0.00020
I9 -0.00028 0.00025 0.00075
I10 0.00105 -0.00131 0.00273
I11 0.00102 -0.00101 0.00250
I12 -0.00069 -0.00033 -0.00025
I13 0.00000 -0.00012 0.00013
I14 0.00193 0.00068 0.00229
I15 0.02483 0.00716 -0.04907
I16 0.00023 -0.00015 0.00022
Cl1 -0.00126 -0.00038 0.00267
Cl2 -0.00034 0.00107 -0.00244
Cl3 0.00000 -0.00020 0.00227
Cl4 0.00057 -0.00063 -0.00229

Au16 moved by -0.01500 0.00000 0.00000; energy -387958.833055
Au1 0.00045 -0.00009 -0.00077
Au2 -0.00005 -0.00014 -0.00019
Au3 -0.00037 0.00008 -0.00026
Au4 -0.00024 0.00150 0.00024
Au5 0.00016 0.00013 -0.00023
Au6 0.00056 -0.00041 0.00136
Au7 -0.01468 -0.00511 -0.00639
Au8 0.00013 0.00155 0.00031
Au9 -0.00020 0.00024 0.00087
Au10 -0.00012 -0.00016 0.00106
Au11 -0.00179 0.00401 -0.00049
Au12 0.00024 -0.00131 0.00011
Au13 -0.00018 -0.00009 0.00134
Au14 0.00007 0.00013 -0.00084
Au15 -0.00132 0.00397 -0.00027
Au16 0.09094 0.01627 -0.08023
Au17 0.00012 0.00004 -0.00026
Au18 -0.00009 0.00001 0.00009
Au19 -0.01898 -0.00700 -0.00676
Au20 0.00060 -0.00065 -0.00079
I1 -0.00013 0.00014 0.00012
I2 0.00050 -0.00006 0.00015
I3 0.00037 0.00028 0.00004
I4 0.00010 0.00005 0.00014
I5 -0.00007 -0.00022 -0.00041
I6 -0.02733 -0.00675 0.05103
I7 -0.00160 -0.00089 -0.00240
I8 -0.00036 0.00001 -0.00015
I9 -0.00023 0.00025 0.00023
I10 -0.00121 0.00122 -0.00199
I11 -0.00078 0.00105 -0.00138
I12 0.00083 0.00036 -0.00014
I13 0.00042 -0.00009 -0.00008
I14 -0.00133 -0.00079 -0.00187
I15 -0.02511 -0.00744 0.05037
I16 0.00030 -0.00016 -0.00030
Cl1 -0.00010 -0.00006 0.00268
Cl2 -0.00005 0.00107 -0.00290
Cl3 -0.00003 -0.00021 0.00183
Cl4 0.00057 -0.00071 -0.00288

Au16 moved by -0.00007 0.01500 0.00001; energy -387958.833429
Au1 0.00039 -0.00019 -0.00102
Au2 -0.00004 -0.00012 -0.00022
Au3 -0.00031 0.00017 -0.00012
Au4 -0.00142 -0.00006 0.00016
Au5 0.00018 0.00010 -0.00030
Au6 0.00053 -0.00039 0.00124
Au7 0.00480 0.00140 0.00247
Au8 -0.00115 -0.00009 0.00022
Au9 -0.00017 0.00018 0.00077
Au10 -0.00015 -0.00015 0.00078
Au11 -0.00453 0.01240 -0.00055
Au12 0.00142 0.00046 -0.00015
Au13 -0.00019 -0.00021 0.00101
Au14 0.00002 0.00015 -0.00108
Au15 -0.00399 0.01235 -0.00020
Au16 -0.01602 -0.04082 0.02326
Au17 0.00010 0.00002 -0.00036
Au18 -0.00017 -0.00002 -0.00004
Au19 0.00575 0.00097 0.00232
Au20 0.00184 0.00094 -0.00109
I1 -0.00017 0.00008 0.00011
I2 0.00022 -0.00055 0.00047
I3 0.00007 -0.00016 0.00038
I4 0.00020 0.00007 -0.00012
I5 0.00002 -0.00022 -0.00050
I6 0.00728 0.00278 -0.01459
I7 0.00054 0.00007 -0.00014
I8 -0.00039 -0.00003 -0.00014
I9 -0.00018 0.00033 0.00028
I10 -0.00293 0.00100 -0.00292
I11 -0.00230 0.00097 -0.00225
I12 0.00115 0.00260 0.00346
I13 0.00018 -0.00022 0.00006
I14 0.00117 0.00020 0.00070
I15 0.00713 0.00331 -0.01522
I16 0.00035 -0.00005 -0.00023
Cl1 0.00051 0.00220 0.00611
Cl2 -0.00019 0.00099 -0.00267
Cl3 -0.00006 -0.00005 0.00231
Cl4 0.00050 -0.00043 -0.00220

Au16 moved by 0.00007 -0.01500 -0.00001; energy -387958.833430
Au1 0.00041 -0.00010 -0.00072
Au2 -0.00008 -0.00014 -0.00015
Au3 -0.00007 -0.00013 0.00003
Au4 0.00140 0.00034 0.00000
Au5 0.00012 0.00010 -0.00031
Au6 0.00053 -0.00040 0.00128
Au7 -0.00509 -0.00080 -0.00196
Au8 0.00170 0.00033 0.00004
Au9 -0.00019 0.00018 0.00077
Au10 -0.00012 -0.00017 0.00078
Au11 0.00401 -0.01381 -0.00066
Au12 -0.00096 -0.00044 0.00010
Au13 -0.00019 -0.00008 0.00138
Au14 0.00008 0.00010 -0.00112
Au15 0.00353 -0.01098 -0.00033
Au16 0.01558 0.04086 -0.02313
Au17 0.00009 0.00015 -0.00045
Au18 -0.00014 0.00001 0.00006
Au19 -0.00614 -0.00175 -0.00223
Au20 -0.00081 0.00014 -0.00079
I1 -0.00008 0.00017 0.00013
I2 0.00015 0.00020 0.00003
I3 0.00003 0.00052 -0.00008
I4 0.00011 0.00009 -0.00004
I5 -0.00007 -0.00016 -0.00049
I6 -0.00793 -0.00297 0.01526
I7 -0.00103 -0.00046 -0.00100
I8 -0.00032 0.00006 -0.00021
I9 -0.00034 0.00016 0.00070
I10 0.00283 -0.00107 0.00369
I11 0.00248 -0.00093 0.00335
I12 -0.00098 -0.00251 -0.00377
I13 0.00023 0.00002 -0.00001
I14 -0.00049 -0.00030 -0.00022
I15 -0.00702 -0.00313 0.01461
I16 0.00017 -0.00026 0.00015
Cl1 -0.00190 -0.00270 -0.00086
Cl2 -0.00019 0.00114 -0.00266
Cl3 0.00003 -0.00035 0.00178
Cl4 0.00064 -0.00092 -0.00296

Au16 moved by -0.00198 -0.00396 0.01433; energy -387958.832612
Au1 0.00029 0.00002 -0.00057
Au2 -0.00004 -0.00015 -0.00009
Au3 -0.00040 0.00006 -0.00041
Au4 0.00012 0.00043 -0.00025
Au5 0.00027 0.00034 -0.00004
Au6 0.00061 -0.00066 0.00160
Au7 -0.00954 -0.00295 -0.00399
Au8 0.00040 0.00048 -0.00026
Au9 -0.00020 0.00039 0.00107
Au10 -0.00012 -0.00022 0.00116
Au11 0.00052 -0.00319 -0.00111
Au12 -0.00022 -0.00046 -0.00043
Au13 -0.00030 0.00007 0.00155
Au14 0.00010 0.00008 -0.00075
Au15 0.00075 -0.00229 -0.00064
Au16 0.09290 0.03553 -0.13423
Au17 0.00012 0.00012 -0.00019
Au18 0.00005 -0.00022 0.00033
Au19 -0.01083 -0.00389 -0.00471
Au20 0.00012 0.00014 -0.00128
I1 -0.00016 0.00020 0.00009
I2 0.00040 0.00015 0.00039
I3 0.00028 0.00049 0.00030
I4 0.00047 0.00021 -0.00023
I5 0.00028 -0.00014 -0.00060
I6 -0.04043 -0.01083 0.06957
I7 -0.00004 -0.00030 -0.00074
I8 -0.00041 0.00001 -0.00027
I9 -0.00018 0.00006 0.00044
I10 0.00207 -0.00140 0.00222
I11 0.00193 -0.00105 0.00219
I12 0.00044 0.00133 0.00032
I13 0.00007 -0.00011 -0.00096
I14 0.00053 -0.00024 0.00008
I15 -0.04045 -0.01220 0.07265
I16 0.00033 -0.00036 -0.00012
Cl1 -0.00045 0.00055 0.00292
Cl2 -0.00002 0.00117 -0.00358
Cl3 0.00005 -0.00032 0.00166
Cl4 0.00066 -0.00083 -0.00311

Au16 moved by 0.00198 0.00396 -0.01433; energy -387958.832608
Au1 0.00051 -0.00031 -0.00118
Au2 -0.00008 -0.00011 -0.00028
Au3 0.00002 -0.00003 0.00032
Au4 -0.00013 -0.00014 0.00042
Au5 0.00003 -0.00014 -0.00057
Au6 0.00045 -0.00012 0.00091
Au7 0.00918 0.00355 0.00455
Au8 0.00013 -0.00024 0.00052
Au9 -0.00016 -0.00003 0.00047
Au10 -0.00015 -0.00010 0.00039
Au11 -0.00149 0.00301 -0.00014
Au12 0.00065 0.00043 0.00037
Au13 -0.00007 -0.00036 0.00084
Au14 0.00001 0.00017 -0.00145
Au15 -0.00078 0.00254 0.00012
Au16 -0.09353 -0.03560 0.13439
Au17 0.00007 0.00005 -0.00061
Au18 -0.00036 0.00021 -0.00030
Au19 0.01051 0.00311 0.00473
Au20 0.00093 0.00099 -0.00060
I1 -0.00009 0.00006 0.00014
I2 -0.00003 -0.00050 0.00010
I3 -0.00018 -0.00013 0.00000
I4 -0.00016 -0.00005 0.00008
I5 -0.00033 -0.00025 -0.00039
I6 0.04316 0.01154 -0.07328
I7 -0.00044 -0.00008 -0.00039
I8 -0.00030 0.00002 -0.00008
I9 -0.00033 0.00044 0.00054
I10 -0.00216 0.00130 -0.00149
I11 -0.00174 0.00111 -0.00105
I12 -0.00029 -0.00126 -0.00071
I13 0.00034 -0.00009 0.00101
I14 0.00014 0.00014 0.00038
I15 0.03736 0.01145 -0.06889
I16 0.00020 0.00005 0.00004
Cl1 -0.00091 -0.00100 0.00244
Cl2 -0.00036 0.00097 -0.00174
Cl3 -0.00007 -0.00008 0.00244
Cl4 0.00048 -0.00052 -0.00206

Au17 moved by 0.01500 0.00000 0.00000; energy -387958.833400
Au1 0.00028 0.00129 -0.00075
Au2 0.00011 0.00002 -0.00026
Au3 -0.00022 -0.00005 -0.00048
Au4 0.00000 0.00018 0.00014
Au5 0.00067 -0.00128 -0.00039
Au6 0.01703 0.00492 0.00164
Au7 -0.00019 0.00033 0.00024
Au8 0.00029 0.00012 0.00018
Au9 0.00023 -0.00134 0.00064
Au10 0.00062 -0.00458 0.00310
Au11 -0.00054 -0.00006 -0.00058
Au12 0.00017 -0.00002 -0.00013
Au13 -0.00036 0.00135 0.00140
Au14 0.00021 -0.00247 0.00090
Au15 -0.00005 0.00005 -0.00024
Au16 -0.00026 -0.00006 0.00012
Au17 -0.04482 0.01333 0.02394
Au18 0.01402 0.00437 0.00018
Au19 -0.00016 -0.00039 -0.00003
Au20 0.00052 0.00055 -0.00101
I1 -0.00053 0.00010 0.00034
I2 0.00043 0.00001 0.00087
I3 0.00022 0.00034 0.00062
I4 0.00108 0.00285 -0.00311
I5 0.00088 0.00317 -0.00392
I6 -0.00033 0.00001 0.00024
I7 -0.00026 -0.00016 -0.00059
I8 -0.00078 -0.00001 0.00003
I9 0.00240 -0.00812 -0.01491
I10 0.00006 -0.00012 0.00019
I11 0.00027 -0.00005 0.00039
I12 -0.00001 0.00002 -0.00014
I13 0.00286 -0.00150 0.00374
I14 0.00032 -0.00003 0.00026
I15 0.00006 0.00001 -0.00031
I16 0.00302 -0.00968 -0.01594
Cl1 -0.00073 -0.00024 0.00269
Cl2 0.00225 -0.00031 0.00084
Cl3 0.00033 -0.00092 0.00236
Cl4 0.00095 -0.00165 -0.00223

Au17 moved by -0.01500 0.00000 0.00000; energy -387958.833398
Au1 0.00053 -0.00159 -0.00100
Au2 -0.00022 -0.00029 -0.00011
Au3 -0.00015 0.00009 0.00039
Au4 -0.00002 0.00011 0.00001
Au5 -0.00039 0.00151 -0.00020
Au6 -0.01446 -0.00517 0.00092
Au7 -0.00019 0.00029 0.00032
Au8 0.00026 0.00011 0.00010
Au9 -0.00055 0.00167 0.00088
Au10 -0.00090 0.00419 -0.00159
Au11 -0.00046 -0.00003 -0.00063
Au12 0.00026 0.00001 0.00008
Au13 -0.00002 -0.00163 0.00099
Au14 -0.00009 0.00277 -0.00306
Au15 0.00006 0.00012 -0.00030
Au16 -0.00021 -0.00007 0.00007
Au17 0.04490 -0.01312 -0.02475
Au18 -0.01578 -0.00490 -0.00017
Au19 -0.00014 -0.00042 0.00007
Au20 0.00055 0.00056 -0.00087
I1 0.00029 0.00016 -0.00010
I2 -0.00007 -0.00037 -0.00038
I3 -0.00011 0.00002 -0.00032
I4 -0.00076 -0.00272 0.00299
I5 -0.00095 -0.00353 0.00290
I6 -0.00033 -0.00001 0.00033
I7 -0.00022 -0.00023 -0.00053
I8 0.00006 0.00003 -0.00038
I9 -0.00307 0.00855 0.01593
I10 -0.00019 0.00003 0.00054
I11 -0.00005 0.00010 0.00074
I12 0.00016 0.00003 -0.00025
I13 -0.00248 0.00132 -0.00377
I14 0.00035 -0.00007 0.00020
I15 0.00010 0.00003 -0.00024
I16 -0.00229 0.00942 0.01582
Cl1 -0.00064 -0.00021 0.00265
Cl2 -0.00259 0.00243 -0.00608
Cl3 -0.00035 0.00051 0.00174
Cl4 0.00019 0.00031 -0.00295

Au17 moved by -0.00007 0.01500 0.00001; energy -387958.833065
Au1 0.00185 0.00058 -0.00074
Au2 0.00014 0.00006 -0.00039
Au3 -0.00014 0.00005 0.00025
Au4 -0.00003 0.00013 0.00026
Au5 -0.00121 0.00007 -0.00014
Au6 0.00536 0.00104 0.00156
Au7 -0.00018 0.00027 0.00028
Au8 0.00024 0.00011 0.00029
Au9 -0.00139 0.00009 0.00094
Au10 -0.00495 0.01274 -0.00610
Au11 -0.00047 -0.00004 -0.00042
Au12 0.00020 -0.00002 0.00012
Au13 0.00134 0.00035 0.00119
Au14 -0.00330 0.00862 -0.00720
Au15 0.00000 0.00005 -0.00011
Au16 -0.00018 -0.00013 0.00012
Au17 0.01351 -0.08929 -0.08435
Au18 0.00432 0.00146 0.00017
Au19 -0.00014 -0.00044 0.00002
Au20 0.00049 0.00053 -0.00077
I1 -0.00008 -0.00023 -0.00002
I2 0.00023 -0.00019 0.00002
I3 0.00006 0.00017 -0.00005
I4 0.00133 0.00109 -0.00221
I5 0.00149 0.00117 -0.00301
I6 -0.00035 -0.00003 0.00051
I7 -0.00023 -0.00016 -0.00061
I8 -0.00028 -0.00033 -0.00031
I9 -0.00824 0.02885 0.05093
I10 -0.00002 -0.00008 0.00011
I11 0.00014 -0.00002 0.00027
I12 0.00012 -0.00020 -0.00038
I13 0.00029 -0.00086 -0.00024
I14 0.00034 -0.00003 0.00024
I15 0.00005 0.00001 -0.00010
I16 -0.00869 0.03277 0.05394
Cl1 -0.00066 -0.00037 0.00235
Cl2 -0.00018 0.00054 -0.00283
Cl3 -0.00057 0.00078 0.00059
Cl4 -0.00019 0.00089 -0.00420

Au17 moved by 0.00007 -0.01500 -0.00001; energy -387958.833061
Au1 -0.00106 -0.00094 -0.00103
Au2 -0.00026 -0.00033 0.00002
Au3 -0.00023 -0.00002 -0.00034
Au4 0.00001 0.00015 -0.00011
Au5 0.00152 0.00014 -0.00045
Au6 -0.00416 -0.00183 0.00097
Au7 -0.00020 0.00034 0.00028
Au8 0.00031 0.00012 -0.00001
Au9 0.00103 0.00026 0.00058
Au10 0.00515 -0.01429 0.00780
Au11 -0.00053 -0.00005 -0.00079
Au12 0.00023 0.00001 -0.00017
Au13 -0.00170 -0.00058 0.00123
Au14 0.00313 -0.00763 0.00485
Au15 0.00000 0.00011 -0.00044
Au16 -0.00029 0.00000 0.00007
Au17 -0.01347 0.08977 0.08332
Au18 -0.00478 -0.00147 -0.00014
Au19 -0.00016 -0.00036 0.00001
Au20 0.00058 0.00058 -0.00111
I1 -0.00017 0.00049 0.00027
I2 0.00014 -0.00017 0.00047
I3 0.00004 0.00020 0.00035
I4 -0.00102 -0.00090 0.00207
I5 -0.00154 -0.00159 0.00200
I6 -0.00031 0.00004 0.00007
I7 -0.00026 -0.00023 -0.00053
I8 -0.00043 0.00035 -0.00006
I9 0.00811 -0.02899 -0.05204
I10 -0.00012 -0.00001 0.00063
I11 0.00008 0.00007 0.00086
I12 0.00003 0.00026 -0.00002
I13 0.00015 0.00064 0.00030
I14 0.00033 -0.00007 0.00023
I15 0.00012 0.00003 -0.00045
I16 0.00879 -0.03221 -0.05170
Cl1 -0.00072 -0.00009 0.00299
Cl2 -0.00023 0.00161 -0.00252
Cl3 0.00053 -0.00110 0.00348
Cl4 0.00136 -0.00232 -0.00094

Au17 moved by -0.00198 -0.00396 0.01433; energy -387958.833152
Au1 0.00005 -0.00014 -0.00129
Au2 -0.00006 -0.00001 -0.00043
Au3 -0.00008 0.00013 0.00029
Au4 -0.00007 0.00012 0.00025
Au5 0.00026 0.00042 -0.00080
Au6 -0.00276 -0.00152 0.00079
Au7 -0.00015 0.00038 0.00043
Au8 0.00022 0.00011 0.00031
Au9 -0.00009 0.00046 0.00036
Au10 -0.00111 0.00345 -0.00003
Au11 -0.00032 -0.00003 -0.00034
Au12 0.00007 -0.00023 0.00027
Au13 -0.00047 -0.00014 0.00084
Au14 -0.00096 0.00365 -0.00109
Au15 0.00023 0.00000 -0.00002
Au16 -0.00038 -0.00001 0.00029
Au17 0.02579 -0.05800 -0.09340
Au18 -0.00317 -0.00106 -0.00036
Au19 -0.00008 -0.00034 0.00016
Au20 0.00037 0.00044 -0.00066
I1 0.00011 0.00006 0.00030
I2 0.00039 -0.00020 0.00009
I3 0.00017 0.00014 0.00005
I4 -0.00136 -0.00209 0.00204
I5 -0.00188 -0.00267 0.00180
I6 -0.00026 -0.00014 -0.00018
I7 -0.00019 -0.00018 -0.00065
I8 -0.00010 -0.00008 -0.00002
I9 -0.00866 0.02821 0.04534
I10 -0.00023 -0.00010 0.00036
I11 -0.00011 -0.00002 0.00050
I12 0.00008 0.00022 -0.00117
I13 0.00186 -0.00037 0.00092
I14 0.00035 -0.00003 0.00011
I15 0.00014 -0.00021 -0.00062
I16 -0.00885 0.03198 0.04540
Cl1 -0.00060 -0.00026 0.00196
Cl2 0.00100 0.00086 -0.00201
Cl3 0.00013 -0.00107 0.00244
Cl4 0.00073 -0.00172 -0.00222

Au17 moved by 0.00198 0.00396 -0.01433; energy -387958.833163
Au1 0.00075 -0.00014 -0.00047
Au2 -0.00005 -0.00026 0.00007
Au3 -0.00029 -0.00010 -0.00039
Au4 0.00005 0.00017 -0.00010
Au5 0.00007 -0.00021 0.00020
Au6 0.00385 0.00073 0.00176
Au7 -0.00023 0.00024 0.00013
Au8 0.00033 0.00012 -0.00003
Au9 -0.00029 -0.00010 0.00117
Au10 0.00078 -0.00364 0.00146
Au11 -0.00068 -0.00006 -0.00087
Au12 0.00035 0.00022 -0.00032
Au13 0.00010 -0.00016 0.00157
Au14 0.00110 -0.00349 -0.00103
Au15 -0.00022 0.00017 -0.00053
Au16 -0.00009 -0.00013 -0.00010
Au17 -0.02563 0.05815 0.09281
Au18 0.00282 0.00104 0.00035
Au19 -0.00023 -0.00047 -0.00013
Au20 0.00070 0.00067 -0.00122
I1 -0.00036 0.00020 -0.00006
I2 -0.00002 -0.00016 0.00040
I3 -0.00006 0.00023 0.00025
I4 0.00164 0.00222 -0.00219
I5 0.00185 0.00232 -0.00279
I6 -0.00041 0.00015 0.00075
I7 -0.00029 -0.00021 -0.00049
I8 -0.00061 0.00011 -0.00034
I9 0.00860 -0.02966 -0.04609
I10 0.00010 0.00001 0.00038
I11 0.00033 0.00007 0.00063
I12 0.00007 -0.00017 0.00078
I13 -0.00145 0.00017 -0.00087
I14 0.00033 -0.00007 0.00036
I15 0.00003 0.00025 0.00007
I16 0.00896 -0.03035 -0.04391
Cl1 -0.00077 -0.00019 0.00337
Cl2 -0.00138 0.00128 -0.00333
Cl3 -0.00016 0.00068 0.00166
Cl4 0.00041 0.00038 -0.00295

Au18 moved by 0.01500 0.00000 0.00000; energy -387958.833390
Au1 0.00061 -0.00331 -0.00290
Au2 -0.00023 0.00136 -0.00028
Au3 -0.00020 -0.00001 -0.00003
Au4 0.00001 0.00012 0.00009
Au5 0.00128 -0.00516 -0.00266
Au6 0.00077 -0.00177 0.00140
Au7 -0.00016 0.00036 0.00021
Au8 0.00025 0.00008 0.00032
Au9 0.01385 0.00503 0.00063
Au10 0.00058 -0.00150 0.00088
Au11 -0.00045 0.00001 -0.00064
Au12 0.00020 0.00002 0.00000
Au13 -0.00006 0.00000 0.00126
Au14 -0.00013 0.00147 -0.00117
Au15 -0.00002 0.00007 -0.00027
Au16 -0.00030 -0.00009 0.00030
Au17 0.01572 0.00497 -0.00019
Au18 -0.04583 0.01507 -0.02583
Au19 -0.00027 -0.00045 0.00014
Au20 0.00053 0.00055 -0.00090
I1 0.00064 0.00301 0.00334
I2 0.00015 -0.00015 0.00021
I3 0.00002 0.00017 0.00019
I4 0.00391 -0.01036 0.01736
I5 -0.00045 -0.00022 -0.00060
I6 -0.00009 -0.00004 0.00048
I7 -0.00034 -0.00023 -0.00055
I8 -0.00004 -0.00086 -0.00067
I9 0.00274 -0.00139 -0.00350
I10 0.00007 -0.00013 0.00051
I11 0.00010 0.00001 0.00065
I12 0.00004 0.00008 -0.00018
I13 0.00315 -0.00799 0.01517
I14 0.00050 0.00011 -0.00024
I15 0.00028 0.00017 -0.00075
I16 0.00121 0.00258 0.00288
Cl1 -0.00074 -0.00022 0.00258
Cl2 0.00211 0.00009 -0.00608
Cl3 0.00032 -0.00085 0.00175
Cl4 0.00027 -0.00061 -0.00292

Au18 moved by -0.01500 0.00000 0.00000; energy -387958.833395
Au1 0.00017 0.00297 0.00119
Au2 0.00012 -0.00163 -0.00008
Au3 -0.00018 0.00004 -0.00006
Au4 -0.00003 0.00017 0.00007
Au5 -0.00095 0.00545 0.00201
Au6 0.00026 0.00100 0.00110
Au7 -0.00022 0.00026 0.00035
Au8 0.00031 0.00015 -0.00005
Au9 -0.01561 -0.00524 0.00094
Au10 -0.00082 0.00115 0.00069
Au11 -0.00055 -0.00010 -0.00057
Au12 0.00023 -0.00002 -0.00005
Au13 -0.00032 -0.00029 0.00112
Au14 0.00023 -0.00121 -0.00103
Au15 0.00002 0.00010 -0.00028
Au16 -0.00017 -0.00005 -0.00011
Au17 -0.01407 -0.00428 -0.00059
Au18 0.04546 -0.01502 0.02573
Au19 -0.00003 -0.00035 -0.00010
Au20 0.00054 0.00056 -0.00099
I1 -0.00087 -0.00277 -0.00313
I2 0.00023 -0.00021 0.00028
I3 0.00008 0.00020 0.00011
I4 -0.00380 0.01044 -0.01748
I5 0.00039 -0.00017 -0.00038
I6 -0.00057 0.00003 0.00009
I7 -0.00015 -0.00015 -0.00061
I8 -0.00067 0.00088 0.00031
I9 -0.00321 0.00185 0.00440
I10 -0.00019 0.00005 0.00023
I11 0.00012 0.00003 0.00048
I12 0.00010 -0.00003 -0.00019
I13 -0.00255 0.00784 -0.01508
I14 0.00018 -0.00020 0.00071
I15 -0.00013 -0.00013 0.00021
I16 -0.00069 -0.00285 -0.00293
Cl1 -0.00063 -0.00024 0.00276
Cl2 -0.00254 0.00205 0.00083
Cl3 -0.00034 0.00046 0.00235
Cl4 0.00087 -0.00072 -0.00226

Au18 moved by -0.00007 0.01500 0.00001; energy -387958.833066
Au1 -0.00260 0.00814 0.00509
Au2 0.00147 0.00019 -0.00041
Au3 -0.00016 -0.00001 -0.00005
Au4 0.00003 0.00009 0.00001
Au5 -0.00611 0.01721 0.00682
Au6 -0.00069 -0.00048 0.00106
Au7 -0.00023 0.00030 0.00000
Au8 0.00027 0.00012 -0.00008
Au9 0.00480 0.00188 0.00061
Au10 -0.00169 -0.00010 0.00063
Au11 -0.00056 -0.00005 -0.00085
Au12 0.00022 0.00000 -0.00004
Au13 -0.00011 0.00012 0.00143
Au14 0.00140 0.00077 -0.00122
Au15 0.00002 0.00002 -0.00029
Au16 -0.00025 -0.00008 -0.00014
Au17 0.00472 0.00155 -0.00045
Au18 0.01520 -0.08938 0.08167
Au19 -0.00015 -0.00040 -0.00015
Au20 0.00059 0.00054 -0.00103
I1 0.00126 0.00144 0.00275
I2 0.00015 -0.00015 0.00021
I3 0.00004 0.00016 -0.00002
I4 -0.00994 0.02981 -0.05054
I5 0.00003 -0.00053 -0.00031
I6 -0.00028 -0.00001 0.00070
I7 -0.00019 -0.00040 -0.00042
I8 -0.00113 0.00153 0.00170
I9 -0.00022 -0.00051 0.00073
I10 -0.00007 -0.00009 0.00067
I11 0.00011 0.00003 0.00036
I12 0.00006 0.00006 -0.00018
I13 -0.00747 0.02784 -0.05167
I14 0.00041 -0.00006 0.00045
I15 0.00011 0.00003 -0.00006
I16 0.00128 0.00074 0.00190
Cl1 -0.00065 -0.00033 0.00293
Cl2 0.00008 0.00039 -0.00273
Cl3 -0.00057 0.00075 0.00347
Cl4 0.00081 -0.00112 -0.00256

Au18 moved by 0.00007 -0.01500 -0.00001; energy -387958.833068
Au1 0.00369 -0.00919 -0.00698
Au2 -0.00160 -0.00052 0.00007
Au3 -0.00021 0.00004 -0.00004
Au4 -0.00005 0.00021 0.00015
Au5 0.00586 -0.01554 -0.00729
Au6 0.00175 -0.00030 0.00145
Au7 -0.00015 0.00032 0.00056
Au8 0.00028 0.00011 0.00035
Au9 -0.00535 -0.00154 0.00094
Au10 0.00142 -0.00023 0.00095
Au11 -0.00044 -0.00004 -0.00036
Au12 0.00021 0.00000 -0.00001
Au13 -0.00027 -0.00041 0.00096
Au14 -0.00129 -0.00046 -0.00100
Au15 -0.00002 0.00015 -0.00026
Au16 -0.00021 -0.00006 0.00033
Au17 -0.00439 -0.00138 -0.00035
Au18 -0.01531 0.08884 -0.08182
Au19 -0.00015 -0.00040 0.00019
Au20 0.00048 0.00057 -0.00086
I1 -0.00151 -0.00115 -0.00253
I2 0.00022 -0.00020 0.00028
I3 0.00005 0.00021 0.00031
I4 0.01071 -0.03037 0.05257
I5 -0.00009 0.00014 -0.00067
I6 -0.00039 0.00000 -0.00014
I7 -0.00030 0.00002 -0.00074
I8 0.00040 -0.00144 -0.00201
I9 -0.00031 0.00102 0.00027
I10 -0.00005 0.00000 0.00007
I11 0.00011 0.00001 0.00078
I12 0.00009 0.00000 -0.00019
I13 0.00754 -0.02748 0.04970
I14 0.00027 -0.00004 0.00003
I15 0.00005 0.00002 -0.00049
I16 -0.00076 -0.00107 -0.00198
Cl1 -0.00072 -0.00013 0.00241
Cl2 -0.00044 0.00173 -0.00262
Cl3 0.00057 -0.00123 0.00059
Cl4 0.00033 -0.00021 -0.00263

Au18 moved by -0.00198 -0.00396 0.01433; energy -387958.832622
Au1 0.00304 -0.00747 -0.00366
Au2 -0.00053 -0.00065 -0.00050
Au3 -0.00011 0.00001 0.00009
Au4 -0.00028 0.00020 0.00041
Au5 0.00379 -0.00997 -0.00483
Au6 0.00091 -0.00030 0.00095
Au7 0.00000 0.00053 0.00078
Au8 0.00022 0.00009 0.00046
Au9 -0.00350 -0.00090 0.00041
Au10 0.00044 -0.00022 0.00027
Au11 -0.00029 0.00001 -0.00015
Au12 0.00021 -0.00002 0.00005
Au13 -0.00029 -0.00050 0.00077
Au14 -0.00028 -0.00058 -0.00136
Au15 0.00007 0.00010 -0.00012
Au16 -0.00029 -0.00011 0.00042
Au17 -0.00288 -0.00075 -0.00069
Au18 -0.02285 0.09972 -0.13097
Au19 -0.00011 -0.00035 0.00026
Au20 0.00028 0.00048 -0.00062
I1 0.00067 0.00104 0.00032
I2 0.00013 -0.00019 0.00014
I3 0.00003 0.00044 -0.00006
I4 0.01525 -0.04532 0.06984
I5 -0.00013 0.00007 -0.00037
I6 -0.00022 0.00007 -0.00008
I7 -0.00026 -0.00025 -0.00171
I8 -0.00011 0.00029 -0.00044
I9 -0.00274 0.00136 0.00224
I10 0.00009 0.00007 0.00014
I11 0.00010 0.00021 0.00026
I12 0.00001 -0.00001 -0.00027
I13 0.01123 -0.03952 0.06795
I14 0.00011 -0.00004 0.00012
I15 -0.00014 0.00000 -0.00035
I16 0.00082 0.00066 0.00010
Cl1 -0.00070 -0.00010 0.00181
Cl2 -0.00205 0.00184 -0.00108
Cl3 0.00006 0.00033 0.00176
Cl4 0.00029 -0.00025 -0.00231

Au18 moved by 0.00198 0.00396 -0.01433; energy -387958.832620
Au1 -0.00222 0.00716 0.00192
Au2 0.00041 0.00040 0.00015
Au3 -0.00027 0.00002 -0.00018
Au4 0.00026 0.00009 -0.00025
Au5 -0.00350 0.01016 0.00423
Au6 0.00017 -0.00048 0.00155
Au7 -0.00038 0.00010 -0.00022
Au8 0.00033 0.00015 -0.00019
Au9 0.00305 0.00123 0.00110
Au10 -0.00074 -0.00011 0.00130
Au11 -0.00071 -0.00010 -0.00106
Au12 0.00022 0.00002 -0.00011
Au13 -0.00009 0.00021 0.00162
Au14 0.00038 0.00083 -0.00086
Au15 -0.00007 0.00007 -0.00043
Au16 -0.00018 -0.00003 -0.00023
Au17 0.00315 0.00095 -0.00008
Au18 0.02236 -0.09960 0.13120
Au19 -0.00019 -0.00045 -0.00022
Au20 0.00079 0.00062 -0.00127
I1 -0.00092 -0.00078 -0.00007
I2 0.00025 -0.00017 0.00036
I3 0.00007 -0.00007 0.00036
I4 -0.01361 0.04214 -0.06598
I5 0.00007 -0.00046 -0.00062
I6 -0.00045 -0.00008 0.00065
I7 -0.00023 -0.00013 0.00056
I8 -0.00060 -0.00025 0.00010
I9 0.00226 -0.00088 -0.00125
I10 -0.00021 -0.00016 0.00060
I11 0.00012 -0.00017 0.00087
I12 0.00013 0.00007 -0.00009
I13 -0.01195 0.04258 -0.07214
I14 0.00057 -0.00006 0.00035
I15 0.00030 0.00004 -0.00020
I16 -0.00030 -0.00097 -0.00020
Cl1 -0.00067 -0.00036 0.00352
Cl2 0.00164 0.00030 -0.00425
Cl3 -0.00008 -0.00074 0.00232
Cl4 0.00086 -0.00109 -0.00286

Au19 moved by 0.01500 0.00000 0.00000; energy -387958.833060
Au1 0.00031 -0.00013 -0.00071
Au2 -0.00007 -0.00010 -0.00010
Au3 -0.00020 0.00136 0.00007
Au4 0.00138 -0.00346 0.00009
Au5 0.00009 0.00005 -0.00003
Au6 0.00055 -0.00046 0.00141
Au7 -0.00015 -0.00105 0.00043
Au8 0.01477 0.00498 -0.00647
Au9 -0.00019 0.00020 0.00087
Au10 -0.00010 -0.00020 0.00095
Au11 -0.00026 -0.00128 -0.00028
Au12 0.00041 -0.00001 -0.00027
Au13 -0.00019 -0.00009 0.00130
Au14 0.00003 0.00012 -0.00097
Au15 -0.00001 0.00135 -0.00012
Au16 0.01859 0.00626 -0.00697
Au17 0.00009 0.00010 -0.00032
Au18 -0.00027 -0.00001 0.00004
Au19 -0.08994 -0.01959 -0.08117
Au20 0.00177 -0.00356 -0.00087
I1 -0.00011 0.00014 0.00012
I2 -0.00009 -0.00035 0.00013
I3 -0.00074 -0.00010 0.00016
I4 0.00026 0.00008 0.00012
I5 -0.00019 -0.00020 -0.00066
I6 0.00143 0.00079 -0.00176
I7 0.00073 -0.00126 -0.00264
I8 -0.00036 -0.00006 -0.00058
I9 -0.00027 0.00019 0.00034
I10 0.00147 0.00072 -0.00143
I11 -0.00067 -0.00035 0.00068
I12 -0.00027 -0.00010 -0.00031
I13 0.00030 -0.00007 0.00013
I14 0.02611 0.00852 0.05127
I15 0.02488 0.00886 0.05094
I16 0.00030 -0.00015 -0.00005
Cl1 0.00032 -0.00126 0.00057
Cl2 -0.00021 0.00108 -0.00287
Cl3 0.00004 -0.00028 0.00175
Cl4 0.00042 -0.00069 -0.00279

Au19 moved by -0.01500 0.00000 0.00000; energy -387958.833065
Au1 0.00049 -0.00016 -0.00104
Au2 -0.00005 -0.00016 -0.00027
Au3 -0.00018 -0.00132 -0.00017
Au4 -0.00142 0.00391 0.00007
Au5 0.00021 0.00015 -0.00057
Au6 0.00051 -0.00032 0.00111
Au7 -0.00029 0.00167 0.00012
Au8 -0.01556 -0.00523 0.00684
Au9 -0.00017 0.00016 0.00067
Au10 -0.00017 -0.00012 0.00061
Au11 -0.00068 0.00119 -0.00091
Au12 0.00001 0.00000 0.00022
Au13 -0.00019 -0.00020 0.00109
Au14 0.00008 0.00014 -0.00123
Au15 0.00001 -0.00119 -0.00042
Au16 -0.01748 -0.00582 0.00705
Au17 0.00010 0.00008 -0.00048
Au18 -0.00003 0.00000 -0.00001
Au19 0.08943 0.01870 0.08131
Au20 -0.00069 0.00451 -0.00103
I1 -0.00014 0.00011 0.00011
I2 0.00047 -0.00001 0.00037
I3 0.00085 0.00049 0.00011
I4 0.00004 0.00008 -0.00027
I5 0.00013 -0.00018 -0.00031
I6 -0.00202 -0.00078 0.00228
I7 -0.00120 0.00087 0.00151
I8 -0.00035 0.00010 0.00024
I9 -0.00024 0.00030 0.00064
I10 -0.00167 -0.00083 0.00222
I11 0.00088 0.00037 0.00048
I12 0.00041 0.00016 -0.00007
I13 0.00012 -0.00013 -0.00010
I14 -0.02587 -0.00900 -0.05272
I15 -0.02431 -0.00846 -0.04966
I16 0.00022 -0.00015 -0.00003
Cl1 -0.00173 0.00079 0.00474
Cl2 -0.00018 0.00106 -0.00245
Cl3 -0.00006 -0.00013 0.00234
Cl4 0.00072 -0.00066 -0.00239

Au19 moved by -0.00007 0.01500 0.00001; energy -387958.833426
Au1 0.00038 -0.00019 -0.00094
Au2 -0.00007 -0.00018 -0.00021
Au3 0.00112 0.00050 0.00014
Au4 -0.00410 0.01196 0.00009
Au5 0.00013 0.00010 -0.00047
Au6 0.00056 -0.00047 0.00139
Au7 -0.00149 0.00007 0.00021
Au8 0.00547 0.00107 -0.00215
Au9 -0.00017 0.00016 0.00087
Au10 -0.00009 -0.00014 0.00095
Au11 -0.00181 -0.00023 -0.00063
Au12 0.00021 0.00014 0.00007
Au13 -0.00025 -0.00010 0.00129
Au14 0.00004 0.00011 -0.00112
Au15 0.00133 0.00067 -0.00005
Au16 0.00604 0.00128 -0.00226
Au17 0.00011 0.00005 -0.00034
Au18 -0.00020 0.00000 0.00007
Au19 -0.01895 -0.04094 -0.02787
Au20 -0.00294 0.01209 -0.00087
I1 -0.00017 0.00011 0.00015
I2 0.00004 -0.00054 -0.00009
I3 0.00133 0.00291 -0.00354
I4 0.00021 0.00005 0.00000
I5 -0.00003 -0.00028 -0.00058
I6 0.00040 0.00024 -0.00013
I7 -0.00270 0.00064 0.00229
I8 -0.00030 0.00021 0.00021
I9 -0.00038 0.00027 0.00018
I10 0.00059 0.00024 -0.00008
I11 0.00116 0.00260 -0.00313
I12 0.00002 -0.00029 -0.00060
I13 0.00025 -0.00011 0.00013
I14 0.00841 0.00349 0.01743
I15 0.00850 0.00367 0.01771
I16 0.00021 -0.00015 -0.00002
Cl1 -0.00312 0.00053 0.00545
Cl2 -0.00027 0.00127 -0.00301
Cl3 -0.00002 -0.00008 0.00221
Cl4 0.00052 -0.00077 -0.00277

Au19 moved by 0.00007 -0.01500 -0.00001; energy -387958.833437
Au1 0.00042 -0.00010 -0.00081
Au2 -0.00005 -0.00009 -0.00016
Au3 -0.00152 -0.00050 -0.00024
Au4 0.00363 -0.01051 0.00007
Au5 0.00018 0.00010 -0.00013
Au6 0.00050 -0.00031 0.00112
Au7 0.00111 0.00053 0.00034
Au8 -0.00500 -0.00082 0.00238
Au9 -0.00019 0.00020 0.00067
Au10 -0.00018 -0.00019 0.00061
Au11 0.00082 0.00015 -0.00058
Au12 0.00021 -0.00014 -0.00012
Au13 -0.00013 -0.00019 0.00110
Au14 0.00006 0.00015 -0.00109
Au15 -0.00130 -0.00048 -0.00049
Au16 -0.00641 -0.00145 0.00250
Au17 0.00008 0.00013 -0.00046
Au18 -0.00011 -0.00001 -0.00003
Au19 0.01860 0.04022 0.02789
Au20 0.00445 -0.01222 -0.00103
I1 -0.00008 0.00015 0.00008
I2 0.00034 0.00018 0.00059
I3 -0.00125 -0.00258 0.00390
I4 0.00009 0.00011 -0.00015
I5 -0.00003 -0.00011 -0.00038
I6 -0.00106 -0.00024 0.00071
I7 0.00218 -0.00103 -0.00339
I8 -0.00041 -0.00018 -0.00056
I9 -0.00013 0.00023 0.00080
I10 -0.00072 -0.00033 0.00081
I11 -0.00092 -0.00252 0.00420
I12 0.00012 0.00035 0.00023
I13 0.00017 -0.00009 -0.00010
I14 -0.00778 -0.00341 -0.01693
I15 -0.00826 -0.00381 -0.01827
I16 0.00031 -0.00016 -0.00006
Cl1 0.00178 -0.00099 -0.00016
Cl2 -0.00012 0.00086 -0.00230
Cl3 -0.00001 -0.00032 0.00188
Cl4 0.00062 -0.00058 -0.00242

Au19 moved by -0.00198 -0.00396 0.01433; energy -387958.833088
Au1 0.00043 0.00004 -0.00061
Au2 -0.00004 -0.00015 -0.00002
Au3 -0.00041 -0.00017 -0.00057
Au4 0.00079 -0.00232 -0.00024
Au5 0.00017 0.00026 0.00006
Au6 0.00049 -0.00064 0.00154
Au7 0.00036 0.00052 -0.00005
Au8 0.00330 0.00131 -0.00126
Au9 -0.00020 0.00020 0.00091
Au10 -0.00011 -0.00037 0.00113
Au11 -0.00003 0.00012 -0.00094
Au12 0.00043 -0.00013 -0.00045
Au13 -0.00046 0.00013 0.00155
Au14 0.00004 0.00010 -0.00095
Au15 -0.00020 -0.00006 -0.00084
Au16 0.00210 0.00095 -0.00149
Au17 0.00004 0.00010 -0.00029
Au18 -0.00001 -0.00017 0.00021
Au19 -0.06085 -0.01406 -0.10271
Au20 0.00140 -0.00211 -0.00136
I1 -0.00010 0.00010 0.00007
I2 -0.00003 -0.00024 0.00059
I3 -0.00070 -0.00227 0.00223
I4 -0.00023 0.00001 -0.00031
I5 0.00025 -0.00012 -0.00109
I6 -0.00134 -0.00023 0.00093
I7 -0.00114 0.00079 0.00029
I8 -0.00053 0.00016 -0.00042
I9 -0.00023 0.00013 0.00052
I10 -0.00101 -0.00023 0.00091
I11 -0.00055 -0.00232 0.00267
I12 -0.00014 -0.00016 0.00019
I13 -0.00016 -0.00020 -0.00025
I14 0.02971 0.00965 0.05047
I15 0.02976 0.01091 0.05073
I16 0.00034 -0.00019 -0.00009
Cl1 -0.00139 0.00053 0.00348
Cl2 -0.00022 0.00113 -0.00286
Cl3 0.00000 -0.00031 0.00173
Cl4 0.00047 -0.00071 -0.00342

Au19 moved by 0.00198 0.00396 -0.01433; energy -387958.833084
Au1 0.00038 -0.00033 -0.00114
Au2 -0.00008 -0.00011 -0.00034
Au3 0.00003 0.00021 0.00047
Au4 -0.00083 0.00266 0.00042
Au5 0.00013 -0.00005 -0.00066
Au6 0.00057 -0.00014 0.00098
Au7 -0.00072 0.00010 0.00060
Au8 -0.00263 -0.00105 0.00140
Au9 -0.00015 0.00015 0.00063
Au10 -0.00016 0.00005 0.00043
Au11 -0.00098 -0.00021 -0.00026
Au12 0.00000 0.00012 0.00040
Au13 0.00008 -0.00042 0.00084
Au14 0.00007 0.00016 -0.00125
Au15 0.00021 0.00021 0.00030
Au16 -0.00269 -0.00112 0.00183
Au17 0.00015 0.00008 -0.00051
Au18 -0.00029 0.00016 -0.00017
Au19 0.06062 0.01325 0.10278
Au20 -0.00032 0.00317 -0.00056
I1 -0.00015 0.00016 0.00017
I2 0.00040 -0.00012 -0.00010
I3 0.00079 0.00259 -0.00192
I4 0.00053 0.00015 0.00017
I5 -0.00030 -0.00027 0.00012
I6 0.00067 0.00022 -0.00036
I7 0.00065 -0.00118 -0.00145
I8 -0.00018 -0.00013 0.00007
I9 -0.00028 0.00037 0.00046
I10 0.00088 0.00014 -0.00017
I11 0.00077 0.00240 -0.00155
I12 0.00029 0.00022 -0.00056
I13 0.00059 0.00000 0.00027
I14 -0.03103 -0.01060 -0.05209
I15 -0.02766 -0.01002 -0.04926
I16 0.00018 -0.00012 0.00001
Cl1 0.00001 -0.00099 0.00187
Cl2 -0.00017 0.00100 -0.00246
Cl3 -0.00002 -0.00010 0.00236
Cl4 0.00066 -0.00063 -0.00176

Au20 moved by 0.01500 0.00000 0.00000; energy -387958.832993
Au1 0.00039 -0.00014 -0.00107
Au2 -0.00008 -0.00012 -0.00023
Au3 0.01041 0.00368 0.00642
Au4 0.00008 0.00145 -0.00013
Au5 0.00014 0.00007 -0.00041
Au6 0.00052 -0.00040 0.00124
Au7 0.00005 0.00024 0.00058
Au8 0.00077 -0.00123 -0.00020
Au9 -0.00018 0.00016 0.00070
Au10 -0.00020 -0.00014 0.00065
Au11 0.02389 0.00848 0.00801
Au12 0.00042 -0.00128 -0.00017
Au13 -0.00016 -0.00020 0.00109
Au14 0.00003 0.00020 -0.00133
Au15 0.00122 -0.00382 -0.00029
Au16 -0.00030 0.00125 0.00002
Au17 0.00008 0.00004 -0.00059
Au18 -0.00016 0.00005 -0.00024
Au19 0.00107 -0.00401 0.00008
Au20 -0.09962 -0.02150 0.08459
I1 -0.00033 0.00010 0.00025
I2 0.00150 0.00049 0.00172
I3 0.03139 0.01049 -0.05573
I4 0.00007 0.00014 0.00006
I5 -0.00003 -0.00018 -0.00045
I6 -0.00068 -0.00022 0.00034
I7 -0.00064 -0.00029 -0.00042
I8 -0.00034 0.00003 -0.00024
I9 -0.00018 0.00032 0.00042
I10 0.00173 0.00084 0.00295
I11 -0.00071 -0.00055 0.00046
I12 0.00104 -0.00118 0.00199
I13 0.00023 -0.00013 0.00021
I14 0.00082 -0.00076 0.00213
I15 -0.00062 -0.00022 -0.00022
I16 0.00027 -0.00027 0.00008
Cl1 0.02775 0.00849 -0.04955
Cl2 -0.00021 0.00107 -0.00268
Cl3 0.00003 -0.00030 0.00236
Cl4 0.00054 -0.00067 -0.00240

Au20 moved by -0.01500 0.00000 0.00000; energy -387958.832983
Au1 0.00041 -0.00015 -0.00068
Au2 -0.00004 -0.00014 -0.00014
Au3 -0.01180 -0.00401 -0.00662
Au4 -0.00011 -0.00116 0.00030
Au5 0.00017 0.00013 -0.00020
Au6 0.00053 -0.00039 0.00127
Au7 -0.00043 0.00037 -0.00002
Au8 -0.00029 0.00147 0.00049
Au9 -0.00018 0.00019 0.00084
Au10 -0.00007 -0.00018 0.00091
Au11 -0.02317 -0.00792 -0.00911
Au12 0.00006 0.00128 0.00010
Au13 -0.00021 -0.00008 0.00130
Au14 0.00007 0.00005 -0.00087
Au15 -0.00121 0.00384 -0.00025
Au16 -0.00016 -0.00140 0.00016
Au17 0.00011 0.00013 -0.00021
Au18 -0.00015 -0.00006 0.00027
Au19 -0.00139 0.00335 -0.00004
Au20 0.09961 0.02228 -0.08650
I1 0.00008 0.00016 0.00001
I2 -0.00119 -0.00087 -0.00127
I3 -0.03180 -0.01058 0.05826
I4 0.00024 0.00001 -0.00021
I5 -0.00003 -0.00021 -0.00054
I6 0.00001 0.00022 0.00024
I7 0.00016 -0.00009 -0.00073
I8 -0.00037 0.00000 -0.00012
I9 -0.00033 0.00017 0.00056
I10 -0.00177 -0.00090 -0.00214
I11 0.00093 0.00062 0.00071
I12 -0.00092 0.00124 -0.00235
I13 0.00019 -0.00008 -0.00018
I14 -0.00010 0.00065 -0.00166
I15 0.00078 0.00024 -0.00035
I16 0.00025 -0.00003 -0.00017
Cl1 -0.02826 -0.00844 0.05259
Cl2 -0.00018 0.00106 -0.00263
Cl3 -0.00005 -0.00010 0.00173
Cl4 0.00060 -0.00067 -0.00277

Au20 moved by -0.00007 0.01500 0.00001; energy -387958.833405
Au1 0.00039 -0.00018 -0.00085
Au2 -0.00010 -0.00013 -0.00022
Au3 0.00368 0.00055 0.00212
Au4 0.00141 0.00076 -0.00014
Au5 0.00019 0.00012 -0.00052
Au6 0.00054 -0.00039 0.00124
Au7 -0.00020 0.00044 0.00024
Au8 -0.00110 -0.00005 0.00018
Au9 -0.00016 0.00017 0.00078
Au10 -0.00014 -0.00014 0.00075
Au11 0.00769 0.00139 0.00225
Au12 -0.00095 -0.00019 0.00002
Au13 -0.00018 -0.00018 0.00116
Au14 0.00006 0.00008 -0.00108
Au15 -0.00351 0.01122 -0.00014
Au16 0.00098 0.00035 -0.00008
Au17 0.00009 0.00007 -0.00053
Au18 -0.00016 -0.00002 -0.00006
Au19 -0.00443 0.01238 0.00006
Au20 -0.02087 -0.04465 0.02842
I1 -0.00013 0.00004 0.00018
I2 0.00077 0.00010 0.00065
I3 0.01015 0.00583 -0.01943
I4 0.00021 0.00016 -0.00014
I5 -0.00007 -0.00023 -0.00050
I6 -0.00037 -0.00034 0.00051
I7 -0.00038 -0.00052 -0.00013
I8 -0.00034 -0.00001 -0.00015
I9 -0.00022 0.00022 0.00046
I10 0.00082 0.00024 0.00098
I11 0.00114 0.00220 0.00405
I12 -0.00243 0.00098 -0.00316
I13 0.00009 -0.00002 0.00042
I14 -0.00206 0.00075 -0.00272
I15 0.00132 0.00271 0.00324
I16 0.00020 -0.00017 0.00012
Cl1 0.00775 0.00617 -0.01475
Cl2 -0.00021 0.00105 -0.00266
Cl3 -0.00001 -0.00007 0.00190
Cl4 0.00056 -0.00067 -0.00249

Au20 moved by 0.00007 -0.01500 -0.00001; energy -387958.833389
Au1 0.00041 -0.00010 -0.00090
Au2 -0.00002 -0.00013 -0.00016
Au3 -0.00411 -0.00050 -0.00217
Au4 -0.00146 -0.00051 0.00031
Au5 0.00012 0.00009 -0.00009
Au6 0.00051 -0.00040 0.00128
Au7 -0.00018 0.00018 0.00032
Au8 0.00165 0.00028 0.00010
Au9 -0.00020 0.00018 0.00075
Au10 -0.00013 -0.00018 0.00081
Au11 -0.00863 -0.00154 -0.00354
Au12 0.00138 0.00019 -0.00008
Au13 -0.00019 -0.00011 0.00124
Au14 0.00004 0.00018 -0.00112
Au15 0.00394 -0.01227 -0.00039
Au16 -0.00143 -0.00045 0.00026
Au17 0.00010 0.00011 -0.00027
Au18 -0.00015 0.00001 0.00009
Au19 0.00366 -0.01193 -0.00001
Au20 0.02180 0.04565 -0.03026
I1 -0.00011 0.00022 0.00008
I2 -0.00039 -0.00046 -0.00015
I3 -0.01016 -0.00523 0.01979
I4 0.00010 0.00000 -0.00001
I5 0.00002 -0.00016 -0.00049
I6 -0.00029 0.00034 0.00006
I7 -0.00010 0.00014 -0.00101
I8 -0.00037 0.00004 -0.00020
I9 -0.00030 0.00028 0.00052
I10 -0.00095 -0.00032 -0.00026
I11 -0.00093 -0.00217 -0.00298
I12 0.00262 -0.00092 0.00283
I13 0.00033 -0.00019 -0.00039
I14 0.00271 -0.00086 0.00315
I15 -0.00113 -0.00262 -0.00373
I16 0.00033 -0.00013 -0.00020
Cl1 -0.00887 -0.00676 0.01995
Cl2 -0.00017 0.00109 -0.00265
Cl3 -0.00001 -0.00034 0.00220
Cl4 0.00058 -0.00067 -0.00268

Au20 moved by -0.00198 -0.00396 0.01433; energy -387958.832502
Au1 0.00041 -0.00009 -0.00062
Au2 0.00012 -0.00035 0.00012
Au3 -0.00912 -0.00278 -0.00339
Au4 -0.00057 -0.00030 -0.00032
Au5 0.00002 0.00020 0.00004
Au6 0.00054 -0.00040 0.00133
Au7 -0.00046 0.00034 -0.00017
Au8 0.00050 0.00042 -0.00010
Au9 -0.00007 0.00041 0.00099
Au10 -0.00009 -0.00038 0.00108
Au11 -0.01354 -0.00415 -0.00894
Au12 0.00020 0.00021 -0.00030
Au13 -0.00022 -0.00002 0.00142
Au14 0.00008 0.00004 -0.00081
Au15 0.00103 -0.00282 -0.00073
Au16 -0.00068 -0.00050 -0.00026
Au17 0.00003 0.00026 -0.00003
Au18 -0.00010 -0.00009 0.00038
Au19 0.00081 -0.00299 -0.00035
Au20 0.10141 0.04397 -0.14494
I1 -0.00037 0.00009 -0.00067
I2 0.00044 -0.00034 0.00002
I3 -0.04914 -0.01762 0.08482
I4 0.00022 -0.00009 -0.00021
I5 -0.00003 -0.00016 -0.00057
I6 -0.00007 0.00035 0.00042
I7 0.00013 0.00012 -0.00048
I8 -0.00015 0.00012 -0.00052
I9 0.00005 0.00033 0.00034
I10 -0.00018 -0.00025 -0.00007
I11 0.00057 0.00127 0.00103
I12 0.00199 -0.00117 0.00166
I13 0.00026 -0.00001 -0.00022
I14 0.00236 -0.00120 0.00216
I15 0.00036 0.00103 -0.00012
I16 0.00028 0.00000 -0.00017
Cl1 -0.03740 -0.01370 0.07224
Cl2 -0.00020 0.00098 -0.00276
Cl3 -0.00003 -0.00017 0.00179
Cl4 0.00059 -0.00059 -0.00310

Au20 moved by 0.00198 0.00396 -0.01433; energy -387958.832541
Au1 0.00039 -0.00020 -0.00113
Au2 -0.00025 0.00009 -0.00049
Au3 0.00876 0.00284 0.00332
Au4 0.00054 0.00061 0.00049
Au5 0.00029 0.00000 -0.00065
Au6 0.00051 -0.00038 0.00118
Au7 0.00009 0.00027 0.00074
Au8 0.00007 -0.00019 0.00039
Au9 -0.00029 -0.00006 0.00054
Au10 -0.00018 0.00006 0.00047
Au11 0.01253 0.00403 0.00775
Au12 0.00021 -0.00021 0.00024
Au13 -0.00016 -0.00027 0.00097
Au14 0.00002 0.00021 -0.00139
Au15 -0.00099 0.00288 0.00016
Au16 0.00022 0.00035 0.00044
Au17 0.00016 -0.00009 -0.00077
Au18 -0.00020 0.00008 -0.00035
Au19 -0.00115 0.00228 0.00042
Au20 -0.10006 -0.04275 0.14206
I1 0.00012 0.00016 0.00093
I2 -0.00008 -0.00002 0.00046
I3 0.04535 0.01687 -0.07948
I4 0.00009 0.00025 0.00006
I5 -0.00002 -0.00023 -0.00042
I6 -0.00059 -0.00035 0.00016
I7 -0.00062 -0.00052 -0.00066
I8 -0.00056 -0.00008 0.00017
I9 -0.00056 0.00016 0.00065
I10 0.00006 0.00017 0.00082
I11 -0.00035 -0.00124 0.00013
I12 -0.00181 0.00120 -0.00202
I13 0.00015 -0.00020 0.00025
I14 -0.00173 0.00112 -0.00170
I15 -0.00020 -0.00098 -0.00045
I16 0.00024 -0.00030 0.00008
Cl1 0.03964 0.01428 -0.07103
Cl2 -0.00018 0.00115 -0.00255
Cl3 0.00001 -0.00024 0.00231
Cl4 0.00055 -0.00075 -0.00207

I1 moved by 0.01500 0.00000 0.00000; energy -387958.833529
Au1 0.00301 0.00046 0.00133
Au2 0.00239 -0.00713 0.00966
Au3 -0.00012 0.00007 -0.00038
Au4 -0.00001 0.00000 0.00011
Au5 0.00040 -0.00065 -0.00023
Au6 0.00085 -0.00123 0.00136
Au7 -0.00020 0.00037 0.00012
Au8 0.00023 0.00020 0.00025
Au9 0.00659 -0.01167 -0.01559
Au10 0.00248 0.00005 -0.00081
Au11 -0.00050 -0.00016 -0.00062
Au12 0.00025 0.00003 0.00022
Au13 0.00087 0.00097 0.00016
Au14 -0.00031 0.00037 -0.00134
Au15 -0.00015 0.00006 -0.00028
Au16 -0.00023 -0.00012 0.00005
Au17 -0.00032 0.00013 -0.00020
Au18 0.00060 0.00139 0.00135
Au19 -0.00014 -0.00044 0.00003
Au20 0.00032 0.00054 -0.00123
I1 -0.02736 0.01666 0.00610
I2 0.00013 -0.00023 0.00033
I3 0.00183 0.00078 -0.00125
I4 0.00124 0.00034 0.00113
I5 0.00087 0.00224 -0.00014
I6 -0.00034 0.00002 0.00038
I7 0.00004 -0.00086 -0.00145
I8 -0.00224 -0.00029 0.00061
I9 0.00436 -0.00191 0.00126
I10 0.00021 -0.00058 0.00093
I11 0.00024 0.00004 0.00075
I12 0.00182 0.00063 0.00131
I13 0.00102 0.00256 -0.00058
I14 0.00039 -0.00005 0.00019
I15 -0.00001 0.00000 -0.00025
I16 0.00052 0.00005 -0.00008
Cl1 -0.00056 -0.00017 0.00255
Cl2 -0.00269 0.00078 -0.00356
Cl3 0.00335 -0.00267 0.00105
Cl4 0.00114 -0.00058 -0.00324

I1 moved by -0.01500 0.00000 0.00000; energy -387958.833533
Au1 -0.00217 -0.00074 -0.00303
Au2 -0.00274 0.00712 -0.01027
Au3 -0.00025 -0.00004 0.00028
Au4 -0.00001 0.00028 0.00005
Au5 -0.00010 0.00087 -0.00037
Au6 0.00021 0.00042 0.00116
Au7 -0.00018 0.00025 0.00044
Au8 0.00031 0.00004 0.00003
Au9 -0.00668 0.01184 0.01703
Au10 -0.00279 -0.00037 0.00242
Au11 -0.00049 0.00007 -0.00059
Au12 0.00018 -0.00003 -0.00028
Au13 -0.00124 -0.00128 0.00225
Au14 0.00041 -0.00010 -0.00086
Au15 0.00015 0.00011 -0.00028
Au16 -0.00024 -0.00002 0.00014
Au17 0.00050 0.00005 -0.00060
Au18 -0.00092 -0.00139 -0.00130
Au19 -0.00017 -0.00036 0.00000
Au20 0.00073 0.00057 -0.00066
I1 0.02713 -0.01652 -0.00554
I2 0.00024 -0.00013 0.00016
I3 -0.00171 -0.00041 0.00151
I4 -0.00094 -0.00017 -0.00127
I5 -0.00091 -0.00266 -0.00084
I6 -0.00032 -0.00002 0.00018
I7 -0.00052 0.00047 0.00028
I8 0.00152 0.00030 -0.00096
I9 -0.00499 0.00248 -0.00028
I10 -0.00034 0.00049 -0.00023
I11 -0.00003 0.00001 0.00038
I12 -0.00170 -0.00059 -0.00170
I13 -0.00062 -0.00273 0.00061
I14 0.00029 -0.00005 0.00027
I15 0.00017 0.00005 -0.00030
I16 0.00000 -0.00036 -0.00001
Cl1 -0.00081 -0.00028 0.00277
Cl2 0.00232 0.00141 -0.00171
Cl3 -0.00328 0.00218 0.00303
Cl4 0.00000 -0.00077 -0.00192

I1 moved by -0.00007 0.01500 0.00001; energy -387958.833173
Au1 -0.00092 -0.00109 -0.00175
Au2 -0.00763 0.02724 -0.03737
Au3 -0.00016 -0.00001 -0.00008
Au4 -0.00010 0.00024 0.00033
Au5 -0.00042 0.00159 -0.00087
Au6 -0.00036 0.00120 0.00160
Au7 -0.00021 0.00047 0.00048
Au8 0.00021 0.00025 0.00001
Au9 -0.01157 0.03096 0.04253
Au10 -0.00143 -0.00092 0.00128
Au11 -0.00050 0.00010 -0.00073
Au12 0.00024 -0.00002 0.00010
Au13 0.00240 0.00074 -0.00022
Au14 0.00010 -0.00022 -0.00087
Au15 0.00000 0.00003 -0.00025
Au16 -0.00024 -0.00011 0.00015
Au17 0.00006 -0.00027 -0.00058
Au18 0.00275 0.00129 0.00173
Au19 -0.00014 -0.00042 -0.00002
Au20 0.00051 0.00047 -0.00101
I1 0.01667 -0.07501 -0.00335
I2 0.00017 -0.00009 0.00020
I3 0.00062 0.00040 -0.00026
I4 0.00038 0.00001 0.00028
I5 0.00251 0.00397 0.00022
I6 -0.00032 0.00001 0.00027
I7 -0.00086 0.00172 0.00139
I8 -0.00072 -0.00013 -0.00353
I9 -0.00258 0.00099 0.00000
I10 -0.00071 0.00157 -0.00151
I11 0.00006 0.00023 0.00033
I12 0.00071 0.00031 0.00036
I13 0.00279 0.00511 -0.00097
I14 0.00040 -0.00008 0.00032
I15 0.00008 -0.00006 -0.00031
I16 0.00044 0.00035 -0.00003
Cl1 -0.00069 -0.00025 0.00260
Cl2 -0.00056 -0.00064 -0.00018
Cl3 -0.00159 0.00072 0.00249
Cl4 0.00062 -0.00062 -0.00278

I1 moved by 0.00007 -0.01500 -0.00001; energy -387958.833169
Au1 0.00171 0.00080 -0.00002
Au2 0.00778 -0.02797 0.03871
Au3 -0.00021 0.00004 -0.00001
Au4 0.00007 0.00004 -0.00017
Au5 0.00073 -0.00139 0.00026
Au6 0.00141 -0.00199 0.00093
Au7 -0.00016 0.00014 0.00008
Au8 0.00033 -0.00001 0.00026
Au9 0.01083 -0.03019 -0.03930
Au10 0.00118 0.00059 0.00026
Au11 -0.00049 -0.00018 -0.00048
Au12 0.00019 0.00002 -0.00015
Au13 -0.00280 -0.00103 0.00262
Au14 0.00000 0.00047 -0.00133
Au15 0.00001 0.00014 -0.00030
Au16 -0.00022 -0.00003 0.00003
Au17 0.00012 0.00045 -0.00022
Au18 -0.00303 -0.00130 -0.00168
Au19 -0.00017 -0.00038 0.00006
Au20 0.00056 0.00064 -0.00088
I1 -0.01678 0.07530 -0.00002
I2 0.00020 -0.00027 0.00030
I3 -0.00053 -0.00004 0.00058
I4 -0.00007 0.00014 -0.00044
I5 -0.00262 -0.00446 -0.00119
I6 -0.00035 -0.00001 0.00030
I7 0.00039 -0.00216 -0.00262
I8 0.00004 0.00009 0.00332
I9 0.00205 -0.00050 0.00099
I10 0.00056 -0.00162 0.00217
I11 0.00016 -0.00019 0.00081
I12 -0.00055 -0.00025 -0.00072
I13 -0.00231 -0.00518 0.00100
I14 0.00028 -0.00002 0.00015
I15 0.00008 0.00010 -0.00024
I16 0.00008 -0.00065 -0.00006
Cl1 -0.00069 -0.00020 0.00272
Cl2 0.00012 0.00286 -0.00496
Cl3 0.00158 -0.00111 0.00163
Cl4 0.00052 -0.00072 -0.00239

I1 moved by -0.00198 -0.00396 0.01433; energy -387958.832635
Au1 0.00421 0.00003 0.00059
Au2 0.01624 -0.05850 0.07128
Au3 -0.00007 0.00004 -0.00020
Au4 0.00023 0.00051 -0.00008
Au5 0.00073 -0.00200 -0.00003
Au6 0.00016 0.00152 0.00117
Au7 -0.00054 0.00050 0.00008
Au8 0.00056 -0.00012 0.00005
Au9 -0.01919 0.04760 0.06165
Au10 -0.00376 0.00007 0.00171
Au11 -0.00066 -0.00047 -0.00062
Au12 0.00000 -0.00005 -0.00033
Au13 -0.00392 -0.00245 0.00285
Au14 -0.00011 0.00029 -0.00100
Au15 0.00001 0.00002 -0.00113
Au16 -0.00023 -0.00006 0.00005
Au17 0.00037 0.00004 -0.00021
Au18 0.00207 0.00200 0.00070
Au19 -0.00015 -0.00036 -0.00001
Au20 0.00068 0.00063 -0.00165
I1 0.00444 0.01699 -0.14950
I2 0.00019 -0.00014 0.00048
I3 -0.00221 -0.00063 0.00274
I4 0.00104 0.00048 0.00142
I5 -0.00148 -0.00272 -0.00189
I6 -0.00020 -0.00006 0.00057
I7 -0.00060 0.00090 0.00158
I8 0.00079 -0.00311 0.00475
I9 -0.00093 0.00075 -0.00076
I10 0.00058 -0.00158 0.00280
I11 0.00028 -0.00029 0.00144
I12 0.00144 0.00051 0.00169
I13 -0.00017 -0.00097 -0.00092
I14 0.00032 -0.00002 0.00044
I15 0.00011 0.00006 -0.00056
I16 0.00020 -0.00034 0.00018
Cl1 -0.00087 -0.00024 0.00320
Cl2 -0.00031 0.00288 -0.00164
Cl3 0.00041 -0.00076 0.00069
Cl4 0.00035 -0.00094 -0.00158

I1 moved by 0.00198 0.00396 -0.01433; energy -387958.832665
Au1 -0.00338 -0.00032 -0.00235
Au2 -0.01527 0.05487 -0.06734
Au3 -0.00031 -0.00001 0.00011
Au4 -0.00026 -0.00023 0.00024
Au5 -0.00041 0.00218 -0.00057
Au6 0.00089 -0.00230 0.00135
Au7 0.00017 0.00011 0.00049
Au8 -0.00002 0.00036 0.00023
Au9 0.01816 -0.04514 -0.05800
Au10 0.00345 -0.00038 -0.00015
Au11 -0.00033 0.00039 -0.00059
Au12 0.00043 0.00005 0.00028
Au13 0.00348 0.00213 -0.00044
Au14 0.00022 -0.00003 -0.00120
Au15 -0.00001 0.00015 0.00060
Au16 -0.00023 -0.00008 0.00013
Au17 -0.00018 0.00014 -0.00059
Au18 -0.00238 -0.00201 -0.00069
Au19 -0.00015 -0.00044 0.00005
Au20 0.00038 0.00048 -0.00021
I1 -0.00514 -0.01541 0.14319
I2 0.00018 -0.00022 0.00001
I3 0.00239 0.00103 -0.00254
I4 -0.00073 -0.00031 -0.00156
I5 0.00143 0.00232 0.00088
I6 -0.00046 0.00006 -0.00001
I7 0.00013 -0.00133 -0.00279
I8 -0.00143 0.00293 -0.00482
I9 0.00044 -0.00026 0.00174
I10 -0.00074 0.00156 -0.00218
I11 -0.00007 0.00033 -0.00031
I12 -0.00132 -0.00046 -0.00210
I13 0.00058 0.00077 0.00098
I14 0.00035 -0.00008 0.00002
I15 0.00005 -0.00002 0.00002
I16 0.00033 0.00003 -0.00027
Cl1 -0.00049 -0.00022 0.00210
Cl2 -0.00012 -0.00058 -0.00356
Cl3 -0.00044 0.00036 0.00342
Cl4 0.00079 -0.00041 -0.00358

I2 moved by 0.01500 0.00000 0.00000; energy -387958.833170
Au1 0.00037 -0.00011 -0.00080
Au2 0.00013 -0.00009 -0.00036
Au3 0.03082 0.00872 0.04059
Au4 0.00095 -0.00239 0.00147
Au5 0.00031 0.00021 -0.00052
Au6 0.00051 -0.00040 0.00127
Au7 -0.00100 0.00132 -0.00022
Au8 -0.00049 0.00159 0.00082
Au9 -0.00018 0.00016 0.00074
Au10 -0.00015 -0.00017 0.00088
Au11 -0.00006 -0.00262 -0.00235
Au12 0.02517 0.00881 -0.03679
Au13 -0.00021 -0.00016 0.00132
Au14 0.00037 0.00034 -0.00088
Au15 0.00169 0.00099 -0.00077
Au16 -0.00055 -0.00004 0.00029
Au17 0.00033 0.00013 -0.00015
Au18 -0.00019 -0.00004 -0.00006
Au19 -0.00043 -0.00055 -0.00029
Au20 0.00188 0.00114 -0.00032
I1 -0.00018 0.00012 0.00011
I2 -0.07561 -0.02083 -0.00466
I3 0.00005 0.00067 0.00340
I4 0.00005 0.00006 -0.00010
I5 0.00004 -0.00013 -0.00059
I6 0.00037 0.00222 0.00061
I7 -0.00005 -0.00022 -0.00036
I8 0.00264 0.00098 -0.00323
I9 -0.00018 0.00033 0.00071
I10 0.00006 -0.00031 -0.00014
I11 0.00457 -0.00230 -0.00017
I12 -0.00022 0.00076 -0.00328
I13 0.00021 -0.00014 0.00010
I14 0.00134 0.00277 -0.00024
I15 0.00053 -0.00008 -0.00028
I16 0.00353 0.00095 0.00408
Cl1 0.00295 -0.00154 0.00344
Cl2 -0.00006 0.00098 -0.00272
Cl3 0.00002 -0.00033 0.00201
Cl4 0.00067 -0.00077 -0.00256

I2 moved by -0.01500 0.00000 0.00000; energy -387958.833166
Au1 0.00043 -0.00018 -0.00095
Au2 -0.00023 -0.00017 -0.00001
Au3 -0.03061 -0.00837 -0.03884
Au4 -0.00096 0.00266 -0.00130
Au5 0.00000 0.00001 -0.00008
Au6 0.00055 -0.00038 0.00124
Au7 0.00062 -0.00069 0.00077
Au8 0.00104 -0.00137 -0.00056
Au9 -0.00018 0.00019 0.00080
Au10 -0.00012 -0.00015 0.00068
Au11 -0.00093 0.00255 0.00116
Au12 -0.02500 -0.00912 0.03824
Au13 -0.00016 -0.00013 0.00107
Au14 -0.00028 -0.00009 -0.00133
Au15 -0.00169 -0.00082 0.00023
Au16 0.00008 -0.00010 -0.00010
Au17 -0.00016 0.00005 -0.00066
Au18 -0.00011 0.00003 0.00009
Au19 0.00013 -0.00025 0.00033
Au20 -0.00081 -0.00003 -0.00156
I1 -0.00007 0.00014 0.00013
I2 0.07561 0.02047 0.00176
I3 0.00012 -0.00026 -0.00296
I4 0.00025 0.00010 -0.00005
I5 -0.00009 -0.00026 -0.00039
I6 -0.00103 -0.00223 -0.00003
I7 -0.00043 -0.00017 -0.00078
I8 -0.00328 -0.00092 0.00275
I9 -0.00033 0.00016 0.00027
I10 -0.00018 0.00022 0.00088
I11 -0.00424 0.00228 0.00131
I12 0.00031 -0.00075 0.00304
I13 0.00021 -0.00007 -0.00007
I14 -0.00067 -0.00284 0.00072
I15 -0.00037 0.00013 -0.00027
I16 -0.00307 -0.00128 -0.00430
Cl1 -0.00443 0.00112 0.00189
Cl2 -0.00033 0.00115 -0.00260
Cl3 -0.00004 -0.00007 0.00209
Cl4 0.00047 -0.00058 -0.00260

I2 moved by -0.00007 0.01500 0.00001; energy -387958.833543
Au1 0.00043 -0.00011 -0.00086
Au2 0.00012 -0.00014 -0.00016
Au3 0.00777 0.00302 0.01117
Au4 -0.00101 0.00093 -0.00092
Au5 0.00012 0.00011 -0.00040
Au6 0.00053 -0.00042 0.00145
Au7 -0.00059 0.00275 -0.00153
Au8 0.00015 0.00284 0.00219
Au9 -0.00019 0.00024 0.00096
Au10 -0.00016 -0.00007 0.00051
Au11 -0.00127 0.00082 0.00069
Au12 0.00990 0.00479 -0.01479
Au13 -0.00017 -0.00021 0.00087
Au14 0.00000 0.00012 -0.00094
Au15 0.00090 0.00038 -0.00024
Au16 -0.00035 -0.00045 0.00031
Au17 0.00028 0.00008 -0.00040
Au18 -0.00012 0.00002 0.00001
Au19 -0.00032 -0.00076 -0.00017
Au20 0.00120 0.00083 -0.00094
I1 -0.00018 0.00021 0.00017
I2 -0.02010 -0.02551 0.00359
I3 0.00062 -0.00151 0.00104
I4 0.00013 0.00001 -0.00007
I5 -0.00003 -0.00024 -0.00045
I6 0.00202 0.00477 0.00088
I7 -0.00032 0.00061 -0.00123
I8 0.00063 0.00024 -0.00125
I9 -0.00023 0.00028 0.00043
I10 -0.00015 0.00092 0.00139
I11 -0.00220 0.00083 0.00105
I12 0.00063 -0.00151 -0.00125
I13 0.00022 -0.00012 -0.00006
I14 0.00324 0.00480 -0.00059
I15 -0.00003 0.00022 -0.00028
I16 0.00137 0.00001 0.00126
Cl1 -0.00300 0.00026 0.00189
Cl2 -0.00027 0.00133 -0.00276
Cl3 0.00003 -0.00024 0.00205
Cl4 0.00043 -0.00013 -0.00261

I2 moved by 0.00007 -0.01500 -0.00001; energy -387958.833549
Au1 0.00037 -0.00018 -0.00088
Au2 -0.00023 -0.00013 -0.00020
Au3 -0.00839 -0.00322 -0.01148
Au4 0.00100 -0.00064 0.00109
Au5 0.00019 0.00010 -0.00019
Au6 0.00053 -0.00036 0.00105
Au7 0.00021 -0.00217 0.00214
Au8 0.00041 -0.00256 -0.00187
Au9 -0.00016 0.00012 0.00057
Au10 -0.00011 -0.00025 0.00104
Au11 0.00027 -0.00091 -0.00189
Au12 -0.00930 -0.00455 0.01462
Au13 -0.00021 -0.00008 0.00152
Au14 0.00010 0.00013 -0.00126
Au15 -0.00088 -0.00021 -0.00030
Au16 -0.00011 0.00031 -0.00013
Au17 -0.00010 0.00010 -0.00040
Au18 -0.00019 -0.00003 0.00002
Au19 0.00002 -0.00004 0.00021
Au20 -0.00015 0.00027 -0.00094
I1 -0.00007 0.00004 0.00006
I2 0.02053 0.02514 -0.00278
I3 -0.00050 0.00186 -0.00074
I4 0.00017 0.00015 -0.00008
I5 -0.00003 -0.00015 -0.00054
I6 -0.00277 -0.00491 -0.00033
I7 -0.00016 -0.00099 0.00010
I8 -0.00133 -0.00022 0.00087
I9 -0.00028 0.00021 0.00055
I10 0.00002 -0.00101 -0.00064
I11 0.00245 -0.00078 0.00008
I12 -0.00050 0.00158 0.00089
I13 0.00019 -0.00009 0.00009
I14 -0.00248 -0.00477 0.00104
I15 0.00020 -0.00017 -0.00027
I16 -0.00084 -0.00031 -0.00137
Cl1 0.00159 -0.00072 0.00342
Cl2 -0.00012 0.00079 -0.00255
Cl3 -0.00005 -0.00016 0.00205
Cl4 0.00071 -0.00119 -0.00256

I2 moved by -0.00198 -0.00396 0.01433; energy -387958.832642
Au1 0.00042 -0.00017 -0.00096
Au2 -0.00060 0.00005 -0.00028
Au3 0.04542 0.01360 0.05330
Au4 0.00204 -0.00232 0.00125
Au5 -0.00025 -0.00032 -0.00045
Au6 0.00053 -0.00044 0.00083
Au7 0.00013 -0.00385 0.00199
Au8 0.00056 0.00273 0.00075
Au9 -0.00014 0.00006 0.00038
Au10 -0.00019 -0.00005 0.00040
Au11 -0.00245 0.00322 0.00090
Au12 -0.05605 -0.02147 0.07571
Au13 -0.00019 -0.00009 0.00092
Au14 0.00046 0.00067 -0.00129
Au15 -0.00262 -0.00073 0.00000
Au16 -0.00006 0.00024 0.00023
Au17 0.00060 -0.00013 -0.00057
Au18 -0.00019 -0.00004 -0.00010
Au19 -0.00018 -0.00061 0.00035
Au20 0.00159 0.00079 -0.00094
I1 -0.00002 0.00006 0.00033
I2 0.01339 0.01264 -0.14857
I3 0.00316 0.00147 0.00332
I4 0.00017 0.00010 -0.00029
I5 -0.00003 -0.00015 -0.00033
I6 -0.00141 -0.00214 -0.00117
I7 -0.00001 -0.00097 0.00050
I8 -0.00333 -0.00092 0.00362
I9 -0.00021 0.00032 0.00100
I10 -0.00026 0.00060 0.00154
I11 0.00088 -0.00035 -0.00052
I12 -0.00300 -0.00086 0.00471
I13 0.00034 -0.00001 0.00034
I14 -0.00011 -0.00100 -0.00083
I15 0.00002 0.00000 -0.00015
I16 0.00260 0.00062 0.00334
Cl1 -0.00137 -0.00005 0.00152
Cl2 -0.00039 0.00158 -0.00183
Cl3 -0.00016 -0.00038 0.00243
Cl4 0.00090 -0.00171 -0.00139

I2 moved by 0.00198 0.00396 -0.01433; energy -387958.832667
Au1 0.00038 -0.00013 -0.00079
Au2 0.00050 -0.00033 -0.00008
Au3 -0.04392 -0.01286 -0.05170
Au4 -0.00204 0.00258 -0.00110
Au5 0.00057 0.00054 -0.00015
Au6 0.00052 -0.00034 0.00169
Au7 -0.00051 0.00440 -0.00142
Au8 0.00000 -0.00249 -0.00050
Au9 -0.00022 0.00029 0.00117
Au10 -0.00007 -0.00028 0.00117
Au11 0.00144 -0.00328 -0.00212
Au12 0.05310 0.02034 -0.07118
Au13 -0.00018 -0.00020 0.00147
Au14 -0.00037 -0.00043 -0.00091
Au15 0.00258 0.00088 -0.00054
Au16 -0.00041 -0.00038 -0.00004
Au17 -0.00043 0.00031 -0.00023
Au18 -0.00012 0.00003 0.00013
Au19 -0.00012 -0.00019 -0.00031
Au20 -0.00054 0.00032 -0.00094
I1 -0.00023 0.00020 -0.00010
I2 -0.01146 -0.01255 0.14264
I3 -0.00292 -0.00105 -0.00288
I4 0.00013 0.00007 0.00014
I5 -0.00002 -0.00024 -0.00066
I6 0.00074 0.00214 0.00173
I7 -0.00047 0.00057 -0.00162
I8 0.00275 0.00099 -0.00413
I9 -0.00030 0.00017 -0.00002
I10 0.00013 -0.00068 -0.00080
I11 -0.00067 0.00041 0.00166
I12 0.00293 0.00085 -0.00480
I13 0.00007 -0.00020 -0.00032
I14 0.00078 0.00090 0.00133
I15 0.00014 0.00004 -0.00041
I16 -0.00213 -0.00095 -0.00351
Cl1 0.00001 -0.00041 0.00382
Cl2 0.00001 0.00054 -0.00351
Cl3 0.00013 -0.00002 0.00166
Cl4 0.00022 0.00042 -0.00383

I3 moved by 0.01500 0.00000 0.00000; energy -387958.833142
Au1 0.00038 -0.00016 -0.00078
Au2 0.00005 -0.00008 -0.00037
Au3 0.02794 0.00845 0.03722
Au4 -0.00080 0.00152 0.00075
Au5 0.00009 0.00012 -0.00033
Au6 0.00050 -0.00040 0.00117
Au7 -0.00050 0.00022 0.00003
Au8 0.00120 -0.00259 0.00165
Au9 -0.00001 0.00024 0.00058
Au10 0.00009 0.00000 0.00091
Au11 0.00117 0.00084 -0.00093
Au12 0.00165 0.00059 0.00055
Au13 -0.00021 -0.00012 0.00122
Au14 0.00008 0.00012 -0.00104
Au15 0.00112 -0.00281 -0.00189
Au16 -0.00055 -0.00005 0.00029
Au17 0.00026 0.00010 -0.00026
Au18 -0.00018 -0.00001 -0.00001
Au19 -0.00095 0.00087 -0.00050
Au20 0.03236 0.01106 -0.04401
I1 0.00163 0.00070 -0.00184
I2 0.00012 0.00036 0.00350
I3 -0.07912 -0.01832 0.00528
I4 0.00021 0.00012 -0.00008
I5 -0.00011 -0.00020 -0.00047
I6 0.00012 -0.00014 0.00030
I7 0.00076 0.00273 -0.00109
I8 -0.00036 -0.00003 -0.00025
I9 0.00164 0.00084 0.00294
I10 0.00468 -0.00267 -0.00055
I11 0.00018 -0.00020 0.00016
I12 0.00571 -0.00309 0.00091
I13 0.00051 -0.00065 -0.00047
I14 0.00049 -0.00011 0.00044
I15 0.00097 0.00252 0.00023
I16 0.00045 -0.00006 0.00031
Cl1 -0.00200 0.00021 -0.00037
Cl2 -0.00021 0.00104 -0.00259
Cl3 0.00008 -0.00022 0.00198
Cl4 0.00056 -0.00077 -0.00258

I3 moved by -0.01500 0.00000 0.00000; energy -387958.833141
Au1 0.00042 -0.00013 -0.00097
Au2 -0.00018 -0.00019 0.00001
Au3 -0.02883 -0.00874 -0.03903
Au4 0.00079 -0.00122 -0.00057
Au5 0.00022 0.00009 -0.00027
Au6 0.00056 -0.00039 0.00134
Au7 0.00012 0.00039 0.00053
Au8 -0.00065 0.00285 -0.00139
Au9 -0.00035 0.00010 0.00095
Au10 -0.00035 -0.00031 0.00064
Au11 -0.00217 -0.00093 -0.00028
Au12 -0.00123 -0.00060 -0.00060
Au13 -0.00017 -0.00016 0.00117
Au14 0.00002 0.00013 -0.00116
Au15 -0.00112 0.00296 0.00133
Au16 0.00008 -0.00009 -0.00011
Au17 -0.00006 0.00007 -0.00054
Au18 -0.00012 0.00000 0.00004
Au19 0.00064 -0.00170 0.00056
Au20 -0.03084 -0.00961 0.04035
I1 -0.00191 -0.00046 0.00217
I2 0.00019 -0.00075 -0.00315
I3 0.07923 0.01867 -0.00129
I4 0.00009 0.00004 -0.00007
I5 0.00006 -0.00019 -0.00052
I6 -0.00079 0.00014 0.00028
I7 -0.00124 -0.00315 -0.00006
I8 -0.00035 0.00006 -0.00010
I9 -0.00212 -0.00033 -0.00187
I10 -0.00494 0.00265 0.00129
I11 0.00003 0.00024 0.00097
I12 -0.00540 0.00306 -0.00128
I13 -0.00009 0.00043 0.00049
I14 0.00019 0.00001 0.00003
I15 -0.00082 -0.00245 -0.00080
I16 0.00007 -0.00024 -0.00039
Cl1 0.00072 -0.00061 0.00552
Cl2 -0.00017 0.00110 -0.00272
Cl3 -0.00011 -0.00018 0.00211
Cl4 0.00058 -0.00058 -0.00259

I3 moved by -0.00007 0.01500 0.00001; energy -387958.833526
Au1 0.00041 -0.00016 -0.00117
Au2 0.00008 -0.00013 -0.00016
Au3 0.00849 0.00320 0.01158
Au4 -0.00030 0.00295 0.00210
Au5 0.00021 -0.00002 -0.00020
Au6 0.00058 -0.00037 0.00125
Au7 -0.00031 -0.00005 0.00005
Au8 -0.00083 0.00105 -0.00104
Au9 -0.00025 0.00017 0.00066
Au10 -0.00019 -0.00015 0.00088
Au11 0.00034 0.00023 -0.00058
Au12 0.00089 0.00026 -0.00002
Au13 -0.00016 -0.00012 0.00121
Au14 0.00001 0.00023 -0.00137
Au15 -0.00130 0.00113 0.00108
Au16 -0.00033 -0.00041 0.00031
Au17 0.00026 0.00007 -0.00043
Au18 -0.00017 -0.00003 0.00028
Au19 -0.00044 0.00236 -0.00183
Au20 0.01076 0.00595 -0.01563
I1 0.00046 0.00035 -0.00058
I2 0.00065 -0.00186 0.00115
I3 -0.01809 -0.02811 0.00155
I4 0.00015 0.00007 -0.00006
I5 -0.00005 -0.00027 -0.00050
I6 -0.00047 0.00020 0.00029
I7 0.00270 0.00514 -0.00148
I8 -0.00043 0.00018 -0.00007
I9 0.00036 0.00040 0.00130
I10 -0.00274 0.00084 0.00097
I11 0.00003 0.00096 0.00141
I12 -0.00318 0.00117 -0.00094
I13 -0.00033 0.00152 0.00124
I14 0.00013 0.00081 -0.00056
I15 0.00269 0.00491 0.00058
I16 0.00031 -0.00009 0.00001
Cl1 -0.00028 -0.00270 0.00171
Cl2 -0.00018 0.00107 -0.00269
Cl3 -0.00006 -0.00001 0.00228
Cl4 0.00059 -0.00072 -0.00258

I3 moved by 0.00007 -0.01500 -0.00001; energy -387958.833521
Au1 0.00039 -0.00012 -0.00057
Au2 -0.00020 -0.00013 -0.00021
Au3 -0.00864 -0.00295 -0.01148
Au4 0.00027 -0.00270 -0.00200
Au5 0.00010 0.00022 -0.00040
Au6 0.00048 -0.00041 0.00126
Au7 -0.00007 0.00067 0.00051
Au8 0.00137 -0.00081 0.00130
Au9 -0.00011 0.00018 0.00088
Au10 -0.00008 -0.00017 0.00067
Au11 -0.00136 -0.00033 -0.00064
Au12 -0.00045 -0.00026 -0.00004
Au13 -0.00022 -0.00017 0.00118
Au14 0.00009 0.00002 -0.00082
Au15 0.00131 -0.00095 -0.00165
Au16 -0.00014 0.00028 -0.00012
Au17 -0.00006 0.00010 -0.00038
Au18 -0.00014 0.00002 -0.00024
Au19 0.00014 -0.00312 0.00182
Au20 -0.00993 -0.00510 0.01394
I1 -0.00071 -0.00009 0.00085
I2 -0.00029 0.00151 -0.00066
I3 0.01818 0.02850 -0.00160
I4 0.00016 0.00009 -0.00009
I5 0.00000 -0.00012 -0.00048
I6 -0.00019 -0.00020 0.00028
I7 -0.00329 -0.00568 0.00036
I8 -0.00028 -0.00015 -0.00029
I9 -0.00087 0.00009 -0.00029
I10 0.00257 -0.00094 -0.00023
I11 0.00019 -0.00091 -0.00029
I12 0.00337 -0.00110 0.00058
I13 0.00073 -0.00170 -0.00118
I14 0.00054 -0.00091 0.00103
I15 -0.00244 -0.00473 -0.00111
I16 0.00022 -0.00022 -0.00009
Cl1 -0.00104 0.00223 0.00358
Cl2 -0.00021 0.00107 -0.00262
Cl3 0.00004 -0.00040 0.00181
Cl4 0.00054 -0.00063 -0.00259

I3 moved by -0.00198 -0.00396 0.01433; energy -387958.832681
Au1 0.00040 -0.00012 -0.00111
Au2 -0.00053 0.00004 -0.00025
Au3 0.04267 0.01332 0.04975
Au4 0.00015 0.00278 0.00075
Au5 0.00023 0.00011 -0.00109
Au6 0.00054 -0.00038 0.00117
Au7 -0.00027 0.00010 0.00059
Au8 0.00237 -0.00254 0.00147
Au9 -0.00048 -0.00026 0.00069
Au10 0.00020 0.00027 0.00061
Au11 -0.00334 -0.00084 -0.00049
Au12 0.00149 0.00028 0.00007
Au13 -0.00015 -0.00016 0.00111
Au14 0.00002 0.00025 -0.00139
Au15 -0.00206 0.00329 0.00088
Au16 -0.00006 0.00024 0.00024
Au17 0.00048 -0.00010 -0.00051
Au18 -0.00011 -0.00016 -0.00030
Au19 0.00005 -0.00482 0.00166
Au20 -0.05906 -0.02079 0.07554
I1 -0.00188 -0.00043 0.00298
I2 0.00304 0.00102 0.00325
I3 0.01758 0.01154 -0.14042
I4 0.00014 0.00014 0.00011
I5 -0.00006 -0.00016 -0.00073
I6 -0.00034 -0.00001 0.00044
I7 -0.00067 -0.00141 -0.00182
I8 -0.00029 0.00004 0.00022
I9 0.00094 0.00059 0.00256
I10 0.00084 -0.00046 -0.00103
I11 -0.00008 0.00069 0.00169
I12 -0.00048 0.00054 -0.00161
I13 -0.00026 0.00107 0.00177
I14 0.00076 -0.00102 0.00157
I15 -0.00108 -0.00206 -0.00196
I16 0.00041 -0.00007 0.00054
Cl1 -0.00170 -0.00007 0.00482
Cl2 -0.00012 0.00116 -0.00234
Cl3 0.00023 -0.00086 0.00287
Cl4 0.00048 -0.00078 -0.00230

I3 moved by 0.00198 0.00396 -0.01433; energy -387958.832645
Au1 0.00040 -0.00017 -0.00064
Au2 0.00039 -0.00030 -0.00012
Au3 -0.04484 -0.01401 -0.05152
Au4 -0.00017 -0.00250 -0.00057
Au5 0.00008 0.00010 0.00047
Au6 0.00052 -0.00041 0.00134
Au7 -0.00011 0.00051 -0.00003
Au8 -0.00184 0.00279 -0.00119
Au9 0.00012 0.00060 0.00084
Au10 -0.00046 -0.00058 0.00094
Au11 0.00238 0.00077 -0.00073
Au12 -0.00105 -0.00029 -0.00012
Au13 -0.00023 -0.00013 0.00128
Au14 0.00008 0.00001 -0.00083
Au15 0.00206 -0.00314 -0.00141
Au16 -0.00040 -0.00038 -0.00005
Au17 -0.00029 0.00027 -0.00030
Au18 -0.00020 0.00014 0.00033
Au19 -0.00036 0.00408 -0.00164
Au20 0.06384 0.02299 -0.08226
I1 0.00155 0.00066 -0.00262
I2 -0.00280 -0.00143 -0.00289
I3 -0.01947 -0.01162 0.14739
I4 0.00017 0.00003 -0.00026
I5 0.00001 -0.00023 -0.00026
I6 -0.00033 0.00001 0.00013
I7 0.00018 0.00102 0.00065
I8 -0.00042 -0.00001 -0.00057
I9 -0.00141 -0.00009 -0.00151
I10 -0.00096 0.00035 0.00176
I11 0.00029 -0.00065 -0.00056
I12 0.00061 -0.00047 0.00123
I13 0.00067 -0.00125 -0.00170
I14 -0.00009 0.00094 -0.00112
I15 0.00125 0.00210 0.00143
I16 0.00011 -0.00023 -0.00062
Cl1 0.00057 -0.00033 0.00027
Cl2 -0.00027 0.00098 -0.00296
Cl3 -0.00024 0.00042 0.00128
Cl4 0.00065 -0.00057 -0.00285

I4 moved by 0.01500 0.00000 0.00000; energy -387958.833535
Au1 0.00554 -0.01076 -0.01543
Au2 0.00106 0.00123 0.00109
Au3 -0.00018 -0.00002 -0.00002
Au4 0.00001 0.00004 0.00007
Au5 0.00043 -0.00085 -0.00025
Au6 0.00014 -0.00022 0.00106
Au7 -0.00043 0.00026 0.00042
Au8 0.00006 0.00013 0.00004
Au9 0.00218 0.00075 0.00268
Au10 0.00245 0.00052 -0.00122
Au11 -0.00054 -0.00015 -0.00060
Au12 0.00023 -0.00006 -0.00006
Au13 -0.00056 -0.00002 0.00139
Au14 0.00033 -0.00089 -0.00108
Au15 -0.00003 0.00018 -0.00041
Au16 -0.00017 -0.00002 0.00045
Au17 0.00101 0.00127 -0.00152
Au18 0.00383 -0.01042 0.01285
Au19 -0.00004 -0.00034 -0.00035
Au20 0.00045 0.00061 -0.00087
I1 0.00097 0.00036 0.00125
I2 0.00009 -0.00020 0.00025
I3 0.00011 0.00018 0.00014
I4 -0.02684 0.01693 0.00185
I5 0.00026 0.00007 -0.00049
I6 0.00223 0.00095 0.00256
I7 -0.00006 -0.00016 -0.00027
I8 0.00056 0.00259 -0.00080
I9 0.00082 0.00070 -0.00078
I10 0.00007 0.00004 0.00010
I11 0.00039 -0.00063 -0.00010
I12 0.00007 0.00002 -0.00012
I13 -0.00140 -0.00051 0.00098
I14 0.00284 0.00074 -0.00195
I15 -0.00002 -0.00002 -0.00023
I16 0.00095 0.00204 0.00049
Cl1 -0.00039 -0.00031 0.00281
Cl2 0.00250 -0.00072 -0.00349
Cl3 -0.00258 -0.00050 0.00107
Cl4 0.00366 -0.00279 -0.00154

I4 moved by -0.01500 0.00000 0.00000; energy -387958.833530
Au1 -0.00502 0.01072 0.01388
Au2 -0.00117 -0.00150 -0.00147
Au3 -0.00020 0.00005 -0.00007
Au4 -0.00003 0.00026 0.00008
Au5 -0.00012 0.00104 -0.00036
Au6 0.00092 -0.00057 0.00145
Au7 0.00004 0.00036 0.00016
Au8 0.00050 0.00010 0.00025
Au9 -0.00257 -0.00040 -0.00119
Au10 -0.00269 -0.00083 0.00273
Au11 -0.00047 0.00006 -0.00061
Au12 0.00020 0.00006 0.00001
Au13 0.00018 -0.00027 0.00100
Au14 -0.00023 0.00118 -0.00113
Au15 0.00003 -0.00001 -0.00014
Au16 -0.00029 -0.00012 -0.00026
Au17 -0.00083 -0.00109 0.00071
Au18 -0.00388 0.01022 -0.01270
Au19 -0.00026 -0.00046 0.00039
Au20 0.00062 0.00050 -0.00102
I1 -0.00122 -0.00010 -0.00103
I2 0.00029 -0.00016 0.00025
I3 -0.00001 0.00019 0.00016
I4 0.02717 -0.01680 -0.00235
I5 -0.00031 -0.00046 -0.00049
I6 -0.00285 -0.00094 -0.00194
I7 -0.00042 -0.00022 -0.00087
I8 -0.00126 -0.00260 0.00045
I9 -0.00133 -0.00021 0.00174
I10 -0.00020 -0.00013 0.00063
I11 -0.00018 0.00069 0.00127
I12 0.00008 0.00003 -0.00025
I13 0.00183 0.00033 -0.00096
I14 -0.00222 -0.00086 0.00247
I15 0.00018 0.00007 -0.00032
I16 -0.00043 -0.00232 -0.00058
Cl1 -0.00098 -0.00015 0.00254
Cl2 -0.00296 0.00291 -0.00181
Cl3 0.00256 0.00004 0.00298
Cl4 -0.00243 0.00137 -0.00360

I4 moved by -0.00007 0.01500 0.00001; energy -387958.833147
Au1 -0.01036 0.03272 0.04283
Au2 0.00274 0.00101 0.00130
Au3 -0.00018 -0.00001 -0.00009
Au4 -0.00010 0.00020 0.00030
Au5 -0.00062 0.00188 -0.00079
Au6 0.00056 -0.00073 0.00143
Au7 -0.00018 0.00017 0.00039
Au8 0.00027 0.00001 0.00014
Au9 -0.00135 -0.00072 0.00009
Au10 -0.00125 -0.00114 0.00132
Au11 -0.00061 -0.00008 -0.00073
Au12 0.00021 -0.00003 0.00001
Au13 -0.00026 -0.00050 0.00104
Au14 -0.00096 0.00213 -0.00085
Au15 0.00000 0.00024 -0.00011
Au16 -0.00020 -0.00008 0.00023
Au17 0.00288 0.00109 -0.00199
Au18 -0.01076 0.03040 -0.03978
Au19 -0.00015 -0.00043 -0.00006
Au20 0.00060 0.00063 -0.00109
I1 0.00013 0.00007 0.00054
I2 0.00016 -0.00025 0.00024
I3 0.00009 0.00018 0.00021
I4 0.01717 -0.07842 -0.00468
I5 0.00023 0.00040 -0.00050
I6 0.00056 0.00027 0.00100
I7 -0.00026 -0.00002 -0.00079
I8 0.00207 0.00440 -0.00121
I9 -0.00017 0.00022 0.00026
I10 -0.00002 -0.00004 0.00027
I11 -0.00058 0.00195 0.00238
I12 0.00008 -0.00001 -0.00025
I13 -0.00031 -0.00004 -0.00324
I14 0.00116 0.00018 -0.00039
I15 0.00007 0.00009 -0.00031
I16 0.00244 0.00405 0.00088
Cl1 -0.00080 0.00027 0.00250
Cl2 -0.00141 0.00166 -0.00221
Cl3 -0.00020 -0.00170 0.00470
Cl4 -0.00070 0.00000 -0.00302

I4 moved by 0.00007 -0.01500 -0.00001; energy -387958.833145
Au1 0.01154 -0.03353 -0.04645
Au2 -0.00287 -0.00127 -0.00168
Au3 -0.00020 0.00004 0.00000
Au4 0.00008 0.00010 -0.00014
Au5 0.00092 -0.00167 0.00018
Au6 0.00050 -0.00005 0.00108
Au7 -0.00020 0.00045 0.00017
Au8 0.00028 0.00023 0.00014
Au9 0.00101 0.00108 0.00147
Au10 0.00095 0.00082 0.00026
Au11 -0.00039 -0.00002 -0.00049
Au12 0.00022 0.00003 -0.00006
Au13 -0.00011 0.00020 0.00135
Au14 0.00106 -0.00187 -0.00136
Au15 -0.00001 -0.00006 -0.00043
Au16 -0.00027 -0.00005 -0.00004
Au17 -0.00267 -0.00091 0.00117
Au18 0.01005 -0.02977 0.03798
Au19 -0.00016 -0.00037 0.00010
Au20 0.00047 0.00047 -0.00080
I1 -0.00038 0.00020 -0.00030
I2 0.00021 -0.00011 0.00025
I3 0.00001 0.00019 0.00009
I4 -0.01682 0.07845 0.00849
I5 -0.00028 -0.00079 -0.00048
I6 -0.00124 -0.00028 -0.00044
I7 -0.00023 -0.00037 -0.00035
I8 -0.00284 -0.00448 0.00086
I9 -0.00034 0.00026 0.00072
I10 -0.00010 -0.00005 0.00046
I11 0.00077 -0.00185 -0.00116
I12 0.00007 0.00006 -0.00012
I13 0.00069 -0.00011 0.00313
I14 -0.00047 -0.00026 0.00084
I15 0.00009 -0.00004 -0.00024
I16 -0.00187 -0.00425 -0.00096
Cl1 -0.00057 -0.00074 0.00286
Cl2 0.00101 0.00046 -0.00312
Cl3 0.00023 0.00121 -0.00079
Cl4 0.00185 -0.00134 -0.00217

I4 moved by -0.00198 -0.00396 0.01433; energy -387958.832685
Au1 -0.01579 0.04688 0.06028
Au2 0.00230 0.00174 0.00037
Au3 -0.00020 0.00004 -0.00009
Au4 0.00020 0.00048 -0.00007
Au5 0.00082 -0.00189 -0.00007
Au6 0.00045 -0.00020 0.00134
Au7 -0.00017 0.00016 -0.00076
Au8 0.00038 0.00019 -0.00087
Au9 0.00344 0.00052 0.00200
Au10 -0.00424 -0.00017 0.00216
Au11 -0.00059 -0.00015 -0.00067
Au12 0.00025 -0.00005 -0.00007
Au13 -0.00003 -0.00009 0.00142
Au14 -0.00046 0.00235 -0.00115
Au15 -0.00030 0.00023 -0.00046
Au16 -0.00046 -0.00011 -0.00019
Au17 -0.00365 -0.00237 0.00130
Au18 0.01809 -0.05420 0.06324
Au19 0.00002 -0.00033 -0.00010
Au20 0.00066 0.00046 -0.00105
I1 0.00080 0.00046 0.00159
I2 0.00018 -0.00015 0.00003
I3 0.00002 0.00020 0.00032
I4 0.00167 0.01179 -0.14192
I5 -0.00011 -0.00041 -0.00024
I6 0.00185 0.00096 0.00306
I7 -0.00005 -0.00039 0.00032
I8 -0.00084 -0.00085 -0.00088
I9 -0.00148 -0.00046 0.00243
I10 -0.00032 -0.00012 0.00096
I11 -0.00024 0.00102 0.00244
I12 0.00016 0.00002 0.00005
I13 0.00146 -0.00302 0.00425
I14 -0.00297 -0.00114 0.00385
I15 0.00010 0.00006 0.00002
I16 -0.00083 -0.00245 -0.00139
Cl1 -0.00055 -0.00078 0.00353
Cl2 0.00012 0.00060 -0.00382
Cl3 0.00002 0.00135 0.00273
Cl4 0.00029 -0.00016 -0.00387

I4 moved by 0.00198 0.00396 -0.01433; energy -387958.832657
Au1 0.01715 -0.04932 -0.06419
Au2 -0.00241 -0.00200 -0.00070
Au3 -0.00018 -0.00001 0.00000
Au4 -0.00022 -0.00018 0.00022
Au5 -0.00053 0.00212 -0.00054
Au6 0.00060 -0.00058 0.00118
Au7 -0.00020 0.00046 0.00129
Au8 0.00017 0.00005 0.00111
Au9 -0.00382 -0.00016 -0.00045
Au10 0.00401 -0.00017 -0.00060
Au11 -0.00041 0.00005 -0.00055
Au12 0.00018 0.00004 0.00002
Au13 -0.00034 -0.00020 0.00097
Au14 0.00056 -0.00209 -0.00107
Au15 0.00029 -0.00006 -0.00009
Au16 -0.00001 -0.00003 0.00037
Au17 0.00389 0.00258 -0.00212
Au18 -0.01969 0.05746 -0.06713
Au19 -0.00032 -0.00047 0.00014
Au20 0.00041 0.00065 -0.00084
I1 -0.00106 -0.00021 -0.00136
I2 0.00019 -0.00020 0.00046
I3 0.00007 0.00017 -0.00001
I4 -0.00059 -0.01283 0.14802
I5 0.00006 0.00002 -0.00074
I6 -0.00248 -0.00094 -0.00244
I7 -0.00043 0.00000 -0.00145
I8 0.00013 0.00087 0.00051
I9 0.00100 0.00096 -0.00148
I10 0.00019 0.00004 -0.00021
I11 0.00044 -0.00094 -0.00125
I12 -0.00001 0.00003 -0.00042
I13 -0.00112 0.00303 -0.00447
I14 0.00353 0.00101 -0.00326
I15 0.00007 -0.00001 -0.00057
I16 0.00135 0.00216 0.00132
Cl1 -0.00081 0.00028 0.00186
Cl2 -0.00050 0.00153 -0.00151
Cl3 -0.00001 -0.00192 0.00126
Cl4 0.00084 -0.00119 -0.00131

I5 moved by 0.01500 0.00000 0.00000; energy -387958.833513
Au1 0.00006 0.00001 -0.00070
Au2 0.00109 0.00119 0.00107
Au3 -0.00016 -0.00001 0.00000
Au4 -0.00009 0.00011 -0.00001
Au5 0.00326 0.00039 0.00169
Au6 0.00692 -0.01378 0.01758
Au7 -0.00013 0.00035 0.00005
Au8 0.00029 0.00004 0.00015
Au9 0.00012 -0.00081 0.00071
Au10 0.00012 -0.00121 0.00075
Au11 -0.00053 0.00004 -0.00071
Au12 0.00019 0.00007 0.00009
Au13 0.00460 -0.01089 -0.01274
Au14 0.00311 0.00073 -0.00322
Au15 -0.00003 -0.00007 -0.00029
Au16 -0.00020 -0.00002 0.00043
Au17 0.00101 0.00160 -0.00180
Au18 -0.00057 0.00006 -0.00013
Au19 -0.00032 -0.00040 0.00028
Au20 0.00053 0.00051 -0.00096
I1 0.00076 0.00272 -0.00057
I2 0.00025 -0.00018 0.00025
I3 -0.00004 0.00016 0.00009
I4 0.00044 0.00034 -0.00006
I5 -0.02954 0.02095 -0.00282
I6 -0.00036 -0.00002 0.00023
I7 0.00101 0.00022 -0.00150
I8 0.00078 0.00029 0.00089
I9 0.00052 0.00279 0.00128
I10 0.00016 -0.00040 -0.00002
I11 0.00017 0.00009 0.00041
I12 0.00034 -0.00055 0.00057
I13 0.00497 -0.00251 -0.00115
I14 0.00041 -0.00002 0.00037
I15 0.00162 0.00054 0.00100
I16 0.00161 0.00031 -0.00169
Cl1 -0.00067 -0.00024 0.00268
Cl2 -0.00270 0.00098 -0.00205
Cl3 0.00291 -0.00237 0.00322
Cl4 -0.00195 -0.00097 -0.00339

I5 moved by -0.01500 0.00000 0.00000; energy -387958.833515
Au1 0.00074 -0.00030 -0.00105
Au2 -0.00122 -0.00144 -0.00142
Au3 -0.00022 0.00004 -0.00009
Au4 0.00006 0.00018 0.00016
Au5 -0.00291 -0.00019 -0.00224
Au6 -0.00613 0.01316 -0.01516
Au7 -0.00025 0.00027 0.00050
Au8 0.00026 0.00019 0.00013
Au9 -0.00049 0.00119 0.00084
Au10 -0.00038 0.00087 0.00081
Au11 -0.00046 -0.00013 -0.00049
Au12 0.00023 -0.00007 -0.00013
Au13 -0.00471 0.01034 0.01489
Au14 -0.00306 -0.00049 0.00107
Au15 0.00004 0.00025 -0.00025
Au16 -0.00027 -0.00011 -0.00025
Au17 -0.00082 -0.00144 0.00102
Au18 0.00027 -0.00006 0.00016
Au19 0.00001 -0.00040 -0.00026
Au20 0.00053 0.00060 -0.00093
I1 -0.00102 -0.00242 0.00081
I2 0.00013 -0.00018 0.00024
I3 0.00014 0.00021 0.00020
I4 -0.00013 -0.00018 -0.00010
I5 0.02943 -0.02122 0.00208
I6 -0.00030 0.00001 0.00035
I7 -0.00147 -0.00060 0.00034
I8 -0.00149 -0.00026 -0.00124
I9 -0.00101 -0.00233 -0.00030
I10 -0.00029 0.00031 0.00073
I11 0.00004 -0.00004 0.00072
I12 -0.00020 0.00061 -0.00098
I13 -0.00443 0.00222 0.00116
I14 0.00026 -0.00008 0.00010
I15 -0.00148 -0.00050 -0.00158
I16 -0.00108 -0.00062 0.00162
Cl1 -0.00071 -0.00021 0.00264
Cl2 0.00230 0.00109 -0.00322
Cl3 -0.00302 0.00204 0.00085
Cl4 0.00310 -0.00032 -0.00174

I5 moved by -0.00007 0.01500 0.00001; energy -387958.833057
Au1 0.00036 -0.00044 -0.00103
Au2 0.00300 0.00098 0.00136
Au3 -0.00019 0.00000 -0.00010
Au4 -0.00001 0.00010 0.00003
Au5 -0.00139 -0.00080 -0.00087
Au6 -0.01193 0.03628 -0.04266
Au7 -0.00018 0.00029 0.00020
Au8 0.00021 0.00015 0.00027
Au9 -0.00106 0.00198 0.00049
Au10 -0.00107 0.00201 0.00106
Au11 -0.00052 0.00007 -0.00050
Au12 0.00017 0.00019 -0.00020
Au13 -0.01138 0.03771 0.04897
Au14 -0.00156 -0.00093 -0.00037
Au15 -0.00007 0.00018 -0.00047
Au16 -0.00021 -0.00010 0.00014
Au17 0.00343 0.00147 -0.00215
Au18 -0.00018 -0.00034 0.00019
Au19 -0.00016 -0.00048 0.00007
Au20 0.00054 0.00052 -0.00091
I1 0.00235 0.00440 -0.00101
I2 0.00025 -0.00022 0.00029
I3 0.00004 0.00011 0.00017
I4 0.00042 0.00067 -0.00010
I5 0.02114 -0.09009 -0.00448
I6 -0.00036 0.00009 0.00038
I7 0.00015 0.00003 -0.00084
I8 -0.00010 0.00000 0.00027
I9 0.00219 0.00507 0.00167
I10 -0.00043 0.00108 0.00153
I11 0.00012 -0.00001 0.00058
I12 -0.00051 0.00168 -0.00198
I13 -0.00214 0.00061 0.00066
I14 0.00035 -0.00001 0.00021
I15 0.00060 0.00026 0.00020
I16 0.00047 -0.00042 -0.00043
Cl1 -0.00067 -0.00025 0.00262
Cl2 -0.00067 -0.00038 -0.00498
Cl3 -0.00132 0.00055 0.00152
Cl4 0.00030 -0.00201 0.00017

I5 moved by 0.00007 -0.01500 -0.00001; energy -387958.833063
Au1 0.00044 0.00015 -0.00072
Au2 -0.00310 -0.00125 -0.00171
Au3 -0.00018 0.00004 0.00001
Au4 -0.00001 0.00019 0.00012
Au5 0.00167 0.00101 0.00024
Au6 0.01352 -0.03788 0.04723
Au7 -0.00020 0.00033 0.00036
Au8 0.00034 0.00008 0.00000
Au9 0.00070 -0.00163 0.00106
Au10 0.00080 -0.00233 0.00051
Au11 -0.00047 -0.00017 -0.00071
Au12 0.00025 -0.00018 0.00015
Au13 0.01058 -0.03718 -0.04445
Au14 0.00169 0.00119 -0.00186
Au15 0.00008 0.00000 -0.00008
Au16 -0.00026 -0.00004 0.00005
Au17 -0.00327 -0.00130 0.00137
Au18 -0.00012 0.00033 -0.00016
Au19 -0.00014 -0.00032 -0.00004
Au20 0.00052 0.00059 -0.00097
I1 -0.00254 -0.00403 0.00125
I2 0.00013 -0.00014 0.00020
I3 0.00005 0.00026 0.00013
I4 -0.00011 -0.00051 -0.00005
I5 -0.02131 0.08970 -0.00099
I6 -0.00030 -0.00009 0.00019
I7 -0.00065 -0.00043 -0.00028
I8 -0.00061 0.00003 -0.00063
I9 -0.00275 -0.00470 -0.00070
I10 0.00032 -0.00120 -0.00086
I11 0.00009 0.00005 0.00054
I12 0.00064 -0.00158 0.00152
I13 0.00258 -0.00081 -0.00061
I14 0.00032 -0.00009 0.00025
I15 -0.00042 -0.00021 -0.00074
I16 0.00005 0.00012 0.00034
Cl1 -0.00070 -0.00020 0.00270
Cl2 0.00033 0.00242 -0.00014
Cl3 0.00129 -0.00096 0.00259
Cl4 0.00078 0.00076 -0.00514

I5 moved by -0.00198 -0.00396 0.01433; energy -387958.832655
Au1 0.00054 -0.00020 -0.00071
Au2 0.00212 0.00145 0.00023
Au3 -0.00018 0.00003 -0.00007
Au4 0.00009 0.00020 -0.00057
Au5 0.00405 0.00039 0.00057
Au6 0.02284 -0.06380 0.07702
Au7 -0.00007 0.00034 0.00013
Au8 0.00041 0.00038 0.00008
Au9 0.00068 -0.00221 0.00093
Au10 -0.00067 0.00186 0.00085
Au11 -0.00075 0.00008 -0.00070
Au12 0.00050 -0.00027 -0.00006
Au13 -0.01509 0.04797 0.05860
Au14 -0.00415 0.00026 0.00024
Au15 -0.00011 -0.00025 -0.00025
Au16 -0.00033 -0.00007 -0.00008
Au17 -0.00420 -0.00291 0.00143
Au18 -0.00019 0.00025 0.00015
Au19 -0.00029 -0.00048 -0.00067
Au20 0.00057 0.00056 -0.00102
I1 -0.00056 -0.00065 -0.00063
I2 0.00007 -0.00013 0.00039
I3 0.00008 0.00020 -0.00008
I4 0.00004 -0.00012 0.00018
I5 -0.00457 0.02000 -0.14653
I6 -0.00037 0.00004 0.00055
I7 -0.00182 -0.00076 0.00130
I8 0.00071 0.00044 0.00127
I9 -0.00136 -0.00215 -0.00123
I10 -0.00022 0.00041 0.00140
I11 0.00001 0.00001 0.00100
I12 0.00058 -0.00149 0.00212
I13 0.00049 -0.00034 -0.00125
I14 0.00048 -0.00009 0.00065
I15 0.00157 0.00056 0.00168
I16 -0.00156 -0.00088 0.00264
Cl1 -0.00063 -0.00024 0.00291
Cl2 0.00103 -0.00025 -0.00109
Cl3 -0.00033 0.00049 0.00070
Cl4 0.00060 0.00137 -0.00209

I5 moved by 0.00198 0.00396 -0.01433; energy -387958.832699
Au1 0.00026 -0.00009 -0.00104
Au2 -0.00225 -0.00172 -0.00062
Au3 -0.00019 0.00000 -0.00002
Au4 -0.00012 0.00009 0.00075
Au5 -0.00373 -0.00018 -0.00119
Au6 -0.02027 0.05948 -0.07022
Au7 -0.00031 0.00027 0.00044
Au8 0.00014 -0.00015 0.00020
Au9 -0.00102 0.00255 0.00062
Au10 0.00040 -0.00219 0.00073
Au11 -0.00024 -0.00017 -0.00051
Au12 -0.00009 0.00028 0.00001
Au13 0.01428 -0.04629 -0.05440
Au14 0.00422 0.00002 -0.00246
Au15 0.00012 0.00044 -0.00030
Au16 -0.00013 -0.00006 0.00027
Au17 0.00433 0.00305 -0.00223
Au18 -0.00010 -0.00026 -0.00012
Au19 -0.00001 -0.00033 0.00073
Au20 0.00049 0.00055 -0.00086
I1 0.00030 0.00091 0.00089
I2 0.00031 -0.00023 0.00010
I3 0.00001 0.00017 0.00038
I4 0.00026 0.00028 -0.00033
I5 0.00345 -0.01876 0.13933
I6 -0.00029 -0.00004 0.00002
I7 0.00140 0.00039 -0.00252
I8 -0.00141 -0.00040 -0.00162
I9 0.00086 0.00263 0.00220
I10 0.00010 -0.00052 -0.00072
I11 0.00021 0.00003 0.00012
I12 -0.00046 0.00161 -0.00261
I13 -0.00009 0.00014 0.00129
I14 0.00020 0.00000 -0.00019
I15 -0.00144 -0.00053 -0.00227
I16 0.00205 0.00057 -0.00267
Cl1 -0.00074 -0.00021 0.00241
Cl2 -0.00131 0.00214 -0.00403
Cl3 0.00031 -0.00089 0.00340
Cl4 0.00050 -0.00255 -0.00299

I6 moved by 0.01500 0.00000 0.00000; energy -387958.833205
Au1 0.00058 -0.00010 -0.00066
Au2 -0.00008 -0.00016 -0.00026
Au3 -0.00052 -0.00003 -0.00028
Au4 0.00157 0.00095 0.00060
Au5 0.00013 0.00013 -0.00023
Au6 0.00052 -0.00029 0.00111
Au7 0.02400 0.01011 0.03608
Au8 0.00133 -0.00260 0.00190
Au9 -0.00011 0.00014 0.00056
Au10 -0.00017 -0.00014 0.00072
Au11 -0.00134 0.00107 -0.00138
Au12 -0.00053 0.00090 0.00041
Au13 -0.00021 -0.00017 0.00113
Au14 -0.00006 0.00015 -0.00102
Au15 0.00082 -0.00218 -0.00157
Au16 0.02680 0.00756 -0.03685
Au17 0.00009 0.00007 -0.00033
Au18 0.00008 0.00004 0.00018
Au19 0.00157 0.00034 -0.00059
Au20 0.00018 0.00051 -0.00073
I1 -0.00013 0.00014 0.00026
I2 0.00089 0.00223 -0.00011
I3 0.00051 0.00004 0.00017
I4 0.00266 0.00098 0.00274
I5 -0.00005 -0.00023 -0.00055
I6 -0.07037 -0.01530 -0.00070
I7 -0.00048 0.00040 0.00225
I8 -0.00042 0.00003 -0.00020
I9 -0.00022 0.00027 0.00042
I10 0.00001 -0.00013 0.00058
I11 0.00405 -0.00232 0.00127
I12 0.00029 -0.00005 -0.00040
I13 0.00034 -0.00012 -0.00019
I14 0.00633 -0.00307 -0.00062
I15 -0.00003 0.00031 -0.00332
I16 0.00058 -0.00069 0.00029
Cl1 0.00013 0.00115 0.00304
Cl2 0.00054 0.00123 -0.00307
Cl3 0.00002 -0.00021 0.00210
Cl4 0.00069 -0.00096 -0.00275

I6 moved by -0.01500 0.00000 0.00000; energy -387958.833214
Au1 0.00021 -0.00019 -0.00109
Au2 -0.00003 -0.00011 -0.00010
Au3 0.00015 0.00007 0.00018
Au4 -0.00158 -0.00066 -0.00044
Au5 0.00017 0.00007 -0.00037
Au6 0.00054 -0.00050 0.00140
Au7 -0.02409 -0.00916 -0.03408
Au8 -0.00078 0.00281 -0.00161
Au9 -0.00024 0.00022 0.00098
Au10 -0.00010 -0.00018 0.00084
Au11 0.00034 -0.00115 0.00015
Au12 0.00095 -0.00092 -0.00048
Au13 -0.00017 -0.00012 0.00126
Au14 0.00016 0.00011 -0.00119
Au15 -0.00082 0.00236 0.00104
Au16 -0.02775 -0.00796 0.03873
Au17 0.00009 0.00011 -0.00047
Au18 -0.00040 -0.00006 -0.00015
Au19 -0.00188 -0.00114 0.00063
Au20 0.00088 0.00059 -0.00116
I1 -0.00012 0.00011 -0.00002
I2 -0.00052 -0.00257 0.00062
I3 -0.00041 0.00032 0.00013
I4 -0.00242 -0.00084 -0.00300
I5 0.00000 -0.00016 -0.00044
I6 0.06989 0.01527 -0.00202
I7 0.00004 -0.00075 -0.00326
I8 -0.00029 0.00000 -0.00015
I9 -0.00029 0.00022 0.00056
I10 -0.00015 0.00004 0.00015
I11 -0.00394 0.00242 -0.00013
I12 -0.00014 0.00011 0.00003
I13 0.00008 -0.00008 0.00022
I14 -0.00550 0.00290 0.00110
I15 0.00014 -0.00030 0.00291
I16 -0.00005 0.00038 -0.00036
Cl1 -0.00149 -0.00161 0.00231
Cl2 -0.00090 0.00091 -0.00229
Cl3 -0.00004 -0.00020 0.00199
Cl4 0.00044 -0.00038 -0.00241

I6 moved by -0.00007 0.01500 0.00001; energy -387958.833548
Au1 0.00059 -0.00015 -0.00088
Au2 -0.00004 -0.00014 -0.00016
Au3 -0.00030 -0.00037 -0.00027
Au4 0.00086 0.00047 0.00004
Au5 0.00019 0.00016 -0.00027
Au6 0.00059 -0.00037 0.00124
Au7 0.00997 0.00525 0.01479
Au8 -0.00097 0.00095 -0.00122
Au9 -0.00023 0.00009 0.00068
Au10 -0.00012 -0.00021 0.00118
Au11 -0.00108 0.00206 -0.00251
Au12 -0.00022 0.00227 0.00165
Au13 -0.00026 -0.00008 0.00156
Au14 0.00014 0.00003 -0.00106
Au15 -0.00090 0.00096 0.00064
Au16 0.00664 0.00291 -0.00975
Au17 0.00010 0.00005 -0.00057
Au18 -0.00019 -0.00002 0.00009
Au19 0.00063 -0.00015 -0.00003
Au20 0.00032 0.00021 -0.00070
I1 -0.00011 0.00014 0.00006
I2 0.00245 0.00472 -0.00035
I3 -0.00009 0.00038 0.00018
I4 0.00108 0.00036 0.00110
I5 -0.00004 -0.00010 -0.00043
I6 -0.01536 -0.02496 -0.00414
I7 0.00018 -0.00173 0.00042
I8 -0.00036 -0.00008 -0.00022
I9 -0.00026 0.00022 0.00054
I10 -0.00027 0.00088 -0.00063
I11 -0.00219 0.00087 0.00017
I12 0.00000 0.00069 0.00033
I13 0.00027 -0.00014 0.00001
I14 -0.00276 0.00092 0.00087
I15 0.00056 -0.00170 -0.00128
I16 -0.00038 0.00162 -0.00132
Cl1 0.00137 0.00268 0.00341
Cl2 -0.00006 0.00133 -0.00276
Cl3 -0.00009 -0.00008 0.00186
Cl4 0.00031 0.00006 -0.00227

I6 moved by 0.00007 -0.01500 -0.00001; energy -387958.833549
Au1 0.00021 -0.00013 -0.00087
Au2 -0.00007 -0.00013 -0.00021
Au3 -0.00008 0.00040 0.00017
Au4 -0.00090 -0.00019 0.00012
Au5 0.00011 0.00004 -0.00034
Au6 0.00047 -0.00042 0.00128
Au7 -0.01050 -0.00487 -0.01430
Au8 0.00153 -0.00071 0.00151
Au9 -0.00013 0.00028 0.00087
Au10 -0.00015 -0.00010 0.00037
Au11 0.00009 -0.00218 0.00134
Au12 0.00064 -0.00224 -0.00166
Au13 -0.00012 -0.00021 0.00082
Au14 -0.00003 0.00022 -0.00115
Au15 0.00090 -0.00079 -0.00117
Au16 -0.00685 -0.00283 0.00968
Au17 0.00008 0.00012 -0.00024
Au18 -0.00012 0.00000 -0.00005
Au19 -0.00092 -0.00064 0.00008
Au20 0.00075 0.00089 -0.00119
I1 -0.00014 0.00011 0.00017
I2 -0.00199 -0.00495 0.00084
I3 0.00019 -0.00002 0.00012
I4 -0.00079 -0.00019 -0.00128
I5 -0.00001 -0.00029 -0.00056
I6 0.01457 0.02488 0.00504
I7 -0.00065 0.00133 -0.00155
I8 -0.00035 0.00011 -0.00014
I9 -0.00025 0.00027 0.00045
I10 0.00014 -0.00097 0.00138
I11 0.00237 -0.00083 0.00096
I12 0.00014 -0.00064 -0.00069
I13 0.00014 -0.00006 0.00002
I14 0.00347 -0.00100 -0.00041
I15 -0.00042 0.00176 0.00074
I16 0.00089 -0.00188 0.00120
Cl1 -0.00282 -0.00322 0.00190
Cl2 -0.00032 0.00081 -0.00258
Cl3 0.00007 -0.00032 0.00223
Cl4 0.00084 -0.00143 -0.00292

I6 moved by -0.00198 -0.00396 0.01433; energy -387958.832708
Au1 0.00087 -0.00037 -0.00104
Au2 -0.00009 -0.00014 -0.00030
Au3 -0.00020 -0.00012 0.00025
Au4 0.00137 0.00041 0.00015
Au5 0.00007 0.00003 -0.00042
Au6 0.00039 -0.00026 0.00113
Au7 0.04147 0.01675 0.05421
Au8 0.00285 -0.00280 0.00185
Au9 -0.00031 0.00002 0.00059
Au10 -0.00011 -0.00018 0.00040
Au11 -0.00015 -0.00417 0.00155
Au12 0.00023 0.00253 0.00061
Au13 -0.00010 -0.00036 0.00058
Au14 -0.00006 0.00007 -0.00199
Au15 -0.00157 0.00266 0.00075
Au16 -0.05682 -0.01677 0.07036
Au17 0.00005 0.00031 -0.00078
Au18 0.00001 0.00039 -0.00025
Au19 -0.00253 -0.00098 0.00038
Au20 0.00068 0.00086 -0.00084
I1 -0.00003 0.00011 0.00042
I2 -0.00018 -0.00120 -0.00078
I3 0.00004 0.00015 0.00029
I4 0.00170 0.00057 0.00243
I5 -0.00008 -0.00013 -0.00022
I6 0.01450 0.00432 -0.14161
I7 0.00255 0.00131 0.00269
I8 -0.00029 0.00011 -0.00038
I9 -0.00025 0.00026 0.00070
I10 0.00036 -0.00105 0.00194
I11 -0.00058 0.00055 -0.00046
I12 -0.00012 0.00036 0.00051
I13 -0.00003 -0.00021 0.00056
I14 0.00124 -0.00039 -0.00135
I15 -0.00305 -0.00034 0.00444
I16 0.00094 -0.00179 0.00209
Cl1 -0.00191 -0.00167 0.00109
Cl2 -0.00094 0.00073 -0.00145
Cl3 0.00001 -0.00025 0.00271
Cl4 0.00008 0.00068 -0.00082

I6 moved by 0.00198 0.00396 -0.01433; energy -387958.832729
Au1 -0.00008 0.00008 -0.00071
Au2 -0.00003 -0.00013 -0.00006
Au3 -0.00018 0.00016 -0.00035
Au4 -0.00140 -0.00012 0.00001
Au5 0.00023 0.00018 -0.00018
Au6 0.00067 -0.00054 0.00139
Au7 -0.04010 -0.01528 -0.05184
Au8 -0.00227 0.00301 -0.00158
Au9 -0.00005 0.00035 0.00096
Au10 -0.00016 -0.00014 0.00116
Au11 -0.00084 0.00401 -0.00274
Au12 0.00020 -0.00252 -0.00068
Au13 -0.00028 0.00008 0.00183
Au14 0.00017 0.00020 -0.00019
Au15 0.00156 -0.00246 -0.00131
Au16 0.05300 0.01590 -0.06602
Au17 0.00014 -0.00014 -0.00002
Au18 -0.00032 -0.00040 0.00029
Au19 0.00220 0.00016 -0.00034
Au20 0.00039 0.00024 -0.00104
I1 -0.00022 0.00015 -0.00018
I2 0.00056 0.00083 0.00130
I3 0.00007 0.00021 0.00000
I4 -0.00144 -0.00043 -0.00265
I5 0.00002 -0.00026 -0.00077
I6 -0.01343 -0.00439 0.13598
I7 -0.00291 -0.00164 -0.00369
I8 -0.00043 -0.00008 0.00003
I9 -0.00026 0.00023 0.00028
I10 -0.00049 0.00095 -0.00118
I11 0.00080 -0.00052 0.00160
I12 0.00027 -0.00030 -0.00088
I13 0.00045 0.00000 -0.00053
I14 -0.00058 0.00031 0.00182
I15 0.00301 0.00034 -0.00473
I16 -0.00045 0.00155 -0.00225
Cl1 0.00052 0.00121 0.00423
Cl2 0.00061 0.00142 -0.00395
Cl3 -0.00004 -0.00015 0.00137
Cl4 0.00107 -0.00207 -0.00439

I7 moved by 0.01500 0.00000 0.00000; energy -387958.833233
Au1 0.00040 -0.00005 -0.00071
Au2 -0.00008 -0.00016 -0.00019
Au3 -0.00096 0.00108 -0.00058
Au4 0.02467 0.00828 -0.03625
Au5 0.00014 0.00005 -0.00018
Au6 0.00060 -0.00035 0.00114
Au7 0.02375 0.00852 0.03434
Au8 -0.00044 0.00121 0.00070
Au9 -0.00030 0.00021 0.00070
Au10 -0.00015 -0.00017 0.00071
Au11 -0.00090 -0.00018 -0.00088
Au12 0.00129 -0.00255 0.00153
Au13 -0.00004 -0.00012 0.00105
Au14 0.00013 0.00005 -0.00096
Au15 0.00143 0.00085 -0.00088
Au16 0.00115 0.00072 0.00072
Au17 0.00007 0.00010 -0.00035
Au18 -0.00025 0.00005 0.00000
Au19 0.00082 -0.00284 -0.00146
Au20 0.00013 0.00041 -0.00064
I1 0.00016 -0.00050 -0.00040
I2 0.00038 -0.00026 0.00049
I3 0.00105 0.00319 0.00066
I4 0.00033 0.00007 0.00014
I5 0.00119 0.00021 -0.00187
I6 -0.00062 0.00039 0.00315
I7 -0.06664 -0.01492 0.00266
I8 -0.00033 0.00010 -0.00025
I9 -0.00036 0.00028 0.00047
I10 0.00078 0.00252 -0.00014
I11 0.00001 0.00040 -0.00255
I12 0.00523 -0.00267 -0.00121
I13 0.00046 -0.00093 0.00073
I14 0.00047 -0.00010 0.00002
I15 0.00528 -0.00284 0.00065
I16 0.00036 -0.00011 -0.00018
Cl1 -0.00007 -0.00023 0.00267
Cl2 -0.00019 0.00102 -0.00268
Cl3 0.00053 -0.00007 0.00228
Cl4 0.00053 -0.00064 -0.00246

I7 moved by -0.01500 0.00000 0.00000; energy -387958.833241
Au1 0.00041 -0.00024 -0.00104
Au2 -0.00004 -0.00010 -0.00018
Au3 0.00059 -0.00107 0.00051
Au4 -0.02433 -0.00772 0.03490
Au5 0.00016 0.00015 -0.00042
Au6 0.00045 -0.00044 0.00137
Au7 -0.02449 -0.00817 -0.03528
Au8 0.00100 -0.00096 -0.00041
Au9 -0.00006 0.00014 0.00084
Au10 -0.00012 -0.00015 0.00085
Au11 -0.00010 0.00008 -0.00033
Au12 -0.00086 0.00257 -0.00160
Au13 -0.00034 -0.00017 0.00134
Au14 -0.00002 0.00021 -0.00125
Au15 -0.00142 -0.00068 0.00033
Au16 -0.00163 -0.00086 -0.00053
Au17 0.00012 0.00007 -0.00045
Au18 -0.00006 -0.00006 0.00003
Au19 -0.00112 0.00202 0.00149
Au20 0.00093 0.00070 -0.00124
I1 -0.00040 0.00075 0.00063
I2 0.00000 -0.00010 0.00000
I3 -0.00095 -0.00280 -0.00038
I4 -0.00003 0.00010 -0.00029
I5 -0.00128 -0.00061 0.00094
I6 -0.00009 -0.00043 -0.00271
I7 0.06618 0.01454 -0.00057
I8 -0.00038 -0.00007 -0.00011
I9 -0.00015 0.00021 0.00051
I10 -0.00090 -0.00263 0.00086
I11 0.00026 -0.00032 0.00355
I12 -0.00523 0.00280 0.00084
I13 -0.00005 0.00074 -0.00072
I14 0.00020 0.00001 0.00045
I15 -0.00498 0.00281 -0.00120
I16 0.00016 -0.00019 0.00010
Cl1 -0.00130 -0.00023 0.00266
Cl2 -0.00019 0.00112 -0.00264
Cl3 -0.00053 -0.00032 0.00185
Cl4 0.00061 -0.00070 -0.00271

I7 moved by -0.00007 0.01500 0.00001; energy -387958.833523
Au1 0.00050 -0.00017 -0.00088
Au2 -0.00009 -0.00008 0.00012
Au3 -0.00053 0.00261 -0.00201
Au4 0.00777 0.00288 -0.01119
Au5 0.00012 0.00020 -0.00068
Au6 0.00063 -0.00039 0.00127
Au7 0.00812 0.00378 0.01227
Au8 -0.00006 0.00253 0.00194
Au9 -0.00012 -0.00002 0.00091
Au10 -0.00006 -0.00013 0.00075
Au11 -0.00059 -0.00040 -0.00079
Au12 -0.00090 0.00081 -0.00115
Au13 -0.00026 -0.00018 0.00113
Au14 0.00001 0.00005 -0.00104
Au15 0.00072 0.00035 -0.00031
Au16 0.00048 0.00020 0.00014
Au17 0.00013 0.00012 -0.00037
Au18 -0.00019 -0.00021 -0.00011
Au19 -0.00122 0.00045 0.00113
Au20 0.00043 0.00023 -0.00071
I1 -0.00080 0.00209 0.00175
I2 0.00016 0.00062 -0.00035
I3 0.00304 0.00566 0.00078
I4 0.00018 0.00026 -0.00023
I5 0.00038 0.00003 -0.00095
I6 0.00023 -0.00153 0.00147
I7 -0.01467 -0.02822 -0.00070
I8 -0.00035 -0.00004 -0.00009
I9 -0.00028 0.00012 0.00051
I10 0.00244 0.00476 -0.00022
I11 0.00057 -0.00155 -0.00051
I12 -0.00275 0.00091 0.00044
I13 -0.00048 0.00213 -0.00197
I14 0.00032 0.00071 0.00078
I15 -0.00267 0.00098 -0.00081
I16 0.00032 -0.00015 -0.00006
Cl1 -0.00087 -0.00003 0.00263
Cl2 -0.00027 0.00122 -0.00249
Cl3 0.00006 0.00008 0.00218
Cl4 0.00057 -0.00068 -0.00260

I7 moved by 0.00007 -0.01500 -0.00001; energy -387958.833528
Au1 0.00031 -0.00012 -0.00088
Au2 -0.00003 -0.00018 -0.00048
Au3 0.00015 -0.00255 0.00187
Au4 -0.00801 -0.00282 0.01155
Au5 0.00019 0.00000 0.00008
Au6 0.00042 -0.00039 0.00124
Au7 -0.00831 -0.00294 -0.01154
Au8 0.00061 -0.00233 -0.00171
Au9 -0.00024 0.00037 0.00064
Au10 -0.00021 -0.00019 0.00081
Au11 -0.00041 0.00031 -0.00042
Au12 0.00132 -0.00082 0.00109
Au13 -0.00012 -0.00012 0.00126
Au14 0.00010 0.00022 -0.00117
Au15 -0.00073 -0.00018 -0.00025
Au16 -0.00093 -0.00033 0.00004
Au17 0.00006 0.00005 -0.00043
Au18 -0.00011 0.00021 0.00015
Au19 0.00093 -0.00124 -0.00111
Au20 0.00063 0.00088 -0.00117
I1 0.00054 -0.00179 -0.00147
I2 0.00022 -0.00098 0.00083
I3 -0.00283 -0.00515 -0.00047
I4 0.00012 -0.00010 0.00008
I5 -0.00044 -0.00042 -0.00001
I6 -0.00092 0.00153 -0.00091
I7 0.01419 0.02782 -0.00082
I8 -0.00035 0.00007 -0.00026
I9 -0.00022 0.00037 0.00047
I10 -0.00266 -0.00498 0.00097
I11 -0.00034 0.00158 0.00163
I12 0.00286 -0.00086 -0.00080
I13 0.00092 -0.00237 0.00205
I14 0.00036 -0.00080 -0.00032
I15 0.00287 -0.00093 0.00027
I16 0.00020 -0.00015 -0.00002
Cl1 -0.00051 -0.00043 0.00269
Cl2 -0.00012 0.00092 -0.00283
Cl3 -0.00008 -0.00048 0.00194
Cl4 0.00056 -0.00066 -0.00256

I7 moved by -0.00198 -0.00396 0.01433; energy -387958.832727
Au1 0.00058 -0.00032 -0.00106
Au2 0.00003 -0.00034 -0.00053
Au3 0.00004 -0.00424 0.00184
Au4 -0.05181 -0.01698 0.06669
Au5 0.00006 0.00028 -0.00047
Au6 0.00016 -0.00025 0.00117
Au7 0.04055 0.01431 0.05071
Au8 0.00041 0.00260 0.00079
Au9 -0.00002 0.00026 -0.00024
Au10 -0.00013 -0.00009 0.00068
Au11 -0.00057 -0.00031 -0.00032
Au12 0.00240 -0.00255 0.00139
Au13 -0.00037 -0.00043 0.00109
Au14 0.00008 0.00035 -0.00136
Au15 -0.00222 -0.00053 -0.00004
Au16 0.00117 0.00017 0.00018
Au17 0.00006 0.00004 -0.00051
Au18 -0.00010 0.00020 -0.00105
Au19 -0.00197 0.00239 0.00127
Au20 0.00076 0.00108 -0.00082
I1 -0.00082 0.00162 0.00238
I2 0.00037 -0.00101 0.00127
I3 -0.00134 -0.00253 -0.00162
I4 0.00041 -0.00018 0.00081
I5 -0.00121 -0.00059 0.00158
I6 0.00212 0.00127 0.00333
I7 0.01323 0.00929 -0.13479
I8 -0.00037 0.00008 0.00007
I9 -0.00021 0.00023 0.00015
I10 -0.00036 -0.00087 -0.00081
I11 -0.00254 -0.00048 0.00503
I12 0.00087 -0.00027 -0.00164
I13 0.00118 -0.00310 0.00353
I14 0.00013 0.00030 0.00099
I15 -0.00063 0.00067 -0.00163
I16 0.00000 -0.00017 0.00045
Cl1 -0.00070 -0.00028 0.00287
Cl2 -0.00022 0.00120 -0.00208
Cl3 0.00040 -0.00010 0.00301
Cl4 0.00060 -0.00070 -0.00231

I7 moved by 0.00198 0.00396 -0.01433; energy -387958.832709
Au1 0.00022 0.00002 -0.00069
Au2 -0.00014 0.00007 0.00016
Au3 -0.00042 0.00434 -0.00195
Au4 0.05506 0.01814 -0.07081
Au5 0.00024 -0.00007 -0.00013
Au6 0.00088 -0.00053 0.00134
Au7 -0.04273 -0.01445 -0.05197
Au8 0.00014 -0.00237 -0.00050
Au9 -0.00033 0.00011 0.00175
Au10 -0.00014 -0.00023 0.00088
Au11 -0.00042 0.00021 -0.00089
Au12 -0.00200 0.00257 -0.00144
Au13 -0.00002 0.00013 0.00130
Au14 0.00003 -0.00009 -0.00086
Au15 0.00225 0.00071 -0.00051
Au16 -0.00163 -0.00031 0.00000
Au17 0.00013 0.00014 -0.00029
Au18 -0.00020 -0.00021 0.00105
Au19 0.00168 -0.00322 -0.00122
Au20 0.00030 0.00002 -0.00107
I1 0.00056 -0.00134 -0.00210
I2 0.00001 0.00067 -0.00080
I3 0.00146 0.00289 0.00194
I4 -0.00010 0.00033 -0.00095
I5 0.00110 0.00018 -0.00247
I6 -0.00291 -0.00133 -0.00289
I7 -0.01527 -0.00979 0.13994
I8 -0.00034 -0.00005 -0.00043
I9 -0.00030 0.00026 0.00083
I10 0.00024 0.00079 0.00152
I11 0.00297 0.00058 -0.00417
I12 -0.00071 0.00031 0.00127
I13 -0.00072 0.00280 -0.00339
I14 0.00055 -0.00040 -0.00052
I15 0.00078 -0.00061 0.00107
I16 0.00052 -0.00013 -0.00053
Cl1 -0.00068 -0.00017 0.00246
Cl2 -0.00016 0.00093 -0.00322
Cl3 -0.00040 -0.00029 0.00112
Cl4 0.00054 -0.00064 -0.00285

I8 moved by 0.01500 0.00000 0.00000; energy -387958.833539
Au1 0.00134 0.00091 -0.00179
Au2 0.00282 -0.00723 0.01013
Au3 -0.00020 0.00004 -0.00042
Au4 -0.00004 0.00021 0.00023
Au5 0.00535 -0.01086 -0.01612
Au6 0.00107 0.00050 0.00236
Au7 -0.00016 0.00026 0.00029
Au8 0.00028 -0.00003 0.00016
Au9 0.00010 -0.00059 0.00083
Au10 -0.00050 0.00013 0.00058
Au11 -0.00046 -0.00001 -0.00041
Au12 0.00001 -0.00008 -0.00017
Au13 0.00220 0.00028 0.00325
Au14 0.00246 0.00051 -0.00281
Au15 0.00000 -0.00009 -0.00029
Au16 -0.00023 -0.00010 0.00003
Au17 -0.00032 0.00016 -0.00017
Au18 0.00016 -0.00076 0.00010
Au19 -0.00016 -0.00035 -0.00015
Au20 0.00055 0.00057 -0.00071
I1 -0.00200 -0.00025 0.00091
I2 0.00312 0.00080 -0.00222
I3 0.00004 0.00011 0.00020
I4 0.00106 0.00256 0.00022
I5 0.00111 0.00006 0.00084
I6 -0.00040 0.00000 0.00035
I7 -0.00022 -0.00019 -0.00058
I8 -0.02573 0.01885 0.00750
I9 -0.00002 0.00041 0.00045
I10 -0.00004 -0.00006 0.00041
I11 0.00041 -0.00106 0.00172
I12 0.00023 0.00014 -0.00043
I13 -0.00146 -0.00078 -0.00121
I14 0.00064 -0.00115 -0.00089
I15 0.00005 0.00002 -0.00018
I16 0.00500 -0.00235 0.00038
Cl1 -0.00025 -0.00009 0.00282
Cl2 0.00015 0.00277 -0.00329
Cl3 0.00055 -0.00026 0.00158
Cl4 0.00350 -0.00300 -0.00350

I8 moved by -0.01500 0.00000 0.00000; energy -387958.833550
Au1 -0.00054 -0.00119 0.00002
Au2 -0.00269 0.00669 -0.01023
Au3 -0.00018 -0.00001 0.00033
Au4 0.00003 0.00007 -0.00008
Au5 -0.00530 0.01122 0.01558
Au6 -0.00001 -0.00129 0.00014
Au7 -0.00022 0.00036 0.00027
Au8 0.00027 0.00027 0.00011
Au9 -0.00045 0.00093 0.00070
Au10 0.00023 -0.00045 0.00098
Au11 -0.00053 -0.00008 -0.00079
Au12 0.00042 0.00007 0.00013
Au13 -0.00261 -0.00058 -0.00091
Au14 -0.00231 -0.00026 0.00056
Au15 0.00000 0.00025 -0.00026
Au16 -0.00024 -0.00004 0.00016
Au17 0.00051 0.00001 -0.00063
Au18 -0.00047 0.00077 -0.00007
Au19 -0.00015 -0.00045 0.00018
Au20 0.00051 0.00054 -0.00116
I1 0.00176 0.00052 -0.00067
I2 -0.00280 -0.00119 0.00278
I3 0.00006 0.00026 0.00010
I4 -0.00076 -0.00236 -0.00038
I5 -0.00116 -0.00046 -0.00184
I6 -0.00027 0.00000 0.00022
I7 -0.00026 -0.00019 -0.00055
I8 0.02501 -0.01867 -0.00821
I9 -0.00049 0.00008 0.00053
I10 -0.00009 -0.00003 0.00033
I11 -0.00019 0.00110 -0.00055
I12 -0.00009 -0.00008 0.00007
I13 0.00186 0.00055 0.00123
I14 0.00004 0.00106 0.00139
I15 0.00011 0.00002 -0.00037
I16 -0.00435 0.00197 -0.00046
Cl1 -0.00111 -0.00036 0.00251
Cl2 -0.00053 -0.00066 -0.00202
Cl3 -0.00057 -0.00014 0.00251
Cl4 -0.00244 0.00173 -0.00165

I8 moved by -0.00007 0.01500 0.00001; energy -387958.833173
Au1 0.00292 0.00081 -0.00224
Au2 -0.00805 0.02995 -0.04113
Au3 -0.00018 -0.00001 -0.00011
Au4 -0.00010 0.00035 -0.00014
Au5 -0.00971 0.02623 0.03724
Au6 0.00303 0.00023 0.00293
Au7 -0.00019 0.00028 0.00019
Au8 0.00023 0.00025 0.00035
Au9 -0.00076 0.00163 0.00023
Au10 0.00000 -0.00046 0.00109
Au11 -0.00047 -0.00005 -0.00056
Au12 0.00023 -0.00018 -0.00008
Au13 -0.00155 -0.00105 0.00035
Au14 -0.00105 -0.00063 -0.00055
Au15 -0.00004 0.00029 -0.00049
Au16 -0.00022 -0.00011 0.00008
Au17 0.00008 -0.00025 -0.00060
Au18 -0.00102 0.00148 0.00058
Au19 -0.00023 -0.00020 0.00021
Au20 0.00055 0.00053 -0.00084
I1 -0.00043 0.00005 -0.00318
I2 0.00113 0.00006 -0.00055
I3 0.00000 0.00034 0.00021
I4 0.00277 0.00457 0.00060
I5 0.00025 -0.00021 -0.00003
I6 -0.00031 -0.00009 0.00036
I7 -0.00016 -0.00025 -0.00051
I8 0.01846 -0.07498 0.00435
I9 -0.00011 0.00069 0.00054
I10 -0.00012 0.00001 0.00023
I11 -0.00114 0.00325 -0.00292
I12 0.00005 0.00001 -0.00028
I13 -0.00047 -0.00048 0.00294
I14 -0.00065 0.00315 0.00336
I15 0.00007 0.00002 -0.00020
I16 -0.00200 0.00054 -0.00036
Cl1 -0.00054 -0.00010 0.00275
Cl2 0.00075 0.00419 -0.00345
Cl3 -0.00001 -0.00009 0.00183
Cl4 -0.00098 0.00024 -0.00219

I8 moved by 0.00007 -0.01500 -0.00001; energy -387958.833174
Au1 -0.00210 -0.00110 0.00048
Au2 0.00766 -0.02970 0.03895
Au3 -0.00020 0.00004 0.00002
Au4 0.00009 -0.00007 0.00030
Au5 0.01037 -0.02632 -0.03939
Au6 -0.00200 -0.00101 -0.00043
Au7 -0.00019 0.00034 0.00037
Au8 0.00033 0.00000 -0.00007
Au9 0.00040 -0.00127 0.00130
Au10 -0.00027 0.00014 0.00047
Au11 -0.00052 -0.00004 -0.00065
Au12 0.00020 0.00018 0.00004
Au13 0.00119 0.00076 0.00206
Au14 0.00114 0.00089 -0.00164
Au15 0.00004 -0.00013 -0.00005
Au16 -0.00025 -0.00003 0.00011
Au17 0.00011 0.00043 -0.00020
Au18 0.00072 -0.00149 -0.00056
Au19 -0.00008 -0.00059 -0.00017
Au20 0.00051 0.00058 -0.00104
I1 0.00015 0.00027 0.00328
I2 -0.00074 -0.00040 0.00103
I3 0.00009 0.00002 0.00009
I4 -0.00241 -0.00430 -0.00076
I5 -0.00030 -0.00018 -0.00096
I6 -0.00035 0.00009 0.00021
I7 -0.00033 -0.00014 -0.00063
I8 -0.01932 0.07473 -0.00128
I9 -0.00040 -0.00020 0.00044
I10 -0.00001 -0.00010 0.00050
I11 0.00140 -0.00329 0.00419
I12 0.00010 0.00005 -0.00009
I13 0.00093 0.00022 -0.00305
I14 0.00129 -0.00316 -0.00276
I15 0.00010 0.00002 -0.00035
I16 0.00254 -0.00084 0.00027
Cl1 -0.00084 -0.00036 0.00257
Cl2 -0.00117 -0.00214 -0.00187
Cl3 -0.00001 -0.00031 0.00227
Cl4 0.00211 -0.00158 -0.00299

I8 moved by -0.00198 -0.00396 0.01433; energy -387958.832619
Au1 -0.00302 -0.00241 0.00066
Au2 0.01499 -0.05645 0.06988
Au3 0.00000 0.00008 -0.00024
Au4 0.00041 -0.00022 0.00000
Au5 -0.01719 0.04271 0.05508
Au6 0.00268 0.00153 0.00213
Au7 -0.00018 0.00037 0.00026
Au8 0.00049 0.00050 -0.00004
Au9 0.00040 -0.00173 0.00093
Au10 -0.00035 -0.00005 0.00086
Au11 -0.00055 -0.00017 -0.00103
Au12 0.00027 0.00020 -0.00097
Au13 0.00352 -0.00015 0.00258
Au14 -0.00329 0.00023 -0.00005
Au15 -0.00021 -0.00053 -0.00031
Au16 -0.00026 -0.00002 0.00001
Au17 0.00035 0.00005 -0.00022
Au18 -0.00044 0.00148 0.00000
Au19 -0.00053 -0.00008 -0.00021
Au20 0.00046 0.00058 -0.00134
I1 0.00092 -0.00296 0.00470
I2 -0.00337 -0.00142 0.00404
I3 -0.00001 0.00025 0.00054
I4 -0.00125 -0.00240 -0.00134
I5 0.00077 0.00021 0.00090
I6 -0.00035 -0.00001 0.00004
I7 -0.00034 -0.00010 -0.00031
I8 0.00579 0.01940 -0.14837
I9 -0.00031 0.00010 0.00069
I10 -0.00005 -0.00021 0.00081
I11 0.00149 -0.00357 0.00514
I12 -0.00012 0.00000 0.00049
I13 -0.00065 0.00322 0.00350
I14 -0.00024 0.00187 0.00292
I15 0.00023 -0.00007 0.00004
I16 -0.00060 0.00040 -0.00111
Cl1 0.00001 0.00005 0.00365
Cl2 -0.00038 0.00083 -0.00336
Cl3 -0.00014 -0.00035 0.00280
Cl4 0.00105 -0.00116 -0.00378

I8 moved by 0.00198 0.00396 -0.01433; energy -387958.832590
Au1 0.00388 0.00216 -0.00243
Au2 -0.01619 0.05966 -0.07464
Au3 -0.00037 -0.00005 0.00015
Au4 -0.00042 0.00050 0.00015
Au5 0.01816 -0.04454 -0.05770
Au6 -0.00162 -0.00232 0.00041
Au7 -0.00020 0.00025 0.00030
Au8 0.00007 -0.00026 0.00030
Au9 -0.00077 0.00211 0.00061
Au10 0.00008 -0.00027 0.00070
Au11 -0.00045 0.00007 -0.00020
Au12 0.00015 -0.00019 0.00089
Au13 -0.00393 -0.00015 -0.00018
Au14 0.00344 0.00002 -0.00216
Au15 0.00021 0.00068 -0.00024
Au16 -0.00021 -0.00012 0.00017
Au17 -0.00016 0.00013 -0.00058
Au18 0.00013 -0.00148 0.00002
Au19 0.00022 -0.00071 0.00024
Au20 0.00060 0.00052 -0.00054
I1 -0.00124 0.00344 -0.00476
I2 0.00363 0.00103 -0.00343
I3 0.00011 0.00011 -0.00024
I4 0.00155 0.00258 0.00120
I5 -0.00083 -0.00060 -0.00190
I6 -0.00031 0.00001 0.00053
I7 -0.00015 -0.00029 -0.00081
I8 -0.00603 -0.02084 0.15454
I9 -0.00020 0.00039 0.00029
I10 -0.00008 0.00012 -0.00008
I11 -0.00122 0.00347 -0.00384
I12 0.00026 0.00006 -0.00083
I13 0.00111 -0.00356 -0.00362
I14 0.00090 -0.00191 -0.00238
I15 -0.00007 0.00011 -0.00058
I16 0.00111 -0.00071 0.00103
Cl1 -0.00136 -0.00049 0.00170
Cl2 -0.00001 0.00130 -0.00198
Cl3 0.00012 -0.00005 0.00129
Cl4 0.00009 -0.00018 -0.00140

I9 moved by 0.01500 0.00000 0.00000; energy -387958.833516
Au1 0.00134 0.00085 -0.00214
Au2 -0.00046 -0.00007 -0.00038
Au3 -0.00036 -0.00003 0.00025
Au4 0.00002 0.00009 0.00004
Au5 -0.00026 0.00030 -0.00013
Au6 0.00147 0.00085 0.00235
Au7 -0.00016 0.00026 0.00033
Au8 0.00013 0.00009 0.00005
Au9 0.00264 0.00038 0.00254
Au10 0.00547 -0.01076 0.01706
Au11 -0.00042 0.00001 -0.00088
Au12 0.00023 -0.00015 -0.00001
Au13 0.00010 -0.00097 0.00113
Au14 0.00032 -0.00049 -0.00110
Au15 0.00000 0.00015 -0.00041
Au16 -0.00026 0.00001 0.00020
Au17 0.00294 -0.00817 -0.01138
Au18 0.00280 0.00006 -0.00215
Au19 -0.00016 -0.00052 0.00001
Au20 0.00060 0.00059 -0.00060
I1 0.00461 -0.00221 -0.00059
I2 0.00026 -0.00016 0.00031
I3 0.00192 0.00080 0.00179
I4 0.00123 0.00017 -0.00119
I5 0.00073 0.00229 -0.00086
I6 -0.00029 -0.00001 0.00029
I7 -0.00035 -0.00022 -0.00055
I8 -0.00012 0.00016 -0.00016
I9 -0.02896 0.01933 -0.00484
I10 0.00154 0.00055 -0.00097
I11 0.00006 0.00001 0.00058
I12 0.00032 -0.00068 -0.00105
I13 0.00533 -0.00316 0.00102
I14 0.00044 0.00003 0.00000
I15 0.00037 -0.00047 0.00023
I16 -0.00132 -0.00056 -0.00082
Cl1 -0.00071 -0.00025 0.00262
Cl2 0.00045 0.00116 -0.00189
Cl3 0.00044 0.00191 0.00282
Cl4 -0.00194 -0.00118 -0.00153

I9 moved by -0.01500 0.00000 0.00000; energy -387958.833523
Au1 -0.00053 -0.00115 0.00041
Au2 0.00034 -0.00020 0.00001
Au3 -0.00001 0.00006 -0.00036
Au4 -0.00004 0.00020 0.00011
Au5 0.00056 -0.00009 -0.00048
Au6 -0.00042 -0.00163 0.00018
Au7 -0.00022 0.00035 0.00023
Au8 0.00042 0.00015 0.00021
Au9 -0.00295 -0.00003 -0.00095
Au10 -0.00601 0.01067 -0.01567
Au11 -0.00057 -0.00010 -0.00033
Au12 0.00020 0.00014 -0.00004
Au13 -0.00048 0.00071 0.00127
Au14 -0.00021 0.00074 -0.00110
Au15 0.00001 0.00001 -0.00014
Au16 -0.00021 -0.00015 -0.00001
Au17 -0.00253 0.00811 0.01040
Au18 -0.00315 -0.00007 0.00223
Au19 -0.00014 -0.00027 0.00003
Au20 0.00046 0.00051 -0.00128
I1 -0.00473 0.00238 0.00082
I2 0.00011 -0.00020 0.00018
I3 -0.00184 -0.00045 -0.00153
I4 -0.00092 -0.00002 0.00105
I5 -0.00080 -0.00265 -0.00012
I6 -0.00037 0.00001 0.00028
I7 -0.00014 -0.00016 -0.00059
I8 -0.00059 -0.00013 -0.00020
I9 0.02851 -0.01882 0.00616
I10 -0.00165 -0.00062 0.00168
I11 0.00015 0.00003 0.00055
I12 -0.00018 0.00073 0.00065
I13 -0.00504 0.00306 -0.00101
I14 0.00023 -0.00012 0.00047
I15 -0.00021 0.00052 -0.00081
I16 0.00185 0.00027 0.00074
Cl1 -0.00067 -0.00021 0.00270
Cl2 -0.00084 0.00098 -0.00342
Cl3 -0.00046 -0.00235 0.00127
Cl4 0.00307 -0.00022 -0.00360

I9 moved by -0.00007 0.01500 0.00001; energy -387958.833177
Au1 0.00321 0.00052 -0.00260
Au2 -0.00015 -0.00046 -0.00003
Au3 -0.00022 -0.00008 0.00003
Au4 -0.00003 0.00012 0.00012
Au5 0.00032 -0.00017 -0.00062
Au6 0.00344 0.00070 0.00280
Au7 -0.00018 0.00030 0.00025
Au8 0.00024 0.00004 0.00018
Au9 -0.00147 -0.00060 0.00027
Au10 -0.01017 0.02951 -0.04071
Au11 -0.00047 -0.00008 -0.00065
Au12 0.00016 0.00015 0.00016
Au13 -0.00117 0.00170 0.00083
Au14 -0.00039 0.00119 -0.00059
Au15 -0.00007 0.00028 -0.00007
Au16 -0.00024 0.00002 -0.00008
Au17 -0.00843 0.02929 0.03767
Au18 -0.00178 -0.00078 0.00075
Au19 -0.00021 -0.00038 -0.00011
Au20 0.00060 0.00052 -0.00085
I1 -0.00233 0.00088 0.00056
I2 0.00027 -0.00014 0.00034
I3 0.00064 0.00035 0.00063
I4 0.00060 0.00007 -0.00075
I5 0.00256 0.00475 -0.00129
I6 -0.00030 -0.00003 0.00030
I7 -0.00020 -0.00031 -0.00062
I8 -0.00019 0.00046 -0.00018
I9 0.01893 -0.07460 0.00248
I10 0.00057 0.00025 -0.00023
I11 0.00013 -0.00002 0.00052
I12 -0.00071 0.00225 0.00234
I13 -0.00293 0.00100 -0.00058
I14 0.00037 -0.00004 0.00016
I15 -0.00038 0.00159 -0.00159
I16 -0.00036 -0.00005 0.00336
Cl1 -0.00075 -0.00015 0.00270
Cl2 -0.00017 0.00103 -0.00248
Cl3 0.00116 0.00328 0.00301
Cl4 0.00011 -0.00236 -0.00544

I9 moved by 0.00007 -0.01500 -0.00001; energy -387958.833171
Au1 -0.00243 -0.00081 0.00087
Au2 0.00003 0.00020 -0.00034
Au3 -0.00016 0.00011 -0.00012
Au4 0.00001 0.00017 0.00004
Au5 -0.00002 0.00038 0.00002
Au6 -0.00236 -0.00148 -0.00027
Au7 -0.00020 0.00032 0.00031
Au8 0.00031 0.00019 0.00010
Au9 0.00109 0.00096 0.00125
Au10 0.01023 -0.03015 0.04393
Au11 -0.00053 -0.00001 -0.00056
Au12 0.00027 -0.00017 -0.00021
Au13 0.00079 -0.00198 0.00156
Au14 0.00049 -0.00092 -0.00161
Au15 0.00009 -0.00012 -0.00047
Au16 -0.00024 -0.00015 0.00027
Au17 0.00830 -0.02858 -0.03672
Au18 0.00149 0.00076 -0.00074
Au19 -0.00010 -0.00042 0.00015
Au20 0.00046 0.00058 -0.00104
I1 0.00210 -0.00061 -0.00031
I2 0.00010 -0.00021 0.00015
I3 -0.00052 0.00003 -0.00032
I4 -0.00030 0.00010 0.00060
I5 -0.00256 -0.00502 0.00031
I6 -0.00036 0.00002 0.00027
I7 -0.00028 -0.00007 -0.00052
I8 -0.00051 -0.00043 -0.00017
I9 -0.01949 0.07484 -0.00512
I10 -0.00071 -0.00034 0.00097
I11 0.00008 0.00007 0.00061
I12 0.00089 -0.00224 -0.00281
I13 0.00332 -0.00121 0.00063
I14 0.00030 -0.00006 0.00031
I15 0.00053 -0.00150 0.00097
I16 0.00085 -0.00018 -0.00330
Cl1 -0.00062 -0.00031 0.00262
Cl2 -0.00021 0.00109 -0.00284
Cl3 -0.00122 -0.00378 0.00109
Cl4 0.00109 0.00093 0.00045

I9 moved by -0.00198 -0.00396 0.01433; energy -387958.832634
Au1 -0.00379 -0.00283 0.00115
Au2 -0.00017 0.00006 -0.00003
Au3 -0.00036 -0.00007 -0.00086
Au4 -0.00001 0.00013 0.00002
Au5 0.00049 -0.00003 -0.00009
Au6 0.00259 0.00133 0.00183
Au7 -0.00016 0.00031 0.00023
Au8 0.00044 0.00022 -0.00063
Au9 0.00347 0.00024 0.00153
Au10 0.02333 -0.06337 0.08536
Au11 -0.00041 0.00000 -0.00080
Au12 0.00039 0.00041 -0.00015
Au13 0.00072 -0.00314 0.00132
Au14 -0.00026 0.00129 -0.00124
Au15 -0.00035 0.00030 -0.00040
Au16 0.00001 -0.00030 0.00006
Au17 -0.01302 0.04354 0.04925
Au18 -0.00391 0.00040 0.00139
Au19 -0.00028 -0.00068 -0.00002
Au20 0.00044 0.00053 -0.00118
I1 0.00057 -0.00023 -0.00118
I2 0.00036 -0.00025 0.00073
I3 0.00193 0.00082 0.00235
I4 -0.00133 -0.00015 0.00199
I5 -0.00005 -0.00068 -0.00152
I6 -0.00041 0.00005 0.00049
I7 -0.00026 -0.00014 -0.00089
I8 -0.00047 -0.00008 0.00003
I9 -0.00735 0.02211 -0.15020
I10 -0.00219 -0.00087 0.00269
I11 0.00021 -0.00001 0.00079
I12 -0.00040 0.00142 0.00212
I13 -0.00041 0.00057 -0.00142
I14 0.00016 -0.00008 0.00073
I15 0.00052 -0.00135 0.00175
I16 -0.00036 0.00311 0.00296
Cl1 -0.00069 -0.00020 0.00303
Cl2 -0.00009 0.00137 -0.00177
Cl3 -0.00049 -0.00220 0.00047
Cl4 0.00156 -0.00154 0.00012

I9 moved by 0.00198 0.00396 -0.01433; energy -387958.832655
Au1 0.00454 0.00250 -0.00288
Au2 0.00006 -0.00033 -0.00034
Au3 -0.00002 0.00010 0.00079
Au4 -0.00001 0.00016 0.00014
Au5 -0.00019 0.00024 -0.00051
Au6 -0.00154 -0.00211 0.00066
Au7 -0.00022 0.00030 0.00033
Au8 0.00011 0.00001 0.00093
Au9 -0.00380 0.00013 0.00000
Au10 -0.02202 0.05951 -0.07879
Au11 -0.00059 -0.00009 -0.00041
Au12 0.00003 -0.00042 0.00010
Au13 -0.00108 0.00282 0.00108
Au14 0.00036 -0.00104 -0.00096
Au15 0.00036 -0.00014 -0.00014
Au16 -0.00049 0.00017 0.00013
Au17 0.01280 -0.04155 -0.04851
Au18 0.00357 -0.00039 -0.00136
Au19 -0.00002 -0.00011 0.00006
Au20 0.00063 0.00058 -0.00070
I1 -0.00083 0.00049 0.00142
I2 0.00001 -0.00011 -0.00024
I3 -0.00187 -0.00047 -0.00210
I4 0.00161 0.00031 -0.00211
I5 -0.00001 0.00029 0.00056
I6 -0.00025 -0.00005 0.00007
I7 -0.00023 -0.00025 -0.00024
I8 -0.00024 0.00011 -0.00039
I9 0.00564 -0.01975 0.14447
I10 0.00214 0.00081 -0.00204
I11 0.00000 0.00005 0.00033
I12 0.00056 -0.00141 -0.00255
I13 0.00084 -0.00078 0.00145
I14 0.00051 -0.00002 -0.00028
I15 -0.00039 0.00147 -0.00240
I16 0.00085 -0.00327 -0.00291
Cl1 -0.00069 -0.00026 0.00229
Cl2 -0.00030 0.00076 -0.00355
Cl3 0.00047 0.00178 0.00362
Cl4 -0.00032 -0.00003 -0.00505

I10 moved by 0.01500 0.00000 0.00000; energy -387958.833157
Au1 0.00039 -0.00012 -0.00082
Au2 -0.00012 -0.00009 -0.00015
Au3 0.00081 -0.00279 -0.00169
Au4 -0.00032 0.00007 0.00029
Au5 0.00021 0.00015 -0.00010
Au6 0.00051 -0.00042 0.00126
Au7 -0.00095 0.00164 -0.00034
Au8 0.02754 0.00938 -0.03791
Au9 -0.00019 0.00016 0.00084
Au10 0.00000 -0.00013 0.00065
Au11 0.03097 0.00977 0.04061
Au12 -0.00058 0.00142 0.00056
Au13 -0.00023 -0.00012 0.00115
Au14 0.00003 0.00012 -0.00114
Au15 -0.00032 0.00009 -0.00047
Au16 0.00089 -0.00294 0.00166
Au17 0.00021 0.00013 -0.00054
Au18 -0.00002 -0.00001 0.00019
Au19 0.00142 0.00027 -0.00057
Au20 0.00228 0.00144 -0.00058
I1 0.00014 -0.00050 0.00067
I2 0.00031 -0.00026 0.00004
I3 0.00493 -0.00249 0.00102
I4 0.00029 0.00012 -0.00031
I5 0.00020 -0.00057 -0.00074
I6 -0.00025 -0.00021 0.00069
I7 0.00059 0.00237 -0.00007
I8 -0.00033 -0.00003 -0.00017
I9 0.00132 0.00088 -0.00134
I10 -0.07699 -0.01789 -0.00205
I11 0.00057 -0.00013 0.00058
I12 0.00094 0.00236 -0.00074
I13 0.00199 0.00055 0.00181
I14 0.00022 0.00054 -0.00290
I15 0.00522 -0.00284 -0.00124
I16 0.00024 -0.00015 0.00000
Cl1 -0.00228 0.00004 0.00513
Cl2 -0.00017 0.00113 -0.00270
Cl3 -0.00005 -0.00026 0.00203
Cl4 0.00055 -0.00071 -0.00260

I10 moved by -0.01500 0.00000 0.00000; energy -387958.833159
Au1 0.00042 -0.00017 -0.00093
Au2 0.00000 -0.00017 -0.00021
Au3 -0.00118 0.00280 0.00158
Au4 0.00030 0.00022 -0.00013
Au5 0.00010 0.00005 -0.00050
Au6 0.00054 -0.00037 0.00125
Au7 0.00056 -0.00104 0.00091
Au8 -0.02651 -0.00881 0.03653
Au9 -0.00017 0.00020 0.00070
Au10 -0.00028 -0.00019 0.00091
Au11 -0.03246 -0.01021 -0.04361
Au12 0.00102 -0.00140 -0.00059
Au13 -0.00015 -0.00017 0.00124
Au14 0.00007 0.00014 -0.00106
Au15 0.00032 0.00007 -0.00008
Au16 -0.00136 0.00282 -0.00149
Au17 -0.00003 0.00003 -0.00026
Au18 -0.00028 0.00001 -0.00016
Au19 -0.00172 -0.00106 0.00061
Au20 -0.00122 -0.00034 -0.00131
I1 -0.00040 0.00077 -0.00044
I2 0.00006 -0.00010 0.00046
I3 -0.00470 0.00278 -0.00073
I4 0.00001 0.00004 0.00016
I5 -0.00025 0.00017 -0.00026
I6 -0.00041 0.00020 -0.00012
I7 -0.00108 -0.00274 -0.00108
I8 -0.00038 0.00007 -0.00019
I9 -0.00187 -0.00041 0.00240
I10 0.07691 0.01781 0.00644
I11 -0.00036 0.00017 0.00056
I12 -0.00079 -0.00232 0.00036
I13 -0.00153 -0.00074 -0.00170
I14 0.00051 -0.00060 0.00323
I15 -0.00521 0.00296 0.00068
I16 0.00029 -0.00015 -0.00008
Cl1 0.00082 -0.00055 0.00002
Cl2 -0.00021 0.00100 -0.00262
Cl3 0.00003 -0.00014 0.00207
Cl4 0.00059 -0.00064 -0.00256

I10 moved by -0.00007 0.01500 0.00001; energy -387958.833519
Au1 0.00039 -0.00011 -0.00085
Au2 -0.00008 -0.00025 -0.00032
Au3 -0.00138 0.00098 0.00121
Au4 -0.00014 -0.00023 0.00029
Au5 0.00026 0.00009 -0.00030
Au6 0.00052 -0.00040 0.00143
Au7 -0.00048 0.00307 -0.00166
Au8 0.00928 0.00348 -0.01225
Au9 -0.00019 0.00021 0.00049
Au10 -0.00002 -0.00015 0.00079
Au11 0.00961 0.00522 0.01368
Au12 -0.00002 0.00284 0.00181
Au13 -0.00019 -0.00024 0.00138
Au14 0.00007 0.00017 -0.00111
Au15 -0.00011 -0.00028 -0.00045
Au16 -0.00151 0.00097 -0.00123
Au17 0.00002 0.00005 -0.00048
Au18 -0.00024 -0.00005 0.00011
Au19 0.00061 -0.00012 0.00002
Au20 0.00141 0.00084 -0.00097
I1 -0.00065 0.00171 -0.00114
I2 -0.00007 0.00079 0.00114
I3 -0.00261 0.00108 -0.00040
I4 0.00024 0.00009 -0.00014
I5 -0.00039 0.00096 0.00027
I6 -0.00042 0.00092 -0.00052
I7 0.00237 0.00474 0.00027
I8 -0.00037 0.00007 -0.00033
I9 0.00032 0.00054 -0.00020
I10 -0.01758 -0.02887 -0.00060
I11 -0.00004 0.00025 0.00055
I12 0.00252 0.00460 -0.00116
I13 0.00079 0.00020 0.00068
I14 0.00079 -0.00159 -0.00068
I15 -0.00292 0.00104 0.00033
I16 0.00027 -0.00018 -0.00006
Cl1 -0.00044 -0.00266 0.00345
Cl2 -0.00020 0.00107 -0.00261
Cl3 0.00005 -0.00025 0.00205
Cl4 0.00053 -0.00060 -0.00250

I10 moved by 0.00007 -0.01500 -0.00001; energy -387958.833520
Au1 0.00041 -0.00018 -0.00090
Au2 -0.00004 -0.00001 -0.00003
Au3 0.00101 -0.00095 -0.00132
Au4 0.00012 0.00052 -0.00013
Au5 0.00005 0.00011 -0.00031
Au6 0.00053 -0.00038 0.00109
Au7 0.00010 -0.00241 0.00217
Au8 -0.00892 -0.00348 0.01267
Au9 -0.00016 0.00015 0.00105
Au10 -0.00026 -0.00017 0.00076
Au11 -0.01037 -0.00506 -0.01469
Au12 0.00044 -0.00288 -0.00191
Au13 -0.00019 -0.00005 0.00102
Au14 0.00004 0.00009 -0.00110
Au15 0.00011 0.00045 -0.00009
Au16 0.00103 -0.00112 0.00139
Au17 0.00016 0.00012 -0.00032
Au18 -0.00006 0.00004 -0.00008
Au19 -0.00093 -0.00069 0.00002
Au20 -0.00032 0.00028 -0.00092
I1 0.00042 -0.00148 0.00141
I2 0.00045 -0.00114 -0.00066
I3 0.00275 -0.00070 0.00070
I4 0.00006 0.00007 -0.00001
I5 0.00033 -0.00132 -0.00123
I6 -0.00025 -0.00093 0.00108
I7 -0.00276 -0.00500 -0.00139
I8 -0.00034 -0.00004 -0.00002
I9 -0.00083 -0.00005 0.00121
I10 0.01743 0.02876 0.00100
I11 0.00026 -0.00021 0.00058
I12 -0.00246 -0.00467 0.00081
I13 -0.00036 -0.00041 -0.00062
I14 -0.00010 0.00148 0.00114
I15 0.00304 -0.00100 -0.00088
I16 0.00025 -0.00013 -0.00002
Cl1 -0.00099 0.00221 0.00184
Cl2 -0.00019 0.00106 -0.00270
Cl3 -0.00008 -0.00015 0.00204
Cl4 0.00061 -0.00074 -0.00267

I10 moved by -0.00198 -0.00396 0.01433; energy -387958.832724
Au1 0.00036 -0.00016 -0.00096
Au2 -0.00001 0.00003 -0.00097
Au3 -0.00206 0.00305 0.00117
Au4 0.00023 0.00052 0.00016
Au5 0.00048 -0.00004 -0.00045
Au6 0.00057 -0.00047 0.00086
Au7 0.00006 -0.00403 0.00205
Au8 -0.05248 -0.01803 0.06440
Au9 -0.00023 0.00030 0.00055
Au10 -0.00059 -0.00003 0.00071
Au11 0.04544 0.01519 0.05721
Au12 0.00040 0.00274 0.00046
Au13 -0.00017 -0.00029 0.00056
Au14 0.00006 0.00011 -0.00120
Au15 -0.00006 -0.00005 -0.00001
Au16 0.00220 -0.00310 0.00153
Au17 -0.00007 -0.00017 -0.00047
Au18 -0.00001 0.00030 -0.00016
Au19 -0.00230 -0.00099 0.00027
Au20 0.00250 0.00096 -0.00093
I1 0.00055 -0.00200 0.00251
I2 -0.00024 0.00055 0.00140
I3 -0.00077 0.00087 -0.00118
I4 -0.00014 -0.00002 0.00050
I5 -0.00033 0.00070 0.00068
I6 -0.00012 -0.00117 0.00176
I7 -0.00151 -0.00239 -0.00224
I8 -0.00032 -0.00013 0.00028
I9 -0.00192 -0.00052 0.00301
I10 0.01011 0.00923 -0.13647
I11 0.00008 -0.00007 0.00083
I12 -0.00031 -0.00102 -0.00122
I13 0.00120 0.00028 0.00176
I14 -0.00255 -0.00064 0.00453
I15 0.00087 -0.00035 -0.00173
I16 0.00031 -0.00017 0.00020
Cl1 0.00037 0.00069 0.00338
Cl2 -0.00020 0.00108 -0.00235
Cl3 0.00000 -0.00020 0.00177
Cl4 0.00061 -0.00056 -0.00221

I10 moved by 0.00198 0.00396 -0.01433; energy -387958.832682
Au1 0.00044 -0.00012 -0.00078
Au2 -0.00010 -0.00029 0.00057
Au3 0.00170 -0.00304 -0.00125
Au4 -0.00025 -0.00023 0.00000
Au5 -0.00017 0.00024 -0.00016
Au6 0.00049 -0.00031 0.00164
Au7 -0.00044 0.00471 -0.00151
Au8 0.05635 0.01921 -0.06819
Au9 -0.00013 0.00006 0.00099
Au10 0.00030 -0.00029 0.00084
Au11 -0.04842 -0.01610 -0.06047
Au12 0.00002 -0.00275 -0.00049
Au13 -0.00021 0.00000 0.00181
Au14 0.00005 0.00015 -0.00100
Au15 0.00006 0.00021 -0.00054
Au16 -0.00269 0.00298 -0.00134
Au17 0.00025 0.00033 -0.00034
Au18 -0.00029 -0.00030 0.00019
Au19 0.00202 0.00020 -0.00024
Au20 -0.00143 0.00014 -0.00096
I1 -0.00077 0.00218 -0.00218
I2 0.00062 -0.00091 -0.00091
I3 0.00085 -0.00050 0.00148
I4 0.00045 0.00018 -0.00065
I5 0.00027 -0.00107 -0.00164
I6 -0.00055 0.00119 -0.00121
I7 0.00103 0.00200 0.00112
I8 -0.00039 0.00015 -0.00062
I9 0.00134 0.00098 -0.00192
I10 -0.01162 -0.00942 0.14349
I11 0.00014 0.00011 0.00031
I12 0.00046 0.00108 0.00082
I13 -0.00075 -0.00047 -0.00167
I14 0.00344 0.00059 -0.00432
I15 -0.00069 0.00038 0.00117
I16 0.00021 -0.00013 -0.00028
Cl1 -0.00189 -0.00121 0.00184
Cl2 -0.00019 0.00105 -0.00296
Cl3 -0.00002 -0.00021 0.00232
Cl4 0.00053 -0.00078 -0.00294

I11 moved by 0.01500 0.00000 0.00000; energy -387958.833224
Au1 0.00032 -0.00012 -0.00091
Au2 -0.00020 -0.00007 -0.00022
Au3 0.00084 -0.00252 -0.00157
Au4 0.02549 0.00902 -0.03580
Au5 0.00014 0.00007 -0.00020
Au6 0.00057 -0.00047 0.00138
Au7 0.00142 0.00113 -0.00028
Au8 -0.00007 0.00004 0.00037
Au9 -0.00020 0.00026 0.00095
Au10 -0.00014 -0.00017 0.00072
Au11 -0.00082 -0.00009 -0.00079
Au12 0.00205 0.00088 0.00053
Au13 -0.00022 -0.00014 0.00121
Au14 0.00019 0.00018 -0.00126
Au15 0.02599 0.00821 0.03787
Au16 0.00067 -0.00247 0.00149
Au17 0.00026 0.00012 -0.00060
Au18 -0.00016 0.00000 0.00001
Au19 -0.00093 0.00065 -0.00050
Au20 -0.00029 0.00158 -0.00030
I1 0.00001 0.00008 0.00031
I2 0.00453 -0.00246 0.00103
I3 0.00013 0.00010 -0.00006
I4 0.00043 -0.00059 -0.00057
I5 0.00004 -0.00017 -0.00058
I6 0.00372 -0.00230 -0.00051
I7 -0.00039 0.00025 -0.00327
I8 -0.00005 -0.00126 0.00094
I9 -0.00030 0.00027 0.00060
I10 0.00040 -0.00019 0.00036
I11 -0.06829 -0.01462 -0.00105
I12 -0.00010 0.00033 0.00290
I13 0.00023 -0.00002 -0.00003
I14 0.00121 0.00263 0.00073
I15 0.00026 -0.00008 -0.00002
I16 0.00233 0.00068 -0.00227
Cl1 -0.00002 0.00098 0.00230
Cl2 0.00046 0.00126 -0.00236
Cl3 -0.00004 -0.00025 0.00203
Cl4 0.00052 -0.00070 -0.00258

I11 moved by -0.01500 0.00000 0.00000; energy -387958.833221
Au1 0.00049 -0.00017 -0.00084
Au2 0.00008 -0.00019 -0.00015
Au3 -0.00121 0.00257 0.00150
Au4 -0.02591 -0.00906 0.03753
Au5 0.00016 0.00013 -0.00041
Au6 0.00048 -0.00031 0.00114
Au7 -0.00181 -0.00051 0.00084
Au8 0.00062 0.00019 -0.00009
Au9 -0.00016 0.00010 0.00059
Au10 -0.00013 -0.00015 0.00084
Au11 -0.00017 0.00000 -0.00042
Au12 -0.00162 -0.00088 -0.00058
Au13 -0.00016 -0.00015 0.00118
Au14 -0.00008 0.00008 -0.00094
Au15 -0.02559 -0.00778 -0.03681
Au16 -0.00114 0.00231 -0.00129
Au17 -0.00007 0.00006 -0.00021
Au18 -0.00014 -0.00001 0.00002
Au19 0.00062 -0.00143 0.00052
Au20 0.00135 -0.00048 -0.00161
I1 -0.00026 0.00018 -0.00007
I2 -0.00427 0.00215 -0.00054
I3 -0.00003 0.00026 0.00035
I4 -0.00013 0.00076 0.00043
I5 -0.00009 -0.00021 -0.00041
I6 -0.00427 0.00223 0.00108
I7 -0.00015 -0.00067 0.00227
I8 -0.00065 0.00128 -0.00127
I9 -0.00021 0.00022 0.00038
I10 -0.00053 0.00010 0.00037
I11 0.06846 0.01473 -0.00119
I12 0.00029 -0.00024 -0.00313
I13 0.00018 -0.00018 0.00006
I14 -0.00053 -0.00275 -0.00025
I15 -0.00010 0.00013 -0.00053
I16 -0.00175 -0.00096 0.00209
Cl1 -0.00136 -0.00142 0.00304
Cl2 -0.00087 0.00086 -0.00300
Cl3 0.00001 -0.00015 0.00207
Cl4 0.00061 -0.00064 -0.00258

I11 moved by -0.00007 0.01500 0.00001; energy -387958.833536
Au1 0.00041 -0.00029 -0.00085
Au2 -0.00017 -0.00041 -0.00033
Au3 -0.00134 0.00082 0.00112
Au4 0.00948 0.00402 -0.01289
Au5 0.00013 0.00016 -0.00073
Au6 0.00046 -0.00050 0.00132
Au7 0.00068 0.00061 0.00030
Au8 0.00016 -0.00028 0.00037
Au9 -0.00012 0.00018 0.00079
Au10 -0.00011 -0.00011 0.00075
Au11 -0.00070 -0.00039 -0.00081
Au12 0.00109 0.00026 0.00008
Au13 -0.00018 -0.00013 0.00120
Au14 0.00018 0.00014 -0.00111
Au15 0.00728 0.00280 0.01070
Au16 -0.00126 0.00089 -0.00092
Au17 0.00002 0.00004 -0.00047
Au18 -0.00016 0.00000 0.00021
Au19 -0.00051 0.00213 -0.00177
Au20 -0.00006 0.00275 0.00091
I1 -0.00011 0.00034 -0.00015
I2 -0.00214 0.00062 -0.00026
I3 -0.00017 0.00112 0.00109
I4 -0.00050 0.00196 0.00137
I5 0.00004 -0.00022 -0.00050
I6 -0.00270 0.00085 0.00075
I7 0.00011 -0.00175 -0.00149
I8 -0.00145 0.00331 -0.00315
I9 -0.00026 0.00020 0.00045
I10 -0.00022 0.00018 0.00031
I11 -0.01421 -0.02661 0.00440
I12 0.00058 -0.00160 0.00088
I13 0.00020 -0.00015 0.00012
I14 0.00287 0.00502 0.00099
I15 -0.00001 0.00078 -0.00086
I16 0.00105 0.00017 -0.00093
Cl1 0.00120 0.00252 0.00193
Cl2 -0.00009 0.00136 -0.00259
Cl3 -0.00007 -0.00008 0.00223
Cl4 0.00060 -0.00072 -0.00251

I11 moved by 0.00007 -0.01500 -0.00001; energy -387958.833535
Au1 0.00040 0.00001 -0.00091
Au2 0.00006 0.00014 -0.00005
Au3 0.00095 -0.00079 -0.00120
Au4 -0.00931 -0.00349 0.01291
Au5 0.00017 0.00004 0.00012
Au6 0.00059 -0.00029 0.00120
Au7 -0.00104 0.00002 0.00027
Au8 0.00040 0.00051 -0.00010
Au9 -0.00024 0.00019 0.00076
Au10 -0.00016 -0.00021 0.00081
Au11 -0.00030 0.00030 -0.00041
Au12 -0.00068 -0.00027 -0.00012
Au13 -0.00020 -0.00016 0.00119
Au14 -0.00007 0.00011 -0.00109
Au15 -0.00752 -0.00287 -0.01148
Au16 0.00080 -0.00102 0.00112
Au17 0.00017 0.00014 -0.00033
Au18 -0.00015 -0.00001 -0.00019
Au19 0.00021 -0.00298 0.00185
Au20 0.00111 -0.00161 -0.00276
I1 -0.00014 -0.00008 0.00038
I2 0.00248 -0.00099 0.00075
I3 0.00026 -0.00075 -0.00078
I4 0.00082 -0.00184 -0.00156
I5 -0.00009 -0.00017 -0.00049
I6 0.00208 -0.00085 -0.00018
I7 -0.00061 0.00137 0.00036
I8 0.00071 -0.00322 0.00272
I9 -0.00024 0.00029 0.00053
I10 0.00009 -0.00027 0.00042
I11 0.01452 0.02671 -0.00284
I12 -0.00041 0.00165 -0.00123
I13 0.00022 -0.00006 -0.00009
I14 -0.00229 -0.00526 -0.00053
I15 0.00018 -0.00073 0.00032
I16 -0.00051 -0.00047 0.00082
Cl1 -0.00252 -0.00290 0.00337
Cl2 -0.00031 0.00077 -0.00276
Cl3 0.00005 -0.00032 0.00186
Cl4 0.00054 -0.00062 -0.00266

I11 moved by -0.00198 -0.00396 0.01433; energy -387958.832666
Au1 0.00040 -0.00005 -0.00178
Au2 0.00015 0.00005 -0.00131
Au3 -0.00215 0.00296 0.00115
Au4 -0.05579 -0.01944 0.07123
Au5 0.00007 0.00029 -0.00047
Au6 0.00053 -0.00019 0.00103
Au7 -0.00241 -0.00034 0.00046
Au8 0.00048 0.00049 0.00025
Au9 0.00001 0.00000 0.00057
Au10 -0.00008 -0.00016 0.00068
Au11 -0.00047 -0.00015 -0.00038
Au12 0.00176 0.00036 0.00004
Au13 -0.00026 -0.00014 0.00111
Au14 -0.00042 0.00027 -0.00121
Au15 0.04457 0.01413 0.05469
Au16 0.00179 -0.00268 0.00132
Au17 -0.00008 -0.00018 -0.00052
Au18 -0.00007 -0.00021 -0.00038
Au19 0.00014 -0.00475 0.00173
Au20 0.00068 0.00320 -0.00016
I1 0.00003 -0.00014 0.00099
I2 -0.00049 0.00037 -0.00078
I3 -0.00030 0.00076 0.00123
I4 -0.00036 0.00135 0.00181
I5 -0.00020 -0.00017 -0.00006
I6 0.00043 -0.00029 -0.00077
I7 -0.00334 -0.00091 0.00409
I8 0.00095 -0.00401 0.00409
I9 -0.00023 0.00021 0.00071
I10 -0.00008 -0.00010 0.00064
I11 0.01386 0.01270 -0.14548
I12 0.00286 0.00120 0.00325
I13 0.00020 -0.00004 0.00025
I14 -0.00083 -0.00228 -0.00134
I15 0.00032 -0.00082 0.00080
I16 -0.00180 -0.00098 0.00285
Cl1 -0.00074 -0.00067 0.00171
Cl2 0.00027 0.00123 -0.00171
Cl3 0.00003 -0.00012 0.00257
Cl4 0.00060 -0.00076 -0.00289

I11 moved by 0.00198 0.00396 -0.01433; energy -387958.832682
Au1 0.00040 -0.00025 0.00006
Au2 -0.00027 -0.00032 0.00098
Au3 0.00177 -0.00290 -0.00126
Au4 0.05244 0.01872 -0.06684
Au5 0.00024 -0.00009 -0.00014
Au6 0.00053 -0.00060 0.00149
Au7 0.00200 0.00095 0.00011
Au8 0.00007 -0.00026 0.00003
Au9 -0.00037 0.00036 0.00097
Au10 -0.00019 -0.00017 0.00088
Au11 -0.00053 0.00007 -0.00083
Au12 -0.00134 -0.00036 -0.00009
Au13 -0.00011 -0.00015 0.00128
Au14 0.00054 -0.00002 -0.00099
Au15 -0.04264 -0.01322 -0.05328
Au16 -0.00223 0.00252 -0.00113
Au17 0.00027 0.00037 -0.00027
Au18 -0.00024 0.00020 0.00042
Au19 -0.00044 0.00388 -0.00167
Au20 0.00039 -0.00208 -0.00174
I1 -0.00028 0.00041 -0.00077
I2 0.00088 -0.00074 0.00128
I3 0.00039 -0.00039 -0.00092
I4 0.00068 -0.00120 -0.00200
I5 0.00015 -0.00022 -0.00093
I6 -0.00110 0.00030 0.00135
I7 0.00265 0.00047 -0.00496
I8 -0.00171 0.00417 -0.00457
I9 -0.00028 0.00027 0.00027
I10 -0.00005 0.00001 0.00009
I11 -0.01217 -0.01245 0.14025
I12 -0.00258 -0.00109 -0.00348
I13 0.00022 -0.00016 -0.00023
I14 0.00149 0.00218 0.00179
I15 -0.00015 0.00085 -0.00133
I16 0.00242 0.00070 -0.00305
Cl1 -0.00063 0.00022 0.00363
Cl2 -0.00068 0.00089 -0.00365
Cl3 -0.00006 -0.00028 0.00150
Cl4 0.00054 -0.00058 -0.00227

I12 moved by 0.01500 0.00000 0.00000; energy -387958.833242
Au1 0.00046 -0.00021 -0.00108
Au2 0.00010 -0.00010 -0.00006
Au3 0.00108 0.00067 -0.00073
Au4 0.00141 0.00081 0.00068
Au5 0.00014 0.00013 -0.00025
Au6 0.00043 -0.00035 0.00135
Au7 0.00076 -0.00216 -0.00129
Au8 -0.00004 0.00005 0.00037
Au9 -0.00007 0.00021 0.00091
Au10 -0.00014 -0.00021 0.00074
Au11 -0.00116 0.00116 -0.00117
Au12 0.02444 0.00860 -0.03558
Au13 -0.00019 -0.00018 0.00128
Au14 0.00006 0.00025 -0.00126
Au15 0.02300 0.00717 0.03319
Au16 -0.00099 0.00100 0.00067
Au17 0.00001 0.00014 -0.00039
Au18 -0.00018 -0.00002 -0.00006
Au19 -0.00050 -0.00045 -0.00027
Au20 0.00151 -0.00196 0.00048
I1 0.00166 0.00077 0.00202
I2 -0.00005 0.00040 -0.00280
I3 0.00553 -0.00302 -0.00055
I4 0.00015 0.00009 0.00001
I5 0.00024 -0.00077 -0.00007
I6 -0.00012 -0.00007 0.00009
I7 0.00506 -0.00301 0.00021
I8 -0.00019 -0.00001 -0.00036
I9 0.00000 -0.00056 -0.00020
I10 0.00080 0.00246 0.00077
I11 -0.00011 0.00050 0.00346
I12 -0.06579 -0.01441 0.00106
I13 0.00011 -0.00008 0.00001
I14 0.00076 -0.00016 0.00025
I15 0.00125 0.00350 -0.00072
I16 0.00022 -0.00025 -0.00014
Cl1 -0.00063 -0.00027 0.00287
Cl2 -0.00015 0.00104 -0.00262
Cl3 0.00056 -0.00007 0.00184
Cl4 0.00059 -0.00060 -0.00267

I12 moved by -0.01500 0.00000 0.00000; energy -387958.833240
Au1 0.00034 -0.00008 -0.00067
Au2 -0.00021 -0.00016 -0.00030
Au3 -0.00145 -0.00064 0.00064
Au4 -0.00143 -0.00053 -0.00053
Au5 0.00016 0.00008 -0.00036
Au6 0.00062 -0.00044 0.00116
Au7 -0.00114 0.00276 0.00183
Au8 0.00060 0.00018 -0.00009
Au9 -0.00028 0.00015 0.00063
Au10 -0.00013 -0.00011 0.00082
Au11 0.00015 -0.00126 -0.00002
Au12 -0.02368 -0.00833 0.03405
Au13 -0.00018 -0.00011 0.00111
Au14 0.00005 0.00001 -0.00095
Au15 -0.02328 -0.00724 -0.03516
Au16 0.00053 -0.00112 -0.00047
Au17 0.00018 0.00004 -0.00041
Au18 -0.00012 0.00001 0.00009
Au19 0.00019 -0.00035 0.00031
Au20 -0.00045 0.00308 -0.00238
I1 -0.00186 -0.00049 -0.00170
I2 0.00047 -0.00072 0.00316
I3 -0.00559 0.00347 0.00084
I4 0.00016 0.00008 -0.00016
I5 -0.00030 0.00039 -0.00092
I6 -0.00055 0.00007 0.00048
I7 -0.00540 0.00255 -0.00135
I8 -0.00052 0.00004 0.00000
I9 -0.00050 0.00104 0.00117
I10 -0.00093 -0.00253 -0.00004
I11 0.00028 -0.00049 -0.00245
I12 0.06587 0.01440 0.00168
I13 0.00031 -0.00012 0.00002
I14 -0.00009 0.00007 0.00022
I15 -0.00108 -0.00348 0.00015
I16 0.00030 -0.00005 0.00006
Cl1 -0.00074 -0.00018 0.00246
Cl2 -0.00024 0.00110 -0.00270
Cl3 -0.00061 -0.00034 0.00230
Cl4 0.00055 -0.00074 -0.00250

I12 moved by -0.00007 0.01500 0.00001; energy -387958.833520
Au1 0.00036 -0.00022 -0.00094
Au2 -0.00013 -0.00016 -0.00012
Au3 0.00041 0.00029 -0.00007
Au4 0.00069 0.00042 0.00005
Au5 0.00021 0.00017 -0.00026
Au6 0.00057 -0.00054 0.00107
Au7 -0.00120 0.00106 0.00137
Au8 0.00017 -0.00021 0.00036
Au9 -0.00006 0.00018 0.00078
Au10 -0.00018 -0.00007 0.00111
Au11 -0.00073 0.00245 -0.00233
Au12 0.00845 0.00350 -0.01254
Au13 -0.00022 -0.00012 0.00096
Au14 0.00014 0.00012 -0.00109
Au15 0.00730 0.00318 0.01041
Au16 -0.00058 0.00246 0.00208
Au17 0.00009 -0.00015 -0.00025
Au18 -0.00010 0.00003 -0.00001
Au19 -0.00028 -0.00072 -0.00028
Au20 -0.00069 0.00151 -0.00210
I1 0.00048 0.00041 0.00080
I2 0.00095 -0.00173 -0.00096
I3 -0.00307 0.00131 0.00057
I4 0.00015 0.00005 -0.00009
I5 -0.00060 0.00142 -0.00173
I6 -0.00041 0.00066 0.00080
I7 -0.00298 0.00070 -0.00102
I8 -0.00025 0.00000 -0.00020
I9 -0.00097 0.00251 0.00252
I10 0.00231 0.00465 0.00087
I11 0.00039 -0.00160 0.00135
I12 -0.01403 -0.02874 0.00078
I13 0.00020 -0.00023 -0.00002
I14 0.00023 0.00011 0.00025
I15 0.00341 0.00637 -0.00098
I16 0.00019 0.00003 0.00014
Cl1 -0.00063 0.00030 0.00219
Cl2 -0.00024 0.00117 -0.00280
Cl3 0.00009 0.00010 0.00190
Cl4 0.00058 -0.00068 -0.00256

I12 moved by 0.00007 -0.01500 -0.00001; energy -387958.833519
Au1 0.00044 -0.00007 -0.00082
Au2 0.00001 -0.00010 -0.00024
Au3 -0.00080 -0.00026 -0.00002
Au4 -0.00070 -0.00013 0.00010
Au5 0.00010 0.00004 -0.00034
Au6 0.00049 -0.00024 0.00146
Au7 0.00082 -0.00044 -0.00082
Au8 0.00038 0.00045 -0.00008
Au9 -0.00029 0.00017 0.00076
Au10 -0.00009 -0.00025 0.00045
Au11 -0.00026 -0.00251 0.00107
Au12 -0.00821 -0.00374 0.01265
Au13 -0.00015 -0.00017 0.00144
Au14 -0.00004 0.00014 -0.00112
Au15 -0.00708 -0.00280 -0.01075
Au16 0.00011 -0.00264 -0.00194
Au17 0.00010 0.00032 -0.00054
Au18 -0.00021 -0.00004 0.00004
Au19 -0.00002 -0.00008 0.00033
Au20 0.00174 -0.00040 0.00020
I1 -0.00072 -0.00015 -0.00053
I2 -0.00056 0.00136 0.00144
I3 0.00313 -0.00096 -0.00027
I4 0.00016 0.00012 -0.00006
I5 0.00056 -0.00184 0.00078
I6 -0.00025 -0.00066 -0.00024
I7 0.00253 -0.00107 -0.00012
I8 -0.00046 0.00003 -0.00015
I9 0.00045 -0.00198 -0.00149
I10 -0.00236 -0.00461 -0.00013
I11 -0.00019 0.00165 -0.00022
I12 0.01419 0.02885 -0.00153
I13 0.00022 0.00003 0.00005
I14 0.00045 -0.00021 0.00022
I15 -0.00337 -0.00650 0.00044
I16 0.00034 -0.00033 -0.00022
Cl1 -0.00075 -0.00076 0.00313
Cl2 -0.00015 0.00096 -0.00252
Cl3 -0.00012 -0.00050 0.00223
Cl4 0.00055 -0.00066 -0.00261

I12 moved by -0.00198 -0.00396 0.01433; energy -387958.832726
Au1 0.00033 -0.00030 -0.00104
Au2 0.00005 0.00016 -0.00043
Au3 -0.00215 -0.00045 0.00022
Au4 0.00151 0.00037 0.00016
Au5 0.00006 0.00002 -0.00045
Au6 0.00035 -0.00019 0.00046
Au7 -0.00200 0.00301 0.00158
Au8 0.00045 0.00056 0.00021
Au9 0.00017 0.00000 0.00061
Au10 -0.00004 -0.00034 0.00046
Au11 -0.00042 -0.00396 0.00097
Au12 -0.05087 -0.01905 0.06569
Au13 -0.00024 -0.00002 0.00089
Au14 -0.00010 0.00030 -0.00124
Au15 0.04095 0.01279 0.05247
Au16 -0.00010 0.00256 0.00096
Au17 0.00016 -0.00002 -0.00147
Au18 -0.00016 -0.00001 -0.00005
Au19 -0.00019 -0.00071 0.00039
Au20 0.00278 -0.00220 0.00051
I1 0.00094 0.00050 0.00196
I2 -0.00289 -0.00086 0.00487
I3 0.00118 -0.00042 -0.00134
I4 0.00022 0.00003 0.00015
I5 0.00085 -0.00225 0.00183
I6 -0.00055 0.00032 0.00098
I7 -0.00120 0.00054 -0.00198
I8 -0.00064 -0.00007 0.00046
I9 -0.00092 0.00223 0.00298
I10 -0.00132 -0.00254 -0.00116
I11 0.00287 0.00138 0.00394
I12 0.01157 0.01062 -0.13492
I13 0.00021 0.00001 -0.00033
I14 0.00032 -0.00005 0.00040
I15 -0.00052 -0.00121 -0.00179
I16 0.00015 0.00006 0.00054
Cl1 -0.00057 -0.00047 0.00345
Cl2 -0.00010 0.00088 -0.00195
Cl3 -0.00072 -0.00055 0.00325
Cl4 0.00058 -0.00066 -0.00221

I12 moved by 0.00198 0.00396 -0.01433; energy -387958.832700
Au1 0.00047 0.00000 -0.00071
Au2 -0.00017 -0.00042 0.00006
Au3 0.00180 0.00049 -0.00032
Au4 -0.00153 -0.00009 0.00000
Au5 0.00024 0.00019 -0.00016
Au6 0.00070 -0.00060 0.00202
Au7 0.00163 -0.00242 -0.00101
Au8 0.00010 -0.00032 0.00006
Au9 -0.00052 0.00035 0.00092
Au10 -0.00023 0.00001 0.00109
Au11 -0.00058 0.00394 -0.00220
Au12 0.05456 0.02004 -0.06997
Au13 -0.00014 -0.00027 0.00150
Au14 0.00020 -0.00003 -0.00098
Au15 -0.04283 -0.01336 -0.05499
Au16 -0.00038 -0.00271 -0.00076
Au17 0.00003 0.00021 0.00064
Au18 -0.00015 0.00000 0.00009
Au19 -0.00012 -0.00010 -0.00035
Au20 -0.00175 0.00334 -0.00240
I1 -0.00115 -0.00023 -0.00167
I2 0.00347 0.00056 -0.00466
I3 -0.00106 0.00076 0.00164
I4 0.00009 0.00014 -0.00029
I5 -0.00087 0.00179 -0.00273
I6 -0.00011 -0.00032 -0.00041
I7 0.00070 -0.00091 0.00084
I8 -0.00006 0.00010 -0.00081
I9 0.00040 -0.00171 -0.00195
I10 0.00120 0.00246 0.00192
I11 -0.00279 -0.00138 -0.00295
I12 -0.01291 -0.01086 0.14101
I13 0.00021 -0.00021 0.00035
I14 0.00035 -0.00004 0.00007
I15 0.00068 0.00126 0.00121
I16 0.00037 -0.00037 -0.00061
Cl1 -0.00080 0.00002 0.00187
Cl2 -0.00029 0.00125 -0.00334
Cl3 0.00065 0.00013 0.00091
Cl4 0.00056 -0.00068 -0.00295

I13 moved by 0.01500 0.00000 0.00000; energy -387958.833532
Au1 0.00066 -0.00071 -0.00086
Au2 0.00022 -0.00081 -0.00018
Au3 -0.00022 0.00008 -0.00019
Au4 -0.00004 0.00022 0.00020
Au5 0.00443 -0.00942 -0.01486
Au6 0.00305 -0.00001 -0.00053
Au7 -0.00020 0.00017 0.00028
Au8 0.00031 0.00014 0.00039
Au9 0.00061 0.00136 -0.00018
Au10 -0.00052 0.00000 0.00061
Au11 -0.00070 -0.00004 -0.00053
Au12 0.00022 -0.00006 -0.00009
Au13 -0.00056 -0.00008 0.00139
Au14 0.00077 0.00100 0.00008
Au15 0.00004 0.00003 -0.00024
Au16 -0.00045 -0.00010 -0.00009
Au17 0.00278 0.00016 0.00174
Au18 0.00259 -0.00739 0.01036
Au19 -0.00006 -0.00036 -0.00035
Au20 0.00055 0.00043 -0.00091
I1 0.00070 0.00267 0.00054
I2 0.00019 -0.00016 0.00040
I3 0.00035 -0.00035 -0.00045
I4 -0.00147 -0.00044 0.00091
I5 0.00461 -0.00249 -0.00019
I6 -0.00020 0.00007 0.00007
I7 0.00001 -0.00089 0.00025
I8 -0.00201 -0.00068 -0.00152
I9 0.00499 -0.00291 -0.00031
I10 0.00168 0.00053 0.00178
I11 0.00013 0.00001 0.00055
I12 -0.00003 0.00002 -0.00020
I13 -0.02733 0.01735 0.00502
I14 0.00033 -0.00017 0.00020
I15 0.00237 0.00078 -0.00233
I16 0.00117 -0.00009 0.00083
Cl1 -0.00057 -0.00019 0.00282
Cl2 0.00040 0.00098 -0.00319
Cl3 0.00044 0.00184 0.00135
Cl4 0.00076 -0.00049 -0.00258

I13 moved by -0.01500 0.00000 0.00000; energy -387958.833526
Au1 0.00014 0.00044 -0.00088
Au2 -0.00033 0.00053 -0.00018
Au3 -0.00015 -0.00005 0.00011
Au4 0.00002 0.00007 -0.00004
Au5 -0.00387 0.00944 0.01414
Au6 -0.00203 -0.00078 0.00309
Au7 -0.00018 0.00046 0.00029
Au8 0.00024 0.00009 -0.00012
Au9 -0.00096 -0.00101 0.00173
Au10 0.00025 -0.00032 0.00095
Au11 -0.00029 -0.00005 -0.00069
Au12 0.00021 0.00005 0.00004
Au13 0.00018 -0.00021 0.00099
Au14 -0.00067 -0.00074 -0.00227
Au15 -0.00003 0.00014 -0.00031
Au16 -0.00002 -0.00004 0.00026
Au17 -0.00256 0.00001 -0.00250
Au18 -0.00312 0.00762 -0.01053
Au19 -0.00024 -0.00044 0.00038
Au20 0.00051 0.00067 -0.00097
I1 -0.00094 -0.00244 -0.00030
I2 0.00019 -0.00019 0.00010
I3 -0.00025 0.00071 0.00072
I4 0.00177 0.00058 -0.00106
I5 -0.00479 0.00219 -0.00080
I6 -0.00046 -0.00007 0.00050
I7 -0.00050 0.00051 -0.00142
I8 0.00131 0.00073 0.00118
I9 -0.00537 0.00330 0.00128
I10 -0.00184 -0.00063 -0.00107
I11 0.00008 0.00003 0.00058
I12 0.00017 0.00004 -0.00017
I13 0.02772 -0.01759 -0.00464
I14 0.00034 0.00008 0.00026
I15 -0.00217 -0.00072 0.00173
I16 -0.00065 -0.00021 -0.00091
Cl1 -0.00080 -0.00027 0.00250
Cl2 -0.00078 0.00115 -0.00212
Cl3 -0.00047 -0.00221 0.00274
Cl4 0.00038 -0.00085 -0.00259

I13 moved by -0.00007 0.01500 0.00001; energy -387958.833216
Au1 -0.00010 0.00082 -0.00142
Au2 -0.00090 0.00112 0.00050
Au3 -0.00020 0.00011 0.00005
Au4 -0.00011 0.00037 -0.00014
Au5 -0.00873 0.02419 0.03672
Au6 -0.00052 -0.00118 0.00175
Au7 -0.00024 0.00048 0.00011
Au8 0.00031 0.00010 0.00019
Au9 0.00246 0.00140 -0.00066
Au10 0.00008 -0.00053 0.00116
Au11 -0.00053 -0.00015 -0.00063
Au12 0.00023 -0.00004 -0.00007
Au13 -0.00012 -0.00052 0.00095
Au14 0.00259 0.00070 0.00070
Au15 -0.00002 0.00009 -0.00037
Au16 -0.00025 -0.00019 0.00004
Au17 -0.00133 -0.00067 -0.00110
Au18 -0.00793 0.02741 -0.03553
Au19 -0.00012 -0.00041 -0.00008
Au20 0.00051 0.00064 -0.00082
I1 0.00248 0.00520 0.00099
I2 0.00015 -0.00020 0.00034
I3 -0.00048 0.00177 0.00170
I4 -0.00024 0.00008 -0.00322
I5 -0.00243 0.00051 -0.00088
I6 -0.00036 -0.00005 0.00016
I7 -0.00109 0.00208 -0.00320
I8 -0.00103 -0.00031 0.00326
I9 -0.00337 0.00135 0.00107
I10 0.00058 0.00026 0.00094
I11 0.00019 -0.00002 0.00062
I12 0.00009 -0.00010 -0.00010
I13 0.01784 -0.06895 -0.00127
I14 0.00027 0.00020 0.00040
I15 0.00085 0.00022 -0.00094
I16 0.00052 -0.00009 0.00045
Cl1 -0.00066 -0.00018 0.00268
Cl2 -0.00018 0.00111 -0.00289
Cl3 0.00122 0.00344 0.00116
Cl4 0.00057 -0.00006 -0.00259

I13 moved by 0.00007 -0.01500 -0.00001; energy -387958.833218
Au1 0.00091 -0.00112 -0.00032
Au2 0.00078 -0.00139 -0.00086
Au3 -0.00017 -0.00008 -0.00014
Au4 0.00008 -0.00007 0.00030
Au5 0.00874 -0.02375 -0.03587
Au6 0.00159 0.00039 0.00075
Au7 -0.00014 0.00015 0.00045
Au8 0.00024 0.00013 0.00008
Au9 -0.00283 -0.00104 0.00222
Au10 -0.00035 0.00021 0.00039
Au11 -0.00046 0.00006 -0.00058
Au12 0.00020 0.00003 0.00002
Au13 -0.00027 0.00024 0.00144
Au14 -0.00246 -0.00045 -0.00289
Au15 0.00002 0.00008 -0.00018
Au16 -0.00022 0.00005 0.00014
Au17 0.00150 0.00085 0.00029
Au18 0.00790 -0.02789 0.03723
Au19 -0.00018 -0.00039 0.00012
Au20 0.00055 0.00046 -0.00106
I1 -0.00280 -0.00508 -0.00075
I2 0.00022 -0.00016 0.00015
I3 0.00060 -0.00145 -0.00148
I4 0.00059 0.00001 0.00321
I5 0.00236 -0.00091 -0.00009
I6 -0.00031 0.00004 0.00041
I7 0.00058 -0.00242 0.00196
I8 0.00028 0.00039 -0.00348
I9 0.00289 -0.00086 -0.00008
I10 -0.00070 -0.00035 -0.00019
I11 0.00003 0.00006 0.00050
I12 0.00005 0.00016 -0.00026
I13 -0.01738 0.06904 -0.00197
I14 0.00040 -0.00029 0.00007
I15 -0.00070 -0.00019 0.00041
I16 0.00000 -0.00022 -0.00053
Cl1 -0.00071 -0.00027 0.00265
Cl2 -0.00020 0.00103 -0.00243
Cl3 -0.00120 -0.00375 0.00294
Cl4 0.00057 -0.00128 -0.00258

I13 moved by -0.00198 -0.00396 0.01433; energy -387958.832655
Au1 0.00090 -0.00180 -0.00072
Au2 -0.00037 0.00153 -0.00019
Au3 -0.00045 0.00019 -0.00023
Au4 0.00039 -0.00019 0.00003
Au5 -0.01699 0.04477 0.05749
Au6 -0.00296 -0.00027 0.00242
Au7 -0.00037 -0.00016 0.00024
Au8 0.00009 0.00011 -0.00021
Au9 -0.00365 -0.00246 0.00241
Au10 -0.00055 0.00011 0.00089
Au11 -0.00052 -0.00007 -0.00144
Au12 0.00018 0.00002 -0.00012
Au13 0.00017 -0.00017 0.00138
Au14 0.00221 0.00198 -0.00019
Au15 0.00001 0.00011 -0.00029
Au16 -0.00010 0.00000 -0.00081
Au17 0.00372 0.00004 0.00082
Au18 0.01658 -0.05637 0.06895
Au19 -0.00006 -0.00029 -0.00012
Au20 0.00072 0.00093 -0.00107
I1 -0.00150 -0.00251 -0.00147
I2 0.00028 -0.00024 0.00052
I3 -0.00030 0.00097 0.00177
I4 0.00145 -0.00302 0.00442
I5 -0.00112 0.00053 -0.00169
I6 -0.00053 0.00000 0.00086
I7 0.00062 -0.00256 0.00296
I8 -0.00115 0.00312 0.00338
I9 0.00085 -0.00020 -0.00101
I10 0.00120 0.00042 0.00213
I11 0.00004 0.00014 0.00081
I12 0.00008 0.00003 -0.00055
I13 0.00359 0.01687 -0.14666
I14 0.00030 0.00017 0.00087
I15 -0.00292 -0.00098 0.00317
I16 0.00083 0.00005 0.00100
Cl1 -0.00058 -0.00028 0.00322
Cl2 -0.00037 0.00091 -0.00174
Cl3 -0.00027 -0.00056 0.00116
Cl4 0.00056 -0.00084 -0.00237

I13 moved by 0.00198 0.00396 -0.01433; energy -387958.832686
Au1 -0.00008 0.00149 -0.00103
Au2 0.00025 -0.00179 -0.00017
Au3 0.00008 -0.00016 0.00015
Au4 -0.00042 0.00049 0.00014
Au5 0.01666 -0.04251 -0.05598
Au6 0.00397 -0.00051 0.00010
Au7 -0.00001 0.00079 0.00032
Au8 0.00046 0.00013 0.00049
Au9 0.00324 0.00278 -0.00085
Au10 0.00028 -0.00043 0.00067
Au11 -0.00049 -0.00003 0.00026
Au12 0.00025 -0.00003 0.00008
Au13 -0.00055 -0.00012 0.00101
Au14 -0.00210 -0.00171 -0.00203
Au15 0.00000 0.00005 -0.00026
Au16 -0.00036 -0.00014 0.00103
Au17 -0.00350 0.00014 -0.00163
Au18 -0.01577 0.05312 -0.06485
Au19 -0.00025 -0.00051 0.00015
Au20 0.00034 0.00017 -0.00081
I1 0.00125 0.00276 0.00169
I2 0.00010 -0.00011 -0.00004
I3 0.00041 -0.00063 -0.00152
I4 -0.00106 0.00295 -0.00430
I5 0.00108 -0.00092 0.00070
I6 -0.00012 0.00000 -0.00031
I7 -0.00115 0.00228 -0.00424
I8 0.00040 -0.00295 -0.00358
I9 -0.00137 0.00070 0.00200
I10 -0.00135 -0.00052 -0.00143
I11 0.00018 -0.00010 0.00031
I12 0.00007 0.00003 0.00019
I13 -0.00370 -0.01587 0.14038
I14 0.00038 -0.00026 -0.00040
I15 0.00319 0.00106 -0.00384
I16 -0.00030 -0.00036 -0.00108
Cl1 -0.00080 -0.00017 0.00209
Cl2 -0.00002 0.00122 -0.00358
Cl3 0.00025 0.00017 0.00296
Cl4 0.00058 -0.00051 -0.00281

I14 moved by 0.01500 0.00000 0.00000; energy -387958.833213
Au1 0.00065 -0.00005 -0.00109
Au2 -0.00009 -0.00015 -0.00022
Au3 -0.00094 0.00132 -0.00062
Au4 -0.00077 0.00119 0.00064
Au5 -0.00004 0.00012 -0.00040
Au6 0.00052 -0.00038 0.00130
Au7 0.00079 -0.00230 -0.00123
Au8 0.02679 0.00850 -0.03607
Au9 -0.00021 0.00015 0.00088
Au10 -0.00006 -0.00023 0.00095
Au11 0.00074 0.00056 -0.00121
Au12 -0.00007 -0.00014 0.00029
Au13 -0.00020 -0.00004 0.00136
Au14 0.00005 0.00013 -0.00120
Au15 -0.00031 0.00009 -0.00049
Au16 0.00140 0.00077 0.00076
Au17 0.00008 0.00009 -0.00039
Au18 0.00001 0.00006 -0.00019
Au19 0.02602 0.00793 0.03845
Au20 0.00099 -0.00184 0.00061
I1 -0.00007 0.00019 0.00013
I2 0.00119 0.00267 0.00072
I3 0.00019 -0.00002 0.00056
I4 0.00271 0.00093 -0.00295
I5 0.00005 -0.00018 -0.00033
I6 0.00550 -0.00305 0.00120
I7 -0.00010 -0.00021 -0.00077
I8 -0.00006 -0.00094 -0.00099
I9 -0.00015 0.00028 0.00033
I10 -0.00024 0.00038 -0.00259
I11 0.00097 0.00261 0.00019
I12 0.00050 -0.00008 -0.00018
I13 0.00020 -0.00017 -0.00005
I14 -0.06992 -0.01749 -0.00004
I15 0.00005 0.00074 0.00313
I16 0.00014 -0.00016 0.00002
Cl1 0.00240 -0.00141 0.00197
Cl2 -0.00007 0.00083 -0.00251
Cl3 -0.00006 -0.00024 0.00216
Cl4 0.00142 -0.00049 -0.00212

I14 moved by -0.01500 0.00000 0.00000; energy -387958.833202
Au1 0.00016 -0.00023 -0.00066
Au2 -0.00003 -0.00011 -0.00015
Au3 0.00057 -0.00127 0.00051
Au4 0.00075 -0.00092 -0.00050
Au5 0.00034 0.00009 -0.00021
Au6 0.00053 -0.00041 0.00121
Au7 -0.00117 0.00294 0.00181
Au8 -0.02666 -0.00857 0.03797
Au9 -0.00015 0.00020 0.00066
Au10 -0.00021 -0.00010 0.00061
Au11 -0.00175 -0.00066 0.00000
Au12 0.00049 0.00014 -0.00034
Au13 -0.00018 -0.00025 0.00103
Au14 0.00006 0.00012 -0.00100
Au15 0.00032 0.00008 -0.00006
Au16 -0.00186 -0.00090 -0.00057
Au17 0.00010 0.00009 -0.00041
Au18 -0.00031 -0.00007 0.00022
Au19 -0.02596 -0.00844 -0.03683
Au20 0.00007 0.00293 -0.00248
I1 -0.00017 0.00007 0.00011
I2 -0.00082 -0.00306 -0.00021
I3 -0.00010 0.00039 -0.00026
I4 -0.00235 -0.00074 0.00269
I5 -0.00010 -0.00021 -0.00065
I6 -0.00632 0.00313 -0.00063
I7 -0.00038 -0.00017 -0.00037
I8 -0.00066 0.00099 0.00065
I9 -0.00036 0.00021 0.00065
I10 0.00005 -0.00051 0.00346
I11 -0.00076 -0.00255 0.00095
I12 -0.00035 0.00014 -0.00020
I13 0.00021 -0.00003 0.00007
I14 0.07073 0.01732 -0.00286
I15 0.00016 -0.00066 -0.00354
I16 0.00038 -0.00015 -0.00010
Cl1 -0.00369 0.00092 0.00335
Cl2 -0.00031 0.00130 -0.00280
Cl3 0.00003 -0.00017 0.00194
Cl4 -0.00031 -0.00086 -0.00310

I14 moved by -0.00007 0.01500 0.00001; energy -387958.833531
Au1 0.00035 -0.00013 -0.00096
Au2 -0.00007 -0.00017 0.00015
Au3 -0.00043 0.00262 -0.00191
Au4 -0.00040 0.00260 0.00196
Au5 0.00031 -0.00009 -0.00025
Au6 0.00047 -0.00032 0.00098
Au7 -0.00126 0.00121 0.00146
Au8 0.00855 0.00321 -0.01190
Au9 -0.00018 0.00020 0.00041
Au10 -0.00018 -0.00025 0.00088
Au11 0.00019 0.00024 -0.00065
Au12 0.00005 -0.00035 0.00015
Au13 -0.00009 -0.00015 0.00121
Au14 0.00014 0.00018 -0.00112
Au15 -0.00014 -0.00027 -0.00052
Au16 0.00049 0.00018 0.00007
Au17 0.00011 0.00011 -0.00037
Au18 0.00000 -0.00001 0.00005
Au19 0.00843 0.00294 0.01258
Au20 -0.00018 0.00137 -0.00203
I1 -0.00013 0.00010 0.00014
I2 0.00294 0.00455 0.00096
I3 -0.00001 0.00104 -0.00064
I4 0.00094 0.00030 -0.00103
I5 0.00000 -0.00015 -0.00052
I6 -0.00336 0.00096 -0.00024
I7 -0.00030 0.00056 0.00000
I8 -0.00145 0.00314 0.00249
I9 -0.00018 0.00026 0.00047
I10 0.00050 -0.00157 -0.00060
I11 0.00284 0.00524 0.00002
I12 -0.00004 0.00019 -0.00016
I13 0.00008 0.00014 0.00029
I14 -0.01676 -0.02728 -0.00214
I15 0.00065 -0.00154 0.00081
I16 0.00023 -0.00026 -0.00004
Cl1 -0.00250 0.00020 0.00328
Cl2 -0.00038 0.00163 -0.00285
Cl3 -0.00001 -0.00023 0.00201
Cl4 0.00076 -0.00036 -0.00240

I14 moved by 0.00007 -0.01500 -0.00001; energy -387958.833532
Au1 0.00046 -0.00015 -0.00078
Au2 -0.00005 -0.00010 -0.00052
Au3 0.00006 -0.00262 0.00186
Au4 0.00038 -0.00228 -0.00175
Au5 0.00000 0.00030 -0.00036
Au6 0.00058 -0.00047 0.00152
Au7 0.00087 -0.00060 -0.00088
Au8 -0.00778 -0.00273 0.01199
Au9 -0.00017 0.00015 0.00113
Au10 -0.00009 -0.00007 0.00069
Au11 -0.00117 -0.00033 -0.00055
Au12 0.00038 0.00035 -0.00021
Au13 -0.00029 -0.00014 0.00118
Au14 -0.00003 0.00008 -0.00109
Au15 0.00014 0.00045 -0.00003
Au16 -0.00097 -0.00032 0.00012
Au17 0.00007 0.00007 -0.00043
Au18 -0.00030 0.00000 -0.00001
Au19 -0.00894 -0.00397 -0.01272
Au20 0.00124 -0.00026 0.00016
I1 -0.00012 0.00016 0.00010
I2 -0.00266 -0.00503 -0.00047
I3 0.00011 -0.00068 0.00095
I4 -0.00063 -0.00014 0.00085
I5 -0.00006 -0.00023 -0.00046
I6 0.00266 -0.00097 0.00081
I7 -0.00019 -0.00095 -0.00113
I8 0.00077 -0.00317 -0.00291
I9 -0.00033 0.00023 0.00051
I10 -0.00065 0.00149 0.00134
I11 -0.00254 -0.00505 0.00110
I12 0.00019 -0.00014 -0.00021
I13 0.00033 -0.00035 -0.00026
I14 0.01741 0.02722 0.00301
I15 -0.00047 0.00157 -0.00135
I16 0.00029 -0.00004 -0.00004
Cl1 0.00115 -0.00065 0.00204
Cl2 -0.00001 0.00052 -0.00247
Cl3 -0.00002 -0.00017 0.00209
Cl4 0.00037 -0.00099 -0.00279

I14 moved by -0.00198 -0.00396 0.01433; energy -387958.832675
Au1 0.00009 -0.00058 -0.00096
Au2 0.00000 -0.00036 -0.00054
Au3 -0.00008 -0.00434 0.00173
Au4 0.00013 0.00270 0.00073
Au5 0.00036 0.00020 -0.00138
Au6 0.00046 -0.00027 0.00083
Au7 -0.00211 0.00325 0.00152
Au8 -0.05589 -0.01830 0.07155
Au9 -0.00022 0.00024 0.00048
Au10 -0.00003 0.00006 0.00051
Au11 -0.00237 -0.00064 -0.00046
Au12 0.00040 0.00045 0.00012
Au13 -0.00002 -0.00032 0.00100
Au14 0.00008 0.00014 -0.00117
Au15 -0.00004 -0.00007 0.00003
Au16 0.00134 0.00020 0.00026
Au17 0.00012 0.00009 -0.00053
Au18 -0.00066 0.00019 -0.00008
Au19 0.04473 0.01459 0.05537
Au20 0.00248 -0.00215 0.00055
I1 -0.00017 0.00021 0.00034
I2 -0.00115 -0.00260 -0.00137
I3 0.00024 -0.00078 0.00148
I4 -0.00245 -0.00067 0.00358
I5 0.00008 -0.00023 -0.00007
I6 -0.00114 0.00076 -0.00123
I7 -0.00045 0.00014 0.00018
I8 -0.00119 0.00221 0.00251
I9 -0.00051 0.00017 0.00097
I10 -0.00323 -0.00062 0.00494
I11 -0.00025 -0.00095 -0.00053
I12 0.00006 0.00001 -0.00002
I13 0.00021 0.00000 0.00062
I14 0.01632 0.00719 -0.14505
I15 0.00299 0.00144 0.00328
I16 0.00021 -0.00015 -0.00030
Cl1 0.00016 -0.00036 0.00151
Cl2 0.00028 -0.00019 -0.00124
Cl3 0.00003 -0.00014 0.00230
Cl4 0.00117 -0.00050 -0.00144

I14 moved by 0.00198 0.00396 -0.01433; energy -387958.832700
Au1 0.00072 0.00030 -0.00078
Au2 -0.00012 0.00010 0.00018
Au3 -0.00029 0.00430 -0.00180
Au4 -0.00014 -0.00240 -0.00059
Au5 -0.00006 0.00000 0.00080
Au6 0.00060 -0.00052 0.00171
Au7 0.00172 -0.00260 -0.00097
Au8 0.05311 0.01766 -0.06710
Au9 -0.00014 0.00012 0.00106
Au10 -0.00024 -0.00039 0.00106
Au11 0.00135 0.00054 -0.00074
Au12 0.00003 -0.00045 -0.00016
Au13 -0.00036 0.00004 0.00140
Au14 0.00003 0.00012 -0.00103
Au15 0.00004 0.00025 -0.00059
Au16 -0.00182 -0.00034 -0.00007
Au17 0.00007 0.00009 -0.00027
Au18 0.00037 -0.00020 0.00012
Au19 -0.04314 -0.01459 -0.05341
Au20 -0.00139 0.00323 -0.00243
I1 -0.00008 0.00005 -0.00010
I2 0.00152 0.00224 0.00185
I3 -0.00014 0.00113 -0.00116
I4 0.00287 0.00086 -0.00387
I5 -0.00014 -0.00016 -0.00092
I6 0.00049 -0.00078 0.00181
I7 -0.00003 -0.00052 -0.00132
I8 0.00049 -0.00221 -0.00290
I9 0.00000 0.00033 0.00001
I10 0.00288 0.00047 -0.00393
I11 0.00046 0.00099 0.00168
I12 0.00008 0.00004 -0.00035
I13 0.00020 -0.00020 -0.00060
I14 -0.01422 -0.00716 0.13922
I15 -0.00270 -0.00134 -0.00369
I16 0.00031 -0.00015 0.00022
Cl1 -0.00152 -0.00009 0.00382
Cl2 -0.00069 0.00238 -0.00415
Cl3 -0.00006 -0.00027 0.00179
Cl4 -0.00006 -0.00086 -0.00378

I15 moved by 0.01500 0.00000 0.00000; energy -387958.833212
Au1 0.00044 -0.00017 -0.00096
Au2 -0.00008 -0.00014 -0.00029
Au3 -0.00052 -0.00005 -0.00027
Au4 0.00098 -0.00238 0.00165
Au5 0.00036 0.00023 -0.00055
Au6 0.00067 -0.00032 0.00139
Au7 0.00123 0.00098 -0.00030
Au8 0.00169 0.00082 0.00075
Au9 -0.00023 0.00018 0.00082
Au10 -0.00023 -0.00013 0.00080
Au11 0.00056 -0.00271 -0.00204
Au12 -0.00014 -0.00004 0.00027
Au13 -0.00006 -0.00011 0.00134
Au14 0.00004 0.00013 -0.00114
Au15 -0.00080 0.00127 -0.00090
Au16 0.02491 0.00727 -0.03590
Au17 0.00007 0.00005 -0.00036
Au18 0.00004 0.00003 -0.00018
Au19 0.02429 0.00792 0.03505
Au20 -0.00017 0.00178 -0.00040
I1 -0.00021 0.00013 0.00014
I2 0.00064 -0.00029 0.00021
I3 0.00095 0.00274 -0.00024
I4 0.00005 0.00007 -0.00008
I5 0.00153 0.00033 0.00147
I6 -0.00038 0.00051 -0.00283
I7 0.00481 -0.00291 -0.00136
I8 -0.00038 0.00000 -0.00003
I9 0.00003 -0.00021 0.00087
I10 0.00522 -0.00304 0.00108
I11 0.00029 -0.00007 0.00081
I12 0.00123 0.00344 0.00028
I13 0.00245 0.00067 -0.00260
I14 0.00025 0.00049 0.00329
I15 -0.06979 -0.01614 0.00099
I16 0.00031 -0.00011 -0.00008
Cl1 -0.00063 -0.00028 0.00244
Cl2 -0.00014 0.00104 -0.00274
Cl3 0.00009 -0.00028 0.00204
Cl4 0.00063 -0.00068 -0.00250

I15 moved by -0.01500 0.00000 0.00000; energy -387958.833210
Au1 0.00037 -0.00012 -0.00079
Au2 -0.00004 -0.00012 -0.00008
Au3 0.00014 0.00008 0.00018
Au4 -0.00100 0.00269 -0.00151
Au5 -0.00006 -0.00003 -0.00005
Au6 0.00040 -0.00045 0.00113
Au7 -0.00161 -0.00036 0.00085
Au8 -0.00114 -0.00058 -0.00048
Au9 -0.00013 0.00018 0.00072
Au10 -0.00004 -0.00019 0.00076
Au11 -0.00156 0.00260 0.00081
Au12 0.00057 0.00004 -0.00032
Au13 -0.00030 -0.00018 0.00105
Au14 0.00007 0.00012 -0.00106
Au15 0.00080 -0.00112 0.00037
Au16 -0.02503 -0.00716 0.03456
Au17 0.00012 0.00012 -0.00044
Au18 -0.00036 -0.00004 0.00021
Au19 -0.02491 -0.00901 -0.03653
Au20 0.00124 -0.00066 -0.00147
I1 -0.00004 0.00013 0.00010
I2 -0.00026 -0.00007 0.00028
I3 -0.00084 -0.00240 0.00052
I4 0.00025 0.00009 -0.00007
I5 -0.00156 -0.00070 -0.00239
I6 -0.00022 -0.00048 0.00327
I7 -0.00544 0.00259 0.00022
I8 -0.00033 0.00004 -0.00032
I9 -0.00055 0.00071 0.00009
I10 -0.00521 0.00288 -0.00036
I11 -0.00007 0.00011 0.00032
I12 -0.00109 -0.00335 -0.00066
I13 -0.00209 -0.00090 0.00273
I14 0.00037 -0.00062 -0.00296
I15 0.06995 0.01622 0.00163
I16 0.00021 -0.00020 -0.00001
Cl1 -0.00075 -0.00017 0.00289
Cl2 -0.00025 0.00109 -0.00258
Cl3 -0.00011 -0.00013 0.00205
Cl4 0.00050 -0.00066 -0.00267

I15 moved by -0.00007 0.01500 0.00001; energy -387958.833528
Au1 0.00038 -0.00006 -0.00061
Au2 -0.00004 -0.00012 -0.00017
Au3 -0.00030 -0.00031 -0.00029
Au4 -0.00113 0.00095 -0.00112
Au5 0.00010 0.00008 -0.00040
Au6 0.00047 -0.00040 0.00134
Au7 0.00049 0.00057 0.00029
Au8 0.00098 0.00041 0.00013
Au9 -0.00014 0.00022 0.00078
Au10 -0.00008 -0.00029 0.00073
Au11 -0.00175 0.00091 0.00050
Au12 0.00008 -0.00035 0.00027
Au13 -0.00003 -0.00016 0.00117
Au14 0.00006 0.00009 -0.00083
Au15 -0.00029 0.00286 -0.00244
Au16 0.00680 0.00305 -0.01005
Au17 0.00008 0.00008 -0.00065
Au18 -0.00001 0.00000 0.00002
Au19 0.00853 0.00346 0.01318
Au20 0.00030 0.00320 0.00079
I1 -0.00015 0.00005 0.00014
I2 0.00008 0.00001 0.00026
I3 0.00248 0.00494 -0.00035
I4 0.00011 0.00015 -0.00003
I5 0.00049 0.00004 0.00022
I6 -0.00003 -0.00174 -0.00049
I7 -0.00311 0.00075 -0.00003
I8 -0.00035 0.00002 -0.00027
I9 -0.00074 0.00177 -0.00061
I10 -0.00297 0.00098 -0.00014
I11 0.00000 0.00078 -0.00012
I12 0.00362 0.00655 0.00079
I13 0.00094 0.00010 -0.00086
I14 0.00103 -0.00160 0.00134
I15 -0.01579 -0.02770 -0.00231
I16 0.00025 -0.00017 0.00001
Cl1 -0.00063 0.00035 0.00325
Cl2 -0.00017 0.00102 -0.00265
Cl3 -0.00009 0.00006 0.00190
Cl4 0.00052 -0.00056 -0.00273

I15 moved by 0.00007 -0.01500 -0.00001; energy -387958.833528
Au1 0.00043 -0.00022 -0.00114
Au2 -0.00008 -0.00014 -0.00020
Au3 -0.00007 0.00034 0.00020
Au4 0.00110 -0.00067 0.00126
Au5 0.00020 0.00011 -0.00020
Au6 0.00059 -0.00038 0.00117
Au7 -0.00088 0.00004 0.00026
Au8 -0.00041 -0.00017 0.00014
Au9 -0.00022 0.00014 0.00075
Au10 -0.00019 -0.00002 0.00084
Au11 0.00077 -0.00100 -0.00173
Au12 0.00035 0.00034 -0.00032
Au13 -0.00034 -0.00014 0.00122
Au14 0.00005 0.00017 -0.00137
Au15 0.00029 -0.00265 0.00184
Au16 -0.00749 -0.00339 0.01044
Au17 0.00011 0.00010 -0.00015
Au18 -0.00030 -0.00001 0.00001
Au19 -0.00865 -0.00403 -0.01298
Au20 0.00076 -0.00213 -0.00272
I1 -0.00010 0.00021 0.00010
I2 0.00030 -0.00037 0.00023
I3 -0.00247 -0.00470 0.00065
I4 0.00020 0.00001 -0.00012
I5 -0.00054 -0.00043 -0.00118
I6 -0.00062 0.00172 0.00106
I7 0.00259 -0.00115 -0.00110
I8 -0.00035 0.00002 -0.00008
I9 0.00025 -0.00132 0.00162
I10 0.00288 -0.00106 0.00087
I11 0.00021 -0.00073 0.00124
I12 -0.00335 -0.00631 -0.00114
I13 -0.00053 -0.00030 0.00092
I14 -0.00037 0.00151 -0.00088
I15 0.01594 0.02770 0.00140
I16 0.00027 -0.00013 -0.00009
Cl1 -0.00074 -0.00080 0.00207
Cl2 -0.00022 0.00111 -0.00267
Cl3 0.00007 -0.00046 0.00219
Cl4 0.00062 -0.00079 -0.00244

I15 moved by -0.00198 -0.00396 0.01433; energy -387958.832728
Au1 0.00048 -0.00029 -0.00132
Au2 -0.00008 -0.00015 -0.00029
Au3 -0.00022 -0.00023 0.00024
Au4 0.00218 -0.00241 0.00155
Au5 -0.00023 -0.00035 -0.00045
Au6 0.00075 0.00000 0.00104
Au7 -0.00235 -0.00026 0.00054
Au8 0.00173 0.00035 0.00025
Au9 -0.00018 0.00011 0.00064
Au10 -0.00022 -0.00012 -0.00006
Au11 -0.00242 0.00287 0.00053
Au12 0.00042 0.00046 0.00012
Au13 0.00022 -0.00037 0.00104
Au14 0.00007 0.00010 -0.00148
Au15 0.00016 -0.00438 0.00180
Au16 -0.05139 -0.01600 0.06562
Au17 0.00007 0.00026 -0.00065
Au18 -0.00069 0.00020 -0.00005
Au19 0.04145 0.01444 0.05231
Au20 0.00074 0.00301 -0.00037
I1 -0.00009 0.00011 -0.00019
I2 0.00015 -0.00022 0.00038
I3 -0.00023 -0.00062 -0.00108
I4 0.00022 0.00003 0.00021
I5 0.00088 0.00013 0.00137
I6 -0.00327 -0.00057 0.00466
I7 0.00071 -0.00060 -0.00198
I8 -0.00026 0.00009 0.00018
I9 0.00035 -0.00136 0.00258
I10 -0.00091 0.00066 -0.00102
I11 0.00035 -0.00072 0.00165
I12 -0.00141 -0.00281 -0.00223
I13 -0.00228 -0.00093 0.00373
I14 0.00328 0.00130 0.00367
I15 0.01261 0.00784 -0.13536
I16 0.00024 -0.00012 0.00011
Cl1 -0.00083 -0.00021 0.00328
Cl2 -0.00033 0.00099 -0.00221
Cl3 -0.00030 0.00048 0.00309
Cl4 0.00065 -0.00074 -0.00186

I15 moved by 0.00198 0.00396 -0.01433; energy -387958.832705
Au1 0.00033 0.00000 -0.00045
Au2 -0.00004 -0.00012 -0.00008
Au3 -0.00015 0.00025 -0.00033
Au4 -0.00223 0.00273 -0.00140
Au5 0.00052 0.00053 -0.00016
Au6 0.00031 -0.00077 0.00146
Au7 0.00200 0.00089 0.00002
Au8 -0.00117 -0.00012 0.00002
Au9 -0.00018 0.00025 0.00090
Au10 -0.00005 -0.00020 0.00160
Au11 0.00143 -0.00299 -0.00173
Au12 0.00000 -0.00046 -0.00018
Au13 -0.00058 0.00008 0.00135
Au14 0.00004 0.00015 -0.00074
Au15 -0.00016 0.00462 -0.00237
Au16 0.05414 0.01667 -0.06959
Au17 0.00012 -0.00008 -0.00016
Au18 0.00036 -0.00020 0.00007
Au19 -0.04360 -0.01605 -0.05414
Au20 0.00031 -0.00191 -0.00149
I1 -0.00016 0.00014 0.00042
I2 0.00022 -0.00014 0.00012
I3 0.00033 0.00099 0.00136
I4 0.00009 0.00013 -0.00035
I5 -0.00090 -0.00051 -0.00229
I6 0.00282 0.00061 -0.00437
I7 -0.00119 0.00019 0.00084
I8 -0.00045 -0.00006 -0.00052
I9 -0.00083 0.00179 -0.00152
I10 0.00077 -0.00074 0.00174
I11 -0.00014 0.00078 -0.00053
I12 0.00157 0.00286 0.00189
I13 0.00259 0.00070 -0.00356
I14 -0.00273 -0.00145 -0.00334
I15 -0.01386 -0.00779 0.14101
I16 0.00028 -0.00018 -0.00019
Cl1 -0.00054 -0.00024 0.00204
Cl2 -0.00006 0.00114 -0.00310
Cl3 0.00027 -0.00086 0.00103
Cl4 0.00049 -0.00061 -0.00329

I16 moved by 0.01500 0.00000 0.00000; energy -387958.833528
Au1 0.00072 -0.00122 -0.00098
Au2 -0.00050 -0.00008 -0.00034
Au3 -0.00051 0.00002 0.00036
Au4 -0.00013 0.00011 0.00011
Au5 0.00286 0.00051 0.00147
Au6 0.00312 -0.00006 -0.00072
Au7 -0.00020 0.00019 0.00028
Au8 0.00028 0.00006 0.00012
Au9 -0.00054 0.00044 0.00089
Au10 0.00014 -0.00099 0.00068
Au11 -0.00060 0.00000 -0.00073
Au12 0.00033 0.00006 0.00048
Au13 0.00069 0.00097 -0.00011
Au14 0.00641 -0.01255 0.01624
Au15 0.00008 0.00014 -0.00054
Au16 -0.00026 0.00002 0.00018
Au17 0.00263 -0.00850 -0.01165
Au18 0.00080 0.00102 0.00101
Au19 -0.00011 -0.00045 0.00009
Au20 0.00055 0.00049 -0.00094
I1 0.00014 0.00031 0.00014
I2 0.00351 0.00095 0.00353
I3 0.00024 0.00023 0.00035
I4 0.00085 0.00223 -0.00052
I5 0.00131 0.00002 -0.00215
I6 -0.00002 -0.00064 0.00090
I7 -0.00014 -0.00014 -0.00081
I8 0.00426 -0.00220 -0.00104
I9 -0.00184 -0.00038 -0.00053
I10 -0.00009 -0.00004 0.00042
I11 0.00213 0.00080 -0.00112
I12 0.00003 -0.00005 -0.00032
I13 0.00112 0.00016 0.00080
I14 0.00022 -0.00008 0.00016
I15 0.00013 0.00001 -0.00029
I16 -0.02791 0.01869 -0.00737
Cl1 -0.00039 -0.00029 0.00265
Cl2 0.00229 -0.00088 -0.00175
Cl3 -0.00252 -0.00022 0.00276
Cl4 0.00095 0.00130 -0.00169

I16 moved by -0.01500 0.00000 0.00000; energy -387958.833520
Au1 0.00010 0.00091 -0.00078
Au2 0.00038 -0.00019 -0.00003
Au3 0.00013 0.00001 -0.00043
Au4 0.00012 0.00017 0.00006
Au5 -0.00259 -0.00031 -0.00213
Au6 -0.00203 -0.00072 0.00319
Au7 -0.00018 0.00043 0.00027
Au8 0.00027 0.00018 0.00015
Au9 0.00018 -0.00008 0.00065
Au10 -0.00041 0.00068 0.00088
Au11 -0.00040 -0.00009 -0.00048
Au12 0.00010 -0.00006 -0.00052
Au13 -0.00107 -0.00125 0.00249
Au14 -0.00602 0.01261 -0.01832
Au15 -0.00008 0.00003 0.00000
Au16 -0.00020 -0.00016 0.00001
Au17 -0.00268 0.00892 0.01104
Au18 -0.00110 -0.00104 -0.00100
Au19 -0.00019 -0.00035 -0.00006
Au20 0.00052 0.00062 -0.00095
I1 -0.00039 -0.00006 0.00010
I2 -0.00309 -0.00128 -0.00295
I3 -0.00014 0.00014 -0.00005
I4 -0.00053 -0.00209 0.00037
I5 -0.00137 -0.00041 0.00114
I6 -0.00065 0.00063 -0.00029
I7 -0.00034 -0.00025 -0.00032
I8 -0.00510 0.00231 0.00070
I9 0.00133 0.00084 0.00150
I10 -0.00004 -0.00005 0.00032
I11 -0.00195 -0.00078 0.00229
I12 0.00011 0.00010 -0.00005
I13 -0.00070 -0.00037 -0.00078
I14 0.00046 -0.00002 0.00031
I15 0.00003 0.00004 -0.00026
I16 0.02845 -0.01911 0.00695
Cl1 -0.00099 -0.00016 0.00270
Cl2 -0.00262 0.00295 -0.00355
Cl3 0.00250 -0.00012 0.00129
Cl4 0.00019 -0.00261 -0.00347

I16 moved by -0.00007 0.01500 0.00001; energy -387958.833150
Au1 -0.00070 0.00178 -0.00119
Au2 -0.00018 -0.00046 -0.00002
Au3 -0.00022 -0.00021 0.00001
Au4 -0.00003 0.00005 0.00008
Au5 -0.00089 -0.00077 -0.00071
Au6 -0.00103 -0.00126 0.00207
Au7 -0.00025 0.00030 0.00013
Au8 0.00028 0.00009 0.00015
Au9 -0.00005 -0.00008 0.00051
Au10 -0.00077 0.00148 0.00131
Au11 -0.00042 0.00004 -0.00049
Au12 0.00030 -0.00001 0.00009
Au13 0.00273 0.00066 -0.00044
Au14 -0.01164 0.03215 -0.04582
Au15 0.00000 0.00008 -0.00037
Au16 -0.00022 0.00004 -0.00009
Au17 -0.00930 0.03220 0.03896
Au18 0.00255 0.00091 0.00149
Au19 -0.00015 -0.00040 -0.00001
Au20 0.00042 0.00054 -0.00080
I1 0.00008 0.00063 0.00010
I2 0.00128 -0.00003 0.00125
I3 0.00014 0.00025 0.00026
I4 0.00230 0.00419 -0.00103
I5 0.00043 -0.00046 -0.00125
I6 -0.00086 0.00172 -0.00101
I7 -0.00020 -0.00019 -0.00058
I8 -0.00255 0.00070 0.00029
I9 -0.00065 0.00028 0.00372
I10 -0.00006 -0.00007 0.00034
I11 0.00092 0.00034 -0.00010
I12 -0.00003 0.00021 0.00008
I13 0.00026 -0.00004 0.00025
I14 0.00033 -0.00016 0.00021
I15 0.00012 0.00000 -0.00024
I16 0.01932 -0.07771 0.00545
Cl1 -0.00085 0.00037 0.00296
Cl2 -0.00146 0.00178 -0.00317
Cl3 -0.00055 -0.00164 -0.00081
Cl4 0.00161 0.00270 -0.00155

I16 moved by 0.00007 -0.01500 -0.00001; energy -387958.833153
Au1 0.00151 -0.00207 -0.00057
Au2 0.00006 0.00019 -0.00035
Au3 -0.00015 0.00024 -0.00010
Au4 0.00001 0.00024 0.00007
Au5 0.00122 0.00097 0.00013
Au6 0.00207 0.00048 0.00046
Au7 -0.00013 0.00032 0.00043
Au8 0.00027 0.00014 0.00012
Au9 -0.00030 0.00043 0.00102
Au10 0.00051 -0.00182 0.00025
Au11 -0.00058 -0.00012 -0.00073
Au12 0.00013 0.00001 -0.00014
Au13 -0.00309 -0.00096 0.00281
Au14 0.01133 -0.03146 0.04186
Au15 0.00000 0.00009 -0.00018
Au16 -0.00024 -0.00018 0.00027
Au17 0.00987 -0.03280 -0.04173
Au18 -0.00288 -0.00092 -0.00147
Au19 -0.00015 -0.00040 0.00005
Au20 0.00065 0.00057 -0.00108
I1 -0.00033 -0.00037 0.00015
I2 -0.00093 -0.00035 -0.00078
I3 -0.00004 0.00012 0.00004
I4 -0.00205 -0.00412 0.00088
I5 -0.00048 0.00007 0.00027
I6 0.00021 -0.00178 0.00166
I7 -0.00028 -0.00019 -0.00055
I8 0.00182 -0.00068 -0.00066
I9 0.00017 0.00015 -0.00289
I10 -0.00006 -0.00002 0.00040
I11 -0.00069 -0.00029 0.00123
I12 0.00017 -0.00016 -0.00045
I13 0.00015 -0.00016 -0.00022
I14 0.00034 0.00006 0.00026
I15 0.00004 0.00004 -0.00031
I16 -0.01874 0.07782 -0.00152
Cl1 -0.00054 -0.00080 0.00240
Cl2 0.00108 0.00035 -0.00216
Cl3 0.00048 0.00132 0.00473
Cl4 -0.00044 -0.00395 -0.00362

I16 moved by -0.00198 -0.00396 0.01433; energy -387958.832664
Au1 0.00141 -0.00311 -0.00075
Au2 -0.00006 0.00005 0.00000
Au3 -0.00041 0.00000 -0.00112
Au4 0.00000 0.00026 -0.00086
Au5 0.00390 0.00039 0.00054
Au6 -0.00306 -0.00012 0.00258
Au7 -0.00031 0.00006 0.00024
Au8 0.00028 0.00007 0.00005
Au9 0.00002 0.00009 0.00090
Au10 -0.00048 0.00100 0.00069
Au11 -0.00065 0.00000 -0.00079
Au12 0.00008 -0.00004 -0.00022
Au13 -0.00448 -0.00301 0.00313
Au14 0.02192 -0.05942 0.07811
Au15 0.00019 0.00017 -0.00047
Au16 0.00002 -0.00029 0.00003
Au17 -0.01274 0.04216 0.04623
Au18 0.00178 0.00148 0.00055
Au19 -0.00017 -0.00037 -0.00003
Au20 0.00068 0.00072 -0.00105
I1 -0.00025 -0.00001 0.00035
I2 0.00349 0.00091 0.00391
I3 0.00034 0.00021 0.00074
I4 0.00000 -0.00042 -0.00081
I5 -0.00189 -0.00053 0.00223
I6 0.00009 -0.00163 0.00249
I7 -0.00040 -0.00022 -0.00005
I8 0.00001 -0.00016 -0.00129
I9 -0.00066 0.00342 0.00341
I10 -0.00002 -0.00006 0.00061
I11 -0.00250 -0.00103 0.00345
I12 0.00001 0.00016 0.00038
I13 0.00090 0.00031 0.00113
I14 0.00041 -0.00002 -0.00001
I15 0.00003 0.00008 -0.00012
I16 -0.00722 0.02036 -0.14374
Cl1 -0.00090 0.00008 0.00348
Cl2 -0.00063 0.00178 -0.00380
Cl3 0.00106 -0.00085 0.00394
Cl4 0.00019 -0.00249 -0.00406

I16 moved by 0.00198 0.00396 -0.01433; energy -387958.832632
Au1 -0.00063 0.00285 -0.00101
Au2 -0.00007 -0.00032 -0.00036
Au3 0.00004 0.00003 0.00099
Au4 -0.00003 0.00003 0.00098
Au5 -0.00362 -0.00019 -0.00112
Au6 0.00415 -0.00068 -0.00006
Au7 -0.00007 0.00055 0.00032
Au8 0.00027 0.00016 0.00022
Au9 -0.00038 0.00027 0.00064
Au10 0.00021 -0.00131 0.00087
Au11 -0.00036 -0.00009 -0.00043
Au12 0.00034 0.00003 0.00016
Au13 0.00417 0.00277 -0.00075
Au14 -0.02346 0.06322 -0.08522
Au15 -0.00018 0.00000 -0.00008
Au16 -0.00048 0.00015 0.00015
Au17 0.01330 -0.04374 -0.04845
Au18 -0.00208 -0.00149 -0.00050
Au19 -0.00014 -0.00043 0.00007
Au20 0.00039 0.00039 -0.00084
I1 0.00000 0.00027 -0.00011
I2 -0.00306 -0.00125 -0.00335
I3 -0.00023 0.00015 -0.00043
I4 0.00031 0.00058 0.00064
I5 0.00187 0.00015 -0.00327
I6 -0.00073 0.00155 -0.00182
I7 -0.00009 -0.00016 -0.00107
I8 -0.00070 0.00019 0.00092
I9 0.00018 -0.00306 -0.00254
I10 -0.00010 -0.00003 0.00013
I11 0.00263 0.00104 -0.00222
I12 0.00014 -0.00011 -0.00074
I13 -0.00049 -0.00052 -0.00110
I14 0.00026 -0.00008 0.00047
I15 0.00013 -0.00003 -0.00042
I16 0.00900 -0.02255 0.15016
Cl1 -0.00049 -0.00052 0.00189
Cl2 0.00024 0.00035 -0.00153
Cl3 -0.00119 0.00068 -0.00007
Cl4 0.00094 0.00116 -0.00110

Cl1 moved by 0.01500 0.00000 0.00000; energy -387958.833235
Au1 0.00042 -0.00016 -0.00087
Au2 0.00008 -0.00006 -0.00026
Au3 0.00129 0.00080 -0.00084
Au4 -0.00045 0.00003 0.00042
Au5 0.00030 0.00010 -0.00034
Au6 0.00050 -0.00039 0.00121
Au7 -0.00066 0.00021 -0.00010
Au8 0.00167 0.00091 0.00084
Au9 -0.00018 0.00021 0.00079
Au10 -0.00008 -0.00017 0.00084
Au11 0.02668 0.00799 0.03295
Au12 0.00118 -0.00246 0.00122
Au13 -0.00019 -0.00011 0.00121
Au14 0.00007 0.00012 -0.00103
Au15 -0.00051 0.00124 -0.00080
Au16 -0.00081 0.00112 0.00058
Au17 0.00005 0.00011 -0.00031
Au18 -0.00021 0.00003 0.00000
Au19 0.00087 -0.00284 -0.00124
Au20 0.02816 0.00882 -0.03408
I1 0.00000 0.00013 -0.00006
I2 0.00392 -0.00248 -0.00059
I3 -0.00134 0.00053 -0.00102
I4 0.00045 -0.00003 0.00007
I5 0.00000 -0.00018 -0.00043
I6 0.00048 0.00211 -0.00029
I7 0.00037 -0.00037 -0.00055
I8 0.00006 0.00016 0.00062
I9 -0.00028 0.00018 0.00047
I10 -0.00158 0.00025 0.00151
I11 0.00078 0.00188 0.00112
I12 0.00013 0.00009 -0.00004
I13 0.00032 -0.00008 0.00016
I14 0.00334 -0.00184 0.00103
I15 0.00014 0.00008 -0.00041
I16 0.00056 -0.00030 -0.00025
Cl1 -0.06597 -0.01583 0.00186
Cl2 -0.00016 0.00104 -0.00266
Cl3 -0.00003 -0.00015 0.00200
Cl4 0.00063 -0.00068 -0.00274

Cl1 moved by -0.01500 0.00000 0.00000; energy -387958.833255
Au1 0.00038 -0.00013 -0.00088
Au2 -0.00020 -0.00021 -0.00011
Au3 -0.00168 -0.00077 0.00075
Au4 0.00043 0.00025 -0.00026
Au5 0.00000 0.00011 -0.00026
Au6 0.00055 -0.00039 0.00130
Au7 0.00029 0.00041 0.00066
Au8 -0.00110 -0.00067 -0.00055
Au9 -0.00018 0.00014 0.00075
Au10 -0.00019 -0.00015 0.00072
Au11 -0.02697 -0.00772 -0.03239
Au12 -0.00075 0.00244 -0.00127
Au13 -0.00018 -0.00018 0.00118
Au14 0.00003 0.00014 -0.00118
Au15 0.00052 -0.00105 0.00024
Au16 0.00034 -0.00128 -0.00041
Au17 0.00014 0.00006 -0.00049
Au18 -0.00009 -0.00004 0.00003
Au19 -0.00118 0.00205 0.00129
Au20 -0.02785 -0.00811 0.03405
I1 -0.00025 0.00013 0.00030
I2 -0.00345 0.00208 0.00109
I3 0.00138 -0.00022 0.00153
I4 -0.00015 0.00019 -0.00022
I5 -0.00005 -0.00021 -0.00056
I6 -0.00114 -0.00210 0.00087
I7 -0.00086 -0.00002 -0.00059
I8 -0.00079 -0.00014 -0.00101
I9 -0.00023 0.00031 0.00051
I10 0.00152 -0.00028 -0.00057
I11 -0.00056 -0.00185 0.00002
I12 0.00001 -0.00003 -0.00033
I13 0.00009 -0.00013 -0.00012
I14 -0.00274 0.00178 -0.00056
I15 0.00002 -0.00003 -0.00014
I16 -0.00004 0.00000 0.00018
Cl1 0.06465 0.01543 -0.00058
Cl2 -0.00022 0.00109 -0.00266
Cl3 0.00001 -0.00025 0.00210
Cl4 0.00051 -0.00066 -0.00244

Cl1 moved by -0.00007 0.01500 0.00001; energy -387958.833560
Au1 0.00039 -0.00012 -0.00093
Au2 -0.00005 -0.00010 -0.00023
Au3 0.00056 0.00038 -0.00008
Au4 -0.00025 -0.00017 0.00032
Au5 0.00020 0.00008 -0.00032
Au6 0.00054 -0.00040 0.00127
Au7 -0.00044 0.00000 0.00001
Au8 0.00100 0.00047 0.00019
Au9 -0.00017 0.00020 0.00077
Au10 -0.00011 -0.00017 0.00083
Au11 0.00704 0.00584 0.00992
Au12 -0.00078 0.00080 -0.00091
Au13 -0.00020 -0.00012 0.00123
Au14 0.00005 0.00016 -0.00105
Au15 -0.00020 0.00229 -0.00161
Au16 -0.00039 0.00239 0.00157
Au17 0.00008 -0.00005 -0.00048
Au18 -0.00014 -0.00011 0.00013
Au19 -0.00119 0.00036 0.00089
Au20 0.00893 0.00712 -0.01248
I1 -0.00007 0.00011 0.00011
I2 -0.00115 0.00032 0.00039
I3 0.00044 -0.00227 -0.00030
I4 0.00007 0.00059 -0.00051
I5 -0.00004 -0.00022 -0.00051
I6 0.00107 0.00298 -0.00021
I7 -0.00024 0.00001 -0.00057
I8 -0.00022 0.00015 0.00015
I9 -0.00028 0.00033 0.00054
I10 0.00026 -0.00249 0.00075
I11 0.00128 0.00270 0.00101
I12 0.00003 0.00056 -0.00030
I13 0.00025 -0.00006 -0.00002
I14 -0.00085 0.00037 0.00004
I15 0.00002 0.00059 -0.00010
I16 0.00020 0.00043 0.00042
Cl1 -0.01602 -0.02321 0.00339
Cl2 -0.00019 0.00109 -0.00268
Cl3 0.00000 -0.00021 0.00208
Cl4 0.00056 -0.00062 -0.00270

Cl1 moved by 0.00007 -0.01500 -0.00001; energy -387958.833567
Au1 0.00041 -0.00017 -0.00082
Au2 -0.00007 -0.00017 -0.00013
Au3 -0.00092 -0.00034 -0.00001
Au4 0.00023 0.00046 -0.00017
Au5 0.00010 0.00013 -0.00028
Au6 0.00051 -0.00039 0.00124
Au7 0.00006 0.00061 0.00054
Au8 -0.00047 -0.00024 0.00009
Au9 -0.00018 0.00016 0.00077
Au10 -0.00015 -0.00015 0.00074
Au11 -0.00825 -0.00612 -0.01131
Au12 0.00122 -0.00080 0.00087
Au13 -0.00018 -0.00017 0.00116
Au14 0.00006 0.00010 -0.00115
Au15 0.00019 -0.00215 0.00110
Au16 -0.00007 -0.00250 -0.00135
Au17 0.00011 0.00023 -0.00032
Au18 -0.00016 0.00010 -0.00009
Au19 0.00087 -0.00117 -0.00084
Au20 -0.00766 -0.00581 0.01043
I1 -0.00018 0.00015 0.00013
I2 0.00154 -0.00067 0.00011
I3 -0.00038 0.00266 0.00065
I4 0.00023 -0.00042 0.00034
I5 -0.00001 -0.00017 -0.00047
I6 -0.00168 -0.00292 0.00078
I7 -0.00024 -0.00039 -0.00057
I8 -0.00049 -0.00012 -0.00052
I9 -0.00023 0.00016 0.00044
I10 -0.00035 0.00238 0.00003
I11 -0.00111 -0.00272 0.00012
I12 0.00012 -0.00050 -0.00008
I13 0.00017 -0.00015 0.00006
I14 0.00150 -0.00048 0.00043
I15 0.00014 -0.00055 -0.00045
I16 0.00032 -0.00075 -0.00052
Cl1 0.01464 0.02274 0.00214
Cl2 -0.00020 0.00105 -0.00264
Cl3 -0.00002 -0.00019 0.00201
Cl4 0.00058 -0.00072 -0.00248

Cl1 moved by -0.00198 -0.00396 0.01433; energy -387958.832822
Au1 0.00038 -0.00011 -0.00129
Au2 -0.00004 0.00009 -0.00047
Au3 -0.00200 -0.00043 0.00013
Au4 0.00017 0.00053 0.00022
Au5 0.00040 -0.00006 -0.00060
Au6 0.00053 -0.00041 0.00117
Au7 -0.00012 0.00007 0.00068
Au8 0.00131 0.00022 0.00004
Au9 -0.00023 0.00014 0.00067
Au10 -0.00024 0.00006 0.00045
Au11 0.04228 0.01360 0.05272
Au12 0.00236 -0.00268 0.00141
Au13 -0.00017 -0.00032 0.00088
Au14 0.00006 0.00009 -0.00155
Au15 0.00015 -0.00371 0.00125
Au16 -0.00012 0.00246 0.00079
Au17 0.00012 -0.00018 -0.00117
Au18 -0.00023 0.00027 -0.00080
Au19 -0.00201 0.00240 0.00122
Au20 -0.05601 -0.01966 0.06889
I1 -0.00026 0.00007 0.00066
I2 0.00078 -0.00073 -0.00092
I3 -0.00283 -0.00016 0.00224
I4 0.00026 -0.00020 0.00080
I5 0.00000 -0.00023 -0.00026
I6 -0.00045 -0.00034 -0.00082
I7 -0.00032 -0.00025 -0.00037
I8 -0.00030 0.00004 0.00063
I9 -0.00028 0.00027 0.00085
I10 0.00259 0.00138 0.00154
I11 -0.00065 -0.00163 -0.00083
I12 0.00028 -0.00057 0.00052
I13 0.00034 -0.00010 0.00059
I14 -0.00041 0.00067 -0.00090
I15 -0.00013 0.00043 0.00044
I16 0.00021 -0.00002 0.00072
Cl1 0.01423 0.00882 -0.12696
Cl2 -0.00020 0.00114 -0.00290
Cl3 0.00000 -0.00019 0.00239
Cl4 0.00059 -0.00078 -0.00205

Cl1 moved by 0.00198 0.00396 -0.01433; energy -387958.832771
Au1 0.00042 -0.00018 -0.00045
Au2 -0.00008 -0.00036 0.00011
Au3 0.00161 0.00046 -0.00022
Au4 -0.00019 -0.00024 -0.00007
Au5 -0.00010 0.00027 0.00000
Au6 0.00053 -0.00037 0.00134
Au7 -0.00026 0.00056 -0.00012
Au8 -0.00078 0.00001 0.00023
Au9 -0.00013 0.00022 0.00087
Au10 -0.00002 -0.00039 0.00112
Au11 -0.04150 -0.01297 -0.05240
Au12 -0.00190 0.00266 -0.00146
Au13 -0.00021 0.00004 0.00152
Au14 0.00004 0.00016 -0.00064
Au15 -0.00014 0.00382 -0.00178
Au16 -0.00035 -0.00259 -0.00062
Au17 0.00006 0.00036 0.00039
Au18 -0.00007 -0.00028 0.00085
Au19 0.00170 -0.00318 -0.00120
Au20 0.05352 0.01973 -0.06673
I1 0.00001 0.00018 -0.00042
I2 -0.00042 0.00038 0.00142
I3 0.00266 0.00046 -0.00163
I4 0.00004 0.00038 -0.00099
I5 -0.00005 -0.00016 -0.00074
I6 -0.00021 0.00033 0.00141
I7 -0.00017 -0.00014 -0.00077
I8 -0.00042 -0.00002 -0.00101
I9 -0.00022 0.00022 0.00012
I10 -0.00255 -0.00139 -0.00064
I11 0.00086 0.00167 0.00195
I12 -0.00013 0.00062 -0.00088
I13 0.00008 -0.00010 -0.00057
I14 0.00110 -0.00077 0.00138
I15 0.00029 -0.00038 -0.00099
I16 0.00031 -0.00029 -0.00082
Cl1 -0.01369 -0.00890 0.12629
Cl2 -0.00019 0.00099 -0.00241
Cl3 -0.00002 -0.00022 0.00170
Cl4 0.00055 -0.00056 -0.00314

Cl2 moved by 0.01500 0.00000 0.00000; energy -387958.833561
Au1 0.00005 0.00007 -0.00067
Au2 0.00031 -0.00094 -0.00023
Au3 -0.00015 0.00002 -0.00005
Au4 0.00000 0.00014 0.00013
Au5 0.00077 0.00106 -0.00105
Au6 0.00672 -0.00881 0.01189
Au7 -0.00014 0.00032 0.00020
Au8 0.00032 0.00011 0.00011
Au9 0.00661 -0.00870 -0.01186
Au10 0.00063 0.00083 0.00174
Au11 -0.00051 -0.00006 -0.00060
Au12 0.00025 -0.00004 0.00003
Au13 0.00013 -0.00063 0.00124
Au14 -0.00026 0.00036 -0.00127
Au15 -0.00015 0.00009 -0.00040
Au16 -0.00038 -0.00007 0.00025
Au17 0.00249 0.00013 0.00117
Au18 0.00219 0.00026 -0.00154
Au19 -0.00017 -0.00048 -0.00003
Au20 0.00052 0.00053 -0.00096
I1 -0.00264 -0.00024 -0.00045
I2 0.00032 -0.00025 0.00004
I3 0.00003 0.00019 0.00023
I4 0.00291 -0.00114 0.00029
I5 -0.00252 -0.00068 0.00022
I6 0.00038 0.00013 -0.00038
I7 -0.00024 -0.00026 -0.00062
I8 -0.00002 0.00098 -0.00006
I9 0.00040 0.00027 0.00069
I10 -0.00004 -0.00005 0.00036
I11 0.00078 0.00014 0.00119
I12 0.00012 -0.00002 -0.00009
I13 0.00079 -0.00009 -0.00008
I14 0.00046 -0.00023 0.00071
I15 0.00014 0.00005 -0.00040
I16 0.00269 -0.00139 -0.00051
Cl1 -0.00066 -0.00022 0.00266
Cl2 -0.02308 0.01863 -0.00110
Cl3 0.00018 -0.00017 0.00204
Cl4 0.00077 0.00018 -0.00286

Cl2 moved by -0.01500 0.00000 0.00000; energy -387958.833566
Au1 0.00076 -0.00036 -0.00107
Au2 -0.00043 0.00070 -0.00015
Au3 -0.00022 0.00001 -0.00004
Au4 -0.00002 0.00015 0.00002
Au5 -0.00047 -0.00085 0.00044
Au6 -0.00545 0.00780 -0.00921
Au7 -0.00024 0.00030 0.00036
Au8 0.00023 0.00012 0.00016
Au9 -0.00718 0.00924 0.01351
Au10 -0.00090 -0.00116 -0.00019
Au11 -0.00049 -0.00003 -0.00061
Au12 0.00018 0.00003 -0.00008
Au13 -0.00050 0.00033 0.00114
Au14 0.00036 -0.00011 -0.00093
Au15 0.00015 0.00008 -0.00015
Au16 -0.00009 -0.00007 -0.00006
Au17 -0.00234 0.00006 -0.00201
Au18 -0.00246 -0.00028 0.00154
Au19 -0.00014 -0.00033 0.00007
Au20 0.00055 0.00057 -0.00092
I1 0.00237 0.00046 0.00064
I2 0.00005 -0.00010 0.00047
I3 0.00007 0.00017 0.00007
I4 -0.00255 0.00126 -0.00044
I5 0.00248 0.00034 -0.00125
I6 -0.00106 -0.00013 0.00097
I7 -0.00024 -0.00012 -0.00052
I8 -0.00070 -0.00094 -0.00030
I9 -0.00090 0.00022 0.00029
I10 -0.00009 -0.00004 0.00037
I11 -0.00055 -0.00009 -0.00004
I12 0.00003 0.00007 -0.00028
I13 -0.00038 -0.00011 0.00012
I14 0.00022 0.00014 -0.00023
I15 0.00002 0.00000 -0.00015
I16 -0.00222 0.00113 0.00042
Cl1 -0.00072 -0.00023 0.00266
Cl2 0.02269 -0.01646 -0.00438
Cl3 -0.00020 -0.00023 0.00205
Cl4 0.00038 -0.00154 -0.00231

Cl2 moved by -0.00007 0.01500 0.00001; energy -387958.833251
Au1 0.00059 -0.00068 -0.00124
Au2 -0.00109 0.00149 0.00055
Au3 -0.00024 0.00008 -0.00016
Au4 -0.00001 0.00018 0.00006
Au5 0.00266 0.00132 -0.00162
Au6 -0.00875 0.03082 -0.03398
Au7 -0.00020 0.00035 0.00031
Au8 0.00015 0.00027 0.00018
Au9 -0.00830 0.02685 0.03308
Au10 0.00240 0.00052 0.00236
Au11 -0.00051 -0.00006 -0.00065
Au12 0.00020 0.00012 -0.00011
Au13 -0.00068 0.00042 0.00044
Au14 0.00031 -0.00038 -0.00065
Au15 -0.00001 0.00004 -0.00039
Au16 -0.00023 -0.00014 0.00018
Au17 -0.00127 -0.00046 -0.00096
Au18 -0.00115 -0.00068 0.00051
Au19 -0.00014 -0.00020 0.00014
Au20 0.00053 0.00053 -0.00103
I1 -0.00040 -0.00165 0.00130
I2 0.00010 0.00010 0.00087
I3 0.00002 0.00018 0.00024
I4 -0.00168 0.00068 -0.00066
I5 -0.00010 -0.00155 -0.00225
I6 -0.00017 0.00026 0.00001
I7 -0.00029 -0.00004 -0.00040
I8 0.00137 0.00321 0.00069
I9 -0.00016 0.00022 0.00081
I10 0.00000 -0.00003 0.00039
I11 0.00030 0.00031 0.00085
I12 0.00005 0.00013 -0.00035
I13 0.00012 -0.00007 -0.00014
I14 0.00010 0.00050 -0.00097
I15 0.00005 -0.00002 -0.00037
I16 -0.00167 0.00056 0.00063
Cl1 -0.00071 -0.00021 0.00274
Cl2 0.01747 -0.06557 0.00071
Cl3 0.00000 0.00064 0.00204
Cl4 0.00137 0.00193 -0.00318

Cl2 moved by 0.00007 -0.01500 -0.00001; energy -387958.833221
Au1 0.00022 0.00039 -0.00051
Au2 0.00097 -0.00176 -0.00092
Au3 -0.00014 -0.00005 0.00007
Au4 -0.00001 0.00011 0.00010
Au5 -0.00234 -0.00111 0.00101
Au6 0.00940 -0.03071 0.03451
Au7 -0.00018 0.00027 0.00026
Au8 0.00041 -0.00004 0.00009
Au9 0.00833 -0.02712 -0.03330
Au10 -0.00268 -0.00084 -0.00081
Au11 -0.00049 -0.00004 -0.00056
Au12 0.00023 -0.00011 0.00006
Au13 0.00029 -0.00070 0.00194
Au14 -0.00020 0.00063 -0.00155
Au15 0.00001 0.00013 -0.00015
Au16 -0.00023 0.00000 0.00001
Au17 0.00148 0.00063 0.00017
Au18 0.00083 0.00067 -0.00046
Au19 -0.00016 -0.00061 -0.00011
Au20 0.00053 0.00057 -0.00085
I1 0.00021 0.00185 -0.00127
I2 0.00027 -0.00044 -0.00035
I3 0.00008 0.00018 0.00006
I4 0.00199 -0.00052 0.00049
I5 -0.00002 0.00125 0.00104
I6 -0.00048 -0.00026 0.00055
I7 -0.00019 -0.00035 -0.00075
I8 -0.00205 -0.00311 -0.00104
I9 -0.00035 0.00028 0.00017
I10 -0.00013 -0.00005 0.00034
I11 -0.00009 -0.00027 0.00028
I12 0.00010 -0.00008 -0.00002
I13 0.00029 -0.00014 0.00017
I14 0.00058 -0.00061 0.00148
I15 0.00011 0.00007 -0.00018
I16 0.00218 -0.00086 -0.00073
Cl1 -0.00066 -0.00025 0.00258
Cl2 -0.01785 0.06741 -0.00190
Cl3 -0.00002 -0.00105 0.00206
Cl4 -0.00025 -0.00333 -0.00199

Cl2 moved by -0.00198 -0.00396 0.01433; energy -387958.832752
Au1 0.00075 -0.00012 -0.00060
Au2 -0.00026 0.00122 -0.00039
Au3 -0.00039 0.00009 -0.00030
Au4 -0.00010 0.00014 -0.00036
Au5 -0.00309 -0.00236 0.00129
Au6 0.01764 -0.05516 0.06568
Au7 -0.00016 0.00035 -0.00015
Au8 0.00062 -0.00006 -0.00015
Au9 -0.01632 0.04178 0.05463
Au10 0.00210 0.00170 0.00185
Au11 -0.00047 -0.00003 -0.00068
Au12 0.00041 0.00018 -0.00030
Au13 0.00021 -0.00143 0.00138
Au14 -0.00033 0.00031 -0.00100
Au15 -0.00015 0.00005 -0.00108
Au16 0.00001 -0.00005 -0.00085
Au17 0.00343 0.00008 0.00062
Au18 -0.00348 0.00007 0.00120
Au19 -0.00035 -0.00079 -0.00033
Au20 0.00051 0.00056 -0.00102
I1 -0.00057 0.00282 0.00123
I2 0.00013 -0.00034 0.00093
I3 0.00012 0.00014 0.00043
I4 -0.00053 0.00052 -0.00112
I5 0.00082 -0.00193 0.00061
I6 -0.00085 -0.00018 0.00165
I7 -0.00025 -0.00006 0.00001
I8 -0.00146 -0.00170 -0.00140
I9 0.00037 0.00043 0.00142
I10 -0.00012 0.00000 0.00068
I11 0.00027 0.00001 0.00145
I12 0.00012 -0.00013 0.00051
I13 -0.00036 -0.00034 0.00086
I14 0.00053 -0.00037 0.00195
I15 0.00001 0.00004 0.00021
I16 0.00130 -0.00065 -0.00131
Cl1 -0.00068 -0.00025 0.00239
Cl2 0.00013 0.01685 -0.12859
Cl3 -0.00005 -0.00040 0.00232
Cl4 0.00051 -0.00100 -0.00367

Cl2 moved by 0.00198 0.00396 -0.01433; energy -387958.832806
Au1 0.00006 -0.00017 -0.00115
Au2 0.00013 -0.00147 0.00002
Au3 0.00001 -0.00006 0.00021
Au4 0.00008 0.00014 0.00051
Au5 0.00344 0.00260 -0.00190
Au6 -0.01783 0.05784 -0.06705
Au7 -0.00021 0.00027 0.00070
Au8 -0.00005 0.00029 0.00042
Au9 0.01652 -0.04337 -0.05477
Au10 -0.00237 -0.00203 -0.00026
Au11 -0.00052 -0.00006 -0.00053
Au12 0.00002 -0.00018 0.00024
Au13 -0.00060 0.00115 0.00102
Au14 0.00043 -0.00006 -0.00120
Au15 0.00016 0.00012 0.00052
Au16 -0.00047 -0.00009 0.00101
Au17 -0.00326 0.00008 -0.00141
Au18 0.00322 -0.00009 -0.00117
Au19 0.00004 -0.00002 0.00036
Au20 0.00056 0.00055 -0.00086
I1 0.00037 -0.00275 -0.00117
I2 0.00024 -0.00002 -0.00041
I3 -0.00002 0.00022 -0.00012
I4 0.00083 -0.00035 0.00096
I5 -0.00100 0.00182 -0.00188
I6 0.00017 0.00017 -0.00102
I7 -0.00024 -0.00033 -0.00114
I8 0.00075 0.00174 0.00105
I9 -0.00087 0.00006 -0.00044
I10 -0.00001 -0.00009 0.00006
I11 -0.00005 0.00003 -0.00030
I12 0.00003 0.00018 -0.00088
I13 0.00078 0.00013 -0.00083
I14 0.00016 0.00024 -0.00142
I15 0.00016 0.00001 -0.00074
I16 -0.00078 0.00034 0.00122
Cl1 -0.00069 -0.00020 0.00293
Cl2 0.00021 -0.01634 0.12917
Cl3 0.00003 0.00000 0.00178
Cl4 0.00062 -0.00036 -0.00152

Cl3 moved by 0.01500 0.00000 0.00000; energy -387958.833564
Au1 0.00651 -0.00779 -0.01127
Au2 0.00223 0.00001 -0.00174
Au3 -0.00020 -0.00004 -0.00008
Au4 0.00001 0.00015 0.00012
Au5 0.00075 0.00107 -0.00109
Au6 0.00027 -0.00019 0.00102
Au7 -0.00033 0.00029 0.00019
Au8 0.00028 0.00008 0.00012
Au9 -0.00050 0.00042 0.00103
Au10 0.00052 0.00080 0.00152
Au11 -0.00049 -0.00008 -0.00060
Au12 0.00008 -0.00004 0.00014
Au13 0.00217 0.00005 0.00267
Au14 0.00634 -0.00787 0.01023
Au15 0.00006 0.00011 -0.00037
Au16 -0.00022 -0.00012 0.00015
Au17 0.00043 -0.00045 -0.00035
Au18 0.00018 -0.00058 -0.00002
Au19 -0.00010 -0.00040 0.00004
Au20 0.00057 0.00055 -0.00096
I1 0.00315 -0.00142 0.00059
I2 0.00022 -0.00014 0.00011
I3 0.00014 0.00013 0.00038
I4 -0.00241 -0.00013 -0.00046
I5 0.00297 -0.00151 -0.00077
I6 -0.00030 -0.00008 0.00029
I7 0.00028 -0.00013 -0.00007
I8 0.00021 0.00002 -0.00024
I9 0.00019 0.00145 0.00038
I10 -0.00010 0.00002 0.00039
I11 0.00008 -0.00004 0.00060
I12 0.00066 0.00014 -0.00080
I13 0.00067 0.00111 0.00014
I14 0.00029 -0.00004 0.00027
I15 0.00018 -0.00005 -0.00059
I16 -0.00226 -0.00070 0.00067
Cl1 -0.00071 -0.00022 0.00267
Cl2 0.00000 0.00108 -0.00267
Cl3 -0.02280 0.01525 0.00082
Cl4 0.00096 -0.00070 -0.00248

Cl3 moved by -0.01500 0.00000 0.00000; energy -387958.833564
Au1 -0.00551 0.00727 0.00933
Au2 -0.00237 -0.00027 0.00141
Au3 -0.00017 0.00008 -0.00001
Au4 -0.00003 0.00014 0.00004
Au5 -0.00044 -0.00087 0.00050
Au6 0.00079 -0.00059 0.00149
Au7 -0.00005 0.00033 0.00037
Au8 0.00027 0.00016 0.00016
Au9 0.00014 -0.00006 0.00050
Au10 -0.00079 -0.00111 0.00005
Au11 -0.00050 -0.00001 -0.00061
Au12 0.00034 0.00003 -0.00019
Au13 -0.00252 -0.00035 -0.00025
Au14 -0.00644 0.00833 -0.01259
Au15 -0.00006 0.00006 -0.00018
Au16 -0.00025 -0.00003 0.00004
Au17 -0.00025 0.00064 -0.00045
Au18 -0.00048 0.00055 0.00006
Au19 -0.00020 -0.00040 0.00000
Au20 0.00049 0.00056 -0.00092
I1 -0.00348 0.00173 -0.00035
I2 0.00016 -0.00022 0.00038
I3 -0.00004 0.00023 -0.00010
I4 0.00273 0.00033 0.00035
I5 -0.00296 0.00108 -0.00021
I6 -0.00036 0.00008 0.00028
I7 -0.00078 -0.00027 -0.00109
I8 -0.00091 0.00001 -0.00012
I9 -0.00071 -0.00094 0.00061
I10 -0.00002 -0.00011 0.00035
I11 0.00013 0.00008 0.00054
I12 -0.00050 -0.00008 0.00041
I13 -0.00025 -0.00132 -0.00011
I14 0.00038 -0.00005 0.00019
I15 -0.00002 0.00010 0.00003
I16 0.00276 0.00036 -0.00070
Cl1 -0.00067 -0.00023 0.00265
Cl2 -0.00038 0.00106 -0.00265
Cl3 0.02280 -0.01563 0.00349
Cl4 0.00017 -0.00065 -0.00270

Cl3 moved by -0.00007 0.01500 0.00001; energy -387958.833254
Au1 -0.00734 0.02732 0.03282
Au2 -0.00121 -0.00071 0.00042
Au3 -0.00017 0.00013 0.00010
Au4 0.00000 0.00017 0.00008
Au5 0.00251 0.00115 -0.00164
Au6 0.00069 -0.00091 0.00166
Au7 -0.00020 0.00025 0.00018
Au8 0.00025 0.00009 0.00012
Au9 0.00002 -0.00040 0.00030
Au10 0.00226 0.00104 0.00195
Au11 -0.00052 -0.00005 -0.00066
Au12 0.00023 -0.00006 0.00008
Au13 -0.00142 -0.00070 0.00067
Au14 -0.00802 0.02610 -0.03251
Au15 0.00000 0.00011 -0.00023
Au16 -0.00023 0.00008 0.00001
Au17 -0.00062 0.00102 -0.00115
Au18 -0.00081 0.00099 0.00076
Au19 -0.00023 -0.00029 -0.00007
Au20 0.00043 0.00069 -0.00088
I1 -0.00257 0.00104 -0.00055
I2 0.00006 -0.00022 0.00003
I3 0.00003 0.00038 -0.00048
I4 -0.00013 -0.00133 0.00130
I5 -0.00224 0.00055 0.00013
I6 -0.00034 0.00012 0.00027
I7 -0.00012 0.00009 -0.00037
I8 -0.00042 0.00013 -0.00031
I9 0.00189 0.00382 -0.00031
I10 -0.00012 -0.00009 0.00035
I11 0.00006 0.00014 0.00068
I12 0.00020 0.00033 -0.00043
I13 0.00221 0.00345 0.00091
I14 0.00030 -0.00008 0.00029
I15 0.00001 0.00028 0.00047
I16 0.00026 -0.00166 -0.00115
Cl1 -0.00064 -0.00024 0.00268
Cl2 -0.00016 0.00191 -0.00264
Cl3 0.01554 -0.06382 -0.00048
Cl4 0.00056 -0.00082 -0.00241

Cl3 moved by 0.00007 -0.01500 -0.00001; energy -387958.833261
Au1 0.00780 -0.02691 -0.03277
Au2 0.00111 0.00044 -0.00080
Au3 -0.00021 -0.00009 -0.00020
Au4 -0.00002 0.00012 0.00008
Au5 -0.00222 -0.00095 0.00104
Au6 0.00036 0.00013 0.00086
Au7 -0.00018 0.00037 0.00037
Au8 0.00030 0.00014 0.00015
Au9 -0.00037 0.00076 0.00124
Au10 -0.00252 -0.00136 -0.00039
Au11 -0.00048 -0.00004 -0.00055
Au12 0.00020 0.00006 -0.00013
Au13 0.00103 0.00041 0.00170
Au14 0.00848 -0.02649 0.03205
Au15 0.00001 0.00006 -0.00032
Au16 -0.00024 -0.00022 0.00017
Au17 0.00081 -0.00086 0.00036
Au18 0.00050 -0.00099 -0.00072
Au19 -0.00007 -0.00052 0.00011
Au20 0.00063 0.00042 -0.00100
I1 0.00231 -0.00078 0.00080
I2 0.00032 -0.00014 0.00047
I3 0.00007 0.00000 0.00075
I4 0.00038 0.00157 -0.00124
I5 0.00220 -0.00094 -0.00111
I6 -0.00032 -0.00012 0.00031
I7 -0.00036 -0.00048 -0.00076
I8 -0.00029 -0.00009 -0.00004
I9 -0.00236 -0.00325 0.00130
I10 -0.00001 0.00000 0.00038
I11 0.00016 -0.00010 0.00046
I12 -0.00006 -0.00027 0.00007
I13 -0.00184 -0.00374 -0.00087
I14 0.00037 -0.00002 0.00018
I15 0.00016 -0.00024 -0.00105
I16 0.00033 0.00129 0.00128
Cl1 -0.00074 -0.00022 0.00264
Cl2 -0.00022 0.00022 -0.00269
Cl3 -0.01557 0.06337 0.00064
Cl4 0.00058 -0.00053 -0.00276

Cl3 moved by -0.00198 -0.00396 0.01433; energy -387958.832809
Au1 -0.01400 0.04279 0.05318
Au2 -0.00329 0.00008 0.00113
Au3 -0.00037 -0.00023 -0.00035
Au4 -0.00008 0.00016 -0.00035
Au5 -0.00313 -0.00233 0.00151
Au6 0.00013 -0.00023 0.00138
Au7 -0.00035 0.00021 -0.00051
Au8 0.00030 0.00013 0.00006
Au9 0.00020 0.00017 0.00110
Au10 0.00171 0.00138 0.00161
Au11 -0.00055 -0.00006 -0.00066
Au12 0.00038 0.00010 -0.00093
Au13 0.00302 -0.00002 0.00220
Au14 0.01905 -0.05509 0.06894
Au15 0.00004 0.00011 -0.00068
Au16 -0.00003 0.00015 -0.00018
Au17 0.00054 -0.00148 -0.00016
Au18 -0.00031 0.00118 -0.00012
Au19 -0.00042 -0.00028 -0.00027
Au20 0.00085 0.00038 -0.00121
I1 -0.00086 0.00050 -0.00115
I2 0.00018 -0.00018 0.00070
I3 -0.00002 0.00036 0.00111
I4 -0.00037 0.00320 0.00106
I5 0.00129 -0.00072 -0.00195
I6 -0.00028 -0.00020 0.00091
I7 -0.00014 -0.00016 0.00031
I8 -0.00086 -0.00022 0.00051
I9 -0.00014 0.00007 -0.00049
I10 -0.00006 -0.00004 0.00010
I11 0.00010 0.00017 0.00111
I12 -0.00025 -0.00022 0.00103
I13 -0.00106 -0.00207 -0.00147
I14 0.00045 -0.00008 0.00047
I15 0.00008 -0.00017 0.00054
I16 0.00137 -0.00247 0.00171
Cl1 -0.00074 -0.00019 0.00300
Cl2 -0.00023 0.00083 -0.00240
Cl3 -0.00281 0.01490 -0.12873
Cl4 0.00066 -0.00046 -0.00205

Cl3 moved by 0.00198 0.00396 -0.01433; energy -387958.832778
Au1 0.01433 -0.04120 -0.05339
Au2 0.00314 -0.00034 -0.00149
Au3 0.00000 0.00027 0.00027
Au4 0.00007 0.00013 0.00052
Au5 0.00339 0.00250 -0.00210
Au6 0.00093 -0.00056 0.00113
Au7 -0.00003 0.00041 0.00108
Au8 0.00025 0.00010 0.00021
Au9 -0.00056 0.00019 0.00044
Au10 -0.00198 -0.00170 -0.00007
Au11 -0.00045 -0.00003 -0.00054
Au12 0.00004 -0.00011 0.00091
Au13 -0.00337 -0.00026 0.00018
Au14 -0.01761 0.05201 -0.06707
Au15 -0.00004 0.00006 0.00015
Au16 -0.00044 -0.00030 0.00037
Au17 -0.00034 0.00164 -0.00064
Au18 0.00001 -0.00120 0.00015
Au19 0.00012 -0.00053 0.00031
Au20 0.00020 0.00073 -0.00067
I1 0.00063 -0.00025 0.00139
I2 0.00020 -0.00018 -0.00021
I3 0.00012 0.00001 -0.00085
I4 0.00063 -0.00286 -0.00104
I5 -0.00135 0.00034 0.00097
I6 -0.00038 0.00020 -0.00035
I7 -0.00034 -0.00023 -0.00147
I8 0.00015 0.00025 -0.00086
I9 -0.00038 0.00041 0.00149
I10 -0.00007 -0.00005 0.00065
I11 0.00011 -0.00013 0.00002
I12 0.00042 0.00029 -0.00145
I13 0.00147 0.00186 0.00149
I14 0.00022 -0.00002 -0.00001
I15 0.00008 0.00022 -0.00112
I16 -0.00072 0.00190 -0.00149
Cl1 -0.00063 -0.00027 0.00232
Cl2 -0.00016 0.00130 -0.00292
Cl3 0.00187 -0.01373 0.12683
Cl4 0.00048 -0.00089 -0.00313

Cl4 moved by 0.01500 0.00000 0.00000; energy -387958.833575
Au1 0.00275 0.00010 0.00050
Au2 0.00244 -0.00012 -0.00185
Au3 -0.00021 -0.00005 -0.00007
Au4 0.00001 0.00010 0.00006
Au5 -0.00016 0.00038 -0.00006
Au6 0.00082 -0.00085 0.00122
Au7 -0.00012 0.00029 0.00029
Au8 0.00028 0.00011 0.00019
Au9 0.00050 0.00108 -0.00014
Au10 0.00675 -0.00895 0.01370
Au11 -0.00046 -0.00004 -0.00065
Au12 0.00026 -0.00001 -0.00006
Au13 0.00535 -0.00756 -0.00858
Au14 0.00068 0.00102 -0.00044
Au15 0.00000 0.00004 -0.00027
Au16 -0.00023 -0.00014 0.00016
Au17 0.00048 -0.00069 -0.00040
Au18 -0.00045 0.00023 -0.00026
Au19 -0.00030 -0.00045 -0.00012
Au20 0.00050 0.00055 -0.00093
I1 0.00044 0.00018 -0.00002
I2 0.00029 -0.00032 0.00058
I3 0.00004 0.00021 0.00007
I4 0.00316 -0.00116 -0.00030
I5 -0.00256 -0.00046 -0.00088
I6 -0.00020 -0.00027 -0.00028
I7 -0.00028 -0.00019 -0.00054
I8 0.00264 -0.00154 0.00031
I9 -0.00275 -0.00023 0.00097
I10 -0.00009 -0.00009 0.00039
I11 0.00006 0.00006 0.00060
I12 0.00009 0.00004 -0.00017
I13 0.00040 -0.00010 0.00003
I14 0.00121 0.00015 0.00107
I15 0.00015 -0.00003 -0.00019
I16 0.00065 0.00087 -0.00010
Cl1 -0.00063 -0.00024 0.00269
Cl2 0.00000 0.00188 -0.00247
Cl3 0.00039 -0.00021 0.00220
Cl4 -0.02190 0.01642 -0.00630

Cl4 moved by -0.01500 0.00000 0.00000; energy -387958.833558
Au1 -0.00197 -0.00038 -0.00228
Au2 -0.00253 -0.00016 0.00144
Au3 -0.00017 0.00008 -0.00003
Au4 -0.00003 0.00019 0.00009
Au5 0.00046 -0.00017 -0.00054
Au6 0.00023 0.00008 0.00129
Au7 -0.00026 0.00033 0.00027
Au8 0.00027 0.00012 0.00009
Au9 -0.00086 -0.00071 0.00167
Au10 -0.00681 0.00844 -0.01201
Au11 -0.00053 -0.00005 -0.00056
Au12 0.00017 0.00000 0.00000
Au13 -0.00592 0.00751 0.01118
Au14 -0.00057 -0.00077 -0.00177
Au15 0.00001 0.00013 -0.00028
Au16 -0.00023 0.00000 0.00002
Au17 -0.00029 0.00085 -0.00041
Au18 0.00014 -0.00024 0.00030
Au19 0.00000 -0.00035 0.00015
Au20 0.00056 0.00056 -0.00096
I1 -0.00070 0.00008 0.00026
I2 0.00008 -0.00004 -0.00008
I3 0.00006 0.00016 0.00023
I4 -0.00293 0.00137 0.00014
I5 0.00249 0.00003 -0.00016
I6 -0.00046 0.00026 0.00087
I7 -0.00020 -0.00020 -0.00060
I8 -0.00329 0.00152 -0.00066
I9 0.00226 0.00076 -0.00003
I10 -0.00004 0.00000 0.00034
I11 0.00015 -0.00001 0.00053
I12 0.00006 0.00001 -0.00020
I13 0.00002 -0.00010 0.00001
I14 -0.00052 -0.00024 -0.00057
I15 0.00002 0.00007 -0.00035
I16 -0.00011 -0.00118 0.00001
Cl1 -0.00075 -0.00022 0.00264
Cl2 -0.00039 0.00026 -0.00286
Cl3 -0.00040 -0.00019 0.00191
Cl4 0.02301 -0.01782 0.00091

Cl4 moved by -0.00007 0.01500 0.00001; energy -387958.833231
Au1 -0.00076 -0.00071 -0.00135
Au2 -0.00149 -0.00065 0.00047
Au3 -0.00014 0.00014 0.00011
Au4 -0.00004 0.00012 0.00011
Au5 0.00035 -0.00035 -0.00076
Au6 0.00012 0.00015 0.00201
Au7 -0.00035 0.00046 0.00020
Au8 0.00029 0.00016 0.00014
Au9 0.00219 0.00069 -0.00073
Au10 -0.00813 0.02686 -0.03371
Au11 -0.00050 0.00001 -0.00055
Au12 0.00009 0.00011 0.00007
Au13 -0.00776 0.02935 0.03410
Au14 0.00250 0.00131 0.00002
Au15 0.00000 0.00010 -0.00028
Au16 -0.00019 0.00018 0.00000
Au17 -0.00089 0.00169 -0.00120
Au18 -0.00010 -0.00046 0.00034
Au19 -0.00017 -0.00050 -0.00005
Au20 0.00053 0.00056 -0.00086
I1 -0.00003 0.00017 -0.00013
I2 0.00009 0.00034 -0.00071
I3 -0.00005 0.00014 0.00001
I4 -0.00195 0.00075 0.00036
I5 -0.00031 -0.00163 0.00102
I6 -0.00063 0.00075 0.00192
I7 -0.00021 -0.00020 -0.00060
I8 -0.00273 0.00092 -0.00078
I9 -0.00075 -0.00137 -0.00092
I10 -0.00010 0.00002 0.00049
I11 0.00007 -0.00003 0.00045
I12 0.00014 0.00002 -0.00017
I13 0.00038 0.00051 0.00004
I14 0.00052 0.00027 0.00053
I15 0.00007 0.00014 -0.00031
I16 0.00220 0.00314 -0.00076
Cl1 -0.00070 -0.00017 0.00256
Cl2 0.00068 0.00373 -0.00215
Cl3 -0.00004 -0.00035 0.00223
Cl4 0.01781 -0.06637 -0.00117

Cl4 moved by 0.00007 -0.01500 -0.00001; energy -387958.833250
Au1 0.00158 0.00042 -0.00038
Au2 0.00135 0.00039 -0.00082
Au3 -0.00023 -0.00011 -0.00020
Au4 0.00002 0.00017 0.00005
Au5 -0.00004 0.00055 0.00015
Au6 0.00094 -0.00095 0.00049
Au7 -0.00003 0.00016 0.00036
Au8 0.00027 0.00008 0.00014
Au9 -0.00253 -0.00033 0.00226
Au10 0.00749 -0.02659 0.03352
Au11 -0.00050 -0.00010 -0.00066
Au12 0.00034 -0.00011 -0.00012
Au13 0.00775 -0.03046 -0.03365
Au14 -0.00241 -0.00105 -0.00222
Au15 0.00001 0.00007 -0.00027
Au16 -0.00027 -0.00031 0.00018
Au17 0.00107 -0.00151 0.00038
Au18 -0.00021 0.00045 -0.00031
Au19 -0.00014 -0.00030 0.00009
Au20 0.00053 0.00055 -0.00103
I1 -0.00021 0.00008 0.00037
I2 0.00029 -0.00072 0.00125
I3 0.00015 0.00023 0.00029
I4 0.00224 -0.00059 -0.00052
I5 0.00032 0.00114 -0.00223
I6 -0.00004 -0.00074 -0.00130
I7 -0.00027 -0.00019 -0.00054
I8 0.00203 -0.00089 0.00041
I9 0.00018 0.00192 0.00170
I10 -0.00003 -0.00011 0.00024
I11 0.00014 0.00007 0.00068
I12 0.00000 0.00004 -0.00020
I13 0.00003 -0.00072 0.00000
I14 0.00015 -0.00037 -0.00007
I15 0.00009 -0.00009 -0.00024
I16 -0.00171 -0.00352 0.00068
Cl1 -0.00068 -0.00028 0.00276
Cl2 -0.00104 -0.00154 -0.00318
Cl3 0.00001 -0.00005 0.00187
Cl4 -0.01664 0.06532 0.00005

Cl4 moved by -0.00198 -0.00396 0.01433; energy -387958.832748
Au1 0.00360 -0.00004 0.00016
Au2 -0.00331 0.00018 0.00109
Au3 -0.00039 -0.00024 -0.00038
Au4 -0.00001 0.00014 0.00002
Au5 0.00048 0.00011 0.00001
Au6 0.00030 0.00074 0.00110
Au7 -0.00055 0.00047 -0.00005
Au8 0.00018 0.00012 -0.00031
Au9 -0.00371 -0.00205 0.00288
Au10 0.01828 -0.05382 0.06983
Au11 -0.00049 -0.00004 -0.00111
Au12 0.00056 -0.00019 -0.00037
Au13 -0.01345 0.04167 0.05294
Au14 0.00186 0.00163 -0.00035
Au15 -0.00001 0.00006 -0.00035
Au16 0.00004 0.00024 -0.00028
Au17 0.00064 -0.00178 -0.00021
Au18 -0.00045 0.00012 0.00021
Au19 -0.00032 -0.00054 -0.00086
Au20 0.00072 0.00065 -0.00144
I1 -0.00085 -0.00008 0.00106
I2 0.00022 -0.00034 0.00171
I3 0.00008 0.00020 0.00047
I4 0.00129 -0.00033 -0.00142
I5 -0.00038 0.00265 0.00009
I6 -0.00044 0.00015 0.00180
I7 -0.00013 -0.00021 -0.00028
I8 -0.00101 0.00036 -0.00129
I9 0.00113 -0.00194 0.00255
I10 -0.00007 0.00002 0.00071
I11 0.00012 0.00010 0.00030
I12 -0.00003 0.00006 0.00018
I13 0.00014 -0.00027 0.00023
I14 0.00065 0.00003 0.00135
I15 0.00016 -0.00014 0.00042
I16 0.00055 -0.00017 -0.00094
Cl1 -0.00084 -0.00035 0.00319
Cl2 -0.00070 -0.00030 -0.00409
Cl3 0.00005 0.00001 0.00259
Cl4 -0.00390 0.01311 -0.13116

Cl4 moved by 0.00198 0.00396 -0.01433; energy -387958.832788
Au1 -0.00282 -0.00026 -0.00190
Au2 0.00322 -0.00045 -0.00146
Au3 0.00001 0.00026 0.00028
Au4 -0.00002 0.00015 0.00014
Au5 -0.00017 0.00009 -0.00062
Au6 0.00075 -0.00151 0.00142
Au7 0.00016 0.00015 0.00060
Au8 0.00037 0.00011 0.00058
Au9 0.00341 0.00245 -0.00135
Au10 -0.02000 0.05691 -0.07254
Au11 -0.00051 -0.00005 -0.00011
Au12 -0.00012 0.00018 0.00031
Au13 0.01349 -0.04379 -0.05196
Au14 -0.00175 -0.00138 -0.00183
Au15 0.00001 0.00011 -0.00020
Au16 -0.00050 -0.00037 0.00046
Au17 -0.00047 0.00197 -0.00060
Au18 0.00014 -0.00013 -0.00017
Au19 0.00002 -0.00026 0.00088
Au20 0.00035 0.00046 -0.00046
I1 0.00061 0.00034 -0.00083
I2 0.00016 -0.00004 -0.00115
I3 0.00002 0.00017 -0.00017
I4 -0.00097 0.00048 0.00126
I5 0.00036 -0.00322 -0.00124
I6 -0.00023 -0.00014 -0.00120
I7 -0.00036 -0.00018 -0.00085
I8 0.00029 -0.00033 0.00094
I9 -0.00176 0.00268 -0.00189
I10 -0.00006 -0.00011 0.00003
I11 0.00009 -0.00006 0.00083
I12 0.00017 0.00000 -0.00054
I13 0.00028 0.00007 -0.00019
I14 0.00003 -0.00012 -0.00085
I15 0.00000 0.00019 -0.00096
I16 -0.00002 -0.00013 0.00084
Cl1 -0.00054 -0.00011 0.00215
Cl2 0.00032 0.00244 -0.00123
Cl3 -0.00007 -0.00041 0.00151
Cl4 0.00610 -0.01616 0.13207
```

The force constants are Φ(iα, jβ) = −ΔF(jβ)/Δu(iα), with the forces at rest taken off. In the first cell the force on Au1 changes by -0.04929 eV/Å along its shift, so its spring that way is 0.04929/0.015 = 3.286 eV/Å² from this one sense. The two senses are averaged, and symmetry supplies the other atoms.

An exact Φ is symmetric, and each row sums to zero over the atoms, since moving the whole crystal costs nothing. The raw one is asymmetric by 0.00029 eV/Å² in root mean square and 0.0042 at most, and its sums miss zero by up to 0.00032. Both faults were taken out. That repair, weighted by the masses and applied to a mode's eigenvector, measures the mode's noise, which is taken as no less than the root-mean-square asymmetry divided by the mode's mean mass, weighted by the squared displacements. For the lowest mode its size is 1.87e-06 eV/Å²/amu, which is worth 521.47 × √1.87e-06 = 0.7 cm⁻¹. A mode whose frequency is under its own noise can't be told from zero.

Each site's own block of Φ gives the springs that hold it when all other atoms stand still, and the frequencies at which it would rattle alone:

| Site | Atoms | Principal springs (eV/Å²) | Lone frequencies (cm⁻¹) |
| --- | --- | --- | --- |
| Au1 | 1 | 1.95 2.84 14.15 | 52 63 140 |
| Au2 | 1 | 1.43 2.63 13.39 | 44 60 136 |
| Au3 | 1 | 1.23 2.33 13.18 | 41 57 135 |
| Au4 | 1 | 1.61 2.23 13.02 | 47 55 134 |
| Au5 | 1 | 1.54 2.59 13.57 | 46 60 137 |
| Au6 | 1 | 1.59 2.91 13.82 | 47 63 138 |
| Au7 | 1 | 1.61 2.35 12.83 | 47 57 133 |
| Au8 | 1 | 1.32 2.34 12.92 | 43 57 134 |
| Au9 | 1 | 1.89 2.92 13.98 | 51 64 139 |
| Au10 | 1 | 2.07 2.87 14.50 | 53 63 141 |
| Au11 | 1 | 1.81 2.63 13.75 | 50 60 138 |
| Au12 | 1 | 1.66 2.37 13.21 | 48 57 135 |
| Au13 | 1 | 1.78 2.82 14.10 | 50 62 140 |
| Au14 | 1 | 1.93 2.79 14.18 | 52 62 140 |
| Au15 | 1 | 1.75 2.26 13.05 | 49 56 134 |
| Au16 | 1 | 1.63 2.41 12.96 | 47 58 134 |
| Au17 | 1 | 1.14 2.75 12.87 | 40 62 133 |
| Au18 | 1 | 1.29 2.73 12.84 | 42 61 133 |
| Au19 | 1 | 1.61 2.27 13.25 | 47 56 135 |
| Au20 | 1 | 1.82 2.50 14.01 | 50 59 139 |
| I1 | 1 | 1.46 5.34 10.21 | 56 107 148 |
| I2 | 1 | 1.19 5.53 10.14 | 51 109 147 |
| I3 | 1 | 1.49 5.67 9.99 | 57 110 146 |
| I4 | 1 | 1.46 5.52 10.26 | 56 109 148 |
| I5 | 1 | 1.52 6.43 10.03 | 57 117 147 |
| I6 | 1 | 1.34 4.99 9.77 | 54 103 145 |
| I7 | 1 | 1.54 4.76 9.57 | 57 101 143 |
| I8 | 1 | 1.24 5.41 10.47 | 51 108 150 |
| I9 | 1 | 1.45 5.41 10.29 | 56 108 149 |
| I10 | 1 | 1.53 5.50 9.84 | 57 109 145 |
| I11 | 1 | 1.47 4.87 9.91 | 56 102 146 |
| I12 | 1 | 1.59 4.72 9.61 | 58 101 143 |
| I13 | 1 | 1.40 5.02 9.97 | 55 104 146 |
| I14 | 1 | 1.41 5.10 9.95 | 55 105 146 |
| I15 | 1 | 1.48 5.02 9.68 | 56 104 144 |
| I16 | 1 | 1.44 5.57 10.30 | 55 109 149 |
| Cl1 | 1 | 1.19 4.70 8.81 | 96 190 260 |
| Cl2 | 1 | 1.11 4.84 8.95 | 92 193 262 |
| Cl3 | 1 | 1.17 4.58 8.94 | 95 187 262 |
| Cl4 | 1 | 1.09 4.78 9.23 | 92 192 266 |

#### The modes

Dividing Φ by the square roots of the two masses gives the dynamical matrix, whose eigenvalues are the squared frequencies. Three are the crystal's rigid translations, which leaves 117 optical modes. The matrix was first split by the point group's representations, so that each mode has a label however close two frequencies lie. By symmetry the optical modes are 117A, allowed in both Raman and infrared spectra.

For the highest mode the eigenvalue is 0.3041 eV/Å²/amu, and 521.47 × √0.3041 = 287.6 cm⁻¹. These are transverse frequencies, without the field of a long polar wave. The number of atoms that take part is the inverse of the sum of the squares of their shares of the kinetic energy.

| Mode | cm⁻¹ | THz | Symmetry | Allowed in | Atoms taking part | Kinetic energy and motion |
| --- | --- | --- | --- | --- | --- | --- |
| 1 | 17.1 | 0.51 | A | Raman and infrared | 30.2 | Au 76%, I 22% |
| 2 | 17.9 | 0.54 | A | Raman and infrared | 30.0 | Au 78%, I 20% |
| 3 | 23.0 | 0.69 | A | Raman and infrared | 19.1 | Au 73%, I 23% |
| 4 | 24.7 | 0.74 | A | Raman and infrared | 16.8 | Au 67%, I 28% |
| 5 | 25.4 | 0.76 | A | Raman and infrared | 25.4 | Au 60%, I 38% |
| 6 | 26.1 | 0.78 | A | Raman and infrared | 24.5 | Au 64%, I 33% |
| 7 | 26.8 | 0.80 | A | Raman and infrared | 23.1 | Au 60%, I 37% |
| 8 | 27.7 | 0.83 | A | Raman and infrared | 20.1 | Au 64%, I 33% |
| 9 | 28.4 | 0.85 | A | Raman and infrared | 22.9 | Au 64%, I 34% |
| 10 | 29.2 | 0.88 | A | Raman and infrared | 16.0 | Au 63%, I 34% |
| 11 | 29.5 | 0.88 | A | Raman and infrared | 22.9 | Au 64%, I 34% |
| 12 | 29.9 | 0.90 | A | Raman and infrared | 27.8 | Au 61%, I 36% |
| 13 | 31.2 | 0.94 | A | Raman and infrared | 18.7 | Au 63%, I 37% |
| 14 | 32.0 | 0.96 | A | Raman and infrared | 16.7 | Au 54%, I 43% |
| 15 | 32.1 | 0.96 | A | Raman and infrared | 22.7 | Au 76%, I 22% |
| 16 | 33.0 | 0.99 | A | Raman and infrared | 19.1 | Au 77%, I 22% |
| 17 | 33.8 | 1.01 | A | Raman and infrared | 18.7 | Au 69%, I 30% |
| 18 | 33.9 | 1.02 | A | Raman and infrared | 26.2 | Au 70%, I 29% |
| 19 | 34.0 | 1.02 | A | Raman and infrared | 27.4 | Au 64%, I 34% |
| 20 | 34.8 | 1.04 | A | Raman and infrared | 22.5 | Au 60%, I 36% |
| 21 | 34.9 | 1.05 | A | Raman and infrared | 21.9 | I 52%, Au 47% |
| 22 | 35.8 | 1.07 | A | Raman and infrared | 22.6 | Au 53%, I 45% |
| 23 | 37.1 | 1.11 | A | Raman and infrared | 21.7 | Au 56%, I 42% |
| 24 | 37.8 | 1.13 | A | Raman and infrared | 28.8 | Au 50%, I 47% |
| 25 | 38.4 | 1.15 | A | Raman and infrared | 12.4 | Au 78%, I 20% |
| 26 | 39.6 | 1.19 | A | Raman and infrared | 14.6 | Au 79%, I 19% |
| 27 | 40.0 | 1.20 | A | Raman and infrared | 16.3 | I 53%, Au 42% |
| 28 | 41.0 | 1.23 | A | Raman and infrared | 6.1 | Au 83%, I 16% |
| 29 | 41.9 | 1.26 | A | Raman and infrared | 4.9 | Au 87% |
| 30 | 42.8 | 1.28 | A | Raman and infrared | 3.3 | Au 91% |
| 31 | 43.5 | 1.30 | A | Raman and infrared | 11.4 | Au 68%, I 31% |
| 32 | 44.0 | 1.32 | A | Raman and infrared | 8.1 | Au 84%, I 16% |
| 33 | 44.1 | 1.32 | A | Raman and infrared | 12.1 | Au 75%, I 25% |
| 34 | 44.2 | 1.33 | A | Raman and infrared | 20.8 | Au 71%, I 28% |
| 35 | 45.4 | 1.36 | A | Raman and infrared | 10.4 | Au 82%, I 18% |
| 36 | 46.0 | 1.38 | A | Raman and infrared | 8.9 | Au 89% |
| 37 | 47.0 | 1.41 | A | Raman and infrared | 11.4 | Au 70%, I 27% |
| 38 | 47.4 | 1.42 | A | Raman and infrared | 16.2 | Au 68%, I 30% |
| 39 | 47.8 | 1.43 | A | Raman and infrared | 24.6 | Au 54%, I 45% |
| 40 | 48.5 | 1.45 | A | Raman and infrared | 15.2 | Au 67%, I 32% |
| 41 | 49.3 | 1.48 | A | Raman and infrared | 11.7 | Au 83%, I 16% |
| 42 | 50.3 | 1.51 | A | Raman and infrared | 13.3 | Au 74%, I 25% |
| 43 | 51.3 | 1.54 | A | Raman and infrared | 23.0 | Au 61%, I 38% |
| 44 | 52.1 | 1.56 | A | Raman and infrared | 24.4 | Au 54%, I 45% |
| 45 | 53.0 | 1.59 | A | Raman and infrared | 16.4 | Au 68%, I 32% |
| 46 | 53.3 | 1.60 | A | Raman and infrared | 18.3 | I 52%, Au 47% |
| 47 | 54.3 | 1.63 | A | Raman and infrared | 12.8 | I 60%, Au 39% |
| 48 | 55.9 | 1.68 | A | Raman and infrared | 9.2 | I 60%, Au 39% |
| 49 | 57.0 | 1.71 | A | Raman and infrared | 5.8 | I 68%, Au 31% |
| 50 | 58.3 | 1.75 | A | Raman and infrared | 7.2 | I 80%, Au 20% |
| 51 | 59.5 | 1.78 | A | Raman and infrared | 9.5 | I 79%, Au 20% |
| 52 | 60.2 | 1.81 | A | Raman and infrared | 9.2 | I 79%, Au 19% |
| 53 | 61.1 | 1.83 | A | Raman and infrared | 10.8 | I 79%, Au 20% |
| 54 | 61.5 | 1.84 | A | Raman and infrared | 11.6 | I 58%, Au 41% |
| 55 | 62.0 | 1.86 | A | Raman and infrared | 7.8 | I 77%, Au 23% |
| 56 | 62.4 | 1.87 | A | Raman and infrared | 10.5 | I 80%, Au 20% |
| 57 | 62.5 | 1.87 | A | Raman and infrared | 13.9 | Au 70%, I 30% |
| 58 | 63.2 | 1.90 | A | Raman and infrared | 13.3 | Au 64%, I 35% |
| 59 | 63.7 | 1.91 | A | Raman and infrared | 14.8 | Au 62%, I 37% |
| 60 | 64.3 | 1.93 | A | Raman and infrared | 11.9 | I 64%, Au 36% |
| 61 | 65.3 | 1.96 | A | Raman and infrared | 8.2 | Au 69%, I 30% |
| 62 | 66.0 | 1.98 | A | Raman and infrared | 8.5 | I 52%, Au 48% |
| 63 | 67.2 | 2.02 | A | Raman and infrared | 7.8 | Au 96% |
| 64 | 68.0 | 2.04 | A | Raman and infrared | 9.6 | Au 86% |
| 65 | 68.9 | 2.06 | A | Raman and infrared | 14.0 | Au 82%, I 16% |
| 66 | 69.1 | 2.07 | A | Raman and infrared | 9.3 | Au 90% |
| 67 | 72.6 | 2.18 | A | Raman and infrared | 9.3 | Au 85% |
| 68 | 73.4 | 2.20 | A | Raman and infrared | 5.2 | Au 95% |
| 69 | 74.1 | 2.22 | A | Raman and infrared | 7.1 | Au 90% |
| 70 | 75.4 | 2.26 | A | Raman and infrared | 4.4 | Au 98% |
| 71 | 79.7 | 2.39 | A | Raman and infrared | 5.9 | Au 98% |
| 72 | 80.1 | 2.40 | A | Raman and infrared | 6.3 | Au 97% |
| 73 | 81.5 | 2.44 | A | Raman and infrared | 5.9 | Au 99% |
| 74 | 92.9 | 2.79 | A | Raman and infrared | 3.2 | Cl 87% |
| 75 | 95.9 | 2.87 | A | Raman and infrared | 2.5 | Cl 92% |
| 76 | 97.4 | 2.92 | A | Raman and infrared | 5.9 | Cl 54%, I 43% |
| 77 | 97.9 | 2.93 | A | Raman and infrared | 2.0 | Cl 89% |
| 78 | 98.4 | 2.95 | A | Raman and infrared | 9.2 | I 61%, Cl 37% |
| 79 | 107.0 | 3.21 | A | Raman and infrared | 4.8 | I 92% |
| 80 | 109.9 | 3.29 | A | Raman and infrared | 6.9 | I 96% |
| 81 | 113.7 | 3.41 | A | Raman and infrared | 7.8 | I 92% |
| 82 | 118.1 | 3.54 | A | Raman and infrared | 3.7 | I 89% |
| 83 | 119.7 | 3.59 | A | Raman and infrared | 12.3 | I 92% |
| 84 | 121.1 | 3.63 | A | Raman and infrared | 13.1 | I 90% |
| 85 | 122.8 | 3.68 | A | Raman and infrared | 14.4 | I 89% |
| 86 | 129.2 | 3.87 | A | Raman and infrared | 11.6 | I 87% |
| 87 | 134.8 | 4.04 | A | Raman and infrared | 6.1 | I 80%, Au 16% |
| 88 | 135.9 | 4.07 | A | Raman and infrared | 12.0 | I 83% |
| 89 | 143.8 | 4.31 | A | Raman and infrared | 3.5 | I 60%, Au 26% |
| 90 | 144.5 | 4.33 | A | Raman and infrared | 12.8 | I 82%, Au 16% |
| 91 | 148.4 | 4.45 | A | Raman and infrared | 9.3 | I 52%, Au 38% |
| 92 | 149.3 | 4.48 | A | Raman and infrared | 20.7 | Au 48%, I 47% |
| 93 | 151.8 | 4.55 | A | Raman and infrared | 12.8 | I 53%, Au 40% |
| 94 | 159.1 | 4.77 | A | Raman and infrared | 17.8 | I 70%, Au 26% |
| 95 | 161.6 | 4.85 | A | Raman and infrared | 15.0 | I 62%, Au 29% |
| 96 | 162.9 | 4.88 | A | Raman and infrared | 11.9 | I 73%, Au 16% |
| 97 | 167.7 | 5.03 | A | Raman and infrared | 9.0 | I 64%, Au 18%, Cl 18% |
| 98 | 171.6 | 5.15 | A | Raman and infrared | 15.3 | I 60%, Au 38% |
| 99 | 174.7 | 5.24 | A | Raman and infrared | 4.6 | I 67%, Au 22% |
| 100 | 175.3 | 5.26 | A | Raman and infrared | 10.8 | I 55%, Au 35% |
| 101 | 176.4 | 5.29 | A | Raman and infrared | 18.0 | I 53%, Au 41% |
| 102 | 183.0 | 5.48 | A | Raman and infrared | 14.2 | I 53%, Au 46% |
| 103 | 187.3 | 5.62 | A | Raman and infrared | 18.4 | I 51%, Au 45% |
| 104 | 188.0 | 5.64 | A | Raman and infrared | 5.7 | I 50%, Au 40% |
| 105 | 188.5 | 5.65 | A | Raman and infrared | 16.3 | I 52%, Au 44% |
| 106 | 192.5 | 5.77 | A | Raman and infrared | 12.8 | I 51%, Au 49% |
| 107 | 195.7 | 5.87 | A | Raman and infrared | 11.9 | Au 50%, I 48% |
| 108 | 196.4 | 5.89 | A | Raman and infrared | 12.9 | Au 50%, I 48% |
| 109 | 199.8 | 5.99 | A | Raman and infrared | 18.2 | I 51%, Au 48% |
| 110 | 211.0 | 6.33 | A | Raman and infrared | 4.9 | Cl 59%, Au 30%; stretches Au–Cl |
| 111 | 213.1 | 6.39 | A | Raman and infrared | 2.5 | Cl 63%, Au 29%; stretches Au–Cl |
| 112 | 213.6 | 6.40 | A | Raman and infrared | 6.7 | Cl 64%, Au 28%; stretches Au–Cl |
| 113 | 217.7 | 6.53 | A | Raman and infrared | 4.3 | Cl 65%, Au 28%; stretches Au–Cl |
| 114 | 281.0 | 8.42 | A | Raman and infrared | 1.7 | Cl 82%, Au 17%; stretches Au–Cl |
| 115 | 282.8 | 8.48 | A | Raman and infrared | 1.9 | Cl 83%, Au 17%; stretches Au–Cl |
| 116 | 283.2 | 8.49 | A | Raman and infrared | 1.9 | Cl 82%, Au 17%; stretches Au–Cl |
| 117 | 287.6 | 8.62 | A | Raman and infrared | 1.7 | Cl 83%, Au 17%; stretches Au–Cl |

The eigenvectors of the lowest and highest modes follow, weighted by mass and of unit length, with one partner of any degenerate set:

| Atom | 17 cm⁻¹ (A) | 18 cm⁻¹ (A) | 23 cm⁻¹ (A) | 283 cm⁻¹ (A) | 288 cm⁻¹ (A) |
| --- | --- | --- | --- | --- | --- |
| Au1 | -0.051 0.197 -0.027 | 0.202 0.041 -0.008 | 0.004 -0.081 0.129 | 0.054 -0.170 -0.206 | -0.011 0.007 0.004 |
| Au2 | -0.035 0.159 0.041 | 0.203 0.053 0.023 | -0.060 0.148 0.120 | 0.009 0.000 -0.004 | 0.007 0.001 -0.006 |
| Au3 | 0.051 -0.193 0.024 | -0.152 -0.035 0.072 | 0.118 0.046 -0.091 | 0.003 0.002 0.004 | 0.002 0.001 0.003 |
| Au4 | 0.060 -0.185 -0.013 | -0.178 -0.044 -0.022 | 0.001 0.011 -0.071 | -0.001 0.000 0.003 | 0.000 0.000 0.001 |
| Au5 | -0.044 0.167 -0.040 | 0.195 0.071 0.029 | -0.032 0.126 0.046 | 0.005 0.003 -0.005 | 0.000 0.001 -0.002 |
| Au6 | -0.044 0.170 0.019 | 0.188 0.081 -0.015 | -0.088 0.267 0.070 | 0.015 -0.042 0.047 | -0.016 0.047 -0.056 |
| Au7 | 0.046 -0.194 -0.020 | -0.180 -0.046 0.011 | 0.003 -0.009 -0.073 | 0.002 0.001 0.004 | 0.002 0.000 0.003 |
| Au8 | 0.051 -0.196 0.005 | -0.169 -0.040 -0.041 | -0.038 -0.009 -0.116 | -0.001 -0.001 0.002 | -0.002 -0.001 0.004 |
| Au9 | -0.047 0.167 -0.002 | 0.187 0.072 0.006 | -0.081 0.223 0.123 | -0.016 0.041 0.048 | 0.024 -0.039 -0.059 |
| Au10 | -0.056 0.202 0.011 | 0.202 0.040 -0.024 | 0.065 -0.255 0.194 | -0.010 0.012 -0.022 | -0.065 0.173 -0.217 |
| Au11 | 0.044 -0.193 0.010 | -0.186 -0.051 0.022 | 0.011 -0.046 -0.146 | 0.046 0.015 0.055 | 0.015 0.005 0.020 |
| Au12 | 0.051 -0.194 0.012 | -0.172 -0.047 -0.013 | 0.034 -0.021 -0.124 | 0.000 -0.003 0.005 | -0.002 -0.001 0.003 |
| Au13 | -0.048 0.201 -0.018 | 0.209 0.030 -0.023 | 0.078 -0.288 0.112 | -0.004 -0.014 -0.019 | 0.052 -0.172 -0.200 |
| Au14 | -0.052 0.200 -0.002 | 0.203 0.044 -0.009 | 0.028 -0.084 0.150 | -0.061 0.168 -0.207 | -0.004 -0.011 0.004 |
| Au15 | 0.052 -0.182 0.008 | -0.185 -0.047 0.008 | 0.029 -0.021 -0.130 | 0.001 -0.002 0.003 | 0.001 0.000 0.002 |
| Au16 | 0.051 -0.184 -0.014 | -0.184 -0.048 -0.036 | -0.019 -0.056 -0.109 | -0.002 0.001 0.003 | -0.003 -0.001 0.004 |
| Au17 | -0.054 0.211 -0.026 | 0.201 0.041 -0.011 | 0.032 -0.155 0.203 | 0.004 -0.005 -0.007 | 0.000 -0.005 -0.008 |
| Au18 | -0.049 0.188 -0.008 | 0.193 0.056 0.008 | -0.054 0.139 0.094 | -0.004 0.004 -0.007 | 0.003 0.000 -0.002 |
| Au19 | 0.053 -0.184 0.008 | -0.187 -0.050 0.000 | -0.025 -0.002 -0.121 | 0.000 0.002 0.003 | 0.002 0.002 0.006 |
| Au20 | 0.038 -0.185 0.026 | -0.191 -0.051 0.025 | 0.002 -0.009 -0.118 | -0.050 -0.016 0.059 | -0.017 -0.006 0.021 |
| I1 | -0.034 0.102 0.018 | 0.097 0.020 0.016 | -0.042 0.136 0.121 | 0.005 -0.005 -0.004 | -0.001 0.004 0.009 |
| I2 | 0.043 -0.137 0.013 | -0.078 -0.013 0.029 | 0.085 -0.011 -0.049 | 0.001 -0.001 -0.005 | 0.000 0.000 -0.008 |
| I3 | 0.020 -0.104 0.025 | -0.106 -0.029 0.052 | 0.050 0.038 -0.033 | 0.004 0.001 -0.017 | 0.001 0.000 -0.007 |
| I4 | -0.048 0.137 -0.012 | 0.087 0.006 -0.007 | -0.029 0.040 0.009 | -0.006 0.016 0.048 | -0.003 0.001 0.005 |
| I5 | -0.031 0.127 0.011 | 0.104 0.022 -0.034 | -0.041 0.002 -0.132 | -0.006 0.008 -0.001 | -0.002 0.012 0.053 |
| I6 | 0.019 -0.112 -0.016 | -0.113 -0.029 -0.005 | 0.008 -0.016 -0.061 | 0.000 0.001 -0.006 | 0.001 -0.001 -0.011 |
| I7 | 0.014 -0.083 -0.019 | -0.121 -0.031 -0.006 | -0.007 0.041 -0.056 | -0.001 0.000 -0.005 | 0.000 0.000 -0.003 |
| I8 | -0.020 0.079 0.004 | 0.109 0.035 0.026 | 0.059 0.090 0.058 | 0.000 0.000 -0.001 | 0.003 -0.001 0.007 |
| I9 | -0.031 0.139 -0.004 | 0.103 0.024 -0.011 | -0.001 -0.149 0.192 | -0.001 -0.005 0.012 | 0.006 -0.014 0.044 |
| I10 | 0.025 -0.100 0.002 | -0.102 -0.031 -0.014 | -0.020 -0.031 -0.089 | -0.004 -0.001 -0.011 | -0.001 -0.001 -0.007 |
| I11 | 0.034 -0.077 -0.005 | -0.118 -0.042 -0.009 | -0.011 -0.030 -0.072 | 0.000 -0.001 -0.004 | 0.000 0.000 -0.001 |
| I12 | 0.014 -0.081 0.012 | -0.124 -0.037 -0.005 | 0.011 0.001 -0.102 | 0.001 0.000 -0.005 | 0.000 0.000 -0.003 |
| I13 | -0.036 0.116 -0.025 | 0.089 0.041 0.018 | 0.003 0.089 0.048 | 0.002 0.003 0.008 | 0.000 0.000 -0.001 |
| I14 | 0.025 -0.095 0.009 | -0.118 -0.017 -0.025 | -0.042 0.044 -0.087 | -0.001 0.001 -0.003 | -0.002 0.000 -0.009 |
| I15 | 0.038 -0.099 -0.004 | -0.118 -0.035 -0.016 | -0.019 -0.040 -0.087 | 0.000 0.001 -0.004 | -0.001 0.000 -0.006 |
| I16 | -0.032 0.151 -0.006 | 0.085 0.007 -0.007 | -0.014 -0.078 0.114 | 0.008 -0.016 0.048 | -0.003 -0.003 0.005 |
| Cl1 | 0.012 -0.070 0.008 | -0.077 -0.024 0.011 | -0.003 -0.014 -0.057 | 0.006 0.002 -0.237 | 0.003 0.002 -0.080 |
| Cl2 | -0.019 0.064 0.003 | 0.066 0.034 -0.003 | -0.030 0.110 0.036 | 0.003 0.005 -0.207 | -0.002 0.003 0.233 |
| Cl3 | -0.019 0.074 -0.007 | 0.077 0.016 -0.003 | 0.007 -0.037 0.061 | 0.009 0.003 0.848 | 0.000 -0.001 -0.039 |
| Cl4 | -0.018 0.074 -0.003 | 0.077 0.013 -0.012 | 0.029 -0.122 0.061 | 0.002 -0.001 0.066 | 0.026 -0.002 0.875 |

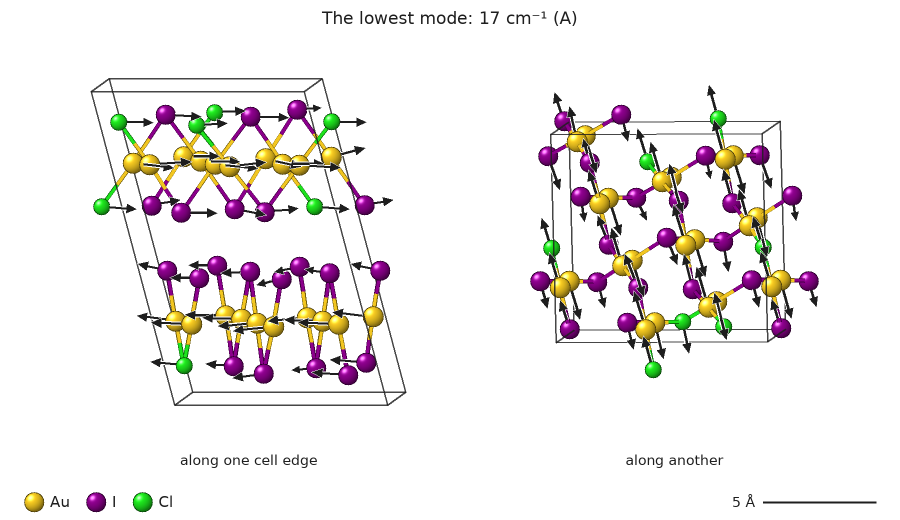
The lowest mode of ordering F1-58 (P1), at 17 cm⁻¹ (A). Its kinetic energy and motion: Au 76%, I 22%. The arrows give the atoms' displacements, much enlarged and seen along two edges of the cell. Those under 15% of the largest are left out.

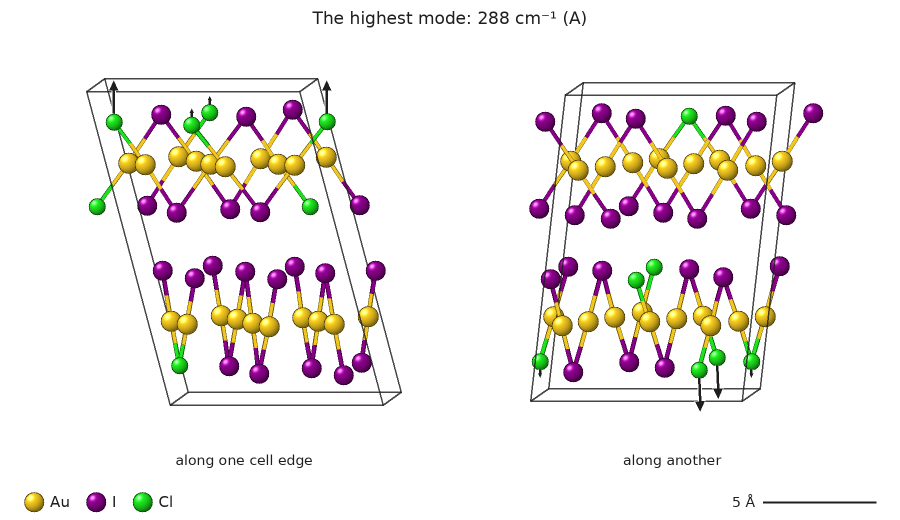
The highest mode of ordering F1-58 (P1), at 288 cm⁻¹ (A). Its kinetic energy and motion: Cl 83%, Au 17%; stretches Au–Cl. The arrows give the atoms' displacements, much enlarged and seen along two edges of the cell. Those under 15% of the largest are left out.

#### Convergence and error bars

To test the settings, a mode was frozen in, by 0.03 Å for the atom that moves most, in both senses. The table has its normal coordinate Q in Å √amu, and the returned forces projected on it, in eV/(Å √amu). The frequency is 521.47 times the root of (F₋ − F₊)/2Q.

| Mode | k-mesh | Cutoff (eV) | Q | F₊ | F₋ | cm⁻¹ |
| --- | --- | --- | --- | --- | --- | --- |
| 48 cm⁻¹ (A) | 3×3×2 | 500 | 1.34558 | -0.011319 | 0.011304 | 47.81 |
| 48 cm⁻¹ (A) | 5×5×3 | 500 | 1.34558 | -0.011315 | 0.011306 | 47.81 |
| 48 cm⁻¹ (A) | 3×3×2 | 650 | 1.34558 | -0.011312 | 0.011301 | 47.80 |
| 288 cm⁻¹ (A) | 3×3×2 | 500 | 0.20415 | -0.064740 | 0.059579 | 287.75 |
| 288 cm⁻¹ (A) | 5×5×3 | 500 | 0.20415 | -0.064740 | 0.059568 | 287.73 |
| 288 cm⁻¹ (A) | 3×3×2 | 650 | 0.20415 | -0.064721 | 0.059561 | 287.70 |

So the mode at 48 cm⁻¹ (A) moves by 0.00 for the finer mesh, 0.01 for the higher cutoff, 0.01 for freezing the mode in place of single atoms and 0.03 for the noise in the force constants, which add in quadrature to ±0.1 cm⁻¹.

So the mode at 288 cm⁻¹ (A) moves by 0.01 for the finer mesh, 0.04 for the higher cutoff, 0.18 for freezing the mode in place of single atoms and 0.02 for the noise in the force constants, which add in quadrature to ±0.2 cm⁻¹.

The error bars are numerical, and rounded up. They leave out the functional's own error, which is usually the larger, and all effects of temperature.

#### Against the learned potential

The search kept no frequencies for this cell, so they can't be compared.

### Ordering F1-128 (P1)

#### The relaxed cell

Frequencies are curvatures of the energy at its minimum, and a low one moves a lot with a small error in the structure. So the cell and the atoms were relaxed again with the settings that give the forces: r²SCAN+rVV10 in our DFT code, with projector-augmented waves up to 500 eV and a mesh of 3×3×2 k-points through Γ. All the runs here are without spin polarisation or spin–orbit coupling. Our DFT code's steps follow, between which the energy can also shift slightly as the basis follows the cell. The aim was forces under 0.004 eV/Å and stresses under 0.01 GPa.

| Step | Energy above the lowest (meV/atom) | Largest force component (eV/Å) | Pressure (GPa) |
| --- | --- | --- | --- |
| 1 | 0.494 | 0.0309 | -0.181 |
| 2 | 0.112 | 0.0155 | -0.084 |
| 3 | 0.000 | 0.0017 | -0.002 |
| 4 | 0.077 | 0.0016 | -0.005 |

The volume went from 31.103 to 30.743 Å³ per atom. The total energy at rest is -9698.9705 eV per atom, which compares only with runs of the same build and settings. The space group is P1 and the point group 1. The gap on this mesh is 1.69 eV. The primitive cell that it returned, averaged over that symmetry, has these vectors, as rows in Å. They fix the Cartesian axes x, y and z of every tensor below:

```
 9.4239  -0.0036  -0.0028
-0.0214   9.4342   0.0076
-1.9118  -3.8595  13.8289
```

| Atom | Fractional coordinates in the primitive cell |
| --- | --- |
| Au1 | 0.39845 0.05405 0.74997 |
| Au2 | 0.09983 0.94673 0.74766 |
| Au3 | 0.09931 0.95302 0.25261 |
| Au4 | 0.20426 0.65487 0.25446 |
| Au5 | 0.19968 0.64719 0.74612 |
| Au6 | 0.90114 0.54515 0.75054 |
| Au7 | 0.90173 0.55344 0.25450 |
| Au8 | 0.99351 0.25269 0.25867 |
| Au9 | 0.99825 0.25667 0.75214 |
| Au10 | 0.69751 0.15334 0.74471 |
| Au11 | 0.69961 0.15288 0.25373 |
| Au12 | 0.80271 0.85350 0.25197 |
| Au13 | 0.80040 0.84519 0.74510 |
| Au14 | 0.49932 0.75213 0.74723 |
| Au15 | 0.49990 0.75218 0.25189 |
| Au16 | 0.60472 0.45378 0.25241 |
| Au17 | 0.60021 0.44460 0.74528 |
| Au18 | 0.29934 0.35005 0.74856 |
| Au19 | 0.31089 0.35802 0.25696 |
| Au20 | 0.40161 0.05391 0.25222 |
| I1 | 0.01031 0.04498 0.59705 |
| I2 | 0.92073 0.83496 0.09434 |
| I3 | 0.27966 0.07671 0.40786 |
| I4 | 0.36934 0.26408 0.90662 |
| I5 | 0.81268 0.61997 0.59304 |
| I6 | 0.72020 0.44192 0.09656 |
| I7 | 0.08784 0.65774 0.40974 |
| I8 | 0.17768 0.85658 0.90379 |
| I9 | 0.52316 0.03893 0.09649 |
| I10 | 0.42357 0.84522 0.59266 |
| I11 | 0.31656 0.63961 0.09506 |
| I12 | 0.68194 0.86947 0.40748 |
| I13 | 0.78463 0.06796 0.89812 |
| I14 | 0.23044 0.43652 0.59096 |
| I15 | 0.11958 0.24596 0.10857 |
| I16 | 0.58701 0.65778 0.89964 |
| Cl1 | 0.61827 0.24209 0.60689 |
| Cl2 | 0.86926 0.25956 0.39386 |
| Cl3 | 0.98015 0.45969 0.89054 |
| Cl4 | 0.49122 0.45923 0.39159 |

#### Displaced cells and force constants

Each atom that symmetry doesn't relate to an earlier one was moved by 0.015 Å, in as many directions as its site's symmetry needs, and in both senses unless symmetry turns one into the other. That takes 240 cells, where there would be 240 without symmetry. Our DFT code returned these energies in eV (at zero smearing) and forces along x, y and z in eV/Å, with the shifts in Å:

```
at rest; energy -387958.818225
Au1 0.00024 -0.00009 -0.00007
Au2 -0.00013 0.00020 0.00031
Au3 -0.00049 -0.00017 0.00034
Au4 -0.00006 -0.00013 -0.00079
Au5 -0.00005 0.00017 0.00019
Au6 0.00042 -0.00003 0.00071
Au7 -0.00027 -0.00010 0.00015
Au8 0.00077 0.00026 -0.00030
Au9 0.00004 -0.00014 0.00027
Au10 0.00047 -0.00127 0.00063
Au11 0.00035 0.00029 0.00084
Au12 -0.00005 -0.00022 0.00007
Au13 -0.00058 0.00051 -0.00023
Au14 -0.00048 0.00029 -0.00011
Au15 -0.00012 -0.00001 -0.00027
Au16 -0.00029 -0.00028 0.00036
Au17 0.00019 0.00025 0.00023
Au18 0.00033 -0.00035 0.00023
Au19 -0.00099 -0.00032 0.00080
Au20 -0.00036 -0.00002 0.00004
I1 -0.00016 0.00025 -0.00001
I2 -0.00012 -0.00004 -0.00022
I3 0.00038 0.00049 0.00014
I4 0.00004 0.00007 0.00015
I5 -0.00003 -0.00012 -0.00063
I6 0.00008 -0.00014 0.00051
I7 0.00040 0.00017 -0.00046
I8 0.00024 -0.00017 -0.00021
I9 -0.00032 -0.00033 0.00024
I10 0.00002 0.00033 0.00049
I11 0.00007 0.00020 -0.00029
I12 0.00038 0.00018 0.00006
I13 0.00024 0.00001 0.00063
I14 0.00056 -0.00003 -0.00022
I15 -0.00035 -0.00014 -0.00164
I16 0.00057 0.00023 0.00058
Cl1 -0.00112 0.00034 -0.00081
Cl2 0.00052 -0.00007 -0.00023
Cl3 0.00087 -0.00041 -0.00075
Cl4 -0.00121 0.00033 -0.00070

Au1 moved by 0.01500 -0.00001 0.00000; energy -387958.817889
Au1 -0.04504 0.02000 0.03217
Au2 0.01243 0.00455 0.00053
Au3 -0.00048 -0.00013 0.00032
Au4 -0.00010 -0.00010 -0.00093
Au5 -0.00028 0.00148 0.00020
Au6 0.00053 -0.00001 0.00064
Au7 -0.00025 -0.00011 -0.00024
Au8 0.00075 0.00025 -0.00022
Au9 0.00069 -0.00151 0.00008
Au10 0.01419 0.00310 0.00046
Au11 0.00035 0.00030 0.00080
Au12 -0.00005 -0.00019 0.00019
Au13 -0.00005 -0.00091 -0.00044
Au14 0.00026 -0.00452 0.00206
Au15 -0.00020 -0.00003 -0.00026
Au16 -0.00031 -0.00028 0.00026
Au17 -0.00001 0.00151 0.00021
Au18 0.00160 -0.00678 0.00271
Au19 -0.00102 -0.00033 0.00080
Au20 -0.00040 -0.00002 0.00007
I1 0.00237 -0.00103 0.00353
I2 -0.00016 -0.00001 -0.00027
I3 0.00036 0.00047 0.00002
I4 0.00538 -0.00979 -0.02007
I5 -0.00038 0.00004 -0.00027
I6 0.00015 -0.00002 0.00088
I7 0.00055 0.00029 0.00007
I8 0.00105 0.00246 -0.00303
I9 -0.00034 -0.00034 0.00016
I10 0.00397 -0.00903 -0.01903
I11 -0.00004 0.00029 -0.00008
I12 0.00062 0.00013 -0.00034
I13 0.00297 -0.00124 0.00441
I14 0.00082 -0.00070 0.00028
I15 -0.00019 -0.00018 -0.00187
I16 0.00086 -0.00044 0.00107
Cl1 -0.00044 0.00280 -0.00360
Cl2 0.00054 -0.00003 -0.00025
Cl3 0.00056 -0.00030 -0.00039
Cl4 -0.00125 0.00036 -0.00062

Au1 moved by -0.01500 0.00001 0.00000; energy -387958.817882
Au1 0.04553 -0.02022 -0.03229
Au2 -0.01400 -0.00466 0.00007
Au3 -0.00050 -0.00020 0.00036
Au4 -0.00002 -0.00014 -0.00065
Au5 0.00019 -0.00115 0.00017
Au6 0.00030 -0.00004 0.00078
Au7 -0.00029 -0.00009 0.00053
Au8 0.00079 0.00027 -0.00038
Au9 -0.00064 0.00126 0.00046
Au10 -0.01195 -0.00517 0.00076
Au11 0.00035 0.00028 0.00089
Au12 -0.00004 -0.00026 -0.00005
Au13 -0.00108 0.00190 -0.00004
Au14 -0.00123 0.00500 -0.00233
Au15 -0.00005 0.00002 -0.00029
Au16 -0.00027 -0.00028 0.00047
Au17 0.00038 -0.00100 0.00025
Au18 -0.00091 0.00617 -0.00221
Au19 -0.00095 -0.00030 0.00079
Au20 -0.00032 -0.00003 0.00002
I1 -0.00273 0.00155 -0.00361
I2 -0.00007 -0.00007 -0.00019
I3 0.00040 0.00051 0.00027
I4 -0.00511 0.01007 0.02047
I5 0.00032 -0.00028 -0.00099
I6 0.00000 -0.00025 0.00014
I7 0.00025 0.00004 -0.00099
I8 -0.00056 -0.00284 0.00264
I9 -0.00031 -0.00032 0.00031
I10 -0.00414 0.00960 0.01997
I11 0.00018 0.00012 -0.00048
I12 0.00014 0.00023 0.00045
I13 -0.00244 0.00123 -0.00309
I14 0.00030 0.00064 -0.00071
I15 -0.00051 -0.00009 -0.00141
I16 0.00027 0.00090 0.00008
Cl1 -0.00180 -0.00207 0.00194
Cl2 0.00050 -0.00011 -0.00021
Cl3 0.00118 -0.00052 -0.00111
Cl4 -0.00116 0.00030 -0.00080

Au1 moved by -0.00003 0.01500 0.00001; energy -387958.817576
Au1 0.02054 -0.08645 -0.07997
Au2 0.00416 0.00188 0.00049
Au3 -0.00047 -0.00023 0.00036
Au4 -0.00009 -0.00010 -0.00068
Au5 0.00125 0.00020 0.00044
Au6 0.00039 0.00023 0.00044
Au7 -0.00023 -0.00007 0.00036
Au8 0.00071 0.00025 -0.00010
Au9 -0.00135 -0.00004 0.00045
Au10 0.00495 0.00014 0.00060
Au11 0.00035 0.00023 0.00086
Au12 -0.00008 -0.00021 0.00032
Au13 -0.00199 0.00048 -0.00012
Au14 -0.00445 0.01271 -0.00642
Au15 -0.00014 -0.00001 -0.00013
Au16 -0.00032 -0.00027 0.00048
Au17 0.00138 0.00060 0.00055
Au18 -0.00555 0.01792 -0.00662
Au19 -0.00097 -0.00031 0.00095
Au20 -0.00030 -0.00013 0.00008
I1 0.00013 -0.00050 0.00009
I2 -0.00010 0.00000 -0.00027
I3 0.00035 0.00059 0.00037
I4 -0.01073 0.02502 0.05033
I5 0.00013 -0.00039 -0.00081
I6 0.00011 -0.00014 0.00035
I7 0.00042 0.00017 -0.00066
I8 0.00137 0.00093 -0.00241
I9 -0.00036 -0.00029 0.00041
I10 -0.00987 0.02481 0.05044
I11 0.00010 -0.00001 -0.00030
I12 0.00051 0.00015 -0.00039
I13 0.00050 -0.00077 0.00061
I14 -0.00019 0.00156 -0.00228
I15 -0.00030 -0.00017 -0.00196
I16 -0.00024 0.00166 -0.00100
Cl1 -0.00014 0.00128 -0.00288
Cl2 0.00056 -0.00004 -0.00028
Cl3 0.00113 -0.00093 -0.00085
Cl4 -0.00120 0.00023 -0.00087

Au1 moved by 0.00003 -0.01500 -0.00001; energy -387958.817580
Au1 -0.01989 0.08588 0.07990
Au2 -0.00460 -0.00149 0.00013
Au3 -0.00051 -0.00010 0.00033
Au4 -0.00003 -0.00015 -0.00090
Au5 -0.00137 0.00008 -0.00008
Au6 0.00044 -0.00029 0.00097
Au7 -0.00031 -0.00013 -0.00006
Au8 0.00082 0.00027 -0.00051
Au9 0.00144 -0.00023 0.00009
Au10 -0.00386 -0.00268 0.00064
Au11 0.00035 0.00036 0.00082
Au12 -0.00002 -0.00024 -0.00018
Au13 0.00083 0.00054 -0.00036
Au14 0.00392 -0.01330 0.00629
Au15 -0.00010 0.00000 -0.00043
Au16 -0.00026 -0.00029 0.00025
Au17 -0.00099 -0.00004 -0.00008
Au18 0.00566 -0.01710 0.00697
Au19 -0.00099 -0.00033 0.00064
Au20 -0.00043 0.00008 0.00001
I1 -0.00042 0.00099 -0.00008
I2 -0.00013 -0.00008 -0.00019
I3 0.00041 0.00039 -0.00009
I4 0.01037 -0.02448 -0.04824
I5 -0.00020 0.00016 -0.00043
I6 0.00004 -0.00013 0.00068
I7 0.00037 0.00016 -0.00027
I8 -0.00089 -0.00125 0.00199
I9 -0.00029 -0.00037 0.00006
I10 0.01031 -0.02451 -0.05130
I11 0.00003 0.00041 -0.00026
I12 0.00024 0.00021 0.00051
I13 -0.00003 0.00079 0.00062
I14 0.00129 -0.00155 0.00180
I15 -0.00040 -0.00010 -0.00132
I16 0.00139 -0.00127 0.00221
Cl1 -0.00209 -0.00062 0.00126
Cl2 0.00048 -0.00011 -0.00019
Cl3 0.00061 0.00010 -0.00066
Cl4 -0.00121 0.00043 -0.00055

Au1 moved by -0.00198 -0.00400 0.01432; energy -387958.817565
Au1 0.03158 -0.05596 -0.10326
Au2 -0.00303 -0.00089 -0.00004
Au3 -0.00042 -0.00007 0.00048
Au4 -0.00017 -0.00034 -0.00050
Au5 -0.00036 0.00020 -0.00015
Au6 0.00045 0.00019 0.00035
Au7 -0.00021 -0.00004 0.00053
Au8 0.00070 0.00028 -0.00016
Au9 0.00018 0.00026 -0.00025
Au10 -0.00274 -0.00230 0.00025
Au11 0.00043 0.00037 0.00098
Au12 -0.00012 -0.00022 0.00025
Au13 -0.00043 0.00084 -0.00073
Au14 -0.00158 0.00395 -0.00125
Au15 0.00014 -0.00013 0.00002
Au16 -0.00042 -0.00040 0.00066
Au17 -0.00007 0.00013 -0.00010
Au18 -0.00035 0.00206 -0.00123
Au19 -0.00079 -0.00031 0.00108
Au20 -0.00054 0.00005 0.00025
I1 0.00115 0.00002 0.00057
I2 -0.00004 -0.00004 -0.00031
I3 0.00051 0.00017 -0.00021
I4 -0.01245 0.02968 0.05146
I5 0.00016 -0.00036 -0.00041
I6 0.00018 -0.00016 0.00038
I7 0.00059 0.00016 -0.00061
I8 -0.00121 -0.00227 0.00195
I9 -0.00024 -0.00064 -0.00004
I10 -0.01166 0.02905 0.05116
I11 0.00001 0.00035 -0.00132
I12 0.00007 0.00008 0.00004
I13 0.00149 -0.00008 0.00106
I14 0.00076 -0.00086 0.00045
I15 -0.00053 -0.00023 -0.00161
I16 0.00073 -0.00054 0.00102
Cl1 -0.00227 -0.00148 0.00145
Cl2 0.00052 -0.00008 -0.00034
Cl3 0.00112 -0.00069 -0.00050
Cl4 -0.00114 0.00024 -0.00140

Au1 moved by 0.00198 0.00400 -0.01432; energy -387958.817567
Au1 -0.03110 0.05584 0.10323
Au2 0.00272 0.00128 0.00063
Au3 -0.00056 -0.00026 0.00021
Au4 0.00005 0.00009 -0.00108
Au5 0.00025 0.00015 0.00052
Au6 0.00038 -0.00025 0.00106
Au7 -0.00033 -0.00016 -0.00024
Au8 0.00084 0.00024 -0.00045
Au9 -0.00007 -0.00054 0.00078
Au10 0.00375 -0.00024 0.00104
Au11 0.00027 0.00022 0.00071
Au12 0.00002 -0.00023 -0.00011
Au13 -0.00075 0.00018 0.00026
Au14 0.00059 -0.00326 0.00092
Au15 -0.00039 0.00012 -0.00057
Au16 -0.00015 -0.00016 0.00007
Au17 0.00046 0.00037 0.00056
Au18 0.00105 -0.00288 0.00182
Au19 -0.00117 -0.00032 0.00051
Au20 -0.00018 -0.00010 -0.00016
I1 -0.00147 0.00047 -0.00057
I2 -0.00019 -0.00004 -0.00014
I3 0.00025 0.00081 0.00050
I4 0.01186 -0.02752 -0.04912
I5 -0.00022 0.00012 -0.00084
I6 -0.00003 -0.00012 0.00064
I7 0.00020 0.00018 -0.00031
I8 0.00166 0.00189 -0.00238
I9 -0.00041 -0.00002 0.00050
I10 0.01235 -0.03048 -0.05235
I11 0.00013 0.00006 0.00076
I12 0.00069 0.00028 0.00007
I13 -0.00099 0.00010 0.00018
I14 0.00036 0.00080 -0.00089
I15 -0.00017 -0.00004 -0.00167
I16 0.00040 0.00099 0.00014
Cl1 0.00006 0.00220 -0.00308
Cl2 0.00052 -0.00006 -0.00013
Cl3 0.00061 -0.00013 -0.00101
Cl4 -0.00128 0.00042 -0.00001

Au2 moved by 0.01500 -0.00001 0.00000; energy -387958.817895
Au1 0.01410 0.00458 -0.00002
Au2 -0.04384 0.01600 -0.02646
Au3 -0.00059 -0.00021 0.00046
Au4 -0.00005 -0.00015 -0.00079
Au5 0.00084 -0.00463 -0.00200
Au6 0.00023 0.00132 0.00066
Au7 -0.00029 -0.00010 0.00015
Au8 0.00075 0.00025 -0.00024
Au9 0.00032 -0.00343 -0.00193
Au10 0.00110 -0.00262 0.00077
Au11 0.00042 0.00035 0.00083
Au12 -0.00010 -0.00023 0.00024
Au13 0.01333 0.00497 0.00010
Au14 -0.00007 -0.00105 0.00006
Au15 -0.00010 0.00005 -0.00033
Au16 -0.00031 -0.00027 0.00039
Au17 0.00031 0.00035 0.00029
Au18 0.00012 0.00105 0.00012
Au19 -0.00100 -0.00034 0.00079
Au20 -0.00041 -0.00002 0.00020
I1 0.00415 -0.01030 0.01800
I2 0.00006 0.00010 -0.00067
I3 0.00047 0.00061 -0.00022
I4 0.00070 0.00271 0.00314
I5 0.00071 0.00249 0.00208
I6 0.00006 -0.00008 0.00052
I7 0.00037 0.00017 -0.00036
I8 0.00293 -0.00829 0.01538
I9 -0.00021 -0.00043 0.00040
I10 0.00239 -0.00067 -0.00298
I11 -0.00001 0.00018 -0.00028
I12 0.00058 0.00014 0.00029
I13 0.00332 -0.00161 -0.00344
I14 0.00090 -0.00075 -0.00061
I15 -0.00038 -0.00015 -0.00161
I16 0.00014 0.00031 0.00035
Cl1 -0.00140 0.00040 -0.00115
Cl2 0.00046 -0.00004 -0.00039
Cl3 0.00120 -0.00105 -0.00101
Cl4 -0.00121 0.00037 -0.00070

Au2 moved by -0.01500 0.00001 0.00000; energy -387958.817898
Au1 -0.01232 -0.00425 -0.00011
Au2 0.04376 -0.01564 0.02719
Au3 -0.00039 -0.00012 0.00023
Au4 -0.00007 -0.00010 -0.00079
Au5 -0.00096 0.00488 0.00243
Au6 0.00061 -0.00138 0.00076
Au7 -0.00025 -0.00010 0.00014
Au8 0.00079 0.00027 -0.00036
Au9 -0.00022 0.00321 0.00243
Au10 -0.00021 0.00010 0.00049
Au11 0.00028 0.00024 0.00086
Au12 0.00000 -0.00022 -0.00011
Au13 -0.01590 -0.00448 -0.00060
Au14 -0.00086 0.00160 -0.00027
Au15 -0.00014 -0.00007 -0.00022
Au16 -0.00027 -0.00029 0.00034
Au17 0.00007 0.00016 0.00017
Au18 0.00053 -0.00175 0.00032
Au19 -0.00097 -0.00029 0.00080
Au20 -0.00032 -0.00002 -0.00011
I1 -0.00429 0.01093 -0.01812
I2 -0.00029 -0.00018 0.00021
I3 0.00029 0.00038 0.00051
I4 -0.00064 -0.00254 -0.00280
I5 -0.00076 -0.00277 -0.00337
I6 0.00009 -0.00019 0.00050
I7 0.00041 0.00017 -0.00056
I8 -0.00265 0.00789 -0.01584
I9 -0.00044 -0.00025 0.00007
I10 -0.00232 0.00132 0.00391
I11 0.00014 0.00022 -0.00028
I12 0.00019 0.00023 -0.00017
I13 -0.00287 0.00164 0.00478
I14 0.00022 0.00069 0.00019
I15 -0.00032 -0.00012 -0.00167
I16 0.00099 0.00014 0.00080
Cl1 -0.00084 0.00027 -0.00047
Cl2 0.00058 -0.00010 -0.00009
Cl3 0.00054 0.00022 -0.00049
Cl4 -0.00120 0.00029 -0.00070

Au2 moved by -0.00003 0.01500 0.00001; energy -387958.817585
Au1 0.00491 0.00160 -0.00010
Au2 0.01577 -0.08556 0.08076
Au3 -0.00050 -0.00016 0.00018
Au4 -0.00001 -0.00019 -0.00086
Au5 -0.00499 0.01401 0.00693
Au6 0.00176 0.00048 0.00061
Au7 -0.00025 -0.00015 0.00013
Au8 0.00082 0.00026 -0.00039
Au9 -0.00305 0.00901 0.00660
Au10 -0.00104 -0.00119 0.00049
Au11 0.00030 0.00028 0.00059
Au12 -0.00007 -0.00024 -0.00015
Au13 0.00406 0.00214 -0.00025
Au14 -0.00187 0.00028 -0.00026
Au15 -0.00017 0.00000 -0.00056
Au16 -0.00029 -0.00029 0.00035
Au17 0.00025 0.00050 0.00047
Au18 0.00180 -0.00005 0.00001
Au19 -0.00097 -0.00034 0.00077
Au20 -0.00037 -0.00002 -0.00015
I1 -0.01171 0.03022 -0.05163
I2 -0.00007 -0.00003 -0.00003
I3 0.00044 0.00049 0.00031
I4 0.00127 0.00116 0.00257
I5 0.00090 0.00078 0.00129
I6 0.00006 -0.00010 0.00052
I7 0.00041 0.00017 -0.00066
I8 -0.00727 0.02660 -0.04930
I9 -0.00033 -0.00038 0.00055
I10 0.00041 -0.00043 0.00042
I11 0.00013 0.00001 -0.00011
I12 0.00045 0.00015 0.00047
I13 0.00037 -0.00083 0.00074
I14 -0.00021 0.00136 0.00147
I15 -0.00036 -0.00017 -0.00175
I16 0.00068 -0.00011 0.00075
Cl1 -0.00087 -0.00011 -0.00076
Cl2 0.00056 -0.00018 0.00002
Cl3 0.00025 0.00071 0.00067
Cl4 -0.00121 0.00035 -0.00070

Au2 moved by 0.00003 -0.01500 -0.00001; energy -387958.817577
Au1 -0.00424 -0.00177 -0.00004
Au2 -0.01608 0.08633 -0.08000
Au3 -0.00049 -0.00018 0.00050
Au4 -0.00011 -0.00007 -0.00072
Au5 0.00538 -0.01500 -0.00667
Au6 -0.00094 -0.00060 0.00083
Au7 -0.00029 -0.00005 0.00016
Au8 0.00071 0.00026 -0.00021
Au9 0.00286 -0.00850 -0.00591
Au10 0.00197 -0.00135 0.00076
Au11 0.00040 0.00031 0.00110
Au12 -0.00003 -0.00021 0.00029
Au13 -0.00538 -0.00112 -0.00022
Au14 0.00091 0.00029 0.00005
Au15 -0.00007 -0.00002 0.00001
Au16 -0.00029 -0.00027 0.00038
Au17 0.00014 0.00001 -0.00001
Au18 -0.00113 -0.00059 0.00042
Au19 -0.00100 -0.00030 0.00082
Au20 -0.00035 -0.00002 0.00025
I1 0.01087 -0.02901 0.04947
I2 -0.00016 -0.00005 -0.00042
I3 0.00032 0.00049 -0.00003
I4 -0.00119 -0.00105 -0.00225
I5 -0.00096 -0.00100 -0.00256
I6 0.00009 -0.00017 0.00050
I7 0.00038 0.00017 -0.00027
I8 0.00809 -0.02749 0.05084
I9 -0.00032 -0.00029 -0.00009
I10 -0.00040 0.00110 0.00059
I11 0.00000 0.00040 -0.00046
I12 0.00032 0.00022 -0.00035
I13 0.00015 0.00083 0.00049
I14 0.00134 -0.00149 -0.00195
I15 -0.00034 -0.00011 -0.00152
I16 0.00045 0.00057 0.00040
Cl1 -0.00137 0.00079 -0.00084
Cl2 0.00048 0.00004 -0.00050
Cl3 0.00146 -0.00145 -0.00214
Cl4 -0.00120 0.00031 -0.00069

Au2 moved by -0.00198 -0.00400 0.01432; energy -387958.817133
Au1 -0.00246 -0.00094 -0.00030
Au2 -0.02409 0.09782 -0.12896
Au3 -0.00046 -0.00011 0.00057
Au4 -0.00035 -0.00006 -0.00047
Au5 0.00344 -0.00961 -0.00409
Au6 0.00008 -0.00072 0.00047
Au7 -0.00019 -0.00010 0.00029
Au8 0.00052 0.00020 0.00001
Au9 0.00255 -0.00740 -0.00266
Au10 0.00101 -0.00132 0.00008
Au11 0.00054 0.00036 0.00132
Au12 -0.00011 -0.00027 0.00040
Au13 -0.00378 -0.00044 -0.00057
Au14 -0.00009 0.00029 -0.00048
Au15 0.00009 0.00019 0.00022
Au16 -0.00030 -0.00029 0.00045
Au17 0.00012 -0.00009 -0.00022
Au18 -0.00010 -0.00081 -0.00007
Au19 -0.00089 -0.00032 0.00092
Au20 -0.00040 -0.00003 0.00036
I1 0.01487 -0.04102 0.06406
I2 -0.00033 -0.00006 -0.00028
I3 0.00019 0.00050 0.00006
I4 0.00084 0.00110 0.00064
I5 0.00048 0.00060 -0.00047
I6 0.00001 -0.00018 0.00043
I7 0.00041 0.00034 -0.00077
I8 0.01278 -0.04213 0.07132
I9 -0.00016 -0.00022 0.00002
I10 -0.00205 0.00116 0.00199
I11 0.00007 0.00009 -0.00136
I12 0.00049 0.00030 -0.00029
I13 -0.00235 0.00111 0.00245
I14 0.00080 0.00019 -0.00048
I15 -0.00036 0.00009 -0.00182
I16 0.00042 0.00051 0.00070
Cl1 -0.00143 0.00079 -0.00052
Cl2 0.00048 0.00006 -0.00108
Cl3 0.00096 0.00010 -0.00101
Cl4 -0.00125 0.00033 -0.00083

Au2 moved by 0.00198 0.00400 -0.01432; energy -387958.817127
Au1 0.00304 0.00078 0.00020
Au2 0.02409 -0.09745 0.12924
Au3 -0.00052 -0.00022 0.00012
Au4 0.00023 -0.00019 -0.00111
Au5 -0.00353 0.00995 0.00447
Au6 0.00075 0.00067 0.00095
Au7 -0.00035 -0.00010 0.00000
Au8 0.00102 0.00032 -0.00061
Au9 -0.00248 0.00714 0.00318
Au10 -0.00005 -0.00122 0.00117
Au11 0.00016 0.00023 0.00037
Au12 0.00001 -0.00018 -0.00026
Au13 0.00255 0.00143 0.00007
Au14 -0.00089 0.00028 0.00027
Au15 -0.00033 -0.00021 -0.00077
Au16 -0.00027 -0.00026 0.00028
Au17 0.00027 0.00060 0.00068
Au18 0.00076 0.00009 0.00051
Au19 -0.00108 -0.00031 0.00067
Au20 -0.00032 -0.00001 -0.00027
I1 -0.01661 0.04475 -0.06795
I2 0.00010 -0.00002 -0.00017
I3 0.00057 0.00048 0.00023
I4 -0.00076 -0.00096 -0.00036
I5 -0.00054 -0.00083 -0.00077
I6 0.00014 -0.00010 0.00059
I7 0.00038 0.00000 -0.00015
I8 -0.01114 0.03855 -0.06753
I9 -0.00049 -0.00046 0.00045
I10 0.00211 -0.00050 -0.00100
I11 0.00007 0.00031 0.00080
I12 0.00028 0.00007 0.00040
I13 0.00280 -0.00108 -0.00120
I14 0.00032 -0.00025 0.00004
I15 -0.00034 -0.00037 -0.00146
I16 0.00071 -0.00005 0.00046
Cl1 -0.00082 -0.00012 -0.00110
Cl2 0.00055 -0.00020 0.00060
Cl3 0.00078 -0.00092 -0.00047
Cl4 -0.00117 0.00033 -0.00057

Au3 moved by 0.01500 -0.00001 0.00000; energy -387958.817563
Au1 0.00025 -0.00007 0.00001
Au2 -0.00023 0.00019 0.00033
Au3 -0.08771 -0.01955 -0.07982
Au4 0.00156 -0.00447 -0.00069
Au5 -0.00011 0.00015 0.00051
Au6 0.00040 -0.00003 0.00084
Au7 -0.00029 0.00124 0.00027
Au8 0.00230 -0.00427 -0.00031
Au9 -0.00004 -0.00010 0.00043
Au10 0.00050 -0.00131 0.00080
Au11 0.00040 -0.00090 0.00109
Au12 0.01709 0.00551 -0.00670
Au13 -0.00058 0.00052 -0.00015
Au14 -0.00045 0.00023 0.00006
Au15 0.00010 -0.00135 -0.00004
Au16 -0.00005 -0.00026 0.00009
Au17 0.00020 0.00030 0.00032
Au18 0.00031 -0.00031 0.00033
Au19 -0.00092 0.00113 0.00095
Au20 0.01313 0.00426 -0.00641
I1 -0.00009 0.00024 0.00020
I2 0.02397 0.00856 0.04859
I3 0.02673 0.01178 0.05193
I4 0.00006 0.00008 0.00012
I5 0.00001 -0.00012 -0.00061
I6 -0.00024 -0.00027 0.00035
I7 -0.00035 -0.00021 -0.00037
I8 0.00033 -0.00016 -0.00013
I9 0.00108 0.00038 -0.00150
I10 0.00002 0.00026 0.00033
I11 0.00106 -0.00099 -0.00254
I12 0.00203 0.00099 -0.00186
I13 0.00023 -0.00005 0.00048
I14 0.00059 -0.00016 -0.00074
I15 -0.00127 -0.00044 -0.00158
I16 0.00034 0.00022 0.00044
Cl1 -0.00125 0.00033 -0.00098
Cl2 0.00159 -0.00091 -0.00220
Cl3 0.00093 -0.00051 -0.00109
Cl4 -0.00164 0.00008 -0.00076

Au3 moved by -0.01500 0.00001 0.00000; energy -387958.817576
Au1 0.00024 -0.00011 -0.00015
Au2 -0.00002 0.00021 0.00029
Au3 0.08710 0.01928 0.08039
Au4 -0.00167 0.00404 -0.00089
Au5 0.00000 0.00018 -0.00013
Au6 0.00043 -0.00002 0.00057
Au7 -0.00025 -0.00143 0.00002
Au8 -0.00078 0.00497 -0.00028
Au9 0.00012 -0.00017 0.00010
Au10 0.00043 -0.00123 0.00047
Au11 0.00024 0.00150 0.00058
Au12 -0.01875 -0.00654 0.00694
Au13 -0.00058 0.00050 -0.00031
Au14 -0.00051 0.00034 -0.00027
Au15 -0.00028 0.00134 -0.00050
Au16 -0.00053 -0.00030 0.00064
Au17 0.00018 0.00021 0.00013
Au18 0.00035 -0.00039 0.00012
Au19 -0.00104 -0.00176 0.00065
Au20 -0.01270 -0.00390 0.00639
I1 -0.00022 0.00026 -0.00021
I2 -0.02459 -0.00899 -0.05083
I3 -0.02551 -0.01033 -0.04974
I4 0.00002 0.00006 0.00018
I5 -0.00007 -0.00012 -0.00065
I6 0.00040 0.00000 0.00068
I7 0.00114 0.00056 -0.00058
I8 0.00014 -0.00019 -0.00030
I9 -0.00166 -0.00103 0.00192
I10 0.00002 0.00041 0.00066
I11 -0.00095 0.00140 0.00195
I12 -0.00134 -0.00064 0.00202
I13 0.00026 0.00006 0.00078
I14 0.00053 0.00009 0.00030
I15 0.00056 0.00014 -0.00166
I16 0.00079 0.00023 0.00070
Cl1 -0.00099 0.00035 -0.00062
Cl2 -0.00053 0.00078 0.00174
Cl3 0.00081 -0.00031 -0.00041
Cl4 -0.00079 0.00059 -0.00066

Au3 moved by -0.00003 0.01500 0.00001; energy -387958.817893
Au1 0.00027 -0.00016 0.00001
Au2 -0.00017 0.00021 0.00036
Au3 -0.01976 -0.04410 -0.03004
Au4 -0.00404 0.01161 -0.00099
Au5 -0.00008 0.00014 0.00000
Au6 0.00040 -0.00005 0.00070
Au7 0.00099 0.00036 0.00033
Au8 -0.00384 0.01403 0.00019
Au9 0.00003 -0.00018 0.00020
Au10 0.00051 -0.00128 0.00081
Au11 -0.00097 0.00007 0.00086
Au12 0.00610 0.00107 -0.00224
Au13 -0.00055 0.00048 -0.00018
Au14 -0.00045 0.00028 0.00007
Au15 -0.00142 -0.00022 -0.00032
Au16 -0.00030 -0.00016 0.00044
Au17 0.00013 0.00032 0.00034
Au18 0.00032 -0.00042 0.00021
Au19 0.00040 0.00031 0.00096
Au20 0.00445 0.00073 -0.00221
I1 -0.00013 0.00022 0.00008
I2 0.00848 0.00406 0.01792
I3 0.01037 0.00505 0.01955
I4 0.00000 0.00004 0.00018
I5 -0.00009 -0.00012 -0.00059
I6 0.00000 -0.00052 0.00013
I7 0.00140 0.00238 -0.00378
I8 0.00028 -0.00017 -0.00010
I9 0.00026 -0.00006 -0.00016
I10 -0.00011 0.00044 0.00009
I11 -0.00248 0.00106 0.00266
I12 0.00114 0.00045 -0.00044
I13 0.00012 0.00003 0.00036
I14 0.00057 0.00027 0.00025
I15 0.00121 0.00318 -0.00577
I16 0.00054 0.00012 0.00044
Cl1 -0.00119 0.00027 -0.00104
Cl2 -0.00187 0.00052 0.00233
Cl3 0.00086 -0.00029 -0.00058
Cl4 -0.00139 0.00004 -0.00104

Au3 moved by 0.00003 -0.01500 -0.00001; energy -387958.817899
Au1 0.00021 -0.00003 -0.00016
Au2 -0.00009 0.00019 0.00026
Au3 0.01879 0.04369 0.03062
Au4 0.00440 -0.01312 -0.00058
Au5 -0.00003 0.00019 0.00037
Au6 0.00043 -0.00001 0.00072
Au7 -0.00155 -0.00059 -0.00005
Au8 0.00488 -0.01223 -0.00073
Au9 0.00006 -0.00010 0.00033
Au10 0.00042 -0.00126 0.00045
Au11 0.00167 0.00051 0.00082
Au12 -0.00629 -0.00149 0.00233
Au13 -0.00060 0.00055 -0.00029
Au14 -0.00051 0.00029 -0.00028
Au15 0.00119 0.00022 -0.00023
Au16 -0.00028 -0.00040 0.00028
Au17 0.00026 0.00019 0.00012
Au18 0.00034 -0.00029 0.00024
Au19 -0.00235 -0.00091 0.00064
Au20 -0.00509 -0.00079 0.00234
I1 -0.00018 0.00028 -0.00010
I2 -0.00881 -0.00394 -0.01838
I3 -0.00950 -0.00425 -0.01919
I4 0.00008 0.00010 0.00013
I5 0.00003 -0.00012 -0.00066
I6 0.00016 0.00025 0.00090
I7 -0.00063 -0.00208 0.00291
I8 0.00019 -0.00017 -0.00032
I9 -0.00091 -0.00061 0.00063
I10 0.00014 0.00024 0.00089
I11 0.00265 -0.00064 -0.00328
I12 -0.00038 -0.00008 0.00054
I13 0.00037 -0.00002 0.00091
I14 0.00055 -0.00034 -0.00068
I15 -0.00189 -0.00341 0.00243
I16 0.00059 0.00033 0.00070
Cl1 -0.00105 0.00041 -0.00056
Cl2 0.00287 -0.00067 -0.00276
Cl3 0.00088 -0.00053 -0.00092
Cl4 -0.00103 0.00063 -0.00037

Au3 moved by -0.00198 -0.00400 0.01432; energy -387958.817602
Au1 0.00021 -0.00006 0.00003
Au2 0.00000 0.00005 0.00049
Au3 -0.06033 -0.01499 -0.09994
Au4 0.00081 -0.00282 -0.00105
Au5 -0.00002 0.00035 0.00055
Au6 0.00040 -0.00006 0.00087
Au7 -0.00044 -0.00031 -0.00034
Au8 0.00167 -0.00241 -0.00077
Au9 0.00006 0.00004 0.00053
Au10 0.00050 -0.00148 0.00096
Au11 0.00084 0.00050 0.00055
Au12 0.00273 0.00092 -0.00169
Au13 -0.00062 0.00052 -0.00013
Au14 -0.00053 0.00006 0.00021
Au15 0.00040 0.00019 -0.00060
Au16 -0.00002 -0.00036 -0.00006
Au17 -0.00010 0.00050 0.00058
Au18 0.00035 -0.00038 0.00039
Au19 -0.00118 -0.00045 0.00019
Au20 0.00258 0.00116 -0.00077
I1 -0.00042 0.00021 -0.00032
I2 0.02709 0.00990 0.04869
I3 0.03076 0.01258 0.05004
I4 0.00007 0.00003 0.00008
I5 0.00003 -0.00015 -0.00068
I6 -0.00010 -0.00022 0.00084
I7 -0.00029 -0.00194 0.00139
I8 -0.00013 -0.00029 -0.00048
I9 -0.00120 -0.00052 0.00068
I10 0.00005 0.00019 0.00049
I11 -0.00094 0.00132 0.00068
I12 -0.00055 0.00001 0.00062
I13 0.00026 -0.00011 0.00065
I14 0.00038 0.00011 -0.00048
I15 -0.00116 -0.00295 0.00054
I16 0.00079 0.00031 -0.00023
Cl1 -0.00119 0.00032 -0.00160
Cl2 -0.00014 0.00054 0.00048
Cl3 0.00088 -0.00051 -0.00107
Cl4 -0.00151 0.00021 -0.00032

Au3 moved by 0.00198 0.00400 -0.01432; energy -387958.817588
Au1 0.00027 -0.00012 -0.00018
Au2 -0.00026 0.00035 0.00013
Au3 0.05933 0.01460 0.10081
Au4 -0.00092 0.00251 -0.00055
Au5 -0.00009 -0.00002 -0.00018
Au6 0.00043 0.00001 0.00055
Au7 -0.00010 0.00013 0.00063
Au8 -0.00015 0.00296 0.00021
Au9 0.00002 -0.00031 0.00000
Au10 0.00043 -0.00107 0.00030
Au11 -0.00012 0.00009 0.00113
Au12 -0.00269 -0.00133 0.00168
Au13 -0.00053 0.00050 -0.00034
Au14 -0.00042 0.00051 -0.00043
Au15 -0.00066 -0.00020 0.00006
Au16 -0.00055 -0.00019 0.00079
Au17 0.00048 0.00001 -0.00013
Au18 0.00031 -0.00032 0.00006
Au19 -0.00079 -0.00020 0.00140
Au20 -0.00341 -0.00123 0.00097
I1 0.00011 0.00029 0.00030
I2 -0.02924 -0.01082 -0.05118
I3 -0.02812 -0.01069 -0.04787
I4 0.00001 0.00011 0.00023
I5 -0.00009 -0.00009 -0.00058
I6 0.00025 -0.00005 0.00018
I7 0.00108 0.00224 -0.00231
I8 0.00060 -0.00005 0.00006
I9 0.00056 -0.00016 -0.00022
I10 -0.00001 0.00048 0.00050
I11 0.00108 -0.00092 -0.00125
I12 0.00131 0.00036 -0.00051
I13 0.00023 0.00012 0.00061
I14 0.00074 -0.00018 0.00005
I15 0.00047 0.00272 -0.00382
I16 0.00034 0.00014 0.00137
Cl1 -0.00105 0.00036 -0.00001
Cl2 0.00118 -0.00068 -0.00096
Cl3 0.00086 -0.00031 -0.00042
Cl4 -0.00091 0.00046 -0.00108

Au4 moved by 0.01500 -0.00001 0.00000; energy -387958.817567
Au1 0.00020 -0.00013 -0.00020
Au2 -0.00012 0.00025 0.00002
Au3 0.00112 -0.00429 0.00029
Au4 -0.08775 -0.01933 0.07963
Au5 -0.00009 0.00025 0.00000
Au6 0.00041 -0.00003 0.00065
Au7 0.01206 0.00378 0.00630
Au8 0.00083 0.00169 -0.00044
Au9 0.00004 -0.00017 0.00017
Au10 0.00045 -0.00126 0.00061
Au11 0.00059 0.00032 0.00110
Au12 0.00007 -0.00157 -0.00017
Au13 -0.00056 0.00050 -0.00030
Au14 -0.00052 0.00027 -0.00015
Au15 0.01916 0.00644 0.00633
Au16 -0.00018 -0.00149 0.00005
Au17 0.00019 0.00026 0.00017
Au18 0.00039 -0.00033 -0.00009
Au19 0.00052 -0.00493 0.00072
Au20 -0.00038 0.00131 -0.00010
I1 -0.00013 0.00016 0.00018
I2 0.00090 -0.00118 0.00198
I3 -0.00036 0.00011 0.00005
I4 0.00004 0.00000 0.00039
I5 -0.00016 -0.00013 -0.00061
I6 0.00135 0.00055 0.00225
I7 0.02658 0.01111 -0.05025
I8 0.00023 -0.00029 0.00023
I9 -0.00064 -0.00049 0.00043
I10 0.00004 0.00034 0.00027
I11 0.02381 0.00845 -0.05090
I12 0.00212 0.00111 0.00208
I13 0.00026 -0.00001 0.00062
I14 0.00052 -0.00014 0.00021
I15 -0.00126 -0.00038 -0.00164
I16 0.00047 0.00023 0.00058
Cl1 -0.00110 0.00031 -0.00079
Cl2 0.00010 -0.00033 -0.00019
Cl3 0.00089 -0.00039 -0.00081
Cl4 -0.00010 -0.00058 0.00132

Au4 moved by -0.01500 0.00001 0.00000; energy -387958.817571
Au1 0.00028 -0.00006 0.00006
Au2 -0.00014 0.00015 0.00060
Au3 -0.00211 0.00414 0.00039
Au4 0.08720 0.01904 -0.08133
Au5 -0.00001 0.00008 0.00038
Au6 0.00042 -0.00002 0.00076
Au7 -0.01373 -0.00438 -0.00612
Au8 0.00070 -0.00117 -0.00015
Au9 0.00005 -0.00011 0.00036
Au10 0.00048 -0.00129 0.00065
Au11 0.00012 0.00027 0.00058
Au12 -0.00022 0.00112 0.00032
Au13 -0.00060 0.00052 -0.00017
Au14 -0.00042 0.00030 -0.00006
Au15 -0.01779 -0.00585 -0.00681
Au16 -0.00033 0.00093 0.00066
Au17 0.00020 0.00026 0.00029
Au18 0.00027 -0.00037 0.00054
Au19 -0.00247 0.00412 0.00088
Au20 -0.00034 -0.00137 0.00018
I1 -0.00019 0.00033 -0.00019
I2 -0.00112 0.00110 -0.00244
I3 0.00112 0.00085 0.00021
I4 0.00004 0.00014 -0.00009
I5 0.00010 -0.00011 -0.00063
I6 -0.00127 -0.00084 -0.00127
I7 -0.02623 -0.01125 0.05124
I8 0.00025 -0.00006 -0.00065
I9 -0.00001 -0.00018 0.00005
I10 -0.00001 0.00032 0.00072
I11 -0.02331 -0.00772 0.04854
I12 -0.00129 -0.00073 -0.00192
I13 0.00023 0.00002 0.00064
I14 0.00059 0.00009 -0.00064
I15 0.00057 0.00014 -0.00160
I16 0.00066 0.00022 0.00056
Cl1 -0.00114 0.00037 -0.00084
Cl2 0.00094 0.00018 -0.00030
Cl3 0.00085 -0.00043 -0.00068
Cl4 -0.00234 0.00124 -0.00271

Au4 moved by -0.00003 0.01500 0.00001; energy -387958.817899
Au1 0.00026 -0.00007 -0.00029
Au2 -0.00015 0.00014 0.00036
Au3 -0.00499 0.01283 0.00040
Au4 -0.01895 -0.04342 0.02880
Au5 -0.00005 0.00007 0.00025
Au6 0.00038 -0.00002 0.00064
Au7 0.00451 0.00067 0.00238
Au8 0.00211 0.00084 -0.00051
Au9 0.00002 -0.00011 0.00008
Au10 0.00049 -0.00128 0.00063
Au11 0.00035 0.00040 0.00077
Au12 -0.00134 -0.00045 0.00011
Au13 -0.00054 0.00050 -0.00026
Au14 -0.00049 0.00029 -0.00013
Au15 0.00621 0.00125 0.00184
Au16 -0.00162 -0.00048 0.00033
Au17 0.00023 0.00025 0.00023
Au18 0.00029 -0.00041 0.00027
Au19 -0.00499 0.01208 0.00055
Au20 0.00096 0.00049 -0.00016
I1 -0.00024 0.00028 0.00030
I2 -0.00272 0.00069 -0.00313
I3 0.00136 0.00279 0.00357
I4 -0.00012 0.00024 0.00058
I5 -0.00010 -0.00025 -0.00050
I6 0.00066 0.00012 0.00094
I7 0.01020 0.00531 -0.01985
I8 0.00030 0.00006 -0.00052
I9 -0.00043 -0.00072 0.00056
I10 0.00002 0.00032 0.00042
I11 0.00815 0.00311 -0.01758
I12 0.00115 0.00048 0.00059
I13 0.00019 -0.00001 0.00061
I14 0.00063 0.00019 -0.00062
I15 0.00131 0.00311 0.00247
I16 0.00053 0.00018 0.00062
Cl1 -0.00117 0.00033 -0.00084
Cl2 0.00036 -0.00037 0.00008
Cl3 0.00088 -0.00038 -0.00072
Cl4 -0.00363 0.00098 -0.00326

Au4 moved by 0.00003 -0.01500 -0.00001; energy -387958.817902
Au1 0.00022 -0.00012 0.00014
Au2 -0.00010 0.00026 0.00026
Au3 0.00352 -0.01191 0.00027
Au4 0.01883 0.04325 -0.03047
Au5 -0.00005 0.00026 0.00013
Au6 0.00044 -0.00003 0.00077
Au7 -0.00512 -0.00085 -0.00204
Au8 -0.00059 -0.00036 -0.00009
Au9 0.00006 -0.00017 0.00045
Au10 0.00044 -0.00127 0.00063
Au11 0.00035 0.00019 0.00091
Au12 0.00124 -0.00001 0.00004
Au13 -0.00061 0.00052 -0.00021
Au14 -0.00046 0.00029 -0.00008
Au15 -0.00635 -0.00129 -0.00244
Au16 0.00105 -0.00006 0.00039
Au17 0.00016 0.00026 0.00023
Au18 0.00037 -0.00029 0.00018
Au19 0.00352 -0.01400 0.00106
Au20 -0.00166 -0.00051 0.00024
I1 -0.00008 0.00022 -0.00032
I2 0.00245 -0.00079 0.00264
I3 -0.00058 -0.00177 -0.00323
I4 0.00020 -0.00009 -0.00027
I5 0.00004 0.00000 -0.00073
I6 -0.00051 -0.00039 0.00009
I7 -0.00951 -0.00479 0.01900
I8 0.00018 -0.00041 0.00009
I9 -0.00021 0.00006 -0.00010
I10 0.00001 0.00035 0.00056
I11 -0.00794 -0.00290 0.01702
I12 -0.00039 -0.00011 -0.00048
I13 0.00030 0.00003 0.00066
I14 0.00048 -0.00025 0.00019
I15 -0.00203 -0.00343 -0.00581
I16 0.00060 0.00028 0.00053
Cl1 -0.00107 0.00035 -0.00079
Cl2 0.00068 0.00022 -0.00055
Cl3 0.00086 -0.00044 -0.00077
Cl4 0.00125 -0.00031 0.00190

Au4 moved by -0.00198 -0.00400 0.01432; energy -387958.817039
Au1 0.00011 0.00000 0.00030
Au2 -0.00012 0.00015 0.00064
Au3 0.00051 -0.00304 0.00005
Au4 0.09357 0.04270 -0.14012
Au5 -0.00002 0.00023 0.00044
Au6 0.00061 -0.00019 0.00104
Au7 -0.00920 -0.00277 -0.00342
Au8 0.00020 -0.00025 -0.00075
Au9 -0.00001 -0.00002 0.00062
Au10 0.00047 -0.00131 0.00071
Au11 0.00004 0.00031 0.00043
Au12 0.00014 0.00006 -0.00018
Au13 -0.00053 0.00069 0.00001
Au14 -0.00035 0.00011 0.00018
Au15 -0.01121 -0.00347 -0.00507
Au16 -0.00010 -0.00003 0.00015
Au17 0.00028 0.00041 0.00046
Au18 0.00033 -0.00042 0.00060
Au19 -0.00007 -0.00319 0.00050
Au20 -0.00088 -0.00048 -0.00030
I1 -0.00014 0.00042 -0.00023
I2 0.00204 -0.00126 0.00174
I3 0.00071 0.00148 0.00018
I4 0.00012 0.00026 -0.00012
I5 0.00002 -0.00005 -0.00160
I6 0.00030 -0.00027 0.00025
I7 -0.04344 -0.01813 0.07542
I8 0.00034 -0.00042 -0.00030
I9 -0.00003 0.00001 0.00026
I10 0.00031 0.00040 0.00025
I11 -0.03696 -0.01284 0.07094
I12 0.00037 -0.00003 -0.00020
I13 0.00023 0.00004 0.00056
I14 0.00068 -0.00024 -0.00034
I15 -0.00004 0.00111 -0.00150
I16 0.00056 0.00022 -0.00025
Cl1 -0.00113 0.00037 -0.00086
Cl2 0.00101 0.00024 -0.00008
Cl3 0.00090 -0.00042 -0.00117
Cl4 0.00041 -0.00040 0.00078

Au4 moved by 0.00198 0.00400 -0.01432; energy -387958.817061
Au1 0.00037 -0.00019 -0.00044
Au2 -0.00013 0.00026 -0.00002
Au3 -0.00152 0.00281 0.00066
Au4 -0.09347 -0.04265 0.13853
Au5 -0.00009 0.00010 -0.00007
Au6 0.00021 0.00013 0.00037
Au7 0.00863 0.00257 0.00372
Au8 0.00133 0.00079 0.00015
Au9 0.00009 -0.00026 -0.00009
Au10 0.00046 -0.00124 0.00055
Au11 0.00066 0.00028 0.00125
Au12 -0.00022 -0.00051 0.00033
Au13 -0.00062 0.00033 -0.00048
Au14 -0.00060 0.00046 -0.00040
Au15 0.01099 0.00345 0.00453
Au16 -0.00049 -0.00053 0.00057
Au17 0.00011 0.00011 0.00000
Au18 0.00033 -0.00028 -0.00015
Au19 -0.00186 0.00247 0.00107
Au20 0.00016 0.00041 0.00038
I1 -0.00017 0.00007 0.00021
I2 -0.00231 0.00120 -0.00219
I3 0.00005 -0.00050 0.00008
I4 -0.00004 -0.00012 0.00043
I5 -0.00008 -0.00019 0.00036
I6 -0.00015 -0.00001 0.00076
I7 0.04080 0.01725 -0.07184
I8 0.00014 0.00007 -0.00013
I9 -0.00061 -0.00067 0.00022
I10 -0.00028 0.00026 0.00074
I11 0.04036 0.01415 -0.07604
I12 0.00039 0.00039 0.00032
I13 0.00026 -0.00003 0.00071
I14 0.00043 0.00019 -0.00009
I15 -0.00065 -0.00139 -0.00174
I16 0.00057 0.00024 0.00140
Cl1 -0.00111 0.00031 -0.00077
Cl2 0.00003 -0.00039 -0.00039
Cl3 0.00084 -0.00040 -0.00032
Cl4 -0.00281 0.00106 -0.00219

Au5 moved by 0.01500 -0.00001 0.00000; energy -387958.817887
Au1 0.00000 0.00122 -0.00005
Au2 0.00078 -0.00494 0.00267
Au3 -0.00054 -0.00020 0.00036
Au4 -0.00010 -0.00013 -0.00076
Au5 -0.04501 0.02075 0.03256
Au6 0.01267 0.00385 0.00049
Au7 -0.00029 -0.00007 0.00010
Au8 0.00076 0.00029 -0.00041
Au9 -0.00015 0.00112 0.00026
Au10 0.00058 -0.00124 0.00056
Au11 0.00036 0.00026 0.00058
Au12 -0.00005 -0.00019 0.00017
Au13 -0.00012 -0.00086 -0.00037
Au14 0.01300 0.00485 -0.00006
Au15 -0.00011 0.00003 -0.00030
Au16 -0.00030 -0.00028 0.00041
Au17 0.00089 -0.00112 0.00007
Au18 0.00144 -0.00653 0.00267
Au19 -0.00099 -0.00032 0.00083
Au20 -0.00039 0.00004 -0.00012
I1 0.00014 -0.00049 0.00047
I2 0.00008 -0.00009 -0.00058
I3 0.00015 0.00059 0.00041
I4 0.00030 -0.00055 0.00060
I5 0.00251 -0.00112 0.00311
I6 0.00006 -0.00009 0.00048
I7 0.00038 0.00015 -0.00053
I8 0.00428 -0.00892 -0.01898
I9 -0.00027 -0.00023 0.00064
I10 0.00092 0.00300 -0.00235
I11 0.00005 0.00017 -0.00039
I12 0.00032 0.00021 0.00000
I13 -0.00012 0.00016 0.00097
I14 0.00636 -0.01083 -0.02145
I15 -0.00039 -0.00010 -0.00156
I16 0.00324 -0.00106 0.00427
Cl1 -0.00142 0.00045 -0.00044
Cl2 0.00062 -0.00003 -0.00001
Cl3 0.00152 0.00191 -0.00346
Cl4 -0.00114 0.00034 -0.00087

Au5 moved by -0.01500 0.00001 0.00000; energy -387958.817889
Au1 0.00047 -0.00140 -0.00008
Au2 -0.00102 0.00543 -0.00200
Au3 -0.00043 -0.00014 0.00033
Au4 -0.00002 -0.00012 -0.00082
Au5 0.04489 -0.02035 -0.03214
Au6 -0.01313 -0.00439 0.00096
Au7 -0.00025 -0.00013 0.00019
Au8 0.00078 0.00023 -0.00019
Au9 0.00025 -0.00141 0.00026
Au10 0.00035 -0.00131 0.00070
Au11 0.00035 0.00033 0.00111
Au12 -0.00004 -0.00026 -0.00004
Au13 -0.00106 0.00191 -0.00009
Au14 -0.01267 -0.00379 -0.00016
Au15 -0.00013 -0.00004 -0.00025
Au16 -0.00028 -0.00028 0.00032
Au17 -0.00047 0.00161 0.00038
Au18 -0.00080 0.00574 -0.00226
Au19 -0.00099 -0.00031 0.00076
Au20 -0.00033 -0.00009 0.00021
I1 -0.00045 0.00099 -0.00048
I2 -0.00032 0.00001 0.00013
I3 0.00061 0.00039 -0.00015
I4 -0.00021 0.00070 -0.00030
I5 -0.00260 0.00089 -0.00442
I6 0.00009 -0.00019 0.00053
I7 0.00041 0.00018 -0.00038
I8 -0.00360 0.00865 0.01856
I9 -0.00038 -0.00044 -0.00018
I10 -0.00089 -0.00229 0.00330
I11 0.00008 0.00024 -0.00020
I12 0.00044 0.00016 0.00011
I13 0.00061 -0.00015 0.00029
I14 -0.00543 0.01064 0.02093
I15 -0.00031 -0.00017 -0.00170
I16 -0.00206 0.00149 -0.00305
Cl1 -0.00081 0.00024 -0.00118
Cl2 0.00042 -0.00011 -0.00045
Cl3 0.00022 -0.00277 0.00200
Cl4 -0.00127 0.00032 -0.00053

Au5 moved by -0.00003 0.01500 0.00001; energy -387958.817566
Au1 0.00156 0.00000 0.00016
Au2 -0.00513 0.01537 -0.00661
Au3 -0.00050 -0.00019 0.00053
Au4 0.00002 -0.00022 -0.00074
Au5 0.02055 -0.08796 -0.08182
Au6 0.00477 0.00140 0.00067
Au7 -0.00027 -0.00016 0.00018
Au8 0.00076 0.00025 -0.00020
Au9 0.00123 0.00012 0.00052
Au10 0.00043 -0.00102 0.00036
Au11 0.00040 0.00033 0.00101
Au12 -0.00008 -0.00022 0.00030
Au13 -0.00198 0.00050 -0.00010
Au14 0.00383 0.00184 0.00000
Au15 -0.00012 -0.00006 -0.00026
Au16 -0.00036 -0.00031 0.00052
Au17 -0.00122 0.00035 0.00039
Au18 -0.00459 0.01528 -0.00655
Au19 -0.00097 -0.00033 0.00095
Au20 -0.00038 0.00000 0.00017
I1 -0.00105 0.00194 -0.00161
I2 -0.00001 -0.00007 -0.00064
I3 0.00040 0.00018 0.00005
I4 -0.00067 0.00151 -0.00180
I5 0.00039 -0.00092 -0.00051
I6 0.00009 -0.00008 0.00050
I7 0.00034 0.00019 -0.00027
I8 -0.00934 0.02471 0.05222
I9 -0.00027 -0.00034 0.00009
I10 0.00110 0.00141 -0.00168
I11 0.00002 0.00031 -0.00010
I12 0.00040 0.00022 0.00002
I13 0.00042 -0.00027 0.00043
I14 -0.01065 0.02634 0.05001
I15 -0.00034 -0.00022 -0.00172
I16 0.00082 -0.00052 0.00066
Cl1 -0.00086 -0.00016 -0.00088
Cl2 0.00049 -0.00009 -0.00042
Cl3 0.00184 0.00054 -0.00281
Cl4 -0.00108 0.00037 -0.00102

Au5 moved by 0.00003 -0.01500 -0.00001; energy -387958.817560
Au1 -0.00107 -0.00013 -0.00029
Au2 0.00439 -0.01366 0.00713
Au3 -0.00047 -0.00015 0.00016
Au4 -0.00014 -0.00003 -0.00084
Au5 -0.02076 0.08844 0.08220
Au6 -0.00411 -0.00148 0.00076
Au7 -0.00027 -0.00004 0.00011
Au8 0.00078 0.00027 -0.00040
Au9 -0.00114 -0.00045 0.00000
Au10 0.00050 -0.00153 0.00090
Au11 0.00030 0.00026 0.00067
Au12 -0.00002 -0.00023 -0.00016
Au13 0.00083 0.00053 -0.00036
Au14 -0.00461 -0.00125 -0.00022
Au15 -0.00012 0.00005 -0.00029
Au16 -0.00022 -0.00024 0.00021
Au17 0.00160 0.00015 0.00006
Au18 0.00576 -0.01738 0.00713
Au19 -0.00101 -0.00030 0.00064
Au20 -0.00035 -0.00005 -0.00008
I1 0.00071 -0.00137 0.00154
I2 -0.00022 -0.00001 0.00018
I3 0.00036 0.00081 0.00021
I4 0.00076 -0.00144 0.00215
I5 -0.00042 0.00068 -0.00071
I6 0.00006 -0.00019 0.00052
I7 0.00045 0.00013 -0.00065
I8 0.00944 -0.02468 -0.05079
I9 -0.00038 -0.00033 0.00039
I10 -0.00107 -0.00076 0.00266
I11 0.00012 0.00010 -0.00049
I12 0.00036 0.00014 0.00010
I13 0.00007 0.00028 0.00082
I14 0.01223 -0.02683 -0.05231
I15 -0.00036 -0.00006 -0.00154
I16 0.00029 0.00099 0.00047
Cl1 -0.00138 0.00085 -0.00073
Cl2 0.00055 -0.00006 -0.00005
Cl3 -0.00012 -0.00133 0.00132
Cl4 -0.00133 0.00030 -0.00038

Au5 moved by -0.00198 -0.00400 0.01432; energy -387958.817560
Au1 -0.00006 -0.00004 -0.00040
Au2 -0.00107 0.00346 -0.00086
Au3 -0.00017 -0.00033 0.00065
Au4 -0.00026 -0.00004 -0.00056
Au5 0.03120 -0.05723 -0.10469
Au6 -0.00275 -0.00100 0.00033
Au7 -0.00018 -0.00001 0.00029
Au8 0.00068 0.00007 -0.00007
Au9 -0.00022 -0.00022 -0.00005
Au10 0.00051 -0.00105 0.00028
Au11 0.00041 0.00036 0.00114
Au12 -0.00011 -0.00022 0.00023
Au13 -0.00039 0.00085 -0.00070
Au14 -0.00325 -0.00075 -0.00039
Au15 -0.00004 0.00008 -0.00014
Au16 -0.00037 -0.00029 0.00052
Au17 0.00027 0.00063 -0.00033
Au18 -0.00041 0.00220 -0.00101
Au19 -0.00080 -0.00040 0.00103
Au20 -0.00049 -0.00030 0.00033
I1 0.00004 -0.00059 0.00045
I2 -0.00042 -0.00013 -0.00026
I3 0.00026 0.00082 -0.00099
I4 0.00024 -0.00085 0.00080
I5 0.00114 -0.00014 -0.00014
I6 0.00010 -0.00013 0.00046
I7 0.00053 -0.00025 -0.00073
I8 -0.01138 0.03036 0.05255
I9 -0.00012 -0.00033 0.00011
I10 -0.00140 -0.00170 0.00261
I11 0.00020 -0.00018 -0.00059
I12 0.00045 0.00018 -0.00003
I13 0.00043 -0.00024 0.00083
I14 -0.01213 0.02924 0.05079
I15 -0.00041 0.00005 -0.00221
I16 0.00189 0.00004 0.00115
Cl1 -0.00086 0.00006 -0.00055
Cl2 0.00047 -0.00009 -0.00050
Cl3 -0.00029 -0.00222 0.00154
Cl4 -0.00122 0.00034 -0.00091

Au5 moved by 0.00198 0.00400 -0.01432; energy -387958.817556
Au1 0.00055 -0.00016 0.00026
Au2 0.00086 -0.00318 0.00162
Au3 -0.00081 -0.00001 0.00003
Au4 0.00013 -0.00021 -0.00102
Au5 -0.03138 0.05756 0.10494
Au6 0.00351 0.00093 0.00106
Au7 -0.00036 -0.00019 0.00000
Au8 0.00086 0.00045 -0.00054
Au9 0.00030 -0.00005 0.00057
Au10 0.00042 -0.00149 0.00098
Au11 0.00029 0.00022 0.00054
Au12 0.00001 -0.00023 -0.00010
Au13 -0.00074 0.00017 0.00024
Au14 0.00236 0.00132 0.00020
Au15 -0.00020 -0.00009 -0.00041
Au16 -0.00021 -0.00026 0.00021
Au17 0.00010 -0.00013 0.00078
Au18 0.00104 -0.00280 0.00133
Au19 -0.00117 -0.00023 0.00056
Au20 -0.00023 0.00025 -0.00024
I1 -0.00035 0.00109 -0.00048
I2 0.00019 0.00005 -0.00019
I3 0.00050 0.00016 0.00125
I4 -0.00016 0.00099 -0.00049
I5 -0.00121 -0.00010 -0.00110
I6 0.00005 -0.00014 0.00057
I7 0.00026 0.00057 -0.00019
I8 0.01124 -0.02861 -0.05082
I9 -0.00052 -0.00034 0.00036
I10 0.00146 0.00241 -0.00163
I11 -0.00007 0.00060 0.00000
I12 0.00031 0.00018 0.00014
I13 0.00006 0.00026 0.00043
I14 0.01395 -0.03137 -0.05325
I15 -0.00029 -0.00032 -0.00106
I16 -0.00075 0.00042 -0.00001
Cl1 -0.00137 0.00062 -0.00106
Cl2 0.00057 -0.00005 0.00004
Cl3 0.00200 0.00137 -0.00303
Cl4 -0.00119 0.00032 -0.00050

Au6 moved by 0.01500 -0.00001 0.00000; energy -387958.817861
Au1 0.00035 -0.00012 -0.00003
Au2 -0.00032 0.00156 0.00031
Au3 -0.00051 -0.00018 0.00033
Au4 -0.00007 -0.00016 -0.00059
Au5 0.01349 0.00489 -0.00008
Au6 -0.04902 0.02268 -0.03072
Au7 -0.00034 -0.00013 0.00026
Au8 0.00074 0.00027 -0.00027
Au9 0.00195 -0.01052 -0.00251
Au10 0.00029 -0.00011 0.00067
Au11 0.00034 0.00029 0.00087
Au12 -0.00007 -0.00025 0.00010
Au13 -0.00001 -0.00411 -0.00237
Au14 0.00017 -0.00118 0.00009
Au15 -0.00008 0.00005 -0.00023
Au16 -0.00028 -0.00029 0.00042
Au17 0.01391 0.00450 0.00027
Au18 0.00069 -0.00156 0.00043
Au19 -0.00102 -0.00029 0.00074
Au20 -0.00037 0.00000 0.00006
I1 0.00010 -0.00076 -0.00084
I2 -0.00014 -0.00004 -0.00022
I3 0.00037 0.00058 0.00021
I4 -0.00031 0.00013 -0.00010
I5 0.00613 -0.01027 0.02125
I6 0.00005 -0.00006 0.00038
I7 0.00050 0.00029 -0.00088
I8 0.00104 0.00234 0.00285
I9 -0.00034 -0.00032 0.00024
I10 -0.00037 0.00053 0.00008
I11 0.00014 0.00016 -0.00026
I12 0.00028 0.00022 -0.00005
I13 0.00053 -0.00059 0.00011
I14 0.00291 -0.00120 -0.00359
I15 -0.00034 -0.00018 -0.00171
I16 0.00319 -0.00105 -0.00356
Cl1 -0.00036 0.00283 0.00208
Cl2 0.00054 -0.00009 -0.00021
Cl3 0.00720 -0.00825 0.01691
Cl4 -0.00101 0.00036 -0.00046

Au6 moved by -0.01500 0.00001 0.00000; energy -387958.817848
Au1 0.00013 -0.00006 -0.00012
Au2 0.00005 -0.00115 0.00030
Au3 -0.00048 -0.00016 0.00036
Au4 -0.00006 -0.00010 -0.00099
Au5 -0.01231 -0.00406 0.00042
Au6 0.04991 -0.02256 0.03216
Au7 -0.00020 -0.00007 0.00003
Au8 0.00079 0.00024 -0.00034
Au9 -0.00194 0.01016 0.00313
Au10 0.00065 -0.00244 0.00060
Au11 0.00036 0.00030 0.00082
Au12 -0.00003 -0.00020 0.00005
Au13 -0.00112 0.00519 0.00185
Au14 -0.00117 0.00178 -0.00031
Au15 -0.00016 -0.00006 -0.00032
Au16 -0.00029 -0.00027 0.00030
Au17 -0.01492 -0.00449 0.00013
Au18 -0.00001 0.00084 0.00002
Au19 -0.00095 -0.00034 0.00085
Au20 -0.00035 -0.00005 0.00003
I1 -0.00042 0.00126 0.00083
I2 -0.00009 -0.00005 -0.00023
I3 0.00040 0.00041 0.00008
I4 0.00040 0.00001 0.00040
I5 -0.00597 0.01014 -0.02262
I6 0.00011 -0.00021 0.00065
I7 0.00028 0.00004 -0.00003
I8 -0.00058 -0.00266 -0.00324
I9 -0.00030 -0.00035 0.00022
I10 0.00041 0.00013 0.00092
I11 -0.00001 0.00025 -0.00033
I12 0.00048 0.00015 0.00013
I13 -0.00004 0.00059 0.00114
I14 -0.00175 0.00112 0.00310
I15 -0.00036 -0.00009 -0.00156
I16 -0.00207 0.00151 0.00479
Cl1 -0.00188 -0.00219 -0.00375
Cl2 0.00050 -0.00005 -0.00026
Cl3 -0.00560 0.00716 -0.01826
Cl4 -0.00141 0.00031 -0.00094

Au6 moved by -0.00003 0.01500 0.00001; energy -387958.817473
Au1 0.00026 0.00017 0.00023
Au2 0.00123 0.00078 -0.00009
Au3 -0.00050 -0.00019 0.00030
Au4 -0.00006 -0.00012 -0.00095
Au5 0.00412 0.00161 0.00015
Au6 0.02294 -0.10003 0.08326
Au7 -0.00029 -0.00008 -0.00001
Au8 0.00083 0.00021 -0.00040
Au9 -0.00980 0.02820 0.00844
Au10 0.00164 -0.00110 0.00044
Au11 0.00036 0.00026 0.00082
Au12 -0.00005 -0.00020 0.00002
Au13 -0.00476 0.01338 0.00603
Au14 -0.00185 0.00039 -0.00033
Au15 -0.00017 0.00004 -0.00046
Au16 -0.00026 -0.00024 0.00009
Au17 0.00500 0.00149 0.00016
Au18 -0.00096 -0.00044 0.00013
Au19 -0.00110 -0.00039 0.00056
Au20 -0.00034 -0.00002 0.00001
I1 -0.00117 0.00224 0.00285
I2 -0.00011 -0.00008 -0.00025
I3 0.00037 0.00052 0.00022
I4 0.00029 -0.00030 0.00021
I5 -0.01152 0.02823 -0.05824
I6 0.00021 -0.00014 0.00065
I7 0.00040 0.00018 -0.00029
I8 0.00101 0.00035 0.00186
I9 -0.00033 -0.00030 0.00019
I10 0.00019 -0.00005 0.00068
I11 -0.00001 0.00011 -0.00012
I12 0.00038 0.00007 -0.00004
I13 -0.00051 0.00150 0.00224
I14 0.00084 -0.00075 -0.00021
I15 -0.00037 0.00000 -0.00154
I16 0.00121 -0.00073 0.00045
Cl1 -0.00011 0.00153 0.00135
Cl2 0.00049 -0.00001 -0.00025
Cl3 -0.00648 0.02353 -0.04790
Cl4 -0.00100 0.00039 -0.00023

Au6 moved by 0.00003 -0.01500 -0.00001; energy -387958.817466
Au1 0.00023 -0.00035 -0.00037
Au2 -0.00148 -0.00031 0.00070
Au3 -0.00049 -0.00015 0.00038
Au4 -0.00006 -0.00013 -0.00062
Au5 -0.00406 -0.00127 0.00022
Au6 -0.02252 0.10147 -0.08180
Au7 -0.00025 -0.00012 0.00030
Au8 0.00071 0.00031 -0.00021
Au9 0.01071 -0.03061 -0.00798
Au10 -0.00071 -0.00150 0.00083
Au11 0.00034 0.00033 0.00087
Au12 -0.00005 -0.00025 0.00012
Au13 0.00321 -0.01126 -0.00643
Au14 0.00090 0.00019 0.00011
Au15 -0.00007 -0.00004 -0.00008
Au16 -0.00031 -0.00031 0.00064
Au17 -0.00478 -0.00098 0.00028
Au18 0.00161 -0.00027 0.00033
Au19 -0.00087 -0.00024 0.00103
Au20 -0.00038 -0.00002 0.00008
I1 0.00087 -0.00184 -0.00295
I2 -0.00012 0.00000 -0.00020
I3 0.00039 0.00047 0.00007
I4 -0.00021 0.00044 0.00008
I5 0.01100 -0.02818 0.05496
I6 -0.00005 -0.00013 0.00038
I7 0.00039 0.00015 -0.00064
I8 -0.00055 -0.00074 -0.00229
I9 -0.00031 -0.00037 0.00027
I10 -0.00015 0.00071 0.00032
I11 0.00014 0.00030 -0.00047
I12 0.00038 0.00030 0.00013
I13 0.00098 -0.00142 -0.00093
I14 0.00025 0.00069 -0.00019
I15 -0.00033 -0.00026 -0.00173
I16 -0.00004 0.00118 0.00067
Cl1 -0.00215 -0.00082 -0.00297
Cl2 0.00054 -0.00013 -0.00022
Cl3 0.00867 -0.02507 0.04847
Cl4 -0.00141 0.00027 -0.00118

Au6 moved by -0.00198 -0.00400 0.01432; energy -387958.817025
Au1 0.00016 -0.00041 -0.00060
Au2 -0.00051 -0.00023 0.00013
Au3 -0.00036 -0.00017 0.00053
Au4 -0.00011 -0.00019 -0.00046
Au5 -0.00301 -0.00084 -0.00016
Au6 -0.02897 0.10253 -0.14340
Au7 -0.00025 -0.00006 0.00041
Au8 0.00053 0.00028 -0.00001
Au9 0.00529 -0.01487 -0.00883
Au10 0.00018 -0.00160 0.00041
Au11 0.00045 0.00032 0.00104
Au12 -0.00030 -0.00022 0.00040
Au13 0.00261 -0.00890 -0.00388
Au14 -0.00006 0.00030 -0.00060
Au15 0.00005 0.00012 0.00017
Au16 -0.00037 -0.00031 0.00081
Au17 -0.00273 -0.00051 -0.00050
Au18 0.00073 -0.00032 -0.00013
Au19 -0.00076 -0.00018 0.00117
Au20 -0.00038 -0.00005 0.00013
I1 0.00002 0.00010 -0.00066
I2 -0.00015 0.00025 -0.00051
I3 0.00031 0.00048 0.00000
I4 -0.00025 0.00041 0.00033
I5 0.01770 -0.04373 0.08305
I6 -0.00012 -0.00016 0.00038
I7 0.00022 0.00014 -0.00057
I8 0.00106 0.00103 0.00035
I9 -0.00036 -0.00035 0.00015
I10 -0.00012 0.00076 0.00072
I11 0.00022 0.00031 -0.00054
I12 0.00044 0.00022 -0.00073
I13 0.00041 0.00023 0.00034
I14 -0.00133 0.00082 0.00119
I15 -0.00028 -0.00043 -0.00189
I16 -0.00188 0.00128 0.00250
Cl1 -0.00073 0.00077 -0.00045
Cl2 0.00056 0.00001 -0.00066
Cl3 0.01345 -0.03708 0.07160
Cl4 -0.00136 0.00029 -0.00123

Au6 moved by 0.00198 0.00400 -0.01432; energy -387958.817000
Au1 0.00033 0.00023 0.00045
Au2 0.00025 0.00063 0.00048
Au3 -0.00062 -0.00016 0.00016
Au4 -0.00001 -0.00007 -0.00111
Au5 0.00303 0.00120 0.00057
Au6 0.03017 -0.10294 0.14606
Au7 -0.00029 -0.00014 -0.00012
Au8 0.00100 0.00024 -0.00059
Au9 -0.00519 0.01461 0.00931
Au10 0.00075 -0.00094 0.00086
Au11 0.00025 0.00027 0.00065
Au12 0.00020 -0.00022 -0.00026
Au13 -0.00378 0.00992 0.00340
Au14 -0.00087 0.00028 0.00038
Au15 -0.00029 -0.00013 -0.00071
Au16 -0.00020 -0.00025 -0.00008
Au17 0.00304 0.00100 0.00090
Au18 -0.00009 -0.00039 0.00059
Au19 -0.00121 -0.00045 0.00042
Au20 -0.00034 0.00000 -0.00004
I1 -0.00034 0.00039 0.00062
I2 -0.00008 -0.00033 0.00005
I3 0.00046 0.00051 0.00029
I4 0.00033 -0.00026 -0.00003
I5 -0.01950 0.04705 -0.08956
I6 0.00028 -0.00012 0.00064
I7 0.00057 0.00019 -0.00036
I8 -0.00058 -0.00137 -0.00080
I9 -0.00028 -0.00032 0.00032
I10 0.00015 -0.00009 0.00027
I11 -0.00009 0.00009 -0.00005
I12 0.00032 0.00015 0.00081
I13 0.00008 -0.00021 0.00093
I14 0.00247 -0.00089 -0.00162
I15 -0.00042 0.00016 -0.00139
I16 0.00296 -0.00081 -0.00134
Cl1 -0.00151 -0.00007 -0.00115
Cl2 0.00048 -0.00015 0.00019
Cl3 -0.01035 0.03300 -0.06898
Cl4 -0.00106 0.00037 -0.00017

Au7 moved by 0.01500 -0.00001 0.00000; energy -387958.817540
Au1 0.00026 -0.00005 0.00000
Au2 -0.00015 0.00022 0.00040
Au3 -0.00051 0.00110 0.00052
Au4 0.01339 0.00494 -0.00704
Au5 -0.00007 0.00017 0.00028
Au6 0.00034 -0.00005 0.00071
Au7 -0.09107 -0.01576 -0.08282
Au8 0.00201 -0.00385 -0.00003
Au9 0.00004 -0.00015 0.00043
Au10 0.00045 -0.00124 0.00073
Au11 0.00027 0.00147 0.00100
Au12 0.00130 -0.00409 0.00013
Au13 -0.00061 0.00053 -0.00003
Au14 -0.00044 0.00024 0.00008
Au15 0.00014 -0.00139 -0.00005
Au16 0.01669 0.00568 -0.00648
Au17 0.00021 0.00026 0.00032
Au18 0.00033 -0.00038 0.00042
Au19 -0.00058 -0.00176 0.00081
Au20 -0.00018 -0.00014 -0.00016
I1 -0.00020 0.00028 -0.00026
I2 -0.00087 -0.00031 -0.00030
I3 0.00006 0.00037 0.00000
I4 -0.00014 0.00006 0.00011
I5 -0.00004 -0.00014 -0.00042
I6 0.02484 0.00747 0.05037
I7 0.02983 0.00735 0.05329
I8 0.00027 -0.00019 -0.00022
I9 -0.00065 -0.00042 0.00010
I10 -0.00023 0.00030 0.00045
I11 0.00128 0.00085 -0.00218
I12 0.00131 -0.00090 -0.00199
I13 0.00023 -0.00006 0.00030
I14 0.00057 -0.00007 -0.00041
I15 0.00088 -0.00156 -0.00405
I16 0.00052 0.00019 0.00039
Cl1 -0.00113 0.00032 -0.00083
Cl2 0.00003 -0.00014 -0.00035
Cl3 0.00091 -0.00042 -0.00069
Cl4 0.00070 0.00127 -0.00254

Au7 moved by -0.01500 0.00001 0.00000; energy -387958.817547
Au1 0.00023 -0.00013 -0.00015
Au2 -0.00011 0.00018 0.00022
Au3 -0.00047 -0.00144 0.00017
Au4 -0.01238 -0.00476 0.00536
Au5 -0.00003 0.00017 0.00010
Au6 0.00048 -0.00001 0.00070
Au7 0.09082 0.01573 0.08290
Au8 -0.00048 0.00424 -0.00056
Au9 0.00004 -0.00012 0.00010
Au10 0.00048 -0.00131 0.00054
Au11 0.00042 -0.00088 0.00067
Au12 -0.00141 0.00380 0.00001
Au13 -0.00054 0.00049 -0.00043
Au14 -0.00051 0.00033 -0.00030
Au15 -0.00044 0.00138 -0.00052
Au16 -0.01883 -0.00681 0.00730
Au17 0.00017 0.00025 0.00015
Au18 0.00032 -0.00033 0.00003
Au19 -0.00133 0.00111 0.00081
Au20 -0.00054 0.00009 0.00025
I1 -0.00011 0.00022 0.00024
I2 0.00063 0.00020 -0.00012
I3 0.00070 0.00062 0.00028
I4 0.00021 0.00007 0.00017
I5 -0.00001 -0.00011 -0.00084
I6 -0.02513 -0.00808 -0.05123
I7 -0.02843 -0.00670 -0.05212
I8 0.00021 -0.00016 -0.00021
I9 0.00001 -0.00025 0.00038
I10 0.00026 0.00037 0.00056
I11 -0.00108 -0.00043 0.00155
I12 -0.00052 0.00127 0.00211
I13 0.00026 0.00008 0.00097
I14 0.00054 0.00002 -0.00002
I15 -0.00161 0.00129 0.00076
I16 0.00061 0.00025 0.00076
Cl1 -0.00111 0.00036 -0.00080
Cl2 0.00102 0.00002 -0.00015
Cl3 0.00083 -0.00040 -0.00081
Cl4 -0.00320 -0.00063 0.00118

Au7 moved by -0.00003 0.01500 0.00001; energy -387958.817915
Au1 0.00023 -0.00006 0.00000
Au2 -0.00013 0.00015 0.00030
Au3 0.00085 0.00032 0.00044
Au4 0.00402 0.00063 -0.00277
Au5 -0.00003 0.00010 0.00026
Au6 0.00039 -0.00001 0.00075
Au7 -0.01582 -0.04124 -0.02404
Au8 -0.00334 0.01324 -0.00061
Au9 0.00000 -0.00013 0.00020
Au10 0.00046 -0.00133 0.00063
Au11 0.00175 0.00070 0.00095
Au12 -0.00429 0.01294 -0.00009
Au13 -0.00061 0.00047 -0.00032
Au14 -0.00038 0.00029 0.00004
Au15 -0.00156 -0.00018 -0.00035
Au16 0.00565 0.00093 -0.00196
Au17 0.00023 0.00021 0.00030
Au18 0.00036 -0.00035 0.00046
Au19 -0.00240 -0.00049 0.00064
Au20 -0.00048 0.00013 0.00011
I1 -0.00005 0.00035 0.00014
I2 0.00112 0.00252 -0.00380
I3 0.00038 0.00004 -0.00001
I4 0.00002 0.00001 0.00004
I5 0.00000 -0.00014 -0.00057
I6 0.00765 0.00265 0.01637
I7 0.00833 0.00269 0.01450
I8 0.00019 -0.00017 -0.00018
I9 -0.00030 -0.00069 -0.00005
I10 0.00009 0.00024 0.00057
I11 0.00081 0.00047 -0.00074
I12 -0.00210 0.00109 0.00295
I13 0.00032 0.00019 0.00087
I14 0.00041 0.00017 -0.00075
I15 -0.00364 0.00099 0.00179
I16 0.00039 0.00035 0.00019
Cl1 -0.00115 0.00035 -0.00086
Cl2 0.00185 0.00226 -0.00347
Cl3 0.00089 -0.00038 -0.00072
Cl4 -0.00012 0.00071 -0.00118

Au7 moved by 0.00003 -0.01500 -0.00001; energy -387958.817917
Au1 0.00025 -0.00012 -0.00015
Au2 -0.00012 0.00025 0.00032
Au3 -0.00181 -0.00063 0.00026
Au4 -0.00408 -0.00090 0.00124
Au5 -0.00008 0.00023 0.00011
Au6 0.00044 -0.00005 0.00067
Au7 0.01536 0.04120 0.02439
Au8 0.00535 -0.01409 0.00005
Au9 0.00009 -0.00015 0.00033
Au10 0.00047 -0.00122 0.00063
Au11 -0.00108 -0.00014 0.00072
Au12 0.00372 -0.01212 0.00020
Au13 -0.00055 0.00055 -0.00015
Au14 -0.00057 0.00028 -0.00026
Au15 0.00132 0.00016 -0.00021
Au16 -0.00631 -0.00146 0.00263
Au17 0.00015 0.00030 0.00016
Au18 0.00030 -0.00036 0.00000
Au19 0.00043 -0.00013 0.00096
Au20 -0.00024 -0.00018 -0.00002
I1 -0.00026 0.00014 -0.00016
I2 -0.00133 -0.00257 0.00329
I3 0.00038 0.00095 0.00029
I4 0.00005 0.00013 0.00025
I5 -0.00006 -0.00010 -0.00069
I6 -0.00756 -0.00277 -0.01530
I7 -0.00754 -0.00257 -0.01553
I8 0.00029 -0.00017 -0.00024
I9 -0.00034 0.00002 0.00052
I10 -0.00005 0.00043 0.00044
I11 -0.00068 -0.00006 0.00016
I12 0.00283 -0.00074 -0.00280
I13 0.00017 -0.00018 0.00039
I14 0.00070 -0.00022 0.00032
I15 0.00297 -0.00124 -0.00509
I16 0.00074 0.00010 0.00097
Cl1 -0.00109 0.00033 -0.00077
Cl2 -0.00084 -0.00245 0.00307
Cl3 0.00085 -0.00043 -0.00078
Cl4 -0.00228 -0.00004 -0.00023

Au7 moved by -0.00198 -0.00400 0.01432; energy -387958.817578
Au1 -0.00012 0.00009 0.00029
Au2 -0.00012 0.00020 0.00044
Au3 -0.00072 -0.00029 -0.00012
Au4 0.00303 0.00114 -0.00154
Au5 -0.00010 0.00021 0.00030
Au6 0.00054 -0.00018 0.00093
Au7 -0.06332 -0.01024 -0.10222
Au8 0.00176 -0.00285 -0.00069
Au9 0.00009 -0.00002 0.00056
Au10 0.00049 -0.00128 0.00077
Au11 0.00006 0.00021 0.00043
Au12 0.00084 -0.00318 -0.00020
Au13 -0.00053 0.00065 0.00005
Au14 -0.00052 0.00007 0.00019
Au15 0.00046 0.00017 -0.00062
Au16 0.00276 0.00091 -0.00119
Au17 0.00015 0.00028 0.00035
Au18 0.00027 -0.00057 0.00054
Au19 -0.00042 -0.00020 0.00054
Au20 -0.00016 -0.00011 -0.00027
I1 -0.00029 0.00033 -0.00016
I2 -0.00097 -0.00263 0.00210
I3 0.00024 0.00047 0.00035
I4 0.00005 0.00011 -0.00074
I5 -0.00026 -0.00015 -0.00097
I6 0.02784 0.00831 0.04901
I7 0.03343 0.00888 0.05206
I8 0.00028 -0.00025 -0.00029
I9 -0.00047 -0.00044 0.00050
I10 0.00007 0.00027 -0.00060
I11 -0.00086 0.00000 0.00018
I12 -0.00048 0.00111 0.00069
I13 0.00008 0.00010 0.00046
I14 0.00060 -0.00023 -0.00017
I15 -0.00130 0.00115 -0.00099
I16 0.00060 0.00006 0.00064
Cl1 -0.00111 0.00029 -0.00084
Cl2 -0.00031 -0.00212 0.00176
Cl3 0.00078 -0.00037 -0.00118
Cl4 -0.00236 0.00009 -0.00033

Au7 moved by 0.00198 0.00400 -0.01432; energy -387958.817571
Au1 0.00061 -0.00028 -0.00043
Au2 -0.00013 0.00020 0.00018
Au3 -0.00026 -0.00006 0.00081
Au4 -0.00326 -0.00142 0.00007
Au5 0.00000 0.00012 0.00007
Au6 0.00029 0.00012 0.00048
Au7 0.06262 0.01009 0.10254
Au8 -0.00020 0.00330 0.00007
Au9 0.00000 -0.00026 -0.00003
Au10 0.00044 -0.00127 0.00049
Au11 0.00064 0.00039 0.00126
Au12 -0.00097 0.00280 0.00038
Au13 -0.00062 0.00037 -0.00052
Au14 -0.00043 0.00051 -0.00040
Au15 -0.00068 -0.00018 0.00007
Au16 -0.00320 -0.00142 0.00177
Au17 0.00024 0.00023 0.00011
Au18 0.00039 -0.00014 -0.00009
Au19 -0.00157 -0.00044 0.00106
Au20 -0.00056 0.00007 0.00036
I1 -0.00002 0.00016 0.00014
I2 0.00075 0.00260 -0.00257
I3 0.00052 0.00052 -0.00007
I4 0.00002 0.00003 0.00103
I5 0.00021 -0.00009 -0.00029
I6 -0.02965 -0.00936 -0.05002
I7 -0.03057 -0.00785 -0.05093
I8 0.00020 -0.00009 -0.00014
I9 -0.00017 -0.00023 -0.00003
I10 -0.00004 0.00040 0.00160
I11 0.00100 0.00041 -0.00077
I12 0.00124 -0.00074 -0.00060
I13 0.00041 -0.00008 0.00080
I14 0.00051 0.00018 -0.00026
I15 0.00060 -0.00142 -0.00226
I16 0.00053 0.00039 0.00052
Cl1 -0.00113 0.00040 -0.00078
Cl2 0.00133 0.00194 -0.00222
Cl3 0.00096 -0.00045 -0.00031
Cl4 -0.00004 0.00057 -0.00108

Au8 moved by 0.01500 -0.00001 0.00000; energy -387958.817478
Au1 0.00023 -0.00014 -0.00016
Au2 -0.00015 0.00026 0.00006
Au3 0.00106 -0.00461 0.00029
Au4 0.00001 0.00122 -0.00100
Au5 -0.00006 0.00015 0.00009
Au6 0.00039 0.00003 0.00047
Au7 0.00097 -0.00437 0.00013
Au8 -0.10005 -0.01994 0.08614
Au9 0.00003 -0.00014 0.00007
Au10 0.00041 -0.00122 0.00050
Au11 0.02454 0.00898 0.00999
Au12 -0.00013 0.00109 -0.00003
Au13 -0.00057 0.00045 -0.00045
Au14 -0.00049 0.00028 -0.00011
Au15 0.00014 -0.00013 0.00002
Au16 0.00038 -0.00160 0.00028
Au17 0.00022 0.00019 0.00011
Au18 0.00030 -0.00033 0.00017
Au19 0.00450 0.00174 0.00614
Au20 0.00007 -0.00144 -0.00030
I1 -0.00023 0.00032 0.00013
I2 -0.00089 -0.00038 -0.00026
I3 0.00103 -0.00042 0.00242
I4 -0.00014 0.00005 0.00037
I5 0.00000 -0.00024 -0.00047
I6 0.00102 -0.00134 0.00269
I7 -0.00049 -0.00029 -0.00037
I8 0.00026 -0.00021 -0.00003
I9 0.00139 0.00042 0.00277
I10 0.00003 0.00035 0.00046
I11 -0.00031 0.00014 -0.00018
I12 0.00001 0.00001 0.00008
I13 0.00026 0.00006 0.00058
I14 0.00055 -0.00002 -0.00028
I15 0.03578 0.01216 -0.05977
I16 0.00056 0.00023 0.00061
Cl1 -0.00116 0.00033 -0.00056
Cl2 0.03010 0.00797 -0.05068
Cl3 0.00091 -0.00049 -0.00047
Cl4 -0.00046 0.00086 0.00052

Au8 moved by -0.01500 0.00001 0.00000; energy -387958.817447
Au1 0.00026 -0.00003 0.00002
Au2 -0.00011 0.00015 0.00056
Au3 -0.00202 0.00410 0.00038
Au4 -0.00012 -0.00148 -0.00059
Au5 -0.00005 0.00018 0.00029
Au6 0.00044 -0.00009 0.00094
Au7 -0.00151 0.00431 0.00015
Au8 0.10322 0.02100 -0.08653
Au9 0.00006 -0.00014 0.00046
Au10 0.00052 -0.00132 0.00077
Au11 -0.02567 -0.00908 -0.00845
Au12 0.00002 -0.00152 0.00018
Au13 -0.00058 0.00057 -0.00002
Au14 -0.00047 0.00029 -0.00011
Au15 -0.00037 0.00012 -0.00057
Au16 -0.00100 0.00104 0.00046
Au17 0.00017 0.00032 0.00035
Au18 0.00037 -0.00037 0.00028
Au19 -0.00604 -0.00221 -0.00442
Au20 -0.00071 0.00139 0.00036
I1 -0.00009 0.00018 -0.00015
I2 0.00066 0.00032 -0.00016
I3 -0.00032 0.00141 -0.00211
I4 0.00022 0.00009 -0.00009
I5 -0.00007 -0.00001 -0.00078
I6 -0.00084 0.00107 -0.00167
I7 0.00127 0.00059 -0.00058
I8 0.00022 -0.00013 -0.00040
I9 -0.00213 -0.00111 -0.00237
I10 0.00001 0.00031 0.00052
I11 0.00044 0.00027 -0.00039
I12 0.00076 0.00035 0.00003
I13 0.00023 -0.00005 0.00068
I14 0.00057 -0.00004 -0.00015
I15 -0.03573 -0.01188 0.05400
I16 0.00057 0.00022 0.00055
Cl1 -0.00108 0.00035 -0.00106
Cl2 -0.03006 -0.00864 0.05259
Cl3 0.00083 -0.00033 -0.00103
Cl4 -0.00189 -0.00017 -0.00190

Au8 moved by -0.00003 0.01500 0.00001; energy -387958.817876
Au1 0.00023 -0.00010 -0.00005
Au2 -0.00014 0.00020 0.00024
Au3 -0.00485 0.01232 0.00052
Au4 0.00138 0.00049 -0.00097
Au5 -0.00002 0.00016 -0.00001
Au6 0.00043 -0.00008 0.00071
Au7 -0.00455 0.01425 0.00016
Au8 -0.01933 -0.04689 0.02836
Au9 0.00004 -0.00018 0.00028
Au10 0.00046 -0.00125 0.00059
Au11 0.00883 0.00182 0.00391
Au12 0.00114 0.00007 -0.00003
Au13 -0.00057 0.00049 -0.00038
Au14 -0.00047 0.00028 -0.00014
Au15 -0.00015 0.00013 -0.00033
Au16 -0.00143 -0.00045 0.00043
Au17 0.00020 0.00022 0.00019
Au18 0.00029 -0.00035 0.00020
Au19 0.00104 -0.00054 0.00252
Au20 -0.00182 -0.00019 0.00014
I1 -0.00010 0.00033 -0.00007
I2 0.00102 0.00254 0.00328
I3 -0.00214 0.00118 -0.00288
I4 0.00005 -0.00001 0.00022
I5 -0.00011 -0.00012 -0.00045
I6 -0.00267 0.00090 -0.00269
I7 0.00171 0.00254 0.00340
I8 0.00014 -0.00011 0.00014
I9 0.00057 -0.00004 0.00084
I10 -0.00001 0.00031 0.00044
I11 -0.00006 -0.00009 0.00016
I12 0.00037 -0.00020 0.00023
I13 0.00027 -0.00001 0.00061
I14 0.00055 -0.00005 -0.00019
I15 0.01125 0.00549 -0.02117
I16 0.00052 0.00019 0.00057
Cl1 -0.00112 0.00033 -0.00069
Cl2 0.00892 0.00607 -0.01685
Cl3 0.00087 -0.00031 -0.00085
Cl4 -0.00073 0.00065 -0.00040

Au8 moved by 0.00003 -0.01500 -0.00001; energy -387958.817868
Au1 0.00025 -0.00008 -0.00008
Au2 -0.00012 0.00020 0.00038
Au3 0.00439 -0.01393 0.00011
Au4 -0.00147 -0.00071 -0.00062
Au5 -0.00009 0.00017 0.00039
Au6 0.00040 0.00002 0.00070
Au7 0.00356 -0.01308 0.00010
Au8 0.02096 0.04735 -0.02890
Au9 0.00005 -0.00010 0.00025
Au10 0.00047 -0.00130 0.00067
Au11 -0.00819 -0.00117 -0.00213
Au12 -0.00125 -0.00053 0.00018
Au13 -0.00058 0.00053 -0.00009
Au14 -0.00049 0.00029 -0.00007
Au15 -0.00009 -0.00014 -0.00022
Au16 0.00085 -0.00012 0.00031
Au17 0.00019 0.00029 0.00027
Au18 0.00038 -0.00036 0.00026
Au19 -0.00299 -0.00011 -0.00096
Au20 0.00111 0.00016 -0.00006
I1 -0.00021 0.00017 0.00004
I2 -0.00128 -0.00266 -0.00379
I3 0.00292 -0.00018 0.00320
I4 0.00003 0.00015 0.00006
I5 0.00005 -0.00012 -0.00082
I6 0.00278 -0.00118 0.00367
I7 -0.00091 -0.00219 -0.00425
I8 0.00034 -0.00023 -0.00056
I9 -0.00121 -0.00063 -0.00036
I10 0.00004 0.00035 0.00053
I11 0.00018 0.00049 -0.00074
I12 0.00039 0.00056 -0.00012
I13 0.00023 0.00003 0.00065
I14 0.00056 -0.00001 -0.00025
I15 -0.01180 -0.00598 0.01777
I16 0.00061 0.00027 0.00059
Cl1 -0.00112 0.00035 -0.00092
Cl2 -0.00813 -0.00608 0.01649
Cl3 0.00087 -0.00051 -0.00065
Cl4 -0.00169 0.00002 -0.00101

Au8 moved by -0.00198 -0.00400 0.01432; energy -387958.817036
Au1 0.00032 0.00012 0.00015
Au2 -0.00007 0.00011 0.00066
Au3 0.00054 -0.00268 -0.00009
Au4 -0.00058 -0.00068 -0.00124
Au5 -0.00017 0.00027 0.00050
Au6 0.00045 -0.00012 0.00100
Au7 0.00088 -0.00342 -0.00028
Au8 0.10185 0.04302 -0.13930
Au9 0.00005 -0.00009 0.00052
Au10 0.00052 -0.00150 0.00093
Au11 -0.01250 -0.00386 -0.00796
Au12 -0.00051 -0.00059 -0.00025
Au13 -0.00067 0.00070 0.00018
Au14 -0.00046 0.00027 -0.00002
Au15 -0.00038 0.00004 -0.00070
Au16 -0.00051 -0.00006 0.00009
Au17 0.00016 0.00039 0.00047
Au18 0.00049 -0.00056 0.00054
Au19 -0.00741 -0.00228 -0.00102
Au20 -0.00004 0.00037 -0.00027
I1 -0.00011 0.00008 -0.00015
I2 0.00018 0.00106 0.00002
I3 0.00252 -0.00062 0.00206
I4 -0.00018 0.00005 -0.00062
I5 -0.00004 0.00005 -0.00084
I6 0.00212 -0.00141 0.00243
I7 0.00085 0.00145 -0.00018
I8 0.00029 -0.00010 -0.00045
I9 -0.00043 -0.00055 -0.00027
I10 -0.00001 0.00028 0.00041
I11 0.00042 0.00053 -0.00023
I12 0.00064 0.00055 0.00021
I13 0.00046 0.00005 0.00035
I14 0.00073 0.00007 -0.00059
I15 -0.04913 -0.01789 0.07506
I16 0.00056 0.00027 0.00050
Cl1 -0.00112 0.00042 -0.00138
Cl2 -0.03992 -0.01358 0.07167
Cl3 0.00084 -0.00037 -0.00102
Cl4 -0.00066 0.00022 -0.00088

Au8 moved by 0.00198 0.00400 -0.01432; energy -387958.817045
Au1 0.00016 -0.00030 -0.00029
Au2 -0.00019 0.00029 -0.00004
Au3 -0.00149 0.00228 0.00074
Au4 0.00047 0.00040 -0.00035
Au5 0.00006 0.00006 -0.00012
Au6 0.00038 0.00006 0.00041
Au7 -0.00146 0.00333 0.00060
Au8 -0.10079 -0.04280 0.13959
Au9 0.00003 -0.00019 0.00002
Au10 0.00041 -0.00104 0.00033
Au11 0.01325 0.00448 0.00964
Au12 0.00040 0.00016 0.00040
Au13 -0.00049 0.00033 -0.00065
Au14 -0.00050 0.00030 -0.00019
Au15 0.00014 -0.00005 0.00015
Au16 -0.00006 -0.00050 0.00065
Au17 0.00022 0.00012 -0.00001
Au18 0.00017 -0.00014 -0.00008
Au19 0.00543 0.00163 0.00259
Au20 -0.00070 -0.00041 0.00034
I1 -0.00021 0.00042 0.00013
I2 -0.00042 -0.00115 -0.00045
I3 -0.00171 0.00159 -0.00177
I4 0.00026 0.00009 0.00089
I5 -0.00002 -0.00029 -0.00042
I6 -0.00200 0.00116 -0.00142
I7 -0.00006 -0.00111 -0.00076
I8 0.00019 -0.00024 0.00002
I9 -0.00022 -0.00013 0.00072
I10 0.00005 0.00039 0.00057
I11 -0.00029 -0.00011 -0.00035
I12 0.00013 -0.00019 -0.00010
I13 0.00004 -0.00004 0.00091
I14 0.00039 -0.00013 0.00016
I15 0.05246 0.01877 -0.08307
I16 0.00057 0.00018 0.00066
Cl1 -0.00112 0.00026 -0.00024
Cl2 0.03735 0.01250 -0.06822
Cl3 0.00090 -0.00045 -0.00048
Cl4 -0.00174 0.00045 -0.00051

Au9 moved by 0.01500 -0.00001 0.00000; energy -387958.817869
Au1 0.00093 -0.00150 -0.00024
Au2 0.00014 -0.00277 0.00214
Au3 -0.00057 -0.00018 0.00035
Au4 -0.00007 -0.00015 -0.00085
Au5 -0.00026 0.00135 0.00022
Au6 0.00240 -0.01024 0.00366
Au7 -0.00027 -0.00014 0.00018
Au8 0.00075 0.00025 -0.00030
Au9 -0.04744 0.01901 0.02673
Au10 0.01403 0.00336 0.00092
Au11 0.00036 0.00033 0.00083
Au12 -0.00008 -0.00023 -0.00005
Au13 -0.00075 0.00199 -0.00019
Au14 -0.00035 0.00036 -0.00014
Au15 -0.00012 -0.00007 -0.00062
Au16 -0.00027 -0.00027 0.00035
Au17 0.00047 -0.00094 0.00013
Au18 0.01462 0.00405 0.00019
Au19 -0.00101 -0.00033 0.00076
Au20 -0.00038 0.00003 0.00013
I1 0.00403 -0.00935 -0.01802
I2 -0.00009 -0.00008 -0.00014
I3 0.00055 0.00042 -0.00008
I4 0.00234 -0.00110 0.00397
I5 0.00028 -0.00118 0.00023
I6 0.00012 -0.00018 0.00043
I7 0.00033 0.00012 -0.00056
I8 0.00051 -0.00072 0.00022
I9 -0.00034 -0.00034 0.00018
I10 -0.00044 0.00043 0.00078
I11 0.00006 0.00030 -0.00007
I12 0.00060 0.00038 0.00068
I13 0.00124 0.00294 -0.00287
I14 0.00153 0.00245 -0.00308
I15 -0.00037 -0.00012 -0.00165
I16 0.00021 0.00018 0.00072
Cl1 0.00125 -0.00094 0.00251
Cl2 0.00054 -0.00009 -0.00027
Cl3 0.00670 -0.00737 -0.01648
Cl4 -0.00121 0.00036 -0.00067

Au9 moved by -0.01500 0.00001 0.00000; energy -387958.817867
Au1 -0.00041 0.00129 0.00009
Au2 -0.00041 0.00314 -0.00157
Au3 -0.00041 -0.00015 0.00034
Au4 -0.00006 -0.00011 -0.00073
Au5 0.00014 -0.00102 0.00016
Au6 -0.00149 0.01027 -0.00216
Au7 -0.00026 -0.00006 0.00011
Au8 0.00078 0.00027 -0.00031
Au9 0.04766 -0.01948 -0.02624
Au10 -0.01448 -0.00644 0.00028
Au11 0.00034 0.00026 0.00086
Au12 -0.00001 -0.00022 0.00019
Au13 -0.00040 -0.00098 -0.00029
Au14 -0.00060 0.00021 -0.00007
Au15 -0.00011 0.00006 0.00008
Au16 -0.00031 -0.00028 0.00038
Au17 -0.00011 0.00147 0.00034
Au18 -0.01259 -0.00428 0.00024
Au19 -0.00096 -0.00031 0.00083
Au20 -0.00035 -0.00007 -0.00004
I1 -0.00461 0.00980 0.01801
I2 -0.00014 -0.00001 -0.00030
I3 0.00021 0.00057 0.00037
I4 -0.00225 0.00123 -0.00360
I5 -0.00034 0.00093 -0.00147
I6 0.00003 -0.00009 0.00059
I7 0.00046 0.00021 -0.00038
I8 -0.00003 0.00038 -0.00066
I9 -0.00031 -0.00033 0.00028
I10 0.00048 0.00025 0.00021
I11 0.00007 0.00011 -0.00052
I12 0.00017 -0.00001 -0.00057
I13 -0.00073 -0.00295 0.00416
I14 -0.00042 -0.00247 0.00261
I15 -0.00033 -0.00015 -0.00162
I16 0.00091 0.00027 0.00044
Cl1 -0.00355 0.00165 -0.00419
Cl2 0.00050 -0.00005 -0.00020
Cl3 -0.00486 0.00679 0.01508
Cl4 -0.00121 0.00030 -0.00073

Au9 moved by -0.00003 0.01500 0.00001; energy -387958.817444
Au1 -0.00115 0.00000 0.00018
Au2 -0.00331 0.00857 -0.00529
Au3 -0.00046 -0.00021 0.00052
Au4 -0.00009 -0.00010 -0.00066
Au5 0.00121 0.00047 0.00036
Au6 -0.01034 0.03046 -0.00804
Au7 -0.00028 -0.00009 0.00027
Au8 0.00077 0.00022 -0.00025
Au9 0.01970 -0.10414 -0.08562
Au10 0.00484 0.00001 0.00080
Au11 0.00038 0.00027 0.00088
Au12 -0.00010 -0.00027 0.00023
Au13 0.00087 0.00095 0.00015
Au14 -0.00039 0.00053 -0.00038
Au15 -0.00006 0.00004 0.00002
Au16 -0.00032 -0.00029 0.00054
Au17 -0.00101 0.00012 0.00033
Au18 0.00473 0.00090 0.00017
Au19 -0.00098 -0.00033 0.00082
Au20 -0.00037 -0.00001 0.00022
I1 -0.00895 0.03247 0.05699
I2 -0.00014 0.00003 -0.00037
I3 0.00043 0.00047 -0.00020
I4 0.00064 -0.00084 0.00011
I5 -0.00109 0.00185 -0.00359
I6 -0.00001 -0.00023 0.00037
I7 0.00042 0.00001 -0.00041
I8 -0.00035 0.00083 -0.00177
I9 -0.00030 -0.00031 0.00023
I10 0.00013 -0.00005 0.00033
I11 0.00016 0.00018 -0.00046
I12 0.00040 0.00018 -0.00020
I13 0.00124 0.00080 -0.00180
I14 0.00163 0.00082 -0.00216
I15 -0.00036 -0.00017 -0.00162
I16 0.00072 -0.00013 0.00053
Cl1 -0.00093 -0.00018 -0.00083
Cl2 0.00050 -0.00004 -0.00019
Cl3 -0.00662 0.02684 0.05053
Cl4 -0.00117 0.00035 -0.00075

Au9 moved by 0.00003 -0.01500 -0.00001; energy -387958.817457
Au1 0.00162 -0.00019 -0.00033
Au2 0.00334 -0.00895 0.00599
Au3 -0.00053 -0.00013 0.00017
Au4 -0.00003 -0.00016 -0.00091
Au5 -0.00132 -0.00009 0.00003
Au6 0.01036 -0.02838 0.00934
Au7 -0.00025 -0.00011 0.00002
Au8 0.00076 0.00030 -0.00035
Au9 -0.01900 0.10220 0.08636
Au10 -0.00407 -0.00256 0.00044
Au11 0.00032 0.00032 0.00081
Au12 0.00000 -0.00018 -0.00009
Au13 -0.00202 0.00000 -0.00064
Au14 -0.00057 0.00004 0.00016
Au15 -0.00017 -0.00005 -0.00057
Au16 -0.00025 -0.00027 0.00019
Au17 0.00140 0.00040 0.00014
Au18 -0.00392 -0.00160 0.00027
Au19 -0.00099 -0.00031 0.00077
Au20 -0.00035 -0.00003 -0.00012
I1 0.00902 -0.03252 -0.05934
I2 -0.00009 -0.00012 -0.00007
I3 0.00033 0.00051 0.00049
I4 -0.00059 0.00099 0.00017
I5 0.00099 -0.00200 0.00224
I6 0.00017 -0.00004 0.00065
I7 0.00037 0.00032 -0.00053
I8 0.00084 -0.00124 0.00138
I9 -0.00034 -0.00036 0.00023
I10 -0.00010 0.00072 0.00067
I11 -0.00003 0.00023 -0.00012
I12 0.00037 0.00018 0.00030
I13 -0.00074 -0.00073 0.00307
I14 -0.00052 -0.00090 0.00172
I15 -0.00034 -0.00010 -0.00165
I16 0.00041 0.00058 0.00062
Cl1 -0.00129 0.00086 -0.00075
Cl2 0.00053 -0.00010 -0.00028
Cl3 0.00791 -0.02683 -0.04982
Cl4 -0.00124 0.00031 -0.00065

Au9 moved by -0.00198 -0.00400 0.01432; energy -387958.817551
Au1 0.00033 0.00024 -0.00061
Au2 -0.00139 0.00432 -0.00002
Au3 -0.00034 -0.00022 0.00056
Au4 -0.00014 -0.00031 -0.00052
Au5 -0.00036 0.00017 -0.00010
Au6 0.00025 0.00126 -0.00451
Au7 -0.00010 -0.00016 0.00041
Au8 0.00058 0.00028 -0.00009
Au9 0.02640 -0.05698 -0.10654
Au10 -0.00230 -0.00222 -0.00010
Au11 0.00046 0.00034 0.00101
Au12 -0.00014 -0.00036 0.00030
Au13 -0.00077 0.00023 -0.00071
Au14 -0.00046 0.00043 -0.00039
Au15 -0.00003 0.00008 0.00009
Au16 -0.00035 -0.00028 0.00057
Au17 0.00041 0.00055 -0.00010
Au18 -0.00285 -0.00135 -0.00030
Au19 -0.00090 -0.00022 0.00093
Au20 -0.00043 -0.00002 0.00021
I1 -0.01060 0.03399 0.05835
I2 -0.00019 0.00022 -0.00058
I3 0.00017 0.00042 0.00014
I4 0.00158 -0.00034 0.00124
I5 0.00016 -0.00079 0.00002
I6 -0.00010 -0.00017 0.00039
I7 0.00044 0.00019 -0.00130
I8 0.00037 -0.00092 0.00018
I9 -0.00028 -0.00032 0.00018
I10 0.00017 0.00021 0.00063
I11 0.00019 0.00021 -0.00042
I12 0.00057 0.00015 -0.00005
I13 -0.00135 -0.00222 0.00312
I14 -0.00077 -0.00185 0.00179
I15 -0.00028 -0.00038 -0.00195
I16 0.00078 0.00016 0.00076
Cl1 -0.00017 0.00016 -0.00014
Cl2 0.00051 -0.00014 -0.00068
Cl3 -0.00789 0.02536 0.04902
Cl4 -0.00117 0.00031 -0.00079

Au9 moved by 0.00198 0.00400 -0.01432; energy -387958.817540
Au1 0.00013 -0.00042 0.00047
Au2 0.00107 -0.00375 0.00055
Au3 -0.00065 -0.00012 0.00012
Au4 0.00002 0.00005 -0.00105
Au5 0.00026 0.00014 0.00048
Au6 0.00064 -0.00148 0.00614
Au7 -0.00043 -0.00004 -0.00011
Au8 0.00095 0.00024 -0.00052
Au9 -0.02636 0.05709 0.10775
Au10 0.00320 -0.00033 0.00131
Au11 0.00024 0.00025 0.00068
Au12 0.00004 -0.00008 -0.00016
Au13 -0.00038 0.00082 0.00022
Au14 -0.00049 0.00014 0.00017
Au15 -0.00021 -0.00009 -0.00064
Au16 -0.00022 -0.00028 0.00016
Au17 -0.00001 -0.00004 0.00056
Au18 0.00357 0.00066 0.00077
Au19 -0.00107 -0.00041 0.00066
Au20 -0.00030 -0.00002 -0.00012
I1 0.01083 -0.03596 -0.06085
I2 -0.00004 -0.00030 0.00013
I3 0.00058 0.00056 0.00015
I4 -0.00149 0.00049 -0.00095
I5 -0.00022 0.00053 -0.00127
I6 0.00025 -0.00010 0.00063
I7 0.00035 0.00014 0.00036
I8 0.00011 0.00057 -0.00060
I9 -0.00036 -0.00035 0.00029
I10 -0.00013 0.00046 0.00036
I11 -0.00006 0.00020 -0.00016
I12 0.00020 0.00022 0.00016
I13 0.00182 0.00219 -0.00184
I14 0.00191 0.00182 -0.00223
I15 -0.00042 0.00011 -0.00133
I16 0.00035 0.00029 0.00039
Cl1 -0.00208 0.00052 -0.00146
Cl2 0.00052 -0.00001 0.00022
Cl3 0.00911 -0.02408 -0.04883
Cl4 -0.00124 0.00035 -0.00061

Au10 moved by 0.01500 -0.00001 0.00000; energy -387958.817863
Au1 0.01266 0.00410 -0.00041
Au2 0.00055 -0.00132 0.00054
Au3 -0.00046 -0.00012 0.00039
Au4 -0.00007 -0.00010 -0.00078
Au5 0.00006 0.00013 0.00024
Au6 0.00023 0.00115 0.00071
Au7 -0.00029 -0.00010 0.00017
Au8 0.00071 0.00025 -0.00025
Au9 0.01499 0.00461 0.00064
Au10 -0.04871 0.02055 -0.03115
Au11 0.00029 0.00027 0.00097
Au12 -0.00007 -0.00024 0.00009
Au13 -0.00034 -0.00264 -0.00235
Au14 -0.00064 0.00165 -0.00014
Au15 -0.00013 -0.00001 -0.00029
Au16 -0.00031 -0.00027 0.00043
Au17 0.00198 -0.00923 -0.00282
Au18 0.00067 -0.00153 0.00040
Au19 -0.00098 -0.00029 0.00076
Au20 -0.00039 -0.00003 0.00023
I1 0.00259 -0.00096 -0.00441
I2 -0.00020 0.00000 -0.00032
I3 0.00046 0.00045 0.00019
I4 0.00231 -0.00102 -0.00312
I5 0.00023 -0.00062 -0.00100
I6 0.00006 -0.00018 0.00058
I7 0.00036 0.00019 -0.00045
I8 -0.00008 0.00002 -0.00066
I9 -0.00020 -0.00022 -0.00016
I10 0.00092 0.00301 0.00372
I11 0.00005 0.00027 -0.00026
I12 0.00035 0.00019 0.00006
I13 0.00617 -0.01119 0.02212
I14 0.00019 0.00002 -0.00047
I15 -0.00020 -0.00020 -0.00142
I16 0.00083 -0.00072 -0.00017
Cl1 0.00549 -0.00816 0.01752
Cl2 0.00058 -0.00005 -0.00036
Cl3 0.00155 0.00204 0.00204
Cl4 -0.00121 0.00033 -0.00080

Au10 moved by -0.01500 0.00001 0.00000; energy -387958.817849
Au1 -0.01348 -0.00478 0.00031
Au2 -0.00076 0.00169 0.00009
Au3 -0.00053 -0.00022 0.00029
Au4 -0.00005 -0.00015 -0.00080
Au5 -0.00017 0.00020 0.00014
Au6 0.00059 -0.00120 0.00070
Au7 -0.00025 -0.00010 0.00012
Au8 0.00082 0.00026 -0.00035
Au9 -0.01352 -0.00438 -0.00004
Au10 0.04961 -0.02328 0.03238
Au11 0.00041 0.00032 0.00072
Au12 -0.00003 -0.00021 0.00004
Au13 -0.00083 0.00362 0.00193
Au14 -0.00030 -0.00109 -0.00007
Au15 -0.00010 0.00000 -0.00026
Au16 -0.00026 -0.00029 0.00030
Au17 -0.00153 0.00981 0.00320
Au18 -0.00003 0.00085 0.00005
Au19 -0.00099 -0.00034 0.00083
Au20 -0.00033 -0.00001 -0.00014
I1 -0.00289 0.00145 0.00432
I2 -0.00003 -0.00008 -0.00011
I3 0.00030 0.00054 0.00010
I4 -0.00227 0.00118 0.00348
I5 -0.00029 0.00039 -0.00024
I6 0.00009 -0.00010 0.00044
I7 0.00043 0.00015 -0.00047
I8 0.00055 -0.00036 0.00023
I9 -0.00043 -0.00045 0.00063
I10 -0.00087 -0.00237 -0.00277
I11 0.00008 0.00014 -0.00033
I12 0.00041 0.00018 0.00005
I13 -0.00591 0.01108 -0.02074
I14 0.00092 -0.00008 0.00004
I15 -0.00051 -0.00007 -0.00186
I16 0.00030 0.00117 0.00132
Cl1 -0.00759 0.00910 -0.01928
Cl2 0.00046 -0.00010 -0.00011
Cl3 0.00018 -0.00282 -0.00350
Cl4 -0.00121 0.00033 -0.00061

Au10 moved by -0.00003 0.01500 0.00001; energy -387958.817444
Au1 0.00426 0.00131 -0.00018
Au2 -0.00150 0.00028 0.00010
Au3 -0.00054 -0.00018 0.00012
Au4 -0.00004 -0.00013 -0.00082
Au5 -0.00002 0.00042 0.00050
Au6 0.00158 0.00020 0.00057
Au7 -0.00023 -0.00016 0.00013
Au8 0.00082 0.00028 -0.00053
Au9 0.00499 0.00115 0.00032
Au10 0.02271 -0.10309 0.08714
Au11 0.00032 0.00030 0.00064
Au12 -0.00002 -0.00022 0.00001
Au13 -0.00320 0.00839 0.00594
Au14 0.00087 0.00083 -0.00048
Au15 -0.00013 -0.00003 -0.00032
Au16 -0.00022 -0.00033 0.00025
Au17 -0.00949 0.02806 0.00886
Au18 -0.00096 -0.00043 0.00013
Au19 -0.00109 -0.00034 0.00053
Au20 -0.00036 -0.00001 -0.00014
I1 0.00045 -0.00076 -0.00009
I2 -0.00009 -0.00020 -0.00013
I3 0.00031 0.00041 0.00035
I4 0.00032 -0.00060 0.00013
I5 -0.00061 0.00105 0.00063
I6 0.00004 -0.00006 0.00038
I7 0.00036 0.00021 -0.00048
I8 0.00035 -0.00054 -0.00007
I9 -0.00030 -0.00033 0.00039
I10 0.00092 0.00093 0.00274
I11 0.00006 0.00024 -0.00024
I12 0.00039 0.00014 0.00003
I13 -0.01130 0.03242 -0.05610
I14 0.00079 -0.00040 -0.00015
I15 -0.00031 -0.00017 -0.00134
I16 -0.00035 0.00224 0.00338
Cl1 -0.00995 0.02819 -0.05304
Cl2 0.00050 -0.00009 0.00003
Cl3 0.00184 0.00070 0.00130
Cl4 -0.00118 0.00032 -0.00047

Au10 moved by 0.00003 -0.01500 -0.00001; energy -387958.817490
Au1 -0.00394 -0.00150 0.00005
Au2 0.00123 0.00012 0.00053
Au3 -0.00045 -0.00016 0.00057
Au4 -0.00008 -0.00012 -0.00076
Au5 -0.00009 -0.00009 -0.00012
Au6 -0.00075 -0.00020 0.00083
Au7 -0.00031 -0.00004 0.00016
Au8 0.00072 0.00023 -0.00007
Au9 -0.00474 -0.00142 0.00023
Au10 -0.02134 0.09905 -0.08603
Au11 0.00038 0.00029 0.00105
Au12 -0.00007 -0.00023 0.00013
Au13 0.00232 -0.00813 -0.00652
Au14 -0.00184 -0.00033 0.00028
Au15 -0.00011 0.00002 -0.00023
Au16 -0.00035 -0.00023 0.00048
Au17 0.00914 -0.02561 -0.00831
Au18 0.00164 -0.00027 0.00032
Au19 -0.00088 -0.00029 0.00106
Au20 -0.00036 -0.00003 0.00022
I1 -0.00080 0.00126 0.00010
I2 -0.00015 0.00011 -0.00030
I3 0.00046 0.00058 -0.00006
I4 -0.00022 0.00074 0.00015
I5 0.00056 -0.00135 -0.00193
I6 0.00011 -0.00022 0.00064
I7 0.00043 0.00013 -0.00043
I8 0.00012 0.00020 -0.00037
I9 -0.00034 -0.00034 0.00009
I10 -0.00087 -0.00021 -0.00177
I11 0.00008 0.00017 -0.00035
I12 0.00037 0.00023 0.00008
I13 0.01231 -0.03293 0.05966
I14 0.00032 0.00034 -0.00028
I15 -0.00040 -0.00010 -0.00193
I16 0.00146 -0.00169 -0.00214
Cl1 0.00720 -0.02670 0.04920
Cl2 0.00054 -0.00005 -0.00050
Cl3 -0.00009 -0.00155 -0.00280
Cl4 -0.00123 0.00034 -0.00094

Au10 moved by -0.00198 -0.00400 0.01432; energy -387958.817010
Au1 -0.00278 -0.00109 -0.00043
Au2 0.00027 0.00025 -0.00022
Au3 -0.00033 0.00000 0.00079
Au4 -0.00009 -0.00013 -0.00071
Au5 -0.00014 -0.00016 -0.00033
Au6 0.00016 -0.00043 0.00046
Au7 -0.00019 -0.00008 0.00030
Au8 0.00063 0.00021 0.00002
Au9 -0.00280 -0.00090 -0.00038
Au10 -0.02939 0.10572 -0.14538
Au11 0.00041 0.00033 0.00113
Au12 -0.00030 -0.00023 0.00039
Au13 0.00208 -0.00702 -0.00311
Au14 -0.00088 -0.00015 -0.00030
Au15 0.00001 0.00000 -0.00008
Au16 -0.00049 -0.00033 0.00066
Au17 0.00510 -0.01367 -0.00871
Au18 0.00072 -0.00032 -0.00012
Au19 -0.00079 -0.00027 0.00118
Au20 -0.00041 -0.00007 0.00036
I1 -0.00268 0.00125 0.00199
I2 -0.00007 -0.00008 -0.00098
I3 0.00056 0.00059 -0.00009
I4 -0.00181 0.00090 0.00151
I5 0.00007 0.00017 -0.00084
I6 0.00004 0.00012 0.00032
I7 0.00036 0.00012 -0.00058
I8 0.00006 0.00027 0.00002
I9 -0.00046 -0.00033 0.00019
I10 0.00089 0.00163 0.00109
I11 0.00001 0.00015 -0.00040
I12 0.00033 0.00048 -0.00023
I13 0.01953 -0.05120 0.08650
I14 0.00029 0.00029 -0.00001
I15 -0.00027 -0.00002 -0.00181
I16 0.00076 0.00012 0.00001
Cl1 0.01101 -0.03644 0.07004
Cl2 0.00056 -0.00002 -0.00062
Cl3 0.00122 0.00002 -0.00044
Cl4 -0.00121 0.00033 -0.00121

Au10 moved by 0.00198 0.00400 -0.01432; energy -387958.816988
Au1 0.00315 0.00088 0.00026
Au2 -0.00055 0.00015 0.00085
Au3 -0.00066 -0.00033 -0.00011
Au4 -0.00004 -0.00012 -0.00087
Au5 0.00004 0.00049 0.00071
Au6 0.00067 0.00037 0.00094
Au7 -0.00035 -0.00012 -0.00001
Au8 0.00090 0.00030 -0.00063
Au9 0.00296 0.00064 0.00097
Au10 0.03007 -0.10786 0.14571
Au11 0.00030 0.00026 0.00055
Au12 0.00021 -0.00022 -0.00025
Au13 -0.00322 0.00805 0.00267
Au14 -0.00007 0.00072 0.00010
Au15 -0.00025 -0.00001 -0.00047
Au16 -0.00009 -0.00023 0.00007
Au17 -0.00472 0.01413 0.00919
Au18 -0.00004 -0.00038 0.00057
Au19 -0.00118 -0.00036 0.00041
Au20 -0.00032 0.00002 -0.00027
I1 0.00241 -0.00077 -0.00201
I2 -0.00017 0.00000 0.00055
I3 0.00020 0.00040 0.00038
I4 0.00187 -0.00074 -0.00121
I5 -0.00014 -0.00042 -0.00043
I6 0.00011 -0.00040 0.00071
I7 0.00043 0.00021 -0.00034
I8 0.00042 -0.00061 -0.00046
I9 -0.00017 -0.00034 0.00028
I10 -0.00086 -0.00097 -0.00009
I11 0.00013 0.00026 -0.00019
I12 0.00043 -0.00011 0.00035
I13 -0.01732 0.04744 -0.08021
I14 0.00083 -0.00036 -0.00043
I15 -0.00043 -0.00026 -0.00147
I16 0.00036 0.00034 0.00116
Cl1 -0.01470 0.04058 -0.07584
Cl2 0.00047 -0.00012 0.00015
Cl3 0.00051 -0.00086 -0.00108
Cl4 -0.00121 0.00033 -0.00020

Au11 moved by 0.01500 -0.00001 0.00000; energy -387958.817453
Au1 0.00024 -0.00009 0.00001
Au2 -0.00006 0.00015 0.00051
Au3 -0.00039 -0.00149 0.00049
Au4 0.00017 -0.00013 -0.00108
Au5 -0.00005 0.00021 0.00026
Au6 0.00041 -0.00002 0.00081
Au7 -0.00034 0.00131 0.00023
Au8 0.02678 0.00918 -0.00796
Au9 0.00005 -0.00011 0.00039
Au10 0.00041 -0.00130 0.00067
Au11 -0.10342 -0.02101 -0.08344
Au12 0.00143 -0.00477 0.00006
Au13 -0.00062 0.00055 -0.00001
Au14 -0.00049 0.00031 0.00000
Au15 -0.00004 0.00124 -0.00006
Au16 0.00089 -0.00442 0.00037
Au17 0.00019 0.00026 0.00046
Au18 0.00033 -0.00041 0.00041
Au19 -0.00035 -0.00147 0.00129
Au20 0.01584 0.00541 -0.00664
I1 -0.00019 0.00015 -0.00015
I2 0.00100 -0.00120 -0.00236
I3 0.00204 0.00131 -0.00176
I4 0.00004 0.00007 -0.00004
I5 -0.00012 -0.00006 -0.00083
I6 -0.00065 -0.00033 0.00037
I7 0.00013 -0.00011 -0.00053
I8 0.00005 -0.00020 -0.00021
I9 0.02847 0.00858 0.05493
I10 0.00006 0.00030 0.00049
I11 -0.00034 0.00007 -0.00048
I12 -0.00051 -0.00048 0.00021
I13 0.00031 0.00002 0.00073
I14 0.00058 0.00002 -0.00028
I15 0.00165 0.00089 -0.00412
I16 0.00055 0.00018 0.00019
Cl1 -0.00109 0.00034 -0.00083
Cl2 0.02678 0.00803 0.05155
Cl3 0.00088 -0.00042 -0.00082
Cl4 -0.00064 -0.00057 -0.00284

Au11 moved by -0.01500 0.00001 0.00000; energy -387958.817446
Au1 0.00025 -0.00010 -0.00015
Au2 -0.00020 0.00025 0.00012
Au3 -0.00054 0.00115 0.00020
Au4 -0.00030 -0.00013 -0.00049
Au5 -0.00006 0.00012 0.00012
Au6 0.00042 -0.00004 0.00060
Au7 -0.00019 -0.00152 0.00007
Au8 -0.02342 -0.00798 0.00730
Au9 0.00003 -0.00017 0.00014
Au10 0.00052 -0.00125 0.00059
Au11 0.10346 0.02141 0.08510
Au12 -0.00152 0.00415 0.00007
Au13 -0.00054 0.00047 -0.00046
Au14 -0.00046 0.00026 -0.00022
Au15 -0.00020 -0.00124 -0.00050
Au16 -0.00147 0.00401 0.00037
Au17 0.00019 0.00025 0.00000
Au18 0.00034 -0.00029 0.00005
Au19 -0.00169 0.00084 0.00029
Au20 -0.01805 -0.00600 0.00680
I1 -0.00012 0.00035 0.00013
I2 -0.00125 0.00111 0.00190
I3 -0.00135 -0.00034 0.00210
I4 0.00004 0.00007 0.00033
I5 0.00006 -0.00019 -0.00043
I6 0.00080 0.00003 0.00069
I7 0.00066 0.00044 -0.00041
I8 0.00042 -0.00015 -0.00024
I9 -0.02952 -0.00964 -0.05654
I10 -0.00002 0.00036 0.00049
I11 0.00048 0.00034 -0.00009
I12 0.00128 0.00088 -0.00013
I13 0.00017 -0.00001 0.00053
I14 0.00053 -0.00008 -0.00014
I15 -0.00225 -0.00114 0.00076
I16 0.00057 0.00028 0.00098
Cl1 -0.00115 0.00034 -0.00079
Cl2 -0.02506 -0.00771 -0.04989
Cl3 0.00086 -0.00040 -0.00067
Cl4 -0.00172 0.00124 0.00145

Au11 moved by -0.00003 0.01500 0.00001; energy -387958.817870
Au1 0.00025 -0.00015 0.00000
Au2 -0.00007 0.00019 0.00038
Au3 -0.00169 -0.00038 0.00033
Au4 -0.00003 -0.00002 -0.00074
Au5 -0.00009 0.00020 0.00027
Au6 0.00041 -0.00006 0.00072
Au7 0.00092 0.00033 0.00034
Au8 0.00977 0.00173 -0.00294
Au9 0.00008 -0.00016 0.00031
Au10 0.00044 -0.00127 0.00066
Au11 -0.02075 -0.04776 -0.02801
Au12 -0.00425 0.01225 0.00002
Au13 -0.00059 0.00050 -0.00024
Au14 -0.00049 0.00024 -0.00013
Au15 0.00136 0.00066 -0.00004
Au16 -0.00474 0.01410 0.00030
Au17 0.00016 0.00025 0.00011
Au18 0.00032 -0.00037 0.00046
Au19 -0.00234 -0.00047 0.00078
Au20 0.00550 0.00108 -0.00216
I1 -0.00026 0.00023 -0.00016
I2 -0.00266 0.00079 0.00253
I3 0.00110 0.00076 -0.00040
I4 -0.00007 0.00024 -0.00032
I5 0.00000 0.00000 -0.00048
I6 0.00148 0.00267 -0.00325
I7 0.00027 -0.00018 -0.00069
I8 0.00023 -0.00027 -0.00028
I9 0.00877 0.00479 0.01973
I10 -0.00001 0.00035 0.00057
I11 -0.00008 -0.00020 -0.00068
I12 0.00140 0.00236 -0.00364
I13 0.00029 -0.00002 0.00068
I14 0.00057 -0.00004 -0.00031
I15 0.00054 0.00014 -0.00238
I16 0.00065 0.00036 0.00084
Cl1 -0.00111 0.00039 -0.00077
Cl2 0.00752 0.00605 0.01692
Cl3 0.00083 -0.00041 -0.00077
Cl4 -0.00365 0.00112 0.00248

Au11 moved by 0.00003 -0.01500 -0.00001; energy -387958.817862
Au1 0.00023 -0.00003 -0.00013
Au2 -0.00019 0.00021 0.00024
Au3 0.00071 0.00006 0.00036
Au4 -0.00009 -0.00023 -0.00083
Au5 -0.00002 0.00013 0.00011
Au6 0.00042 0.00001 0.00069
Au7 -0.00143 -0.00050 -0.00004
Au8 -0.00817 -0.00127 0.00243
Au9 0.00001 -0.00012 0.00022
Au10 0.00049 -0.00128 0.00060
Au11 0.02131 0.04816 0.02961
Au12 0.00465 -0.01399 0.00011
Au13 -0.00056 0.00052 -0.00023
Au14 -0.00046 0.00033 -0.00008
Au15 -0.00162 -0.00071 -0.00052
Au16 0.00369 -0.01330 0.00042
Au17 0.00023 0.00026 0.00035
Au18 0.00034 -0.00033 -0.00001
Au19 0.00036 -0.00018 0.00080
Au20 -0.00630 -0.00109 0.00219
I1 -0.00005 0.00028 0.00014
I2 0.00247 -0.00086 -0.00301
I3 -0.00034 0.00022 0.00068
I4 0.00015 -0.00011 0.00063
I5 -0.00006 -0.00024 -0.00078
I6 -0.00131 -0.00290 0.00422
I7 0.00052 0.00052 -0.00023
I8 0.00024 -0.00008 -0.00017
I9 -0.00951 -0.00523 -0.01931
I10 0.00004 0.00032 0.00041
I11 0.00022 0.00061 0.00010
I12 -0.00066 -0.00200 0.00382
I13 0.00019 0.00003 0.00059
I14 0.00055 -0.00002 -0.00012
I15 -0.00125 -0.00041 -0.00089
I16 0.00048 0.00010 0.00032
Cl1 -0.00113 0.00029 -0.00086
Cl2 -0.00625 -0.00631 -0.01727
Cl3 0.00091 -0.00041 -0.00072
Cl4 0.00120 -0.00046 -0.00384

Au11 moved by -0.00198 -0.00400 0.01432; energy -387958.817551
Au1 0.00020 -0.00006 0.00003
Au2 -0.00017 -0.00003 0.00067
Au3 0.00005 0.00009 0.00008
Au4 0.00015 -0.00022 -0.00116
Au5 -0.00030 0.00031 0.00047
Au6 0.00045 -0.00004 0.00088
Au7 -0.00042 -0.00030 -0.00028
Au8 0.00377 0.00160 -0.00526
Au9 0.00002 -0.00010 0.00041
Au10 0.00060 -0.00147 0.00087
Au11 -0.06077 -0.01170 -0.10648
Au12 0.00087 -0.00314 -0.00044
Au13 -0.00056 0.00069 0.00010
Au14 -0.00048 0.00026 0.00003
Au15 -0.00037 -0.00024 -0.00088
Au16 0.00079 -0.00344 -0.00025
Au17 0.00022 0.00041 0.00057
Au18 0.00032 -0.00048 0.00047
Au19 -0.00064 -0.00019 0.00046
Au20 0.00282 0.00128 -0.00133
I1 -0.00012 0.00015 -0.00009
I2 -0.00096 0.00087 0.00057
I3 -0.00056 0.00022 0.00060
I4 0.00007 -0.00010 0.00022
I5 -0.00018 0.00000 -0.00085
I6 -0.00072 -0.00250 0.00248
I7 0.00021 0.00013 -0.00025
I8 0.00031 -0.00017 -0.00111
I9 0.03095 0.01006 0.05678
I10 0.00005 0.00028 0.00042
I11 -0.00012 0.00015 0.00002
I12 -0.00041 -0.00223 0.00247
I13 -0.00003 -0.00004 0.00036
I14 0.00071 0.00003 -0.00056
I15 -0.00110 -0.00033 -0.00101
I16 0.00043 0.00033 0.00045
Cl1 -0.00118 0.00037 -0.00134
Cl2 0.02726 0.00884 0.05236
Cl3 0.00088 -0.00045 -0.00082
Cl4 -0.00201 0.00114 0.00037

Au11 moved by 0.00198 0.00400 -0.01432; energy -387958.817527
Au1 0.00029 -0.00013 -0.00017
Au2 -0.00009 0.00043 -0.00005
Au3 -0.00106 -0.00042 0.00061
Au4 -0.00027 -0.00003 -0.00042
Au5 0.00019 0.00002 -0.00009
Au6 0.00039 -0.00001 0.00053
Au7 -0.00012 0.00008 0.00057
Au8 -0.00240 -0.00114 0.00483
Au9 0.00007 -0.00017 0.00012
Au10 0.00033 -0.00108 0.00039
Au11 0.06166 0.01237 0.10879
Au12 -0.00095 0.00265 0.00054
Au13 -0.00059 0.00033 -0.00057
Au14 -0.00048 0.00031 -0.00025
Au15 0.00013 0.00024 0.00032
Au16 -0.00138 0.00294 0.00102
Au17 0.00017 0.00011 -0.00010
Au18 0.00034 -0.00022 -0.00001
Au19 -0.00131 -0.00044 0.00113
Au20 -0.00334 -0.00127 0.00126
I1 -0.00020 0.00035 0.00006
I2 0.00073 -0.00096 -0.00100
I3 0.00133 0.00077 -0.00031
I4 0.00001 0.00024 0.00008
I5 0.00012 -0.00024 -0.00041
I6 0.00089 0.00227 -0.00147
I7 0.00058 0.00020 -0.00068
I8 0.00016 -0.00017 0.00066
I9 -0.03386 -0.01169 -0.05882
I10 -0.00002 0.00038 0.00057
I11 0.00026 0.00026 -0.00060
I12 0.00116 0.00255 -0.00234
I13 0.00052 0.00005 0.00092
I14 0.00041 -0.00009 0.00013
I15 0.00040 0.00005 -0.00227
I16 0.00070 0.00012 0.00071
Cl1 -0.00106 0.00031 -0.00029
Cl2 -0.02416 -0.00811 -0.05095
Cl3 0.00086 -0.00037 -0.00067
Cl4 -0.00040 -0.00047 -0.00179

Au12 moved by 0.01500 -0.00001 0.00000; energy -387958.817548
Au1 0.00023 -0.00012 -0.00015
Au2 -0.00017 0.00018 0.00023
Au3 0.01822 0.00636 0.00745
Au4 0.00011 -0.00142 -0.00094
Au5 -0.00006 0.00014 0.00012
Au6 0.00040 -0.00003 0.00044
Au7 0.00109 -0.00417 0.00017
Au8 0.00070 0.00145 -0.00046
Au9 0.00001 -0.00019 0.00015
Au10 0.00045 -0.00125 0.00037
Au11 0.00182 -0.00407 0.00076
Au12 -0.09033 -0.01687 0.08219
Au13 -0.00061 0.00056 -0.00040
Au14 -0.00051 0.00027 -0.00018
Au15 0.01209 0.00430 0.00603
Au16 -0.00022 0.00120 0.00021
Au17 0.00017 0.00020 0.00012
Au18 0.00032 -0.00035 0.00023
Au19 -0.00074 -0.00034 0.00104
Au20 -0.00011 -0.00145 -0.00013
I1 -0.00013 0.00028 -0.00019
I2 0.02592 0.00766 -0.05207
I3 0.00206 0.00140 0.00209
I4 0.00005 0.00006 0.00016
I5 -0.00004 -0.00010 -0.00036
I6 -0.00070 -0.00041 0.00053
I7 0.00125 -0.00080 0.00146
I8 0.00002 -0.00019 -0.00011
I9 0.00082 -0.00158 0.00263
I10 -0.00021 0.00032 0.00058
I11 0.00126 0.00085 0.00145
I12 0.02811 0.00842 -0.05087
I13 0.00023 0.00000 0.00089
I14 0.00056 -0.00004 -0.00024
I15 -0.00065 -0.00022 -0.00147
I16 0.00062 0.00026 0.00044
Cl1 -0.00111 0.00035 -0.00057
Cl2 -0.00015 -0.00036 -0.00038
Cl3 0.00088 -0.00040 -0.00052
Cl4 -0.00164 0.00009 -0.00068

Au12 moved by -0.01500 0.00001 0.00000; energy -387958.817551
Au1 0.00024 -0.00007 0.00001
Au2 -0.00007 0.00022 0.00039
Au3 -0.01763 -0.00611 -0.00665
Au4 -0.00018 0.00116 -0.00065
Au5 -0.00005 0.00020 0.00026
Au6 0.00044 -0.00003 0.00097
Au7 -0.00162 0.00382 0.00013
Au8 0.00084 -0.00094 -0.00015
Au9 0.00008 -0.00009 0.00038
Au10 0.00048 -0.00130 0.00089
Au11 -0.00113 0.00483 0.00093
Au12 0.08987 0.01627 -0.08219
Au13 -0.00055 0.00046 -0.00007
Au14 -0.00045 0.00030 -0.00003
Au15 -0.01345 -0.00473 -0.00669
Au16 -0.00036 -0.00176 0.00053
Au17 0.00022 0.00031 0.00034
Au18 0.00034 -0.00036 0.00023
Au19 -0.00123 -0.00029 0.00055
Au20 -0.00067 0.00142 0.00023
I1 -0.00020 0.00022 0.00017
I2 -0.02570 -0.00741 0.04972
I3 -0.00122 -0.00039 -0.00175
I4 0.00003 0.00008 0.00015
I5 -0.00002 -0.00014 -0.00089
I6 0.00086 0.00016 0.00052
I7 -0.00048 0.00113 -0.00238
I8 0.00046 -0.00016 -0.00034
I9 -0.00144 0.00091 -0.00216
I10 0.00024 0.00035 0.00044
I11 -0.00119 -0.00045 -0.00208
I12 -0.02789 -0.00843 0.05300
I13 0.00027 0.00000 0.00037
I14 0.00056 -0.00002 -0.00020
I15 -0.00006 -0.00005 -0.00179
I16 0.00052 0.00020 0.00072
Cl1 -0.00113 0.00034 -0.00105
Cl2 0.00118 0.00019 -0.00012
Cl3 0.00086 -0.00043 -0.00098
Cl4 -0.00077 0.00057 -0.00074

Au12 moved by -0.00003 0.01500 0.00001; energy -387958.817903
Au1 0.00028 -0.00008 -0.00006
Au2 -0.00013 0.00019 0.00026
Au3 0.00553 0.00109 0.00267
Au4 -0.00141 -0.00034 -0.00074
Au5 -0.00002 0.00018 0.00020
Au6 0.00039 0.00000 0.00071
Au7 -0.00399 0.01179 -0.00003
Au8 0.00208 0.00057 -0.00043
Au9 0.00004 -0.00018 0.00011
Au10 0.00045 -0.00127 0.00062
Au11 -0.00437 0.01406 0.00086
Au12 -0.01632 -0.04277 0.02524
Au13 -0.00057 0.00045 -0.00018
Au14 -0.00049 0.00028 -0.00016
Au15 0.00418 0.00075 0.00188
Au16 0.00093 0.00034 0.00029
Au17 0.00019 0.00021 0.00007
Au18 0.00035 -0.00035 0.00019
Au19 -0.00111 -0.00019 0.00074
Au20 -0.00178 -0.00020 0.00011
I1 -0.00011 0.00023 -0.00004
I2 0.00732 0.00323 -0.01558
I3 0.00130 0.00078 0.00064
I4 -0.00001 0.00002 0.00014
I5 0.00004 -0.00003 -0.00081
I6 0.00133 0.00265 0.00426
I7 -0.00200 0.00113 -0.00321
I8 0.00022 -0.00029 -0.00021
I9 -0.00310 0.00060 -0.00294
I10 -0.00002 0.00018 0.00051
I11 0.00073 0.00044 0.00007
I12 0.00905 0.00421 -0.01643
I13 0.00032 0.00010 0.00044
I14 0.00053 -0.00008 -0.00020
I15 -0.00032 -0.00050 -0.00148
I16 0.00062 0.00019 0.00057
Cl1 -0.00117 0.00050 -0.00053
Cl2 0.00150 0.00233 0.00333
Cl3 0.00082 -0.00025 -0.00046
Cl4 -0.00129 0.00002 -0.00040

Au12 moved by 0.00003 -0.01500 -0.00001; energy -387958.817910
Au1 0.00020 -0.00011 -0.00009
Au2 -0.00012 0.00021 0.00037
Au3 -0.00642 -0.00145 -0.00204
Au4 0.00129 0.00010 -0.00084
Au5 -0.00008 0.00016 0.00018
Au6 0.00044 -0.00005 0.00070
Au7 0.00391 -0.01327 0.00034
Au8 -0.00053 -0.00003 -0.00018
Au9 0.00005 -0.00009 0.00043
Au10 0.00048 -0.00128 0.00064
Au11 0.00457 -0.01217 0.00085
Au12 0.01623 0.04228 -0.02515
Au13 -0.00058 0.00057 -0.00029
Au14 -0.00047 0.00030 -0.00006
Au15 -0.00449 -0.00075 -0.00239
Au16 -0.00154 -0.00093 0.00045
Au17 0.00020 0.00030 0.00039
Au18 0.00031 -0.00036 0.00026
Au19 -0.00087 -0.00044 0.00085
Au20 0.00106 0.00014 -0.00002
I1 -0.00021 0.00027 0.00001
I2 -0.00751 -0.00347 0.01519
I3 -0.00054 0.00020 -0.00036
I4 0.00009 0.00013 0.00017
I5 -0.00011 -0.00021 -0.00044
I6 -0.00120 -0.00296 -0.00330
I7 0.00283 -0.00079 0.00233
I8 0.00026 -0.00005 -0.00024
I9 0.00243 -0.00129 0.00338
I10 0.00005 0.00049 0.00050
I11 -0.00059 -0.00004 -0.00065
I12 -0.00832 -0.00364 0.01648
I13 0.00017 -0.00009 0.00083
I14 0.00059 0.00002 -0.00023
I15 -0.00038 0.00024 -0.00180
I16 0.00051 0.00026 0.00059
Cl1 -0.00107 0.00018 -0.00109
Cl2 -0.00045 -0.00242 -0.00372
Cl3 0.00092 -0.00057 -0.00103
Cl4 -0.00112 0.00064 -0.00100

Au12 moved by -0.00198 -0.00400 0.01432; energy -387958.817073
Au1 0.00035 0.00014 0.00020
Au2 0.00005 0.00000 0.00063
Au3 -0.01097 -0.00354 -0.00441
Au4 0.00004 0.00014 -0.00107
Au5 0.00004 0.00039 0.00044
Au6 0.00045 -0.00008 0.00106
Au7 0.00068 -0.00309 -0.00014
Au8 0.00034 -0.00009 -0.00062
Au9 -0.00007 0.00003 0.00058
Au10 0.00050 -0.00133 0.00098
Au11 0.00132 -0.00261 0.00037
Au12 0.09484 0.03770 -0.13742
Au13 -0.00054 0.00055 -0.00002
Au14 -0.00030 0.00007 0.00020
Au15 -0.00895 -0.00284 -0.00392
Au16 -0.00084 -0.00088 -0.00009
Au17 0.00008 0.00044 0.00054
Au18 0.00035 -0.00038 0.00031
Au19 -0.00125 -0.00029 0.00041
Au20 -0.00024 0.00030 -0.00029
I1 0.00017 0.00035 -0.00016
I2 -0.03858 -0.01183 0.06959
I3 0.00051 0.00028 -0.00009
I4 0.00001 0.00011 0.00008
I5 0.00001 -0.00029 -0.00074
I6 0.00047 0.00114 0.00088
I7 0.00225 -0.00090 0.00112
I8 0.00015 -0.00017 -0.00123
I9 0.00174 -0.00161 0.00203
I10 -0.00007 0.00033 -0.00058
I11 0.00033 0.00008 -0.00046
I12 -0.04430 -0.01353 0.07550
I13 0.00031 -0.00017 0.00055
I14 0.00053 0.00001 -0.00027
I15 -0.00014 0.00014 -0.00150
I16 0.00087 0.00033 0.00042
Cl1 -0.00105 0.00022 -0.00124
Cl2 0.00076 0.00075 0.00008
Cl3 0.00094 -0.00053 -0.00117
Cl4 -0.00081 0.00068 -0.00053

Au12 moved by 0.00198 0.00400 -0.01432; energy -387958.817070
Au1 0.00013 -0.00033 -0.00034
Au2 -0.00030 0.00040 -0.00001
Au3 0.00999 0.00318 0.00510
Au4 -0.00018 -0.00039 -0.00052
Au5 -0.00015 -0.00005 -0.00006
Au6 0.00038 0.00003 0.00035
Au7 -0.00118 0.00279 0.00040
Au8 0.00121 0.00059 0.00001
Au9 0.00015 -0.00031 -0.00005
Au10 0.00043 -0.00121 0.00028
Au11 -0.00065 0.00328 0.00136
Au12 -0.09476 -0.03805 0.13751
Au13 -0.00061 0.00047 -0.00045
Au14 -0.00066 0.00050 -0.00042
Au15 0.00869 0.00284 0.00338
Au16 0.00025 0.00035 0.00082
Au17 0.00030 0.00007 -0.00008
Au18 0.00031 -0.00033 0.00014
Au19 -0.00072 -0.00034 0.00118
Au20 -0.00046 -0.00035 0.00040
I1 -0.00050 0.00015 0.00014
I2 0.04166 0.01255 -0.07439
I3 0.00025 0.00071 0.00038
I4 0.00007 0.00004 0.00023
I5 -0.00008 0.00005 -0.00051
I6 -0.00031 -0.00142 0.00017
I7 -0.00143 0.00122 -0.00204
I8 0.00033 -0.00018 0.00078
I9 -0.00241 0.00096 -0.00155
I10 0.00010 0.00033 0.00159
I11 -0.00020 0.00033 -0.00014
I12 0.04160 0.01303 -0.07101
I13 0.00019 0.00018 0.00071
I14 0.00059 -0.00008 -0.00016
I15 -0.00056 -0.00040 -0.00177
I16 0.00026 0.00013 0.00074
Cl1 -0.00119 0.00046 -0.00038
Cl2 0.00026 -0.00091 -0.00058
Cl3 0.00080 -0.00030 -0.00033
Cl4 -0.00160 -0.00002 -0.00088

Au13 moved by 0.01500 -0.00001 0.00000; energy -387958.817897
Au1 0.00074 -0.00149 -0.00022
Au2 0.01519 0.00523 0.00035
Au3 -0.00049 -0.00014 0.00030
Au4 -0.00004 -0.00009 -0.00073
Au5 0.00043 -0.00125 0.00004
Au6 0.00097 -0.00404 0.00300
Au7 -0.00031 -0.00013 0.00018
Au8 0.00077 0.00026 -0.00039
Au9 -0.00014 0.00131 0.00044
Au10 0.00072 -0.00401 0.00270
Au11 0.00031 0.00028 0.00085
Au12 -0.00008 -0.00022 0.00010
Au13 -0.04317 0.01228 0.02213
Au14 0.01326 0.00444 -0.00021
Au15 -0.00012 0.00002 -0.00031
Au16 -0.00029 -0.00026 0.00024
Au17 0.00005 0.00168 0.00037
Au18 0.00048 -0.00025 0.00015
Au19 -0.00107 -0.00037 0.00053
Au20 -0.00035 0.00000 0.00008
I1 0.00051 0.00309 -0.00294
I2 -0.00014 -0.00005 -0.00028
I3 0.00037 0.00052 0.00014
I4 -0.00038 0.00010 0.00040
I5 0.00214 -0.00800 -0.01498
I6 0.00000 -0.00013 0.00060
I7 0.00048 0.00009 -0.00065
I8 0.00292 -0.00150 0.00363
I9 -0.00021 -0.00041 0.00005
I10 0.00274 -0.00111 0.00434
I11 0.00005 0.00024 -0.00033
I12 0.00037 0.00018 0.00001
I13 0.00314 -0.00812 -0.01419
I14 0.00014 -0.00001 0.00002
I15 -0.00029 -0.00001 -0.00135
I16 0.00142 0.00306 -0.00253
Cl1 -0.00078 -0.00033 -0.00058
Cl2 0.00043 -0.00008 -0.00016
Cl3 0.00124 -0.00120 -0.00050
Cl4 -0.00099 0.00041 -0.00032

Au13 moved by -0.01500 0.00001 0.00000; energy -387958.817914
Au1 -0.00029 0.00133 0.00009
Au2 -0.01404 -0.00429 0.00029
Au3 -0.00049 -0.00019 0.00038
Au4 -0.00008 -0.00016 -0.00085
Au5 -0.00051 0.00156 0.00032
Au6 -0.00015 0.00392 -0.00163
Au7 -0.00024 -0.00007 0.00011
Au8 0.00076 0.00025 -0.00021
Au9 0.00021 -0.00158 0.00009
Au10 0.00023 0.00151 -0.00139
Au11 0.00039 0.00031 0.00084
Au12 -0.00002 -0.00023 0.00003
Au13 0.04204 -0.01130 -0.02269
Au14 -0.01564 -0.00437 0.00001
Au15 -0.00011 -0.00003 -0.00024
Au16 -0.00028 -0.00029 0.00048
Au17 0.00035 -0.00117 0.00009
Au18 0.00018 -0.00045 0.00030
Au19 -0.00090 -0.00026 0.00106
Au20 -0.00037 -0.00004 0.00000
I1 -0.00085 -0.00256 0.00289
I2 -0.00010 -0.00003 -0.00017
I3 0.00040 0.00047 0.00015
I4 0.00046 0.00003 -0.00010
I5 -0.00236 0.00770 0.01377
I6 0.00015 -0.00014 0.00045
I7 0.00031 0.00024 -0.00027
I8 -0.00241 0.00113 -0.00399
I9 -0.00043 -0.00026 0.00042
I10 -0.00274 0.00180 -0.00342
I11 0.00009 0.00017 -0.00026
I12 0.00039 0.00018 0.00010
I13 -0.00249 0.00820 0.01545
I14 0.00099 -0.00005 -0.00045
I15 -0.00042 -0.00026 -0.00193
I16 -0.00027 -0.00264 0.00373
Cl1 -0.00147 0.00101 -0.00103
Cl2 0.00061 -0.00007 -0.00033
Cl3 0.00051 0.00039 -0.00101
Cl4 -0.00143 0.00025 -0.00108

Au13 moved by -0.00003 0.01500 0.00001; energy -387958.817590
Au1 -0.00116 -0.00012 0.00008
Au2 0.00465 0.00183 0.00044
Au3 -0.00048 -0.00020 0.00035
Au4 -0.00007 -0.00014 -0.00061
Au5 -0.00144 0.00015 0.00034
Au6 -0.00403 0.01174 -0.00629
Au7 -0.00025 -0.00014 0.00029
Au8 0.00070 0.00024 -0.00012
Au9 0.00153 0.00037 0.00031
Au10 -0.00281 0.00739 -0.00546
Au11 0.00039 0.00029 0.00104
Au12 0.00000 -0.00028 0.00010
Au13 0.01124 -0.08501 -0.08017
Au14 0.00388 0.00171 -0.00004
Au15 -0.00010 -0.00004 -0.00027
Au16 -0.00032 -0.00033 0.00052
Au17 0.00169 0.00090 0.00027
Au18 0.00052 -0.00015 0.00002
Au19 -0.00091 -0.00026 0.00102
Au20 -0.00039 -0.00003 0.00021
I1 0.00106 0.00140 -0.00227
I2 -0.00015 -0.00005 -0.00007
I3 0.00039 0.00053 0.00012
I4 0.00013 -0.00027 0.00004
I5 -0.00722 0.02967 0.04954
I6 0.00012 -0.00030 0.00030
I7 0.00043 0.00012 -0.00074
I8 0.00046 -0.00098 -0.00031
I9 -0.00028 -0.00038 -0.00002
I10 0.00017 -0.00044 0.00029
I11 0.00008 0.00024 -0.00032
I12 0.00037 0.00015 0.00024
I13 -0.00804 0.02920 0.05096
I14 0.00065 -0.00039 -0.00032
I15 -0.00029 -0.00015 -0.00175
I16 0.00178 0.00128 -0.00164
Cl1 -0.00173 0.00146 -0.00225
Cl2 0.00055 -0.00027 -0.00062
Cl3 0.00019 0.00095 -0.00223
Cl4 -0.00127 0.00030 -0.00096

Au13 moved by 0.00003 -0.01500 -0.00001; energy -387958.817573
Au1 0.00165 -0.00006 -0.00021
Au2 -0.00473 -0.00142 0.00018
Au3 -0.00050 -0.00013 0.00034
Au4 -0.00005 -0.00011 -0.00097
Au5 0.00133 0.00018 0.00003
Au6 0.00528 -0.01292 0.00787
Au7 -0.00029 -0.00006 0.00000
Au8 0.00083 0.00028 -0.00048
Au9 -0.00144 -0.00058 0.00025
Au10 0.00345 -0.00915 0.00659
Au11 0.00031 0.00030 0.00065
Au12 -0.00010 -0.00016 0.00004
Au13 -0.01253 0.08645 0.07973
Au14 -0.00498 -0.00113 -0.00018
Au15 -0.00013 0.00003 -0.00028
Au16 -0.00026 -0.00023 0.00021
Au17 -0.00131 -0.00046 0.00016
Au18 0.00015 -0.00055 0.00043
Au19 -0.00106 -0.00037 0.00057
Au20 -0.00033 -0.00001 -0.00012
I1 -0.00138 -0.00093 0.00223
I2 -0.00008 -0.00003 -0.00038
I3 0.00038 0.00045 0.00017
I4 -0.00005 0.00040 0.00025
I5 0.00753 -0.03068 -0.05297
I6 0.00003 0.00002 0.00074
I7 0.00036 0.00021 -0.00018
I8 -0.00001 0.00064 -0.00014
I9 -0.00035 -0.00028 0.00049
I10 -0.00011 0.00110 0.00073
I11 0.00005 0.00017 -0.00027
I12 0.00040 0.00021 -0.00013
I13 0.00814 -0.02850 -0.04759
I14 0.00047 0.00033 -0.00010
I15 -0.00041 -0.00012 -0.00152
I16 -0.00065 -0.00080 0.00282
Cl1 -0.00053 -0.00070 0.00060
Cl2 0.00049 0.00012 0.00014
Cl3 0.00158 -0.00186 0.00076
Cl4 -0.00115 0.00036 -0.00044

Au13 moved by -0.00198 -0.00400 0.01432; energy -387958.817669
Au1 0.00037 0.00022 -0.00058
Au2 -0.00296 -0.00087 0.00001
Au3 -0.00042 -0.00011 0.00048
Au4 -0.00012 -0.00015 -0.00061
Au5 0.00011 0.00048 -0.00029
Au6 -0.00045 0.00321 -0.00004
Au7 -0.00008 -0.00016 0.00039
Au8 0.00057 0.00012 0.00001
Au9 -0.00028 -0.00009 -0.00011
Au10 -0.00075 0.00278 0.00050
Au11 0.00056 0.00029 0.00115
Au12 -0.00021 -0.00016 0.00026
Au13 0.02329 -0.05443 -0.08936
Au14 -0.00366 -0.00086 -0.00045
Au15 -0.00006 0.00008 -0.00013
Au16 -0.00041 -0.00050 0.00066
Au17 -0.00013 0.00026 -0.00020
Au18 0.00033 -0.00021 -0.00003
Au19 -0.00085 -0.00021 0.00108
Au20 -0.00041 -0.00003 0.00021
I1 -0.00163 -0.00198 0.00216
I2 -0.00005 -0.00024 -0.00059
I3 0.00040 0.00053 0.00003
I4 0.00026 -0.00005 0.00029
I5 -0.00747 0.02739 0.04151
I6 0.00007 0.00012 -0.00025
I7 0.00018 0.00011 -0.00051
I8 0.00183 -0.00035 0.00064
I9 -0.00050 -0.00039 0.00023
I10 0.00156 0.00011 0.00125
I11 0.00011 0.00022 -0.00038
I12 0.00046 -0.00003 -0.00036
I13 -0.00852 0.02918 0.04460
I14 0.00080 -0.00014 -0.00004
I15 -0.00023 -0.00018 -0.00169
I16 -0.00111 -0.00207 0.00297
Cl1 -0.00099 -0.00066 -0.00034
Cl2 0.00060 -0.00011 -0.00110
Cl3 0.00104 -0.00143 -0.00032
Cl4 -0.00125 0.00032 -0.00105

Au13 moved by 0.00198 0.00400 -0.01432; energy -387958.817678
Au1 0.00014 -0.00040 0.00044
Au2 0.00275 0.00128 0.00065
Au3 -0.00057 -0.00023 0.00021
Au4 0.00000 -0.00010 -0.00096
Au5 -0.00024 -0.00015 0.00066
Au6 0.00124 -0.00317 0.00133
Au7 -0.00046 -0.00003 -0.00010
Au8 0.00096 0.00039 -0.00061
Au9 0.00037 -0.00020 0.00066
Au10 0.00173 -0.00544 0.00085
Au11 0.00014 0.00030 0.00054
Au12 0.00012 -0.00029 -0.00012
Au13 -0.02437 0.05546 0.08881
Au14 0.00265 0.00142 0.00021
Au15 -0.00018 -0.00009 -0.00042
Au16 -0.00016 -0.00005 0.00006
Au17 0.00052 0.00026 0.00065
Au18 0.00033 -0.00050 0.00049
Au19 -0.00112 -0.00042 0.00051
Au20 -0.00031 -0.00002 -0.00012
I1 0.00133 0.00251 -0.00218
I2 -0.00018 0.00017 0.00014
I3 0.00037 0.00046 0.00026
I4 -0.00019 0.00018 0.00001
I5 0.00779 -0.02948 -0.04431
I6 0.00008 -0.00039 0.00129
I7 0.00061 0.00022 -0.00041
I8 -0.00135 0.00001 -0.00108
I9 -0.00014 -0.00027 0.00024
I10 -0.00153 0.00056 -0.00025
I11 0.00003 0.00019 -0.00021
I12 0.00030 0.00039 0.00048
I13 0.00858 -0.02730 -0.04170
I14 0.00032 0.00008 -0.00039
I15 -0.00047 -0.00009 -0.00159
I16 0.00222 0.00248 -0.00180
Cl1 -0.00126 0.00134 -0.00128
Cl2 0.00044 -0.00004 0.00062
Cl3 0.00070 0.00061 -0.00119
Cl4 -0.00117 0.00035 -0.00036

Au14 moved by 0.01500 -0.00001 0.00000; energy -387958.817898
Au1 0.00099 -0.00424 -0.00230
Au2 0.00026 -0.00118 0.00040
Au3 -0.00046 -0.00013 0.00030
Au4 -0.00011 -0.00014 -0.00067
Au5 0.01214 0.00417 0.00021
Au6 0.00110 -0.00142 0.00084
Au7 -0.00024 -0.00001 0.00013
Au8 0.00076 0.00027 -0.00028
Au9 0.00017 -0.00005 0.00032
Au10 0.00029 0.00008 0.00056
Au11 0.00034 0.00028 0.00083
Au12 -0.00008 -0.00024 0.00025
Au13 0.01459 0.00523 -0.00030
Au14 -0.04320 0.01586 -0.02681
Au15 -0.00022 -0.00004 -0.00015
Au16 -0.00030 -0.00028 0.00037
Au17 0.00049 -0.00339 -0.00193
Au18 0.00015 0.00109 0.00012
Au19 -0.00100 -0.00033 0.00080
Au20 -0.00036 -0.00006 0.00006
I1 -0.00060 0.00034 -0.00020
I2 0.00004 -0.00009 -0.00002
I3 0.00030 0.00045 0.00014
I4 0.00036 -0.00066 -0.00026
I5 0.00280 -0.00182 -0.00457
I6 0.00001 -0.00010 0.00037
I7 0.00055 0.00008 -0.00029
I8 0.00263 -0.00117 -0.00360
I9 -0.00035 -0.00034 0.00030
I10 0.00251 -0.00805 0.01606
I11 0.00015 0.00032 -0.00061
I12 0.00056 0.00033 -0.00040
I13 0.00120 0.00293 0.00371
I14 0.00122 0.00266 0.00277
I15 -0.00037 -0.00010 -0.00161
I16 0.00456 -0.00991 0.01856
Cl1 -0.00078 -0.00032 -0.00108
Cl2 0.00051 -0.00003 -0.00024
Cl3 0.00059 -0.00032 -0.00111
Cl4 -0.00118 0.00034 -0.00067

Au14 moved by -0.01500 0.00001 0.00000; energy -387958.817913
Au1 -0.00050 0.00412 0.00210
Au2 -0.00054 0.00160 0.00022
Au3 -0.00052 -0.00019 0.00039
Au4 -0.00001 -0.00011 -0.00091
Au5 -0.01352 -0.00434 0.00016
Au6 -0.00023 0.00134 0.00058
Au7 -0.00030 -0.00020 0.00016
Au8 0.00078 0.00025 -0.00032
Au9 -0.00008 -0.00023 0.00021
Au10 0.00063 -0.00263 0.00070
Au11 0.00036 0.00031 0.00085
Au12 -0.00002 -0.00021 -0.00011
Au13 -0.01432 -0.00371 -0.00018
Au14 0.04204 -0.01524 0.02650
Au15 -0.00002 0.00003 -0.00039
Au16 -0.00027 -0.00028 0.00035
Au17 -0.00012 0.00385 0.00243
Au18 0.00052 -0.00180 0.00034
Au19 -0.00097 -0.00030 0.00079
Au20 -0.00037 0.00002 0.00003
I1 0.00028 0.00015 0.00018
I2 -0.00028 0.00000 -0.00043
I3 0.00046 0.00054 0.00013
I4 -0.00028 0.00080 0.00055
I5 -0.00282 0.00155 0.00324
I6 0.00014 -0.00017 0.00067
I7 0.00025 0.00026 -0.00062
I8 -0.00219 0.00085 0.00323
I9 -0.00029 -0.00033 0.00016
I10 -0.00227 0.00877 -0.01501
I11 0.00000 0.00009 0.00003
I12 0.00019 0.00003 0.00052
I13 -0.00072 -0.00288 -0.00241
I14 -0.00009 -0.00275 -0.00324
I15 -0.00032 -0.00017 -0.00167
I16 -0.00360 0.01025 -0.01733
Cl1 -0.00146 0.00101 -0.00053
Cl2 0.00052 -0.00012 -0.00022
Cl3 0.00115 -0.00049 -0.00040
Cl4 -0.00123 0.00033 -0.00073

Au14 moved by -0.00003 0.01500 0.00001; energy -387958.817584
Au1 -0.00474 0.01349 0.00673
Au2 -0.00145 0.00020 0.00013
Au3 -0.00054 -0.00017 0.00010
Au4 -0.00007 -0.00012 -0.00097
Au5 0.00414 0.00171 0.00013
Au6 -0.00107 0.00007 0.00054
Au7 -0.00031 -0.00010 -0.00009
Au8 0.00076 0.00026 -0.00032
Au9 0.00012 0.00011 0.00049
Au10 0.00184 -0.00066 0.00052
Au11 0.00037 0.00025 0.00081
Au12 -0.00006 -0.00023 -0.00016
Au13 0.00386 0.00193 -0.00042
Au14 0.01519 -0.08582 0.08218
Au15 -0.00012 0.00000 -0.00043
Au16 -0.00024 -0.00032 0.00030
Au17 -0.00288 0.00934 0.00643
Au18 0.00182 -0.00009 0.00000
Au19 -0.00097 -0.00034 0.00078
Au20 -0.00033 -0.00007 -0.00002
I1 -0.00004 -0.00010 0.00019
I2 -0.00007 -0.00007 0.00015
I3 0.00044 0.00033 0.00019
I4 -0.00071 0.00141 0.00191
I5 0.00004 -0.00086 -0.00041
I6 0.00011 -0.00026 0.00073
I7 0.00045 0.00011 -0.00012
I8 0.00061 -0.00093 -0.00026
I9 -0.00034 -0.00033 0.00010
I10 -0.00793 0.02930 -0.05224
I11 0.00013 0.00020 -0.00012
I12 0.00042 0.00019 0.00025
I13 0.00144 0.00099 0.00280
I14 0.00175 0.00107 0.00221
I15 -0.00035 -0.00011 -0.00162
I16 -0.00992 0.02874 -0.04933
Cl1 -0.00174 0.00147 0.00062
Cl2 0.00052 -0.00006 -0.00023
Cl3 0.00110 -0.00086 -0.00070
Cl4 -0.00120 0.00033 -0.00080

Au14 moved by 0.00003 -0.01500 -0.00001; energy -387958.817577
Au1 0.00478 -0.01250 -0.00675
Au2 0.00121 0.00021 0.00049
Au3 -0.00044 -0.00016 0.00059
Au4 -0.00005 -0.00013 -0.00061
Au5 -0.00442 -0.00139 0.00024
Au6 0.00189 -0.00013 0.00088
Au7 -0.00023 -0.00011 0.00038
Au8 0.00078 0.00026 -0.00028
Au9 -0.00004 -0.00038 0.00004
Au10 -0.00090 -0.00182 0.00072
Au11 0.00033 0.00034 0.00087
Au12 -0.00003 -0.00022 0.00031
Au13 -0.00487 -0.00091 -0.00005
Au14 -0.01611 0.08609 -0.08239
Au15 -0.00012 -0.00001 -0.00012
Au16 -0.00033 -0.00025 0.00042
Au17 0.00358 -0.00970 -0.00611
Au18 -0.00117 -0.00068 0.00047
Au19 -0.00100 -0.00030 0.00081
Au20 -0.00039 0.00003 0.00011
I1 -0.00028 0.00059 -0.00020
I2 -0.00017 -0.00002 -0.00060
I3 0.00032 0.00066 0.00008
I4 0.00078 -0.00120 -0.00157
I5 -0.00013 0.00063 -0.00081
I6 0.00004 0.00000 0.00032
I7 0.00035 0.00023 -0.00079
I8 -0.00011 0.00058 -0.00019
I9 -0.00030 -0.00035 0.00038
I10 0.00761 -0.02799 0.05115
I11 0.00001 0.00021 -0.00046
I12 0.00033 0.00018 -0.00014
I13 -0.00094 -0.00101 -0.00153
I14 -0.00063 -0.00110 -0.00266
I15 -0.00035 -0.00016 -0.00166
I16 0.01154 -0.02892 0.05257
Cl1 -0.00047 -0.00087 -0.00227
Cl2 0.00052 -0.00008 -0.00023
Cl3 0.00064 0.00005 -0.00081
Cl4 -0.00121 0.00033 -0.00060

Au14 moved by -0.00198 -0.00400 0.01432; energy -387958.817096
Au1 0.00350 -0.00906 -0.00406
Au2 0.00034 0.00024 -0.00005
Au3 -0.00032 0.00000 0.00080
Au4 -0.00010 -0.00015 -0.00048
Au5 -0.00289 -0.00072 -0.00008
Au6 0.00090 -0.00009 0.00022
Au7 -0.00008 0.00003 0.00057
Au8 0.00077 0.00022 -0.00022
Au9 -0.00003 -0.00047 -0.00016
Au10 0.00009 -0.00198 0.00036
Au11 0.00045 0.00028 0.00100
Au12 -0.00011 -0.00027 0.00040
Au13 -0.00371 -0.00038 -0.00049
Au14 -0.02462 0.09973 -0.13313
Au15 -0.00009 0.00006 -0.00005
Au16 -0.00062 -0.00018 0.00069
Au17 0.00287 -0.00748 -0.00277
Au18 -0.00010 -0.00079 -0.00006
Au19 -0.00090 -0.00031 0.00095
Au20 -0.00061 0.00002 0.00035
I1 -0.00029 0.00050 0.00007
I2 -0.00001 0.00007 -0.00054
I3 0.00034 0.00056 -0.00087
I4 0.00023 0.00033 -0.00015
I5 -0.00242 0.00104 0.00117
I6 0.00018 -0.00033 -0.00036
I7 0.00051 0.00029 -0.00071
I8 -0.00192 0.00066 0.00133
I9 -0.00032 -0.00009 0.00000
I10 0.01156 -0.04103 0.06969
I11 -0.00009 0.00021 -0.00038
I12 0.00014 0.00015 0.00000
I13 0.00091 0.00083 0.00077
I14 0.00135 0.00103 0.00022
I15 -0.00042 -0.00013 -0.00174
I16 0.01659 -0.04396 0.07076
Cl1 -0.00101 0.00082 -0.00113
Cl2 0.00043 -0.00006 -0.00035
Cl3 0.00059 0.00004 -0.00048
Cl4 -0.00109 0.00036 -0.00110

Au14 moved by 0.00198 0.00400 -0.01432; energy -387958.817098
Au1 -0.00303 0.00887 0.00391
Au2 -0.00057 0.00017 0.00066
Au3 -0.00066 -0.00033 -0.00012
Au4 -0.00003 -0.00010 -0.00110
Au5 0.00269 0.00102 0.00042
Au6 -0.00009 0.00002 0.00121
Au7 -0.00046 -0.00023 -0.00028
Au8 0.00076 0.00029 -0.00038
Au9 0.00011 0.00019 0.00069
Au10 0.00084 -0.00058 0.00090
Au11 0.00025 0.00031 0.00068
Au12 0.00001 -0.00018 -0.00026
Au13 0.00265 0.00143 0.00005
Au14 0.02341 -0.09927 0.13316
Au15 -0.00014 -0.00007 -0.00050
Au16 0.00004 -0.00038 0.00004
Au17 -0.00247 0.00798 0.00324
Au18 0.00077 0.00009 0.00052
Au19 -0.00107 -0.00032 0.00064
Au20 -0.00012 -0.00006 -0.00026
I1 -0.00003 -0.00001 -0.00009
I2 -0.00023 -0.00016 0.00008
I3 0.00043 0.00043 0.00114
I4 -0.00016 -0.00018 0.00046
I5 0.00239 -0.00130 -0.00242
I6 -0.00002 0.00006 0.00140
I7 0.00029 0.00005 -0.00021
I8 0.00236 -0.00099 -0.00176
I9 -0.00032 -0.00058 0.00047
I10 -0.01268 0.04509 -0.07299
I11 0.00023 0.00020 -0.00020
I12 0.00062 0.00022 0.00011
I13 -0.00043 -0.00083 0.00047
I14 -0.00023 -0.00109 -0.00063
I15 -0.00028 -0.00014 -0.00153
I16 -0.01405 0.04117 -0.06557
Cl1 -0.00122 -0.00014 -0.00050
Cl2 0.00061 -0.00008 -0.00011
Cl3 0.00116 -0.00085 -0.00103
Cl4 -0.00133 0.00030 -0.00030

Au15 moved by 0.01500 -0.00001 0.00000; energy -387958.817552
Au1 0.00017 -0.00012 0.00019
Au2 -0.00011 0.00015 0.00052
Au3 -0.00033 -0.00147 0.00055
Au4 0.01760 0.00591 -0.00803
Au5 -0.00004 0.00017 0.00028
Au6 0.00046 -0.00008 0.00088
Au7 0.00005 -0.00154 0.00039
Au8 0.00102 0.00023 -0.00055
Au9 0.00004 -0.00008 0.00037
Au10 0.00045 -0.00128 0.00076
Au11 0.00043 0.00178 0.00102
Au12 0.01328 0.00435 -0.00624
Au13 -0.00058 0.00052 -0.00017
Au14 -0.00058 0.00028 -0.00010
Au15 -0.08963 -0.01851 -0.08151
Au16 0.00119 -0.00467 0.00044
Au17 0.00012 0.00029 0.00039
Au18 0.00032 -0.00031 0.00032
Au19 -0.00106 0.00090 0.00095
Au20 0.00094 -0.00386 0.00009
I1 -0.00041 0.00024 -0.00013
I2 0.00112 0.00056 -0.00203
I3 0.00127 -0.00055 -0.00185
I4 0.00006 0.00001 -0.00026
I5 -0.00004 -0.00019 -0.00078
I6 0.00116 -0.00131 -0.00178
I7 0.00201 0.00107 -0.00236
I8 0.00022 -0.00022 -0.00043
I9 -0.00107 -0.00059 0.00022
I10 0.00009 0.00034 0.00065
I11 0.02536 0.00821 0.04950
I12 0.02781 0.01014 0.05233
I13 0.00027 0.00002 0.00066
I14 0.00056 -0.00002 -0.00020
I15 -0.00065 -0.00021 -0.00182
I16 0.00064 0.00023 0.00076
Cl1 -0.00106 0.00025 -0.00113
Cl2 0.00005 -0.00031 -0.00028
Cl3 0.00073 -0.00043 -0.00097
Cl4 -0.00186 0.00009 -0.00063

Au15 moved by -0.01500 0.00001 0.00000; energy -387958.817553
Au1 0.00031 -0.00007 -0.00033
Au2 -0.00015 0.00025 0.00010
Au3 -0.00071 0.00114 0.00012
Au4 -0.01934 -0.00676 0.00658
Au5 -0.00007 0.00016 0.00010
Au6 0.00037 0.00002 0.00054
Au7 -0.00053 0.00134 -0.00008
Au8 0.00051 0.00029 -0.00005
Au9 0.00005 -0.00019 0.00016
Au10 0.00048 -0.00126 0.00050
Au11 0.00027 -0.00120 0.00068
Au12 -0.01225 -0.00439 0.00627
Au13 -0.00057 0.00050 -0.00030
Au14 -0.00038 0.00029 -0.00012
Au15 0.08989 0.01865 0.08087
Au16 -0.00175 0.00394 0.00029
Au17 0.00027 0.00022 0.00007
Au18 0.00034 -0.00040 0.00013
Au19 -0.00091 -0.00153 0.00063
Au20 -0.00167 0.00396 0.00000
I1 0.00009 0.00026 0.00013
I2 -0.00129 -0.00063 0.00154
I3 -0.00048 0.00153 0.00214
I4 0.00002 0.00014 0.00057
I5 -0.00002 -0.00005 -0.00046
I6 -0.00103 0.00104 0.00279
I7 -0.00129 -0.00076 0.00149
I8 0.00025 -0.00013 0.00000
I9 0.00042 -0.00010 0.00028
I10 -0.00005 0.00033 0.00034
I11 -0.02572 -0.00816 -0.05200
I12 -0.02655 -0.00937 -0.05026
I13 0.00022 -0.00001 0.00061
I14 0.00055 -0.00004 -0.00023
I15 -0.00004 -0.00006 -0.00145
I16 0.00049 0.00022 0.00040
Cl1 -0.00118 0.00044 -0.00049
Cl2 0.00098 0.00017 -0.00020
Cl3 0.00100 -0.00040 -0.00054
Cl4 -0.00055 0.00060 -0.00080

Au15 moved by -0.00003 0.01500 0.00001; energy -387958.817905
Au1 0.00022 -0.00010 -0.00021
Au2 -0.00007 0.00021 0.00053
Au3 -0.00184 -0.00039 0.00030
Au4 0.00599 0.00116 -0.00322
Au5 -0.00001 0.00011 0.00027
Au6 0.00047 0.00001 0.00086
Au7 -0.00165 -0.00027 0.00009
Au8 0.00064 0.00039 -0.00024
Au9 -0.00002 -0.00010 0.00035
Au10 0.00046 -0.00130 0.00063
Au11 0.00161 0.00099 0.00096
Au12 0.00447 0.00052 -0.00204
Au13 -0.00056 0.00048 -0.00016
Au14 -0.00052 0.00029 -0.00004
Au15 -0.01857 -0.04273 -0.02777
Au16 -0.00443 0.01180 0.00041
Au17 0.00018 0.00022 0.00017
Au18 0.00032 -0.00042 0.00022
Au19 0.00035 0.00001 0.00093
Au20 -0.00446 0.01281 0.00003
I1 -0.00018 0.00010 -0.00013
I2 0.00049 0.00021 -0.00059
I3 -0.00208 0.00153 0.00305
I4 0.00008 0.00029 0.00046
I5 -0.00015 -0.00011 -0.00094
I6 -0.00262 0.00072 0.00352
I7 0.00130 0.00047 -0.00098
I8 0.00009 0.00000 -0.00070
I9 0.00107 0.00243 -0.00345
I10 0.00006 0.00033 0.00059
I11 0.00824 0.00344 0.01584
I12 0.01018 0.00489 0.01831
I13 0.00020 -0.00001 0.00063
I14 0.00054 -0.00007 -0.00025
I15 -0.00033 -0.00049 -0.00182
I16 0.00060 0.00020 0.00062
Cl1 -0.00113 0.00048 -0.00066
Cl2 0.00045 -0.00037 -0.00058
Cl3 0.00085 -0.00046 -0.00086
Cl4 -0.00024 0.00271 -0.00412

Au15 moved by 0.00003 -0.01500 -0.00001; energy -387958.817905
Au1 0.00027 -0.00008 0.00007
Au2 -0.00018 0.00020 0.00009
Au3 0.00085 0.00005 0.00039
Au4 -0.00621 -0.00138 0.00159
Au5 -0.00009 0.00022 0.00011
Au6 0.00036 -0.00007 0.00056
Au7 0.00112 0.00008 0.00021
Au8 0.00090 0.00012 -0.00037
Au9 0.00011 -0.00018 0.00018
Au10 0.00047 -0.00125 0.00063
Au11 -0.00088 -0.00037 0.00074
Au12 -0.00450 -0.00099 0.00222
Au13 -0.00060 0.00055 -0.00031
Au14 -0.00044 0.00028 -0.00017
Au15 0.01829 0.04274 0.02715
Au16 0.00435 -0.01363 0.00032
Au17 0.00021 0.00029 0.00029
Au18 0.00034 -0.00029 0.00023
Au19 -0.00234 -0.00066 0.00064
Au20 0.00328 -0.01159 0.00007
I1 -0.00013 0.00040 0.00013
I2 -0.00073 -0.00029 0.00015
I3 0.00280 -0.00055 -0.00272
I4 -0.00001 -0.00014 -0.00015
I5 0.00009 -0.00013 -0.00032
I6 0.00281 -0.00098 -0.00252
I7 -0.00050 -0.00014 0.00006
I8 0.00039 -0.00035 0.00027
I9 -0.00168 -0.00306 0.00385
I10 -0.00002 0.00033 0.00039
I11 -0.00817 -0.00286 -0.01639
I12 -0.00935 -0.00474 -0.01820
I13 0.00029 0.00002 0.00063
I14 0.00058 0.00001 -0.00019
I15 -0.00037 0.00021 -0.00146
I16 0.00053 0.00025 0.00054
Cl1 -0.00111 0.00020 -0.00096
Cl2 0.00058 0.00022 0.00010
Cl3 0.00089 -0.00036 -0.00065
Cl4 -0.00219 -0.00209 0.00279

Au15 moved by -0.00198 -0.00400 0.01432; energy -387958.817588
Au1 0.00027 0.00005 0.00027
Au2 -0.00020 -0.00007 0.00063
Au3 0.00007 0.00002 0.00001
Au4 0.00220 0.00078 -0.00262
Au5 -0.00009 0.00020 0.00029
Au6 0.00044 -0.00022 0.00104
Au7 0.00028 0.00007 -0.00020
Au8 0.00105 0.00017 -0.00069
Au9 -0.00027 0.00012 0.00063
Au10 0.00045 -0.00131 0.00079
Au11 0.00022 0.00013 0.00029
Au12 0.00308 0.00103 -0.00072
Au13 -0.00062 0.00052 -0.00013
Au14 -0.00034 0.00013 0.00007
Au15 -0.06091 -0.01253 -0.10060
Au16 0.00067 -0.00296 -0.00005
Au17 0.00021 0.00045 0.00048
Au18 0.00035 -0.00037 0.00037
Au19 -0.00124 -0.00043 0.00035
Au20 0.00039 -0.00255 -0.00025
I1 0.00010 0.00039 -0.00093
I2 -0.00104 -0.00017 0.00028
I3 -0.00037 0.00133 0.00076
I4 -0.00010 0.00020 -0.00008
I5 -0.00002 -0.00023 -0.00064
I6 -0.00083 0.00091 0.00124
I7 -0.00061 0.00001 0.00009
I8 0.00027 -0.00037 -0.00015
I9 -0.00125 -0.00290 0.00245
I10 -0.00035 0.00025 0.00020
I11 0.02792 0.00872 0.04729
I12 0.03139 0.01091 0.05143
I13 0.00030 -0.00002 0.00056
I14 0.00057 -0.00009 -0.00025
I15 -0.00051 -0.00021 -0.00135
I16 0.00030 0.00017 0.00029
Cl1 -0.00111 0.00023 -0.00113
Cl2 0.00026 -0.00022 0.00015
Cl3 0.00082 -0.00047 -0.00155
Cl4 -0.00179 -0.00171 0.00136

Au15 moved by 0.00198 0.00400 -0.01432; energy -387958.817595
Au1 0.00021 -0.00024 -0.00041
Au2 -0.00006 0.00047 -0.00001
Au3 -0.00103 -0.00035 0.00067
Au4 -0.00221 -0.00099 0.00088
Au5 -0.00002 0.00013 0.00009
Au6 0.00039 0.00016 0.00037
Au7 -0.00083 -0.00027 0.00050
Au8 0.00049 0.00034 0.00009
Au9 0.00036 -0.00040 -0.00010
Au10 0.00048 -0.00124 0.00047
Au11 0.00048 0.00043 0.00141
Au12 -0.00330 -0.00151 0.00096
Au13 -0.00054 0.00050 -0.00035
Au14 -0.00062 0.00044 -0.00029
Au15 0.06065 0.01243 0.10009
Au16 -0.00122 0.00236 0.00075
Au17 0.00017 0.00006 -0.00003
Au18 0.00031 -0.00034 0.00008
Au19 -0.00073 -0.00019 0.00124
Au20 -0.00113 0.00256 0.00037
I1 -0.00042 0.00011 0.00093
I2 0.00081 0.00009 -0.00074
I3 0.00113 -0.00035 -0.00049
I4 0.00018 -0.00006 0.00039
I5 -0.00005 0.00000 -0.00062
I6 0.00098 -0.00119 -0.00020
I7 0.00141 0.00032 -0.00100
I8 0.00021 0.00002 -0.00028
I9 0.00062 0.00228 -0.00200
I10 0.00039 0.00042 0.00077
I11 -0.02973 -0.00908 -0.04983
I12 -0.02870 -0.00972 -0.04935
I13 0.00019 0.00003 0.00070
I14 0.00055 0.00003 -0.00019
I15 -0.00019 -0.00007 -0.00193
I16 0.00082 0.00028 0.00088
Cl1 -0.00113 0.00046 -0.00049
Cl2 0.00077 0.00008 -0.00063
Cl3 0.00092 -0.00035 0.00004
Cl4 -0.00063 0.00233 -0.00276

Au16 moved by 0.01500 -0.00001 0.00000; energy -387958.817442
Au1 0.00022 -0.00012 -0.00023
Au2 -0.00015 0.00020 0.00029
Au3 -0.00025 -0.00018 0.00065
Au4 -0.00002 -0.00145 -0.00094
Au5 -0.00006 0.00009 0.00008
Au6 0.00042 0.00000 0.00063
Au7 0.01827 0.00621 0.00745
Au8 0.00149 -0.00088 -0.00077
Au9 0.00006 -0.00017 0.00019
Au10 0.00044 -0.00121 0.00044
Au11 0.00154 -0.00399 0.00098
Au12 0.00002 0.00101 -0.00015
Au13 -0.00058 0.00048 -0.00037
Au14 -0.00049 0.00033 -0.00044
Au15 0.00134 -0.00430 -0.00031
Au16 -0.10406 -0.02247 0.08495
Au17 0.00017 0.00029 0.00002
Au18 0.00023 -0.00035 0.00012
Au19 0.02132 0.00719 0.00848
Au20 -0.00044 0.00142 -0.00002
I1 -0.00015 0.00023 0.00000
I2 -0.00053 -0.00015 -0.00004
I3 0.00011 0.00021 0.00019
I4 0.00009 0.00009 -0.00001
I5 -0.00009 -0.00011 -0.00063
I6 0.03007 0.00992 -0.05665
I7 0.00216 0.00100 0.00144
I8 0.00026 -0.00013 -0.00017
I9 -0.00108 -0.00048 0.00041
I10 0.00004 0.00023 0.00069
I11 0.00127 -0.00100 0.00187
I12 -0.00046 -0.00046 -0.00017
I13 0.00026 -0.00002 0.00081
I14 0.00065 0.00002 -0.00007
I15 0.00151 0.00074 0.00061
I16 0.00060 0.00008 0.00102
Cl1 -0.00109 0.00030 -0.00060
Cl2 0.00097 -0.00095 0.00179
Cl3 0.00077 -0.00040 -0.00062
Cl4 0.02518 0.00877 -0.05092

Au16 moved by -0.01500 0.00001 0.00000; energy -387958.817449
Au1 0.00026 -0.00006 0.00008
Au2 -0.00011 0.00020 0.00033
Au3 -0.00073 -0.00016 0.00003
Au4 -0.00016 0.00121 -0.00063
Au5 -0.00004 0.00023 0.00029
Au6 0.00041 -0.00006 0.00079
Au7 -0.01726 -0.00584 -0.00705
Au8 0.00011 0.00140 0.00015
Au9 0.00002 -0.00010 0.00034
Au10 0.00049 -0.00134 0.00083
Au11 -0.00083 0.00443 0.00072
Au12 -0.00011 -0.00147 0.00028
Au13 -0.00058 0.00054 -0.00009
Au14 -0.00046 0.00024 0.00023
Au15 -0.00160 0.00447 -0.00025
Au16 0.10389 0.02200 -0.08428
Au17 0.00022 0.00022 0.00044
Au18 0.00043 -0.00036 0.00033
Au19 -0.02497 -0.00845 -0.00696
Au20 -0.00029 -0.00146 0.00012
I1 -0.00017 0.00027 -0.00002
I2 0.00029 0.00007 -0.00040
I3 0.00067 0.00078 0.00009
I4 0.00000 0.00005 0.00032
I5 0.00002 -0.00013 -0.00063
I6 -0.02944 -0.00976 0.05553
I7 -0.00130 -0.00065 -0.00231
I8 0.00022 -0.00021 -0.00026
I9 0.00045 -0.00016 0.00009
I10 0.00000 0.00043 0.00030
I11 -0.00112 0.00141 -0.00247
I12 0.00122 0.00080 0.00026
I13 0.00023 0.00003 0.00045
I14 0.00047 -0.00008 -0.00035
I15 -0.00230 -0.00103 -0.00396
I16 0.00054 0.00037 0.00014
Cl1 -0.00115 0.00038 -0.00102
Cl2 0.00002 0.00080 -0.00225
Cl3 0.00098 -0.00041 -0.00090
Cl4 -0.02829 -0.00860 0.05170

Au16 moved by -0.00003 0.01500 0.00001; energy -387958.817862
Au1 0.00024 -0.00008 -0.00019
Au2 -0.00012 0.00019 0.00029
Au3 -0.00047 -0.00005 0.00029
Au4 -0.00127 -0.00034 -0.00075
Au5 -0.00006 0.00013 0.00016
Au6 0.00041 0.00000 0.00069
Au7 0.00596 0.00107 0.00252
Au8 -0.00055 0.00011 -0.00030
Au9 0.00005 -0.00014 0.00026
Au10 0.00048 -0.00132 0.00057
Au11 -0.00363 0.01332 0.00074
Au12 0.00144 0.00043 -0.00019
Au13 -0.00056 0.00046 -0.00048
Au14 -0.00048 0.00025 -0.00001
Au15 -0.00467 0.01334 -0.00012
Au16 -0.02213 -0.04814 0.02991
Au17 0.00019 0.00020 0.00024
Au18 0.00030 -0.00035 0.00020
Au19 0.00725 0.00104 0.00354
Au20 0.00081 0.00040 -0.00012
I1 -0.00019 0.00024 -0.00010
I2 -0.00024 -0.00041 0.00021
I3 0.00027 0.00015 0.00037
I4 0.00006 0.00005 0.00011
I5 -0.00005 -0.00015 -0.00063
I6 0.00985 0.00482 -0.01937
I7 0.00112 0.00043 0.00007
I8 0.00018 -0.00020 -0.00019
I9 0.00106 0.00253 0.00410
I10 -0.00005 0.00031 0.00063
I11 -0.00255 0.00104 -0.00308
I12 0.00131 0.00225 0.00361
I13 0.00011 0.00022 0.00113
I14 0.00060 -0.00004 -0.00017
I15 0.00049 0.00012 -0.00098
I16 0.00062 0.00045 0.00026
Cl1 -0.00110 0.00037 -0.00082
Cl2 -0.00177 0.00071 -0.00328
Cl3 0.00085 -0.00047 -0.00069
Cl4 0.00624 0.00707 -0.01842

Au16 moved by 0.00003 -0.01500 -0.00001; energy -387958.817869
Au1 0.00024 -0.00010 0.00005
Au2 -0.00014 0.00021 0.00033
Au3 -0.00051 -0.00029 0.00040
Au4 0.00115 0.00008 -0.00082
Au5 -0.00005 0.00020 0.00021
Au6 0.00043 -0.00006 0.00073
Au7 -0.00642 -0.00131 -0.00229
Au8 0.00209 0.00043 -0.00031
Au9 0.00004 -0.00013 0.00027
Au10 0.00045 -0.00122 0.00070
Au11 0.00481 -0.01408 0.00096
Au12 -0.00152 -0.00085 0.00032
Au13 -0.00060 0.00056 0.00001
Au14 -0.00048 0.00032 -0.00020
Au15 0.00395 -0.01209 -0.00043
Au16 0.02167 0.04780 -0.02930
Au17 0.00020 0.00031 0.00022
Au18 0.00036 -0.00036 0.00025
Au19 -0.00928 -0.00161 -0.00187
Au20 -0.00156 -0.00048 0.00021
I1 -0.00012 0.00026 0.00007
I2 0.00000 0.00032 -0.00066
I3 0.00050 0.00083 -0.00008
I4 0.00003 0.00009 0.00020
I5 -0.00002 -0.00009 -0.00064
I6 -0.00957 -0.00532 0.02033
I7 -0.00034 -0.00010 -0.00100
I8 0.00030 -0.00015 -0.00023
I9 -0.00172 -0.00324 -0.00369
I10 0.00008 0.00035 0.00035
I11 0.00264 -0.00064 0.00246
I12 -0.00053 -0.00187 -0.00344
I13 0.00038 -0.00020 0.00013
I14 0.00053 -0.00002 -0.00026
I15 -0.00118 -0.00039 -0.00228
I16 0.00051 0.00000 0.00090
Cl1 -0.00114 0.00032 -0.00080
Cl2 0.00283 -0.00086 0.00286
Cl3 0.00089 -0.00035 -0.00083
Cl4 -0.00889 -0.00628 0.01715

Au16 moved by -0.00198 -0.00400 0.01432; energy -387958.817018
Au1 0.00014 0.00002 0.00030
Au2 -0.00011 0.00019 0.00040
Au3 -0.00079 -0.00012 -0.00012
Au4 -0.00003 0.00008 -0.00103
Au5 0.00000 0.00033 0.00041
Au6 0.00048 -0.00031 0.00110
Au7 -0.01087 -0.00344 -0.00447
Au8 0.00094 0.00051 -0.00052
Au9 0.00003 0.00004 0.00053
Au10 0.00053 -0.00138 0.00095
Au11 0.00133 -0.00290 0.00019
Au12 -0.00060 -0.00065 -0.00033
Au13 -0.00070 0.00067 0.00018
Au14 -0.00047 0.00023 0.00022
Au15 0.00089 -0.00272 -0.00068
Au16 0.10011 0.04405 -0.14285
Au17 0.00020 0.00032 0.00052
Au18 0.00045 -0.00054 0.00051
Au19 -0.01496 -0.00453 -0.00731
Au20 -0.00081 -0.00047 -0.00030
I1 -0.00017 0.00026 -0.00003
I2 0.00027 0.00031 -0.00011
I3 0.00072 0.00078 0.00027
I4 0.00028 0.00017 -0.00010
I5 0.00037 -0.00001 -0.00089
I6 -0.04324 -0.01600 0.07894
I7 0.00051 0.00007 -0.00079
I8 0.00020 -0.00019 -0.00035
I9 -0.00008 0.00064 0.00015
I10 0.00005 0.00048 0.00027
I11 0.00198 -0.00084 0.00136
I12 0.00080 0.00144 0.00044
I13 0.00029 0.00010 0.00040
I14 0.00025 -0.00009 -0.00064
I15 -0.00050 -0.00035 -0.00196
I16 0.00065 0.00002 0.00052
Cl1 -0.00116 0.00040 -0.00117
Cl2 0.00240 -0.00107 0.00194
Cl3 0.00099 -0.00030 -0.00156
Cl4 -0.04037 -0.01521 0.07564

Au16 moved by 0.00198 0.00400 -0.01432; energy -387958.817001
Au1 0.00034 -0.00021 -0.00044
Au2 -0.00015 0.00021 0.00022
Au3 -0.00019 -0.00021 0.00081
Au4 -0.00008 -0.00033 -0.00053
Au5 -0.00010 0.00000 -0.00004
Au6 0.00036 0.00025 0.00031
Au7 0.01029 0.00320 0.00475
Au8 0.00059 0.00001 -0.00009
Au9 0.00006 -0.00031 0.00001
Au10 0.00040 -0.00116 0.00031
Au11 -0.00060 0.00339 0.00147
Au12 0.00051 0.00018 0.00047
Au13 -0.00046 0.00035 -0.00064
Au14 -0.00049 0.00034 -0.00043
Au15 -0.00116 0.00280 0.00016
Au16 -0.10081 -0.04455 0.14423
Au17 0.00019 0.00019 -0.00006
Au18 0.00021 -0.00016 -0.00006
Au19 0.01297 0.00391 0.00887
Au20 0.00008 0.00045 0.00040
I1 -0.00015 0.00024 0.00001
I2 -0.00051 -0.00039 -0.00034
I3 0.00005 0.00020 0.00001
I4 -0.00019 -0.00003 0.00040
I5 -0.00043 -0.00024 -0.00037
I6 0.04717 0.01681 -0.08290
I7 0.00028 0.00026 -0.00013
I8 0.00028 -0.00015 -0.00008
I9 -0.00056 -0.00132 0.00034
I10 -0.00001 0.00018 0.00072
I11 -0.00188 0.00127 -0.00194
I12 -0.00004 -0.00106 -0.00035
I13 0.00020 -0.00008 0.00086
I14 0.00086 0.00003 0.00022
I15 -0.00021 0.00008 -0.00134
I16 0.00049 0.00042 0.00064
Cl1 -0.00108 0.00028 -0.00045
Cl2 -0.00133 0.00090 -0.00240
Cl3 0.00075 -0.00052 0.00005
Cl4 0.03436 0.01477 -0.07266

Au17 moved by 0.01500 -0.00001 0.00000; energy -387958.817870
Au1 0.00005 0.00110 -0.00005
Au2 -0.00001 0.00026 0.00026
Au3 -0.00048 -0.00023 0.00002
Au4 -0.00007 -0.00009 -0.00070
Au5 0.00061 -0.00123 -0.00001
Au6 0.01553 0.00516 0.00107
Au7 -0.00025 -0.00006 0.00011
Au8 0.00079 0.00026 -0.00033
Au9 0.00034 -0.00135 0.00019
Au10 0.00219 -0.01063 0.00338
Au11 0.00035 0.00026 0.00086
Au12 -0.00007 -0.00023 -0.00005
Au13 -0.00073 0.00202 -0.00017
Au14 -0.00016 -0.00293 0.00186
Au15 -0.00019 -0.00002 -0.00027
Au16 -0.00031 -0.00029 0.00037
Au17 -0.04761 0.01949 0.02738
Au18 0.01322 0.00360 0.00015
Au19 -0.00102 -0.00031 0.00076
Au20 -0.00037 -0.00003 -0.00002
I1 -0.00049 0.00022 0.00014
I2 0.00004 0.00012 0.00032
I3 0.00037 0.00061 0.00037
I4 0.00103 0.00247 -0.00264
I5 0.00096 0.00271 -0.00438
I6 0.00007 -0.00018 0.00047
I7 0.00038 0.00017 -0.00054
I8 -0.00018 -0.00008 0.00012
I9 -0.00038 -0.00033 0.00021
I10 0.00029 -0.00025 0.00092
I11 0.00023 0.00014 -0.00053
I12 0.00039 0.00014 0.00010
I13 0.00053 -0.00105 0.00139
I14 0.00289 -0.00126 0.00365
I15 -0.00037 -0.00011 -0.00160
I16 0.00524 -0.00952 -0.01753
Cl1 0.00456 -0.00715 -0.01694
Cl2 0.00052 -0.00008 -0.00023
Cl3 0.00328 -0.00168 0.00260
Cl4 -0.00115 0.00035 -0.00069

Au17 moved by -0.01500 0.00001 0.00000; energy -387958.817865
Au1 0.00044 -0.00128 -0.00010
Au2 -0.00025 0.00014 0.00036
Au3 -0.00050 -0.00010 0.00066
Au4 -0.00005 -0.00016 -0.00089
Au5 -0.00075 0.00159 0.00040
Au6 -0.01330 -0.00469 0.00039
Au7 -0.00029 -0.00014 0.00018
Au8 0.00074 0.00025 -0.00028
Au9 -0.00023 0.00106 0.00034
Au10 -0.00133 0.00801 -0.00221
Au11 0.00035 0.00033 0.00083
Au12 -0.00003 -0.00022 0.00019
Au13 -0.00043 -0.00098 -0.00029
Au14 -0.00077 0.00354 -0.00202
Au15 -0.00004 0.00001 -0.00028
Au16 -0.00027 -0.00027 0.00036
Au17 0.04784 -0.01881 -0.02687
Au18 -0.01392 -0.00478 0.00032
Au19 -0.00095 -0.00032 0.00083
Au20 -0.00035 -0.00001 0.00011
I1 0.00018 0.00028 -0.00016
I2 -0.00028 -0.00020 -0.00078
I3 0.00040 0.00037 -0.00008
I4 -0.00095 -0.00237 0.00298
I5 -0.00104 -0.00293 0.00309
I6 0.00009 -0.00009 0.00056
I7 0.00042 0.00016 -0.00038
I8 0.00065 -0.00028 -0.00056
I9 -0.00026 -0.00034 0.00028
I10 -0.00026 0.00091 0.00008
I11 -0.00009 0.00028 -0.00006
I12 0.00037 0.00023 0.00000
I13 -0.00004 0.00107 -0.00014
I14 -0.00178 0.00121 -0.00414
I15 -0.00033 -0.00016 -0.00167
I16 -0.00385 0.01003 0.01869
Cl1 -0.00690 0.00759 0.01523
Cl2 0.00052 -0.00007 -0.00024
Cl3 -0.00148 0.00083 -0.00403
Cl4 -0.00127 0.00032 -0.00071

Au17 moved by -0.00003 0.01500 0.00001; energy -387958.817467
Au1 0.00149 0.00021 0.00006
Au2 -0.00003 0.00045 0.00003
Au3 -0.00044 -0.00010 0.00063
Au4 -0.00006 -0.00013 -0.00064
Au5 -0.00142 0.00027 0.00043
Au6 0.00495 0.00121 0.00089
Au7 -0.00027 -0.00014 0.00016
Au8 0.00070 0.00022 -0.00017
Au9 -0.00117 -0.00029 0.00036
Au10 -0.00870 0.02460 -0.00773
Au11 0.00036 0.00029 0.00100
Au12 -0.00010 -0.00027 0.00024
Au13 0.00085 0.00123 0.00016
Au14 -0.00426 0.01024 -0.00611
Au15 -0.00008 -0.00005 -0.00008
Au16 -0.00026 -0.00033 0.00042
Au17 0.01920 -0.10106 -0.08659
Au18 0.00458 0.00090 0.00018
Au19 -0.00097 -0.00033 0.00083
Au20 -0.00038 -0.00001 0.00017
I1 0.00002 -0.00007 -0.00005
I2 -0.00009 -0.00005 -0.00045
I3 0.00049 0.00045 -0.00002
I4 0.00114 0.00098 -0.00180
I5 0.00086 0.00036 -0.00315
I6 0.00003 -0.00008 0.00064
I7 0.00043 0.00019 -0.00043
I8 0.00032 -0.00057 -0.00038
I9 -0.00028 -0.00049 0.00018
I10 -0.00061 0.00149 -0.00106
I11 0.00011 0.00020 -0.00063
I12 0.00034 0.00024 -0.00007
I13 -0.00073 0.00187 -0.00206
I14 0.00122 -0.00098 -0.00023
I15 -0.00035 -0.00011 -0.00166
I16 -0.00884 0.03333 0.05992
Cl1 -0.00842 0.02694 0.04895
Cl2 0.00058 -0.00005 -0.00042
Cl3 0.00102 -0.00091 -0.00083
Cl4 -0.00124 0.00035 -0.00069

Au17 moved by 0.00003 -0.01500 -0.00001; energy -387958.817452
Au1 -0.00101 -0.00044 -0.00021
Au2 -0.00022 -0.00005 0.00059
Au3 -0.00054 -0.00023 0.00006
Au4 -0.00006 -0.00012 -0.00095
Au5 0.00132 0.00007 -0.00004
Au6 -0.00397 -0.00126 0.00054
Au7 -0.00027 -0.00006 0.00013
Au8 0.00083 0.00029 -0.00043
Au9 0.00125 0.00000 0.00016
Au10 0.01037 -0.02909 0.00909
Au11 0.00034 0.00030 0.00068
Au12 0.00000 -0.00018 -0.00010
Au13 -0.00200 -0.00013 -0.00061
Au14 0.00299 -0.00882 0.00579
Au15 -0.00015 0.00003 -0.00047
Au16 -0.00032 -0.00022 0.00031
Au17 -0.01930 0.10292 0.08687
Au18 -0.00407 -0.00161 0.00028
Au19 -0.00100 -0.00031 0.00076
Au20 -0.00034 -0.00003 -0.00008
I1 -0.00033 0.00057 0.00004
I2 -0.00015 -0.00003 0.00000
I3 0.00028 0.00054 0.00031
I4 -0.00106 -0.00082 0.00210
I5 -0.00094 -0.00066 0.00188
I6 0.00012 -0.00019 0.00039
I7 0.00037 0.00014 -0.00048
I8 0.00015 0.00022 -0.00007
I9 -0.00036 -0.00018 0.00031
I10 0.00063 -0.00076 0.00201
I11 0.00003 0.00022 0.00004
I12 0.00042 0.00013 0.00018
I13 0.00125 -0.00196 0.00340
I14 -0.00007 0.00091 -0.00017
I15 -0.00036 -0.00016 -0.00161
I16 0.00956 -0.03230 -0.05641
Cl1 0.00664 -0.02709 -0.05280
Cl2 0.00046 -0.00009 -0.00005
Cl3 0.00070 0.00011 -0.00070
Cl4 -0.00118 0.00032 -0.00071

Au17 moved by -0.00198 -0.00400 0.01432; energy -387958.817551
Au1 -0.00008 -0.00003 -0.00036
Au2 -0.00011 0.00035 0.00001
Au3 -0.00041 -0.00007 0.00071
Au4 -0.00012 -0.00013 -0.00063
Au5 0.00008 0.00049 -0.00037
Au6 -0.00260 -0.00107 -0.00007
Au7 -0.00019 -0.00003 0.00029
Au8 0.00067 0.00023 -0.00012
Au9 0.00022 0.00015 -0.00007
Au10 -0.00013 0.00110 -0.00466
Au11 0.00057 0.00019 0.00113
Au12 -0.00014 -0.00037 0.00029
Au13 -0.00080 0.00018 -0.00073
Au14 -0.00160 0.00408 -0.00035
Au15 0.00004 -0.00005 -0.00007
Au16 -0.00049 -0.00025 0.00061
Au17 0.02725 -0.05796 -0.10673
Au18 -0.00286 -0.00135 -0.00032
Au19 -0.00086 -0.00027 0.00097
Au20 -0.00046 -0.00021 0.00031
I1 0.00004 0.00019 0.00019
I2 0.00003 -0.00008 -0.00034
I3 0.00054 0.00049 0.00001
I4 -0.00131 -0.00178 0.00214
I5 -0.00173 -0.00233 0.00221
I6 0.00017 -0.00044 0.00025
I7 0.00043 0.00015 -0.00055
I8 0.00043 -0.00031 -0.00004
I9 -0.00037 -0.00011 -0.00049
I10 0.00018 -0.00048 0.00086
I11 -0.00012 0.00014 -0.00029
I12 0.00031 0.00044 -0.00031
I13 0.00043 -0.00068 0.00133
I14 0.00218 -0.00046 0.00096
I15 -0.00031 -0.00013 -0.00167
I16 -0.01032 0.03595 0.05931
Cl1 -0.00967 0.02476 0.04845
Cl2 0.00049 -0.00004 -0.00055
Cl3 0.00182 -0.00055 -0.00012
Cl4 -0.00117 0.00028 -0.00122

Au17 moved by 0.00198 0.00400 -0.01432; energy -387958.817550
Au1 0.00057 -0.00014 0.00021
Au2 -0.00014 0.00005 0.00061
Au3 -0.00057 -0.00026 -0.00002
Au4 0.00000 -0.00012 -0.00096
Au5 -0.00017 -0.00015 0.00075
Au6 0.00346 0.00101 0.00153
Au7 -0.00035 -0.00017 0.00000
Au8 0.00087 0.00029 -0.00048
Au9 -0.00015 -0.00043 0.00060
Au10 0.00101 -0.00347 0.00572
Au11 0.00013 0.00040 0.00055
Au12 0.00004 -0.00008 -0.00015
Au13 -0.00035 0.00082 0.00027
Au14 0.00071 -0.00368 0.00023
Au15 -0.00027 0.00004 -0.00048
Au16 -0.00008 -0.00030 0.00011
Au17 -0.02683 0.05814 0.10662
Au18 0.00347 0.00063 0.00075
Au19 -0.00111 -0.00037 0.00062
Au20 -0.00026 0.00017 -0.00022
I1 -0.00035 0.00032 -0.00020
I2 -0.00027 0.00000 -0.00011
I3 0.00023 0.00050 0.00027
I4 0.00136 0.00189 -0.00184
I5 0.00170 0.00213 -0.00349
I6 -0.00002 0.00018 0.00077
I7 0.00036 0.00018 -0.00037
I8 0.00004 -0.00003 -0.00039
I9 -0.00028 -0.00056 0.00098
I10 -0.00014 0.00115 0.00013
I11 0.00026 0.00027 -0.00030
I12 0.00045 -0.00007 0.00041
I13 0.00006 0.00070 -0.00007
I14 -0.00107 0.00040 -0.00138
I15 -0.00039 -0.00014 -0.00161
I16 0.01090 -0.03308 -0.05577
Cl1 0.00796 -0.02621 -0.05180
Cl2 0.00054 -0.00010 0.00008
Cl3 -0.00007 -0.00027 -0.00140
Cl4 -0.00124 0.00038 -0.00017

Au18 moved by 0.01500 -0.00001 0.00000; energy -387958.817913
Au1 0.00148 -0.00573 -0.00216
Au2 -0.00033 0.00166 0.00024
Au3 -0.00051 -0.00018 0.00036
Au4 -0.00001 -0.00016 -0.00079
Au5 0.00108 -0.00496 -0.00188
Au6 0.00075 -0.00130 0.00082
Au7 -0.00026 -0.00007 0.00009
Au8 0.00073 0.00022 -0.00015
Au9 0.01297 0.00398 0.00001
Au10 0.00083 -0.00258 0.00072
Au11 0.00034 0.00028 0.00082
Au12 -0.00006 -0.00021 0.00009
Au13 -0.00043 0.00070 -0.00016
Au14 -0.00067 0.00178 -0.00018
Au15 -0.00013 -0.00002 -0.00026
Au16 -0.00039 -0.00031 0.00046
Au17 0.01444 0.00486 -0.00002
Au18 -0.04189 0.01403 -0.02142
Au19 -0.00102 -0.00033 0.00094
Au20 -0.00033 -0.00005 0.00006
I1 0.00103 0.00292 0.00328
I2 -0.00014 -0.00002 -0.00025
I3 0.00034 0.00043 0.00020
I4 0.00259 -0.00681 0.01383
I5 -0.00043 -0.00023 -0.00077
I6 0.00023 -0.00022 0.00071
I7 0.00024 0.00010 -0.00034
I8 0.00050 -0.00102 -0.00074
I9 -0.00039 -0.00036 0.00034
I10 0.00029 -0.00058 -0.00006
I11 0.00004 0.00016 -0.00022
I12 0.00034 0.00019 0.00003
I13 -0.00016 -0.00010 0.00052
I14 0.00338 -0.00688 0.01356
I15 -0.00023 -0.00001 -0.00201
I16 0.00168 0.00298 0.00385
Cl1 0.00132 -0.00088 -0.00427
Cl2 0.00062 -0.00006 -0.00019
Cl3 0.00320 -0.00162 -0.00408
Cl4 -0.00105 0.00039 -0.00100

Au18 moved by -0.01500 0.00001 0.00000; energy -387958.817904
Au1 -0.00102 0.00546 0.00208
Au2 0.00008 -0.00126 0.00039
Au3 -0.00047 -0.00015 0.00033
Au4 -0.00012 -0.00009 -0.00078
Au5 -0.00116 0.00537 0.00221
Au6 0.00005 0.00126 0.00058
Au7 -0.00027 -0.00013 0.00020
Au8 0.00081 0.00031 -0.00045
Au9 -0.01425 -0.00474 0.00056
Au10 0.00013 0.00001 0.00055
Au11 0.00036 0.00030 0.00086
Au12 -0.00004 -0.00024 0.00005
Au13 -0.00073 0.00033 -0.00031
Au14 -0.00030 -0.00120 -0.00005
Au15 -0.00011 0.00000 -0.00029
Au16 -0.00019 -0.00025 0.00026
Au17 -0.01270 -0.00386 0.00044
Au18 0.04255 -0.01471 0.02185
Au19 -0.00096 -0.00030 0.00065
Au20 -0.00039 0.00000 0.00003
I1 -0.00134 -0.00245 -0.00334
I2 -0.00010 -0.00007 -0.00021
I3 0.00042 0.00056 0.00009
I4 -0.00269 0.00694 -0.01366
I5 0.00036 -0.00001 -0.00049
I6 -0.00008 -0.00006 0.00031
I7 0.00055 0.00024 -0.00060
I8 -0.00002 0.00067 0.00031
I9 -0.00025 -0.00031 0.00014
I10 -0.00026 0.00125 0.00106
I11 0.00010 0.00025 -0.00037
I12 0.00042 0.00017 0.00009
I13 0.00066 0.00012 0.00074
I14 -0.00208 0.00681 -0.01385
I15 -0.00046 -0.00027 -0.00127
I16 -0.00057 -0.00250 -0.00266
Cl1 -0.00351 0.00155 0.00258
Cl2 0.00041 -0.00009 -0.00028
Cl3 -0.00151 0.00082 0.00265
Cl4 -0.00136 0.00027 -0.00040

Au18 moved by -0.00003 0.01500 0.00001; energy -387958.817524
Au1 -0.00595 0.01664 0.00645
Au2 0.00127 0.00044 0.00012
Au3 -0.00045 -0.00023 0.00030
Au4 -0.00004 -0.00018 -0.00087
Au5 -0.00645 0.01718 0.00655
Au6 -0.00079 -0.00011 0.00055
Au7 -0.00029 -0.00009 -0.00008
Au8 0.00079 0.00027 -0.00052
Au9 0.00410 0.00111 0.00014
Au10 -0.00073 -0.00135 0.00048
Au11 0.00029 0.00027 0.00069
Au12 -0.00004 -0.00022 0.00005
Au13 -0.00047 0.00071 -0.00001
Au14 0.00097 0.00061 -0.00029
Au15 -0.00008 -0.00007 -0.00030
Au16 -0.00028 -0.00027 0.00017
Au17 0.00441 0.00151 0.00011
Au18 0.01478 -0.09320 0.08347
Au19 -0.00100 -0.00032 0.00061
Au20 -0.00035 -0.00008 -0.00004
I1 0.00109 0.00127 0.00225
I2 -0.00014 -0.00003 -0.00025
I3 0.00034 0.00060 -0.00003
I4 -0.00597 0.02584 -0.05021
I5 0.00005 -0.00044 -0.00054
I6 0.00011 -0.00016 0.00079
I7 0.00046 -0.00007 -0.00038
I8 -0.00050 0.00123 0.00188
I9 -0.00027 -0.00048 0.00030
I10 -0.00080 0.00180 0.00258
I11 0.00003 0.00027 -0.00050
I12 0.00036 0.00019 0.00006
I13 0.00032 -0.00031 0.00073
I14 -0.00567 0.02746 -0.05365
I15 -0.00029 -0.00014 -0.00149
I16 0.00182 0.00125 0.00280
Cl1 -0.00098 -0.00021 -0.00075
Cl2 0.00059 -0.00005 0.00001
Cl3 0.00101 -0.00097 -0.00070
Cl4 -0.00124 0.00033 -0.00046

Au18 moved by 0.00003 -0.01500 -0.00001; energy -387958.817534
Au1 0.00700 -0.01835 -0.00668
Au2 -0.00153 -0.00010 0.00052
Au3 -0.00053 -0.00010 0.00039
Au4 -0.00008 -0.00007 -0.00070
Au5 0.00582 -0.01545 -0.00609
Au6 0.00162 0.00006 0.00086
Au7 -0.00024 -0.00010 0.00037
Au8 0.00075 0.00026 -0.00009
Au9 -0.00415 -0.00139 0.00040
Au10 0.00165 -0.00120 0.00079
Au11 0.00041 0.00031 0.00099
Au12 -0.00005 -0.00023 0.00009
Au13 -0.00068 0.00031 -0.00046
Au14 -0.00192 0.00002 0.00006
Au15 -0.00016 0.00006 -0.00025
Au16 -0.00029 -0.00028 0.00056
Au17 -0.00389 -0.00099 0.00033
Au18 -0.01417 0.09260 -0.08295
Au19 -0.00097 -0.00031 0.00098
Au20 -0.00037 0.00003 0.00013
I1 -0.00141 -0.00073 -0.00228
I2 -0.00010 -0.00006 -0.00020
I3 0.00042 0.00040 0.00031
I4 0.00632 -0.02618 0.05246
I5 -0.00012 0.00019 -0.00070
I6 0.00004 -0.00011 0.00023
I7 0.00033 0.00041 -0.00056
I8 0.00096 -0.00150 -0.00225
I9 -0.00038 -0.00019 0.00019
I10 0.00085 -0.00121 -0.00165
I11 0.00011 0.00013 -0.00009
I12 0.00040 0.00017 0.00006
I13 0.00017 0.00033 0.00052
I14 0.00653 -0.02703 0.05123
I15 -0.00041 -0.00014 -0.00178
I16 -0.00069 -0.00083 -0.00164
Cl1 -0.00128 0.00091 -0.00084
Cl2 0.00044 -0.00010 -0.00047
Cl3 0.00075 0.00014 -0.00083
Cl4 -0.00117 0.00034 -0.00095

Au18 moved by -0.00198 -0.00400 0.01432; energy -387958.817036
Au1 0.00416 -0.01050 -0.00455
Au2 -0.00057 -0.00025 0.00002
Au3 -0.00040 -0.00016 0.00053
Au4 -0.00038 -0.00006 -0.00042
Au5 0.00377 -0.01001 -0.00389
Au6 0.00089 0.00007 0.00037
Au7 -0.00008 0.00012 0.00062
Au8 0.00072 0.00023 0.00003
Au9 -0.00293 -0.00111 -0.00023
Au10 0.00090 -0.00117 0.00032
Au11 0.00054 0.00052 0.00121
Au12 -0.00005 -0.00026 0.00015
Au13 -0.00069 0.00024 -0.00063
Au14 -0.00094 -0.00022 -0.00042
Au15 -0.00004 0.00001 -0.00011
Au16 -0.00038 -0.00030 0.00067
Au17 -0.00274 -0.00068 -0.00027
Au18 -0.01862 0.10200 -0.14044
Au19 -0.00096 -0.00025 0.00106
Au20 -0.00063 0.00000 0.00039
I1 0.00054 0.00100 0.00007
I2 -0.00022 -0.00004 -0.00032
I3 0.00033 0.00095 0.00004
I4 0.01046 -0.04292 0.07581
I5 -0.00016 0.00013 -0.00041
I6 0.00016 -0.00007 0.00026
I7 0.00043 0.00011 -0.00157
I8 0.00038 0.00022 -0.00050
I9 -0.00031 -0.00038 -0.00067
I10 0.00016 0.00065 0.00017
I11 0.00007 0.00053 -0.00046
I12 0.00029 0.00020 -0.00006
I13 0.00014 0.00026 0.00081
I14 0.01015 -0.04164 0.07328
I15 -0.00055 -0.00012 -0.00168
I16 0.00122 0.00097 0.00060
Cl1 -0.00297 0.00123 0.00092
Cl2 0.00040 -0.00012 -0.00062
Cl3 -0.00097 0.00050 0.00096
Cl4 -0.00113 0.00037 -0.00104

Au18 moved by 0.00198 0.00400 -0.01432; energy -387958.817027
Au1 -0.00366 0.01030 0.00440
Au2 0.00032 0.00067 0.00062
Au3 -0.00059 -0.00017 0.00016
Au4 0.00026 -0.00019 -0.00115
Au5 -0.00390 0.01036 0.00427
Au6 -0.00004 -0.00012 0.00103
Au7 -0.00046 -0.00031 -0.00032
Au8 0.00082 0.00029 -0.00063
Au9 0.00292 0.00080 0.00074
Au10 0.00001 -0.00138 0.00095
Au11 0.00016 0.00006 0.00047
Au12 -0.00005 -0.00019 -0.00001
Au13 -0.00046 0.00079 0.00016
Au14 -0.00001 0.00078 0.00019
Au15 -0.00020 -0.00002 -0.00044
Au16 -0.00020 -0.00025 0.00006
Au17 0.00322 0.00123 0.00074
Au18 0.01929 -0.10281 0.14100
Au19 -0.00101 -0.00038 0.00053
Au20 -0.00010 -0.00004 -0.00030
I1 -0.00085 -0.00049 -0.00006
I2 -0.00001 -0.00004 -0.00013
I3 0.00044 0.00005 0.00024
I4 -0.00936 0.03973 -0.07096
I5 0.00009 -0.00037 -0.00084
I6 -0.00002 -0.00020 0.00076
I7 0.00036 0.00023 0.00063
I8 0.00009 -0.00056 0.00008
I9 -0.00033 -0.00029 0.00115
I10 -0.00013 0.00001 0.00081
I11 0.00007 -0.00013 -0.00012
I12 0.00047 0.00017 0.00017
I13 0.00035 -0.00024 0.00045
I14 -0.01006 0.04501 -0.07837
I15 -0.00015 -0.00015 -0.00159
I16 -0.00009 -0.00052 0.00054
Cl1 0.00076 -0.00055 -0.00253
Cl2 0.00064 -0.00002 0.00016
Cl3 0.00268 -0.00131 -0.00246
Cl4 -0.00128 0.00030 -0.00037

Au19 moved by 0.01500 -0.00001 0.00000; energy -387958.817434
Au1 0.00021 -0.00008 0.00012
Au2 -0.00015 0.00021 0.00041
Au3 -0.00044 0.00121 0.00052
Au4 0.00143 -0.00428 -0.00083
Au5 -0.00005 0.00019 0.00039
Au6 0.00038 -0.00015 0.00090
Au7 0.00006 -0.00151 0.00039
Au8 0.00582 0.00221 -0.00566
Au9 0.00002 -0.00013 0.00035
Au10 0.00047 -0.00138 0.00081
Au11 0.00105 -0.00106 0.00092
Au12 0.00019 -0.00034 -0.00021
Au13 -0.00067 0.00059 -0.00009
Au14 -0.00049 0.00030 -0.00002
Au15 -0.00019 0.00133 -0.00017
Au16 0.02370 0.00837 -0.00882
Au17 0.00016 0.00027 0.00036
Au18 0.00030 -0.00037 0.00024
Au19 -0.10472 -0.01973 -0.08747
Au20 0.00089 -0.00445 0.00003
I1 -0.00013 0.00025 0.00000
I2 -0.00048 -0.00011 -0.00031
I3 -0.00050 0.00006 0.00005
I4 0.00007 0.00008 0.00024
I5 0.00007 -0.00009 -0.00083
I6 0.00182 0.00058 -0.00194
I7 0.00111 -0.00075 -0.00270
I8 0.00020 -0.00021 -0.00053
I9 0.00067 -0.00154 -0.00194
I10 -0.00006 0.00042 0.00035
I11 -0.00073 -0.00016 -0.00024
I12 0.00002 0.00001 0.00002
I13 0.00013 -0.00001 0.00037
I14 0.00049 -0.00004 -0.00018
I15 0.03704 0.01111 0.05494
I16 0.00060 0.00022 0.00056
Cl1 -0.00114 0.00037 -0.00103
Cl2 0.00118 0.00044 -0.00142
Cl3 0.00086 -0.00038 -0.00095
Cl4 0.03081 0.00858 0.05338

Au19 moved by -0.01500 0.00001 0.00000; energy -387958.817471
Au1 0.00028 -0.00010 -0.00027
Au2 -0.00011 0.00019 0.00021
Au3 -0.00055 -0.00154 0.00015
Au4 -0.00157 0.00421 -0.00075
Au5 -0.00005 0.00014 -0.00001
Au6 0.00046 0.00009 0.00051
Au7 -0.00068 0.00132 -0.00013
Au8 -0.00472 -0.00186 0.00520
Au9 0.00007 -0.00015 0.00018
Au10 0.00046 -0.00117 0.00045
Au11 -0.00029 0.00164 0.00079
Au12 -0.00029 -0.00010 0.00035
Au13 -0.00049 0.00044 -0.00038
Au14 -0.00046 0.00027 -0.00019
Au15 -0.00004 -0.00135 -0.00037
Au16 -0.02258 -0.00829 0.00939
Au17 0.00023 0.00024 0.00010
Au18 0.00036 -0.00033 0.00021
Au19 0.10136 0.01863 0.08930
Au20 -0.00161 0.00426 0.00005
I1 -0.00018 0.00026 -0.00003
I2 0.00025 0.00003 -0.00012
I3 0.00128 0.00096 0.00021
I4 0.00000 0.00006 0.00006
I5 -0.00014 -0.00015 -0.00042
I6 -0.00157 -0.00083 0.00289
I7 -0.00028 0.00108 0.00180
I8 0.00027 -0.00013 0.00010
I9 -0.00133 0.00087 0.00240
I10 0.00010 0.00024 0.00064
I11 0.00086 0.00054 -0.00031
I12 0.00074 0.00036 0.00008
I13 0.00037 0.00003 0.00087
I14 0.00063 -0.00002 -0.00024
I15 -0.03864 -0.01194 -0.06084
I16 0.00053 0.00023 0.00060
Cl1 -0.00110 0.00032 -0.00058
Cl2 -0.00021 -0.00061 0.00097
Cl3 0.00088 -0.00044 -0.00056
Cl4 -0.03219 -0.00739 -0.05232

Au19 moved by -0.00003 0.01500 0.00001; energy -387958.817875
Au1 0.00022 -0.00008 -0.00007
Au2 -0.00016 0.00018 0.00030
Au3 0.00094 0.00042 0.00057
Au4 -0.00485 0.01355 -0.00076
Au5 -0.00006 0.00015 0.00010
Au6 0.00045 -0.00010 0.00083
Au7 -0.00171 -0.00028 0.00002
Au8 0.00273 0.00005 -0.00214
Au9 0.00003 -0.00015 0.00036
Au10 0.00049 -0.00130 0.00067
Au11 -0.00081 0.00015 0.00077
Au12 -0.00007 -0.00010 0.00013
Au13 -0.00063 0.00056 -0.00011
Au14 -0.00049 0.00026 -0.00011
Au15 0.00110 0.00034 -0.00014
Au16 0.00750 0.00102 -0.00254
Au17 0.00020 0.00024 0.00028
Au18 0.00032 -0.00036 0.00029
Au19 -0.02005 -0.04643 -0.02658
Au20 -0.00419 0.01297 0.00015
I1 -0.00016 0.00024 0.00001
I2 -0.00024 -0.00031 -0.00065
I3 0.00160 0.00288 -0.00372
I4 0.00008 0.00005 0.00017
I5 0.00001 -0.00015 -0.00078
I6 0.00089 0.00016 0.00003
I7 -0.00214 0.00078 0.00260
I8 0.00030 -0.00008 0.00000
I9 -0.00308 0.00063 0.00328
I10 0.00007 0.00037 0.00054
I11 0.00117 0.00297 -0.00411
I12 0.00036 -0.00019 -0.00011
I13 0.00021 -0.00008 0.00048
I14 0.00056 -0.00006 -0.00022
I15 0.01091 0.00508 0.01668
I16 0.00053 0.00020 0.00057
Cl1 -0.00115 0.00038 -0.00087
Cl2 0.00099 0.00024 -0.00051
Cl3 0.00082 -0.00030 -0.00100
Cl4 0.00731 0.00610 0.01557

Au19 moved by 0.00003 -0.01500 -0.00001; energy -387958.817884
Au1 0.00026 -0.00010 -0.00008
Au2 -0.00010 0.00022 0.00032
Au3 -0.00195 -0.00079 0.00010
Au4 0.00422 -0.01253 -0.00084
Au5 -0.00005 0.00018 0.00028
Au6 0.00039 0.00005 0.00058
Au7 0.00116 0.00007 0.00027
Au8 -0.00120 0.00048 0.00151
Au9 0.00005 -0.00013 0.00017
Au10 0.00044 -0.00125 0.00059
Au11 0.00151 0.00045 0.00092
Au12 -0.00002 -0.00035 0.00002
Au13 -0.00052 0.00046 -0.00035
Au14 -0.00046 0.00031 -0.00011
Au15 -0.00133 -0.00033 -0.00041
Au16 -0.00803 -0.00164 0.00336
Au17 0.00019 0.00027 0.00018
Au18 0.00034 -0.00035 0.00016
Au19 0.01798 0.04586 0.02820
Au20 0.00392 -0.01439 -0.00010
I1 -0.00016 0.00025 -0.00004
I2 0.00001 0.00023 0.00021
I3 -0.00085 -0.00191 0.00408
I4 0.00000 0.00009 0.00013
I5 -0.00008 -0.00010 -0.00048
I6 -0.00074 -0.00043 0.00100
I7 0.00290 -0.00046 -0.00349
I8 0.00018 -0.00026 -0.00042
I9 0.00248 -0.00128 -0.00285
I10 -0.00003 0.00030 0.00044
I11 -0.00101 -0.00252 0.00346
I12 0.00040 0.00056 0.00022
I13 0.00028 0.00010 0.00076
I14 0.00056 0.00001 -0.00022
I15 -0.01173 -0.00515 -0.02004
I16 0.00060 0.00026 0.00059
Cl1 -0.00109 0.00031 -0.00075
Cl2 0.00005 -0.00039 0.00003
Cl3 0.00092 -0.00052 -0.00050
Cl4 -0.00949 -0.00557 -0.01690

Au19 moved by -0.00198 -0.00400 0.01432; energy -387958.817604
Au1 0.00025 0.00005 0.00022
Au2 -0.00012 0.00018 0.00042
Au3 -0.00074 -0.00035 -0.00029
Au4 0.00086 -0.00325 -0.00115
Au5 -0.00002 0.00032 0.00047
Au6 0.00036 -0.00022 0.00095
Au7 0.00008 -0.00002 -0.00017
Au8 0.00468 0.00175 0.00024
Au9 0.00001 -0.00011 0.00037
Au10 0.00042 -0.00151 0.00091
Au11 0.00105 0.00050 0.00058
Au12 0.00016 -0.00029 -0.00028
Au13 -0.00081 0.00070 0.00002
Au14 -0.00046 0.00027 0.00003
Au15 -0.00028 -0.00014 -0.00071
Au16 0.00186 0.00084 -0.00389
Au17 0.00016 0.00029 0.00038
Au18 0.00048 -0.00052 0.00044
Au19 -0.06661 -0.01169 -0.10013
Au20 0.00032 -0.00285 -0.00041
I1 -0.00012 0.00023 -0.00007
I2 -0.00030 -0.00020 0.00009
I3 -0.00047 -0.00197 0.00260
I4 -0.00022 0.00005 -0.00018
I5 0.00035 -0.00003 -0.00101
I6 -0.00080 -0.00025 0.00103
I7 -0.00059 0.00119 0.00045
I8 0.00013 -0.00012 -0.00039
I9 -0.00119 0.00066 0.00097
I10 -0.00007 0.00040 0.00029
I11 -0.00059 -0.00229 0.00191
I12 0.00024 0.00006 0.00027
I13 0.00052 0.00011 0.00015
I14 0.00027 -0.00006 -0.00056
I15 0.03455 0.01042 0.04971
I16 0.00061 0.00018 0.00053
Cl1 -0.00114 0.00044 -0.00106
Cl2 -0.00047 -0.00028 0.00005
Cl3 0.00086 -0.00035 -0.00091
Cl4 0.02679 0.00786 0.04810

Au19 moved by 0.00198 0.00400 -0.01432; energy -387958.817574
Au1 0.00023 -0.00024 -0.00037
Au2 -0.00014 0.00022 0.00020
Au3 -0.00025 0.00003 0.00097
Au4 -0.00100 0.00305 -0.00040
Au5 -0.00009 0.00002 -0.00009
Au6 0.00047 0.00017 0.00046
Au7 -0.00059 -0.00018 0.00045
Au8 -0.00297 -0.00118 -0.00089
Au9 0.00007 -0.00017 0.00016
Au10 0.00051 -0.00104 0.00036
Au11 -0.00035 0.00009 0.00111
Au12 -0.00026 -0.00016 0.00042
Au13 -0.00035 0.00032 -0.00049
Au14 -0.00049 0.00030 -0.00025
Au15 0.00004 0.00012 0.00016
Au16 -0.00261 -0.00145 0.00482
Au17 0.00022 0.00022 0.00008
Au18 0.00019 -0.00018 0.00001
Au19 0.06483 0.01117 0.10201
Au20 -0.00103 0.00277 0.00046
I1 -0.00020 0.00027 0.00005
I2 0.00007 0.00011 -0.00053
I3 0.00122 0.00292 -0.00230
I4 0.00030 0.00009 0.00049
I5 -0.00042 -0.00021 -0.00025
I6 0.00095 -0.00003 0.00000
I7 0.00138 -0.00086 -0.00139
I8 0.00035 -0.00022 -0.00004
I9 0.00055 -0.00134 -0.00048
I10 0.00010 0.00026 0.00069
I11 0.00074 0.00275 -0.00250
I12 0.00052 0.00030 -0.00016
I13 -0.00002 -0.00010 0.00109
I14 0.00085 0.00000 0.00013
I15 -0.03744 -0.01158 -0.05498
I16 0.00052 0.00027 0.00063
Cl1 -0.00110 0.00025 -0.00056
Cl2 0.00150 0.00013 -0.00052
Cl3 0.00088 -0.00047 -0.00059
Cl4 -0.02717 -0.00642 -0.04794

Au20 moved by 0.01500 -0.00001 0.00000; energy -387958.817536
Au1 0.00020 -0.00003 -0.00025
Au2 -0.00017 0.00019 0.00025
Au3 0.01185 0.00442 0.00655
Au4 -0.00008 0.00119 -0.00097
Au5 -0.00008 0.00015 0.00004
Au6 0.00041 -0.00001 0.00069
Au7 -0.00009 -0.00022 0.00034
Au8 0.00113 -0.00120 -0.00029
Au9 0.00003 -0.00015 0.00019
Au10 0.00044 -0.00127 0.00058
Au11 0.01805 0.00651 0.00813
Au12 0.00026 -0.00165 -0.00018
Au13 -0.00057 0.00048 -0.00030
Au14 -0.00047 0.00032 -0.00035
Au15 0.00119 -0.00394 -0.00038
Au16 -0.00036 0.00090 0.00021
Au17 0.00018 0.00024 0.00012
Au18 0.00036 -0.00034 -0.00005
Au19 0.00027 -0.00430 0.00055
Au20 -0.09156 -0.01620 0.08321
I1 -0.00029 0.00024 0.00005
I2 0.00106 0.00059 0.00161
I3 0.02852 0.00735 -0.05165
I4 0.00001 0.00000 0.00047
I5 -0.00003 -0.00014 -0.00065
I6 -0.00027 -0.00021 0.00066
I7 0.00007 0.00005 -0.00032
I8 0.00028 -0.00013 -0.00039
I9 0.02641 0.00832 -0.05228
I10 -0.00002 0.00030 0.00079
I11 -0.00064 -0.00002 -0.00017
I12 0.00132 -0.00096 0.00224
I13 0.00011 -0.00002 0.00077
I14 0.00055 -0.00011 0.00002
I15 0.00090 -0.00151 0.00061
I16 0.00059 0.00017 0.00078
Cl1 -0.00111 0.00035 -0.00091
Cl2 0.00243 0.00083 0.00157
Cl3 0.00087 -0.00044 -0.00072
Cl4 -0.00172 0.00027 -0.00061

Au20 moved by -0.01500 0.00001 0.00000; energy -387958.817548
Au1 0.00028 -0.00016 0.00010
Au2 -0.00009 0.00021 0.00036
Au3 -0.01399 -0.00518 -0.00597
Au4 -0.00005 -0.00143 -0.00060
Au5 -0.00002 0.00018 0.00033
Au6 0.00042 -0.00005 0.00072
Au7 -0.00045 0.00002 -0.00005
Au8 0.00035 0.00173 -0.00028
Au9 0.00005 -0.00013 0.00034
Au10 0.00050 -0.00127 0.00069
Au11 -0.01584 -0.00537 -0.00631
Au12 -0.00029 0.00119 0.00031
Au13 -0.00058 0.00054 -0.00017
Au14 -0.00048 0.00025 0.00014
Au15 -0.00142 0.00378 -0.00017
Au16 -0.00021 -0.00147 0.00050
Au17 0.00021 0.00027 0.00035
Au18 0.00030 -0.00036 0.00050
Au19 -0.00223 0.00380 0.00105
Au20 0.09051 0.01598 -0.08325
I1 -0.00003 0.00026 -0.00005
I2 -0.00136 -0.00068 -0.00211
I3 -0.02834 -0.00668 0.05401
I4 0.00008 0.00014 -0.00017
I5 -0.00003 -0.00011 -0.00061
I6 0.00042 -0.00006 0.00037
I7 0.00072 0.00028 -0.00061
I8 0.00020 -0.00021 -0.00004
I9 -0.02653 -0.00861 0.05076
I10 0.00005 0.00037 0.00019
I11 0.00078 0.00045 -0.00039
I12 -0.00059 0.00133 -0.00212
I13 0.00038 0.00003 0.00047
I14 0.00056 0.00004 -0.00045
I15 -0.00157 0.00124 -0.00390
I16 0.00055 0.00029 0.00037
Cl1 -0.00113 0.00033 -0.00071
Cl2 -0.00131 -0.00094 -0.00200
Cl3 0.00087 -0.00038 -0.00078
Cl4 -0.00071 0.00038 -0.00082

Au20 moved by -0.00003 0.01500 0.00001; energy -387958.817920
Au1 0.00025 -0.00020 -0.00002
Au2 -0.00013 0.00020 0.00030
Au3 0.00352 0.00060 0.00238
Au4 0.00127 0.00036 -0.00092
Au5 0.00002 0.00019 -0.00008
Au6 0.00044 -0.00003 0.00068
Au7 -0.00038 0.00006 0.00008
Au8 -0.00065 0.00008 -0.00014
Au9 0.00009 -0.00013 0.00028
Au10 0.00046 -0.00126 0.00059
Au11 0.00605 0.00136 0.00323
Au12 -0.00148 -0.00039 0.00016
Au13 -0.00056 0.00050 -0.00024
Au14 -0.00052 0.00024 -0.00008
Au15 -0.00381 0.01157 -0.00010
Au16 0.00116 0.00018 0.00020
Au17 0.00018 0.00027 0.00003
Au18 0.00031 -0.00041 0.00023
Au19 -0.00558 0.01405 0.00108
Au20 -0.01619 -0.04079 0.02439
I1 -0.00012 0.00020 -0.00007
I2 0.00058 0.00024 0.00020
I3 0.00838 0.00278 -0.01502
I4 0.00012 0.00021 -0.00006
I5 -0.00007 -0.00013 -0.00062
I6 0.00011 -0.00046 0.00079
I7 0.00038 -0.00028 -0.00029
I8 0.00025 -0.00017 -0.00021
I9 0.00784 0.00248 -0.01576
I10 0.00011 0.00054 0.00029
I11 0.00123 0.00270 0.00314
I12 -0.00215 0.00108 -0.00293
I13 0.00024 -0.00005 0.00066
I14 0.00034 0.00022 0.00038
I15 -0.00360 0.00091 -0.00490
I16 0.00047 0.00031 0.00095
Cl1 -0.00112 0.00037 -0.00077
Cl2 0.00155 0.00029 0.00019
Cl3 0.00082 -0.00043 -0.00075
Cl4 0.00019 0.00275 0.00276

Au20 moved by 0.00003 -0.01500 -0.00001; energy -387958.817921
Au1 0.00024 0.00002 -0.00012
Au2 -0.00013 0.00020 0.00032
Au3 -0.00456 -0.00091 -0.00164
Au4 -0.00141 -0.00064 -0.00064
Au5 -0.00012 0.00014 0.00046
Au6 0.00039 -0.00003 0.00073
Au7 -0.00015 -0.00026 0.00021
Au8 0.00218 0.00043 -0.00046
Au9 -0.00001 -0.00015 0.00025
Au10 0.00048 -0.00128 0.00068
Au11 -0.00526 -0.00080 -0.00159
Au12 0.00139 -0.00005 -0.00003
Au13 -0.00059 0.00052 -0.00023
Au14 -0.00044 0.00033 -0.00014
Au15 0.00403 -0.01283 -0.00046
Au16 -0.00171 -0.00070 0.00052
Au17 0.00021 0.00024 0.00042
Au18 0.00035 -0.00030 0.00022
Au19 0.00314 -0.01331 0.00055
Au20 0.01539 0.04056 -0.02426
I1 -0.00019 0.00030 0.00007
I2 -0.00081 -0.00033 -0.00064
I3 -0.00762 -0.00158 0.01520
I4 -0.00004 -0.00008 0.00037
I5 0.00001 -0.00011 -0.00065
I6 0.00004 0.00020 0.00023
I7 0.00042 0.00060 -0.00063
I8 0.00023 -0.00017 -0.00021
I9 -0.00842 -0.00331 0.01626
I10 -0.00008 0.00013 0.00069
I11 -0.00112 -0.00233 -0.00378
I12 0.00294 -0.00071 0.00308
I13 0.00025 0.00006 0.00058
I14 0.00078 -0.00029 -0.00082
I15 0.00287 -0.00120 0.00160
I16 0.00066 0.00016 0.00021
Cl1 -0.00113 0.00032 -0.00085
Cl2 -0.00052 -0.00044 -0.00067
Cl3 0.00092 -0.00039 -0.00074
Cl4 -0.00258 -0.00204 -0.00409

Au20 moved by -0.00198 -0.00400 0.01432; energy -387958.817084
Au1 0.00026 -0.00004 0.00015
Au2 0.00002 0.00001 0.00060
Au3 -0.00940 -0.00318 -0.00334
Au4 -0.00055 -0.00061 -0.00113
Au5 -0.00022 0.00028 0.00057
Au6 0.00042 -0.00006 0.00079
Au7 -0.00045 -0.00006 -0.00019
Au8 0.00079 0.00060 -0.00065
Au9 0.00011 0.00002 0.00049
Au10 0.00065 -0.00145 0.00095
Au11 -0.00981 -0.00288 -0.00351
Au12 0.00012 0.00007 -0.00028
Au13 -0.00054 0.00068 -0.00001
Au14 -0.00045 0.00023 0.00020
Au15 0.00081 -0.00280 -0.00063
Au16 -0.00072 -0.00072 0.00002
Au17 0.00014 0.00037 0.00059
Au18 0.00034 -0.00042 0.00058
Au19 -0.00002 -0.00326 0.00038
Au20 0.09551 0.03640 -0.13610
I1 -0.00019 0.00030 -0.00090
I2 0.00008 -0.00021 -0.00043
I3 -0.04478 -0.01120 0.07597
I4 0.00013 -0.00009 0.00002
I5 -0.00004 -0.00009 -0.00070
I6 0.00030 0.00018 0.00061
I7 0.00062 0.00048 -0.00039
I8 0.00050 -0.00014 -0.00050
I9 -0.03938 -0.01286 0.06807
I10 0.00008 0.00013 0.00040
I11 0.00047 0.00140 0.00001
I12 0.00248 -0.00106 0.00186
I13 0.00019 0.00005 -0.00019
I14 0.00065 0.00017 -0.00052
I15 0.00185 -0.00145 -0.00003
I16 0.00060 0.00039 0.00039
Cl1 -0.00109 0.00033 -0.00125
Cl2 0.00067 -0.00027 -0.00059
Cl3 0.00087 -0.00039 -0.00083
Cl4 -0.00098 0.00115 -0.00047

Au20 moved by 0.00198 0.00400 -0.01432; energy -387958.817082
Au1 0.00022 -0.00015 -0.00030
Au2 -0.00028 0.00039 0.00001
Au3 0.00839 0.00286 0.00403
Au4 0.00042 0.00038 -0.00044
Au5 0.00012 0.00005 -0.00020
Au6 0.00041 0.00000 0.00062
Au7 -0.00008 -0.00014 0.00048
Au8 0.00076 -0.00008 0.00007
Au9 -0.00003 -0.00030 0.00004
Au10 0.00028 -0.00110 0.00032
Au11 0.01053 0.00345 0.00521
Au12 -0.00023 -0.00052 0.00041
Au13 -0.00061 0.00035 -0.00046
Au14 -0.00050 0.00034 -0.00042
Au15 -0.00101 0.00270 0.00005
Au16 0.00016 0.00014 0.00070
Au17 0.00025 0.00013 -0.00013
Au18 0.00032 -0.00028 -0.00013
Au19 -0.00198 0.00270 0.00126
Au20 -0.09607 -0.03657 0.13603
I1 -0.00013 0.00020 0.00090
I2 -0.00032 0.00012 -0.00003
I3 0.04206 0.01150 -0.07132
I4 -0.00005 0.00022 0.00029
I5 -0.00002 -0.00015 -0.00056
I6 -0.00015 -0.00045 0.00042
I7 0.00018 -0.00015 -0.00053
I8 -0.00002 -0.00021 0.00007
I9 0.04208 0.01304 -0.07182
I10 -0.00005 0.00055 0.00058
I11 -0.00033 -0.00100 -0.00057
I12 -0.00168 0.00141 -0.00176
I13 0.00031 -0.00004 0.00144
I14 0.00046 -0.00024 0.00008
I15 -0.00258 0.00119 -0.00323
I16 0.00053 0.00007 0.00077
Cl1 -0.00115 0.00035 -0.00038
Cl2 0.00037 0.00013 0.00013
Cl3 0.00088 -0.00043 -0.00066
Cl4 -0.00145 -0.00049 -0.00097

I1 moved by 0.01500 -0.00001 0.00000; energy -387958.818014
Au1 0.00281 0.00019 0.00176
Au2 0.00397 -0.01101 0.01417
Au3 -0.00043 -0.00014 0.00008
Au4 -0.00003 -0.00021 -0.00079
Au5 0.00024 -0.00071 0.00019
Au6 0.00068 -0.00106 0.00065
Au7 -0.00031 0.00000 0.00003
Au8 0.00069 0.00031 -0.00024
Au9 0.00450 -0.00927 -0.01303
Au10 0.00319 -0.00064 -0.00145
Au11 0.00032 0.00019 0.00085
Au12 -0.00001 -0.00017 0.00044
Au13 0.00011 0.00173 -0.00134
Au14 -0.00092 0.00041 -0.00027
Au15 -0.00036 -0.00003 -0.00005
Au16 -0.00028 -0.00031 0.00035
Au17 -0.00014 0.00043 0.00044
Au18 0.00151 0.00090 0.00148
Au19 -0.00096 -0.00032 0.00084
Au20 -0.00049 0.00001 0.00000
I1 -0.02801 0.01761 -0.00065
I2 -0.00019 -0.00008 -0.00022
I3 0.00233 0.00109 -0.00141
I4 0.00097 0.00015 0.00093
I5 0.00062 0.00190 0.00000
I6 0.00007 -0.00014 0.00057
I7 0.00070 -0.00044 -0.00104
I8 -0.00126 -0.00057 0.00066
I9 -0.00024 -0.00027 0.00002
I10 0.00436 -0.00180 -0.00032
I11 0.00025 0.00022 -0.00002
I12 0.00293 0.00109 0.00233
I13 0.00135 0.00048 -0.00075
I14 0.00159 0.00272 -0.00083
I15 -0.00031 -0.00015 -0.00164
I16 0.00083 0.00042 0.00061
Cl1 0.00200 -0.00187 0.00023
Cl2 0.00082 -0.00016 -0.00006
Cl3 -0.00164 -0.00080 -0.00173
Cl4 -0.00126 0.00029 -0.00074

I1 moved by -0.01500 0.00001 0.00000; energy -387958.818019
Au1 -0.00229 -0.00038 -0.00185
Au2 -0.00447 0.01156 -0.01362
Au3 -0.00055 -0.00019 0.00060
Au4 -0.00009 -0.00005 -0.00078
Au5 -0.00035 0.00105 0.00019
Au6 0.00016 0.00098 0.00077
Au7 -0.00023 -0.00020 0.00026
Au8 0.00084 0.00020 -0.00036
Au9 -0.00414 0.00871 0.01329
Au10 -0.00230 -0.00191 0.00277
Au11 0.00039 0.00040 0.00084
Au12 -0.00009 -0.00028 -0.00030
Au13 -0.00125 -0.00071 0.00089
Au14 -0.00004 0.00017 0.00005
Au15 0.00013 0.00002 -0.00052
Au16 -0.00030 -0.00025 0.00038
Au17 0.00053 0.00008 0.00002
Au18 -0.00086 -0.00160 -0.00100
Au19 -0.00101 -0.00031 0.00075
Au20 -0.00023 -0.00006 0.00008
I1 0.02763 -0.01699 0.00098
I2 -0.00005 -0.00001 -0.00023
I3 -0.00152 -0.00009 0.00166
I4 -0.00089 0.00000 -0.00062
I5 -0.00067 -0.00217 -0.00125
I6 0.00008 -0.00013 0.00045
I7 0.00010 0.00075 0.00008
I8 0.00172 0.00020 -0.00107
I9 -0.00041 -0.00040 0.00045
I10 -0.00421 0.00239 0.00130
I11 -0.00012 0.00019 -0.00056
I12 -0.00221 -0.00074 -0.00228
I13 -0.00086 -0.00047 0.00203
I14 -0.00048 -0.00274 0.00040
I15 -0.00039 -0.00012 -0.00164
I16 0.00031 0.00004 0.00054
Cl1 -0.00433 0.00263 -0.00187
Cl2 0.00021 0.00003 -0.00043
Cl3 0.00338 0.00003 0.00027
Cl4 -0.00116 0.00038 -0.00066

I1 moved by -0.00003 0.01500 0.00001; energy -387958.817648
Au1 -0.00106 -0.00084 -0.00071
Au2 -0.01052 0.02948 -0.03688
Au3 -0.00051 -0.00019 0.00029
Au4 -0.00014 -0.00010 -0.00061
Au5 -0.00079 0.00181 -0.00033
Au6 -0.00060 0.00201 0.00099
Au7 -0.00024 0.00000 0.00027
Au8 0.00084 0.00034 -0.00045
Au9 -0.00969 0.03261 0.04564
Au10 -0.00074 -0.00229 0.00124
Au11 0.00025 0.00027 0.00072
Au12 -0.00002 -0.00024 0.00017
Au13 0.00223 0.00168 -0.00185
Au14 -0.00038 -0.00006 0.00008
Au15 -0.00013 -0.00016 -0.00018
Au16 -0.00030 -0.00029 0.00037
Au17 0.00016 -0.00006 0.00007
Au18 0.00302 0.00065 0.00167
Au19 -0.00099 -0.00032 0.00077
Au20 -0.00037 -0.00007 0.00008
I1 0.01709 -0.07717 -0.00971
I2 -0.00014 0.00002 -0.00023
I3 0.00103 0.00072 -0.00033
I4 0.00028 0.00010 0.00060
I5 0.00192 0.00396 0.00028
I6 0.00008 -0.00016 0.00046
I7 -0.00030 0.00202 0.00120
I8 -0.00039 -0.00018 -0.00309
I9 -0.00029 -0.00033 0.00015
I10 -0.00219 0.00098 0.00108
I11 0.00007 0.00038 -0.00048
I12 0.00135 0.00046 0.00092
I13 0.00036 -0.00005 0.00036
I14 0.00323 0.00444 -0.00125
I15 -0.00031 -0.00014 -0.00160
I16 0.00077 0.00076 0.00055
Cl1 -0.00250 0.00110 -0.00123
Cl2 0.00035 0.00046 -0.00045
Cl3 0.00072 -0.00189 0.00211
Cl4 -0.00116 0.00028 -0.00069

I1 moved by 0.00003 -0.01500 -0.00001; energy -387958.817639
Au1 0.00153 0.00066 0.00055
Au2 0.01071 -0.02972 0.03928
Au3 -0.00048 -0.00014 0.00040
Au4 0.00002 -0.00016 -0.00097
Au5 0.00069 -0.00149 0.00071
Au6 0.00143 -0.00207 0.00043
Au7 -0.00029 -0.00020 0.00002
Au8 0.00069 0.00018 -0.00015
Au9 0.00946 -0.03240 -0.04326
Au10 0.00169 -0.00026 0.00000
Au11 0.00046 0.00032 0.00097
Au12 -0.00008 -0.00021 -0.00003
Au13 -0.00341 -0.00066 0.00140
Au14 -0.00057 0.00063 -0.00030
Au15 -0.00011 0.00015 -0.00038
Au16 -0.00027 -0.00027 0.00036
Au17 0.00023 0.00057 0.00039
Au18 -0.00235 -0.00136 -0.00120
Au19 -0.00098 -0.00031 0.00082
Au20 -0.00035 0.00003 0.00001
I1 -0.01757 0.07781 0.00579
I2 -0.00009 -0.00011 -0.00022
I3 -0.00028 0.00026 0.00063
I4 -0.00019 0.00004 -0.00030
I5 -0.00203 -0.00429 -0.00154
I6 0.00008 -0.00011 0.00057
I7 0.00112 -0.00175 -0.00221
I8 0.00090 -0.00022 0.00281
I9 -0.00036 -0.00034 0.00032
I10 0.00224 -0.00030 -0.00008
I11 0.00006 0.00003 -0.00010
I12 -0.00057 -0.00009 -0.00079
I13 0.00013 0.00007 0.00089
I14 -0.00204 -0.00438 0.00082
I15 -0.00039 -0.00013 -0.00168
I16 0.00036 -0.00030 0.00060
Cl1 0.00025 -0.00042 -0.00036
Cl2 0.00068 -0.00058 -0.00006
Cl3 0.00097 0.00116 -0.00342
Cl4 -0.00125 0.00038 -0.00072

I1 moved by -0.00198 -0.00400 0.01432; energy -387958.817174
Au1 0.00367 0.00017 0.00092
Au2 0.02008 -0.05607 0.06542
Au3 -0.00030 -0.00007 0.00013
Au4 0.00014 0.00017 -0.00095
Au5 0.00057 -0.00167 0.00044
Au6 -0.00014 0.00233 0.00067
Au7 -0.00051 0.00000 -0.00001
Au8 0.00089 0.00018 -0.00040
Au9 -0.01539 0.04892 0.06398
Au10 -0.00376 -0.00118 0.00214
Au11 0.00025 0.00018 0.00075
Au12 -0.00023 -0.00025 -0.00018
Au13 -0.00422 -0.00214 0.00153
Au14 -0.00062 0.00055 -0.00003
Au15 -0.00021 -0.00009 -0.00130
Au16 -0.00027 -0.00035 0.00032
Au17 0.00038 0.00028 0.00044
Au18 0.00262 0.00138 0.00078
Au19 -0.00097 -0.00029 0.00075
Au20 -0.00030 -0.00008 -0.00086
I1 -0.00237 0.01188 -0.14483
I2 -0.00012 -0.00001 0.00004
I3 -0.00194 -0.00023 0.00271
I4 0.00082 0.00023 0.00132
I5 -0.00105 -0.00230 -0.00205
I6 0.00012 -0.00013 0.00072
I7 0.00000 0.00113 0.00119
I8 0.00174 -0.00330 0.00415
I9 -0.00051 -0.00037 0.00074
I10 0.00060 -0.00003 -0.00066
I11 0.00031 0.00003 0.00060
I12 0.00266 0.00108 0.00279
I13 -0.00113 -0.00077 0.00281
I14 0.00005 -0.00097 -0.00098
I15 -0.00036 -0.00012 -0.00147
I16 0.00051 0.00005 0.00083
Cl1 -0.00148 0.00095 -0.00220
Cl2 0.00069 -0.00061 0.00059
Cl3 0.00106 0.00118 0.00007
Cl4 -0.00125 0.00035 -0.00092

I1 moved by 0.00198 0.00400 -0.01432; energy -387958.817206
Au1 -0.00316 -0.00034 -0.00107
Au2 -0.01897 0.05331 -0.06104
Au3 -0.00068 -0.00026 0.00056
Au4 -0.00026 -0.00043 -0.00063
Au5 -0.00066 0.00198 -0.00006
Au6 0.00097 -0.00238 0.00076
Au7 -0.00002 -0.00020 0.00031
Au8 0.00064 0.00034 -0.00019
Au9 0.01499 -0.04704 -0.06124
Au10 0.00465 -0.00135 -0.00089
Au11 0.00046 0.00042 0.00095
Au12 0.00014 -0.00020 0.00033
Au13 0.00302 0.00312 -0.00200
Au14 -0.00033 0.00002 -0.00019
Au15 -0.00003 0.00007 0.00078
Au16 -0.00030 -0.00020 0.00041
Au17 0.00000 0.00023 0.00001
Au18 -0.00196 -0.00209 -0.00035
Au19 -0.00100 -0.00034 0.00084
Au20 -0.00042 0.00004 0.00098
I1 0.00116 -0.01029 0.13864
I2 -0.00012 -0.00008 -0.00050
I3 0.00279 0.00124 -0.00252
I4 -0.00073 -0.00009 -0.00102
I5 0.00100 0.00205 0.00078
I6 0.00004 -0.00014 0.00030
I7 0.00080 -0.00084 -0.00216
I8 -0.00118 0.00275 -0.00433
I9 -0.00013 -0.00030 -0.00029
I10 -0.00058 0.00070 0.00165
I11 -0.00018 0.00038 -0.00120
I12 -0.00194 -0.00074 -0.00273
I13 0.00160 0.00077 -0.00151
I14 0.00106 0.00092 0.00057
I15 -0.00034 -0.00015 -0.00181
I16 0.00062 0.00040 0.00032
Cl1 -0.00076 -0.00026 0.00059
Cl2 0.00033 0.00051 -0.00113
Cl3 0.00065 -0.00184 -0.00147
Cl4 -0.00117 0.00031 -0.00047

I2 moved by 0.01500 -0.00001 0.00000; energy -387958.817691
Au1 0.00020 -0.00008 0.00000
Au2 0.00005 0.00024 0.00012
Au3 0.02393 0.00864 0.03633
Au4 0.00095 -0.00272 0.00092
Au5 0.00015 0.00027 -0.00007
Au6 0.00039 -0.00003 0.00066
Au7 -0.00102 0.00113 -0.00053
Au8 -0.00001 0.00139 0.00022
Au9 0.00007 -0.00016 0.00018
Au10 0.00038 -0.00124 0.00068
Au11 0.00147 -0.00226 -0.00060
Au12 0.02558 0.00716 -0.03548
Au13 -0.00060 0.00047 -0.00018
Au14 -0.00032 0.00033 0.00005
Au15 0.00109 0.00061 -0.00091
Au16 -0.00070 -0.00040 0.00068
Au17 0.00035 0.00029 0.00042
Au18 0.00031 -0.00037 0.00011
Au19 -0.00135 -0.00044 0.00052
Au20 0.00085 0.00068 0.00061
I1 -0.00023 0.00023 -0.00003
I2 -0.07112 -0.01638 -0.00070
I3 0.00029 0.00096 0.00329
I4 -0.00004 0.00005 0.00016
I5 0.00001 -0.00008 -0.00068
I6 0.00118 0.00308 0.00103
I7 0.00058 0.00010 -0.00023
I8 0.00245 0.00061 -0.00281
I9 0.00477 -0.00322 0.00100
I10 0.00019 0.00036 0.00026
I11 0.00603 -0.00299 -0.00118
I12 0.00019 0.00064 -0.00303
I13 0.00053 -0.00045 0.00097
I14 0.00051 0.00000 0.00000
I15 0.00047 0.00258 -0.00201
I16 0.00253 0.00092 0.00288
Cl1 -0.00108 0.00034 -0.00073
Cl2 0.00062 -0.00010 -0.00044
Cl3 0.00097 -0.00051 -0.00077
Cl4 -0.00061 0.00034 -0.00072

I2 moved by -0.01500 0.00001 0.00000; energy -387958.817694
Au1 0.00028 -0.00011 -0.00015
Au2 -0.00030 0.00016 0.00050
Au3 -0.02462 -0.00870 -0.03417
Au4 -0.00107 0.00245 -0.00248
Au5 -0.00025 0.00007 0.00045
Au6 0.00044 -0.00003 0.00075
Au7 0.00049 -0.00131 0.00080
Au8 0.00154 -0.00089 -0.00084
Au9 0.00002 -0.00012 0.00035
Au10 0.00055 -0.00130 0.00058
Au11 -0.00077 0.00287 0.00230
Au12 -0.02605 -0.00786 0.03720
Au13 -0.00056 0.00055 -0.00029
Au14 -0.00064 0.00023 -0.00026
Au15 -0.00133 -0.00062 0.00036
Au16 0.00012 -0.00016 0.00005
Au17 0.00003 0.00023 0.00004
Au18 0.00035 -0.00033 0.00034
Au19 -0.00062 -0.00019 0.00107
Au20 -0.00157 -0.00072 -0.00052
I1 -0.00009 0.00028 0.00001
I2 0.07094 0.01629 -0.00292
I3 0.00053 0.00007 -0.00288
I4 0.00012 0.00009 0.00014
I5 -0.00007 -0.00016 -0.00058
I6 -0.00102 -0.00337 0.00001
I7 0.00021 0.00023 -0.00069
I8 -0.00193 -0.00093 0.00228
I9 -0.00555 0.00262 -0.00053
I10 -0.00015 0.00031 0.00073
I11 -0.00573 0.00331 0.00060
I12 0.00051 -0.00031 0.00327
I13 -0.00003 0.00045 0.00030
I14 0.00060 -0.00007 -0.00043
I15 -0.00117 -0.00283 -0.00125
I16 -0.00144 -0.00049 -0.00181
Cl1 -0.00116 0.00034 -0.00089
Cl2 0.00042 -0.00005 -0.00003
Cl3 0.00076 -0.00031 -0.00072
Cl4 -0.00180 0.00033 -0.00069

I2 moved by -0.00003 0.01500 0.00001; energy -387958.818020
Au1 0.00027 -0.00005 -0.00005
Au2 0.00001 0.00021 0.00031
Au3 0.00818 0.00371 0.01341
Au4 -0.00120 0.00062 -0.00202
Au5 -0.00011 0.00014 0.00008
Au6 0.00042 -0.00006 0.00100
Au7 -0.00052 0.00242 -0.00189
Au8 0.00042 0.00288 0.00156
Au9 0.00001 -0.00006 0.00055
Au10 0.00051 -0.00143 0.00055
Au11 -0.00082 0.00112 0.00189
Au12 0.00750 0.00323 -0.01067
Au13 -0.00059 0.00050 -0.00046
Au14 -0.00053 0.00026 0.00000
Au15 0.00048 0.00025 -0.00025
Au16 -0.00039 -0.00065 0.00061
Au17 0.00035 0.00025 0.00021
Au18 0.00036 -0.00034 0.00024
Au19 -0.00105 -0.00059 0.00054
Au20 0.00027 0.00026 0.00004
I1 -0.00019 0.00031 0.00004
I2 -0.01631 -0.02734 -0.00204
I3 0.00113 -0.00107 0.00144
I4 0.00003 -0.00001 0.00017
I5 -0.00003 -0.00015 -0.00058
I6 0.00328 0.00570 0.00129
I7 0.00035 0.00093 -0.00106
I8 0.00095 0.00005 -0.00108
I9 -0.00315 0.00065 -0.00027
I10 0.00010 0.00034 0.00048
I11 -0.00309 0.00128 0.00024
I12 0.00075 -0.00166 -0.00088
I13 -0.00023 0.00154 -0.00043
I14 0.00056 -0.00003 -0.00029
I15 0.00224 0.00491 -0.00191
I16 0.00123 0.00049 0.00142
Cl1 -0.00117 0.00046 -0.00092
Cl2 0.00060 0.00047 0.00030
Cl3 0.00077 -0.00008 -0.00083
Cl4 -0.00138 0.00051 -0.00071

I2 moved by 0.00003 -0.01500 -0.00001; energy -387958.818021
Au1 0.00021 -0.00013 -0.00009
Au2 -0.00026 0.00019 0.00031
Au3 -0.00934 -0.00429 -0.01288
Au4 0.00108 -0.00087 0.00046
Au5 0.00000 0.00020 0.00030
Au6 0.00041 0.00001 0.00041
Au7 -0.00002 -0.00266 0.00223
Au8 0.00112 -0.00232 -0.00211
Au9 0.00008 -0.00022 -0.00003
Au10 0.00042 -0.00112 0.00071
Au11 0.00151 -0.00054 -0.00018
Au12 -0.00737 -0.00347 0.01060
Au13 -0.00057 0.00052 -0.00002
Au14 -0.00043 0.00031 -0.00021
Au15 -0.00070 -0.00026 -0.00029
Au16 -0.00018 0.00009 0.00011
Au17 0.00003 0.00027 0.00025
Au18 0.00031 -0.00037 0.00022
Au19 -0.00092 -0.00004 0.00104
Au20 -0.00100 -0.00031 0.00005
I1 -0.00012 0.00018 -0.00006
I2 0.01606 0.02728 0.00193
I3 -0.00034 0.00204 -0.00114
I4 0.00005 0.00015 0.00014
I5 -0.00003 -0.00009 -0.00067
I6 -0.00324 -0.00613 -0.00028
I7 0.00044 -0.00060 0.00014
I8 -0.00047 -0.00040 0.00062
I9 0.00247 -0.00133 0.00073
I10 -0.00006 0.00033 0.00051
I11 0.00327 -0.00086 -0.00083
I12 -0.00001 0.00203 0.00099
I13 0.00071 -0.00149 0.00166
I14 0.00055 -0.00003 -0.00014
I15 -0.00286 -0.00505 -0.00137
I16 -0.00010 -0.00004 -0.00029
Cl1 -0.00107 0.00022 -0.00070
Cl2 0.00044 -0.00061 -0.00076
Cl3 0.00097 -0.00075 -0.00067
Cl4 -0.00104 0.00016 -0.00069

I2 moved by -0.00198 -0.00400 0.01432; energy -387958.817179
Au1 0.00020 -0.00014 -0.00019
Au2 -0.00060 0.00037 0.00027
Au3 0.04236 0.01542 0.05447
Au4 0.00223 -0.00275 0.00081
Au5 -0.00039 -0.00023 0.00007
Au6 0.00042 -0.00004 0.00035
Au7 -0.00019 -0.00436 0.00217
Au8 0.00092 0.00280 0.00030
Au9 0.00012 -0.00030 -0.00018
Au10 0.00036 -0.00116 -0.00010
Au11 -0.00152 0.00307 0.00199
Au12 -0.05572 -0.01738 0.07096
Au13 -0.00062 0.00066 -0.00051
Au14 -0.00030 0.00064 -0.00034
Au15 -0.00215 -0.00051 -0.00002
Au16 -0.00004 0.00025 0.00051
Au17 0.00065 0.00004 0.00011
Au18 0.00031 -0.00038 0.00014
Au19 -0.00101 -0.00063 0.00108
Au20 0.00108 0.00022 0.00013
I1 -0.00014 0.00023 0.00024
I2 0.01541 0.00763 -0.14273
I3 0.00329 0.00189 0.00346
I4 0.00007 0.00009 -0.00014
I5 -0.00004 -0.00010 -0.00048
I6 -0.00147 -0.00309 -0.00143
I7 0.00060 -0.00050 0.00055
I8 -0.00209 -0.00098 0.00324
I9 -0.00116 0.00033 -0.00111
I10 -0.00030 0.00023 0.00113
I11 0.00115 -0.00021 -0.00186
I12 -0.00275 -0.00041 0.00472
I13 0.00082 -0.00153 0.00250
I14 0.00063 0.00004 0.00011
I15 -0.00056 -0.00067 -0.00298
I16 0.00180 0.00068 0.00276
Cl1 -0.00107 0.00025 -0.00021
Cl2 0.00036 -0.00010 0.00033
Cl3 0.00056 0.00035 0.00042
Cl4 -0.00122 0.00027 -0.00056

I2 moved by 0.00198 0.00400 -0.01432; energy -387958.817215
Au1 0.00028 -0.00004 0.00005
Au2 0.00036 0.00002 0.00035
Au3 -0.04153 -0.01494 -0.05191
Au4 -0.00233 0.00247 -0.00238
Au5 0.00030 0.00057 0.00031
Au6 0.00041 -0.00001 0.00107
Au7 -0.00035 0.00409 -0.00186
Au8 0.00062 -0.00227 -0.00092
Au9 -0.00004 0.00002 0.00072
Au10 0.00057 -0.00139 0.00138
Au11 0.00222 -0.00245 -0.00032
Au12 0.05233 0.01612 -0.06663
Au13 -0.00053 0.00035 0.00004
Au14 -0.00067 -0.00008 0.00013
Au15 0.00189 0.00049 -0.00053
Au16 -0.00054 -0.00081 0.00022
Au17 -0.00027 0.00047 0.00035
Au18 0.00035 -0.00033 0.00031
Au19 -0.00096 0.00001 0.00051
Au20 -0.00181 -0.00026 -0.00004
I1 -0.00018 0.00027 -0.00027
I2 -0.01412 -0.00770 0.13604
I3 -0.00239 -0.00084 -0.00303
I4 0.00001 0.00005 0.00045
I5 -0.00002 -0.00014 -0.00078
I6 0.00161 0.00282 0.00243
I7 0.00019 0.00082 -0.00145
I8 0.00267 0.00067 -0.00381
I9 0.00054 -0.00102 0.00159
I10 0.00034 0.00044 -0.00015
I11 -0.00103 0.00064 0.00127
I12 0.00330 0.00073 -0.00433
I13 -0.00035 0.00160 -0.00132
I14 0.00049 -0.00010 -0.00055
I15 -0.00014 0.00039 -0.00027
I16 -0.00071 -0.00025 -0.00166
Cl1 -0.00117 0.00044 -0.00143
Cl2 0.00067 -0.00005 -0.00080
Cl3 0.00119 -0.00120 -0.00195
Cl4 -0.00119 0.00039 -0.00085

I3 moved by 0.01500 -0.00001 0.00000; energy -387958.817707
Au1 0.00022 -0.00012 0.00005
Au2 -0.00004 0.00026 0.00014
Au3 0.02543 0.00960 0.03675
Au4 -0.00080 0.00084 -0.00027
Au5 -0.00028 0.00019 0.00004
Au6 0.00040 -0.00004 0.00063
Au7 -0.00059 -0.00010 -0.00005
Au8 0.00145 -0.00226 0.00129
Au9 0.00021 -0.00009 0.00009
Au10 0.00055 -0.00135 0.00081
Au11 0.00205 0.00102 0.00028
Au12 0.00159 0.00069 0.00069
Au13 -0.00059 0.00052 -0.00022
Au14 -0.00056 0.00035 -0.00015
Au15 0.00075 -0.00245 -0.00163
Au16 -0.00057 -0.00039 0.00064
Au17 0.00018 0.00036 0.00042
Au18 0.00029 -0.00040 0.00015
Au19 -0.00188 0.00090 0.00014
Au20 0.02832 0.00822 -0.04011
I1 0.00174 0.00090 -0.00199
I2 -0.00026 0.00067 0.00287
I3 -0.06948 -0.01545 0.00566
I4 0.00008 0.00012 0.00017
I5 -0.00014 -0.00009 -0.00060
I6 0.00053 -0.00029 0.00055
I7 0.00106 0.00211 -0.00089
I8 0.00025 -0.00026 -0.00026
I9 -0.00036 -0.00005 -0.00306
I10 0.00028 -0.00051 0.00118
I11 0.00017 0.00016 -0.00051
I12 0.00506 -0.00246 0.00094
I13 0.00034 0.00004 0.00046
I14 0.00077 -0.00127 -0.00135
I15 -0.00037 -0.00041 -0.00111
I16 0.00071 0.00020 0.00079
Cl1 -0.00042 0.00049 -0.00049
Cl2 0.00352 -0.00099 -0.00107
Cl3 0.00083 -0.00041 -0.00062
Cl4 -0.00042 0.00174 -0.00033

I3 moved by -0.01500 0.00001 0.00000; energy -387958.817696
Au1 0.00026 -0.00006 -0.00020
Au2 -0.00022 0.00014 0.00048
Au3 -0.02680 -0.01031 -0.03764
Au4 0.00068 -0.00108 -0.00129
Au5 0.00018 0.00014 0.00034
Au6 0.00043 -0.00002 0.00079
Au7 0.00005 -0.00010 0.00034
Au8 0.00010 0.00280 -0.00191
Au9 -0.00013 -0.00020 0.00044
Au10 0.00039 -0.00119 0.00045
Au11 -0.00134 -0.00043 0.00140
Au12 -0.00169 -0.00115 -0.00055
Au13 -0.00056 0.00051 -0.00025
Au14 -0.00040 0.00022 -0.00006
Au15 -0.00099 0.00242 0.00107
Au16 -0.00001 -0.00016 0.00009
Au17 0.00021 0.00015 0.00004
Au18 0.00037 -0.00031 0.00030
Au19 -0.00010 -0.00155 0.00147
Au20 -0.02855 -0.00799 0.03844
I1 -0.00211 -0.00042 0.00206
I2 -0.00002 -0.00079 -0.00345
I3 0.07009 0.01660 -0.00184
I4 0.00000 0.00002 0.00013
I5 0.00008 -0.00015 -0.00065
I6 -0.00037 0.00002 0.00048
I7 -0.00026 -0.00179 -0.00005
I8 0.00023 -0.00009 -0.00017
I9 -0.00022 -0.00059 0.00339
I10 -0.00025 0.00119 -0.00020
I11 -0.00004 0.00025 -0.00007
I12 -0.00418 0.00276 -0.00083
I13 0.00015 -0.00003 0.00080
I14 0.00036 0.00119 0.00090
I15 -0.00032 0.00014 -0.00217
I16 0.00042 0.00025 0.00037
Cl1 -0.00180 0.00020 -0.00109
Cl2 -0.00257 0.00087 0.00060
Cl3 0.00091 -0.00041 -0.00087
Cl4 -0.00199 -0.00106 -0.00109

I3 moved by -0.00003 0.01500 0.00001; energy -387958.818036
Au1 0.00022 0.00001 -0.00038
Au2 -0.00002 0.00020 0.00033
Au3 0.01062 0.00462 0.01535
Au4 -0.00043 0.00214 0.00081
Au5 0.00005 -0.00015 0.00047
Au6 0.00050 -0.00001 0.00071
Au7 -0.00039 -0.00056 -0.00002
Au8 -0.00015 0.00093 -0.00140
Au9 -0.00003 -0.00016 0.00018
Au10 0.00043 -0.00135 0.00070
Au11 0.00116 0.00056 0.00074
Au12 0.00085 0.00007 0.00005
Au13 -0.00055 0.00055 -0.00018
Au14 -0.00053 0.00012 -0.00009
Au15 -0.00115 0.00105 0.00075
Au16 -0.00057 -0.00062 0.00053
Au17 0.00031 0.00021 0.00023
Au18 0.00026 -0.00025 0.00072
Au19 -0.00144 0.00209 -0.00118
Au20 0.00641 0.00203 -0.00998
I1 0.00043 0.00048 -0.00061
I2 0.00032 -0.00159 0.00082
I3 -0.01542 -0.02579 -0.00577
I4 0.00005 0.00000 0.00018
I5 -0.00003 -0.00022 -0.00068
I6 -0.00006 0.00008 0.00053
I7 0.00232 0.00417 -0.00108
I8 0.00011 0.00013 0.00008
I9 0.00028 -0.00196 -0.00087
I10 -0.00071 0.00261 -0.00145
I11 -0.00001 0.00097 0.00021
I12 -0.00211 0.00109 -0.00035
I13 0.00029 -0.00001 0.00060
I14 -0.00075 0.00359 0.00332
I15 -0.00062 0.00098 -0.00298
I16 0.00058 0.00037 0.00041
Cl1 -0.00095 0.00068 -0.00054
Cl2 -0.00114 0.00024 0.00049
Cl3 0.00088 -0.00042 -0.00080
Cl4 0.00099 0.00313 0.00018

I3 moved by 0.00003 -0.01500 -0.00001; energy -387958.818021
Au1 0.00026 -0.00019 0.00024
Au2 -0.00025 0.00020 0.00028
Au3 -0.01145 -0.00470 -0.01460
Au4 0.00031 -0.00243 -0.00243
Au5 -0.00016 0.00048 -0.00008
Au6 0.00033 -0.00005 0.00071
Au7 -0.00014 0.00036 0.00032
Au8 0.00168 -0.00042 0.00079
Au9 0.00012 -0.00012 0.00035
Au10 0.00051 -0.00119 0.00056
Au11 -0.00048 0.00002 0.00094
Au12 -0.00094 -0.00051 0.00009
Au13 -0.00060 0.00047 -0.00029
Au14 -0.00043 0.00046 -0.00011
Au15 0.00093 -0.00105 -0.00132
Au16 -0.00001 0.00006 0.00020
Au17 0.00008 0.00030 0.00023
Au18 0.00040 -0.00045 -0.00026
Au19 -0.00054 -0.00269 0.00273
Au20 -0.00740 -0.00231 0.01033
I1 -0.00075 0.00002 0.00062
I2 -0.00058 0.00152 -0.00129
I3 0.01632 0.02679 0.00566
I4 0.00004 0.00014 0.00012
I5 -0.00003 -0.00002 -0.00058
I6 0.00021 -0.00036 0.00050
I7 -0.00160 -0.00395 0.00017
I8 0.00036 -0.00047 -0.00051
I9 -0.00090 0.00129 0.00133
I10 0.00076 -0.00199 0.00248
I11 0.00014 -0.00056 -0.00081
I12 0.00290 -0.00072 0.00047
I13 0.00019 0.00002 0.00066
I14 0.00184 -0.00359 -0.00367
I15 -0.00008 -0.00125 -0.00031
I16 0.00055 0.00008 0.00075
Cl1 -0.00128 0.00000 -0.00105
Cl2 0.00216 -0.00039 -0.00095
Cl3 0.00086 -0.00040 -0.00070
Cl4 -0.00334 -0.00239 -0.00157

I3 moved by -0.00198 -0.00400 0.01432; energy -387958.817184
Au1 0.00013 0.00011 -0.00032
Au2 -0.00052 0.00036 0.00023
Au3 0.04080 0.01541 0.05141
Au4 0.00006 0.00238 -0.00033
Au5 0.00022 0.00018 -0.00098
Au6 0.00046 0.00004 0.00060
Au7 -0.00033 -0.00013 0.00037
Au8 0.00307 -0.00247 0.00119
Au9 -0.00018 -0.00047 0.00019
Au10 0.00051 -0.00104 0.00041
Au11 -0.00192 -0.00039 0.00099
Au12 0.00133 0.00006 0.00015
Au13 -0.00059 0.00047 -0.00037
Au14 -0.00044 0.00038 -0.00111
Au15 -0.00185 0.00277 0.00076
Au16 -0.00013 0.00005 0.00048
Au17 0.00038 0.00009 0.00006
Au18 0.00040 -0.00054 -0.00004
Au19 -0.00083 -0.00480 0.00279
Au20 -0.05472 -0.01592 0.06845
I1 -0.00208 -0.00038 0.00276
I2 0.00266 0.00148 0.00301
I3 0.01657 0.00434 -0.14075
I4 0.00001 0.00013 0.00046
I5 -0.00002 -0.00012 -0.00087
I6 0.00006 -0.00019 0.00072
I7 0.00017 -0.00065 -0.00115
I8 0.00019 0.00004 0.00050
I9 -0.00338 -0.00061 0.00481
I10 0.00095 -0.00251 0.00361
I11 -0.00013 0.00055 0.00050
I12 -0.00026 0.00076 -0.00105
I13 0.00003 -0.00003 0.00110
I14 -0.00068 0.00323 0.00351
I15 0.00014 -0.00151 0.00040
I16 0.00074 0.00008 0.00134
Cl1 -0.00064 0.00042 0.00020
Cl2 0.00132 -0.00014 -0.00133
Cl3 0.00091 -0.00042 -0.00047
Cl4 -0.00241 -0.00098 -0.00222

I3 moved by 0.00198 0.00400 -0.01432; energy -387958.817155
Au1 0.00035 -0.00029 0.00017
Au2 0.00025 0.00005 0.00038
Au3 -0.04354 -0.01659 -0.05246
Au4 -0.00018 -0.00264 -0.00123
Au5 -0.00032 0.00016 0.00133
Au6 0.00037 -0.00009 0.00082
Au7 -0.00021 -0.00008 -0.00008
Au8 -0.00156 0.00302 -0.00178
Au9 0.00026 0.00018 0.00034
Au10 0.00042 -0.00150 0.00085
Au11 0.00265 0.00099 0.00069
Au12 -0.00142 -0.00051 -0.00001
Au13 -0.00056 0.00055 -0.00010
Au14 -0.00051 0.00019 0.00087
Au15 0.00162 -0.00281 -0.00130
Au16 -0.00045 -0.00060 0.00025
Au17 0.00001 0.00041 0.00039
Au18 0.00026 -0.00017 0.00048
Au19 -0.00115 0.00425 -0.00122
Au20 0.05743 0.01658 -0.07261
I1 0.00168 0.00085 -0.00267
I2 -0.00302 -0.00162 -0.00359
I3 -0.01752 -0.00326 0.14722
I4 0.00007 0.00001 -0.00015
I5 -0.00004 -0.00012 -0.00039
I6 0.00010 -0.00008 0.00031
I7 0.00062 0.00098 0.00021
I8 0.00028 -0.00038 -0.00091
I9 0.00295 -0.00001 -0.00460
I10 -0.00088 0.00308 -0.00252
I11 0.00027 -0.00014 -0.00109
I12 0.00101 -0.00038 0.00115
I13 0.00046 0.00004 0.00017
I14 0.00178 -0.00324 -0.00389
I15 -0.00085 0.00126 -0.00371
I16 0.00039 0.00037 -0.00017
Cl1 -0.00158 0.00028 -0.00178
Cl2 -0.00029 -0.00002 0.00085
Cl3 0.00083 -0.00039 -0.00102
Cl4 0.00002 0.00166 0.00082

I4 moved by 0.01500 -0.00001 0.00000; energy -387958.818035
Au1 0.00537 -0.01057 -0.01501
Au2 0.00054 0.00143 0.00158
Au3 -0.00048 -0.00021 0.00036
Au4 -0.00006 -0.00028 -0.00075
Au5 0.00021 -0.00055 0.00023
Au6 0.00006 0.00022 0.00043
Au7 -0.00045 -0.00011 0.00014
Au8 0.00059 0.00026 -0.00055
Au9 0.00233 0.00048 0.00234
Au10 0.00277 -0.00100 -0.00092
Au11 0.00035 0.00018 0.00084
Au12 -0.00004 -0.00027 0.00002
Au13 -0.00099 0.00060 -0.00003
Au14 -0.00016 -0.00045 -0.00007
Au15 -0.00010 0.00004 -0.00041
Au16 -0.00024 -0.00026 0.00063
Au17 0.00118 0.00137 -0.00073
Au18 0.00308 -0.00662 0.00937
Au19 -0.00095 -0.00027 0.00054
Au20 -0.00039 0.00006 0.00015
I1 0.00077 0.00048 0.00099
I2 -0.00020 -0.00005 -0.00021
I3 0.00042 0.00050 0.00012
I4 -0.02541 0.01492 0.00585
I5 0.00019 0.00005 -0.00068
I6 0.00199 0.00049 0.00217
I7 0.00052 0.00017 -0.00033
I8 0.00109 0.00248 -0.00068
I9 -0.00004 -0.00098 0.00091
I10 -0.00149 -0.00039 -0.00076
I11 0.00032 -0.00062 -0.00137
I12 0.00035 0.00020 0.00015
I13 0.00442 -0.00194 0.00111
I14 -0.00140 -0.00029 0.00052
I15 0.00128 0.00041 -0.00291
I16 0.00157 0.00279 0.00092
Cl1 -0.00060 0.00030 -0.00129
Cl2 0.00064 -0.00002 -0.00035
Cl3 0.00419 -0.00284 -0.00163
Cl4 -0.00124 0.00030 -0.00069

I4 moved by -0.01500 0.00001 0.00000; energy -387958.818034
Au1 -0.00513 0.01053 0.01492
Au2 -0.00079 -0.00103 -0.00097
Au3 -0.00051 -0.00013 0.00032
Au4 -0.00006 0.00003 -0.00083
Au5 -0.00031 0.00087 0.00014
Au6 0.00077 -0.00028 0.00099
Au7 -0.00010 -0.00009 0.00016
Au8 0.00095 0.00025 -0.00004
Au9 -0.00227 -0.00077 -0.00186
Au10 -0.00181 -0.00155 0.00215
Au11 0.00035 0.00040 0.00084
Au12 -0.00006 -0.00017 0.00012
Au13 -0.00016 0.00042 -0.00044
Au14 -0.00080 0.00104 -0.00015
Au15 -0.00014 -0.00005 -0.00014
Au16 -0.00033 -0.00029 0.00011
Au17 -0.00080 -0.00084 0.00117
Au18 -0.00220 0.00565 -0.00865
Au19 -0.00102 -0.00036 0.00105
Au20 -0.00033 -0.00010 -0.00007
I1 -0.00109 0.00001 -0.00102
I2 -0.00004 -0.00003 -0.00024
I3 0.00034 0.00049 0.00017
I4 0.02547 -0.01466 -0.00589
I5 -0.00025 -0.00029 -0.00057
I6 -0.00180 -0.00074 -0.00111
I7 0.00028 0.00016 -0.00059
I8 -0.00060 -0.00286 0.00026
I9 -0.00060 0.00030 -0.00042
I10 0.00152 0.00103 0.00173
I11 -0.00018 0.00104 0.00082
I12 0.00042 0.00016 -0.00004
I13 -0.00382 0.00189 0.00015
I14 0.00252 0.00024 -0.00096
I15 -0.00200 -0.00070 -0.00033
I16 -0.00044 -0.00230 0.00024
Cl1 -0.00165 0.00039 -0.00034
Cl2 0.00039 -0.00012 -0.00012
Cl3 -0.00255 0.00210 0.00015
Cl4 -0.00117 0.00037 -0.00071

I4 moved by -0.00003 0.01500 0.00001; energy -387958.817700
Au1 -0.00953 0.02452 0.03474
Au2 0.00249 0.00131 0.00206
Au3 -0.00048 -0.00019 0.00029
Au4 -0.00013 0.00005 -0.00055
Au5 -0.00068 0.00164 -0.00045
Au6 0.00047 -0.00040 0.00096
Au7 -0.00027 -0.00016 0.00017
Au8 0.00075 0.00018 -0.00035
Au9 -0.00112 -0.00106 -0.00058
Au10 -0.00065 -0.00195 0.00116
Au11 0.00035 0.00046 0.00072
Au12 -0.00006 -0.00028 0.00009
Au13 -0.00054 0.00018 -0.00044
Au14 -0.00120 0.00159 0.00042
Au15 -0.00019 0.00022 -0.00009
Au16 -0.00027 -0.00030 0.00046
Au17 0.00262 0.00116 -0.00111
Au18 -0.00665 0.02584 -0.03749
Au19 -0.00097 -0.00034 0.00077
Au20 -0.00043 0.00012 -0.00009
I1 -0.00008 0.00028 0.00018
I2 -0.00014 -0.00012 -0.00023
I3 0.00043 0.00043 0.00019
I4 0.01481 -0.07001 0.00290
I5 0.00012 0.00033 -0.00062
I6 0.00068 0.00012 0.00099
I7 0.00037 0.00033 -0.00061
I8 0.00288 0.00517 -0.00100
I9 -0.00106 0.00146 -0.00179
I10 -0.00056 0.00006 0.00325
I11 -0.00071 0.00258 0.00241
I12 0.00036 0.00017 0.00011
I13 -0.00184 0.00067 0.00026
I14 0.00029 -0.00012 -0.00347
I15 0.00023 0.00012 -0.00209
I16 0.00327 0.00460 0.00126
Cl1 -0.00109 0.00045 -0.00104
Cl2 0.00051 -0.00010 -0.00030
Cl3 -0.00077 0.00058 -0.00037
Cl4 -0.00122 0.00042 -0.00072

I4 moved by 0.00003 -0.01500 -0.00001; energy -387958.817699
Au1 0.01035 -0.02501 -0.03637
Au2 -0.00277 -0.00091 -0.00145
Au3 -0.00050 -0.00014 0.00039
Au4 0.00001 -0.00029 -0.00102
Au5 0.00057 -0.00131 0.00082
Au6 0.00036 0.00034 0.00045
Au7 -0.00026 -0.00004 0.00013
Au8 0.00078 0.00034 -0.00025
Au9 0.00122 0.00078 0.00113
Au10 0.00156 -0.00060 0.00011
Au11 0.00035 0.00011 0.00097
Au12 -0.00004 -0.00017 0.00005
Au13 -0.00061 0.00084 -0.00003
Au14 0.00025 -0.00103 -0.00064
Au15 -0.00006 -0.00022 -0.00046
Au16 -0.00031 -0.00026 0.00027
Au17 -0.00221 -0.00065 0.00155
Au18 0.00710 -0.02615 0.03632
Au19 -0.00100 -0.00029 0.00082
Au20 -0.00029 -0.00017 0.00018
I1 -0.00023 0.00022 -0.00020
I2 -0.00010 0.00004 -0.00022
I3 0.00033 0.00056 0.00010
I4 -0.01486 0.07008 0.00064
I5 -0.00018 -0.00057 -0.00063
I6 -0.00053 -0.00040 0.00002
I7 0.00042 0.00000 -0.00031
I8 -0.00248 -0.00566 0.00057
I9 0.00044 -0.00218 0.00235
I10 0.00063 0.00056 -0.00240
I11 0.00083 -0.00211 -0.00289
I12 0.00040 0.00020 0.00000
I13 0.00235 -0.00065 0.00099
I14 0.00080 0.00012 0.00290
I15 -0.00092 -0.00038 -0.00120
I16 -0.00207 -0.00404 -0.00011
Cl1 -0.00115 0.00022 -0.00058
Cl2 0.00053 -0.00004 -0.00017
Cl3 0.00249 -0.00141 -0.00114
Cl4 -0.00120 0.00024 -0.00068

I4 moved by -0.00198 -0.00400 0.01432; energy -387958.817177
Au1 -0.01681 0.04071 0.05224
Au2 0.00192 0.00205 0.00122
Au3 -0.00052 -0.00013 0.00028
Au4 0.00019 0.00027 -0.00099
Au5 0.00050 -0.00200 0.00053
Au6 0.00021 0.00010 0.00084
Au7 -0.00027 -0.00018 -0.00078
Au8 0.00102 0.00036 -0.00097
Au9 0.00365 0.00000 0.00181
Au10 -0.00268 -0.00115 0.00162
Au11 0.00017 -0.00020 0.00079
Au12 -0.00005 -0.00022 -0.00001
Au13 -0.00029 0.00049 -0.00006
Au14 -0.00071 0.00170 -0.00016
Au15 -0.00050 0.00022 -0.00052
Au16 -0.00046 -0.00032 0.00002
Au17 -0.00324 -0.00198 0.00180
Au18 0.01443 -0.05387 0.06818
Au19 -0.00091 -0.00030 0.00051
Au20 -0.00003 -0.00028 -0.00009
I1 0.00044 0.00064 0.00120
I2 -0.00009 0.00000 -0.00052
I3 0.00038 0.00054 0.00045
I4 0.00522 0.01726 -0.13988
I5 -0.00011 -0.00026 -0.00042
I6 0.00151 0.00036 0.00242
I7 0.00055 -0.00012 0.00038
I8 -0.00009 -0.00098 -0.00130
I9 0.00053 -0.00223 0.00311
I10 -0.00083 0.00362 0.00388
I11 -0.00043 0.00177 0.00230
I12 0.00053 0.00010 0.00037
I13 -0.00052 0.00052 -0.00046
I14 0.00150 -0.00284 0.00434
I15 -0.00254 -0.00097 0.00074
I16 -0.00085 -0.00224 -0.00071
Cl1 -0.00128 0.00022 -0.00004
Cl2 0.00031 -0.00008 0.00034
Cl3 0.00136 -0.00094 -0.00216
Cl4 -0.00122 0.00037 -0.00030

I4 moved by 0.00198 0.00400 -0.01432; energy -387958.817140
Au1 0.01793 -0.04284 -0.05426
Au2 -0.00218 -0.00165 -0.00057
Au3 -0.00046 -0.00020 0.00040
Au4 -0.00030 -0.00051 -0.00059
Au5 -0.00062 0.00236 -0.00015
Au6 0.00062 -0.00016 0.00057
Au7 -0.00026 -0.00002 0.00105
Au8 0.00052 0.00016 0.00034
Au9 -0.00360 -0.00028 -0.00127
Au10 0.00364 -0.00140 -0.00036
Au11 0.00053 0.00077 0.00089
Au12 -0.00005 -0.00023 0.00015
Au13 -0.00086 0.00053 -0.00041
Au14 -0.00024 -0.00113 -0.00007
Au15 0.00026 -0.00023 -0.00004
Au16 -0.00012 -0.00024 0.00071
Au17 0.00368 0.00253 -0.00136
Au18 -0.01481 0.05650 -0.07215
Au19 -0.00106 -0.00033 0.00107
Au20 -0.00068 0.00023 0.00017
I1 -0.00076 -0.00014 -0.00122
I2 -0.00014 -0.00008 0.00006
I3 0.00038 0.00045 -0.00016
I4 -0.00473 -0.01860 0.14667
I5 0.00004 0.00002 -0.00083
I6 -0.00134 -0.00062 -0.00137
I7 0.00024 0.00045 -0.00130
I8 0.00058 0.00064 0.00085
I9 -0.00114 0.00148 -0.00253
I10 0.00090 -0.00308 -0.00304
I11 0.00055 -0.00132 -0.00282
I12 0.00023 0.00026 -0.00025
I13 0.00100 -0.00050 0.00172
I14 -0.00045 0.00299 -0.00506
I15 0.00176 0.00067 -0.00393
I16 0.00198 0.00270 0.00189
Cl1 -0.00096 0.00047 -0.00158
Cl2 0.00072 -0.00007 -0.00078
Cl3 0.00039 0.00012 0.00065
Cl4 -0.00120 0.00029 -0.00110

I5 moved by 0.01500 -0.00001 0.00000; energy -387958.818020
Au1 -0.00011 0.00007 0.00012
Au2 0.00060 0.00113 0.00122
Au3 -0.00045 -0.00023 0.00040
Au4 -0.00019 -0.00020 -0.00078
Au5 0.00252 0.00057 0.00191
Au6 0.00633 -0.01118 0.01778
Au7 -0.00028 -0.00007 -0.00010
Au8 0.00080 0.00018 -0.00032
Au9 0.00035 -0.00117 0.00022
Au10 0.00073 -0.00186 0.00062
Au11 0.00026 0.00032 0.00069
Au12 -0.00006 -0.00015 0.00014
Au13 0.00178 -0.00700 -0.01010
Au14 0.00231 0.00038 -0.00219
Au15 -0.00013 -0.00012 -0.00029
Au16 -0.00034 -0.00029 0.00077
Au17 0.00120 0.00115 -0.00117
Au18 -0.00007 -0.00027 0.00006
Au19 -0.00088 -0.00027 0.00122
Au20 -0.00036 -0.00006 0.00002
I1 0.00048 0.00223 -0.00044
I2 -0.00008 -0.00004 -0.00023
I3 0.00027 0.00049 0.00014
I4 0.00026 0.00022 0.00014
I5 -0.02729 0.01850 -0.00637
I6 0.00008 -0.00020 0.00046
I7 0.00253 0.00100 -0.00211
I8 0.00114 0.00007 0.00059
I9 -0.00033 -0.00034 0.00028
I10 0.00488 -0.00266 0.00129
I11 0.00020 0.00028 -0.00054
I12 0.00066 -0.00038 0.00060
I13 -0.00129 -0.00047 -0.00015
I14 0.00512 -0.00224 -0.00092
I15 -0.00032 -0.00013 -0.00158
I16 0.00164 0.00026 -0.00055
Cl1 -0.00059 0.00278 0.00008
Cl2 0.00084 -0.00024 -0.00040
Cl3 -0.00157 -0.00059 0.00007
Cl4 -0.00063 0.00050 -0.00057

I5 moved by -0.01500 0.00001 0.00000; energy -387958.818021
Au1 0.00059 -0.00025 -0.00027
Au2 -0.00087 -0.00072 -0.00058
Au3 -0.00053 -0.00010 0.00029
Au4 0.00007 -0.00005 -0.00081
Au5 -0.00259 -0.00024 -0.00149
Au6 -0.00577 0.01133 -0.01651
Au7 -0.00025 -0.00013 0.00038
Au8 0.00073 0.00033 -0.00027
Au9 -0.00027 0.00091 0.00032
Au10 0.00021 -0.00069 0.00065
Au11 0.00044 0.00026 0.00100
Au12 -0.00004 -0.00030 0.00000
Au13 -0.00273 0.00777 0.00942
Au14 -0.00331 0.00019 0.00202
Au15 -0.00011 0.00012 -0.00025
Au16 -0.00023 -0.00026 -0.00005
Au17 -0.00081 -0.00065 0.00164
Au18 0.00073 -0.00043 0.00039
Au19 -0.00109 -0.00036 0.00036
Au20 -0.00036 0.00002 0.00007
I1 -0.00081 -0.00172 0.00042
I2 -0.00015 -0.00004 -0.00022
I3 0.00049 0.00049 0.00015
I4 -0.00018 -0.00008 0.00016
I5 0.02726 -0.01870 0.00542
I6 0.00007 -0.00008 0.00057
I7 -0.00169 -0.00065 0.00115
I8 -0.00066 -0.00041 -0.00101
I9 -0.00031 -0.00033 0.00019
I10 -0.00497 0.00343 -0.00032
I11 -0.00006 0.00012 -0.00004
I12 0.00010 0.00076 -0.00052
I13 0.00179 0.00050 0.00142
I14 -0.00388 0.00211 0.00047
I15 -0.00038 -0.00014 -0.00170
I16 -0.00051 0.00019 0.00173
Cl1 -0.00165 -0.00214 -0.00170
Cl2 0.00021 0.00009 -0.00009
Cl3 0.00330 -0.00029 -0.00153
Cl4 -0.00180 0.00016 -0.00084

I5 moved by -0.00003 0.01500 0.00001; energy -387958.817676
Au1 0.00040 -0.00037 -0.00038
Au2 0.00251 0.00110 0.00168
Au3 -0.00049 -0.00017 0.00032
Au4 -0.00007 -0.00026 -0.00075
Au5 -0.00107 -0.00064 -0.00021
Au6 -0.00962 0.02805 -0.03954
Au7 -0.00028 -0.00012 0.00011
Au8 0.00065 0.00026 -0.00014
Au9 -0.00101 0.00179 -0.00003
Au10 -0.00005 -0.00007 0.00121
Au11 0.00042 0.00041 0.00102
Au12 -0.00003 -0.00014 -0.00008
Au13 -0.00858 0.03103 0.03785
Au14 -0.00216 -0.00046 0.00067
Au15 -0.00018 0.00001 -0.00040
Au16 -0.00028 -0.00031 0.00048
Au17 0.00301 0.00077 -0.00156
Au18 0.00023 -0.00066 0.00038
Au19 -0.00095 -0.00034 0.00089
Au20 -0.00038 -0.00003 0.00007
I1 0.00190 0.00442 -0.00085
I2 -0.00008 -0.00007 -0.00021
I3 0.00041 0.00040 0.00012
I4 0.00021 0.00052 0.00015
I5 0.01860 -0.07304 0.00271
I6 0.00000 0.00000 0.00070
I7 0.00122 0.00056 -0.00117
I8 0.00027 -0.00007 -0.00004
I9 -0.00031 -0.00035 0.00022
I10 -0.00310 0.00147 -0.00010
I11 0.00010 0.00023 -0.00035
I12 -0.00013 0.00197 -0.00132
I13 -0.00017 0.00001 0.00370
I14 -0.00149 0.00062 0.00017
I15 -0.00035 -0.00014 -0.00161
I16 0.00096 0.00018 -0.00012
Cl1 0.00028 0.00433 0.00017
Cl2 0.00029 0.00083 0.00043
Cl3 0.00039 -0.00211 -0.00349
Cl4 -0.00107 0.00038 -0.00068

I5 moved by 0.00003 -0.01500 -0.00001; energy -387958.817682
Au1 0.00008 0.00018 0.00024
Au2 -0.00275 -0.00069 -0.00104
Au3 -0.00050 -0.00017 0.00037
Au4 -0.00005 0.00000 -0.00082
Au5 0.00094 0.00097 0.00057
Au6 0.01079 -0.02836 0.04251
Au7 -0.00025 -0.00008 0.00018
Au8 0.00088 0.00026 -0.00046
Au9 0.00109 -0.00206 0.00057
Au10 0.00097 -0.00247 0.00006
Au11 0.00029 0.00017 0.00067
Au12 -0.00007 -0.00031 0.00022
Au13 0.00711 -0.02934 -0.03649
Au14 0.00122 0.00103 -0.00091
Au15 -0.00005 -0.00001 -0.00015
Au16 -0.00030 -0.00025 0.00025
Au17 -0.00264 -0.00025 0.00203
Au18 0.00044 -0.00004 0.00007
Au19 -0.00102 -0.00029 0.00070
Au20 -0.00034 -0.00002 0.00002
I1 -0.00217 -0.00383 0.00083
I2 -0.00015 -0.00002 -0.00024
I3 0.00035 0.00059 0.00017
I4 -0.00013 -0.00038 0.00015
I5 -0.01867 0.07236 -0.00759
I6 0.00016 -0.00027 0.00033
I7 -0.00044 -0.00024 0.00026
I8 0.00021 -0.00028 -0.00039
I9 -0.00034 -0.00032 0.00025
I10 0.00310 -0.00081 0.00110
I11 0.00003 0.00018 -0.00024
I12 0.00087 -0.00155 0.00136
I13 0.00062 0.00007 -0.00229
I14 0.00263 -0.00068 -0.00060
I15 -0.00035 -0.00013 -0.00167
I16 0.00017 0.00028 0.00128
Cl1 -0.00257 -0.00377 -0.00178
Cl2 0.00076 -0.00100 -0.00095
Cl3 0.00140 0.00121 0.00216
Cl4 -0.00134 0.00029 -0.00071

I5 moved by -0.00198 -0.00400 0.01432; energy -387958.817133
Au1 0.00058 -0.00022 0.00020
Au2 0.00167 0.00168 0.00084
Au3 -0.00048 -0.00012 0.00030
Au4 -0.00003 0.00003 -0.00174
Au5 0.00348 0.00044 0.00107
Au6 0.02413 -0.06186 0.08603
Au7 -0.00007 -0.00004 -0.00011
Au8 0.00094 0.00044 -0.00048
Au9 0.00110 -0.00332 0.00034
Au10 0.00021 -0.00030 0.00057
Au11 0.00016 0.00040 0.00061
Au12 0.00020 -0.00043 -0.00003
Au13 -0.01265 0.04317 0.04650
Au14 -0.00414 0.00066 0.00129
Au15 -0.00025 -0.00028 -0.00035
Au16 -0.00028 -0.00026 0.00002
Au17 -0.00430 -0.00243 0.00258
Au18 0.00028 -0.00021 0.00042
Au19 -0.00120 -0.00046 0.00028
Au20 -0.00037 0.00000 -0.00003
I1 -0.00019 -0.00024 -0.00080
I2 -0.00017 0.00000 -0.00007
I3 0.00041 0.00047 -0.00010
I4 -0.00009 -0.00007 0.00034
I5 -0.00774 0.02276 -0.14774
I6 -0.00001 -0.00005 0.00092
I7 -0.00197 -0.00084 0.00218
I8 0.00090 0.00022 0.00085
I9 -0.00025 -0.00037 0.00047
I10 -0.00067 0.00104 -0.00096
I11 -0.00009 0.00016 0.00023
I12 0.00076 -0.00138 0.00215
I13 -0.00014 0.00304 0.00337
I14 0.00104 -0.00023 -0.00141
I15 -0.00029 -0.00014 -0.00143
I16 -0.00092 0.00008 0.00268
Cl1 -0.00170 -0.00182 -0.00264
Cl2 0.00020 0.00054 0.00108
Cl3 0.00186 -0.00079 0.00159
Cl4 0.00005 0.00075 0.00095

I5 moved by 0.00198 0.00400 -0.01432; energy -387958.817183
Au1 -0.00010 0.00004 -0.00034
Au2 -0.00193 -0.00128 -0.00024
Au3 -0.00050 -0.00021 0.00039
Au4 -0.00009 -0.00028 0.00019
Au5 -0.00356 -0.00010 -0.00071
Au6 -0.02166 0.05837 -0.07955
Au7 -0.00048 -0.00016 0.00041
Au8 0.00058 0.00007 -0.00011
Au9 -0.00100 0.00300 0.00020
Au10 0.00072 -0.00226 0.00069
Au11 0.00055 0.00019 0.00108
Au12 -0.00031 -0.00001 0.00018
Au13 0.01115 -0.04044 -0.04560
Au14 0.00316 -0.00007 -0.00151
Au15 0.00002 0.00028 -0.00020
Au16 -0.00029 -0.00029 0.00071
Au17 0.00462 0.00290 -0.00211
Au18 0.00039 -0.00050 0.00003
Au19 -0.00076 -0.00017 0.00133
Au20 -0.00035 -0.00004 0.00012
I1 -0.00013 0.00074 0.00081
I2 -0.00006 -0.00009 -0.00038
I3 0.00036 0.00052 0.00039
I4 0.00017 0.00020 -0.00004
I5 0.00635 -0.02116 0.13987
I6 0.00017 -0.00022 0.00010
I7 0.00284 0.00120 -0.00319
I8 -0.00042 -0.00056 -0.00128
I9 -0.00040 -0.00030 -0.00001
I10 0.00072 -0.00037 0.00195
I11 0.00023 0.00025 -0.00083
I12 -0.00002 0.00182 -0.00214
I13 0.00060 -0.00290 -0.00199
I14 0.00006 0.00018 0.00098
I15 -0.00041 -0.00013 -0.00185
I16 0.00202 0.00037 -0.00149
Cl1 -0.00054 0.00249 0.00101
Cl2 0.00085 -0.00072 -0.00160
Cl3 -0.00002 -0.00024 -0.00286
Cl4 -0.00251 -0.00010 -0.00241

I6 moved by 0.01500 -0.00001 0.00000; energy -387958.817690
Au1 0.00031 -0.00005 0.00006
Au2 -0.00014 0.00018 0.00023
Au3 -0.00081 -0.00025 0.00009
Au4 0.00125 0.00046 -0.00021
Au5 -0.00007 0.00018 0.00021
Au6 0.00039 0.00010 0.00053
Au7 0.02488 0.00766 0.03657
Au8 0.00170 -0.00247 0.00123
Au9 0.00009 -0.00023 0.00006
Au10 0.00045 -0.00131 0.00058
Au11 -0.00037 0.00170 0.00028
Au12 -0.00083 0.00103 0.00071
Au13 -0.00065 0.00055 -0.00024
Au14 -0.00055 0.00032 0.00000
Au15 0.00098 -0.00271 -0.00182
Au16 0.02927 0.00938 -0.03927
Au17 0.00018 0.00021 0.00031
Au18 0.00048 -0.00032 0.00035
Au19 0.00072 0.00050 0.00034
Au20 -0.00071 0.00001 0.00024
I1 -0.00016 0.00025 0.00003
I2 0.00098 0.00323 -0.00077
I3 0.00083 0.00036 0.00015
I4 0.00191 0.00067 0.00203
I5 -0.00003 -0.00020 -0.00074
I6 -0.07145 -0.01616 0.00096
I7 0.00014 0.00071 0.00275
I8 0.00014 -0.00017 -0.00019
I9 0.00060 0.00230 0.00078
I10 0.00018 0.00036 0.00067
I11 0.00495 -0.00244 0.00067
I12 0.00053 -0.00002 -0.00028
I13 0.00051 -0.00066 0.00003
I14 0.00056 -0.00008 -0.00024
I15 0.00511 -0.00330 -0.00229
I16 0.00077 -0.00036 0.00102
Cl1 -0.00109 0.00039 -0.00086
Cl2 0.00052 -0.00009 -0.00010
Cl3 0.00123 -0.00034 -0.00066
Cl4 -0.00282 0.00061 -0.00324

I6 moved by -0.01500 0.00001 0.00000; energy -387958.817687
Au1 0.00016 -0.00013 -0.00020
Au2 -0.00011 0.00022 0.00039
Au3 -0.00017 -0.00008 0.00059
Au4 -0.00137 -0.00071 -0.00136
Au5 -0.00004 0.00015 0.00016
Au6 0.00045 -0.00016 0.00088
Au7 -0.02508 -0.00760 -0.03476
Au8 -0.00016 0.00297 -0.00182
Au9 0.00000 -0.00005 0.00047
Au10 0.00048 -0.00124 0.00068
Au11 0.00108 -0.00109 0.00139
Au12 0.00072 -0.00150 -0.00059
Au13 -0.00050 0.00047 -0.00023
Au14 -0.00041 0.00025 -0.00022
Au15 -0.00121 0.00272 0.00129
Au16 -0.03026 -0.01025 0.04168
Au17 0.00021 0.00030 0.00015
Au18 0.00017 -0.00039 0.00010
Au19 -0.00268 -0.00113 0.00125
Au20 -0.00002 -0.00006 -0.00015
I1 -0.00016 0.00025 -0.00005
I2 -0.00122 -0.00328 0.00034
I3 -0.00007 0.00063 0.00014
I4 -0.00188 -0.00055 -0.00181
I5 -0.00003 -0.00004 -0.00052
I6 0.07172 0.01598 -0.00341
I7 0.00071 -0.00035 -0.00354
I8 0.00033 -0.00017 -0.00023
I9 -0.00124 -0.00299 -0.00029
I10 -0.00015 0.00031 0.00032
I11 -0.00495 0.00292 -0.00125
I12 0.00024 0.00038 0.00039
I13 -0.00002 0.00068 0.00124
I14 0.00055 0.00002 -0.00020
I15 -0.00567 0.00296 -0.00097
I16 0.00037 0.00080 0.00015
Cl1 -0.00115 0.00029 -0.00076
Cl2 0.00051 -0.00005 -0.00038
Cl3 0.00053 -0.00047 -0.00087
Cl4 0.00032 0.00000 0.00201

I6 moved by -0.00003 0.01500 0.00001; energy -387958.818002
Au1 0.00035 -0.00010 -0.00008
Au2 -0.00008 0.00024 0.00029
Au3 -0.00063 -0.00055 0.00012
Au4 0.00062 0.00013 -0.00076
Au5 0.00000 0.00022 0.00022
Au6 0.00049 -0.00004 0.00070
Au7 0.00737 0.00251 0.01109
Au8 -0.00043 0.00130 -0.00152
Au9 0.00000 -0.00023 0.00020
Au10 0.00042 -0.00119 0.00091
Au11 0.00017 0.00306 -0.00087
Au12 -0.00033 0.00260 0.00218
Au13 -0.00057 0.00035 -0.00001
Au14 -0.00045 0.00016 -0.00035
Au15 -0.00130 0.00085 0.00091
Au16 0.00955 0.00491 -0.01397
Au17 0.00015 0.00031 -0.00009
Au18 0.00025 -0.00038 0.00028
Au19 -0.00027 -0.00002 0.00086
Au20 -0.00044 -0.00035 0.00027
I1 -0.00016 0.00022 -0.00002
I2 0.00317 0.00596 -0.00123
I3 0.00023 0.00071 0.00013
I4 0.00065 0.00032 0.00081
I5 -0.00009 0.00002 -0.00051
I6 -0.01583 -0.02959 0.00361
I7 0.00066 -0.00155 0.00025
I8 0.00025 -0.00030 -0.00024
I9 0.00222 0.00470 0.00100
I10 0.00001 0.00046 0.00037
I11 -0.00272 0.00110 -0.00086
I12 0.00027 0.00105 0.00078
I13 -0.00033 0.00167 0.00203
I14 0.00061 -0.00007 -0.00015
I15 -0.00325 0.00085 -0.00126
I16 -0.00008 0.00204 -0.00095
Cl1 -0.00111 0.00034 -0.00077
Cl2 0.00046 0.00051 -0.00088
Cl3 0.00090 -0.00012 -0.00080
Cl4 -0.00075 -0.00207 -0.00168

I6 moved by 0.00003 -0.01500 -0.00001; energy -387958.818007
Au1 0.00012 -0.00008 -0.00006
Au2 -0.00018 0.00017 0.00034
Au3 -0.00036 0.00022 0.00056
Au4 -0.00076 -0.00038 -0.00082
Au5 -0.00010 0.00011 0.00016
Au6 0.00034 -0.00002 0.00072
Au7 -0.00814 -0.00292 -0.01100
Au8 0.00198 -0.00079 0.00094
Au9 0.00009 -0.00005 0.00034
Au10 0.00051 -0.00135 0.00034
Au11 0.00053 -0.00251 0.00261
Au12 0.00023 -0.00301 -0.00199
Au13 -0.00058 0.00067 -0.00047
Au14 -0.00051 0.00041 0.00012
Au15 0.00106 -0.00086 -0.00145
Au16 -0.00989 -0.00522 0.01450
Au17 0.00024 0.00020 0.00054
Au18 0.00041 -0.00033 0.00018
Au19 -0.00167 -0.00060 0.00074
Au20 -0.00029 0.00031 -0.00019
I1 -0.00016 0.00028 0.00000
I2 -0.00329 -0.00588 0.00076
I3 0.00054 0.00027 0.00016
I4 -0.00058 -0.00018 -0.00053
I5 0.00003 -0.00026 -0.00074
I6 0.01599 0.02928 -0.00221
I7 0.00015 0.00187 -0.00117
I8 0.00022 -0.00005 -0.00019
I9 -0.00295 -0.00550 -0.00054
I10 0.00002 0.00021 0.00062
I11 0.00282 -0.00070 0.00027
I12 0.00048 -0.00069 -0.00066
I13 0.00083 -0.00168 -0.00080
I14 0.00050 0.00002 -0.00028
I15 0.00258 -0.00111 -0.00202
I16 0.00119 -0.00155 0.00206
Cl1 -0.00113 0.00035 -0.00085
Cl2 0.00058 -0.00065 0.00042
Cl3 0.00085 -0.00070 -0.00072
Cl4 -0.00172 0.00274 0.00032

I6 moved by -0.00198 -0.00400 0.01432; energy -387958.817144
Au1 0.00055 -0.00025 -0.00021
Au2 -0.00013 0.00021 0.00025
Au3 -0.00057 -0.00042 0.00064
Au4 0.00126 0.00014 -0.00078
Au5 -0.00009 0.00014 0.00012
Au6 0.00027 0.00008 0.00062
Au7 0.04382 0.01373 0.05387
Au8 0.00306 -0.00271 0.00119
Au9 -0.00002 -0.00023 0.00015
Au10 0.00055 -0.00141 0.00034
Au11 0.00034 -0.00423 0.00235
Au12 0.00013 0.00247 0.00078
Au13 -0.00050 0.00034 -0.00110
Au14 -0.00062 0.00051 -0.00089
Au15 -0.00213 0.00301 0.00083
Au16 -0.06222 -0.02261 0.08011
Au17 0.00017 0.00037 0.00007
Au18 0.00052 -0.00008 0.00005
Au19 -0.00372 -0.00098 0.00091
Au20 -0.00016 0.00033 0.00015
I1 -0.00010 0.00020 0.00019
I2 -0.00063 -0.00130 -0.00152
I3 0.00040 0.00046 0.00036
I4 0.00117 0.00038 0.00193
I5 -0.00007 0.00003 -0.00020
I6 0.01685 0.01293 -0.14680
I7 0.00334 0.00152 0.00298
I8 0.00023 -0.00008 -0.00054
I9 -0.00160 -0.00285 -0.00156
I10 0.00025 0.00024 0.00128
I11 -0.00072 0.00086 -0.00157
I12 0.00018 0.00081 0.00108
I13 -0.00034 0.00167 0.00272
I14 0.00046 -0.00007 -0.00002
I15 0.00088 -0.00084 -0.00319
I16 0.00150 -0.00225 0.00327
Cl1 -0.00112 0.00039 -0.00052
Cl2 0.00081 -0.00037 0.00082
Cl3 0.00055 -0.00067 -0.00005
Cl4 -0.00255 0.00053 0.00189

I6 moved by 0.00198 0.00400 -0.01432; energy -387958.817163
Au1 -0.00007 0.00007 0.00007
Au2 -0.00013 0.00020 0.00037
Au3 -0.00041 0.00009 0.00004
Au4 -0.00139 -0.00038 -0.00080
Au5 -0.00002 0.00019 0.00026
Au6 0.00057 -0.00015 0.00080
Au7 -0.04250 -0.01319 -0.05173
Au8 -0.00149 0.00319 -0.00179
Au9 0.00011 -0.00004 0.00039
Au10 0.00038 -0.00113 0.00093
Au11 0.00036 0.00475 -0.00064
Au12 -0.00023 -0.00292 -0.00066
Au13 -0.00066 0.00068 0.00065
Au14 -0.00033 0.00006 0.00070
Au15 0.00189 -0.00300 -0.00139
Au16 0.05801 0.02097 -0.07460
Au17 0.00022 0.00014 0.00038
Au18 0.00014 -0.00063 0.00041
Au19 0.00171 0.00033 0.00069
Au20 -0.00057 -0.00037 -0.00006
I1 -0.00021 0.00029 -0.00022
I2 0.00040 0.00121 0.00110
I3 0.00036 0.00052 -0.00008
I4 -0.00113 -0.00026 -0.00169
I5 0.00001 -0.00027 -0.00107
I6 -0.01477 -0.01282 0.14100
I7 -0.00242 -0.00114 -0.00375
I8 0.00024 -0.00027 0.00012
I9 0.00094 0.00218 0.00201
I10 -0.00021 0.00044 -0.00032
I11 0.00087 -0.00047 0.00100
I12 0.00058 -0.00045 -0.00097
I13 0.00084 -0.00169 -0.00151
I14 0.00065 0.00002 -0.00042
I15 -0.00159 0.00059 -0.00010
I16 -0.00041 0.00279 -0.00221
Cl1 -0.00112 0.00030 -0.00110
Cl2 0.00022 0.00022 -0.00128
Cl3 0.00123 -0.00014 -0.00151
Cl4 -0.00010 0.00007 -0.00306

I7 moved by 0.01500 -0.00001 0.00000; energy -387958.817687
Au1 0.00040 -0.00007 0.00016
Au2 -0.00015 0.00022 0.00033
Au3 -0.00124 0.00084 -0.00019
Au4 0.02653 0.01002 -0.03925
Au5 -0.00007 0.00011 0.00031
Au6 0.00052 -0.00002 0.00054
Au7 0.02860 0.00773 0.03900
Au8 -0.00011 0.00157 0.00043
Au9 -0.00002 -0.00011 0.00031
Au10 0.00043 -0.00131 0.00058
Au11 0.00009 0.00017 0.00058
Au12 0.00081 -0.00263 0.00144
Au13 -0.00049 0.00054 -0.00044
Au14 -0.00033 0.00034 0.00004
Au15 0.00153 0.00090 -0.00086
Au16 0.00143 0.00045 0.00093
Au17 0.00017 0.00029 0.00027
Au18 0.00017 -0.00029 0.00027
Au19 -0.00029 -0.00285 -0.00085
Au20 -0.00069 -0.00004 0.00022
I1 0.00015 -0.00047 -0.00059
I2 0.00007 -0.00009 0.00000
I3 0.00104 0.00246 0.00054
I4 0.00016 0.00005 0.00033
I5 0.00205 0.00070 -0.00258
I6 -0.00023 0.00010 0.00348
I7 -0.07207 -0.01744 -0.00192
I8 0.00027 -0.00008 -0.00032
I9 0.00012 -0.00048 0.00020
I10 0.00280 0.00145 0.00347
I11 -0.00015 0.00092 -0.00333
I12 0.00448 -0.00212 -0.00074
I13 0.00024 0.00003 0.00074
I14 0.00081 -0.00116 0.00078
I15 -0.00038 -0.00039 -0.00213
I16 0.00063 0.00020 0.00047
Cl1 -0.00118 0.00031 -0.00085
Cl2 0.00125 0.00119 -0.00061
Cl3 0.00085 -0.00046 -0.00080
Cl4 0.00177 -0.00058 0.00004

I7 moved by -0.01500 0.00001 0.00000; energy -387958.817674
Au1 0.00009 -0.00012 -0.00030
Au2 -0.00011 0.00019 0.00030
Au3 0.00025 -0.00119 0.00089
Au4 -0.02629 -0.00989 0.03609
Au5 -0.00004 0.00022 0.00006
Au6 0.00030 -0.00004 0.00087
Au7 -0.02966 -0.00820 -0.04049
Au8 0.00165 -0.00104 -0.00102
Au9 0.00011 -0.00016 0.00022
Au10 0.00050 -0.00124 0.00068
Au11 0.00061 0.00041 0.00111
Au12 -0.00091 0.00220 -0.00131
Au13 -0.00067 0.00047 -0.00003
Au14 -0.00062 0.00024 -0.00026
Au15 -0.00177 -0.00091 0.00030
Au16 -0.00202 -0.00101 -0.00020
Au17 0.00021 0.00022 0.00019
Au18 0.00049 -0.00041 0.00019
Au19 -0.00168 0.00219 0.00243
Au20 -0.00004 0.00000 -0.00014
I1 -0.00046 0.00096 0.00056
I2 -0.00030 0.00001 -0.00045
I3 -0.00028 -0.00146 -0.00027
I4 -0.00008 0.00010 -0.00002
I5 -0.00217 -0.00097 0.00142
I6 0.00033 -0.00040 -0.00260
I7 0.07306 0.01762 0.00447
I8 0.00021 -0.00027 -0.00011
I9 -0.00076 -0.00019 0.00027
I10 -0.00270 -0.00075 -0.00237
I11 0.00034 -0.00048 0.00261
I12 -0.00383 0.00255 0.00084
I13 0.00025 -0.00002 0.00052
I14 0.00029 0.00111 -0.00123
I15 -0.00033 0.00012 -0.00115
I16 0.00049 0.00024 0.00069
Cl1 -0.00106 0.00037 -0.00077
Cl2 -0.00021 -0.00134 0.00013
Cl3 0.00089 -0.00036 -0.00069
Cl4 -0.00410 0.00122 -0.00144

I7 moved by -0.00003 0.01500 0.00001; energy -387958.818035
Au1 0.00037 -0.00009 -0.00007
Au2 -0.00013 0.00020 0.00049
Au3 -0.00087 0.00208 -0.00130
Au4 0.01094 0.00480 -0.01616
Au5 -0.00007 0.00019 -0.00023
Au6 0.00054 -0.00001 0.00070
Au7 0.00687 0.00266 0.01070
Au8 0.00033 0.00261 0.00161
Au9 0.00000 -0.00029 0.00025
Au10 0.00048 -0.00123 0.00060
Au11 0.00008 -0.00005 0.00067
Au12 -0.00102 0.00074 -0.00092
Au13 -0.00065 0.00046 -0.00032
Au14 -0.00057 0.00023 -0.00001
Au15 0.00078 0.00030 -0.00023
Au16 0.00054 -0.00001 0.00045
Au17 0.00020 0.00028 0.00022
Au18 0.00026 -0.00059 0.00009
Au19 -0.00190 0.00032 0.00192
Au20 -0.00048 -0.00046 0.00024
I1 -0.00076 0.00215 0.00148
I2 -0.00018 0.00072 -0.00072
I3 0.00237 0.00461 0.00069
I4 0.00005 0.00023 -0.00010
I5 0.00078 0.00028 -0.00145
I6 0.00060 -0.00184 0.00149
I7 -0.01704 -0.02557 0.00494
I8 0.00023 -0.00020 -0.00010
I9 -0.00046 -0.00010 0.00020
I10 0.00091 0.00065 0.00145
I11 0.00046 -0.00136 -0.00125
I12 -0.00196 0.00105 0.00041
I13 0.00024 -0.00004 0.00061
I14 -0.00046 0.00293 -0.00289
I15 -0.00059 0.00099 -0.00033
I16 0.00065 0.00019 0.00057
Cl1 -0.00108 0.00030 -0.00075
Cl2 0.00255 0.00253 -0.00107
Cl3 0.00082 -0.00030 -0.00056
Cl4 -0.00281 0.00066 -0.00133

I7 moved by 0.00003 -0.01500 -0.00001; energy -387958.818030
Au1 0.00012 -0.00010 -0.00008
Au2 -0.00013 0.00020 0.00014
Au3 -0.00011 -0.00237 0.00194
Au4 -0.01121 -0.00530 0.01465
Au5 -0.00004 0.00013 0.00062
Au6 0.00029 -0.00004 0.00070
Au7 -0.00714 -0.00261 -0.01015
Au8 0.00121 -0.00212 -0.00226
Au9 0.00009 0.00001 0.00029
Au10 0.00045 -0.00131 0.00067
Au11 0.00063 0.00064 0.00101
Au12 0.00091 -0.00119 0.00104
Au13 -0.00051 0.00055 -0.00016
Au14 -0.00039 0.00034 -0.00021
Au15 -0.00103 -0.00031 -0.00033
Au16 -0.00110 -0.00054 0.00027
Au17 0.00019 0.00023 0.00024
Au18 0.00040 -0.00011 0.00038
Au19 -0.00007 -0.00094 -0.00033
Au20 -0.00025 0.00042 -0.00015
I1 0.00043 -0.00161 -0.00147
I2 -0.00005 -0.00081 0.00026
I3 -0.00153 -0.00351 -0.00040
I4 0.00003 -0.00010 0.00040
I5 -0.00086 -0.00052 0.00023
I6 -0.00047 0.00157 -0.00047
I7 0.01770 0.02588 -0.00624
I8 0.00025 -0.00014 -0.00033
I9 -0.00018 -0.00057 0.00027
I10 -0.00087 0.00002 -0.00043
I11 -0.00030 0.00176 0.00066
I12 0.00269 -0.00069 -0.00030
I13 0.00025 0.00006 0.00066
I14 0.00161 -0.00305 0.00252
I15 -0.00010 -0.00126 -0.00297
I16 0.00048 0.00026 0.00059
Cl1 -0.00116 0.00038 -0.00087
Cl2 -0.00158 -0.00275 0.00062
Cl3 0.00092 -0.00052 -0.00093
Cl4 0.00042 0.00001 -0.00007

I7 moved by -0.00198 -0.00400 0.01432; energy -387958.817139
Au1 0.00070 -0.00029 -0.00024
Au2 -0.00003 0.00001 -0.00009
Au3 -0.00019 -0.00406 0.00181
Au4 -0.05329 -0.02092 0.06785
Au5 -0.00012 0.00034 0.00005
Au6 -0.00005 0.00014 0.00061
Au7 0.04338 0.01221 0.05364
Au8 0.00110 0.00310 0.00042
Au9 -0.00002 -0.00004 -0.00057
Au10 0.00047 -0.00130 0.00052
Au11 0.00041 0.00018 0.00107
Au12 0.00191 -0.00279 0.00124
Au13 -0.00075 0.00024 -0.00034
Au14 -0.00031 0.00062 -0.00030
Au15 -0.00240 -0.00070 -0.00006
Au16 0.00106 0.00006 0.00033
Au17 0.00012 0.00027 0.00013
Au18 0.00050 -0.00021 -0.00081
Au19 -0.00297 0.00274 0.00215
Au20 -0.00015 0.00026 0.00011
I1 -0.00057 0.00148 0.00175
I2 0.00009 -0.00081 0.00073
I3 -0.00062 -0.00144 -0.00095
I4 0.00014 -0.00012 0.00102
I5 -0.00214 -0.00104 0.00219
I6 0.00291 0.00094 0.00374
I7 0.01080 0.01457 -0.14443
I8 0.00024 -0.00013 0.00005
I9 -0.00034 -0.00037 0.00051
I10 0.00174 0.00106 0.00300
I11 -0.00288 -0.00070 0.00424
I12 0.00116 -0.00019 -0.00090
I13 0.00033 -0.00001 0.00090
I14 0.00182 -0.00390 0.00389
I15 -0.00069 0.00069 -0.00019
I16 0.00035 0.00018 0.00105
Cl1 -0.00109 0.00032 -0.00111
Cl2 0.00039 -0.00054 -0.00111
Cl3 0.00093 -0.00034 -0.00029
Cl4 -0.00193 0.00048 -0.00160

I7 moved by 0.00198 0.00400 -0.01432; energy -387958.817123
Au1 -0.00021 0.00010 0.00009
Au2 -0.00022 0.00039 0.00071
Au3 -0.00079 0.00379 -0.00114
Au4 0.05657 0.02186 -0.07381
Au5 0.00001 -0.00001 0.00033
Au6 0.00086 -0.00019 0.00079
Au7 -0.04589 -0.01309 -0.05525
Au8 0.00043 -0.00259 -0.00100
Au9 0.00011 -0.00023 0.00108
Au10 0.00046 -0.00125 0.00074
Au11 0.00030 0.00040 0.00062
Au12 -0.00204 0.00237 -0.00110
Au13 -0.00040 0.00077 -0.00013
Au14 -0.00064 -0.00004 0.00007
Au15 0.00219 0.00070 -0.00050
Au16 -0.00163 -0.00062 0.00040
Au17 0.00027 0.00025 0.00033
Au18 0.00017 -0.00050 0.00123
Au19 0.00101 -0.00340 -0.00054
Au20 -0.00057 -0.00030 -0.00002
I1 0.00025 -0.00096 -0.00173
I2 -0.00033 0.00074 -0.00120
I3 0.00140 0.00243 0.00125
I4 -0.00006 0.00025 -0.00070
I5 0.00198 0.00077 -0.00334
I6 -0.00289 -0.00127 -0.00286
I7 -0.01156 -0.01470 0.14995
I8 0.00024 -0.00021 -0.00047
I9 -0.00030 -0.00029 -0.00003
I10 -0.00165 -0.00036 -0.00195
I11 0.00323 0.00116 -0.00510
I12 -0.00040 0.00055 0.00101
I13 0.00016 0.00003 0.00037
I14 -0.00066 0.00372 -0.00419
I15 -0.00001 -0.00097 -0.00309
I16 0.00078 0.00027 0.00011
Cl1 -0.00115 0.00036 -0.00052
Cl2 0.00064 0.00040 0.00062
Cl3 0.00081 -0.00048 -0.00119
Cl4 -0.00049 0.00019 0.00018

I8 moved by 0.01500 -0.00001 0.00000; energy -387958.818023
Au1 0.00105 0.00104 -0.00115
Au2 0.00278 -0.00759 0.01115
Au3 -0.00039 -0.00012 -0.00001
Au4 -0.00007 -0.00007 -0.00067
Au5 0.00377 -0.00913 -0.01369
Au6 0.00123 0.00075 0.00189
Au7 -0.00024 -0.00015 0.00018
Au8 0.00079 0.00016 -0.00028
Au9 0.00031 -0.00074 0.00027
Au10 0.00015 -0.00116 0.00043
Au11 0.00016 0.00028 0.00090
Au12 -0.00027 -0.00024 -0.00005
Au13 0.00207 0.00075 0.00184
Au14 0.00195 0.00065 -0.00193
Au15 -0.00014 -0.00016 -0.00029
Au16 -0.00027 -0.00034 0.00031
Au17 -0.00022 0.00034 0.00041
Au18 0.00059 -0.00107 0.00021
Au19 -0.00102 -0.00025 0.00069
Au20 -0.00032 -0.00001 0.00033
I1 -0.00165 -0.00039 0.00113
I2 0.00205 0.00066 -0.00220
I3 0.00039 0.00037 0.00007
I4 0.00088 0.00277 0.00067
I5 0.00087 -0.00009 0.00019
I6 -0.00002 -0.00012 0.00050
I7 0.00043 0.00016 -0.00046
I8 -0.02720 0.01724 0.00315
I9 0.00142 0.00023 0.00165
I10 0.00082 0.00035 -0.00009
I11 0.00028 -0.00045 0.00053
I12 0.00054 0.00026 -0.00020
I13 0.00546 -0.00304 -0.00004
I14 -0.00109 -0.00067 -0.00153
I15 -0.00010 -0.00051 -0.00208
I16 0.00519 -0.00220 0.00111
Cl1 -0.00094 0.00055 -0.00081
Cl2 0.00063 -0.00003 -0.00004
Cl3 0.00133 0.00164 -0.00148
Cl4 -0.00120 0.00033 -0.00061

I8 moved by -0.01500 0.00001 0.00000; energy -387958.818015
Au1 -0.00057 -0.00122 0.00099
Au2 -0.00280 0.00776 -0.01035
Au3 -0.00059 -0.00022 0.00070
Au4 -0.00005 -0.00019 -0.00091
Au5 -0.00412 0.00965 0.01420
Au6 -0.00039 -0.00081 -0.00049
Au7 -0.00030 -0.00005 0.00011
Au8 0.00075 0.00036 -0.00033
Au9 -0.00022 0.00044 0.00025
Au10 0.00078 -0.00139 0.00083
Au11 0.00053 0.00030 0.00079
Au12 0.00017 -0.00020 0.00020
Au13 -0.00326 0.00027 -0.00236
Au14 -0.00287 -0.00008 0.00167
Au15 -0.00010 0.00014 -0.00027
Au16 -0.00031 -0.00022 0.00042
Au17 0.00061 0.00017 0.00006
Au18 0.00007 0.00038 0.00024
Au19 -0.00095 -0.00038 0.00090
Au20 -0.00040 -0.00003 -0.00023
I1 0.00134 0.00091 -0.00116
I2 -0.00233 -0.00076 0.00179
I3 0.00037 0.00062 0.00022
I4 -0.00082 -0.00259 -0.00036
I5 -0.00093 -0.00015 -0.00146
I6 0.00017 -0.00015 0.00052
I7 0.00036 0.00018 -0.00046
I8 0.02772 -0.01757 -0.00393
I9 -0.00203 -0.00089 -0.00115
I10 -0.00079 0.00032 0.00106
I11 -0.00014 0.00085 -0.00108
I12 0.00022 0.00011 0.00031
I13 -0.00510 0.00316 0.00130
I14 0.00219 0.00058 0.00109
I15 -0.00060 0.00025 -0.00117
I16 -0.00393 0.00257 0.00006
Cl1 -0.00130 0.00013 -0.00081
Cl2 0.00041 -0.00012 -0.00043
Cl3 0.00042 -0.00249 -0.00002
Cl4 -0.00122 0.00033 -0.00079

I8 moved by -0.00003 0.01500 0.00001; energy -387958.817703
Au1 0.00290 0.00100 -0.00158
Au2 -0.00836 0.02746 -0.03628
Au3 -0.00048 -0.00017 0.00022
Au4 -0.00017 0.00010 -0.00100
Au5 -0.00869 0.02473 0.03606
Au6 0.00291 0.00053 0.00245
Au7 -0.00029 -0.00010 0.00006
Au8 0.00073 0.00032 -0.00021
Au9 -0.00051 0.00090 -0.00030
Au10 0.00065 -0.00164 0.00101
Au11 0.00032 0.00020 0.00081
Au12 -0.00006 -0.00035 0.00004
Au13 -0.00189 -0.00031 -0.00083
Au14 -0.00150 -0.00047 0.00042
Au15 -0.00016 0.00016 -0.00043
Au16 -0.00025 -0.00030 0.00034
Au17 0.00030 -0.00014 -0.00001
Au18 -0.00052 0.00101 0.00090
Au19 -0.00103 -0.00022 0.00086
Au20 -0.00032 -0.00002 0.00009
I1 -0.00056 0.00031 -0.00329
I2 0.00065 0.00019 -0.00092
I3 0.00030 0.00079 0.00043
I4 0.00275 0.00555 0.00118
I5 0.00020 -0.00001 -0.00015
I6 0.00008 -0.00026 0.00058
I7 0.00049 0.00013 -0.00041
I8 0.01766 -0.06937 0.00103
I9 0.00027 -0.00004 0.00077
I10 0.00006 0.00046 0.00027
I11 -0.00068 0.00229 -0.00275
I12 0.00036 0.00015 -0.00009
I13 -0.00290 0.00107 0.00115
I14 -0.00012 -0.00036 0.00314
I15 -0.00073 0.00108 -0.00035
I16 -0.00172 0.00099 0.00011
Cl1 -0.00112 0.00096 -0.00083
Cl2 0.00055 -0.00002 -0.00021
Cl3 0.00211 0.00309 -0.00161
Cl4 -0.00122 0.00031 -0.00065

I8 moved by 0.00003 -0.01500 -0.00001; energy -387958.817710
Au1 -0.00240 -0.00119 0.00142
Au2 0.00783 -0.02660 0.03526
Au3 -0.00051 -0.00017 0.00047
Au4 0.00006 -0.00036 -0.00058
Au5 0.00888 -0.02470 -0.03720
Au6 -0.00210 -0.00058 -0.00105
Au7 -0.00025 -0.00010 0.00023
Au8 0.00081 0.00020 -0.00039
Au9 0.00059 -0.00117 0.00083
Au10 0.00027 -0.00090 0.00025
Au11 0.00038 0.00039 0.00088
Au12 -0.00004 -0.00010 0.00010
Au13 0.00075 0.00132 0.00037
Au14 0.00053 0.00105 -0.00062
Au15 -0.00008 -0.00018 -0.00011
Au16 -0.00033 -0.00025 0.00038
Au17 0.00009 0.00065 0.00047
Au18 0.00118 -0.00172 -0.00045
Au19 -0.00095 -0.00040 0.00073
Au20 -0.00040 -0.00002 0.00000
I1 0.00020 0.00026 0.00313
I2 -0.00087 -0.00026 0.00045
I3 0.00047 0.00019 -0.00015
I4 -0.00260 -0.00527 -0.00088
I5 -0.00027 -0.00022 -0.00110
I6 0.00008 -0.00001 0.00045
I7 0.00030 0.00020 -0.00051
I8 -0.01724 0.06881 0.00186
I9 -0.00093 -0.00063 -0.00031
I10 -0.00002 0.00020 0.00072
I11 0.00084 -0.00193 0.00226
I12 0.00040 0.00022 0.00020
I13 0.00337 -0.00106 0.00010
I14 0.00128 0.00025 -0.00370
I15 0.00002 -0.00132 -0.00287
I16 0.00287 -0.00053 0.00103
Cl1 -0.00112 -0.00028 -0.00079
Cl2 0.00049 -0.00012 -0.00026
Cl3 -0.00041 -0.00401 0.00011
Cl4 -0.00119 0.00035 -0.00075

I8 moved by -0.00198 -0.00400 0.01432; energy -387958.817197
Au1 -0.00326 -0.00262 0.00167
Au2 0.01601 -0.05224 0.06453
Au3 -0.00043 -0.00007 0.00019
Au4 0.00040 -0.00049 -0.00086
Au5 -0.01583 0.04292 0.05419
Au6 0.00255 0.00171 0.00163
Au7 -0.00027 -0.00006 0.00010
Au8 0.00095 0.00060 -0.00045
Au9 0.00057 -0.00183 0.00045
Au10 0.00003 -0.00105 0.00078
Au11 0.00040 0.00027 -0.00006
Au12 0.00009 -0.00017 -0.00091
Au13 0.00305 0.00062 0.00100
Au14 -0.00377 0.00039 0.00108
Au15 -0.00031 -0.00051 -0.00033
Au16 -0.00026 -0.00024 0.00025
Au17 0.00055 0.00020 0.00045
Au18 0.00002 0.00135 0.00024
Au19 -0.00127 -0.00015 0.00063
Au20 -0.00055 -0.00003 -0.00031
I1 0.00092 -0.00238 0.00413
I2 -0.00310 -0.00103 0.00324
I3 0.00036 0.00071 0.00085
I4 -0.00124 -0.00247 -0.00153
I5 0.00055 0.00002 0.00036
I6 0.00011 -0.00013 0.00016
I7 0.00027 0.00029 -0.00019
I8 0.00286 0.01508 -0.13776
I9 0.00093 0.00012 0.00213
I10 -0.00063 0.00008 0.00160
I11 0.00087 -0.00208 0.00329
I12 0.00017 0.00018 0.00070
I13 0.00136 -0.00044 -0.00099
I14 -0.00021 0.00274 0.00297
I15 -0.00057 0.00035 -0.00032
I16 -0.00022 0.00085 -0.00055
Cl1 -0.00115 0.00019 -0.00061
Cl2 0.00061 -0.00012 0.00036
Cl3 0.00059 -0.00084 -0.00170
Cl4 -0.00116 0.00028 -0.00037

I8 moved by 0.00198 0.00400 -0.01432; energy -387958.817172
Au1 0.00379 0.00247 -0.00182
Au2 -0.01740 0.05583 -0.06798
Au3 -0.00055 -0.00027 0.00050
Au4 -0.00050 0.00023 -0.00072
Au5 0.01631 -0.04460 -0.05582
Au6 -0.00172 -0.00177 -0.00019
Au7 -0.00027 -0.00013 0.00019
Au8 0.00059 -0.00007 -0.00016
Au9 -0.00050 0.00157 0.00009
Au10 0.00089 -0.00150 0.00048
Au11 0.00031 0.00032 0.00173
Au12 -0.00019 -0.00028 0.00102
Au13 -0.00423 0.00039 -0.00146
Au14 0.00285 0.00017 -0.00129
Au15 0.00007 0.00048 -0.00023
Au16 -0.00032 -0.00031 0.00047
Au17 -0.00016 0.00031 0.00001
Au18 0.00064 -0.00206 0.00021
Au19 -0.00071 -0.00048 0.00096
Au20 -0.00018 -0.00002 0.00040
I1 -0.00133 0.00310 -0.00442
I2 0.00276 0.00092 -0.00357
I3 0.00040 0.00028 -0.00056
I4 0.00131 0.00262 0.00185
I5 -0.00061 -0.00026 -0.00161
I6 0.00004 -0.00014 0.00086
I7 0.00052 0.00005 -0.00072
I8 -0.00179 -0.01661 0.14352
I9 -0.00155 -0.00078 -0.00162
I10 0.00067 0.00060 -0.00063
I11 -0.00069 0.00239 -0.00373
I12 0.00058 0.00018 -0.00057
I13 -0.00085 0.00044 0.00224
I14 0.00137 -0.00294 -0.00355
I15 -0.00014 -0.00060 -0.00290
I16 0.00134 -0.00040 0.00171
Cl1 -0.00109 0.00050 -0.00100
Cl2 0.00042 -0.00002 -0.00081
Cl3 0.00115 0.00002 0.00018
Cl4 -0.00126 0.00038 -0.00102

I9 moved by 0.01500 -0.00001 0.00000; energy -387958.817673
Au1 0.00023 -0.00013 0.00001
Au2 -0.00001 0.00019 0.00050
Au3 0.00087 0.00042 -0.00023
Au4 -0.00038 -0.00024 -0.00056
Au5 0.00000 0.00022 0.00042
Au6 0.00040 -0.00004 0.00066
Au7 -0.00060 -0.00008 -0.00005
Au8 0.00252 0.00115 0.00009
Au9 0.00003 -0.00012 0.00031
Au10 0.00058 -0.00125 0.00050
Au11 0.02951 0.00961 0.04213
Au12 0.00108 -0.00299 0.00164
Au13 -0.00046 0.00055 -0.00040
Au14 -0.00050 0.00026 -0.00012
Au15 -0.00086 0.00138 -0.00098
Au16 -0.00106 0.00110 0.00089
Au17 0.00013 0.00030 0.00018
Au18 0.00026 -0.00030 0.00024
Au19 0.00001 -0.00308 -0.00075
Au20 0.02590 0.00805 -0.03583
I1 -0.00007 0.00028 -0.00019
I2 0.00511 -0.00288 -0.00118
I3 0.00028 0.00107 -0.00294
I4 0.00033 -0.00069 0.00086
I5 -0.00004 -0.00010 -0.00055
I6 0.00100 0.00246 0.00004
I7 0.00084 0.00002 -0.00046
I8 0.00194 0.00042 0.00145
I9 -0.07331 -0.01676 -0.00452
I10 0.00005 0.00040 0.00048
I11 0.00108 0.00307 0.00028
I12 0.00050 -0.00003 0.00042
I13 0.00177 0.00061 -0.00112
I14 0.00061 -0.00012 -0.00025
I15 0.00423 -0.00275 -0.00097
I16 0.00079 -0.00029 0.00020
Cl1 -0.00113 0.00030 -0.00084
Cl2 -0.00125 0.00018 0.00231
Cl3 0.00082 -0.00047 -0.00077
Cl4 -0.00118 0.00029 -0.00088

I9 moved by -0.01500 0.00001 0.00000; energy -387958.817682
Au1 0.00025 -0.00005 -0.00015
Au2 -0.00025 0.00020 0.00012
Au3 -0.00186 -0.00075 0.00092
Au4 0.00026 -0.00002 -0.00102
Au5 -0.00011 0.00011 -0.00004
Au6 0.00043 -0.00002 0.00075
Au7 0.00006 -0.00011 0.00034
Au8 -0.00099 -0.00063 -0.00068
Au9 0.00006 -0.00016 0.00022
Au10 0.00036 -0.00130 0.00076
Au11 -0.02847 -0.00873 -0.03882
Au12 -0.00118 0.00253 -0.00148
Au13 -0.00068 0.00048 -0.00007
Au14 -0.00045 0.00030 -0.00010
Au15 0.00063 -0.00137 0.00042
Au16 0.00048 -0.00168 -0.00018
Au17 0.00025 0.00021 0.00027
Au18 0.00041 -0.00041 0.00021
Au19 -0.00198 0.00247 0.00235
Au20 -0.02705 -0.00840 0.03755
I1 -0.00024 0.00022 0.00017
I2 -0.00520 0.00272 0.00073
I3 0.00042 -0.00012 0.00338
I4 -0.00024 0.00082 -0.00055
I5 -0.00002 -0.00014 -0.00071
I6 -0.00085 -0.00271 0.00100
I7 -0.00004 0.00031 -0.00046
I8 -0.00151 -0.00078 -0.00196
I9 0.07273 0.01610 0.00151
I10 -0.00001 0.00027 0.00051
I11 -0.00093 -0.00268 -0.00085
I12 0.00026 0.00040 -0.00031
I13 -0.00125 -0.00058 0.00231
I14 0.00051 0.00006 -0.00019
I15 -0.00505 0.00254 -0.00230
I16 0.00034 0.00076 0.00098
Cl1 -0.00111 0.00038 -0.00078
Cl2 0.00236 -0.00027 -0.00260
Cl3 0.00091 -0.00035 -0.00073
Cl4 -0.00123 0.00038 -0.00053

I9 moved by -0.00003 0.01500 0.00001; energy -387958.818004
Au1 0.00023 -0.00005 -0.00039
Au2 -0.00022 0.00015 0.00041
Au3 0.00022 0.00011 0.00033
Au4 -0.00021 -0.00052 -0.00056
Au5 0.00005 0.00016 0.00020
Au6 0.00043 0.00001 0.00070
Au7 -0.00036 -0.00045 -0.00008
Au8 0.00152 0.00055 -0.00033
Au9 0.00003 -0.00011 0.00029
Au10 0.00058 -0.00127 0.00065
Au11 0.00932 0.00518 0.01474
Au12 -0.00129 0.00073 -0.00118
Au13 -0.00065 0.00046 -0.00032
Au14 -0.00048 0.00030 0.00015
Au15 -0.00036 0.00272 -0.00223
Au16 -0.00044 0.00263 0.00220
Au17 0.00020 0.00010 0.00042
Au18 0.00031 -0.00050 0.00013
Au19 -0.00220 0.00064 0.00196
Au20 0.00811 0.00298 -0.01148
I1 -0.00009 0.00025 -0.00004
I2 -0.00303 0.00096 0.00035
I3 0.00064 -0.00113 -0.00057
I4 -0.00061 0.00190 -0.00138
I5 -0.00003 -0.00014 -0.00067
I6 0.00277 0.00504 -0.00034
I7 0.00025 0.00040 -0.00046
I8 0.00079 0.00012 0.00040
I9 -0.01659 -0.02917 -0.00189
I10 0.00000 0.00029 0.00052
I11 0.00288 0.00535 0.00055
I12 0.00029 0.00109 -0.00068
I13 0.00076 0.00030 0.00001
I14 0.00057 0.00003 -0.00046
I15 -0.00289 0.00068 -0.00201
I16 0.00006 0.00182 0.00174
Cl1 -0.00117 0.00045 -0.00071
Cl2 0.00100 -0.00254 0.00073
Cl3 0.00094 -0.00046 -0.00074
Cl4 -0.00131 0.00094 0.00003

I9 moved by 0.00003 -0.01500 -0.00001; energy -387958.818014
Au1 0.00025 -0.00013 0.00024
Au2 -0.00004 0.00024 0.00021
Au3 -0.00119 -0.00044 0.00036
Au4 0.00009 0.00027 -0.00102
Au5 -0.00016 0.00017 0.00018
Au6 0.00040 -0.00006 0.00071
Au7 -0.00018 0.00025 0.00036
Au8 -0.00001 -0.00004 -0.00026
Au9 0.00005 -0.00017 0.00025
Au10 0.00036 -0.00128 0.00061
Au11 -0.00887 -0.00485 -0.01327
Au12 0.00120 -0.00117 0.00134
Au13 -0.00050 0.00056 -0.00015
Au14 -0.00047 0.00027 -0.00037
Au15 0.00012 -0.00277 0.00173
Au16 -0.00013 -0.00314 -0.00142
Au17 0.00018 0.00041 0.00003
Au18 0.00035 -0.00021 0.00031
Au19 0.00022 -0.00128 -0.00035
Au20 -0.00861 -0.00280 0.01139
I1 -0.00022 0.00025 0.00001
I2 0.00284 -0.00103 -0.00081
I3 0.00011 0.00213 0.00086
I4 0.00067 -0.00174 0.00165
I5 -0.00003 -0.00010 -0.00059
I6 -0.00253 -0.00517 0.00135
I7 0.00054 -0.00007 -0.00046
I8 -0.00033 -0.00047 -0.00086
I9 0.01595 0.02851 0.00275
I10 0.00004 0.00037 0.00046
I11 -0.00284 -0.00507 -0.00116
I12 0.00047 -0.00072 0.00080
I13 -0.00026 -0.00028 0.00122
I14 0.00055 -0.00009 0.00002
I15 0.00216 -0.00096 -0.00126
I16 0.00108 -0.00140 -0.00061
Cl1 -0.00107 0.00023 -0.00091
Cl2 0.00009 0.00239 -0.00116
Cl3 0.00080 -0.00036 -0.00076
Cl4 -0.00111 -0.00027 -0.00143

I9 moved by -0.00198 -0.00400 0.01432; energy -387958.817162
Au1 0.00018 0.00006 -0.00023
Au2 0.00004 0.00052 0.00015
Au3 -0.00251 -0.00070 0.00054
Au4 0.00020 0.00031 -0.00075
Au5 0.00030 0.00002 0.00004
Au6 0.00043 -0.00007 0.00062
Au7 -0.00034 -0.00028 0.00039
Au8 0.00279 0.00065 -0.00033
Au9 0.00000 -0.00015 0.00019
Au10 0.00005 -0.00114 0.00059
Au11 0.04837 0.01688 0.06325
Au12 0.00243 -0.00314 0.00146
Au13 -0.00074 0.00028 -0.00029
Au14 -0.00041 0.00015 -0.00044
Au15 0.00002 -0.00444 0.00161
Au16 0.00001 0.00249 0.00076
Au17 0.00017 0.00023 -0.00056
Au18 0.00044 -0.00027 -0.00062
Au19 -0.00287 0.00274 0.00195
Au20 -0.05697 -0.01777 0.06884
I1 -0.00039 0.00017 0.00049
I2 0.00071 -0.00040 -0.00163
I3 -0.00286 -0.00023 0.00487
I4 0.00079 -0.00225 0.00277
I5 0.00002 -0.00013 -0.00038
I6 -0.00024 -0.00110 -0.00070
I7 0.00034 0.00009 -0.00021
I8 0.00118 0.00018 0.00157
I9 0.01146 0.00742 -0.14629
I10 0.00002 0.00038 0.00070
I11 -0.00140 -0.00233 -0.00203
I12 0.00061 -0.00095 0.00146
I13 -0.00122 -0.00065 0.00291
I14 0.00055 -0.00010 0.00030
I15 -0.00144 0.00078 -0.00293
I16 0.00017 0.00147 0.00230
Cl1 -0.00108 0.00046 -0.00041
Cl2 0.00182 0.00085 0.00099
Cl3 0.00088 -0.00040 -0.00105
Cl4 -0.00148 0.00039 0.00010

I9 moved by 0.00198 0.00400 -0.01432; energy -387958.817183
Au1 0.00031 -0.00025 0.00009
Au2 -0.00030 -0.00012 0.00047
Au3 0.00150 0.00036 0.00015
Au4 -0.00032 -0.00056 -0.00083
Au5 -0.00041 0.00032 0.00034
Au6 0.00040 0.00002 0.00079
Au7 -0.00020 0.00009 -0.00011
Au8 -0.00125 -0.00012 -0.00026
Au9 0.00009 -0.00013 0.00034
Au10 0.00090 -0.00141 0.00068
Au11 -0.04562 -0.01544 -0.05934
Au12 -0.00250 0.00267 -0.00132
Au13 -0.00040 0.00075 -0.00018
Au14 -0.00055 0.00042 0.00023
Au15 -0.00025 0.00436 -0.00213
Au16 -0.00058 -0.00304 -0.00005
Au17 0.00022 0.00028 0.00104
Au18 0.00022 -0.00044 0.00110
Au19 0.00089 -0.00334 -0.00037
Au20 0.05294 0.01686 -0.06469
I1 0.00007 0.00033 -0.00051
I2 -0.00095 0.00033 0.00118
I3 0.00341 0.00117 -0.00432
I4 -0.00074 0.00247 -0.00256
I5 -0.00008 -0.00011 -0.00088
I6 0.00039 0.00082 0.00175
I7 0.00045 0.00024 -0.00072
I8 -0.00074 -0.00054 -0.00205
I9 -0.01077 -0.00810 0.14032
I10 0.00002 0.00029 0.00028
I11 0.00152 0.00273 0.00142
I12 0.00016 0.00129 -0.00133
I13 0.00179 0.00069 -0.00175
I14 0.00057 0.00005 -0.00075
I15 0.00076 -0.00106 -0.00035
I16 0.00097 -0.00104 -0.00118
Cl1 -0.00116 0.00022 -0.00123
Cl2 -0.00064 -0.00093 -0.00135
Cl3 0.00086 -0.00042 -0.00044
Cl4 -0.00094 0.00027 -0.00151

I10 moved by 0.01500 -0.00001 0.00000; energy -387958.818013
Au1 0.00443 -0.01026 -0.01497
Au2 0.00221 0.00062 -0.00141
Au3 -0.00049 -0.00029 0.00034
Au4 -0.00004 -0.00012 -0.00048
Au5 0.00085 0.00125 -0.00087
Au6 0.00003 0.00014 0.00056
Au7 -0.00051 -0.00003 0.00018
Au8 0.00078 0.00023 -0.00034
Au9 -0.00042 -0.00003 0.00039
Au10 0.00136 -0.00038 0.00192
Au11 0.00039 0.00027 0.00088
Au12 -0.00027 -0.00026 -0.00007
Au13 0.00218 0.00066 0.00182
Au14 0.00179 -0.00735 0.01063
Au15 -0.00005 0.00004 -0.00064
Au16 -0.00027 -0.00034 0.00038
Au17 0.00046 -0.00036 0.00026
Au18 0.00061 -0.00118 0.00019
Au19 -0.00106 -0.00027 0.00071
Au20 -0.00040 0.00007 0.00013
I1 0.00406 -0.00192 0.00058
I2 0.00006 0.00004 -0.00051
I3 0.00065 -0.00024 0.00092
I4 -0.00146 -0.00051 -0.00112
I5 0.00495 -0.00326 -0.00155
I6 0.00024 -0.00014 0.00077
I7 0.00312 0.00105 0.00192
I8 0.00105 -0.00013 -0.00077
I9 -0.00029 -0.00035 0.00023
I10 -0.02824 0.01734 0.00396
I11 0.00006 0.00011 -0.00034
I12 0.00307 0.00111 -0.00235
I13 0.00123 0.00006 0.00161
I14 0.00136 0.00253 0.00029
I15 -0.00038 -0.00013 -0.00158
I16 -0.00099 -0.00043 0.00168
Cl1 -0.00069 0.00257 -0.00156
Cl2 0.00046 -0.00012 -0.00027
Cl3 0.00108 -0.00022 -0.00073
Cl4 -0.00090 0.00025 -0.00080

I10 moved by -0.01500 0.00001 0.00000; energy -387958.818013
Au1 -0.00369 0.00991 0.01473
Au2 -0.00250 -0.00022 0.00207
Au3 -0.00049 -0.00004 0.00035
Au4 -0.00009 -0.00013 -0.00111
Au5 -0.00095 -0.00093 0.00126
Au6 0.00081 -0.00019 0.00085
Au7 -0.00002 -0.00017 0.00010
Au8 0.00076 0.00028 -0.00026
Au9 0.00050 -0.00025 0.00014
Au10 -0.00043 -0.00216 -0.00065
Au11 0.00031 0.00032 0.00081
Au12 0.00017 -0.00019 0.00019
Au13 -0.00330 0.00036 -0.00225
Au14 -0.00299 0.00817 -0.01105
Au15 -0.00019 -0.00005 0.00008
Au16 -0.00031 -0.00022 0.00035
Au17 -0.00008 0.00088 0.00020
Au18 0.00006 0.00046 0.00027
Au19 -0.00090 -0.00036 0.00088
Au20 -0.00033 -0.00011 -0.00004
I1 -0.00450 0.00250 -0.00061
I2 -0.00029 -0.00012 0.00006
I3 0.00012 0.00124 -0.00067
I4 0.00155 0.00068 0.00144
I5 -0.00490 0.00292 0.00028
I6 -0.00009 -0.00013 0.00025
I7 -0.00238 -0.00074 -0.00290
I8 -0.00057 -0.00022 0.00035
I9 -0.00035 -0.00032 0.00024
I10 0.02825 -0.01673 -0.00260
I11 0.00008 0.00029 -0.00024
I12 -0.00226 -0.00072 0.00239
I13 -0.00074 -0.00005 -0.00033
I14 -0.00023 -0.00262 -0.00072
I15 -0.00032 -0.00014 -0.00170
I16 0.00211 0.00087 -0.00051
Cl1 -0.00156 -0.00186 -0.00006
Cl2 0.00057 -0.00002 -0.00020
Cl3 0.00066 -0.00060 -0.00077
Cl4 -0.00150 0.00041 -0.00063

I10 moved by -0.00003 0.01500 0.00001; energy -387958.817704
Au1 -0.00924 0.02473 0.03752
Au2 -0.00112 -0.00057 0.00082
Au3 -0.00056 -0.00006 0.00021
Au4 -0.00005 -0.00014 -0.00072
Au5 0.00258 0.00125 -0.00129
Au6 0.00062 -0.00041 0.00107
Au7 -0.00031 -0.00019 0.00005
Au8 0.00079 0.00024 -0.00036
Au9 0.00013 -0.00052 0.00004
Au10 0.00317 -0.00070 0.00253
Au11 0.00032 0.00031 0.00079
Au12 -0.00006 -0.00038 0.00002
Au13 -0.00205 -0.00026 -0.00090
Au14 -0.00874 0.02865 -0.03745
Au15 -0.00011 0.00000 -0.00036
Au16 -0.00039 -0.00030 0.00050
Au17 -0.00039 0.00137 -0.00039
Au18 -0.00059 0.00115 0.00086
Au19 -0.00090 -0.00028 0.00089
Au20 -0.00040 0.00019 -0.00012
I1 -0.00227 0.00089 -0.00050
I2 -0.00009 -0.00004 -0.00033
I3 -0.00048 0.00283 -0.00231
I4 -0.00069 -0.00016 0.00356
I5 -0.00307 0.00102 0.00001
I6 0.00010 -0.00001 0.00045
I7 0.00150 0.00049 0.00053
I8 0.00025 -0.00004 -0.00045
I9 -0.00026 -0.00038 0.00028
I10 0.01712 -0.06974 0.00124
I11 -0.00001 0.00040 -0.00009
I12 0.00130 0.00039 -0.00074
I13 0.00051 0.00004 0.00115
I14 0.00320 0.00512 0.00082
I15 -0.00038 -0.00013 -0.00160
I16 0.00024 0.00022 -0.00247
Cl1 0.00022 0.00415 -0.00174
Cl2 0.00054 -0.00013 -0.00017
Cl3 0.00087 0.00022 -0.00075
Cl4 -0.00132 0.00080 -0.00061

I10 moved by 0.00003 -0.01500 -0.00001; energy -387958.817693
Au1 0.00940 -0.02461 -0.03616
Au2 0.00088 0.00097 -0.00022
Au3 -0.00042 -0.00026 0.00048
Au4 -0.00007 -0.00011 -0.00086
Au5 -0.00270 -0.00092 0.00168
Au6 0.00021 0.00035 0.00034
Au7 -0.00023 0.00000 0.00024
Au8 0.00075 0.00028 -0.00024
Au9 -0.00005 0.00025 0.00049
Au10 -0.00221 -0.00185 -0.00125
Au11 0.00038 0.00028 0.00090
Au12 -0.00003 -0.00007 0.00012
Au13 0.00088 0.00129 0.00041
Au14 0.00808 -0.02862 0.03898
Au15 -0.00013 -0.00001 -0.00019
Au16 -0.00019 -0.00026 0.00023
Au17 0.00078 -0.00087 0.00085
Au18 0.00125 -0.00186 -0.00040
Au19 -0.00107 -0.00035 0.00070
Au20 -0.00033 -0.00022 0.00021
I1 0.00194 -0.00039 0.00049
I2 -0.00014 -0.00005 -0.00012
I3 0.00122 -0.00178 0.00249
I4 0.00073 0.00035 -0.00313
I5 0.00304 -0.00126 -0.00125
I6 0.00005 -0.00026 0.00058
I7 -0.00069 -0.00014 -0.00144
I8 0.00022 -0.00030 0.00002
I9 -0.00038 -0.00029 0.00019
I10 -0.01703 0.07066 -0.00370
I11 0.00014 0.00001 -0.00050
I12 -0.00055 -0.00004 0.00087
I13 -0.00002 -0.00004 0.00011
I14 -0.00215 -0.00531 -0.00126
I15 -0.00032 -0.00013 -0.00168
I16 0.00094 0.00017 0.00377
Cl1 -0.00242 -0.00336 0.00013
Cl2 0.00049 -0.00002 -0.00029
Cl3 0.00087 -0.00104 -0.00075
Cl4 -0.00109 -0.00015 -0.00082

I10 moved by -0.00198 -0.00400 0.01432; energy -387958.817154
Au1 -0.01672 0.04416 0.05581
Au2 -0.00348 0.00027 0.00142
Au3 -0.00063 -0.00055 0.00025
Au4 -0.00028 -0.00018 -0.00114
Au5 -0.00360 -0.00236 0.00190
Au6 0.00002 0.00022 0.00085
Au7 -0.00028 -0.00003 -0.00092
Au8 0.00074 0.00023 -0.00038
Au9 0.00036 -0.00021 0.00044
Au10 0.00273 0.00061 0.00156
Au11 0.00035 0.00037 0.00080
Au12 0.00006 -0.00017 -0.00096
Au13 0.00317 0.00050 0.00087
Au14 0.01686 -0.05739 0.07034
Au15 0.00001 0.00008 -0.00044
Au16 -0.00008 -0.00013 0.00017
Au17 0.00072 -0.00144 0.00040
Au18 0.00000 0.00137 0.00024
Au19 -0.00113 -0.00028 0.00058
Au20 -0.00006 -0.00028 -0.00003
I1 -0.00094 0.00093 -0.00107
I2 -0.00037 -0.00007 0.00043
I3 0.00121 -0.00185 0.00325
I4 -0.00078 0.00298 0.00355
I5 0.00089 -0.00059 -0.00219
I6 0.00022 -0.00028 0.00128
I7 0.00252 0.00085 0.00205
I8 -0.00043 -0.00044 0.00091
I9 -0.00036 -0.00029 0.00043
I10 0.00202 0.01996 -0.14529
I11 0.00007 0.00037 0.00026
I12 -0.00304 -0.00097 0.00377
I13 0.00095 0.00020 0.00180
I14 -0.00075 -0.00246 -0.00183
I15 -0.00032 -0.00019 -0.00141
I16 0.00173 -0.00279 0.00507
Cl1 -0.00140 -0.00010 -0.00174
Cl2 0.00058 -0.00006 -0.00052
Cl3 0.00085 -0.00056 -0.00053
Cl4 -0.00141 0.00058 0.00003

I10 moved by 0.00198 0.00400 -0.01432; energy -387958.817174
Au1 0.01658 -0.04235 -0.05394
Au2 0.00319 0.00014 -0.00080
Au3 -0.00035 0.00023 0.00044
Au4 0.00016 -0.00006 -0.00043
Au5 0.00345 0.00266 -0.00151
Au6 0.00082 -0.00027 0.00057
Au7 -0.00026 -0.00018 0.00123
Au8 0.00080 0.00029 -0.00022
Au9 -0.00027 -0.00007 0.00010
Au10 -0.00180 -0.00315 -0.00033
Au11 0.00035 0.00022 0.00089
Au12 -0.00015 -0.00028 0.00113
Au13 -0.00430 0.00053 -0.00135
Au14 -0.01668 0.05462 -0.06641
Au15 -0.00025 -0.00009 -0.00010
Au16 -0.00051 -0.00043 0.00057
Au17 -0.00032 0.00193 0.00006
Au18 0.00066 -0.00208 0.00022
Au19 -0.00083 -0.00035 0.00102
Au20 -0.00067 0.00024 0.00012
I1 0.00063 -0.00043 0.00105
I2 0.00014 -0.00001 -0.00091
I3 -0.00048 0.00294 -0.00308
I4 0.00082 -0.00270 -0.00310
I5 -0.00097 0.00035 0.00094
I6 -0.00006 0.00001 -0.00026
I7 -0.00176 -0.00054 -0.00302
I8 0.00089 0.00009 -0.00132
I9 -0.00028 -0.00038 0.00003
I10 -0.00254 -0.01794 0.13995
I11 0.00006 0.00004 -0.00084
I12 0.00391 0.00137 -0.00378
I13 -0.00045 -0.00019 -0.00053
I14 0.00188 0.00239 0.00138
I15 -0.00038 -0.00008 -0.00188
I16 -0.00050 0.00302 -0.00364
Cl1 -0.00085 0.00079 0.00015
Cl2 0.00045 -0.00008 0.00006
Cl3 0.00089 -0.00026 -0.00098
Cl4 -0.00099 0.00007 -0.00147

I11 moved by 0.01500 -0.00001 0.00000; energy -387958.817720
Au1 0.00013 -0.00006 -0.00014
Au2 -0.00020 0.00026 0.00032
Au3 0.00051 -0.00272 -0.00129
Au4 0.02336 0.00788 -0.03503
Au5 -0.00007 0.00012 0.00032
Au6 0.00049 -0.00010 0.00086
Au7 0.00091 0.00065 -0.00046
Au8 0.00040 0.00014 -0.00002
Au9 0.00004 -0.00004 0.00043
Au10 0.00045 -0.00128 0.00056
Au11 -0.00006 0.00015 0.00054
Au12 0.00118 0.00044 0.00071
Au13 -0.00060 0.00053 -0.00019
Au14 -0.00040 0.00035 -0.00025
Au15 0.02563 0.00836 0.03651
Au16 0.00091 -0.00288 0.00184
Au17 0.00036 0.00029 0.00006
Au18 0.00030 -0.00039 0.00021
Au19 -0.00178 0.00078 0.00029
Au20 -0.00107 0.00114 0.00068
I1 0.00003 0.00025 0.00027
I2 0.00568 -0.00317 0.00085
I3 0.00049 0.00042 -0.00007
I4 0.00029 -0.00069 -0.00053
I5 0.00010 -0.00008 -0.00077
I6 0.00509 -0.00293 -0.00041
I7 0.00013 0.00053 -0.00352
I8 0.00045 -0.00094 0.00043
I9 0.00068 0.00254 -0.00035
I10 0.00001 0.00026 0.00047
I11 -0.06744 -0.01433 -0.00170
I12 0.00040 0.00068 0.00337
I13 0.00014 0.00003 0.00061
I14 0.00060 0.00006 -0.00032
I15 0.00056 0.00280 -0.00119
I16 0.00214 0.00070 -0.00111
Cl1 -0.00116 0.00035 -0.00072
Cl2 0.00112 -0.00007 -0.00024
Cl3 0.00137 -0.00030 -0.00059
Cl4 -0.00116 0.00029 -0.00045

I11 moved by -0.01500 0.00001 0.00000; energy -387958.817719
Au1 0.00035 -0.00013 0.00000
Au2 -0.00005 0.00014 0.00030
Au3 -0.00150 0.00241 0.00199
Au4 -0.02377 -0.00838 0.03488
Au5 -0.00004 0.00022 0.00006
Au6 0.00034 0.00004 0.00056
Au7 -0.00145 -0.00085 0.00075
Au8 0.00114 0.00038 -0.00059
Au9 0.00005 -0.00023 0.00010
Au10 0.00048 -0.00126 0.00070
Au11 0.00076 0.00044 0.00114
Au12 -0.00127 -0.00088 -0.00056
Au13 -0.00056 0.00049 -0.00028
Au14 -0.00055 0.00022 0.00003
Au15 -0.02545 -0.00809 -0.03548
Au16 -0.00148 0.00230 -0.00109
Au17 0.00003 0.00022 0.00040
Au18 0.00036 -0.00032 0.00024
Au19 -0.00019 -0.00139 0.00129
Au20 0.00035 -0.00120 -0.00061
I1 -0.00034 0.00024 -0.00030
I2 -0.00608 0.00317 -0.00130
I3 0.00028 0.00057 0.00036
I4 -0.00022 0.00085 0.00085
I5 -0.00016 -0.00016 -0.00049
I6 -0.00480 0.00258 0.00143
I7 0.00062 -0.00024 0.00273
I8 0.00003 0.00058 -0.00084
I9 -0.00133 -0.00318 0.00083
I10 0.00003 0.00041 0.00051
I11 0.06744 0.01468 -0.00211
I12 0.00041 -0.00028 -0.00312
I13 0.00034 -0.00002 0.00065
I14 0.00052 -0.00012 -0.00012
I15 -0.00125 -0.00309 -0.00207
I16 -0.00097 -0.00023 0.00220
Cl1 -0.00108 0.00033 -0.00090
Cl2 -0.00009 -0.00007 -0.00024
Cl3 0.00035 -0.00052 -0.00095
Cl4 -0.00126 0.00037 -0.00096

I11 moved by -0.00003 0.01500 0.00001; energy -387958.818014
Au1 0.00033 -0.00030 0.00003
Au2 -0.00015 0.00000 0.00013
Au3 -0.00169 0.00069 0.00160
Au4 0.00803 0.00300 -0.01291
Au5 -0.00009 0.00027 -0.00020
Au6 0.00037 -0.00013 0.00079
Au7 0.00038 0.00017 0.00010
Au8 0.00070 -0.00003 -0.00006
Au9 0.00014 -0.00016 0.00028
Au10 0.00053 -0.00124 0.00059
Au11 0.00021 -0.00011 0.00065
Au12 0.00059 0.00001 0.00010
Au13 -0.00054 0.00055 -0.00020
Au14 -0.00036 0.00028 -0.00009
Au15 0.00794 0.00303 0.01092
Au16 -0.00149 0.00057 -0.00067
Au17 0.00012 0.00025 0.00015
Au18 0.00029 -0.00028 0.00058
Au19 -0.00133 0.00240 -0.00110
Au20 -0.00059 0.00251 0.00199
I1 -0.00014 0.00043 -0.00014
I2 -0.00330 0.00102 -0.00082
I3 0.00034 0.00126 0.00071
I4 -0.00078 0.00240 0.00228
I5 0.00005 -0.00010 -0.00065
I6 -0.00260 0.00077 0.00108
I7 0.00108 -0.00139 -0.00176
I8 -0.00042 0.00196 -0.00208
I9 0.00260 0.00495 -0.00057
I10 -0.00007 0.00053 0.00071
I11 -0.01429 -0.02833 0.00110
I12 0.00087 -0.00153 0.00115
I13 0.00023 -0.00010 0.00063
I14 0.00055 -0.00008 -0.00010
I15 0.00242 0.00512 -0.00123
I16 0.00107 0.00044 0.00000
Cl1 -0.00111 0.00032 -0.00081
Cl2 0.00035 0.00012 -0.00025
Cl3 0.00092 -0.00012 -0.00068
Cl4 -0.00115 0.00088 -0.00126

I11 moved by 0.00003 -0.01500 -0.00001; energy -387958.818008
Au1 0.00016 0.00012 -0.00018
Au2 -0.00011 0.00039 0.00048
Au3 0.00070 -0.00102 -0.00090
Au4 -0.00794 -0.00301 0.01115
Au5 -0.00002 0.00006 0.00057
Au6 0.00046 0.00007 0.00063
Au7 -0.00090 -0.00036 0.00020
Au8 0.00083 0.00055 -0.00055
Au9 -0.00006 -0.00011 0.00026
Au10 0.00040 -0.00130 0.00067
Au11 0.00049 0.00070 0.00103
Au12 -0.00070 -0.00047 0.00005
Au13 -0.00062 0.00047 -0.00027
Au14 -0.00059 0.00029 -0.00012
Au15 -0.00840 -0.00327 -0.01166
Au16 0.00092 -0.00112 0.00141
Au17 0.00027 0.00027 0.00031
Au18 0.00038 -0.00042 -0.00013
Au19 -0.00064 -0.00308 0.00274
Au20 -0.00013 -0.00251 -0.00186
I1 -0.00018 0.00007 0.00012
I2 0.00302 -0.00111 0.00036
I3 0.00042 -0.00027 -0.00042
I4 0.00088 -0.00230 -0.00203
I5 -0.00011 -0.00014 -0.00060
I6 0.00279 -0.00103 -0.00006
I7 -0.00031 0.00173 0.00085
I8 0.00088 -0.00226 0.00160
I9 -0.00315 -0.00548 0.00103
I10 0.00011 0.00014 0.00028
I11 0.01443 0.02874 -0.00129
I12 -0.00009 0.00189 -0.00103
I13 0.00026 0.00011 0.00063
I14 0.00057 0.00002 -0.00033
I15 -0.00322 -0.00553 -0.00204
I16 0.00007 0.00001 0.00113
Cl1 -0.00114 0.00036 -0.00081
Cl2 0.00069 -0.00026 -0.00022
Cl3 0.00081 -0.00070 -0.00085
Cl4 -0.00126 -0.00022 -0.00014

I11 moved by -0.00198 -0.00400 0.01432; energy -387958.817168
Au1 0.00043 -0.00006 -0.00109
Au2 -0.00011 0.00041 -0.00066
Au3 -0.00245 0.00279 0.00168
Au4 -0.05443 -0.01915 0.07152
Au5 -0.00013 0.00033 0.00002
Au6 0.00045 0.00017 0.00047
Au7 -0.00239 -0.00071 0.00035
Au8 0.00094 0.00078 -0.00021
Au9 0.00023 -0.00030 0.00010
Au10 0.00048 -0.00123 0.00057
Au11 0.00026 0.00005 0.00111
Au12 0.00130 -0.00003 0.00015
Au13 -0.00062 0.00048 -0.00034
Au14 -0.00082 0.00043 -0.00018
Au15 0.04373 0.01389 0.05243
Au16 0.00196 -0.00281 0.00164
Au17 -0.00003 -0.00006 0.00016
Au18 0.00042 -0.00056 -0.00008
Au19 -0.00075 -0.00484 0.00258
Au20 -0.00010 0.00246 0.00066
I1 0.00007 0.00002 0.00086
I2 -0.00089 0.00060 -0.00175
I3 0.00017 0.00078 0.00093
I4 -0.00081 0.00205 0.00277
I5 -0.00031 -0.00018 -0.00013
I6 0.00105 -0.00054 -0.00083
I7 -0.00270 -0.00043 0.00447
I8 0.00114 -0.00298 0.00308
I9 -0.00068 -0.00129 -0.00088
I10 -0.00001 0.00049 0.00103
I11 0.01375 0.01110 -0.14341
I12 0.00335 0.00166 0.00334
I13 0.00028 0.00000 0.00033
I14 0.00053 0.00002 0.00007
I15 -0.00185 -0.00310 -0.00339
I16 -0.00096 -0.00020 0.00293
Cl1 -0.00109 0.00035 -0.00062
Cl2 0.00049 -0.00011 -0.00004
Cl3 0.00124 -0.00033 0.00016
Cl4 -0.00110 0.00004 0.00019

I11 moved by 0.00198 0.00400 -0.01432; energy -387958.817210
Au1 0.00005 -0.00013 0.00098
Au2 -0.00015 -0.00001 0.00131
Au3 0.00146 -0.00310 -0.00100
Au4 0.05107 0.01798 -0.06873
Au5 0.00002 0.00000 0.00036
Au6 0.00038 -0.00023 0.00095
Au7 0.00182 0.00050 -0.00005
Au8 0.00060 -0.00026 -0.00039
Au9 -0.00015 0.00003 0.00044
Au10 0.00045 -0.00132 0.00070
Au11 0.00044 0.00055 0.00057
Au12 -0.00140 -0.00042 -0.00001
Au13 -0.00053 0.00054 -0.00013
Au14 -0.00013 0.00013 -0.00003
Au15 -0.04213 -0.01317 -0.05118
Au16 -0.00251 0.00223 -0.00092
Au17 0.00043 0.00058 0.00030
Au18 0.00024 -0.00014 0.00054
Au19 -0.00121 0.00413 -0.00097
Au20 -0.00062 -0.00250 -0.00059
I1 -0.00039 0.00048 -0.00090
I2 0.00068 -0.00070 0.00130
I3 0.00059 0.00020 -0.00064
I4 0.00090 -0.00195 -0.00251
I5 0.00024 -0.00006 -0.00113
I6 -0.00091 0.00028 0.00185
I7 0.00328 0.00069 -0.00510
I8 -0.00070 0.00273 -0.00363
I9 0.00004 0.00061 0.00138
I10 0.00004 0.00018 -0.00005
I11 -0.01215 -0.01048 0.13647
I12 -0.00246 -0.00124 -0.00308
I13 0.00021 0.00002 0.00094
I14 0.00059 -0.00008 -0.00050
I15 0.00114 0.00282 0.00009
I16 0.00216 0.00067 -0.00188
Cl1 -0.00116 0.00033 -0.00101
Cl2 0.00055 -0.00003 -0.00044
Cl3 0.00048 -0.00050 -0.00170
Cl4 -0.00131 0.00062 -0.00159

I12 moved by 0.01500 -0.00001 0.00000; energy -387958.817668
Au1 0.00047 0.00004 -0.00033
Au2 0.00007 0.00027 0.00047
Au3 0.00120 0.00060 -0.00018
Au4 0.00164 0.00065 -0.00035
Au5 -0.00011 0.00019 0.00026
Au6 0.00032 -0.00002 0.00076
Au7 0.00064 -0.00258 -0.00132
Au8 0.00039 0.00025 -0.00009
Au9 0.00027 -0.00013 0.00050
Au10 0.00043 -0.00126 0.00058
Au11 -0.00054 0.00131 0.00019
Au12 0.02818 0.00871 -0.03943
Au13 -0.00059 0.00049 -0.00016
Au14 -0.00029 0.00033 -0.00032
Au15 0.02686 0.00962 0.03683
Au16 -0.00113 0.00065 0.00095
Au17 0.00020 0.00022 0.00014
Au18 0.00029 -0.00038 0.00012
Au19 -0.00135 -0.00034 0.00059
Au20 0.00059 -0.00256 0.00163
I1 0.00244 0.00123 0.00308
I2 -0.00024 0.00036 -0.00338
I3 0.00494 -0.00197 -0.00058
I4 0.00001 0.00005 0.00030
I5 0.00025 -0.00062 -0.00032
I6 0.00022 -0.00024 0.00029
I7 0.00461 -0.00218 0.00028
I8 0.00040 -0.00019 -0.00041
I9 -0.00020 -0.00043 0.00046
I10 0.00265 0.00125 -0.00246
I11 0.00003 0.00066 0.00282
I12 -0.07468 -0.01653 0.00223
I13 0.00031 0.00003 0.00058
I14 0.00052 -0.00002 -0.00022
I15 0.00016 -0.00033 -0.00165
I16 0.00050 0.00021 0.00054
Cl1 -0.00099 0.00018 -0.00085
Cl2 0.00124 0.00130 0.00007
Cl3 0.00089 -0.00038 -0.00064
Cl4 -0.00057 0.00153 -0.00099

I12 moved by -0.01500 0.00001 0.00000; energy -387958.817657
Au1 0.00000 -0.00023 0.00018
Au2 -0.00032 0.00014 0.00015
Au3 -0.00218 -0.00093 0.00087
Au4 -0.00176 -0.00090 -0.00123
Au5 0.00001 0.00015 0.00012
Au6 0.00052 -0.00003 0.00065
Au7 -0.00118 0.00236 0.00160
Au8 0.00115 0.00027 -0.00051
Au9 -0.00017 -0.00015 0.00004
Au10 0.00050 -0.00129 0.00068
Au11 0.00125 -0.00074 0.00151
Au12 -0.02783 -0.00886 0.03786
Au13 -0.00056 0.00053 -0.00031
Au14 -0.00067 0.00024 0.00011
Au15 -0.02750 -0.00997 -0.03903
Au16 0.00055 -0.00119 -0.00021
Au17 0.00019 0.00029 0.00032
Au18 0.00037 -0.00033 0.00033
Au19 -0.00062 -0.00030 0.00100
Au20 -0.00131 0.00253 -0.00156
I1 -0.00270 -0.00070 -0.00298
I2 0.00007 -0.00041 0.00279
I3 -0.00430 0.00302 0.00086
I4 0.00008 0.00009 0.00001
I5 -0.00032 0.00039 -0.00095
I6 -0.00007 -0.00003 0.00073
I7 -0.00371 0.00245 -0.00121
I8 0.00007 -0.00015 -0.00002
I9 -0.00044 -0.00024 0.00001
I10 -0.00268 -0.00061 0.00356
I11 0.00004 -0.00029 -0.00354
I12 0.07541 0.01691 0.00131
I13 0.00018 -0.00002 0.00068
I14 0.00060 -0.00004 -0.00021
I15 -0.00086 0.00006 -0.00162
I16 0.00063 0.00024 0.00062
Cl1 -0.00125 0.00050 -0.00078
Cl2 -0.00021 -0.00143 -0.00056
Cl3 0.00085 -0.00044 -0.00086
Cl4 -0.00183 -0.00088 -0.00043

I12 moved by -0.00003 0.01500 0.00001; energy -387958.818052
Au1 0.00018 -0.00012 -0.00019
Au2 -0.00017 0.00017 0.00041
Au3 0.00031 0.00010 0.00035
Au4 0.00086 0.00017 -0.00081
Au5 -0.00003 0.00021 0.00020
Au6 0.00045 -0.00014 0.00072
Au7 -0.00135 0.00082 0.00121
Au8 0.00060 -0.00012 -0.00005
Au9 0.00024 -0.00014 0.00026
Au10 0.00047 -0.00132 0.00093
Au11 -0.00033 0.00248 -0.00116
Au12 0.00815 0.00358 -0.01133
Au13 -0.00057 0.00048 -0.00046
Au14 -0.00033 0.00029 -0.00012
Au15 0.00971 0.00494 0.01325
Au16 -0.00092 0.00177 0.00214
Au17 0.00014 0.00031 0.00051
Au18 0.00034 -0.00034 0.00025
Au19 -0.00116 -0.00069 0.00054
Au20 -0.00151 0.00087 -0.00117
I1 0.00076 0.00052 0.00116
I2 0.00036 -0.00189 -0.00127
I3 -0.00225 0.00139 0.00063
I4 0.00006 0.00006 0.00007
I5 -0.00059 0.00161 -0.00187
I6 -0.00012 0.00074 0.00138
I7 -0.00193 0.00104 -0.00093
I8 0.00031 -0.00021 -0.00021
I9 -0.00054 0.00057 -0.00072
I10 0.00092 0.00055 -0.00052
I11 0.00054 -0.00150 0.00081
I12 -0.01616 -0.02330 -0.00115
I13 0.00024 -0.00001 0.00070
I14 0.00057 -0.00008 -0.00020
I15 -0.00057 0.00010 -0.00164
I16 0.00053 0.00032 0.00063
Cl1 -0.00128 0.00083 -0.00071
Cl2 0.00267 0.00315 0.00062
Cl3 0.00080 -0.00030 -0.00091
Cl4 0.00059 0.00309 -0.00133

I12 moved by 0.00003 -0.01500 -0.00001; energy -387958.818046
Au1 0.00029 -0.00007 0.00005
Au2 -0.00008 0.00024 0.00020
Au3 -0.00131 -0.00044 0.00033
Au4 -0.00097 -0.00042 -0.00078
Au5 -0.00008 0.00013 0.00017
Au6 0.00038 0.00009 0.00070
Au7 0.00083 -0.00102 -0.00094
Au8 0.00094 0.00064 -0.00055
Au9 -0.00015 -0.00014 0.00027
Au10 0.00046 -0.00123 0.00034
Au11 0.00102 -0.00186 0.00280
Au12 -0.00848 -0.00427 0.01166
Au13 -0.00058 0.00054 0.00000
Au14 -0.00063 0.00028 -0.00010
Au15 -0.00976 -0.00470 -0.01366
Au16 0.00035 -0.00236 -0.00145
Au17 0.00024 0.00020 -0.00004
Au18 0.00032 -0.00036 0.00021
Au19 -0.00081 0.00006 0.00105
Au20 0.00078 -0.00092 0.00124
I1 -0.00107 -0.00003 -0.00115
I2 -0.00058 0.00180 0.00081
I3 0.00298 -0.00041 -0.00034
I4 0.00002 0.00009 0.00024
I5 0.00054 -0.00190 0.00065
I6 0.00028 -0.00101 -0.00037
I7 0.00276 -0.00070 0.00001
I8 0.00016 -0.00014 -0.00021
I9 -0.00011 -0.00124 0.00118
I10 -0.00090 0.00012 0.00154
I11 -0.00042 0.00192 -0.00140
I12 0.01695 0.02367 0.00092
I13 0.00025 0.00002 0.00056
I14 0.00055 0.00002 -0.00023
I15 -0.00012 -0.00037 -0.00163
I16 0.00060 0.00013 0.00053
Cl1 -0.00097 -0.00014 -0.00090
Cl2 -0.00157 -0.00320 -0.00107
Cl3 0.00094 -0.00052 -0.00058
Cl4 -0.00306 -0.00251 -0.00006

I12 moved by -0.00198 -0.00400 0.01432; energy -387958.817175
Au1 -0.00016 -0.00054 -0.00019
Au2 0.00008 0.00060 0.00005
Au3 -0.00277 -0.00080 0.00058
Au4 0.00138 0.00020 -0.00070
Au5 -0.00010 0.00012 0.00007
Au6 0.00033 -0.00008 -0.00012
Au7 -0.00205 0.00271 0.00120
Au8 0.00089 0.00053 -0.00019
Au9 0.00057 -0.00038 0.00014
Au10 0.00047 -0.00129 0.00026
Au11 0.00081 -0.00395 0.00288
Au12 -0.05388 -0.01789 0.06812
Au13 -0.00062 0.00070 -0.00057
Au14 -0.00099 0.00047 -0.00015
Au15 0.04178 0.01451 0.05226
Au16 -0.00022 0.00241 0.00113
Au17 0.00026 0.00012 -0.00023
Au18 0.00031 -0.00035 0.00011
Au19 -0.00092 -0.00037 0.00106
Au20 0.00188 -0.00278 0.00145
I1 0.00148 0.00088 0.00261
I2 -0.00313 -0.00047 0.00418
I3 0.00132 0.00019 -0.00098
I4 0.00013 0.00013 0.00050
I5 0.00063 -0.00183 0.00157
I6 -0.00020 0.00033 0.00148
I7 -0.00029 0.00059 -0.00141
I8 -0.00005 -0.00030 0.00038
I9 0.00007 -0.00127 0.00169
I10 -0.00290 -0.00064 0.00449
I11 0.00298 0.00162 0.00286
I12 0.01435 0.00774 -0.14134
I13 0.00023 0.00004 0.00084
I14 0.00060 -0.00002 -0.00041
I15 -0.00034 -0.00017 -0.00145
I16 0.00061 0.00021 0.00084
Cl1 -0.00147 0.00120 0.00045
Cl2 -0.00057 -0.00142 -0.00175
Cl3 0.00088 -0.00046 -0.00010
Cl4 -0.00138 -0.00027 -0.00164

I12 moved by 0.00198 0.00400 -0.01432; energy -387958.817146
Au1 0.00063 0.00034 0.00004
Au2 -0.00033 -0.00019 0.00056
Au3 0.00181 0.00048 0.00009
Au4 -0.00150 -0.00046 -0.00088
Au5 0.00000 0.00022 0.00030
Au6 0.00050 0.00002 0.00151
Au7 0.00152 -0.00293 -0.00090
Au8 0.00065 -0.00001 -0.00041
Au9 -0.00047 0.00010 0.00038
Au10 0.00046 -0.00126 0.00100
Au11 -0.00011 0.00461 -0.00122
Au12 0.05720 0.01830 -0.07223
Au13 -0.00054 0.00033 0.00009
Au14 0.00002 0.00011 -0.00007
Au15 -0.04385 -0.01532 -0.05462
Au16 -0.00037 -0.00298 -0.00038
Au17 0.00013 0.00039 0.00067
Au18 0.00035 -0.00035 0.00034
Au19 -0.00105 -0.00026 0.00053
Au20 -0.00263 0.00276 -0.00136
I1 -0.00176 -0.00036 -0.00256
I2 0.00311 0.00044 -0.00490
I3 -0.00054 0.00078 0.00127
I4 -0.00005 0.00001 -0.00019
I5 -0.00067 0.00153 -0.00275
I6 0.00036 -0.00060 -0.00046
I7 0.00108 -0.00024 0.00047
I8 0.00052 -0.00005 -0.00081
I9 -0.00072 0.00061 -0.00125
I10 0.00282 0.00127 -0.00335
I11 -0.00297 -0.00126 -0.00358
I12 -0.01521 -0.00746 0.14767
I13 0.00026 -0.00003 0.00043
I14 0.00052 -0.00004 -0.00002
I15 -0.00036 -0.00010 -0.00182
I16 0.00053 0.00024 0.00033
Cl1 -0.00078 -0.00049 -0.00204
Cl2 0.00162 0.00129 0.00129
Cl3 0.00086 -0.00036 -0.00138
Cl4 -0.00103 0.00093 0.00021

I13 moved by 0.01500 -0.00001 0.00000; energy -387958.818014
Au1 0.00293 0.00018 0.00165
Au2 0.00299 0.00031 -0.00195
Au3 -0.00051 -0.00029 0.00032
Au4 -0.00005 -0.00018 -0.00082
Au5 -0.00042 0.00034 0.00038
Au6 0.00070 -0.00077 0.00071
Au7 -0.00029 -0.00003 -0.00001
Au8 0.00079 0.00028 -0.00007
Au9 0.00103 0.00086 -0.00098
Au10 0.00664 -0.01317 0.01751
Au11 0.00042 0.00035 0.00058
Au12 -0.00006 -0.00015 0.00015
Au13 0.00213 -0.00748 -0.01100
Au14 0.00048 0.00147 0.00105
Au15 -0.00009 -0.00005 -0.00023
Au16 -0.00027 -0.00041 0.00037
Au17 0.00048 -0.00075 0.00018
Au18 -0.00008 -0.00028 0.00008
Au19 -0.00110 -0.00035 0.00106
Au20 -0.00049 -0.00002 -0.00003
I1 0.00095 0.00037 -0.00126
I2 0.00016 -0.00051 0.00031
I3 0.00047 0.00054 -0.00005
I4 0.00410 -0.00198 -0.00065
I5 -0.00158 -0.00052 -0.00134
I6 0.00034 -0.00071 -0.00022
I7 0.00039 0.00016 -0.00037
I8 0.00558 -0.00335 0.00082
I9 0.00117 0.00018 -0.00098
I10 0.00100 0.00060 0.00143
I11 -0.00003 0.00019 -0.00027
I12 0.00044 0.00018 0.00005
I13 -0.02836 0.01995 -0.00483
I14 0.00079 0.00012 -0.00022
I15 0.00091 0.00027 -0.00067
I16 0.00137 0.00269 0.00004
Cl1 -0.00357 0.00001 0.00010
Cl2 0.00052 -0.00009 -0.00027
Cl3 0.00126 0.00167 0.00007
Cl4 -0.00115 0.00038 -0.00063

I13 moved by -0.01500 0.00001 0.00000; energy -387958.818007
Au1 -0.00248 -0.00036 -0.00184
Au2 -0.00320 0.00008 0.00252
Au3 -0.00048 -0.00005 0.00036
Au4 -0.00008 -0.00007 -0.00076
Au5 0.00032 -0.00001 0.00000
Au6 0.00013 0.00072 0.00070
Au7 -0.00026 -0.00017 0.00030
Au8 0.00075 0.00024 -0.00053
Au9 -0.00095 -0.00113 0.00150
Au10 -0.00544 0.01042 -0.01611
Au11 0.00028 0.00024 0.00111
Au12 -0.00003 -0.00030 -0.00002
Au13 -0.00350 0.00871 0.01070
Au14 -0.00143 -0.00091 -0.00128
Au15 -0.00014 0.00004 -0.00032
Au16 -0.00031 -0.00014 0.00035
Au17 -0.00008 0.00123 0.00027
Au18 0.00074 -0.00043 0.00038
Au19 -0.00087 -0.00028 0.00054
Au20 -0.00023 -0.00002 0.00013
I1 -0.00127 0.00013 0.00123
I2 -0.00040 0.00042 -0.00073
I3 0.00029 0.00044 0.00034
I4 -0.00414 0.00219 0.00097
I5 0.00151 0.00027 0.00008
I6 -0.00019 0.00044 0.00127
I7 0.00040 0.00017 -0.00055
I8 -0.00497 0.00290 -0.00122
I9 -0.00184 -0.00086 0.00147
I10 -0.00097 0.00006 -0.00046
I11 0.00017 0.00022 -0.00031
I12 0.00032 0.00019 0.00007
I13 0.02878 -0.01994 0.00581
I14 0.00032 -0.00018 -0.00022
I15 -0.00159 -0.00054 -0.00258
I16 -0.00023 -0.00226 0.00112
Cl1 0.00134 0.00073 -0.00176
Cl2 0.00052 -0.00005 -0.00020
Cl3 0.00047 -0.00246 -0.00156
Cl4 -0.00127 0.00028 -0.00078

I13 moved by -0.00003 0.01500 0.00001; energy -387958.817646
Au1 -0.00099 -0.00088 -0.00055
Au2 -0.00177 -0.00063 0.00101
Au3 -0.00055 -0.00015 0.00022
Au4 -0.00008 -0.00015 -0.00076
Au5 0.00011 -0.00011 -0.00013
Au6 -0.00017 0.00143 0.00126
Au7 -0.00035 0.00009 0.00028
Au8 0.00082 0.00024 -0.00025
Au9 0.00299 0.00063 -0.00143
Au10 -0.01087 0.03163 -0.04431
Au11 0.00036 0.00027 0.00079
Au12 -0.00005 -0.00013 -0.00009
Au13 -0.00857 0.02907 0.03545
Au14 0.00242 0.00129 0.00144
Au15 -0.00011 -0.00002 -0.00030
Au16 -0.00031 -0.00007 0.00051
Au17 -0.00087 0.00216 -0.00011
Au18 0.00022 -0.00067 0.00038
Au19 -0.00101 -0.00041 0.00088
Au20 -0.00038 -0.00008 0.00008
I1 0.00031 0.00019 -0.00077
I2 -0.00056 0.00145 -0.00146
I3 0.00042 0.00048 0.00011
I4 -0.00189 0.00073 0.00060
I5 -0.00049 -0.00019 0.00234
I6 -0.00060 0.00155 0.00269
I7 0.00042 0.00012 -0.00049
I8 -0.00286 0.00089 -0.00082
I9 0.00028 -0.00004 -0.00031
I10 0.00007 0.00038 0.00072
I11 0.00009 0.00010 -0.00033
I12 0.00040 0.00017 0.00009
I13 0.02028 -0.07719 0.00971
I14 0.00073 0.00044 -0.00022
I15 0.00003 0.00007 -0.00136
I16 0.00295 0.00492 -0.00038
Cl1 -0.00171 -0.00100 -0.00387
Cl2 0.00045 0.00003 -0.00015
Cl3 0.00199 0.00306 0.00018
Cl4 -0.00118 0.00032 -0.00063

I13 moved by 0.00003 -0.01500 -0.00001; energy -387958.817645
Au1 0.00149 0.00069 0.00043
Au2 0.00150 0.00104 -0.00037
Au3 -0.00044 -0.00019 0.00046
Au4 -0.00005 -0.00010 -0.00082
Au5 -0.00021 0.00044 0.00051
Au6 0.00101 -0.00150 0.00015
Au7 -0.00020 -0.00028 0.00001
Au8 0.00072 0.00028 -0.00035
Au9 -0.00288 -0.00091 0.00194
Au10 0.01140 -0.03370 0.04374
Au11 0.00034 0.00032 0.00089
Au12 -0.00004 -0.00032 0.00023
Au13 0.00775 -0.02865 -0.03766
Au14 -0.00340 -0.00072 -0.00167
Au15 -0.00013 0.00001 -0.00025
Au16 -0.00026 -0.00048 0.00022
Au17 0.00126 -0.00166 0.00056
Au18 0.00044 -0.00003 0.00007
Au19 -0.00096 -0.00022 0.00072
Au20 -0.00034 0.00004 0.00002
I1 -0.00063 0.00030 0.00074
I2 0.00034 -0.00158 0.00109
I3 0.00034 0.00051 0.00018
I4 0.00196 -0.00059 -0.00031
I5 0.00046 -0.00012 -0.00374
I6 0.00074 -0.00179 -0.00158
I7 0.00037 0.00022 -0.00043
I8 0.00336 -0.00123 0.00038
I9 -0.00091 -0.00062 0.00077
I10 -0.00004 0.00030 0.00027
I11 0.00004 0.00031 -0.00025
I12 0.00036 0.00020 0.00003
I13 -0.01968 0.07736 -0.00465
I14 0.00038 -0.00050 -0.00021
I15 -0.00074 -0.00035 -0.00192
I16 -0.00188 -0.00458 0.00154
Cl1 -0.00059 0.00177 0.00207
Cl2 0.00058 -0.00018 -0.00032
Cl3 -0.00022 -0.00379 -0.00168
Cl4 -0.00124 0.00034 -0.00077

I13 moved by -0.00198 -0.00400 0.01432; energy -387958.817193
Au1 0.00378 0.00008 0.00077
Au2 -0.00401 0.00051 0.00174
Au3 -0.00062 -0.00043 0.00030
Au4 -0.00007 -0.00014 -0.00088
Au5 0.00028 0.00003 0.00044
Au6 0.00004 0.00119 0.00062
Au7 -0.00058 0.00007 -0.00003
Au8 0.00070 0.00024 -0.00064
Au9 -0.00420 -0.00279 0.00224
Au10 0.02232 -0.06192 0.07848
Au11 0.00043 0.00034 0.00063
Au12 0.00021 -0.00045 0.00000
Au13 -0.01271 0.04003 0.04505
Au14 0.00155 0.00193 0.00047
Au15 -0.00010 0.00001 -0.00034
Au16 -0.00011 0.00017 0.00025
Au17 0.00116 -0.00271 0.00040
Au18 0.00030 -0.00018 0.00040
Au19 -0.00120 -0.00042 0.00019
Au20 -0.00019 0.00004 -0.00075
I1 -0.00174 -0.00001 0.00224
I2 0.00030 -0.00141 0.00177
I3 0.00019 0.00046 0.00062
I4 0.00047 -0.00018 -0.00099
I5 -0.00044 0.00273 0.00197
I6 -0.00037 0.00086 0.00248
I7 0.00050 0.00016 -0.00018
I8 -0.00028 0.00046 -0.00175
I9 -0.00235 -0.00107 0.00253
I10 0.00080 0.00078 0.00173
I11 0.00006 0.00023 -0.00060
I12 0.00032 0.00026 0.00027
I13 -0.00579 0.02392 -0.13767
I14 0.00043 -0.00015 -0.00003
I15 0.00081 0.00029 -0.00024
I16 0.00035 -0.00053 -0.00036
Cl1 -0.00013 -0.00042 0.00131
Cl2 0.00052 -0.00002 0.00018
Cl3 0.00046 -0.00227 -0.00233
Cl4 -0.00108 0.00031 -0.00027

I13 moved by 0.00198 0.00400 -0.01432; energy -387958.817143
Au1 -0.00332 -0.00028 -0.00090
Au2 0.00379 -0.00012 -0.00111
Au3 -0.00037 0.00008 0.00038
Au4 -0.00005 -0.00011 -0.00070
Au5 -0.00038 0.00030 -0.00006
Au6 0.00079 -0.00124 0.00080
Au7 0.00003 -0.00027 0.00031
Au8 0.00083 0.00027 0.00003
Au9 0.00435 0.00255 -0.00172
Au10 -0.02299 0.06299 -0.08207
Au11 0.00027 0.00025 0.00105
Au12 -0.00029 -0.00001 0.00014
Au13 0.01194 -0.04070 -0.04698
Au14 -0.00250 -0.00136 -0.00066
Au15 -0.00014 -0.00002 -0.00021
Au16 -0.00046 -0.00072 0.00047
Au17 -0.00079 0.00325 0.00005
Au18 0.00035 -0.00053 0.00005
Au19 -0.00077 -0.00021 0.00138
Au20 -0.00053 -0.00008 0.00082
I1 0.00145 0.00051 -0.00230
I2 -0.00051 0.00127 -0.00212
I3 0.00057 0.00053 -0.00032
I4 -0.00037 0.00031 0.00128
I5 0.00040 -0.00311 -0.00335
I6 0.00051 -0.00110 -0.00140
I7 0.00030 0.00018 -0.00073
I8 0.00074 -0.00080 0.00132
I9 0.00163 0.00038 -0.00197
I10 -0.00077 -0.00011 -0.00076
I11 0.00008 0.00018 0.00001
I12 0.00044 0.00011 -0.00015
I13 0.00755 -0.02595 0.14541
I14 0.00069 0.00009 -0.00040
I15 -0.00148 -0.00055 -0.00300
I16 0.00079 0.00098 0.00150
Cl1 -0.00222 0.00133 -0.00315
Cl2 0.00052 -0.00012 -0.00064
Cl3 0.00127 0.00147 0.00084
Cl4 -0.00133 0.00035 -0.00112

I14 moved by 0.01500 -0.00001 0.00000; energy -387958.818054
Au1 0.00050 -0.00082 -0.00003
Au2 0.00021 -0.00058 0.00039
Au3 -0.00045 -0.00016 0.00016
Au4 -0.00010 -0.00005 -0.00064
Au5 0.00597 -0.01133 -0.01589
Au6 0.00273 0.00028 -0.00086
Au7 -0.00025 -0.00024 0.00016
Au8 0.00076 0.00025 -0.00013
Au9 0.00102 0.00093 -0.00069
Au10 0.00010 -0.00104 0.00036
Au11 0.00038 0.00030 0.00100
Au12 -0.00005 -0.00025 0.00003
Au13 -0.00100 0.00060 -0.00002
Au14 0.00018 0.00148 0.00115
Au15 -0.00011 -0.00002 -0.00027
Au16 -0.00020 -0.00024 0.00006
Au17 0.00254 0.00091 0.00245
Au18 0.00295 -0.00631 0.00932
Au19 -0.00106 -0.00032 0.00048
Au20 -0.00037 -0.00024 0.00009
I1 0.00088 0.00287 0.00033
I2 -0.00016 -0.00004 -0.00016
I3 0.00058 -0.00080 -0.00150
I4 -0.00193 -0.00019 0.00083
I5 0.00441 -0.00213 -0.00007
I6 0.00008 -0.00008 0.00043
I7 0.00065 -0.00087 0.00057
I8 -0.00139 -0.00087 -0.00146
I9 -0.00027 -0.00032 0.00023
I10 0.00080 0.00302 -0.00003
I11 0.00011 0.00019 -0.00032
I12 0.00034 0.00019 0.00009
I13 0.00048 0.00018 0.00057
I14 -0.02341 0.01769 0.00705
I15 -0.00038 -0.00020 -0.00163
I16 0.00155 0.00049 0.00169
Cl1 0.00243 -0.00229 -0.00175
Cl2 0.00085 0.00002 -0.00020
Cl3 0.00144 -0.00045 -0.00126
Cl4 -0.00082 0.00045 -0.00055

I14 moved by -0.01500 0.00001 0.00000; energy -387958.818037
Au1 -0.00002 0.00066 -0.00011
Au2 -0.00047 0.00097 0.00023
Au3 -0.00052 -0.00018 0.00053
Au4 -0.00003 -0.00020 -0.00093
Au5 -0.00583 0.01154 0.01622
Au6 -0.00194 -0.00033 0.00231
Au7 -0.00028 0.00005 0.00014
Au8 0.00078 0.00027 -0.00048
Au9 -0.00093 -0.00122 0.00124
Au10 0.00083 -0.00151 0.00090
Au11 0.00032 0.00028 0.00067
Au12 -0.00005 -0.00020 0.00011
Au13 -0.00015 0.00042 -0.00046
Au14 -0.00114 -0.00090 -0.00136
Au15 -0.00012 0.00001 -0.00028
Au16 -0.00038 -0.00031 0.00066
Au17 -0.00213 -0.00038 -0.00195
Au18 -0.00251 0.00588 -0.00916
Au19 -0.00092 -0.00031 0.00110
Au20 -0.00036 0.00019 0.00001
I1 -0.00119 -0.00241 -0.00036
I2 -0.00008 -0.00004 -0.00029
I3 0.00017 0.00179 0.00175
I4 0.00200 0.00032 -0.00053
I5 -0.00459 0.00197 -0.00120
I6 0.00007 -0.00019 0.00059
I7 0.00014 0.00121 -0.00152
I8 0.00189 0.00054 0.00104
I9 -0.00037 -0.00034 0.00023
I10 -0.00078 -0.00232 0.00101
I11 0.00003 0.00021 -0.00027
I12 0.00042 0.00017 0.00002
I13 0.00001 -0.00017 0.00068
I14 0.02454 -0.01790 -0.00718
I15 -0.00032 -0.00008 -0.00164
I16 -0.00042 -0.00003 -0.00051
Cl1 -0.00457 0.00288 0.00011
Cl2 0.00018 -0.00017 -0.00027
Cl3 0.00030 -0.00037 -0.00023
Cl4 -0.00158 0.00022 -0.00086

I14 moved by -0.00003 0.01500 0.00001; energy -387958.817657
Au1 -0.00042 0.00146 -0.00059
Au2 -0.00085 0.00163 0.00084
Au3 -0.00061 0.00013 0.00056
Au4 -0.00018 0.00010 -0.00097
Au5 -0.01099 0.02694 0.03872
Au6 -0.00074 -0.00075 0.00124
Au7 -0.00031 0.00010 -0.00002
Au8 0.00078 0.00024 -0.00020
Au9 0.00249 0.00073 -0.00106
Au10 0.00052 -0.00165 0.00088
Au11 0.00040 0.00029 0.00091
Au12 -0.00006 -0.00028 0.00010
Au13 -0.00056 0.00015 -0.00045
Au14 0.00224 0.00138 0.00168
Au15 -0.00011 -0.00004 -0.00035
Au16 -0.00024 -0.00029 0.00031
Au17 -0.00105 -0.00070 -0.00067
Au18 -0.00641 0.02668 -0.03759
Au19 -0.00100 -0.00035 0.00075
Au20 -0.00044 0.00022 0.00032
I1 0.00254 0.00460 0.00061
I2 -0.00008 -0.00004 -0.00015
I3 -0.00083 0.00404 0.00430
I4 -0.00021 -0.00009 -0.00290
I5 -0.00222 0.00053 -0.00096
I6 0.00002 -0.00018 0.00044
I7 -0.00076 0.00319 -0.00383
I8 -0.00040 -0.00045 0.00266
I9 -0.00041 -0.00027 0.00016
I10 0.00263 0.00562 -0.00023
I11 0.00016 0.00015 -0.00024
I12 0.00039 0.00013 0.00006
I13 0.00040 0.00048 0.00065
I14 0.01848 -0.07564 -0.00179
I15 -0.00039 0.00001 -0.00161
I16 0.00065 0.00033 0.00079
Cl1 -0.00279 0.00134 -0.00043
Cl2 0.00057 0.00005 -0.00024
Cl3 0.00091 -0.00026 -0.00098
Cl4 -0.00111 0.00046 -0.00071

I14 moved by 0.00003 -0.01500 -0.00001; energy -387958.817658
Au1 0.00091 -0.00165 0.00045
Au2 0.00059 -0.00122 -0.00022
Au3 -0.00036 -0.00048 0.00012
Au4 0.00004 -0.00034 -0.00061
Au5 0.01051 -0.02626 -0.03676
Au6 0.00159 0.00069 0.00016
Au7 -0.00022 -0.00029 0.00031
Au8 0.00076 0.00028 -0.00040
Au9 -0.00242 -0.00101 0.00161
Au10 0.00042 -0.00090 0.00039
Au11 0.00030 0.00030 0.00077
Au12 -0.00004 -0.00017 0.00004
Au13 -0.00060 0.00087 -0.00002
Au14 -0.00317 -0.00081 -0.00188
Au15 -0.00013 0.00003 -0.00020
Au16 -0.00034 -0.00027 0.00042
Au17 0.00142 0.00121 0.00111
Au18 0.00728 -0.02779 0.03972
Au19 -0.00097 -0.00028 0.00084
Au20 -0.00029 -0.00028 -0.00023
I1 -0.00292 -0.00422 -0.00063
I2 -0.00016 -0.00004 -0.00031
I3 0.00162 -0.00313 -0.00415
I4 0.00032 0.00016 0.00334
I5 0.00215 -0.00078 -0.00029
I6 0.00012 -0.00009 0.00058
I7 0.00151 -0.00279 0.00279
I8 0.00084 0.00016 -0.00295
I9 -0.00023 -0.00039 0.00031
I10 -0.00253 -0.00481 0.00122
I11 -0.00002 0.00025 -0.00035
I12 0.00037 0.00024 0.00006
I13 0.00009 -0.00047 0.00060
I14 -0.01719 0.07564 -0.00194
I15 -0.00031 -0.00028 -0.00167
I16 0.00048 0.00012 0.00037
Cl1 0.00056 -0.00065 -0.00117
Cl2 0.00047 -0.00020 -0.00022
Cl3 0.00083 -0.00056 -0.00052
Cl4 -0.00131 0.00020 -0.00069

I14 moved by -0.00198 -0.00400 0.01432; energy -387958.817106
Au1 0.00086 -0.00236 0.00026
Au2 -0.00037 0.00155 0.00030
Au3 -0.00096 0.00019 0.00010
Au4 0.00037 -0.00057 -0.00094
Au5 -0.01851 0.04435 0.05604
Au6 -0.00279 0.00011 0.00173
Au7 -0.00044 -0.00063 0.00006
Au8 0.00071 0.00030 -0.00072
Au9 -0.00348 -0.00239 0.00188
Au10 0.00026 -0.00114 0.00080
Au11 0.00027 0.00020 0.00042
Au12 -0.00006 -0.00019 0.00001
Au13 -0.00030 0.00049 -0.00003
Au14 0.00159 0.00217 0.00072
Au15 -0.00011 -0.00002 -0.00029
Au16 -0.00018 -0.00024 0.00002
Au17 0.00395 0.00041 0.00184
Au18 0.01541 -0.05863 0.07523
Au19 -0.00095 -0.00030 0.00051
Au20 -0.00012 0.00050 -0.00014
I1 -0.00161 -0.00227 -0.00136
I2 0.00009 -0.00012 0.00008
I3 -0.00039 0.00301 0.00367
I4 0.00111 -0.00302 0.00498
I5 -0.00070 0.00034 -0.00180
I6 0.00007 -0.00007 0.00075
I7 0.00160 -0.00301 0.00366
I8 -0.00065 0.00333 0.00327
I9 -0.00033 -0.00058 0.00071
I10 -0.00029 -0.00041 -0.00049
I11 -0.00005 0.00032 -0.00001
I12 0.00038 0.00021 -0.00014
I13 0.00017 -0.00015 0.00081
I14 0.00555 0.01874 -0.15113
I15 -0.00036 -0.00009 -0.00135
I16 0.00121 0.00061 0.00180
Cl1 -0.00065 -0.00017 -0.00221
Cl2 0.00106 0.00009 0.00065
Cl3 0.00071 -0.00054 -0.00003
Cl4 -0.00206 0.00001 0.00035

I14 moved by 0.00198 0.00400 -0.01432; energy -387958.817147
Au1 -0.00036 0.00215 -0.00040
Au2 0.00011 -0.00115 0.00032
Au3 -0.00001 -0.00053 0.00060
Au4 -0.00051 0.00033 -0.00063
Au5 0.01775 -0.04204 -0.05380
Au6 0.00359 -0.00016 -0.00032
Au7 -0.00009 0.00046 0.00023
Au8 0.00083 0.00022 0.00013
Au9 0.00351 0.00207 -0.00133
Au10 0.00067 -0.00140 0.00046
Au11 0.00044 0.00038 0.00127
Au12 -0.00003 -0.00026 0.00013
Au13 -0.00085 0.00053 -0.00044
Au14 -0.00254 -0.00159 -0.00096
Au15 -0.00013 0.00001 -0.00025
Au16 -0.00040 -0.00032 0.00072
Au17 -0.00353 0.00011 -0.00140
Au18 -0.01371 0.05452 -0.07026
Au19 -0.00102 -0.00033 0.00108
Au20 -0.00061 -0.00056 0.00024
I1 0.00130 0.00276 0.00132
I2 -0.00032 0.00004 -0.00054
I3 0.00117 -0.00209 -0.00347
I4 -0.00096 0.00294 -0.00439
I5 0.00065 -0.00058 0.00054
I6 0.00008 -0.00021 0.00027
I7 -0.00086 0.00347 -0.00473
I8 0.00108 -0.00353 -0.00355
I9 -0.00031 -0.00009 -0.00024
I10 0.00032 0.00108 0.00150
I11 0.00019 0.00008 -0.00059
I12 0.00038 0.00016 0.00025
I13 0.00032 0.00016 0.00045
I14 -0.00479 -0.01731 0.14414
I15 -0.00034 -0.00018 -0.00193
I16 -0.00007 -0.00015 -0.00063
Cl1 -0.00160 0.00086 0.00060
Cl2 -0.00004 -0.00024 -0.00114
Cl3 0.00102 -0.00028 -0.00146
Cl4 -0.00030 0.00067 -0.00181

I15 moved by 0.01500 -0.00001 0.00000; energy -387958.817539
Au1 0.00040 -0.00003 -0.00022
Au2 -0.00016 0.00019 0.00029
Au3 -0.00140 0.00140 -0.00022
Au4 -0.00098 0.00152 -0.00014
Au5 -0.00009 0.00017 0.00012
Au6 0.00043 -0.00005 0.00077
Au7 0.00097 -0.00339 -0.00160
Au8 0.03617 0.01168 -0.04429
Au9 0.00003 -0.00015 0.00033
Au10 0.00062 -0.00123 0.00075
Au11 0.00230 0.00119 0.00058
Au12 -0.00035 -0.00020 0.00026
Au13 -0.00052 0.00057 -0.00008
Au14 -0.00050 0.00029 -0.00019
Au15 -0.00042 0.00002 -0.00048
Au16 0.00161 0.00056 0.00072
Au17 0.00017 0.00026 0.00027
Au18 0.00045 -0.00030 0.00005
Au19 0.03728 0.01128 0.04794
Au20 0.00088 -0.00326 0.00164
I1 -0.00011 0.00029 -0.00001
I2 0.00070 0.00250 0.00039
I3 0.00035 0.00022 0.00058
I4 0.00169 0.00066 -0.00176
I5 0.00000 -0.00012 -0.00055
I6 0.00539 -0.00300 0.00174
I7 0.00038 -0.00008 -0.00090
I8 0.00049 -0.00054 -0.00051
I9 0.00438 -0.00288 -0.00098
I10 -0.00002 0.00030 0.00052
I11 0.00097 0.00303 -0.00094
I12 0.00089 -0.00004 0.00007
I13 0.00149 0.00039 0.00208
I14 0.00053 -0.00007 -0.00024
I15 -0.09111 -0.02250 -0.00420
I16 0.00049 0.00019 0.00061
Cl1 -0.00113 0.00030 -0.00084
Cl2 -0.00087 0.00039 -0.00284
Cl3 0.00097 -0.00038 -0.00083
Cl4 -0.00238 0.00081 0.00211

I15 moved by -0.01500 0.00001 0.00000; energy -387958.817550
Au1 0.00009 -0.00014 0.00008
Au2 -0.00010 0.00021 0.00033
Au3 0.00042 -0.00170 0.00088
Au4 0.00085 -0.00180 -0.00145
Au5 -0.00001 0.00016 0.00025
Au6 0.00040 -0.00001 0.00064
Au7 -0.00151 0.00321 0.00190
Au8 -0.03535 -0.01162 0.04569
Au9 0.00006 -0.00013 0.00020
Au10 0.00031 -0.00133 0.00051
Au11 -0.00160 -0.00061 0.00111
Au12 0.00025 -0.00026 -0.00012
Au13 -0.00064 0.00045 -0.00039
Au14 -0.00045 0.00029 -0.00003
Au15 0.00019 -0.00003 -0.00007
Au16 -0.00219 -0.00112 0.00002
Au17 0.00021 0.00025 0.00019
Au18 0.00022 -0.00041 0.00040
Au19 -0.03840 -0.01145 -0.04422
Au20 -0.00160 0.00320 -0.00153
I1 -0.00020 0.00021 -0.00001
I2 -0.00093 -0.00260 -0.00083
I3 0.00040 0.00076 -0.00029
I4 -0.00158 -0.00051 0.00198
I5 -0.00006 -0.00012 -0.00070
I6 -0.00539 0.00280 -0.00072
I7 0.00042 0.00041 -0.00003
I8 -0.00001 0.00021 0.00009
I9 -0.00490 0.00215 0.00144
I10 0.00005 0.00036 0.00047
I11 -0.00084 -0.00260 0.00037
I12 -0.00013 0.00041 0.00003
I13 -0.00102 -0.00039 -0.00089
I14 0.00059 0.00001 -0.00019
I15 0.09029 0.02219 -0.00347
I16 0.00064 0.00026 0.00055
Cl1 -0.00111 0.00038 -0.00078
Cl2 0.00181 -0.00059 0.00256
Cl3 0.00077 -0.00044 -0.00066
Cl4 0.00007 -0.00009 -0.00331

I15 moved by -0.00003 0.01500 0.00001; energy -387958.817993
Au1 0.00020 -0.00012 -0.00018
Au2 -0.00014 0.00017 0.00054
Au3 -0.00078 0.00310 -0.00172
Au4 -0.00032 0.00317 0.00142
Au5 -0.00002 0.00008 0.00036
Au6 0.00037 0.00010 0.00043
Au7 -0.00171 0.00101 0.00162
Au8 0.01275 0.00612 -0.01614
Au9 0.00006 -0.00018 0.00000
Au10 0.00040 -0.00131 0.00074
Au11 0.00137 0.00058 0.00087
Au12 -0.00014 -0.00059 0.00024
Au13 -0.00045 0.00050 -0.00027
Au14 -0.00044 0.00031 -0.00009
Au15 -0.00019 -0.00036 -0.00046
Au16 0.00059 -0.00003 0.00034
Au17 0.00022 0.00028 0.00025
Au18 0.00046 -0.00035 0.00026
Au19 0.01039 0.00468 0.01518
Au20 -0.00173 0.00103 -0.00123
I1 -0.00017 0.00024 0.00001
I2 0.00254 0.00487 0.00097
I3 0.00011 0.00161 -0.00103
I4 0.00059 0.00032 -0.00057
I5 -0.00003 -0.00012 -0.00063
I6 -0.00309 0.00084 -0.00041
I7 0.00014 0.00129 0.00070
I8 -0.00014 0.00102 0.00056
I9 -0.00296 0.00049 0.00106
I10 0.00002 0.00033 0.00044
I11 0.00306 0.00561 -0.00151
I12 0.00019 0.00042 0.00005
I13 0.00065 0.00022 0.00117
I14 0.00050 0.00011 -0.00014
I15 -0.02249 -0.03088 -0.00133
I16 0.00056 0.00015 0.00058
Cl1 -0.00111 0.00033 -0.00085
Cl2 0.00076 -0.00251 -0.00094
Cl3 0.00086 -0.00038 -0.00032
Cl4 -0.00090 -0.00216 0.00005

I15 moved by 0.00003 -0.01500 -0.00001; energy -387958.817997
Au1 0.00029 -0.00005 0.00005
Au2 -0.00011 0.00023 0.00008
Au3 -0.00021 -0.00348 0.00246
Au4 0.00020 -0.00337 -0.00295
Au5 -0.00009 0.00025 0.00000
Au6 0.00046 -0.00016 0.00098
Au7 0.00116 -0.00122 -0.00131
Au8 -0.01102 -0.00535 0.01537
Au9 0.00003 -0.00011 0.00053
Au10 0.00053 -0.00124 0.00053
Au11 -0.00065 0.00002 0.00083
Au12 0.00004 0.00014 -0.00010
Au13 -0.00071 0.00053 -0.00020
Au14 -0.00051 0.00026 -0.00013
Au15 -0.00005 0.00035 -0.00009
Au16 -0.00118 -0.00053 0.00040
Au17 0.00017 0.00023 0.00021
Au18 0.00020 -0.00035 0.00020
Au19 -0.01258 -0.00556 -0.01379
Au20 0.00102 -0.00107 0.00133
I1 -0.00015 0.00026 -0.00002
I2 -0.00287 -0.00509 -0.00145
I3 0.00066 -0.00062 0.00132
I4 -0.00051 -0.00018 0.00084
I5 -0.00003 -0.00012 -0.00062
I6 0.00320 -0.00112 0.00142
I7 0.00065 -0.00096 -0.00161
I8 0.00062 -0.00138 -0.00101
I9 0.00235 -0.00115 -0.00060
I10 0.00001 0.00033 0.00055
I11 -0.00282 -0.00506 0.00090
I12 0.00057 -0.00005 0.00006
I13 -0.00016 -0.00021 0.00006
I14 0.00062 -0.00017 -0.00029
I15 0.02180 0.03061 -0.00168
I16 0.00057 0.00030 0.00057
Cl1 -0.00113 0.00036 -0.00077
Cl2 0.00023 0.00238 0.00051
Cl3 0.00088 -0.00044 -0.00117
Cl4 -0.00146 0.00281 -0.00142

I15 moved by -0.00198 -0.00400 0.01432; energy -387958.817133
Au1 0.00002 -0.00039 -0.00010
Au2 -0.00009 0.00010 0.00005
Au3 -0.00026 -0.00520 0.00207
Au4 0.00011 0.00273 -0.00025
Au5 0.00001 0.00010 -0.00043
Au6 0.00035 0.00003 0.00054
Au7 -0.00235 0.00333 0.00121
Au8 -0.06336 -0.02214 0.07849
Au9 0.00003 -0.00012 0.00002
Au10 0.00067 -0.00099 0.00053
Au11 -0.00252 -0.00063 0.00099
Au12 0.00017 0.00002 0.00020
Au13 -0.00035 0.00040 -0.00028
Au14 -0.00046 0.00029 -0.00020
Au15 -0.00024 -0.00008 0.00001
Au16 0.00140 0.00017 0.00050
Au17 0.00022 0.00022 0.00019
Au18 -0.00006 -0.00022 0.00019
Au19 0.04716 0.01480 0.05660
Au20 0.00201 -0.00298 0.00120
I1 -0.00016 0.00028 0.00016
I2 -0.00131 -0.00196 -0.00211
I3 0.00097 -0.00106 0.00219
I4 -0.00152 -0.00049 0.00258
I5 0.00002 -0.00009 -0.00042
I6 -0.00042 0.00034 -0.00093
I7 0.00000 0.00116 0.00104
I8 -0.00013 0.00075 0.00117
I9 0.00040 -0.00057 -0.00113
I10 0.00007 0.00037 0.00075
I11 -0.00042 -0.00120 -0.00144
I12 0.00035 0.00015 0.00024
I13 0.00088 0.00016 0.00184
I14 0.00058 -0.00003 0.00006
I15 0.01820 0.01151 -0.14641
I16 0.00054 0.00023 0.00034
Cl1 -0.00118 0.00030 -0.00063
Cl2 -0.00100 -0.00006 0.00154
Cl3 0.00101 -0.00075 -0.00030
Cl4 0.00064 0.00151 -0.00006

I15 moved by 0.00198 0.00400 -0.01432; energy -387958.817210
Au1 0.00048 0.00022 -0.00004
Au2 -0.00016 0.00030 0.00058
Au3 -0.00073 0.00480 -0.00138
Au4 -0.00023 -0.00299 -0.00135
Au5 -0.00012 0.00023 0.00083
Au6 0.00048 -0.00009 0.00088
Au7 0.00181 -0.00351 -0.00094
Au8 0.06114 0.02156 -0.07451
Au9 0.00006 -0.00016 0.00051
Au10 0.00026 -0.00156 0.00074
Au11 0.00319 0.00120 0.00071
Au12 -0.00026 -0.00047 -0.00006
Au13 -0.00082 0.00063 -0.00018
Au14 -0.00050 0.00028 -0.00002
Au15 -0.00001 0.00008 -0.00057
Au16 -0.00199 -0.00072 0.00024
Au17 0.00016 0.00029 0.00027
Au18 0.00074 -0.00049 0.00027
Au19 -0.04730 -0.01469 -0.05330
Au20 -0.00271 0.00292 -0.00113
I1 -0.00015 0.00021 -0.00019
I2 0.00107 0.00188 0.00165
I3 -0.00019 0.00202 -0.00186
I4 0.00167 0.00065 -0.00239
I5 -0.00009 -0.00015 -0.00085
I6 0.00059 -0.00063 0.00197
I7 0.00079 -0.00082 -0.00194
I8 0.00061 -0.00111 -0.00163
I9 -0.00105 -0.00008 0.00160
I10 -0.00004 0.00029 0.00022
I11 0.00055 0.00161 0.00089
I12 0.00041 0.00022 -0.00013
I13 -0.00040 -0.00016 -0.00064
I14 0.00053 -0.00002 -0.00051
I15 -0.01694 -0.01137 0.13670
I16 0.00059 0.00022 0.00082
Cl1 -0.00106 0.00039 -0.00099
Cl2 0.00178 -0.00014 -0.00180
Cl3 0.00072 -0.00004 -0.00124
Cl4 -0.00289 -0.00078 -0.00125

I16 moved by 0.01500 -0.00001 0.00000; energy -387958.818030
Au1 0.00054 -0.00091 -0.00009
Au2 -0.00056 0.00031 0.00013
Au3 -0.00072 -0.00019 0.00055
Au4 -0.00015 -0.00016 -0.00081
Au5 0.00258 0.00044 0.00199
Au6 0.00307 0.00061 -0.00132
Au7 -0.00031 -0.00028 0.00013
Au8 0.00077 0.00021 -0.00032
Au9 -0.00030 0.00002 0.00049
Au10 0.00072 -0.00217 0.00062
Au11 0.00034 0.00038 0.00072
Au12 0.00000 -0.00017 0.00041
Au13 0.00027 0.00173 -0.00152
Au14 0.00372 -0.01052 0.01353
Au15 -0.00005 0.00003 -0.00052
Au16 -0.00025 -0.00023 0.00047
Au17 0.00461 -0.00881 -0.01272
Au18 0.00146 0.00090 0.00140
Au19 -0.00095 -0.00035 0.00084
Au20 -0.00034 -0.00011 0.00005
I1 0.00010 0.00046 0.00002
I2 0.00189 0.00063 0.00157
I3 0.00053 0.00051 0.00035
I4 0.00104 0.00272 -0.00044
I5 0.00104 0.00028 -0.00192
I6 0.00028 -0.00077 0.00138
I7 0.00047 0.00025 -0.00065
I8 0.00474 -0.00242 -0.00103
I9 -0.00010 -0.00084 -0.00028
I10 -0.00153 -0.00001 0.00134
I11 0.00161 0.00070 -0.00156
I12 0.00031 0.00015 0.00008
I13 0.00104 0.00243 0.00118
I14 0.00154 0.00006 0.00061
I15 -0.00042 -0.00014 -0.00168
I16 -0.02653 0.01773 -0.00044
Cl1 -0.00364 -0.00009 -0.00183
Cl2 0.00052 -0.00010 -0.00022
Cl3 0.00394 -0.00258 0.00020
Cl4 -0.00125 0.00031 -0.00070

I16 moved by -0.01500 0.00001 0.00000; energy -387958.818013
Au1 -0.00005 0.00072 -0.00006
Au2 0.00030 0.00009 0.00049
Au3 -0.00027 -0.00014 0.00015
Au4 0.00004 -0.00009 -0.00075
Au5 -0.00272 -0.00010 -0.00166
Au6 -0.00220 -0.00065 0.00268
Au7 -0.00023 0.00007 0.00016
Au8 0.00077 0.00031 -0.00029
Au9 0.00039 -0.00030 0.00005
Au10 0.00020 -0.00036 0.00063
Au11 0.00036 0.00021 0.00096
Au12 -0.00010 -0.00028 -0.00027
Au13 -0.00142 -0.00070 0.00104
Au14 -0.00444 0.01093 -0.01365
Au15 -0.00019 -0.00004 -0.00002
Au16 -0.00032 -0.00033 0.00026
Au17 -0.00449 0.00960 0.01344
Au18 -0.00079 -0.00161 -0.00097
Au19 -0.00102 -0.00028 0.00075
Au20 -0.00038 0.00008 0.00003
I1 -0.00042 0.00004 -0.00004
I2 -0.00209 -0.00070 -0.00198
I3 0.00024 0.00048 -0.00006
I4 -0.00096 -0.00262 0.00075
I5 -0.00111 -0.00052 0.00064
I6 -0.00013 0.00050 -0.00032
I7 0.00033 0.00009 -0.00026
I8 -0.00438 0.00215 0.00062
I9 -0.00055 0.00018 0.00078
I10 0.00157 0.00070 -0.00037
I11 -0.00150 -0.00031 0.00100
I12 0.00045 0.00022 0.00003
I13 -0.00056 -0.00239 0.00008
I14 -0.00042 -0.00012 -0.00105
I15 -0.00028 -0.00013 -0.00160
I16 0.02774 -0.01738 0.00126
Cl1 0.00139 0.00072 0.00017
Cl2 0.00052 -0.00005 -0.00024
Cl3 -0.00211 0.00169 -0.00168
Cl4 -0.00116 0.00036 -0.00070

I16 moved by -0.00003 0.01500 0.00001; energy -387958.817637
Au1 -0.00043 0.00138 -0.00056
Au2 -0.00004 -0.00014 0.00052
Au3 -0.00050 -0.00028 0.00040
Au4 -0.00005 -0.00017 -0.00081
Au5 -0.00132 -0.00059 -0.00040
Au6 -0.00089 -0.00099 0.00137
Au7 -0.00030 0.00002 0.00000
Au8 0.00077 0.00022 -0.00027
Au9 0.00000 -0.00049 0.00009
Au10 -0.00048 0.00069 0.00093
Au11 0.00029 0.00043 0.00098
Au12 -0.00002 -0.00026 0.00017
Au13 0.00228 0.00155 -0.00194
Au14 -0.01076 0.02938 -0.03886
Au15 -0.00012 -0.00003 -0.00034
Au16 -0.00042 -0.00006 0.00020
Au17 -0.00942 0.03282 0.04331
Au18 0.00306 0.00070 0.00167
Au19 -0.00099 -0.00035 0.00074
Au20 -0.00042 0.00006 0.00022
I1 0.00003 0.00078 -0.00002
I2 0.00058 0.00022 0.00043
I3 0.00036 0.00063 0.00003
I4 0.00256 0.00433 -0.00087
I5 0.00000 -0.00018 -0.00078
I6 -0.00049 0.00164 -0.00166
I7 0.00038 0.00013 -0.00052
I8 -0.00217 0.00059 0.00031
I9 -0.00085 0.00129 0.00197
I10 -0.00065 0.00039 -0.00270
I11 0.00054 0.00042 -0.00062
I12 0.00037 0.00028 0.00007
I13 0.00275 0.00481 0.00150
I14 0.00081 0.00008 0.00024
I15 -0.00038 -0.00021 -0.00166
I16 0.01820 -0.07855 -0.00297
Cl1 -0.00124 -0.00114 0.00194
Cl2 0.00054 -0.00009 -0.00028
Cl3 -0.00044 0.00037 -0.00117
Cl4 -0.00113 0.00031 -0.00065

I16 moved by 0.00003 -0.01500 -0.00001; energy -387958.817630
Au1 0.00091 -0.00155 0.00041
Au2 -0.00022 0.00055 0.00010
Au3 -0.00048 -0.00006 0.00029
Au4 -0.00007 -0.00008 -0.00076
Au5 0.00123 0.00092 0.00079
Au6 0.00169 0.00093 0.00006
Au7 -0.00024 -0.00023 0.00029
Au8 0.00076 0.00030 -0.00034
Au9 0.00009 0.00021 0.00044
Au10 0.00141 -0.00323 0.00032
Au11 0.00040 0.00017 0.00070
Au12 -0.00008 -0.00019 -0.00003
Au13 -0.00341 -0.00053 0.00145
Au14 0.00940 -0.02826 0.03691
Au15 -0.00012 0.00002 -0.00021
Au16 -0.00014 -0.00051 0.00053
Au17 0.01013 -0.03283 -0.04474
Au18 -0.00242 -0.00140 -0.00123
Au19 -0.00098 -0.00029 0.00085
Au20 -0.00030 -0.00009 -0.00013
I1 -0.00035 -0.00028 0.00001
I2 -0.00083 -0.00031 -0.00089
I3 0.00041 0.00035 0.00025
I4 -0.00254 -0.00431 0.00117
I5 -0.00007 -0.00007 -0.00047
I6 0.00066 -0.00195 0.00277
I7 0.00042 0.00020 -0.00040
I8 0.00263 -0.00094 -0.00076
I9 0.00019 -0.00192 -0.00142
I10 0.00065 0.00034 0.00355
I11 -0.00039 -0.00001 0.00002
I12 0.00039 0.00009 0.00004
I13 -0.00220 -0.00468 -0.00024
I14 0.00030 -0.00013 -0.00067
I15 -0.00031 -0.00006 -0.00162
I16 -0.01698 0.07900 0.00795
Cl1 -0.00095 0.00174 -0.00374
Cl2 0.00050 -0.00006 -0.00019
Cl3 0.00220 -0.00118 -0.00035
Cl4 -0.00129 0.00035 -0.00074

I16 moved by -0.00198 -0.00400 0.01432; energy -387958.817195
Au1 0.00085 -0.00190 0.00014
Au2 -0.00031 0.00044 0.00041
Au3 -0.00058 -0.00026 -0.00056
Au4 -0.00004 -0.00006 -0.00161
Au5 0.00342 0.00043 0.00120
Au6 -0.00355 0.00002 0.00214
Au7 -0.00044 -0.00049 0.00012
Au8 0.00080 0.00027 -0.00039
Au9 0.00023 -0.00011 0.00047
Au10 -0.00003 0.00096 0.00061
Au11 -0.00002 0.00050 0.00070
Au12 -0.00020 -0.00023 -0.00018
Au13 -0.00440 -0.00204 0.00176
Au14 0.01814 -0.05307 0.06320
Au15 0.00005 0.00004 -0.00048
Au16 0.00017 -0.00066 0.00030
Au17 -0.01483 0.04712 0.05982
Au18 0.00256 0.00133 0.00074
Au19 -0.00101 -0.00032 0.00075
Au20 -0.00015 0.00033 -0.00008
I1 -0.00021 0.00006 0.00025
I2 0.00169 0.00063 0.00214
I3 0.00057 0.00029 0.00089
I4 -0.00045 -0.00078 -0.00058
I5 -0.00126 -0.00083 0.00132
I6 0.00064 -0.00201 0.00345
I7 0.00029 0.00016 0.00004
I8 0.00078 -0.00051 -0.00144
I9 -0.00059 0.00043 0.00188
I10 0.00140 -0.00250 0.00476
I11 -0.00188 -0.00048 0.00204
I12 0.00036 0.00021 0.00031
I13 -0.00104 -0.00249 -0.00092
I14 0.00141 0.00013 0.00097
I15 -0.00030 -0.00011 -0.00186
I16 -0.00096 0.01327 -0.13971
Cl1 -0.00091 0.00181 -0.00007
Cl2 0.00063 -0.00011 0.00007
Cl3 0.00053 0.00016 -0.00210
Cl4 -0.00135 0.00040 -0.00047

I16 moved by 0.00198 0.00400 -0.01432; energy -387958.817152
Au1 -0.00038 0.00173 -0.00028
Au2 0.00005 -0.00004 0.00021
Au3 -0.00040 -0.00007 0.00122
Au4 -0.00008 -0.00019 0.00000
Au5 -0.00355 -0.00010 -0.00081
Au6 0.00442 -0.00009 -0.00072
Au7 -0.00011 0.00028 0.00017
Au8 0.00074 0.00025 -0.00022
Au9 -0.00014 -0.00017 0.00006
Au10 0.00096 -0.00350 0.00064
Au11 0.00071 0.00009 0.00098
Au12 0.00010 -0.00022 0.00032
Au13 0.00331 0.00310 -0.00224
Au14 -0.02045 0.05682 -0.06732
Au15 -0.00028 -0.00005 -0.00007
Au16 -0.00073 0.00009 0.00042
Au17 0.01569 -0.04874 -0.06148
Au18 -0.00189 -0.00203 -0.00027
Au19 -0.00096 -0.00031 0.00084
Au20 -0.00057 -0.00036 0.00016
I1 -0.00010 0.00044 -0.00026
I2 -0.00189 -0.00069 -0.00254
I3 0.00019 0.00070 -0.00059
I4 0.00053 0.00092 0.00086
I5 0.00122 0.00059 -0.00261
I6 -0.00045 0.00166 -0.00230
I7 0.00050 0.00018 -0.00095
I8 -0.00029 0.00016 0.00100
I9 -0.00006 -0.00108 -0.00136
I10 -0.00145 0.00338 -0.00403
I11 0.00194 0.00086 -0.00254
I12 0.00040 0.00015 -0.00020
I13 0.00152 0.00252 0.00220
I14 -0.00030 -0.00019 -0.00140
I15 -0.00039 -0.00016 -0.00142
I16 0.00295 -0.01390 0.14702
Cl1 -0.00129 -0.00129 -0.00165
Cl2 0.00041 -0.00003 -0.00053
Cl3 0.00121 -0.00098 0.00059
Cl4 -0.00107 0.00026 -0.00092

Cl1 moved by 0.01500 -0.00001 0.00000; energy -387958.818034
Au1 0.00092 0.00088 -0.00091
Au2 -0.00041 0.00045 0.00002
Au3 -0.00062 -0.00024 0.00023
Au4 -0.00004 -0.00018 -0.00081
Au5 -0.00036 0.00042 0.00048
Au6 0.00117 0.00100 0.00151
Au7 -0.00028 -0.00013 0.00014
Au8 0.00073 0.00025 -0.00030
Au9 0.00246 0.00004 0.00167
Au10 0.00690 -0.00974 0.01251
Au11 0.00038 0.00030 0.00079
Au12 -0.00004 -0.00028 0.00013
Au13 -0.00023 -0.00008 -0.00021
Au14 -0.00014 -0.00036 -0.00013
Au15 -0.00006 -0.00002 -0.00026
Au16 -0.00026 -0.00026 0.00033
Au17 0.00602 -0.00739 -0.01043
Au18 0.00273 -0.00019 -0.00133
Au19 -0.00100 -0.00035 0.00077
Au20 -0.00035 -0.00002 0.00008
I1 0.00304 -0.00114 -0.00033
I2 -0.00008 -0.00009 -0.00018
I3 0.00106 0.00065 0.00076
I4 0.00057 0.00011 0.00006
I5 0.00049 0.00131 -0.00075
I6 0.00011 -0.00012 0.00052
I7 0.00034 0.00020 -0.00043
I8 0.00042 -0.00017 -0.00022
I9 -0.00033 -0.00039 0.00026
I10 0.00046 0.00165 0.00064
I11 0.00002 0.00022 -0.00026
I12 0.00051 0.00003 -0.00034
I13 -0.00222 -0.00058 0.00125
I14 0.00402 -0.00167 0.00031
I15 -0.00036 -0.00012 -0.00170
I16 -0.00194 0.00009 0.00041
Cl1 -0.02437 0.01606 -0.00287
Cl2 0.00060 -0.00008 -0.00020
Cl3 0.00127 -0.00040 -0.00059
Cl4 -0.00115 0.00033 -0.00060

Cl1 moved by -0.01500 0.00001 0.00000; energy -387958.818067
Au1 -0.00044 -0.00108 0.00078
Au2 0.00015 -0.00005 0.00059
Au3 -0.00036 -0.00009 0.00046
Au4 -0.00008 -0.00007 -0.00076
Au5 0.00025 -0.00009 -0.00011
Au6 -0.00034 -0.00104 -0.00008
Au7 -0.00026 -0.00007 0.00015
Au8 0.00080 0.00026 -0.00030
Au9 -0.00234 -0.00032 -0.00110
Au10 -0.00618 0.00739 -0.01140
Au11 0.00032 0.00028 0.00090
Au12 -0.00006 -0.00017 0.00001
Au13 -0.00092 0.00112 -0.00025
Au14 -0.00081 0.00091 -0.00008
Au15 -0.00017 0.00001 -0.00029
Au16 -0.00032 -0.00030 0.00040
Au17 -0.00544 0.00767 0.01069
Au18 -0.00210 -0.00050 0.00182
Au19 -0.00097 -0.00028 0.00083
Au20 -0.00037 -0.00003 0.00001
I1 -0.00329 0.00159 0.00031
I2 -0.00016 0.00001 -0.00027
I3 -0.00032 0.00033 -0.00050
I4 -0.00048 0.00003 0.00023
I5 -0.00056 -0.00153 -0.00049
I6 0.00005 -0.00015 0.00050
I7 0.00045 0.00013 -0.00049
I8 0.00006 -0.00017 -0.00021
I9 -0.00031 -0.00028 0.00021
I10 -0.00041 -0.00100 0.00035
I11 0.00011 0.00019 -0.00033
I12 0.00025 0.00034 0.00044
I13 0.00269 0.00055 0.00006
I14 -0.00299 0.00167 -0.00074
I15 -0.00034 -0.00015 -0.00158
I16 0.00309 0.00040 0.00079
Cl1 0.02216 -0.01534 0.00145
Cl2 0.00044 -0.00006 -0.00027
Cl3 0.00047 -0.00041 -0.00091
Cl4 -0.00126 0.00033 -0.00081

Cl1 moved by -0.00003 0.01500 0.00001; energy -387958.817738
Au1 0.00267 0.00086 -0.00139
Au2 -0.00006 -0.00025 0.00067
Au3 -0.00050 -0.00024 0.00030
Au4 -0.00009 -0.00014 -0.00077
Au5 0.00005 -0.00034 -0.00024
Au6 0.00294 0.00115 0.00182
Au7 -0.00029 -0.00009 0.00009
Au8 0.00076 0.00025 -0.00022
Au9 -0.00127 -0.00066 -0.00026
Au10 -0.00798 0.02582 -0.03227
Au11 0.00035 0.00034 0.00089
Au12 -0.00004 -0.00006 -0.00001
Au13 -0.00125 0.00159 -0.00107
Au14 -0.00115 0.00146 0.00063
Au15 -0.00021 0.00013 -0.00037
Au16 -0.00033 -0.00025 0.00043
Au17 -0.00736 0.02764 0.03441
Au18 -0.00088 -0.00092 0.00083
Au19 -0.00096 -0.00028 0.00091
Au20 -0.00036 0.00000 0.00004
I1 -0.00241 0.00100 0.00052
I2 -0.00012 0.00008 -0.00029
I3 0.00053 0.00083 0.00034
I4 0.00000 0.00019 0.00005
I5 0.00245 0.00398 -0.00141
I6 0.00013 -0.00014 0.00056
I7 0.00036 0.00013 -0.00049
I8 0.00045 0.00045 -0.00018
I9 -0.00036 -0.00023 0.00038
I10 0.00221 0.00405 0.00138
I11 0.00008 0.00018 -0.00028
I12 0.00023 0.00066 0.00103
I13 -0.00008 -0.00141 -0.00062
I14 -0.00204 0.00096 -0.00083
I15 -0.00039 -0.00015 -0.00169
I16 0.00014 -0.00118 0.00185
Cl1 0.01458 -0.06524 -0.00301
Cl2 0.00051 0.00000 -0.00034
Cl3 0.00088 -0.00056 -0.00053
Cl4 -0.00118 0.00038 -0.00086

Cl1 moved by 0.00003 -0.01500 -0.00001; energy -387958.817728
Au1 -0.00220 -0.00105 0.00125
Au2 -0.00020 0.00065 -0.00005
Au3 -0.00049 -0.00009 0.00038
Au4 -0.00003 -0.00011 -0.00081
Au5 -0.00016 0.00067 0.00061
Au6 -0.00209 -0.00121 -0.00041
Au7 -0.00025 -0.00011 0.00020
Au8 0.00078 0.00027 -0.00038
Au9 0.00134 0.00039 0.00078
Au10 0.00929 -0.02905 0.03535
Au11 0.00035 0.00025 0.00080
Au12 -0.00006 -0.00039 0.00015
Au13 0.00010 -0.00058 0.00061
Au14 0.00019 -0.00087 -0.00084
Au15 -0.00002 -0.00015 -0.00018
Au16 -0.00025 -0.00030 0.00030
Au17 0.00740 -0.02643 -0.03215
Au18 0.00156 0.00021 -0.00039
Au19 -0.00101 -0.00035 0.00068
Au20 -0.00037 -0.00005 0.00005
I1 0.00210 -0.00050 -0.00054
I2 -0.00011 -0.00016 -0.00016
I3 0.00024 0.00015 -0.00004
I4 0.00008 -0.00004 0.00026
I5 -0.00247 -0.00413 0.00016
I6 0.00003 -0.00013 0.00046
I7 0.00043 0.00021 -0.00043
I8 0.00003 -0.00079 -0.00025
I9 -0.00028 -0.00044 0.00009
I10 -0.00222 -0.00347 -0.00040
I11 0.00005 0.00023 -0.00030
I12 0.00054 -0.00031 -0.00096
I13 0.00063 0.00135 0.00209
I14 0.00314 -0.00103 0.00041
I15 -0.00031 -0.00012 -0.00158
I16 0.00094 0.00170 -0.00048
Cl1 -0.01689 0.06591 -0.00262
Cl2 0.00053 -0.00015 -0.00012
Cl3 0.00086 -0.00027 -0.00097
Cl4 -0.00123 0.00029 -0.00056

Cl1 moved by -0.00198 -0.00400 0.01432; energy -387958.817250
Au1 -0.00317 -0.00248 0.00175
Au2 -0.00043 0.00033 0.00051
Au3 -0.00064 -0.00037 -0.00050
Au4 -0.00003 -0.00014 -0.00084
Au5 0.00031 0.00020 0.00055
Au6 0.00243 0.00159 0.00161
Au7 -0.00028 -0.00014 0.00012
Au8 0.00101 0.00037 -0.00082
Au9 0.00328 -0.00005 0.00130
Au10 0.02018 -0.05800 0.07186
Au11 0.00033 0.00032 0.00033
Au12 0.00017 0.00001 -0.00024
Au13 -0.00022 -0.00106 0.00011
Au14 -0.00060 0.00143 -0.00027
Au15 -0.00041 0.00010 -0.00057
Au16 -0.00009 -0.00029 0.00003
Au17 -0.01416 0.04349 0.05508
Au18 -0.00295 -0.00018 0.00156
Au19 -0.00120 -0.00038 0.00048
Au20 -0.00046 0.00001 -0.00039
I1 0.00102 -0.00018 -0.00148
I2 -0.00005 -0.00017 0.00038
I3 0.00054 0.00062 0.00110
I4 -0.00047 -0.00019 0.00084
I5 0.00009 -0.00046 -0.00184
I6 0.00001 -0.00010 0.00079
I7 0.00037 0.00023 -0.00073
I8 0.00016 -0.00036 -0.00004
I9 -0.00034 -0.00026 0.00063
I10 -0.00135 -0.00174 -0.00107
I11 0.00016 0.00021 -0.00010
I12 0.00037 0.00016 0.00109
I13 0.00161 -0.00252 0.00263
I14 -0.00010 0.00028 -0.00155
I15 -0.00036 -0.00017 -0.00145
I16 0.00003 0.00343 0.00179
Cl1 -0.00483 0.01651 -0.13258
Cl2 0.00032 -0.00020 0.00042
Cl3 0.00094 -0.00022 -0.00029
Cl4 -0.00119 0.00038 -0.00016

Cl1 moved by 0.00198 0.00400 -0.01432; energy -387958.817302
Au1 0.00360 0.00226 -0.00188
Au2 0.00018 0.00008 0.00011
Au3 -0.00034 0.00003 0.00121
Au4 -0.00009 -0.00011 -0.00074
Au5 -0.00042 0.00013 -0.00017
Au6 -0.00160 -0.00164 -0.00022
Au7 -0.00026 -0.00006 0.00017
Au8 0.00052 0.00014 0.00023
Au9 -0.00317 -0.00022 -0.00078
Au10 -0.01786 0.05205 -0.06650
Au11 0.00037 0.00026 0.00137
Au12 -0.00028 -0.00046 0.00038
Au13 -0.00092 0.00208 -0.00058
Au14 -0.00035 -0.00087 0.00005
Au15 0.00018 -0.00011 0.00003
Au16 -0.00050 -0.00026 0.00071
Au17 0.01409 -0.04110 -0.05309
Au18 0.00358 -0.00052 -0.00110
Au19 -0.00076 -0.00025 0.00112
Au20 -0.00026 -0.00005 0.00049
I1 -0.00134 0.00068 0.00147
I2 -0.00019 0.00009 -0.00083
I3 0.00023 0.00036 -0.00083
I4 0.00055 0.00032 -0.00053
I5 -0.00016 0.00021 0.00060
I6 0.00014 -0.00018 0.00023
I7 0.00042 0.00010 -0.00018
I8 0.00032 0.00001 -0.00039
I9 -0.00030 -0.00041 -0.00016
I10 0.00138 0.00240 0.00204
I11 -0.00002 0.00020 -0.00049
I12 0.00039 0.00020 -0.00101
I13 -0.00100 0.00227 -0.00106
I14 0.00123 -0.00034 0.00112
I15 -0.00034 -0.00010 -0.00183
I16 0.00106 -0.00280 -0.00047
Cl1 0.00162 -0.01416 0.12491
Cl2 0.00073 0.00007 -0.00092
Cl3 0.00080 -0.00060 -0.00122
Cl4 -0.00123 0.00029 -0.00127

Cl2 moved by 0.01500 -0.00001 0.00000; energy -387958.817752
Au1 0.00026 -0.00005 -0.00006
Au2 -0.00019 0.00024 0.00028
Au3 0.00057 -0.00254 -0.00087
Au4 -0.00048 -0.00029 -0.00038
Au5 0.00005 0.00014 0.00014
Au6 0.00043 -0.00005 0.00074
Au7 -0.00076 0.00124 -0.00040
Au8 0.03129 0.00909 -0.03516
Au9 0.00006 -0.00015 0.00026
Au10 0.00052 -0.00129 0.00068
Au11 0.02598 0.00704 0.03242
Au12 -0.00071 0.00076 0.00052
Au13 -0.00067 0.00054 -0.00015
Au14 -0.00048 0.00028 -0.00021
Au15 -0.00058 -0.00007 -0.00062
Au16 0.00019 -0.00257 0.00174
Au17 0.00019 0.00032 0.00022
Au18 0.00044 -0.00028 0.00014
Au19 -0.00028 0.00016 -0.00001
Au20 0.00150 0.00102 0.00075
I1 0.00015 0.00009 0.00018
I2 -0.00002 0.00004 -0.00035
I3 0.00346 -0.00117 0.00095
I4 0.00017 0.00006 -0.00005
I5 0.00028 -0.00036 -0.00099
I6 0.00008 -0.00020 0.00081
I7 0.00112 0.00223 0.00008
I8 0.00035 -0.00014 -0.00009
I9 -0.00215 0.00009 0.00130
I10 -0.00004 0.00036 0.00056
I11 0.00067 0.00003 -0.00028
I12 0.00111 0.00230 -0.00040
I13 0.00024 -0.00006 0.00061
I14 0.00090 0.00002 0.00043
I15 -0.00165 0.00016 -0.00331
I16 0.00057 0.00024 0.00070
Cl1 -0.00104 0.00033 -0.00101
Cl2 -0.06369 -0.01664 0.00281
Cl3 0.00085 -0.00036 -0.00077
Cl4 0.00131 -0.00056 -0.00118

Cl2 moved by -0.01500 0.00001 0.00000; energy -387958.817738
Au1 0.00022 -0.00013 -0.00008
Au2 -0.00007 0.00016 0.00034
Au3 -0.00155 0.00220 0.00155
Au4 0.00036 0.00003 -0.00120
Au5 -0.00015 0.00020 0.00024
Au6 0.00040 0.00000 0.00067
Au7 0.00022 -0.00145 0.00070
Au8 -0.02889 -0.00817 0.03261
Au9 0.00002 -0.00012 0.00027
Au10 0.00040 -0.00125 0.00058
Au11 -0.02585 -0.00679 -0.03242
Au12 0.00061 -0.00119 -0.00036
Au13 -0.00048 0.00048 -0.00032
Au14 -0.00047 0.00029 -0.00001
Au15 0.00034 0.00006 0.00007
Au16 -0.00076 0.00203 -0.00102
Au17 0.00019 0.00019 0.00024
Au18 0.00023 -0.00043 0.00032
Au19 -0.00168 -0.00079 0.00159
Au20 -0.00224 -0.00106 -0.00067
I1 -0.00047 0.00041 -0.00020
I2 -0.00022 -0.00012 -0.00010
I3 -0.00263 0.00212 -0.00066
I4 -0.00008 0.00008 0.00035
I5 -0.00034 0.00011 -0.00028
I6 0.00007 -0.00007 0.00022
I7 -0.00033 -0.00189 -0.00101
I8 0.00013 -0.00020 -0.00034
I9 0.00145 -0.00082 -0.00104
I10 0.00007 0.00031 0.00042
I11 -0.00054 0.00037 -0.00030
I12 -0.00034 -0.00194 0.00050
I13 0.00025 0.00007 0.00065
I14 0.00023 -0.00008 -0.00084
I15 0.00104 -0.00037 -0.00018
I16 0.00056 0.00021 0.00046
Cl1 -0.00120 0.00035 -0.00060
Cl2 0.06438 0.01642 0.00078
Cl3 0.00089 -0.00046 -0.00073
Cl4 -0.00378 0.00124 -0.00023

Cl2 moved by -0.00003 0.01500 0.00001; energy -387958.818054
Au1 0.00028 -0.00006 -0.00006
Au2 -0.00010 0.00009 0.00042
Au3 -0.00134 0.00044 0.00103
Au4 -0.00031 -0.00042 -0.00057
Au5 -0.00001 0.00015 0.00017
Au6 0.00040 0.00003 0.00080
Au7 -0.00034 0.00227 -0.00135
Au8 0.00885 0.00623 -0.01088
Au9 0.00002 -0.00011 0.00021
Au10 0.00049 -0.00129 0.00068
Au11 0.00831 0.00658 0.01259
Au12 -0.00033 0.00213 0.00155
Au13 -0.00058 0.00032 -0.00033
Au14 -0.00043 0.00030 -0.00009
Au15 -0.00036 -0.00030 -0.00054
Au16 -0.00116 0.00051 -0.00058
Au17 0.00019 0.00027 0.00027
Au18 0.00035 -0.00033 0.00018
Au19 -0.00047 -0.00001 0.00074
Au20 0.00053 0.00034 0.00005
I1 -0.00025 0.00077 -0.00046
I2 -0.00014 0.00050 -0.00010
I3 -0.00055 0.00082 0.00004
I4 0.00009 0.00004 0.00015
I5 -0.00020 0.00080 0.00028
I6 0.00005 0.00044 0.00036
I7 0.00168 0.00283 -0.00004
I8 0.00028 -0.00012 -0.00024
I9 -0.00011 -0.00279 0.00049
I10 -0.00003 0.00028 0.00048
I11 0.00007 0.00039 -0.00028
I12 0.00172 0.00332 -0.00029
I13 0.00022 0.00011 0.00071
I14 0.00066 0.00010 0.00001
I15 0.00016 -0.00259 -0.00223
I16 0.00054 0.00021 0.00053
Cl1 -0.00113 0.00041 -0.00093
Cl2 -0.01585 -0.02281 -0.00158
Cl3 0.00088 -0.00043 -0.00072
Cl4 -0.00207 0.00056 -0.00047

Cl2 moved by 0.00003 -0.01500 -0.00001; energy -387958.818056
Au1 0.00020 -0.00013 -0.00008
Au2 -0.00015 0.00031 0.00020
Au3 0.00036 -0.00076 -0.00036
Au4 0.00019 0.00017 -0.00100
Au5 -0.00009 0.00018 0.00021
Au6 0.00043 -0.00009 0.00061
Au7 -0.00019 -0.00243 0.00161
Au8 -0.00754 -0.00592 0.01045
Au9 0.00006 -0.00017 0.00033
Au10 0.00044 -0.00125 0.00058
Au11 -0.00740 -0.00580 -0.01074
Au12 0.00022 -0.00262 -0.00144
Au13 -0.00057 0.00070 -0.00014
Au14 -0.00052 0.00027 -0.00013
Au15 0.00013 0.00029 0.00000
Au16 0.00058 -0.00107 0.00129
Au17 0.00020 0.00024 0.00019
Au18 0.00032 -0.00038 0.00027
Au19 -0.00151 -0.00063 0.00084
Au20 -0.00123 -0.00038 0.00003
I1 -0.00006 -0.00028 0.00046
I2 -0.00009 -0.00058 -0.00034
I3 0.00132 0.00018 0.00025
I4 -0.00001 0.00010 0.00015
I5 0.00013 -0.00103 -0.00150
I6 0.00010 -0.00072 0.00067
I7 -0.00085 -0.00244 -0.00088
I8 0.00020 -0.00022 -0.00018
I9 -0.00057 0.00214 -0.00007
I10 0.00007 0.00039 0.00051
I11 0.00007 0.00001 -0.00030
I12 -0.00101 -0.00303 0.00039
I13 0.00027 -0.00010 0.00055
I14 0.00046 -0.00016 -0.00043
I15 -0.00081 0.00230 -0.00110
I16 0.00059 0.00024 0.00063
Cl1 -0.00111 0.00027 -0.00068
Cl2 0.01691 0.02268 0.00089
Cl3 0.00085 -0.00039 -0.00077
Cl4 -0.00036 0.00010 -0.00094

Cl2 moved by -0.00198 -0.00400 0.01432; energy -387958.817286
Au1 0.00021 -0.00015 -0.00019
Au2 -0.00027 0.00048 -0.00051
Au3 -0.00228 0.00240 0.00146
Au4 0.00011 0.00027 -0.00066
Au5 0.00013 -0.00001 -0.00009
Au6 0.00044 -0.00006 0.00024
Au7 -0.00028 -0.00400 0.00171
Au8 -0.05296 -0.01812 0.06378
Au9 0.00001 -0.00010 -0.00017
Au10 0.00033 -0.00101 0.00027
Au11 0.04235 0.01372 0.05552
Au12 -0.00001 0.00238 0.00087
Au13 -0.00049 0.00020 -0.00118
Au14 -0.00049 0.00028 -0.00022
Au15 -0.00003 -0.00025 0.00014
Au16 0.00179 -0.00310 0.00205
Au17 0.00020 0.00006 -0.00015
Au18 0.00036 -0.00014 -0.00007
Au19 -0.00235 -0.00072 0.00097
Au20 0.00087 0.00016 -0.00006
I1 0.00001 -0.00007 0.00094
I2 -0.00032 0.00031 0.00044
I3 -0.00057 0.00131 -0.00095
I4 -0.00010 0.00001 0.00070
I5 -0.00018 0.00033 0.00070
I6 0.00021 -0.00090 0.00140
I7 -0.00039 -0.00161 -0.00178
I8 0.00040 -0.00016 0.00040
I9 0.00212 0.00113 0.00167
I10 0.00001 0.00040 0.00020
I11 -0.00001 0.00016 -0.00009
I12 0.00022 -0.00014 -0.00106
I13 0.00021 0.00007 0.00104
I14 0.00052 -0.00008 0.00054
I15 -0.00273 -0.00019 -0.00031
I16 0.00058 0.00019 0.00087
Cl1 -0.00110 0.00021 -0.00009
Cl2 0.01343 0.00700 -0.12597
Cl3 0.00088 -0.00040 -0.00036
Cl4 -0.00085 0.00013 -0.00201

Cl2 moved by 0.00198 0.00400 -0.01432; energy -387958.817265
Au1 0.00027 -0.00003 0.00005
Au2 0.00001 -0.00007 0.00111
Au3 0.00131 -0.00276 -0.00076
Au4 -0.00024 -0.00052 -0.00092
Au5 -0.00024 0.00033 0.00046
Au6 0.00039 0.00000 0.00116
Au7 -0.00026 0.00386 -0.00143
Au8 0.05802 0.01958 -0.06821
Au9 0.00007 -0.00017 0.00069
Au10 0.00059 -0.00153 0.00098
Au11 -0.04351 -0.01393 -0.05554
Au12 -0.00009 -0.00283 -0.00071
Au13 -0.00067 0.00082 0.00069
Au14 -0.00046 0.00029 0.00001
Au15 -0.00021 0.00023 -0.00068
Au16 -0.00240 0.00257 -0.00132
Au17 0.00019 0.00044 0.00060
Au18 0.00031 -0.00056 0.00052
Au19 0.00039 0.00009 0.00062
Au20 -0.00157 -0.00020 0.00015
I1 -0.00032 0.00055 -0.00092
I2 0.00009 -0.00039 -0.00089
I3 0.00133 -0.00032 0.00123
I4 0.00018 0.00012 -0.00040
I5 0.00011 -0.00056 -0.00193
I6 -0.00006 0.00064 -0.00038
I7 0.00118 0.00195 0.00087
I8 0.00008 -0.00018 -0.00082
I9 -0.00293 -0.00188 -0.00137
I10 0.00003 0.00026 0.00078
I11 0.00015 0.00025 -0.00048
I12 0.00054 0.00050 0.00115
I13 0.00028 -0.00006 0.00023
I14 0.00060 0.00002 -0.00096
I15 0.00232 -0.00001 -0.00327
I16 0.00055 0.00027 0.00030
Cl1 -0.00115 0.00046 -0.00150
Cl2 -0.01418 -0.00736 0.13145
Cl3 0.00086 -0.00042 -0.00113
Cl4 -0.00157 0.00053 0.00059

Cl3 moved by 0.01500 -0.00001 0.00000; energy -387958.818067
Au1 -0.00007 0.00017 0.00023
Au2 0.00020 -0.00040 0.00028
Au3 -0.00043 -0.00018 0.00036
Au4 -0.00004 -0.00011 -0.00075
Au5 0.00060 0.00115 -0.00065
Au6 0.00691 -0.00768 0.01199
Au7 -0.00023 -0.00008 0.00006
Au8 0.00081 0.00026 -0.00032
Au9 0.00574 -0.00729 -0.00979
Au10 0.00115 -0.00031 0.00136
Au11 0.00036 0.00025 0.00085
Au12 -0.00004 -0.00027 0.00012
Au13 -0.00021 -0.00019 -0.00020
Au14 -0.00076 0.00051 -0.00038
Au15 -0.00025 -0.00002 -0.00035
Au16 -0.00039 -0.00030 0.00047
Au17 0.00256 0.00042 0.00158
Au18 0.00270 -0.00022 -0.00134
Au19 -0.00099 -0.00036 0.00077
Au20 -0.00036 -0.00007 0.00003
I1 -0.00268 0.00010 -0.00020
I2 -0.00001 -0.00014 -0.00057
I3 0.00034 0.00050 0.00018
I4 0.00345 -0.00158 0.00068
I5 -0.00246 -0.00061 -0.00015
I6 0.00042 -0.00011 0.00022
I7 0.00037 0.00012 -0.00041
I8 0.00069 0.00110 -0.00010
I9 -0.00037 -0.00027 0.00026
I10 0.00023 0.00034 0.00050
I11 0.00059 0.00026 0.00020
I12 0.00040 0.00011 0.00005
I13 0.00064 0.00111 0.00057
I14 0.00112 0.00001 -0.00029
I15 -0.00025 -0.00014 -0.00147
I16 0.00355 -0.00106 0.00027
Cl1 -0.00072 0.00035 -0.00068
Cl2 0.00050 -0.00006 -0.00022
Cl3 -0.02188 0.01437 -0.00237
Cl4 -0.00117 0.00035 -0.00077

Cl3 moved by -0.01500 0.00001 0.00000; energy -387958.818041
Au1 0.00055 -0.00035 -0.00036
Au2 -0.00046 0.00081 0.00034
Au3 -0.00055 -0.00015 0.00032
Au4 -0.00008 -0.00014 -0.00083
Au5 -0.00071 -0.00081 0.00101
Au6 -0.00589 0.00744 -0.01043
Au7 -0.00031 -0.00012 0.00023
Au8 0.00073 0.00026 -0.00028
Au9 -0.00583 0.00724 0.01051
Au10 -0.00022 -0.00224 -0.00011
Au11 0.00034 0.00034 0.00084
Au12 -0.00006 -0.00017 0.00001
Au13 -0.00094 0.00120 -0.00028
Au14 -0.00020 0.00006 0.00017
Au15 0.00001 0.00001 -0.00020
Au16 -0.00018 -0.00026 0.00026
Au17 -0.00220 0.00010 -0.00115
Au18 -0.00201 -0.00050 0.00176
Au19 -0.00098 -0.00027 0.00082
Au20 -0.00037 0.00002 0.00006
I1 0.00234 0.00036 0.00014
I2 -0.00022 0.00006 0.00013
I3 0.00043 0.00049 0.00011
I4 -0.00329 0.00166 -0.00037
I5 0.00241 0.00041 -0.00116
I6 -0.00028 -0.00016 0.00082
I7 0.00042 0.00022 -0.00051
I8 -0.00022 -0.00143 -0.00033
I9 -0.00028 -0.00040 0.00021
I10 -0.00020 0.00033 0.00048
I11 -0.00044 0.00015 -0.00077
I12 0.00036 0.00025 0.00006
I13 -0.00014 -0.00110 0.00069
I14 -0.00001 -0.00007 -0.00014
I15 -0.00045 -0.00013 -0.00180
I16 -0.00249 0.00156 0.00088
Cl1 -0.00152 0.00033 -0.00094
Cl2 0.00054 -0.00009 -0.00024
Cl3 0.02361 -0.01522 0.00067
Cl4 -0.00125 0.00032 -0.00063

Cl3 moved by -0.00003 0.01500 0.00001; energy -387958.817759
Au1 0.00035 -0.00060 -0.00049
Au2 -0.00076 0.00128 0.00105
Au3 -0.00060 -0.00004 0.00026
Au4 -0.00005 -0.00010 -0.00079
Au5 0.00229 0.00110 -0.00111
Au6 -0.00746 0.02455 -0.03105
Au7 -0.00028 -0.00007 0.00020
Au8 0.00069 0.00035 -0.00025
Au9 -0.00688 0.02636 0.03184
Au10 0.00289 -0.00014 0.00174
Au11 0.00034 0.00029 0.00080
Au12 -0.00003 -0.00006 0.00000
Au13 -0.00137 0.00192 -0.00103
Au14 -0.00039 -0.00017 0.00024
Au15 -0.00013 -0.00006 -0.00035
Au16 -0.00028 -0.00034 0.00046
Au17 -0.00105 -0.00026 -0.00023
Au18 -0.00091 -0.00091 0.00087
Au19 -0.00096 -0.00020 0.00089
Au20 -0.00039 -0.00004 0.00005
I1 -0.00054 -0.00131 0.00098
I2 -0.00022 0.00030 0.00069
I3 0.00039 0.00048 0.00013
I4 -0.00243 0.00106 -0.00048
I5 -0.00021 -0.00176 -0.00150
I6 0.00014 0.00015 0.00032
I7 0.00035 0.00028 -0.00036
I8 0.00232 0.00342 0.00061
I9 -0.00039 -0.00038 0.00022
I10 0.00021 0.00097 0.00054
I11 0.00018 0.00049 -0.00012
I12 0.00041 0.00029 0.00004
I13 0.00230 0.00339 -0.00009
I14 0.00051 0.00012 -0.00032
I15 -0.00032 -0.00010 -0.00199
I16 -0.00158 0.00100 0.00109
Cl1 -0.00112 0.00020 -0.00064
Cl2 0.00056 -0.00009 -0.00023
Cl3 0.01570 -0.06168 -0.00116
Cl4 -0.00129 0.00030 -0.00084

Cl3 moved by 0.00003 -0.01500 -0.00001; energy -387958.817771
Au1 0.00013 0.00042 0.00035
Au2 0.00051 -0.00088 -0.00044
Au3 -0.00039 -0.00029 0.00042
Au4 -0.00008 -0.00015 -0.00079
Au5 -0.00238 -0.00077 0.00148
Au6 0.00796 -0.02402 0.03082
Au7 -0.00026 -0.00013 0.00009
Au8 0.00085 0.00016 -0.00036
Au9 0.00730 -0.02734 -0.03309
Au10 -0.00197 -0.00241 -0.00048
Au11 0.00037 0.00029 0.00089
Au12 -0.00006 -0.00038 0.00014
Au13 0.00021 -0.00089 0.00055
Au14 -0.00056 0.00074 -0.00046
Au15 -0.00010 0.00005 -0.00019
Au16 -0.00029 -0.00022 0.00027
Au17 0.00146 0.00077 0.00070
Au18 0.00155 0.00021 -0.00040
Au19 -0.00102 -0.00043 0.00070
Au20 -0.00033 0.00000 0.00004
I1 0.00028 0.00174 -0.00121
I2 -0.00002 -0.00037 -0.00110
I3 0.00038 0.00050 0.00016
I4 0.00253 -0.00092 0.00077
I5 0.00008 0.00157 0.00005
I6 0.00002 -0.00042 0.00069
I7 0.00044 0.00005 -0.00056
I8 -0.00180 -0.00368 -0.00104
I9 -0.00026 -0.00029 0.00024
I10 -0.00017 -0.00030 0.00045
I11 -0.00005 -0.00009 -0.00048
I12 0.00035 0.00007 0.00006
I13 -0.00184 -0.00346 0.00134
I14 0.00060 -0.00018 -0.00011
I15 -0.00038 -0.00017 -0.00127
I16 0.00270 -0.00055 0.00006
Cl1 -0.00112 0.00049 -0.00097
Cl2 0.00047 -0.00005 -0.00024
Cl3 -0.01397 0.06097 0.00348
Cl4 -0.00113 0.00036 -0.00057

Cl3 moved by -0.00198 -0.00400 0.01432; energy -387958.817309
Au1 0.00060 -0.00008 0.00028
Au2 -0.00025 0.00134 0.00019
Au3 -0.00080 -0.00004 0.00003
Au4 -0.00013 -0.00011 -0.00122
Au5 -0.00334 -0.00218 0.00201
Au6 0.01777 -0.04993 0.06523
Au7 -0.00021 -0.00008 -0.00028
Au8 0.00105 0.00013 -0.00058
Au9 -0.01364 0.04057 0.05241
Au10 0.00237 0.00026 0.00148
Au11 0.00028 0.00027 0.00076
Au12 0.00016 0.00002 -0.00023
Au13 -0.00018 -0.00119 0.00004
Au14 -0.00081 0.00043 0.00008
Au15 -0.00030 -0.00009 -0.00110
Au16 -0.00014 -0.00019 -0.00045
Au17 0.00337 0.00031 0.00124
Au18 -0.00285 -0.00017 0.00154
Au19 -0.00118 -0.00058 0.00051
Au20 -0.00033 -0.00001 -0.00004
I1 -0.00065 0.00322 0.00101
I2 -0.00013 -0.00019 0.00075
I3 0.00051 0.00044 0.00043
I4 -0.00060 0.00039 -0.00117
I5 0.00103 -0.00219 0.00093
I6 0.00011 -0.00026 0.00135
I7 0.00036 0.00032 0.00001
I8 -0.00107 -0.00210 -0.00171
I9 -0.00032 -0.00032 -0.00007
I10 -0.00004 0.00016 0.00071
I11 0.00014 0.00020 0.00058
I12 0.00047 0.00000 0.00067
I13 0.00042 -0.00016 -0.00041
I14 0.00001 -0.00030 0.00040
I15 -0.00045 0.00026 -0.00097
I16 0.00164 -0.00020 -0.00085
Cl1 -0.00102 0.00059 -0.00032
Cl2 0.00049 -0.00004 0.00016
Cl3 -0.00112 0.01113 -0.12317
Cl4 -0.00122 0.00036 -0.00021

Cl3 moved by 0.00198 0.00400 -0.01432; energy -387958.817301
Au1 -0.00011 -0.00010 -0.00042
Au2 -0.00001 -0.00092 0.00044
Au3 -0.00019 -0.00029 0.00065
Au4 0.00001 -0.00014 -0.00036
Au5 0.00329 0.00254 -0.00165
Au6 -0.01826 0.05311 -0.06784
Au7 -0.00032 -0.00012 0.00056
Au8 0.00049 0.00038 -0.00003
Au9 0.01418 -0.04271 -0.05339
Au10 -0.00144 -0.00281 -0.00020
Au11 0.00042 0.00031 0.00092
Au12 -0.00026 -0.00046 0.00037
Au13 -0.00099 0.00222 -0.00051
Au14 -0.00016 0.00014 -0.00029
Au15 0.00007 0.00008 0.00054
Au16 -0.00044 -0.00036 0.00116
Au17 -0.00301 0.00019 -0.00078
Au18 0.00355 -0.00054 -0.00109
Au19 -0.00080 -0.00006 0.00107
Au20 -0.00040 -0.00003 0.00013
I1 0.00037 -0.00290 -0.00119
I2 -0.00011 0.00011 -0.00118
I3 0.00026 0.00054 -0.00013
I4 0.00067 -0.00025 0.00147
I5 -0.00122 0.00219 -0.00250
I6 0.00003 -0.00002 -0.00029
I7 0.00043 0.00001 -0.00092
I8 0.00154 0.00176 0.00129
I9 -0.00032 -0.00035 0.00054
I10 0.00008 0.00051 0.00028
I11 -0.00001 0.00021 -0.00114
I12 0.00029 0.00036 -0.00056
I13 0.00008 0.00017 0.00165
I14 0.00111 0.00024 -0.00084
I15 -0.00025 -0.00053 -0.00227
I16 -0.00050 0.00065 0.00201
Cl1 -0.00121 0.00010 -0.00129
Cl2 0.00054 -0.00010 -0.00061
Cl3 0.00377 -0.01345 0.12762
Cl4 -0.00119 0.00031 -0.00119

Cl4 moved by 0.01500 -0.00001 0.00000; energy -387958.817703
Au1 0.00020 -0.00009 0.00000
Au2 -0.00013 0.00020 0.00027
Au3 -0.00092 -0.00034 -0.00008
Au4 0.00106 -0.00256 0.00037
Au5 0.00001 0.00029 0.00021
Au6 0.00062 0.00018 0.00063
Au7 0.00169 0.00099 -0.00050
Au8 0.00148 0.00074 0.00050
Au9 0.00004 -0.00011 0.00031
Au10 0.00046 -0.00125 0.00064
Au11 0.00089 -0.00213 -0.00061
Au12 -0.00048 -0.00031 0.00040
Au13 -0.00035 0.00045 -0.00026
Au14 -0.00045 0.00029 0.00002
Au15 -0.00078 0.00096 -0.00069
Au16 0.02676 0.00757 -0.03380
Au17 0.00025 0.00023 0.00026
Au18 0.00048 -0.00039 0.00032
Au19 0.03006 0.00793 0.03473
Au20 -0.00086 0.00137 0.00061
I1 -0.00021 0.00030 -0.00005
I2 0.00048 -0.00021 -0.00021
I3 0.00117 0.00265 -0.00042
I4 0.00001 0.00006 0.00013
I5 0.00056 0.00002 0.00087
I6 -0.00146 0.00038 -0.00096
I7 0.00330 -0.00143 -0.00126
I8 0.00025 -0.00018 -0.00017
I9 -0.00030 -0.00044 -0.00008
I10 0.00032 0.00022 0.00029
I11 0.00012 0.00026 -0.00016
I12 0.00101 0.00202 0.00046
I13 0.00031 0.00004 0.00078
I14 0.00093 0.00007 -0.00104
I15 -0.00162 0.00011 0.00001
I16 0.00052 0.00031 0.00044
Cl1 -0.00106 0.00037 -0.00078
Cl2 0.00309 -0.00093 0.00025
Cl3 0.00091 -0.00049 -0.00078
Cl4 -0.06834 -0.01709 -0.00066

Cl4 moved by -0.01500 0.00001 0.00000; energy -387958.817737
Au1 0.00029 -0.00010 -0.00014
Au2 -0.00012 0.00021 0.00036
Au3 -0.00007 0.00001 0.00077
Au4 -0.00119 0.00232 -0.00196
Au5 -0.00012 0.00004 0.00016
Au6 0.00022 -0.00023 0.00078
Au7 -0.00222 -0.00119 0.00079
Au8 0.00005 -0.00022 -0.00111
Au9 0.00004 -0.00017 0.00022
Au10 0.00047 -0.00130 0.00063
Au11 -0.00019 0.00271 0.00229
Au12 0.00038 -0.00014 -0.00026
Au13 -0.00079 0.00057 -0.00020
Au14 -0.00050 0.00028 -0.00023
Au15 0.00054 -0.00099 0.00016
Au16 -0.02673 -0.00776 0.03278
Au17 0.00013 0.00028 0.00019
Au18 0.00017 -0.00032 0.00013
Au19 -0.03294 -0.00896 -0.03518
Au20 0.00015 -0.00140 -0.00051
I1 -0.00011 0.00020 0.00002
I2 -0.00071 0.00013 -0.00024
I3 -0.00040 -0.00168 0.00070
I4 0.00007 0.00008 0.00017
I5 -0.00061 -0.00025 -0.00207
I6 0.00168 -0.00059 0.00178
I7 -0.00257 0.00179 0.00034
I8 0.00023 -0.00016 -0.00026
I9 -0.00035 -0.00023 0.00055
I10 -0.00028 0.00045 0.00070
I11 0.00002 0.00015 -0.00042
I12 -0.00025 -0.00164 -0.00036
I13 0.00018 -0.00003 0.00048
I14 0.00017 -0.00013 0.00064
I15 0.00083 -0.00044 -0.00351
I16 0.00061 0.00014 0.00071
Cl1 -0.00118 0.00032 -0.00084
Cl2 -0.00200 0.00076 -0.00073
Cl3 0.00083 -0.00033 -0.00072
Cl4 0.06628 0.01780 0.00341

Cl4 moved by -0.00003 0.01500 0.00001; energy -387958.818065
Au1 0.00027 -0.00019 -0.00019
Au2 -0.00009 0.00022 0.00032
Au3 -0.00075 -0.00046 0.00010
Au4 -0.00098 0.00052 -0.00150
Au5 -0.00005 0.00020 0.00021
Au6 0.00044 0.00003 0.00068
Au7 0.00066 0.00027 0.00013
Au8 0.00129 0.00058 -0.00027
Au9 0.00007 -0.00012 0.00025
Au10 0.00046 -0.00128 0.00063
Au11 -0.00056 0.00109 0.00178
Au12 -0.00029 -0.00053 0.00032
Au13 -0.00049 0.00048 -0.00025
Au14 -0.00047 0.00028 -0.00008
Au15 -0.00037 0.00241 -0.00177
Au16 0.00819 0.00629 -0.01205
Au17 0.00021 0.00027 0.00018
Au18 0.00039 -0.00036 0.00027
Au19 0.00709 0.00563 0.01107
Au20 -0.00042 0.00235 0.00155
I1 -0.00020 0.00020 -0.00001
I2 -0.00011 0.00014 -0.00024
I3 0.00175 0.00322 -0.00028
I4 0.00001 0.00016 0.00021
I5 0.00013 -0.00008 -0.00015
I6 0.00040 -0.00255 0.00011
I7 -0.00051 0.00049 -0.00034
I8 0.00024 -0.00019 -0.00027
I9 -0.00036 0.00028 0.00047
I10 -0.00007 0.00082 0.00089
I11 0.00002 0.00075 -0.00044
I12 0.00161 0.00301 0.00037
I13 0.00030 -0.00001 0.00061
I14 0.00068 0.00010 -0.00050
I15 0.00008 -0.00261 -0.00109
I16 0.00054 0.00020 0.00065
Cl1 -0.00112 0.00039 -0.00075
Cl2 -0.00038 0.00016 -0.00051
Cl3 0.00088 -0.00044 -0.00073
Cl4 -0.01851 -0.02171 0.00061

Cl4 moved by 0.00003 -0.01500 -0.00001; energy -387958.818055
Au1 0.00021 0.00001 0.00004
Au2 -0.00017 0.00018 0.00030
Au3 -0.00023 0.00013 0.00059
Au4 0.00085 -0.00078 -0.00008
Au5 -0.00006 0.00013 0.00016
Au6 0.00039 -0.00009 0.00073
Au7 -0.00122 -0.00048 0.00016
Au8 0.00026 -0.00005 -0.00034
Au9 0.00001 -0.00016 0.00028
Au10 0.00047 -0.00126 0.00063
Au11 0.00127 -0.00050 -0.00011
Au12 0.00019 0.00009 -0.00017
Au13 -0.00066 0.00054 -0.00022
Au14 -0.00048 0.00029 -0.00014
Au15 0.00014 -0.00239 0.00118
Au16 -0.00896 -0.00705 0.01292
Au17 0.00018 0.00024 0.00028
Au18 0.00027 -0.00034 0.00018
Au19 -0.00882 -0.00606 -0.00929
Au20 -0.00032 -0.00243 -0.00149
I1 -0.00011 0.00030 -0.00001
I2 -0.00012 -0.00022 -0.00021
I3 -0.00104 -0.00230 0.00056
I4 0.00008 -0.00002 0.00009
I5 -0.00020 -0.00016 -0.00110
I6 -0.00021 0.00226 0.00087
I7 0.00129 -0.00017 -0.00059
I8 0.00024 -0.00015 -0.00016
I9 -0.00028 -0.00094 0.00001
I10 0.00010 -0.00013 0.00011
I11 0.00011 -0.00035 -0.00014
I12 -0.00080 -0.00258 -0.00026
I13 0.00019 0.00002 0.00065
I14 0.00044 -0.00016 0.00008
I15 -0.00083 0.00236 -0.00223
I16 0.00059 0.00025 0.00051
Cl1 -0.00112 0.00029 -0.00087
Cl2 0.00143 -0.00030 0.00004
Cl3 0.00086 -0.00038 -0.00077
Cl4 0.01607 0.02238 -0.00221

Cl4 moved by -0.00198 -0.00400 0.01432; energy -387958.817270
Au1 0.00033 -0.00022 -0.00078
Au2 -0.00014 0.00019 0.00018
Au3 -0.00041 -0.00039 0.00075
Au4 0.00195 -0.00243 0.00031
Au5 -0.00023 -0.00017 -0.00014
Au6 0.00062 0.00039 0.00035
Au7 -0.00254 -0.00079 0.00023
Au8 0.00170 0.00041 -0.00036
Au9 0.00006 -0.00020 0.00016
Au10 0.00037 -0.00105 0.00017
Au11 -0.00152 0.00340 0.00243
Au12 0.00010 0.00016 0.00022
Au13 -0.00026 0.00028 -0.00059
Au14 -0.00045 0.00019 -0.00056
Au15 0.00011 -0.00404 0.00132
Au16 -0.05336 -0.01968 0.06856
Au17 0.00019 0.00027 -0.00029
Au18 0.00000 -0.00011 -0.00011
Au19 0.04232 0.01224 0.05212
Au20 -0.00018 0.00242 0.00075
I1 -0.00018 0.00027 -0.00024
I2 -0.00021 -0.00007 -0.00008
I3 0.00027 0.00031 -0.00092
I4 0.00006 0.00003 0.00054
I5 -0.00002 -0.00013 0.00077
I6 -0.00217 -0.00049 0.00250
I7 0.00096 -0.00031 -0.00135
I8 0.00032 -0.00012 0.00015
I9 -0.00048 0.00021 0.00119
I10 -0.00008 0.00032 0.00119
I11 0.00031 -0.00048 0.00050
I12 -0.00029 -0.00141 -0.00121
I13 0.00030 0.00008 0.00107
I14 0.00062 -0.00009 0.00109
I15 0.00219 0.00116 -0.00095
I16 0.00058 0.00026 0.00082
Cl1 -0.00102 0.00018 -0.00028
Cl2 -0.00003 0.00020 -0.00154
Cl3 0.00079 -0.00052 -0.00030
Cl4 0.00942 0.00973 -0.12768

Cl4 moved by 0.00198 0.00400 -0.01432; energy -387958.817257
Au1 0.00016 0.00004 0.00063
Au2 -0.00012 0.00021 0.00044
Au3 -0.00057 0.00005 -0.00006
Au4 -0.00209 0.00219 -0.00189
Au5 0.00012 0.00049 0.00051
Au6 0.00022 -0.00044 0.00106
Au7 0.00203 0.00060 0.00005
Au8 -0.00015 0.00011 -0.00024
Au9 0.00002 -0.00008 0.00037
Au10 0.00056 -0.00150 0.00108
Au11 0.00223 -0.00284 -0.00072
Au12 -0.00020 -0.00060 -0.00008
Au13 -0.00089 0.00074 0.00012
Au14 -0.00050 0.00038 0.00034
Au15 -0.00035 0.00409 -0.00188
Au16 0.05633 0.02022 -0.07214
Au17 0.00020 0.00024 0.00073
Au18 0.00065 -0.00059 0.00055
Au19 -0.04606 -0.01356 -0.05190
Au20 -0.00055 -0.00247 -0.00064
I1 -0.00014 0.00023 0.00021
I2 -0.00003 -0.00001 -0.00036
I3 0.00050 0.00068 0.00118
I4 0.00002 0.00011 -0.00023
I5 -0.00004 -0.00011 -0.00199
I6 0.00260 0.00029 -0.00179
I7 -0.00016 0.00063 0.00042
I8 0.00016 -0.00022 -0.00057
I9 -0.00016 -0.00088 -0.00072
I10 0.00012 0.00034 -0.00019
I11 -0.00018 0.00090 -0.00109
I12 0.00105 0.00178 0.00132
I13 0.00020 -0.00006 0.00020
I14 0.00048 0.00003 -0.00147
I15 -0.00307 -0.00151 -0.00248
I16 0.00056 0.00019 0.00035
Cl1 -0.00121 0.00049 -0.00131
Cl2 0.00107 -0.00035 0.00105
Cl3 0.00095 -0.00030 -0.00119
Cl4 -0.01375 -0.00954 0.13234
```

The force constants are Φ(iα, jβ) = −ΔF(jβ)/Δu(iα), with the forces at rest taken off. In the first cell the force on Au1 changes by -0.04529 eV/Å along its shift, so its spring that way is 0.04529/0.015 = 3.020 eV/Å² from this one sense. The two senses are averaged, and symmetry supplies the other atoms.

An exact Φ is symmetric, and each row sums to zero over the atoms, since moving the whole crystal costs nothing. The raw one is asymmetric by 0.0003 eV/Å² in root mean square and 0.0043 at most, and its sums miss zero by up to 0.00045. Both faults were taken out. That repair, weighted by the masses and applied to a mode's eigenvector, measures the mode's noise, which is taken as no less than the root-mean-square asymmetry divided by the mode's mean mass, weighted by the squared displacements. For the lowest mode its size is 2.21e-06 eV/Å²/amu, which is worth 521.47 × √2.21e-06 = 0.8 cm⁻¹. A mode whose frequency is under its own noise can't be told from zero.

Each site's own block of Φ gives the springs that hold it when all other atoms stand still, and the frequencies at which it would rattle alone:

| Site | Atoms | Principal springs (eV/Å²) | Lone frequencies (cm⁻¹) |
| --- | --- | --- | --- |
| Au1 | 1 | 1.51 2.47 13.17 | 46 58 135 |
| Au2 | 1 | 1.21 2.57 12.64 | 41 60 132 |
| Au3 | 1 | 1.52 2.43 13.12 | 46 58 135 |
| Au4 | 1 | 1.55 2.42 13.19 | 46 58 135 |
| Au5 | 1 | 1.52 2.45 13.44 | 46 58 136 |
| Au6 | 1 | 2.13 2.73 14.02 | 54 61 139 |
| Au7 | 1 | 1.52 2.44 13.21 | 46 58 135 |
| Au8 | 1 | 1.72 2.69 13.92 | 49 61 139 |
| Au9 | 1 | 2.01 2.77 14.09 | 53 62 139 |
| Au10 | 1 | 1.86 2.74 14.26 | 51 62 140 |
| Au11 | 1 | 2.12 2.72 14.09 | 54 61 139 |
| Au12 | 1 | 1.53 2.49 13.18 | 46 59 135 |
| Au13 | 1 | 1.12 2.64 12.29 | 39 60 130 |
| Au14 | 1 | 1.19 2.51 12.89 | 40 59 133 |
| Au15 | 1 | 1.55 2.42 13.14 | 46 58 135 |
| Au16 | 1 | 2.05 2.69 14.08 | 53 61 139 |
| Au17 | 1 | 1.90 2.78 14.10 | 51 62 140 |
| Au18 | 1 | 1.64 2.56 13.29 | 48 59 135 |
| Au19 | 1 | 1.62 2.69 14.02 | 47 61 139 |
| Au20 | 1 | 1.46 2.40 13.19 | 45 58 135 |
| I1 | 1 | 1.49 5.48 10.10 | 56 108 147 |
| I2 | 1 | 1.46 5.10 9.76 | 56 105 145 |
| I3 | 1 | 1.38 5.00 10.15 | 54 104 147 |
| I4 | 1 | 1.38 4.96 9.95 | 54 103 146 |
| I5 | 1 | 1.37 5.24 10.05 | 54 106 147 |
| I6 | 1 | 1.60 5.13 9.98 | 59 105 146 |
| I7 | 1 | 1.31 5.23 10.22 | 53 106 148 |
| I8 | 1 | 1.40 5.02 9.80 | 55 104 145 |
| I9 | 1 | 1.56 5.22 10.09 | 58 106 147 |
| I10 | 1 | 1.47 5.08 9.89 | 56 104 146 |
| I11 | 1 | 1.58 4.82 9.75 | 58 102 145 |
| I12 | 1 | 1.24 5.33 10.10 | 51 107 147 |
| I13 | 1 | 1.43 5.54 9.88 | 55 109 145 |
| I14 | 1 | 1.21 5.41 10.27 | 51 108 148 |
| I15 | 1 | 1.56 6.54 9.88 | 58 118 146 |
| I16 | 1 | 1.45 5.59 10.14 | 56 109 147 |
| Cl1 | 1 | 1.20 4.71 9.01 | 96 190 263 |
| Cl2 | 1 | 1.13 4.66 9.00 | 93 189 263 |
| Cl3 | 1 | 1.18 4.42 8.82 | 95 184 260 |
| Cl4 | 1 | 1.07 4.88 9.07 | 91 194 264 |

#### The modes

Dividing Φ by the square roots of the two masses gives the dynamical matrix, whose eigenvalues are the squared frequencies. Three are the crystal's rigid translations, which leaves 117 optical modes. The matrix was first split by the point group's representations, so that each mode has a label however close two frequencies lie. By symmetry the optical modes are 117A, allowed in both Raman and infrared spectra.

For the highest mode the eigenvalue is 0.3015 eV/Å²/amu, and 521.47 × √0.3015 = 286.3 cm⁻¹. These are transverse frequencies, without the field of a long polar wave. The number of atoms that take part is the inverse of the sum of the squares of their shares of the kinetic energy.

| Mode | cm⁻¹ | THz | Symmetry | Allowed in | Atoms taking part | Kinetic energy and motion |
| --- | --- | --- | --- | --- | --- | --- |
| 1 | 17.0 | 0.51 | A | Raman and infrared | 30.3 | Au 76%, I 21% |
| 2 | 17.4 | 0.52 | A | Raman and infrared | 30.1 | Au 77%, I 20% |
| 3 | 22.3 | 0.67 | A | Raman and infrared | 15.4 | Au 69%, I 26% |
| 4 | 23.3 | 0.70 | A | Raman and infrared | 13.9 | Au 70%, I 25% |
| 5 | 26.0 | 0.78 | A | Raman and infrared | 21.0 | Au 62%, I 36% |
| 6 | 26.3 | 0.79 | A | Raman and infrared | 25.5 | Au 62%, I 37% |
| 7 | 26.8 | 0.80 | A | Raman and infrared | 17.6 | Au 66%, I 30% |
| 8 | 27.4 | 0.82 | A | Raman and infrared | 21.8 | Au 61%, I 37% |
| 9 | 28.2 | 0.84 | A | Raman and infrared | 17.1 | Au 69%, I 28% |
| 10 | 28.6 | 0.86 | A | Raman and infrared | 21.2 | Au 61%, I 38% |
| 11 | 29.5 | 0.88 | A | Raman and infrared | 23.6 | Au 64%, I 35% |
| 12 | 30.5 | 0.91 | A | Raman and infrared | 26.7 | Au 57%, I 40% |
| 13 | 30.9 | 0.93 | A | Raman and infrared | 27.6 | Au 66%, I 32% |
| 14 | 32.0 | 0.96 | A | Raman and infrared | 27.3 | Au 59%, I 40% |
| 15 | 32.6 | 0.98 | A | Raman and infrared | 20.6 | Au 70%, I 29% |
| 16 | 33.0 | 0.99 | A | Raman and infrared | 18.4 | Au 77%, I 21% |
| 17 | 33.4 | 1.00 | A | Raman and infrared | 27.6 | Au 60%, I 38% |
| 18 | 33.6 | 1.01 | A | Raman and infrared | 22.0 | Au 72%, I 26% |
| 19 | 33.9 | 1.02 | A | Raman and infrared | 24.1 | Au 62%, I 36% |
| 20 | 34.3 | 1.03 | A | Raman and infrared | 22.1 | Au 66%, I 32% |
| 21 | 35.7 | 1.07 | A | Raman and infrared | 24.3 | Au 58%, I 41% |
| 22 | 36.1 | 1.08 | A | Raman and infrared | 17.3 | Au 54%, I 45% |
| 23 | 36.5 | 1.09 | A | Raman and infrared | 23.9 | I 70%, Au 27% |
| 24 | 37.6 | 1.13 | A | Raman and infrared | 19.6 | Au 69%, I 29% |
| 25 | 38.4 | 1.15 | A | Raman and infrared | 22.2 | Au 56%, I 41% |
| 26 | 38.8 | 1.16 | A | Raman and infrared | 21.3 | I 56%, Au 41% |
| 27 | 39.0 | 1.17 | A | Raman and infrared | 10.4 | Au 89% |
| 28 | 40.1 | 1.20 | A | Raman and infrared | 4.4 | Au 89% |
| 29 | 41.6 | 1.25 | A | Raman and infrared | 4.4 | Au 92% |
| 30 | 43.6 | 1.31 | A | Raman and infrared | 14.6 | Au 69%, I 31% |
| 31 | 43.8 | 1.31 | A | Raman and infrared | 8.1 | Au 71%, I 28% |
| 32 | 44.5 | 1.33 | A | Raman and infrared | 16.9 | Au 71%, I 28% |
| 33 | 44.6 | 1.34 | A | Raman and infrared | 4.2 | Au 90% |
| 34 | 45.0 | 1.35 | A | Raman and infrared | 4.4 | Au 83%, I 16% |
| 35 | 45.0 | 1.35 | A | Raman and infrared | 10.2 | Au 74%, I 25% |
| 36 | 46.3 | 1.39 | A | Raman and infrared | 19.6 | Au 76%, I 22% |
| 37 | 46.7 | 1.40 | A | Raman and infrared | 19.8 | Au 77%, I 22% |
| 38 | 47.3 | 1.42 | A | Raman and infrared | 19.4 | Au 75%, I 24% |
| 39 | 47.9 | 1.44 | A | Raman and infrared | 17.4 | Au 82%, I 17% |
| 40 | 48.4 | 1.45 | A | Raman and infrared | 19.2 | Au 73%, I 25% |
| 41 | 48.9 | 1.47 | A | Raman and infrared | 17.8 | Au 79%, I 20% |
| 42 | 49.1 | 1.47 | A | Raman and infrared | 12.4 | Au 89% |
| 43 | 51.0 | 1.53 | A | Raman and infrared | 25.7 | Au 61%, I 38% |
| 44 | 51.3 | 1.54 | A | Raman and infrared | 24.8 | Au 56%, I 43% |
| 45 | 52.8 | 1.58 | A | Raman and infrared | 13.6 | Au 61%, I 39% |
| 46 | 53.5 | 1.60 | A | Raman and infrared | 13.5 | I 57%, Au 42% |
| 47 | 54.3 | 1.63 | A | Raman and infrared | 8.8 | I 70%, Au 28% |
| 48 | 55.8 | 1.67 | A | Raman and infrared | 13.3 | I 76%, Au 23% |
| 49 | 56.1 | 1.68 | A | Raman and infrared | 14.3 | I 70%, Au 28% |
| 50 | 58.3 | 1.75 | A | Raman and infrared | 10.7 | I 79%, Au 21% |
| 51 | 59.1 | 1.77 | A | Raman and infrared | 6.9 | I 73%, Au 26% |
| 52 | 59.9 | 1.80 | A | Raman and infrared | 8.5 | I 77%, Au 22% |
| 53 | 60.4 | 1.81 | A | Raman and infrared | 12.2 | I 70%, Au 30% |
| 54 | 61.5 | 1.84 | A | Raman and infrared | 9.1 | I 90% |
| 55 | 61.6 | 1.85 | A | Raman and infrared | 7.2 | I 87% |
| 56 | 62.0 | 1.86 | A | Raman and infrared | 13.5 | I 75%, Au 25% |
| 57 | 63.1 | 1.89 | A | Raman and infrared | 7.7 | I 81%, Au 19% |
| 58 | 63.3 | 1.90 | A | Raman and infrared | 14.4 | I 55%, Au 45% |
| 59 | 64.3 | 1.93 | A | Raman and infrared | 9.6 | Au 83%, I 15% |
| 60 | 65.0 | 1.95 | A | Raman and infrared | 13.4 | Au 51%, I 49% |
| 61 | 65.2 | 1.95 | A | Raman and infrared | 7.3 | Au 95% |
| 62 | 66.0 | 1.98 | A | Raman and infrared | 7.3 | Au 95% |
| 63 | 66.1 | 1.98 | A | Raman and infrared | 7.8 | Au 93% |
| 64 | 68.0 | 2.04 | A | Raman and infrared | 8.8 | Au 71%, I 28% |
| 65 | 68.3 | 2.05 | A | Raman and infrared | 4.9 | Au 85% |
| 66 | 71.6 | 2.15 | A | Raman and infrared | 7.9 | Au 83%, I 15% |
| 67 | 73.8 | 2.21 | A | Raman and infrared | 5.5 | Au 85% |
| 68 | 76.4 | 2.29 | A | Raman and infrared | 6.4 | Au 94% |
| 69 | 76.6 | 2.30 | A | Raman and infrared | 6.4 | Au 96% |
| 70 | 77.4 | 2.32 | A | Raman and infrared | 5.9 | Au 99% |
| 71 | 77.5 | 2.32 | A | Raman and infrared | 7.2 | Au 97% |
| 72 | 78.3 | 2.35 | A | Raman and infrared | 5.5 | Au 96% |
| 73 | 79.0 | 2.37 | A | Raman and infrared | 6.0 | Au 99% |
| 74 | 92.9 | 2.79 | A | Raman and infrared | 1.9 | Cl 86% |
| 75 | 96.3 | 2.89 | A | Raman and infrared | 1.9 | Cl 91% |
| 76 | 97.0 | 2.91 | A | Raman and infrared | 2.2 | Cl 89% |
| 77 | 98.8 | 2.96 | A | Raman and infrared | 2.0 | Cl 90% |
| 78 | 101.5 | 3.04 | A | Raman and infrared | 6.7 | I 96% |
| 79 | 102.5 | 3.07 | A | Raman and infrared | 6.5 | I 96% |
| 80 | 112.1 | 3.36 | A | Raman and infrared | 7.1 | I 93% |
| 81 | 114.4 | 3.43 | A | Raman and infrared | 7.1 | I 91% |
| 82 | 115.8 | 3.47 | A | Raman and infrared | 4.2 | I 90% |
| 83 | 118.1 | 3.54 | A | Raman and infrared | 7.6 | I 91% |
| 84 | 122.1 | 3.66 | A | Raman and infrared | 8.2 | I 91% |
| 85 | 123.5 | 3.70 | A | Raman and infrared | 8.5 | I 87% |
| 86 | 129.8 | 3.89 | A | Raman and infrared | 8.7 | I 87% |
| 87 | 131.5 | 3.94 | A | Raman and infrared | 11.0 | I 83% |
| 88 | 140.9 | 4.22 | A | Raman and infrared | 13.0 | I 81%, Au 16% |
| 89 | 141.1 | 4.23 | A | Raman and infrared | 15.5 | I 76%, Au 20% |
| 90 | 144.1 | 4.32 | A | Raman and infrared | 3.3 | I 61%, Au 26% |
| 91 | 146.7 | 4.40 | A | Raman and infrared | 6.3 | I 51%, Au 39% |
| 92 | 151.2 | 4.53 | A | Raman and infrared | 17.2 | I 51%, Au 46% |
| 93 | 153.1 | 4.59 | A | Raman and infrared | 15.7 | I 49%, Au 47% |
| 94 | 156.9 | 4.70 | A | Raman and infrared | 23.4 | I 71%, Au 17% |
| 95 | 160.8 | 4.82 | A | Raman and infrared | 22.8 | I 75% |
| 96 | 166.6 | 4.99 | A | Raman and infrared | 11.9 | I 61%, Au 33% |
| 97 | 168.0 | 5.04 | A | Raman and infrared | 8.7 | I 67%, Au 23% |
| 98 | 168.7 | 5.06 | A | Raman and infrared | 11.2 | I 59%, Au 31% |
| 99 | 172.4 | 5.17 | A | Raman and infrared | 4.0 | I 61%, Au 23%, Cl 16% |
| 100 | 176.7 | 5.30 | A | Raman and infrared | 14.7 | I 59%, Au 38% |
| 101 | 178.9 | 5.36 | A | Raman and infrared | 12.0 | I 56%, Au 40% |
| 102 | 183.3 | 5.49 | A | Raman and infrared | 13.0 | I 51%, Au 44% |
| 103 | 184.3 | 5.52 | A | Raman and infrared | 7.3 | I 49%, Au 38% |
| 104 | 186.2 | 5.58 | A | Raman and infrared | 12.6 | I 53%, Au 45% |
| 105 | 190.4 | 5.71 | A | Raman and infrared | 10.9 | I 52%, Au 46% |
| 106 | 192.7 | 5.78 | A | Raman and infrared | 9.4 | I 50%, Au 48% |
| 107 | 194.9 | 5.84 | A | Raman and infrared | 10.4 | I 49%, Au 48% |
| 108 | 196.7 | 5.90 | A | Raman and infrared | 14.2 | Au 51%, I 48% |
| 109 | 200.4 | 6.01 | A | Raman and infrared | 19.5 | I 50%, Au 48% |
| 110 | 209.0 | 6.26 | A | Raman and infrared | 2.8 | Cl 56%, Au 32%; stretches Au–Cl |
| 111 | 211.5 | 6.34 | A | Raman and infrared | 3.3 | Cl 64%, Au 28%; stretches Au–Cl |
| 112 | 213.9 | 6.41 | A | Raman and infrared | 2.4 | Cl 63%, Au 29%; stretches Au–Cl |
| 113 | 217.4 | 6.52 | A | Raman and infrared | 3.1 | Cl 65%, Au 28%; stretches Au–Cl |
| 114 | 280.9 | 8.42 | A | Raman and infrared | 1.6 | Cl 82%, Au 17%; stretches Au–Cl |
| 115 | 283.0 | 8.48 | A | Raman and infrared | 2.6 | Cl 83%, Au 17%; stretches Au–Cl |
| 116 | 284.0 | 8.51 | A | Raman and infrared | 2.3 | Cl 83%, Au 17%; stretches Au–Cl |
| 117 | 286.3 | 8.58 | A | Raman and infrared | 3.7 | Cl 82%, Au 17%; stretches Au–Cl |

The eigenvectors of the lowest and highest modes follow, weighted by mass and of unit length, with one partner of any degenerate set:

| Atom | 17 cm⁻¹ (A) | 17 cm⁻¹ (A) | 22 cm⁻¹ (A) | 284 cm⁻¹ (A) | 286 cm⁻¹ (A) |
| --- | --- | --- | --- | --- | --- |
| Au1 | 0.166 0.085 -0.001 | 0.090 -0.154 -0.001 | 0.017 -0.036 -0.058 | 0.006 0.005 -0.002 | -0.004 0.000 0.005 |
| Au2 | 0.159 0.098 -0.022 | 0.090 -0.164 0.007 | 0.023 -0.055 -0.013 | 0.002 -0.001 0.000 | 0.000 -0.002 0.004 |
| Au3 | -0.160 -0.091 -0.016 | -0.088 0.174 -0.015 | 0.108 0.022 0.055 | 0.002 0.002 0.003 | 0.001 -0.003 -0.006 |
| Au4 | -0.147 -0.086 -0.016 | -0.097 0.170 0.007 | -0.052 -0.026 0.073 | -0.002 0.003 -0.002 | -0.003 0.004 -0.004 |
| Au5 | 0.186 0.085 -0.019 | 0.085 -0.146 0.037 | -0.010 -0.031 -0.027 | -0.002 0.000 0.000 | -0.001 0.002 0.004 |
| Au6 | 0.186 0.093 -0.003 | 0.093 -0.178 0.013 | -0.034 0.060 -0.127 | 0.003 -0.031 0.029 | 0.011 -0.021 0.031 |
| Au7 | -0.159 -0.079 0.069 | -0.096 0.183 0.009 | -0.159 -0.051 0.160 | -0.003 -0.001 -0.004 | -0.004 0.002 -0.008 |
| Au8 | -0.185 -0.092 0.021 | -0.069 0.184 -0.041 | 0.297 0.086 -0.061 | 0.005 0.002 -0.006 | 0.095 0.032 -0.112 |
| Au9 | 0.179 0.088 -0.026 | 0.091 -0.178 0.035 | -0.010 0.070 -0.062 | -0.016 0.027 0.029 | -0.003 0.022 0.029 |
| Au10 | 0.175 0.079 -0.013 | 0.097 -0.188 0.013 | -0.024 0.082 -0.149 | -0.056 0.159 -0.192 | 0.030 -0.079 0.098 |
| Au11 | -0.180 -0.091 0.021 | -0.079 0.184 -0.022 | 0.241 0.066 0.065 | -0.002 -0.006 -0.007 | -0.088 -0.037 -0.118 |
| Au12 | -0.142 -0.074 -0.063 | -0.086 0.185 -0.005 | 0.077 0.018 0.125 | -0.001 -0.002 0.001 | 0.002 -0.005 -0.005 |
| Au13 | 0.157 0.114 0.007 | 0.092 -0.181 0.050 | -0.007 0.029 -0.165 | 0.001 -0.001 -0.003 | -0.003 0.005 0.008 |
| Au14 | 0.175 0.090 -0.005 | 0.084 -0.148 -0.032 | 0.018 -0.089 -0.019 | -0.002 0.003 -0.005 | 0.001 -0.002 0.005 |
| Au15 | -0.157 -0.082 -0.001 | -0.085 0.179 0.019 | -0.022 0.002 0.141 | 0.001 0.004 -0.001 | -0.002 0.007 -0.005 |
| Au16 | -0.180 -0.092 0.064 | -0.106 0.174 -0.006 | -0.288 -0.092 0.143 | 0.085 0.030 -0.104 | 0.125 0.049 -0.159 |
| Au17 | 0.193 0.072 -0.029 | 0.091 -0.183 0.023 | -0.025 0.086 -0.073 | 0.050 -0.156 -0.188 | -0.023 0.077 0.096 |
| Au18 | 0.192 0.071 0.003 | 0.078 -0.145 -0.043 | 0.023 -0.023 -0.064 | 0.007 -0.001 -0.002 | -0.004 -0.003 0.006 |
| Au19 | -0.171 -0.091 0.072 | -0.112 0.166 -0.022 | -0.352 -0.113 -0.029 | -0.089 -0.028 -0.101 | -0.135 -0.042 -0.156 |
| Au20 | -0.170 -0.088 -0.032 | -0.092 0.179 -0.019 | 0.131 0.047 0.100 | -0.001 -0.005 0.000 | 0.003 -0.005 -0.008 |
| I1 | 0.070 0.053 -0.024 | 0.062 -0.121 0.014 | 0.034 -0.012 0.014 | -0.003 -0.001 -0.002 | 0.002 -0.003 -0.011 |
| I2 | -0.089 -0.054 -0.039 | -0.057 0.098 -0.007 | 0.045 -0.028 0.082 | -0.001 0.000 -0.003 | 0.000 -0.001 0.002 |
| I3 | -0.123 -0.057 -0.017 | -0.043 0.059 -0.012 | 0.086 -0.030 0.054 | -0.002 -0.002 -0.003 | 0.001 -0.003 0.010 |
| I4 | 0.079 0.037 0.004 | 0.056 -0.091 -0.021 | 0.030 -0.010 -0.051 | 0.000 0.001 -0.004 | 0.000 0.000 -0.005 |
| I5 | 0.093 0.071 0.013 | 0.049 -0.124 0.023 | -0.023 0.009 -0.126 | -0.003 -0.002 -0.005 | 0.000 0.002 -0.019 |
| I6 | -0.134 -0.054 0.063 | -0.052 0.088 0.005 | -0.151 -0.036 0.170 | -0.006 -0.002 0.020 | -0.010 -0.003 0.031 |
| I7 | -0.075 -0.042 0.018 | -0.055 0.074 0.007 | -0.055 0.034 0.054 | -0.002 0.001 0.004 | -0.002 0.003 0.007 |
| I8 | 0.071 0.052 -0.022 | 0.055 -0.105 0.022 | 0.025 -0.038 -0.005 | -0.001 -0.001 -0.002 | -0.001 -0.001 -0.005 |
| I9 | -0.107 -0.055 -0.008 | -0.054 0.090 -0.009 | 0.113 0.019 0.103 | 0.001 -0.001 -0.004 | 0.007 0.001 0.022 |
| I10 | 0.069 0.053 -0.005 | 0.057 -0.104 -0.017 | -0.004 -0.075 -0.015 | 0.002 0.003 0.004 | -0.001 -0.002 -0.006 |
| I11 | -0.114 -0.057 -0.011 | -0.042 0.071 0.013 | 0.004 0.005 0.096 | -0.001 0.000 -0.002 | 0.000 0.001 0.000 |
| I12 | -0.082 -0.043 -0.030 | -0.039 0.115 0.006 | 0.019 0.037 0.070 | 0.001 0.001 -0.003 | 0.000 0.000 0.011 |
| I13 | 0.077 0.071 0.013 | 0.053 -0.125 0.029 | -0.003 0.036 -0.141 | 0.006 -0.014 0.039 | -0.003 0.007 -0.026 |
| I14 | 0.144 0.043 -0.001 | 0.044 -0.068 -0.003 | -0.043 -0.014 -0.035 | 0.002 -0.002 0.003 | -0.002 0.001 -0.010 |
| I15 | -0.117 -0.053 0.040 | -0.053 0.111 -0.042 | -0.024 0.025 -0.277 | 0.009 0.003 0.022 | 0.005 0.001 0.056 |
| I16 | 0.090 0.031 -0.020 | 0.045 -0.104 -0.015 | 0.039 -0.018 0.029 | -0.003 0.014 0.040 | 0.002 -0.007 -0.023 |
| Cl1 | 0.074 0.026 -0.012 | 0.037 -0.073 0.010 | -0.019 0.046 -0.047 | 0.015 -0.003 0.787 | -0.008 0.004 -0.394 |
| Cl2 | -0.075 -0.034 0.010 | -0.023 0.065 -0.015 | 0.135 0.031 -0.005 | 0.004 0.001 0.025 | -0.004 0.003 0.472 |
| Cl3 | 0.070 0.029 -0.007 | 0.034 -0.067 0.011 | -0.013 0.039 -0.040 | -0.001 -0.004 -0.138 | -0.001 -0.001 -0.110 |
| Cl4 | -0.067 -0.037 0.030 | -0.047 0.065 -0.007 | -0.159 -0.052 0.016 | 0.011 -0.005 0.432 | 0.015 -0.006 0.658 |

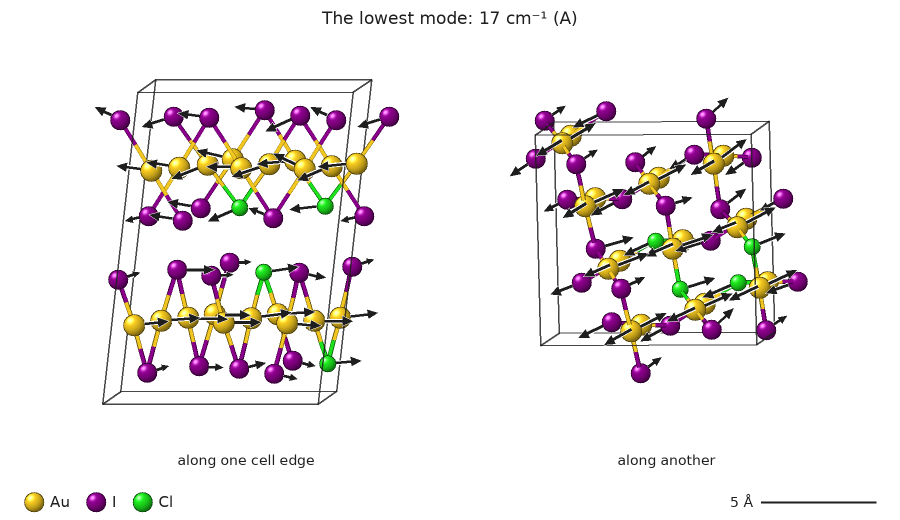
The lowest mode of ordering F1-128 (P1), at 17 cm⁻¹ (A). Its kinetic energy and motion: Au 76%, I 21%. The arrows give the atoms' displacements, much enlarged and seen along two edges of the cell. Those under 15% of the largest are left out.

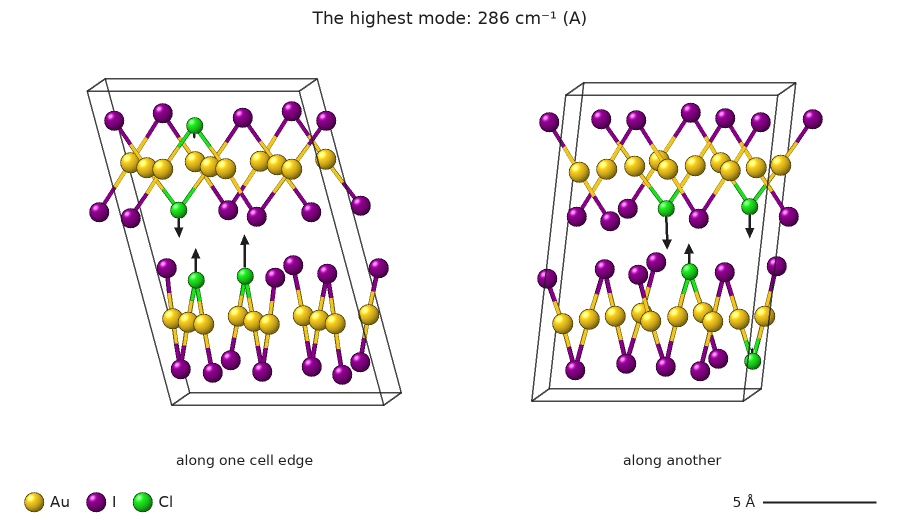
The highest mode of ordering F1-128 (P1), at 286 cm⁻¹ (A). Its kinetic energy and motion: Cl 82%, Au 17%; stretches Au–Cl. The arrows give the atoms' displacements, much enlarged and seen along two edges of the cell. Those under 15% of the largest are left out.

#### Convergence and error bars

To test the settings, a mode was frozen in, by 0.03 Å for the atom that moves most, in both senses. The table has its normal coordinate Q in Å √amu, and the returned forces projected on it, in eV/(Å √amu). The frequency is 521.47 times the root of (F₋ − F₊)/2Q.

| Mode | k-mesh | Cutoff (eV) | Q | F₊ | F₋ | cm⁻¹ |
| --- | --- | --- | --- | --- | --- | --- |
| 48 cm⁻¹ (A) | 3×3×2 | 500 | 1.25191 | -0.010817 | 0.010801 | 48.45 |
| 48 cm⁻¹ (A) | 5×5×3 | 500 | 1.25191 | -0.010815 | 0.010798 | 48.45 |
| 48 cm⁻¹ (A) | 3×3×2 | 650 | 1.25191 | -0.010819 | 0.010797 | 48.45 |
| 286 cm⁻¹ (A) | 3×3×2 | 500 | 0.27151 | -0.085493 | 0.078377 | 286.46 |
| 286 cm⁻¹ (A) | 5×5×3 | 500 | 0.27151 | -0.085472 | 0.078380 | 286.45 |
| 286 cm⁻¹ (A) | 3×3×2 | 650 | 0.27151 | -0.085471 | 0.078353 | 286.42 |

So the mode at 48 cm⁻¹ (A) moves by 0.01 for the finer mesh, 0.00 for the higher cutoff, 0.01 for freezing the mode in place of single atoms and 0.04 for the noise in the force constants, which add in quadrature to ±0.1 cm⁻¹.

So the mode at 286 cm⁻¹ (A) moves by 0.02 for the finer mesh, 0.04 for the higher cutoff, 0.13 for freezing the mode in place of single atoms and 0.02 for the noise in the force constants, which add in quadrature to ±0.2 cm⁻¹.

The error bars are numerical, and rounded up. They leave out the functional's own error, which is usually the larger, and all effects of temperature.

#### Against the learned potential

The search kept no frequencies for this cell, so they can't be compared.

```
Our DFT code, r²SCAN+rVV10, a relaxation of the cell and the atoms: 40 atoms (P1 at rest), 3×3×2 k-points, 500 eV, 8 s on one NVIDIA H100 GPU
Our DFT code, r²SCAN+rVV10, the forces and stress at rest: 40 atoms (P1 at rest), 3×3×2 k-points, 500 eV, 5 s on one NVIDIA H100 GPU
Our DFT code, r²SCAN+rVV10, the forces of a displaced cell: 40 atoms (P1 at rest), 3×3×2 k-points, 500 eV, 5 s (median of 240 runs) on one NVIDIA H100 GPU
Our DFT code, r²SCAN+rVV10, the forces of a frozen mode: 40 atoms (P1 at rest), 3×3×2 k-points, 500 eV, 5 s (median of 4 runs) on one NVIDIA H100 GPU
Our DFT code, r²SCAN+rVV10, the forces of a frozen mode: 40 atoms (P1 at rest), 5×5×3 k-points, 500 eV, 9 s (median of 4 runs) on one NVIDIA H100 GPU
Our DFT code, r²SCAN+rVV10, the forces of a frozen mode: 40 atoms (P1 at rest), 3×3×2 k-points, 650 eV, 5 s (median of 4 runs) on one NVIDIA H100 GPU
Our DFT code, r²SCAN+rVV10, a relaxation of the cell and the atoms: 40 atoms (P1 at rest), 3×3×2 k-points, 500 eV, 28 s on one NVIDIA GB200 GPU
Our DFT code, r²SCAN+rVV10, the forces and stress at rest: 40 atoms (P1 at rest), 3×3×2 k-points, 500 eV, 6 s on one NVIDIA GB200 GPU
Our DFT code, r²SCAN+rVV10, the forces of a displaced cell: 40 atoms (P1 at rest), 3×3×2 k-points, 500 eV, 5 s (median of 240 runs) on one NVIDIA GB200 GPU
Our DFT code, r²SCAN+rVV10, the forces of a frozen mode: 40 atoms (P1 at rest), 3×3×2 k-points, 500 eV, 5 s (median of 4 runs) on one NVIDIA GB200 GPU
Our DFT code, r²SCAN+rVV10, the forces of a frozen mode: 40 atoms (P1 at rest), 5×5×3 k-points, 500 eV, 12 s (median of 4 runs) on one NVIDIA GB200 GPU
Our DFT code, r²SCAN+rVV10, the forces of a frozen mode: 40 atoms (P1 at rest), 3×3×2 k-points, 650 eV, 7 s (median of 4 runs) on one NVIDIA GB200 GPU
Our DFT code, r²SCAN+rVV10, a relaxation of the cell and the atoms: 40 atoms (P1 at rest), 3×3×2 k-points, 500 eV, 24 s on one NVIDIA GB200 GPU
Our DFT code, r²SCAN+rVV10, the forces and stress at rest: 40 atoms (P1 at rest), 3×3×2 k-points, 500 eV, 5 s on one NVIDIA GB200 GPU
Our DFT code, r²SCAN+rVV10, the forces of a displaced cell: 40 atoms (P1 at rest), 3×3×2 k-points, 500 eV, 5 s (median of 240 runs) on one NVIDIA GB200 GPU
Our DFT code, r²SCAN+rVV10, the forces of a frozen mode: 40 atoms (P1 at rest), 3×3×2 k-points, 500 eV, 5 s (median of 4 runs) on one NVIDIA GB200 GPU
Our DFT code, r²SCAN+rVV10, the forces of a frozen mode: 40 atoms (P1 at rest), 5×5×3 k-points, 500 eV, 12 s (median of 4 runs) on one NVIDIA GB200 GPU
Our DFT code, r²SCAN+rVV10, the forces of a frozen mode: 40 atoms (P1 at rest), 3×3×2 k-points, 650 eV, 7 s (median of 4 runs) on one NVIDIA GB200 GPU
```

### Limits

Only Γ was calculated, so these modes say nothing of distortions that enlarge the cell. They are harmonic, at 0 K.

## Permittivity and Born charges: polymorph F1 of Au5I4Cl

Polymorph F1 of Au5I4Cl has several orderings, and each that is calculated stands for those nearest to it. At 300 K, ordering F1-219 (P1) stands for 35%, ordering F1-58 (P1) stands for 33% and ordering F1-128 (P1) stands for 19% of the polymorph. Orderings that stand for the other 13% weren't taken further.

### Ordering F1-219 (P1)

#### The electrons' response

A steady field polarises the electrons while the nuclei stay where they are. Density-functional perturbation theory gives that response, local fields included, here in r²SCAN in our DFT code, starting from a mesh of 3×3×2 k-points. The cell is the one that was relaxed for the vibrations, in r²SCAN+rVV10, and the axes are its Cartesian ones. The gap in this run is 1.71 eV.

It returned the following, as our script lays it out, with the sites numbered from 0 in the order Au1, Au2, Au3, Au4, Au5, Au6, Au7, Au8, Au9, Au10, Au11, Au12, Au13, Au14, Au15, Au16, Au17, Au18, Au19, Au20, Cl1, Cl2, Cl3, Cl4, I1, I2, I3, I4, I5, I6, I7, I8, I9, I10, I11, I12, I13, I14, I15, I16.

```
  ε∞ (high-frequency dielectric tensor):
        6.661685     0.006449    -0.005954
        0.006449     6.655886    -0.001922
       -0.005954    -0.001922     5.636159
  Born effective charges Z* (e; rows j = field, columns β = displacement):
    site 0:
          0.814675     0.040519    -0.502845
          0.033110     0.542404     0.249214
         -0.287684     0.133172     0.833858
    site 1:
          0.861262    -0.017456     0.480591
         -0.011454     0.687271    -0.201748
          0.354166    -0.136715     0.770516
    site 2:
          0.640010     0.035924    -0.201355
          0.023338     0.738846    -0.551180
         -0.066738    -0.308317     0.870246
    site 3:
          0.708709     0.015778     0.230078
          0.004313     0.867554     0.535387
          0.117871     0.345613     0.817671
    site 4:
          0.827361    -0.042555    -0.489545
         -0.038881     0.730958     0.160022
         -0.329500     0.105088     0.794964
    site 5:
          0.892857    -0.027819     0.474771
         -0.017342     0.779421    -0.175124
          0.296959    -0.127966     0.785214
    site 6:
          0.712676     0.043119    -0.155533
          0.060447     0.758640    -0.583033
         -0.116046    -0.267646     0.848119
    site 7:
          0.799979     0.010756     0.156765
          0.037224     0.862783     0.548311
          0.131119     0.316855     0.784338
    site 8:
          0.781353    -0.065355    -0.552880
         -0.068946     0.764850     0.146488
         -0.334399     0.075438     0.810251
    site 9:
          0.869220     0.017645     0.527393
         -0.005202     0.700089    -0.216637
          0.327311    -0.119415     0.810672
    site 10:
          0.758044     0.039868    -0.175906
          0.042491     0.816421    -0.529009
         -0.094720    -0.311624     0.818347
    site 11:
          0.737920     0.015914     0.176727
          0.035319     0.810690     0.547035
          0.124632     0.290758     0.822304
    site 12:
          0.813564    -0.073069    -0.554711
         -0.068626     0.773757     0.142144
         -0.328280     0.099106     0.811220
    site 13:
          0.717728    -0.088880     0.576088
         -0.089819     0.694678    -0.142093
          0.295069    -0.066972     0.852508
    site 14:
          0.763460     0.049143    -0.137907
          0.060235     0.865112    -0.515989
         -0.118018    -0.348184     0.766630
    site 15:
          0.734000     0.078688     0.162024
          0.063245     0.767603     0.564939
          0.065627     0.300577     0.851289
    site 16:
          0.814794    -0.033330    -0.535956
         -0.027997     0.717665     0.170588
         -0.288729     0.119616     0.837361
    site 17:
          0.696752    -0.090341     0.568495
         -0.078588     0.691964    -0.140759
          0.292617    -0.072867     0.855722
    site 18:
          0.679796     0.004981    -0.227636
          0.002408     0.867010    -0.505766
         -0.139856    -0.340209     0.794143
    site 19:
          0.582669     0.052568     0.171757
          0.048571     0.742817     0.490274
          0.105182     0.337668     0.814830
    site 20:
         -1.161920     0.098953     0.042411
          0.091113    -0.906115    -0.001259
          0.019157     0.008550    -1.068599
    site 21:
         -0.891599    -0.056092    -0.017585
         -0.065769    -1.196534    -0.043430
         -0.013472    -0.053668    -1.140315
    site 22:
         -1.193095     0.094822    -0.010466
          0.102601    -0.896422    -0.014356
         -0.011710    -0.027076    -1.056070
    site 23:
         -0.901863    -0.031857    -0.000304
         -0.069489    -1.187892    -0.024925
          0.008087     0.027732    -1.115408
    site 24:
         -0.731166     0.032013     0.106900
          0.033926    -0.628962     0.019948
          0.067110     0.060812    -0.740815
    site 25:
         -0.681121     0.014247     0.024387
          0.009135    -0.663258     0.039072
         -0.001454    -0.015489    -0.871655
    site 26:
         -0.666347    -0.028418     0.027474
         -0.050363    -0.659769     0.040052
          0.090662    -0.007726    -0.798264
    site 27:
         -0.608361    -0.032524    -0.040198
         -0.032704    -0.788904     0.029191
         -0.004608     0.040182    -0.685665
    site 28:
         -0.776042    -0.015459    -0.082664
         -0.002139    -0.562697     0.039134
         -0.041128     0.016392    -0.714036
    site 29:
         -0.732487     0.039481    -0.063558
          0.033301    -0.637423     0.149640
         -0.017163     0.081335    -0.613537
    site 30:
         -0.669360    -0.036289     0.083312
         -0.048449    -0.720407    -0.020051
          0.029755     0.033305    -0.785843
    site 31:
         -0.652138    -0.059694     0.096794
         -0.059473    -0.717541    -0.013603
          0.039670    -0.003359    -0.740367
    site 32:
         -0.735558     0.019736     0.002002
          0.019090    -0.657695    -0.023250
         -0.019309    -0.119297    -0.893142
    site 33:
         -0.778266     0.038777     0.100468
          0.034163    -0.663178     0.060249
          0.050930     0.051334    -0.605148
    site 34:
         -0.593800    -0.017052    -0.101150
         -0.019609    -0.771704    -0.062726
         -0.091498     0.018809    -0.653647
    site 35:
         -0.673678    -0.047504    -0.009156
         -0.060062    -0.694423    -0.052621
          0.033532    -0.071649    -0.831394
    site 36:
         -0.759019     0.031519    -0.035837
          0.019439    -0.665155    -0.102501
         -0.025021    -0.021113    -0.725423
    site 37:
         -0.631103    -0.010790    -0.086623
          0.002776    -0.770320     0.022910
         -0.094511    -0.003518    -0.836907
    site 38:
         -0.742991     0.033355    -0.009133
          0.060045    -0.628200    -0.115811
          0.007234    -0.064758    -0.717384
    site 39:
         -0.626913    -0.033320    -0.017488
         -0.001379    -0.763933     0.081273
         -0.032848     0.025225    -0.756582
  Z* charge neutrality: 0.01858839 e pre-enforcement
  ε∞ is read to err by 0.014524, Z* by 0.006985 e
```

This build chooses its own k-points for the field. Its relative estimates, times the values, put the error of ε∞ at 0.0145 and that of the charges at 0.00698 e.

The principal values of the electronic permittivity ε∞ are 5.636, 6.652 and 6.666, with a mean of 6.318. Their square roots, 2.374, 2.579 and 2.582, are the refractive indices well below the gap and above the vibrations.

#### Born charges

A Born charge Z*(αβ) is the dipole along α that appears for each Å that the atom moves along β, which is also the force along β in a field along α. The charges have to sum to zero over the cell. Our DFT code's raw ones missed that by 0.019 e, which it took off itself. The printed tensors come to the following in e, for one atom of each site:

| Site | Atoms | Mean | Principal values of the symmetric part |
| --- | --- | --- | --- |
| Au1 | 1 | 0.730 | 0.31 0.64 1.24 |
| Au2 | 1 | 0.773 | 0.35 0.70 1.26 |
| Au3 | 1 | 0.750 | 0.35 0.63 1.26 |
| Au4 | 1 | 0.798 | 0.36 0.72 1.31 |
| Au5 | 1 | 0.784 | 0.39 0.72 1.25 |
| Au6 | 1 | 0.819 | 0.42 0.78 1.26 |
| Au7 | 1 | 0.773 | 0.37 0.69 1.26 |
| Au8 | 1 | 0.816 | 0.37 0.79 1.29 |
| Au9 | 1 | 0.785 | 0.35 0.74 1.27 |
| Au10 | 1 | 0.793 | 0.36 0.73 1.29 |
| Au11 | 1 | 0.798 | 0.38 0.74 1.27 |
| Au12 | 1 | 0.790 | 0.38 0.73 1.27 |
| Au13 | 1 | 0.800 | 0.37 0.74 1.29 |
| Au14 | 1 | 0.755 | 0.34 0.66 1.26 |
| Au15 | 1 | 0.798 | 0.37 0.74 1.28 |
| Au16 | 1 | 0.784 | 0.37 0.70 1.28 |
| Au17 | 1 | 0.790 | 0.39 0.71 1.27 |
| Au18 | 1 | 0.748 | 0.34 0.66 1.25 |
| Au19 | 1 | 0.780 | 0.35 0.71 1.28 |
| Au20 | 1 | 0.713 | 0.35 0.57 1.22 |
| Cl1 | 1 | -1.046 | -1.20 -1.06 -0.87 |
| Cl2 | 1 | -1.076 | -1.24 -1.11 -0.88 |
| Cl3 | 1 | -1.049 | -1.22 -1.06 -0.86 |
| Cl4 | 1 | -1.068 | -1.20 -1.12 -0.89 |
| I1 | 1 | -0.700 | -0.82 -0.69 -0.59 |
| I2 | 1 | -0.739 | -0.87 -0.69 -0.66 |
| I3 | 1 | -0.708 | -0.83 -0.68 -0.62 |
| I4 | 1 | -0.694 | -0.80 -0.69 -0.59 |
| I5 | 1 | -0.684 | -0.81 -0.68 -0.56 |
| I6 | 1 | -0.661 | -0.79 -0.68 -0.51 |
| I7 | 1 | -0.725 | -0.81 -0.73 -0.63 |
| I8 | 1 | -0.703 | -0.79 -0.73 -0.59 |
| I9 | 1 | -0.762 | -0.91 -0.74 -0.63 |
| I10 | 1 | -0.682 | -0.81 -0.70 -0.54 |
| I11 | 1 | -0.673 | -0.79 -0.71 -0.52 |
| I12 | 1 | -0.733 | -0.86 -0.73 -0.62 |
| I13 | 1 | -0.717 | -0.78 -0.75 -0.62 |
| I14 | 1 | -0.746 | -0.87 -0.77 -0.60 |
| I15 | 1 | -0.696 | -0.79 -0.74 -0.56 |
| I16 | 1 | -0.716 | -0.81 -0.72 -0.62 |

The mean Born charges are +0.78 on Au (nominally +1), -1.06 on Cl (nominally -1) and -0.71 on I (nominally -1). A Born charge differs from the ion's own charge because electrons shift along the bonds as their lengths change. The nominal charges are only those assumed for the formula, and needn't be the ions' own.

#### The lattice's part

In a slow field the ions move too, along the modes that were calculated for the vibrations at Γ. A mode with the mass-weighted eigenvector e has the dipole p(α) = Σ Z*(αβ) e(β)/√m, summed over the atoms, and adds 4π(e²/4πε₀) p(α) p(β)/(V ω²) to the permittivity, where e²/4πε₀ = 14.400 eV Å.

For the mode that adds most, at 47 cm⁻¹ (A), |p|² is 0.03264 e²/amu, ω² is 0.00825 eV/Å²/amu and V is 1228.83 Å³. So it adds 4π × 14.400 × 0.03264/(1228.83 × 0.00825) = 0.583 to the trace, or 0.194 to the mean. All the real modes that carry a dipole follow.

| cm⁻¹ | Symmetry | Dipole p (e/√amu) | Δε xx | yy | zz | yz | xz | xy | Mean |
| --- | --- | --- | --- | --- | --- | --- | --- | --- | --- |
| 16.9 | A | 0.0036 0.0024 0.0015 | 0.002 | 0.001 | 0.000 | 0.000 | 0.001 | 0.001 | 0.001 |
| 17.2 | A | 0.0010 -0.0059 0.0004 | 0.000 | 0.005 | 0.000 | 0.000 | 0.000 | -0.001 | 0.002 |
| 23.6 | A | 0.0009 -0.0003 -0.0013 | 0.000 | 0.000 | 0.000 | 0.000 | 0.000 | 0.000 | 0.000 |
| 25.5 | A | 0.0017 0.0021 -0.0019 | 0.000 | 0.000 | 0.000 | 0.000 | 0.000 | 0.000 | 0.000 |
| 25.8 | A | 0.0000 0.0013 0.0031 | 0.000 | 0.000 | 0.001 | 0.000 | 0.000 | 0.000 | 0.000 |
| 26.5 | A | -0.0043 0.0037 0.0057 | 0.001 | 0.001 | 0.002 | 0.001 | -0.001 | -0.001 | 0.001 |
| 26.8 | A | -0.0003 0.0047 0.0028 | 0.000 | 0.001 | 0.000 | 0.001 | 0.000 | 0.000 | 0.001 |
| 27.7 | A | -0.0016 0.0051 -0.0036 | 0.000 | 0.001 | 0.001 | -0.001 | 0.000 | 0.000 | 0.001 |
| 27.8 | A | -0.0002 0.0005 -0.0044 | 0.000 | 0.000 | 0.001 | 0.000 | 0.000 | 0.000 | 0.000 |
| 28.2 | A | -0.0012 -0.0039 -0.0038 | 0.000 | 0.001 | 0.001 | 0.001 | 0.000 | 0.000 | 0.001 |
| 29.0 | A | -0.0026 -0.0008 -0.0023 | 0.000 | 0.000 | 0.000 | 0.000 | 0.000 | 0.000 | 0.000 |
| 31.1 | A | -0.0059 0.0047 0.0009 | 0.001 | 0.001 | 0.000 | 0.000 | 0.000 | -0.001 | 0.001 |
| 31.8 | A | 0.0036 0.0061 0.0036 | 0.001 | 0.001 | 0.001 | 0.001 | 0.001 | 0.001 | 0.001 |
| 32.0 | A | 0.0101 0.0114 0.0016 | 0.004 | 0.005 | 0.000 | 0.001 | 0.001 | 0.004 | 0.003 |
| 32.4 | A | 0.0020 -0.0046 -0.0031 | 0.000 | 0.001 | 0.000 | 0.001 | 0.000 | 0.000 | 0.000 |
| 32.9 | A | 0.0031 0.0018 -0.0071 | 0.000 | 0.000 | 0.002 | 0.000 | -0.001 | 0.000 | 0.001 |
| 33.6 | A | 0.0032 -0.0139 -0.0013 | 0.000 | 0.007 | 0.000 | 0.001 | 0.000 | -0.002 | 0.002 |
| 34.0 | A | 0.0072 0.0083 -0.0095 | 0.002 | 0.002 | 0.003 | -0.003 | -0.002 | 0.002 | 0.002 |
| 34.2 | A | 0.0068 0.0043 0.0039 | 0.002 | 0.001 | 0.001 | 0.001 | 0.001 | 0.001 | 0.001 |
| 35.0 | A | -0.0005 0.0020 -0.0030 | 0.000 | 0.000 | 0.000 | 0.000 | 0.000 | 0.000 | 0.000 |
| 35.5 | A | 0.0110 -0.0090 -0.0030 | 0.004 | 0.003 | 0.000 | 0.001 | -0.001 | -0.003 | 0.002 |
| 36.3 | A | -0.0019 -0.0064 -0.0080 | 0.000 | 0.001 | 0.002 | 0.002 | 0.000 | 0.000 | 0.001 |
| 37.1 | A | 0.0049 -0.0099 -0.0078 | 0.001 | 0.003 | 0.002 | 0.002 | -0.001 | -0.001 | 0.002 |
| 37.9 | A | 0.0125 0.0053 0.0022 | 0.004 | 0.001 | 0.000 | 0.000 | 0.001 | 0.002 | 0.002 |
| 38.0 | A | -0.0245 0.0048 -0.0058 | 0.017 | 0.001 | 0.001 | -0.001 | 0.004 | -0.003 | 0.006 |
| 39.8 | A | -0.0051 0.0048 0.0066 | 0.001 | 0.001 | 0.001 | 0.001 | -0.001 | -0.001 | 0.001 |
| 39.9 | A | -0.0092 0.0037 0.0197 | 0.002 | 0.000 | 0.010 | 0.002 | -0.005 | -0.001 | 0.004 |
| 40.7 | A | -0.0169 0.0104 -0.0055 | 0.007 | 0.003 | 0.001 | -0.001 | 0.002 | -0.004 | 0.003 |
| 40.8 | A | -0.0149 -0.0218 0.0022 | 0.005 | 0.011 | 0.000 | -0.001 | -0.001 | 0.008 | 0.006 |
| 42.0 | A | -0.0125 -0.0027 0.0152 | 0.004 | 0.000 | 0.005 | -0.001 | -0.004 | 0.001 | 0.003 |
| 42.6 | A | -0.0061 -0.0107 0.0029 | 0.001 | 0.003 | 0.000 | -0.001 | 0.000 | 0.001 | 0.001 |
| 43.6 | A | -0.0129 -0.0267 0.0026 | 0.004 | 0.015 | 0.000 | -0.001 | -0.001 | 0.007 | 0.006 |
| 43.7 | A | -0.0755 -0.0039 -0.0101 | 0.119 | 0.000 | 0.002 | 0.001 | 0.016 | 0.006 | 0.041 |
| 44.6 | A | 0.0027 0.0070 -0.0098 | 0.000 | 0.001 | 0.002 | -0.001 | -0.001 | 0.000 | 0.001 |
| 45.8 | A | 0.0244 -0.0296 -0.0083 | 0.011 | 0.017 | 0.001 | 0.005 | -0.004 | -0.014 | 0.010 |
| 45.9 | A | -0.0280 0.0001 0.0093 | 0.015 | 0.000 | 0.002 | 0.000 | -0.005 | 0.000 | 0.006 |
| 46.4 | A | 0.0252 -0.0347 0.0005 | 0.012 | 0.022 | 0.000 | 0.000 | 0.000 | -0.016 | 0.011 |
| 47.4 | A | 0.0297 0.1782 -0.0024 | 0.016 | 0.567 | 0.000 | -0.008 | -0.001 | 0.094 | 0.194 |
| 47.4 | A | 0.0824 -0.0550 -0.0028 | 0.121 | 0.054 | 0.000 | 0.003 | -0.004 | -0.081 | 0.058 |
| 48.0 | A | -0.1255 -0.0436 0.0011 | 0.273 | 0.033 | 0.000 | -0.001 | -0.002 | 0.095 | 0.102 |
| 48.4 | A | -0.0880 0.0450 -0.0035 | 0.132 | 0.035 | 0.000 | -0.003 | 0.005 | -0.068 | 0.056 |
| 48.8 | A | -0.0529 0.0470 -0.0012 | 0.047 | 0.037 | 0.000 | -0.001 | 0.001 | -0.042 | 0.028 |
| 49.5 | A | 0.0022 0.0204 -0.0022 | 0.000 | 0.007 | 0.000 | -0.001 | 0.000 | 0.001 | 0.002 |
| 51.1 | A | 0.0976 -0.0477 0.0018 | 0.146 | 0.035 | 0.000 | -0.001 | 0.003 | -0.071 | 0.060 |
| 52.2 | A | -0.0636 -0.0951 0.0029 | 0.059 | 0.133 | 0.000 | -0.004 | -0.003 | 0.089 | 0.064 |
| 53.3 | A | 0.0440 0.0084 0.0065 | 0.027 | 0.001 | 0.001 | 0.001 | 0.004 | 0.005 | 0.010 |
| 54.6 | A | -0.0027 0.0419 0.0082 | 0.000 | 0.024 | 0.001 | 0.005 | 0.000 | -0.002 | 0.008 |
| 55.6 | A | -0.0058 0.0368 0.0083 | 0.000 | 0.018 | 0.001 | 0.004 | -0.001 | -0.003 | 0.006 |
| 56.0 | A | -0.0082 -0.0012 -0.0053 | 0.001 | 0.000 | 0.000 | 0.000 | 0.001 | 0.000 | 0.000 |
| 57.7 | A | -0.0008 -0.0120 -0.0023 | 0.000 | 0.002 | 0.000 | 0.000 | 0.000 | 0.000 | 0.001 |
| 58.7 | A | 0.0123 -0.0018 -0.0015 | 0.002 | 0.000 | 0.000 | 0.000 | 0.000 | 0.000 | 0.001 |
| 60.4 | A | -0.0135 0.0372 0.0253 | 0.002 | 0.015 | 0.007 | 0.010 | -0.004 | -0.006 | 0.008 |
| 61.2 | A | 0.0428 0.0190 0.0135 | 0.020 | 0.004 | 0.002 | 0.003 | 0.006 | 0.009 | 0.008 |
| 61.4 | A | -0.0103 -0.0018 0.0041 | 0.001 | 0.000 | 0.000 | 0.000 | 0.000 | 0.000 | 0.000 |
| 62.2 | A | 0.0047 -0.0070 0.0154 | 0.000 | 0.001 | 0.002 | -0.001 | 0.001 | 0.000 | 0.001 |
| 62.4 | A | -0.0094 -0.0252 -0.0073 | 0.001 | 0.007 | 0.001 | 0.002 | 0.001 | 0.002 | 0.003 |
| 62.7 | A | 0.0023 -0.0144 -0.0079 | 0.000 | 0.002 | 0.001 | 0.001 | 0.000 | 0.000 | 0.001 |
| 64.5 | A | 0.0074 -0.0070 -0.0181 | 0.001 | 0.000 | 0.003 | 0.001 | -0.001 | -0.001 | 0.001 |
| 65.2 | A | -0.0057 0.0085 0.0162 | 0.000 | 0.001 | 0.002 | 0.001 | -0.001 | 0.000 | 0.001 |
| 65.3 | A | -0.0013 0.0018 -0.0056 | 0.000 | 0.000 | 0.000 | 0.000 | 0.000 | 0.000 | 0.000 |
| 65.6 | A | 0.0094 -0.0001 -0.0020 | 0.001 | 0.000 | 0.000 | 0.000 | 0.000 | 0.000 | 0.000 |
| 65.8 | A | -0.0026 -0.0047 0.0036 | 0.000 | 0.000 | 0.000 | 0.000 | 0.000 | 0.000 | 0.000 |
| 67.1 | A | -0.0030 0.0016 -0.0075 | 0.000 | 0.000 | 0.000 | 0.000 | 0.000 | 0.000 | 0.000 |
| 67.3 | A | 0.0075 -0.0018 -0.0003 | 0.000 | 0.000 | 0.000 | 0.000 | 0.000 | 0.000 | 0.000 |
| 68.4 | A | -0.0012 -0.0114 0.0585 | 0.000 | 0.001 | 0.029 | -0.006 | -0.001 | 0.000 | 0.010 |
| 69.2 | A | -0.0004 0.0003 -0.0525 | 0.000 | 0.000 | 0.023 | 0.000 | 0.000 | 0.000 | 0.008 |
| 73.3 | A | -0.0040 -0.0183 0.0420 | 0.000 | 0.003 | 0.013 | -0.006 | -0.001 | 0.001 | 0.005 |
| 76.8 | A | -0.0050 -0.0094 0.0100 | 0.000 | 0.001 | 0.001 | -0.001 | 0.000 | 0.000 | 0.000 |
| 77.4 | A | -0.0022 -0.0021 0.0003 | 0.000 | 0.000 | 0.000 | 0.000 | 0.000 | 0.000 | 0.000 |
| 77.6 | A | -0.0113 0.0062 0.0044 | 0.001 | 0.000 | 0.000 | 0.000 | 0.000 | 0.000 | 0.000 |
| 78.1 | A | 0.0016 0.0027 -0.0038 | 0.000 | 0.000 | 0.000 | 0.000 | 0.000 | 0.000 | 0.000 |
| 78.6 | A | 0.0097 -0.0063 0.0031 | 0.001 | 0.000 | 0.000 | 0.000 | 0.000 | 0.000 | 0.000 |
| 80.0 | A | -0.0089 0.0057 0.0009 | 0.000 | 0.000 | 0.000 | 0.000 | 0.000 | 0.000 | 0.000 |
| 93.9 | A | -0.2091 0.0775 -0.0005 | 0.199 | 0.027 | 0.000 | 0.000 | 0.000 | -0.074 | 0.075 |
| 96.1 | A | -0.0693 -0.1923 -0.0038 | 0.021 | 0.160 | 0.000 | 0.003 | 0.001 | 0.058 | 0.060 |
| 97.9 | A | 0.0123 -0.0538 -0.0005 | 0.001 | 0.012 | 0.000 | 0.000 | 0.000 | -0.003 | 0.004 |
| 98.0 | A | -0.0412 -0.0279 0.0059 | 0.007 | 0.003 | 0.000 | -0.001 | -0.001 | 0.005 | 0.003 |
| 102.3 | A | -0.0145 0.0097 -0.0020 | 0.001 | 0.000 | 0.000 | 0.000 | 0.000 | -0.001 | 0.000 |
| 102.4 | A | 0.0017 0.0015 0.0002 | 0.000 | 0.000 | 0.000 | 0.000 | 0.000 | 0.000 | 0.000 |
| 113.8 | A | 0.0131 -0.0129 0.0003 | 0.001 | 0.001 | 0.000 | 0.000 | 0.000 | -0.001 | 0.000 |
| 115.3 | A | 0.0127 0.0289 -0.0111 | 0.000 | 0.003 | 0.000 | -0.001 | 0.000 | 0.001 | 0.001 |
| 115.7 | A | 0.0066 0.0021 -0.0056 | 0.000 | 0.000 | 0.000 | 0.000 | 0.000 | 0.000 | 0.000 |
| 117.8 | A | 0.0047 0.0063 0.0077 | 0.000 | 0.000 | 0.000 | 0.000 | 0.000 | 0.000 | 0.000 |
| 121.2 | A | -0.0019 -0.0025 -0.0022 | 0.000 | 0.000 | 0.000 | 0.000 | 0.000 | 0.000 | 0.000 |
| 125.1 | A | 0.0062 -0.0121 0.0077 | 0.000 | 0.000 | 0.000 | 0.000 | 0.000 | 0.000 | 0.000 |
| 128.3 | A | -0.0037 -0.0041 0.0165 | 0.000 | 0.000 | 0.001 | 0.000 | 0.000 | 0.000 | 0.000 |
| 129.1 | A | 0.0019 0.0104 0.0092 | 0.000 | 0.000 | 0.000 | 0.000 | 0.000 | 0.000 | 0.000 |
| 138.5 | A | 0.0055 0.0043 0.0096 | 0.000 | 0.000 | 0.000 | 0.000 | 0.000 | 0.000 | 0.000 |
| 140.8 | A | -0.0117 -0.0087 -0.0009 | 0.000 | 0.000 | 0.000 | 0.000 | 0.000 | 0.000 | 0.000 |
| 146.2 | A | -0.0474 0.0854 -0.0162 | 0.004 | 0.014 | 0.000 | -0.003 | 0.001 | -0.008 | 0.006 |
| 146.7 | A | -0.0926 -0.0802 -0.0005 | 0.016 | 0.012 | 0.000 | 0.000 | 0.000 | 0.014 | 0.009 |
| 152.0 | A | 0.0532 0.0308 -0.0072 | 0.005 | 0.002 | 0.000 | 0.000 | -0.001 | 0.003 | 0.002 |
| 152.7 | A | -0.1061 0.0569 0.0095 | 0.019 | 0.006 | 0.000 | 0.001 | -0.002 | -0.010 | 0.008 |
| 157.2 | A | 0.0087 -0.0038 0.0007 | 0.000 | 0.000 | 0.000 | 0.000 | 0.000 | 0.000 | 0.000 |
| 159.6 | A | 0.0011 -0.0047 -0.0020 | 0.000 | 0.000 | 0.000 | 0.000 | 0.000 | 0.000 | 0.000 |
| 164.6 | A | 0.0106 -0.0060 -0.0042 | 0.000 | 0.000 | 0.000 | 0.000 | 0.000 | 0.000 | 0.000 |
| 168.5 | A | 0.1398 -0.0678 -0.0148 | 0.028 | 0.006 | 0.000 | 0.001 | -0.003 | -0.013 | 0.011 |
| 169.1 | A | -0.0288 0.0619 0.0024 | 0.001 | 0.005 | 0.000 | 0.000 | 0.000 | -0.002 | 0.002 |
| 169.8 | A | 0.0826 0.1551 0.0078 | 0.009 | 0.033 | 0.000 | 0.002 | 0.001 | 0.018 | 0.014 |
| 179.2 | A | -0.0038 -0.0049 -0.0002 | 0.000 | 0.000 | 0.000 | 0.000 | 0.000 | 0.000 | 0.000 |
| 180.5 | A | -0.0367 -0.1141 -0.0153 | 0.002 | 0.016 | 0.000 | 0.002 | 0.001 | 0.005 | 0.006 |
| 181.6 | A | -0.0122 0.0019 -0.0497 | 0.000 | 0.000 | 0.003 | 0.000 | 0.001 | 0.000 | 0.001 |
| 184.8 | A | -0.1314 0.0430 -0.0306 | 0.020 | 0.002 | 0.001 | -0.002 | 0.005 | -0.007 | 0.008 |
| 186.7 | A | -0.0001 -0.0065 0.1101 | 0.000 | 0.000 | 0.014 | -0.001 | 0.000 | 0.000 | 0.005 |
| 190.7 | A | -0.0093 -0.0538 0.0203 | 0.000 | 0.003 | 0.000 | -0.001 | 0.000 | 0.001 | 0.001 |
| 193.1 | A | -0.0029 -0.0091 -0.0047 | 0.000 | 0.000 | 0.000 | 0.000 | 0.000 | 0.000 | 0.000 |
| 194.5 | A | -0.0199 0.0004 0.2037 | 0.000 | 0.000 | 0.044 | 0.000 | -0.004 | 0.000 | 0.015 |
| 196.8 | A | -0.0002 -0.0013 -0.2097 | 0.000 | 0.000 | 0.045 | 0.000 | 0.000 | 0.000 | 0.015 |
| 200.2 | A | 0.0178 -0.0122 -0.0164 | 0.000 | 0.000 | 0.000 | 0.000 | 0.000 | 0.000 | 0.000 |
| 210.0 | A | 0.2045 -0.0550 0.0021 | 0.038 | 0.003 | 0.000 | 0.000 | 0.000 | -0.010 | 0.014 |
| 212.7 | A | 0.0631 0.2768 -0.0007 | 0.004 | 0.068 | 0.000 | 0.000 | 0.000 | 0.015 | 0.024 |
| 214.5 | A | -0.1704 0.0506 -0.0030 | 0.025 | 0.002 | 0.000 | 0.000 | 0.000 | -0.008 | 0.009 |
| 215.7 | A | -0.0236 -0.0145 0.0033 | 0.000 | 0.000 | 0.000 | 0.000 | 0.000 | 0.000 | 0.000 |
| 280.7 | A | -0.0008 -0.0102 -0.0908 | 0.000 | 0.000 | 0.004 | 0.000 | 0.000 | 0.000 | 0.001 |
| 281.3 | A | 0.0030 -0.0015 -0.3297 | 0.000 | 0.000 | 0.055 | 0.000 | 0.000 | 0.000 | 0.018 |
| 283.3 | A | -0.0043 -0.0053 -0.1938 | 0.000 | 0.000 | 0.019 | 0.001 | 0.000 | 0.000 | 0.006 |
| 284.7 | A | -0.0013 -0.0050 -0.1312 | 0.000 | 0.000 | 0.009 | 0.000 | 0.000 | 0.000 | 0.003 |

With ε∞, the static permittivity is:

```
 8.138   0.000  -0.007
 0.000   8.125   0.007
-0.007   0.007   5.966
```

Its principal values are 5.97, 8.12 and 8.14, with a mean of 7.41, of which the lattice gives 15%. It is the value at fixed cell shape, harmonic and at 0 K.

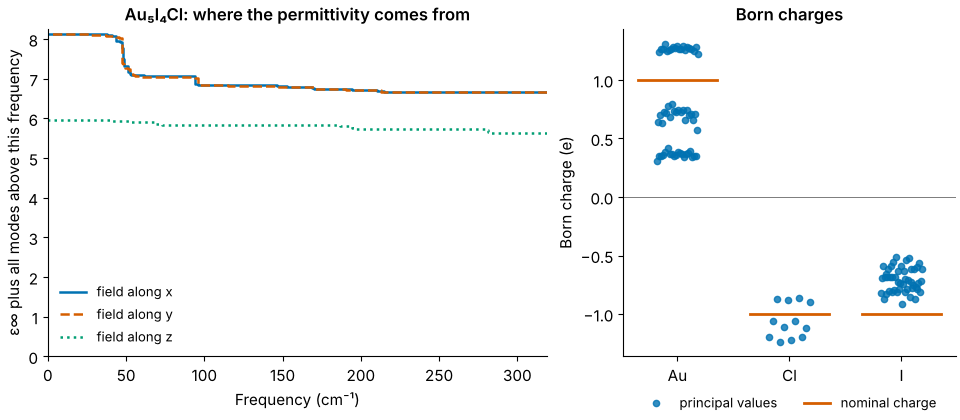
Left: the diagonal entries of the permittivity of ordering F1-219 (P1), as ε∞ plus what each real polar mode adds, summed from the highest mode down, so that they reach the static values at zero frequency. Right: the three principal values of the Born charge of each site, by element.

#### Longitudinal modes

A long longitudinal wave of polarisation carries its own field, which stiffens it. For a wave along the unit vector q, the dynamical matrix gains 4π(e²/4πε₀) (q·p)(q·p)′/(V q·ε∞·q) between any two polar modes. The table has the polar modes' frequencies in cm⁻¹, in order, without that field and for waves along each axis. A row needn't be one mode throughout, since the field mixes them.

| No field | q along x | q along y | q along z |
| --- | --- | --- | --- |
| 16.9 | 16.9 | 16.9 | 16.9 |
| 17.2 | 17.2 | 17.2 | 17.2 |
| 23.6 | 23.6 | 23.6 | 23.6 |
| 25.5 | 25.5 | 25.5 | 25.5 |
| 25.8 | 25.8 | 25.8 | 25.8 |
| 26.5 | 26.5 | 26.5 | 26.5 |
| 26.8 | 26.8 | 26.8 | 26.8 |
| 27.7 | 27.7 | 27.7 | 27.7 |
| 27.8 | 27.8 | 27.8 | 27.8 |
| 28.2 | 28.2 | 28.2 | 28.2 |
| 29.0 | 29.0 | 29.0 | 29.0 |
| 31.1 | 31.1 | 31.1 | 31.1 |
| 31.8 | 31.8 | 31.8 | 31.8 |
| 32.0 | 32.0 | 32.0 | 32.0 |
| 32.4 | 32.4 | 32.4 | 32.4 |
| 32.9 | 32.9 | 32.9 | 32.9 |
| 33.6 | 33.6 | 33.7 | 33.6 |
| 34.0 | 34.0 | 34.0 | 34.0 |
| 34.2 | 34.2 | 34.2 | 34.2 |
| 35.0 | 35.0 | 35.0 | 35.0 |
| 35.5 | 35.6 | 35.6 | 35.5 |
| 36.3 | 36.3 | 36.3 | 36.3 |
| 37.1 | 37.1 | 37.1 | 37.1 |
| 37.9 | 37.9 | 37.9 | 37.9 |
| 38.0 | 38.1 | 38.0 | 38.0 |
| 39.8 | 39.8 | 39.8 | 39.8 |
| 39.9 | 39.9 | 39.9 | 39.9 |
| 40.7 | 40.7 | 40.7 | 40.7 |
| 40.8 | 40.8 | 40.8 | 40.8 |
| 42.0 | 42.0 | 42.0 | 42.0 |
| 42.6 | 42.6 | 42.6 | 42.6 |
| 43.6 | 43.6 | 43.6 | 43.6 |
| 43.7 | 44.0 | 43.7 | 43.7 |
| 44.6 | 44.6 | 44.6 | 44.6 |
| 45.8 | 45.8 | 45.8 | 45.8 |
| 45.9 | 45.9 | 45.9 | 45.9 |
| 46.4 | 46.4 | 46.4 | 46.4 |
| 47.4 | 47.4 | 47.4 | 47.4 |
| 47.4 | 47.5 | 48.0 | 47.4 |
| 48.0 | 48.2 | 48.3 | 48.0 |
| 48.4 | 48.7 | 48.6 | 48.4 |
| 48.8 | 49.5 | 49.3 | 48.8 |
| 49.5 | 49.6 | 49.7 | 49.5 |
| 51.1 | 51.7 | 51.3 | 51.1 |
| 52.2 | 52.7 | 53.0 | 52.2 |
| 53.3 | 53.6 | 53.3 | 53.3 |
| 54.6 | 54.6 | 54.8 | 54.6 |
| 55.6 | 55.6 | 55.7 | 55.6 |
| 56.0 | 56.0 | 56.0 | 56.0 |
| 57.7 | 57.7 | 57.7 | 57.7 |
| 58.7 | 58.7 | 58.7 | 58.7 |
| 60.4 | 60.4 | 60.5 | 60.4 |
| 61.2 | 61.3 | 61.3 | 61.2 |
| 61.4 | 61.4 | 61.4 | 61.4 |
| 62.2 | 62.2 | 62.2 | 62.2 |
| 62.4 | 62.4 | 62.5 | 62.4 |
| 62.7 | 62.7 | 62.8 | 62.7 |
| 64.5 | 64.5 | 64.5 | 64.5 |
| 65.2 | 65.2 | 65.2 | 65.2 |
| 65.3 | 65.3 | 65.3 | 65.3 |
| 65.6 | 65.6 | 65.6 | 65.6 |
| 65.8 | 65.8 | 65.8 | 65.8 |
| 67.1 | 67.1 | 67.1 | 67.1 |
| 67.3 | 67.3 | 67.3 | 67.3 |
| 68.4 | 68.4 | 68.4 | 68.5 |
| 69.2 | 69.2 | 69.2 | 69.4 |
| 73.3 | 73.3 | 73.3 | 73.4 |
| 76.8 | 76.8 | 76.8 | 76.8 |
| 77.4 | 77.4 | 77.4 | 77.4 |
| 77.6 | 77.6 | 77.6 | 77.6 |
| 78.1 | 78.1 | 78.1 | 78.1 |
| 78.6 | 78.6 | 78.6 | 78.6 |
| 80.0 | 80.0 | 80.0 | 80.0 |
| 93.9 | 95.1 | 94.0 | 93.9 |
| 96.1 | 96.4 | 97.2 | 96.1 |
| 97.9 | 97.9 | 97.9 | 97.9 |
| 98.0 | 98.1 | 98.2 | 98.0 |
| 102.3 | 102.3 | 102.3 | 102.3 |
| 102.4 | 102.4 | 102.4 | 102.4 |
| 113.8 | 113.8 | 113.8 | 113.8 |
| 115.3 | 115.3 | 115.3 | 115.3 |
| 115.7 | 115.7 | 115.7 | 115.7 |
| 117.8 | 117.8 | 117.8 | 117.8 |
| 121.2 | 121.2 | 121.2 | 121.2 |
| 125.1 | 125.1 | 125.1 | 125.1 |
| 128.3 | 128.3 | 128.3 | 128.3 |
| 129.1 | 129.1 | 129.1 | 129.1 |
| 138.5 | 138.5 | 138.5 | 138.5 |
| 140.8 | 140.8 | 140.8 | 140.8 |
| 146.2 | 146.2 | 146.3 | 146.2 |
| 146.7 | 146.9 | 146.9 | 146.7 |
| 152.0 | 152.0 | 152.0 | 152.0 |
| 152.7 | 152.9 | 152.7 | 152.7 |
| 157.2 | 157.2 | 157.2 | 157.2 |
| 159.6 | 159.6 | 159.6 | 159.6 |
| 164.6 | 164.6 | 164.6 | 164.6 |
| 168.5 | 168.8 | 168.6 | 168.5 |
| 169.1 | 169.1 | 169.1 | 169.1 |
| 169.8 | 170.0 | 170.3 | 169.8 |
| 179.2 | 179.2 | 179.2 | 179.2 |
| 180.5 | 180.5 | 180.7 | 180.5 |
| 181.6 | 181.6 | 181.6 | 181.7 |
| 184.8 | 185.1 | 184.9 | 184.8 |
| 186.7 | 186.7 | 186.7 | 186.9 |
| 190.7 | 190.7 | 190.8 | 190.7 |
| 193.1 | 193.1 | 193.1 | 193.1 |
| 194.5 | 194.5 | 194.5 | 195.1 |
| 196.8 | 196.8 | 196.8 | 197.8 |
| 200.2 | 200.2 | 200.2 | 200.2 |
| 210.0 | 210.6 | 210.1 | 210.0 |
| 212.7 | 212.7 | 213.8 | 212.7 |
| 214.5 | 215.0 | 214.6 | 214.5 |
| 215.7 | 215.7 | 215.7 | 215.7 |
| 280.7 | 280.7 | 280.7 | 280.7 |
| 281.3 | 281.3 | 281.3 | 282.2 |
| 283.3 | 283.3 | 283.3 | 284.0 |
| 284.7 | 284.7 | 284.7 | 285.3 |

The Lyddane–Sachs–Teller relation checks the bookkeeping: the product of the squared frequencies with the field, over that without it, has to equal ε(0)/ε∞ along q. Along x the product is 1.222, and 8.138/6.662 = 1.222. Along y the product is 1.221, and 8.125/6.656 = 1.221. Along z the product is 1.059, and 5.966/5.636 = 1.059.

Over all directions the highest polar vibration reaches 285 cm⁻¹, against 285 without the field.

#### Error bars

The mean of ε∞ is 6.32 ± 0.02. Worked out again, it changes by 0.015 with ε∞ raised by the program's estimate of its error.

The mean static permittivity is 7.41 ± 0.02. Worked out again, it changes by 0.002 with every frequency raised by 0.03%, as the tests moved the first frozen mode, with its noise added in quadrature; by 0.013 with the Born charges raised by the program's estimate of their error; by 0.015 with ε∞ raised by the program's estimate of its error. In quadrature those give 0.019.

The error bars are numerical, and rounded up. They leave out the functional's own error, which is usually the larger, and all effects of temperature.

### Ordering F1-58 (P1)

#### The electrons' response

A steady field polarises the electrons while the nuclei stay where they are. Density-functional perturbation theory gives that response, local fields included, here in r²SCAN in our DFT code, starting from a mesh of 3×3×2 k-points. The cell is the one that was relaxed for the vibrations, in r²SCAN+rVV10, and the axes are its Cartesian ones. The gap in this run is 1.68 eV.

It printed the following, with the sites numbered from 0 in the order Au1, Au2, Au3, Au4, Au5, Au6, Au7, Au8, Au9, Au10, Au11, Au12, Au13, Au14, Au15, Au16, Au17, Au18, Au19, Au20, I1, I2, I3, I4, I5, I6, I7, I8, I9, I10, I11, I12, I13, I14, I15, I16, Cl1, Cl2, Cl3, Cl4.

```
  ε∞ (high-frequency dielectric tensor):
        6.693874     0.043585    -0.004200
        0.043585     6.593309    -0.002276
       -0.004200    -0.002276     5.624443
  Born effective charges Z* (e; rows j = field, columns β = displacement):
    site 0:
         0.70009   -0.01438   -0.21600
        -0.00867    0.84423    0.52394
        -0.13830    0.35417    0.82055
    site 1:
         0.61802    0.05092    0.27831
         0.08132    0.86016   -0.52375
         0.11316   -0.27974    0.87942
    site 2:
         0.82659    0.02547    0.53943
         0.04331    0.72521    0.20468
         0.26463    0.08016    0.79983
    site 3:
         0.76311    0.04819   -0.53328
         0.04741    0.69543   -0.15400
        -0.33225   -0.09422    0.80981
    site 4:
         0.70821   -0.11765   -0.11356
        -0.13520    0.65156    0.61368
        -0.06577    0.29839    0.89204
    site 5:
         0.82290   -0.04265    0.15903
        -0.03406    0.90454   -0.49669
         0.12794   -0.35845    0.80746
    site 6:
         0.76327    0.05233    0.51602
         0.01916    0.69211    0.15263
         0.28238    0.12706    0.79538
    site 7:
         0.81301    0.01974   -0.53530
         0.02306    0.72925   -0.18604
        -0.29843   -0.10991    0.80764
    site 8:
         0.77677   -0.07902   -0.12456
        -0.08246    0.79004    0.56280
        -0.11422    0.36107    0.85622
    site 9:
         0.76903   -0.10781    0.09809
        -0.11635    0.74404   -0.58017
         0.05803   -0.34531    0.85849
    site 10:
         0.87460    0.01295    0.51233
         0.02542    0.77434    0.19945
         0.31850    0.13559    0.78657
    site 11:
         0.72452    0.08025   -0.56122
         0.06335    0.68224   -0.15031
        -0.28492   -0.08483    0.80131
    site 12:
         0.75868   -0.00277   -0.22024
         0.01388    0.92082    0.49043
        -0.13853    0.35371    0.80148
    site 13:
         0.77858   -0.07238    0.10604
        -0.08248    0.78657   -0.53977
         0.09100   -0.35692    0.82560
    site 14:
         0.79323    0.00784    0.47923
         0.00640    0.62242    0.20545
         0.30512    0.12274    0.81647
    site 15:
         0.79196    0.00151   -0.53080
         0.02272    0.63729   -0.23794
        -0.29450   -0.06098    0.78405
    site 16:
         0.70915    0.02014   -0.24862
         0.01438    0.90349    0.47632
        -0.16020    0.32847    0.81290
    site 17:
         0.68281   -0.00448    0.20168
        -0.01070    0.85795   -0.47471
         0.11809   -0.32430    0.82739
    site 18:
         0.73225    0.07884    0.53611
         0.08096    0.66810    0.14615
         0.27691    0.07035    0.79423
    site 19:
         0.83128    0.04420   -0.53862
         0.03878    0.73070   -0.16313
        -0.32705   -0.11921    0.75819
    site 20:
        -0.70447   -0.08796   -0.09306
        -0.08375   -0.63297    0.11822
        -0.07788    0.11093   -0.71404
    site 21:
        -0.64934   -0.00831    0.02916
        -0.01551   -0.74992   -0.02191
         0.03648   -0.01462   -0.60452
    site 22:
        -0.67653    0.02659   -0.07647
         0.02713   -0.75315   -0.11579
        -0.05340   -0.05153   -0.62515
    site 23:
        -0.71358   -0.10066   -0.01978
        -0.08777   -0.65947    0.10277
        -0.02432    0.12841   -0.75039
    site 24:
        -0.77907   -0.08924    0.05581
        -0.09820   -0.61220   -0.01503
         0.06060   -0.05772   -0.53290
    site 25:
        -0.71199    0.01525    0.01314
         0.04102   -0.70523    0.12133
         0.07377    0.09512   -0.75388
    site 26:
        -0.71968   -0.00262    0.00114
         0.01085   -0.74684    0.00289
         0.00504   -0.01675   -0.89238
    site 27:
        -0.69958   -0.04099    0.02601
        -0.04301   -0.57708   -0.00519
        -0.00937   -0.01421   -0.72700
    site 28:
        -0.75190   -0.04268    0.06161
        -0.04012   -0.54914   -0.02861
         0.07642    0.02290   -0.65770
    site 29:
        -0.66173    0.06255    0.11176
         0.03917   -0.76648    0.02683
         0.08957    0.01413   -0.73729
    site 30:
        -0.70746    0.05160   -0.00550
         0.04840   -0.71851   -0.01349
        -0.05471   -0.04941   -0.92530
    site 31:
        -0.68392    0.00582    0.04521
         0.02321   -0.70630   -0.01716
         0.05477    0.00220   -0.87305
    site 32:
        -0.74966   -0.00369   -0.00874
        -0.00957   -0.61308   -0.10534
        -0.02928   -0.12103   -0.82542
    site 33:
        -0.65393   -0.01592    0.01652
        -0.02036   -0.74454   -0.09424
        -0.04468   -0.04964   -0.78650
    site 34:
        -0.69091    0.01334   -0.03570
         0.00677   -0.73448    0.09392
        -0.04588    0.04401   -0.70614
    site 35:
        -0.75088   -0.05495    0.05507
        -0.04463   -0.61266   -0.09606
         0.13459   -0.10976   -0.74609
    site 36:
        -1.17238   -0.07751   -0.01156
        -0.08429   -0.93237   -0.01822
         0.00411   -0.01625   -1.08854
    site 37:
        -0.94959    0.12424    0.01612
         0.09509   -1.12975   -0.03517
         0.00249   -0.04988   -1.18652
    site 38:
        -0.90831    0.09014    0.04051
         0.09953   -1.16137    0.00587
         0.02013    0.00482   -1.10553
    site 39:
        -0.90316    0.13374   -0.02532
         0.12580   -1.11495    0.02534
        -0.02004    0.03044   -1.09669
  Z* charge neutrality: 4.418e-1 e pre-enforcement
  solved inside a basis spanned on kpoints, on 6×6×4 k-points, taken by the longest dipole's decay: ε∞ is read to err by 1.0e-1, Z* by 1.4e-1 e
```

From the change between its meshes, our DFT code puts the error of ε∞ at 0.1 and that of the charges at 0.14 e.

The principal values of the electronic permittivity ε∞ are 5.624, 6.577 and 6.710, with a mean of 6.304. Their square roots, 2.372, 2.565 and 2.590, are the refractive indices well below the gap and above the vibrations.

#### Born charges

A Born charge Z*(αβ) is the dipole along α that appears for each Å that the atom moves along β, which is also the force along β in a field along α. The charges have to sum to zero over the cell. Our DFT code's raw ones missed that by 0.44 e, which it took off itself. The printed tensors come to the following in e, for one atom of each site:

| Site | Atoms | Mean | Principal values of the symmetric part |
| --- | --- | --- | --- |
| Au1 | 1 | 0.788 | 0.35 0.71 1.30 |
| Au2 | 1 | 0.786 | 0.34 0.73 1.29 |
| Au3 | 1 | 0.784 | 0.39 0.71 1.25 |
| Au4 | 1 | 0.756 | 0.35 0.68 1.25 |
| Au5 | 1 | 0.751 | 0.29 0.68 1.28 |
| Au6 | 1 | 0.845 | 0.41 0.81 1.32 |
| Au7 | 1 | 0.750 | 0.36 0.68 1.21 |
| Au8 | 1 | 0.783 | 0.37 0.73 1.25 |
| Au9 | 1 | 0.808 | 0.36 0.74 1.32 |
| Au10 | 1 | 0.791 | 0.33 0.74 1.30 |
| Au11 | 1 | 0.812 | 0.38 0.78 1.28 |
| Au12 | 1 | 0.736 | 0.34 0.65 1.22 |
| Au13 | 1 | 0.827 | 0.38 0.79 1.31 |
| Au14 | 1 | 0.797 | 0.36 0.75 1.29 |
| Au15 | 1 | 0.744 | 0.36 0.65 1.22 |
| Au16 | 1 | 0.738 | 0.34 0.65 1.22 |
| Au17 | 1 | 0.809 | 0.37 0.76 1.29 |
| Au18 | 1 | 0.789 | 0.40 0.70 1.27 |
| Au19 | 1 | 0.732 | 0.35 0.64 1.20 |
| Au20 | 1 | 0.773 | 0.34 0.72 1.26 |
| I1 | 1 | -0.684 | -0.80 -0.76 -0.49 |
| I2 | 1 | -0.668 | -0.75 -0.67 -0.58 |
| I3 | 1 | -0.685 | -0.79 -0.71 -0.55 |
| I4 | 1 | -0.708 | -0.84 -0.75 -0.53 |
| I5 | 1 | -0.641 | -0.83 -0.61 -0.49 |
| I6 | 1 | -0.724 | -0.84 -0.73 -0.60 |
| I7 | 1 | -0.786 | -0.89 -0.75 -0.72 |
| I8 | 1 | -0.668 | -0.73 -0.71 -0.56 |
| I9 | 1 | -0.653 | -0.79 -0.63 -0.54 |
| I10 | 1 | -0.722 | -0.81 -0.78 -0.58 |
| I11 | 1 | -0.784 | -0.93 -0.76 -0.66 |
| I12 | 1 | -0.754 | -0.89 -0.71 -0.67 |
| I13 | 1 | -0.729 | -0.88 -0.75 -0.56 |
| I14 | 1 | -0.728 | -0.84 -0.69 -0.65 |
| I15 | 1 | -0.711 | -0.80 -0.69 -0.64 |
| I16 | 1 | -0.703 | -0.85 -0.74 -0.52 |
| Cl1 | 1 | -1.064 | -1.20 -1.09 -0.91 |
| Cl2 | 1 | -1.089 | -1.23 -1.14 -0.90 |
| Cl3 | 1 | -1.058 | -1.19 -1.11 -0.87 |
| Cl4 | 1 | -1.038 | -1.19 -1.08 -0.84 |

The mean Born charges are +0.78 on Au (nominally +1), -0.71 on I (nominally -1) and -1.06 on Cl (nominally -1). A Born charge differs from the ion's own charge because electrons shift along the bonds as their lengths change. The nominal charges are only those assumed for the formula, and needn't be the ions' own.

#### The lattice's part

In a slow field the ions move too, along the modes that were calculated for the vibrations at Γ. A mode with the mass-weighted eigenvector e has the dipole p(α) = Σ Z*(αβ) e(β)/√m, summed over the atoms, and adds 4π(e²/4πε₀) p(α) p(β)/(V ω²) to the permittivity, where e²/4πε₀ = 14.400 eV Å.

For the mode that adds most, at 48 cm⁻¹ (A), |p|² is 0.03761 e²/amu, ω² is 0.00840 eV/Å²/amu and V is 1227.85 Å³. So it adds 4π × 14.400 × 0.03761/(1227.85 × 0.00840) = 0.660 to the trace, or 0.220 to the mean. All the real modes that carry a dipole follow.

| cm⁻¹ | Symmetry | Dipole p (e/√amu) | Δε xx | yy | zz | yz | xz | xy | Mean |
| --- | --- | --- | --- | --- | --- | --- | --- | --- | --- |
| 17.1 | A | 0.0023 -0.0047 -0.0008 | 0.001 | 0.003 | 0.000 | 0.000 | 0.000 | -0.001 | 0.001 |
| 17.9 | A | 0.0056 0.0021 0.0010 | 0.004 | 0.001 | 0.000 | 0.000 | 0.001 | 0.002 | 0.002 |
| 23.0 | A | -0.0022 -0.0015 0.0000 | 0.000 | 0.000 | 0.000 | 0.000 | 0.000 | 0.000 | 0.000 |
| 24.7 | A | 0.0021 -0.0007 -0.0007 | 0.000 | 0.000 | 0.000 | 0.000 | 0.000 | 0.000 | 0.000 |
| 25.4 | A | 0.0038 -0.0001 -0.0005 | 0.001 | 0.000 | 0.000 | 0.000 | 0.000 | 0.000 | 0.000 |
| 26.1 | A | 0.0009 0.0033 0.0004 | 0.000 | 0.001 | 0.000 | 0.000 | 0.000 | 0.000 | 0.000 |
| 26.8 | A | 0.0018 0.0000 -0.0002 | 0.000 | 0.000 | 0.000 | 0.000 | 0.000 | 0.000 | 0.000 |
| 27.7 | A | -0.0026 -0.0029 -0.0009 | 0.000 | 0.000 | 0.000 | 0.000 | 0.000 | 0.000 | 0.000 |
| 28.4 | A | -0.0018 -0.0031 -0.0017 | 0.000 | 0.000 | 0.000 | 0.000 | 0.000 | 0.000 | 0.000 |
| 29.2 | A | -0.0001 0.0034 -0.0035 | 0.000 | 0.001 | 0.001 | -0.001 | 0.000 | 0.000 | 0.000 |
| 29.5 | A | -0.0002 0.0022 -0.0016 | 0.000 | 0.000 | 0.000 | 0.000 | 0.000 | 0.000 | 0.000 |
| 29.9 | A | 0.0016 -0.0008 0.0024 | 0.000 | 0.000 | 0.000 | 0.000 | 0.000 | 0.000 | 0.000 |
| 31.2 | A | 0.0000 0.0012 -0.0005 | 0.000 | 0.000 | 0.000 | 0.000 | 0.000 | 0.000 | 0.000 |
| 32.0 | A | 0.0004 0.0007 0.0075 | 0.000 | 0.000 | 0.002 | 0.000 | 0.000 | 0.000 | 0.001 |
| 32.1 | A | 0.0021 -0.0066 0.0007 | 0.000 | 0.002 | 0.000 | 0.000 | 0.000 | -0.001 | 0.001 |
| 33.0 | A | -0.0017 0.0056 -0.0039 | 0.000 | 0.001 | 0.001 | -0.001 | 0.000 | 0.000 | 0.001 |
| 33.8 | A | -0.0035 -0.0021 -0.0062 | 0.000 | 0.000 | 0.001 | 0.000 | 0.001 | 0.000 | 0.001 |
| 33.9 | A | 0.0029 0.0064 -0.0078 | 0.000 | 0.001 | 0.002 | -0.002 | -0.001 | 0.001 | 0.001 |
| 34.0 | A | 0.0059 0.0051 -0.0004 | 0.001 | 0.001 | 0.000 | 0.000 | 0.000 | 0.001 | 0.001 |
| 34.8 | A | -0.0086 0.0000 0.0014 | 0.002 | 0.000 | 0.000 | 0.000 | 0.000 | 0.000 | 0.001 |
| 34.9 | A | -0.0040 0.0003 0.0053 | 0.001 | 0.000 | 0.001 | 0.000 | -0.001 | 0.000 | 0.000 |
| 35.8 | A | -0.0046 0.0016 -0.0035 | 0.001 | 0.000 | 0.000 | 0.000 | 0.001 | 0.000 | 0.000 |
| 37.1 | A | 0.0109 -0.0068 -0.0066 | 0.003 | 0.001 | 0.001 | 0.001 | -0.002 | -0.002 | 0.002 |
| 37.8 | A | 0.0012 -0.0148 0.0060 | 0.000 | 0.006 | 0.001 | -0.002 | 0.000 | 0.000 | 0.002 |
| 38.4 | A | 0.0188 -0.0085 0.0007 | 0.010 | 0.002 | 0.000 | 0.000 | 0.000 | -0.004 | 0.004 |
| 39.6 | A | 0.0008 0.0013 0.0011 | 0.000 | 0.000 | 0.000 | 0.000 | 0.000 | 0.000 | 0.000 |
| 40.0 | A | -0.0241 -0.0134 -0.0051 | 0.015 | 0.004 | 0.001 | 0.002 | 0.003 | 0.008 | 0.007 |
| 41.0 | A | 0.0061 0.0046 -0.0061 | 0.001 | 0.001 | 0.001 | -0.001 | -0.001 | 0.001 | 0.001 |
| 41.9 | A | 0.0131 -0.0016 0.0117 | 0.004 | 0.000 | 0.003 | 0.000 | 0.003 | 0.000 | 0.002 |
| 42.8 | A | 0.0118 -0.0066 -0.0003 | 0.003 | 0.001 | 0.000 | 0.000 | 0.000 | -0.002 | 0.001 |
| 43.5 | A | -0.0504 -0.0238 0.0079 | 0.054 | 0.012 | 0.001 | -0.004 | -0.008 | 0.025 | 0.022 |
| 44.0 | A | 0.0059 -0.0201 -0.0074 | 0.001 | 0.008 | 0.001 | 0.003 | -0.001 | -0.002 | 0.003 |
| 44.1 | A | -0.0489 -0.0367 -0.0076 | 0.049 | 0.028 | 0.001 | 0.006 | 0.008 | 0.037 | 0.026 |
| 44.2 | A | 0.0398 -0.0493 -0.0091 | 0.032 | 0.050 | 0.002 | 0.009 | -0.007 | -0.040 | 0.028 |
| 45.4 | A | -0.0045 -0.0343 -0.0037 | 0.000 | 0.023 | 0.000 | 0.002 | 0.000 | 0.003 | 0.008 |
| 46.0 | A | 0.0571 0.0046 -0.0032 | 0.062 | 0.000 | 0.000 | 0.000 | -0.004 | 0.005 | 0.021 |
| 47.0 | A | 0.0313 0.0967 -0.0100 | 0.018 | 0.170 | 0.002 | -0.018 | -0.006 | 0.055 | 0.063 |
| 47.4 | A | 0.0886 0.0661 -0.0038 | 0.140 | 0.078 | 0.000 | -0.004 | -0.006 | 0.104 | 0.073 |
| 47.8 | A | -0.0846 0.1744 0.0045 | 0.126 | 0.534 | 0.000 | 0.014 | -0.007 | -0.259 | 0.220 |
| 48.5 | A | -0.0893 0.0580 -0.0018 | 0.136 | 0.057 | 0.000 | -0.002 | 0.003 | -0.088 | 0.065 |
| 49.3 | A | 0.0001 0.0684 0.0059 | 0.000 | 0.077 | 0.001 | 0.007 | 0.000 | 0.000 | 0.026 |
| 50.3 | A | -0.0013 -0.0121 -0.0034 | 0.000 | 0.002 | 0.000 | 0.001 | 0.000 | 0.000 | 0.001 |
| 51.3 | A | -0.0648 0.0114 0.0060 | 0.064 | 0.002 | 0.001 | 0.001 | -0.006 | -0.011 | 0.022 |
| 52.1 | A | 0.0596 0.0569 -0.0060 | 0.053 | 0.048 | 0.001 | -0.005 | -0.005 | 0.050 | 0.034 |
| 53.0 | A | -0.0479 -0.0067 -0.0043 | 0.033 | 0.001 | 0.000 | 0.000 | 0.003 | 0.005 | 0.011 |
| 53.3 | A | -0.0330 -0.0089 -0.0093 | 0.015 | 0.001 | 0.001 | 0.001 | 0.004 | 0.004 | 0.006 |
| 54.3 | A | -0.0145 -0.0507 0.0021 | 0.003 | 0.035 | 0.000 | -0.001 | 0.000 | 0.010 | 0.013 |
| 55.9 | A | 0.0390 0.0140 0.0057 | 0.020 | 0.003 | 0.000 | 0.001 | 0.003 | 0.007 | 0.007 |
| 57.0 | A | -0.0796 -0.0093 -0.0188 | 0.078 | 0.001 | 0.004 | 0.002 | 0.018 | 0.009 | 0.028 |
| 58.3 | A | 0.0140 0.0260 0.0056 | 0.002 | 0.008 | 0.000 | 0.002 | 0.001 | 0.004 | 0.004 |
| 59.5 | A | 0.0032 -0.0252 0.0098 | 0.000 | 0.007 | 0.001 | -0.003 | 0.000 | -0.001 | 0.003 |
| 60.2 | A | 0.0214 -0.0005 -0.0082 | 0.005 | 0.000 | 0.001 | 0.000 | -0.002 | 0.000 | 0.002 |
| 61.1 | A | 0.0296 0.0123 0.0126 | 0.009 | 0.002 | 0.002 | 0.002 | 0.004 | 0.004 | 0.004 |
| 61.5 | A | 0.0021 0.0173 0.0078 | 0.000 | 0.003 | 0.001 | 0.001 | 0.000 | 0.000 | 0.001 |
| 62.0 | A | -0.0078 0.0013 -0.0008 | 0.001 | 0.000 | 0.000 | 0.000 | 0.000 | 0.000 | 0.000 |
| 62.4 | A | 0.0066 0.0023 0.0136 | 0.000 | 0.000 | 0.002 | 0.000 | 0.001 | 0.000 | 0.001 |
| 62.5 | A | -0.0009 0.0143 0.0040 | 0.000 | 0.002 | 0.000 | 0.001 | 0.000 | 0.000 | 0.001 |
| 63.2 | A | -0.0016 0.0069 0.0005 | 0.000 | 0.000 | 0.000 | 0.000 | 0.000 | 0.000 | 0.000 |
| 63.7 | A | -0.0002 0.0043 -0.0030 | 0.000 | 0.000 | 0.000 | 0.000 | 0.000 | 0.000 | 0.000 |
| 64.3 | A | -0.0060 0.0098 0.0068 | 0.000 | 0.001 | 0.000 | 0.001 | 0.000 | -0.001 | 0.001 |
| 65.3 | A | -0.0272 -0.0093 -0.0338 | 0.007 | 0.001 | 0.011 | 0.003 | 0.009 | 0.002 | 0.006 |
| 66.0 | A | -0.0076 -0.0022 0.0245 | 0.001 | 0.000 | 0.006 | 0.000 | -0.002 | 0.000 | 0.002 |
| 67.2 | A | -0.0108 -0.0065 0.0010 | 0.001 | 0.000 | 0.000 | 0.000 | 0.000 | 0.001 | 0.000 |
| 68.0 | A | -0.0063 -0.0029 0.0127 | 0.000 | 0.000 | 0.001 | 0.000 | -0.001 | 0.000 | 0.001 |
| 68.9 | A | 0.0116 0.0015 -0.0732 | 0.001 | 0.000 | 0.045 | -0.001 | -0.007 | 0.000 | 0.015 |
| 69.1 | A | 0.0170 0.0068 -0.0240 | 0.002 | 0.000 | 0.005 | -0.001 | -0.003 | 0.001 | 0.003 |
| 72.6 | A | -0.0276 -0.0068 0.0396 | 0.006 | 0.000 | 0.012 | -0.002 | -0.008 | 0.001 | 0.006 |
| 73.4 | A | -0.0060 0.0050 0.0017 | 0.000 | 0.000 | 0.000 | 0.000 | 0.000 | 0.000 | 0.000 |
| 74.1 | A | 0.0003 -0.0061 0.0051 | 0.000 | 0.000 | 0.000 | 0.000 | 0.000 | 0.000 | 0.000 |
| 75.4 | A | -0.0063 0.0035 0.0023 | 0.000 | 0.000 | 0.000 | 0.000 | 0.000 | 0.000 | 0.000 |
| 79.7 | A | -0.0049 -0.0060 -0.0013 | 0.000 | 0.000 | 0.000 | 0.000 | 0.000 | 0.000 | 0.000 |
| 80.1 | A | -0.0149 -0.0090 0.0022 | 0.001 | 0.001 | 0.000 | 0.000 | 0.000 | 0.001 | 0.001 |
| 81.5 | A | 0.0029 0.0008 -0.0005 | 0.000 | 0.000 | 0.000 | 0.000 | 0.000 | 0.000 | 0.000 |
| 92.9 | A | -0.2478 -0.0817 -0.0013 | 0.285 | 0.031 | 0.000 | 0.000 | 0.001 | 0.094 | 0.105 |
| 95.9 | A | 0.0234 0.0170 0.0056 | 0.002 | 0.001 | 0.000 | 0.000 | 0.001 | 0.002 | 0.001 |
| 97.4 | A | -0.0778 0.0437 0.0058 | 0.026 | 0.008 | 0.000 | 0.001 | -0.002 | -0.014 | 0.011 |
| 97.9 | A | -0.0100 0.1406 -0.0006 | 0.000 | 0.083 | 0.000 | 0.000 | 0.000 | -0.006 | 0.028 |
| 98.4 | A | 0.0346 -0.0309 -0.0029 | 0.005 | 0.004 | 0.000 | 0.000 | 0.000 | -0.004 | 0.003 |
| 107.0 | A | -0.0204 0.0023 0.0041 | 0.001 | 0.000 | 0.000 | 0.000 | 0.000 | 0.000 | 0.001 |
| 109.9 | A | -0.0022 0.0035 -0.0048 | 0.000 | 0.000 | 0.000 | 0.000 | 0.000 | 0.000 | 0.000 |
| 113.7 | A | 0.0066 -0.0263 -0.0091 | 0.000 | 0.002 | 0.000 | 0.001 | 0.000 | -0.001 | 0.001 |
| 118.1 | A | -0.0055 -0.0023 -0.0012 | 0.000 | 0.000 | 0.000 | 0.000 | 0.000 | 0.000 | 0.000 |
| 119.7 | A | -0.0132 -0.0002 -0.0055 | 0.000 | 0.000 | 0.000 | 0.000 | 0.000 | 0.000 | 0.000 |
| 121.1 | A | -0.0134 0.0018 0.0179 | 0.000 | 0.000 | 0.001 | 0.000 | -0.001 | 0.000 | 0.000 |
| 122.8 | A | -0.0128 -0.0053 0.0185 | 0.000 | 0.000 | 0.001 | 0.000 | -0.001 | 0.000 | 0.000 |
| 129.2 | A | -0.0007 -0.0054 0.0077 | 0.000 | 0.000 | 0.000 | 0.000 | 0.000 | 0.000 | 0.000 |
| 134.8 | A | 0.0001 0.0017 0.0067 | 0.000 | 0.000 | 0.000 | 0.000 | 0.000 | 0.000 | 0.000 |
| 135.9 | A | -0.0195 0.0136 0.0042 | 0.001 | 0.000 | 0.000 | 0.000 | 0.000 | -0.001 | 0.000 |
| 143.8 | A | 0.0074 0.0282 0.0068 | 0.000 | 0.002 | 0.000 | 0.000 | 0.000 | 0.000 | 0.001 |
| 144.5 | A | 0.0110 -0.0059 -0.0162 | 0.000 | 0.000 | 0.001 | 0.000 | 0.000 | 0.000 | 0.000 |
| 148.4 | A | 0.0595 -0.0581 -0.0087 | 0.006 | 0.006 | 0.000 | 0.001 | -0.001 | -0.006 | 0.004 |
| 149.3 | A | -0.1751 -0.0703 -0.0024 | 0.055 | 0.009 | 0.000 | 0.000 | 0.001 | 0.022 | 0.021 |
| 151.8 | A | -0.0100 -0.0780 0.0198 | 0.000 | 0.011 | 0.001 | -0.003 | 0.000 | 0.001 | 0.004 |
| 159.1 | A | 0.0244 0.0071 -0.0007 | 0.001 | 0.000 | 0.000 | 0.000 | 0.000 | 0.000 | 0.000 |
| 161.6 | A | 0.1412 0.0266 0.0028 | 0.031 | 0.001 | 0.000 | 0.000 | 0.001 | 0.006 | 0.011 |
| 162.9 | A | 0.0368 0.0215 0.0045 | 0.002 | 0.001 | 0.000 | 0.000 | 0.000 | 0.001 | 0.001 |
| 167.7 | A | -0.0048 -0.0478 -0.0070 | 0.000 | 0.003 | 0.000 | 0.000 | 0.000 | 0.000 | 0.001 |
| 171.6 | A | 0.0024 0.0042 0.0190 | 0.000 | 0.000 | 0.000 | 0.000 | 0.000 | 0.000 | 0.000 |
| 174.7 | A | -0.0007 -0.0162 -0.0187 | 0.000 | 0.000 | 0.000 | 0.000 | 0.000 | 0.000 | 0.000 |
| 175.3 | A | 0.0191 -0.1622 0.0317 | 0.000 | 0.034 | 0.001 | -0.007 | 0.001 | -0.004 | 0.012 |
| 176.4 | A | -0.0962 0.0330 -0.0034 | 0.012 | 0.001 | 0.000 | 0.000 | 0.000 | -0.004 | 0.004 |
| 183.0 | A | 0.0021 -0.0224 -0.0343 | 0.000 | 0.001 | 0.001 | 0.001 | 0.000 | 0.000 | 0.001 |
| 187.3 | A | 0.0375 0.0189 0.0031 | 0.002 | 0.000 | 0.000 | 0.000 | 0.000 | 0.001 | 0.001 |
| 188.0 | A | -0.0263 0.1092 0.0937 | 0.001 | 0.014 | 0.010 | 0.012 | -0.003 | -0.003 | 0.008 |
| 188.5 | A | -0.0487 0.0472 0.0759 | 0.003 | 0.003 | 0.006 | 0.004 | -0.004 | -0.003 | 0.004 |
| 192.5 | A | 0.0181 -0.0181 0.0278 | 0.000 | 0.000 | 0.001 | -0.001 | 0.001 | 0.000 | 0.001 |
| 195.7 | A | -0.0343 -0.0064 0.0598 | 0.001 | 0.000 | 0.004 | 0.000 | -0.002 | 0.000 | 0.002 |
| 196.4 | A | 0.0219 -0.0437 0.2710 | 0.000 | 0.002 | 0.076 | -0.012 | 0.006 | -0.001 | 0.026 |
| 199.8 | A | -0.0095 0.0268 0.0832 | 0.000 | 0.001 | 0.007 | 0.002 | -0.001 | 0.000 | 0.003 |
| 211.0 | A | 0.0910 -0.3012 -0.0072 | 0.007 | 0.082 | 0.000 | 0.002 | -0.001 | -0.025 | 0.030 |
| 213.1 | A | 0.2014 0.0166 0.0013 | 0.036 | 0.000 | 0.000 | 0.000 | 0.000 | 0.003 | 0.012 |
| 213.6 | A | 0.0141 -0.1294 -0.0030 | 0.000 | 0.015 | 0.000 | 0.000 | 0.000 | -0.002 | 0.005 |
| 217.7 | A | 0.0007 0.0087 0.0196 | 0.000 | 0.000 | 0.000 | 0.000 | 0.000 | 0.000 | 0.000 |
| 281.0 | A | 0.0029 -0.0011 -0.2502 | 0.000 | 0.000 | 0.032 | 0.000 | 0.000 | 0.000 | 0.011 |
| 282.8 | A | 0.0065 -0.0013 -0.2248 | 0.000 | 0.000 | 0.025 | 0.000 | -0.001 | 0.000 | 0.008 |
| 283.2 | A | 0.0021 0.0011 -0.1082 | 0.000 | 0.000 | 0.006 | 0.000 | 0.000 | 0.000 | 0.002 |
| 287.6 | A | -0.0075 0.0032 -0.2275 | 0.000 | 0.000 | 0.025 | 0.000 | 0.001 | 0.000 | 0.008 |

With ε∞, the static permittivity is:

```
 8.145   0.029  -0.024
 0.029   8.092   0.013
-0.024   0.013   5.945
```

Its principal values are 5.94, 8.08 and 8.16, with a mean of 7.39, of which the lattice gives 15%. It is the value at fixed cell shape, harmonic and at 0 K.

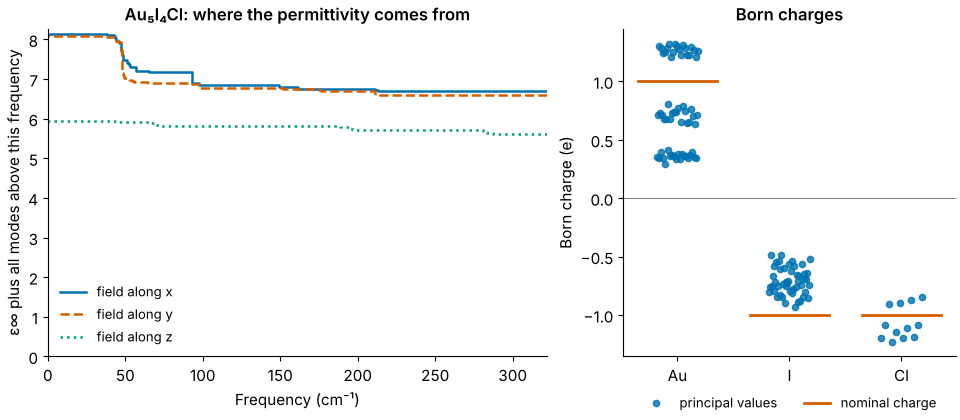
Left: the diagonal entries of the permittivity of ordering F1-58 (P1), as ε∞ plus what each real polar mode adds, summed from the highest mode down, so that they reach the static values at zero frequency. Right: the three principal values of the Born charge of each site, by element.

#### Longitudinal modes

A long longitudinal wave of polarisation carries its own field, which stiffens it. For a wave along the unit vector q, the dynamical matrix gains 4π(e²/4πε₀) (q·p)(q·p)′/(V q·ε∞·q) between any two polar modes. The table has the polar modes' frequencies in cm⁻¹, in order, without that field and for waves along each axis. A row needn't be one mode throughout, since the field mixes them.

| No field | q along x | q along y | q along z |
| --- | --- | --- | --- |
| 17.1 | 17.1 | 17.1 | 17.1 |
| 17.9 | 17.9 | 17.9 | 17.9 |
| 23.0 | 23.0 | 23.0 | 23.0 |
| 24.7 | 24.7 | 24.7 | 24.7 |
| 25.4 | 25.4 | 25.4 | 25.4 |
| 26.1 | 26.1 | 26.1 | 26.1 |
| 26.8 | 26.8 | 26.8 | 26.8 |
| 27.7 | 27.7 | 27.7 | 27.7 |
| 28.4 | 28.4 | 28.4 | 28.4 |
| 29.2 | 29.2 | 29.2 | 29.2 |
| 29.5 | 29.5 | 29.5 | 29.5 |
| 29.9 | 29.9 | 29.9 | 29.9 |
| 31.2 | 31.2 | 31.2 | 31.2 |
| 32.0 | 32.0 | 32.0 | 32.0 |
| 32.1 | 32.1 | 32.1 | 32.1 |
| 33.0 | 33.0 | 33.0 | 33.0 |
| 33.8 | 33.8 | 33.8 | 33.8 |
| 33.9 | 33.9 | 33.9 | 33.9 |
| 34.0 | 34.0 | 34.0 | 34.0 |
| 34.8 | 34.8 | 34.8 | 34.8 |
| 34.9 | 34.9 | 34.9 | 34.9 |
| 35.8 | 35.8 | 35.8 | 35.8 |
| 37.1 | 37.1 | 37.1 | 37.1 |
| 37.8 | 37.8 | 37.8 | 37.8 |
| 38.4 | 38.5 | 38.4 | 38.4 |
| 39.6 | 39.6 | 39.6 | 39.6 |
| 40.0 | 40.0 | 40.0 | 40.0 |
| 41.0 | 41.0 | 41.0 | 41.0 |
| 41.9 | 42.0 | 41.9 | 42.0 |
| 42.8 | 42.8 | 42.8 | 42.8 |
| 43.5 | 43.6 | 43.5 | 43.5 |
| 44.0 | 44.0 | 44.0 | 44.0 |
| 44.1 | 44.2 | 44.1 | 44.1 |
| 44.2 | 44.4 | 44.3 | 44.2 |
| 45.4 | 45.4 | 45.4 | 45.4 |
| 46.0 | 46.1 | 46.0 | 46.0 |
| 47.0 | 47.0 | 47.1 | 47.0 |
| 47.4 | 47.6 | 47.4 | 47.4 |
| 47.8 | 48.1 | 48.4 | 47.8 |
| 48.5 | 49.2 | 49.0 | 48.5 |
| 49.3 | 49.3 | 50.3 | 49.3 |
| 50.3 | 50.3 | 50.7 | 50.3 |
| 51.3 | 51.5 | 51.4 | 51.3 |
| 52.1 | 52.3 | 52.5 | 52.1 |
| 53.0 | 53.1 | 53.0 | 53.0 |
| 53.3 | 53.5 | 53.3 | 53.3 |
| 54.3 | 54.3 | 54.6 | 54.3 |
| 55.9 | 56.0 | 55.9 | 55.9 |
| 57.0 | 57.4 | 57.0 | 57.0 |
| 58.3 | 58.3 | 58.3 | 58.3 |
| 59.5 | 59.5 | 59.5 | 59.5 |
| 60.2 | 60.2 | 60.2 | 60.2 |
| 61.1 | 61.2 | 61.1 | 61.1 |
| 61.5 | 61.5 | 61.5 | 61.5 |
| 62.0 | 62.0 | 62.0 | 62.0 |
| 62.4 | 62.4 | 62.4 | 62.4 |
| 62.5 | 62.5 | 62.5 | 62.5 |
| 63.2 | 63.2 | 63.2 | 63.2 |
| 63.7 | 63.7 | 63.7 | 63.7 |
| 64.3 | 64.3 | 64.3 | 64.3 |
| 65.3 | 65.3 | 65.3 | 65.4 |
| 66.0 | 66.0 | 66.0 | 66.1 |
| 67.2 | 67.2 | 67.2 | 67.2 |
| 68.0 | 68.0 | 68.0 | 68.0 |
| 68.9 | 68.9 | 68.9 | 69.1 |
| 69.1 | 69.2 | 69.1 | 69.2 |
| 72.6 | 72.7 | 72.6 | 72.7 |
| 73.4 | 73.4 | 73.4 | 73.4 |
| 74.1 | 74.1 | 74.1 | 74.1 |
| 75.4 | 75.4 | 75.4 | 75.4 |
| 79.7 | 79.7 | 79.7 | 79.7 |
| 80.1 | 80.1 | 80.1 | 80.1 |
| 81.5 | 81.5 | 81.5 | 81.5 |
| 92.9 | 94.7 | 93.1 | 92.9 |
| 95.9 | 95.9 | 95.9 | 95.9 |
| 97.4 | 97.7 | 97.5 | 97.4 |
| 97.9 | 97.9 | 98.3 | 97.9 |
| 98.4 | 98.4 | 98.6 | 98.4 |
| 107.0 | 107.0 | 107.0 | 107.0 |
| 109.9 | 109.9 | 109.9 | 109.9 |
| 113.7 | 113.7 | 113.7 | 113.7 |
| 118.1 | 118.1 | 118.1 | 118.1 |
| 119.7 | 119.7 | 119.7 | 119.7 |
| 121.1 | 121.2 | 121.2 | 121.2 |
| 122.8 | 122.8 | 122.8 | 122.8 |
| 129.2 | 129.2 | 129.2 | 129.2 |
| 134.8 | 134.8 | 134.8 | 134.8 |
| 135.9 | 135.9 | 135.9 | 135.9 |
| 143.8 | 143.8 | 143.9 | 143.8 |
| 144.5 | 144.5 | 144.5 | 144.5 |
| 148.4 | 148.4 | 148.4 | 148.4 |
| 149.3 | 150.0 | 149.4 | 149.3 |
| 151.8 | 151.8 | 152.0 | 151.8 |
| 159.1 | 159.1 | 159.1 | 159.1 |
| 161.6 | 162.0 | 161.6 | 161.6 |
| 162.9 | 163.0 | 163.0 | 162.9 |
| 167.7 | 167.7 | 167.7 | 167.7 |
| 171.6 | 171.6 | 171.6 | 171.6 |
| 174.7 | 174.7 | 174.7 | 174.7 |
| 175.3 | 175.3 | 175.7 | 175.3 |
| 176.4 | 176.6 | 176.5 | 176.4 |
| 183.0 | 183.0 | 183.0 | 183.0 |
| 187.3 | 187.3 | 187.3 | 187.3 |
| 188.0 | 188.0 | 188.2 | 188.1 |
| 188.5 | 188.5 | 188.6 | 188.6 |
| 192.5 | 192.5 | 192.5 | 192.5 |
| 195.7 | 195.7 | 195.7 | 195.7 |
| 196.4 | 196.4 | 196.4 | 197.7 |
| 199.8 | 199.8 | 199.8 | 200.0 |
| 211.0 | 211.1 | 212.2 | 211.0 |
| 213.1 | 213.6 | 213.2 | 213.1 |
| 213.6 | 213.8 | 214.1 | 213.6 |
| 217.7 | 217.7 | 217.7 | 217.7 |
| 281.0 | 281.0 | 281.0 | 281.5 |
| 282.8 | 282.8 | 282.8 | 283.1 |
| 283.2 | 283.2 | 283.2 | 283.8 |
| 287.6 | 287.6 | 287.6 | 288.4 |

The Lyddane–Sachs–Teller relation checks the bookkeeping: the product of the squared frequencies with the field, over that without it, has to equal ε(0)/ε∞ along q. Along x the product is 1.217, and 8.145/6.694 = 1.217. Along y the product is 1.227, and 8.092/6.593 = 1.227. Along z the product is 1.057, and 5.945/5.624 = 1.057.

Over all directions the highest polar vibration reaches 288 cm⁻¹, against 288 without the field.

#### Error bars

The mean of ε∞ is 6.30 ± 0.10. Worked out again, it changes by 0.100 with ε∞ raised by the program's estimate of its error.

The mean static permittivity is 7.39 ± 0.30. Worked out again, it changes by 0.002 with every frequency raised by 0.03%, as the tests moved the first frozen mode, with its noise added in quadrature; by 0.272 with the Born charges raised by the program's estimate of their error; by 0.100 with ε∞ raised by the program's estimate of its error. In quadrature those give 0.290.

The error bars are numerical, and rounded up. They leave out the functional's own error, which is usually the larger, and all effects of temperature.

### Ordering F1-128 (P1)

#### The electrons' response

A steady field polarises the electrons while the nuclei stay where they are. Density-functional perturbation theory gives that response, local fields included, here in r²SCAN in our DFT code, starting from a mesh of 3×3×2 k-points. The cell is the one that was relaxed for the vibrations, in r²SCAN+rVV10, and the axes are its Cartesian ones. The gap in this run is 1.72 eV.

It printed the following, with the sites numbered from 0 in the order Au1, Au2, Au3, Au4, Au5, Au6, Au7, Au8, Au9, Au10, Au11, Au12, Au13, Au14, Au15, Au16, Au17, Au18, Au19, Au20, I1, I2, I3, I4, I5, I6, I7, I8, I9, I10, I11, I12, I13, I14, I15, I16, Cl1, Cl2, Cl3, Cl4.

```
  ε∞ (high-frequency dielectric tensor):
        6.651413     0.003653    -0.003093
        0.003653     6.617897    -0.012876
       -0.003093    -0.012876     5.626542
  Born effective charges Z* (e; rows j = field, columns β = displacement):
    site 0:
         0.68584   -0.07959   -0.13932
        -0.08939    0.72253    0.54219
        -0.11434    0.31676    0.83841
    site 1:
         0.74783   -0.04487    0.14107
        -0.05025    0.84328   -0.48487
         0.09592   -0.32660    0.80322
    site 2:
         0.73207    0.08122    0.52914
         0.07243    0.69600    0.12033
         0.29871    0.08903    0.82198
    site 3:
         0.71738    0.08379   -0.56242
         0.08231    0.70013   -0.12346
        -0.32809   -0.08368    0.85275
    site 4:
         0.69344   -0.06755   -0.14712
        -0.09449    0.70288    0.59414
        -0.10642    0.27298    0.84348
    site 5:
         0.76733   -0.04192    0.12578
        -0.06988    0.79133   -0.54976
         0.11487   -0.30957    0.81382
    site 6:
         0.83148   -0.03006    0.50731
        -0.01454    0.65655    0.24562
         0.29093    0.12378    0.85551
    site 7:
         0.88363    0.03248   -0.49593
         0.02703    0.78647   -0.16954
        -0.34474   -0.12583    0.75266
    site 8:
         0.71367   -0.00049   -0.22540
         0.00678    0.86418    0.51797
        -0.13713    0.35205    0.80536
    site 9:
         0.76320   -0.06283    0.14474
        -0.07938    0.81095   -0.53006
         0.08741   -0.31895    0.76895
    site 10:
         0.79586    0.06700    0.53795
         0.07312    0.75486    0.13522
         0.34448    0.09890    0.84107
    site 11:
         0.76622    0.00502   -0.57053
         0.02060    0.64490   -0.22744
        -0.28559   -0.06123    0.83950
    site 12:
         0.80323   -0.03785   -0.19897
        -0.02687    0.89205    0.48602
        -0.10100    0.31364    0.78279
    site 13:
         0.74904   -0.03284    0.16675
        -0.02912    0.83305   -0.50663
         0.10385   -0.32042    0.83234
    site 14:
         0.78511    0.01738    0.51463
         0.00560    0.61363    0.19651
         0.28737    0.12600    0.81708
    site 15:
         0.80527    0.08374   -0.53965
         0.07625    0.72899   -0.11579
        -0.36443   -0.09130    0.78807
    site 16:
         0.72134    0.00403   -0.22394
         0.00915    0.86356    0.53729
        -0.13195    0.33477    0.78733
    site 17:
         0.61323    0.03560    0.27348
         0.07692    0.82174   -0.54203
         0.06543   -0.26189    0.86975
    site 18:
         0.90527    0.04468    0.49767
         0.06384    0.81546    0.18874
         0.33056    0.10539    0.75604
    site 19:
         0.83986   -0.01663   -0.51595
        -0.00427    0.65837   -0.23466
        -0.31914   -0.12026    0.83483
    site 20:
        -0.74165   -0.06435   -0.00094
        -0.07420   -0.66546    0.08727
         0.02242    0.09272   -0.76905
    site 21:
        -0.67690    0.01257    0.00318
         0.01019   -0.72930    0.10833
        -0.01069    0.05239   -0.71534
    site 22:
        -0.67060    0.02481   -0.01130
         0.02090   -0.72443    0.00132
        -0.04703    0.06025   -0.90047
    site 23:
        -0.69929   -0.06022   -0.06544
        -0.05832   -0.67010    0.04556
        -0.03511    0.05276   -0.84636
    site 24:
        -0.77664   -0.01597    0.12591
        -0.01004   -0.60012   -0.01282
         0.09612   -0.02079   -0.63127
    site 25:
        -0.62735    0.03323   -0.08574
         0.03701   -0.69899   -0.06536
         0.01093   -0.03384   -0.73283
    site 26:
        -0.63264    0.06815    0.02618
         0.04474   -0.73211   -0.02341
         0.03677   -0.06132   -0.88360
    site 27:
        -0.77585   -0.00080    0.02856
        -0.00090   -0.65831   -0.09688
         0.01162   -0.11336   -0.85890
    site 28:
        -0.62339    0.06710    0.10344
         0.04375   -0.72289    0.05008
         0.08050    0.04033   -0.73483
    site 29:
        -0.77425    0.00265    0.00466
        -0.02203   -0.65855   -0.05640
         0.00030   -0.12435   -0.92314
    site 30:
        -0.69562   -0.00242    0.01805
         0.00918   -0.72092   -0.03667
        -0.00806   -0.03361   -0.87544
    site 31:
        -0.69508    0.06623    0.01771
         0.08471   -0.68337    0.08326
         0.01013    0.05248   -0.72727
    site 32:
        -0.81143   -0.02272    0.04355
        -0.03683   -0.61476   -0.05716
         0.03192   -0.01928   -0.67550
    site 33:
        -0.67995   -0.06164   -0.07156
        -0.04551   -0.66694    0.01368
        -0.01353    0.03197   -0.61958
    site 34:
        -0.62848    0.05677    0.01515
         0.05759   -0.79530   -0.05952
        -0.00500   -0.01843   -0.43620
    site 35:
        -0.74453   -0.06347    0.00448
        -0.06668   -0.66096    0.07566
         0.02140    0.03365   -0.72275
    site 36:
        -0.90968    0.07532   -0.00347
         0.10489   -1.17363   -0.05162
        -0.01559   -0.03612   -0.98716
    site 37:
        -1.09960   -0.10998   -0.05084
        -0.11670   -0.93273   -0.02999
        -0.04237   -0.00780   -1.13610
    site 38:
        -0.91641    0.07800    0.03984
         0.10026   -1.17280    0.00572
         0.01142   -0.01016   -1.08408
    site 39:
        -1.14097   -0.12357    0.03931
        -0.13783   -0.91926   -0.06082
         0.05711   -0.05106   -1.04505
  Z* charge neutrality: 4.520e-1 e pre-enforcement
  solved inside a basis spanned on kpoints, on 6×6×4 k-points, taken by the longest dipole's decay: ε∞ is read to err by 1.0e-1, Z* by 1.4e-1 e
```

From the change between its meshes, our DFT code puts the error of ε∞ at 0.1 and that of the charges at 0.14 e.

The principal values of the electronic permittivity ε∞ are 5.626, 6.618 and 6.652, with a mean of 6.299. Their square roots, 2.372, 2.572 and 2.579, are the refractive indices well below the gap and above the vibrations.

#### Born charges

A Born charge Z*(αβ) is the dipole along α that appears for each Å that the atom moves along β, which is also the force along β in a field along α. The charges have to sum to zero over the cell. Our DFT code's raw ones missed that by 0.45 e, which it took off itself. The printed tensors come to the following in e, for one atom of each site:

| Site | Atoms | Mean | Principal values of the symmetric part |
| --- | --- | --- | --- |
| Au1 | 1 | 0.749 | 0.35 0.65 1.25 |
| Au2 | 1 | 0.798 | 0.41 0.73 1.26 |
| Au3 | 1 | 0.750 | 0.36 0.66 1.22 |
| Au4 | 1 | 0.757 | 0.33 0.67 1.27 |
| Au5 | 1 | 0.747 | 0.33 0.65 1.25 |
| Au6 | 1 | 0.791 | 0.37 0.74 1.26 |
| Au7 | 1 | 0.781 | 0.37 0.71 1.27 |
| Au8 | 1 | 0.808 | 0.37 0.78 1.27 |
| Au9 | 1 | 0.794 | 0.35 0.74 1.30 |
| Au10 | 1 | 0.781 | 0.36 0.73 1.25 |
| Au11 | 1 | 0.797 | 0.37 0.72 1.29 |
| Au12 | 1 | 0.750 | 0.35 0.65 1.25 |
| Au13 | 1 | 0.826 | 0.41 0.79 1.27 |
| Au14 | 1 | 0.805 | 0.40 0.74 1.27 |
| Au15 | 1 | 0.739 | 0.36 0.63 1.23 |
| Au16 | 1 | 0.774 | 0.34 0.70 1.28 |
| Au17 | 1 | 0.791 | 0.34 0.75 1.29 |
| Au18 | 1 | 0.768 | 0.35 0.70 1.26 |
| Au19 | 1 | 0.826 | 0.39 0.79 1.29 |
| Au20 | 1 | 0.778 | 0.36 0.70 1.28 |
| I1 | 1 | -0.725 | -0.84 -0.74 -0.59 |
| I2 | 1 | -0.707 | -0.80 -0.68 -0.64 |
| I3 | 1 | -0.765 | -0.91 -0.72 -0.66 |
| I4 | 1 | -0.739 | -0.87 -0.75 -0.60 |
| I5 | 1 | -0.669 | -0.84 -0.61 -0.56 |
| I6 | 1 | -0.686 | -0.77 -0.70 -0.59 |
| I7 | 1 | -0.749 | -0.90 -0.74 -0.61 |
| I8 | 1 | -0.764 | -0.91 -0.77 -0.61 |
| I9 | 1 | -0.694 | -0.79 -0.75 -0.54 |
| I10 | 1 | -0.785 | -0.95 -0.77 -0.63 |
| I11 | 1 | -0.764 | -0.88 -0.71 -0.70 |
| I12 | 1 | -0.702 | -0.79 -0.73 -0.59 |
| I13 | 1 | -0.701 | -0.82 -0.69 -0.59 |
| I14 | 1 | -0.655 | -0.73 -0.66 -0.57 |
| I15 | 1 | -0.620 | -0.82 -0.61 -0.43 |
| I16 | 1 | -0.709 | -0.80 -0.72 -0.61 |
| Cl1 | 1 | -1.023 | -1.21 -0.98 -0.88 |
| Cl2 | 1 | -1.056 | -1.20 -1.10 -0.88 |
| Cl3 | 1 | -1.058 | -1.20 -1.09 -0.89 |
| Cl4 | 1 | -1.035 | -1.20 -1.07 -0.83 |

The mean Born charges are +0.78 on Au (nominally +1), -0.71 on I (nominally -1) and -1.04 on Cl (nominally -1). A Born charge differs from the ion's own charge because electrons shift along the bonds as their lengths change. The nominal charges are only those assumed for the formula, and needn't be the ions' own.

#### The lattice's part

In a slow field the ions move too, along the modes that were calculated for the vibrations at Γ. A mode with the mass-weighted eigenvector e has the dipole p(α) = Σ Z*(αβ) e(β)/√m, summed over the atoms, and adds 4π(e²/4πε₀) p(α) p(β)/(V ω²) to the permittivity, where e²/4πε₀ = 14.400 eV Å.

For the mode that adds most, at 48 cm⁻¹ (A), |p|² is 0.02169 e²/amu, ω² is 0.00863 eV/Å²/amu and V is 1229.72 Å³. So it adds 4π × 14.400 × 0.02169/(1229.72 × 0.00863) = 0.370 to the trace, or 0.123 to the mean. All the real modes that carry a dipole follow.

| cm⁻¹ | Symmetry | Dipole p (e/√amu) | Δε xx | yy | zz | yz | xz | xy | Mean |
| --- | --- | --- | --- | --- | --- | --- | --- | --- | --- |
| 17.0 | A | 0.0056 0.0023 -0.0010 | 0.004 | 0.001 | 0.000 | 0.000 | -0.001 | 0.002 | 0.002 |
| 17.4 | A | -0.0010 0.0049 0.0011 | 0.000 | 0.003 | 0.000 | 0.001 | 0.000 | -0.001 | 0.001 |
| 22.3 | A | 0.0001 -0.0007 -0.0026 | 0.000 | 0.000 | 0.001 | 0.000 | 0.000 | 0.000 | 0.000 |
| 23.3 | A | 0.0020 0.0005 0.0003 | 0.000 | 0.000 | 0.000 | 0.000 | 0.000 | 0.000 | 0.000 |
| 26.0 | A | 0.0063 0.0018 0.0048 | 0.002 | 0.000 | 0.001 | 0.001 | 0.002 | 0.001 | 0.001 |
| 26.3 | A | 0.0018 0.0016 0.0026 | 0.000 | 0.000 | 0.000 | 0.000 | 0.000 | 0.000 | 0.000 |
| 26.8 | A | 0.0040 -0.0049 -0.0015 | 0.001 | 0.001 | 0.000 | 0.000 | 0.000 | -0.001 | 0.001 |
| 27.4 | A | -0.0029 0.0003 0.0006 | 0.000 | 0.000 | 0.000 | 0.000 | 0.000 | 0.000 | 0.000 |
| 28.2 | A | 0.0011 0.0026 -0.0002 | 0.000 | 0.000 | 0.000 | 0.000 | 0.000 | 0.000 | 0.000 |
| 28.6 | A | -0.0017 -0.0004 0.0005 | 0.000 | 0.000 | 0.000 | 0.000 | 0.000 | 0.000 | 0.000 |
| 29.5 | A | -0.0005 0.0052 0.0030 | 0.000 | 0.001 | 0.000 | 0.001 | 0.000 | 0.000 | 0.001 |
| 30.5 | A | -0.0053 0.0024 0.0064 | 0.001 | 0.000 | 0.002 | 0.001 | -0.001 | -0.001 | 0.001 |
| 30.9 | A | -0.0086 0.0011 0.0041 | 0.003 | 0.000 | 0.001 | 0.000 | -0.001 | 0.000 | 0.001 |
| 32.0 | A | -0.0080 0.0002 -0.0043 | 0.003 | 0.000 | 0.001 | 0.000 | 0.001 | 0.000 | 0.001 |
| 32.6 | A | -0.0025 -0.0020 -0.0019 | 0.000 | 0.000 | 0.000 | 0.000 | 0.000 | 0.000 | 0.000 |
| 33.0 | A | 0.0055 -0.0062 0.0057 | 0.001 | 0.001 | 0.001 | -0.001 | 0.001 | -0.001 | 0.001 |
| 33.4 | A | -0.0047 -0.0013 -0.0046 | 0.001 | 0.000 | 0.001 | 0.000 | 0.001 | 0.000 | 0.001 |
| 33.6 | A | -0.0041 -0.0007 -0.0027 | 0.001 | 0.000 | 0.000 | 0.000 | 0.000 | 0.000 | 0.000 |
| 33.9 | A | -0.0077 0.0016 0.0028 | 0.002 | 0.000 | 0.000 | 0.000 | -0.001 | 0.000 | 0.001 |
| 34.3 | A | 0.0117 -0.0041 0.0041 | 0.005 | 0.001 | 0.001 | -0.001 | 0.002 | -0.002 | 0.002 |
| 35.7 | A | 0.0005 0.0062 -0.0015 | 0.000 | 0.001 | 0.000 | 0.000 | 0.000 | 0.000 | 0.000 |
| 36.1 | A | 0.0046 0.0069 0.0034 | 0.001 | 0.001 | 0.000 | 0.001 | 0.000 | 0.001 | 0.001 |
| 36.5 | A | 0.0037 -0.0071 -0.0060 | 0.000 | 0.002 | 0.001 | 0.001 | -0.001 | -0.001 | 0.001 |
| 37.6 | A | 0.0027 0.0061 0.0019 | 0.000 | 0.001 | 0.000 | 0.000 | 0.000 | 0.000 | 0.000 |
| 38.4 | A | -0.0011 0.0114 -0.0006 | 0.000 | 0.004 | 0.000 | 0.000 | 0.000 | 0.000 | 0.001 |
| 38.8 | A | 0.0020 -0.0277 0.0017 | 0.000 | 0.020 | 0.000 | -0.001 | 0.000 | -0.002 | 0.007 |
| 39.0 | A | -0.0085 0.0071 -0.0050 | 0.002 | 0.001 | 0.001 | -0.001 | 0.001 | -0.002 | 0.001 |
| 40.1 | A | -0.0093 0.0115 -0.0085 | 0.002 | 0.003 | 0.002 | -0.002 | 0.002 | -0.003 | 0.002 |
| 41.6 | A | -0.0129 0.0080 -0.0125 | 0.004 | 0.001 | 0.004 | -0.002 | 0.004 | -0.002 | 0.003 |
| 43.6 | A | 0.0279 -0.0844 -0.0139 | 0.016 | 0.150 | 0.004 | 0.025 | -0.008 | -0.050 | 0.057 |
| 43.8 | A | 0.0894 0.0173 0.0022 | 0.166 | 0.006 | 0.000 | 0.001 | 0.004 | 0.032 | 0.058 |
| 44.5 | A | -0.0050 0.0086 0.0133 | 0.001 | 0.001 | 0.004 | 0.002 | -0.001 | -0.001 | 0.002 |
| 44.6 | A | -0.0181 -0.0261 -0.0016 | 0.007 | 0.014 | 0.000 | 0.001 | 0.001 | 0.010 | 0.007 |
| 45.0 | A | -0.0166 -0.0377 0.0056 | 0.005 | 0.028 | 0.001 | -0.004 | -0.002 | 0.012 | 0.011 |
| 45.0 | A | -0.0152 -0.0087 0.0029 | 0.005 | 0.001 | 0.000 | 0.000 | -0.001 | 0.003 | 0.002 |
| 46.3 | A | 0.0639 -0.0347 -0.0011 | 0.076 | 0.023 | 0.000 | 0.001 | -0.001 | -0.041 | 0.033 |
| 46.7 | A | 0.0642 0.0029 0.0001 | 0.076 | 0.000 | 0.000 | 0.000 | 0.000 | 0.003 | 0.025 |
| 47.3 | A | 0.0405 0.0764 -0.0025 | 0.029 | 0.104 | 0.000 | -0.003 | -0.002 | 0.055 | 0.045 |
| 47.9 | A | -0.0347 -0.0591 0.0117 | 0.021 | 0.061 | 0.002 | -0.012 | -0.007 | 0.036 | 0.028 |
| 48.4 | A | 0.1064 -0.1018 -0.0032 | 0.193 | 0.177 | 0.000 | 0.006 | -0.006 | -0.185 | 0.123 |
| 48.9 | A | -0.1098 -0.0760 0.0038 | 0.202 | 0.097 | 0.000 | -0.005 | -0.007 | 0.140 | 0.100 |
| 49.1 | A | 0.0778 0.0471 -0.0030 | 0.100 | 0.037 | 0.000 | -0.002 | -0.004 | 0.061 | 0.046 |
| 51.0 | A | 0.0118 0.0460 -0.0050 | 0.002 | 0.032 | 0.000 | -0.004 | -0.001 | 0.008 | 0.012 |
| 51.3 | A | 0.0794 0.0050 -0.0047 | 0.096 | 0.000 | 0.000 | 0.000 | -0.006 | 0.006 | 0.032 |
| 52.8 | A | -0.0318 0.1123 -0.0025 | 0.015 | 0.181 | 0.000 | -0.004 | 0.001 | -0.051 | 0.065 |
| 53.5 | A | -0.0187 -0.0095 0.0085 | 0.005 | 0.001 | 0.001 | -0.001 | -0.002 | 0.002 | 0.002 |
| 54.3 | A | 0.0204 -0.0038 -0.0011 | 0.006 | 0.000 | 0.000 | 0.000 | 0.000 | -0.001 | 0.002 |
| 55.8 | A | -0.0166 -0.0614 -0.0105 | 0.004 | 0.048 | 0.001 | 0.008 | 0.002 | 0.013 | 0.018 |
| 56.1 | A | 0.0632 -0.0229 0.0206 | 0.051 | 0.007 | 0.005 | -0.006 | 0.017 | -0.018 | 0.021 |
| 58.3 | A | -0.0084 -0.0068 0.0029 | 0.001 | 0.001 | 0.000 | 0.000 | 0.000 | 0.001 | 0.000 |
| 59.1 | A | -0.0284 -0.0365 -0.0297 | 0.009 | 0.015 | 0.010 | 0.012 | 0.010 | 0.012 | 0.012 |
| 59.9 | A | 0.0261 -0.0339 0.0102 | 0.008 | 0.013 | 0.001 | -0.004 | 0.003 | -0.010 | 0.007 |
| 60.4 | A | 0.0051 -0.0158 -0.0089 | 0.000 | 0.003 | 0.001 | 0.002 | -0.001 | -0.001 | 0.001 |
| 61.5 | A | -0.0091 -0.0080 -0.0089 | 0.001 | 0.001 | 0.001 | 0.001 | 0.001 | 0.001 | 0.001 |
| 61.6 | A | -0.0354 -0.0030 -0.0066 | 0.013 | 0.000 | 0.000 | 0.000 | 0.002 | 0.001 | 0.005 |
| 62.0 | A | 0.0096 -0.0152 0.0117 | 0.001 | 0.002 | 0.001 | -0.002 | 0.001 | -0.002 | 0.002 |
| 63.1 | A | 0.0063 0.0044 -0.0063 | 0.000 | 0.000 | 0.000 | 0.000 | 0.000 | 0.000 | 0.000 |
| 63.3 | A | 0.0096 0.0040 0.0231 | 0.001 | 0.000 | 0.005 | 0.001 | 0.002 | 0.000 | 0.002 |
| 64.3 | A | 0.0044 0.0013 -0.0142 | 0.000 | 0.000 | 0.002 | 0.000 | -0.001 | 0.000 | 0.001 |
| 65.0 | A | 0.0090 -0.0013 -0.0300 | 0.001 | 0.000 | 0.009 | 0.000 | -0.003 | 0.000 | 0.003 |
| 65.2 | A | -0.0067 0.0063 -0.0038 | 0.000 | 0.000 | 0.000 | 0.000 | 0.000 | 0.000 | 0.000 |
| 66.0 | A | -0.0057 0.0055 -0.0068 | 0.000 | 0.000 | 0.000 | 0.000 | 0.000 | 0.000 | 0.000 |
| 66.1 | A | -0.0008 0.0018 0.0077 | 0.000 | 0.000 | 0.001 | 0.000 | 0.000 | 0.000 | 0.000 |
| 68.0 | A | -0.0053 0.0056 0.0157 | 0.000 | 0.000 | 0.002 | 0.001 | -0.001 | 0.000 | 0.001 |
| 68.3 | A | -0.0079 0.0018 0.0311 | 0.001 | 0.000 | 0.008 | 0.000 | -0.002 | 0.000 | 0.003 |
| 71.6 | A | -0.0105 -0.0061 0.0688 | 0.001 | 0.000 | 0.037 | -0.003 | -0.006 | 0.001 | 0.013 |
| 73.8 | A | 0.0202 0.0025 -0.0285 | 0.003 | 0.000 | 0.006 | -0.001 | -0.004 | 0.000 | 0.003 |
| 76.4 | A | 0.0021 -0.0102 0.0025 | 0.000 | 0.001 | 0.000 | 0.000 | 0.000 | 0.000 | 0.000 |
| 76.6 | A | 0.0004 -0.0001 -0.0006 | 0.000 | 0.000 | 0.000 | 0.000 | 0.000 | 0.000 | 0.000 |
| 77.4 | A | -0.0001 -0.0022 -0.0001 | 0.000 | 0.000 | 0.000 | 0.000 | 0.000 | 0.000 | 0.000 |
| 77.5 | A | -0.0042 0.0015 0.0002 | 0.000 | 0.000 | 0.000 | 0.000 | 0.000 | 0.000 | 0.000 |
| 78.3 | A | 0.0075 0.0046 -0.0066 | 0.000 | 0.000 | 0.000 | 0.000 | 0.000 | 0.000 | 0.000 |
| 79.0 | A | -0.0022 -0.0015 0.0025 | 0.000 | 0.000 | 0.000 | 0.000 | 0.000 | 0.000 | 0.000 |
| 92.9 | A | -0.0603 0.1995 0.0129 | 0.017 | 0.184 | 0.001 | 0.012 | -0.004 | -0.056 | 0.067 |
| 96.3 | A | -0.0528 0.0559 -0.0103 | 0.012 | 0.013 | 0.000 | -0.002 | 0.002 | -0.013 | 0.009 |
| 97.0 | A | 0.1925 0.0749 -0.0007 | 0.158 | 0.024 | 0.000 | 0.000 | -0.001 | 0.061 | 0.060 |
| 98.8 | A | 0.0491 0.0131 0.0057 | 0.010 | 0.001 | 0.000 | 0.000 | 0.001 | 0.003 | 0.004 |
| 101.5 | A | 0.0001 -0.0168 -0.0003 | 0.000 | 0.001 | 0.000 | 0.000 | 0.000 | 0.000 | 0.000 |
| 102.5 | A | 0.0003 0.0149 -0.0013 | 0.000 | 0.001 | 0.000 | 0.000 | 0.000 | 0.000 | 0.000 |
| 112.1 | A | -0.0093 -0.0072 -0.0037 | 0.000 | 0.000 | 0.000 | 0.000 | 0.000 | 0.000 | 0.000 |
| 114.4 | A | -0.0389 -0.0011 0.0176 | 0.005 | 0.000 | 0.001 | 0.000 | -0.002 | 0.000 | 0.002 |
| 115.8 | A | -0.0141 -0.0024 0.0028 | 0.001 | 0.000 | 0.000 | 0.000 | 0.000 | 0.000 | 0.000 |
| 118.1 | A | -0.0050 0.0166 0.0079 | 0.000 | 0.001 | 0.000 | 0.000 | 0.000 | 0.000 | 0.000 |
| 122.1 | A | 0.0030 -0.0035 0.0055 | 0.000 | 0.000 | 0.000 | 0.000 | 0.000 | 0.000 | 0.000 |
| 123.5 | A | -0.0024 -0.0019 -0.0013 | 0.000 | 0.000 | 0.000 | 0.000 | 0.000 | 0.000 | 0.000 |
| 129.8 | A | 0.0064 0.0074 -0.0043 | 0.000 | 0.000 | 0.000 | 0.000 | 0.000 | 0.000 | 0.000 |
| 131.5 | A | 0.0033 -0.0109 -0.0068 | 0.000 | 0.000 | 0.000 | 0.000 | 0.000 | 0.000 | 0.000 |
| 140.9 | A | -0.0006 0.0013 0.0103 | 0.000 | 0.000 | 0.000 | 0.000 | 0.000 | 0.000 | 0.000 |
| 141.1 | A | -0.0027 -0.0020 -0.0079 | 0.000 | 0.000 | 0.000 | 0.000 | 0.000 | 0.000 | 0.000 |
| 144.1 | A | 0.0395 -0.0003 0.0001 | 0.003 | 0.000 | 0.000 | 0.000 | 0.000 | 0.000 | 0.001 |
| 146.7 | A | -0.0362 0.0845 0.0124 | 0.002 | 0.013 | 0.000 | 0.002 | -0.001 | -0.006 | 0.005 |
| 151.2 | A | 0.1516 0.0527 -0.0066 | 0.040 | 0.005 | 0.000 | -0.001 | -0.002 | 0.014 | 0.015 |
| 153.1 | A | -0.0479 0.1240 -0.0124 | 0.004 | 0.026 | 0.000 | -0.003 | 0.001 | -0.010 | 0.010 |
| 156.9 | A | 0.0105 -0.0047 0.0019 | 0.000 | 0.000 | 0.000 | 0.000 | 0.000 | 0.000 | 0.000 |
| 160.8 | A | -0.0158 0.0040 0.0045 | 0.000 | 0.000 | 0.000 | 0.000 | 0.000 | 0.000 | 0.000 |
| 166.6 | A | -0.1485 -0.0464 -0.0050 | 0.032 | 0.003 | 0.000 | 0.000 | 0.001 | 0.010 | 0.012 |
| 168.0 | A | -0.0180 0.0421 -0.0173 | 0.000 | 0.003 | 0.000 | -0.001 | 0.000 | -0.001 | 0.001 |
| 168.7 | A | -0.0406 0.1574 0.0017 | 0.002 | 0.035 | 0.000 | 0.000 | 0.000 | -0.009 | 0.012 |
| 172.4 | A | 0.0017 -0.0029 0.0105 | 0.000 | 0.000 | 0.000 | 0.000 | 0.000 | 0.000 | 0.000 |
| 176.7 | A | -0.0023 -0.0029 0.0208 | 0.000 | 0.000 | 0.001 | 0.000 | 0.000 | 0.000 | 0.000 |
| 178.9 | A | 0.0030 0.0178 -0.0090 | 0.000 | 0.000 | 0.000 | 0.000 | 0.000 | 0.000 | 0.000 |
| 183.3 | A | -0.0702 -0.0494 -0.0100 | 0.006 | 0.003 | 0.000 | 0.001 | 0.001 | 0.004 | 0.003 |
| 184.3 | A | -0.0551 0.1194 0.0482 | 0.004 | 0.017 | 0.003 | 0.007 | -0.003 | -0.008 | 0.008 |
| 186.2 | A | 0.0011 0.0101 -0.1249 | 0.000 | 0.000 | 0.018 | -0.001 | 0.000 | 0.000 | 0.006 |
| 190.4 | A | 0.0000 0.0075 -0.0817 | 0.000 | 0.000 | 0.007 | -0.001 | 0.000 | 0.000 | 0.002 |
| 192.7 | A | -0.0063 0.0124 -0.0296 | 0.000 | 0.000 | 0.001 | 0.000 | 0.000 | 0.000 | 0.000 |
| 194.9 | A | 0.0601 0.0200 -0.0057 | 0.004 | 0.000 | 0.000 | 0.000 | 0.000 | 0.001 | 0.001 |
| 196.7 | A | 0.0004 0.0136 -0.2787 | 0.000 | 0.000 | 0.080 | -0.004 | 0.000 | 0.000 | 0.027 |
| 200.4 | A | 0.0112 -0.0228 -0.0176 | 0.000 | 0.001 | 0.000 | 0.000 | 0.000 | 0.000 | 0.000 |
| 209.0 | A | -0.0717 0.1988 -0.0019 | 0.005 | 0.036 | 0.000 | 0.000 | 0.000 | -0.013 | 0.014 |
| 211.5 | A | 0.2501 0.1024 0.0071 | 0.056 | 0.009 | 0.000 | 0.001 | 0.002 | 0.023 | 0.022 |
| 213.9 | A | 0.0589 -0.1640 -0.0072 | 0.003 | 0.024 | 0.000 | 0.001 | 0.000 | -0.008 | 0.009 |
| 217.4 | A | -0.0890 -0.0452 0.0235 | 0.007 | 0.002 | 0.000 | -0.001 | -0.002 | 0.003 | 0.003 |
| 280.9 | A | -0.0046 0.0072 0.2755 | 0.000 | 0.000 | 0.038 | 0.001 | -0.001 | 0.000 | 0.013 |
| 283.0 | A | -0.0040 -0.0002 -0.1077 | 0.000 | 0.000 | 0.006 | 0.000 | 0.000 | 0.000 | 0.002 |
| 284.0 | A | -0.0050 -0.0105 -0.2337 | 0.000 | 0.000 | 0.027 | 0.001 | 0.001 | 0.000 | 0.009 |
| 286.3 | A | -0.0013 -0.0074 -0.1442 | 0.000 | 0.000 | 0.010 | 0.001 | 0.000 | 0.000 | 0.003 |

With ε∞, the static permittivity is:

```
 8.172   0.026  -0.021
 0.026   8.073   0.004
-0.021   0.004   5.947
```

Its principal values are 5.95, 8.07 and 8.18, with a mean of 7.40, of which the lattice gives 15%. It is the value at fixed cell shape, harmonic and at 0 K.

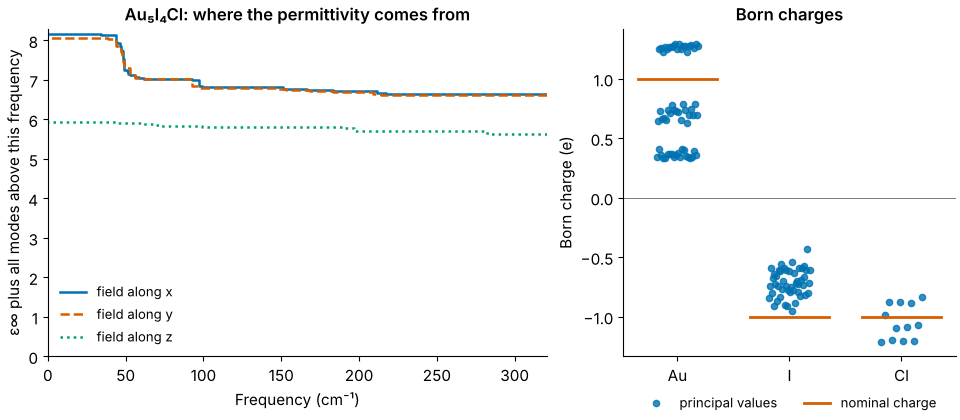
Left: the diagonal entries of the permittivity of ordering F1-128 (P1), as ε∞ plus what each real polar mode adds, summed from the highest mode down, so that they reach the static values at zero frequency. Right: the three principal values of the Born charge of each site, by element.

#### Longitudinal modes

A long longitudinal wave of polarisation carries its own field, which stiffens it. For a wave along the unit vector q, the dynamical matrix gains 4π(e²/4πε₀) (q·p)(q·p)′/(V q·ε∞·q) between any two polar modes. The table has the polar modes' frequencies in cm⁻¹, in order, without that field and for waves along each axis. A row needn't be one mode throughout, since the field mixes them.

| No field | q along x | q along y | q along z |
| --- | --- | --- | --- |
| 17.0 | 17.0 | 17.0 | 17.0 |
| 17.4 | 17.4 | 17.4 | 17.4 |
| 22.3 | 22.3 | 22.3 | 22.3 |
| 23.3 | 23.3 | 23.3 | 23.3 |
| 26.0 | 26.0 | 26.0 | 26.0 |
| 26.3 | 26.3 | 26.3 | 26.3 |
| 26.8 | 26.8 | 26.8 | 26.8 |
| 27.4 | 27.4 | 27.4 | 27.4 |
| 28.2 | 28.2 | 28.2 | 28.2 |
| 28.6 | 28.6 | 28.6 | 28.6 |
| 29.5 | 29.5 | 29.5 | 29.5 |
| 30.5 | 30.5 | 30.5 | 30.5 |
| 30.9 | 30.9 | 30.9 | 30.9 |
| 32.0 | 32.0 | 32.0 | 32.0 |
| 32.6 | 32.6 | 32.6 | 32.6 |
| 33.0 | 33.0 | 33.0 | 33.0 |
| 33.4 | 33.4 | 33.4 | 33.4 |
| 33.6 | 33.6 | 33.6 | 33.6 |
| 33.9 | 33.9 | 33.9 | 33.9 |
| 34.3 | 34.3 | 34.3 | 34.3 |
| 35.7 | 35.7 | 35.7 | 35.7 |
| 36.1 | 36.1 | 36.1 | 36.1 |
| 36.5 | 36.5 | 36.5 | 36.5 |
| 37.6 | 37.6 | 37.6 | 37.6 |
| 38.4 | 38.4 | 38.4 | 38.4 |
| 38.8 | 38.8 | 38.8 | 38.8 |
| 39.0 | 39.0 | 39.0 | 39.0 |
| 40.1 | 40.1 | 40.1 | 40.1 |
| 41.6 | 41.6 | 41.6 | 41.6 |
| 43.6 | 43.6 | 43.8 | 43.6 |
| 43.8 | 44.1 | 43.9 | 43.8 |
| 44.5 | 44.5 | 44.5 | 44.5 |
| 44.6 | 44.7 | 44.7 | 44.6 |
| 45.0 | 45.0 | 45.0 | 45.0 |
| 45.0 | 45.1 | 45.1 | 45.0 |
| 46.3 | 46.4 | 46.3 | 46.3 |
| 46.7 | 46.9 | 46.7 | 46.7 |
| 47.3 | 47.4 | 47.5 | 47.3 |
| 47.9 | 47.9 | 48.0 | 47.9 |
| 48.4 | 48.6 | 48.7 | 48.4 |
| 48.9 | 49.0 | 49.0 | 48.9 |
| 49.1 | 50.3 | 49.8 | 49.1 |
| 51.0 | 51.1 | 51.2 | 51.0 |
| 51.3 | 52.1 | 51.3 | 51.3 |
| 52.8 | 53.0 | 53.5 | 52.8 |
| 53.5 | 53.6 | 53.7 | 53.5 |
| 54.3 | 54.3 | 54.3 | 54.3 |
| 55.8 | 55.8 | 56.0 | 55.8 |
| 56.1 | 56.4 | 56.2 | 56.1 |
| 58.3 | 58.3 | 58.3 | 58.3 |
| 59.1 | 59.1 | 59.2 | 59.1 |
| 59.9 | 60.0 | 60.0 | 59.9 |
| 60.4 | 60.4 | 60.4 | 60.4 |
| 61.5 | 61.5 | 61.5 | 61.5 |
| 61.6 | 61.7 | 61.6 | 61.6 |
| 62.0 | 62.1 | 62.1 | 62.1 |
| 63.1 | 63.1 | 63.1 | 63.1 |
| 63.3 | 63.3 | 63.3 | 63.3 |
| 64.3 | 64.3 | 64.3 | 64.3 |
| 65.0 | 65.0 | 65.0 | 65.1 |
| 65.2 | 65.2 | 65.2 | 65.2 |
| 66.0 | 66.0 | 66.0 | 66.0 |
| 66.1 | 66.1 | 66.1 | 66.1 |
| 68.0 | 68.0 | 68.0 | 68.0 |
| 68.3 | 68.3 | 68.3 | 68.3 |
| 71.6 | 71.6 | 71.6 | 71.8 |
| 73.8 | 73.8 | 73.8 | 73.8 |
| 76.4 | 76.4 | 76.4 | 76.4 |
| 76.6 | 76.6 | 76.6 | 76.6 |
| 77.4 | 77.4 | 77.4 | 77.4 |
| 77.5 | 77.5 | 77.5 | 77.5 |
| 78.3 | 78.3 | 78.3 | 78.3 |
| 79.0 | 79.0 | 79.0 | 79.0 |
| 92.9 | 93.0 | 94.1 | 93.0 |
| 96.3 | 96.3 | 96.4 | 96.3 |
| 97.0 | 98.1 | 97.3 | 97.0 |
| 98.8 | 99.0 | 98.8 | 98.8 |
| 101.5 | 101.5 | 101.5 | 101.5 |
| 102.5 | 102.5 | 102.6 | 102.5 |
| 112.1 | 112.1 | 112.1 | 112.1 |
| 114.4 | 114.5 | 114.4 | 114.4 |
| 115.8 | 115.8 | 115.8 | 115.8 |
| 118.1 | 118.1 | 118.1 | 118.1 |
| 122.1 | 122.1 | 122.1 | 122.1 |
| 123.5 | 123.5 | 123.5 | 123.5 |
| 129.8 | 129.8 | 129.8 | 129.8 |
| 131.5 | 131.5 | 131.5 | 131.5 |
| 140.9 | 140.9 | 140.9 | 140.9 |
| 141.1 | 141.1 | 141.1 | 141.1 |
| 144.1 | 144.1 | 144.1 | 144.1 |
| 146.7 | 146.7 | 146.8 | 146.7 |
| 151.2 | 151.6 | 151.2 | 151.2 |
| 153.1 | 153.1 | 153.4 | 153.1 |
| 156.9 | 156.9 | 156.9 | 156.9 |
| 160.8 | 160.9 | 160.8 | 160.8 |
| 166.6 | 167.0 | 166.6 | 166.6 |
| 168.0 | 168.1 | 168.1 | 168.1 |
| 168.7 | 168.7 | 169.1 | 168.7 |
| 172.4 | 172.4 | 172.4 | 172.4 |
| 176.7 | 176.7 | 176.7 | 176.7 |
| 178.9 | 178.9 | 178.9 | 178.9 |
| 183.3 | 183.4 | 183.3 | 183.3 |
| 184.3 | 184.3 | 184.5 | 184.3 |
| 186.2 | 186.2 | 186.2 | 186.5 |
| 190.4 | 190.4 | 190.4 | 190.5 |
| 192.7 | 192.7 | 192.7 | 192.7 |
| 194.9 | 195.0 | 194.9 | 194.9 |
| 196.7 | 196.7 | 196.7 | 198.1 |
| 200.4 | 200.4 | 200.4 | 200.4 |
| 209.0 | 209.0 | 209.5 | 209.0 |
| 211.5 | 212.4 | 211.7 | 211.5 |
| 213.9 | 214.0 | 214.4 | 213.9 |
| 217.4 | 217.5 | 217.4 | 217.4 |
| 280.9 | 280.9 | 280.9 | 281.6 |
| 283.0 | 283.0 | 283.0 | 283.1 |
| 284.0 | 284.0 | 284.0 | 284.8 |
| 286.3 | 286.3 | 286.3 | 286.8 |

The Lyddane–Sachs–Teller relation checks the bookkeeping: the product of the squared frequencies with the field, over that without it, has to equal ε(0)/ε∞ along q. Along x the product is 1.229, and 8.172/6.651 = 1.229. Along y the product is 1.220, and 8.073/6.618 = 1.220. Along z the product is 1.057, and 5.947/5.627 = 1.057.

Over all directions the highest polar vibration reaches 287 cm⁻¹, against 286 without the field.

#### Error bars

The mean of ε∞ is 6.30 ± 0.10. Worked out again, it changes by 0.100 with ε∞ raised by the program's estimate of its error.

The mean static permittivity is 7.40 ± 0.30. Worked out again, it changes by 0.002 with every frequency raised by 0.03%, as the tests moved the first frozen mode, with its noise added in quadrature; by 0.278 with the Born charges raised by the program's estimate of their error; by 0.100 with ε∞ raised by the program's estimate of its error. In quadrature those give 0.295.

The error bars are numerical, and rounded up. They leave out the functional's own error, which is usually the larger, and all effects of temperature.

Weighted over these orderings, which stand for 87% of the polymorph, the mean of ε∞ is 6.31 ± 0.07, with a spread among them of 0.01, and that of the static permittivity is 7.4 ± 0.2, with a spread among them of 0.0.

```
Our DFT code, r²SCAN, ε∞ and the Born charges: 40 atoms (P1 at rest), 3×3×2 k-points, 500 eV, 14 s on one NVIDIA H100 GPU
Our DFT code, r²SCAN, ε∞ and the Born charges: 40 atoms (P1 at rest), 3×3×2 k-points, 500 eV, 7.9 min on one NVIDIA GB200 GPU
Our DFT code, r²SCAN, ε∞ and the Born charges: 40 atoms (P1 at rest), 3×3×2 k-points, 500 eV, 7.7 min on one NVIDIA GB200 GPU
```

### Limits

The static value is harmonic, at 0 K and fixed cell shape, and leaves out any conduction by ions or electrons. The gap in r²SCAN is 1.71 eV. Such functionals usually make gaps too narrow, which makes ε∞ too high.

## Piezoelectricity, polarisation and second harmonics: polymorph F1 of Au5I4Cl

Polymorph F1 of Au5I4Cl has several orderings, and each that is calculated stands for those nearest to it. At 300 K, ordering F1-219 (P1) stands for 35%, ordering F1-58 (P1) stands for 33% and ordering F1-128 (P1) stands for 19% of the polymorph. Orderings that stand for the other 13% weren't taken further.

### Ordering F1-219 (P1)

#### Strained cells

The point group 1 has no inversion centre, so a strain can polarise the crystal. The relaxed cell was strained in each of the six ways, in both senses, with the atoms held at their fractional places. Each cell gave its polarisation as a Berry phase, its stress and its forces, in r²SCAN+rVV10 in our DFT code, on a mesh of 4×4×3 k-points. Shears are engineering strains, and a positive stress is a tension. The phases are along the cell's three vectors, in cycles, and only their changes mean anything. For each cell our DFT code printed the axis, the mesh, and the electronic, ionic and total phases, and returned the stress in GPa, as xx, yy, zz, yz, xz and xy, and the forces in eV/Å:

```
strain xx +1%
b1 4×4×3 -0.97521123 333.99397595 333.01876472
b2 4×4×3 0.16395150 328.84267712 329.00662861
b3 4×4×3 0.67028217 337.28148873 337.95177090
stress 0.4818 0.2523 0.5132 0.0005 0.0009 -0.0256
Au1 0.00457 -0.00289 0.00015
Au2 0.02634 -0.00978 -0.00691
Au3 0.00034 0.00016 -0.00293
Au4 0.00060 0.00274 -0.00132
Au5 -0.00395 -0.00166 0.00076
Au6 -0.00292 0.00254 -0.00038
Au7 -0.00202 0.00085 -0.00083
Au8 0.00336 0.00450 0.00104
Au9 -0.02659 0.00915 -0.00536
Au10 -0.02050 0.00791 0.00507
Au11 0.00004 -0.00142 0.00019
Au12 0.00169 0.00181 -0.00076
Au13 0.02425 -0.00724 0.00360
Au14 0.00596 -0.00411 -0.00132
Au15 -0.00369 -0.00314 -0.00102
Au16 -0.00054 -0.00052 -0.00189
Au17 0.00132 0.00227 -0.00212
Au18 -0.00889 0.00340 0.00008
Au19 -0.00018 -0.00410 -0.00005
Au20 0.00091 -0.00057 -0.00011
Cl1 -0.00215 -0.00013 -0.11742
Cl2 0.00377 0.00315 -0.04769
Cl3 0.00139 0.00075 0.12011
Cl4 -0.00546 -0.00421 -0.04888
I1 -0.00903 -0.00550 -0.04123
I2 -0.00205 -0.00100 0.03452
I3 -0.00663 0.00030 0.11906
I4 -0.00510 -0.00299 -0.12493
I5 0.00269 -0.00122 -0.04197
I6 0.00031 0.00280 0.04596
I7 0.00055 0.00194 0.13175
I8 -0.00283 -0.00158 -0.12566
I9 0.00706 0.00714 -0.03569
I10 0.00144 0.00065 0.04864
I11 0.01263 -0.00064 0.12711
I12 0.00111 0.00278 -0.11877
I13 0.00054 -0.00094 0.04561
I14 0.00746 0.00297 -0.11873
I15 0.00084 -0.00052 0.04315
I16 -0.00663 -0.00366 0.11918

strain xx -1%
b1 4×4×3 -0.97550000 333.99397595 333.01847595
b2 4×4×3 0.16389541 328.84267712 329.00657252
b3 4×4×3 0.67072839 337.28148873 337.95221712
stress -0.5316 -0.2696 -0.5460 0.0008 0.0010 0.0349
Au1 -0.00463 0.00306 -0.00029
Au2 -0.03029 0.01129 0.00772
Au3 -0.00039 -0.00093 0.00217
Au4 -0.00059 -0.00298 0.00175
Au5 0.00403 0.00124 0.00003
Au6 0.00282 -0.00200 0.00113
Au7 0.00241 -0.00147 -0.00041
Au8 -0.00414 -0.00491 0.00089
Au9 0.03094 -0.01045 0.00657
Au10 0.02371 -0.00909 -0.00552
Au11 0.00004 0.00094 -0.00108
Au12 -0.00157 -0.00182 0.00002
Au13 -0.02754 0.00915 -0.00500
Au14 -0.00789 0.00511 0.00258
Au15 0.00526 0.00459 0.00068
Au16 0.00050 0.00165 0.00107
Au17 -0.00005 -0.00288 0.00318
Au18 0.00966 -0.00426 -0.00016
Au19 -0.00055 0.00421 0.00170
Au20 -0.00074 0.00098 0.00102
Cl1 0.00163 -0.00072 0.11961
Cl2 -0.00487 -0.00489 0.04706
Cl3 -0.00117 -0.00023 -0.12252
Cl4 0.00505 0.00407 0.04736
I1 0.01044 0.00571 0.04423
I2 0.00162 0.00151 -0.03620
I3 0.00607 -0.00040 -0.12262
I4 0.00633 0.00285 0.12965
I5 -0.00305 0.00185 0.04296
I6 0.00026 -0.00276 -0.04604
I7 -0.00057 -0.00236 -0.13709
I8 0.00192 0.00143 0.12946
I9 -0.00775 -0.00760 0.03659
I10 -0.00165 -0.00083 -0.05001
I11 -0.01284 0.00096 -0.13184
I12 -0.00127 -0.00228 0.12162
I13 -0.00001 0.00094 -0.04550
I14 -0.00826 -0.00250 0.12175
I15 -0.00040 0.00135 -0.04348
I16 0.00753 0.00244 -0.12305

strain yy +1%
b1 4×4×3 -0.97509647 333.99397595 333.01887948
b2 4×4×3 0.16413660 328.84267712 329.00681372
b3 4×4×3 0.66994281 337.28148873 337.95143154
stress 0.2525 0.4773 0.5154 -0.0004 0.0016 0.0253
Au1 0.00050 -0.00004 -0.00036
Au2 0.00345 -0.00335 0.00009
Au3 0.00624 0.01141 0.00249
Au4 0.00173 0.01035 -0.00389
Au5 0.00127 -0.00382 -0.00124
Au6 -0.00094 0.00135 0.00028
Au7 0.00121 0.00392 0.00053
Au8 0.00608 0.01808 -0.00503
Au9 -0.00447 -0.00017 -0.00035
Au10 -0.00318 0.00390 -0.00072
Au11 -0.00234 -0.00470 -0.00055
Au12 0.00449 0.00536 -0.00010
Au13 0.00396 -0.00001 -0.00039
Au14 0.00176 -0.00083 0.00129
Au15 -0.00495 -0.01500 -0.00610
Au16 -0.00202 -0.00011 0.00205
Au17 -0.00050 0.00386 0.00115
Au18 -0.00147 -0.00094 -0.00144
Au19 -0.00331 -0.01366 -0.00304
Au20 -0.00643 -0.01502 0.00258
Cl1 -0.00034 0.00021 -0.04680
Cl2 0.00117 -0.00145 -0.12179
Cl3 -0.00094 -0.00037 0.04789
Cl4 -0.00076 0.00323 -0.12200
I1 -0.00029 -0.00708 -0.11629
I2 0.00249 0.00361 0.11841
I3 0.00665 -0.00527 0.03810
I4 -0.00157 0.00064 -0.04569
I5 0.00049 -0.00165 -0.11842
I6 0.00112 0.00401 0.12322
I7 -0.00406 0.00623 0.03940
I8 0.00218 -0.00697 -0.04335
I9 -0.00208 0.00513 -0.12367
I10 0.00012 0.00161 0.12395
I11 0.00001 -0.00104 0.04470
I12 -0.00445 0.00667 -0.03901
I13 -0.00220 -0.00541 0.12745
I14 0.00304 -0.00020 -0.04075
I15 -0.00081 -0.00428 0.12498
I16 -0.00084 0.00183 0.04244

strain yy -1%
b1 4×4×3 -0.97560244 333.99397595 333.01837351
b2 4×4×3 0.16370908 328.84267712 329.00638619
b3 4×4×3 0.67105262 337.28148873 337.95254135
stress -0.2694 -0.5266 -0.5485 0.0018 0.0002 -0.0330
Au1 0.00012 -0.00030 0.00023
Au2 -0.00381 0.00360 0.00066
Au3 -0.00720 -0.01464 -0.00356
Au4 -0.00204 -0.01147 0.00418
Au5 -0.00194 0.00380 0.00210
Au6 0.00067 -0.00068 0.00037
Au7 -0.00140 -0.00540 -0.00187
Au8 -0.00771 -0.02082 0.00716
Au9 0.00534 0.00074 0.00162
Au10 0.00375 -0.00422 0.00029
Au11 0.00306 0.00514 -0.00014
Au12 -0.00492 -0.00597 -0.00071
Au13 -0.00433 0.00065 -0.00107
Au14 -0.00245 0.00110 -0.00021
Au15 0.00694 0.01837 0.00586
Au16 0.00223 0.00181 -0.00315
Au17 0.00160 -0.00462 -0.00027
Au18 0.00096 0.00069 0.00142
Au19 0.00326 0.01483 0.00456
Au20 0.00783 0.01807 -0.00178
Cl1 -0.00027 -0.00106 0.04628
Cl2 -0.00202 0.00000 0.12440
Cl3 0.00127 0.00095 -0.04737
Cl4 -0.00005 -0.00371 0.12371
I1 0.00103 0.00779 0.12203
I2 -0.00328 -0.00332 -0.12288
I3 -0.00794 0.00587 -0.03888
I4 0.00233 -0.00092 0.04701
I5 -0.00064 0.00212 0.12234
I6 -0.00059 -0.00369 -0.12627
I7 0.00421 -0.00695 -0.04077
I8 -0.00317 0.00725 0.04380
I9 0.00206 -0.00571 0.12806
I10 -0.00019 -0.00191 -0.12853
I11 0.00092 0.00105 -0.04592
I12 0.00442 -0.00655 0.03908
I13 0.00293 0.00550 -0.13078
I14 -0.00344 0.00081 0.04089
I15 0.00133 0.00515 -0.12854
I16 0.00112 -0.00333 -0.04335

strain zz +1%
b1 4×4×3 -0.97516438 333.99397595 333.01881157
b2 4×4×3 0.16407858 328.84267712 329.00675570
b3 4×4×3 0.67001156 337.28148873 337.95150029
stress 0.5083 0.5104 1.1970 0.0006 0.0009 0.0013
Au1 0.00100 -0.00146 -0.00030
Au2 -0.01574 0.00468 -0.02419
Au3 -0.00042 -0.00515 0.00225
Au4 -0.00378 -0.01290 -0.01792
Au5 -0.00233 -0.00278 0.00276
Au6 -0.00157 0.00187 0.00119
Au7 -0.00096 -0.00303 0.00053
Au8 -0.00532 -0.01437 -0.01879
Au9 0.01737 -0.00496 -0.02569
Au10 0.01485 -0.00373 0.02020
Au11 -0.00009 -0.00041 -0.00071
Au12 0.00311 0.00186 -0.00422
Au13 -0.01445 0.00602 0.02061
Au14 -0.00248 -0.00111 -0.00372
Au15 0.00483 0.01405 -0.02041
Au16 -0.00168 0.00425 0.00083
Au17 0.00340 0.00135 -0.00380
Au18 0.00018 -0.00068 0.00133
Au19 0.00352 0.01208 -0.01607
Au20 0.00092 0.00242 0.00564
Cl1 -0.00098 0.00017 -0.17806
Cl2 -0.00057 -0.00263 -0.17430
Cl3 0.00064 0.00113 0.17928
Cl4 -0.00009 0.00576 -0.17700
I1 -0.00327 0.00856 -0.20363
I2 0.00254 0.00450 0.20609
I3 -0.00592 0.00453 0.21046
I4 0.01199 -0.00373 -0.19995
I5 0.00666 -0.00097 -0.20471
I6 -0.00365 0.00651 0.20734
I7 0.00692 -0.00509 0.20488
I8 -0.00906 0.00058 -0.20302
I9 -0.00433 -0.00780 -0.20320
I10 0.00478 0.00299 0.20097
I11 -0.00804 -0.00477 0.20716
I12 0.00286 0.00149 -0.20300
I13 -0.00150 -0.00767 0.20283
I14 -0.00519 0.00387 -0.20071
I15 -0.00055 -0.00615 0.20486
I16 0.00642 0.00070 0.20422

strain zz -1%
b1 4×4×3 -0.97554831 333.99397595 333.01842764
b2 4×4×3 0.16376345 328.84267712 329.00644057
b3 4×4×3 0.67101819 337.28148873 337.95250692
stress -0.5516 -0.5542 -1.2877 0.0006 0.0009 -0.0007
Au1 -0.00038 0.00144 0.00013
Au2 0.01744 -0.00524 0.02792
Au3 0.00036 0.00470 -0.00320
Au4 0.00425 0.01435 0.02083
Au5 0.00205 0.00275 -0.00249
Au6 0.00116 -0.00130 -0.00081
Au7 0.00122 0.00263 -0.00171
Au8 0.00542 0.01600 0.02342
Au9 -0.01886 0.00582 0.03010
Au10 -0.01623 0.00415 -0.02328
Au11 0.00037 -0.00021 0.00008
Au12 -0.00332 -0.00158 0.00386
Au13 0.01618 -0.00612 -0.02474
Au14 0.00220 0.00164 0.00521
Au15 -0.00420 -0.01446 0.02262
Au16 0.00188 -0.00338 -0.00178
Au17 -0.00259 -0.00199 0.00507
Au18 -0.00092 0.00048 -0.00154
Au19 -0.00466 -0.01379 0.02005
Au20 -0.00067 -0.00228 -0.00520
Cl1 0.00027 -0.00098 0.18772
Cl2 -0.00020 0.00159 0.18300
Cl3 -0.00037 -0.00074 -0.18880
Cl4 -0.00066 -0.00675 0.18504
I1 0.00427 -0.00981 0.22122
I2 -0.00327 -0.00412 -0.22366
I3 0.00546 -0.00446 -0.22684
I4 -0.01271 0.00401 0.21493
I5 -0.00745 0.00140 0.22019
I6 0.00463 -0.00667 -0.22208
I7 -0.00817 0.00520 -0.22062
I8 0.00927 -0.00076 0.21757
I9 0.00462 0.00874 0.21890
I10 -0.00537 -0.00360 -0.21567
I11 0.01041 0.00494 -0.22280
I12 -0.00356 -0.00125 0.21787
I13 0.00219 0.00804 -0.21649
I14 0.00564 -0.00380 0.21517
I15 0.00103 0.00739 -0.21964
I16 -0.00672 -0.00199 -0.21954

strain yz +2%
b1 4×4×3 -0.97611045 333.99397595 333.01786551
b2 4×4×3 0.16307094 328.84267712 329.00574805
b3 4×4×3 0.67077859 337.28148873 337.95226732
stress -0.0024 -0.0194 -0.0548 0.5854 0.0039 -0.0086
Au1 0.00219 -0.00017 -0.00164
Au2 0.00744 -0.00230 0.01319
Au3 0.00340 0.01047 -0.01338
Au4 -0.00363 -0.01782 -0.02768
Au5 0.00529 -0.00317 -0.00557
Au6 0.00367 0.00011 0.00314
Au7 0.00180 0.00801 -0.00751
Au8 -0.00929 -0.02426 -0.03512
Au9 0.00944 -0.00224 -0.01307
Au10 -0.00568 0.00127 -0.01022
Au11 -0.00004 -0.00124 0.00223
Au12 0.00290 0.00130 0.00003
Au13 -0.00957 0.00238 0.01221
Au14 -0.00144 0.00221 -0.00084
Au15 -0.00754 -0.02382 0.03619
Au16 -0.00024 0.00959 0.00720
Au17 -0.00323 0.00172 0.00395
Au18 -0.00185 -0.00114 -0.00121
Au19 -0.00530 -0.01896 0.03206
Au20 0.00251 0.00722 0.00971
Cl1 0.03618 -0.02080 0.00230
Cl2 -0.04059 -0.13358 0.00963
Cl3 -0.03747 0.02256 0.00202
Cl4 -0.04112 -0.13367 0.02664
I1 -0.04500 -0.14467 0.03201
I2 0.04863 0.14266 -0.01028
I3 -0.05049 0.01518 0.00555
I4 0.05066 -0.02307 -0.00653
I5 -0.05177 -0.14963 0.01468
I6 0.04843 0.15039 -0.01213
I7 -0.06136 0.01226 -0.00558
I8 0.05190 -0.02107 -0.00449
I9 -0.05587 -0.15731 0.00317
I10 0.05190 0.16007 -0.01610
I11 -0.05198 0.02133 -0.00952
I12 0.04897 -0.01634 0.00475
I13 0.05746 0.16574 -0.02565
I14 0.05021 -0.01669 0.00932
I15 0.05023 0.15696 -0.02355
I16 -0.04977 0.02053 0.00007

strain yz -2%
b1 4×4×3 -0.97462486 333.99397595 333.01935109
b2 4×4×3 0.16473818 328.84267712 329.00741530
b3 4×4×3 0.67030917 337.28148873 337.95179790
stress -0.0019 -0.0149 -0.0547 -0.5841 -0.0025 -0.0106
Au1 -0.00177 0.00008 0.00173
Au2 -0.00793 0.00277 -0.01246
Au3 -0.00286 -0.00986 0.01128
Au4 0.00385 0.01873 0.03070
Au5 -0.00633 0.00300 0.00695
Au6 -0.00367 0.00045 -0.00221
Au7 -0.00118 -0.00753 0.00565
Au8 0.00972 0.02601 0.04057
Au9 -0.00882 0.00211 0.01452
Au10 0.00655 -0.00180 0.00989
Au11 0.00033 0.00071 -0.00293
Au12 -0.00347 -0.00176 -0.00114
Au13 0.00952 -0.00147 -0.01406
Au14 0.00079 -0.00166 0.00163
Au15 0.00787 0.02335 -0.03332
Au16 0.00015 -0.00993 -0.00930
Au17 0.00455 -0.00224 -0.00358
Au18 0.00108 0.00077 0.00103
Au19 0.00436 0.01776 -0.02794
Au20 -0.00260 -0.00719 -0.00907
Cl1 -0.03680 0.01976 -0.00197
Cl2 0.03928 0.13249 0.02118
Cl3 0.03820 -0.02177 -0.00275
Cl4 0.04063 0.13198 0.00352
I1 0.04695 0.14517 0.00346
I2 -0.04994 -0.14353 -0.02447
I3 0.04871 -0.01614 -0.00639
I4 -0.05050 0.02250 0.00853
I5 0.05074 0.15108 0.01952
I6 -0.04766 -0.15214 -0.02191
I7 0.06206 -0.01239 0.00458
I8 -0.05361 0.02119 0.00531
I9 0.05568 0.15641 0.03185
I10 -0.05255 -0.16059 -0.01937
I11 0.05293 -0.01956 0.00760
I12 -0.04808 0.01685 -0.00490
I13 -0.05616 -0.16365 -0.00925
I14 -0.05003 0.01743 -0.00908
I15 -0.04950 -0.15449 -0.01147
I16 0.04952 -0.02291 -0.00193

strain xz +2%
b1 4×4×3 -0.97408081 333.99397595 333.01989514
b2 4×4×3 0.16319477 328.84267712 329.00587189
b3 4×4×3 0.67046591 337.28148873 337.95195464
stress -0.0166 -0.0010 -0.0546 0.0028 0.5810 0.0098
Au1 0.00070 0.00126 0.00032
Au2 -0.02692 0.00949 -0.04046
Au3 -0.00265 0.00170 -0.00237
Au4 -0.00196 -0.00586 -0.00945
Au5 0.00014 0.00114 -0.00045
Au6 -0.00260 0.00224 -0.00225
Au7 0.00000 0.00349 -0.00364
Au8 -0.00178 -0.00856 -0.01092
Au9 -0.02866 0.00766 0.04506
Au10 0.02328 -0.00791 0.03346
Au11 0.00146 -0.00039 0.00049
Au12 0.00036 0.00482 0.00356
Au13 0.02494 -0.00757 -0.03926
Au14 -0.00629 0.00006 -0.00678
Au15 -0.00144 -0.00566 0.00991
Au16 -0.00243 -0.00004 -0.00227
Au17 -0.00543 0.00112 0.00801
Au18 0.00168 -0.00081 0.00427
Au19 -0.00241 -0.00711 0.01152
Au20 0.00082 0.00264 0.00377
Cl1 -0.12192 0.03666 0.01628
Cl2 -0.02406 -0.04161 0.00019
Cl3 0.12668 -0.03833 -0.01422
Cl4 -0.02444 -0.04290 -0.00068
I1 -0.02172 -0.04601 -0.00684
I2 0.00757 0.04914 0.00461
I3 0.14711 -0.04761 -0.02682
I4 -0.15785 0.05302 0.03589
I5 -0.02215 -0.04826 0.01428
I6 0.02530 0.04819 -0.00857
I7 0.17197 -0.06005 -0.00980
I8 -0.15836 0.05086 0.00648
I9 -0.01024 -0.05589 -0.00655
I10 0.02811 0.05191 0.00567
I11 0.16411 -0.05322 -0.03025
I12 -0.14485 0.04668 0.02064
I13 0.02151 0.05673 -0.00089
I14 -0.14879 0.05208 0.00568
I15 0.01926 0.05000 -0.00130
I16 0.15195 -0.05309 -0.00632

strain xz -2%
b1 4×4×3 -0.97660330 333.99397595 333.01737265
b2 4×4×3 0.16465533 328.84267712 329.00733244
b3 4×4×3 0.67050361 337.28148873 337.95199234
stress -0.0165 -0.0039 -0.0546 -0.0015 -0.5790 0.0102
Au1 -0.00011 -0.00121 -0.00036
Au2 0.02869 -0.01062 0.04448
Au3 0.00245 -0.00244 0.00173
Au4 0.00180 0.00558 0.01011
Au5 -0.00056 -0.00091 0.00057
Au6 0.00277 -0.00199 0.00305
Au7 0.00015 -0.00363 0.00223
Au8 0.00104 0.00830 0.01320
Au9 0.02733 -0.00674 -0.04072
Au10 -0.02444 0.00876 -0.03701
Au11 -0.00116 -0.00010 -0.00134
Au12 -0.00058 -0.00521 -0.00474
Au13 -0.02346 0.00729 0.03491
Au14 0.00634 0.00044 0.00839
Au15 0.00289 0.00722 -0.01008
Au16 0.00252 0.00110 0.00173
Au17 0.00560 -0.00159 -0.00620
Au18 -0.00247 0.00076 -0.00447
Au19 0.00190 0.00697 -0.00957
Au20 -0.00024 -0.00231 -0.00284
Cl1 0.12178 -0.03749 0.01412
Cl2 0.02328 0.03952 0.00016
Cl3 -0.12699 0.03836 -0.01673
Cl4 0.02389 0.04315 0.00032
I1 0.02366 0.04678 0.01054
I2 -0.00820 -0.04902 -0.00524
I3 -0.14593 0.04806 -0.00716
I4 0.15879 -0.05249 -0.00037
I5 0.02108 0.04831 -0.01242
I6 -0.02396 -0.04774 0.00748
I7 -0.17251 0.05934 -0.02781
I8 0.15910 -0.05030 0.02859
I9 0.00978 0.05552 0.00704
I10 -0.02884 -0.05234 -0.00840
I11 -0.16535 0.05401 -0.00587
I12 0.14400 -0.04745 0.01217
I13 -0.02097 -0.05670 0.00040
I14 0.14690 -0.05205 0.02716
I15 -0.01896 -0.04917 0.00075
I16 -0.15099 0.05204 -0.02783

strain xy +2%
b1 4×4×3 -0.97529428 333.99397595 333.01868167
b2 4×4×3 0.16398415 328.84267712 329.00666126
b3 4×4×3 0.67038637 337.28148873 337.95187510
stress -0.0717 0.0462 -0.0063 0.0016 0.0007 0.2075
Au1 -0.00496 0.00072 0.00120
Au2 -0.02061 0.00398 0.00337
Au3 0.00022 0.01067 0.00218
Au4 0.00323 0.00164 -0.00338
Au5 -0.00084 0.00237 0.00448
Au6 0.00316 -0.00069 0.00297
Au7 0.00205 0.00168 0.00234
Au8 0.00366 0.01052 -0.00416
Au9 0.01898 -0.00574 0.00534
Au10 0.01600 -0.00298 -0.00163
Au11 -0.00002 -0.00422 -0.00044
Au12 0.00224 0.00713 0.00373
Au13 -0.01538 0.00438 -0.00684
Au14 -0.00708 0.00297 0.00074
Au15 -0.00279 -0.00820 -0.00364
Au16 -0.00292 -0.00136 0.00024
Au17 0.00367 -0.00280 -0.00159
Au18 0.00696 -0.00131 -0.00280
Au19 -0.00514 -0.00520 -0.00340
Au20 0.00024 -0.01229 0.00290
Cl1 0.00042 0.00016 0.05273
Cl2 0.00371 0.00243 -0.05376
Cl3 0.00101 -0.00159 -0.05375
Cl4 -0.00457 -0.00046 -0.05507
I1 -0.00626 0.00127 -0.05614
I2 -0.00218 0.00564 0.06107
I3 -0.00098 0.01145 -0.06077
I4 -0.00753 -0.00281 0.06409
I5 -0.00248 0.00049 -0.06232
I6 0.00367 0.00235 0.05875
I7 0.00591 -0.00626 -0.07175
I8 -0.00545 0.00489 0.06242
I9 0.00811 -0.00541 -0.06732
I10 0.00000 -0.00091 0.05936
I11 0.00132 -0.00250 -0.06474
I12 0.00577 -0.00627 0.05997
I13 0.00007 -0.00510 0.06539
I14 0.00710 0.00345 0.06313
I15 -0.00039 -0.00156 0.05998
I16 -0.00791 -0.00050 -0.06291

strain xy -2%
b1 4×4×3 -0.97539908 333.99397595 333.01857688
b2 4×4×3 0.16386962 328.84267712 329.00654673
b3 4×4×3 0.67060312 337.28148873 337.95209185
stress 0.0485 -0.0695 -0.0104 -0.0004 0.0010 -0.2069
Au1 0.00526 -0.00072 -0.00123
Au2 0.01877 -0.00366 -0.00265
Au3 -0.00055 -0.01238 -0.00303
Au4 -0.00314 -0.00204 0.00382
Au5 0.00034 -0.00278 -0.00344
Au6 -0.00336 0.00132 -0.00217
Au7 -0.00185 -0.00268 -0.00374
Au8 -0.00445 -0.01186 0.00622
Au9 -0.01679 0.00567 -0.00409
Au10 -0.01431 0.00261 0.00124
Au11 0.00063 0.00401 -0.00042
Au12 -0.00252 -0.00743 -0.00479
Au13 0.01399 -0.00361 0.00526
Au14 0.00595 -0.00228 0.00025
Au15 0.00412 0.01030 0.00327
Au16 0.00280 0.00279 -0.00106
Au17 -0.00247 0.00229 0.00229
Au18 -0.00705 0.00102 0.00269
Au19 0.00444 0.00579 0.00508
Au20 0.00048 0.01366 -0.00204
Cl1 -0.00093 -0.00098 -0.05280
Cl2 -0.00487 -0.00412 0.05384
Cl3 -0.00065 0.00209 0.05375
Cl4 0.00424 0.00035 0.05446
I1 0.00747 -0.00032 0.06008
I2 0.00170 -0.00510 -0.06355
I3 0.00004 -0.01070 0.05901
I4 0.00867 0.00239 -0.06176
I5 0.00233 -0.00025 0.06423
I6 -0.00319 -0.00210 -0.05972
I7 -0.00601 0.00535 0.06905
I8 0.00444 -0.00446 -0.06089
I9 -0.00887 0.00461 0.06943
I10 0.00000 0.00040 -0.06168
I11 -0.00116 0.00263 0.06248
I12 -0.00580 0.00624 -0.05900
I13 0.00050 0.00507 -0.06637
I14 -0.00784 -0.00274 -0.06212
I15 0.00079 0.00247 -0.06106
I16 0.00885 -0.00085 0.06115
```

A change of one cycle is a polarisation of one electron's charge times that vector over the volume. For the strain yy the phases change by 0.00051, 0.00043, -0.00111 over 2%. Multiplying by the unstrained vectors, dividing by 1228.83 Å³ and by the strain, and taking 1 e/Å² as 16.022 C/m² gives 0.000, 0.001, -0.010 C/m² along x, y and z. Here and below a 3×6 matrix has the polarisation along x, y and z as rows and the strains xx, yy, zz, yz, xz and xy as columns. With the atoms held, and averaged over the symmetry, the piezoelectric tensor e in C/m² is:

```
 0.001   0.000   0.000  -0.004   0.008   0.000
 0.000   0.001   0.001  -0.005  -0.005   0.000
-0.004  -0.010  -0.009   0.002   0.000  -0.001
```

Real atoms don't stay put. The strain's forces on them, Λ, shift them by Φ⁻¹Λ, where Φ is the force constants, and the Born charges turn those shifts into a polarisation. The shifts, in Å for a strain of 1, are the following for one atom of each site, along x, y and z:

| Site | xx | yy | zz | yz | xz | xy |
| --- | --- | --- | --- | --- | --- | --- |
| Au1 | 0.06 -0.19 0.30 | 0.05 0.10 0.02 | -0.30 0.02 0.68 | -0.15 0.02 0.26 | 0.33 -0.12 -0.27 | -0.05 0.06 -0.06 |
| Au2 | 0.85 -0.60 -0.16 | -0.32 0.24 -0.73 | -0.34 0.11 -0.74 | -0.07 -0.04 -0.14 | 0.18 -0.10 0.08 | -0.20 0.00 -0.11 |
| Au3 | -0.10 0.12 -0.11 | 0.47 0.31 0.35 | -0.05 0.05 -0.46 | 0.24 0.10 -0.06 | -0.46 0.18 -0.15 | -0.01 0.18 0.13 |
| Au4 | -0.03 0.27 -0.33 | 0.14 -0.22 -0.33 | -0.18 -0.24 -0.83 | 0.15 -0.16 -0.27 | -0.51 0.04 -0.31 | 0.03 -0.06 0.12 |
| Au5 | -0.41 -0.08 0.16 | -0.17 0.08 -0.07 | -0.78 0.08 0.19 | -0.01 0.02 0.11 | 0.59 -0.23 -0.50 | 0.30 -0.03 -0.18 |
| Au6 | -0.07 -0.03 0.21 | -0.17 0.19 0.01 | 0.01 -0.05 0.55 | -0.30 0.12 -0.29 | 0.42 -0.16 0.31 | 0.11 0.03 0.01 |
| Au7 | -0.14 0.04 -0.04 | 0.39 0.16 0.13 | 0.04 -0.48 -0.28 | 0.12 0.01 -0.09 | -0.28 0.19 -0.11 | 0.05 0.15 0.01 |
| Au8 | -0.04 0.14 -0.17 | 0.69 0.99 -0.45 | 0.09 -0.01 -0.50 | 0.01 -0.39 -0.16 | -0.37 0.02 0.06 | 0.05 0.28 -0.15 |
| Au9 | -0.42 0.30 -0.40 | -0.34 -0.01 -0.48 | 0.10 -0.10 -0.64 | 0.07 -0.01 -0.39 | 0.09 -0.01 0.42 | 0.38 0.05 -0.07 |
| Au10 | -0.44 0.17 0.45 | 0.06 0.02 0.57 | 0.27 -0.22 1.14 | -0.11 0.07 -0.08 | 0.35 -0.11 0.26 | 0.06 0.16 0.01 |
| Au11 | -0.03 -0.11 0.15 | -0.22 -0.64 -0.17 | 0.03 -0.39 0.35 | 0.06 0.02 0.02 | -0.15 0.17 0.00 | -0.08 -0.17 -0.14 |
| Au12 | 0.03 0.24 -0.37 | 0.34 0.34 0.14 | 0.36 0.46 -0.32 | 0.16 0.22 0.23 | -0.23 0.16 0.01 | 0.03 0.10 0.18 |
| Au13 | 0.76 -0.66 0.62 | 0.07 0.19 0.38 | 0.01 -0.04 1.14 | -0.21 0.01 -0.08 | 0.36 -0.18 0.17 | -0.47 0.10 0.02 |
| Au14 | 0.45 -0.53 -0.06 | 0.02 0.13 0.07 | -0.03 -0.14 0.96 | -0.04 0.01 0.12 | 0.27 -0.12 -0.11 | -0.25 0.09 -0.02 |
| Au15 | 0.04 0.20 -0.61 | -0.55 -1.10 -0.14 | 0.09 0.07 -0.76 | 0.09 -0.01 -0.04 | -0.33 0.13 -0.10 | -0.14 -0.40 0.23 |
| Au16 | 0.05 0.06 -0.12 | -0.26 -0.19 0.05 | 0.17 0.27 -0.48 | 0.06 -0.03 0.33 | -0.20 0.21 0.19 | -0.11 -0.16 -0.01 |
| Au17 | -0.02 0.09 0.02 | 0.06 0.19 0.23 | 0.69 -0.14 0.67 | -0.20 0.05 -0.03 | 0.05 -0.03 0.29 | -0.03 0.07 0.07 |
| Au18 | -0.61 0.39 0.26 | 0.04 -0.02 0.13 | -0.33 0.16 0.08 | -0.06 -0.05 0.27 | 0.22 -0.09 -0.39 | 0.33 0.01 -0.10 |
| Au19 | -0.04 0.03 -0.25 | 0.08 -0.04 -0.50 | 0.12 0.50 -1.07 | 0.05 -0.36 0.30 | -0.46 -0.07 0.22 | -0.02 -0.15 -0.05 |
| Au20 | 0.07 0.14 0.13 | -0.37 -0.79 0.27 | 0.05 0.01 -0.09 | 0.15 0.11 0.02 | -0.37 0.16 -0.09 | 0.00 -0.34 0.05 |
| Cl1 | 0.28 -0.10 -0.91 | -0.34 0.26 -1.11 | -0.02 0.34 -2.79 | 0.65 -0.18 -0.29 | -1.63 0.61 0.32 | 0.06 0.09 -0.04 |
| Cl2 | 0.27 0.42 -0.93 | -0.32 -0.64 -1.10 | -0.35 -0.01 -2.80 | -0.47 -1.77 -0.22 | -0.76 -0.48 -0.26 | -0.03 -0.19 0.04 |
| Cl3 | 0.08 -0.28 1.20 | 0.06 -0.08 0.97 | 0.04 -0.32 3.10 | -0.59 0.30 -0.03 | 1.96 -0.69 0.19 | -0.17 0.09 -0.06 |
| Cl4 | -0.33 0.05 -0.67 | 0.54 0.44 -1.27 | 0.42 0.47 -2.89 | -0.59 -2.13 0.09 | -0.77 -0.65 0.17 | -0.10 0.00 -0.20 |
| I1 | -0.70 0.08 -0.46 | 0.71 -0.11 -0.84 | 0.04 0.53 -1.99 | -0.31 -1.32 0.18 | -0.23 -0.43 -0.11 | -0.09 0.10 -0.18 |
| I2 | 0.00 0.23 0.32 | 0.05 -0.19 0.85 | 0.16 0.23 1.65 | 0.96 1.90 -0.01 | -0.66 0.92 -0.09 | -0.09 -0.04 0.16 |
| I3 | -0.35 0.26 1.02 | 0.23 -0.07 0.38 | -0.48 1.00 2.27 | -0.89 -0.31 0.33 | 1.86 -0.84 -0.42 | 0.11 0.32 -0.19 |
| I4 | -0.18 -0.30 -1.19 | -0.28 0.35 -0.29 | -0.04 0.49 -1.07 | 0.25 0.05 -0.23 | -1.30 0.37 0.26 | -0.24 -0.14 0.56 |
| I5 | 0.32 -0.12 -0.36 | -0.02 -0.10 -1.20 | 0.71 -0.46 -1.84 | -0.43 -1.41 0.07 | -0.02 -0.21 0.15 | -0.25 0.07 -0.44 |
| I6 | -0.24 0.03 0.30 | 0.32 -0.25 0.83 | -0.59 -0.38 1.44 | 0.65 1.52 -0.22 | -0.15 0.54 -0.34 | 0.25 0.03 0.25 |
| I7 | -0.07 -0.31 1.75 | -0.61 0.69 -0.14 | -1.12 -0.19 1.79 | -1.08 -0.45 -0.02 | 2.48 -1.20 -0.35 | 0.20 -0.07 -0.65 |
| I8 | 0.07 0.07 -1.10 | 0.18 -0.42 0.06 | 0.60 -0.17 -1.17 | 0.50 0.12 -0.07 | -1.48 0.66 0.36 | -0.12 0.14 0.35 |
| I9 | 0.27 0.10 -0.04 | -0.40 -0.18 -1.14 | -0.39 -0.48 -1.56 | -0.80 -1.62 0.01 | 0.41 -0.77 -0.11 | 0.24 -0.19 -0.41 |
| I10 | 0.02 -0.16 0.51 | 0.05 0.03 1.62 | -0.01 -0.58 1.97 | 0.58 1.41 -0.25 | 0.05 0.74 -0.03 | -0.05 0.06 0.35 |
| I11 | 0.46 0.06 1.24 | -0.01 -0.33 0.19 | 0.29 -1.14 1.79 | -0.73 -0.02 -0.56 | 1.97 -0.66 0.49 | 0.22 0.01 -0.43 |
| I12 | 0.06 -0.36 -0.77 | -0.01 0.35 -0.27 | -0.06 -0.59 -0.96 | 0.60 0.39 0.26 | -1.25 0.62 -0.17 | -0.01 0.01 0.16 |
| I13 | 0.17 0.30 -0.06 | -0.19 -0.25 1.88 | 0.38 0.33 1.58 | 0.76 2.01 0.16 | -0.16 0.88 0.00 | -0.06 -0.22 0.73 |
| I14 | -0.15 0.28 -1.01 | 0.09 -0.09 -0.20 | -0.75 -0.10 -1.53 | 0.84 0.40 0.22 | -1.17 0.71 -0.60 | 0.41 0.14 0.18 |
| I15 | 0.10 0.12 0.20 | -0.06 0.13 0.82 | 0.30 0.57 1.07 | 0.77 1.55 0.44 | -0.22 0.59 0.33 | -0.03 -0.13 0.24 |
| I16 | -0.06 -0.38 1.31 | 0.02 0.51 0.47 | 0.84 0.50 2.33 | -0.68 -0.15 0.13 | 1.53 -0.73 0.21 | -0.23 -0.03 -0.38 |

They add this to e, in C/m²:

```
 0.000  -0.001   0.000   0.005   0.001   0.000
 0.002  -0.002   0.002   0.022   0.006  -0.001
 0.004   0.018   0.030   0.002  -0.001   0.002
```

So the whole tensor is:

```
 0.001   0.000  -0.001   0.001   0.009   0.000
 0.002  -0.001   0.003   0.017   0.002  -0.001
 0.000   0.008   0.021   0.004  -0.001   0.001
```

Its largest entry has a size of 0.02 ± 0.01 C/m². None of the tests changes it in these digits.

The same shifts lower the elastic constants by ΛᵀΦ⁻¹Λ/V, from a mean of 75.0 GPa for C₁₁, C₂₂ and C₃₃ with the atoms held to 26.1. At zero field, in GPa, they are:

```
28.0  13.5  12.2   0.1  -0.1   0.5
13.5  27.9  12.5  -0.1   0.2  -0.5
12.2  12.5  22.3   0.1   0.1   0.1
 0.1  -0.1   0.1   8.6   0.2   0.0
-0.1   0.2   0.1   0.2   8.0  -0.1
 0.5  -0.5   0.1   0.0  -0.1   7.5
```

The response to a stress is d = e C⁻¹, in pC/N:

```
 0.06  -0.03  -0.05   0.07   1.08   0.06
 0.06  -0.13   0.15   1.98   0.15  -0.17
-0.53   0.00   1.23   0.44  -0.17   0.21
```

Over all directions, the largest longitudinal coefficient, the charge on two faces for a force across them, is 1.4 ± 0.1 pC/N, along (0.00, 0.46, 0.89). Worked out again, it changes by 0.01 with every frequency raised by 0.03%, as the tests moved the first frozen mode, with its noise added in quadrature; by 0.01 with the Born charges raised by the program's estimate of their error. In quadrature those give 0.01. The strained cells' mesh, cutoff and step weren't tested, and aren't in these error bars. In Kelvin's form, which doubles the shear constants, the lowest eigenvalue of the elastic constants is 12.0 GPa.

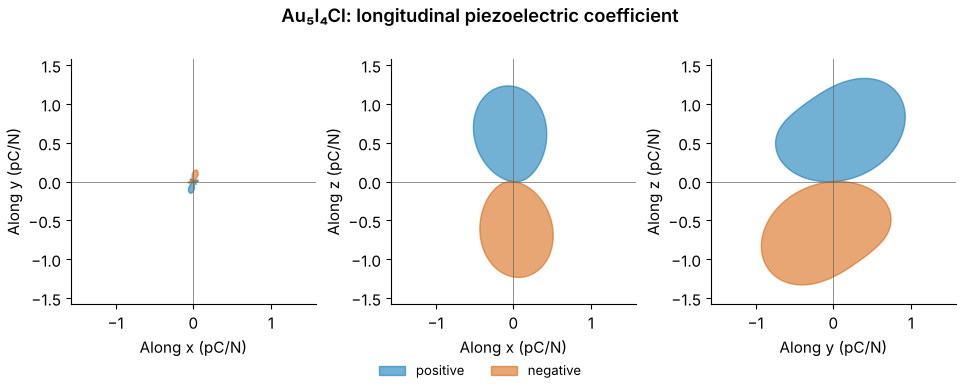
The longitudinal piezoelectric coefficient of ordering F1-219 (P1) in the three Cartesian planes. The distance from the centre is its size along that direction, and the colour its sign. A plane that looks empty has almost none.

#### Polarisation

The point group 1 is polar. A polarisation has a meaning only against a non-polar reference, and the nearest centrosymmetric arrangement that was found in this cell needs an atom to move by 2.55 Å, so none is given.

#### Second harmonics

Third-order perturbation theory in r²SCAN gives the electrons' static second-order susceptibility, half of which is the second-harmonic tensor. In pm/V, with the harmonic's polarisation as rows and the pump's pairs xx, yy, zz, yz, xz and xy as columns, it returned the susceptibility:

```
-0.5327  -0.5167  -0.7876  -1.9079   5.2761  -0.2115
-0.2115  -2.3793  -1.3580   1.5602  -1.9079  -0.5167
 5.2761   1.5602   7.8294  -1.3580  -0.7876  -1.9079
```

Halved and averaged over the symmetry, that is:

```
-0.266  -0.258  -0.394  -0.954   2.638  -0.106
-0.106  -1.190  -0.679   0.780  -0.954  -0.258
 2.638   0.780   3.915  -0.679  -0.394  -0.954
```

The largest static second-harmonic coefficient is d₃₃ = 3.915 ± 0.006 pm/V, and the root mean square for a powder is 3.04. That error bar is the program's own estimate, and leaves out the cutoff and the relaxation's tolerance, which can matter more. These are the limits at long wavelength. The indices' dispersion, which decides whether the phases can be matched, isn't included.

### Ordering F1-58 (P1)

#### Strained cells

The point group 1 has no inversion centre, so a strain can polarise the crystal. The relaxed cell was strained in each of the six ways, in both senses, with the atoms held at their fractional places. Each cell gave its polarisation as a Berry phase, its stress and its forces, in r²SCAN+rVV10 in our DFT code, on a mesh of 4×4×3 k-points. Shears are engineering strains, and a positive stress is a tension. The phases are along the cell's three vectors, in cycles, and only their changes mean anything. For each cell our DFT code printed the axis, the mesh, and the electronic, ionic and total phases, and returned the stress in GPa, as xx, yy, zz, yz, xz and xy, and the forces in eV/Å:

```
strain xx +1%
b1 4×4×3 0.74316438 314.25631481 314.99947918
b2 4×4×3 -0.87213055 329.87000338 328.99787283
b3 4×4×3 -0.91800782 334.91042757 333.99241975
stress 0.4823 0.2570 0.5181 -0.0006 -0.0007 0.0258
Au1 0.00099 -0.00354 0.00000
Au2 -0.00179 0.00032 -0.00034
Au3 -0.00390 -0.00033 -0.00168
Au4 -0.00201 0.00068 -0.00047
Au5 -0.00201 0.00077 0.00029
Au6 -0.00325 -0.00393 -0.00158
Au7 0.00486 -0.00051 0.00044
Au8 0.00523 0.00161 -0.00044
Au9 -0.00018 0.00287 -0.00010
Au10 0.00111 -0.00360 0.00059
Au11 -0.01878 -0.00539 0.00454
Au12 -0.01290 -0.00432 -0.00215
Au13 -0.00043 0.00422 0.00108
Au14 0.00222 0.00387 0.00105
Au15 0.00547 0.00329 -0.00295
Au16 -0.00167 -0.00236 -0.00187
Au17 0.00120 0.00007 -0.00173
Au18 0.00270 -0.00140 0.00031
Au19 0.00277 0.00147 -0.00104
Au20 0.01976 0.00646 0.00453
I1 -0.00753 0.00501 0.04201
I2 0.01103 -0.00147 0.11679
I3 0.00116 -0.00017 -0.12411
I4 0.00026 -0.00045 -0.04049
I5 0.00730 -0.00450 0.04859
I6 -0.00604 -0.00141 0.11839
I7 -0.00195 -0.00070 -0.11821
I8 0.00376 -0.00341 -0.03963
I9 -0.00075 0.00256 0.04376
I10 -0.00178 0.00012 -0.12242
I11 0.00351 -0.00052 0.12080
I12 0.00360 0.00297 -0.11588
I13 0.00094 -0.00272 0.03937
I14 -0.00421 0.00449 0.11994
I15 -0.00085 -0.00154 -0.11539
I16 -0.00695 0.00269 -0.04064
Cl1 -0.00260 -0.00176 0.12097
Cl2 0.00068 0.00275 -0.05076
Cl3 -0.00033 -0.00027 0.04802
Cl4 0.00139 -0.00195 -0.04962

strain xx -1%
b1 4×4×3 0.74326651 314.25631481 314.99958132
b2 4×4×3 -0.87217304 329.87000338 328.99783034
b3 4×4×3 -0.91826678 334.91042757 333.99216079
stress -0.5268 -0.2649 -0.5472 -0.0003 0.0001 -0.0359
Au1 0.00018 0.00327 -0.00191
Au2 0.00210 -0.00078 0.00005
Au3 0.00383 0.00044 0.00154
Au4 0.00251 -0.00046 0.00066
Au5 0.00254 -0.00048 -0.00075
Au6 0.00528 0.00315 0.00410
Au7 -0.00604 0.00110 -0.00005
Au8 -0.00557 -0.00158 0.00053
Au9 -0.00013 -0.00269 0.00135
Au10 -0.00147 0.00334 0.00107
Au11 0.02012 0.00625 -0.00580
Au12 0.01539 0.00517 0.00235
Au13 -0.00062 -0.00441 0.00153
Au14 -0.00263 -0.00377 -0.00348
Au15 -0.00665 -0.00363 0.00265
Au16 0.00191 0.00251 0.00217
Au17 -0.00118 0.00012 0.00100
Au18 -0.00359 0.00165 -0.00027
Au19 -0.00388 -0.00260 0.00128
Au20 -0.02093 -0.00640 -0.00643
I1 0.00792 -0.00491 -0.04381
I2 -0.01127 0.00107 -0.12061
I3 -0.00102 0.00074 0.12962
I4 -0.00004 0.00074 0.04216
I5 -0.00791 0.00444 -0.05175
I6 0.00557 0.00169 -0.12205
I7 0.00147 0.00043 0.12174
I8 -0.00506 0.00376 0.04102
I9 0.00016 -0.00214 -0.04456
I10 0.00169 -0.00041 0.12827
I11 -0.00337 0.00058 -0.12421
I12 -0.00365 -0.00319 0.11970
I13 -0.00042 0.00262 -0.04145
I14 0.00556 -0.00509 -0.12400
I15 0.00094 0.00164 0.11898
I16 0.00814 -0.00347 0.04219
Cl1 0.00117 0.00153 -0.12066
Cl2 -0.00122 -0.00070 0.04776
Cl3 0.00034 -0.00012 -0.04632
Cl4 -0.00018 0.00058 0.04641

strain yy +1%
b1 4×4×3 0.74316659 314.25631481 314.99948140
b2 4×4×3 -0.87224049 329.87000338 328.99776290
b3 4×4×3 -0.91823919 334.91042757 333.99218838
stress 0.2556 0.4859 0.5154 -0.0012 -0.0005 -0.0269
Au1 0.00955 -0.02864 0.00635
Au2 0.00009 -0.00176 0.00148
Au3 -0.00061 0.00185 0.00066
Au4 0.00067 0.00219 -0.00042
Au5 -0.00085 -0.00165 0.00109
Au6 0.00540 -0.02279 -0.00587
Au7 -0.00108 -0.00208 -0.00176
Au8 -0.00030 -0.00162 -0.00044
Au9 -0.00174 0.01320 -0.00311
Au10 0.00639 -0.02228 -0.00299
Au11 -0.00473 -0.00080 -0.00072
Au12 -0.00074 0.00242 -0.00071
Au13 -0.01077 0.02821 -0.00734
Au14 -0.00821 0.03075 0.00455
Au15 0.00037 0.00008 0.00201
Au16 0.00013 -0.00251 0.00207
Au17 0.00292 -0.00383 0.00233
Au18 -0.00186 0.00843 0.00185
Au19 0.00100 -0.00177 0.00015
Au20 0.00473 0.00280 -0.00018
I1 -0.00259 -0.00052 0.12482
I2 0.00222 -0.00147 0.04573
I3 0.00020 0.00147 -0.04477
I4 -0.00203 0.00432 -0.13190
I5 0.00125 0.00078 0.13671
I6 0.00415 0.01026 0.04180
I7 0.00075 0.00039 -0.03841
I8 0.00476 0.00990 -0.11844
I9 0.00309 0.00667 0.12526
I10 -0.00042 -0.00043 -0.04404
I11 -0.00540 -0.00654 0.03598
I12 -0.00214 -0.00201 -0.03806
I13 -0.00294 -0.00918 0.11769
I14 -0.00142 -0.00328 0.03934
I15 0.00192 0.00088 -0.04206
I16 -0.00164 -0.01317 -0.13264
Cl1 -0.00009 0.00021 0.04964
Cl2 0.00114 0.00718 -0.12258
Cl3 0.00035 0.00065 0.11938
Cl4 -0.00150 -0.00632 -0.12246

strain yy -1%
b1 4×4×3 0.74325686 314.25631481 314.99957166
b2 4×4×3 -0.87206738 329.87000338 328.99793600
b3 4×4×3 -0.91805091 334.91042757 333.99237666
stress -0.2664 -0.5247 -0.5457 0.0004 -0.0001 0.0340
Au1 -0.01023 0.03257 -0.00834
Au2 -0.00019 0.00137 -0.00188
Au3 0.00019 -0.00223 -0.00092
Au4 -0.00065 -0.00231 0.00059
Au5 0.00113 0.00250 -0.00166
Au6 -0.00557 0.02582 0.00876
Au7 0.00077 0.00300 0.00224
Au8 0.00106 0.00227 0.00065
Au9 0.00170 -0.01410 0.00434
Au10 -0.00757 0.02441 0.00456
Au11 0.00390 0.00065 -0.00048
Au12 0.00102 -0.00292 0.00086
Au13 0.01221 -0.03334 0.01045
Au14 0.00978 -0.03490 -0.00694
Au15 -0.00044 0.00007 -0.00254
Au16 -0.00062 0.00283 -0.00206
Au17 -0.00331 0.00553 -0.00350
Au18 0.00213 -0.01041 -0.00208
Au19 -0.00144 0.00134 0.00000
Au20 -0.00372 -0.00185 -0.00174
I1 0.00244 0.00078 -0.12988
I2 -0.00187 0.00124 -0.04699
I3 0.00005 -0.00108 0.04704
I4 0.00256 -0.00442 0.13771
I5 -0.00141 -0.00101 -0.14464
I6 -0.00493 -0.01103 -0.04273
I7 -0.00148 -0.00075 0.03916
I8 -0.00588 -0.01035 0.12268
I9 -0.00372 -0.00662 -0.12935
I10 0.00029 0.00020 0.04663
I11 0.00607 0.00723 -0.03626
I12 0.00260 0.00225 0.03930
I13 0.00358 0.00948 -0.12261
I14 0.00223 0.00311 -0.04045
I15 -0.00214 -0.00099 0.04325
I16 0.00210 0.01352 0.13852
Cl1 -0.00146 -0.00061 -0.04623
Cl2 -0.00162 -0.00554 0.12280
Cl3 -0.00037 -0.00105 -0.12050
Cl4 0.00280 0.00535 0.12224

strain zz +1%
b1 4×4×3 0.74321785 314.25631481 314.99953266
b2 4×4×3 -0.87212387 329.87000338 328.99787951
b3 4×4×3 -0.91805389 334.91042757 333.99237368
stress 0.5141 0.5140 1.1972 -0.0012 -0.0009 -0.0002
Au1 -0.00553 0.01542 0.02076
Au2 0.00020 -0.00197 0.00147
Au3 -0.00259 0.00047 -0.00081
Au4 0.00054 0.00156 0.00260
Au5 -0.00082 0.00112 -0.00290
Au6 -0.00459 0.00853 -0.01072
Au7 -0.00018 -0.00316 -0.00099
Au8 0.00171 -0.00010 -0.00483
Au9 0.00596 -0.01234 -0.01516
Au10 -0.00610 0.01382 -0.02014
Au11 0.01379 0.00506 0.01742
Au12 0.00241 0.00170 -0.00507
Au13 0.00334 -0.01170 -0.01383
Au14 0.00693 -0.01433 0.02069
Au15 -0.00271 -0.00027 -0.00002
Au16 0.00223 -0.00031 0.00026
Au17 0.00003 0.00049 -0.00266
Au18 0.00200 0.00047 -0.00414
Au19 -0.00225 0.00026 -0.00207
Au20 -0.01253 -0.00435 0.01909
I1 -0.00509 -0.00056 0.20366
I2 -0.00164 -0.00454 0.20537
I3 0.00337 0.00622 -0.20381
I4 0.00181 -0.00324 -0.20154
I5 -0.00115 0.00436 0.19316
I6 -0.00939 0.00289 0.20627
I7 -0.00062 -0.00243 -0.20307
I8 0.00121 -0.00058 -0.20686
I9 0.00541 -0.01020 0.20452
I10 -0.00396 -0.00298 -0.20094
I11 0.00396 0.00352 0.20488
I12 0.00343 0.00601 -0.20532
I13 -0.00392 0.00521 0.20182
I14 0.00840 -0.00228 0.20709
I15 -0.00205 -0.00573 -0.20411
I16 0.00051 0.00394 -0.20024
Cl1 -0.00446 -0.00215 0.17898
Cl2 0.00203 0.00075 -0.17587
Cl3 0.00205 0.00007 0.17866
Cl4 -0.00174 0.00135 -0.18160

strain zz -1%
b1 4×4×3 0.74320596 314.25631481 314.99952076
b2 4×4×3 -0.87218585 329.87000338 328.99781754
b3 4×4×3 -0.91823246 334.91042757 333.99219511
stress -0.5519 -0.5477 -1.2842 0.0003 0.0004 -0.0012
Au1 0.00723 -0.01761 -0.02520
Au2 -0.00022 0.00164 -0.00191
Au3 0.00223 -0.00064 0.00060
Au4 -0.00036 -0.00160 -0.00286
Au5 0.00131 -0.00067 0.00289
Au6 0.00656 -0.01066 0.01474
Au7 -0.00024 0.00433 0.00164
Au8 -0.00124 0.00052 0.00550
Au9 -0.00711 0.01417 0.01857
Au10 0.00663 -0.01604 0.02449
Au11 -0.01658 -0.00581 -0.02110
Au12 -0.00245 -0.00203 0.00563
Au13 -0.00443 0.01314 0.01817
Au14 -0.00793 0.01638 -0.02569
Au15 0.00276 0.00044 -0.00073
Au16 -0.00274 0.00033 -0.00040
Au17 0.00008 -0.00010 0.00243
Au18 -0.00265 -0.00067 0.00503
Au19 0.00201 -0.00114 0.00226
Au20 0.01550 0.00608 -0.02369
I1 0.00566 0.00079 -0.21995
I2 0.00275 0.00487 -0.22086
I3 -0.00376 -0.00637 0.22003
I4 -0.00181 0.00439 0.21713
I5 0.00104 -0.00518 -0.20834
I6 0.00932 -0.00342 -0.22185
I7 -0.00004 0.00230 0.21873
I8 -0.00280 0.00081 0.22327
I9 -0.00675 0.01214 -0.21977
I10 0.00441 0.00300 0.21745
I11 -0.00407 -0.00350 -0.22027
I12 -0.00318 -0.00643 0.22201
I13 0.00510 -0.00620 -0.21873
I14 -0.00814 0.00199 -0.22307
I15 0.00206 0.00625 0.22009
I16 0.00053 -0.00557 0.21550
Cl1 0.00312 0.00194 -0.18540
Cl2 -0.00291 0.00194 0.18229
Cl3 -0.00227 -0.00043 -0.18710
Cl4 0.00339 -0.00338 0.18847

strain yz +2%
b1 4×4×3 0.74395095 314.25631481 315.00026576
b2 4×4×3 -0.87267323 329.87000338 328.99733016
b3 4×4×3 -0.91813638 334.91042757 333.99229119
stress 0.0007 -0.0150 -0.0541 0.5807 0.0024 0.0093
Au1 -0.01024 0.02878 0.04118
Au2 -0.00209 0.00512 -0.00509
Au3 0.00102 0.00177 0.00197
Au4 -0.00418 -0.00175 0.00382
Au5 -0.00166 0.00466 0.00280
Au6 0.01096 -0.03155 0.04043
Au7 -0.00547 -0.00267 -0.00638
Au8 0.00270 0.00075 -0.00209
Au9 0.00773 -0.01701 -0.02805
Au10 0.00890 -0.02138 0.03759
Au11 0.00829 0.00195 0.01175
Au12 -0.00461 -0.00163 0.00573
Au13 0.01002 -0.03268 -0.04133
Au14 -0.01029 0.03069 -0.04575
Au15 -0.00183 0.00123 -0.00220
Au16 0.00000 0.00242 -0.00044
Au17 -0.00340 0.00910 0.00707
Au18 -0.00521 0.00750 -0.00600
Au19 -0.00042 -0.00010 -0.00011
Au20 0.00912 0.00349 -0.01373
I1 -0.04817 0.15638 -0.02425
I2 0.04401 0.02915 -0.01136
I3 -0.05019 -0.02569 0.01149
I4 0.05770 -0.17516 0.01573
I5 -0.05835 0.18724 -0.01198
I6 0.04827 0.02234 0.00782
I7 -0.05260 -0.01421 -0.00462
I8 0.04634 -0.14880 0.01689
I9 -0.05289 0.15540 -0.03434
I10 -0.05160 -0.02241 -0.00209
I11 0.05326 0.01075 0.00435
I12 -0.04880 -0.01465 0.01167
I13 -0.05168 0.14522 -0.00489
I14 0.05011 0.01714 -0.00342
I15 -0.04248 -0.02198 -0.00911
I16 0.06201 -0.17593 0.02249
Cl1 0.04111 0.02238 -0.00245
Cl2 0.04486 -0.13212 0.00897
Cl3 -0.04119 0.12398 -0.01456
Cl4 0.04097 -0.12774 0.02250

strain yz -2%
b1 4×4×3 0.74248328 314.25631481 314.99879808
b2 4×4×3 -0.87162024 329.87000338 328.99838314
b3 4×4×3 -0.91809063 334.91042757 333.99233694
stress 0.0014 -0.0118 -0.0511 -0.5811 -0.0028 0.0104
Au1 0.01270 -0.03164 -0.04637
Au2 0.00185 -0.00476 0.00413
Au3 -0.00153 -0.00182 -0.00244
Au4 0.00390 0.00177 -0.00336
Au5 0.00243 -0.00515 -0.00354
Au6 -0.00806 0.02805 -0.03515
Au7 0.00552 0.00363 0.00749
Au8 -0.00182 -0.00034 0.00202
Au9 -0.00898 0.01884 0.03197
Au10 -0.00836 0.01941 -0.03334
Au11 -0.00935 -0.00181 -0.01329
Au12 0.00454 0.00154 -0.00528
Au13 -0.01229 0.03603 0.04749
Au14 0.00889 -0.02810 0.04051
Au15 0.00188 -0.00119 0.00159
Au16 -0.00036 -0.00241 0.00028
Au17 0.00433 -0.01052 -0.00855
Au18 0.00371 -0.00638 0.00605
Au19 0.00008 -0.00080 0.00013
Au20 -0.00803 -0.00263 0.01151
I1 0.04983 -0.15512 -0.01208
I2 -0.04279 -0.02968 0.00867
I3 0.05020 0.02539 -0.00813
I4 -0.05710 0.17454 0.02211
I5 0.05732 -0.18825 -0.02863
I6 -0.04978 -0.02308 -0.00954
I7 0.05211 0.01411 0.00518
I8 -0.04910 0.14622 0.01779
I9 0.05112 -0.15606 -0.00082
I10 0.05143 0.02241 0.00557
I11 -0.05219 -0.01105 -0.00428
I12 0.04863 0.01429 -0.01058
I13 0.05316 -0.14333 -0.02973
I14 -0.04979 -0.01613 0.00200
I15 0.04275 0.02268 0.01076
I16 -0.06059 0.17845 0.01532
Cl1 -0.04246 -0.02273 0.00448
Cl2 -0.04554 0.13232 0.01930
Cl3 0.04080 -0.12480 -0.01495
Cl4 -0.03905 0.12809 0.00570

strain xz +2%
b1 4×4×3 0.74459363 314.25631481 315.00090844
b2 4×4×3 -0.87152446 329.87000338 328.99847893
b3 4×4×3 -0.91824361 334.91042757 333.99218396
stress -0.0137 0.0015 -0.0548 0.0032 0.5888 -0.0103
Au1 0.00511 -0.01180 -0.01753
Au2 -0.00007 0.00016 -0.00096
Au3 -0.00370 -0.00084 -0.00359
Au4 -0.00244 -0.00236 0.00156
Au5 0.00194 -0.00464 -0.00470
Au6 -0.00683 0.01464 -0.01697
Au7 -0.00093 -0.00177 -0.00169
Au8 0.00072 0.00142 0.00051
Au9 -0.00399 0.01017 0.01542
Au10 -0.00301 0.00812 -0.01202
Au11 0.02245 0.00799 0.03337
Au12 -0.00674 -0.00182 0.00832
Au13 -0.00444 0.01170 0.01726
Au14 0.00571 -0.01423 0.01800
Au15 -0.00579 -0.00267 -0.00815
Au16 -0.00659 -0.00294 0.00719
Au17 0.00014 -0.00210 -0.00237
Au18 0.00319 -0.00719 0.00726
Au19 -0.00463 0.00008 -0.00418
Au20 0.02411 0.00868 -0.03688
I1 0.01890 -0.05184 -0.01087
I2 0.14436 0.04544 -0.01729
I3 -0.16025 -0.04984 0.01960
I4 -0.01639 0.06128 0.00235
I5 0.02740 -0.06040 -0.00079
I6 0.14919 0.04674 -0.03336
I7 -0.14719 -0.05279 0.01684
I8 -0.01901 0.04880 0.00871
I9 0.01829 -0.04945 0.00925
I10 -0.15749 -0.05145 0.01632
I11 0.15061 0.05206 -0.00985
I12 -0.14161 -0.04982 0.02391
I13 0.01609 -0.04995 -0.01026
I14 0.15208 0.05094 -0.00303
I15 -0.13948 -0.04222 0.01122
I16 -0.01503 0.06100 -0.00186
Cl1 0.12994 0.04175 -0.02067
Cl2 -0.02360 0.04299 0.00496
Cl3 0.02050 -0.04027 0.00306
Cl4 -0.02152 0.03641 -0.00807

strain xz -2%
b1 4×4×3 0.74181913 314.25631481 314.99813394
b2 4×4×3 -0.87280756 329.87000338 328.99719582
b3 4×4×3 -0.91810567 334.91042757 333.99232190
stress -0.0121 0.0024 -0.0523 -0.0041 -0.5894 -0.0093
Au1 -0.00452 0.01136 0.01536
Au2 -0.00005 -0.00057 0.00073
Au3 0.00410 0.00086 0.00412
Au4 0.00198 0.00206 -0.00136
Au5 -0.00145 0.00461 0.00389
Au6 0.00802 -0.01613 0.02030
Au7 0.00018 0.00292 0.00165
Au8 0.00028 -0.00077 -0.00018
Au9 0.00362 -0.00980 -0.01356
Au10 0.00266 -0.00853 0.01405
Au11 -0.02548 -0.00907 -0.03788
Au12 0.00679 0.00148 -0.00823
Au13 0.00431 -0.01165 -0.01441
Au14 -0.00571 0.01505 -0.02116
Au15 0.00697 0.00344 0.00867
Au16 0.00502 0.00242 -0.00621
Au17 -0.00008 0.00222 0.00169
Au18 -0.00359 0.00772 -0.00768
Au19 0.00485 -0.00092 0.00469
Au20 -0.02171 -0.00685 0.03221
I1 -0.01869 0.05081 0.00888
I2 -0.14677 -0.04514 -0.01605
I3 0.16049 0.04971 0.01719
I4 0.01679 -0.06113 -0.00072
I5 -0.02763 0.06101 -0.00339
I6 -0.14663 -0.04736 -0.00016
I7 0.14683 0.05294 0.01673
I8 0.01896 -0.04681 -0.00689
I9 -0.01857 0.05079 -0.01030
I10 0.15813 0.05147 0.02065
I11 -0.15122 -0.05162 -0.02406
I12 0.14090 0.04871 0.00972
I13 -0.01592 0.04884 0.00822
I14 -0.15133 -0.05174 -0.03148
I15 0.13934 0.04298 0.02184
I16 0.01503 -0.06279 0.00349
Cl1 -0.13074 -0.04160 -0.00754
Cl2 0.02319 -0.04045 -0.00660
Cl3 -0.02058 0.04006 -0.00228
Cl4 0.02226 -0.03855 0.00603

strain xy +2%
b1 4×4×3 0.74322338 314.25631481 314.99953819
b2 4×4×3 -0.87204709 329.87000338 328.99795629
b3 4×4×3 -0.91793685 334.91042757 333.99249072
stress 0.0524 -0.0671 -0.0058 -0.0010 -0.0007 0.2079
Au1 -0.00295 0.02126 -0.00571
Au2 0.00132 -0.00013 -0.00018
Au3 -0.00126 0.00085 0.00009
Au4 -0.00053 0.00084 -0.00216
Au5 0.00071 -0.00008 -0.00293
Au6 -0.00126 0.01205 0.00971
Au7 0.00002 -0.00149 -0.00318
Au8 0.00333 -0.00161 0.00188
Au9 0.00323 -0.00572 0.00446
Au10 -0.00454 0.01447 0.00480
Au11 -0.01057 -0.00431 0.00419
Au12 -0.00884 -0.00037 -0.00411
Au13 0.00336 -0.02336 0.00607
Au14 0.00406 -0.01911 -0.00953
Au15 0.00750 0.00089 -0.00137
Au16 -0.00398 0.00036 0.00007
Au17 -0.00004 0.00691 -0.00116
Au18 -0.00347 -0.00666 -0.00426
Au19 0.00214 0.00111 -0.00047
Au20 0.01196 0.00433 0.00341
I1 0.00728 -0.00529 -0.06267
I2 -0.00409 0.00090 0.05545
I3 -0.00141 -0.00034 -0.05878
I4 -0.00026 -0.00532 0.06930
I5 -0.00675 0.00441 -0.06849
I6 -0.00306 0.00627 0.05805
I7 -0.00155 0.00097 -0.06329
I8 -0.00814 0.01348 0.06078
I9 0.00184 0.00858 -0.06459
I10 0.00137 0.00038 -0.05846
I11 -0.00136 -0.00794 0.06238
I12 0.00543 -0.00340 -0.05976
I13 -0.00184 -0.00797 -0.06556
I14 0.01289 0.00003 0.06224
I15 -0.00299 0.00354 -0.05411
I16 0.00578 -0.00694 0.07265
Cl1 -0.00476 -0.00021 0.05695
Cl2 -0.00074 0.00536 0.05833
Cl3 -0.00007 0.00014 -0.05597
Cl4 0.00223 -0.00690 0.05594

strain xy -2%
b1 4×4×3 0.74320235 314.25631481 314.99951716
b2 4×4×3 -0.87226309 329.87000338 328.99774029
b3 4×4×3 -0.91834543 334.91042757 333.99208214
stress -0.0701 0.0539 -0.0077 0.0001 0.0002 -0.2093
Au1 0.00350 -0.01971 0.00369
Au2 -0.00157 -0.00037 -0.00013
Au3 0.00095 -0.00072 -0.00037
Au4 0.00083 -0.00071 0.00247
Au5 -0.00022 0.00077 0.00226
Au6 0.00192 -0.01135 -0.00677
Au7 -0.00052 0.00214 0.00393
Au8 -0.00294 0.00176 -0.00177
Au9 -0.00398 0.00516 -0.00301
Au10 0.00443 -0.01375 -0.00305
Au11 0.01066 0.00426 -0.00551
Au12 0.01003 0.00077 0.00441
Au13 -0.00315 0.02110 -0.00338
Au14 -0.00391 0.01748 0.00681
Au15 -0.00832 -0.00076 0.00089
Au16 0.00380 -0.00040 -0.00003
Au17 0.00003 -0.00589 0.00037
Au18 0.00356 0.00596 0.00404
Au19 -0.00281 -0.00202 0.00055
Au20 -0.01195 -0.00349 -0.00540
I1 -0.00690 0.00507 0.05982
I2 0.00416 -0.00132 -0.05740
I3 0.00124 0.00099 0.06191
I4 0.00069 0.00568 -0.06616
I5 0.00604 -0.00431 0.06385
I6 0.00196 -0.00674 -0.05992
I7 0.00090 -0.00129 0.06488
I8 0.00666 -0.01359 -0.05850
I9 -0.00219 -0.00845 0.06281
I10 -0.00128 -0.00069 0.06201
I11 0.00185 0.00865 -0.06356
I12 -0.00511 0.00351 0.06184
I13 0.00219 0.00826 0.06266
I14 -0.01126 -0.00031 -0.06423
I15 0.00294 -0.00374 0.05584
I16 -0.00474 0.00648 -0.06963
Cl1 0.00320 -0.00018 -0.05434
Cl2 0.00033 -0.00348 -0.06044
Cl3 0.00010 -0.00051 0.05708
Cl4 -0.00108 0.00575 -0.05854
```

A change of one cycle is a polarisation of one electron's charge times that vector over the volume. For the strain xz the phases change by 0.00277, 0.00128, -0.00014 over 4%. Multiplying by the unstrained vectors, dividing by 1227.85 Å³ and by the strain, and taking 1 e/Å² as 16.022 C/m² gives 0.009, 0.004, -0.001 C/m² along x, y and z. Here and below a 3×6 matrix has the polarisation along x, y and z as rows and the strains xx, yy, zz, yz, xz and xy as columns. With the atoms held, and averaged over the symmetry, the piezoelectric tensor e in C/m² is:

```
-0.001   0.000   0.000   0.005   0.009   0.000
 0.000  -0.001   0.000  -0.003   0.004   0.000
 0.002  -0.002   0.002   0.000  -0.001   0.002
```

Real atoms don't stay put. The strain's forces on them, Λ, shift them by Φ⁻¹Λ, where Φ is the force constants, and the Born charges turn those shifts into a polarisation. The shifts, in Å for a strain of 1, are the following for one atom of each site, along x, y and z:

| Site | xx | yy | zz | yz | xz | xy |
| --- | --- | --- | --- | --- | --- | --- |
| Au1 | -0.15 0.12 0.50 | 0.10 -0.50 0.64 | -0.18 0.42 1.30 | -0.09 0.20 0.27 | 0.00 -0.21 -0.02 | 0.20 0.06 -0.10 |
| Au2 | -0.02 -0.05 -0.14 | -0.06 -0.19 -0.10 | 0.13 -0.43 -0.25 | -0.02 -0.04 -0.27 | 0.01 0.04 -0.01 | 0.05 0.06 -0.07 |
| Au3 | -0.25 -0.05 0.01 | -0.28 0.00 0.13 | -0.47 -0.18 0.39 | -0.15 0.19 0.03 | -0.13 -0.14 -0.18 | -0.06 0.03 -0.06 |
| Au4 | 0.01 0.13 -0.11 | -0.05 0.04 0.02 | 0.11 0.08 -0.15 | -0.21 0.11 0.12 | -0.07 -0.08 -0.05 | -0.10 0.07 -0.05 |
| Au5 | -0.08 -0.07 -0.14 | -0.13 0.13 0.14 | -0.08 0.31 -0.08 | 0.06 -0.14 0.29 | -0.02 -0.07 -0.13 | -0.03 -0.10 -0.07 |
| Au6 | -0.12 -0.39 -0.29 | 0.70 -2.08 -0.66 | 0.03 -0.24 -1.57 | 0.20 -0.57 -0.01 | -0.17 0.12 -0.05 | -0.21 0.74 0.12 |
| Au7 | 0.02 -0.21 -0.26 | 0.10 0.03 0.12 | -0.24 -0.38 -0.29 | -0.15 0.30 -0.13 | -0.21 -0.16 -0.46 | -0.02 -0.01 -0.09 |
| Au8 | 0.49 0.02 0.23 | 0.05 0.02 0.11 | 0.34 -0.12 0.09 | 0.06 0.29 -0.19 | -0.03 -0.12 0.29 | 0.28 0.03 0.03 |
| Au9 | 0.08 -0.10 -0.33 | 0.44 -0.61 -0.67 | 0.32 -0.51 -1.50 | 0.19 -0.49 -0.31 | -0.18 0.09 0.04 | -0.06 0.22 0.11 |
| Au10 | -0.11 0.22 -0.51 | -0.05 0.29 -0.69 | -0.08 0.43 -1.26 | 0.09 -0.31 -0.05 | -0.16 0.14 -0.04 | 0.13 0.01 0.04 |
| Au11 | -0.55 -0.32 0.54 | 0.04 0.13 0.39 | 0.14 -0.03 1.12 | 0.00 0.35 -0.03 | 0.46 0.08 0.12 | -0.27 0.03 0.08 |
| Au12 | -0.35 -0.36 -0.51 | -0.33 0.05 0.27 | 0.23 -0.10 0.20 | -0.29 0.31 0.33 | -0.24 -0.16 0.43 | -0.20 0.06 -0.35 |
| Au13 | 0.08 0.26 -0.48 | -0.79 2.08 -0.51 | 0.04 0.31 -1.14 | 0.04 -0.22 -0.01 | 0.00 0.10 -0.09 | 0.06 -0.70 0.12 |
| Au14 | 0.12 0.16 0.52 | -0.40 0.89 0.68 | 0.24 -0.21 1.33 | -0.07 0.19 -0.09 | 0.08 -0.25 0.20 | 0.03 -0.63 0.02 |
| Au15 | 0.38 0.12 0.10 | -0.29 -0.13 -0.04 | 0.12 0.14 0.50 | -0.10 0.25 0.34 | 0.06 -0.06 0.33 | 0.10 0.03 -0.18 |
| Au16 | -0.23 -0.16 0.18 | 0.19 0.05 -0.06 | -0.24 -0.03 0.57 | 0.02 0.35 -0.24 | 0.27 -0.01 -0.29 | -0.09 0.06 0.15 |
| Au17 | -0.11 0.20 0.01 | 0.45 -0.92 -0.20 | 0.08 -0.11 -0.66 | 0.21 -0.49 -0.21 | -0.27 0.40 0.18 | -0.10 0.28 -0.04 |
| Au18 | 0.09 -0.02 -0.01 | -0.06 0.85 0.15 | -0.05 0.65 -0.32 | 0.20 -0.43 0.48 | -0.19 0.11 -0.10 | 0.00 -0.40 -0.07 |
| Au19 | 0.24 0.23 0.07 | 0.16 -0.04 -0.01 | -0.01 0.07 0.40 | -0.05 0.10 -0.26 | 0.25 0.04 0.18 | 0.19 0.12 0.25 |
| Au20 | 0.48 0.23 0.62 | 0.18 0.01 0.23 | -0.42 -0.07 1.36 | 0.02 0.18 -0.07 | 0.57 0.14 -0.39 | 0.12 0.05 0.21 |
| I1 | -0.28 -0.13 0.07 | 0.53 -0.60 0.53 | 0.71 -1.01 0.99 | -0.54 1.42 -0.50 | -0.16 -0.58 0.00 | -0.06 0.09 -0.18 |
| I2 | 0.23 -0.15 0.88 | -0.35 0.03 0.56 | -0.17 -0.12 1.85 | 0.05 0.66 0.16 | 1.18 0.12 0.16 | -0.05 0.31 0.13 |
| I3 | -0.19 -0.22 -1.16 | -0.15 0.07 -0.42 | -0.91 -0.11 -1.07 | -0.54 -0.11 -0.05 | -1.41 -0.45 -0.59 | -0.06 -0.15 -0.28 |
| I4 | -0.26 0.32 -0.01 | -0.32 0.53 -1.33 | -0.75 1.32 -1.43 | 0.98 -1.92 0.65 | 0.25 0.86 -0.22 | 0.15 -0.22 0.37 |
| I5 | 0.37 -0.16 0.30 | -0.18 -0.01 2.61 | -0.44 0.17 0.77 | -0.52 1.28 0.19 | 0.15 -0.48 -0.08 | -0.11 0.09 -0.80 |
| I6 | -0.33 -0.65 1.17 | 0.14 0.71 0.33 | -0.74 -0.68 2.04 | 0.76 0.36 -0.18 | 1.66 0.40 -0.63 | -0.11 -0.03 0.34 |
| I7 | -0.13 -0.08 -1.33 | 0.10 -0.09 -0.21 | -0.11 -0.43 -2.35 | -1.06 0.30 0.01 | -2.11 -0.94 -0.32 | -0.10 0.08 -0.35 |
| I8 | 0.04 -0.12 -0.42 | -0.32 0.18 -0.90 | -0.74 -0.29 -1.69 | 0.45 -1.40 -0.04 | 0.16 0.55 -0.05 | 0.11 0.18 0.17 |
| I9 | -0.32 0.47 0.08 | 0.00 0.10 0.15 | -0.45 0.18 0.69 | -0.45 1.25 -0.24 | -0.50 -0.30 0.22 | 0.27 0.24 -0.17 |
| I10 | 0.13 0.00 -1.24 | 0.22 0.08 -0.12 | 0.69 0.16 -1.36 | -0.46 0.24 -0.13 | -1.60 -0.77 0.42 | 0.03 0.07 -0.46 |
| I11 | 0.31 0.35 1.26 | -0.28 -0.16 0.15 | 0.35 1.04 2.10 | 0.77 -0.24 0.30 | 1.88 0.96 0.24 | -0.10 -0.16 0.26 |
| I12 | 0.37 0.10 -0.93 | -0.36 -0.31 -0.22 | 0.28 0.32 -1.63 | -0.88 0.32 0.44 | -1.91 -0.71 0.52 | 0.14 -0.02 -0.44 |
| I13 | 0.09 -0.12 0.24 | 0.03 0.22 0.96 | 0.15 0.78 1.56 | -0.49 1.30 0.51 | -0.43 -0.73 -0.26 | -0.29 -0.37 -0.27 |
| I14 | 0.10 0.26 1.17 | 0.08 -0.35 0.42 | 0.65 -0.40 2.01 | 0.64 -0.06 -0.28 | 1.79 0.51 0.42 | 0.46 -0.01 0.41 |
| I15 | -0.10 0.22 -0.73 | 0.22 -0.01 -0.40 | -0.19 -0.10 -1.37 | -0.61 -0.01 -0.32 | -1.23 -0.38 -0.06 | -0.04 0.29 0.04 |
| I16 | -0.11 -0.13 -0.01 | 0.44 -0.73 -1.77 | 1.32 -0.94 -1.42 | 0.88 -1.94 -0.46 | 0.46 0.95 0.44 | -0.17 -0.28 0.69 |
| Cl1 | -0.07 -0.10 1.38 | 0.19 0.11 0.77 | -0.24 -0.21 3.37 | 0.51 0.54 -0.05 | 2.32 0.75 -0.20 | -0.18 0.06 0.28 |
| Cl2 | 0.03 -0.20 -0.73 | 0.61 -1.11 -1.33 | 0.15 -0.40 -3.48 | 0.86 -2.21 -0.16 | -0.38 0.64 0.02 | -0.05 0.51 0.21 |
| Cl3 | -0.04 0.10 1.03 | -0.22 0.17 1.31 | 0.02 0.08 3.49 | -0.81 1.91 0.09 | 0.06 -0.94 0.13 | 0.16 -0.27 -0.09 |
| Cl4 | 0.15 0.26 -0.99 | -0.36 1.06 -1.04 | 0.40 0.66 -3.07 | 0.49 -1.82 0.05 | -0.23 0.55 -0.13 | 0.01 -0.40 0.10 |

They add this to e, in C/m²:

```
 0.001   0.000   0.000  -0.007  -0.010   0.001
 0.000  -0.001  -0.001   0.007  -0.006   0.000
-0.003   0.013   0.004   0.000  -0.001  -0.004
```

So the whole tensor is:

```
 0.000   0.000   0.000  -0.003  -0.001   0.000
 0.000  -0.001  -0.001   0.004  -0.001   0.000
-0.001   0.011   0.006   0.000  -0.002  -0.003
```

Its largest entry has a size of 0.01 ± 0.01 C/m². Worked out again, it changes by 0.001 with the Born charges raised by the program's estimate of their error.

The same shifts lower the elastic constants by ΛᵀΦ⁻¹Λ/V, from a mean of 75.0 GPa for C₁₁, C₂₂ and C₃₃ with the atoms held to 25.6. At zero field, in GPa, they are:

```
29.4  13.4  12.4   0.1  -0.1   0.1
13.4  25.6  12.2  -0.2   0.2   1.3
12.4  12.2  21.7   0.1   0.1   0.1
 0.1  -0.2   0.1   7.8   0.3   0.0
-0.1   0.2   0.1   0.3   8.6  -0.1
 0.1   1.3   0.1   0.0  -0.1   7.4
```

The response to a stress is d = e C⁻¹, in pC/N:

```
 0.01  -0.01  -0.01  -0.35  -0.13   0.06
 0.04  -0.05  -0.04   0.46  -0.19   0.01
-0.36   0.57   0.15   0.00  -0.27  -0.45
```

Over all directions, the largest longitudinal coefficient, the charge on two faces for a force across them, is 0.5 ± 0.1 pC/N, along (0.17, -0.78, 0.60). Worked out again, it changes by 0.09 with the Born charges raised by the program's estimate of their error. The strained cells' mesh, cutoff and step weren't tested, and aren't in these error bars. In Kelvin's form, which doubles the shear constants, the lowest eigenvalue of the elastic constants is 11.0 GPa.

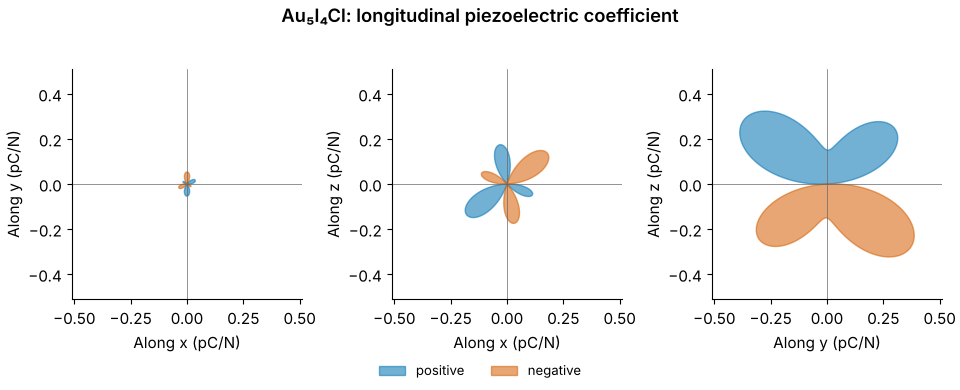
The longitudinal piezoelectric coefficient of ordering F1-58 (P1) in the three Cartesian planes. The distance from the centre is its size along that direction, and the colour its sign. A plane that looks empty has almost none.

#### Polarisation

The point group 1 is polar. A polarisation has a meaning only against a non-polar reference, and the nearest centrosymmetric arrangement that was found in this cell needs an atom to move by 2.41 Å, so none is given.

#### Second harmonics

Third-order perturbation theory in r²SCAN gives the electrons' static second-order susceptibility, half of which is the second-harmonic tensor. In pm/V, with the harmonic's polarisation as rows and the pump's pairs xx, yy, zz, yz, xz and xy as columns, it returned the susceptibility:

```
 1.8948   0.0239   1.9108   2.1164   0.4256   0.8883
 0.8883   0.6868   0.9548  -4.9535   2.1164   0.0239
 0.4256  -4.9535  -3.0174   0.9548   1.9108   2.1164
```

Halved and averaged over the symmetry, that is:

```
 0.947   0.012   0.955   1.058   0.213   0.444
 0.444   0.343   0.477  -2.477   1.058   0.012
 0.213  -2.477  -1.509   0.477   0.955   1.058
```

The largest static second-harmonic coefficient is d₂₄ = -2.48 ± 0.05 pm/V, and the root mean square for a powder is 2.25. That error bar is the program's own estimate, and leaves out the cutoff and the relaxation's tolerance, which can matter more. These are the limits at long wavelength. The indices' dispersion, which decides whether the phases can be matched, isn't included.

### Ordering F1-128 (P1)

#### Strained cells

The point group 1 has no inversion centre, so a strain can polarise the crystal. The relaxed cell was strained in each of the six ways, in both senses, with the atoms held at their fractional places. Each cell gave its polarisation as a Berry phase, its stress and its forces, in r²SCAN+rVV10 in our DFT code, on a mesh of 4×4×3 k-points. Shears are engineering strains, and a positive stress is a tension. The phases are along the cell's three vectors, in cycles, and only their changes mean anything. For each cell our DFT code printed the axis, the mesh, and the electronic, ionic and total phases, and returned the stress in GPa, as xx, yy, zz, yz, xz and xy, and the forces in eV/Å:

```
strain xx +1%
b1 4×4×3 -0.73032494 349.71805271 348.98772777
b2 4×4×3 -0.77501173 329.75183761 328.97682588
b3 4×4×3 0.78271195 337.16383557 337.94654753
stress 0.4892 0.2606 0.5140 -0.0006 0.0001 0.0278
Au1 -0.00078 0.00106 -0.00003
Au2 -0.00511 0.00152 0.00000
Au3 -0.00754 -0.00101 0.00112
Au4 0.00741 0.00011 -0.00005
Au5 0.00158 -0.00187 -0.00118
Au6 -0.00150 -0.00470 -0.00084
Au7 -0.00490 -0.00463 0.00355
Au8 -0.02689 -0.00839 -0.00830
Au9 -0.00272 0.00499 0.00040
Au10 0.00175 0.00328 0.00050
Au11 0.01344 0.00364 -0.00309
Au12 0.00637 0.00246 0.00221
Au13 -0.00101 0.00023 0.00121
Au14 0.00482 -0.00045 0.00068
Au15 -0.00919 -0.00226 0.00143
Au16 -0.00867 -0.00184 -0.00277
Au17 0.00280 -0.00421 -0.00152
Au18 0.00046 -0.00066 0.00011
Au19 0.02215 0.00708 -0.00735
Au20 0.00554 0.00466 0.00272
I1 0.00573 -0.00299 0.04115
I2 -0.00054 -0.00017 0.11438
I3 0.00555 -0.00585 -0.12424
I4 0.00717 -0.00363 -0.03864
I5 0.00361 0.00298 0.04493
I6 -0.00467 -0.00326 0.12432
I7 -0.00635 0.00538 -0.12000
I8 -0.00122 0.00292 -0.04006
I9 -0.00129 -0.00085 0.12239
I10 -0.00024 -0.00290 0.03781
I11 0.00438 0.00240 0.11888
I12 0.00013 -0.00019 -0.11880
I13 0.00080 -0.00280 -0.04565
I14 -0.00678 0.00427 0.04420
I15 0.00210 0.00104 0.13394
I16 -0.00610 0.00341 -0.04199
Cl1 -0.00248 0.00031 0.04676
Cl2 0.00881 0.00028 -0.11999
Cl3 0.00171 -0.00066 -0.04681
Cl4 -0.00836 0.00131 -0.12139

strain xx -1%
b1 4×4×3 -0.73033715 349.71805271 348.98771555
b2 4×4×3 -0.77466757 329.75183761 328.97717004
b3 4×4×3 0.78350021 337.16383557 337.94733578
stress -0.5246 -0.2611 -0.5493 -0.0011 0.0002 -0.0356
Au1 0.00133 -0.00124 0.00022
Au2 0.00550 -0.00117 0.00058
Au3 0.00802 0.00096 -0.00056
Au4 -0.00908 -0.00060 -0.00159
Au5 -0.00180 0.00222 0.00125
Au6 0.00270 0.00480 0.00252
Au7 0.00586 0.00497 -0.00355
Au8 0.03281 0.01060 0.00829
Au9 0.00254 -0.00541 0.00039
Au10 -0.00124 -0.00586 0.00052
Au11 -0.01396 -0.00343 0.00465
Au12 -0.00788 -0.00330 -0.00220
Au13 0.00006 0.00065 -0.00188
Au14 -0.00650 0.00124 -0.00077
Au15 0.01055 0.00264 -0.00199
Au16 0.00868 0.00137 0.00324
Au17 -0.00223 0.00467 0.00186
Au18 0.00019 -0.00007 0.00031
Au19 -0.02804 -0.00918 0.00959
Au20 -0.00767 -0.00526 -0.00280
I1 -0.00653 0.00364 -0.04290
I2 0.00046 0.00021 -0.11931
I3 -0.00528 0.00728 0.12941
I4 -0.00768 0.00384 0.04078
I5 -0.00374 -0.00331 -0.04789
I6 0.00478 0.00336 -0.12816
I7 0.00760 -0.00544 0.12376
I8 0.00174 -0.00349 0.04174
I9 0.00074 0.00028 -0.12672
I10 0.00037 0.00399 -0.03847
I11 -0.00418 -0.00223 -0.12425
I12 0.00034 0.00042 0.12354
I13 -0.00041 0.00297 0.04872
I14 0.00855 -0.00435 -0.04656
I15 -0.00288 -0.00149 -0.14373
I16 0.00764 -0.00334 0.04523
Cl1 0.00024 0.00030 -0.05029
Cl2 -0.00818 -0.00056 0.12460
Cl3 0.00009 -0.00007 0.04732
Cl4 0.00648 -0.00060 0.12508

strain yy +1%
b1 4×4×3 -0.73035901 349.71805271 348.98769370
b2 4×4×3 -0.77492733 329.75183761 328.97691028
b3 4×4×3 0.78285067 337.16383557 337.94668625
stress 0.2596 0.4842 0.5119 -0.0024 0.0001 -0.0253
Au1 -0.00370 0.00606 -0.00109
Au2 -0.00119 -0.00514 -0.00065
Au3 0.00023 0.00317 0.00065
Au4 -0.00098 -0.00366 -0.00114
Au5 0.00390 -0.00289 -0.00084
Au6 0.00777 -0.02743 -0.00370
Au7 -0.00085 -0.00296 -0.00242
Au8 -0.00378 0.00088 -0.00250
Au9 -0.01162 0.02963 -0.00729
Au10 -0.00831 0.02699 0.00576
Au11 0.00387 0.00317 0.00143
Au12 -0.00084 -0.00028 -0.00048
Au13 0.00182 -0.00814 -0.00113
Au14 0.00115 0.00511 -0.00115
Au15 0.00050 0.00074 -0.00005
Au16 -0.00287 -0.00354 0.00040
Au17 0.00975 -0.02437 0.00637
Au18 0.00106 -0.00137 -0.00161
Au19 0.00324 -0.00111 -0.00076
Au20 0.00029 0.00333 -0.00076
I1 0.00439 -0.00348 0.12972
I2 -0.00056 0.00061 0.04254
I3 -0.00146 -0.00503 -0.03479
I4 0.00263 0.00203 -0.11614
I5 0.00066 0.01197 0.12482
I6 0.00006 0.00139 0.04151
I7 0.00290 0.00596 -0.03712
I8 0.00390 0.00634 -0.11839
I9 -0.00010 -0.00002 0.04149
I10 -0.00373 -0.00594 0.12235
I11 -0.00057 -0.00089 0.03667
I12 0.00046 -0.00199 -0.04171
I13 -0.00397 -0.00414 -0.12547
I14 -0.00311 -0.00143 0.11501
I15 0.00037 -0.00154 0.04970
I16 -0.00111 -0.00058 -0.12612
Cl1 0.00049 -0.00100 0.11894
Cl2 0.00223 -0.00076 -0.04698
Cl3 0.00061 -0.00171 -0.11615
Cl4 -0.00353 0.00198 -0.04888

strain yy -1%
b1 4×4×3 -0.73029712 349.71805271 348.98775559
b2 4×4×3 -0.77474501 329.75183761 328.97709260
b3 4×4×3 0.78338114 337.16383557 337.94721671
stress -0.2621 -0.5162 -0.5473 0.0009 0.0002 0.0347
Au1 0.00482 -0.00729 0.00126
Au2 0.00070 0.00702 0.00155
Au3 -0.00111 -0.00376 -0.00008
Au4 0.00090 0.00372 -0.00035
Au5 -0.00439 0.00337 0.00100
Au6 -0.00832 0.03063 0.00523
Au7 0.00045 0.00307 0.00276
Au8 0.00519 -0.00101 0.00215
Au9 0.01339 -0.03430 0.00826
Au10 0.01067 -0.03317 -0.00482
Au11 -0.00340 -0.00289 0.00019
Au12 0.00089 0.00007 0.00065
Au13 -0.00333 0.01040 0.00060
Au14 -0.00197 -0.00532 0.00102
Au15 -0.00098 -0.00106 -0.00038
Au16 0.00254 0.00342 0.00011
Au17 -0.01070 0.02822 -0.00619
Au18 -0.00060 0.00099 0.00212
Au19 -0.00519 0.00112 0.00249
Au20 -0.00114 -0.00383 0.00082
I1 -0.00512 0.00427 -0.13543
I2 0.00067 -0.00066 -0.04517
I3 0.00216 0.00659 0.03645
I4 -0.00265 -0.00190 0.12096
I5 -0.00037 -0.01283 -0.13114
I6 -0.00024 -0.00153 -0.04225
I7 -0.00223 -0.00622 0.03771
I8 -0.00363 -0.00723 0.12298
I9 -0.00046 -0.00079 -0.04282
I10 0.00399 0.00728 -0.12643
I11 0.00093 0.00137 -0.03919
I12 -0.00012 0.00235 0.04366
I13 0.00457 0.00456 0.13217
I14 0.00450 0.00140 -0.11970
I15 -0.00114 0.00131 -0.05496
I16 0.00228 0.00077 0.13298
Cl1 -0.00290 0.00167 -0.12543
Cl2 -0.00100 0.00068 0.04841
Cl3 0.00118 0.00096 0.11936
Cl4 0.00120 -0.00145 0.04945

strain zz +1%
b1 4×4×3 -0.73036914 349.71805271 348.98768357
b2 4×4×3 -0.77501288 329.75183761 328.97682473
b3 4×4×3 0.78267800 337.16383557 337.94651357
stress 0.5174 0.5166 1.1927 0.0002 -0.0014 0.0008
Au1 -0.00067 -0.00124 -0.00515
Au2 -0.00304 -0.00094 0.00715
Au3 0.00000 0.00141 -0.00137
Au4 -0.00136 -0.00303 -0.00545
Au5 0.00262 -0.00031 0.00360
Au6 -0.00778 0.01664 -0.02638
Au7 0.00292 -0.00085 -0.00013
Au8 0.01068 0.00496 -0.01660
Au9 0.00432 -0.01605 -0.02354
Au10 0.00609 -0.01518 0.01910
Au11 -0.01299 -0.00467 -0.01733
Au12 -0.00170 -0.00115 -0.00063
Au13 -0.00132 -0.00227 -0.00046
Au14 0.00278 0.00222 -0.00552
Au15 0.00116 0.00273 0.00028
Au16 0.01248 0.00416 -0.01628
Au17 -0.00369 0.01580 0.01893
Au18 0.00026 0.00134 -0.00199
Au19 -0.01088 -0.00425 -0.01284
Au20 -0.00240 0.00117 0.00496
I1 -0.00277 0.00552 0.20167
I2 -0.00158 0.00474 0.20389
I3 -0.00169 -0.00013 -0.20230
I4 0.00632 0.00511 -0.20214
I5 0.00972 -0.00550 0.20709
I6 -0.00727 -0.00498 0.20873
I7 0.00116 0.00163 -0.20305
I8 0.00371 -0.00722 -0.19976
I9 0.00239 0.00330 0.20634
I10 -0.00571 0.00478 0.20289
I11 0.00396 -0.00092 0.20408
I12 0.00175 -0.00301 -0.20354
I13 -0.00787 0.01218 -0.19690
I14 -0.00590 -0.00468 0.20762
I15 0.00227 -0.00357 0.19655
I16 0.00355 -0.00789 -0.19868
Cl1 0.00081 -0.00299 0.18038
Cl2 0.00278 0.00103 -0.17862
Cl3 -0.00108 -0.00166 -0.17734
Cl4 -0.00206 0.00376 -0.17724

strain zz -1%
b1 4×4×3 -0.73028304 349.71805271 348.98776967
b2 4×4×3 -0.77465589 329.75183761 328.97718172
b3 4×4×3 0.78356879 337.16383557 337.94740436
stress -0.5464 -0.5431 -1.2852 -0.0020 0.0020 0.0002
Au1 0.00131 0.00132 0.00572
Au2 0.00319 0.00182 -0.00753
Au3 -0.00070 -0.00204 0.00253
Au4 0.00106 0.00328 0.00463
Au5 -0.00307 0.00028 -0.00403
Au6 0.00968 -0.01887 0.03147
Au7 -0.00347 0.00080 0.00063
Au8 -0.01093 -0.00529 0.01823
Au9 -0.00497 0.01783 0.02734
Au10 -0.00607 0.01462 -0.02044
Au11 0.01536 0.00589 0.02150
Au12 0.00164 0.00091 0.00114
Au13 0.00045 0.00326 -0.00032
Au14 -0.00424 -0.00176 0.00594
Au15 -0.00160 -0.00324 -0.00071
Au16 -0.01448 -0.00523 0.01911
Au17 0.00475 -0.01735 -0.02112
Au18 0.00034 -0.00223 0.00256
Au19 0.01046 0.00431 0.01622
Au20 0.00182 -0.00141 -0.00525
I1 0.00260 -0.00635 -0.21735
I2 0.00169 -0.00523 -0.22135
I3 0.00224 0.00159 0.21864
I4 -0.00711 -0.00554 0.21923
I5 -0.01080 0.00682 -0.22447
I6 0.00765 0.00537 -0.22464
I7 -0.00029 -0.00194 0.21838
I8 -0.00371 0.00755 0.21579
I9 -0.00370 -0.00447 -0.22276
I10 0.00653 -0.00444 -0.21829
I11 -0.00359 0.00150 -0.22181
I12 -0.00146 0.00351 0.21984
I13 0.00914 -0.01355 0.21313
I14 0.00803 0.00539 -0.22482
I15 -0.00289 0.00363 -0.21397
I16 -0.00270 0.00932 0.21556
Cl1 -0.00329 0.00378 -0.19414
Cl2 -0.00101 -0.00107 0.19003
Cl3 0.00312 0.00085 0.18813
Cl4 -0.00096 -0.00361 0.18726

strain yz +2%
b1 4×4×3 -0.73109180 349.71805271 348.98696091
b2 4×4×3 -0.77342708 329.75183761 328.97841053
b3 4×4×3 0.78312079 337.16383557 337.94695636
stress 0.0056 -0.0121 -0.0535 0.5801 -0.0001 0.0103
Au1 -0.00006 -0.00289 -0.00569
Au2 0.00467 -0.00581 0.00485
Au3 0.00498 0.00231 0.00562
Au4 0.00907 0.00192 -0.00888
Au5 0.00282 -0.00103 -0.00025
Au6 0.00968 -0.02535 0.04297
Au7 -0.00141 -0.00201 -0.00122
Au8 -0.01209 -0.00588 0.01721
Au9 0.01023 -0.02978 -0.04332
Au10 -0.00994 0.02775 -0.04144
Au11 -0.00568 -0.00164 -0.00955
Au12 0.00308 0.00085 -0.00307
Au13 -0.00092 -0.00041 -0.00046
Au14 -0.00272 -0.00005 0.00109
Au15 0.00514 0.00207 0.00561
Au16 -0.00566 -0.00194 0.01039
Au17 -0.00928 0.02700 0.03865
Au18 0.00099 -0.00413 0.00458
Au19 -0.01205 -0.00493 -0.01340
Au20 -0.00340 -0.00059 0.00216
I1 -0.05822 0.17202 -0.01249
I2 0.04474 0.02292 0.00591
I3 -0.05568 -0.00934 -0.00516
I4 0.04427 -0.14246 0.02723
I5 -0.05221 0.15770 -0.02519
I6 0.05099 0.01590 -0.00624
I7 -0.05192 -0.01365 0.00786
I8 0.05333 -0.14766 0.00134
I9 0.04798 0.01592 0.00352
I10 -0.05793 0.15629 -0.00860
I11 0.05294 0.01249 -0.00222
I12 -0.04741 -0.02460 -0.00462
I13 0.05346 -0.16328 0.03755
I14 -0.03855 0.14108 -0.02471
I15 0.05650 0.03176 -0.00995
I16 0.05285 -0.16414 0.00862
Cl1 -0.04205 0.12903 -0.02191
Cl2 -0.03964 -0.02163 0.00099
Cl3 0.03884 -0.11904 0.01536
Cl4 -0.03976 -0.02475 0.00686

strain yz -2%
b1 4×4×3 -0.72957391 349.71805271 348.98847879
b2 4×4×3 -0.77625810 329.75183761 328.97557951
b3 4×4×3 0.78307190 337.16383557 337.94690747
stress 0.0046 -0.0053 -0.0578 -0.5814 0.0008 0.0104
Au1 0.00072 0.00282 0.00597
Au2 -0.00377 0.00508 -0.00435
Au3 -0.00637 -0.00281 -0.00548
Au4 -0.00839 -0.00183 0.00662
Au5 -0.00356 0.00166 0.00039
Au6 -0.00784 0.02386 -0.03877
Au7 0.00109 0.00189 0.00196
Au8 0.01307 0.00643 -0.01700
Au9 -0.01156 0.03200 0.04761
Au10 0.00954 -0.02788 0.03940
Au11 0.00609 0.00214 0.01133
Au12 -0.00306 -0.00127 0.00318
Au13 0.00013 0.00179 0.00031
Au14 0.00102 0.00062 -0.00065
Au15 -0.00576 -0.00226 -0.00639
Au16 0.00548 0.00154 -0.00964
Au17 0.01100 -0.02918 -0.04202
Au18 -0.00035 0.00303 -0.00380
Au19 0.01044 0.00423 0.01559
Au20 0.00225 0.00032 -0.00164
I1 0.05658 -0.17109 -0.02516
I2 -0.04511 -0.02360 -0.00904
I3 0.05777 0.01003 0.00641
I4 -0.04609 0.14074 0.00736
I5 0.05135 -0.16127 -0.01195
I6 -0.05058 -0.01595 0.00547
I7 0.05125 0.01413 -0.00715
I8 -0.05361 0.14610 0.03298
I9 -0.04874 -0.01677 -0.00494
I10 0.05917 -0.15360 -0.02602
I11 -0.05252 -0.01194 0.00018
I12 0.04806 0.02549 0.00719
I13 -0.05152 0.16354 0.00012
I14 0.04196 -0.13936 -0.00973
I15 -0.05717 -0.03144 0.00284
I16 -0.05126 0.16525 0.02973
Cl1 0.03892 -0.12805 -0.01344
Cl2 0.04099 0.02117 0.00153
Cl3 -0.03668 0.11923 0.01590
Cl4 0.03705 0.02519 -0.00494

strain xz +2%
b1 4×4×3 -0.73086718 349.71805271 348.98718552
b2 4×4×3 -0.77557320 329.75183761 328.97626441
b3 4×4×3 0.78322722 337.16383557 337.94706279
stress -0.0097 0.0057 -0.0594 -0.0003 0.5852 -0.0089
Au1 0.00082 -0.00164 -0.00125
Au2 -0.00281 0.00889 -0.00758
Au3 0.00444 0.00158 0.00509
Au4 0.00686 0.00465 -0.00655
Au5 -0.00287 0.00572 0.00651
Au6 -0.00328 0.01325 -0.01813
Au7 0.00908 0.00338 0.00959
Au8 -0.03112 -0.01066 0.04242
Au9 -0.00240 0.00842 0.01342
Au10 0.00314 -0.01314 0.01567
Au11 -0.01585 -0.00770 -0.02833
Au12 0.00640 0.00364 -0.00603
Au13 0.00235 -0.00109 -0.00288
Au14 0.00239 -0.00734 0.00775
Au15 0.00465 0.00434 0.00543
Au16 -0.01644 -0.00785 0.03042
Au17 0.00165 -0.00821 -0.01210
Au18 0.00056 0.00019 -0.00040
Au19 -0.03070 -0.00907 -0.03740
Au20 0.00815 0.00183 -0.00867
I1 0.01653 -0.05751 -0.00103
I2 0.14052 0.04520 -0.02115
I3 -0.16025 -0.05528 0.01532
I4 -0.01764 0.04800 0.01629
I5 0.02265 -0.05024 0.01743
I6 0.15492 0.05082 -0.02643
I7 -0.15038 -0.05313 0.01709
I8 -0.01695 0.05058 0.00980
I9 0.15041 0.04815 -0.01616
I10 0.01170 -0.05555 -0.01374
I11 0.14743 0.05343 -0.01133
I12 -0.14961 -0.04426 0.02085
I13 -0.02363 0.05070 -0.01451
I14 0.02942 -0.04329 -0.01800
I15 0.18502 0.05624 -0.01625
I16 -0.01956 0.05395 0.00263
Cl1 0.02099 -0.03995 0.00160
Cl2 -0.13307 -0.04280 0.01423
Cl3 -0.02030 0.03629 -0.00207
Cl4 -0.13323 -0.04055 0.01845

strain xz -2%
b1 4×4×3 -0.72977800 349.71805271 348.98827471
b2 4×4×3 -0.77407042 329.75183761 328.97776719
b3 4×4×3 0.78308265 337.16383557 337.94691822
stress -0.0094 0.0061 -0.0525 -0.0015 -0.5849 -0.0094
Au1 -0.00013 0.00143 0.00115
Au2 0.00292 -0.00924 0.00894
Au3 -0.00616 -0.00263 -0.00463
Au4 -0.00584 -0.00381 0.00470
Au5 0.00238 -0.00511 -0.00584
Au6 0.00398 -0.01384 0.02058
Au7 -0.01134 -0.00412 -0.01076
Au8 0.03008 0.00963 -0.03993
Au9 0.00275 -0.00878 -0.01265
Au10 -0.00216 0.01119 -0.01520
Au11 0.01800 0.00889 0.03277
Au12 -0.00560 -0.00335 0.00576
Au13 -0.00335 0.00189 0.00203
Au14 -0.00367 0.00866 -0.00861
Au15 -0.00536 -0.00530 -0.00601
Au16 0.01452 0.00672 -0.02702
Au17 -0.00151 0.00870 0.01244
Au18 0.00006 -0.00093 0.00077
Au19 0.03165 0.00991 0.04217
Au20 -0.00806 -0.00171 0.00787
I1 -0.01697 0.05894 -0.00086
I2 -0.13961 -0.04581 -0.01330
I3 0.15960 0.05805 0.02075
I4 0.01712 -0.04647 -0.01412
I5 -0.02307 0.05087 -0.02135
I6 -0.15366 -0.04962 -0.00897
I7 0.15295 0.05178 0.01715
I8 0.01779 -0.05028 -0.00803
I9 -0.15048 -0.04930 -0.01933
I10 -0.01162 0.05564 0.01297
I11 -0.14894 -0.05322 -0.02440
I12 0.14950 0.04486 0.01390
I13 0.02413 -0.05157 0.01838
I14 -0.02778 0.04173 0.01449
I15 -0.18687 -0.05650 -0.02601
I16 0.02072 -0.05432 0.00084
Cl1 -0.02296 0.04103 -0.00645
Cl2 0.13182 0.04216 0.01889
Cl3 0.02205 -0.03736 0.00365
Cl4 0.13315 0.04117 0.01328

strain xy +2%
b1 4×4×3 -0.73030084 349.71805271 348.98775186
b2 4×4×3 -0.77496693 329.75183761 328.97687068
b3 4×4×3 0.78287578 337.16383557 337.94671135
stress 0.0586 -0.0626 -0.0090 -0.0008 0.0005 0.2088
Au1 0.00156 -0.00650 0.00025
Au2 0.00212 0.00158 0.00695
Au3 -0.00350 0.00038 0.00478
Au4 0.00199 -0.00185 0.00591
Au5 -0.00266 0.00556 0.00281
Au6 -0.00463 0.01658 0.00854
Au7 -0.00853 -0.00178 -0.00046
Au8 -0.01629 -0.00230 -0.00713
Au9 0.00580 -0.02539 0.00272
Au10 0.00567 -0.02042 -0.00713
Au11 0.00774 0.00503 -0.00061
Au12 0.00650 -0.00203 0.00148
Au13 0.00026 0.00572 -0.00104
Au14 -0.00337 0.00069 -0.00551
Au15 -0.00642 0.00239 0.00298
Au16 -0.00324 -0.00410 -0.00056
Au17 -0.00405 0.02074 -0.00254
Au18 -0.00044 0.00143 0.00050
Au19 0.01359 0.00260 -0.00517
Au20 0.00811 0.00180 -0.00269
I1 -0.00555 0.01197 -0.06798
I2 -0.00106 -0.00143 0.05514
I3 -0.01565 -0.00381 -0.06740
I4 -0.00597 0.00543 0.05897
I5 0.00383 0.00220 -0.06450
I6 -0.00596 -0.00013 0.06108
I7 0.01392 0.00478 -0.06243
I8 0.00306 0.00884 0.06579
I9 -0.00219 0.00050 0.05908
I10 -0.00278 -0.00908 -0.06992
I11 0.00542 -0.00059 0.06383
I12 -0.00020 0.00067 -0.05478
I13 -0.00419 -0.00938 0.06409
I14 0.00792 -0.00785 -0.05370
I15 0.00275 0.00052 0.06085
I16 0.00622 -0.00521 0.06449
Cl1 -0.00216 0.00347 -0.05835
Cl2 -0.00130 -0.00042 -0.05684
Cl3 0.00189 -0.00049 0.05454
Cl4 0.00182 -0.00009 -0.05602

strain xy -2%
b1 4×4×3 -0.73035598 349.71805271 348.98769673
b2 4×4×3 -0.77471611 329.75183761 328.97712150
b3 4×4×3 0.78333006 337.16383557 337.94716563
stress -0.0673 0.0565 -0.0102 -0.0008 -0.0001 -0.2078
Au1 -0.00068 0.00599 -0.00024
Au2 -0.00232 -0.00067 -0.00595
Au3 0.00323 -0.00097 -0.00443
Au4 -0.00271 0.00187 -0.00783
Au5 0.00232 -0.00522 -0.00242
Au6 0.00529 -0.01522 -0.00665
Au7 0.00892 0.00155 0.00084
Au8 0.01941 0.00345 0.00701
Au9 -0.00539 0.02304 -0.00196
Au10 -0.00474 0.01633 0.00790
Au11 -0.00789 -0.00408 0.00226
Au12 -0.00718 0.00137 -0.00142
Au13 -0.00160 -0.00438 0.00032
Au14 0.00251 -0.00024 0.00504
Au15 0.00668 -0.00224 -0.00368
Au16 0.00321 0.00313 0.00107
Au17 0.00423 -0.01864 0.00288
Au18 0.00097 -0.00199 -0.00008
Au19 -0.01702 -0.00376 0.00710
Au20 -0.00964 -0.00190 0.00288
I1 0.00446 -0.01141 0.06504
I2 0.00095 0.00159 -0.05828
I3 0.01601 0.00550 0.07028
I4 0.00546 -0.00491 -0.05593
I5 -0.00343 -0.00242 0.06061
I6 0.00586 -0.00002 -0.06273
I7 -0.01291 -0.00516 0.06392
I8 -0.00240 -0.00978 -0.06320
I9 0.00142 -0.00114 -0.06113
I10 0.00271 0.01040 0.06818
I11 -0.00494 0.00091 -0.06717
I12 0.00079 -0.00045 0.05762
I13 0.00440 0.00965 -0.05997
I14 -0.00613 0.00752 0.05062
I15 -0.00323 -0.00091 -0.06734
I16 -0.00453 0.00534 -0.06010
Cl1 -0.00013 -0.00283 0.05414
Cl2 0.00219 0.00014 0.05902
Cl3 -0.00016 -0.00032 -0.05343
Cl4 -0.00401 0.00088 0.05724
```

A change of one cycle is a polarisation of one electron's charge times that vector over the volume. For the strain yz the phases change by -0.00152, 0.00283, 0.00005 over 4%. Multiplying by the unstrained vectors, dividing by 1229.72 Å³ and by the strain, and taking 1 e/Å² as 16.022 C/m² gives -0.005, 0.009, 0.000 C/m² along x, y and z. Here and below a 3×6 matrix has the polarisation along x, y and z as rows and the strains xx, yy, zz, yz, xz and xy as columns. With the atoms held, and averaged over the symmetry, the piezoelectric tensor e in C/m² is:

```
 0.001   0.000   0.001  -0.005  -0.003   0.000
 0.000   0.000   0.000   0.009  -0.005   0.000
-0.007  -0.005  -0.008   0.000   0.001  -0.002
```

Real atoms don't stay put. The strain's forces on them, Λ, shift them by Φ⁻¹Λ, where Φ is the force constants, and the Born charges turn those shifts into a polarisation. The shifts, in Å for a strain of 1, are the following for one atom of each site, along x, y and z:

| Site | xx | yy | zz | yz | xz | xy |
| --- | --- | --- | --- | --- | --- | --- |
| Au1 | -0.02 -0.10 -0.14 | -0.48 0.61 0.15 | -0.35 0.12 0.67 | -0.15 0.38 0.41 | 0.01 -0.01 -0.01 | 0.04 -0.26 -0.14 |
| Au2 | -0.14 -0.03 0.03 | 0.14 -0.93 -0.10 | -0.08 -0.64 0.49 | -0.19 0.50 -0.59 | 0.07 0.10 0.01 | -0.10 0.55 0.10 |
| Au3 | -0.46 -0.20 0.09 | -0.01 0.09 0.16 | -0.12 -0.02 0.18 | 0.12 -0.04 0.07 | -0.40 -0.13 -0.46 | -0.40 -0.08 -0.19 |
| Au4 | 0.44 0.18 0.29 | 0.03 -0.11 -0.11 | 0.16 0.00 -0.22 | 0.25 -0.07 -0.15 | 0.11 0.06 0.16 | 0.31 0.01 0.04 |
| Au5 | -0.05 0.05 0.35 | 0.43 -0.46 -0.08 | 0.21 -0.44 0.18 | 0.09 -0.01 -0.47 | 0.19 -0.02 0.03 | -0.04 0.36 0.26 |
| Au6 | -0.16 -0.23 -0.32 | 0.27 -0.35 -0.47 | -0.02 0.07 -0.79 | 0.18 -0.19 0.25 | 0.21 0.06 -0.02 | 0.12 0.22 0.14 |
| Au7 | -0.19 -0.25 -0.07 | 0.35 0.06 -0.21 | 0.64 0.20 -0.40 | 0.07 -0.20 0.02 | 0.05 0.11 0.15 | -0.11 -0.02 0.08 |
| Au8 | -2.30 -0.89 -0.51 | -0.45 -0.04 -0.16 | 0.05 0.10 -1.35 | -0.19 -0.16 0.09 | -0.81 -0.22 0.30 | -0.92 -0.19 -0.16 |
| Au9 | 0.11 -0.21 -0.59 | -0.54 1.03 -0.42 | 0.03 -0.57 -0.79 | 0.10 -0.18 -0.22 | 0.10 0.05 0.02 | 0.01 -0.41 0.13 |
| Au10 | 0.14 0.00 0.51 | -0.53 0.84 0.93 | -0.09 -0.42 1.49 | -0.18 0.52 -0.14 | 0.05 -0.23 -0.06 | 0.05 -0.53 -0.23 |
| Au11 | -0.68 -0.34 -0.49 | -0.29 -0.02 -0.28 | -0.39 0.07 -0.98 | -0.10 -0.44 0.03 | -0.62 -0.05 -0.18 | -0.34 -0.18 -0.12 |
| Au12 | 0.19 -0.11 0.14 | -0.10 -0.02 -0.03 | -0.12 -0.01 0.17 | 0.10 -0.29 0.01 | -0.09 0.10 -0.12 | 0.01 -0.15 0.05 |
| Au13 | -0.02 0.03 0.21 | 0.25 -0.73 0.43 | -0.23 0.11 0.62 | -0.10 0.38 0.13 | 0.11 -0.03 -0.06 | 0.01 0.28 -0.12 |
| Au14 | 0.05 0.30 -0.20 | 0.03 0.42 0.42 | -0.14 0.43 0.42 | -0.01 0.21 0.21 | 0.13 -0.05 -0.01 | 0.05 -0.12 -0.28 |
| Au15 | -0.17 0.18 0.31 | 0.05 0.04 -0.18 | 0.21 0.37 0.11 | 0.13 -0.36 -0.05 | 0.31 0.24 0.41 | -0.03 0.12 0.24 |
| Au16 | 0.81 0.42 -0.30 | 0.47 0.12 -0.68 | 0.47 0.42 -0.87 | 0.09 -0.46 0.05 | 0.12 0.20 0.02 | 0.30 0.07 0.12 |
| Au17 | -0.16 0.00 0.44 | 0.19 -0.57 0.72 | -0.07 0.17 1.28 | -0.03 0.45 0.10 | 0.22 -0.17 -0.09 | 0.19 0.12 -0.27 |
| Au18 | -0.06 -0.11 0.25 | -0.15 0.09 -0.11 | -0.07 -0.03 0.36 | 0.06 0.06 0.20 | 0.16 -0.02 0.00 | 0.06 0.00 0.20 |
| Au19 | 2.43 0.95 -0.39 | 0.56 0.03 -0.36 | 0.32 0.11 -1.06 | -0.01 -0.22 -0.02 | 0.07 0.09 0.11 | 0.89 0.19 0.01 |
| Au20 | 0.21 0.34 -0.14 | -0.17 -0.05 0.14 | -0.45 0.02 0.14 | -0.13 -0.31 0.06 | -0.23 0.03 -0.30 | -0.06 -0.02 -0.02 |
| I1 | 0.52 -0.45 -0.05 | -0.13 -0.38 1.80 | -0.02 -1.32 1.71 | -1.04 2.08 -0.68 | -0.18 -0.64 0.03 | -0.04 0.27 -0.60 |
| I2 | -0.11 -0.36 0.91 | 0.02 0.23 0.46 | -0.12 0.19 2.08 | 0.79 0.00 0.10 | 1.27 0.46 -0.44 | -0.22 -0.30 0.06 |
| I3 | -0.02 0.35 -1.48 | -0.06 -0.34 -0.04 | -0.53 0.52 -1.57 | -0.85 0.53 0.10 | -2.08 -0.98 -0.45 | -0.58 0.21 -0.57 |
| I4 | 0.46 -0.28 -0.22 | -0.62 0.38 -0.83 | -0.14 0.32 -1.28 | 0.54 -1.33 0.49 | 0.21 0.72 0.12 | 0.17 -0.13 0.22 |
| I5 | 0.05 0.39 0.41 | -0.07 0.27 0.97 | -0.21 0.83 1.81 | -0.47 1.85 0.46 | 0.15 -0.65 0.04 | 0.47 0.22 -0.24 |
| I6 | 0.30 0.13 0.45 | 0.58 0.25 -0.17 | 0.63 0.31 1.35 | 0.72 -0.38 0.05 | 1.93 0.75 0.00 | -0.04 0.05 0.21 |
| I7 | -0.09 -0.31 -1.29 | 0.15 0.18 -0.28 | 0.60 -0.70 -1.92 | -0.51 0.45 -0.08 | -1.50 -0.90 0.10 | 0.31 -0.17 -0.43 |
| I8 | -0.36 0.21 -0.14 | 0.40 -0.37 -1.03 | -0.17 -0.86 -1.51 | 0.59 -1.38 -0.76 | 0.29 0.75 0.00 | 0.02 0.59 0.41 |
| I9 | -0.33 -0.28 0.37 | -0.43 -0.03 0.21 | -0.93 -0.12 1.52 | 0.50 -0.49 0.05 | 1.41 0.84 -0.40 | -0.20 -0.15 0.09 |
| I10 | -0.07 0.06 -0.01 | -0.13 0.18 1.54 | -0.39 0.54 2.28 | -1.06 2.06 0.42 | -0.50 -0.85 -0.08 | -0.22 -0.23 -0.59 |
| I11 | 0.23 0.27 1.13 | 0.01 -0.08 0.22 | 0.43 0.18 1.92 | 0.98 -0.40 -0.19 | 2.06 0.95 0.39 | 0.26 0.08 0.31 |
| I12 | 0.06 0.18 -0.96 | -0.02 -0.25 -0.36 | 0.04 0.00 -1.53 | -0.62 -0.49 -0.05 | -1.22 -0.25 0.32 | 0.03 0.15 -0.11 |
| I13 | 0.23 -0.21 -0.03 | -0.05 -0.44 -1.26 | 0.07 -0.47 -0.62 | 0.33 -1.17 -0.07 | 0.00 0.47 -0.05 | -0.41 -0.21 0.47 |
| I14 | -0.46 0.02 0.67 | 0.29 -0.12 0.66 | 0.15 -0.38 1.93 | -0.14 1.30 -0.18 | 0.59 -0.54 -0.06 | 0.04 0.05 0.12 |
| I15 | 0.20 0.04 3.03 | 0.02 -0.26 0.65 | 0.44 -0.20 0.84 | 0.32 0.27 0.05 | 1.29 0.36 0.61 | 0.07 0.09 1.02 |
| I16 | -0.61 0.46 -0.34 | -0.03 0.13 -1.01 | 0.12 0.75 -1.12 | 0.78 -1.41 0.21 | 0.25 0.51 -0.12 | 0.15 -0.08 0.09 |
| Cl1 | -0.18 -0.11 1.02 | -0.16 0.00 1.44 | -0.23 -0.35 3.52 | -0.60 2.19 -0.10 | 0.38 -0.74 -0.05 | 0.17 -0.13 -0.29 |
| Cl2 | -1.21 -0.48 -1.07 | -0.34 -0.07 -0.66 | -0.06 0.44 -3.21 | -0.70 -0.44 0.07 | -2.56 -0.66 0.12 | -0.62 -0.09 -0.21 |
| Cl3 | 0.10 -0.27 -0.98 | 0.02 0.36 -1.05 | 0.06 -0.17 -2.97 | 0.75 -2.01 0.06 | -0.07 0.57 -0.01 | 0.01 -0.14 0.19 |
| Cl4 | 1.31 0.65 -0.92 | 0.51 0.33 -1.00 | 0.30 0.46 -2.87 | -0.38 -0.80 0.04 | -1.48 -0.26 0.04 | 0.59 -0.05 0.02 |

They add this to e, in C/m²:

```
 0.000   0.001   0.001   0.007   0.019   0.000
 0.001  -0.001   0.002   0.002   0.009   0.001
 0.025   0.008   0.036   0.000   0.003   0.008
```

So the whole tensor is:

```
 0.001   0.002   0.001   0.002   0.015   0.000
 0.001  -0.001   0.002   0.010   0.004   0.001
 0.018   0.003   0.028   0.000   0.003   0.006
```

Its largest entry has a size of 0.03 ± 0.01 C/m². Worked out again, it changes by 0.004 with the Born charges raised by the program's estimate of their error.

The same shifts lower the elastic constants by ΛᵀΦ⁻¹Λ/V, from a mean of 74.9 GPa for C₁₁, C₂₂ and C₃₃ with the atoms held to 25.5. At zero field, in GPa, they are:

```
27.3  13.2  12.3   0.2  -0.2  -0.7
13.2  27.0  12.3   0.0   0.0   0.7
12.3  12.3  22.3   0.2   0.0   0.0
 0.2   0.0   0.2   8.0   0.0   0.0
-0.2   0.0   0.0   0.0   8.2  -0.3
-0.7   0.7   0.0   0.0  -0.3   7.3
```

The response to a stress is d = e C⁻¹, in pC/N:

```
 0.00   0.05   0.03   0.30   1.84   0.07
 0.03  -0.10   0.11   1.27   0.53   0.19
 0.42  -0.75   1.42  -0.05   0.45   0.97
```

Over all directions, the largest longitudinal coefficient, the charge on two faces for a force across them, is 1.7 ± 0.3 pC/N, along (0.52, 0.21, 0.83). Worked out again, it changes by 0.01 with every frequency raised by 0.03%, as the tests moved the first frozen mode, with its noise added in quadrature; by 0.24 with the Born charges raised by the program's estimate of their error. In quadrature those give 0.24. The strained cells' mesh, cutoff and step weren't tested, and aren't in these error bars. In Kelvin's form, which doubles the shear constants, the lowest eigenvalue of the elastic constants is 11.7 GPa.

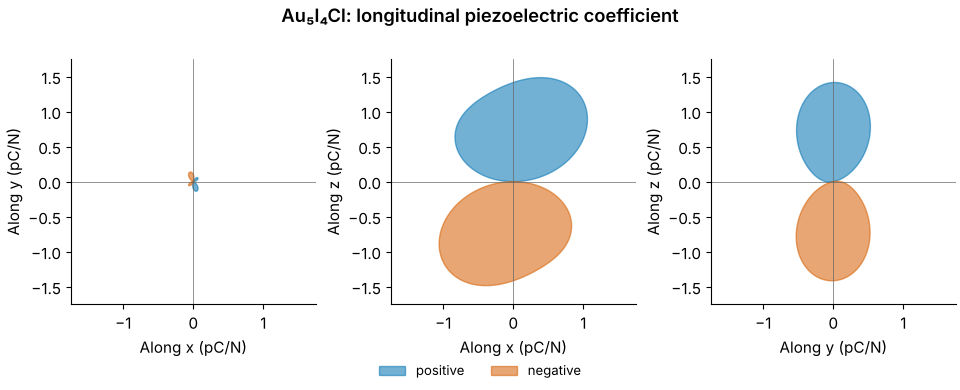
The longitudinal piezoelectric coefficient of ordering F1-128 (P1) in the three Cartesian planes. The distance from the centre is its size along that direction, and the colour its sign. A plane that looks empty has almost none.

#### Polarisation

The point group 1 is polar. A polarisation has a meaning only against a non-polar reference, and the nearest centrosymmetric arrangement that was found in this cell needs an atom to move by 2.53 Å, so none is given.

#### Second harmonics

Third-order perturbation theory in r²SCAN gives the electrons' static second-order susceptibility, half of which is the second-harmonic tensor. In pm/V, with the harmonic's polarisation as rows and the pump's pairs xx, yy, zz, yz, xz and xy as columns, it returned the susceptibility:

```
-1.9079  -0.6793  -2.1153  -1.2167  -0.7390  -0.5885
-0.5885   0.9962   1.2798   3.4990  -1.2167  -0.6793
-0.7390   3.4990   3.4130   1.2798  -2.1153  -1.2167
```

Halved and averaged over the symmetry, that is:

```
-0.954  -0.340  -1.058  -0.608  -0.370  -0.294
-0.294   0.498   0.640   1.750  -0.608  -0.340
-0.370   1.750   1.706   0.640  -1.058  -0.608
```

The largest static second-harmonic coefficient is d₂₄ = 1.75 ± 0.04 pm/V, and the root mean square for a powder is 1.87. That error bar is the program's own estimate, and leaves out the cutoff and the relaxation's tolerance, which can matter more. These are the limits at long wavelength. The indices' dispersion, which decides whether the phases can be matched, isn't included.

These values belong to single orderings and aren't averaged. A disordered crystal that holds each ordering and its inverse equally has no net piezoelectricity, polarisation or second harmonic.

The error bars are numerical, and rounded up. They leave out the functional's own error, which is usually the larger, and all effects of temperature.

These are this log's own runs. The modes and the unstrained crystal's tensors are from those of the earlier logs, whose wall times name their builds.

```
Our DFT code, r²SCAN+rVV10, the stress and forces of a strained cell: 40 atoms (P1 at rest), 4×4×3 k-points, 500 eV, 67 s (median of 12 runs) on one NVIDIA H100 GPU
Our DFT code, r²SCAN+rVV10, the stress and forces of a strained cell: 40 atoms (P1 at rest), 4×4×3 k-points, 500 eV, 56 s (median of 12 runs) on one NVIDIA GB200 GPU
Our DFT code, r²SCAN+rVV10, the stress and forces of a strained cell: 40 atoms (P1 at rest), 4×4×3 k-points, 500 eV, 56 s (median of 12 runs) on one NVIDIA GB200 GPU
```

### Limits

All values are at 0 K, for a single domain.

## Infrared spectrum and reflectivity: polymorph F1 of Au5I4Cl

Polymorph F1 of Au5I4Cl has several orderings, and each that is calculated stands for those nearest to it. At 300 K, ordering F1-219 (P1) stands for 35%, ordering F1-58 (P1) stands for 33% and ordering F1-128 (P1) stands for 19% of the polymorph. Orderings that stand for the other 13% weren't taken further.

### Ordering F1-219 (P1)

#### The lines

A vibration absorbs infrared light if it moves charge. Its dipole p is the sum over the atoms of the Born charge times the mass-weighted eigenvector over the root of the mass. The modes are from r²SCAN+rVV10 and the Born charges from r²SCAN, both in our DFT code. A line's strength, averaged over directions, is 974.88 |p|² in km/mol of cells, with p in e/√amu. For the strongest, at 281 cm⁻¹ (A), that is 974.88 × 0.10871 = 106.0 km/mol, or 26.5 for each of the cell's 4 formula units.

| cm⁻¹ | µm | Symmetry | Strength (km/mol per formula unit) | Share of all (%) | Share along x, y, z (%) | Kinetic energy and motion |
| --- | --- | --- | --- | --- | --- | --- |
| 16.9 | 592.7 | A | 0.0050 | 0.0 | 62 27 11 | Au 76%, I 22% |
| 17.2 | 580.0 | A | 0.0086 | 0.0 | 3 97 0 | Au 77%, I 20% |
| 23.6 | 423.5 | A | 0.0006 | 0.0 | 31 2 66 | Au 72%, I 24% |
| 25.5 | 392.3 | A | 0.0027 | 0.0 | 28 39 33 | Au 63%, I 34% |
| 25.8 | 387.1 | A | 0.0028 | 0.0 | 0 16 84 | Au 60%, I 37% |
| 26.5 | 377.2 | A | 0.0158 | 0.0 | 29 21 51 | Au 65%, I 31% |
| 26.8 | 373.1 | A | 0.0073 | 0.0 | 0 74 25 | Au 62%, I 36% |
| 27.7 | 361.6 | A | 0.0102 | 0.0 | 6 63 31 | Au 66%, I 32% |
| 27.8 | 359.3 | A | 0.0048 | 0.0 | 0 1 98 | Au 65%, I 31% |
| 28.2 | 354.9 | A | 0.0076 | 0.0 | 4 50 46 | Au 63%, I 35% |
| 29.0 | 344.7 | A | 0.0031 | 0.0 | 51 5 43 | Au 64%, I 34% |
| 31.1 | 321.4 | A | 0.0142 | 0.0 | 60 39 1 | Au 69%, I 29% |
| 31.8 | 314.8 | A | 0.0153 | 0.0 | 20 59 21 | Au 53%, I 45% |
| 32.0 | 312.1 | A | 0.0571 | 0.0 | 43 56 1 | Au 69%, I 30% |
| 32.4 | 308.5 | A | 0.0084 | 0.0 | 11 61 27 | Au 59%, I 39% |
| 32.9 | 304.0 | A | 0.0156 | 0.0 | 15 5 80 | Au 73%, I 26% |
| 33.6 | 297.3 | A | 0.0499 | 0.0 | 5 94 1 | Au 60%, I 38% |
| 34.0 | 294.4 | A | 0.0513 | 0.0 | 25 32 43 | Au 62%, I 37% |
| 34.2 | 292.3 | A | 0.0195 | 0.0 | 58 23 19 | Au 67%, I 32% |
| 35.0 | 285.5 | A | 0.0032 | 0.0 | 2 31 67 | Au 59%, I 39% |
| 35.5 | 281.3 | A | 0.0516 | 0.0 | 57 38 4 | Au 71%, I 27% |
| 36.3 | 275.2 | A | 0.0264 | 0.0 | 3 38 59 | Au 51%, I 47% |
| 37.1 | 269.5 | A | 0.0445 | 0.0 | 13 53 33 | I 52%, Au 45% |
| 37.9 | 263.7 | A | 0.0461 | 0.0 | 82 15 3 | I 64%, Au 32% |
| 38.0 | 262.9 | A | 0.160 | 0.1 | 91 4 5 | I 67%, Au 29% |
| 39.8 | 251.3 | A | 0.0228 | 0.0 | 28 25 47 | Au 93% |
| 39.9 | 250.5 | A | 0.119 | 0.1 | 17 3 80 | Au 90% |
| 40.7 | 245.5 | A | 0.103 | 0.1 | 67 26 7 | Au 86% |
| 40.8 | 245.1 | A | 0.171 | 0.1 | 32 68 1 | Au 91% |
| 42.0 | 238.1 | A | 0.0959 | 0.0 | 40 2 59 | Au 91% |
| 42.6 | 234.5 | A | 0.0390 | 0.0 | 23 71 5 | Au 90% |
| 43.6 | 229.6 | A | 0.216 | 0.1 | 19 80 1 | Au 69%, I 30% |
| 43.7 | 228.6 | A | 1.42 | 0.7 | 98 0 2 | Au 72%, I 28% |
| 44.6 | 224.2 | A | 0.0373 | 0.0 | 5 32 63 | Au 79%, I 20% |
| 45.8 | 218.4 | A | 0.376 | 0.2 | 38 57 4 | Au 84%, I 15% |
| 45.9 | 217.8 | A | 0.212 | 0.1 | 90 0 10 | Au 78%, I 21% |
| 46.4 | 215.7 | A | 0.448 | 0.2 | 35 65 0 | Au 74%, I 25% |
| 47.4 | 211.2 | A | 7.96 | 4.0 | 3 97 0 | Au 59%, I 40% |
| 47.4 | 211.0 | A | 2.39 | 1.2 | 69 31 0 | Au 76%, I 23% |
| 48.0 | 208.2 | A | 4.30 | 2.2 | 89 11 0 | Au 75%, I 24% |
| 48.4 | 206.7 | A | 2.38 | 1.2 | 79 21 0 | Au 84%, I 15% |
| 48.8 | 205.0 | A | 1.22 | 0.6 | 56 44 0 | Au 90% |
| 49.5 | 202.2 | A | 0.104 | 0.1 | 1 98 1 | Au 92% |
| 51.1 | 195.6 | A | 2.87 | 1.5 | 81 19 0 | I 55%, Au 44% |
| 52.2 | 191.5 | A | 3.19 | 1.6 | 31 69 0 | I 56%, Au 43% |
| 53.3 | 187.8 | A | 0.499 | 0.3 | 95 3 2 | I 61%, Au 39% |
| 54.6 | 183.2 | A | 0.446 | 0.2 | 0 96 4 | I 69%, Au 29% |
| 55.6 | 179.9 | A | 0.356 | 0.2 | 2 93 5 | I 73%, Au 26% |
| 56.0 | 178.5 | A | 0.0237 | 0.0 | 70 1 29 | I 65%, Au 33% |
| 57.7 | 173.3 | A | 0.0365 | 0.0 | 0 96 4 | I 74%, Au 25% |
| 58.7 | 170.4 | A | 0.0383 | 0.0 | 96 2 1 | I 81%, Au 18% |
| 60.4 | 165.6 | A | 0.537 | 0.3 | 8 63 29 | I 70%, Au 29% |
| 61.2 | 163.3 | A | 0.578 | 0.3 | 77 15 8 | I 58%, Au 41% |
| 61.4 | 162.9 | A | 0.0311 | 0.0 | 84 3 13 | I 92% |
| 62.2 | 160.8 | A | 0.0755 | 0.0 | 7 16 77 | I 87% |
| 62.4 | 160.2 | A | 0.190 | 0.1 | 11 82 7 | I 86% |
| 62.7 | 159.4 | A | 0.0667 | 0.0 | 2 75 23 | I 71%, Au 29% |
| 64.5 | 155.0 | A | 0.105 | 0.1 | 13 11 76 | Au 55%, I 44% |
| 65.2 | 153.3 | A | 0.0893 | 0.0 | 9 20 72 | Au 89% |
| 65.3 | 153.0 | A | 0.0087 | 0.0 | 5 9 86 | Au 76%, I 23% |
| 65.6 | 152.4 | A | 0.0223 | 0.0 | 96 0 4 | Au 74%, I 25% |
| 65.8 | 151.9 | A | 0.0103 | 0.0 | 16 53 31 | Au 72%, I 27% |
| 67.1 | 149.0 | A | 0.0165 | 0.0 | 14 4 82 | Au 88% |
| 67.3 | 148.6 | A | 0.0145 | 0.0 | 94 6 0 | Au 65%, I 33% |
| 68.4 | 146.3 | A | 0.867 | 0.4 | 0 4 96 | Au 83%, I 15% |
| 69.2 | 144.5 | A | 0.672 | 0.3 | 0 0 100 | Au 83%, I 15% |
| 73.3 | 136.5 | A | 0.515 | 0.3 | 1 16 83 | Au 85% |
| 76.8 | 130.2 | A | 0.0521 | 0.0 | 12 42 47 | Au 95% |
| 77.4 | 129.2 | A | 0.0023 | 0.0 | 51 48 1 | Au 98% |
| 77.6 | 128.9 | A | 0.0454 | 0.0 | 69 21 11 | Au 97% |
| 78.1 | 128.1 | A | 0.0060 | 0.0 | 11 30 59 | Au 99% |
| 78.6 | 127.3 | A | 0.0352 | 0.0 | 66 28 6 | Au 96% |
| 80.0 | 125.0 | A | 0.0272 | 0.0 | 70 29 1 | Au 99% |
| 93.9 | 106.5 | A | 12.1 | 6.1 | 88 12 0 | Cl 90% |
| 96.1 | 104.0 | A | 10.2 | 5.2 | 11 88 0 | Cl 89% |
| 97.9 | 102.2 | A | 0.743 | 0.4 | 5 95 0 | Cl 89% |
| 98.0 | 102.1 | A | 0.612 | 0.3 | 68 31 1 | Cl 90% |
| 102.3 | 97.8 | A | 0.0751 | 0.0 | 68 31 1 | I 94% |
| 102.4 | 97.6 | A | 0.0013 | 0.0 | 54 45 1 | I 95% |
| 113.8 | 87.9 | A | 0.0827 | 0.0 | 51 49 0 | I 94% |
| 115.3 | 86.7 | A | 0.273 | 0.1 | 14 75 11 | I 92% |
| 115.7 | 86.4 | A | 0.0192 | 0.0 | 55 6 39 | I 90% |
| 117.8 | 84.9 | A | 0.0296 | 0.0 | 18 33 49 | I 92% |
| 121.2 | 82.5 | A | 0.0036 | 0.0 | 25 43 32 | I 90% |
| 125.1 | 79.9 | A | 0.0592 | 0.0 | 16 60 24 | I 87% |
| 128.3 | 77.9 | A | 0.0741 | 0.0 | 5 5 90 | I 84% |
| 129.1 | 77.5 | A | 0.0479 | 0.0 | 2 55 43 | I 85% |
| 138.5 | 72.2 | A | 0.0342 | 0.0 | 21 13 66 | I 80%, Au 16% |
| 140.8 | 71.0 | A | 0.0521 | 0.0 | 64 36 0 | I 77%, Au 19% |
| 146.2 | 68.4 | A | 2.39 | 1.2 | 23 74 3 | I 51%, Au 39% |
| 146.7 | 68.2 | A | 3.66 | 1.9 | 57 43 0 | I 52%, Au 39% |
| 152.0 | 65.8 | A | 0.934 | 0.5 | 74 25 1 | I 54%, Au 42% |
| 152.7 | 65.5 | A | 3.55 | 1.8 | 77 22 1 | I 51%, Au 46% |
| 157.2 | 63.6 | A | 0.0222 | 0.0 | 84 16 1 | I 73% |
| 159.6 | 62.7 | A | 0.0068 | 0.0 | 5 80 15 | I 74% |
| 164.6 | 60.7 | A | 0.0405 | 0.0 | 68 22 11 | I 73%, Au 20% |
| 168.5 | 59.3 | A | 5.94 | 3.0 | 80 19 1 | I 60%, Au 30% |
| 169.1 | 59.1 | A | 1.14 | 0.6 | 18 82 0 | I 69%, Au 23% |
| 169.8 | 58.9 | A | 7.55 | 3.8 | 22 78 0 | I 56%, Au 34% |
| 179.2 | 55.8 | A | 0.0094 | 0.0 | 38 62 0 | I 55%, Au 41% |
| 180.5 | 55.4 | A | 3.56 | 1.8 | 9 89 2 | I 53%, Au 40% |
| 181.6 | 55.1 | A | 0.639 | 0.3 | 6 0 94 | I 52%, Au 43% |
| 184.8 | 54.1 | A | 4.89 | 2.5 | 86 9 5 | I 49%, Au 39% |
| 186.7 | 53.5 | A | 2.97 | 1.5 | 0 0 100 | I 53%, Au 44% |
| 190.7 | 52.4 | A | 0.827 | 0.4 | 3 85 12 | I 52%, Au 46% |
| 193.1 | 51.8 | A | 0.0275 | 0.0 | 7 73 20 | I 51%, Au 48% |
| 194.5 | 51.4 | A | 10.2 | 5.2 | 1 0 99 | I 49%, Au 48% |
| 196.8 | 50.8 | A | 10.7 | 5.4 | 0 0 100 | Au 51%, I 48% |
| 200.2 | 50.0 | A | 0.179 | 0.1 | 43 20 36 | I 51%, Au 48% |
| 210.0 | 47.6 | A | 10.9 | 5.5 | 93 7 0 | Cl 57%, Au 31%; stretches Au–Cl |
| 212.7 | 47.0 | A | 19.6 | 9.9 | 5 95 0 | Cl 63%, Au 29%; stretches Au–Cl |
| 214.5 | 46.6 | A | 7.70 | 3.9 | 92 8 0 | Cl 63%, Au 28%; stretches Au–Cl |
| 215.7 | 46.4 | A | 0.190 | 0.1 | 71 27 1 | Cl 66%, Au 28%; stretches Au–Cl |
| 280.7 | 35.6 | A | 2.04 | 1.0 | 0 1 99 | Cl 82%, Au 17%; stretches Au–Cl |
| 281.3 | 35.6 | A | 26.5 | 13.4 | 0 0 100 | Cl 82%, Au 17%; stretches Au–Cl |
| 283.3 | 35.3 | A | 9.17 | 4.6 | 0 0 100 | Cl 83%, Au 17%; stretches Au–Cl |
| 284.7 | 35.1 | A | 4.20 | 2.1 | 0 0 100 | Cl 83%, Au 17%; stretches Au–Cl |

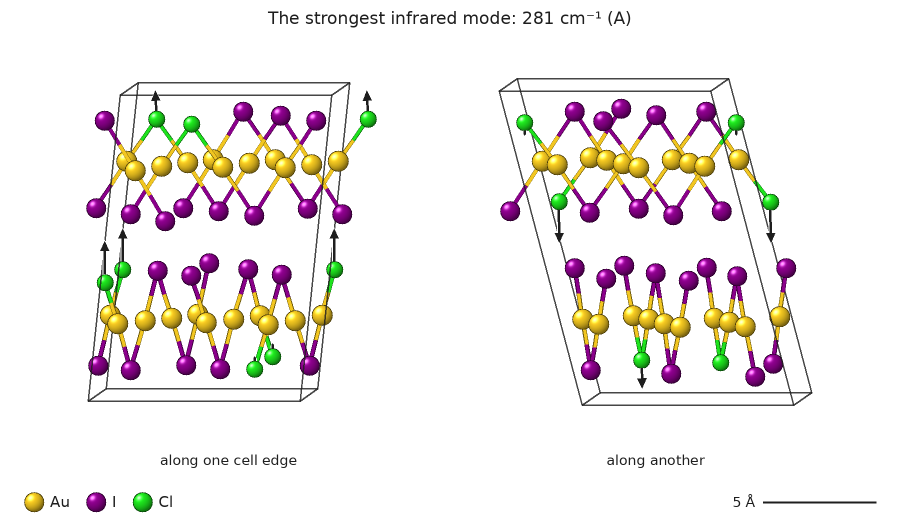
The strongest infrared mode of ordering F1-219 (P1), at 281 cm⁻¹ (A). Its kinetic energy and motion: Cl 82%, Au 17%; stretches Au–Cl. The arrows give the atoms' displacements, much enlarged and seen along two edges of the cell. Those under 15% of the largest are left out.

#### The spectrum

A line's oscillator tensor is S(αβ) = 4π(e²/4πε₀) p(α) p(β)/V, with e²/4πε₀ = 14.400 eV Å and V = 1228.83 Å³, times 521.47² to put it in cm⁻². With ε∞, from the permittivity's run, in the last row:

| cm⁻¹ | S xx | yy | zz | yz | xz | xy |
| --- | --- | --- | --- | --- | --- | --- |
| 16.9 | 1 | 0 | 0 | 0 | 0 | 0 |
| 17.2 | 0 | 1 | 0 | 0 | 0 | 0 |
| 23.6 | 0 | 0 | 0 | 0 | 0 | 0 |
| 25.5 | 0 | 0 | 0 | 0 | 0 | 0 |
| 25.8 | 0 | 0 | 0 | 0 | 0 | 0 |
| 26.5 | 1 | 1 | 1 | 1 | -1 | -1 |
| 26.8 | 0 | 1 | 0 | 1 | 0 | 0 |
| 27.7 | 0 | 1 | 1 | -1 | 0 | 0 |
| 27.8 | 0 | 0 | 1 | 0 | 0 | 0 |
| 28.2 | 0 | 1 | 1 | 1 | 0 | 0 |
| 29.0 | 0 | 0 | 0 | 0 | 0 | 0 |
| 31.1 | 1 | 1 | 0 | 0 | 0 | -1 |
| 31.8 | 1 | 1 | 1 | 1 | 1 | 1 |
| 32.0 | 4 | 5 | 0 | 1 | 1 | 5 |
| 32.4 | 0 | 1 | 0 | 1 | 0 | 0 |
| 32.9 | 0 | 0 | 2 | -1 | -1 | 0 |
| 33.6 | 0 | 8 | 0 | 1 | 0 | -2 |
| 34.0 | 2 | 3 | 4 | -3 | -3 | 2 |
| 34.2 | 2 | 1 | 1 | 1 | 1 | 1 |
| 35.0 | 0 | 0 | 0 | 0 | 0 | 0 |
| 35.5 | 5 | 3 | 0 | 1 | -1 | -4 |
| 36.3 | 0 | 2 | 3 | 2 | 1 | 0 |
| 37.1 | 1 | 4 | 2 | 3 | -2 | -2 |
| 37.9 | 6 | 1 | 0 | 0 | 1 | 3 |
| 38.0 | 24 | 1 | 1 | -1 | 6 | -5 |
| 39.8 | 1 | 1 | 2 | 1 | -1 | -1 |
| 39.9 | 3 | 1 | 16 | 3 | -7 | -1 |
| 40.7 | 11 | 4 | 1 | -2 | 4 | -7 |
| 40.8 | 9 | 19 | 0 | -2 | -1 | 13 |
| 42.0 | 6 | 0 | 9 | -2 | -8 | 1 |
| 42.6 | 2 | 5 | 0 | -1 | -1 | 3 |
| 43.6 | 7 | 28 | 0 | -3 | -1 | 14 |
| 43.7 | 228 | 1 | 4 | 2 | 30 | 12 |
| 44.6 | 0 | 2 | 4 | -3 | -1 | 1 |
| 45.8 | 24 | 35 | 3 | 10 | -8 | -29 |
| 45.9 | 31 | 0 | 3 | 0 | -10 | 0 |
| 46.4 | 25 | 48 | 0 | -1 | 1 | -35 |
| 47.4 | 35 | 1271 | 0 | -17 | -3 | 212 |
| 47.4 | 272 | 121 | 0 | 6 | -9 | -181 |
| 48.0 | 630 | 76 | 0 | -2 | -6 | 219 |
| 48.4 | 310 | 81 | 0 | -6 | 12 | -159 |
| 48.8 | 112 | 88 | 0 | -2 | 3 | -99 |
| 49.5 | 0 | 17 | 0 | -2 | 0 | 2 |
| 51.1 | 381 | 91 | 0 | -3 | 7 | -186 |
| 52.2 | 162 | 362 | 0 | -11 | -7 | 242 |
| 53.3 | 78 | 3 | 2 | 2 | 11 | 15 |
| 54.6 | 0 | 70 | 3 | 14 | -1 | -5 |
| 55.6 | 1 | 54 | 3 | 12 | -2 | -9 |
| 56.0 | 3 | 0 | 1 | 0 | 2 | 0 |
| 57.7 | 0 | 6 | 0 | 1 | 0 | 0 |
| 58.7 | 6 | 0 | 0 | 0 | -1 | -1 |
| 60.4 | 7 | 55 | 26 | 38 | -14 | -20 |
| 61.2 | 73 | 14 | 7 | 10 | 23 | 32 |
| 61.4 | 4 | 0 | 1 | 0 | -2 | 1 |
| 62.2 | 1 | 2 | 10 | -4 | 3 | -1 |
| 62.4 | 4 | 25 | 2 | 7 | 3 | 9 |
| 62.7 | 0 | 8 | 2 | 5 | -1 | -1 |
| 64.5 | 2 | 2 | 13 | 5 | -5 | -2 |
| 65.2 | 1 | 3 | 11 | 5 | -4 | -2 |
| 65.3 | 0 | 0 | 1 | 0 | 0 | 0 |
| 65.6 | 4 | 0 | 0 | 0 | -1 | 0 |
| 65.8 | 0 | 1 | 1 | -1 | 0 | 0 |
| 67.1 | 0 | 0 | 2 | 0 | 1 | 0 |
| 67.3 | 2 | 0 | 0 | 0 | 0 | -1 |
| 68.4 | 0 | 5 | 137 | -27 | -3 | 1 |
| 69.2 | 0 | 0 | 110 | -1 | 1 | 0 |
| 73.3 | 1 | 13 | 71 | -31 | -7 | 3 |
| 76.8 | 1 | 4 | 4 | -4 | -2 | 2 |
| 77.4 | 0 | 0 | 0 | 0 | 0 | 0 |
| 77.6 | 5 | 2 | 1 | 1 | -2 | -3 |
| 78.1 | 0 | 0 | 1 | 0 | 0 | 0 |
| 78.6 | 4 | 2 | 0 | -1 | 1 | -2 |
| 80.0 | 3 | 1 | 0 | 0 | 0 | -2 |
| 93.9 | 1751 | 240 | 0 | -1 | 4 | -649 |
| 96.1 | 192 | 1481 | 1 | 29 | 11 | 534 |
| 97.9 | 6 | 116 | 0 | 1 | 0 | -27 |
| 98.0 | 68 | 31 | 1 | -7 | -10 | 46 |
| 102.3 | 8 | 4 | 0 | -1 | 1 | -6 |
| 102.4 | 0 | 0 | 0 | 0 | 0 | 0 |
| 113.8 | 7 | 7 | 0 | 0 | 0 | -7 |
| 115.3 | 6 | 34 | 5 | -13 | -6 | 15 |
| 115.7 | 2 | 0 | 1 | 0 | -1 | 1 |
| 117.8 | 1 | 2 | 2 | 2 | 1 | 1 |
| 121.2 | 0 | 0 | 0 | 0 | 0 | 0 |
| 125.1 | 2 | 6 | 2 | -4 | 2 | -3 |
| 128.3 | 1 | 1 | 11 | -3 | -2 | 1 |
| 129.1 | 0 | 4 | 3 | 4 | 1 | 1 |
| 138.5 | 1 | 1 | 4 | 2 | 2 | 1 |
| 140.8 | 5 | 3 | 0 | 0 | 0 | 4 |
| 146.2 | 90 | 292 | 11 | -55 | 31 | -162 |
| 146.7 | 344 | 258 | 0 | 2 | 2 | 298 |
| 152.0 | 113 | 38 | 2 | -9 | -15 | 66 |
| 152.7 | 451 | 130 | 4 | 22 | -40 | -242 |
| 157.2 | 3 | 1 | 0 | 0 | 0 | -1 |
| 159.6 | 0 | 1 | 0 | 0 | 0 | 0 |
| 164.6 | 5 | 1 | 1 | 1 | -2 | -3 |
| 168.5 | 783 | 184 | 9 | 40 | -83 | -379 |
| 169.1 | 33 | 153 | 0 | 6 | -3 | -71 |
| 169.8 | 273 | 964 | 2 | 49 | 26 | 513 |
| 179.2 | 1 | 1 | 0 | 0 | 0 | 1 |
| 180.5 | 54 | 521 | 9 | 70 | 22 | 168 |
| 181.6 | 6 | 0 | 99 | -4 | 24 | -1 |
| 184.8 | 691 | 74 | 38 | -53 | 161 | -226 |
| 186.7 | 0 | 2 | 486 | -29 | -1 | 0 |
| 190.7 | 3 | 116 | 16 | -44 | -8 | 20 |
| 193.1 | 0 | 3 | 1 | 2 | 1 | 1 |
| 194.5 | 16 | 0 | 1661 | 3 | -163 | 0 |
| 196.8 | 0 | 0 | 1761 | 11 | 1 | 0 |
| 200.2 | 13 | 6 | 11 | 8 | -12 | -9 |
| 210.0 | 1675 | 121 | 0 | -5 | 17 | -451 |
| 212.7 | 160 | 3067 | 0 | -7 | -2 | 699 |
| 214.5 | 1163 | 103 | 0 | -6 | 20 | -345 |
| 215.7 | 22 | 8 | 0 | -2 | -3 | 14 |
| 280.7 | 0 | 4 | 330 | 37 | 3 | 0 |
| 281.3 | 0 | 0 | 4353 | 19 | -39 | 0 |
| 283.3 | 1 | 1 | 1504 | 41 | 33 | 1 |
| 284.7 | 0 | 1 | 689 | 26 | 7 | 0 |
| ε∞ | 6.662 | 6.656 | 5.636 | -0.002 | -0.006 | 0.006 |

Each line is a damped oscillator, which adds S/(ω₀² − ω² − iγω) to ε∞. A harmonic calculation gives no γ, so for drawing and tabulating the curves it is set to 3 cm⁻¹ plus 2% of ω₀, which is a setting and not a result. The peaks' heights rest on that, and their areas don't. With the complex index N = √ε, the reflectivity at normal incidence is |(N − 1)/(N + 1)|² and the absorption coefficient is 4πω Im N, with ω in cm⁻¹. Where a line is strong enough for its longitudinal frequency to lie well above it compared with the damping, the real part of the permittivity along its polarisation is negative over much of the range between the two, so light of that polarisation is strongly reflected there (a reststrahlen band), with a peak reflectivity that depends on the assumed damping. The permittivity has off-diagonal entries, which mix the polarisations, so these curves from its diagonal are approximate.

| cm⁻¹ | ε xx (real, imaginary) | ε yy (real, imaginary) | ε zz (real, imaginary) | Reflectivity along x, y, z (%) | Mean absorption (cm⁻¹) |
| --- | --- | --- | --- | --- | --- |
| 4 | 8.15, 0.01 | 8.13, 0.01 | 5.97, 0.00 | 23.1 23.1 17.6 | 0.0528 |
| 8 | 8.17, 0.02 | 8.16, 0.02 | 5.97, 0.00 | 23.2 23.2 17.6 | 0.222 |
| 12 | 8.22, 0.03 | 8.21, 0.03 | 5.98, 0.00 | 23.3 23.3 17.6 | 0.555 |
| 16 | 8.29, 0.05 | 8.28, 0.06 | 5.98, 0.01 | 23.5 23.4 17.6 | 1.37 |
| 20 | 8.38, 0.06 | 8.35, 0.07 | 6.00, 0.01 | 23.7 23.6 17.6 | 2.05 |
| 24 | 8.53, 0.09 | 8.51, 0.10 | 6.02, 0.02 | 24.0 24.0 17.7 | 3.78 |
| 28 | 8.74, 0.15 | 8.70, 0.17 | 6.01, 0.05 | 24.4 24.4 17.7 | 7.66 |
| 32 | 9.05, 0.29 | 8.99, 0.33 | 6.04, 0.07 | 25.1 25.0 17.8 | 15.7 |
| 36 | 9.53, 0.54 | 9.36, 0.46 | 6.04, 0.10 | 26.1 25.8 17.8 | 27.8 |
| 40 | 10.26, 1.13 | 10.24, 0.92 | 6.00, 0.19 | 27.7 27.6 17.7 | 60.4 |
| 44 | 10.90, 3.32 | 11.91, 2.81 | 5.93, 0.14 | 30.0 31.1 17.5 | 171 |
| 48 | 7.85, 8.12 | 6.06, 8.73 | 5.94, 0.07 | 33.0 33.6 17.5 | 570 |
| 52 | 3.71, 4.15 | 4.28, 3.81 | 6.02, 0.06 | 20.8 20.1 17.7 | 398 |
| 56 | 4.43, 1.12 | 4.40, 1.46 | 6.07, 0.10 | 13.5 14.0 17.9 | 147 |
| 60 | 5.52, 0.70 | 5.37, 0.79 | 6.15, 0.23 | 16.5 16.1 18.1 | 91.4 |
| 64 | 5.79, 0.39 | 5.68, 0.43 | 6.16, 0.32 | 17.1 16.8 18.1 | 63.2 |
| 68 | 6.20, 0.22 | 6.11, 0.24 | 6.05, 0.83 | 18.2 18.0 18.1 | 73.7 |
| 72 | 6.52, 0.16 | 6.42, 0.19 | 5.52, 0.44 | 19.1 18.8 16.3 | 49.4 |
| 76 | 6.79, 0.17 | 6.64, 0.17 | 5.49, 0.18 | 19.9 19.4 16.2 | 33.1 |
| 80 | 7.04, 0.21 | 6.87, 0.17 | 5.61, 0.07 | 20.5 20.1 16.5 | 28.4 |
| 84 | 7.40, 0.29 | 7.16, 0.21 | 5.68, 0.03 | 21.4 20.8 16.7 | 35.4 |
| 88 | 7.99, 0.64 | 7.59, 0.40 | 5.73, 0.02 | 22.9 21.9 16.9 | 70.5 |
| 92 | 8.63, 2.57 | 8.27, 1.24 | 5.76, 0.02 | 25.5 23.8 17.0 | 251 |
| 96 | 4.80, 2.70 | 6.60, 3.65 | 5.79, 0.02 | 17.8 23.3 17.0 | 517 |
| 100 | 5.09, 0.76 | 4.90, 1.17 | 5.80, 0.01 | 15.2 15.0 17.1 | 182 |
| 104 | 5.65, 0.30 | 5.56, 0.38 | 5.82, 0.01 | 16.7 16.4 17.1 | 64.3 |
| 108 | 5.97, 0.17 | 5.95, 0.19 | 5.84, 0.01 | 17.6 17.5 17.2 | 34.6 |
| 112 | 6.18, 0.12 | 6.18, 0.15 | 5.86, 0.02 | 18.2 18.2 17.2 | 26.7 |
| 116 | 6.31, 0.10 | 6.29, 0.14 | 5.87, 0.02 | 18.5 18.5 17.3 | 26.2 |
| 120 | 6.42, 0.07 | 6.40, 0.09 | 5.88, 0.02 | 18.8 18.8 17.3 | 18.0 |
| 124 | 6.52, 0.07 | 6.50, 0.08 | 5.89, 0.02 | 19.1 19.1 17.4 | 16.8 |
| 128 | 6.61, 0.07 | 6.59, 0.07 | 5.90, 0.03 | 19.4 19.3 17.4 | 18.4 |
| 132 | 6.71, 0.07 | 6.68, 0.08 | 5.91, 0.02 | 19.6 19.5 17.4 | 18.4 |
| 136 | 6.82, 0.10 | 6.79, 0.10 | 5.93, 0.02 | 19.9 19.8 17.4 | 23.4 |
| 140 | 6.96, 0.16 | 6.93, 0.17 | 5.95, 0.02 | 20.3 20.2 17.5 | 39.6 |
| 144 | 7.12, 0.40 | 7.07, 0.45 | 5.97, 0.03 | 20.7 20.6 17.6 | 99.5 |
| 148 | 6.83, 0.64 | 6.59, 0.60 | 5.98, 0.03 | 20.1 19.4 17.6 | 153 |
| 152 | 6.70, 0.77 | 6.61, 0.38 | 6.01, 0.03 | 19.8 19.4 17.7 | 146 |
| 156 | 6.46, 0.40 | 6.67, 0.23 | 6.04, 0.03 | 19.0 19.5 17.8 | 84.0 |
| 160 | 6.70, 0.26 | 6.88, 0.21 | 6.08, 0.04 | 19.6 20.1 17.9 | 65.8 |
| 164 | 6.97, 0.40 | 7.12, 0.38 | 6.13, 0.05 | 20.4 20.7 18.0 | 108 |
| 168 | 6.83, 1.01 | 7.13, 1.05 | 6.18, 0.07 | 20.3 21.0 18.2 | 284 |
| 172 | 6.20, 0.60 | 6.21, 0.85 | 6.26, 0.09 | 18.4 18.5 18.4 | 224 |
| 176 | 6.43, 0.30 | 6.42, 0.44 | 6.38, 0.15 | 18.9 18.9 18.7 | 129 |
| 180 | 6.65, 0.35 | 6.47, 0.60 | 6.53, 0.29 | 19.5 19.1 19.2 | 182 |
| 184 | 6.60, 0.64 | 6.32, 0.38 | 6.65, 0.54 | 19.5 18.6 19.5 | 235 |
| 188 | 6.30, 0.39 | 6.45, 0.25 | 6.58, 0.83 | 18.6 18.9 19.5 | 227 |
| 192 | 6.47, 0.21 | 6.53, 0.22 | 6.79, 1.40 | 19.0 19.2 20.5 | 282 |
| 196 | 6.64, 0.19 | 6.67, 0.17 | 5.49, 2.34 | 19.5 19.5 18.5 | 458 |
| 200 | 6.83, 0.24 | 6.85, 0.21 | 4.50, 1.09 | 20.0 20.0 13.7 | 286 |
| 204 | 7.07, 0.43 | 7.09, 0.36 | 4.83, 0.42 | 20.6 20.6 14.1 | 207 |
| 208 | 7.19, 1.09 | 7.39, 0.86 | 5.10, 0.21 | 21.2 21.6 14.9 | 355 |
| 212 | 6.28, 1.48 | 6.73, 2.06 | 5.26, 0.13 | 19.3 21.0 15.4 | 635 |
| 216 | 5.60, 1.01 | 5.36, 1.17 | 5.38, 0.09 | 16.9 16.4 15.8 | 438 |
| 220 | 5.68, 0.39 | 5.58, 0.43 | 5.46, 0.07 | 16.8 16.5 16.1 | 174 |
| 224 | 5.89, 0.19 | 5.82, 0.21 | 5.53, 0.06 | 17.4 17.2 16.3 | 88.4 |
| 228 | 6.03, 0.11 | 5.98, 0.12 | 5.59, 0.05 | 17.7 17.6 16.4 | 55.5 |
| 232 | 6.12, 0.07 | 6.08, 0.08 | 5.64, 0.05 | 18.0 17.9 16.6 | 39.8 |
| 236 | 6.19, 0.05 | 6.16, 0.06 | 5.69, 0.05 | 18.2 18.1 16.7 | 31.4 |
| 240 | 6.24, 0.04 | 6.21, 0.04 | 5.73, 0.05 | 18.3 18.3 16.9 | 26.7 |
| 244 | 6.28, 0.03 | 6.26, 0.03 | 5.78, 0.05 | 18.5 18.4 17.0 | 24.2 |
| 248 | 6.31, 0.03 | 6.29, 0.03 | 5.83, 0.06 | 18.5 18.5 17.2 | 23.4 |
| 252 | 6.34, 0.02 | 6.32, 0.02 | 5.89, 0.07 | 18.6 18.6 17.3 | 24.2 |
| 256 | 6.36, 0.02 | 6.35, 0.02 | 5.96, 0.09 | 18.7 18.6 17.5 | 26.8 |
| 260 | 6.38, 0.02 | 6.37, 0.02 | 6.05, 0.11 | 18.7 18.7 17.8 | 32.2 |
| 264 | 6.40, 0.01 | 6.39, 0.01 | 6.16, 0.16 | 18.8 18.7 18.1 | 42.4 |
| 268 | 6.42, 0.01 | 6.40, 0.01 | 6.33, 0.26 | 18.8 18.8 18.6 | 62.6 |
| 272 | 6.43, 0.01 | 6.42, 0.01 | 6.57, 0.46 | 18.9 18.8 19.3 | 108 |
| 276 | 6.44, 0.01 | 6.43, 0.01 | 6.87, 1.01 | 18.9 18.9 20.4 | 226 |
| 280 | 6.45, 0.01 | 6.44, 0.01 | 6.48, 2.31 | 18.9 18.9 20.8 | 529 |
| 284 | 6.46, 0.01 | 6.45, 0.01 | 4.62, 2.23 | 19.0 18.9 16.3 | 605 |
| 288 | 6.47, 0.01 | 6.46, 0.01 | 4.25, 1.02 | 19.0 18.9 12.8 | 299 |
| 292 | 6.48, 0.01 | 6.47, 0.01 | 4.53, 0.46 | 19.0 19.0 13.2 | 136 |
| 296 | 6.49, 0.01 | 6.48, 0.01 | 4.77, 0.25 | 19.0 19.0 13.9 | 75.2 |
| 300 | 6.49, 0.01 | 6.48, 0.01 | 4.93, 0.16 | 19.0 19.0 14.4 | 47.8 |
| 304 | 6.50, 0.01 | 6.49, 0.01 | 5.04, 0.11 | 19.1 19.0 14.7 | 33.5 |
| 308 | 6.51, 0.00 | 6.50, 0.01 | 5.12, 0.08 | 19.1 19.1 15.0 | 25.0 |
| 312 | 6.51, 0.00 | 6.50, 0.00 | 5.18, 0.06 | 19.1 19.1 15.2 | 19.6 |
| 316 | 6.52, 0.00 | 6.51, 0.00 | 5.23, 0.05 | 19.1 19.1 15.3 | 15.9 |
| 320 | 6.52, 0.00 | 6.51, 0.00 | 5.27, 0.04 | 19.1 19.1 15.5 | 13.3 |
| 324 | 6.53, 0.00 | 6.52, 0.00 | 5.30, 0.03 | 19.1 19.1 15.6 | 11.3 |
| 328 | 6.53, 0.00 | 6.52, 0.00 | 5.33, 0.03 | 19.1 19.1 15.6 | 9.79 |
| 332 | 6.54, 0.00 | 6.53, 0.00 | 5.35, 0.02 | 19.2 19.1 15.7 | 8.61 |

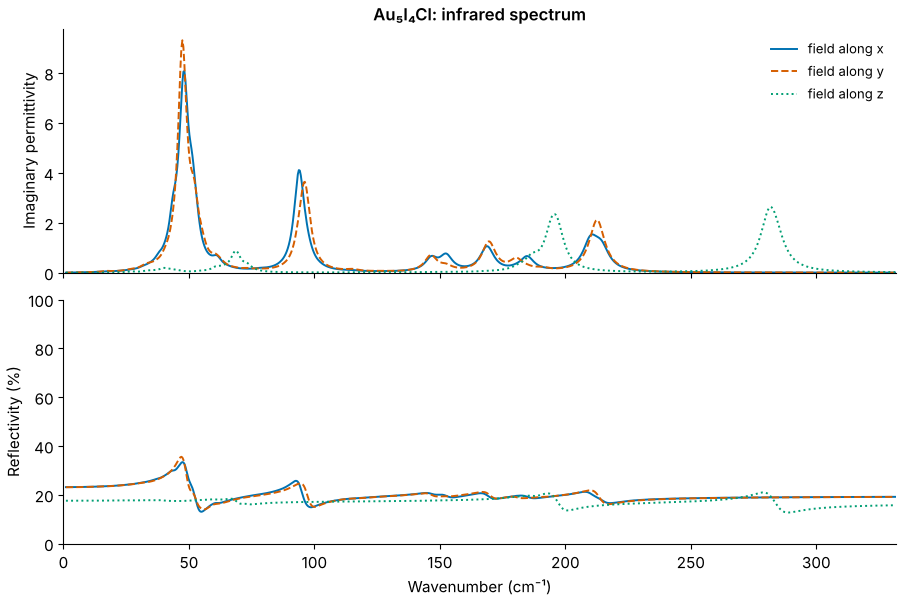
The imaginary permittivity (top) and the reflectivity at normal incidence (bottom) of ordering F1-219 (P1), for light polarised along each Cartesian axis. Each line has an assumed width of 3 cm⁻¹ plus 2% of its frequency.

Without damping, the widest bands of negative permittivity are 94–95 cm⁻¹ along x; 213–214 cm⁻¹ along y; 197–198 cm⁻¹ along z.

#### Error bars

The whole strength is 198 ± 3 km/mol per formula unit. Worked out again, it changes by 2.3 with the Born charges raised by the program's estimate of their error.

The error bars are numerical, and rounded up. They leave out the functional's own error, which is usually the larger, and all effects of temperature.

### Ordering F1-58 (P1)

#### The lines

A vibration absorbs infrared light if it moves charge. Its dipole p is the sum over the atoms of the Born charge times the mass-weighted eigenvector over the root of the mass. The modes are from r²SCAN+rVV10 and the Born charges from r²SCAN, both in our DFT code. A line's strength, averaged over directions, is 974.88 |p|² in km/mol of cells, with p in e/√amu. For the strongest, at 211 cm⁻¹ (A), that is 974.88 × 0.09907 = 96.6 km/mol, or 24.1 for each of the cell's 4 formula units.

| cm⁻¹ | µm | Symmetry | Strength (km/mol per formula unit) | Share of all (%) | Share along x, y, z (%) | Kinetic energy and motion |
| --- | --- | --- | --- | --- | --- | --- |
| 17.1 | 583.5 | A | 0.0068 | 0.0 | 19 79 2 | Au 76%, I 22% |
| 17.9 | 560.0 | A | 0.0090 | 0.0 | 85 12 3 | Au 78%, I 20% |
| 23.0 | 435.0 | A | 0.0017 | 0.0 | 68 32 0 | Au 73%, I 23% |
| 24.7 | 405.3 | A | 0.0013 | 0.0 | 81 10 9 | Au 67%, I 28% |
| 25.4 | 393.1 | A | 0.0036 | 0.0 | 98 0 2 | Au 60%, I 38% |
| 26.1 | 382.6 | A | 0.0029 | 0.0 | 7 91 2 | Au 64%, I 33% |
| 26.8 | 373.8 | A | 0.0008 | 0.0 | 99 0 1 | Au 60%, I 37% |
| 27.7 | 361.3 | A | 0.0039 | 0.0 | 43 52 5 | Au 64%, I 33% |
| 28.4 | 351.7 | A | 0.0039 | 0.0 | 21 60 19 | Au 64%, I 34% |
| 29.2 | 342.2 | A | 0.0058 | 0.0 | 0 49 51 | Au 63%, I 34% |
| 29.5 | 339.0 | A | 0.0018 | 0.0 | 0 64 35 | Au 64%, I 34% |
| 29.9 | 334.0 | A | 0.0022 | 0.0 | 28 7 64 | Au 61%, I 36% |
| 31.2 | 320.3 | A | 0.0004 | 0.0 | 0 88 12 | Au 63%, I 37% |
| 32.0 | 313.0 | A | 0.0140 | 0.0 | 0 1 99 | Au 54%, I 43% |
| 32.1 | 311.5 | A | 0.0117 | 0.0 | 10 90 1 | Au 76%, I 22% |
| 33.0 | 303.0 | A | 0.0120 | 0.0 | 6 63 31 | Au 77%, I 22% |
| 33.8 | 296.2 | A | 0.0133 | 0.0 | 22 8 70 | Au 69%, I 30% |
| 33.9 | 295.3 | A | 0.0270 | 0.0 | 8 37 55 | Au 70%, I 29% |
| 34.0 | 293.9 | A | 0.0148 | 0.0 | 56 43 0 | Au 64%, I 34% |
| 34.8 | 287.6 | A | 0.0186 | 0.0 | 98 0 2 | Au 60%, I 36% |
| 34.9 | 286.5 | A | 0.0108 | 0.0 | 36 0 63 | I 52%, Au 47% |
| 35.8 | 279.1 | A | 0.0088 | 0.0 | 59 7 33 | Au 53%, I 45% |
| 37.1 | 269.3 | A | 0.0511 | 0.0 | 57 22 21 | Au 56%, I 42% |
| 37.8 | 264.9 | A | 0.0627 | 0.0 | 1 86 14 | Au 50%, I 47% |
| 38.4 | 260.2 | A | 0.104 | 0.1 | 83 17 0 | Au 78%, I 20% |
| 39.6 | 252.5 | A | 0.0009 | 0.0 | 16 49 35 | Au 79%, I 19% |
| 40.0 | 250.1 | A | 0.192 | 0.1 | 74 23 3 | I 53%, Au 42% |
| 41.0 | 244.1 | A | 0.0234 | 0.0 | 39 22 39 | Au 83%, I 16% |
| 41.9 | 238.4 | A | 0.0756 | 0.0 | 55 1 44 | Au 87% |
| 42.8 | 233.6 | A | 0.0444 | 0.0 | 76 24 0 | Au 91% |
| 43.5 | 230.0 | A | 0.772 | 0.4 | 80 18 2 | Au 68%, I 31% |
| 44.0 | 227.3 | A | 0.120 | 0.1 | 7 82 11 | Au 84%, I 16% |
| 44.1 | 226.7 | A | 0.925 | 0.5 | 63 36 2 | Au 75%, I 25% |
| 44.2 | 226.1 | A | 0.999 | 0.5 | 39 59 2 | Au 71%, I 28% |
| 45.4 | 220.3 | A | 0.295 | 0.1 | 2 97 1 | Au 82%, I 18% |
| 46.0 | 217.6 | A | 0.802 | 0.4 | 99 1 0 | Au 89% |
| 47.0 | 212.7 | A | 2.55 | 1.3 | 9 90 1 | Au 70%, I 27% |
| 47.4 | 211.0 | A | 2.98 | 1.5 | 64 36 0 | Au 68%, I 30% |
| 47.8 | 209.2 | A | 9.17 | 4.6 | 19 81 0 | Au 54%, I 45% |
| 48.5 | 206.3 | A | 2.77 | 1.4 | 70 30 0 | Au 67%, I 32% |
| 49.3 | 203.0 | A | 1.15 | 0.6 | 0 99 1 | Au 83%, I 16% |
| 50.3 | 198.9 | A | 0.0390 | 0.0 | 1 92 7 | Au 74%, I 25% |
| 51.3 | 194.8 | A | 1.06 | 0.5 | 96 3 1 | Au 61%, I 38% |
| 52.1 | 192.0 | A | 1.66 | 0.8 | 52 47 1 | Au 54%, I 45% |
| 53.0 | 188.7 | A | 0.574 | 0.3 | 97 2 1 | Au 68%, I 32% |
| 53.3 | 187.6 | A | 0.305 | 0.2 | 87 6 7 | I 52%, Au 47% |
| 54.3 | 184.1 | A | 0.679 | 0.3 | 8 92 0 | I 60%, Au 39% |
| 55.9 | 179.0 | A | 0.427 | 0.2 | 87 11 2 | I 60%, Au 39% |
| 57.0 | 175.5 | A | 1.65 | 0.8 | 93 1 5 | I 68%, Au 31% |
| 58.3 | 171.6 | A | 0.221 | 0.1 | 22 75 3 | I 80%, Au 20% |
| 59.5 | 168.1 | A | 0.180 | 0.1 | 1 86 13 | I 79%, Au 20% |
| 60.2 | 166.1 | A | 0.128 | 0.1 | 87 0 13 | I 79%, Au 19% |
| 61.1 | 163.6 | A | 0.289 | 0.1 | 74 13 13 | I 79%, Au 20% |
| 61.5 | 162.7 | A | 0.0886 | 0.0 | 1 82 17 | I 58%, Au 41% |
| 62.0 | 161.3 | A | 0.0152 | 0.0 | 96 3 1 | I 77%, Au 23% |
| 62.4 | 160.2 | A | 0.0570 | 0.0 | 18 2 79 | I 80%, Au 20% |
| 62.5 | 160.0 | A | 0.0540 | 0.0 | 0 92 7 | Au 70%, I 30% |
| 63.2 | 158.2 | A | 0.0124 | 0.0 | 5 94 0 | Au 64%, I 35% |
| 63.7 | 156.9 | A | 0.0067 | 0.0 | 0 66 34 | Au 62%, I 37% |
| 64.3 | 155.4 | A | 0.0432 | 0.0 | 20 54 26 | I 64%, Au 36% |
| 65.3 | 153.1 | A | 0.480 | 0.2 | 38 4 58 | Au 69%, I 30% |
| 66.0 | 151.4 | A | 0.162 | 0.1 | 9 1 91 | I 52%, Au 48% |
| 67.2 | 148.7 | A | 0.0390 | 0.0 | 73 27 1 | Au 96% |
| 68.0 | 147.0 | A | 0.0511 | 0.0 | 19 4 77 | Au 86% |
| 68.9 | 145.2 | A | 1.34 | 0.7 | 2 0 97 | Au 82%, I 16% |
| 69.1 | 144.6 | A | 0.222 | 0.1 | 32 5 63 | Au 90% |
| 72.6 | 137.7 | A | 0.579 | 0.3 | 32 2 66 | Au 85% |
| 73.4 | 136.2 | A | 0.0156 | 0.0 | 56 39 5 | Au 95% |
| 74.1 | 134.9 | A | 0.0154 | 0.0 | 0 58 42 | Au 90% |
| 75.4 | 132.6 | A | 0.0140 | 0.0 | 69 21 10 | Au 98% |
| 79.7 | 125.4 | A | 0.0149 | 0.0 | 39 58 3 | Au 98% |
| 80.1 | 124.9 | A | 0.0750 | 0.0 | 72 26 2 | Au 97% |
| 81.5 | 122.8 | A | 0.0023 | 0.0 | 91 7 2 | Au 99% |
| 92.9 | 107.6 | A | 16.6 | 8.4 | 90 10 0 | Cl 87% |
| 95.9 | 104.3 | A | 0.211 | 0.1 | 63 33 4 | Cl 92% |
| 97.4 | 102.6 | A | 1.95 | 1.0 | 76 24 0 | Cl 54%, I 43% |
| 97.9 | 102.2 | A | 4.84 | 2.4 | 1 99 0 | Cl 89% |
| 98.4 | 101.7 | A | 0.527 | 0.3 | 55 44 0 | I 61%, Cl 37% |
| 107.0 | 93.5 | A | 0.107 | 0.1 | 95 1 4 | I 92% |
| 109.9 | 91.0 | A | 0.0097 | 0.0 | 12 31 57 | I 96% |
| 113.7 | 87.9 | A | 0.199 | 0.1 | 5 85 10 | I 92% |
| 118.1 | 84.7 | A | 0.0090 | 0.0 | 81 15 4 | I 89% |
| 119.7 | 83.6 | A | 0.0496 | 0.0 | 85 0 15 | I 92% |
| 121.1 | 82.5 | A | 0.122 | 0.1 | 36 1 63 | I 90% |
| 122.8 | 81.5 | A | 0.131 | 0.1 | 31 5 64 | I 89% |
| 129.2 | 77.4 | A | 0.0216 | 0.0 | 1 33 66 | I 87% |
| 134.8 | 74.2 | A | 0.0115 | 0.0 | 0 6 94 | I 80%, Au 16% |
| 135.9 | 73.6 | A | 0.142 | 0.1 | 65 32 3 | I 83% |
| 143.8 | 69.5 | A | 0.218 | 0.1 | 6 89 5 | I 60%, Au 26% |
| 144.5 | 69.2 | A | 0.102 | 0.1 | 29 8 63 | I 82%, Au 16% |
| 148.4 | 67.4 | A | 1.70 | 0.9 | 51 48 1 | I 52%, Au 38% |
| 149.3 | 67.0 | A | 8.68 | 4.4 | 86 14 0 | Au 48%, I 47% |
| 151.8 | 65.9 | A | 1.60 | 0.8 | 2 93 6 | I 53%, Au 40% |
| 159.1 | 62.9 | A | 0.158 | 0.1 | 92 8 0 | I 70%, Au 26% |
| 161.6 | 61.9 | A | 5.04 | 2.5 | 97 3 0 | I 62%, Au 29% |
| 162.9 | 61.4 | A | 0.447 | 0.2 | 74 25 1 | I 73%, Au 16% |
| 167.7 | 59.6 | A | 0.574 | 0.3 | 1 97 2 | I 64%, Au 18%, Cl 18% |
| 171.6 | 58.3 | A | 0.0939 | 0.0 | 1 5 94 | I 60%, Au 38% |
| 174.7 | 57.3 | A | 0.149 | 0.1 | 0 43 57 | I 67%, Au 22% |
| 175.3 | 57.0 | A | 6.74 | 3.4 | 1 95 4 | I 55%, Au 35% |
| 176.4 | 56.7 | A | 2.52 | 1.3 | 89 11 0 | I 53%, Au 41% |
| 183.0 | 54.7 | A | 0.409 | 0.2 | 0 30 70 | I 53%, Au 46% |
| 187.3 | 53.4 | A | 0.431 | 0.2 | 79 20 1 | I 51%, Au 45% |
| 188.0 | 53.2 | A | 5.21 | 2.6 | 3 56 41 | I 50%, Au 40% |
| 188.5 | 53.1 | A | 2.52 | 1.3 | 23 21 56 | I 52%, Au 44% |
| 192.5 | 51.9 | A | 0.349 | 0.2 | 23 23 54 | I 51%, Au 49% |
| 195.7 | 51.1 | A | 1.17 | 0.6 | 25 1 75 | Au 50%, I 48% |
| 196.4 | 50.9 | A | 18.5 | 9.3 | 1 3 97 | Au 50%, I 48% |
| 199.8 | 50.1 | A | 1.88 | 0.9 | 1 9 90 | I 51%, Au 48% |
| 211.0 | 47.4 | A | 24.1 | 12.2 | 8 92 0 | Cl 59%, Au 30%; stretches Au–Cl |
| 213.1 | 46.9 | A | 9.96 | 5.0 | 99 1 0 | Cl 63%, Au 29%; stretches Au–Cl |
| 213.6 | 46.8 | A | 4.13 | 2.1 | 1 99 0 | Cl 64%, Au 28%; stretches Au–Cl |
| 217.7 | 45.9 | A | 0.112 | 0.1 | 0 17 83 | Cl 65%, Au 28%; stretches Au–Cl |
| 281.0 | 35.6 | A | 15.3 | 7.7 | 0 0 100 | Cl 82%, Au 17%; stretches Au–Cl |
| 282.8 | 35.4 | A | 12.3 | 6.2 | 0 0 100 | Cl 83%, Au 17%; stretches Au–Cl |
| 283.2 | 35.3 | A | 2.86 | 1.4 | 0 0 100 | Cl 82%, Au 17%; stretches Au–Cl |
| 287.6 | 34.8 | A | 12.6 | 6.4 | 0 0 100 | Cl 83%, Au 17%; stretches Au–Cl |

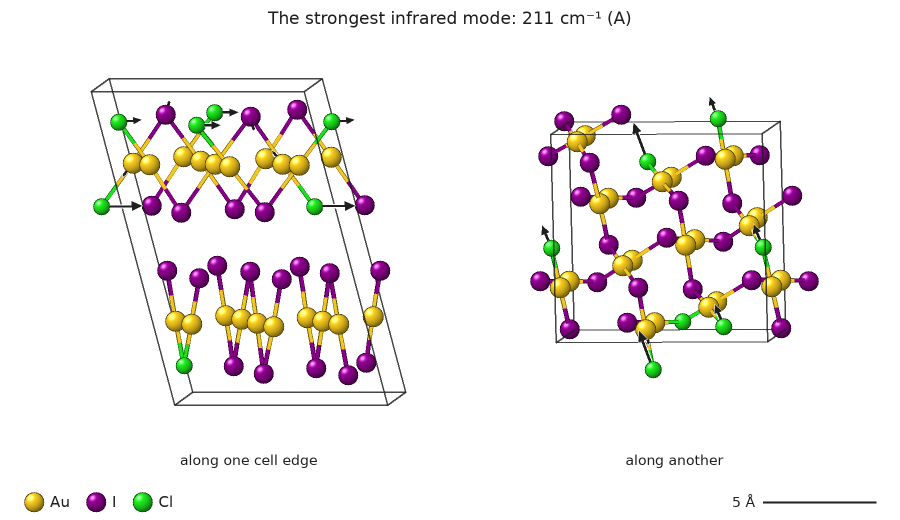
The strongest infrared mode of ordering F1-58 (P1), at 211 cm⁻¹ (A). Its kinetic energy and motion: Cl 59%, Au 30%; stretches Au–Cl. The arrows give the atoms' displacements, much enlarged and seen along two edges of the cell. Those under 15% of the largest are left out.

#### The spectrum

A line's oscillator tensor is S(αβ) = 4π(e²/4πε₀) p(α) p(β)/V, with e²/4πε₀ = 14.400 eV Å and V = 1227.85 Å³, times 521.47² to put it in cm⁻². With ε∞, from the permittivity's run, in the last row:

| cm⁻¹ | S xx | yy | zz | yz | xz | xy |
| --- | --- | --- | --- | --- | --- | --- |
| 17.1 | 0 | 1 | 0 | 0 | 0 | 0 |
| 17.9 | 1 | 0 | 0 | 0 | 0 | 0 |
| 23.0 | 0 | 0 | 0 | 0 | 0 | 0 |
| 24.7 | 0 | 0 | 0 | 0 | 0 | 0 |
| 25.4 | 1 | 0 | 0 | 0 | 0 | 0 |
| 26.1 | 0 | 0 | 0 | 0 | 0 | 0 |
| 26.8 | 0 | 0 | 0 | 0 | 0 | 0 |
| 27.7 | 0 | 0 | 0 | 0 | 0 | 0 |
| 28.4 | 0 | 0 | 0 | 0 | 0 | 0 |
| 29.2 | 0 | 0 | 0 | 0 | 0 | 0 |
| 29.5 | 0 | 0 | 0 | 0 | 0 | 0 |
| 29.9 | 0 | 0 | 0 | 0 | 0 | 0 |
| 31.2 | 0 | 0 | 0 | 0 | 0 | 0 |
| 32.0 | 0 | 0 | 2 | 0 | 0 | 0 |
| 32.1 | 0 | 2 | 0 | 0 | 0 | -1 |
| 33.0 | 0 | 1 | 1 | -1 | 0 | 0 |
| 33.8 | 0 | 0 | 2 | 1 | 1 | 0 |
| 33.9 | 0 | 2 | 2 | -2 | -1 | 1 |
| 34.0 | 1 | 1 | 0 | 0 | 0 | 1 |
| 34.8 | 3 | 0 | 0 | 0 | 0 | 0 |
| 34.9 | 1 | 0 | 1 | 0 | -1 | 0 |
| 35.8 | 1 | 0 | 0 | 0 | 1 | 0 |
| 37.1 | 5 | 2 | 2 | 2 | -3 | -3 |
| 37.8 | 0 | 9 | 1 | -4 | 0 | -1 |
| 38.4 | 14 | 3 | 0 | 0 | 1 | -6 |
| 39.6 | 0 | 0 | 0 | 0 | 0 | 0 |
| 40.0 | 23 | 7 | 1 | 3 | 5 | 13 |
| 41.0 | 1 | 1 | 2 | -1 | -1 | 1 |
| 41.9 | 7 | 0 | 5 | -1 | 6 | -1 |
| 42.8 | 6 | 2 | 0 | 0 | 0 | -3 |
| 43.5 | 102 | 23 | 2 | -8 | -16 | 48 |
| 44.0 | 1 | 16 | 2 | 6 | -2 | -5 |
| 44.1 | 96 | 54 | 2 | 11 | 15 | 72 |
| 44.2 | 64 | 97 | 3 | 18 | -15 | -79 |
| 45.4 | 1 | 47 | 1 | 5 | 1 | 6 |
| 46.0 | 131 | 1 | 0 | -1 | -7 | 10 |
| 47.0 | 39 | 375 | 4 | -39 | -13 | 122 |
| 47.4 | 315 | 175 | 1 | -10 | -14 | 235 |
| 47.8 | 287 | 1220 | 1 | 31 | -15 | -591 |
| 48.5 | 320 | 135 | 0 | -4 | 6 | -208 |
| 49.3 | 0 | 188 | 1 | 16 | 0 | 0 |
| 50.3 | 0 | 6 | 0 | 2 | 0 | 1 |
| 51.3 | 168 | 5 | 1 | 3 | -16 | -30 |
| 52.1 | 143 | 130 | 1 | -14 | -14 | 136 |
| 53.0 | 92 | 2 | 1 | 1 | 8 | 13 |
| 53.3 | 44 | 3 | 3 | 3 | 12 | 12 |
| 54.3 | 8 | 103 | 0 | -4 | -1 | 30 |
| 55.9 | 61 | 8 | 1 | 3 | 9 | 22 |
| 57.0 | 254 | 3 | 14 | 7 | 60 | 30 |
| 58.3 | 8 | 27 | 1 | 6 | 3 | 15 |
| 59.5 | 0 | 25 | 4 | -10 | 1 | -3 |
| 60.2 | 18 | 0 | 3 | 0 | -7 | 0 |
| 61.1 | 35 | 6 | 6 | 6 | 15 | 15 |
| 61.5 | 0 | 12 | 2 | 5 | 1 | 1 |
| 62.0 | 2 | 0 | 0 | 0 | 0 | 0 |
| 62.4 | 2 | 0 | 7 | 1 | 4 | 1 |
| 62.5 | 0 | 8 | 1 | 2 | 0 | -1 |
| 63.2 | 0 | 2 | 0 | 0 | 0 | 0 |
| 63.7 | 0 | 1 | 0 | -1 | 0 | 0 |
| 64.3 | 1 | 4 | 2 | 3 | -2 | -2 |
| 65.3 | 30 | 3 | 46 | 13 | 37 | 10 |
| 66.0 | 2 | 0 | 24 | -2 | -7 | 1 |
| 67.2 | 5 | 2 | 0 | 0 | 0 | 3 |
| 68.0 | 2 | 0 | 6 | -1 | -3 | 1 |
| 68.9 | 5 | 0 | 215 | -4 | -34 | 1 |
| 69.1 | 12 | 2 | 23 | -7 | -16 | 5 |
| 72.6 | 31 | 2 | 63 | -11 | -44 | 7 |
| 73.4 | 1 | 1 | 0 | 0 | 0 | -1 |
| 74.1 | 0 | 1 | 1 | -1 | 0 | 0 |
| 75.4 | 2 | 0 | 0 | 0 | -1 | -1 |
| 79.7 | 1 | 1 | 0 | 0 | 0 | 1 |
| 80.1 | 9 | 3 | 0 | -1 | -1 | 5 |
| 81.5 | 0 | 0 | 0 | 0 | 0 | 0 |
| 92.9 | 2461 | 268 | 0 | 4 | 13 | 811 |
| 95.9 | 22 | 12 | 1 | 4 | 5 | 16 |
| 97.4 | 243 | 77 | 1 | 10 | -18 | -136 |
| 97.9 | 4 | 793 | 0 | -3 | 0 | -57 |
| 98.4 | 48 | 38 | 0 | 4 | -4 | -43 |
| 107.0 | 17 | 0 | 1 | 0 | -3 | -2 |
| 109.9 | 0 | 0 | 1 | -1 | 0 | 0 |
| 113.7 | 2 | 28 | 3 | 10 | -2 | -7 |
| 118.1 | 1 | 0 | 0 | 0 | 0 | 1 |
| 119.7 | 7 | 0 | 1 | 0 | 3 | 0 |
| 121.1 | 7 | 0 | 13 | 1 | -10 | -1 |
| 122.8 | 7 | 1 | 14 | -4 | -10 | 3 |
| 129.2 | 0 | 1 | 2 | -2 | 0 | 0 |
| 134.8 | 0 | 0 | 2 | 0 | 0 | 0 |
| 135.9 | 15 | 7 | 1 | 2 | -3 | -11 |
| 143.8 | 2 | 32 | 2 | 8 | 2 | 8 |
| 144.5 | 5 | 1 | 11 | 4 | -7 | -3 |
| 148.4 | 142 | 135 | 3 | 20 | -21 | -138 |
| 149.3 | 1229 | 198 | 0 | 7 | 17 | 493 |
| 151.8 | 4 | 244 | 16 | -62 | -8 | 31 |
| 159.1 | 24 | 2 | 0 | 0 | -1 | 7 |
| 161.6 | 799 | 28 | 0 | 3 | 16 | 151 |
| 162.9 | 54 | 19 | 1 | 4 | 7 | 32 |
| 167.7 | 1 | 91 | 2 | 13 | 1 | 9 |
| 171.6 | 0 | 1 | 15 | 3 | 2 | 0 |
| 174.7 | 0 | 11 | 14 | 12 | 1 | 0 |
| 175.3 | 15 | 1054 | 40 | -206 | 24 | -124 |
| 176.4 | 371 | 44 | 0 | -4 | 13 | -127 |
| 183.0 | 0 | 20 | 47 | 31 | -3 | -2 |
| 187.3 | 56 | 14 | 0 | 2 | 5 | 28 |
| 188.0 | 28 | 478 | 352 | 410 | -99 | -115 |
| 188.5 | 95 | 89 | 231 | 143 | -148 | -92 |
| 192.5 | 13 | 13 | 31 | -20 | 20 | -13 |
| 195.7 | 47 | 2 | 143 | -15 | -82 | 9 |
| 196.4 | 19 | 77 | 2944 | -475 | 238 | -38 |
| 199.8 | 4 | 29 | 277 | 89 | -32 | -10 |
| 211.0 | 332 | 3636 | 2 | 87 | -26 | -1099 |
| 213.1 | 1626 | 11 | 0 | 1 | 11 | 134 |
| 213.6 | 8 | 671 | 0 | 15 | -2 | -73 |
| 217.7 | 0 | 3 | 15 | 7 | 1 | 0 |
| 281.0 | 0 | 0 | 2509 | 11 | -29 | 0 |
| 282.8 | 2 | 0 | 2026 | 12 | -58 | 0 |
| 283.2 | 0 | 0 | 469 | -5 | -9 | 0 |
| 287.6 | 2 | 0 | 2074 | -29 | 68 | -1 |
| ε∞ | 6.694 | 6.593 | 5.624 | -0.002 | -0.004 | 0.044 |

Each line is a damped oscillator, which adds S/(ω₀² − ω² − iγω) to ε∞. A harmonic calculation gives no γ, so for drawing and tabulating the curves it is set to 3 cm⁻¹ plus 2% of ω₀, which is a setting and not a result. The peaks' heights rest on that, and their areas don't. With the complex index N = √ε, the reflectivity at normal incidence is |(N − 1)/(N + 1)|² and the absorption coefficient is 4πω Im N, with ω in cm⁻¹. Where a line is strong enough for its longitudinal frequency to lie well above it compared with the damping, the real part of the permittivity along its polarisation is negative over much of the range between the two, so light of that polarisation is strongly reflected there (a reststrahlen band), with a peak reflectivity that depends on the assumed damping. The permittivity has off-diagonal entries, which mix the polarisations, so these curves from its diagonal are approximate.

| cm⁻¹ | ε xx (real, imaginary) | ε yy (real, imaginary) | ε zz (real, imaginary) | Reflectivity along x, y, z (%) | Mean absorption (cm⁻¹) |
| --- | --- | --- | --- | --- | --- |
| 4 | 8.15, 0.01 | 8.10, 0.01 | 5.95, 0.00 | 23.2 23.0 17.5 | 0.0518 |
| 8 | 8.18, 0.02 | 8.13, 0.02 | 5.95, 0.00 | 23.2 23.1 17.5 | 0.217 |
| 12 | 8.22, 0.03 | 8.18, 0.03 | 5.95, 0.00 | 23.3 23.2 17.5 | 0.540 |
| 16 | 8.28, 0.05 | 8.25, 0.06 | 5.96, 0.00 | 23.5 23.4 17.5 | 1.30 |
| 20 | 8.35, 0.06 | 8.34, 0.07 | 5.96, 0.01 | 23.6 23.6 17.6 | 2.03 |
| 24 | 8.48, 0.09 | 8.50, 0.10 | 5.98, 0.01 | 23.9 23.9 17.6 | 3.41 |
| 28 | 8.66, 0.13 | 8.72, 0.16 | 6.00, 0.02 | 24.3 24.4 17.7 | 6.21 |
| 32 | 8.96, 0.21 | 9.06, 0.27 | 6.01, 0.06 | 24.9 25.1 17.7 | 12.4 |
| 36 | 9.41, 0.44 | 9.62, 0.48 | 5.99, 0.06 | 25.9 26.3 17.6 | 24.4 |
| 40 | 10.09, 1.05 | 10.62, 1.06 | 6.01, 0.07 | 27.3 28.3 17.7 | 57.4 |
| 44 | 10.51, 3.24 | 12.25, 3.87 | 5.98, 0.11 | 29.3 32.3 17.6 | 196 |
| 48 | 7.32, 5.96 | 5.84, 10.70 | 5.99, 0.08 | 28.7 37.4 17.6 | 568 |
| 52 | 5.61, 3.29 | 2.99, 3.06 | 6.04, 0.08 | 20.8 16.1 17.8 | 324 |
| 56 | 5.67, 2.09 | 4.14, 1.21 | 6.09, 0.13 | 18.5 12.7 17.9 | 176 |
| 60 | 5.52, 0.96 | 4.99, 0.65 | 6.14, 0.18 | 16.7 14.8 18.1 | 97.2 |
| 64 | 6.11, 0.49 | 5.48, 0.35 | 6.25, 0.37 | 18.1 16.2 18.4 | 66.4 |
| 68 | 6.48, 0.35 | 5.86, 0.20 | 6.03, 0.87 | 19.1 17.3 18.1 | 81.8 |
| 72 | 6.79, 0.31 | 6.14, 0.15 | 5.43, 0.48 | 19.9 18.1 16.1 | 57.9 |
| 76 | 7.07, 0.24 | 6.36, 0.12 | 5.48, 0.15 | 20.6 18.7 16.1 | 32.3 |
| 80 | 7.44, 0.30 | 6.55, 0.13 | 5.61, 0.06 | 21.5 19.2 16.5 | 30.7 |
| 84 | 7.96, 0.46 | 6.76, 0.15 | 5.68, 0.03 | 22.8 19.8 16.7 | 41.1 |
| 88 | 8.87, 1.16 | 7.05, 0.27 | 5.72, 0.02 | 25.0 20.5 16.8 | 92.5 |
| 92 | 8.61, 4.96 | 7.31, 0.85 | 5.76, 0.02 | 28.5 21.4 16.9 | 376 |
| 96 | 4.29, 2.58 | 7.09, 1.50 | 5.78, 0.02 | 16.4 21.3 17.0 | 355 |
| 100 | 4.73, 0.93 | 5.42, 1.15 | 5.80, 0.02 | 14.2 16.6 17.1 | 193 |
| 104 | 5.41, 0.37 | 5.81, 0.32 | 5.82, 0.01 | 16.0 17.2 17.1 | 64.6 |
| 108 | 5.79, 0.23 | 6.11, 0.15 | 5.83, 0.02 | 17.1 18.0 17.2 | 36.6 |
| 112 | 6.04, 0.14 | 6.28, 0.12 | 5.85, 0.02 | 17.8 18.5 17.2 | 26.9 |
| 116 | 6.22, 0.11 | 6.35, 0.09 | 5.86, 0.02 | 18.3 18.7 17.3 | 21.9 |
| 120 | 6.36, 0.11 | 6.45, 0.06 | 5.88, 0.04 | 18.7 18.9 17.3 | 21.4 |
| 124 | 6.46, 0.09 | 6.53, 0.05 | 5.86, 0.04 | 19.0 19.1 17.3 | 19.3 |
| 128 | 6.58, 0.09 | 6.61, 0.05 | 5.88, 0.02 | 19.3 19.3 17.3 | 16.9 |
| 132 | 6.71, 0.10 | 6.68, 0.06 | 5.90, 0.02 | 19.6 19.5 17.4 | 18.9 |
| 136 | 6.84, 0.14 | 6.75, 0.08 | 5.92, 0.02 | 20.0 19.7 17.4 | 26.0 |
| 140 | 7.01, 0.20 | 6.85, 0.11 | 5.94, 0.02 | 20.4 20.0 17.5 | 37.0 |
| 144 | 7.29, 0.45 | 6.95, 0.21 | 5.96, 0.04 | 21.2 20.3 17.5 | 78.5 |
| 148 | 7.23, 1.38 | 6.96, 0.49 | 5.97, 0.04 | 21.5 20.4 17.6 | 221 |
| 152 | 6.05, 0.94 | 6.59, 0.50 | 5.99, 0.05 | 18.2 19.4 17.6 | 190 |
| 156 | 6.40, 0.49 | 6.61, 0.22 | 6.02, 0.04 | 18.9 19.4 17.7 | 95.9 |
| 160 | 6.58, 0.82 | 6.77, 0.18 | 6.06, 0.04 | 19.5 19.8 17.8 | 135 |
| 164 | 5.97, 0.66 | 6.89, 0.21 | 6.11, 0.05 | 17.8 20.1 18.0 | 126 |
| 168 | 6.16, 0.27 | 7.02, 0.31 | 6.17, 0.07 | 18.1 20.5 18.1 | 91.0 |
| 172 | 6.38, 0.25 | 7.19, 0.58 | 6.24, 0.12 | 18.7 20.9 18.3 | 129 |
| 176 | 6.38, 0.42 | 6.60, 1.02 | 6.30, 0.16 | 18.8 19.7 18.5 | 231 |
| 180 | 6.28, 0.23 | 6.46, 0.45 | 6.43, 0.22 | 18.5 19.0 18.9 | 135 |
| 184 | 6.42, 0.17 | 6.71, 0.39 | 6.62, 0.41 | 18.8 19.7 19.4 | 145 |
| 188 | 6.45, 0.23 | 6.66, 0.61 | 6.65, 0.84 | 18.9 19.6 19.7 | 256 |
| 192 | 6.47, 0.17 | 6.59, 0.37 | 6.73, 1.16 | 19.0 19.3 20.1 | 264 |
| 196 | 6.55, 0.16 | 6.79, 0.32 | 5.91, 2.44 | 19.2 19.9 19.7 | 480 |
| 200 | 6.64, 0.15 | 7.01, 0.37 | 4.52, 1.31 | 19.4 20.4 14.1 | 339 |
| 204 | 6.80, 0.22 | 7.36, 0.62 | 4.76, 0.50 | 19.9 21.4 13.9 | 231 |
| 208 | 6.98, 0.51 | 7.66, 1.59 | 5.05, 0.24 | 20.4 22.7 14.8 | 379 |
| 212 | 6.65, 1.18 | 5.86, 2.60 | 5.23, 0.15 | 19.9 19.9 15.3 | 698 |
| 216 | 5.81, 0.74 | 5.02, 1.14 | 5.35, 0.11 | 17.3 15.4 15.7 | 387 |
| 220 | 5.93, 0.27 | 5.36, 0.45 | 5.44, 0.08 | 17.5 15.9 16.0 | 157 |
| 224 | 6.09, 0.13 | 5.64, 0.23 | 5.51, 0.06 | 17.9 16.6 16.2 | 83.1 |
| 228 | 6.19, 0.08 | 5.82, 0.14 | 5.57, 0.05 | 18.2 17.1 16.4 | 53.3 |
| 232 | 6.26, 0.05 | 5.94, 0.09 | 5.62, 0.05 | 18.4 17.5 16.5 | 38.7 |
| 236 | 6.31, 0.04 | 6.03, 0.07 | 5.67, 0.05 | 18.5 17.7 16.7 | 30.7 |
| 240 | 6.34, 0.03 | 6.09, 0.05 | 5.71, 0.05 | 18.6 17.9 16.8 | 26.2 |
| 244 | 6.37, 0.02 | 6.14, 0.04 | 5.76, 0.05 | 18.7 18.1 17.0 | 23.7 |
| 248 | 6.40, 0.02 | 6.19, 0.03 | 5.81, 0.06 | 18.8 18.2 17.1 | 22.8 |
| 252 | 6.42, 0.02 | 6.22, 0.03 | 5.87, 0.07 | 18.8 18.3 17.3 | 23.4 |
| 256 | 6.44, 0.01 | 6.25, 0.02 | 5.93, 0.08 | 18.9 18.4 17.5 | 25.7 |
| 260 | 6.45, 0.01 | 6.27, 0.02 | 6.02, 0.11 | 18.9 18.4 17.7 | 30.4 |
| 264 | 6.47, 0.01 | 6.29, 0.02 | 6.13, 0.15 | 19.0 18.5 18.0 | 39.3 |
| 268 | 6.48, 0.01 | 6.31, 0.02 | 6.28, 0.23 | 19.0 18.5 18.5 | 56.7 |
| 272 | 6.49, 0.01 | 6.33, 0.01 | 6.50, 0.40 | 19.0 18.6 19.1 | 94.6 |
| 276 | 6.50, 0.01 | 6.34, 0.01 | 6.78, 0.85 | 19.1 18.6 20.0 | 192 |
| 280 | 6.51, 0.01 | 6.36, 0.01 | 6.58, 1.91 | 19.1 18.7 20.5 | 436 |
| 284 | 6.52, 0.01 | 6.37, 0.01 | 5.21, 2.14 | 19.1 18.7 17.5 | 552 |
| 288 | 6.52, 0.01 | 6.38, 0.01 | 4.50, 1.52 | 19.1 18.7 14.4 | 431 |
| 292 | 6.53, 0.01 | 6.39, 0.01 | 4.40, 0.73 | 19.1 18.8 12.9 | 216 |
| 296 | 6.54, 0.01 | 6.40, 0.01 | 4.64, 0.36 | 19.2 18.8 13.5 | 105 |
| 300 | 6.54, 0.00 | 6.41, 0.01 | 4.84, 0.21 | 19.2 18.8 14.1 | 61.4 |
| 304 | 6.55, 0.00 | 6.42, 0.01 | 4.97, 0.13 | 19.2 18.8 14.5 | 40.7 |
| 308 | 6.55, 0.00 | 6.42, 0.01 | 5.07, 0.09 | 19.2 18.8 14.8 | 29.3 |
| 312 | 6.56, 0.00 | 6.43, 0.01 | 5.14, 0.07 | 19.2 18.9 15.0 | 22.4 |
| 316 | 6.56, 0.00 | 6.44, 0.00 | 5.19, 0.05 | 19.2 18.9 15.2 | 17.8 |
| 320 | 6.57, 0.00 | 6.44, 0.00 | 5.24, 0.04 | 19.2 18.9 15.4 | 14.6 |
| 324 | 6.57, 0.00 | 6.45, 0.00 | 5.27, 0.04 | 19.3 18.9 15.5 | 12.3 |
| 328 | 6.58, 0.00 | 6.45, 0.00 | 5.30, 0.03 | 19.3 18.9 15.6 | 10.6 |
| 332 | 6.58, 0.00 | 6.46, 0.00 | 5.33, 0.02 | 19.3 18.9 15.6 | 9.25 |

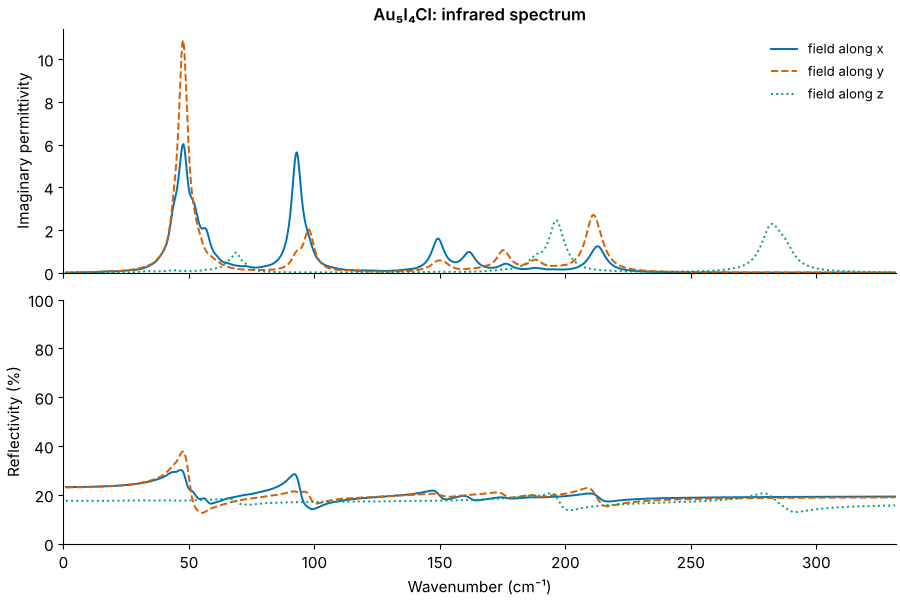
The imaginary permittivity (top) and the reflectivity at normal incidence (bottom) of ordering F1-58 (P1), for light polarised along each Cartesian axis. Each line has an assumed width of 3 cm⁻¹ plus 2% of its frequency.

Without damping, the widest bands of negative permittivity are 93–94 cm⁻¹ along x; 48–49 cm⁻¹ along y; 197–197 cm⁻¹ along z.

#### Error bars

The whole strength is 199 ± 50 km/mol per formula unit. Worked out again, it changes by 49.6 with the Born charges raised by the program's estimate of their error.

The error bars are numerical, and rounded up. They leave out the functional's own error, which is usually the larger, and all effects of temperature.

### Ordering F1-128 (P1)

#### The lines

A vibration absorbs infrared light if it moves charge. Its dipole p is the sum over the atoms of the Born charge times the mass-weighted eigenvector over the root of the mass. The modes are from r²SCAN+rVV10 and the Born charges from r²SCAN, both in our DFT code. A line's strength, averaged over directions, is 974.88 |p|² in km/mol of cells, with p in e/√amu. For the strongest, at 197 cm⁻¹ (A), that is 974.88 × 0.07786 = 75.9 km/mol, or 19.0 for each of the cell's 4 formula units.

| cm⁻¹ | µm | Symmetry | Strength (km/mol per formula unit) | Share of all (%) | Share along x, y, z (%) | Kinetic energy and motion |
| --- | --- | --- | --- | --- | --- | --- |
| 17.0 | 587.7 | A | 0.0093 | 0.0 | 84 13 3 | Au 76%, I 21% |
| 17.4 | 574.2 | A | 0.0064 | 0.0 | 4 92 4 | Au 77%, I 20% |
| 22.3 | 448.5 | A | 0.0017 | 0.0 | 0 6 93 | Au 69%, I 26% |
| 23.3 | 428.3 | A | 0.0011 | 0.0 | 92 6 2 | Au 70%, I 25% |
| 26.0 | 384.2 | A | 0.0162 | 0.0 | 60 5 35 | Au 62%, I 36% |
| 26.3 | 380.1 | A | 0.0031 | 0.0 | 25 21 54 | Au 62%, I 37% |
| 26.8 | 373.6 | A | 0.0104 | 0.0 | 38 57 5 | Au 66%, I 30% |
| 27.4 | 364.8 | A | 0.0021 | 0.0 | 95 1 4 | Au 61%, I 37% |
| 28.2 | 355.0 | A | 0.0019 | 0.0 | 15 84 0 | Au 69%, I 28% |
| 28.6 | 349.8 | A | 0.0008 | 0.0 | 87 5 8 | Au 61%, I 38% |
| 29.5 | 338.9 | A | 0.0088 | 0.0 | 1 75 24 | Au 64%, I 35% |
| 30.5 | 328.2 | A | 0.0184 | 0.0 | 37 8 55 | Au 57%, I 40% |
| 30.9 | 323.7 | A | 0.0224 | 0.0 | 80 1 18 | Au 66%, I 32% |
| 32.0 | 312.5 | A | 0.0203 | 0.0 | 77 0 23 | Au 59%, I 40% |
| 32.6 | 306.4 | A | 0.0033 | 0.0 | 45 29 27 | Au 70%, I 29% |
| 33.0 | 302.7 | A | 0.0248 | 0.0 | 30 38 32 | Au 77%, I 21% |
| 33.4 | 299.7 | A | 0.0111 | 0.0 | 49 4 47 | Au 60%, I 38% |
| 33.6 | 297.8 | A | 0.0061 | 0.0 | 68 2 30 | Au 72%, I 26% |
| 33.9 | 294.7 | A | 0.0171 | 0.0 | 85 4 12 | Au 62%, I 36% |
| 34.3 | 291.7 | A | 0.0416 | 0.0 | 80 10 10 | Au 66%, I 32% |
| 35.7 | 279.9 | A | 0.0101 | 0.0 | 1 94 6 | Au 58%, I 41% |
| 36.1 | 277.0 | A | 0.0196 | 0.0 | 26 59 15 | Au 54%, I 45% |
| 36.5 | 273.8 | A | 0.0244 | 0.0 | 14 50 36 | I 70%, Au 27% |
| 37.6 | 266.3 | A | 0.0119 | 0.0 | 15 77 8 | Au 69%, I 29% |
| 38.4 | 260.5 | A | 0.0323 | 0.0 | 1 99 0 | Au 56%, I 41% |
| 38.8 | 257.7 | A | 0.188 | 0.1 | 1 99 0 | I 56%, Au 41% |
| 39.0 | 256.4 | A | 0.0359 | 0.0 | 49 35 17 | Au 89% |
| 40.1 | 249.1 | A | 0.0707 | 0.0 | 30 46 25 | Au 89% |
| 41.6 | 240.3 | A | 0.0942 | 0.0 | 43 16 41 | Au 92% |
| 43.6 | 229.3 | A | 1.97 | 1.0 | 10 88 2 | Au 69%, I 31% |
| 43.8 | 228.2 | A | 2.02 | 1.0 | 96 4 0 | Au 71%, I 28% |
| 44.5 | 224.8 | A | 0.0672 | 0.0 | 9 27 64 | Au 71%, I 28% |
| 44.6 | 224.0 | A | 0.247 | 0.1 | 32 67 0 | Au 90% |
| 45.0 | 222.3 | A | 0.421 | 0.2 | 16 82 2 | Au 83%, I 16% |
| 45.0 | 222.0 | A | 0.0767 | 0.0 | 73 24 3 | Au 74%, I 25% |
| 46.3 | 215.9 | A | 1.29 | 0.7 | 77 23 0 | Au 76%, I 22% |
| 46.7 | 214.0 | A | 1.01 | 0.5 | 100 0 0 | Au 77%, I 22% |
| 47.3 | 211.3 | A | 1.83 | 0.9 | 22 78 0 | Au 75%, I 24% |
| 47.9 | 208.8 | A | 1.18 | 0.6 | 25 72 3 | Au 82%, I 17% |
| 48.4 | 206.4 | A | 5.29 | 2.7 | 52 48 0 | Au 73%, I 25% |
| 48.9 | 204.6 | A | 4.35 | 2.2 | 68 32 0 | Au 79%, I 20% |
| 49.1 | 203.7 | A | 2.02 | 1.0 | 73 27 0 | Au 89% |
| 51.0 | 195.9 | A | 0.555 | 0.3 | 6 93 1 | Au 61%, I 38% |
| 51.3 | 194.8 | A | 1.55 | 0.8 | 99 0 0 | Au 56%, I 43% |
| 52.8 | 189.3 | A | 3.32 | 1.7 | 7 93 0 | Au 61%, I 39% |
| 53.5 | 186.8 | A | 0.125 | 0.1 | 68 18 14 | I 57%, Au 42% |
| 54.3 | 184.3 | A | 0.105 | 0.1 | 96 3 0 | I 70%, Au 28% |
| 55.8 | 179.2 | A | 1.01 | 0.5 | 7 91 3 | I 76%, Au 23% |
| 56.1 | 178.3 | A | 1.20 | 0.6 | 81 11 9 | I 70%, Au 28% |
| 58.3 | 171.4 | A | 0.0308 | 0.0 | 56 37 7 | I 79%, Au 21% |
| 59.1 | 169.3 | A | 0.736 | 0.4 | 27 44 29 | I 73%, Au 26% |
| 59.9 | 166.9 | A | 0.472 | 0.2 | 35 60 5 | I 77%, Au 22% |
| 60.4 | 165.6 | A | 0.0866 | 0.0 | 7 70 23 | I 70%, Au 30% |
| 61.5 | 162.7 | A | 0.0549 | 0.0 | 36 28 35 | I 90% |
| 61.6 | 162.4 | A | 0.319 | 0.2 | 96 1 3 | I 87% |
| 62.0 | 161.2 | A | 0.112 | 0.1 | 20 50 30 | I 75%, Au 25% |
| 63.1 | 158.5 | A | 0.0242 | 0.0 | 40 20 40 | I 81%, Au 19% |
| 63.3 | 157.9 | A | 0.157 | 0.1 | 14 3 83 | I 55%, Au 45% |
| 64.3 | 155.5 | A | 0.0544 | 0.0 | 9 1 90 | Au 83%, I 15% |
| 65.0 | 153.8 | A | 0.239 | 0.1 | 8 0 92 | Au 51%, I 49% |
| 65.2 | 153.4 | A | 0.0241 | 0.0 | 46 40 14 | Au 95% |
| 66.0 | 151.5 | A | 0.0265 | 0.0 | 29 28 43 | Au 95% |
| 66.1 | 151.3 | A | 0.0156 | 0.0 | 1 5 94 | Au 93% |
| 68.0 | 147.1 | A | 0.0744 | 0.0 | 9 10 80 | Au 71%, I 28% |
| 68.3 | 146.5 | A | 0.252 | 0.1 | 6 0 94 | Au 85% |
| 71.6 | 139.6 | A | 1.19 | 0.6 | 2 1 97 | Au 83%, I 15% |
| 73.8 | 135.6 | A | 0.299 | 0.2 | 33 1 66 | Au 85% |
| 76.4 | 130.9 | A | 0.0278 | 0.0 | 4 91 5 | Au 94% |
| 76.6 | 130.5 | A | 0.0001 | 0.0 | 29 3 68 | Au 96% |
| 77.4 | 129.2 | A | 0.0012 | 0.0 | 0 100 0 | Au 99% |
| 77.5 | 129.0 | A | 0.0049 | 0.0 | 88 11 0 | Au 97% |
| 78.3 | 127.8 | A | 0.0296 | 0.0 | 46 18 36 | Au 96% |
| 79.0 | 126.6 | A | 0.0033 | 0.0 | 37 18 45 | Au 99% |
| 92.9 | 107.6 | A | 10.6 | 5.4 | 8 91 0 | Cl 86% |
| 96.3 | 103.9 | A | 1.47 | 0.7 | 46 52 2 | Cl 91% |
| 97.0 | 103.1 | A | 10.4 | 5.3 | 87 13 0 | Cl 89% |
| 98.8 | 101.2 | A | 0.637 | 0.3 | 92 7 1 | Cl 90% |
| 101.5 | 98.5 | A | 0.0692 | 0.0 | 0 100 0 | I 96% |
| 102.5 | 97.5 | A | 0.0542 | 0.0 | 0 99 1 | I 96% |
| 112.1 | 89.2 | A | 0.0369 | 0.0 | 56 34 9 | I 93% |
| 114.4 | 87.4 | A | 0.444 | 0.2 | 83 0 17 | I 91% |
| 115.8 | 86.3 | A | 0.0521 | 0.0 | 94 3 4 | I 90% |
| 118.1 | 84.7 | A | 0.0887 | 0.0 | 7 76 17 | I 91% |
| 122.1 | 81.9 | A | 0.0124 | 0.0 | 18 24 58 | I 91% |
| 123.5 | 81.0 | A | 0.0027 | 0.0 | 53 33 15 | I 87% |
| 129.8 | 77.1 | A | 0.0276 | 0.0 | 36 48 16 | I 87% |
| 131.5 | 76.1 | A | 0.0430 | 0.0 | 6 68 26 | I 83% |
| 140.9 | 71.0 | A | 0.0264 | 0.0 | 0 2 98 | I 81%, Au 16% |
| 141.1 | 70.8 | A | 0.0179 | 0.0 | 10 6 84 | I 76%, Au 20% |
| 144.1 | 69.4 | A | 0.380 | 0.2 | 100 0 0 | I 61%, Au 26% |
| 146.7 | 68.2 | A | 2.10 | 1.1 | 15 83 2 | I 51%, Au 39% |
| 151.2 | 66.1 | A | 6.29 | 3.2 | 89 11 0 | I 51%, Au 46% |
| 153.1 | 65.3 | A | 4.34 | 2.2 | 13 86 1 | I 49%, Au 47% |
| 156.9 | 63.7 | A | 0.0331 | 0.0 | 81 16 3 | I 71%, Au 17% |
| 160.8 | 62.2 | A | 0.0695 | 0.0 | 87 6 7 | I 75% |
| 166.6 | 60.0 | A | 5.91 | 3.0 | 91 9 0 | I 61%, Au 33% |
| 168.0 | 59.5 | A | 0.585 | 0.3 | 13 74 12 | I 67%, Au 23% |
| 168.7 | 59.3 | A | 6.44 | 3.3 | 6 94 0 | I 59%, Au 31% |
| 172.4 | 58.0 | A | 0.0295 | 0.0 | 2 7 91 | I 61%, Au 23%, Cl 16% |
| 176.7 | 56.6 | A | 0.109 | 0.1 | 1 2 97 | I 59%, Au 38% |
| 178.9 | 55.9 | A | 0.0990 | 0.1 | 2 78 20 | I 56%, Au 40% |
| 183.3 | 54.6 | A | 1.82 | 0.9 | 66 33 1 | I 51%, Au 44% |
| 184.3 | 54.3 | A | 4.78 | 2.4 | 15 73 12 | I 49%, Au 38% |
| 186.2 | 53.7 | A | 3.82 | 2.0 | 0 1 99 | I 53%, Au 45% |
| 190.4 | 52.5 | A | 1.64 | 0.8 | 0 1 99 | I 52%, Au 46% |
| 192.7 | 51.9 | A | 0.260 | 0.1 | 4 14 82 | I 50%, Au 48% |
| 194.9 | 51.3 | A | 0.985 | 0.5 | 89 10 1 | I 49%, Au 48% |
| 196.7 | 50.8 | A | 19.0 | 9.7 | 0 0 100 | Au 51%, I 48% |
| 200.4 | 49.9 | A | 0.233 | 0.1 | 13 54 32 | I 50%, Au 48% |
| 209.0 | 47.9 | A | 10.9 | 5.6 | 11 88 0 | Cl 56%, Au 32%; stretches Au–Cl |
| 211.5 | 47.3 | A | 17.8 | 9.1 | 86 14 0 | Cl 64%, Au 28%; stretches Au–Cl |
| 213.9 | 46.8 | A | 7.41 | 3.8 | 11 88 0 | Cl 63%, Au 29%; stretches Au–Cl |
| 217.4 | 46.0 | A | 2.57 | 1.3 | 75 19 5 | Cl 65%, Au 28%; stretches Au–Cl |
| 280.9 | 35.6 | A | 18.5 | 9.5 | 0 0 100 | Cl 82%, Au 17%; stretches Au–Cl |
| 283.0 | 35.3 | A | 2.83 | 1.4 | 0 0 100 | Cl 83%, Au 17%; stretches Au–Cl |
| 284.0 | 35.2 | A | 13.3 | 6.8 | 0 0 100 | Cl 83%, Au 17%; stretches Au–Cl |
| 286.3 | 34.9 | A | 5.08 | 2.6 | 0 0 100 | Cl 82%, Au 17%; stretches Au–Cl |

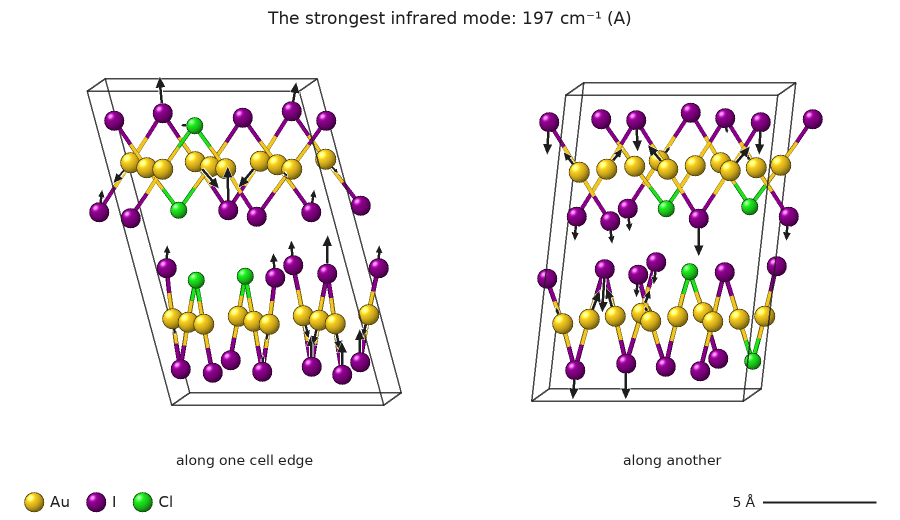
The strongest infrared mode of ordering F1-128 (P1), at 197 cm⁻¹ (A). Its kinetic energy and motion: Au 51%, I 48%. The arrows give the atoms' displacements, much enlarged and seen along two edges of the cell. Those under 15% of the largest are left out.

#### The spectrum

A line's oscillator tensor is S(αβ) = 4π(e²/4πε₀) p(α) p(β)/V, with e²/4πε₀ = 14.400 eV Å and V = 1229.72 Å³, times 521.47² to put it in cm⁻². With ε∞, from the permittivity's run, in the last row:

| cm⁻¹ | S xx | yy | zz | yz | xz | xy |
| --- | --- | --- | --- | --- | --- | --- |
| 17.0 | 1 | 0 | 0 | 0 | 0 | 1 |
| 17.4 | 0 | 1 | 0 | 0 | 0 | 0 |
| 22.3 | 0 | 0 | 0 | 0 | 0 | 0 |
| 23.3 | 0 | 0 | 0 | 0 | 0 | 0 |
| 26.0 | 2 | 0 | 1 | 0 | 1 | 0 |
| 26.3 | 0 | 0 | 0 | 0 | 0 | 0 |
| 26.8 | 1 | 1 | 0 | 0 | 0 | -1 |
| 27.4 | 0 | 0 | 0 | 0 | 0 | 0 |
| 28.2 | 0 | 0 | 0 | 0 | 0 | 0 |
| 28.6 | 0 | 0 | 0 | 0 | 0 | 0 |
| 29.5 | 0 | 1 | 0 | 1 | 0 | 0 |
| 30.5 | 1 | 0 | 2 | 1 | -1 | -1 |
| 30.9 | 3 | 0 | 1 | 0 | -1 | 0 |
| 32.0 | 3 | 0 | 1 | 0 | 1 | 0 |
| 32.6 | 0 | 0 | 0 | 0 | 0 | 0 |
| 33.0 | 1 | 2 | 1 | -1 | 1 | -1 |
| 33.4 | 1 | 0 | 1 | 0 | 1 | 0 |
| 33.6 | 1 | 0 | 0 | 0 | 0 | 0 |
| 33.9 | 2 | 0 | 0 | 0 | -1 | 0 |
| 34.3 | 5 | 1 | 1 | -1 | 2 | -2 |
| 35.7 | 0 | 2 | 0 | 0 | 0 | 0 |
| 36.1 | 1 | 2 | 0 | 1 | 1 | 1 |
| 36.5 | 1 | 2 | 1 | 2 | -1 | -1 |
| 37.6 | 0 | 2 | 0 | 0 | 0 | 1 |
| 38.4 | 0 | 5 | 0 | 0 | 0 | 0 |
| 38.8 | 0 | 31 | 0 | -2 | 0 | -2 |
| 39.0 | 3 | 2 | 1 | -1 | 2 | -2 |
| 40.1 | 3 | 5 | 3 | -4 | 3 | -4 |
| 41.6 | 7 | 3 | 6 | -4 | 6 | -4 |
| 43.6 | 31 | 285 | 8 | 47 | -16 | -94 |
| 43.8 | 320 | 12 | 0 | 1 | 8 | 62 |
| 44.5 | 1 | 3 | 7 | 5 | -3 | -2 |
| 44.6 | 13 | 27 | 0 | 2 | 1 | 19 |
| 45.0 | 11 | 57 | 1 | -8 | -4 | 25 |
| 45.0 | 9 | 3 | 0 | -1 | -2 | 5 |
| 46.3 | 163 | 48 | 0 | 2 | -3 | -89 |
| 46.7 | 165 | 0 | 0 | 0 | 0 | 7 |
| 47.3 | 66 | 234 | 0 | -8 | -4 | 124 |
| 47.9 | 48 | 140 | 5 | -28 | -16 | 82 |
| 48.4 | 453 | 414 | 0 | 13 | -14 | -433 |
| 48.9 | 482 | 231 | 1 | -12 | -17 | 334 |
| 49.1 | 242 | 89 | 0 | -6 | -9 | 146 |
| 51.0 | 6 | 85 | 1 | -9 | -2 | 22 |
| 51.3 | 252 | 1 | 1 | -1 | -15 | 16 |
| 52.8 | 40 | 505 | 0 | -11 | 3 | -143 |
| 53.5 | 14 | 4 | 3 | -3 | -6 | 7 |
| 54.3 | 17 | 1 | 0 | 0 | -1 | -3 |
| 55.8 | 11 | 151 | 4 | 26 | 7 | 41 |
| 56.1 | 160 | 21 | 17 | -19 | 52 | -58 |
| 58.3 | 3 | 2 | 0 | -1 | -1 | 2 |
| 59.1 | 32 | 53 | 35 | 43 | 34 | 41 |
| 59.9 | 27 | 46 | 4 | -14 | 11 | -35 |
| 60.4 | 1 | 10 | 3 | 6 | -2 | -3 |
| 61.5 | 3 | 3 | 3 | 3 | 3 | 3 |
| 61.6 | 50 | 0 | 2 | 1 | 9 | 4 |
| 62.0 | 4 | 9 | 5 | -7 | 4 | -6 |
| 63.1 | 2 | 1 | 2 | -1 | -2 | 1 |
| 63.3 | 4 | 1 | 21 | 4 | 9 | 2 |
| 64.3 | 1 | 0 | 8 | -1 | -3 | 0 |
| 65.0 | 3 | 0 | 36 | 2 | -11 | 0 |
| 65.2 | 2 | 2 | 1 | -1 | 1 | -2 |
| 66.0 | 1 | 1 | 2 | -2 | 2 | -1 |
| 66.1 | 0 | 0 | 2 | 1 | 0 | 0 |
| 68.0 | 1 | 1 | 10 | 4 | -3 | -1 |
| 68.3 | 3 | 0 | 39 | 2 | -10 | -1 |
| 71.6 | 4 | 2 | 189 | -17 | -29 | 3 |
| 73.8 | 16 | 0 | 32 | -3 | -23 | 2 |
| 76.4 | 0 | 4 | 0 | -1 | 0 | -1 |
| 76.6 | 0 | 0 | 0 | 0 | 0 | 0 |
| 77.4 | 0 | 0 | 0 | 0 | 0 | 0 |
| 77.5 | 1 | 0 | 0 | 0 | 0 | 0 |
| 78.3 | 2 | 1 | 2 | -1 | -2 | 1 |
| 79.0 | 0 | 0 | 0 | 0 | 0 | 0 |
| 92.9 | 145 | 1593 | 7 | 103 | -31 | -481 |
| 96.3 | 111 | 125 | 4 | -23 | 22 | -118 |
| 97.0 | 1483 | 225 | 0 | -2 | -5 | 577 |
| 98.8 | 96 | 7 | 1 | 3 | 11 | 26 |
| 101.5 | 0 | 11 | 0 | 0 | 0 | 0 |
| 102.5 | 0 | 9 | 0 | -1 | 0 | 0 |
| 112.1 | 3 | 2 | 1 | 1 | 1 | 3 |
| 114.4 | 60 | 0 | 12 | -1 | -27 | 2 |
| 115.8 | 8 | 0 | 0 | 0 | -2 | 1 |
| 118.1 | 1 | 11 | 3 | 5 | -2 | -3 |
| 122.1 | 0 | 0 | 1 | -1 | 1 | 0 |
| 123.5 | 0 | 0 | 0 | 0 | 0 | 0 |
| 129.8 | 2 | 2 | 1 | -1 | -1 | 2 |
| 131.5 | 0 | 5 | 2 | 3 | -1 | -1 |
| 140.9 | 0 | 0 | 4 | 1 | 0 | 0 |
| 141.1 | 0 | 0 | 2 | 1 | 1 | 0 |
| 144.1 | 62 | 0 | 0 | 0 | 0 | -1 |
| 146.7 | 52 | 286 | 6 | 42 | -18 | -123 |
| 151.2 | 920 | 111 | 2 | -14 | -40 | 320 |
| 153.1 | 92 | 615 | 6 | -61 | 24 | -238 |
| 156.9 | 4 | 1 | 0 | 0 | 1 | -2 |
| 160.8 | 10 | 1 | 1 | 1 | -3 | -3 |
| 166.6 | 883 | 86 | 1 | 9 | 29 | 276 |
| 168.0 | 13 | 71 | 12 | -29 | 12 | -30 |
| 168.7 | 66 | 992 | 0 | 11 | -3 | -256 |
| 172.4 | 0 | 0 | 4 | -1 | 1 | 0 |
| 176.7 | 0 | 0 | 17 | -2 | -2 | 0 |
| 178.9 | 0 | 13 | 3 | -6 | -1 | 2 |
| 183.3 | 197 | 98 | 4 | 20 | 28 | 139 |
| 184.3 | 122 | 571 | 93 | 230 | -106 | -263 |
| 186.2 | 0 | 4 | 624 | -50 | -6 | 0 |
| 190.4 | 0 | 2 | 267 | -24 | 0 | 0 |
| 192.7 | 2 | 6 | 35 | -15 | 7 | -3 |
| 194.9 | 144 | 16 | 1 | -5 | -14 | 48 |
| 196.7 | 0 | 7 | 3108 | -152 | -5 | 0 |
| 200.4 | 5 | 21 | 12 | 16 | -8 | -10 |
| 209.0 | 205 | 1582 | 0 | -15 | 5 | -570 |
| 211.5 | 2502 | 420 | 2 | 29 | 72 | 1025 |
| 213.9 | 139 | 1076 | 2 | 47 | -17 | -387 |
| 217.4 | 317 | 82 | 22 | -43 | -84 | 161 |
| 280.9 | 1 | 2 | 3038 | 79 | -51 | -1 |
| 283.0 | 1 | 0 | 464 | 1 | 17 | 0 |
| 284.0 | 1 | 4 | 2186 | 98 | 46 | 2 |
| 286.3 | 0 | 2 | 832 | 43 | 8 | 0 |
| ε∞ | 6.651 | 6.618 | 5.627 | -0.013 | -0.003 | 0.004 |

Each line is a damped oscillator, which adds S/(ω₀² − ω² − iγω) to ε∞. A harmonic calculation gives no γ, so for drawing and tabulating the curves it is set to 3 cm⁻¹ plus 2% of ω₀, which is a setting and not a result. The peaks' heights rest on that, and their areas don't. With the complex index N = √ε, the reflectivity at normal incidence is |(N − 1)/(N + 1)|² and the absorption coefficient is 4πω Im N, with ω in cm⁻¹. Where a line is strong enough for its longitudinal frequency to lie well above it compared with the damping, the real part of the permittivity along its polarisation is negative over much of the range between the two, so light of that polarisation is strongly reflected there (a reststrahlen band), with a peak reflectivity that depends on the assumed damping. The permittivity has off-diagonal entries, which mix the polarisations, so these curves from its diagonal are approximate.

| cm⁻¹ | ε xx (real, imaginary) | ε yy (real, imaginary) | ε zz (real, imaginary) | Reflectivity along x, y, z (%) | Mean absorption (cm⁻¹) |
| --- | --- | --- | --- | --- | --- |
| 4 | 8.18, 0.01 | 8.08, 0.01 | 5.95, 0.00 | 23.2 23.0 17.5 | 0.0530 |
| 8 | 8.21, 0.02 | 8.11, 0.02 | 5.95, 0.00 | 23.3 23.1 17.5 | 0.223 |
| 12 | 8.26, 0.03 | 8.15, 0.03 | 5.95, 0.00 | 23.4 23.2 17.5 | 0.558 |
| 16 | 8.33, 0.06 | 8.22, 0.05 | 5.96, 0.01 | 23.6 23.3 17.5 | 1.40 |
| 20 | 8.42, 0.07 | 8.29, 0.06 | 5.97, 0.01 | 23.8 23.5 17.6 | 2.08 |
| 24 | 8.58, 0.11 | 8.44, 0.09 | 5.98, 0.02 | 24.1 23.8 17.6 | 3.74 |
| 28 | 8.78, 0.17 | 8.63, 0.15 | 5.99, 0.03 | 24.5 24.2 17.6 | 7.01 |
| 32 | 9.09, 0.31 | 8.94, 0.23 | 6.00, 0.06 | 25.2 24.9 17.6 | 13.6 |
| 36 | 9.56, 0.46 | 9.46, 0.49 | 6.00, 0.05 | 26.2 26.0 17.7 | 25.0 |
| 40 | 10.65, 1.09 | 10.13, 1.14 | 6.03, 0.09 | 28.3 27.4 17.7 | 61.1 |
| 44 | 11.04, 4.14 | 10.26, 3.55 | 5.99, 0.14 | 30.9 29.2 17.6 | 219 |
| 48 | 8.28, 7.91 | 8.19, 6.43 | 5.99, 0.09 | 32.9 30.3 17.6 | 469 |
| 52 | 3.54, 3.61 | 5.42, 4.09 | 6.05, 0.09 | 18.7 22.4 17.8 | 374 |
| 56 | 4.61, 1.75 | 4.49, 2.05 | 6.10, 0.20 | 15.2 15.5 18.0 | 214 |
| 60 | 5.15, 0.91 | 5.08, 0.99 | 6.03, 0.29 | 15.5 15.4 17.8 | 120 |
| 64 | 5.55, 0.45 | 5.63, 0.39 | 6.02, 0.37 | 16.4 16.7 17.8 | 67.4 |
| 68 | 6.01, 0.24 | 6.11, 0.23 | 5.99, 0.43 | 17.7 18.0 17.7 | 52.4 |
| 72 | 6.34, 0.20 | 6.45, 0.17 | 5.61, 0.71 | 18.6 18.9 16.7 | 67.7 |
| 76 | 6.54, 0.17 | 6.73, 0.17 | 5.45, 0.20 | 19.2 19.7 16.0 | 35.0 |
| 80 | 6.79, 0.16 | 7.01, 0.20 | 5.59, 0.07 | 19.8 20.4 16.5 | 27.9 |
| 84 | 7.07, 0.20 | 7.40, 0.32 | 5.67, 0.04 | 20.6 21.4 16.7 | 36.5 |
| 88 | 7.46, 0.35 | 8.04, 0.79 | 5.72, 0.03 | 21.6 23.0 16.9 | 77.0 |
| 92 | 8.00, 1.01 | 7.98, 3.28 | 5.76, 0.03 | 23.1 25.1 17.0 | 291 |
| 96 | 7.58, 3.16 | 5.05, 2.06 | 5.77, 0.03 | 24.2 16.9 17.0 | 409 |
| 100 | 4.81, 1.53 | 5.19, 0.70 | 5.78, 0.02 | 15.3 15.5 17.0 | 210 |
| 104 | 5.49, 0.45 | 5.67, 0.29 | 5.81, 0.01 | 16.2 16.7 17.1 | 69.2 |
| 108 | 5.92, 0.22 | 5.97, 0.16 | 5.83, 0.02 | 17.4 17.6 17.2 | 36.5 |
| 112 | 6.17, 0.19 | 6.16, 0.11 | 5.85, 0.02 | 18.2 18.1 17.2 | 30.4 |
| 116 | 6.23, 0.18 | 6.30, 0.09 | 5.84, 0.03 | 18.3 18.5 17.2 | 29.0 |
| 120 | 6.36, 0.10 | 6.40, 0.08 | 5.85, 0.02 | 18.7 18.8 17.2 | 19.3 |
| 124 | 6.47, 0.07 | 6.49, 0.06 | 5.87, 0.02 | 19.0 19.0 17.3 | 15.8 |
| 128 | 6.58, 0.07 | 6.59, 0.07 | 5.89, 0.02 | 19.3 19.3 17.3 | 15.9 |
| 132 | 6.67, 0.08 | 6.67, 0.08 | 5.90, 0.02 | 19.5 19.5 17.4 | 18.2 |
| 136 | 6.78, 0.09 | 6.77, 0.09 | 5.92, 0.02 | 19.8 19.8 17.4 | 22.0 |
| 140 | 6.92, 0.15 | 6.90, 0.14 | 5.94, 0.03 | 20.2 20.1 17.5 | 34.7 |
| 144 | 7.07, 0.31 | 7.07, 0.31 | 5.96, 0.03 | 20.6 20.6 17.5 | 73.8 |
| 148 | 7.20, 0.64 | 6.95, 0.56 | 5.98, 0.03 | 21.0 20.3 17.6 | 143 |
| 152 | 6.49, 1.11 | 6.82, 0.85 | 6.00, 0.04 | 19.5 20.2 17.7 | 246 |
| 156 | 6.33, 0.45 | 6.40, 0.50 | 6.03, 0.04 | 18.7 18.9 17.7 | 127 |
| 160 | 6.63, 0.33 | 6.67, 0.30 | 6.07, 0.04 | 19.5 19.5 17.9 | 87.4 |
| 164 | 6.85, 0.63 | 6.95, 0.47 | 6.12, 0.05 | 20.1 20.3 18.0 | 151 |
| 168 | 6.20, 0.84 | 6.71, 1.10 | 6.18, 0.08 | 18.5 20.0 18.2 | 278 |
| 172 | 6.19, 0.32 | 6.13, 0.57 | 6.25, 0.10 | 18.2 18.2 18.4 | 144 |
| 176 | 6.40, 0.19 | 6.38, 0.29 | 6.37, 0.16 | 18.8 18.8 18.7 | 93.3 |
| 180 | 6.57, 0.22 | 6.61, 0.35 | 6.53, 0.28 | 19.3 19.4 19.2 | 125 |
| 184 | 6.52, 0.34 | 6.49, 0.64 | 6.68, 0.65 | 19.2 19.2 19.7 | 245 |
| 188 | 6.53, 0.20 | 6.31, 0.33 | 6.42, 0.89 | 19.1 18.6 19.1 | 220 |
| 192 | 6.67, 0.19 | 6.49, 0.20 | 6.56, 1.14 | 19.5 19.0 19.7 | 241 |
| 196 | 6.72, 0.24 | 6.66, 0.21 | 5.96, 2.33 | 19.7 19.5 19.6 | 456 |
| 200 | 6.87, 0.24 | 6.86, 0.28 | 4.46, 1.27 | 20.1 20.0 13.8 | 333 |
| 204 | 7.12, 0.42 | 7.12, 0.54 | 4.76, 0.47 | 20.7 20.8 13.9 | 245 |
| 208 | 7.33, 1.05 | 7.03, 1.36 | 5.05, 0.23 | 21.5 21.0 14.8 | 435 |
| 212 | 6.24, 1.84 | 6.09, 1.46 | 5.23, 0.14 | 19.6 18.7 15.3 | 613 |
| 216 | 5.59, 0.93 | 5.52, 0.90 | 5.34, 0.11 | 16.8 16.6 15.7 | 371 |
| 220 | 5.67, 0.43 | 5.65, 0.37 | 5.42, 0.08 | 16.8 16.7 15.9 | 171 |
| 224 | 5.87, 0.20 | 5.85, 0.18 | 5.49, 0.06 | 17.3 17.2 16.1 | 86.1 |
| 228 | 6.01, 0.12 | 5.98, 0.11 | 5.55, 0.05 | 17.7 17.6 16.3 | 53.9 |
| 232 | 6.11, 0.08 | 6.07, 0.07 | 5.60, 0.05 | 18.0 17.9 16.5 | 38.7 |
| 236 | 6.18, 0.05 | 6.14, 0.05 | 5.65, 0.04 | 18.2 18.1 16.6 | 30.5 |
| 240 | 6.23, 0.04 | 6.19, 0.04 | 5.69, 0.05 | 18.3 18.2 16.8 | 25.8 |
| 244 | 6.27, 0.03 | 6.23, 0.03 | 5.74, 0.05 | 18.4 18.3 16.9 | 23.3 |
| 248 | 6.30, 0.03 | 6.26, 0.03 | 5.79, 0.05 | 18.5 18.4 17.0 | 22.4 |
| 252 | 6.33, 0.02 | 6.29, 0.02 | 5.84, 0.06 | 18.6 18.5 17.2 | 22.9 |
| 256 | 6.35, 0.02 | 6.32, 0.02 | 5.91, 0.08 | 18.7 18.5 17.4 | 25.1 |
| 260 | 6.37, 0.02 | 6.34, 0.02 | 5.99, 0.10 | 18.7 18.6 17.6 | 29.8 |
| 264 | 6.39, 0.01 | 6.35, 0.01 | 6.10, 0.15 | 18.8 18.7 17.9 | 38.7 |
| 268 | 6.41, 0.01 | 6.37, 0.01 | 6.24, 0.23 | 18.8 18.7 18.4 | 56.2 |
| 272 | 6.42, 0.01 | 6.38, 0.01 | 6.46, 0.40 | 18.8 18.7 19.0 | 94.7 |
| 276 | 6.43, 0.01 | 6.40, 0.01 | 6.73, 0.86 | 18.9 18.8 19.9 | 195 |
| 280 | 6.44, 0.01 | 6.41, 0.01 | 6.48, 1.93 | 18.9 18.8 20.2 | 444 |
| 284 | 6.45, 0.01 | 6.42, 0.01 | 5.04, 2.16 | 18.9 18.8 17.1 | 565 |
| 288 | 6.46, 0.01 | 6.42, 0.01 | 4.34, 1.19 | 19.0 18.8 13.4 | 345 |
| 292 | 6.47, 0.01 | 6.43, 0.01 | 4.52, 0.53 | 19.0 18.9 13.2 | 155 |
| 296 | 6.48, 0.01 | 6.44, 0.01 | 4.76, 0.28 | 19.0 18.9 13.8 | 81.2 |
| 300 | 6.49, 0.01 | 6.45, 0.01 | 4.92, 0.17 | 19.0 18.9 14.4 | 50.0 |
| 304 | 6.49, 0.01 | 6.45, 0.01 | 5.04, 0.11 | 19.0 18.9 14.7 | 34.3 |
| 308 | 6.50, 0.00 | 6.46, 0.00 | 5.12, 0.08 | 19.1 19.0 15.0 | 25.3 |
| 312 | 6.50, 0.00 | 6.47, 0.00 | 5.18, 0.06 | 19.1 19.0 15.2 | 19.6 |
| 316 | 6.51, 0.00 | 6.47, 0.00 | 5.23, 0.05 | 19.1 19.0 15.3 | 15.8 |
| 320 | 6.51, 0.00 | 6.48, 0.00 | 5.27, 0.04 | 19.1 19.0 15.5 | 13.1 |
| 324 | 6.52, 0.00 | 6.48, 0.00 | 5.30, 0.03 | 19.1 19.0 15.6 | 11.2 |
| 328 | 6.52, 0.00 | 6.49, 0.00 | 5.33, 0.03 | 19.1 19.0 15.6 | 9.66 |
| 332 | 6.53, 0.00 | 6.49, 0.00 | 5.35, 0.02 | 19.1 19.0 15.7 | 8.47 |

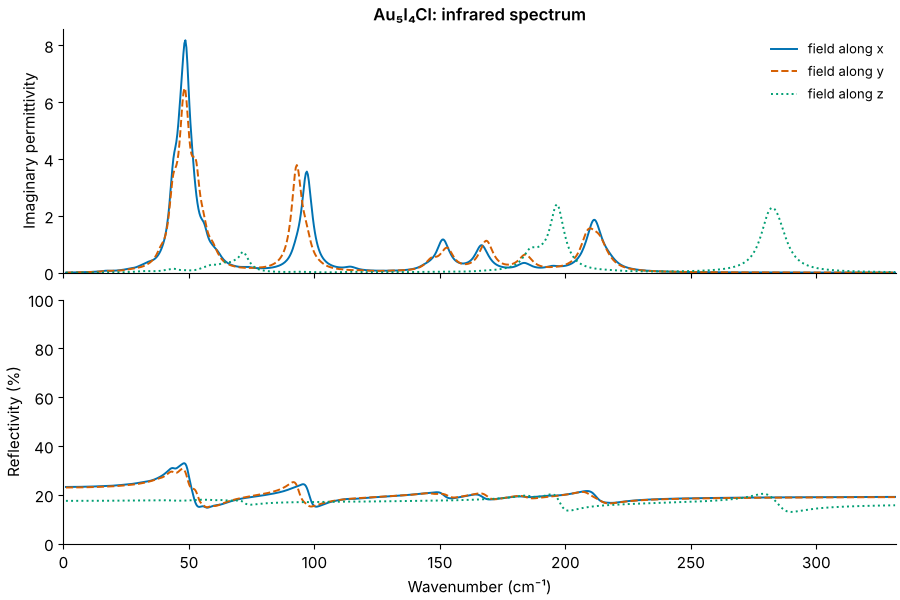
The imaginary permittivity (top) and the reflectivity at normal incidence (bottom) of ordering F1-128 (P1), for light polarised along each Cartesian axis. Each line has an assumed width of 3 cm⁻¹ plus 2% of its frequency.

Without damping, the widest bands of negative permittivity are 49–50 cm⁻¹ along x and y; 197–198 cm⁻¹ along z.

#### Error bars

The whole strength is 196 ± 50 km/mol per formula unit. Worked out again, it changes by 49.5 with the Born charges raised by the program's estimate of their error.

The error bars are numerical, and rounded up. They leave out the functional's own error, which is usually the larger, and all effects of temperature.

### The polymorph's average

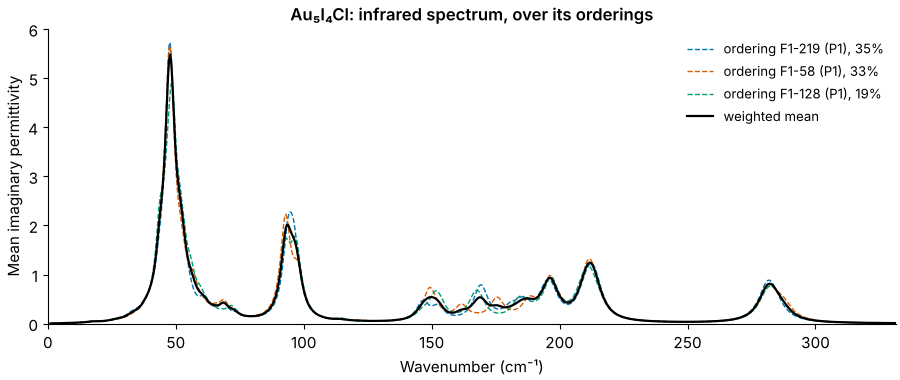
The infrared spectrum of each ordering that was calculated, with the share of the polymorph that it stands for at 300 K, and their mean, weighted by those shares alone. Real disorder would also widen the lines.

### Limits

Widths are assumed. Overtones, combinations, free carriers and the shifts that a powder's grains cause are left out.

## Raman spectrum: polymorph F1 of Au5I4Cl

Polymorph F1 of Au5I4Cl has several orderings, and each that is calculated stands for those nearest to it. At 300 K, ordering F1-219 (P1) stands for 35%, ordering F1-58 (P1) stands for 33% and ordering F1-128 (P1) stands for 19% of the polymorph. Orderings that stand for the other 13% weren't taken further.

### Ordering F1-219 (P1)

#### The Raman tensors

A vibration scatters light if it changes the polarisability. The modes are from r²SCAN+rVV10. Third-order perturbation theory in r²SCAN, in our DFT code, gives how a shift of each atom changes the cell's polarisability. It also gives an estimate of its own error.

It returned these slopes of the polarisability in Å², for a shift of each atom along each axis, and 0.594 Å² as its estimate of any one's error. They were then made to sum to zero over the atoms, and averaged over the symmetry.

| Atom | Shift | xx | yy | zz | yz | xz | xy |
| --- | --- | --- | --- | --- | --- | --- | --- |
| Au1 | x | 0.4864 | -0.5979 | -0.2183 | -0.4145 | -0.6050 | -0.3930 |
| Au1 | y | 0.1367 | -1.1981 | -0.1779 | -0.4563 | 0.2144 | -0.3809 |
| Au1 | z | 1.2182 | 1.8236 | 0.2759 | -0.0708 | -0.6312 | -0.0261 |
| Au2 | x | 5.8041 | 0.3945 | -1.2845 | 1.4594 | 0.7003 | -1.3569 |
| Au2 | y | -1.1835 | -0.1902 | 0.8720 | 6.6554 | 1.8854 | 2.2597 |
| Au2 | z | -6.0372 | -1.3614 | 2.0086 | 1.2361 | -0.5658 | 1.1414 |
| Au3 | x | -0.5778 | 2.4578 | 0.1629 | 0.8205 | -3.0323 | -2.2922 |
| Au3 | y | -1.1706 | 2.2272 | -0.3830 | -0.5069 | 1.1758 | 2.0481 |
| Au3 | z | -1.7519 | 2.6074 | 0.1143 | -0.2196 | -0.1851 | 1.9920 |
| Au4 | x | 5.1232 | -1.3106 | 0.4446 | -0.2717 | 0.7242 | 3.3974 |
| Au4 | y | 1.2975 | 6.2286 | -1.6267 | 2.4376 | -0.3460 | -0.0436 |
| Au4 | z | -1.7134 | -1.8547 | 1.5369 | -0.8165 | 0.5731 | -0.7805 |
| Au5 | x | -0.3781 | -0.0135 | -0.2491 | 0.6845 | -1.4878 | 0.6930 |
| Au5 | y | 1.3084 | -0.7423 | 0.7263 | -0.2879 | 0.9582 | 0.7716 |
| Au5 | z | -0.8216 | -1.0477 | -0.1352 | 0.3447 | -0.3232 | -0.0597 |
| Au6 | x | -0.4577 | 0.5225 | 0.1236 | -0.5303 | -0.1421 | 0.1094 |
| Au6 | y | -0.6598 | 1.4036 | 0.0195 | -0.1918 | 0.2638 | 0.3158 |
| Au6 | z | 0.5819 | 1.3999 | 0.2279 | 0.2691 | 0.4987 | 0.1087 |
| Au7 | x | 0.5088 | 1.0688 | 0.6991 | 0.9401 | -1.5612 | -1.4613 |
| Au7 | y | -1.0414 | -0.0338 | -0.3917 | -2.1000 | 0.6562 | 0.5633 |
| Au7 | z | -0.9726 | -0.1372 | -0.1812 | -0.8549 | 0.3636 | 1.0119 |
| Au8 | x | 1.9255 | 0.8023 | -0.2040 | -0.6745 | 3.5757 | 2.6279 |
| Au8 | y | 0.3873 | 7.4682 | -1.2825 | 1.1027 | -0.3715 | 0.8360 |
| Au8 | z | 0.6692 | -4.4412 | 1.5842 | -0.0640 | -0.4358 | -2.1736 |
| Au9 | x | -7.9443 | 1.2917 | 1.3224 | 2.0376 | 2.6331 | 2.5430 |
| Au9 | y | 1.8332 | 4.9425 | 0.4361 | 4.8100 | 1.7406 | -0.5288 |
| Au9 | z | -5.9891 | -1.4682 | 1.8865 | 0.4630 | 1.6680 | 2.5731 |
| Au10 | x | -6.1233 | -0.3838 | 1.2489 | -1.1460 | -1.1505 | 1.2273 |
| Au10 | y | 0.8521 | 1.4480 | -0.1619 | -5.8403 | -1.3917 | -2.7268 |
| Au10 | z | 4.9680 | 0.3292 | -1.2305 | -0.9915 | 0.6891 | -1.2341 |
| Au11 | x | 0.2781 | -1.5319 | -0.0546 | 0.3417 | -1.8271 | 0.7919 |
| Au11 | y | 1.0939 | -2.3804 | 0.2841 | -1.0435 | -0.0247 | -1.5631 |
| Au11 | z | 1.0190 | -1.7670 | -0.5868 | -0.6111 | -0.0381 | -1.3108 |
| Au12 | x | 0.3318 | 0.8598 | 0.0209 | -0.4344 | -1.3249 | -1.3433 |
| Au12 | y | -0.7817 | 0.8867 | 0.0709 | -1.7664 | -0.6833 | 0.7867 |
| Au12 | z | -2.1230 | -1.2681 | -0.5590 | -0.2074 | 0.0673 | -0.0256 |
| Au13 | x | 8.1094 | -0.0287 | -1.3569 | -1.6379 | -1.7395 | -1.7330 |
| Au13 | y | -2.0512 | -2.5765 | -0.3047 | -4.7929 | -2.2307 | 1.0350 |
| Au13 | z | 4.9430 | 1.4328 | -1.3150 | 0.1290 | -1.0680 | -1.8447 |
| Au14 | x | 2.0854 | -1.9246 | -0.3116 | 0.8729 | 0.4856 | -1.7435 |
| Au14 | y | -1.7108 | -1.3907 | -0.7908 | 0.2340 | 0.5092 | -2.7402 |
| Au14 | z | -1.2656 | 0.4870 | -0.1685 | -0.6554 | -0.4915 | 1.6213 |
| Au15 | x | -2.7677 | -0.5969 | -0.1463 | -1.3407 | 3.1128 | -2.4097 |
| Au15 | y | -0.4892 | -5.8710 | 1.3693 | 0.9308 | -0.5430 | -0.1794 |
| Au15 | z | -0.8477 | -2.8466 | 1.4831 | -0.0024 | 0.6943 | -0.9705 |
| Au16 | x | -1.9572 | -0.8537 | -0.7668 | 0.8133 | -0.6858 | 1.4198 |
| Au16 | y | 0.5458 | -0.0462 | 0.3378 | -2.3276 | 0.2646 | -0.1207 |
| Au16 | z | -1.3010 | -0.6543 | -0.2377 | 0.5022 | -0.5557 | 1.4085 |
| Au17 | x | 0.3757 | 0.2755 | 0.0639 | -0.4878 | 1.1817 | -0.6139 |
| Au17 | y | -1.0181 | -0.5781 | -0.4751 | 0.8094 | -0.6815 | -0.4427 |
| Au17 | z | 0.6316 | 0.4251 | 0.9588 | -0.4366 | 0.2353 | -0.1404 |
| Au18 | x | -1.8787 | 0.0978 | 0.6542 | -0.7288 | 0.2514 | 1.4501 |
| Au18 | y | 2.6219 | -1.1107 | 0.6005 | -0.8765 | -0.9614 | 2.5650 |
| Au18 | z | 1.3234 | 0.4898 | 0.6947 | 0.2476 | 0.1823 | -0.8734 |
| Au19 | x | -4.4865 | 1.3856 | -0.2143 | -0.4106 | 2.0484 | -3.4716 |
| Au19 | y | -0.7783 | -6.6902 | 1.6779 | 1.9708 | -1.0463 | -0.2805 |
| Au19 | z | -2.0935 | -2.8672 | 1.6653 | 1.6694 | -0.7881 | -0.8789 |
| Au20 | x | 1.5434 | -2.2377 | 0.0692 | 1.0126 | -3.7513 | 2.3385 |
| Au20 | y | 1.4713 | -1.8754 | 0.3824 | 0.0444 | 1.4719 | -2.1465 |
| Au20 | z | -0.5359 | 3.3642 | -0.1546 | 0.3722 | 0.2781 | 1.5513 |
| Cl1 | x | -0.9731 | 0.0556 | -0.9960 | -1.6539 | 5.8063 | 0.7966 |
| Cl1 | y | 0.2319 | -1.0592 | 0.7965 | 2.1424 | -1.5619 | -0.5058 |
| Cl1 | z | 22.9861 | 15.8003 | 23.7521 | 1.8292 | -2.5156 | -2.7607 |
| Cl2 | x | -0.5604 | 0.8472 | -1.3414 | 1.4539 | 3.6499 | 0.1974 |
| Cl2 | y | -0.3703 | 0.8146 | 1.2051 | 5.6611 | 1.4227 | 0.1812 |
| Cl2 | z | 16.2309 | 20.0762 | 24.9179 | 2.6325 | 0.2539 | 1.1102 |
| Cl3 | x | 0.1949 | 0.0753 | -0.2706 | 2.4510 | -7.8210 | -0.3991 |
| Cl3 | y | 0.4439 | 0.5648 | -1.4280 | -1.3497 | 2.8358 | 0.2623 |
| Cl3 | z | -24.1095 | -14.7022 | -25.4215 | -1.2336 | -0.1516 | 3.0035 |
| Cl4 | x | -0.3598 | 0.3214 | 1.9369 | 0.8645 | 3.6913 | -0.0872 |
| Cl4 | y | -0.8386 | 0.8994 | 2.6666 | 6.2779 | 1.0006 | 1.3995 |
| Cl4 | z | 16.1131 | 21.5924 | 25.6066 | 1.5789 | 1.2024 | 1.5744 |
| I1 | x | -2.3409 | 1.4659 | -1.8749 | 5.9704 | 7.8318 | 0.1548 |
| I1 | y | 0.5095 | 0.3162 | 6.8035 | 22.3047 | 5.5081 | 2.0254 |
| I1 | z | 19.2637 | 27.6084 | 55.5141 | 4.8418 | -1.1488 | 3.1618 |
| I2 | x | -1.3403 | 1.4458 | 1.5807 | 0.9339 | -12.1819 | -0.4476 |
| I2 | y | -1.0523 | 2.7058 | 5.3212 | -10.0521 | 0.4607 | 1.9701 |
| I2 | z | -23.4787 | -22.4092 | -44.4338 | 5.4876 | 2.5378 | 0.3223 |
| I3 | x | -4.7466 | 2.4931 | -6.7172 | 1.8226 | -14.6580 | 1.3300 |
| I3 | y | 1.1195 | -0.0406 | 11.3150 | -9.6523 | 1.5664 | 2.3631 |
| I3 | z | -23.7200 | -20.6812 | -48.3533 | 7.3949 | -4.1693 | 0.8056 |
| I4 | x | 0.4187 | 0.6296 | 2.7520 | -0.8426 | 13.5072 | -0.8397 |
| I4 | y | -0.7960 | 0.8636 | 0.9769 | 8.5174 | -1.4122 | -0.0309 |
| I4 | z | 19.6512 | 18.4825 | 41.9568 | 0.5969 | 2.1282 | -0.6033 |
| I5 | x | 1.1460 | -0.0556 | 4.8031 | 4.9844 | 8.0333 | -1.2399 |
| I5 | y | -1.2475 | 0.5157 | -1.8872 | 24.1002 | 5.3582 | -0.5440 |
| I5 | z | 19.3115 | 28.1853 | 56.6025 | -0.5884 | 3.3694 | 3.8099 |
| I6 | x | -1.6394 | 1.0619 | -2.4477 | -3.9243 | -5.8445 | 1.7495 |
| I6 | y | 2.0200 | 1.8355 | 4.3708 | -16.3139 | -3.6616 | 1.4232 |
| I6 | z | -15.9493 | -23.9624 | -42.6909 | 5.7041 | -1.9307 | -2.6477 |
| I7 | x | 3.3321 | -0.3357 | 1.5263 | -3.1250 | -5.5172 | -0.1068 |
| I7 | y | -0.5208 | -0.5473 | -5.6652 | -14.6348 | -3.5095 | -0.7185 |
| I7 | z | -13.3459 | -23.2848 | -44.5546 | -4.6146 | 2.6402 | -3.6979 |
| I8 | x | -3.0186 | -0.0162 | -3.2564 | -1.8197 | 15.0416 | 0.7361 |
| I8 | y | 0.5563 | -0.0250 | 2.7455 | 9.6618 | -2.0453 | 0.3450 |
| I8 | z | 21.4816 | 18.5015 | 44.7565 | 2.8595 | -4.4373 | -0.5469 |
| I9 | x | 2.7324 | -2.5367 | -3.8939 | -1.0265 | 14.9332 | 1.2348 |
| I9 | y | 1.6276 | -4.1902 | -9.8653 | 12.1229 | -0.7351 | -3.0392 |
| I9 | z | 24.3700 | 20.1555 | 50.8333 | -7.0055 | -3.8648 | -1.4700 |
| I10 | x | 1.3714 | 0.1382 | 3.5523 | -4.1958 | -5.5122 | -0.5659 |
| I10 | y | -0.0347 | 3.4716 | 1.2189 | -16.0096 | -4.0026 | -0.1997 |
| I10 | z | -15.6536 | -21.6409 | -42.8389 | 1.8759 | 3.7758 | -2.4073 |
| I11 | x | 1.9449 | -3.4682 | 1.0942 | 0.5033 | -12.1501 | 0.3155 |
| I11 | y | 0.0066 | -0.9035 | -9.1561 | -8.8848 | 0.2984 | -2.7785 |
| I11 | z | -17.3020 | -18.9714 | -43.7190 | -6.9180 | -0.5053 | -0.1228 |
| I12 | x | 2.3563 | -0.5336 | 4.3014 | -2.9167 | 16.9137 | -1.1455 |
| I12 | y | -0.5868 | 0.7064 | -4.1975 | 10.3018 | -3.0433 | -0.3269 |
| I12 | z | 25.1222 | 20.4209 | 48.5349 | -3.3231 | 4.0426 | -1.4744 |
| I13 | x | 0.9445 | -2.1250 | -2.2774 | -0.0286 | -9.9418 | 0.2500 |
| I13 | y | -0.1172 | -4.5736 | -7.3943 | -10.6107 | -0.4298 | -2.1490 |
| I13 | z | -20.0582 | -17.7382 | -41.6604 | -7.9941 | -3.1172 | 0.2419 |
| I14 | x | 0.5646 | 0.4159 | -3.0376 | -3.1194 | 17.0409 | 0.3458 |
| I14 | y | 0.1650 | -1.4288 | -0.7752 | 10.7164 | -2.4489 | 0.4739 |
| I14 | z | 24.6757 | 21.5173 | 49.9253 | -1.0819 | -0.0137 | -1.6401 |
| I15 | x | 0.8219 | -0.9748 | -0.8659 | -2.5974 | -8.8769 | -0.6648 |
| I15 | y | -0.8694 | -2.8570 | -4.0448 | -14.3400 | -2.0983 | -1.2792 |
| I15 | z | -18.4996 | -22.0325 | -42.7562 | -5.7797 | -1.4319 | -0.7280 |
| I16 | x | -0.8490 | 1.4190 | 5.4286 | 5.3607 | -21.3512 | -1.3937 |
| I16 | y | -0.9102 | 3.0105 | 5.8108 | -8.7636 | 5.6376 | 1.1004 |
| I16 | z | -26.9911 | -19.5629 | -53.8395 | 3.4346 | 3.1688 | 2.9797 |

Summing over the atoms with a mode's eigenvector, over the roots of the masses, gives its Raman tensor, in Å²/√amu. A degenerate mode has one for each partner.

| cm⁻¹ | Symmetry | xx | yy | zz | yz | xz | xy |
| --- | --- | --- | --- | --- | --- | --- | --- |
| 16.9 | A | -0.037 | 0.074 | 0.042 | 0.077 | -0.159 | 0.016 |
| 17.2 | A | 0.051 | -0.036 | -0.004 | -0.025 | -0.092 | -0.034 |
| 23.6 | A | 0.169 | 0.030 | 0.109 | 0.029 | 0.005 | -0.042 |
| 25.5 | A | -0.021 | 0.048 | 0.016 | -0.066 | 0.036 | -0.021 |
| 25.8 | A | 0.121 | -0.045 | 0.092 | -0.022 | -0.020 | -0.083 |
| 26.5 | A | 0.062 | 0.158 | 0.314 | -0.083 | -0.032 | 0.007 |
| 26.8 | A | 0.094 | -0.125 | 0.019 | -0.051 | 0.008 | -0.046 |
| 27.7 | A | 0.026 | -0.047 | -0.077 | 0.026 | -0.013 | -0.026 |
| 27.8 | A | 0.139 | -0.235 | -0.086 | 0.037 | 0.003 | -0.163 |
| 28.2 | A | 0.105 | 0.108 | 0.177 | -0.013 | -0.133 | 0.079 |
| 29.0 | A | -0.031 | 0.055 | -0.069 | -0.009 | -0.081 | -0.015 |
| 31.1 | A | -0.032 | -0.003 | 0.055 | -0.004 | -0.036 | -0.024 |
| 31.8 | A | 0.083 | 0.030 | 0.238 | -0.050 | 0.082 | -0.079 |
| 32.0 | A | 0.043 | -0.204 | 0.108 | 0.120 | 0.219 | -0.061 |
| 32.4 | A | -0.112 | -0.123 | -0.285 | 0.166 | -0.171 | -0.050 |
| 32.9 | A | -0.080 | -0.186 | -0.006 | 0.129 | 0.000 | 0.024 |
| 33.6 | A | -0.092 | 0.203 | 0.369 | -0.520 | 0.308 | 0.046 |
| 34.0 | A | 0.229 | 0.153 | -0.012 | 0.261 | 0.346 | -0.038 |
| 34.2 | A | 0.097 | -0.106 | 0.033 | 0.107 | -0.271 | -0.003 |
| 35.0 | A | -0.040 | 0.083 | -0.211 | -0.449 | -0.201 | 0.075 |
| 35.5 | A | -0.059 | -0.164 | -0.261 | 0.324 | 0.072 | -0.037 |
| 36.3 | A | 0.055 | -0.105 | -0.008 | -0.164 | 0.402 | -0.070 |
| 37.1 | A | -0.147 | 0.087 | -0.709 | 0.606 | 0.891 | 0.014 |
| 37.9 | A | -0.043 | -0.009 | -0.338 | -1.667 | 0.127 | -0.003 |
| 38.0 | A | -0.029 | 0.024 | -0.201 | 0.163 | -1.494 | -0.032 |
| 39.8 | A | 0.053 | 0.024 | 0.054 | -0.138 | -0.432 | -0.029 |
| 39.9 | A | 0.122 | -0.109 | 0.005 | 0.333 | 0.293 | -0.056 |
| 40.7 | A | -0.124 | 0.242 | 0.131 | 0.401 | 0.091 | 0.124 |
| 40.8 | A | 0.076 | 0.078 | 0.142 | 0.400 | 0.046 | 0.012 |
| 42.0 | A | -0.191 | 0.034 | -0.077 | 0.111 | 0.108 | 0.063 |
| 42.6 | A | 0.020 | -0.173 | -0.246 | 0.245 | 0.194 | -0.012 |
| 43.6 | A | -0.088 | 0.045 | -0.029 | 0.143 | 0.195 | 0.067 |
| 43.7 | A | -0.117 | 0.116 | -0.048 | 0.053 | 0.103 | 0.046 |
| 44.6 | A | 0.286 | -0.120 | -0.324 | -0.142 | -0.042 | -0.228 |
| 45.8 | A | -0.022 | -0.319 | 0.225 | 0.235 | 0.021 | -0.082 |
| 45.9 | A | -0.048 | 0.066 | -0.219 | 0.119 | -0.130 | 0.039 |
| 46.4 | A | -0.074 | 0.195 | -0.188 | -0.107 | -0.141 | 0.083 |
| 47.4 | A | -0.070 | 0.026 | -0.078 | 0.355 | 0.145 | 0.091 |
| 47.4 | A | -0.041 | 0.126 | 0.013 | 0.365 | -0.297 | 0.055 |
| 48.0 | A | 0.020 | -0.067 | -0.132 | -0.215 | 0.103 | -0.002 |
| 48.4 | A | 0.234 | -0.214 | 0.130 | 0.264 | -0.062 | 0.004 |
| 48.8 | A | -0.194 | 0.106 | 0.094 | -0.148 | 0.183 | -0.084 |
| 49.5 | A | -0.030 | -0.237 | 0.028 | -0.142 | 0.013 | -0.011 |
| 51.1 | A | 0.053 | 0.036 | 0.054 | -0.012 | -0.057 | -0.011 |
| 52.2 | A | -0.054 | 0.072 | 0.007 | 0.038 | 0.144 | 0.038 |
| 53.3 | A | -0.152 | -0.075 | -0.440 | -0.053 | 0.214 | 0.042 |
| 54.6 | A | 0.058 | -0.235 | -0.241 | -0.338 | -0.189 | -0.097 |
| 55.6 | A | 0.250 | 0.134 | 0.151 | 0.081 | 0.227 | 0.162 |
| 56.0 | A | -0.088 | 0.245 | -0.602 | -0.243 | 0.317 | 0.245 |
| 57.7 | A | 0.317 | -0.382 | 0.325 | -0.063 | 0.369 | -0.032 |
| 58.7 | A | -0.075 | -0.072 | 0.044 | 0.248 | -0.120 | 0.025 |
| 60.4 | A | -0.008 | -0.079 | -0.310 | -0.212 | -0.086 | -0.086 |
| 61.2 | A | -0.008 | 0.097 | 0.006 | -0.128 | 0.086 | -0.021 |
| 61.4 | A | 0.024 | 0.059 | 0.277 | 0.193 | 0.028 | 0.039 |
| 62.2 | A | -0.046 | -0.105 | 0.053 | 0.115 | -0.519 | 0.027 |
| 62.4 | A | 0.108 | -0.057 | 0.136 | -0.333 | 0.009 | 0.109 |
| 62.7 | A | -0.160 | 0.061 | 0.225 | -0.201 | 0.099 | -0.033 |
| 64.5 | A | -0.085 | 0.119 | -0.447 | 0.004 | -0.113 | -0.079 |
| 65.2 | A | -0.136 | 0.308 | 0.241 | -0.038 | 0.082 | 0.060 |
| 65.3 | A | -0.231 | 0.288 | -0.165 | -0.159 | -0.062 | -0.017 |
| 65.6 | A | -0.135 | -0.174 | 0.241 | -0.142 | -0.203 | -0.067 |
| 65.8 | A | 0.395 | 0.386 | -0.126 | 0.029 | -0.023 | 0.221 |
| 67.1 | A | 0.055 | 0.182 | 0.132 | 0.005 | -0.143 | -0.035 |
| 67.3 | A | 0.147 | -0.029 | -0.025 | -0.026 | 0.120 | -0.062 |
| 68.4 | A | 0.795 | -0.301 | -0.647 | -0.242 | -0.047 | -0.528 |
| 69.2 | A | 0.952 | 0.445 | -0.858 | -0.175 | -0.121 | -0.226 |
| 73.3 | A | -0.468 | 0.126 | 0.391 | 0.176 | -0.010 | 0.278 |
| 76.8 | A | -0.057 | 0.001 | 0.011 | -0.139 | -0.033 | 0.066 |
| 77.4 | A | -0.151 | 0.222 | 0.028 | 0.533 | 0.312 | -0.089 |
| 77.6 | A | 0.352 | -0.326 | 0.202 | 0.087 | -0.205 | 0.434 |
| 78.1 | A | 0.075 | -0.046 | -0.027 | -0.167 | -0.140 | 0.044 |
| 78.6 | A | 0.123 | -0.122 | 0.146 | -0.263 | 0.314 | 0.113 |
| 80.0 | A | -0.167 | 0.221 | 0.055 | 0.125 | -0.207 | -0.270 |
| 93.9 | A | -0.078 | 0.112 | -0.101 | -0.199 | 0.137 | 0.002 |
| 96.1 | A | 0.152 | -0.023 | -0.221 | 0.128 | 0.126 | -0.039 |
| 97.9 | A | -0.111 | -0.036 | -0.090 | -0.163 | -0.420 | -0.018 |
| 98.0 | A | -0.124 | -0.229 | 0.377 | -0.423 | -0.202 | -0.095 |
| 102.3 | A | 0.227 | -0.288 | 0.026 | 0.526 | 3.950 | -0.095 |
| 102.4 | A | -0.098 | 0.230 | 0.378 | -3.869 | 0.607 | 0.112 |
| 113.8 | A | 0.151 | -0.242 | -0.310 | -2.024 | -0.350 | 0.011 |
| 115.3 | A | 0.107 | 0.057 | 0.049 | -0.320 | -0.755 | -0.119 |
| 115.7 | A | 0.029 | -0.676 | -0.334 | -0.105 | -1.133 | -0.005 |
| 117.8 | A | -0.037 | 0.655 | 1.436 | 0.569 | 0.092 | 0.291 |
| 121.2 | A | -0.766 | -0.798 | -2.660 | -0.795 | 0.371 | 0.066 |
| 125.1 | A | -0.269 | 0.240 | 0.271 | 1.018 | 0.582 | 0.327 |
| 128.3 | A | 0.402 | 0.986 | 2.057 | 0.010 | 0.008 | 0.355 |
| 129.1 | A | 0.230 | 0.511 | 1.161 | -0.235 | 0.297 | 0.246 |
| 138.5 | A | 1.028 | 1.211 | 2.585 | -0.749 | -0.558 | -0.051 |
| 140.8 | A | 2.581 | 2.102 | 5.400 | -0.857 | 0.292 | -0.083 |
| 146.2 | A | -0.036 | -0.106 | 0.259 | -0.004 | 0.048 | 0.047 |
| 146.7 | A | 0.115 | -0.253 | -0.202 | 0.165 | 0.031 | -0.146 |
| 152.0 | A | -0.235 | -0.044 | -0.118 | -0.061 | -0.123 | 0.074 |
| 152.7 | A | 0.052 | 0.003 | -0.233 | -0.152 | 0.067 | -0.122 |
| 157.2 | A | -0.428 | -0.416 | -0.885 | 0.599 | -0.534 | 0.128 |
| 159.6 | A | -2.959 | -2.586 | -6.238 | 0.343 | -0.076 | 0.067 |
| 164.6 | A | -2.240 | -3.537 | -5.905 | 0.109 | -0.518 | -0.402 |
| 168.5 | A | 2.686 | 2.084 | 5.001 | 0.018 | -0.056 | -0.164 |
| 169.1 | A | 5.577 | 5.545 | 11.475 | 0.439 | -0.381 | -0.060 |
| 169.8 | A | -1.232 | -1.492 | -2.970 | -0.128 | 0.109 | -0.099 |
| 179.2 | A | -1.491 | -1.546 | -2.835 | -0.531 | -0.018 | -0.118 |
| 180.5 | A | -0.093 | 0.191 | 0.179 | 0.241 | 0.256 | 0.092 |
| 181.6 | A | -0.740 | -1.088 | -1.727 | -0.303 | -0.027 | -0.088 |
| 184.8 | A | 0.041 | 0.018 | 0.152 | -0.160 | 0.021 | 0.042 |
| 186.7 | A | -0.231 | 0.045 | 0.066 | 0.251 | -0.091 | 0.069 |
| 190.7 | A | -0.110 | 0.561 | 0.413 | 0.484 | 0.075 | 0.244 |
| 193.1 | A | -0.236 | -0.359 | -0.512 | -0.014 | -0.421 | -0.083 |
| 194.5 | A | 0.285 | 0.270 | 0.091 | -0.060 | -0.086 | 0.004 |
| 196.8 | A | 0.074 | 0.049 | 0.287 | 0.216 | -0.081 | -0.033 |
| 200.2 | A | 0.187 | 0.135 | -0.253 | 0.138 | 0.083 | -0.023 |
| 210.0 | A | 0.020 | 0.063 | 0.110 | 0.110 | -0.539 | -0.086 |
| 212.7 | A | 0.051 | -0.144 | -0.414 | -0.924 | -0.361 | -0.104 |
| 214.5 | A | -0.017 | 0.039 | 0.102 | 0.379 | -1.037 | -0.064 |
| 215.7 | A | -0.067 | -0.221 | -0.441 | 0.122 | -0.040 | -0.132 |
| 280.7 | A | 1.797 | 1.374 | 2.036 | 0.279 | -0.199 | -0.146 |
| 281.3 | A | 3.825 | 3.537 | 4.526 | 0.279 | -0.186 | -0.160 |
| 283.3 | A | 0.601 | 2.146 | 2.162 | 0.210 | 0.278 | 0.528 |
| 284.7 | A | -4.165 | -3.032 | -4.682 | -0.232 | -0.064 | 0.374 |

#### The lines of a powder

A powder sees only a tensor's mean a and its anisotropy γ, summed in squares over any partners. The activity, here for each primitive cell, is 45a² + 7γ², and the depolarisation ratio is 3γ²/(45a² + 4γ²), which is 0.75 unless the mode keeps the whole symmetry. For the strongest line, at 169 cm⁻¹ (A), a² = 56.7365 and γ² = 35.9965 Å⁴/amu, so 45a² + 7γ² = 2805.12. A line's area is the activity times (ν₀ − ν)⁴ (n + 1)/ν, where ν₀ is the laser's 18,797 cm⁻¹ and n is the mode's occupation, here 0.800 at 300 K. These modes include polar ones. Light that is sent straight back makes a wave along its own path, whose field mixes those modes and moves some of their scattering to other frequencies. So the waves were found for 300 directions, and each one's scattering was shared among the modes that it is made of, with a weight of 1/(1 + (Δ/15 cm⁻¹)⁴) for its distance Δ from each. That usually lowers a polar line's activity, and mixing can raise it. The depolarisation ratios are those of the plain tensors. For this line the activity that is seen becomes 2436.02. As the share of the light that is sent straight back, this line's is 1484 × 10⁻⁹ per cm and steradian.

| cm⁻¹ | Symmetry | a² | γ² | Activity (Å⁴/amu) | Activity seen | Depolarisation | Area (strongest = 100) | Kinetic energy and motion |
| --- | --- | --- | --- | --- | --- | --- | --- | --- |
| 16.9 | A | 0.0007 | 0.104 | 0.759 | 0.759 | 0.70 | 2.3 | Au 76%, I 22% |
| 17.2 | A | 0 | 0.0364 | 0.256 | 0.254 | 0.75 | 0.7 | Au 77%, I 20% |
| 23.6 | A | 0.0106 | 0.0224 | 0.633 | 0.632 | 0.12 | 1.0 | Au 72%, I 24% |
| 25.5 | A | 0.0002 | 0.0220 | 0.163 | 0.163 | 0.68 | 0.2 | Au 63%, I 34% |
| 25.8 | A | 0.0032 | 0.0468 | 0.470 | 0.469 | 0.43 | 0.6 | Au 60%, I 37% |
| 26.5 | A | 0.0317 | 0.0728 | 1.94 | 1.94 | 0.13 | 2.4 | Au 65%, I 31% |
| 26.8 | A | 0 | 0.0518 | 0.364 | 0.365 | 0.75 | 0.4 | Au 62%, I 36% |
| 27.7 | A | 0.0011 | 0.0130 | 0.139 | 0.137 | 0.39 | 0.2 | Au 66%, I 32% |
| 27.8 | A | 0.0037 | 0.191 | 1.50 | 1.51 | 0.62 | 1.7 | Au 65%, I 31% |
| 28.2 | A | 0.0169 | 0.0770 | 1.30 | 1.29 | 0.22 | 1.4 | Au 63%, I 35% |
| 29.0 | A | 0.0002 | 0.0330 | 0.241 | 0.241 | 0.70 | 0.3 | Au 64%, I 34% |
| 31.1 | A | 0 | 0.0117 | 0.0840 | 0.0838 | 0.72 | 0.1 | Au 69%, I 29% |
| 31.8 | A | 0.0138 | 0.0815 | 1.19 | 1.18 | 0.26 | 1.0 | Au 53%, I 45% |
| 32.0 | A | 0.0003 | 0.280 | 1.97 | 1.99 | 0.74 | 1.7 | Au 69%, I 30% |
| 32.4 | A | 0.0300 | 0.206 | 2.79 | 2.81 | 0.28 | 2.4 | Au 59%, I 39% |
| 32.9 | A | 0.0082 | 0.0760 | 0.902 | 0.918 | 0.34 | 0.8 | Au 73%, I 26% |
| 33.6 | A | 0.0256 | 1.26 | 10.0 | 9.99 | 0.61 | 7.9 | Au 60%, I 38% |
| 34.0 | A | 0.0152 | 0.614 | 4.98 | 4.99 | 0.59 | 3.9 | Au 62%, I 37% |
| 34.2 | A | 0.0001 | 0.287 | 2.01 | 2.02 | 0.75 | 1.6 | Au 67%, I 32% |
| 35.0 | A | 0.0032 | 0.808 | 5.80 | 5.80 | 0.72 | 4.2 | Au 59%, I 39% |
| 35.5 | A | 0.0260 | 0.365 | 3.72 | 3.71 | 0.42 | 2.6 | Au 71%, I 27% |
| 36.3 | A | 0.0004 | 0.600 | 4.22 | 4.21 | 0.74 | 2.9 | Au 51%, I 47% |
| 37.1 | A | 0.0656 | 3.98 | 30.8 | 31.0 | 0.63 | 20.3 | I 52%, Au 45% |
| 37.9 | A | 0.0169 | 8.48 | 60.2 | 58.3 | 0.73 | 36.6 | I 64%, Au 32% |
| 38.0 | A | 0.0047 | 6.82 | 48.0 | 49.9 | 0.74 | 31.2 | I 67%, Au 29% |
| 39.8 | A | 0.0019 | 0.619 | 4.42 | 4.72 | 0.72 | 2.7 | Au 93% |
| 39.9 | A | 0 | 0.640 | 4.48 | 4.14 | 0.75 | 2.4 | Au 90% |
| 40.7 | A | 0.0069 | 0.658 | 4.92 | 4.79 | 0.67 | 2.6 | Au 86% |
| 40.8 | A | 0.0097 | 0.492 | 3.88 | 4.15 | 0.61 | 2.3 | Au 91% |
| 42.0 | A | 0.0061 | 0.122 | 1.13 | 1.14 | 0.48 | 0.6 | Au 91% |
| 42.6 | A | 0.0177 | 0.350 | 3.25 | 3.28 | 0.48 | 1.6 | Au 90% |
| 43.6 | A | 0.0006 | 0.202 | 1.44 | 1.46 | 0.73 | 0.7 | Au 69%, I 30% |
| 43.7 | A | 0.0003 | 0.0896 | 0.639 | 0.772 | 0.73 | 0.4 | Au 72%, I 28% |
| 44.6 | A | 0.0028 | 0.512 | 3.70 | 3.78 | 0.71 | 1.7 | Au 79%, I 20% |
| 45.8 | A | 0.0015 | 0.410 | 2.94 | 2.97 | 0.72 | 1.3 | Au 84%, I 15% |
| 45.9 | A | 0.0045 | 0.159 | 1.32 | 1.69 | 0.57 | 0.7 | Au 78%, I 21% |
| 46.4 | A | 0.0005 | 0.231 | 1.64 | 1.37 | 0.73 | 0.6 | Au 74%, I 25% |
| 47.4 | A | 0.0016 | 0.475 | 3.40 | 2.78 | 0.72 | 1.1 | Au 59%, I 40% |
| 47.4 | A | 0.0011 | 0.694 | 4.90 | 3.95 | 0.74 | 1.6 | Au 76%, I 23% |
| 48.0 | A | 0.0035 | 0.187 | 1.47 | 2.15 | 0.62 | 0.9 | Au 75%, I 24% |
| 48.4 | A | 0.0025 | 0.386 | 2.82 | 2.86 | 0.70 | 1.1 | Au 84%, I 15% |
| 48.8 | A | 0 | 0.274 | 1.91 | 1.95 | 0.75 | 0.8 | Au 90% |
| 49.5 | A | 0.0064 | 0.119 | 1.12 | 1.25 | 0.47 | 0.5 | Au 92% |
| 51.1 | A | 0.0023 | 0.0109 | 0.179 | 0.619 | 0.22 | 0.2 | I 55%, Au 44% |
| 52.2 | A | 0.0001 | 0.0830 | 0.584 | 1.16 | 0.74 | 0.4 | I 56%, Au 43% |
| 53.3 | A | 0.0494 | 0.262 | 4.06 | 3.16 | 0.24 | 1.0 | I 61%, Au 39% |
| 54.6 | A | 0.0194 | 0.566 | 4.83 | 4.94 | 0.54 | 1.6 | I 69%, Au 29% |
| 55.6 | A | 0.0318 | 0.265 | 3.29 | 3.13 | 0.32 | 0.9 | I 73%, Au 26% |
| 56.0 | A | 0.0219 | 1.20 | 9.42 | 9.37 | 0.62 | 2.8 | I 65%, Au 33% |
| 57.7 | A | 0.0075 | 0.917 | 6.76 | 6.71 | 0.69 | 1.9 | I 74%, Au 25% |
| 58.7 | A | 0.0012 | 0.244 | 1.76 | 1.77 | 0.71 | 0.5 | I 81%, Au 18% |
| 60.4 | A | 0.0175 | 0.253 | 2.56 | 2.60 | 0.42 | 0.7 | I 70%, Au 29% |
| 61.2 | A | 0.0010 | 0.0824 | 0.621 | 0.647 | 0.66 | 0.2 | I 58%, Au 41% |
| 61.4 | A | 0.0144 | 0.175 | 1.87 | 1.87 | 0.39 | 0.5 | I 92% |
| 62.2 | A | 0.0011 | 0.869 | 6.13 | 6.11 | 0.74 | 1.5 | I 87% |
| 62.4 | A | 0.0039 | 0.401 | 2.98 | 2.87 | 0.68 | 0.7 | I 86% |
| 62.7 | A | 0.0018 | 0.266 | 1.94 | 2.06 | 0.70 | 0.5 | I 71%, Au 29% |
| 64.5 | A | 0.0189 | 0.304 | 2.98 | 2.93 | 0.44 | 0.7 | Au 55%, I 44% |
| 65.2 | A | 0.0189 | 0.206 | 2.30 | 2.35 | 0.37 | 0.5 | Au 89% |
| 65.3 | A | 0.0013 | 0.328 | 2.35 | 2.31 | 0.72 | 0.5 | Au 76%, I 23% |
| 65.6 | A | 0.0005 | 0.355 | 2.51 | 2.51 | 0.74 | 0.6 | Au 74%, I 25% |
| 65.8 | A | 0.0477 | 0.418 | 5.07 | 5.11 | 0.33 | 1.1 | Au 72%, I 27% |
| 67.1 | A | 0.0151 | 0.0775 | 1.22 | 1.20 | 0.24 | 0.3 | Au 88% |
| 67.3 | A | 0.0010 | 0.0867 | 0.650 | 0.654 | 0.67 | 0.1 | Au 65%, I 33% |
| 68.4 | A | 0.0026 | 2.72 | 19.2 | 21.0 | 0.74 | 4.3 | Au 83%, I 15% |
| 69.2 | A | 0.0323 | 2.90 | 21.8 | 19.9 | 0.67 | 4.0 | Au 83%, I 15% |
| 73.3 | A | 0.0003 | 0.904 | 6.34 | 6.26 | 0.75 | 1.1 | Au 85% |
| 76.8 | A | 0.0002 | 0.0782 | 0.558 | 0.563 | 0.73 | 0.1 | Au 95% |
| 77.4 | A | 0.0011 | 1.27 | 8.95 | 8.96 | 0.74 | 1.5 | Au 98% |
| 77.6 | A | 0.0058 | 1.09 | 7.92 | 7.93 | 0.71 | 1.3 | Au 97% |
| 78.1 | A | 0 | 0.160 | 1.12 | 1.13 | 0.75 | 0.2 | Au 99% |
| 78.6 | A | 0.0024 | 0.608 | 4.36 | 4.35 | 0.72 | 0.7 | Au 96% |
| 80.0 | A | 0.0013 | 0.507 | 3.61 | 3.61 | 0.73 | 0.6 | Au 99% |
| 93.9 | A | 0.0005 | 0.216 | 1.53 | 1.63 | 0.73 | 0.2 | Cl 90% |
| 96.1 | A | 0.0009 | 0.207 | 1.49 | 2.51 | 0.71 | 0.3 | Cl 89% |
| 97.9 | A | 0.0062 | 0.614 | 4.58 | 4.53 | 0.67 | 0.5 | Cl 89% |
| 98.0 | A | 0.0001 | 1.00 | 7.01 | 5.99 | 0.75 | 0.6 | Cl 90% |
| 102.3 | A | 0.0001 | 47.9 | 335 | 335 | 0.75 | 33.0 | I 94% |
| 102.4 | A | 0.0291 | 46.2 | 325 | 325 | 0.74 | 32.0 | I 95% |
| 113.8 | A | 0.0179 | 12.8 | 90.7 | 91.1 | 0.74 | 7.4 | I 94% |
| 115.3 | A | 0.0051 | 2.07 | 14.7 | 14.4 | 0.73 | 1.1 | I 92% |
| 115.7 | A | 0.107 | 4.26 | 34.6 | 34.7 | 0.58 | 2.7 | I 90% |
| 117.8 | A | 0.469 | 2.88 | 41.3 | 41.3 | 0.27 | 3.2 | I 92% |
| 121.2 | A | 1.98 | 5.85 | 130 | 130 | 0.16 | 9.5 | I 90% |
| 125.1 | A | 0.0065 | 4.72 | 33.3 | 33.4 | 0.74 | 2.3 | I 87% |
| 128.3 | A | 1.32 | 2.49 | 76.8 | 76.8 | 0.11 | 5.1 | I 84% |
| 129.1 | A | 0.402 | 1.30 | 27.1 | 27.2 | 0.17 | 1.8 | I 85% |
| 138.5 | A | 2.59 | 4.79 | 150 | 150 | 0.11 | 8.7 | I 80%, Au 16% |
| 140.8 | A | 11.3 | 12.0 | 592 | 592 | 0.06 | 33.2 | I 77%, Au 19% |
| 146.2 | A | 0.0015 | 0.126 | 0.952 | 0.924 | 0.66 | 0.0 | I 51%, Au 39% |
| 146.7 | A | 0.0129 | 0.268 | 2.45 | 2.49 | 0.49 | 0.1 | I 52%, Au 39% |
| 152.0 | A | 0.0175 | 0.101 | 1.49 | 1.59 | 0.25 | 0.1 | I 54%, Au 42% |
| 152.7 | A | 0.0035 | 0.197 | 1.54 | 1.56 | 0.62 | 0.1 | I 51%, Au 46% |
| 157.2 | A | 0.332 | 2.19 | 30.3 | 30.3 | 0.28 | 1.4 | I 73% |
| 159.6 | A | 15.4 | 12.5 | 782 | 782 | 0.05 | 35.4 | I 74% |
| 164.6 | A | 15.2 | 11.7 | 764 | 766 | 0.05 | 32.9 | I 73%, Au 20% |
| 168.5 | A | 10.6 | 7.21 | 528 | 927 | 0.04 | 38.3 | I 60%, Au 30% |
| 169.1 | A | 56.7 | 36.0 | 2805 | 2436 | 0.04 | 100.0 | I 69%, Au 23% |
| 169.8 | A | 3.60 | 2.75 | 181 | 149 | 0.05 | 6.1 | I 56%, Au 34% |
| 179.2 | A | 3.83 | 2.62 | 191 | 191 | 0.04 | 7.1 | I 55%, Au 41% |
| 180.5 | A | 0.0086 | 0.473 | 3.70 | 3.50 | 0.62 | 0.1 | I 53%, Au 40% |
| 181.6 | A | 1.41 | 1.05 | 70.6 | 70.9 | 0.05 | 2.6 | I 52%, Au 43% |
| 184.8 | A | 0.0049 | 0.0992 | 0.917 | 1.01 | 0.48 | 0.0 | I 49%, Au 39% |
| 186.7 | A | 0.0016 | 0.311 | 2.25 | 2.25 | 0.71 | 0.1 | I 53%, Au 44% |
| 190.7 | A | 0.0829 | 1.27 | 12.6 | 12.8 | 0.43 | 0.4 | I 52%, Au 46% |
| 193.1 | A | 0.136 | 0.610 | 10.4 | 10.4 | 0.21 | 0.3 | I 51%, Au 48% |
| 194.5 | A | 0.0465 | 0.0682 | 2.57 | 3.01 | 0.09 | 0.1 | I 49%, Au 48% |
| 196.8 | A | 0.0187 | 0.214 | 2.34 | 2.13 | 0.38 | 0.1 | Au 51%, I 48% |
| 200.2 | A | 0.0005 | 0.253 | 1.80 | 1.78 | 0.73 | 0.1 | I 51%, Au 48% |
| 210.0 | A | 0.0041 | 0.935 | 6.73 | 8.74 | 0.71 | 0.3 | Cl 57%, Au 31%; stretches Au–Cl |
| 212.7 | A | 0.0285 | 3.15 | 23.3 | 21.8 | 0.68 | 0.6 | Cl 63%, Au 29%; stretches Au–Cl |
| 214.5 | A | 0.0017 | 3.68 | 25.8 | 25.8 | 0.75 | 0.7 | Cl 63%, Au 28%; stretches Au–Cl |
| 215.7 | A | 0.0591 | 0.207 | 4.11 | 4.19 | 0.18 | 0.1 | Cl 66%, Au 28%; stretches Au–Cl |
| 280.7 | A | 3.01 | 0.753 | 141 | 102 | 0.02 | 1.8 | Cl 82%, Au 17%; stretches Au–Cl |
| 281.3 | A | 15.7 | 1.19 | 715 | 708 | 0.01 | 12.8 | Cl 82%, Au 17%; stretches Au–Cl |
| 283.3 | A | 2.68 | 3.61 | 146 | 333 | 0.08 | 5.9 | Cl 83%, Au 17%; stretches Au–Cl |
| 284.7 | A | 15.7 | 2.73 | 725 | 582 | 0.01 | 10.3 | Cl 83%, Au 17%; stretches Au–Cl |

The Raman tensors are static ones, which hold for a laser well below the crystal's electronic transitions. On its k-mesh, r²SCAN+rVV10 gives a gap of 1.68 eV and a smallest direct gap of 1.86 eV. The r²SCAN run for the field gives a gap of 1.71 eV on its own mesh. The laser's 2.33 eV is above every gap calculated here, so the crystal is likely to absorb the light and scatter it resonantly.

These gaps are only a guide to where absorption starts, since semilocal functionals tend to make gaps too small, a k-mesh can miss the band edges, and excitons are left out. The modes' frequencies and symmetries don't depend on the laser, but the strengths are those of scattering far from resonance, and a spectrum measured with this laser may have different ones.

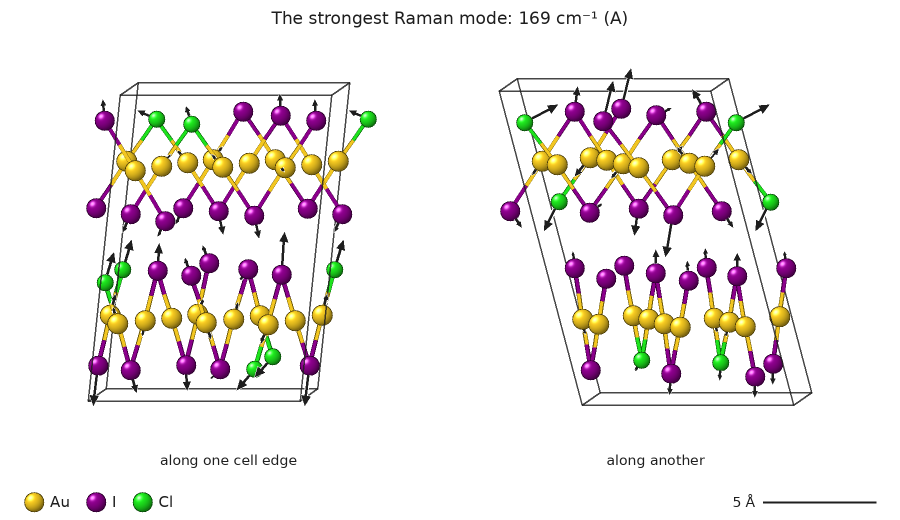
The strongest Raman mode of ordering F1-219 (P1), at 169 cm⁻¹ (A). Its kinetic energy and motion: I 69%, Au 23%. The arrows give the atoms' displacements, much enlarged and seen along two edges of the cell. Those under 15% of the largest are left out.

With each line a Lorentzian of 6 cm⁻¹, an assumed width, the spectrum's peaks are as follows, in % of the tallest.

| cm⁻¹ | Height |
| --- | --- |
| 18 | 4.6 |
| 38 | 68.5 |
| 55 | 9.1 |
| 68 | 9.1 |
| 77 | 5.1 |
| 102 | 42.7 |
| 115 | 12.2 |
| 121 | 11.8 |
| 128 | 9.4 |
| 140 | 27.5 |
| 169 | 100.0 |
| 213 | 1.7 |
| 282 | 15.6 |

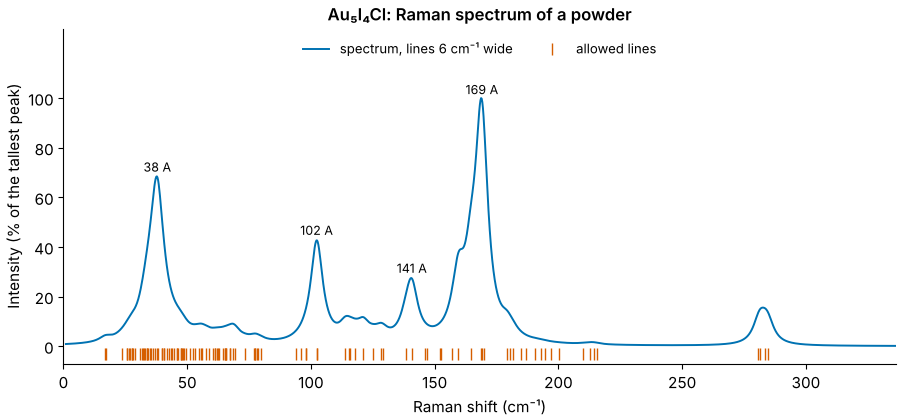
The Stokes Raman spectrum of a powder of ordering F1-219 (P1), for a laser at 532 nm and 300 K, with resonance left out, with an assumed width of 6 cm⁻¹. The ticks mark every real line that symmetry allows.

#### Error bars

The program's estimate of 0.594 Å² is 1% of the largest slope, 56.6 Å². An area goes as a slope's square, so the strongest lines' areas are within about 3%, and weak lines' less well.

The error bars are numerical, and rounded up. They leave out the functional's own error, which is usually the larger, and all effects of temperature.

### Ordering F1-58 (P1)

#### The Raman tensors

A vibration scatters light if it changes the polarisability. The modes are from r²SCAN+rVV10. Third-order perturbation theory in r²SCAN, in our DFT code, gives how a shift of each atom changes the cell's polarisability. It bounds its own error by the change between its k-meshes and by a sum rule.

It returned these slopes of the polarisability in Å², for a shift of each atom along each axis, and 1.08 Å² as its estimate of any one's error. They were then made to sum to zero over the atoms, and averaged over the symmetry.

| Atom | Shift | xx | yy | zz | yz | xz | xy |
| --- | --- | --- | --- | --- | --- | --- | --- |
| Au1 | x | 0.6147 | 1.1874 | -0.6141 | -1.3700 | -7.4806 | -2.8641 |
| Au1 | y | 0.2057 | -6.7721 | 1.0213 | -1.4279 | -1.6572 | 1.8944 |
| Au1 | z | 1.1018 | 7.8509 | -1.6333 | 0.8909 | -1.2382 | -1.5548 |
| Au2 | x | 0.1234 | 1.1124 | 0.1019 | 0.7516 | -0.9048 | 0.8525 |
| Au2 | y | 0.5553 | -0.7764 | 0.2135 | -1.5212 | 0.7659 | 1.3079 |
| Au2 | z | -0.6968 | -0.8620 | -0.4802 | -0.1361 | 0.4517 | 0.2525 |
| Au3 | x | -0.7520 | 0.4987 | 0.0359 | 0.8827 | 1.2040 | -1.0568 |
| Au3 | y | -0.8247 | 0.1566 | -0.2701 | 0.5029 | 0.4309 | 0.7376 |
| Au3 | z | 1.1932 | 1.0429 | 0.8493 | -0.4682 | 0.1584 | 0.1650 |
| Au4 | x | -0.1611 | 0.4090 | -0.3111 | -0.5278 | 0.4440 | -0.4849 |
| Au4 | y | 0.0419 | -0.0699 | 0.1274 | 1.1198 | 0.1603 | -0.0456 |
| Au4 | z | -0.8816 | -0.3407 | 0.1015 | -0.4599 | 0.4587 | -0.1019 |
| Au5 | x | 1.3877 | -0.5457 | -0.0413 | -0.0373 | -0.5209 | -0.6216 |
| Au5 | y | -0.2933 | 0.0552 | -0.1642 | -1.4259 | -0.0730 | 0.0321 |
| Au5 | z | -0.3137 | 0.9149 | -0.1581 | 0.0189 | 0.3617 | -0.4850 |
| Au6 | x | 0.6563 | 1.8263 | 0.5357 | 1.5658 | 3.9693 | -3.1190 |
| Au6 | y | 0.2683 | -7.4508 | 0.9275 | 0.6314 | 1.1787 | 2.3488 |
| Au6 | z | -1.0419 | -7.5311 | 0.8872 | -0.0225 | 0.0677 | 2.0253 |
| Au7 | x | 1.2132 | -0.6455 | 0.2905 | 0.3297 | 0.8177 | 0.4503 |
| Au7 | y | -0.3234 | -0.4755 | -0.0720 | 0.6484 | 0.3809 | 0.9409 |
| Au7 | z | -1.8703 | 0.8642 | 0.4345 | -0.3834 | -0.3134 | -0.6386 |
| Au8 | x | 1.8370 | -0.8232 | 0.0217 | 0.9396 | 0.9942 | 1.7981 |
| Au8 | y | 1.1665 | 0.3714 | 0.1291 | 0.4253 | 0.0021 | -1.5328 |
| Au8 | z | 1.7980 | 0.6507 | 1.0035 | 0.8765 | 0.1378 | 0.7064 |
| Au9 | x | -3.5370 | 1.7821 | 1.3337 | 0.3937 | 3.5424 | 5.5797 |
| Au9 | y | 2.3454 | 4.5337 | -1.2176 | 1.8238 | 0.1377 | 1.0407 |
| Au9 | z | -0.3681 | -2.9431 | 1.7900 | -0.6033 | 1.0040 | 0.0275 |
| Au10 | x | 3.3796 | 0.3751 | -1.1260 | 1.1998 | 4.5377 | -2.6043 |
| Au10 | y | -1.2229 | -6.5993 | 1.0939 | 1.6776 | 1.1049 | 0.7800 |
| Au10 | z | -2.1950 | -4.2004 | 1.4374 | 1.1016 | -0.4422 | 0.4905 |
| Au11 | x | -6.7763 | -0.8737 | 0.8422 | 0.8547 | -1.6700 | -1.1436 |
| Au11 | y | -0.5697 | -2.1868 | 0.1355 | -4.1735 | 0.9611 | -2.9827 |
| Au11 | z | 4.7614 | 0.5028 | -1.2034 | 0.3934 | 0.5427 | 1.5210 |
| Au12 | x | -3.0093 | 1.7353 | 0.8073 | -0.6199 | 1.1739 | -2.1839 |
| Au12 | y | -1.6715 | -0.4731 | -0.4616 | 1.0848 | -0.4396 | 1.5900 |
| Au12 | z | -3.7866 | -0.4988 | 0.4746 | -0.5093 | 0.6095 | -1.7874 |
| Au13 | x | -0.2323 | -2.2696 | 0.4803 | 1.4411 | 6.0465 | 1.9207 |
| Au13 | y | -0.4834 | 7.7092 | -0.8290 | -0.0777 | 1.9223 | -3.2995 |
| Au13 | z | -1.4416 | -8.5530 | 0.6104 | -0.0428 | 0.5071 | 1.9158 |
| Au14 | x | -3.3716 | -1.9246 | -0.7186 | -2.3214 | -6.0828 | 0.8554 |
| Au14 | y | -0.7888 | 7.9882 | -1.4135 | -2.5522 | -2.4337 | -2.4424 |
| Au14 | z | 2.3072 | 7.2262 | -1.6119 | -1.5280 | -0.6785 | -2.3908 |
| Au15 | x | -0.5514 | 0.4805 | 0.0584 | -0.8968 | -0.8021 | 0.4662 |
| Au15 | y | 1.4884 | -2.5234 | -0.7449 | 3.0258 | -1.1599 | -0.4217 |
| Au15 | z | -1.2430 | 0.5513 | 0.0493 | -0.5076 | 0.6154 | -0.0418 |
| Au16 | x | 0.7547 | -0.1112 | -0.2316 | -0.2288 | -0.8034 | -0.0827 |
| Au16 | y | -0.7400 | 2.0366 | 0.5286 | 1.9807 | -0.6289 | 0.7037 |
| Au16 | z | -0.0645 | 2.3043 | -0.1795 | 0.9281 | -0.5159 | -0.3825 |
| Au17 | x | -2.6247 | 1.1300 | -0.9104 | -0.6658 | -2.3119 | 0.9124 |
| Au17 | y | -0.1311 | 0.6502 | -0.3103 | 0.7128 | -0.1821 | 0.4314 |
| Au17 | z | -1.3492 | 1.1019 | 0.3804 | -0.4274 | -0.9173 | -0.2067 |
| Au18 | x | 3.5119 | -2.6407 | 0.1958 | -1.1103 | -2.3134 | -0.9989 |
| Au18 | y | -0.6643 | 0.8131 | 0.4010 | 1.6319 | -1.0454 | -2.1600 |
| Au18 | z | -0.7472 | 3.3317 | 0.7526 | 0.8370 | 0.2523 | -0.7217 |
| Au19 | x | 0.4266 | -1.6968 | -0.3825 | -1.4016 | 0.4084 | 1.4084 |
| Au19 | y | 1.2336 | 1.3836 | 1.1726 | 0.6800 | -0.9205 | -2.5663 |
| Au19 | z | -0.1120 | 0.3946 | 0.1331 | 1.3259 | -0.5251 | -1.2753 |
| Au20 | x | 7.0653 | 0.9652 | -1.2672 | 0.3389 | -1.1596 | 0.5616 |
| Au20 | y | 0.1095 | 1.8374 | -0.7286 | -3.7707 | 0.6499 | 3.5968 |
| Au20 | z | 5.3455 | 0.6543 | -1.5695 | -0.9261 | -0.7447 | 1.5175 |
| I1 | x | -1.1514 | -0.4683 | 1.2688 | 2.4116 | -9.7287 | 0.3914 |
| I1 | y | 1.2236 | 2.1453 | -0.0152 | -16.8376 | 2.0767 | 0.0216 |
| I1 | z | -19.5487 | -23.7331 | -47.7817 | 3.2901 | -0.0141 | 1.0081 |
| I2 | x | -1.0677 | -0.2351 | -4.7113 | -7.0730 | -22.2313 | -1.1024 |
| I2 | y | -1.1504 | 1.5144 | 0.1633 | -3.3511 | -6.4005 | -0.0221 |
| I2 | z | -26.6124 | -15.7893 | -50.4678 | -1.2329 | -4.6971 | -4.4426 |
| I3 | x | 4.1393 | -0.6985 | 1.6150 | 3.7430 | 15.6612 | 0.0269 |
| I3 | y | 0.3847 | 1.4734 | 4.5230 | 6.2372 | 3.6696 | -0.7438 |
| I3 | z | 21.0223 | 15.3696 | 40.6791 | 4.7702 | 3.6584 | 2.4731 |
| I4 | x | 1.1668 | -1.5026 | -0.8185 | 0.5827 | 14.2728 | -0.5373 |
| I4 | y | -1.2713 | 0.2446 | 4.6291 | 11.4894 | 0.1108 | -1.6370 |
| I4 | z | 21.6187 | 15.9673 | 48.9175 | 1.4641 | -0.1957 | 2.2525 |
| I5 | x | 0.4270 | -0.0924 | -2.8804 | 1.7050 | -8.7111 | -0.8345 |
| I5 | y | -0.9490 | 0.8135 | 1.8379 | -12.5893 | 1.6307 | -0.1587 |
| I5 | z | -15.9830 | -15.1342 | -40.9403 | 1.2979 | -1.6696 | -0.4936 |
| I6 | x | -0.8228 | 0.1397 | -8.4243 | -2.3786 | -13.5724 | -2.3202 |
| I6 | y | -1.6226 | 2.1202 | -0.8092 | -7.7758 | -2.2417 | 0.6325 |
| I6 | z | -20.4538 | -18.7342 | -43.9329 | 0.7020 | -4.5149 | -0.3212 |
| I7 | x | -1.5317 | 0.4018 | -2.7631 | -0.0633 | 10.3365 | -0.8678 |
| I7 | y | -0.9403 | 0.4637 | -1.8316 | 11.6589 | -0.5983 | 0.7572 |
| I7 | z | 21.0802 | 22.9380 | 43.7693 | -1.2852 | -1.8954 | -0.0535 |
| I8 | x | -2.8701 | 0.7867 | -8.6620 | -5.6741 | 9.2761 | -1.5764 |
| I8 | y | -1.8798 | 1.0284 | -3.1747 | 24.2956 | -5.6770 | 0.8851 |
| I8 | z | 20.2533 | 29.3198 | 58.8785 | -2.2482 | -4.9195 | -3.3551 |
| I9 | x | -0.4436 | 1.1605 | -0.3679 | 1.7973 | -9.4593 | 0.1907 |
| I9 | y | -0.5594 | -1.3994 | -4.1535 | -15.7622 | 1.5887 | 0.6773 |
| I9 | z | -19.8947 | -22.1634 | -45.7657 | -3.2573 | -0.2263 | 1.0455 |
| I10 | x | -2.4686 | -0.3210 | -0.4652 | 2.0930 | 14.4832 | -0.2200 |
| I10 | y | -0.2400 | -1.0722 | -1.8576 | 8.1811 | 2.6774 | 0.1415 |
| I10 | z | 19.9880 | 17.1479 | 40.9667 | -1.3346 | -2.4255 | 0.4966 |
| I11 | x | 2.8352 | -1.8927 | 4.9507 | 0.7216 | -11.6395 | 1.3396 |
| I11 | y | 1.5110 | -0.1565 | 7.0574 | -13.3649 | 0.5986 | -1.7591 |
| I11 | z | -19.9791 | -23.6758 | -47.7292 | 4.3219 | 2.7793 | 1.8722 |
| I12 | x | 0.9638 | -1.2272 | 2.7124 | -0.1046 | 10.8986 | 0.4949 |
| I12 | y | 0.7284 | 0.2482 | 2.8378 | 10.1871 | 0.1185 | -1.7888 |
| I12 | z | 22.2932 | 21.9117 | 41.6639 | 1.0194 | 0.3672 | -0.1575 |
| I13 | x | 0.9452 | -0.3058 | 2.3730 | 2.5543 | -10.9594 | -0.4306 |
| I13 | y | -0.2040 | -0.8140 | 3.0245 | -17.3507 | 2.7597 | -0.4238 |
| I13 | z | -22.6411 | -27.2725 | -51.3113 | -0.9191 | 1.8699 | 2.0851 |
| I14 | x | 1.3545 | 1.6291 | 10.7506 | -1.7692 | -13.5569 | 3.3190 |
| I14 | y | 2.3255 | -4.1759 | -5.4813 | -9.9090 | -1.5613 | 0.9263 |
| I14 | z | -21.7387 | -20.4611 | -46.5316 | -3.3789 | 6.8772 | -1.2726 |
| I15 | x | -1.6499 | 1.9672 | -1.2995 | 3.6723 | 14.6334 | 0.3803 |
| I15 | y | -0.3387 | -1.2369 | -4.0666 | 5.7546 | 3.4411 | 1.7056 |
| I15 | z | 23.2154 | 17.0379 | 40.1721 | -3.7423 | -0.4567 | 2.3935 |
| I16 | x | 0.3460 | 0.8387 | 7.7030 | 1.5589 | 14.1066 | 1.6057 |
| I16 | y | 2.4180 | -1.1242 | -2.3251 | 11.7801 | 1.3433 | 0.8046 |
| I16 | z | 22.5244 | 16.4749 | 49.7344 | 0.9131 | 5.2697 | 2.0189 |
| Cl1 | x | -0.5125 | 0.3715 | -1.7832 | -1.0165 | -6.0789 | -0.1692 |
| Cl1 | y | -0.2560 | 0.5067 | -0.4500 | -3.2303 | -1.0697 | 0.2421 |
| Cl1 | z | -21.8724 | -15.6815 | -23.0506 | -0.5933 | -0.9783 | -1.8600 |
| Cl2 | x | -0.2305 | 0.0364 | -0.9444 | -1.8369 | 3.9701 | -0.0767 |
| Cl2 | y | 0.4882 | -1.6095 | -1.3565 | 8.0628 | -2.0230 | 0.3443 |
| Cl2 | z | 17.1404 | 24.4904 | 29.6813 | -0.1058 | -0.0109 | -2.7712 |
| Cl3 | x | 0.6480 | 0.1224 | 0.5704 | 1.8212 | -2.6007 | 0.8190 |
| Cl3 | y | 1.0488 | -0.3507 | -0.1281 | -7.1120 | 2.7042 | -0.3440 |
| Cl3 | z | -16.7607 | -26.1517 | -28.0079 | -0.2836 | 0.0518 | 4.0121 |
| Cl4 | x | -0.0319 | -0.6815 | 2.0751 | -2.2622 | 1.8111 | -0.0779 |
| Cl4 | y | -0.4183 | 1.1728 | 2.0377 | 8.6398 | -2.3019 | -0.2142 |
| Cl4 | z | 15.9533 | 25.6779 | 28.9883 | 0.2450 | 1.3386 | -3.9654 |

Summing over the atoms with a mode's eigenvector, over the roots of the masses, gives its Raman tensor, in Å²/√amu. A degenerate mode has one for each partner.

| cm⁻¹ | Symmetry | xx | yy | zz | yz | xz | xy |
| --- | --- | --- | --- | --- | --- | --- | --- |
| 17.1 | A | 0.010 | 0.000 | 0.020 | -0.142 | 0.043 | -0.023 |
| 17.9 | A | -0.036 | -0.009 | -0.003 | -0.003 | -0.081 | -0.007 |
| 23.0 | A | -0.041 | -0.300 | -0.090 | -0.013 | -0.036 | 0.075 |
| 24.7 | A | -0.122 | 0.091 | -0.242 | -0.015 | -0.042 | -0.094 |
| 25.4 | A | 0.074 | -0.015 | -0.065 | 0.095 | 0.069 | 0.113 |
| 26.1 | A | -0.032 | -0.149 | -0.200 | 0.002 | 0.104 | 0.037 |
| 26.8 | A | 0.005 | 0.062 | 0.069 | -0.170 | -0.007 | -0.020 |
| 27.7 | A | 0.095 | 0.115 | 0.300 | 0.003 | -0.109 | 0.059 |
| 28.4 | A | 0.081 | -0.059 | -0.288 | 0.016 | -0.060 | 0.105 |
| 29.2 | A | -0.092 | 0.111 | -0.018 | 0.004 | -0.033 | -0.100 |
| 29.5 | A | 0.007 | -0.078 | 0.131 | 0.129 | 0.101 | -0.059 |
| 29.9 | A | -0.030 | 0.367 | 0.465 | -0.170 | 0.076 | -0.045 |
| 31.2 | A | -0.144 | -0.014 | -0.365 | -0.477 | 0.121 | -0.098 |
| 32.0 | A | -0.113 | -0.140 | -0.616 | -0.021 | 0.160 | 0.020 |
| 32.1 | A | 0.041 | -0.028 | -0.292 | 0.135 | -0.102 | -0.026 |
| 33.0 | A | 0.145 | -0.026 | 0.081 | 0.152 | 0.161 | 0.053 |
| 33.8 | A | 0.183 | -0.194 | 0.304 | -0.317 | 0.107 | 0.177 |
| 33.9 | A | -0.087 | -0.037 | -0.257 | 0.022 | -0.131 | -0.086 |
| 34.0 | A | 0.092 | -0.047 | 0.221 | 0.497 | -0.386 | 0.046 |
| 34.8 | A | -0.153 | -0.062 | 0.337 | -0.234 | 0.246 | -0.022 |
| 34.9 | A | -0.135 | 0.258 | -0.041 | 0.763 | 0.050 | -0.192 |
| 35.8 | A | 0.339 | -0.207 | 0.296 | 0.235 | -0.187 | 0.197 |
| 37.1 | A | -0.089 | 0.034 | 0.346 | 0.517 | -0.132 | 0.027 |
| 37.8 | A | -0.109 | -0.042 | -0.209 | 1.058 | -0.230 | 0.018 |
| 38.4 | A | 0.149 | -0.175 | 0.069 | -0.526 | 0.350 | 0.062 |
| 39.6 | A | -0.201 | -0.002 | -0.136 | -0.134 | -0.855 | -0.043 |
| 40.0 | A | 0.076 | -0.058 | 0.187 | -0.450 | -1.622 | 0.040 |
| 41.0 | A | 0.103 | -0.308 | 0.026 | 0.565 | 0.570 | 0.105 |
| 41.9 | A | -0.080 | -0.096 | 0.198 | -0.198 | -0.016 | -0.017 |
| 42.8 | A | -0.082 | 0.019 | 0.025 | 0.089 | -0.159 | -0.018 |
| 43.5 | A | 0.281 | -0.124 | -0.145 | -0.174 | -0.542 | 0.080 |
| 44.0 | A | -0.059 | 0.019 | 0.064 | 0.360 | 0.308 | -0.031 |
| 44.1 | A | -0.217 | 0.161 | 0.156 | -0.033 | 0.044 | -0.117 |
| 44.2 | A | 0.069 | 0.038 | -0.026 | 0.115 | 0.023 | 0.016 |
| 45.4 | A | 0.054 | 0.113 | -0.041 | 0.197 | 0.054 | -0.048 |
| 46.0 | A | -0.001 | -0.004 | 0.078 | -0.084 | 0.063 | -0.044 |
| 47.0 | A | 0.009 | 0.042 | -0.145 | -0.327 | 0.002 | -0.054 |
| 47.4 | A | 0.053 | -0.112 | 0.116 | 0.067 | -0.735 | 0.042 |
| 47.8 | A | 0.053 | 0.088 | 0.112 | 0.220 | 0.226 | 0.092 |
| 48.5 | A | -0.076 | -0.173 | -0.117 | 0.238 | -0.181 | -0.178 |
| 49.3 | A | -0.044 | 0.055 | -0.053 | -0.037 | -0.179 | -0.109 |
| 50.3 | A | 0.179 | -0.086 | 0.031 | -0.560 | 0.297 | -0.023 |
| 51.3 | A | -0.091 | 0.108 | -0.052 | -0.154 | 0.219 | -0.073 |
| 52.1 | A | 0.021 | -0.078 | 0.004 | -0.037 | -0.127 | 0.037 |
| 53.0 | A | -0.312 | 0.034 | 0.181 | -0.176 | -0.058 | 0.090 |
| 53.3 | A | 0.084 | -0.089 | -0.350 | 0.008 | -0.034 | 0.199 |
| 54.3 | A | -0.037 | -0.064 | -0.297 | 0.571 | -0.194 | -0.045 |
| 55.9 | A | -0.034 | 0.038 | -0.360 | -0.081 | -0.426 | 0.047 |
| 57.0 | A | -0.010 | 0.010 | 0.117 | -0.008 | -0.005 | 0.020 |
| 58.3 | A | -0.104 | 0.297 | 0.057 | 0.618 | -0.260 | 0.073 |
| 59.5 | A | 0.048 | 0.147 | 0.133 | -0.154 | 0.098 | 0.000 |
| 60.2 | A | -0.041 | 0.048 | -0.126 | -0.152 | -0.260 | -0.017 |
| 61.1 | A | -0.135 | -0.262 | 0.433 | 0.142 | 0.269 | 0.083 |
| 61.5 | A | -0.110 | -0.241 | 0.004 | 0.101 | 0.094 | 0.078 |
| 62.0 | A | 0.278 | 0.042 | -0.047 | -0.009 | 0.082 | 0.050 |
| 62.4 | A | -0.031 | 0.071 | 0.661 | 0.089 | 0.074 | 0.198 |
| 62.5 | A | 0.242 | 0.109 | -0.003 | 0.033 | 0.054 | -0.065 |
| 63.2 | A | -0.264 | 0.086 | 0.247 | -0.285 | -0.045 | -0.267 |
| 63.7 | A | 0.211 | -0.114 | -0.393 | -0.199 | 0.051 | 0.276 |
| 64.3 | A | 0.378 | 0.000 | -0.475 | -0.127 | 0.131 | 0.175 |
| 65.3 | A | -0.018 | 0.139 | 0.043 | 0.135 | -0.069 | -0.118 |
| 66.0 | A | -0.417 | -0.035 | -0.027 | -0.231 | 0.076 | -0.102 |
| 67.2 | A | -0.139 | 0.269 | -0.309 | 0.014 | 0.128 | -0.200 |
| 68.0 | A | -0.005 | -1.285 | 0.586 | -0.060 | -0.385 | 0.352 |
| 68.9 | A | -0.358 | -0.574 | 0.402 | -0.011 | 0.183 | 0.123 |
| 69.1 | A | -0.002 | 0.870 | -0.748 | -0.212 | -0.649 | -0.541 |
| 72.6 | A | -0.141 | -0.042 | 0.005 | 0.010 | -0.060 | -0.011 |
| 73.4 | A | -0.125 | -0.013 | 0.044 | -0.246 | 0.143 | 0.205 |
| 74.1 | A | 0.268 | -0.091 | -0.169 | 0.062 | -0.068 | -0.264 |
| 75.4 | A | 0.143 | -0.191 | -0.008 | -0.193 | 0.103 | -0.197 |
| 79.7 | A | 0.283 | -0.227 | 0.098 | 0.098 | 0.310 | -0.131 |
| 80.1 | A | -0.058 | 0.063 | -0.142 | -0.005 | -0.014 | 0.071 |
| 81.5 | A | 0.322 | -0.275 | 0.092 | 0.053 | 0.119 | -0.342 |
| 92.9 | A | 0.054 | -0.138 | 0.146 | -0.105 | -0.165 | 0.027 |
| 95.9 | A | -0.115 | -0.170 | 0.425 | -0.153 | 0.036 | 0.017 |
| 97.4 | A | 0.027 | 0.058 | -0.041 | 0.660 | 2.332 | 0.059 |
| 97.9 | A | -0.065 | -0.041 | -0.087 | 0.103 | -0.658 | -0.086 |
| 98.4 | A | -0.207 | 0.040 | -0.131 | 1.187 | 2.671 | -0.080 |
| 107.0 | A | -0.138 | 0.036 | -0.088 | 3.683 | -1.369 | 0.026 |
| 109.9 | A | -0.149 | -0.019 | -0.308 | 0.407 | 0.051 | 0.030 |
| 113.7 | A | -0.045 | 0.140 | 0.156 | -0.538 | -1.078 | 0.104 |
| 118.1 | A | 0.634 | 0.327 | 1.076 | 0.664 | -0.059 | -0.016 |
| 119.7 | A | 0.509 | 0.192 | 1.630 | 0.010 | 0.699 | 0.197 |
| 121.1 | A | -0.330 | -0.168 | -0.849 | -0.769 | 0.686 | -0.204 |
| 122.8 | A | -0.446 | 0.296 | -0.392 | -1.072 | -0.998 | -0.207 |
| 129.2 | A | -0.662 | -0.283 | -0.820 | -0.497 | -0.147 | -0.155 |
| 134.8 | A | 1.292 | 1.582 | 3.292 | -0.354 | -0.186 | -0.005 |
| 135.9 | A | 0.006 | 0.012 | -0.163 | -0.083 | -0.586 | -0.029 |
| 143.8 | A | 0.615 | 0.594 | 1.268 | 0.951 | -0.485 | -0.073 |
| 144.5 | A | 2.686 | 2.326 | 5.595 | -0.505 | -0.152 | -0.010 |
| 148.4 | A | -0.068 | -0.149 | -0.538 | 0.370 | -0.212 | 0.016 |
| 149.3 | A | 0.470 | 0.401 | 0.860 | -0.055 | -0.116 | -0.002 |
| 151.8 | A | -0.450 | -0.375 | -0.512 | 0.422 | -0.103 | 0.061 |
| 159.1 | A | 3.101 | 2.425 | 5.427 | -0.085 | 0.395 | 0.408 |
| 161.6 | A | -0.895 | -0.856 | -1.746 | -0.082 | 0.228 | -0.056 |
| 162.9 | A | 3.426 | 3.829 | 7.931 | 0.448 | -0.648 | -0.110 |
| 167.7 | A | 2.370 | 2.637 | 5.305 | -0.301 | 0.288 | -0.120 |
| 171.6 | A | -2.325 | -1.374 | -4.006 | -0.241 | 0.075 | -0.254 |
| 174.7 | A | -4.482 | -5.093 | -10.029 | 0.174 | -0.359 | 0.281 |
| 175.3 | A | 0.176 | 0.406 | 0.584 | -0.016 | -0.147 | -0.040 |
| 176.4 | A | 0.357 | -0.042 | 0.575 | 0.043 | 0.085 | 0.237 |
| 183.0 | A | 0.671 | 0.644 | 1.067 | 0.098 | -0.127 | -0.034 |
| 187.3 | A | -0.407 | -0.435 | -0.857 | -0.241 | 0.541 | -0.039 |
| 188.0 | A | 0.258 | 0.580 | 0.717 | 0.181 | -0.092 | -0.077 |
| 188.5 | A | -0.742 | -0.234 | -1.134 | -0.400 | -0.475 | -0.164 |
| 192.5 | A | -0.231 | -0.304 | -0.376 | 0.206 | -0.131 | 0.052 |
| 195.7 | A | -0.169 | 0.137 | -0.229 | 0.396 | -0.193 | -0.117 |
| 196.4 | A | 0.003 | -0.067 | -0.002 | 0.013 | 0.223 | 0.014 |
| 199.8 | A | -0.185 | -0.167 | 0.541 | -0.052 | -0.075 | -0.009 |
| 211.0 | A | 0.075 | -0.032 | -0.008 | 0.137 | -0.101 | -0.095 |
| 213.1 | A | 0.147 | 0.008 | 0.378 | 0.572 | 0.475 | 0.048 |
| 213.6 | A | -0.082 | 0.148 | 0.052 | 1.433 | -0.605 | 0.047 |
| 217.7 | A | 0.055 | 0.446 | 0.326 | -0.049 | 0.055 | -0.085 |
| 281.0 | A | -3.603 | -3.000 | -3.966 | -0.062 | -0.074 | -0.141 |
| 282.8 | A | 0.931 | 1.332 | 1.775 | -0.050 | -0.059 | -0.095 |
| 283.2 | A | -1.869 | -3.626 | -3.471 | -0.006 | 0.089 | 0.699 |
| 287.6 | A | 3.315 | 4.977 | 5.622 | 0.032 | 0.195 | -0.644 |

#### The lines of a powder

A powder sees only a tensor's mean a and its anisotropy γ, summed in squares over any partners. The activity, here for each primitive cell, is 45a² + 7γ², and the depolarisation ratio is 3γ²/(45a² + 4γ²), which is 0.75 unless the mode keeps the whole symmetry. For the strongest line, at 175 cm⁻¹ (A), a² = 42.6979 and γ² = 28.4639 Å⁴/amu, so 45a² + 7γ² = 2120.65. A line's area is the activity times (ν₀ − ν)⁴ (n + 1)/ν, where ν₀ is the laser's 18,797 cm⁻¹ and n is the mode's occupation, here 0.763 at 300 K. These modes include polar ones. Light that is sent straight back makes a wave along its own path, whose field mixes those modes and moves some of their scattering to other frequencies. So the waves were found for 300 directions, and each one's scattering was shared among the modes that it is made of, with a weight of 1/(1 + (Δ/15 cm⁻¹)⁴) for its distance Δ from each. That usually lowers a polar line's activity, and mixing can raise it. The depolarisation ratios are those of the plain tensors. For this line the activity that is seen becomes 2119.29. As the share of the light that is sent straight back, this line's is 1223 × 10⁻⁹ per cm and steradian.

| cm⁻¹ | Symmetry | a² | γ² | Activity (Å⁴/amu) | Activity seen | Depolarisation | Area (strongest = 100) | Kinetic energy and motion |
| --- | --- | --- | --- | --- | --- | --- | --- | --- |
| 17.1 | A | 0.0001 | 0.0681 | 0.482 | 0.482 | 0.74 | 1.7 | Au 76%, I 22% |
| 17.9 | A | 0.0003 | 0.0209 | 0.158 | 0.158 | 0.66 | 0.5 | Au 78%, I 20% |
| 23.0 | A | 0.0206 | 0.0778 | 1.47 | 1.47 | 0.19 | 3.0 | Au 73%, I 23% |
| 24.7 | A | 0.0083 | 0.118 | 1.20 | 1.20 | 0.42 | 2.1 | Au 67%, I 28% |
| 25.4 | A | 0 | 0.0943 | 0.660 | 0.660 | 0.75 | 1.1 | Au 60%, I 38% |
| 26.1 | A | 0.0161 | 0.0589 | 1.14 | 1.14 | 0.18 | 1.8 | Au 64%, I 33% |
| 26.8 | A | 0.0020 | 0.0916 | 0.733 | 0.734 | 0.60 | 1.1 | Au 60%, I 37% |
| 27.7 | A | 0.0290 | 0.0842 | 1.89 | 1.89 | 0.15 | 2.7 | Au 64%, I 33% |
| 28.4 | A | 0.0079 | 0.149 | 1.40 | 1.39 | 0.47 | 1.9 | Au 64%, I 34% |
| 29.2 | A | 0 | 0.0648 | 0.454 | 0.454 | 0.75 | 0.6 | Au 63%, I 34% |
| 29.5 | A | 0.0004 | 0.124 | 0.885 | 0.887 | 0.72 | 1.1 | Au 64%, I 34% |
| 29.9 | A | 0.0717 | 0.317 | 5.44 | 5.45 | 0.21 | 6.6 | Au 61%, I 36% |
| 31.2 | A | 0.0305 | 0.850 | 7.32 | 7.33 | 0.53 | 8.1 | Au 63%, I 37% |
| 32.0 | A | 0.0838 | 0.320 | 6.01 | 6.01 | 0.19 | 6.4 | Au 54%, I 43% |
| 32.1 | A | 0.0086 | 0.181 | 1.65 | 1.64 | 0.49 | 1.7 | Au 76%, I 22% |
| 33.0 | A | 0.0044 | 0.178 | 1.44 | 1.45 | 0.59 | 1.5 | Au 77%, I 22% |
| 33.8 | A | 0.0095 | 0.632 | 4.85 | 4.83 | 0.64 | 4.6 | Au 69%, I 30% |
| 33.9 | A | 0.0161 | 0.115 | 1.53 | 1.51 | 0.29 | 1.4 | Au 70%, I 29% |
| 34.0 | A | 0.0079 | 1.25 | 9.08 | 9.11 | 0.70 | 8.6 | Au 64%, I 34% |
| 34.8 | A | 0.0017 | 0.552 | 3.94 | 4.04 | 0.73 | 3.6 | Au 60%, I 36% |
| 34.9 | A | 0.0007 | 1.99 | 14.0 | 13.9 | 0.75 | 12.4 | I 52%, Au 47% |
| 35.8 | A | 0.0203 | 0.663 | 5.56 | 5.55 | 0.56 | 4.7 | Au 53%, I 45% |
| 37.1 | A | 0.0095 | 1.01 | 7.48 | 7.48 | 0.68 | 5.9 | Au 56%, I 42% |
| 37.8 | A | 0.0144 | 3.54 | 25.4 | 25.5 | 0.72 | 19.6 | Au 50%, I 47% |
| 38.4 | A | 0.0002 | 1.30 | 9.08 | 8.96 | 0.75 | 6.7 | Au 78%, I 20% |
| 39.6 | A | 0.0128 | 2.28 | 16.6 | 16.6 | 0.71 | 11.7 | Au 79%, I 19% |
| 40.0 | A | 0.0047 | 8.55 | 60.0 | 60.0 | 0.75 | 41.4 | I 53%, Au 42% |
| 41.0 | A | 0.0036 | 2.11 | 14.9 | 15.1 | 0.74 | 9.9 | Au 83%, I 16% |
| 41.9 | A | 0.0001 | 0.201 | 1.41 | 1.39 | 0.75 | 0.9 | Au 87% |
| 42.8 | A | 0.0002 | 0.111 | 0.784 | 0.789 | 0.74 | 0.5 | Au 91% |
| 43.5 | A | 0 | 1.16 | 8.14 | 8.63 | 0.75 | 5.1 | Au 68%, I 31% |
| 44.0 | A | 0.0001 | 0.688 | 4.82 | 4.62 | 0.75 | 2.7 | Au 84%, I 16% |
| 44.1 | A | 0.0011 | 0.191 | 1.39 | 1.33 | 0.70 | 0.8 | Au 75%, I 25% |
| 44.2 | A | 0.0007 | 0.0493 | 0.378 | 0.835 | 0.64 | 0.5 | Au 71%, I 28% |
| 45.4 | A | 0.0018 | 0.150 | 1.13 | 1.18 | 0.66 | 0.6 | Au 82%, I 18% |
| 46.0 | A | 0.0006 | 0.0449 | 0.341 | 0.477 | 0.65 | 0.3 | Au 89% |
| 47.0 | A | 0.0010 | 0.359 | 2.56 | 4.10 | 0.73 | 2.1 | Au 70%, I 27% |
| 47.4 | A | 0.0004 | 1.68 | 11.8 | 8.83 | 0.75 | 4.4 | Au 68%, I 30% |
| 47.8 | A | 0.0071 | 0.327 | 2.61 | 3.47 | 0.60 | 1.7 | Au 54%, I 45% |
| 48.5 | A | 0.0148 | 0.370 | 3.25 | 2.94 | 0.52 | 1.4 | Au 67%, I 32% |
| 49.3 | A | 0.0002 | 0.147 | 1.04 | 1.25 | 0.74 | 0.6 | Au 83%, I 16% |
| 50.3 | A | 0.0017 | 1.26 | 8.89 | 8.54 | 0.74 | 3.8 | Au 74%, I 25% |
| 51.3 | A | 0.0001 | 0.264 | 1.86 | 1.77 | 0.75 | 0.8 | Au 61%, I 38% |
| 52.1 | A | 0.0003 | 0.0650 | 0.469 | 0.951 | 0.71 | 0.4 | Au 54%, I 45% |
| 53.0 | A | 0.0011 | 0.319 | 2.28 | 2.46 | 0.72 | 1.0 | Au 68%, I 32% |
| 53.3 | A | 0.0141 | 0.266 | 2.50 | 2.26 | 0.47 | 0.9 | I 52%, Au 47% |
| 54.3 | A | 0.0177 | 1.16 | 8.89 | 8.79 | 0.64 | 3.4 | I 60%, Au 39% |
| 55.9 | A | 0.0140 | 0.706 | 5.57 | 5.29 | 0.61 | 1.9 | I 60%, Au 39% |
| 57.0 | A | 0.0015 | 0.0154 | 0.177 | 0.349 | 0.35 | 0.1 | I 68%, Au 31% |
| 58.3 | A | 0.0069 | 1.49 | 10.7 | 10.6 | 0.71 | 3.6 | I 80%, Au 20% |
| 59.5 | A | 0.0119 | 0.109 | 1.30 | 1.35 | 0.34 | 0.4 | I 79%, Au 20% |
| 60.2 | A | 0.0016 | 0.295 | 2.14 | 2.23 | 0.71 | 0.7 | I 79%, Au 19% |
| 61.1 | A | 0.0001 | 0.709 | 4.97 | 4.76 | 0.75 | 1.5 | I 79%, Au 20% |
| 61.5 | A | 0.0133 | 0.120 | 1.44 | 1.54 | 0.33 | 0.5 | I 58%, Au 41% |
| 62.0 | A | 0.0083 | 0.112 | 1.16 | 1.16 | 0.41 | 0.3 | I 77%, Au 23% |
| 62.4 | A | 0.0544 | 0.576 | 6.49 | 6.52 | 0.36 | 1.9 | I 80%, Au 20% |
| 62.5 | A | 0.0134 | 0.0695 | 1.09 | 1.06 | 0.24 | 0.3 | Au 70%, I 30% |
| 63.2 | A | 0.0005 | 0.670 | 4.71 | 4.73 | 0.74 | 1.4 | Au 64%, I 35% |
| 63.7 | A | 0.0097 | 0.630 | 4.85 | 4.84 | 0.64 | 1.4 | Au 62%, I 37% |
| 64.3 | A | 0.0011 | 0.740 | 5.23 | 5.24 | 0.74 | 1.5 | I 64%, Au 36% |
| 65.3 | A | 0.0030 | 0.130 | 1.04 | 1.05 | 0.60 | 0.3 | Au 69%, I 30% |
| 66.0 | A | 0.0255 | 0.358 | 3.65 | 3.69 | 0.42 | 1.0 | I 52%, Au 48% |
| 67.2 | A | 0.0036 | 0.434 | 3.20 | 3.26 | 0.69 | 0.8 | Au 96% |
| 68.0 | A | 0.0552 | 3.57 | 27.5 | 27.6 | 0.64 | 7.0 | Au 86% |
| 68.9 | A | 0.0312 | 0.935 | 7.94 | 12.8 | 0.55 | 3.2 | Au 82%, I 16% |
| 69.1 | A | 0.0016 | 4.24 | 29.8 | 24.7 | 0.75 | 6.0 | Au 90% |
| 72.6 | A | 0.0035 | 0.0283 | 0.354 | 0.341 | 0.31 | 0.1 | Au 85% |
| 73.4 | A | 0.0010 | 0.391 | 2.78 | 2.78 | 0.73 | 0.6 | Au 95% |
| 74.1 | A | 0 | 0.397 | 2.78 | 2.77 | 0.75 | 0.6 | Au 90% |
| 75.4 | A | 0.0003 | 0.344 | 2.42 | 2.42 | 0.74 | 0.5 | Au 98% |
| 79.7 | A | 0.0026 | 0.568 | 4.09 | 4.10 | 0.71 | 0.8 | Au 98% |
| 80.1 | A | 0.0021 | 0.0474 | 0.425 | 0.421 | 0.50 | 0.1 | Au 97% |
| 81.5 | A | 0.0022 | 0.674 | 4.81 | 4.81 | 0.72 | 0.9 | Au 99% |
| 92.9 | A | 0.0004 | 0.180 | 1.28 | 2.93 | 0.73 | 0.4 | Cl 87% |
| 95.9 | A | 0.0022 | 0.399 | 2.89 | 2.86 | 0.71 | 0.4 | Cl 92% |
| 97.4 | A | 0.0002 | 17.6 | 123 | 131 | 0.75 | 17.1 | Cl 54%, I 43% |
| 97.9 | A | 0.0041 | 1.35 | 9.67 | 57.8 | 0.73 | 7.5 | Cl 89% |
| 98.4 | A | 0.0099 | 25.7 | 180 | 123 | 0.75 | 15.8 | I 61%, Cl 37% |
| 107.0 | A | 0.0040 | 46.3 | 325 | 324 | 0.75 | 35.9 | I 92% |
| 109.9 | A | 0.0252 | 0.571 | 5.13 | 5.14 | 0.50 | 0.5 | I 96% |
| 113.7 | A | 0.0070 | 4.42 | 31.3 | 31.3 | 0.74 | 3.1 | I 92% |
| 118.1 | A | 0.461 | 1.76 | 33.1 | 33.1 | 0.19 | 3.1 | I 89% |
| 119.7 | A | 0.604 | 3.29 | 50.2 | 50.3 | 0.24 | 4.6 | I 92% |
| 121.1 | A | 0.202 | 3.69 | 34.9 | 34.7 | 0.46 | 3.1 | I 90% |
| 122.8 | A | 0.0326 | 7.08 | 51.0 | 51.1 | 0.71 | 4.4 | I 89% |
| 129.2 | A | 0.346 | 1.11 | 23.3 | 23.3 | 0.17 | 1.8 | I 87% |
| 134.8 | A | 4.22 | 3.98 | 218 | 218 | 0.06 | 16.0 | I 80%, Au 16% |
| 135.9 | A | 0.0023 | 1.08 | 7.69 | 7.64 | 0.73 | 0.6 | I 83% |
| 143.8 | A | 0.682 | 3.88 | 57.8 | 58.2 | 0.25 | 3.8 | I 60%, Au 26% |
| 144.5 | A | 12.5 | 10.5 | 636 | 636 | 0.05 | 41.4 | I 82%, Au 16% |
| 148.4 | A | 0.0633 | 0.735 | 7.99 | 7.18 | 0.38 | 0.4 | I 52%, Au 38% |
| 149.3 | A | 0.333 | 0.233 | 16.6 | 17.7 | 0.04 | 1.1 | Au 48%, I 47% |
| 151.8 | A | 0.198 | 0.593 | 13.1 | 12.5 | 0.16 | 0.7 | I 53%, Au 40% |
| 159.1 | A | 13.3 | 8.43 | 659 | 659 | 0.04 | 36.4 | I 70%, Au 26% |
| 161.6 | A | 1.36 | 0.943 | 67.8 | 92.5 | 0.04 | 5.0 | I 62%, Au 29% |
| 162.9 | A | 25.6 | 20.5 | 1297 | 1274 | 0.05 | 67.6 | I 73%, Au 16% |
| 167.7 | A | 11.8 | 8.46 | 591 | 589 | 0.04 | 29.8 | I 64%, Au 18%, Cl 18% |
| 171.6 | A | 6.60 | 5.71 | 337 | 338 | 0.05 | 16.4 | I 60%, Au 38% |
| 174.7 | A | 42.7 | 28.5 | 2121 | 2119 | 0.04 | 100.0 | I 67%, Au 22% |
| 175.3 | A | 0.151 | 0.195 | 8.17 | 8.06 | 0.08 | 0.4 | I 55%, Au 35% |
| 176.4 | A | 0.0880 | 0.489 | 7.39 | 7.32 | 0.25 | 0.3 | I 53%, Au 41% |
| 183.0 | A | 0.630 | 0.249 | 30.1 | 30.0 | 0.03 | 1.3 | I 53%, Au 46% |
| 187.3 | A | 0.321 | 1.25 | 23.2 | 23.6 | 0.19 | 1.0 | I 51%, Au 45% |
| 188.0 | A | 0.269 | 0.308 | 14.3 | 19.4 | 0.07 | 0.8 | I 50%, Au 40% |
| 188.5 | A | 0.495 | 1.85 | 35.2 | 29.4 | 0.19 | 1.2 | I 52%, Au 44% |
| 192.5 | A | 0.0922 | 0.203 | 5.57 | 5.55 | 0.12 | 0.2 | I 51%, Au 49% |
| 195.7 | A | 0.0075 | 0.739 | 5.51 | 5.64 | 0.67 | 0.2 | Au 50%, I 48% |
| 196.4 | A | 0.0005 | 0.156 | 1.11 | 1.06 | 0.73 | 0.0 | Au 50%, I 48% |
| 199.8 | A | 0.0040 | 0.539 | 3.95 | 3.90 | 0.69 | 0.1 | I 51%, Au 48% |
| 211.0 | A | 0.0001 | 0.124 | 0.873 | 2.32 | 0.74 | 0.1 | Cl 59%, Au 30%; stretches Au–Cl |
| 213.1 | A | 0.0315 | 1.77 | 13.8 | 22.0 | 0.63 | 0.7 | Cl 63%, Au 29%; stretches Au–Cl |
| 213.6 | A | 0.0015 | 7.31 | 51.2 | 41.7 | 0.75 | 1.4 | Cl 64%, Au 28%; stretches Au–Cl |
| 217.7 | A | 0.0760 | 0.159 | 4.53 | 4.60 | 0.12 | 0.2 | Cl 65%, Au 28%; stretches Au–Cl |
| 281.0 | A | 12.4 | 0.801 | 564 | 585 | 0.00 | 12.9 | Cl 82%, Au 17%; stretches Au–Cl |
| 282.8 | A | 1.81 | 0.579 | 85.6 | 200 | 0.02 | 4.4 | Cl 83%, Au 17%; stretches Au–Cl |
| 283.2 | A | 8.93 | 4.33 | 432 | 361 | 0.03 | 7.8 | Cl 82%, Au 17%; stretches Au–Cl |
| 287.6 | A | 21.5 | 5.61 | 1007 | 943 | 0.02 | 20.0 | Cl 83%, Au 17%; stretches Au–Cl |

The Raman tensors are static ones, which hold for a laser well below the crystal's electronic transitions. On its k-mesh, r²SCAN+rVV10 gives a gap of 1.65 eV and a smallest direct gap of 1.82 eV. The r²SCAN run for the field gives a gap of 1.68 eV on its own mesh. The laser's 2.33 eV is above every gap calculated here, so the crystal is likely to absorb the light and scatter it resonantly.

These gaps are only a guide to where absorption starts, since semilocal functionals tend to make gaps too small, a k-mesh can miss the band edges, and excitons are left out. The modes' frequencies and symmetries don't depend on the laser, but the strengths are those of scattering far from resonance, and a spectrum measured with this laser may have different ones.

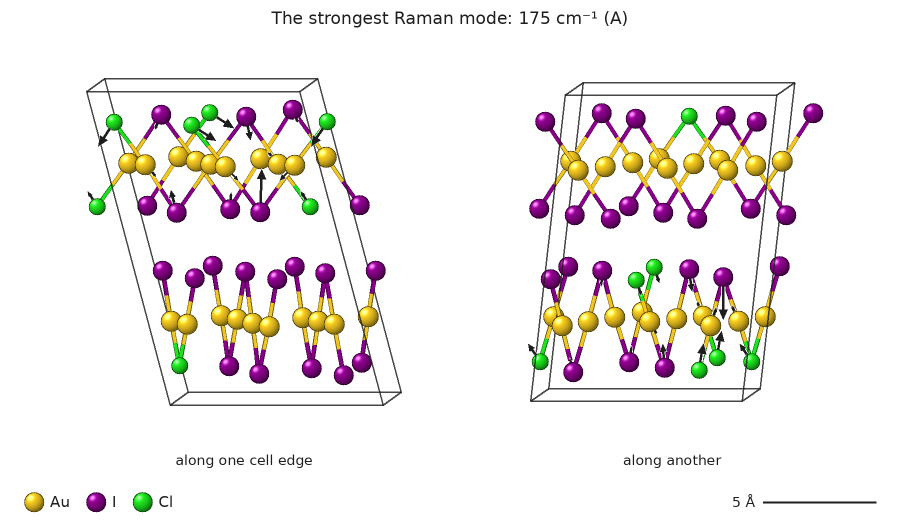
The strongest Raman mode of ordering F1-58 (P1), at 175 cm⁻¹ (A). Its kinetic energy and motion: I 67%, Au 22%. The arrows give the atoms' displacements, much enlarged and seen along two edges of the cell. Those under 15% of the largest are left out.

With each line a Lorentzian of 6 cm⁻¹, an assumed width, the spectrum's peaks are as follows, in % of the tallest.

| cm⁻¹ | Height |
| --- | --- |
| 39 | 86.8 |
| 68 | 19.5 |
| 98 | 37.9 |
| 107 | 35.8 |
| 120 | 14.8 |
| 135 | 20.8 |
| 144 | 44.0 |
| 163 | 86.2 |
| 174 | 100.0 |
| 213 | 3.2 |
| 282 | 22.8 |
| 287 | 22.0 |

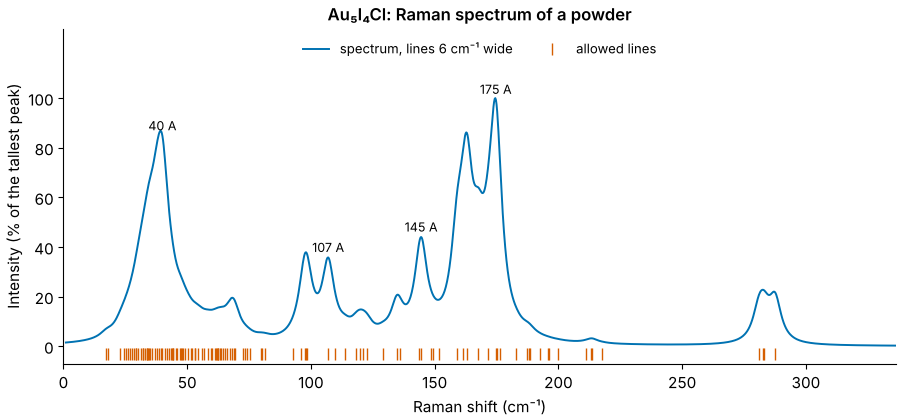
The Stokes Raman spectrum of a powder of ordering F1-58 (P1), for a laser at 532 nm and 300 K, with resonance left out, with an assumed width of 6 cm⁻¹. The ticks mark every real line that symmetry allows.

#### Error bars

The program's estimate of 1.08 Å² is 2% of the largest slope, 58.9 Å². An area goes as a slope's square, so the strongest lines' areas are within about 4%, and weak lines' less well.

The error bars are numerical, and rounded up. They leave out the functional's own error, which is usually the larger, and all effects of temperature.

### Ordering F1-128 (P1)

#### The Raman tensors

A vibration scatters light if it changes the polarisability. The modes are from r²SCAN+rVV10. Third-order perturbation theory in r²SCAN, in our DFT code, gives how a shift of each atom changes the cell's polarisability. It bounds its own error by the change between its k-meshes and by a sum rule.

It returned these slopes of the polarisability in Å², for a shift of each atom along each axis, and 1.23 Å² as its estimate of any one's error. They were then made to sum to zero over the atoms, and averaged over the symmetry.

| Atom | Shift | xx | yy | zz | yz | xz | xy |
| --- | --- | --- | --- | --- | --- | --- | --- |
| Au1 | x | 0.1023 | -2.1287 | -1.2385 | 0.9673 | 0.8488 | -3.1705 |
| Au1 | y | -1.5003 | 1.2218 | -0.5259 | -0.5531 | 1.4142 | -1.6313 |
| Au1 | z | -0.8066 | -0.6024 | 0.0382 | -0.1803 | -0.8474 | 0.6950 |
| Au2 | x | -0.7839 | 1.8444 | 0.8696 | 0.7156 | 0.2350 | 1.0726 |
| Au2 | y | 0.1236 | -1.1178 | -0.2981 | -0.9881 | 1.0533 | 1.4779 |
| Au2 | z | 0.0803 | -1.9778 | -0.6017 | -0.3662 | 0.9944 | 0.8650 |
| Au3 | x | 0.1005 | 0.0411 | 0.2326 | 1.9241 | -0.4116 | -1.0211 |
| Au3 | y | -1.5933 | -1.4404 | -1.6125 | -1.7496 | 1.3621 | 2.5970 |
| Au3 | z | 0.8003 | 1.2389 | 0.0619 | -1.5271 | 0.4485 | 0.5759 |
| Au4 | x | 1.8760 | -0.2494 | 0.0590 | 1.2495 | -1.2433 | 1.6342 |
| Au4 | y | 1.7605 | 0.9276 | 1.2553 | -1.8530 | 0.7290 | -1.9011 |
| Au4 | z | 1.8581 | -0.4764 | 0.7112 | 1.0817 | -0.4861 | 1.4298 |
| Au5 | x | 0.3823 | 1.9706 | 1.1569 | -1.2941 | -0.3123 | 3.2259 |
| Au5 | y | 1.2980 | -0.7603 | 0.5234 | 0.6366 | -1.2825 | 1.0252 |
| Au5 | z | 0.9895 | -0.4209 | 0.8366 | 0.9165 | 0.6403 | -0.4452 |
| Au6 | x | 1.8642 | 2.0528 | -0.0362 | 2.0081 | 5.1037 | -1.5895 |
| Au6 | y | 0.3727 | -8.5259 | 0.9959 | 1.9106 | 1.4999 | 2.3334 |
| Au6 | z | -0.7766 | -6.3944 | 1.7590 | 1.4098 | -0.0892 | 2.4282 |
| Au7 | x | 1.0645 | 0.1332 | -0.1016 | 0.2681 | -1.2019 | 0.5298 |
| Au7 | y | 0.4872 | 1.5135 | 1.0183 | -3.8282 | -0.0715 | 0.1867 |
| Au7 | z | 0.6045 | -1.2571 | -0.0276 | 1.0371 | 0.2570 | 0.0727 |
| Au8 | x | -8.4989 | 0.9032 | 0.9658 | -1.0698 | 0.0097 | -2.7823 |
| Au8 | y | -1.3563 | -0.4367 | 0.6393 | 3.7822 | -0.6377 | -2.8439 |
| Au8 | z | -8.4384 | -1.5918 | 1.2735 | 0.3513 | 0.3342 | -2.2310 |
| Au9 | x | -0.5751 | -1.5310 | 0.8442 | 1.4420 | 7.2757 | 2.3550 |
| Au9 | y | -0.7071 | 7.0286 | -1.0171 | 1.3849 | 1.6341 | -2.2256 |
| Au9 | z | -0.6102 | -7.9150 | 1.7598 | -1.1298 | 1.2591 | 2.1134 |
| Au10 | x | -3.0130 | -1.8175 | 0.3860 | -1.8969 | -5.4619 | 1.0911 |
| Au10 | y | -0.1061 | 8.5101 | -1.1392 | -1.5913 | -2.0969 | -2.2763 |
| Au10 | z | 1.9229 | 6.4142 | -1.3204 | -1.4963 | -0.2697 | -2.1453 |
| Au11 | x | 5.3797 | 2.4285 | -0.5594 | -0.4776 | 1.5675 | -0.3280 |
| Au11 | y | -1.3709 | 3.3907 | -1.7072 | 3.9245 | 0.1172 | 4.6072 |
| Au11 | z | -3.0162 | -1.2121 | 1.3665 | -0.9770 | -0.7977 | 0.2258 |
| Au12 | x | -0.0771 | -0.7258 | 0.1670 | 0.5240 | -0.1864 | 0.9500 |
| Au12 | y | 0.9639 | -1.9907 | -0.5453 | -3.1855 | 0.2892 | -0.0141 |
| Au12 | z | 2.3929 | -0.7901 | 0.0395 | -0.7880 | -0.0573 | 0.3960 |
| Au13 | x | -0.9115 | 0.2121 | -0.2556 | 0.2905 | -0.7023 | -0.1801 |
| Au13 | y | 1.1313 | -0.8736 | 0.1941 | -0.1769 | -0.0367 | 0.8081 |
| Au13 | z | 1.3218 | 1.8634 | 0.1620 | 0.4810 | -0.4118 | -0.0313 |
| Au14 | x | 1.4123 | -2.1979 | -0.7713 | -0.5020 | 0.4606 | -0.1721 |
| Au14 | y | -0.4471 | 1.6926 | -0.2109 | 0.6973 | -0.1776 | -1.7229 |
| Au14 | z | -0.5791 | 2.3981 | 0.8456 | 0.5662 | -0.4343 | -1.0256 |
| Au15 | x | -1.4567 | 0.8138 | -0.2160 | 0.1124 | -0.6376 | -1.2680 |
| Au15 | y | -0.9202 | 2.1769 | 0.7597 | -2.8875 | -0.3333 | -0.6530 |
| Au15 | z | 3.6292 | -1.6382 | -0.0372 | 1.0125 | -0.1183 | 1.0700 |
| Au16 | x | -3.6385 | -2.3756 | 0.8377 | -0.2312 | 1.3023 | 0.9667 |
| Au16 | y | 1.4107 | -4.4457 | 0.9514 | 2.7542 | -0.2364 | -4.3855 |
| Au16 | z | -0.5371 | -0.7043 | 1.3953 | 0.6661 | 0.4781 | 0.4934 |
| Au17 | x | 1.1642 | 1.3701 | -0.6405 | -1.3075 | -6.9283 | -2.0883 |
| Au17 | y | -0.1382 | -6.6265 | 1.2342 | -1.2870 | -1.7323 | 2.0087 |
| Au17 | z | 0.5595 | 6.4918 | -1.0412 | 0.6768 | -0.5537 | -1.6962 |
| Au18 | x | 0.3277 | 0.1493 | -0.2010 | -0.5052 | -0.3894 | -0.3913 |
| Au18 | y | 0.0193 | -0.6906 | 0.0970 | 0.3640 | -0.3333 | 0.1298 |
| Au18 | z | 0.2065 | -0.9083 | 0.3811 | -0.3246 | -0.0474 | 0.3956 |
| Au19 | x | 7.4157 | -0.8383 | -1.0418 | -1.1883 | 0.6673 | 2.4014 |
| Au19 | y | 1.4101 | 1.7191 | -0.0419 | 3.3528 | -1.0007 | 2.2822 |
| Au19 | z | -6.6813 | -0.8881 | 1.1974 | 0.0213 | -0.1714 | -1.9540 |
| Au20 | x | -1.9351 | 0.3353 | 0.2983 | -0.3688 | -0.6316 | -1.0651 |
| Au20 | y | -0.5688 | -1.6173 | -1.1708 | -2.8961 | 0.0011 | 0.2206 |
| Au20 | z | 0.4060 | -0.6355 | -0.7509 | -1.6684 | -0.4004 | -0.3234 |
| I1 | x | -1.8071 | 1.4310 | -2.8861 | -0.0888 | -12.6519 | -0.1260 |
| I1 | y | 0.5841 | 0.4915 | -4.0542 | -10.6259 | -0.5284 | 1.4914 |
| I1 | z | -20.9595 | -15.2775 | -45.4560 | -1.5383 | -2.3248 | -2.2054 |
| I2 | x | 2.6052 | -1.4811 | 1.3303 | -5.0205 | -17.8951 | 0.1095 |
| I2 | y | 0.6284 | 1.5160 | 3.9408 | -5.7929 | -4.5655 | -1.3017 |
| I2 | z | -27.1533 | -17.9509 | -46.2557 | 4.1858 | 2.6744 | -3.6768 |
| I3 | x | -1.7557 | -1.3044 | -7.0503 | -0.8091 | 12.1259 | -2.0799 |
| I3 | y | -1.3643 | 3.2193 | 5.5574 | 15.4203 | -0.9377 | -0.5928 |
| I3 | z | 20.2086 | 24.3201 | 52.5384 | 3.7781 | -4.7738 | -1.0813 |
| I4 | x | 0.8972 | 0.1294 | -1.0612 | -2.9263 | 9.5920 | -0.0477 |
| I4 | y | 0.4194 | -0.8237 | 1.8277 | 17.8095 | -3.1798 | -0.0773 |
| I4 | z | 20.4351 | 26.4710 | 48.5647 | -1.2503 | -0.1826 | -1.5312 |
| I5 | x | 1.1989 | -0.2604 | 2.6144 | 0.5184 | -8.1633 | 0.7142 |
| I5 | y | 0.6224 | -0.3835 | 3.4981 | -11.8285 | 0.8467 | -1.0601 |
| I5 | z | -17.9562 | -17.2171 | -41.3388 | 0.6289 | 2.2912 | 0.2821 |
| I6 | x | -4.7714 | -0.1662 | -7.3639 | 0.2799 | -10.8375 | -1.6787 |
| I6 | y | -2.2222 | 0.3262 | -2.2650 | -9.8519 | 0.1759 | 0.6395 |
| I6 | z | -19.9033 | -20.6717 | -41.5311 | -2.6057 | -8.0845 | 0.4856 |
| I7 | x | 0.0203 | 1.0728 | 3.5533 | 2.2106 | 19.7297 | 0.5496 |
| I7 | y | 0.3376 | -2.5982 | -5.4657 | 13.1445 | 3.1056 | 0.9389 |
| I7 | z | 24.9443 | 22.6955 | 55.4533 | -2.7337 | 2.7182 | 0.5958 |
| I8 | x | -1.7504 | 0.1152 | -2.2683 | -1.8245 | 11.1092 | 0.1153 |
| I8 | y | -0.3010 | 1.0565 | -3.7955 | 15.8643 | -1.9479 | 0.5393 |
| I8 | z | 22.1005 | 25.2191 | 48.7919 | 0.3257 | -1.9343 | -1.6578 |
| I9 | x | 2.4320 | 0.5005 | 0.3262 | -1.1940 | -14.2683 | -0.0992 |
| I9 | y | 0.5024 | 1.5384 | 1.4072 | -9.3154 | -1.9055 | -0.0974 |
| I9 | z | -21.7443 | -19.3786 | -42.8062 | 0.9361 | 2.6108 | -0.3573 |
| I10 | x | 2.6881 | -1.4175 | -0.1305 | -0.2833 | -14.1991 | -0.6310 |
| I10 | y | -0.6119 | 2.6028 | 8.3829 | -13.0849 | -0.3975 | -1.9401 |
| I10 | z | -24.6007 | -22.2679 | -50.9836 | 4.7497 | -0.3685 | -0.7913 |
| I11 | x | 1.1301 | 0.2021 | 3.9940 | -0.3534 | -11.5946 | 1.6150 |
| I11 | y | 1.0705 | -1.9492 | 0.4261 | -12.1487 | 0.2913 | 0.1012 |
| I11 | z | -23.2901 | -23.3780 | -47.1605 | 0.5772 | 2.7488 | -0.5413 |
| I12 | x | -2.1163 | 0.8429 | -0.3105 | 5.3995 | 21.2739 | -0.1903 |
| I12 | y | -0.4438 | -1.3354 | -4.1074 | 7.4864 | 5.9307 | 0.5786 |
| I12 | z | 25.5198 | 18.0115 | 52.9164 | -3.4427 | -1.1858 | 2.0849 |
| I13 | x | 0.8055 | -0.8128 | -0.7152 | -1.7315 | 8.2340 | -0.5638 |
| I13 | y | -0.3853 | 0.8013 | 2.3346 | 13.6255 | -1.6903 | -0.7777 |
| I13 | z | 17.4884 | 18.3937 | 41.2601 | 2.5093 | -0.4375 | -0.5614 |
| I14 | x | -0.4260 | -0.0425 | 2.3996 | 8.0888 | -3.3713 | 0.4748 |
| I14 | y | 0.1077 | -0.5155 | -3.3482 | -24.5108 | 7.5540 | 0.5720 |
| I14 | z | -15.5838 | -29.8109 | -53.4450 | -2.2271 | 0.7560 | 4.4968 |
| I15 | x | -0.8626 | 1.1883 | 1.8957 | -2.9107 | -12.3041 | 0.7732 |
| I15 | y | 0.6412 | -0.8757 | -2.6578 | -4.9296 | -2.9002 | 0.7554 |
| I15 | z | -14.9920 | -13.1338 | -35.8663 | -2.7500 | 0.9120 | -0.9419 |
| I16 | x | 0.3253 | 0.3488 | 3.7217 | -2.2024 | 10.2537 | 0.5208 |
| I16 | y | -0.2012 | -2.9910 | -2.7736 | 14.9074 | -2.1697 | 0.2306 |
| I16 | z | 18.6607 | 19.5059 | 45.4555 | -3.3575 | 2.7350 | -0.5397 |
| Cl1 | x | 0.0021 | 0.6438 | -1.0625 | 1.6859 | -1.5408 | 0.4118 |
| Cl1 | y | 0.3830 | -0.2884 | -3.0046 | -6.2337 | 1.7393 | 0.3938 |
| Cl1 | z | -15.3972 | -23.6540 | -23.8097 | -2.0869 | -1.0701 | 3.2423 |
| Cl2 | x | -0.7738 | -0.0443 | 0.6048 | 0.4128 | 6.1964 | -0.2859 |
| Cl2 | y | -0.1496 | -0.2173 | 1.9433 | 3.7808 | 0.2108 | -0.3516 |
| Cl2 | z | 22.4191 | 17.0179 | 26.1131 | 1.2716 | 1.0866 | 2.4489 |
| Cl3 | x | -0.6729 | -0.3154 | -0.3007 | -1.7549 | 1.9678 | -0.5764 |
| Cl3 | y | -0.3627 | 0.8082 | 1.5020 | 6.7618 | -1.3429 | 0.2146 |
| Cl3 | z | 15.4099 | 25.1161 | 24.5915 | 1.0025 | -0.1378 | -3.4871 |
| Cl4 | x | 2.6318 | -1.0203 | 1.9541 | 1.8432 | 6.9794 | 0.8244 |
| Cl4 | y | 0.4762 | -0.0376 | 1.2525 | 1.7112 | 1.5504 | -0.2797 |
| Cl4 | z | 21.0680 | 14.9956 | 24.9197 | 2.2645 | 2.2399 | 2.8272 |

Summing over the atoms with a mode's eigenvector, over the roots of the masses, gives its Raman tensor, in Å²/√amu. A degenerate mode has one for each partner.

| cm⁻¹ | Symmetry | xx | yy | zz | yz | xz | xy |
| --- | --- | --- | --- | --- | --- | --- | --- |
| 17.0 | A | 0.031 | -0.022 | -0.028 | 0.061 | 0.059 | 0.040 |
| 17.4 | A | 0.016 | -0.022 | 0.004 | -0.130 | 0.053 | 0.007 |
| 22.3 | A | -0.303 | -0.086 | -0.060 | 0.013 | -0.050 | -0.104 |
| 23.3 | A | -0.012 | 0.134 | 0.182 | 0.030 | -0.028 | -0.091 |
| 26.0 | A | 0.123 | -0.004 | 0.134 | -0.015 | -0.013 | 0.006 |
| 26.3 | A | -0.059 | 0.054 | 0.149 | -0.081 | 0.056 | -0.039 |
| 26.8 | A | -0.096 | 0.170 | -0.096 | -0.153 | -0.031 | -0.095 |
| 27.4 | A | -0.078 | 0.143 | 0.147 | -0.059 | -0.076 | -0.072 |
| 28.2 | A | 0.021 | 0.084 | 0.301 | -0.063 | -0.012 | -0.035 |
| 28.6 | A | 0.008 | 0.086 | 0.259 | -0.029 | -0.063 | -0.107 |
| 29.5 | A | -0.004 | -0.007 | 0.103 | -0.126 | 0.021 | -0.028 |
| 30.5 | A | 0.177 | -0.146 | -0.276 | -0.055 | -0.021 | 0.124 |
| 30.9 | A | 0.148 | 0.044 | 0.296 | 0.041 | -0.157 | 0.009 |
| 32.0 | A | 0.067 | -0.035 | 0.183 | -0.253 | -0.193 | 0.155 |
| 32.6 | A | -0.300 | 0.160 | 0.013 | -0.308 | -0.170 | -0.151 |
| 33.0 | A | -0.163 | 0.062 | 0.042 | -0.009 | 0.146 | -0.090 |
| 33.4 | A | -0.103 | -0.204 | -0.384 | -0.087 | -0.034 | 0.072 |
| 33.6 | A | -0.099 | -0.008 | 0.242 | 0.050 | 0.102 | 0.023 |
| 33.9 | A | 0.283 | -0.025 | 0.120 | 0.628 | -0.242 | 0.066 |
| 34.3 | A | 0.469 | -0.097 | 0.629 | -0.113 | 0.038 | 0.207 |
| 35.7 | A | -0.142 | 0.153 | 0.049 | -0.036 | 0.301 | -0.144 |
| 36.1 | A | 0.084 | -0.190 | -0.336 | -0.270 | -0.223 | 0.146 |
| 36.5 | A | 0.024 | -0.014 | 0.158 | -0.426 | 1.405 | 0.001 |
| 37.6 | A | 0.210 | -0.207 | -0.056 | 0.418 | 0.522 | 0.154 |
| 38.4 | A | -0.112 | -0.022 | -0.298 | 1.024 | 0.884 | 0.030 |
| 38.8 | A | 0.286 | -0.079 | -0.017 | -1.285 | 0.518 | 0.086 |
| 39.0 | A | 0.187 | -0.122 | -0.065 | 0.602 | 0.184 | 0.108 |
| 40.1 | A | -0.011 | -0.171 | 0.114 | -0.138 | -0.119 | 0.052 |
| 41.6 | A | -0.024 | 0.011 | 0.053 | 0.017 | -0.176 | -0.016 |
| 43.6 | A | -0.032 | -0.025 | -0.004 | 0.080 | -0.104 | 0.027 |
| 43.8 | A | -0.122 | 0.017 | 0.025 | -0.032 | -0.253 | -0.040 |
| 44.5 | A | -0.125 | 0.105 | 0.234 | -0.011 | 0.396 | -0.122 |
| 44.6 | A | -0.354 | 0.001 | 0.065 | 0.008 | 0.055 | -0.090 |
| 45.0 | A | 0.156 | -0.059 | -0.345 | -0.225 | -0.034 | 0.069 |
| 45.0 | A | -0.039 | -0.028 | 0.136 | 0.188 | 0.246 | 0.044 |
| 46.3 | A | 0.109 | -0.026 | -0.272 | -0.465 | 0.035 | 0.043 |
| 46.7 | A | -0.026 | 0.029 | 0.129 | 0.339 | -0.239 | 0.009 |
| 47.3 | A | 0.088 | -0.019 | 0.097 | -0.269 | 0.149 | -0.103 |
| 47.9 | A | 0.021 | -0.014 | 0.186 | 0.180 | 0.027 | -0.093 |
| 48.4 | A | -0.050 | 0.015 | -0.021 | 0.425 | 0.140 | -0.022 |
| 48.9 | A | 0.095 | -0.127 | 0.054 | 0.116 | -0.500 | -0.044 |
| 49.1 | A | 0.077 | -0.222 | -0.083 | 0.181 | -0.161 | -0.038 |
| 51.0 | A | 0.025 | 0.041 | 0.117 | -0.506 | -0.301 | -0.049 |
| 51.3 | A | -0.069 | 0.014 | -0.065 | 0.197 | -0.484 | -0.003 |
| 52.8 | A | -0.016 | 0.025 | 0.120 | 0.106 | 0.051 | -0.029 |
| 53.5 | A | 0.082 | 0.119 | -0.041 | -0.054 | -0.023 | 0.156 |
| 54.3 | A | -0.083 | 0.145 | -0.282 | 0.092 | 0.441 | -0.135 |
| 55.8 | A | 0.162 | 0.084 | 0.241 | 0.495 | -0.193 | -0.104 |
| 56.1 | A | 0.012 | 0.070 | 0.208 | 0.274 | -0.105 | 0.114 |
| 58.3 | A | 0.024 | 0.045 | -0.358 | -0.292 | -0.521 | -0.079 |
| 59.1 | A | -0.151 | 0.057 | 0.007 | 0.198 | 0.313 | -0.059 |
| 59.9 | A | 0.016 | -0.031 | 0.067 | -0.106 | 0.156 | -0.039 |
| 60.4 | A | -0.526 | 0.086 | 0.490 | 0.019 | -0.189 | -0.225 |
| 61.5 | A | 0.330 | -0.153 | -0.099 | -0.397 | -0.053 | 0.020 |
| 61.6 | A | -0.039 | 0.166 | -0.230 | 0.015 | -0.311 | 0.033 |
| 62.0 | A | 0.173 | -0.264 | -0.368 | -0.103 | 0.213 | 0.147 |
| 63.1 | A | 0.056 | -0.180 | -0.393 | 0.024 | 0.094 | 0.019 |
| 63.3 | A | -0.161 | -0.119 | 0.270 | 0.173 | -0.007 | -0.087 |
| 64.3 | A | -0.350 | -0.198 | -0.189 | 0.126 | 0.119 | 0.250 |
| 65.0 | A | -0.010 | -0.101 | 0.214 | -0.194 | 0.143 | -0.179 |
| 65.2 | A | -0.022 | -0.038 | -0.070 | -0.623 | 0.049 | 0.030 |
| 66.0 | A | 0.180 | -0.125 | 0.012 | -0.032 | -0.106 | 0.021 |
| 66.1 | A | -0.046 | 0.628 | 0.005 | 0.114 | 0.425 | 0.106 |
| 68.0 | A | 0.030 | -0.105 | 0.057 | 0.052 | 0.137 | -0.100 |
| 68.3 | A | -0.108 | 1.152 | -0.686 | -0.028 | -0.234 | -0.577 |
| 71.6 | A | -0.717 | -0.646 | 0.660 | -0.105 | 0.048 | -0.109 |
| 73.8 | A | -0.297 | 0.549 | -0.259 | -0.017 | -0.049 | -0.350 |
| 76.4 | A | -0.027 | -0.143 | 0.037 | -0.228 | 0.028 | -0.048 |
| 76.6 | A | -0.032 | -0.119 | -0.026 | -0.097 | -0.070 | 0.092 |
| 77.4 | A | -0.294 | 0.292 | -0.030 | -0.004 | 0.097 | 0.376 |
| 77.5 | A | 0.150 | -0.293 | 0.028 | 0.205 | 0.598 | -0.184 |
| 78.3 | A | -0.016 | 0.141 | -0.022 | -0.116 | -0.204 | 0.065 |
| 79.0 | A | -0.021 | -0.006 | 0.009 | -0.009 | -0.031 | -0.010 |
| 92.9 | A | 0.027 | -0.051 | -0.103 | 0.011 | -0.117 | 0.056 |
| 96.3 | A | 0.008 | 0.087 | -0.185 | -0.187 | 0.008 | 0.053 |
| 97.0 | A | 0.175 | -0.054 | 0.056 | 0.051 | 0.062 | 0.052 |
| 98.8 | A | -0.114 | -0.178 | 0.363 | -0.200 | -0.393 | -0.079 |
| 101.5 | A | 0.240 | -0.054 | 0.233 | -1.582 | -3.764 | 0.060 |
| 102.5 | A | -0.005 | 0.107 | 0.147 | -3.929 | 1.642 | -0.034 |
| 112.1 | A | -0.295 | -0.130 | -0.680 | 0.001 | -0.072 | -0.029 |
| 114.4 | A | 0.347 | -0.313 | -0.206 | -0.276 | 0.165 | 0.165 |
| 115.8 | A | 0.384 | 0.357 | 0.938 | 0.417 | -0.208 | 0.095 |
| 118.1 | A | -0.284 | 0.202 | -0.394 | 0.049 | -0.449 | -0.077 |
| 122.1 | A | 0.719 | 0.404 | 1.876 | 0.180 | -0.040 | 0.088 |
| 123.5 | A | -0.368 | -0.647 | -1.508 | -0.374 | -0.311 | -0.001 |
| 129.8 | A | -0.141 | 0.057 | -0.141 | 0.796 | -0.214 | -0.077 |
| 131.5 | A | -0.037 | 0.097 | -0.137 | 0.161 | -0.995 | -0.061 |
| 140.9 | A | -0.545 | -1.318 | -1.828 | 0.352 | -0.478 | 0.121 |
| 141.1 | A | -2.868 | -2.438 | -6.144 | 0.659 | 0.603 | -0.060 |
| 144.1 | A | -0.133 | -0.425 | -0.504 | 0.513 | 0.761 | -0.044 |
| 146.7 | A | 0.054 | -0.002 | -0.230 | 0.070 | 0.098 | 0.108 |
| 151.2 | A | -0.115 | -0.162 | -0.231 | -0.090 | -0.646 | 0.069 |
| 153.1 | A | -0.124 | -0.114 | -0.040 | 0.205 | -0.016 | -0.043 |
| 156.9 | A | -0.872 | -0.331 | -0.979 | 0.561 | -0.252 | -0.305 |
| 160.8 | A | -4.519 | -4.622 | -10.092 | -0.334 | 0.054 | -0.052 |
| 166.6 | A | -0.018 | -0.162 | 0.042 | 0.311 | -0.024 | 0.055 |
| 168.0 | A | 3.679 | 4.458 | 8.411 | -0.339 | -0.017 | -0.366 |
| 168.7 | A | -0.688 | -0.954 | -1.759 | -0.102 | -0.004 | 0.083 |
| 172.4 | A | 3.326 | 2.760 | 6.364 | 0.171 | 0.095 | 0.286 |
| 176.7 | A | 2.777 | 2.710 | 5.137 | 0.282 | 0.096 | -0.033 |
| 178.9 | A | -1.219 | -0.946 | -2.165 | -0.031 | -0.204 | -0.142 |
| 183.3 | A | -0.127 | 0.022 | -0.059 | 0.077 | 0.008 | -0.090 |
| 184.3 | A | 0.123 | 0.243 | 0.338 | -0.221 | -0.093 | -0.087 |
| 186.2 | A | -0.252 | 0.191 | 0.041 | -0.008 | 0.059 | -0.192 |
| 190.4 | A | -0.653 | -0.255 | -0.641 | 0.095 | -0.226 | -0.151 |
| 192.7 | A | 0.337 | 0.568 | 1.072 | 0.444 | 0.154 | -0.113 |
| 194.9 | A | -0.367 | 0.156 | -0.081 | 0.468 | -0.363 | -0.156 |
| 196.7 | A | -0.034 | -0.058 | 0.137 | -0.077 | 0.009 | -0.002 |
| 200.4 | A | -0.289 | -0.028 | 0.507 | 0.052 | 0.008 | -0.092 |
| 209.0 | A | 0.085 | -0.104 | 0.031 | -0.492 | 0.287 | -0.033 |
| 211.5 | A | 0.003 | 0.090 | -0.299 | -0.325 | -0.890 | 0.008 |
| 213.9 | A | 0.044 | -0.148 | -0.398 | -0.753 | 0.262 | 0.024 |
| 217.4 | A | 0.394 | 0.023 | 0.125 | 0.132 | 0.508 | 0.087 |
| 280.9 | A | -2.854 | -3.967 | -4.046 | -0.208 | -0.014 | 0.372 |
| 283.0 | A | 0.572 | -0.060 | 0.331 | -0.074 | -0.069 | 0.233 |
| 284.0 | A | -0.732 | -2.487 | -1.643 | -0.129 | 0.036 | 0.697 |
| 286.3 | A | 4.695 | 3.957 | 5.650 | 0.441 | 0.391 | 0.321 |

#### The lines of a powder

A powder sees only a tensor's mean a and its anisotropy γ, summed in squares over any partners. The activity, here for each primitive cell, is 45a² + 7γ², and the depolarisation ratio is 3γ²/(45a² + 4γ²), which is 0.75 unless the mode keeps the whole symmetry. For the strongest line, at 161 cm⁻¹ (A), a² = 41.1016 and γ² = 30.8518 Å⁴/amu, so 45a² + 7γ² = 2065.54. A line's area is the activity times (ν₀ − ν)⁴ (n + 1)/ν, where ν₀ is the laser's 18,797 cm⁻¹ and n is the mode's occupation, here 0.860 at 300 K. These modes include polar ones. Light that is sent straight back makes a wave along its own path, whose field mixes those modes and moves some of their scattering to other frequencies. So the waves were found for 300 directions, and each one's scattering was shared among the modes that it is made of, with a weight of 1/(1 + (Δ/15 cm⁻¹)⁴) for its distance Δ from each. That usually lowers a polar line's activity, and mixing can raise it. The depolarisation ratios are those of the plain tensors. For this line the activity that is seen becomes 2065.80. As the share of the light that is sent straight back, this line's is 1368 × 10⁻⁹ per cm and steradian.

| cm⁻¹ | Symmetry | a² | γ² | Activity (Å⁴/amu) | Activity seen | Depolarisation | Area (strongest = 100) | Kinetic energy and motion |
| --- | --- | --- | --- | --- | --- | --- | --- | --- |
| 17.0 | A | 0 | 0.0298 | 0.210 | 0.210 | 0.74 | 0.7 | Au 76%, I 21% |
| 17.4 | A | 0 | 0.0607 | 0.425 | 0.425 | 0.75 | 1.3 | Au 77%, I 20% |
| 22.3 | A | 0.0224 | 0.0935 | 1.66 | 1.66 | 0.20 | 3.2 | Au 69%, I 26% |
| 23.3 | A | 0.0102 | 0.0607 | 0.886 | 0.886 | 0.26 | 1.5 | Au 70%, I 25% |
| 26.0 | A | 0.0071 | 0.0191 | 0.454 | 0.455 | 0.14 | 0.6 | Au 62%, I 36% |
| 26.3 | A | 0.0023 | 0.0661 | 0.567 | 0.569 | 0.54 | 0.8 | Au 62%, I 37% |
| 26.8 | A | 0.0001 | 0.171 | 1.20 | 1.20 | 0.75 | 1.6 | Au 66%, I 30% |
| 27.4 | A | 0.0050 | 0.0934 | 0.878 | 0.877 | 0.47 | 1.1 | Au 61%, I 37% |
| 28.2 | A | 0.0184 | 0.0809 | 1.39 | 1.39 | 0.21 | 1.7 | Au 69%, I 28% |
| 28.6 | A | 0.0139 | 0.0977 | 1.31 | 1.31 | 0.29 | 1.5 | Au 61%, I 38% |
| 29.5 | A | 0.0009 | 0.0630 | 0.482 | 0.487 | 0.64 | 0.5 | Au 64%, I 35% |
| 30.5 | A | 0.0067 | 0.220 | 1.84 | 1.84 | 0.56 | 1.9 | Au 57%, I 40% |
| 30.9 | A | 0.0264 | 0.128 | 2.08 | 2.08 | 0.23 | 2.1 | Au 66%, I 32% |
| 32.0 | A | 0.0051 | 0.412 | 3.12 | 3.13 | 0.66 | 3.0 | Au 59%, I 40% |
| 32.6 | A | 0.0018 | 0.605 | 4.31 | 4.33 | 0.73 | 3.9 | Au 70%, I 29% |
| 33.0 | A | 0.0004 | 0.135 | 0.961 | 0.975 | 0.73 | 0.9 | Au 77%, I 21% |
| 33.4 | A | 0.0531 | 0.103 | 3.11 | 3.12 | 0.11 | 2.7 | Au 60%, I 38% |
| 33.6 | A | 0.0020 | 0.133 | 1.03 | 1.02 | 0.64 | 0.9 | Au 72%, I 26% |
| 33.9 | A | 0.0159 | 1.44 | 10.8 | 10.8 | 0.67 | 9.1 | Au 62%, I 36% |
| 34.3 | A | 0.111 | 0.608 | 9.26 | 9.23 | 0.25 | 7.6 | Au 66%, I 32% |
| 35.7 | A | 0.0004 | 0.405 | 2.85 | 2.88 | 0.74 | 2.2 | Au 58%, I 41% |
| 36.1 | A | 0.0218 | 0.567 | 4.95 | 4.91 | 0.52 | 3.7 | Au 54%, I 45% |
| 36.5 | A | 0.0031 | 6.49 | 45.6 | 45.6 | 0.75 | 33.4 | I 70%, Au 27% |
| 37.6 | A | 0.0003 | 1.55 | 10.8 | 10.8 | 0.75 | 7.5 | Au 69%, I 29% |
| 38.4 | A | 0.0208 | 5.55 | 39.8 | 39.5 | 0.72 | 26.3 | Au 56%, I 41% |
| 38.8 | A | 0.0040 | 5.90 | 41.5 | 41.5 | 0.74 | 27.1 | I 56%, Au 41% |
| 39.0 | A | 0 | 1.31 | 9.14 | 9.77 | 0.75 | 6.3 | Au 89% |
| 40.1 | A | 0.0005 | 0.169 | 1.20 | 1.14 | 0.72 | 0.7 | Au 89% |
| 41.6 | A | 0.0002 | 0.0995 | 0.704 | 0.716 | 0.74 | 0.4 | Au 92% |
| 43.6 | A | 0.0004 | 0.0549 | 0.403 | 0.735 | 0.69 | 0.4 | Au 69%, I 31% |
| 43.8 | A | 0.0007 | 0.221 | 1.58 | 1.22 | 0.72 | 0.6 | Au 71%, I 28% |
| 44.5 | A | 0.0051 | 0.615 | 4.53 | 4.61 | 0.69 | 2.3 | Au 71%, I 28% |
| 44.6 | A | 0.0092 | 0.187 | 1.72 | 1.73 | 0.48 | 0.9 | Au 90% |
| 45.0 | A | 0.0068 | 0.359 | 2.82 | 2.91 | 0.62 | 1.4 | Au 83%, I 16% |
| 45.0 | A | 0.0005 | 0.321 | 2.27 | 2.28 | 0.74 | 1.1 | Au 74%, I 25% |
| 46.3 | A | 0.0040 | 0.770 | 5.57 | 6.80 | 0.71 | 3.2 | Au 76%, I 22% |
| 46.7 | A | 0.0020 | 0.536 | 3.84 | 3.69 | 0.72 | 1.7 | Au 77%, I 22% |
| 47.3 | A | 0.0031 | 0.328 | 2.44 | 2.01 | 0.68 | 0.9 | Au 75%, I 24% |
| 47.9 | A | 0.0041 | 0.159 | 1.30 | 1.30 | 0.58 | 0.6 | Au 82%, I 17% |
| 48.4 | A | 0.0003 | 0.605 | 4.25 | 3.24 | 0.75 | 1.4 | Au 73%, I 25% |
| 48.9 | A | 0.0001 | 0.839 | 5.87 | 4.36 | 0.75 | 1.8 | Au 79%, I 20% |
| 49.1 | A | 0.0058 | 0.248 | 2.00 | 3.88 | 0.59 | 1.6 | Au 89% |
| 51.0 | A | 0.0037 | 1.06 | 7.56 | 8.15 | 0.72 | 3.1 | Au 61%, I 38% |
| 51.3 | A | 0.0016 | 0.824 | 5.84 | 4.61 | 0.73 | 1.8 | Au 56%, I 43% |
| 52.8 | A | 0.0019 | 0.0584 | 0.492 | 0.890 | 0.55 | 0.3 | Au 61%, I 39% |
| 53.5 | A | 0.0028 | 0.104 | 0.856 | 0.923 | 0.57 | 0.3 | I 57%, Au 42% |
| 54.3 | A | 0.0054 | 0.801 | 5.85 | 5.79 | 0.70 | 2.0 | I 70%, Au 28% |
| 55.8 | A | 0.0264 | 0.897 | 7.46 | 6.86 | 0.56 | 2.2 | I 76%, Au 23% |
| 56.1 | A | 0.0093 | 0.328 | 2.72 | 3.23 | 0.57 | 1.0 | I 70%, Au 28% |
| 58.3 | A | 0.0093 | 1.24 | 9.13 | 9.21 | 0.69 | 2.8 | I 79%, Au 21% |
| 59.1 | A | 0.0008 | 0.458 | 3.25 | 3.11 | 0.73 | 0.9 | I 73%, Au 26% |
| 59.9 | A | 0.0003 | 0.119 | 0.844 | 0.889 | 0.73 | 0.3 | I 77%, Au 22% |
| 60.4 | A | 0.0003 | 1.04 | 7.32 | 7.28 | 0.75 | 2.1 | I 70%, Au 30% |
| 61.5 | A | 0.0007 | 0.693 | 4.88 | 4.85 | 0.74 | 1.3 | I 90% |
| 61.6 | A | 0.0012 | 0.412 | 2.93 | 2.95 | 0.73 | 0.8 | I 87% |
| 62.0 | A | 0.0234 | 0.480 | 4.41 | 4.41 | 0.48 | 1.2 | I 75%, Au 25% |
| 63.1 | A | 0.0297 | 0.181 | 2.60 | 2.59 | 0.26 | 0.7 | I 81%, Au 19% |
| 63.3 | A | 0 | 0.282 | 1.97 | 1.94 | 0.75 | 0.5 | I 55%, Au 45% |
| 64.3 | A | 0.0604 | 0.302 | 4.83 | 4.86 | 0.23 | 1.2 | Au 83%, I 15% |
| 65.0 | A | 0.0012 | 0.350 | 2.50 | 2.53 | 0.72 | 0.6 | Au 51%, I 49% |
| 65.2 | A | 0.0019 | 1.17 | 8.31 | 8.31 | 0.74 | 2.0 | Au 95% |
| 66.0 | A | 0.0005 | 0.108 | 0.779 | 0.739 | 0.71 | 0.2 | Au 95% |
| 66.1 | A | 0.0384 | 1.04 | 8.99 | 9.05 | 0.53 | 2.2 | Au 93% |
| 68.0 | A | 0 | 0.117 | 0.820 | 0.962 | 0.75 | 0.2 | Au 71%, I 28% |
| 68.3 | A | 0.0142 | 3.82 | 27.4 | 27.6 | 0.72 | 6.2 | Au 85% |
| 71.6 | A | 0.0549 | 1.88 | 15.6 | 15.3 | 0.56 | 3.1 | Au 83%, I 15% |
| 73.8 | A | 0 | 1.06 | 7.42 | 7.34 | 0.75 | 1.4 | Au 85% |
| 76.4 | A | 0.0020 | 0.191 | 1.43 | 1.42 | 0.67 | 0.3 | Au 94% |
| 76.6 | A | 0.0035 | 0.0766 | 0.693 | 0.693 | 0.50 | 0.1 | Au 96% |
| 77.4 | A | 0.0001 | 0.711 | 4.99 | 4.98 | 0.75 | 0.9 | Au 99% |
| 77.5 | A | 0.0015 | 1.46 | 10.3 | 10.3 | 0.74 | 1.8 | Au 97% |
| 78.3 | A | 0.0012 | 0.204 | 1.48 | 1.49 | 0.70 | 0.3 | Au 96% |
| 79.0 | A | 0 | 0.0041 | 0.0304 | 0.0302 | 0.68 | 0.0 | Au 99% |
| 92.9 | A | 0.0018 | 0.0634 | 0.525 | 0.656 | 0.57 | 0.1 | Cl 86% |
| 96.3 | A | 0.0009 | 0.172 | 1.24 | 1.24 | 0.71 | 0.1 | Cl 91% |
| 97.0 | A | 0.0035 | 0.0673 | 0.629 | 1.09 | 0.47 | 0.1 | Cl 89% |
| 98.8 | A | 0.0006 | 0.863 | 6.07 | 5.88 | 0.74 | 0.7 | Cl 90% |
| 101.5 | A | 0.0194 | 50.1 | 352 | 351 | 0.75 | 38.0 | I 96% |
| 102.5 | A | 0.0069 | 54.4 | 381 | 382 | 0.75 | 40.6 | I 96% |
| 112.1 | A | 0.136 | 0.257 | 7.90 | 7.91 | 0.11 | 0.7 | I 93% |
| 114.4 | A | 0.0033 | 0.768 | 5.53 | 5.56 | 0.72 | 0.5 | I 91% |
| 115.8 | A | 0.313 | 1.00 | 21.1 | 21.1 | 0.17 | 1.8 | I 90% |
| 118.1 | A | 0.0252 | 0.931 | 7.65 | 7.61 | 0.58 | 0.6 | I 91% |
| 122.1 | A | 0.999 | 1.93 | 58.5 | 58.5 | 0.11 | 4.6 | I 91% |
| 123.5 | A | 0.707 | 1.77 | 44.2 | 44.2 | 0.14 | 3.4 | I 87% |
| 129.8 | A | 0.0057 | 2.09 | 14.9 | 14.9 | 0.73 | 1.0 | I 87% |
| 131.5 | A | 0.0006 | 3.10 | 21.7 | 21.7 | 0.75 | 1.5 | I 83% |
| 140.9 | A | 1.51 | 2.35 | 84.6 | 85.4 | 0.09 | 5.2 | I 81%, Au 16% |
| 141.1 | A | 14.6 | 14.7 | 759 | 758 | 0.06 | 45.9 | I 76%, Au 20% |
| 144.1 | A | 0.125 | 2.65 | 24.2 | 24.2 | 0.49 | 1.4 | I 61%, Au 26% |
| 146.7 | A | 0.0035 | 0.146 | 1.18 | 1.16 | 0.59 | 0.1 | I 51%, Au 39% |
| 151.2 | A | 0.0287 | 1.30 | 10.4 | 10.3 | 0.60 | 0.6 | I 51%, Au 46% |
| 153.1 | A | 0.0086 | 0.138 | 1.35 | 1.49 | 0.44 | 0.1 | I 49%, Au 47% |
| 156.9 | A | 0.529 | 1.78 | 36.3 | 36.4 | 0.17 | 1.8 | I 71%, Au 17% |
| 160.8 | A | 41.1 | 30.9 | 2066 | 2066 | 0.05 | 100.0 | I 75% |
| 166.6 | A | 0.0021 | 0.333 | 2.43 | 4.21 | 0.70 | 0.2 | I 61%, Au 33% |
| 168.0 | A | 30.4 | 20.1 | 1510 | 1528 | 0.04 | 68.7 | I 67%, Au 23% |
| 168.7 | A | 1.29 | 0.985 | 64.7 | 44.9 | 0.05 | 2.0 | I 59%, Au 31% |
| 172.4 | A | 17.2 | 11.6 | 856 | 856 | 0.04 | 36.8 | I 61%, Au 23%, Cl 16% |
| 176.7 | A | 12.5 | 6.00 | 606 | 606 | 0.03 | 25.0 | I 59%, Au 38% |
| 178.9 | A | 2.08 | 1.42 | 104 | 104 | 0.04 | 4.2 | I 56%, Au 40% |
| 183.3 | A | 0.0030 | 0.0590 | 0.549 | 0.561 | 0.48 | 0.0 | I 51%, Au 44% |
| 184.3 | A | 0.0551 | 0.231 | 4.10 | 4.16 | 0.20 | 0.2 | I 49%, Au 38% |
| 186.2 | A | 0 | 0.274 | 1.92 | 1.82 | 0.75 | 0.1 | I 53%, Au 45% |
| 190.4 | A | 0.267 | 0.402 | 14.8 | 15.2 | 0.09 | 0.6 | I 52%, Au 46% |
| 192.7 | A | 0.434 | 1.13 | 27.4 | 27.2 | 0.14 | 1.0 | I 50%, Au 48% |
| 194.9 | A | 0.0095 | 1.33 | 9.75 | 9.72 | 0.69 | 0.3 | I 49%, Au 48% |
| 196.7 | A | 0.0002 | 0.0517 | 0.372 | 0.470 | 0.72 | 0.0 | Au 51%, I 48% |
| 200.4 | A | 0.0040 | 0.528 | 3.87 | 3.91 | 0.69 | 0.1 | I 50%, Au 48% |
| 209.0 | A | 0 | 1.01 | 7.04 | 8.69 | 0.75 | 0.3 | Cl 56%, Au 32%; stretches Au–Cl |
| 211.5 | A | 0.0047 | 2.82 | 19.9 | 18.3 | 0.74 | 0.6 | Cl 64%, Au 28%; stretches Au–Cl |
| 213.9 | A | 0.0280 | 2.06 | 15.7 | 15.6 | 0.65 | 0.5 | Cl 63%, Au 29%; stretches Au–Cl |
| 217.4 | A | 0.0326 | 0.959 | 8.18 | 9.03 | 0.54 | 0.3 | Cl 65%, Au 28%; stretches Au–Cl |
| 280.9 | A | 13.1 | 1.88 | 604 | 590 | 0.01 | 11.6 | Cl 82%, Au 17%; stretches Au–Cl |
| 283.0 | A | 0.0789 | 0.499 | 7.05 | 20.4 | 0.27 | 0.4 | Cl 83%, Au 17%; stretches Au–Cl |
| 284.0 | A | 2.63 | 3.82 | 145 | 155 | 0.09 | 3.0 | Cl 83%, Au 17%; stretches Au–Cl |
| 286.3 | A | 22.7 | 3.51 | 1047 | 1035 | 0.01 | 19.7 | Cl 82%, Au 17%; stretches Au–Cl |

The Raman tensors are static ones, which hold for a laser well below the crystal's electronic transitions. On its k-mesh, r²SCAN+rVV10 gives a gap of 1.69 eV and a smallest direct gap of 1.92 eV. The r²SCAN run for the field gives a gap of 1.72 eV on its own mesh. The laser's 2.33 eV is above every gap calculated here, so the crystal is likely to absorb the light and scatter it resonantly.

These gaps are only a guide to where absorption starts, since semilocal functionals tend to make gaps too small, a k-mesh can miss the band edges, and excitons are left out. The modes' frequencies and symmetries don't depend on the laser, but the strengths are those of scattering far from resonance, and a spectrum measured with this laser may have different ones.

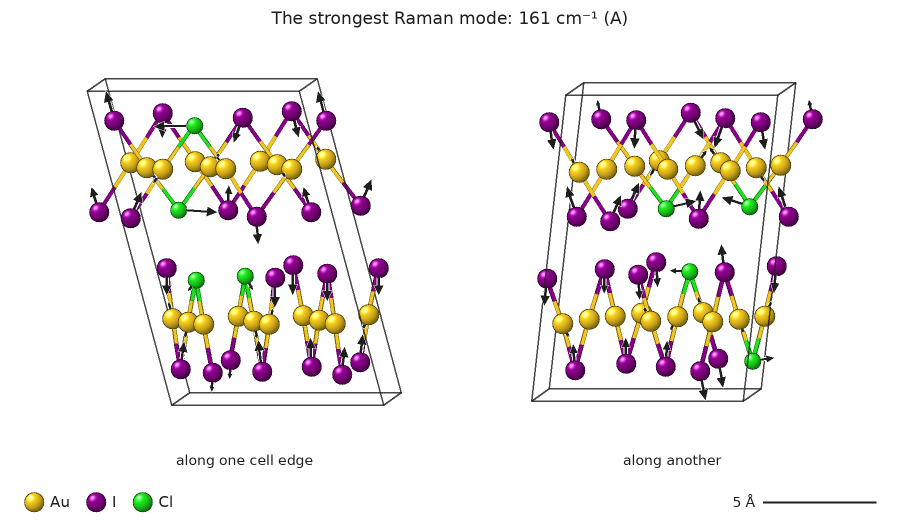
The strongest Raman mode of ordering F1-128 (P1), at 161 cm⁻¹ (A). Its kinetic energy and motion: I 75%. The arrows give the atoms' displacements, much enlarged and seen along two edges of the cell. Those under 15% of the largest are left out.

With each line a Lorentzian of 6 cm⁻¹, an assumed width, the spectrum's peaks are as follows, in % of the tallest.

| cm⁻¹ | Height |
| --- | --- |
| 38 | 94.7 |
| 60 | 14.7 |
| 66 | 14.7 |
| 102 | 67.6 |
| 122 | 11.1 |
| 141 | 48.7 |
| 161 | 100.0 |
| 168 | 87.3 |
| 212 | 2.2 |
| 286 | 21.5 |

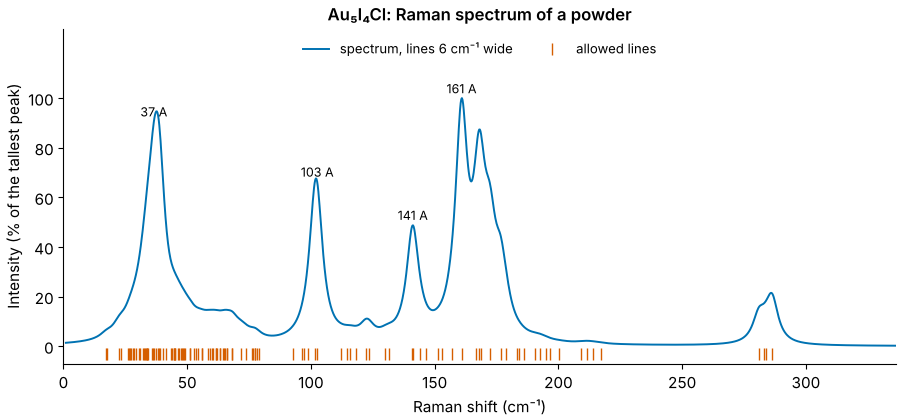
The Stokes Raman spectrum of a powder of ordering F1-128 (P1), for a laser at 532 nm and 300 K, with resonance left out, with an assumed width of 6 cm⁻¹. The ticks mark every real line that symmetry allows.

#### Error bars

The program's estimate of 1.23 Å² is 2% of the largest slope, 55.5 Å². An area goes as a slope's square, so the strongest lines' areas are within about 5%, and weak lines' less well.

The error bars are numerical, and rounded up. They leave out the functional's own error, which is usually the larger, and all effects of temperature.

### The polymorph's average

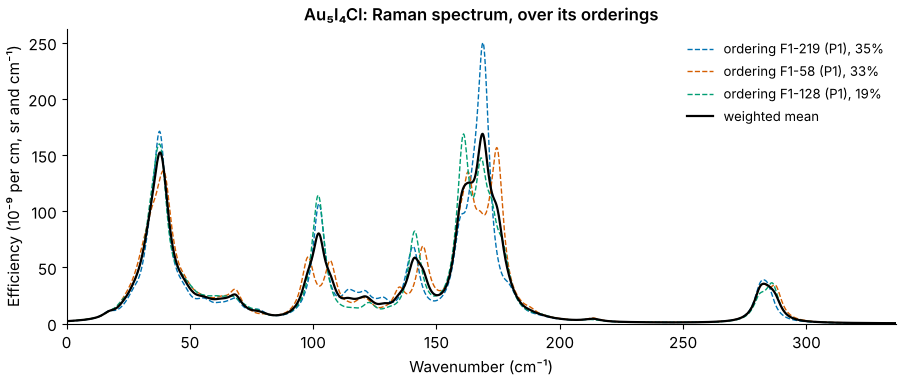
The Raman spectrum of each ordering that was calculated, with the share of the polymorph that it stands for at 300 K, and their mean, weighted by those shares alone. Real disorder would also widen the lines.

```
Our DFT code, r²SCAN, the Raman tensors by third-order perturbation theory: 40 atoms (P1 at rest), 3×3×2 k-points, 500 eV, 113 s on one NVIDIA H100 GPU
Our DFT code, r²SCAN, the Raman tensors by third-order perturbation theory: 40 atoms (P1 at rest), 3×3×2 k-points, 500 eV, 38.9 min on one NVIDIA GB200 GPU
Our DFT code, r²SCAN, the Raman tensors by third-order perturbation theory: 40 atoms (P1 at rest), 3×3×2 k-points, 500 eV, 39.5 min on one NVIDIA GB200 GPU
```

### Limits

The polarisability is the static one. Widths are assumed, and overtones and longitudinal lines are left out.
